# Simulated properties of Na3Li3In3Ga3Cu4C4, polymorph S1 (part 2 of 3)

The nominal charges in Na3Li3In3Ga3Cu4C4 are Na +1, Li +1, In +1, Ga +1, Cu +1 and C -4. A structure search gave the polymorphs and their orderings their names. “The learned potential” is the interatomic potential of that search. Our DFT code, like VASP, is a plane-wave DFT code. These logs supplement a report on the compound, whose other calculations supply the inputs that aren't derived here.

S1, an ordered state, as partly relaxed in r²SCAN+rVV10 with no U, in fractional coordinates:
P1; a 6.302, b 9.293, c 17.653, α 92.2, β 97.0, γ 101.7
Na 0.509 0.526 0.616
Na 0.686 0.859 0.493
Na 0.099 0.329 0.223
Na 0.579 0.263 0.226
Na 0.999 0.535 0.507
Na 0.885 0.204 0.611
Na 0.347 0.195 0.499
Na 0.952 0.010 0.360
Na 0.252 0.888 0.608
Li 0.652 0.345 0.393
Li 0.146 0.998 0.182
Li 0.625 0.844 0.170
Li 0.458 0.012 0.387
Li 0.168 0.376 0.396
Li 0.292 0.700 0.400
Li 0.805 0.626 0.228
Li 0.792 0.655 0.384
Li 0.306 0.669 0.252
In 0.435 0.717 0.768
In 0.155 0.230 0.044
In 0.415 0.519 0.111
In 0.025 0.558 0.687
In 0.380 0.966 0.042
In 0.634 0.063 0.801
In 0.132 0.066 0.771
In 0.776 0.860 0.671
In 0.074 0.719 0.106
Ga 0.753 0.376 0.771
Ga 0.727 0.341 0.067
Ga 0.943 0.751 0.806
Ga 0.710 0.345 0.921
Ga 0.022 0.999 0.927
Ga 0.326 0.388 0.799
Ga 0.421 0.223 0.681
Ga 0.797 0.098 0.118
Ga 0.388 0.684 0.965
Cu 0.664 0.571 0.867
Cu 0.052 0.491 0.997
Cu 0.013 0.737 0.949
Cu 0.022 0.258 0.879
Cu 0.365 0.161 0.917
Cu 0.368 0.423 0.944
Cu 0.774 0.866 0.035
Cu 0.316 0.892 0.881
Cu 0.676 0.831 0.897
Cu 0.716 0.094 0.963
Cu 0.071 0.530 0.855
Cu 0.716 0.587 0.014
C 0.396 0.538 0.476
C 0.584 0.531 0.463
C 0.269 0.121 0.286
C 0.324 0.214 0.341
C 0.752 0.149 0.458
C 0.927 0.242 0.461
C 0.657 0.782 0.285
C 0.562 0.815 0.339
C 0.225 0.908 0.462
C 0.058 0.807 0.457
C 0.052 0.548 0.312
C 0.877 0.457 0.316
Na has 2 to 8 C at 2.50–3.18 Å; Li has 1 to 6 C at 2.08–2.52 Å; C–C contacts of 1.25–1.26 Å; Cu–Cu contacts of 2.43–2.51 Å; Ga–Cu contacts of 2.39–2.40 Å.
By those neighbours, the Na polyhedra share corners, edges and faces with one another and form sheets; the Li polyhedra share corners, edges and faces with one another and form sheets; no two In share an anion; no two Ga share an anion; no two Cu share an anion. All the bonds between cations and anions together form isolated groups and sheets.

A calculation below may use another cell or other axes, or relax the structure again.

## The vibrations under pressure: polymorph S1 of Na3Li3In3Ga3Cu4C4

The modes are from r²SCAN+rVV10, in our DFT code. The log of the vibrations tells of the occupations.

Pressure shortens bonds and usually raises their frequencies, and a mode that falls instead may point to a coming distortion. The elastic constants and the atoms' shifts under strain, from strained cells, gave the cell and the atoms for a small pressure of each sign. Each of those cells then had its force constants calculated as the relaxed one had, by displacements of 0.015 Å in r²SCAN+rVV10, in our DFT code.

The relaxed cell was strained in each of the six ways, in both senses, with the atoms held at their fractional places. The stress in GPa, positive in tension, and the forces in eV/Å are from r²SCAN+rVV10 on a mesh of 7×5×3 k-points. Shears are engineering strains, and tensors are listed as xx, yy, zz, yz, xz and xy. Our DFT code returned:

```
strain xx +1%
stress 1.3480 0.5322 0.3736 0.0186 -0.1109 -0.0418
Li1 -0.00370 -0.00571 0.00357
Li2 -0.00632 0.01339 -0.00383
Li3 -0.00415 0.00189 -0.00408
Li4 0.00028 -0.00099 -0.00043
Li5 -0.00242 -0.00560 0.00346
Li6 -0.00487 0.00780 0.00969
Li7 0.00055 0.00758 -0.00279
Li8 -0.00099 0.00536 0.00408
Li9 0.00081 0.00564 0.00943
C1 0.83193 -0.02953 -0.23140
C2 -0.83224 0.03139 0.22128
C3 -0.00409 0.00402 -0.01234
C4 0.00516 0.01190 0.02535
C5 0.34835 0.33302 0.01334
C6 -0.35475 -0.33203 -0.03283
C7 -0.21874 0.05064 0.27429
C8 0.20376 -0.07775 -0.26568
C9 -0.26078 -0.30452 -0.03671
C10 0.26211 0.30134 0.01443
C11 -0.36894 -0.33259 0.02179
C12 0.37568 0.34077 -0.01900
Na1 0.00843 0.00138 0.01106
Na2 0.01407 -0.00638 -0.00831
Na3 -0.00100 -0.00334 -0.00609
Na4 -0.00999 -0.00907 0.00121
Na5 0.01294 -0.00194 -0.01239
Na6 -0.00289 -0.00189 0.00037
Na7 -0.00312 0.00477 -0.00446
Na8 0.00889 0.00254 0.00228
Na9 -0.00102 -0.00083 0.00734
Cu1 0.01797 0.00091 -0.03505
Cu2 0.00894 -0.01573 -0.01738
Cu3 -0.01665 -0.01311 -0.01083
Cu4 0.00327 0.01654 0.02901
Cu5 -0.00553 -0.00599 -0.00052
Cu6 0.00023 0.00153 -0.00695
Cu7 0.00194 -0.00100 -0.00817
Cu8 0.00273 -0.01487 0.02034
Cu9 -0.00622 0.01838 0.00914
Cu10 -0.02160 -0.01772 -0.01290
Cu11 -0.00297 -0.00776 0.00017
Cu12 0.02808 0.00474 -0.00228
Ga1 0.00185 0.04762 0.01408
Ga2 0.02697 0.00601 0.00529
Ga3 -0.00743 -0.01492 0.02389
Ga4 -0.00778 0.00392 0.00091
Ga5 0.01741 -0.01444 -0.02912
Ga6 -0.00282 0.01582 0.02854
Ga7 -0.00972 -0.01004 0.04257
Ga8 0.01261 0.01211 -0.03318
Ga9 -0.03099 0.01595 -0.02805
In1 -0.00023 -0.03366 0.02760
In2 -0.03301 0.03668 0.01177
In3 0.00908 -0.01669 -0.04744
In4 -0.01923 -0.00194 0.02994
In5 0.03086 -0.00669 -0.00573
In6 -0.02369 -0.00759 0.00335
In7 0.01970 -0.00859 0.01653
In8 0.01464 0.02599 0.03262
In9 -0.00137 -0.02673 -0.04082

strain xx -1%
stress -1.3937 -0.5662 -0.4663 -0.0105 0.0632 -0.3289
Li1 0.00669 0.00528 -0.00311
Li2 0.01291 -0.00408 0.01955
Li3 -0.00167 0.00249 0.00639
Li4 0.00228 0.00022 -0.00123
Li5 0.00031 0.00536 -0.00408
Li6 0.00532 -0.00820 -0.00968
Li7 -0.00013 -0.00703 -0.00003
Li8 0.00122 -0.00571 -0.00304
Li9 -0.00326 -0.00348 -0.00483
C1 -0.88833 0.03012 0.25130
C2 0.88963 -0.03531 -0.24432
C3 0.00424 0.00035 0.01411
C4 -0.00584 -0.01437 -0.02832
C5 -0.35886 -0.34884 -0.01262
C6 0.36065 0.34905 0.03469
C7 0.22350 -0.05539 -0.28369
C8 -0.20554 0.07664 0.27240
C9 0.26351 0.31692 0.03898
C10 -0.26288 -0.31346 -0.01509
C11 0.38497 0.34930 -0.02142
C12 -0.38804 -0.35668 0.01524
Na1 -0.00572 -0.00504 -0.00901
Na2 -0.01658 0.00827 0.00866
Na3 0.00198 0.00377 0.00332
Na4 0.01014 0.00783 0.00548
Na5 -0.01317 0.00054 0.01134
Na6 0.00483 -0.00028 -0.00468
Na7 0.00206 -0.00480 0.00537
Na8 -0.01150 -0.00178 -0.00366
Na9 0.00052 0.00309 -0.01334
Cu1 -0.01243 0.00347 -0.00028
Cu2 0.00689 -0.00187 0.02823
Cu3 -0.01063 -0.00364 0.01349
Cu4 -0.00159 -0.01870 -0.03856
Cu5 -0.00303 0.01267 -0.02272
Cu6 0.01140 -0.00686 0.00701
Cu7 -0.01775 0.00464 -0.00467
Cu8 -0.02424 0.03084 -0.01765
Cu9 0.01112 0.00044 -0.01288
Cu10 -0.01726 0.00389 0.02858
Cu11 0.00010 -0.00582 0.02438
Cu12 0.00888 0.00207 0.01587
Ga1 0.01757 0.01575 -0.01022
Ga2 0.00807 0.00024 0.01107
Ga3 0.02378 0.01551 -0.02332
Ga4 0.00212 0.00353 -0.01578
Ga5 0.03261 -0.02080 -0.02142
Ga6 -0.00405 -0.00459 -0.02658
Ga7 -0.02004 -0.00120 -0.04735
Ga8 0.00262 0.01334 0.05232
Ga9 -0.00043 -0.00826 -0.00020
In1 -0.00135 -0.00141 0.00428
In2 0.00258 0.04598 0.02783
In3 -0.00764 -0.02253 0.05700
In4 -0.02945 -0.02118 -0.05689
In5 -0.02337 -0.04446 0.00094
In6 0.01406 0.00188 -0.00179
In7 -0.01614 -0.01129 0.00197
In8 0.01376 0.01176 -0.05681
In9 0.02061 0.01179 0.05944

strain yy +1%
stress 0.5479 1.1470 0.3751 0.0456 -0.0151 -0.0810
Li1 0.00501 0.01026 0.00777
Li2 0.01208 0.00675 0.01020
Li3 -0.00019 0.00482 -0.00402
Li4 0.00268 -0.00544 -0.00434
Li5 -0.00070 -0.00133 0.00668
Li6 -0.00590 -0.00657 0.01086
Li7 -0.00676 0.00055 0.00164
Li8 -0.00095 0.00268 0.00714
Li9 -0.00158 -0.01163 0.00209
C1 -0.02978 -0.00238 -0.02249
C2 0.02901 -0.00100 -0.01405
C3 0.01174 0.24069 0.29154
C4 -0.01457 -0.22430 -0.28120
C5 0.30223 0.27121 0.00843
C6 -0.30691 -0.26593 -0.02199
C7 -0.01121 -0.01255 0.01512
C8 0.01661 -0.00637 -0.00461
C9 -0.33608 -0.36255 -0.03645
C10 0.34200 0.35725 0.02442
C11 -0.28600 -0.24897 0.01597
C12 0.29237 0.25659 -0.02256
Na1 0.00341 -0.00525 0.01350
Na2 0.00219 0.01071 -0.00775
Na3 0.00024 -0.00032 0.00110
Na4 -0.00397 0.00654 0.00238
Na5 0.00035 0.00528 -0.00848
Na6 0.00128 -0.00035 0.00581
Na7 -0.00445 -0.02299 -0.00529
Na8 -0.00260 -0.00570 0.00367
Na9 -0.00159 0.00241 0.00268
Cu1 0.01745 0.00689 0.01259
Cu2 -0.01070 0.01816 -0.00354
Cu3 -0.01418 -0.01064 -0.00616
Cu4 0.01122 0.01634 -0.00216
Cu5 -0.01488 0.00963 -0.00140
Cu6 0.00739 0.00739 -0.00293
Cu7 -0.00308 0.00251 -0.01817
Cu8 -0.02164 0.04149 0.01958
Cu9 0.01829 -0.01009 -0.00184
Cu10 -0.01367 -0.00753 -0.01005
Cu11 -0.01979 -0.02845 0.00958
Cu12 0.02515 0.01792 0.00322
Ga1 0.01705 0.03594 0.01306
Ga2 0.01459 0.00406 -0.00581
Ga3 0.02674 -0.03318 0.02008
Ga4 -0.01298 -0.00122 -0.01700
Ga5 0.02290 -0.04261 -0.01251
Ga6 -0.01477 0.00603 0.01093
Ga7 -0.00802 0.00478 0.02749
Ga8 0.00839 0.00394 -0.04068
Ga9 -0.00972 -0.03691 -0.03800
In1 -0.00486 -0.01856 0.03684
In2 -0.01201 0.08711 -0.01023
In3 -0.00585 -0.03984 -0.02368
In4 -0.02572 -0.02058 0.03322
In5 0.00628 -0.04855 -0.02361
In6 -0.01028 -0.00195 0.01506
In7 0.00326 0.00019 0.02039
In8 0.00967 0.02454 0.02879
In9 0.00582 0.02107 -0.03081

strain yy -1%
stress -0.5509 -1.2129 -0.4650 -0.0352 -0.0418 -0.2849
Li1 -0.00238 -0.01176 -0.00856
Li2 -0.00709 0.00346 0.00509
Li3 -0.00598 -0.00163 0.00724
Li4 -0.00047 0.00523 0.00368
Li5 -0.00176 0.00030 -0.00738
Li6 0.00620 0.00728 -0.01144
Li7 0.00795 0.00063 -0.00528
Li8 0.00126 -0.00274 -0.00586
Li9 -0.00065 0.01477 0.00327
C1 0.03197 0.00032 0.02347
C2 -0.03137 -0.00017 0.01350
C3 -0.01183 -0.23958 -0.29899
C4 0.01487 0.22587 0.28750
C5 -0.31617 -0.27463 -0.00729
C6 0.31626 0.26991 0.02297
C7 0.01179 0.00900 -0.01668
C8 -0.01589 0.00179 0.00287
C9 0.35199 0.37228 0.03824
C10 -0.35679 -0.36643 -0.02590
C11 0.30067 0.25364 -0.01521
C12 -0.30308 -0.26028 0.01893
Na1 -0.00051 0.00207 -0.01171
Na2 -0.00283 -0.01045 0.00800
Na3 -0.00005 0.00086 -0.00443
Na4 0.00382 -0.00910 0.00455
Na5 0.00081 -0.00709 0.00694
Na6 0.00037 -0.00150 -0.01034
Na7 0.00317 0.02583 0.00634
Na8 0.00107 0.00753 -0.00536
Na9 0.00122 -0.00067 -0.00800
Cu1 -0.00876 -0.00496 -0.05434
Cu2 0.02770 -0.04145 0.01244
Cu3 -0.01154 -0.00737 0.00852
Cu4 -0.01178 -0.01772 -0.00442
Cu5 0.00871 -0.00582 -0.02092
Cu6 0.00620 -0.01426 0.00291
Cu7 -0.01269 0.00315 0.00629
Cu8 0.00380 -0.03412 -0.01757
Cu9 -0.01807 0.03220 -0.00073
Cu10 -0.02496 -0.00859 0.02589
Cu11 0.01793 0.01893 0.01416
Cu12 0.01162 -0.01238 0.00860
Ga1 -0.00226 0.02904 -0.00997
Ga2 0.01999 0.00403 0.02311
Ga3 -0.01428 0.03671 -0.01747
Ga4 0.00663 0.00874 0.00392
Ga5 0.02623 0.01043 -0.03932
Ga6 0.00986 0.00746 -0.00649
Ga7 -0.02146 -0.01660 -0.03049
Ga8 0.00710 0.02199 0.06099
Ga9 -0.02554 0.05283 0.01266
In1 0.00382 -0.01605 -0.00771
In2 -0.02114 -0.01170 0.05131
In3 0.01117 0.00253 0.02950
In4 -0.02220 -0.00241 -0.06018
In5 0.00720 0.00124 0.01956
In6 -0.00043 -0.00402 -0.01434
In7 0.00163 -0.02045 -0.00235
In8 0.01785 0.01369 -0.05191
In9 0.01115 -0.03982 0.04818

strain zz +1%
stress 0.4270 0.4135 1.0521 0.0907 -0.0725 -0.1459
Li1 0.00539 -0.00385 -0.00770
Li2 0.00504 0.01975 0.03352
Li3 -0.00005 0.00111 0.01032
Li4 0.00059 0.00472 0.01344
Li5 -0.00115 -0.00290 -0.00480
Li6 0.00514 -0.00567 -0.01290
Li7 0.00085 -0.00067 0.02696
Li8 -0.00117 0.00342 0.00212
Li9 -0.00667 0.00742 0.01082
C1 0.03594 -0.00479 0.01120
C2 -0.03311 -0.00539 -0.01010
C3 0.02091 0.33991 0.38462
C4 -0.02554 -0.35246 -0.42240
C5 -0.01184 -0.00733 0.00066
C6 0.00725 0.01115 0.00100
C7 -0.33156 0.11233 0.36495
C8 0.33213 -0.11105 -0.39409
C9 0.01260 0.01233 0.00791
C10 -0.00751 -0.01410 -0.01267
C11 0.01055 0.00576 -0.00805
C12 -0.00655 -0.00596 0.00126
Na1 -0.00637 0.00612 -0.02555
Na2 0.00199 0.00049 0.00404
Na3 -0.00268 -0.00480 0.00319
Na4 0.00750 0.00125 0.00460
Na5 -0.00250 0.00122 0.00755
Na6 0.00380 -0.00224 -0.01432
Na7 -0.00064 -0.00105 -0.00933
Na8 0.00143 0.00032 0.01718
Na9 -0.00394 0.00114 -0.01988
Cu1 -0.00338 -0.00460 0.00765
Cu2 0.01836 0.00387 -0.02718
Cu3 -0.02008 -0.01761 -0.01096
Cu4 0.00884 -0.00718 0.00116
Cu5 -0.01637 -0.00982 -0.02087
Cu6 -0.00072 -0.00166 -0.02788
Cu7 -0.01864 0.00764 -0.07814
Cu8 -0.01406 -0.00307 0.01345
Cu9 -0.00432 -0.00205 0.02486
Cu10 -0.01697 -0.01497 0.01707
Cu11 -0.01674 -0.02038 0.04788
Cu12 0.01835 -0.00551 -0.03754
Ga1 0.00284 0.03759 0.05971
Ga2 0.03286 0.01882 -0.06767
Ga3 -0.00183 0.00505 0.04048
Ga4 0.00716 0.01597 0.01783
Ga5 0.03594 0.00240 -0.03183
Ga6 -0.00413 0.00881 0.05296
Ga7 -0.02019 0.00147 0.05444
Ga8 0.00851 0.01284 -0.03522
Ga9 -0.00983 0.00911 -0.02075
In1 0.02884 0.00478 0.08637
In2 -0.02555 0.02610 -0.03643
In3 0.00034 -0.01581 -0.05021
In4 -0.02692 -0.00338 0.02630
In5 0.01103 -0.01786 -0.06777
In6 0.00398 -0.00711 0.05275
In7 -0.00437 -0.00963 0.07392
In8 0.02771 0.00491 0.02969
In9 -0.01048 -0.02490 -0.05775

strain zz -1%
stress -0.4113 -0.4251 -1.2027 -0.0857 0.0180 -0.2182
Li1 -0.00315 0.00307 0.00845
Li2 -0.00041 -0.01249 -0.02048
Li3 -0.00631 0.00370 -0.01022
Li4 0.00219 -0.00573 -0.01522
Li5 -0.00107 0.00171 0.00470
Li6 -0.00511 0.00673 0.01406
Li7 -0.00043 0.00214 -0.02977
Li8 0.00139 -0.00382 -0.00051
Li9 0.00466 -0.00563 -0.00416
C1 -0.03399 0.00339 -0.01523
C2 0.03059 0.00439 0.00833
C3 -0.02151 -0.35207 -0.39391
C4 0.02663 0.36974 0.43318
C5 0.00993 0.00772 -0.00074
C6 -0.00977 -0.01084 -0.00226
C7 0.35022 -0.12307 -0.37533
C8 -0.34920 0.11312 0.40365
C9 -0.01358 -0.01151 -0.00972
C10 0.00967 0.01405 0.01202
C11 -0.00608 -0.00559 0.00899
C12 0.00616 0.00701 -0.00563
Na1 0.01041 -0.01053 0.03278
Na2 -0.00263 0.00120 -0.00576
Na3 0.00360 0.00566 -0.00422
Na4 -0.00868 -0.00331 0.00413
Na5 0.00416 -0.00269 -0.01327
Na6 -0.00224 0.00046 0.01381
Na7 -0.00103 0.00098 0.00916
Na8 -0.00340 0.00088 -0.01941
Na9 0.00364 0.00062 0.01831
Cu1 0.01322 0.00834 -0.05027
Cu2 -0.00403 -0.02465 0.04191
Cu3 -0.00395 0.00150 0.01553
Cu4 -0.00935 0.00753 -0.01014
Cu5 0.01119 0.01623 0.00040
Cu6 0.01387 -0.00298 0.03173
Cu7 0.00363 -0.00383 0.07396
Cu8 -0.00451 0.01749 -0.01228
Cu9 0.00719 0.02311 -0.03336
Cu10 -0.02115 0.00056 -0.00368
Cu11 0.01306 0.00642 -0.02600
Cu12 0.01894 0.01247 0.05611
Ga1 0.01398 0.02547 -0.06097
Ga2 0.00044 -0.01236 0.09037
Ga3 0.01739 -0.00421 -0.04219
Ga4 -0.01418 -0.00932 -0.03610
Ga5 0.01113 -0.03917 -0.01763
Ga6 -0.00169 0.00467 -0.05543
Ga7 -0.00915 -0.01312 -0.05934
Ga8 0.00785 0.01347 0.05609
Ga9 -0.02337 -0.00027 -0.00642
In1 -0.03209 -0.04365 -0.06064
In2 -0.00816 0.05599 0.08055
In3 0.00275 -0.02366 0.06144
In4 -0.02136 -0.02069 -0.05761
In5 0.00121 -0.03164 0.06857
In6 -0.01467 0.00258 -0.05607
In7 0.00864 -0.00948 -0.06168
In8 -0.00159 0.03401 -0.05408
In9 0.03011 0.00994 0.08161

strain yz +2%
stress 0.0334 0.0546 0.1248 0.7433 -0.0108 -0.1704
Li1 -0.00875 0.01498 -0.00685
Li2 0.01656 0.01534 0.04145
Li3 -0.00249 0.01287 -0.00189
Li4 0.00867 0.01906 0.00068
Li5 0.00143 0.03200 -0.00770
Li6 -0.01818 0.01819 -0.00762
Li7 -0.02223 0.01548 0.00723
Li8 0.01601 0.02359 0.00001
Li9 0.02316 -0.00127 0.01362
C1 0.01479 -0.05800 -0.01190
C2 -0.01231 -0.04747 0.00411
C3 0.03255 0.56648 0.68875
C4 -0.05011 -0.55303 -0.71020
C5 0.05199 0.00847 -0.01421
C6 -0.04256 -0.06718 0.02323
C7 -0.20024 0.03034 0.21239
C8 0.18032 -0.01359 -0.23888
C9 -0.05013 -0.09161 0.02302
C10 0.05918 0.03197 -0.02431
C11 0.04956 0.03627 0.02401
C12 -0.04234 -0.03274 -0.01018
Na1 -0.00382 0.00909 0.01503
Na2 0.00550 -0.01487 0.00383
Na3 -0.02854 0.02055 -0.01411
Na4 0.02267 0.00579 0.01266
Na5 0.01206 -0.01709 0.00316
Na6 -0.00807 -0.00447 -0.00202
Na7 0.00915 -0.01614 -0.00106
Na8 -0.02046 0.00972 -0.00528
Na9 -0.01037 -0.00646 0.00189
Cu1 0.01100 0.05150 -0.02223
Cu2 -0.01826 -0.00228 0.03316
Cu3 -0.01595 -0.01245 -0.02843
Cu4 0.00129 -0.00196 -0.01690
Cu5 -0.02275 0.02794 -0.02123
Cu6 0.00686 -0.01663 0.00780
Cu7 -0.02666 0.01233 0.00142
Cu8 -0.02293 0.04222 -0.01029
Cu9 0.02644 -0.00186 -0.01784
Cu10 0.01401 -0.02991 -0.01921
Cu11 -0.00705 -0.00834 -0.00066
Cu12 0.03629 0.00587 0.00302
Ga1 -0.02804 0.04053 0.01258
Ga2 -0.00109 0.02331 0.00639
Ga3 0.05775 0.03948 -0.00488
Ga4 0.04284 -0.04071 0.01329
Ga5 -0.00581 -0.01353 0.00319
Ga6 0.03170 0.00924 0.00475
Ga7 0.01732 0.03740 0.00757
Ga8 0.01192 -0.06052 0.01378
Ga9 -0.05216 -0.02823 -0.00148
In1 -0.07205 0.00950 0.03686
In2 -0.00278 -0.00463 0.00651
In3 -0.00804 -0.02919 0.01376
In4 0.00789 0.04150 0.00297
In5 0.03428 -0.03328 -0.01148
In6 0.01846 0.00740 0.00071
In7 -0.04869 -0.02104 0.00765
In8 0.02956 0.06355 -0.03015
In9 0.00160 -0.05346 -0.00942

strain yz -2%
stress -0.0244 -0.1081 -0.2283 -0.7382 -0.0418 -0.1952
Li1 0.01084 -0.01694 0.00492
Li2 -0.01185 -0.00729 -0.02925
Li3 -0.00327 -0.00963 0.00382
Li4 -0.00601 -0.02076 -0.00293
Li5 -0.00426 -0.03354 0.00515
Li6 0.01867 -0.01572 0.00613
Li7 0.02238 -0.01449 -0.01234
Li8 -0.01520 -0.02469 -0.00018
Li9 -0.02498 0.00337 -0.00824
C1 -0.01074 0.05617 0.01417
C2 0.00810 0.04710 -0.00187
C3 -0.03671 -0.60281 -0.74200
C4 0.05411 0.59253 0.76558
C5 -0.04991 -0.00406 0.01860
C6 0.03601 0.06301 -0.02237
C7 0.20187 -0.02862 -0.21386
C8 -0.18110 0.00643 0.23949
C9 0.04502 0.08771 -0.02165
C10 -0.05297 -0.02644 0.02830
C11 -0.05169 -0.03922 -0.02270
C12 0.04822 0.03739 0.00587
Na1 0.00693 -0.01242 -0.01393
Na2 -0.00611 0.01566 -0.00285
Na3 0.03010 -0.01836 0.01074
Na4 -0.02399 -0.00770 -0.00595
Na5 -0.01076 0.01543 -0.00376
Na6 0.00929 0.00315 -0.00237
Na7 -0.01048 0.01678 0.00337
Na8 0.01887 -0.00867 0.00173
Na9 0.01029 0.00798 -0.00837
Cu1 -0.00148 -0.04369 -0.01117
Cu2 0.03768 -0.01995 -0.02491
Cu3 -0.00828 0.00151 0.03414
Cu4 -0.00344 0.00259 0.01071
Cu5 0.01529 -0.01993 -0.00178
Cu6 0.00827 0.01380 -0.00782
Cu7 0.01139 -0.01729 -0.01434
Cu8 0.00251 -0.02315 0.01554
Cu9 -0.02109 0.02018 0.01869
Cu10 -0.05339 0.01813 0.03121
Cu11 0.00621 -0.00855 0.02236
Cu12 -0.00031 0.00493 0.01092
Ga1 0.04384 0.01916 -0.00981
Ga2 0.03316 -0.01259 0.00976
Ga3 -0.04222 -0.03539 0.01422
Ga4 -0.05080 0.04002 -0.02684
Ga5 0.05590 -0.02728 -0.05847
Ga6 -0.03921 0.00366 -0.00195
Ga7 -0.04573 -0.04839 -0.01824
Ga8 -0.00003 0.08474 0.00365
Ga9 0.01668 0.03191 -0.02765
In1 0.06756 -0.04678 -0.00666
In2 -0.03089 0.08740 0.03686
In3 0.01338 -0.00872 -0.00687
In4 -0.05268 -0.06553 -0.03308
In5 -0.02136 -0.01324 0.00786
In6 -0.02778 -0.01187 -0.00028
In7 0.05367 0.00279 0.01237
In8 -0.00434 -0.02445 0.00124
In9 0.01681 0.03460 0.02703

strain xz +2%
stress -0.1873 0.0152 -0.1398 0.0184 0.7384 -0.1720
Li1 0.00491 -0.01165 0.00451
Li2 -0.01378 0.02051 0.01499
Li3 0.00489 -0.00209 0.00892
Li4 0.02717 0.00092 -0.00460
Li5 0.01771 0.00916 0.00284
Li6 0.01373 -0.01128 0.00864
Li7 0.01580 -0.01707 -0.00728
Li8 0.02885 0.00954 0.00597
Li9 0.01446 0.02046 -0.00936
C1 -0.49988 0.01140 0.07540
C2 0.46110 -0.01009 -0.06921
C3 -0.02559 0.04167 0.04221
C4 0.04918 -0.06041 -0.05541
C5 0.01520 0.05471 -0.01941
C6 -0.08371 -0.04504 0.01604
C7 0.57707 -0.21494 -0.71763
C8 -0.56464 0.18990 0.71186
C9 -0.09627 -0.05064 0.02836
C10 0.01316 0.06377 -0.02034
C11 0.03725 0.04114 0.03313
C12 -0.03309 -0.03409 -0.02456
Na1 0.00332 -0.01047 -0.01338
Na2 -0.01779 0.00748 -0.00614
Na3 0.00306 -0.03071 -0.00667
Na4 0.00764 0.02375 0.01862
Na5 -0.03367 0.00856 -0.00472
Na6 -0.01648 -0.00572 0.00078
Na7 -0.00776 0.01023 0.00376
Na8 0.00876 -0.01799 0.00622
Na9 -0.00115 -0.01023 -0.00042
Cu1 -0.02736 0.00100 -0.02947
Cu2 -0.01357 -0.02981 0.01852
Cu3 -0.02871 -0.01783 -0.01938
Cu4 0.05467 -0.00299 0.02421
Cu5 0.02650 -0.01372 -0.02093
Cu6 -0.00001 -0.01017 -0.01848
Cu7 -0.00119 -0.01311 -0.03395
Cu8 0.00982 -0.00545 -0.00565
Cu9 0.01510 0.03613 -0.01217
Cu10 -0.05994 0.03024 0.00600
Cu11 -0.01338 -0.01021 -0.00236
Cu12 0.00949 0.02586 0.00192
Ga1 -0.00263 -0.00425 -0.02315
Ga2 0.05040 -0.02910 0.03085
Ga3 0.06306 0.04574 0.00592
Ga4 -0.00354 0.05375 0.01529
Ga5 0.01955 -0.04736 -0.01195
Ga6 0.04285 0.03862 -0.00086
Ga7 0.05796 0.02567 -0.00083
Ga8 -0.03207 0.01512 0.01702
Ga9 -0.03936 -0.02353 -0.00852
In1 -0.02219 -0.09417 0.05281
In2 -0.01211 0.06839 0.02275
In3 -0.06210 -0.02581 0.00283
In4 0.02941 0.02765 -0.01837
In5 0.00802 -0.00065 -0.00257
In6 0.00516 0.02907 0.00418
In7 0.00158 -0.06632 -0.00036
In8 0.07003 0.03192 0.00234
In9 -0.05493 -0.01547 -0.01881

strain xz -2%
stress 0.1616 -0.0369 0.0424 -0.0129 -0.7881 -0.2027
Li1 -0.00303 0.01046 -0.00453
Li2 0.02028 -0.01140 0.00201
Li3 -0.01061 0.00480 -0.00367
Li4 -0.02388 -0.00175 0.00033
Li5 -0.01901 -0.00981 -0.00475
Li6 -0.01334 0.01110 -0.00888
Li7 -0.01500 0.01710 0.00435
Li8 -0.02794 -0.01005 -0.00609
Li9 -0.01717 -0.01831 0.01526
C1 0.48973 -0.01246 -0.08203
C2 -0.45152 0.00817 0.07680
C3 0.02624 -0.03326 -0.03601
C4 -0.05216 0.05241 0.04922
C5 -0.01176 -0.05031 0.02419
C6 0.07591 0.04123 -0.01567
C7 -0.53882 0.19641 0.66361
C8 0.52908 -0.17479 -0.66072
C9 0.09079 0.04780 -0.02652
C10 -0.00735 -0.06016 0.02446
C11 -0.03762 -0.04750 -0.03011
C12 0.03705 0.04131 0.01740
Na1 -0.00016 0.00587 0.01601
Na2 0.01725 -0.00585 0.00708
Na3 -0.00177 0.03119 0.00375
Na4 -0.00775 -0.02379 -0.01139
Na5 0.03499 -0.01005 0.00408
Na6 0.01860 0.00419 -0.00504
Na7 0.00610 -0.01016 -0.00155
Na8 -0.01193 0.01852 -0.00877
Na9 0.00034 0.01281 -0.00511
Cu1 0.04045 0.00103 -0.00580
Cu2 0.02684 0.01533 -0.01097
Cu3 0.00910 0.00298 0.02162
Cu4 -0.05496 0.00049 -0.02926
Cu5 -0.03315 0.01979 -0.00060
Cu6 0.01747 0.00285 0.02102
Cu7 -0.01968 0.01787 0.02243
Cu8 -0.02531 0.02302 0.01371
Cu9 -0.01467 -0.01093 0.01381
Cu10 0.02182 -0.04315 0.00618
Cu11 0.00743 -0.00185 0.02490
Cu12 0.03172 -0.02016 0.00666
Ga1 0.01650 0.06613 0.02650
Ga2 -0.01734 0.03743 -0.01897
Ga3 -0.04734 -0.04532 0.00013
Ga4 -0.00951 -0.05202 -0.02745
Ga5 0.02916 0.01255 -0.04179
Ga6 -0.04849 -0.02652 0.00344
Ga7 -0.08721 -0.03839 -0.01030
Ga8 0.04671 0.00787 -0.00295
Ga9 -0.00007 0.03218 -0.01926
In1 0.01790 0.05721 -0.02381
In2 -0.01913 0.01748 0.01986
In3 0.06367 -0.01466 0.00626
In4 -0.07569 -0.05454 -0.01209
In5 0.00284 -0.05261 -0.00285
In6 -0.01404 -0.03461 -0.00259
In7 0.00258 0.04774 0.02074
In8 -0.04187 0.00761 -0.03050
In9 0.07876 0.00145 0.03431

strain xy +2%
stress 0.2720 0.1764 0.0249 0.0187 -0.0137 0.7237
Li1 -0.00561 0.00261 -0.00870
Li2 0.02595 0.01213 0.02420
Li3 0.00620 0.01425 -0.01085
Li4 -0.00366 0.00230 -0.00008
Li5 -0.01951 0.00979 0.00055
Li6 0.02597 -0.00373 -0.01047
Li7 0.01813 -0.02111 -0.02477
Li8 0.00866 -0.00432 0.00797
Li9 0.00710 0.00302 0.02505
C1 -0.05055 -0.09615 0.01043
C2 0.05606 0.08940 -0.00833
C3 0.01185 0.02505 0.03285
C4 0.02911 -0.03131 -0.04879
C5 0.66846 0.61287 0.05278
C6 -0.67187 -0.62224 -0.03644
C7 0.09250 -0.02696 -0.19656
C8 -0.15793 0.02637 0.17611
C9 -0.60894 -0.68110 -0.04740
C10 0.60155 0.70336 0.06075
C11 -0.64552 -0.57053 0.04691
C12 0.67059 0.57671 -0.04821
Na1 0.00724 -0.00149 0.00311
Na2 -0.01037 0.00468 0.00616
Na3 -0.01151 0.00127 -0.03479
Na4 -0.01419 -0.00642 0.02784
Na5 0.00041 -0.00052 0.00735
Na6 -0.00141 -0.00240 -0.00472
Na7 0.00192 -0.00188 0.01206
Na8 0.00287 -0.00228 -0.01977
Na9 -0.00264 0.00004 -0.00573
Cu1 0.01060 0.01361 -0.01378
Cu2 -0.01129 -0.04510 -0.00633
Cu3 -0.02506 -0.02222 -0.00286
Cu4 0.02290 0.02740 0.00124
Cu5 -0.01109 -0.01913 -0.03862
Cu6 0.00864 -0.01549 -0.01041
Cu7 -0.02537 -0.00133 -0.00804
Cu8 -0.04532 -0.01329 -0.00492
Cu9 0.02448 0.06097 0.01794
Cu10 -0.05160 0.00266 0.04186
Cu11 -0.00752 -0.02594 0.01032
Cu12 0.01982 0.01740 0.03063
Ga1 0.02977 0.05218 -0.02837
Ga2 0.02590 0.01150 -0.00364
Ga3 0.00467 0.02697 0.04685
Ga4 -0.02116 -0.04486 0.02242
Ga5 0.01305 -0.02091 -0.05452
Ga6 0.01651 0.01227 0.02542
Ga7 -0.02076 -0.01248 0.04124
Ga8 0.01319 0.00742 -0.02839
Ga9 -0.00282 0.03055 -0.04846
In1 -0.03401 -0.02215 -0.03717
In2 -0.02906 0.06293 0.04604
In3 0.03667 -0.03645 -0.01024
In4 -0.01036 -0.03450 0.03425
In5 0.05388 -0.03703 0.02289
In6 0.00281 -0.00283 0.02475
In7 0.00550 -0.01848 -0.04496
In8 0.00645 0.02953 0.00664
In9 -0.03029 0.00533 -0.02025

strain xy -2%
stress -0.2990 -0.2318 -0.1111 -0.0070 -0.0449 -1.1423
Li1 0.00801 -0.00262 0.00808
Li2 -0.02076 -0.00352 -0.00837
Li3 -0.01234 -0.01088 0.01337
Li4 0.00556 -0.00256 -0.00218
Li5 0.01740 -0.00886 -0.00227
Li6 -0.02504 0.00231 0.00909
Li7 -0.01666 0.01938 0.01924
Li8 -0.00892 0.00368 -0.00810
Li9 -0.00928 -0.00174 -0.02084
C1 0.06128 0.09353 -0.01199
C2 -0.06703 -0.08914 0.01216
C3 -0.01121 -0.01905 -0.02656
C4 -0.02977 0.02419 0.04022
C5 -0.72379 -0.66088 -0.05327
C6 0.72361 0.66988 0.04327
C7 -0.09195 0.02996 0.19423
C8 0.15911 -0.03403 -0.17696
C9 0.65366 0.73883 0.05571
C10 -0.64657 -0.75914 -0.06287
C11 0.70467 0.61594 -0.04930
C12 -0.72681 -0.62113 0.04776
Na1 -0.00404 -0.00308 0.00154
Na2 0.00949 -0.00316 -0.00590
Na3 0.01196 -0.00008 0.03057
Na4 0.01570 0.00688 -0.02180
Na5 0.00109 -0.00117 -0.00865
Na6 0.00300 0.00068 0.00159
Na7 -0.00331 0.00224 -0.00992
Na8 -0.00487 0.00413 0.01840
Na9 0.00216 0.00219 0.00110
Cu1 -0.00165 -0.01175 -0.02472
Cu2 0.02807 0.02672 0.01780
Cu3 0.00167 0.00569 0.00774
Cu4 -0.02471 -0.02970 -0.00747
Cu5 0.00479 0.02228 0.01774
Cu6 0.00172 0.00678 0.00946
Cu7 0.00762 0.00687 -0.00510
Cu8 0.03209 0.03036 0.01046
Cu9 -0.02863 -0.04144 -0.01959
Cu10 0.00967 -0.01393 -0.02975
Cu11 0.00352 0.01415 0.01620
Cu12 0.01412 -0.00764 -0.00901
Ga1 -0.01754 0.01174 0.02380
Ga2 0.00916 -0.00728 0.02304
Ga3 0.00949 -0.01854 -0.04406
Ga4 0.02306 0.05148 -0.03876
Ga5 0.03259 -0.01454 0.01240
Ga6 -0.01970 -0.00173 -0.02422
Ga7 -0.00967 0.00280 -0.05003
Ga8 0.00068 0.01630 0.04369
Ga9 -0.02997 -0.02047 0.02554
In1 0.03370 -0.01887 0.06073
In2 -0.00396 0.02572 -0.00552
In3 -0.02535 -0.00273 0.01627
In4 -0.03895 0.00520 -0.06397
In5 -0.03760 -0.01686 -0.02998
In6 -0.01158 0.00147 -0.01903
In7 -0.00013 0.00061 0.05712
In8 0.01857 0.00911 -0.03358
In9 0.04457 -0.02461 0.03542
```

### The squeezed cell

Its vectors, as rows in Å, are:

```
 6.2894  -0.0013  -0.0131
-1.8813   9.1132   0.0111
-2.1899  -1.1313  17.2919
```

It returned this stress in GPa, positive in tension:

```
-0.5638  -0.0137  -0.0018
-0.0137  -0.5641   0.0011
-0.0018   0.0011  -0.5652
```

So its pressure is +0.5652 GPa from the relaxed cell's -0.0008, at a volume -1.20% from it. The largest force left on an atom is 38.4 meV/Å. Its displaced cells returned these forces in eV/Å, with the shifts in Å:

```
at rest
Li1 0.00067 -0.00064 -0.00044
Li2 0.00151 -0.00042 0.00154
Li3 -0.00080 -0.00060 0.00058
Li4 0.00138 -0.00070 -0.00047
Li5 -0.00080 -0.00039 -0.00060
Li6 0.00028 0.00064 -0.00071
Li7 -0.00153 0.00199 0.00113
Li8 0.00020 -0.00054 0.00083
Li9 -0.00034 -0.00038 0.00106
C1 0.03682 -0.00227 -0.01023
C2 -0.03704 0.00134 0.01004
C3 -0.00199 0.00606 0.00405
C4 -0.00021 -0.00435 -0.00524
C5 -0.00006 0.00046 0.00116
C6 -0.00114 -0.00077 0.00118
C7 -0.00578 0.00234 0.00673
C8 0.00713 -0.00347 -0.00921
C9 -0.00123 -0.00019 0.00022
C10 0.00213 0.00123 0.00005
C11 0.00071 -0.00084 -0.00049
C12 0.00109 0.00169 -0.00067
Na1 0.00030 -0.00001 0.00065
Na2 0.00025 0.00023 -0.00128
Na3 0.00014 0.00016 0.00073
Na4 -0.00080 -0.00123 0.00037
Na5 0.00045 -0.00023 -0.00140
Na6 0.00045 0.00010 -0.00007
Na7 -0.00020 0.00006 -0.00115
Na8 -0.00066 0.00056 -0.00048
Na9 0.00045 -0.00042 0.00035
Cu1 -0.00085 0.00039 0.00133
Cu2 -0.00115 0.00147 -0.00079
Cu3 0.00166 -0.00119 -0.00028
Cu4 -0.00029 -0.00026 0.00043
Cu5 0.00195 -0.00004 0.00079
Cu6 -0.00068 0.00004 -0.00021
Cu7 0.00218 0.00006 0.00028
Cu8 -0.00102 -0.00018 -0.00070
Cu9 -0.00062 -0.00124 0.00155
Cu10 -0.00129 0.00013 -0.00161
Cu11 0.00074 0.00000 -0.00024
Cu12 -0.00052 0.00186 0.00121
Ga1 0.00031 0.00016 -0.00125
Ga2 0.00033 -0.00055 -0.00005
Ga3 0.00198 -0.00045 0.00058
Ga4 0.00180 -0.00217 0.00104
Ga5 -0.00130 0.00030 0.00050
Ga6 -0.00084 0.00181 -0.00075
Ga7 0.00064 0.00081 0.00131
Ga8 -0.00134 0.00039 -0.00313
Ga9 -0.00063 0.00056 -0.00083
In1 -0.00077 -0.00111 0.00076
In2 -0.00090 -0.00005 0.00121
In3 0.00003 -0.00031 0.00083
In4 -0.00006 -0.00071 -0.00036
In5 0.00123 0.00085 0.00006
In6 0.00064 0.00005 0.00115
In7 -0.00076 -0.00052 -0.00046
In8 -0.00032 0.00043 0.00045
In9 -0.00154 0.00001 -0.00123

Li1 moved by 0.01500 0.00000 -0.00003
Li1 -0.04891 -0.00629 0.00088
Li2 0.00163 -0.00005 0.00226
Li3 -0.00085 -0.00053 0.00065
Li4 -0.00029 0.00020 -0.00122
Li5 0.00936 -0.00063 -0.00018
Li6 0.00139 0.00052 0.00045
Li7 -0.00218 0.00274 0.00036
Li8 -0.00168 0.00071 0.00115
Li9 0.00025 -0.00002 0.00108
C1 0.03528 -0.00081 -0.01003
C2 -0.02854 -0.00577 0.00524
C3 0.00036 0.00356 0.00008
C4 0.00668 0.00201 0.00260
C5 0.00742 -0.00286 0.00388
C6 -0.00010 -0.00292 0.00242
C7 -0.00557 0.00203 0.00682
C8 0.00731 -0.00312 -0.00937
C9 -0.00125 -0.00020 0.00075
C10 0.00209 0.00140 -0.00039
C11 -0.00226 -0.00075 -0.00276
C12 0.01576 0.00696 -0.00295
Na1 0.00026 0.00014 -0.00025
Na2 -0.00014 -0.00128 -0.00126
Na3 0.00162 -0.00072 0.00105
Na4 -0.00324 -0.00151 -0.00004
Na5 0.00238 0.00321 0.00250
Na6 0.00038 0.00011 0.00089
Na7 0.00265 0.00367 -0.00523
Na8 0.00105 0.00014 -0.00126
Na9 0.00057 -0.00057 0.00027
Cu1 -0.00086 0.00039 0.00130
Cu2 -0.00115 0.00149 -0.00084
Cu3 0.00165 -0.00122 -0.00024
Cu4 -0.00029 -0.00023 0.00045
Cu5 0.00194 -0.00003 0.00073
Cu6 -0.00066 0.00004 -0.00021
Cu7 0.00219 0.00010 0.00030
Cu8 -0.00102 -0.00020 -0.00065
Cu9 -0.00063 -0.00121 0.00157
Cu10 -0.00132 0.00016 -0.00166
Cu11 0.00074 -0.00001 -0.00025
Cu12 -0.00051 0.00188 0.00117
Ga1 0.00029 0.00017 -0.00127
Ga2 0.00034 -0.00057 0.00000
Ga3 0.00199 -0.00040 0.00053
Ga4 0.00181 -0.00221 0.00107
Ga5 -0.00129 0.00034 0.00050
Ga6 -0.00084 0.00182 -0.00078
Ga7 0.00061 0.00071 0.00132
Ga8 -0.00138 0.00043 -0.00321
Ga9 -0.00062 0.00056 -0.00083
In1 -0.00076 -0.00107 0.00070
In2 -0.00095 -0.00009 0.00113
In3 0.00010 -0.00029 0.00077
In4 -0.00001 -0.00079 -0.00036
In5 0.00119 0.00082 0.00003
In6 0.00063 0.00001 0.00118
In7 -0.00074 -0.00052 -0.00037
In8 -0.00034 0.00063 0.00039
In9 -0.00162 -0.00014 -0.00104

Li1 moved by -0.01500 0.00000 0.00003
Li1 0.05038 0.00533 -0.00142
Li2 0.00140 -0.00079 0.00081
Li3 -0.00076 -0.00067 0.00051
Li4 0.00305 -0.00158 0.00027
Li5 -0.01103 -0.00015 -0.00103
Li6 -0.00085 0.00075 -0.00187
Li7 -0.00088 0.00124 0.00191
Li8 0.00206 -0.00183 0.00051
Li9 -0.00093 -0.00074 0.00104
C1 0.03830 -0.00383 -0.01048
C2 -0.04549 0.00873 0.01502
C3 -0.00432 0.00856 0.00801
C4 -0.00795 -0.01123 -0.01347
C5 -0.00746 0.00374 -0.00148
C6 -0.00194 0.00113 0.00013
C7 -0.00599 0.00265 0.00665
C8 0.00695 -0.00382 -0.00904
C9 -0.00121 -0.00018 -0.00030
C10 0.00218 0.00107 0.00048
C11 0.00372 -0.00087 0.00181
C12 -0.01318 -0.00327 0.00109
Na1 0.00034 -0.00017 0.00154
Na2 0.00065 0.00175 -0.00131
Na3 -0.00135 0.00103 0.00041
Na4 0.00164 -0.00093 0.00084
Na5 -0.00150 -0.00364 -0.00527
Na6 0.00052 0.00008 -0.00103
Na7 -0.00305 -0.00361 0.00300
Na8 -0.00237 0.00098 0.00030
Na9 0.00034 -0.00027 0.00043
Cu1 -0.00083 0.00038 0.00135
Cu2 -0.00116 0.00146 -0.00073
Cu3 0.00167 -0.00117 -0.00032
Cu4 -0.00029 -0.00028 0.00042
Cu5 0.00197 -0.00005 0.00084
Cu6 -0.00070 0.00004 -0.00022
Cu7 0.00217 0.00003 0.00026
Cu8 -0.00102 -0.00016 -0.00074
Cu9 -0.00060 -0.00127 0.00153
Cu10 -0.00126 0.00009 -0.00157
Cu11 0.00073 0.00002 -0.00024
Cu12 -0.00053 0.00185 0.00125
Ga1 0.00032 0.00015 -0.00122
Ga2 0.00033 -0.00053 -0.00009
Ga3 0.00196 -0.00051 0.00063
Ga4 0.00180 -0.00213 0.00101
Ga5 -0.00131 0.00026 0.00049
Ga6 -0.00084 0.00179 -0.00073
Ga7 0.00066 0.00091 0.00130
Ga8 -0.00129 0.00034 -0.00305
Ga9 -0.00063 0.00057 -0.00083
In1 -0.00077 -0.00114 0.00081
In2 -0.00084 -0.00001 0.00128
In3 -0.00004 -0.00032 0.00088
In4 -0.00011 -0.00064 -0.00036
In5 0.00127 0.00087 0.00010
In6 0.00066 0.00009 0.00113
In7 -0.00078 -0.00051 -0.00054
In8 -0.00031 0.00023 0.00052
In9 -0.00146 0.00016 -0.00142

Li1 moved by -0.00303 0.01469 0.00002
Li1 0.00501 -0.05477 -0.00334
Li2 0.00164 -0.00015 0.00231
Li3 -0.00083 -0.00051 0.00051
Li4 0.00322 0.00430 -0.00046
Li5 -0.00353 -0.00438 -0.00100
Li6 -0.00008 0.00245 -0.00122
Li7 -0.00172 0.00252 0.00038
Li8 0.00177 0.00819 -0.00039
Li9 -0.00007 0.00026 0.00043
C1 0.04274 -0.00061 -0.01078
C2 -0.04831 0.01368 0.01493
C3 -0.00197 0.00517 0.00460
C4 0.00172 0.00616 -0.00486
C5 -0.00453 0.00394 -0.00067
C6 -0.00295 0.00852 -0.00048
C7 -0.00548 0.00148 0.00706
C8 0.00690 -0.00563 -0.00904
C9 -0.00161 -0.00206 0.00037
C10 0.00187 -0.00100 -0.00017
C11 0.00197 -0.00309 -0.00104
C12 0.00130 0.01513 -0.00108
Na1 0.00025 -0.00029 0.00212
Na2 0.00032 0.00298 -0.00133
Na3 0.00068 -0.00114 0.00076
Na4 -0.00068 -0.00344 0.00343
Na5 0.00289 -0.00039 0.00196
Na6 0.00052 0.00005 -0.00164
Na7 0.00163 -0.00026 -0.00359
Na8 -0.00149 0.00271 0.00002
Na9 0.00035 -0.00008 0.00044
Cu1 -0.00085 0.00039 0.00135
Cu2 -0.00113 0.00148 -0.00073
Cu3 0.00167 -0.00121 -0.00030
Cu4 -0.00027 -0.00027 0.00046
Cu5 0.00195 -0.00004 0.00078
Cu6 -0.00068 0.00006 -0.00021
Cu7 0.00222 0.00007 0.00030
Cu8 -0.00105 -0.00017 -0.00069
Cu9 -0.00065 -0.00121 0.00159
Cu10 -0.00130 0.00017 -0.00169
Cu11 0.00075 0.00000 -0.00027
Cu12 -0.00055 0.00186 0.00124
Ga1 0.00028 0.00015 -0.00124
Ga2 0.00036 -0.00059 0.00001
Ga3 0.00192 -0.00049 0.00061
Ga4 0.00182 -0.00217 0.00110
Ga5 -0.00132 0.00035 0.00050
Ga6 -0.00082 0.00174 -0.00076
Ga7 0.00070 0.00094 0.00145
Ga8 -0.00133 0.00036 -0.00364
Ga9 -0.00061 0.00058 -0.00087
In1 -0.00075 -0.00114 0.00080
In2 -0.00093 -0.00010 0.00114
In3 0.00006 -0.00043 0.00106
In4 -0.00011 -0.00062 -0.00043
In5 0.00117 0.00086 0.00002
In6 0.00065 0.00010 0.00116
In7 -0.00082 -0.00049 -0.00054
In8 -0.00029 0.00011 0.00052
In9 -0.00164 -0.00005 -0.00113

Li1 moved by 0.00303 -0.01469 -0.00002
Li1 -0.00369 0.05306 0.00128
Li2 0.00139 -0.00069 0.00076
Li3 -0.00078 -0.00069 0.00064
Li4 -0.00052 -0.00581 -0.00048
Li5 0.00192 0.00359 -0.00019
Li6 0.00063 -0.00118 -0.00019
Li7 -0.00133 0.00146 0.00188
Li8 -0.00133 -0.00903 0.00206
Li9 -0.00062 -0.00102 0.00168
C1 0.03090 -0.00396 -0.00968
C2 -0.02627 -0.01003 0.00584
C3 -0.00197 0.00693 0.00345
C4 -0.00232 -0.01486 -0.00560
C5 0.00478 -0.00347 0.00334
C6 0.00081 -0.01027 0.00301
C7 -0.00608 0.00319 0.00641
C8 0.00736 -0.00130 -0.00937
C9 -0.00085 0.00167 0.00007
C10 0.00239 0.00346 0.00025
C11 -0.00048 0.00142 0.00008
C12 0.00093 -0.01169 -0.00036
Na1 0.00035 0.00027 -0.00083
Na2 0.00019 -0.00253 -0.00124
Na3 -0.00040 0.00144 0.00072
Na4 -0.00092 0.00102 -0.00266
Na5 -0.00198 -0.00010 -0.00477
Na6 0.00038 0.00014 0.00150
Na7 -0.00202 0.00041 0.00128
Na8 0.00019 -0.00159 -0.00098
Na9 0.00055 -0.00075 0.00027
Cu1 -0.00084 0.00039 0.00130
Cu2 -0.00118 0.00147 -0.00084
Cu3 0.00165 -0.00117 -0.00025
Cu4 -0.00031 -0.00024 0.00041
Cu5 0.00196 -0.00004 0.00079
Cu6 -0.00068 0.00002 -0.00022
Cu7 0.00214 0.00006 0.00026
Cu8 -0.00099 -0.00018 -0.00070
Cu9 -0.00058 -0.00127 0.00151
Cu10 -0.00128 0.00008 -0.00153
Cu11 0.00073 0.00001 -0.00022
Cu12 -0.00049 0.00187 0.00119
Ga1 0.00033 0.00017 -0.00125
Ga2 0.00030 -0.00051 -0.00011
Ga3 0.00203 -0.00041 0.00055
Ga4 0.00179 -0.00217 0.00099
Ga5 -0.00128 0.00026 0.00050
Ga6 -0.00085 0.00187 -0.00075
Ga7 0.00057 0.00068 0.00118
Ga8 -0.00135 0.00041 -0.00262
Ga9 -0.00064 0.00055 -0.00079
In1 -0.00078 -0.00108 0.00071
In2 -0.00087 0.00000 0.00127
In3 0.00000 -0.00019 0.00060
In4 -0.00001 -0.00081 -0.00029
In5 0.00129 0.00084 0.00010
In6 0.00064 0.00001 0.00115
In7 -0.00070 -0.00054 -0.00037
In8 -0.00035 0.00075 0.00039
In9 -0.00144 0.00007 -0.00133

Li1 moved by -0.00188 -0.00097 0.01485
Li1 0.00802 0.00140 -0.05214
Li2 0.00162 -0.00006 0.00206
Li3 -0.00083 -0.00064 0.00054
Li4 0.00083 -0.00040 -0.00258
Li5 -0.00232 0.00000 -0.00438
Li6 -0.00078 0.00078 -0.00261
Li7 -0.00121 0.00098 0.00206
Li8 0.00070 -0.00208 -0.00208
Li9 -0.00073 -0.00093 0.00124
C1 0.03975 -0.00220 -0.01111
C2 -0.04382 0.00520 0.02275
C3 -0.00278 0.00692 0.00408
C4 0.00258 -0.00446 0.00485
C5 0.00277 -0.00067 0.00667
C6 -0.00113 -0.00365 0.00645
C7 -0.00631 0.00291 0.00682
C8 0.00765 -0.00351 -0.00811
C9 -0.00091 0.00002 0.00063
C10 0.00172 0.00106 0.00082
C11 0.00365 0.00187 0.00147
C12 -0.00681 -0.00453 0.00782
Na1 0.00021 0.00019 0.00214
Na2 0.00039 0.00030 -0.00091
Na3 -0.00012 0.00023 0.00190
Na4 -0.00078 0.00107 0.01098
Na5 0.00367 0.00361 0.00108
Na6 0.00071 -0.00029 0.00152
Na7 -0.00457 -0.00443 0.00190
Na8 -0.00027 0.00092 -0.00209
Na9 0.00038 -0.00038 0.00085
Cu1 -0.00088 0.00039 0.00131
Cu2 -0.00122 0.00149 -0.00087
Cu3 0.00171 -0.00118 -0.00046
Cu4 -0.00028 -0.00029 0.00027
Cu5 0.00197 0.00000 0.00077
Cu6 -0.00072 0.00004 -0.00036
Cu7 0.00217 0.00005 0.00023
Cu8 -0.00101 -0.00016 -0.00084
Cu9 -0.00065 -0.00129 0.00159
Cu10 -0.00129 0.00009 -0.00181
Cu11 0.00069 -0.00001 -0.00047
Cu12 -0.00046 0.00185 0.00111
Ga1 0.00027 0.00015 -0.00129
Ga2 0.00024 -0.00067 -0.00007
Ga3 0.00192 -0.00044 0.00038
Ga4 0.00179 -0.00220 0.00098
Ga5 -0.00132 0.00028 0.00061
Ga6 -0.00082 0.00187 -0.00083
Ga7 0.00068 0.00103 0.00102
Ga8 -0.00133 0.00028 -0.00364
Ga9 -0.00063 0.00055 -0.00078
In1 -0.00067 -0.00105 0.00070
In2 -0.00088 0.00004 0.00106
In3 -0.00001 -0.00007 0.00028
In4 0.00000 -0.00086 -0.00076
In5 0.00133 0.00087 -0.00013
In6 0.00068 -0.00001 0.00104
In7 -0.00073 -0.00051 -0.00063
In8 -0.00037 0.00045 0.00026
In9 -0.00147 0.00009 -0.00148

Li1 moved by 0.00188 0.00097 -0.01485
Li1 -0.00725 -0.00324 0.05169
Li2 0.00140 -0.00079 0.00102
Li3 -0.00078 -0.00056 0.00063
Li4 0.00193 -0.00097 0.00163
Li5 0.00072 -0.00077 0.00317
Li6 0.00133 0.00048 0.00119
Li7 -0.00184 0.00300 0.00021
Li8 -0.00030 0.00097 0.00376
Li9 0.00004 0.00016 0.00089
C1 0.03386 -0.00236 -0.00935
C2 -0.03042 -0.00210 -0.00242
C3 -0.00114 0.00519 0.00396
C4 -0.00314 -0.00424 -0.01525
C5 -0.00279 0.00145 -0.00427
C6 -0.00106 0.00203 -0.00404
C7 -0.00526 0.00177 0.00664
C8 0.00661 -0.00342 -0.01031
C9 -0.00155 -0.00040 -0.00017
C10 0.00254 0.00141 -0.00072
C11 -0.00219 -0.00351 -0.00240
C12 0.00960 0.00839 -0.00985
Na1 0.00039 -0.00020 -0.00084
Na2 0.00012 0.00016 -0.00166
Na3 0.00039 0.00008 -0.00042
Na4 -0.00081 -0.00358 -0.01051
Na5 -0.00271 -0.00402 -0.00390
Na6 0.00020 0.00047 -0.00165
Na7 0.00408 0.00447 -0.00417
Na8 -0.00105 0.00021 0.00113
Na9 0.00052 -0.00045 -0.00014
Cu1 -0.00081 0.00039 0.00134
Cu2 -0.00109 0.00146 -0.00070
Cu3 0.00161 -0.00120 -0.00009
Cu4 -0.00030 -0.00022 0.00059
Cu5 0.00194 -0.00008 0.00080
Cu6 -0.00065 0.00005 -0.00007
Cu7 0.00219 0.00008 0.00034
Cu8 -0.00103 -0.00019 -0.00055
Cu9 -0.00058 -0.00119 0.00151
Cu10 -0.00129 0.00016 -0.00141
Cu11 0.00079 0.00002 -0.00002
Cu12 -0.00058 0.00188 0.00132
Ga1 0.00034 0.00017 -0.00120
Ga2 0.00042 -0.00044 -0.00003
Ga3 0.00204 -0.00046 0.00078
Ga4 0.00182 -0.00214 0.00110
Ga5 -0.00128 0.00032 0.00038
Ga6 -0.00085 0.00175 -0.00068
Ga7 0.00059 0.00059 0.00161
Ga8 -0.00135 0.00049 -0.00262
Ga9 -0.00062 0.00057 -0.00088
In1 -0.00087 -0.00116 0.00081
In2 -0.00092 -0.00014 0.00136
In3 0.00007 -0.00055 0.00138
In4 -0.00011 -0.00057 0.00005
In5 0.00113 0.00083 0.00025
In6 0.00061 0.00012 0.00126
In7 -0.00079 -0.00052 -0.00029
In8 -0.00027 0.00041 0.00065
In9 -0.00161 -0.00006 -0.00098

Li2 moved by 0.01500 0.00000 -0.00003
Li1 0.00079 -0.00049 -0.00031
Li2 -0.02336 0.00084 -0.00665
Li3 0.00266 -0.00043 0.00071
Li4 0.00151 -0.00083 -0.00005
Li5 -0.00090 -0.00026 -0.00052
Li6 0.00027 0.00060 -0.00073
Li7 -0.00154 0.00235 0.00119
Li8 0.00022 -0.00051 0.00078
Li9 -0.00019 -0.00105 0.00091
C1 0.03683 -0.00233 -0.01029
C2 -0.03702 0.00125 0.01001
C3 0.00833 0.01042 0.00970
C4 -0.00359 -0.00481 -0.00542
C5 -0.00017 0.00061 0.00102
C6 -0.00115 -0.00085 0.00112
C7 -0.00666 0.00159 0.00702
C8 0.00667 -0.00298 -0.00927
C9 -0.00123 -0.00009 0.00009
C10 0.00217 0.00126 0.00007
C11 0.00074 -0.00090 -0.00048
C12 0.00099 0.00152 -0.00061
Na1 0.00029 0.00003 0.00071
Na2 0.00026 0.00022 -0.00125
Na3 0.00004 -0.00091 0.00030
Na4 0.00104 0.00204 0.00129
Na5 0.00047 -0.00020 -0.00132
Na6 0.00042 0.00013 0.00003
Na7 -0.00022 0.00004 -0.00099
Na8 -0.00039 0.00018 -0.00220
Na9 0.00046 -0.00045 0.00042
Cu1 -0.00106 0.00043 0.00161
Cu2 -0.00098 0.00144 -0.00076
Cu3 0.00177 -0.00086 0.00003
Cu4 -0.00011 -0.00026 0.00039
Cu5 0.00221 -0.00008 0.00070
Cu6 -0.00049 0.00020 -0.00042
Cu7 0.00234 0.00069 0.00008
Cu8 -0.00109 -0.00014 -0.00062
Cu9 -0.00051 -0.00127 0.00135
Cu10 -0.00160 0.00006 -0.00148
Cu11 0.00073 0.00001 -0.00017
Cu12 -0.00029 0.00215 0.00153
Ga1 0.00025 0.00042 -0.00157
Ga2 0.00011 0.00040 -0.00023
Ga3 0.00196 -0.00053 0.00034
Ga4 0.00163 -0.00182 0.00107
Ga5 -0.00164 0.00039 0.00042
Ga6 -0.00076 0.00195 -0.00080
Ga7 0.00089 0.00081 0.00147
Ga8 0.00940 -0.00583 0.00356
Ga9 -0.00062 0.00022 -0.00074
In1 -0.00085 -0.00117 0.00070
In2 -0.00039 0.00002 0.00144
In3 0.00044 -0.00071 0.00099
In4 0.00007 -0.00074 -0.00048
In5 0.00414 0.00068 -0.00393
In6 0.00073 -0.00003 0.00144
In7 -0.00090 -0.00053 -0.00029
In8 -0.00029 0.00036 0.00061
In9 -0.00280 -0.00222 -0.00169

Li2 moved by -0.01500 0.00000 0.00003
Li1 0.00055 -0.00079 -0.00058
Li2 0.02706 -0.00191 0.01036
Li3 -0.00431 -0.00083 0.00040
Li4 0.00123 -0.00057 -0.00089
Li5 -0.00071 -0.00052 -0.00069
Li6 0.00028 0.00067 -0.00068
Li7 -0.00151 0.00163 0.00107
Li8 0.00018 -0.00056 0.00089
Li9 -0.00050 0.00028 0.00120
C1 0.03682 -0.00221 -0.01016
C2 -0.03706 0.00143 0.01008
C3 -0.01241 0.00157 -0.00181
C4 0.00314 -0.00386 -0.00505
C5 0.00004 0.00031 0.00130
C6 -0.00114 -0.00068 0.00123
C7 -0.00489 0.00312 0.00642
C8 0.00759 -0.00396 -0.00915
C9 -0.00123 -0.00029 0.00035
C10 0.00209 0.00121 0.00002
C11 0.00069 -0.00078 -0.00050
C12 0.00119 0.00188 -0.00072
Na1 0.00031 -0.00005 0.00058
Na2 0.00025 0.00025 -0.00132
Na3 0.00026 0.00121 0.00116
Na4 -0.00261 -0.00443 -0.00054
Na5 0.00044 -0.00025 -0.00149
Na6 0.00048 0.00006 -0.00017
Na7 -0.00017 0.00008 -0.00130
Na8 -0.00092 0.00095 0.00126
Na9 0.00044 -0.00039 0.00029
Cu1 -0.00063 0.00035 0.00104
Cu2 -0.00133 0.00150 -0.00081
Cu3 0.00155 -0.00153 -0.00059
Cu4 -0.00048 -0.00025 0.00048
Cu5 0.00170 0.00000 0.00087
Cu6 -0.00087 -0.00012 -0.00001
Cu7 0.00202 -0.00057 0.00047
Cu8 -0.00095 -0.00021 -0.00078
Cu9 -0.00073 -0.00120 0.00175
Cu10 -0.00098 0.00019 -0.00174
Cu11 0.00075 0.00000 -0.00031
Cu12 -0.00075 0.00158 0.00090
Ga1 0.00035 -0.00010 -0.00092
Ga2 0.00055 -0.00150 0.00012
Ga3 0.00200 -0.00037 0.00082
Ga4 0.00198 -0.00253 0.00101
Ga5 -0.00095 0.00022 0.00056
Ga6 -0.00091 0.00167 -0.00071
Ga7 0.00038 0.00081 0.00116
Ga8 -0.01260 0.00685 -0.01009
Ga9 -0.00063 0.00090 -0.00093
In1 -0.00068 -0.00104 0.00081
In2 -0.00141 -0.00014 0.00099
In3 -0.00038 0.00009 0.00067
In4 -0.00018 -0.00069 -0.00024
In5 -0.00164 0.00099 0.00392
In6 0.00056 0.00013 0.00086
In7 -0.00062 -0.00051 -0.00062
In8 -0.00035 0.00051 0.00030
In9 -0.00032 0.00236 -0.00073

Li2 moved by -0.00303 0.01469 0.00002
Li1 0.00101 -0.00032 -0.00004
Li2 0.00787 -0.04261 -0.02510
Li3 -0.00038 -0.00007 0.00130
Li4 0.00181 -0.00157 -0.00028
Li5 -0.00107 -0.00003 -0.00020
Li6 0.00036 0.00078 -0.00080
Li7 -0.00165 0.00221 0.00107
Li8 0.00011 -0.00032 0.00073
Li9 -0.00043 0.00053 0.00122
C1 0.03683 -0.00241 -0.01039
C2 -0.03706 0.00114 0.00994
C3 -0.00067 0.02527 0.02002
C4 0.00096 -0.00691 -0.00344
C5 -0.00026 0.00070 0.00089
C6 -0.00098 -0.00088 0.00091
C7 -0.00639 0.00185 0.00710
C8 0.00734 -0.00339 -0.00899
C9 -0.00131 0.00006 0.00005
C10 0.00227 0.00124 0.00009
C11 0.00075 -0.00096 -0.00062
C12 0.00100 0.00124 -0.00055
Na1 0.00028 0.00000 0.00074
Na2 0.00028 0.00018 -0.00130
Na3 -0.00177 0.00471 0.00163
Na4 0.00157 0.00052 0.00096
Na5 0.00045 -0.00016 -0.00126
Na6 0.00045 0.00011 0.00004
Na7 -0.00020 0.00004 -0.00071
Na8 -0.00083 -0.00029 -0.00071
Na9 0.00042 -0.00044 0.00042
Cu1 -0.00092 0.00051 0.00129
Cu2 -0.00086 0.00036 -0.00160
Cu3 0.00166 -0.00124 -0.00062
Cu4 -0.00031 -0.00047 0.00061
Cu5 0.00182 0.00015 0.00098
Cu6 -0.00073 -0.00036 0.00051
Cu7 0.00213 -0.00048 -0.00024
Cu8 -0.00088 -0.00002 -0.00059
Cu9 -0.00052 -0.00146 0.00168
Cu10 -0.00091 0.00021 -0.00106
Cu11 0.00072 -0.00003 -0.00031
Cu12 -0.00050 0.00224 0.00142
Ga1 0.00032 0.00028 -0.00099
Ga2 0.00046 -0.00057 -0.00042
Ga3 0.00191 -0.00046 0.00079
Ga4 0.00171 -0.00184 0.00083
Ga5 -0.00122 -0.00009 0.00028
Ga6 -0.00071 0.00168 -0.00075
Ga7 0.00054 0.00089 0.00125
Ga8 -0.00872 0.00451 -0.00638
Ga9 -0.00077 0.00085 -0.00084
In1 -0.00069 -0.00091 0.00080
In2 -0.00084 0.00143 0.00061
In3 -0.00012 0.00053 0.00134
In4 -0.00009 -0.00076 -0.00054
In5 0.00074 0.00026 0.00172
In6 0.00077 -0.00001 0.00098
In7 -0.00075 -0.00050 -0.00034
In8 -0.00034 0.00041 0.00045
In9 -0.00364 0.01468 0.00625

Li2 moved by 0.00303 -0.01469 -0.00002
Li1 0.00033 -0.00095 -0.00085
Li2 -0.00487 0.04220 0.02820
Li3 -0.00121 -0.00113 -0.00014
Li4 0.00095 0.00017 -0.00067
Li5 -0.00054 -0.00075 -0.00101
Li6 0.00020 0.00049 -0.00061
Li7 -0.00141 0.00177 0.00119
Li8 0.00029 -0.00075 0.00094
Li9 -0.00024 -0.00133 0.00089
C1 0.03681 -0.00213 -0.01006
C2 -0.03702 0.00154 0.01015
C3 -0.00318 -0.01314 -0.01150
C4 -0.00138 -0.00177 -0.00699
C5 0.00013 0.00022 0.00143
C6 -0.00131 -0.00065 0.00145
C7 -0.00517 0.00283 0.00636
C8 0.00692 -0.00354 -0.00944
C9 -0.00116 -0.00044 0.00040
C10 0.00200 0.00122 0.00000
C11 0.00068 -0.00073 -0.00036
C12 0.00117 0.00215 -0.00078
Na1 0.00031 -0.00002 0.00056
Na2 0.00022 0.00029 -0.00127
Na3 0.00199 -0.00425 -0.00011
Na4 -0.00312 -0.00297 -0.00022
Na5 0.00046 -0.00030 -0.00155
Na6 0.00045 0.00009 -0.00018
Na7 -0.00019 0.00007 -0.00158
Na8 -0.00048 0.00142 -0.00027
Na9 0.00048 -0.00039 0.00029
Cu1 -0.00077 0.00026 0.00137
Cu2 -0.00144 0.00259 0.00002
Cu3 0.00166 -0.00116 0.00006
Cu4 -0.00027 -0.00004 0.00026
Cu5 0.00209 -0.00023 0.00060
Cu6 -0.00063 0.00044 -0.00093
Cu7 0.00224 0.00062 0.00082
Cu8 -0.00116 -0.00033 -0.00080
Cu9 -0.00071 -0.00101 0.00143
Cu10 -0.00167 0.00005 -0.00215
Cu11 0.00076 0.00004 -0.00018
Cu12 -0.00055 0.00149 0.00099
Ga1 0.00029 0.00005 -0.00151
Ga2 0.00019 -0.00053 0.00031
Ga3 0.00205 -0.00045 0.00038
Ga4 0.00190 -0.00250 0.00125
Ga5 -0.00137 0.00070 0.00071
Ga6 -0.00096 0.00194 -0.00076
Ga7 0.00072 0.00073 0.00138
Ga8 0.00589 -0.00374 0.00004
Ga9 -0.00048 0.00027 -0.00083
In1 -0.00085 -0.00129 0.00071
In2 -0.00096 -0.00148 0.00175
In3 0.00019 -0.00116 0.00031
In4 -0.00002 -0.00067 -0.00018
In5 0.00168 0.00144 -0.00155
In6 0.00052 0.00011 0.00132
In7 -0.00077 -0.00054 -0.00057
In8 -0.00031 0.00045 0.00045
In9 0.00062 -0.01527 -0.00911

Li2 moved by -0.00188 -0.00097 0.01485
Li1 0.00135 0.00026 0.00019
Li2 -0.00427 -0.02710 -0.05676
Li3 -0.00139 -0.00099 -0.00063
Li4 0.00219 -0.00139 0.00089
Li5 -0.00127 0.00069 -0.00008
Li6 0.00022 0.00026 -0.00060
Li7 -0.00145 0.00161 0.00030
Li8 0.00026 -0.00084 0.00098
Li9 -0.00024 -0.00145 0.00024
C1 0.03680 -0.00237 -0.01080
C2 -0.03706 0.00117 0.00962
C3 0.00151 0.02503 0.04602
C4 0.00095 -0.00514 -0.00752
C5 -0.00043 0.00076 0.00010
C6 -0.00079 -0.00129 0.00028
C7 -0.00444 0.00326 0.00715
C8 0.00620 -0.00264 -0.00913
C9 -0.00125 0.00035 -0.00099
C10 0.00220 0.00146 -0.00054
C11 0.00136 -0.00070 0.00015
C12 0.00041 0.00096 -0.00034
Na1 0.00033 -0.00007 0.00116
Na2 0.00032 0.00009 -0.00062
Na3 -0.00067 0.00191 -0.00059
Na4 0.00026 -0.00035 -0.00131
Na5 0.00040 -0.00016 -0.00087
Na6 0.00047 0.00010 0.00059
Na7 -0.00021 0.00015 0.00019
Na8 -0.00278 0.00060 0.00267
Na9 0.00039 -0.00042 0.00100
Cu1 -0.00086 0.00018 0.00115
Cu2 -0.00114 0.00141 -0.00091
Cu3 0.00161 -0.00089 0.00060
Cu4 -0.00037 -0.00020 0.00019
Cu5 0.00199 -0.00012 0.00110
Cu6 -0.00061 0.00044 -0.00024
Cu7 0.00232 0.00008 0.00003
Cu8 -0.00076 -0.00022 -0.00117
Cu9 -0.00073 -0.00113 0.00145
Cu10 -0.00059 0.00011 -0.00076
Cu11 0.00070 0.00008 -0.00001
Cu12 -0.00046 0.00234 0.00165
Ga1 0.00033 0.00008 -0.00116
Ga2 0.00030 -0.00063 0.00024
Ga3 0.00196 -0.00042 0.00083
Ga4 0.00197 -0.00217 0.00114
Ga5 -0.00099 0.00045 0.00104
Ga6 -0.00090 0.00193 -0.00075
Ga7 0.00041 0.00078 0.00119
Ga8 0.00450 -0.00209 0.00064
Ga9 -0.00064 0.00049 -0.00112
In1 -0.00064 -0.00100 0.00052
In2 -0.00106 -0.00165 0.00272
In3 -0.00005 -0.00047 0.00110
In4 -0.00013 -0.00072 -0.00046
In5 -0.00303 0.00108 0.00562
In6 0.00058 0.00001 0.00097
In7 -0.00054 -0.00046 -0.00043
In8 -0.00025 0.00043 0.00048
In9 -0.00233 0.00850 0.00343

Li2 moved by 0.00188 0.00097 -0.01485
Li1 -0.00001 -0.00152 -0.00107
Li2 0.00668 0.02494 0.05808
Li3 -0.00021 -0.00020 0.00178
Li4 0.00057 -0.00001 -0.00183
Li5 -0.00034 -0.00146 -0.00112
Li6 0.00033 0.00100 -0.00081
Li7 -0.00161 0.00237 0.00196
Li8 0.00013 -0.00023 0.00068
Li9 -0.00044 0.00068 0.00187
C1 0.03685 -0.00217 -0.00966
C2 -0.03703 0.00150 0.01047
C3 -0.00502 -0.01167 -0.03599
C4 -0.00137 -0.00343 -0.00290
C5 0.00030 0.00015 0.00221
C6 -0.00149 -0.00025 0.00207
C7 -0.00710 0.00143 0.00632
C8 0.00805 -0.00429 -0.00929
C9 -0.00122 -0.00073 0.00143
C10 0.00207 0.00101 0.00062
C11 0.00007 -0.00098 -0.00113
C12 0.00176 0.00243 -0.00099
Na1 0.00027 0.00004 0.00014
Na2 0.00019 0.00037 -0.00194
Na3 0.00096 -0.00162 0.00204
Na4 -0.00188 -0.00213 0.00202
Na5 0.00050 -0.00030 -0.00194
Na6 0.00042 0.00009 -0.00073
Na7 -0.00018 -0.00003 -0.00248
Na8 0.00141 0.00054 -0.00356
Na9 0.00051 -0.00042 -0.00028
Cu1 -0.00083 0.00060 0.00151
Cu2 -0.00117 0.00153 -0.00066
Cu3 0.00170 -0.00150 -0.00116
Cu4 -0.00021 -0.00031 0.00069
Cu5 0.00193 0.00004 0.00046
Cu6 -0.00075 -0.00037 -0.00018
Cu7 0.00200 0.00003 0.00049
Cu8 -0.00128 -0.00013 -0.00022
Cu9 -0.00050 -0.00135 0.00164
Cu10 -0.00200 0.00014 -0.00247
Cu11 0.00078 -0.00007 -0.00047
Cu12 -0.00058 0.00139 0.00078
Ga1 0.00028 0.00024 -0.00134
Ga2 0.00036 -0.00047 -0.00034
Ga3 0.00200 -0.00049 0.00033
Ga4 0.00164 -0.00217 0.00095
Ga5 -0.00161 0.00015 -0.00006
Ga6 -0.00077 0.00169 -0.00076
Ga7 0.00087 0.00084 0.00143
Ga8 -0.00719 0.00286 -0.00682
Ga9 -0.00061 0.00063 -0.00055
In1 -0.00090 -0.00121 0.00099
In2 -0.00074 0.00163 -0.00038
In3 0.00011 -0.00014 0.00055
In4 0.00001 -0.00071 -0.00027
In5 0.00570 0.00059 -0.00572
In6 0.00071 0.00010 0.00133
In7 -0.00097 -0.00057 -0.00049
In8 -0.00039 0.00042 0.00042
In9 -0.00075 -0.00856 -0.00583

Li3 moved by 0.01500 0.00000 -0.00003
Li1 0.00062 -0.00067 -0.00047
Li2 0.00502 0.00075 0.00145
Li3 -0.01699 -0.00316 0.00115
Li4 0.00136 -0.00081 -0.00075
Li5 -0.00077 -0.00041 -0.00062
Li6 0.00032 0.00075 -0.00077
Li7 0.00135 -0.00446 0.00443
Li8 0.00008 -0.00048 0.00116
Li9 0.00179 0.00345 -0.00174
C1 0.03682 -0.00231 -0.01017
C2 -0.03706 0.00129 0.01008
C3 -0.00254 0.00624 0.00419
C4 -0.00017 -0.00423 -0.00516
C5 -0.00003 0.00044 0.00121
C6 -0.00115 -0.00076 0.00123
C7 -0.00438 0.00528 0.00657
C8 0.00901 -0.00571 -0.00964
C9 -0.00126 -0.00014 0.00031
C10 0.00223 0.00117 0.00013
C11 0.00068 -0.00087 -0.00021
C12 0.00082 0.00177 -0.00089
Na1 0.00030 0.00001 0.00060
Na2 0.00027 0.00017 -0.00146
Na3 0.00017 0.00013 0.00079
Na4 -0.00079 -0.00179 0.00050
Na5 0.00045 -0.00022 -0.00146
Na6 0.00046 0.00009 -0.00012
Na7 -0.00020 0.00007 -0.00124
Na8 -0.00065 0.00075 0.00014
Na9 0.00045 -0.00044 0.00030
Cu1 -0.00082 0.00038 0.00123
Cu2 -0.00121 0.00188 -0.00048
Cu3 0.00183 -0.00141 -0.00042
Cu4 -0.00023 -0.00005 0.00053
Cu5 0.00188 0.00004 0.00056
Cu6 -0.00096 -0.00010 0.00002
Cu7 0.00489 0.00138 -0.00512
Cu8 -0.00097 -0.00020 -0.00068
Cu9 -0.00054 -0.00122 0.00135
Cu10 -0.00134 0.00006 -0.00148
Cu11 0.00061 -0.00006 -0.00038
Cu12 -0.00142 0.00202 0.00100
Ga1 0.00036 0.00015 -0.00123
Ga2 0.00072 -0.00139 -0.00016
Ga3 0.00214 -0.00041 0.00077
Ga4 0.00187 -0.00236 0.00092
Ga5 -0.00108 0.00039 0.00022
Ga6 -0.00090 0.00177 -0.00065
Ga7 0.00056 0.00083 0.00140
Ga8 -0.00030 0.00496 -0.00502
Ga9 -0.00060 0.00070 -0.00144
In1 -0.00088 -0.00103 0.00090
In2 -0.00092 -0.00022 0.00117
In3 -0.00062 0.00142 0.00150
In4 -0.00015 -0.00077 -0.00035
In5 0.00355 -0.00281 0.00563
In6 0.00060 0.00001 0.00103
In7 -0.00076 -0.00066 -0.00051
In8 -0.00037 0.00042 0.00046
In9 -0.00114 0.00042 -0.00050

Li3 moved by -0.01500 0.00000 0.00003
Li1 0.00071 -0.00060 -0.00041
Li2 -0.00195 -0.00153 0.00160
Li3 0.01547 0.00189 0.00047
Li4 0.00140 -0.00060 -0.00020
Li5 -0.00084 -0.00037 -0.00058
Li6 0.00024 0.00052 -0.00065
Li7 -0.00443 0.00837 -0.00212
Li8 0.00030 -0.00058 0.00050
Li9 -0.00250 -0.00428 0.00392
C1 0.03682 -0.00223 -0.01029
C2 -0.03703 0.00137 0.01001
C3 -0.00144 0.00588 0.00389
C4 -0.00026 -0.00447 -0.00532
C5 -0.00010 0.00049 0.00111
C6 -0.00114 -0.00077 0.00113
C7 -0.00710 -0.00054 0.00665
C8 0.00519 -0.00120 -0.00879
C9 -0.00120 -0.00023 0.00014
C10 0.00204 0.00129 -0.00004
C11 0.00075 -0.00083 -0.00077
C12 0.00136 0.00162 -0.00044
Na1 0.00029 -0.00003 0.00070
Na2 0.00024 0.00030 -0.00112
Na3 0.00011 0.00018 0.00068
Na4 -0.00080 -0.00066 0.00023
Na5 0.00046 -0.00024 -0.00135
Na6 0.00044 0.00010 -0.00002
Na7 -0.00020 0.00005 -0.00105
Na8 -0.00068 0.00037 -0.00110
Na9 0.00045 -0.00040 0.00040
Cu1 -0.00087 0.00040 0.00142
Cu2 -0.00111 0.00108 -0.00109
Cu3 0.00149 -0.00097 -0.00014
Cu4 -0.00035 -0.00046 0.00034
Cu5 0.00203 -0.00012 0.00101
Cu6 -0.00039 0.00019 -0.00044
Cu7 -0.00054 -0.00121 0.00554
Cu8 -0.00107 -0.00015 -0.00071
Cu9 -0.00069 -0.00125 0.00174
Cu10 -0.00123 0.00019 -0.00175
Cu11 0.00087 0.00007 -0.00010
Cu12 0.00039 0.00170 0.00144
Ga1 0.00025 0.00017 -0.00127
Ga2 -0.00004 0.00030 0.00006
Ga3 0.00182 -0.00049 0.00039
Ga4 0.00172 -0.00199 0.00116
Ga5 -0.00152 0.00022 0.00077
Ga6 -0.00077 0.00184 -0.00086
Ga7 0.00071 0.00080 0.00123
Ga8 -0.00242 -0.00421 -0.00124
Ga9 -0.00065 0.00041 -0.00021
In1 -0.00065 -0.00118 0.00061
In2 -0.00087 0.00012 0.00123
In3 0.00069 -0.00200 0.00016
In4 0.00004 -0.00066 -0.00036
In5 -0.00109 0.00457 -0.00559
In6 0.00069 0.00010 0.00128
In7 -0.00076 -0.00037 -0.00040
In8 -0.00027 0.00044 0.00045
In9 -0.00202 -0.00041 -0.00199

Li3 moved by -0.00303 0.01469 0.00002
Li1 0.00075 -0.00052 -0.00046
Li2 0.00099 -0.00009 0.00122
Li3 -0.00006 -0.03317 0.02640
Li4 0.00134 -0.00085 -0.00025
Li5 -0.00087 -0.00028 -0.00063
Li6 0.00028 0.00071 -0.00088
Li7 -0.00692 0.00948 -0.00329
Li8 0.00017 -0.00024 0.00033
Li9 0.00167 0.00066 -0.00062
C1 0.03683 -0.00231 -0.01013
C2 -0.03709 0.00126 0.01010
C3 -0.00148 0.00587 0.00375
C4 -0.00032 -0.00448 -0.00531
C5 -0.00013 0.00057 0.00115
C6 -0.00112 -0.00082 0.00121
C7 -0.00383 0.00701 -0.00229
C8 0.00471 -0.00242 -0.00899
C9 -0.00124 -0.00007 0.00029
C10 0.00226 0.00118 0.00027
C11 0.00047 -0.00112 -0.00028
C12 0.00150 0.00140 -0.00052
Na1 0.00031 -0.00001 0.00053
Na2 0.00029 0.00019 -0.00149
Na3 0.00013 0.00040 0.00082
Na4 -0.00082 -0.00045 0.00032
Na5 0.00043 -0.00019 -0.00151
Na6 0.00048 0.00009 -0.00015
Na7 -0.00022 0.00006 -0.00116
Na8 -0.00049 0.00031 0.00003
Na9 0.00044 -0.00043 0.00026
Cu1 -0.00071 0.00046 0.00116
Cu2 -0.00090 0.00133 -0.00142
Cu3 0.00165 -0.00115 -0.00025
Cu4 -0.00051 -0.00041 0.00065
Cu5 0.00212 -0.00035 0.00100
Cu6 -0.00077 -0.00005 -0.00046
Cu7 0.00285 -0.00093 -0.00043
Cu8 -0.00087 -0.00023 -0.00054
Cu9 -0.00048 -0.00147 0.00129
Cu10 -0.00116 0.00003 -0.00158
Cu11 0.00066 0.00011 -0.00038
Cu12 -0.00004 0.00131 0.00052
Ga1 0.00048 -0.00002 -0.00095
Ga2 0.00078 -0.00002 -0.00009
Ga3 0.00213 -0.00031 0.00061
Ga4 0.00199 -0.00217 0.00117
Ga5 -0.00117 0.00012 0.00069
Ga6 -0.00092 0.00176 -0.00068
Ga7 0.00044 0.00079 0.00127
Ga8 0.00252 0.01434 -0.00811
Ga9 -0.00073 0.00067 -0.00036
In1 -0.00091 -0.00113 0.00083
In2 -0.00196 -0.00062 0.00093
In3 0.00067 0.00432 0.00270
In4 -0.00017 -0.00064 -0.00039
In5 -0.00210 0.00286 -0.00532
In6 0.00055 0.00018 0.00076
In7 -0.00075 -0.00064 -0.00028
In8 -0.00027 0.00044 0.00019
In9 -0.00089 -0.00030 -0.00142

Li3 moved by 0.00303 -0.01469 -0.00002
Li1 0.00059 -0.00075 -0.00042
Li2 0.00201 -0.00077 0.00185
Li3 -0.00177 0.03166 -0.02509
Li4 0.00142 -0.00057 -0.00069
Li5 -0.00074 -0.00050 -0.00057
Li6 0.00029 0.00057 -0.00054
Li7 0.00402 -0.00564 0.00570
Li8 0.00022 -0.00081 0.00133
Li9 -0.00236 -0.00140 0.00276
C1 0.03682 -0.00223 -0.01032
C2 -0.03700 0.00141 0.00999
C3 -0.00250 0.00626 0.00434
C4 -0.00011 -0.00422 -0.00518
C5 0.00001 0.00036 0.00117
C6 -0.00117 -0.00071 0.00114
C7 -0.00774 -0.00232 0.01583
C8 0.00954 -0.00445 -0.00941
C9 -0.00123 -0.00031 0.00016
C10 0.00201 0.00128 -0.00018
C11 0.00095 -0.00058 -0.00071
C12 0.00068 0.00198 -0.00081
Na1 0.00029 -0.00001 0.00076
Na2 0.00022 0.00027 -0.00109
Na3 0.00015 -0.00009 0.00066
Na4 -0.00078 -0.00198 0.00042
Na5 0.00048 -0.00026 -0.00130
Na6 0.00042 0.00010 0.00000
Na7 -0.00017 0.00005 -0.00114
Na8 -0.00083 0.00081 -0.00099
Na9 0.00047 -0.00041 0.00045
Cu1 -0.00098 0.00032 0.00149
Cu2 -0.00141 0.00163 -0.00016
Cu3 0.00167 -0.00123 -0.00030
Cu4 -0.00008 -0.00010 0.00022
Cu5 0.00179 0.00026 0.00058
Cu6 -0.00059 0.00013 0.00003
Cu7 0.00146 0.00105 0.00105
Cu8 -0.00118 -0.00012 -0.00085
Cu9 -0.00075 -0.00101 0.00182
Cu10 -0.00142 0.00023 -0.00164
Cu11 0.00082 -0.00009 -0.00010
Cu12 -0.00100 0.00241 0.00190
Ga1 0.00013 0.00034 -0.00154
Ga2 -0.00010 -0.00106 -0.00003
Ga3 0.00182 -0.00059 0.00055
Ga4 0.00162 -0.00217 0.00092
Ga5 -0.00142 0.00049 0.00030
Ga6 -0.00074 0.00186 -0.00083
Ga7 0.00083 0.00084 0.00136
Ga8 -0.00496 -0.01302 0.00159
Ga9 -0.00052 0.00046 -0.00129
In1 -0.00063 -0.00107 0.00068
In2 0.00016 0.00054 0.00149
In3 -0.00065 -0.00514 -0.00113
In4 0.00006 -0.00079 -0.00033
In5 0.00451 -0.00118 0.00537
In6 0.00074 -0.00008 0.00155
In7 -0.00077 -0.00039 -0.00063
In8 -0.00037 0.00043 0.00072
In9 -0.00218 0.00032 -0.00105

Li3 moved by -0.00188 -0.00097 0.01485
Li1 0.00074 -0.00069 -0.00048
Li2 0.00121 0.00015 0.00043
Li3 0.00142 0.02837 -0.05984
Li4 0.00046 0.00051 0.00054
Li5 -0.00086 -0.00043 -0.00057
Li6 -0.00102 -0.00018 0.00013
Li7 0.00107 -0.00163 -0.00017
Li8 0.00139 -0.00211 0.00202
Li9 -0.00401 -0.00473 0.00143
C1 0.03687 -0.00177 -0.01110
C2 -0.03698 0.00207 0.00913
C3 -0.00111 0.00474 0.00457
C4 -0.00023 -0.00426 -0.00487
C5 0.00012 -0.00022 0.00017
C6 -0.00128 -0.00087 0.00072
C7 -0.00648 -0.00829 0.04280
C8 0.00890 -0.00415 -0.01117
C9 -0.00096 -0.00070 -0.00075
C10 0.00160 0.00170 -0.00122
C11 0.00148 0.00047 -0.00002
C12 0.00024 0.00210 -0.00020
Na1 0.00033 -0.00003 0.00127
Na2 0.00030 0.00041 0.00052
Na3 0.00001 0.00006 0.00001
Na4 -0.00081 -0.00056 -0.00039
Na5 0.00045 -0.00037 -0.00070
Na6 0.00044 0.00012 0.00055
Na7 -0.00020 0.00016 -0.00048
Na8 0.00057 0.00209 0.00078
Na9 0.00042 -0.00040 0.00112
Cu1 -0.00088 0.00024 0.00120
Cu2 -0.00094 0.00143 -0.00021
Cu3 0.00157 -0.00093 0.00053
Cu4 -0.00039 -0.00043 0.00050
Cu5 0.00176 0.00028 0.00044
Cu6 -0.00053 0.00015 -0.00008
Cu7 -0.00409 -0.00222 0.00971
Cu8 -0.00110 -0.00018 -0.00080
Cu9 -0.00061 -0.00132 0.00228
Cu10 -0.00141 -0.00066 -0.00054
Cu11 0.00076 0.00009 0.00007
Cu12 -0.00017 0.00103 0.00058
Ga1 0.00034 0.00018 -0.00130
Ga2 0.00047 -0.00003 0.00019
Ga3 0.00185 -0.00038 0.00057
Ga4 0.00172 -0.00228 0.00142
Ga5 -0.00156 0.00040 0.00030
Ga6 -0.00088 0.00167 -0.00081
Ga7 0.00062 0.00077 0.00109
Ga8 -0.00428 -0.00722 0.00007
Ga9 -0.00045 0.00054 -0.00087
In1 -0.00067 -0.00103 0.00083
In2 -0.00079 -0.00050 0.00151
In3 0.00070 0.00272 0.00159
In4 -0.00009 -0.00084 -0.00050
In5 0.00636 -0.00343 0.00689
In6 0.00078 0.00001 0.00123
In7 -0.00075 -0.00038 -0.00059
In8 -0.00020 0.00034 0.00032
In9 -0.00122 0.00045 -0.00006

Li3 moved by 0.00188 0.00097 -0.01485
Li1 0.00060 -0.00058 -0.00041
Li2 0.00180 -0.00101 0.00264
Li3 -0.00341 -0.02891 0.05925
Li4 0.00228 -0.00191 -0.00148
Li5 -0.00075 -0.00035 -0.00064
Li6 0.00156 0.00145 -0.00154
Li7 -0.00414 0.00566 0.00239
Li8 -0.00099 0.00104 -0.00036
Li9 0.00329 0.00391 0.00069
C1 0.03678 -0.00276 -0.00936
C2 -0.03711 0.00061 0.01095
C3 -0.00287 0.00738 0.00352
C4 -0.00019 -0.00444 -0.00561
C5 -0.00025 0.00113 0.00215
C6 -0.00100 -0.00066 0.00163
C7 -0.00478 0.01188 -0.02693
C8 0.00531 -0.00272 -0.00729
C9 -0.00150 0.00032 0.00120
C10 0.00266 0.00077 0.00131
C11 -0.00004 -0.00216 -0.00096
C12 0.00193 0.00129 -0.00112
Na1 0.00026 0.00001 0.00002
Na2 0.00021 0.00006 -0.00309
Na3 0.00027 0.00025 0.00145
Na4 -0.00079 -0.00189 0.00111
Na5 0.00046 -0.00008 -0.00211
Na6 0.00046 0.00007 -0.00068
Na7 -0.00020 -0.00004 -0.00181
Na8 -0.00187 -0.00095 -0.00172
Na9 0.00048 -0.00044 -0.00041
Cu1 -0.00081 0.00054 0.00146
Cu2 -0.00136 0.00152 -0.00137
Cu3 0.00175 -0.00146 -0.00110
Cu4 -0.00019 -0.00008 0.00037
Cu5 0.00215 -0.00036 0.00114
Cu6 -0.00084 -0.00007 -0.00036
Cu7 0.00877 0.00246 -0.00960
Cu8 -0.00094 -0.00017 -0.00060
Cu9 -0.00062 -0.00116 0.00080
Cu10 -0.00117 0.00091 -0.00269
Cu11 0.00072 -0.00008 -0.00055
Cu12 -0.00087 0.00270 0.00186
Ga1 0.00027 0.00014 -0.00120
Ga2 0.00020 -0.00106 -0.00028
Ga3 0.00211 -0.00052 0.00059
Ga4 0.00188 -0.00206 0.00066
Ga5 -0.00101 0.00022 0.00068
Ga6 -0.00079 0.00194 -0.00070
Ga7 0.00064 0.00085 0.00153
Ga8 0.00162 0.00809 -0.00627
Ga9 -0.00080 0.00059 -0.00076
In1 -0.00087 -0.00118 0.00068
In2 -0.00100 0.00040 0.00090
In3 -0.00063 -0.00332 0.00009
In4 -0.00002 -0.00059 -0.00022
In5 -0.00409 0.00528 -0.00694
In6 0.00051 0.00010 0.00108
In7 -0.00077 -0.00065 -0.00032
In8 -0.00045 0.00052 0.00059
In9 -0.00184 -0.00043 -0.00239

Li4 moved by 0.01500 0.00000 -0.00003
Li1 -0.00101 0.00092 -0.00110
Li2 0.00165 0.00004 0.00240
Li3 -0.00083 -0.00064 -0.00035
Li4 -0.05921 0.00394 0.00138
Li5 0.00050 -0.00038 -0.00123
Li6 -0.00197 0.00239 -0.00033
Li7 -0.00099 0.00165 0.00065
Li8 0.00158 -0.00038 0.00183
Li9 -0.00145 -0.00070 0.00056
C1 0.03696 -0.00262 -0.01021
C2 -0.03686 0.00121 0.00999
C3 0.00223 0.00343 0.00392
C4 0.00416 -0.00524 -0.00219
C5 0.01640 0.00487 0.00197
C6 -0.00496 -0.00131 0.00285
C7 -0.00826 0.00141 0.00712
C8 0.01998 -0.00674 -0.01222
C9 0.01531 0.00551 -0.00212
C10 -0.00112 0.00009 -0.00171
C11 0.00077 -0.00080 -0.00077
C12 0.00114 0.00165 -0.00039
Na1 0.00026 0.00005 0.00065
Na2 0.00271 -0.00438 0.00405
Na3 0.00070 -0.00026 0.00110
Na4 -0.00173 -0.00078 0.00007
Na5 0.00060 0.00129 -0.00143
Na6 0.00050 0.00003 0.00103
Na7 0.00106 -0.00431 -0.00647
Na8 0.01315 -0.00022 -0.00008
Na9 0.00040 -0.00043 -0.00093
Cu1 -0.00085 0.00041 0.00131
Cu2 -0.00112 0.00149 -0.00075
Cu3 0.00166 -0.00118 -0.00025
Cu4 -0.00028 -0.00026 0.00048
Cu5 0.00195 -0.00002 0.00075
Cu6 -0.00067 0.00007 -0.00024
Cu7 0.00218 0.00006 0.00031
Cu8 -0.00104 -0.00019 -0.00067
Cu9 -0.00062 -0.00123 0.00155
Cu10 -0.00134 0.00011 -0.00164
Cu11 0.00076 0.00000 -0.00026
Cu12 -0.00052 0.00189 0.00121
Ga1 0.00028 0.00015 -0.00116
Ga2 0.00031 -0.00061 -0.00005
Ga3 0.00202 -0.00043 0.00056
Ga4 0.00181 -0.00220 0.00107
Ga5 -0.00128 0.00032 0.00049
Ga6 -0.00082 0.00182 -0.00074
Ga7 0.00061 0.00094 0.00129
Ga8 -0.00151 0.00029 -0.00300
Ga9 -0.00064 0.00060 -0.00086
In1 -0.00080 -0.00110 0.00074
In2 -0.00095 -0.00009 0.00118
In3 0.00011 -0.00017 0.00083
In4 -0.00002 -0.00085 -0.00036
In5 0.00119 0.00082 0.00003
In6 0.00061 0.00002 0.00116
In7 -0.00073 -0.00051 -0.00045
In8 -0.00041 0.00054 0.00049
In9 -0.00157 0.00002 -0.00120

Li4 moved by -0.01500 0.00000 0.00003
Li1 0.00233 -0.00221 0.00022
Li2 0.00138 -0.00089 0.00067
Li3 -0.00078 -0.00056 0.00150
Li4 0.06192 -0.00521 -0.00313
Li5 -0.00211 -0.00039 0.00002
Li6 0.00254 -0.00109 -0.00109
Li7 -0.00206 0.00234 0.00161
Li8 -0.00119 -0.00070 -0.00017
Li9 0.00076 -0.00005 0.00156
C1 0.03669 -0.00191 -0.01025
C2 -0.03722 0.00146 0.01010
C3 -0.00629 0.00880 0.00409
C4 -0.00467 -0.00334 -0.00838
C5 -0.01601 -0.00360 0.00087
C6 0.00271 -0.00014 -0.00052
C7 -0.00327 0.00330 0.00627
C8 -0.00553 -0.00060 -0.00626
C9 -0.01834 -0.00623 0.00321
C10 0.00537 0.00231 0.00175
C11 0.00066 -0.00089 -0.00021
C12 0.00104 0.00173 -0.00094
Na1 0.00034 -0.00008 0.00065
Na2 -0.00224 0.00481 -0.00656
Na3 -0.00042 0.00058 0.00037
Na4 0.00013 -0.00167 0.00067
Na5 0.00031 -0.00174 -0.00138
Na6 0.00040 0.00016 -0.00117
Na7 -0.00140 0.00445 0.00421
Na8 -0.01449 0.00135 -0.00094
Na9 0.00050 -0.00040 0.00163
Cu1 -0.00084 0.00037 0.00135
Cu2 -0.00118 0.00146 -0.00082
Cu3 0.00166 -0.00120 -0.00030
Cu4 -0.00030 -0.00025 0.00039
Cu5 0.00196 -0.00006 0.00083
Cu6 -0.00070 0.00002 -0.00019
Cu7 0.00218 0.00007 0.00026
Cu8 -0.00100 -0.00016 -0.00072
Cu9 -0.00062 -0.00125 0.00155
Cu10 -0.00124 0.00014 -0.00158
Cu11 0.00072 0.00001 -0.00023
Cu12 -0.00052 0.00184 0.00122
Ga1 0.00033 0.00017 -0.00133
Ga2 0.00036 -0.00049 -0.00005
Ga3 0.00194 -0.00048 0.00060
Ga4 0.00180 -0.00214 0.00101
Ga5 -0.00132 0.00028 0.00050
Ga6 -0.00085 0.00179 -0.00077
Ga7 0.00066 0.00069 0.00134
Ga8 -0.00116 0.00049 -0.00326
Ga9 -0.00062 0.00052 -0.00080
In1 -0.00073 -0.00111 0.00077
In2 -0.00085 -0.00002 0.00123
In3 -0.00005 -0.00044 0.00082
In4 -0.00009 -0.00058 -0.00036
In5 0.00126 0.00088 0.00010
In6 0.00068 0.00009 0.00115
In7 -0.00079 -0.00052 -0.00046
In8 -0.00023 0.00032 0.00042
In9 -0.00151 0.00001 -0.00126

Li4 moved by -0.00303 0.01469 0.00002
Li1 0.00190 0.00434 0.00043
Li2 0.00136 -0.00141 0.00061
Li3 -0.00090 -0.00075 0.00194
Li4 0.01793 -0.05999 0.00181
Li5 -0.00154 0.00161 -0.00001
Li6 0.00194 0.00838 -0.00182
Li7 -0.00219 0.00271 0.00195
Li8 -0.00037 0.00140 0.00040
Li9 0.00058 0.00107 0.00259
C1 0.03690 -0.00419 -0.01008
C2 -0.03705 -0.00067 0.01012
C3 -0.00534 0.01374 0.00212
C4 -0.00203 -0.00098 -0.00828
C5 0.00039 0.01511 0.00229
C6 0.00005 -0.00374 0.00113
C7 -0.00295 0.00354 0.00179
C8 -0.00154 0.00672 -0.00205
C9 -0.00098 0.01345 -0.00186
C10 0.00354 -0.00126 0.00045
C11 0.00039 -0.00286 -0.00112
C12 0.00125 -0.00017 -0.00026
Na1 0.00027 0.00009 0.00062
Na2 -0.00403 0.00253 -0.00810
Na3 -0.00053 0.00124 -0.00019
Na4 0.00015 -0.00007 -0.00152
Na5 0.00049 0.00114 -0.00146
Na6 0.00045 0.00001 0.00082
Na7 -0.00413 0.00283 0.00648
Na8 -0.00316 -0.00364 -0.00030
Na9 0.00037 -0.00051 -0.00053
Cu1 -0.00086 0.00041 0.00133
Cu2 -0.00118 0.00141 -0.00091
Cu3 0.00164 -0.00122 -0.00032
Cu4 -0.00032 -0.00027 0.00038
Cu5 0.00198 -0.00007 0.00078
Cu6 -0.00069 -0.00004 -0.00017
Cu7 0.00218 0.00007 0.00025
Cu8 -0.00100 -0.00014 -0.00064
Cu9 -0.00059 -0.00129 0.00151
Cu10 -0.00121 0.00010 -0.00148
Cu11 0.00074 -0.00001 -0.00030
Cu12 -0.00053 0.00183 0.00122
Ga1 0.00030 0.00016 -0.00118
Ga2 0.00037 -0.00042 -0.00014
Ga3 0.00202 -0.00045 0.00062
Ga4 0.00179 -0.00213 0.00095
Ga5 -0.00130 0.00026 0.00053
Ga6 -0.00081 0.00183 -0.00070
Ga7 0.00058 0.00091 0.00125
Ga8 -0.00118 0.00055 -0.00263
Ga9 -0.00064 0.00054 -0.00079
In1 -0.00081 -0.00112 0.00077
In2 -0.00086 -0.00001 0.00128
In3 -0.00009 -0.00052 0.00082
In4 -0.00004 -0.00081 -0.00039
In5 0.00125 0.00080 0.00019
In6 0.00066 0.00003 0.00113
In7 -0.00074 -0.00054 -0.00047
In8 -0.00038 0.00055 0.00055
In9 -0.00151 -0.00010 -0.00152

Li4 moved by 0.00303 -0.01469 -0.00002
Li1 -0.00053 -0.00551 -0.00130
Li2 0.00167 0.00056 0.00247
Li3 -0.00070 -0.00044 -0.00078
Li4 -0.01554 0.05905 -0.00215
Li5 -0.00008 -0.00238 -0.00119
Li6 -0.00143 -0.00730 0.00042
Li7 -0.00086 0.00129 0.00030
Li8 0.00076 -0.00246 0.00126
Li9 -0.00126 -0.00184 -0.00047
C1 0.03675 -0.00035 -0.01039
C2 -0.03703 0.00333 0.00997
C3 0.00120 -0.00139 0.00585
C4 0.00129 -0.00726 -0.00256
C5 -0.00042 -0.01410 0.00018
C6 -0.00227 0.00224 0.00121
C7 -0.00860 0.00117 0.01163
C8 0.01650 -0.01483 -0.01683
C9 -0.00150 -0.01383 0.00242
C10 0.00069 0.00369 -0.00040
C11 0.00104 0.00117 0.00014
C12 0.00092 0.00356 -0.00107
Na1 0.00032 -0.00012 0.00067
Na2 0.00459 -0.00205 0.00562
Na3 0.00081 -0.00093 0.00166
Na4 -0.00174 -0.00238 0.00225
Na5 0.00042 -0.00160 -0.00135
Na6 0.00044 0.00018 -0.00096
Na7 0.00369 -0.00272 -0.00867
Na8 0.00183 0.00477 -0.00065
Na9 0.00053 -0.00032 0.00123
Cu1 -0.00083 0.00037 0.00132
Cu2 -0.00113 0.00154 -0.00066
Cu3 0.00168 -0.00116 -0.00023
Cu4 -0.00026 -0.00024 0.00049
Cu5 0.00193 -0.00001 0.00079
Cu6 -0.00067 0.00012 -0.00026
Cu7 0.00218 0.00006 0.00032
Cu8 -0.00105 -0.00021 -0.00075
Cu9 -0.00064 -0.00119 0.00159
Cu10 -0.00137 0.00015 -0.00174
Cu11 0.00074 0.00002 -0.00019
Cu12 -0.00051 0.00190 0.00121
Ga1 0.00031 0.00016 -0.00131
Ga2 0.00030 -0.00069 0.00004
Ga3 0.00193 -0.00046 0.00054
Ga4 0.00182 -0.00221 0.00114
Ga5 -0.00130 0.00034 0.00046
Ga6 -0.00086 0.00178 -0.00080
Ga7 0.00069 0.00072 0.00138
Ga8 -0.00149 0.00022 -0.00362
Ga9 -0.00062 0.00058 -0.00087
In1 -0.00072 -0.00109 0.00074
In2 -0.00094 -0.00009 0.00114
In3 0.00015 -0.00009 0.00083
In4 -0.00007 -0.00062 -0.00033
In5 0.00121 0.00090 -0.00006
In6 0.00063 0.00008 0.00118
In7 -0.00078 -0.00049 -0.00044
In8 -0.00026 0.00031 0.00036
In9 -0.00157 0.00013 -0.00094

Li4 moved by -0.00188 -0.00097 0.01485
Li1 0.00008 -0.00133 -0.00261
Li2 0.00192 -0.00014 0.00290
Li3 -0.00106 -0.00042 0.00160
Li4 0.01115 0.00522 -0.04612
Li5 -0.00020 -0.00094 -0.00214
Li6 0.00103 -0.00093 -0.00289
Li7 -0.00202 0.00229 0.00156
Li8 -0.00080 -0.00074 -0.00088
Li9 0.00008 0.00042 0.00148
C1 0.03670 -0.00166 -0.01030
C2 -0.03709 0.00142 0.01089
C3 -0.00129 0.00336 0.00622
C4 0.00151 -0.00788 0.00232
C5 0.00276 0.00295 0.01055
C6 -0.00360 -0.00365 0.00151
C7 -0.00615 0.00228 0.00625
C8 0.00275 0.00245 0.00169
C9 -0.00966 -0.00952 0.00873
C10 0.00485 0.00593 0.00224
C11 0.00018 -0.00065 0.00007
C12 0.00163 0.00221 -0.00001
Na1 0.00033 0.00001 0.00102
Na2 0.00558 -0.00541 0.00288
Na3 0.00055 -0.00038 0.00136
Na4 -0.00127 -0.00294 0.00198
Na5 0.00037 -0.00070 -0.00105
Na6 0.00059 0.00033 0.00097
Na7 -0.00523 0.00740 0.00418
Na8 -0.00254 0.00130 -0.00406
Na9 0.00029 -0.00074 0.00224
Cu1 -0.00090 0.00037 0.00129
Cu2 -0.00120 0.00147 -0.00095
Cu3 0.00168 -0.00121 -0.00045
Cu4 -0.00029 -0.00026 0.00028
Cu5 0.00194 0.00000 0.00075
Cu6 -0.00069 0.00000 -0.00031
Cu7 0.00220 0.00009 0.00027
Cu8 -0.00102 -0.00017 -0.00084
Cu9 -0.00065 -0.00125 0.00168
Cu10 -0.00131 0.00017 -0.00184
Cu11 0.00070 -0.00003 -0.00037
Cu12 -0.00050 0.00185 0.00110
Ga1 0.00031 0.00019 -0.00144
Ga2 0.00030 -0.00062 -0.00003
Ga3 0.00188 -0.00043 0.00038
Ga4 0.00180 -0.00221 0.00101
Ga5 -0.00133 0.00030 0.00058
Ga6 -0.00085 0.00187 -0.00093
Ga7 0.00072 0.00065 0.00108
Ga8 -0.00126 0.00050 -0.00389
Ga9 -0.00063 0.00054 -0.00076
In1 -0.00063 -0.00103 0.00067
In2 -0.00093 -0.00004 0.00100
In3 -0.00005 -0.00029 0.00062
In4 0.00001 -0.00072 -0.00062
In5 0.00127 0.00086 -0.00014
In6 0.00070 0.00000 0.00108
In7 -0.00077 -0.00050 -0.00054
In8 -0.00038 0.00053 0.00011
In9 -0.00152 -0.00018 -0.00154

Li4 moved by 0.00188 0.00097 -0.01485
Li1 0.00126 0.00004 0.00173
Li2 0.00109 -0.00070 0.00016
Li3 -0.00054 -0.00078 -0.00045
Li4 -0.00772 -0.00640 0.04452
Li5 -0.00141 0.00016 0.00093
Li6 -0.00048 0.00225 0.00146
Li7 -0.00103 0.00170 0.00070
Li8 0.00119 -0.00032 0.00255
Li9 -0.00076 -0.00119 0.00065
C1 0.03695 -0.00288 -0.01015
C2 -0.03699 0.00125 0.00920
C3 -0.00287 0.00900 0.00167
C4 -0.00201 -0.00079 -0.01284
C5 -0.00278 -0.00191 -0.00797
C6 0.00135 0.00214 0.00079
C7 -0.00538 0.00246 0.00716
C8 0.01159 -0.00967 -0.02004
C9 0.00653 0.00867 -0.00758
C10 -0.00061 -0.00350 -0.00220
C11 0.00125 -0.00104 -0.00106
C12 0.00054 0.00118 -0.00133
Na1 0.00027 -0.00003 0.00027
Na2 -0.00498 0.00580 -0.00544
Na3 -0.00028 0.00069 0.00011
Na4 -0.00032 0.00052 -0.00127
Na5 0.00054 0.00025 -0.00177
Na6 0.00031 -0.00014 -0.00112
Na7 0.00474 -0.00716 -0.00642
Na8 0.00125 -0.00019 0.00313
Na9 0.00061 -0.00010 -0.00154
Cu1 -0.00079 0.00041 0.00136
Cu2 -0.00110 0.00148 -0.00062
Cu3 0.00164 -0.00117 -0.00010
Cu4 -0.00029 -0.00025 0.00058
Cu5 0.00197 -0.00008 0.00083
Cu6 -0.00068 0.00008 -0.00012
Cu7 0.00215 0.00004 0.00030
Cu8 -0.00102 -0.00018 -0.00055
Cu9 -0.00059 -0.00122 0.00142
Cu10 -0.00127 0.00008 -0.00139
Cu11 0.00077 0.00004 -0.00011
Cu12 -0.00054 0.00188 0.00133
Ga1 0.00030 0.00013 -0.00106
Ga2 0.00037 -0.00048 -0.00007
Ga3 0.00208 -0.00048 0.00078
Ga4 0.00181 -0.00214 0.00107
Ga5 -0.00126 0.00030 0.00041
Ga6 -0.00082 0.00174 -0.00058
Ga7 0.00056 0.00098 0.00155
Ga8 -0.00142 0.00028 -0.00236
Ga9 -0.00062 0.00058 -0.00090
In1 -0.00090 -0.00119 0.00084
In2 -0.00086 -0.00006 0.00141
In3 0.00011 -0.00032 0.00103
In4 -0.00012 -0.00070 -0.00009
In5 0.00119 0.00083 0.00026
In6 0.00059 0.00011 0.00123
In7 -0.00075 -0.00053 -0.00037
In8 -0.00027 0.00033 0.00080
In9 -0.00156 0.00021 -0.00091

Li5 moved by 0.01500 0.00000 -0.00003
Li1 0.01089 -0.00134 -0.00073
Li2 0.00141 -0.00071 0.00103
Li3 -0.00077 -0.00066 0.00052
Li4 0.00269 -0.00118 0.00028
Li5 -0.04481 0.00494 0.00108
Li6 -0.00174 0.00091 -0.00141
Li7 -0.00084 0.00164 0.00168
Li8 0.00218 -0.00098 -0.00015
Li9 -0.00112 -0.00052 0.00091
C1 0.04377 0.00622 -0.00094
C2 -0.03873 -0.00216 0.00711
C3 -0.00024 0.00790 0.00782
C4 0.00682 -0.01043 -0.01309
C5 -0.00403 0.00063 -0.00081
C6 0.01482 0.00381 -0.00043
C7 -0.00615 0.00268 0.00660
C8 0.00707 -0.00388 -0.00885
C9 -0.00118 -0.00020 -0.00022
C10 0.00179 0.00132 0.00059
C11 0.00504 -0.00353 0.00134
C12 0.00186 0.00155 -0.00083
Na1 0.00018 -0.00012 0.00144
Na2 0.00050 0.00165 -0.00127
Na3 -0.00210 0.00062 0.00062
Na4 0.00051 -0.00063 0.00025
Na5 0.00402 -0.00447 -0.00741
Na6 0.00056 0.00014 -0.00105
Na7 0.00049 -0.00502 0.00365
Na8 -0.00187 0.00158 0.00015
Na9 0.00036 -0.00032 0.00042
Cu1 -0.00084 0.00039 0.00135
Cu2 -0.00116 0.00146 -0.00073
Cu3 0.00167 -0.00116 -0.00035
Cu4 -0.00030 -0.00028 0.00041
Cu5 0.00197 -0.00004 0.00084
Cu6 -0.00071 0.00004 -0.00023
Cu7 0.00217 0.00002 0.00027
Cu8 -0.00102 -0.00016 -0.00074
Cu9 -0.00060 -0.00128 0.00155
Cu10 -0.00126 0.00009 -0.00158
Cu11 0.00073 0.00002 -0.00025
Cu12 -0.00053 0.00185 0.00125
Ga1 0.00031 0.00015 -0.00121
Ga2 0.00032 -0.00053 -0.00010
Ga3 0.00196 -0.00049 0.00061
Ga4 0.00180 -0.00213 0.00101
Ga5 -0.00130 0.00026 0.00049
Ga6 -0.00083 0.00179 -0.00074
Ga7 0.00065 0.00092 0.00128
Ga8 -0.00133 0.00036 -0.00304
Ga9 -0.00064 0.00058 -0.00082
In1 -0.00077 -0.00113 0.00080
In2 -0.00086 -0.00003 0.00128
In3 -0.00004 -0.00032 0.00090
In4 -0.00013 -0.00064 -0.00038
In5 0.00127 0.00087 0.00006
In6 0.00065 0.00008 0.00111
In7 -0.00077 -0.00050 -0.00054
In8 -0.00030 0.00024 0.00049
In9 -0.00145 0.00015 -0.00147

Li5 moved by -0.01500 0.00000 0.00003
Li1 -0.00950 0.00002 -0.00017
Li2 0.00161 -0.00013 0.00204
Li3 -0.00084 -0.00054 0.00064
Li4 0.00007 -0.00022 -0.00123
Li5 0.04346 -0.00508 -0.00248
Li6 0.00228 0.00033 -0.00001
Li7 -0.00223 0.00235 0.00058
Li8 -0.00179 -0.00007 0.00181
Li9 0.00044 -0.00024 0.00120
C1 0.02986 -0.01055 -0.01931
C2 -0.03530 0.00477 0.01294
C3 -0.00379 0.00421 0.00026
C4 -0.00671 0.00128 0.00231
C5 0.00387 0.00022 0.00309
C6 -0.01757 -0.00574 0.00326
C7 -0.00541 0.00200 0.00686
C8 0.00719 -0.00305 -0.00957
C9 -0.00128 -0.00018 0.00067
C10 0.00248 0.00114 -0.00050
C11 -0.00368 0.00188 -0.00240
C12 0.00014 0.00198 -0.00064
Na1 0.00042 0.00010 -0.00015
Na2 0.00001 -0.00119 -0.00130
Na3 0.00237 -0.00032 0.00091
Na4 -0.00211 -0.00182 0.00047
Na5 -0.00310 0.00405 0.00468
Na6 0.00034 0.00005 0.00091
Na7 -0.00094 0.00512 -0.00593
Na8 0.00056 -0.00044 -0.00111
Na9 0.00054 -0.00052 0.00029
Cu1 -0.00085 0.00039 0.00130
Cu2 -0.00115 0.00149 -0.00085
Cu3 0.00165 -0.00122 -0.00021
Cu4 -0.00028 -0.00023 0.00046
Cu5 0.00194 -0.00004 0.00074
Cu6 -0.00066 0.00004 -0.00020
Cu7 0.00219 0.00011 0.00030
Cu8 -0.00103 -0.00019 -0.00065
Cu9 -0.00063 -0.00120 0.00155
Cu10 -0.00132 0.00016 -0.00165
Cu11 0.00075 -0.00001 -0.00024
Cu12 -0.00051 0.00188 0.00117
Ga1 0.00030 0.00017 -0.00128
Ga2 0.00034 -0.00057 0.00000
Ga3 0.00200 -0.00042 0.00055
Ga4 0.00181 -0.00221 0.00107
Ga5 -0.00129 0.00035 0.00050
Ga6 -0.00084 0.00182 -0.00077
Ga7 0.00063 0.00070 0.00135
Ga8 -0.00135 0.00041 -0.00322
Ga9 -0.00061 0.00055 -0.00084
In1 -0.00077 -0.00108 0.00071
In2 -0.00094 -0.00007 0.00114
In3 0.00011 -0.00029 0.00076
In4 0.00001 -0.00079 -0.00033
In5 0.00119 0.00082 0.00006
In6 0.00063 0.00002 0.00120
In7 -0.00075 -0.00053 -0.00037
In8 -0.00035 0.00062 0.00042
In9 -0.00163 -0.00012 -0.00099

Li5 moved by -0.00303 0.01469 0.00002
Li1 -0.00164 -0.00453 -0.00031
Li2 0.00166 0.00002 0.00274
Li3 -0.00083 -0.00048 0.00056
Li4 0.00112 0.00140 -0.00104
Li5 0.01274 -0.05767 -0.00624
Li6 0.00102 0.00785 -0.00028
Li7 -0.00191 0.00281 0.00030
Li8 -0.00035 0.00128 0.00075
Li9 0.00043 0.00063 0.00004
C1 0.04329 0.00763 -0.00762
C2 -0.04036 0.00432 0.01172
C3 -0.00397 0.00352 0.00203
C4 -0.00360 0.01187 0.00036
C5 0.00027 -0.00307 0.00065
C6 -0.00003 0.01489 0.00036
C7 -0.00555 0.00146 0.00700
C8 0.00669 -0.00544 -0.00921
C9 -0.00111 -0.00202 0.00076
C10 0.00247 -0.00084 -0.00030
C11 -0.00142 0.00270 -0.00124
C12 -0.00065 0.00645 -0.00143
Na1 0.00038 -0.00028 0.00168
Na2 0.00039 0.00181 -0.00137
Na3 0.00121 -0.00245 0.00200
Na4 -0.00204 -0.00266 0.00125
Na5 -0.00355 0.00077 0.00474
Na6 0.00050 0.00010 -0.00116
Na7 -0.00435 0.00485 -0.00886
Na8 0.00030 0.00492 0.00003
Na9 0.00038 -0.00012 0.00041
Cu1 -0.00085 0.00039 0.00133
Cu2 -0.00113 0.00149 -0.00078
Cu3 0.00167 -0.00123 -0.00027
Cu4 -0.00027 -0.00026 0.00047
Cu5 0.00195 -0.00004 0.00076
Cu6 -0.00066 0.00006 -0.00020
Cu7 0.00223 0.00011 0.00032
Cu8 -0.00105 -0.00018 -0.00066
Cu9 -0.00066 -0.00119 0.00160
Cu10 -0.00132 0.00018 -0.00174
Cu11 0.00076 0.00000 -0.00027
Cu12 -0.00053 0.00186 0.00121
Ga1 0.00028 0.00015 -0.00126
Ga2 0.00036 -0.00061 0.00005
Ga3 0.00194 -0.00046 0.00058
Ga4 0.00182 -0.00220 0.00113
Ga5 -0.00131 0.00038 0.00049
Ga6 -0.00082 0.00175 -0.00077
Ga7 0.00069 0.00086 0.00147
Ga8 -0.00132 0.00037 -0.00369
Ga9 -0.00060 0.00058 -0.00087
In1 -0.00075 -0.00112 0.00078
In2 -0.00096 -0.00011 0.00109
In3 0.00012 -0.00040 0.00097
In4 -0.00006 -0.00066 -0.00043
In5 0.00114 0.00084 0.00001
In6 0.00065 0.00008 0.00118
In7 -0.00080 -0.00050 -0.00049
In8 -0.00032 0.00024 0.00050
In9 -0.00168 -0.00011 -0.00099

Li5 moved by 0.00303 -0.01469 -0.00002
Li1 0.00295 0.00327 -0.00058
Li2 0.00136 -0.00087 0.00033
Li3 -0.00078 -0.00072 0.00060
Li4 0.00164 -0.00279 0.00009
Li5 -0.01488 0.05711 0.00518
Li6 -0.00044 -0.00639 -0.00113
Li7 -0.00115 0.00118 0.00196
Li8 0.00073 -0.00235 0.00091
Li9 -0.00111 -0.00139 0.00207
C1 0.03058 -0.01189 -0.01255
C2 -0.03371 -0.00164 0.00839
C3 -0.00005 0.00861 0.00600
C4 0.00399 -0.02131 -0.01129
C5 -0.00045 0.00398 0.00164
C6 -0.00240 -0.01659 0.00220
C7 -0.00602 0.00323 0.00646
C8 0.00756 -0.00149 -0.00921
C9 -0.00136 0.00165 -0.00031
C10 0.00180 0.00329 0.00038
C11 0.00262 -0.00412 0.00001
C12 0.00277 -0.00297 -0.00001
Na1 0.00022 0.00025 -0.00039
Na2 0.00011 -0.00135 -0.00120
Na3 -0.00093 0.00277 -0.00048
Na4 0.00044 0.00021 -0.00051
Na5 0.00441 -0.00125 -0.00748
Na6 0.00040 0.00009 0.00101
Na7 0.00404 -0.00476 0.00670
Na8 -0.00165 -0.00387 -0.00101
Na9 0.00052 -0.00071 0.00030
Cu1 -0.00084 0.00039 0.00132
Cu2 -0.00118 0.00146 -0.00079
Cu3 0.00165 -0.00115 -0.00028
Cu4 -0.00031 -0.00025 0.00040
Cu5 0.00196 -0.00004 0.00082
Cu6 -0.00070 0.00002 -0.00023
Cu7 0.00213 0.00002 0.00024
Cu8 -0.00099 -0.00017 -0.00073
Cu9 -0.00057 -0.00129 0.00150
Cu10 -0.00126 0.00007 -0.00148
Cu11 0.00072 0.00001 -0.00021
Cu12 -0.00051 0.00186 0.00122
Ga1 0.00033 0.00017 -0.00123
Ga2 0.00030 -0.00049 -0.00015
Ga3 0.00202 -0.00044 0.00058
Ga4 0.00179 -0.00214 0.00096
Ga5 -0.00128 0.00023 0.00050
Ga6 -0.00085 0.00187 -0.00074
Ga7 0.00058 0.00076 0.00116
Ga8 -0.00135 0.00040 -0.00256
Ga9 -0.00066 0.00054 -0.00079
In1 -0.00078 -0.00109 0.00073
In2 -0.00084 0.00001 0.00132
In3 -0.00006 -0.00022 0.00069
In4 -0.00006 -0.00077 -0.00029
In5 0.00132 0.00085 0.00012
In6 0.00064 0.00003 0.00113
In7 -0.00072 -0.00053 -0.00042
In8 -0.00033 0.00062 0.00041
In9 -0.00140 0.00014 -0.00146

Li5 moved by -0.00188 -0.00097 0.01485
Li1 -0.00019 -0.00060 -0.00415
Li2 0.00160 0.00001 0.00209
Li3 -0.00083 -0.00063 0.00062
Li4 0.00059 -0.00030 -0.00212
Li5 0.00617 -0.00258 -0.05563
Li6 -0.00012 0.00043 -0.00363
Li7 -0.00124 0.00152 0.00202
Li8 0.00131 -0.00082 -0.00155
Li9 -0.00096 -0.00133 0.00181
C1 0.04410 0.00030 -0.00310
C2 -0.04124 0.00260 0.01458
C3 -0.00188 0.00666 0.00321
C4 -0.00531 -0.00074 0.00832
C5 0.00332 0.00325 0.00275
C6 -0.00916 -0.00715 0.00991
C7 -0.00640 0.00298 0.00667
C8 0.00783 -0.00374 -0.00804
C9 -0.00107 -0.00014 0.00079
C10 0.00189 0.00067 0.00094
C11 0.00151 -0.00151 0.00439
C12 0.00151 0.00099 0.00369
Na1 0.00061 0.00013 0.00229
Na2 0.00030 0.00056 -0.00106
Na3 0.00021 0.00087 0.01037
Na4 -0.00088 -0.00103 0.00133
Na5 -0.00527 0.00507 0.00354
Na6 0.00028 -0.00020 0.00127
Na7 0.00434 -0.00704 0.00258
Na8 0.00004 0.00131 -0.00212
Na9 0.00037 -0.00031 0.00085
Cu1 -0.00089 0.00040 0.00131
Cu2 -0.00121 0.00148 -0.00086
Cu3 0.00172 -0.00117 -0.00048
Cu4 -0.00031 -0.00030 0.00030
Cu5 0.00196 0.00000 0.00077
Cu6 -0.00070 0.00004 -0.00035
Cu7 0.00218 0.00005 0.00024
Cu8 -0.00102 -0.00015 -0.00085
Cu9 -0.00065 -0.00129 0.00161
Cu10 -0.00132 0.00010 -0.00181
Cu11 0.00071 -0.00002 -0.00047
Cu12 -0.00044 0.00187 0.00108
Ga1 0.00026 0.00017 -0.00134
Ga2 0.00025 -0.00065 -0.00008
Ga3 0.00191 -0.00043 0.00037
Ga4 0.00179 -0.00222 0.00097
Ga5 -0.00130 0.00028 0.00061
Ga6 -0.00083 0.00186 -0.00082
Ga7 0.00052 0.00108 0.00102
Ga8 -0.00145 0.00027 -0.00355
Ga9 -0.00062 0.00056 -0.00078
In1 -0.00065 -0.00103 0.00073
In2 -0.00092 0.00001 0.00107
In3 0.00005 -0.00011 0.00032
In4 0.00008 -0.00088 -0.00079
In5 0.00131 0.00086 -0.00014
In6 0.00069 -0.00003 0.00103
In7 -0.00074 -0.00051 -0.00060
In8 -0.00036 0.00045 0.00026
In9 -0.00144 0.00006 -0.00156

Li5 moved by 0.00188 0.00097 -0.01485
Li1 0.00151 -0.00067 0.00327
Li2 0.00143 -0.00086 0.00099
Li3 -0.00078 -0.00057 0.00054
Li4 0.00217 -0.00109 0.00118
Li5 -0.00754 0.00194 0.05435
Li6 0.00068 0.00080 0.00221
Li7 -0.00182 0.00247 0.00025
Li8 -0.00091 -0.00026 0.00321
Li9 0.00027 0.00057 0.00030
C1 0.02980 -0.00455 -0.01708
C2 -0.03285 0.00012 0.00552
C3 -0.00217 0.00544 0.00483
C4 0.00523 -0.00822 -0.01887
C5 -0.00347 -0.00237 -0.00049
C6 0.00644 0.00524 -0.00711
C7 -0.00517 0.00170 0.00679
C8 0.00644 -0.00320 -0.01038
C9 -0.00140 -0.00024 -0.00034
C10 0.00237 0.00179 -0.00085
C11 -0.00024 -0.00001 -0.00557
C12 0.00059 0.00250 -0.00513
Na1 -0.00001 -0.00015 -0.00100
Na2 0.00021 -0.00009 -0.00151
Na3 0.00005 -0.00059 -0.00914
Na4 -0.00072 -0.00143 -0.00059
Na5 0.00606 -0.00543 -0.00631
Na6 0.00062 0.00039 -0.00142
Na7 -0.00466 0.00707 -0.00488
Na8 -0.00136 -0.00017 0.00117
Na9 0.00054 -0.00053 -0.00014
Cu1 -0.00081 0.00038 0.00134
Cu2 -0.00110 0.00147 -0.00071
Cu3 0.00160 -0.00121 -0.00008
Cu4 -0.00027 -0.00021 0.00057
Cu5 0.00195 -0.00008 0.00081
Cu6 -0.00067 0.00005 -0.00008
Cu7 0.00218 0.00008 0.00033
Cu8 -0.00103 -0.00020 -0.00055
Cu9 -0.00059 -0.00119 0.00149
Cu10 -0.00126 0.00015 -0.00141
Cu11 0.00076 0.00003 -0.00002
Cu12 -0.00060 0.00186 0.00135
Ga1 0.00035 0.00015 -0.00116
Ga2 0.00041 -0.00045 -0.00002
Ga3 0.00204 -0.00048 0.00079
Ga4 0.00182 -0.00213 0.00111
Ga5 -0.00130 0.00032 0.00038
Ga6 -0.00085 0.00176 -0.00069
Ga7 0.00075 0.00054 0.00160
Ga8 -0.00123 0.00051 -0.00271
Ga9 -0.00063 0.00056 -0.00088
In1 -0.00088 -0.00118 0.00078
In2 -0.00087 -0.00012 0.00135
In3 0.00001 -0.00050 0.00134
In4 -0.00019 -0.00055 0.00007
In5 0.00115 0.00084 0.00027
In6 0.00060 0.00014 0.00128
In7 -0.00078 -0.00052 -0.00031
In8 -0.00029 0.00041 0.00065
In9 -0.00164 -0.00003 -0.00089

Li6 moved by 0.01500 0.00000 -0.00003
Li1 0.00178 -0.00077 -0.00137
Li2 0.00151 -0.00034 0.00149
Li3 -0.00077 -0.00060 -0.00073
Li4 -0.00088 0.00054 0.00009
Li5 -0.00281 -0.00004 -0.00123
Li6 -0.05124 -0.00045 0.00418
Li7 -0.00037 0.00118 0.00123
Li8 0.00960 -0.00033 0.00161
Li9 -0.00315 -0.00045 -0.00267
C1 0.04180 -0.00993 -0.00238
C2 -0.03804 0.00461 0.00732
C3 -0.00170 0.00622 0.00415
C4 -0.00005 -0.00399 -0.00526
C5 0.00007 0.00039 0.00066
C6 -0.00135 -0.00047 0.00154
C7 -0.00866 0.00509 0.00781
C8 0.02102 -0.00441 -0.01458
C9 0.00815 -0.00252 -0.00239
C10 0.00767 -0.00516 -0.00405
C11 0.01070 0.00229 0.00262
C12 -0.00071 0.00233 -0.00036
Na1 0.00015 0.00002 0.00129
Na2 0.00526 0.00484 0.00378
Na3 -0.00039 0.00053 0.00114
Na4 -0.00042 -0.00077 0.00058
Na5 0.00297 0.00331 -0.00511
Na6 0.00054 -0.00002 -0.00009
Na7 -0.00057 -0.00157 -0.00122
Na8 0.00113 0.00021 0.00060
Na9 0.00027 -0.00039 -0.00086
Cu1 -0.00084 0.00041 0.00133
Cu2 -0.00112 0.00149 -0.00067
Cu3 0.00167 -0.00117 -0.00027
Cu4 -0.00028 -0.00028 0.00046
Cu5 0.00196 -0.00003 0.00081
Cu6 -0.00069 0.00007 -0.00022
Cu7 0.00217 0.00003 0.00030
Cu8 -0.00105 -0.00018 -0.00070
Cu9 -0.00061 -0.00126 0.00152
Cu10 -0.00129 0.00008 -0.00160
Cu11 0.00075 0.00001 -0.00026
Cu12 -0.00051 0.00189 0.00124
Ga1 0.00028 0.00014 -0.00113
Ga2 0.00031 -0.00063 -0.00009
Ga3 0.00201 -0.00049 0.00061
Ga4 0.00182 -0.00217 0.00105
Ga5 -0.00129 0.00029 0.00049
Ga6 -0.00082 0.00181 -0.00071
Ga7 0.00063 0.00107 0.00132
Ga8 -0.00142 0.00025 -0.00304
Ga9 -0.00064 0.00060 -0.00087
In1 -0.00081 -0.00114 0.00077
In2 -0.00090 -0.00005 0.00127
In3 0.00007 -0.00021 0.00083
In4 -0.00007 -0.00079 -0.00033
In5 0.00123 0.00084 0.00005
In6 0.00062 0.00005 0.00114
In7 -0.00073 -0.00049 -0.00053
In8 -0.00042 0.00037 0.00054
In9 -0.00151 0.00011 -0.00125

Li6 moved by -0.01500 0.00000 0.00003
Li1 -0.00045 -0.00051 0.00049
Li2 0.00152 -0.00050 0.00158
Li3 -0.00084 -0.00061 0.00187
Li4 0.00363 -0.00197 -0.00104
Li5 0.00121 -0.00070 0.00003
Li6 0.05202 0.00092 -0.00573
Li7 -0.00268 0.00280 0.00103
Li8 -0.00928 -0.00077 0.00004
Li9 0.00241 -0.00031 0.00486
C1 0.03178 0.00524 -0.01793
C2 -0.03599 -0.00187 0.01273
C3 -0.00228 0.00590 0.00395
C4 -0.00038 -0.00471 -0.00522
C5 -0.00020 0.00053 0.00167
C6 -0.00093 -0.00106 0.00081
C7 -0.00291 -0.00044 0.00561
C8 -0.00607 -0.00199 -0.00420
C9 -0.01074 0.00218 0.00293
C10 -0.00395 0.00810 0.00454
C11 -0.00933 -0.00413 -0.00391
C12 0.00285 0.00104 -0.00091
Na1 0.00044 -0.00004 -0.00001
Na2 -0.00473 -0.00429 -0.00626
Na3 0.00068 -0.00021 0.00033
Na4 -0.00117 -0.00168 0.00015
Na5 -0.00207 -0.00381 0.00235
Na6 0.00035 0.00021 -0.00005
Na7 0.00018 0.00169 -0.00107
Na8 -0.00246 0.00093 -0.00155
Na9 0.00063 -0.00045 0.00157
Cu1 -0.00085 0.00037 0.00133
Cu2 -0.00119 0.00146 -0.00090
Cu3 0.00165 -0.00121 -0.00029
Cu4 -0.00030 -0.00024 0.00041
Cu5 0.00195 -0.00005 0.00077
Cu6 -0.00067 0.00001 -0.00020
Cu7 0.00219 0.00010 0.00027
Cu8 -0.00100 -0.00018 -0.00069
Cu9 -0.00063 -0.00122 0.00158
Cu10 -0.00129 0.00017 -0.00162
Cu11 0.00073 0.00000 -0.00023
Cu12 -0.00053 0.00184 0.00119
Ga1 0.00034 0.00018 -0.00136
Ga2 0.00036 -0.00047 -0.00001
Ga3 0.00194 -0.00042 0.00055
Ga4 0.00179 -0.00218 0.00104
Ga5 -0.00130 0.00031 0.00050
Ga6 -0.00085 0.00181 -0.00080
Ga7 0.00064 0.00055 0.00131
Ga8 -0.00125 0.00053 -0.00322
Ga9 -0.00061 0.00052 -0.00078
In1 -0.00072 -0.00107 0.00074
In2 -0.00090 -0.00005 0.00115
In3 -0.00001 -0.00040 0.00082
In4 -0.00004 -0.00064 -0.00038
In5 0.00122 0.00086 0.00007
In6 0.00067 0.00005 0.00117
In7 -0.00079 -0.00054 -0.00038
In8 -0.00022 0.00049 0.00037
In9 -0.00157 -0.00009 -0.00121

Li6 moved by -0.00303 0.01469 0.00002
Li1 0.00033 0.00118 0.00000
Li2 0.00148 -0.00030 0.00118
Li3 -0.00070 -0.00051 0.00006
Li4 0.00357 0.00732 -0.00141
Li5 -0.00013 0.00663 -0.00015
Li6 0.01021 -0.05225 -0.00486
Li7 -0.00092 0.00086 0.00160
Li8 -0.00214 -0.00456 0.00095
Li9 0.00006 -0.00400 0.00266
C1 0.02898 0.01144 -0.01560
C2 -0.03257 0.00211 0.00989
C3 -0.00195 0.00457 0.00439
C4 -0.00015 -0.00629 -0.00501
C5 -0.00035 -0.00148 0.00097
C6 -0.00130 -0.00305 0.00138
C7 -0.00607 0.00476 0.01008
C8 0.00660 0.00114 -0.01270
C9 -0.00604 0.00356 0.00148
C10 -0.00422 0.01280 0.00461
C11 0.00138 0.01051 0.00102
C12 0.00104 0.00014 -0.00044
Na1 0.00029 0.00002 -0.00094
Na2 0.00288 -0.00049 0.00169
Na3 -0.00025 0.00081 0.00140
Na4 -0.00041 -0.00063 0.00070
Na5 0.00240 -0.00052 -0.00411
Na6 0.00037 0.00036 -0.00004
Na7 -0.00011 0.00274 -0.00092
Na8 -0.00165 0.00274 -0.00144
Na9 0.00060 -0.00059 0.00210
Cu1 -0.00083 0.00036 0.00132
Cu2 -0.00118 0.00150 -0.00073
Cu3 0.00166 -0.00114 -0.00025
Cu4 -0.00029 -0.00022 0.00043
Cu5 0.00194 -0.00001 0.00084
Cu6 -0.00069 0.00008 -0.00025
Cu7 0.00214 0.00004 0.00028
Cu8 -0.00100 -0.00022 -0.00078
Cu9 -0.00061 -0.00124 0.00155
Cu10 -0.00131 0.00012 -0.00161
Cu11 0.00070 0.00002 -0.00014
Cu12 -0.00051 0.00189 0.00119
Ga1 0.00035 0.00017 -0.00137
Ga2 0.00030 -0.00059 -0.00004
Ga3 0.00195 -0.00045 0.00053
Ga4 0.00179 -0.00216 0.00105
Ga5 -0.00130 0.00026 0.00046
Ga6 -0.00088 0.00184 -0.00081
Ga7 0.00068 0.00044 0.00128
Ga8 -0.00141 0.00034 -0.00311
Ga9 -0.00064 0.00054 -0.00081
In1 -0.00070 -0.00106 0.00072
In2 -0.00087 -0.00003 0.00126
In3 0.00000 -0.00008 0.00069
In4 -0.00008 -0.00060 -0.00025
In5 0.00130 0.00090 0.00001
In6 0.00065 0.00006 0.00116
In7 -0.00074 -0.00051 -0.00036
In8 -0.00023 0.00052 0.00024
In9 -0.00143 0.00017 -0.00121

Li6 moved by 0.00303 -0.01469 -0.00002
Li1 0.00101 -0.00245 -0.00088
Li2 0.00154 -0.00055 0.00189
Li3 -0.00091 -0.00069 0.00111
Li4 -0.00075 -0.00855 0.00046
Li5 -0.00151 -0.00760 -0.00105
Li6 -0.00931 0.05369 0.00230
Li7 -0.00213 0.00313 0.00067
Li8 0.00255 0.00350 0.00072
Li9 -0.00076 0.00325 -0.00045
C1 0.04506 -0.01672 -0.00418
C2 -0.04152 0.00053 0.01022
C3 -0.00204 0.00755 0.00371
C4 -0.00028 -0.00241 -0.00547
C5 0.00021 0.00240 0.00135
C6 -0.00098 0.00153 0.00097
C7 -0.00547 -0.00013 0.00338
C8 0.00771 -0.00790 -0.00574
C9 0.00317 -0.00351 -0.00071
C10 0.00822 -0.01011 -0.00427
C11 -0.00004 -0.01237 -0.00226
C12 0.00109 0.00324 -0.00085
Na1 0.00031 -0.00004 0.00224
Na2 -0.00238 0.00090 -0.00427
Na3 0.00052 -0.00050 0.00007
Na4 -0.00118 -0.00182 0.00003
Na5 -0.00150 0.00009 0.00130
Na6 0.00053 -0.00017 -0.00010
Na7 -0.00029 -0.00262 -0.00137
Na8 0.00031 -0.00161 0.00048
Na9 0.00030 -0.00025 -0.00139
Cu1 -0.00086 0.00042 0.00134
Cu2 -0.00113 0.00145 -0.00084
Cu3 0.00166 -0.00125 -0.00030
Cu4 -0.00029 -0.00029 0.00044
Cu5 0.00197 -0.00007 0.00073
Cu6 -0.00067 0.00001 -0.00018
Cu7 0.00222 0.00009 0.00029
Cu8 -0.00105 -0.00014 -0.00061
Cu9 -0.00062 -0.00124 0.00155
Cu10 -0.00127 0.00013 -0.00161
Cu11 0.00077 -0.00001 -0.00035
Cu12 -0.00053 0.00184 0.00124
Ga1 0.00026 0.00015 -0.00113
Ga2 0.00036 -0.00051 -0.00006
Ga3 0.00201 -0.00045 0.00063
Ga4 0.00182 -0.00218 0.00103
Ga5 -0.00130 0.00034 0.00053
Ga6 -0.00079 0.00178 -0.00069
Ga7 0.00059 0.00118 0.00135
Ga8 -0.00127 0.00043 -0.00315
Ga9 -0.00062 0.00058 -0.00085
In1 -0.00083 -0.00115 0.00079
In2 -0.00093 -0.00007 0.00115
In3 0.00006 -0.00054 0.00096
In4 -0.00003 -0.00083 -0.00047
In5 0.00116 0.00080 0.00011
In6 0.00064 0.00004 0.00115
In7 -0.00078 -0.00052 -0.00055
In8 -0.00042 0.00034 0.00067
In9 -0.00165 -0.00015 -0.00125

Li6 moved by -0.00188 -0.00097 0.01485
Li1 0.00168 -0.00101 -0.00211
Li2 0.00149 -0.00054 0.00166
Li3 -0.00087 -0.00079 0.00161
Li4 0.00192 -0.00248 -0.00268
Li5 -0.00127 -0.00060 -0.00354
Li6 0.01147 0.00180 -0.05718
Li7 -0.00131 0.00212 0.00240
Li8 -0.00016 -0.00034 -0.00307
Li9 -0.00331 0.00068 0.01641
C1 0.04476 -0.00748 -0.00317
C2 -0.04182 0.00023 0.01450
C3 -0.00214 0.00655 0.00426
C4 -0.00011 -0.00448 -0.00395
C5 -0.00030 0.00059 0.00191
C6 -0.00064 -0.00034 0.00184
C7 -0.00674 0.00209 0.00506
C8 0.00437 -0.00492 0.00438
C9 -0.00637 0.00061 0.00492
C10 -0.00190 0.00655 0.00758
C11 0.00417 0.00155 0.00416
C12 -0.00169 0.00009 0.00229
Na1 0.00059 -0.00025 0.00229
Na2 0.00460 0.00415 0.00013
Na3 -0.00017 0.00095 0.00129
Na4 -0.00051 -0.00099 0.00052
Na5 -0.00342 -0.00429 0.00159
Na6 0.00045 0.00008 0.00039
Na7 -0.00011 0.00003 -0.00079
Na8 -0.00132 0.00000 -0.00220
Na9 0.00004 0.00016 0.00230
Cu1 -0.00089 0.00041 0.00132
Cu2 -0.00124 0.00142 -0.00094
Cu3 0.00170 -0.00118 -0.00056
Cu4 -0.00033 -0.00032 0.00030
Cu5 0.00196 -0.00002 0.00078
Cu6 -0.00069 -0.00002 -0.00033
Cu7 0.00220 0.00005 0.00026
Cu8 -0.00101 -0.00016 -0.00087
Cu9 -0.00063 -0.00132 0.00165
Cu10 -0.00127 0.00012 -0.00174
Cu11 0.00070 -0.00002 -0.00046
Cu12 -0.00046 0.00184 0.00108
Ga1 0.00028 0.00014 -0.00135
Ga2 0.00029 -0.00055 -0.00010
Ga3 0.00187 -0.00046 0.00038
Ga4 0.00180 -0.00217 0.00097
Ga5 -0.00131 0.00025 0.00058
Ga6 -0.00081 0.00182 -0.00083
Ga7 0.00062 0.00089 0.00114
Ga8 -0.00135 0.00047 -0.00328
Ga9 -0.00064 0.00054 -0.00075
In1 -0.00063 -0.00102 0.00078
In2 -0.00089 0.00001 0.00108
In3 -0.00007 -0.00037 0.00037
In4 0.00002 -0.00072 -0.00081
In5 0.00129 0.00085 -0.00009
In6 0.00069 0.00004 0.00098
In7 -0.00078 -0.00049 -0.00062
In8 -0.00039 0.00032 0.00010
In9 -0.00140 -0.00006 -0.00201

Li6 moved by 0.00188 0.00097 -0.01485
Li1 -0.00034 -0.00025 0.00123
Li2 0.00153 -0.00030 0.00141
Li3 -0.00074 -0.00041 -0.00045
Li4 0.00084 0.00102 0.00175
Li5 -0.00034 -0.00014 0.00232
Li6 -0.01112 -0.00027 0.05639
Li7 -0.00174 0.00185 -0.00013
Li8 0.00058 -0.00075 0.00473
Li9 0.00271 -0.00151 -0.01476
C1 0.02916 0.00251 -0.01696
C2 -0.03228 0.00240 0.00560
C3 -0.00185 0.00557 0.00384
C4 -0.00032 -0.00422 -0.00653
C5 0.00017 0.00034 0.00041
C6 -0.00164 -0.00119 0.00052
C7 -0.00479 0.00253 0.00837
C8 0.01030 -0.00162 -0.02304
C9 0.00378 -0.00088 -0.00443
C10 0.00593 -0.00390 -0.00740
C11 -0.00293 -0.00352 -0.00557
C12 0.00385 0.00329 -0.00359
Na1 0.00001 0.00023 -0.00100
Na2 -0.00406 -0.00366 -0.00275
Na3 0.00045 -0.00063 0.00019
Na4 -0.00108 -0.00146 0.00022
Na5 0.00425 0.00376 -0.00438
Na6 0.00045 0.00011 -0.00053
Na7 -0.00028 0.00009 -0.00150
Na8 -0.00001 0.00113 0.00125
Na9 0.00085 -0.00098 -0.00158
Cu1 -0.00080 0.00037 0.00134
Cu2 -0.00107 0.00153 -0.00063
Cu3 0.00162 -0.00120 0.00001
Cu4 -0.00025 -0.00019 0.00057
Cu5 0.00195 -0.00006 0.00079
Cu6 -0.00067 0.00010 -0.00009
Cu7 0.00216 0.00008 0.00030
Cu8 -0.00104 -0.00020 -0.00052
Cu9 -0.00060 -0.00116 0.00145
Cu10 -0.00130 0.00013 -0.00148
Cu11 0.00077 0.00003 -0.00002
Cu12 -0.00058 0.00189 0.00135
Ga1 0.00033 0.00018 -0.00114
Ga2 0.00037 -0.00056 0.00001
Ga3 0.00209 -0.00045 0.00078
Ga4 0.00181 -0.00217 0.00111
Ga5 -0.00129 0.00036 0.00041
Ga6 -0.00086 0.00180 -0.00068
Ga7 0.00065 0.00074 0.00149
Ga8 -0.00132 0.00031 -0.00298
Ga9 -0.00061 0.00058 -0.00091
In1 -0.00091 -0.00119 0.00074
In2 -0.00091 -0.00011 0.00133
In3 0.00014 -0.00024 0.00128
In4 -0.00014 -0.00071 0.00009
In5 0.00117 0.00084 0.00021
In6 0.00060 0.00007 0.00133
In7 -0.00074 -0.00054 -0.00029
In8 -0.00025 0.00054 0.00081
In9 -0.00168 0.00009 -0.00044

Li7 moved by 0.01500 0.00000 -0.00003
Li1 0.00002 -0.00096 -0.00023
Li2 0.00150 -0.00055 0.00161
Li3 0.00210 -0.00555 0.00325
Li4 0.00191 -0.00127 -0.00094
Li5 -0.00011 -0.00064 -0.00024
Li6 0.00143 0.00149 -0.00029
Li7 -0.04422 0.02185 0.00052
Li8 -0.00192 0.00010 -0.00130
Li9 0.00586 0.00000 0.00161
C1 0.03668 -0.00249 -0.01056
C2 -0.03695 0.00096 0.01000
C3 -0.00211 0.00639 0.00393
C4 -0.00029 -0.00401 -0.00522
C5 -0.00003 0.00090 0.00136
C6 -0.00127 -0.00024 0.00064
C7 0.01110 -0.00471 -0.00192
C8 0.00488 -0.00550 -0.00823
C9 -0.00145 0.00000 0.00033
C10 0.00254 0.00067 -0.00002
C11 0.00665 -0.00653 0.00552
C12 0.00598 -0.00068 0.00246
Na1 0.00031 0.00001 0.00072
Na2 0.00022 0.00020 -0.00168
Na3 0.00139 -0.00131 0.00034
Na4 -0.00133 -0.00074 0.00020
Na5 0.00041 -0.00014 -0.00091
Na6 0.00045 0.00006 0.00003
Na7 -0.00018 -0.00002 -0.00112
Na8 -0.00126 0.00002 -0.00077
Na9 0.00047 -0.00044 0.00036
Cu1 -0.00064 0.00027 0.00114
Cu2 -0.00158 0.00144 -0.00205
Cu3 0.00180 -0.00149 0.00064
Cu4 -0.00028 -0.00021 0.00031
Cu5 0.00201 -0.00026 0.00067
Cu6 -0.00066 -0.00021 -0.00052
Cu7 0.00213 0.00061 -0.00028
Cu8 -0.00101 -0.00015 -0.00049
Cu9 -0.00070 -0.00114 0.00147
Cu10 -0.00133 -0.00008 -0.00171
Cu11 0.00066 0.00008 -0.00045
Cu12 -0.00022 0.00160 0.00119
Ga1 0.00052 0.00012 -0.00139
Ga2 0.00015 -0.00020 0.00037
Ga3 0.00218 -0.00032 0.00064
Ga4 0.00158 -0.00231 0.00126
Ga5 -0.00129 0.00038 0.00041
Ga6 -0.00088 0.00182 -0.00071
Ga7 0.00051 0.00080 0.00156
Ga8 -0.00107 0.00035 -0.00316
Ga9 -0.00061 0.00030 -0.00062
In1 -0.00094 -0.00113 0.00071
In2 -0.00097 -0.00003 0.00090
In3 0.00475 0.00090 0.00476
In4 -0.00005 -0.00068 -0.00023
In5 0.00088 0.00051 0.00015
In6 0.00057 -0.00005 0.00108
In7 -0.00071 -0.00078 -0.00039
In8 -0.00047 0.00048 0.00013
In9 0.00291 0.00249 -0.00497

Li7 moved by -0.01500 0.00000 0.00003
Li1 0.00131 -0.00031 -0.00066
Li2 0.00153 -0.00030 0.00146
Li3 -0.00368 0.00441 -0.00210
Li4 0.00084 -0.00013 0.00000
Li5 -0.00150 -0.00014 -0.00096
Li6 -0.00088 -0.00022 -0.00111
Li7 0.04130 -0.01841 0.00125
Li8 0.00235 -0.00116 0.00292
Li9 -0.00645 -0.00072 0.00054
C1 0.03697 -0.00205 -0.00990
C2 -0.03713 0.00171 0.01009
C3 -0.00188 0.00573 0.00417
C4 -0.00013 -0.00469 -0.00526
C5 -0.00010 0.00002 0.00096
C6 -0.00102 -0.00129 0.00172
C7 -0.02321 0.01005 0.01575
C8 0.00939 -0.00144 -0.01011
C9 -0.00101 -0.00038 0.00011
C10 0.00173 0.00179 0.00012
C11 -0.00500 0.00455 -0.00613
C12 -0.00376 0.00413 -0.00379
Na1 0.00029 -0.00004 0.00058
Na2 0.00029 0.00027 -0.00089
Na3 -0.00109 0.00159 0.00113
Na4 -0.00026 -0.00170 0.00052
Na5 0.00050 -0.00032 -0.00190
Na6 0.00045 0.00013 -0.00017
Na7 -0.00021 0.00013 -0.00117
Na8 -0.00005 0.00110 -0.00019
Na9 0.00043 -0.00040 0.00034
Cu1 -0.00105 0.00051 0.00152
Cu2 -0.00073 0.00151 0.00048
Cu3 0.00152 -0.00089 -0.00119
Cu4 -0.00030 -0.00031 0.00055
Cu5 0.00190 0.00018 0.00090
Cu6 -0.00071 0.00029 0.00009
Cu7 0.00223 -0.00048 0.00084
Cu8 -0.00103 -0.00020 -0.00090
Cu9 -0.00053 -0.00134 0.00163
Cu10 -0.00125 0.00033 -0.00151
Cu11 0.00081 -0.00007 -0.00003
Cu12 -0.00082 0.00213 0.00123
Ga1 0.00009 0.00020 -0.00110
Ga2 0.00051 -0.00089 -0.00046
Ga3 0.00177 -0.00058 0.00052
Ga4 0.00203 -0.00202 0.00082
Ga5 -0.00131 0.00022 0.00058
Ga6 -0.00079 0.00179 -0.00080
Ga7 0.00076 0.00082 0.00107
Ga8 -0.00161 0.00042 -0.00310
Ga9 -0.00064 0.00082 -0.00103
In1 -0.00058 -0.00109 0.00080
In2 -0.00083 -0.00007 0.00152
In3 -0.00479 -0.00160 -0.00325
In4 -0.00007 -0.00075 -0.00048
In5 0.00158 0.00120 -0.00002
In6 0.00072 0.00015 0.00123
In7 -0.00081 -0.00025 -0.00052
In8 -0.00017 0.00038 0.00078
In9 -0.00591 -0.00237 0.00234

Li7 moved by -0.00303 0.01469 0.00002
Li1 0.00153 0.00011 -0.00134
Li2 0.00187 -0.00010 0.00121
Li3 -0.00777 0.00674 -0.00400
Li4 0.00094 0.00005 -0.00008
Li5 -0.00130 0.00041 -0.00114
Li6 -0.00075 -0.00084 -0.00085
Li7 0.02723 -0.03959 0.00516
Li8 0.00112 -0.00342 0.00165
Li9 -0.00186 -0.00206 0.00069
C1 0.03703 -0.00199 -0.00952
C2 -0.03711 0.00185 0.01046
C3 -0.00202 0.00545 0.00411
C4 -0.00026 -0.00504 -0.00518
C5 -0.00003 -0.00011 0.00100
C6 -0.00107 -0.00143 0.00174
C7 -0.01862 0.01827 0.01838
C8 0.00833 -0.00315 -0.01223
C9 -0.00099 -0.00035 -0.00003
C10 0.00152 0.00205 -0.00009
C11 -0.00410 0.00701 -0.00647
C12 -0.00339 0.00656 -0.00477
Na1 0.00030 -0.00002 0.00045
Na2 0.00023 0.00020 -0.00075
Na3 -0.00189 0.00192 0.00130
Na4 0.00063 0.00268 0.00081
Na5 0.00049 -0.00038 -0.00215
Na6 0.00046 0.00011 -0.00019
Na7 -0.00022 0.00027 -0.00122
Na8 -0.00039 0.00192 0.00024
Na9 0.00045 -0.00042 0.00037
Cu1 -0.00075 0.00039 0.00126
Cu2 -0.00150 0.00195 -0.00018
Cu3 0.00158 -0.00106 0.00001
Cu4 -0.00023 -0.00016 0.00049
Cu5 0.00198 -0.00003 0.00109
Cu6 -0.00096 0.00033 -0.00054
Cu7 0.00169 -0.00029 0.00067
Cu8 -0.00103 -0.00024 -0.00072
Cu9 -0.00065 -0.00124 0.00150
Cu10 -0.00147 0.00000 -0.00162
Cu11 0.00063 0.00010 -0.00021
Cu12 -0.00086 0.00175 0.00119
Ga1 0.00026 0.00007 -0.00129
Ga2 -0.00028 -0.00072 -0.00025
Ga3 0.00208 -0.00038 0.00059
Ga4 0.00170 -0.00216 0.00074
Ga5 -0.00114 0.00017 0.00040
Ga6 -0.00089 0.00184 -0.00062
Ga7 0.00060 0.00084 0.00124
Ga8 -0.00167 0.00048 -0.00290
Ga9 -0.00061 0.00066 -0.00126
In1 -0.00088 -0.00107 0.00086
In2 -0.00062 0.00022 0.00159
In3 0.00193 0.00089 0.00150
In4 -0.00006 -0.00073 -0.00032
In5 0.00137 0.00099 -0.00004
In6 0.00054 0.00006 0.00121
In7 -0.00064 -0.00058 -0.00042
In8 -0.00033 0.00054 0.00044
In9 -0.00015 0.00066 -0.00213

Li7 moved by 0.00303 -0.01469 -0.00002
Li1 -0.00020 -0.00138 0.00046
Li2 0.00117 -0.00074 0.00186
Li3 0.00597 -0.00779 0.00507
Li4 0.00182 -0.00146 -0.00086
Li5 -0.00032 -0.00118 -0.00007
Li6 0.00131 0.00211 -0.00058
Li7 -0.02950 0.04311 -0.00417
Li8 -0.00072 0.00234 -0.00006
Li9 0.00117 0.00130 0.00143
C1 0.03661 -0.00255 -0.01093
C2 -0.03697 0.00082 0.00964
C3 -0.00197 0.00668 0.00398
C4 -0.00016 -0.00366 -0.00530
C5 -0.00010 0.00103 0.00132
C6 -0.00121 -0.00011 0.00061
C7 0.00613 -0.01270 -0.00433
C8 0.00589 -0.00383 -0.00610
C9 -0.00148 -0.00002 0.00048
C10 0.00275 0.00041 0.00018
C11 0.00564 -0.00880 0.00572
C12 0.00582 -0.00348 0.00383
Na1 0.00029 0.00000 0.00084
Na2 0.00027 0.00026 -0.00183
Na3 0.00221 -0.00164 0.00018
Na4 -0.00226 -0.00523 -0.00007
Na5 0.00041 -0.00008 -0.00066
Na6 0.00044 0.00008 0.00004
Na7 -0.00017 -0.00015 -0.00107
Na8 -0.00094 -0.00080 -0.00120
Na9 0.00046 -0.00042 0.00034
Cu1 -0.00094 0.00039 0.00140
Cu2 -0.00082 0.00101 -0.00139
Cu3 0.00174 -0.00132 -0.00057
Cu4 -0.00035 -0.00036 0.00038
Cu5 0.00193 -0.00004 0.00048
Cu6 -0.00041 -0.00024 0.00011
Cu7 0.00266 0.00041 -0.00009
Cu8 -0.00101 -0.00011 -0.00067
Cu9 -0.00058 -0.00124 0.00160
Cu10 -0.00111 0.00025 -0.00159
Cu11 0.00085 -0.00009 -0.00028
Cu12 -0.00018 0.00198 0.00122
Ga1 0.00035 0.00025 -0.00120
Ga2 0.00095 -0.00037 0.00016
Ga3 0.00187 -0.00053 0.00057
Ga4 0.00190 -0.00218 0.00135
Ga5 -0.00146 0.00043 0.00059
Ga6 -0.00078 0.00178 -0.00089
Ga7 0.00067 0.00078 0.00139
Ga8 -0.00101 0.00028 -0.00335
Ga9 -0.00064 0.00046 -0.00039
In1 -0.00065 -0.00114 0.00065
In2 -0.00118 -0.00033 0.00082
In3 -0.00183 -0.00146 0.00022
In4 -0.00005 -0.00070 -0.00040
In5 0.00110 0.00071 0.00017
In6 0.00075 0.00004 0.00110
In7 -0.00088 -0.00045 -0.00049
In8 -0.00031 0.00032 0.00047
In9 -0.00296 -0.00067 -0.00028

Li7 moved by -0.00188 -0.00097 0.01485
Li1 -0.00007 -0.00156 0.00036
Li2 0.00155 -0.00048 0.00072
Li3 0.00249 -0.00426 -0.00059
Li4 0.00085 0.00006 -0.00001
Li5 -0.00033 -0.00113 0.00029
Li6 0.00029 0.00110 0.00055
Li7 0.00199 0.00659 -0.04729
Li8 -0.00167 0.00006 0.01159
Li9 -0.00089 -0.00049 -0.00145
C1 0.03678 -0.00198 -0.01183
C2 -0.03681 0.00190 0.00832
C3 -0.00185 0.00546 0.00479
C4 -0.00025 -0.00346 -0.00484
C5 0.00012 0.00025 0.00025
C6 -0.00136 -0.00020 0.00000
C7 -0.01299 0.00687 0.02385
C8 0.00563 -0.00218 -0.01073
C9 -0.00124 -0.00069 -0.00069
C10 0.00201 0.00073 -0.00192
C11 0.00500 -0.00535 0.00840
C12 0.00366 -0.00018 0.00650
Na1 0.00031 -0.00004 0.00155
Na2 0.00028 0.00049 0.00015
Na3 0.00048 -0.00005 -0.00125
Na4 -0.00111 -0.00177 -0.00146
Na5 0.00047 -0.00034 0.00011
Na6 0.00047 0.00008 0.00073
Na7 -0.00019 -0.00001 -0.00030
Na8 -0.00034 0.00150 -0.00044
Na9 0.00042 -0.00035 0.00128
Cu1 -0.00100 0.00031 0.00132
Cu2 -0.00159 0.00138 -0.00058
Cu3 0.00153 -0.00121 -0.00042
Cu4 -0.00040 -0.00036 0.00036
Cu5 0.00201 0.00009 0.00076
Cu6 -0.00075 0.00011 -0.00037
Cu7 0.00237 0.00010 0.00013
Cu8 -0.00097 -0.00007 -0.00076
Cu9 -0.00058 -0.00131 0.00145
Cu10 -0.00129 0.00018 -0.00151
Cu11 0.00064 -0.00007 -0.00003
Cu12 -0.00057 0.00180 -0.00005
Ga1 0.00017 0.00016 -0.00131
Ga2 0.00016 0.00021 0.00020
Ga3 0.00179 -0.00042 0.00044
Ga4 0.00175 -0.00211 0.00079
Ga5 -0.00122 0.00025 0.00046
Ga6 -0.00076 0.00177 -0.00085
Ga7 0.00055 0.00076 0.00099
Ga8 -0.00138 0.00037 -0.00238
Ga9 -0.00025 0.00078 -0.00035
In1 -0.00061 -0.00102 0.00069
In2 -0.00108 -0.00041 0.00119
In3 0.00533 0.00160 0.00665
In4 -0.00004 -0.00074 -0.00057
In5 0.00171 0.00128 -0.00025
In6 0.00067 0.00009 0.00095
In7 -0.00073 -0.00049 -0.00052
In8 -0.00023 0.00036 0.00031
In9 -0.00890 -0.00395 0.00643

Li7 moved by 0.00188 0.00097 -0.01485
Li1 0.00140 0.00029 -0.00124
Li2 0.00148 -0.00037 0.00235
Li3 -0.00410 0.00306 0.00179
Li4 0.00190 -0.00146 -0.00093
Li5 -0.00129 0.00036 -0.00150
Li6 0.00027 0.00017 -0.00197
Li7 -0.00520 -0.00266 0.04892
Li8 0.00201 -0.00112 -0.00960
Li9 0.00018 -0.00027 0.00355
C1 0.03687 -0.00256 -0.00863
C2 -0.03726 0.00078 0.01176
C3 -0.00213 0.00666 0.00331
C4 -0.00017 -0.00524 -0.00564
C5 -0.00024 0.00067 0.00207
C6 -0.00093 -0.00133 0.00236
C7 0.00113 -0.00178 -0.01028
C8 0.00859 -0.00477 -0.00764
C9 -0.00122 0.00031 0.00113
C10 0.00225 0.00172 0.00199
C11 -0.00331 0.00343 -0.00915
C12 -0.00128 0.00333 -0.00757
Na1 0.00029 0.00002 -0.00026
Na2 0.00023 -0.00002 -0.00272
Na3 -0.00021 0.00036 0.00272
Na4 -0.00048 -0.00065 0.00219
Na5 0.00044 -0.00011 -0.00292
Na6 0.00043 0.00012 -0.00087
Na7 -0.00020 0.00013 -0.00199
Na8 -0.00098 -0.00037 -0.00053
Na9 0.00048 -0.00049 -0.00057
Cu1 -0.00069 0.00046 0.00135
Cu2 -0.00071 0.00157 -0.00100
Cu3 0.00180 -0.00117 -0.00016
Cu4 -0.00018 -0.00015 0.00051
Cu5 0.00190 -0.00017 0.00081
Cu6 -0.00061 -0.00003 -0.00007
Cu7 0.00199 0.00002 0.00046
Cu8 -0.00107 -0.00029 -0.00064
Cu9 -0.00065 -0.00117 0.00165
Cu10 -0.00129 0.00006 -0.00171
Cu11 0.00083 0.00008 -0.00046
Cu12 -0.00048 0.00194 0.00251
Ga1 0.00044 0.00016 -0.00118
Ga2 0.00051 -0.00131 -0.00030
Ga3 0.00217 -0.00048 0.00072
Ga4 0.00186 -0.00223 0.00129
Ga5 -0.00138 0.00035 0.00053
Ga6 -0.00091 0.00184 -0.00066
Ga7 0.00073 0.00087 0.00164
Ga8 -0.00131 0.00040 -0.00388
Ga9 -0.00101 0.00035 -0.00131
In1 -0.00092 -0.00120 0.00082
In2 -0.00072 0.00032 0.00122
In3 -0.00541 -0.00228 -0.00508
In4 -0.00007 -0.00069 -0.00015
In5 0.00075 0.00041 0.00038
In6 0.00062 0.00002 0.00136
In7 -0.00079 -0.00054 -0.00039
In8 -0.00041 0.00050 0.00060
In9 0.00614 0.00416 -0.00916

Li8 moved by 0.01500 0.00000 -0.00003
Li1 -0.00120 0.00059 -0.00009
Li2 0.00153 -0.00051 0.00160
Li3 -0.00091 -0.00065 0.00176
Li4 0.00276 -0.00099 -0.00132
Li5 0.00119 -0.00054 0.00077
Li6 0.00974 0.00022 0.00011
Li7 -0.00368 0.00249 -0.00097
Li8 -0.04705 0.00125 -0.00314
Li9 0.00211 0.00031 0.00196
C1 0.03411 -0.00201 -0.01084
C2 -0.02377 0.00716 0.00371
C3 -0.00226 0.00606 0.00389
C4 -0.00050 -0.00461 -0.00527
C5 -0.00011 0.00041 0.00153
C6 -0.00132 -0.00082 0.00061
C7 0.00078 -0.00170 0.00980
C8 0.00865 -0.00374 -0.00698
C9 -0.00484 -0.00032 0.00156
C10 0.01817 0.00681 0.00304
C11 0.00018 0.00005 0.00080
C12 0.00628 -0.00274 -0.00295
Na1 0.00029 -0.00004 -0.00027
Na2 0.00099 -0.00376 -0.00528
Na3 0.00073 -0.00016 0.00032
Na4 -0.00132 -0.00165 0.00013
Na5 0.00190 -0.00393 0.00491
Na6 0.00039 0.00017 -0.00005
Na7 -0.00002 0.00145 -0.00110
Na8 -0.00209 0.00120 -0.00123
Na9 0.00062 -0.00047 0.00130
Cu1 -0.00085 0.00037 0.00131
Cu2 -0.00118 0.00147 -0.00091
Cu3 0.00164 -0.00122 -0.00025
Cu4 -0.00029 -0.00023 0.00042
Cu5 0.00195 -0.00006 0.00076
Cu6 -0.00067 0.00001 -0.00019
Cu7 0.00219 0.00011 0.00027
Cu8 -0.00100 -0.00018 -0.00066
Cu9 -0.00063 -0.00122 0.00158
Cu10 -0.00129 0.00017 -0.00160
Cu11 0.00073 0.00000 -0.00023
Cu12 -0.00053 0.00185 0.00117
Ga1 0.00033 0.00017 -0.00133
Ga2 0.00036 -0.00048 -0.00001
Ga3 0.00195 -0.00042 0.00057
Ga4 0.00180 -0.00218 0.00105
Ga5 -0.00130 0.00031 0.00049
Ga6 -0.00085 0.00181 -0.00078
Ga7 0.00066 0.00058 0.00136
Ga8 -0.00124 0.00054 -0.00316
Ga9 -0.00062 0.00052 -0.00079
In1 -0.00074 -0.00108 0.00074
In2 -0.00090 -0.00005 0.00116
In3 0.00001 -0.00039 0.00080
In4 -0.00006 -0.00065 -0.00034
In5 0.00120 0.00084 0.00009
In6 0.00066 0.00005 0.00117
In7 -0.00079 -0.00055 -0.00039
In8 -0.00027 0.00049 0.00037
In9 -0.00163 -0.00013 -0.00113

Li8 moved by -0.01500 0.00000 0.00003
Li1 0.00255 -0.00181 -0.00079
Li2 0.00149 -0.00034 0.00148
Li3 -0.00070 -0.00055 -0.00060
Li4 -0.00001 -0.00040 0.00037
Li5 -0.00279 -0.00025 -0.00197
Li6 -0.00913 0.00111 -0.00149
Li7 0.00060 0.00150 0.00327
Li8 0.04734 -0.00244 0.00430
Li9 -0.00281 -0.00106 0.00013
C1 0.03947 -0.00244 -0.00966
C2 -0.05052 -0.00499 0.01684
C3 -0.00172 0.00607 0.00420
C4 0.00007 -0.00408 -0.00522
C5 -0.00002 0.00051 0.00079
C6 -0.00097 -0.00071 0.00174
C7 -0.01241 0.00652 0.00361
C8 0.00543 -0.00302 -0.01161
C9 0.00241 0.00002 -0.00115
C10 -0.01359 -0.00404 -0.00249
C11 0.00141 -0.00186 -0.00186
C12 -0.00398 0.00600 0.00149
Na1 0.00031 0.00001 0.00156
Na2 -0.00044 0.00424 0.00273
Na3 -0.00045 0.00047 0.00115
Na4 -0.00028 -0.00080 0.00060
Na5 -0.00106 0.00347 -0.00769
Na6 0.00050 0.00002 -0.00009
Na7 -0.00037 -0.00133 -0.00120
Na8 0.00076 -0.00010 0.00028
Na9 0.00029 -0.00037 -0.00060
Cu1 -0.00085 0.00040 0.00134
Cu2 -0.00113 0.00148 -0.00066
Cu3 0.00168 -0.00116 -0.00030
Cu4 -0.00029 -0.00028 0.00044
Cu5 0.00196 -0.00002 0.00081
Cu6 -0.00069 0.00007 -0.00024
Cu7 0.00217 0.00002 0.00030
Cu8 -0.00104 -0.00017 -0.00073
Cu9 -0.00060 -0.00126 0.00152
Cu10 -0.00129 0.00008 -0.00162
Cu11 0.00075 0.00001 -0.00026
Cu12 -0.00051 0.00188 0.00125
Ga1 0.00028 0.00015 -0.00116
Ga2 0.00031 -0.00062 -0.00008
Ga3 0.00201 -0.00048 0.00059
Ga4 0.00181 -0.00216 0.00103
Ga5 -0.00130 0.00029 0.00050
Ga6 -0.00082 0.00180 -0.00072
Ga7 0.00061 0.00104 0.00127
Ga8 -0.00143 0.00024 -0.00309
Ga9 -0.00063 0.00061 -0.00087
In1 -0.00079 -0.00113 0.00078
In2 -0.00090 -0.00005 0.00125
In3 0.00006 -0.00022 0.00086
In4 -0.00006 -0.00078 -0.00038
In5 0.00125 0.00085 0.00004
In6 0.00063 0.00005 0.00114
In7 -0.00073 -0.00048 -0.00052
In8 -0.00038 0.00037 0.00054
In9 -0.00146 0.00016 -0.00133

Li8 moved by -0.00303 0.01469 0.00002
Li1 0.00226 0.00788 -0.00127
Li2 0.00153 -0.00019 0.00124
Li3 -0.00073 -0.00029 -0.00119
Li4 0.00125 0.00132 -0.00036
Li5 -0.00164 0.00137 -0.00110
Li6 -0.00142 -0.00327 -0.00090
Li7 -0.00049 -0.00086 0.00208
Li8 0.01158 -0.05505 0.00497
Li9 -0.00217 -0.00271 0.00070
C1 0.03313 -0.00021 -0.00983
C2 -0.03130 0.00850 0.00885
C3 -0.00189 0.00485 0.00430
C4 -0.00064 -0.00612 -0.00499
C5 0.00013 -0.00122 0.00088
C6 -0.00079 -0.00282 0.00179
C7 -0.01092 0.01022 0.00396
C8 0.00646 0.00089 -0.01218
C9 -0.00058 -0.00322 0.00050
C10 0.00397 0.01833 0.00346
C11 0.00077 0.00467 0.00003
C12 -0.00182 0.00481 -0.00073
Na1 0.00039 0.00000 -0.00013
Na2 -0.00313 0.00347 0.00525
Na3 -0.00046 0.00088 0.00165
Na4 -0.00026 -0.00025 0.00128
Na5 -0.00306 0.00067 -0.00894
Na6 0.00041 0.00026 -0.00018
Na7 -0.00002 0.00141 -0.00112
Na8 -0.00001 0.00605 -0.00110
Na9 0.00052 -0.00048 0.00131
Cu1 -0.00082 0.00038 0.00132
Cu2 -0.00116 0.00153 -0.00063
Cu3 0.00167 -0.00113 -0.00024
Cu4 -0.00028 -0.00024 0.00046
Cu5 0.00194 -0.00001 0.00086
Cu6 -0.00069 0.00010 -0.00025
Cu7 0.00213 0.00001 0.00030
Cu8 -0.00101 -0.00021 -0.00078
Cu9 -0.00060 -0.00124 0.00153
Cu10 -0.00131 0.00008 -0.00161
Cu11 0.00072 0.00004 -0.00016
Cu12 -0.00047 0.00189 0.00118
Ga1 0.00033 0.00016 -0.00130
Ga2 0.00027 -0.00065 -0.00006
Ga3 0.00198 -0.00047 0.00055
Ga4 0.00180 -0.00217 0.00105
Ga5 -0.00128 0.00026 0.00046
Ga6 -0.00086 0.00182 -0.00077
Ga7 0.00065 0.00064 0.00128
Ga8 -0.00145 0.00021 -0.00307
Ga9 -0.00063 0.00057 -0.00084
In1 -0.00073 -0.00109 0.00075
In2 -0.00086 -0.00001 0.00130
In3 0.00012 0.00005 0.00060
In4 -0.00007 -0.00065 -0.00028
In5 0.00131 0.00089 0.00000
In6 0.00063 0.00007 0.00117
In7 -0.00073 -0.00050 -0.00041
In8 -0.00029 0.00047 0.00035
In9 -0.00141 0.00028 -0.00115

Li8 moved by 0.00303 -0.01469 -0.00002
Li1 -0.00099 -0.00937 0.00042
Li2 0.00149 -0.00066 0.00183
Li3 -0.00088 -0.00090 0.00235
Li4 0.00150 -0.00272 -0.00059
Li5 0.00006 -0.00214 -0.00010
Li6 0.00197 0.00452 -0.00051
Li7 -0.00258 0.00485 0.00025
Li8 -0.01111 0.05398 -0.00307
Li9 0.00150 0.00195 0.00142
C1 0.04047 -0.00428 -0.01062
C2 -0.04289 -0.00605 0.01139
C3 -0.00210 0.00727 0.00380
C4 0.00022 -0.00258 -0.00549
C5 -0.00026 0.00213 0.00144
C6 -0.00150 0.00130 0.00056
C7 -0.00091 -0.00530 0.00922
C8 0.00758 -0.00756 -0.00650
C9 -0.00183 0.00287 -0.00009
C10 0.00047 -0.01568 -0.00308
C11 0.00071 -0.00649 -0.00111
C12 0.00434 -0.00178 -0.00087
Na1 0.00020 -0.00002 0.00141
Na2 0.00358 -0.00300 -0.00772
Na3 0.00074 -0.00057 -0.00018
Na4 -0.00134 -0.00220 -0.00055
Na5 0.00399 -0.00108 0.00620
Na6 0.00049 -0.00007 0.00005
Na7 -0.00037 -0.00129 -0.00117
Na8 -0.00130 -0.00481 0.00012
Na9 0.00038 -0.00036 -0.00061
Cu1 -0.00087 0.00040 0.00134
Cu2 -0.00115 0.00142 -0.00094
Cu3 0.00165 -0.00126 -0.00031
Cu4 -0.00030 -0.00027 0.00041
Cu5 0.00197 -0.00007 0.00071
Cu6 -0.00067 -0.00002 -0.00018
Cu7 0.00222 0.00012 0.00027
Cu8 -0.00103 -0.00014 -0.00061
Cu9 -0.00063 -0.00123 0.00157
Cu10 -0.00127 0.00017 -0.00161
Cu11 0.00076 -0.00003 -0.00032
Cu12 -0.00057 0.00184 0.00125
Ga1 0.00028 0.00016 -0.00119
Ga2 0.00039 -0.00045 -0.00004
Ga3 0.00198 -0.00044 0.00061
Ga4 0.00181 -0.00217 0.00104
Ga5 -0.00131 0.00034 0.00053
Ga6 -0.00081 0.00179 -0.00074
Ga7 0.00062 0.00098 0.00135
Ga8 -0.00123 0.00056 -0.00319
Ga9 -0.00063 0.00055 -0.00082
In1 -0.00080 -0.00112 0.00076
In2 -0.00094 -0.00009 0.00112
In3 -0.00006 -0.00066 0.00106
In4 -0.00004 -0.00078 -0.00044
In5 0.00115 0.00080 0.00012
In6 0.00066 0.00004 0.00114
In7 -0.00079 -0.00053 -0.00050
In8 -0.00036 0.00039 0.00056
In9 -0.00167 -0.00026 -0.00131

Li8 moved by -0.00188 -0.00097 0.01485
Li1 0.00113 -0.00251 -0.00340
Li2 0.00146 -0.00054 0.00168
Li3 -0.00047 -0.00105 0.00173
Li4 0.00218 -0.00103 -0.00196
Li5 -0.00200 -0.00076 -0.00328
Li6 -0.00017 0.00123 -0.00460
Li7 -0.00334 0.00252 0.01156
Li8 0.00235 0.00628 -0.05680
Li9 0.00028 -0.00034 0.00239
C1 0.04112 -0.00431 -0.01115
C2 -0.04753 -0.00064 0.02410
C3 -0.00219 0.00650 0.00430
C4 0.00003 -0.00444 -0.00406
C5 -0.00026 0.00070 0.00185
C6 -0.00096 0.00009 0.00190
C7 -0.00426 0.00066 0.01067
C8 0.00901 -0.00647 -0.00188
C9 -0.00361 -0.00335 0.00054
C10 0.00649 0.00579 0.00987
C11 0.00110 -0.00100 0.00236
C12 -0.00123 0.00345 0.00525
Na1 0.00027 -0.00016 0.00229
Na2 -0.00320 0.00647 0.00230
Na3 -0.00018 0.00053 0.00121
Na4 -0.00044 -0.00085 0.00074
Na5 0.00622 -0.00586 0.00596
Na6 0.00048 0.00002 0.00039
Na7 -0.00017 -0.00053 -0.00091
Na8 -0.00126 -0.00067 -0.00210
Na9 0.00048 -0.00010 0.00152
Cu1 -0.00088 0.00041 0.00134
Cu2 -0.00123 0.00142 -0.00097
Cu3 0.00171 -0.00119 -0.00053
Cu4 -0.00032 -0.00032 0.00030
Cu5 0.00196 -0.00002 0.00079
Cu6 -0.00071 -0.00001 -0.00036
Cu7 0.00220 0.00006 0.00023
Cu8 -0.00099 -0.00016 -0.00085
Cu9 -0.00064 -0.00131 0.00164
Cu10 -0.00127 0.00010 -0.00174
Cu11 0.00069 -0.00001 -0.00047
Cu12 -0.00046 0.00184 0.00114
Ga1 0.00028 0.00014 -0.00132
Ga2 0.00026 -0.00054 -0.00008
Ga3 0.00187 -0.00044 0.00039
Ga4 0.00179 -0.00216 0.00100
Ga5 -0.00131 0.00026 0.00058
Ga6 -0.00081 0.00180 -0.00082
Ga7 0.00062 0.00094 0.00115
Ga8 -0.00134 0.00043 -0.00331
Ga9 -0.00064 0.00053 -0.00073
In1 -0.00062 -0.00101 0.00074
In2 -0.00090 0.00002 0.00106
In3 -0.00013 -0.00036 0.00032
In4 -0.00004 -0.00073 -0.00081
In5 0.00130 0.00087 -0.00010
In6 0.00069 0.00003 0.00098
In7 -0.00078 -0.00051 -0.00060
In8 -0.00028 0.00031 0.00016
In9 -0.00135 -0.00002 -0.00176

Li8 moved by 0.00188 0.00097 -0.01485
Li1 0.00021 0.00130 0.00250
Li2 0.00157 -0.00030 0.00139
Li3 -0.00115 -0.00014 -0.00058
Li4 0.00057 -0.00038 0.00102
Li5 0.00039 -0.00001 0.00207
Li6 0.00069 0.00004 0.00317
Li7 0.00034 0.00144 -0.00961
Li8 -0.00165 -0.00713 0.05838
Li9 -0.00097 -0.00042 -0.00026
C1 0.03249 -0.00021 -0.00934
C2 -0.02706 0.00273 -0.00338
C3 -0.00180 0.00563 0.00379
C4 -0.00046 -0.00426 -0.00642
C5 0.00013 0.00022 0.00048
C6 -0.00132 -0.00161 0.00046
C7 -0.00755 0.00431 0.00249
C8 0.00526 -0.00043 -0.01659
C9 0.00118 0.00300 -0.00015
C10 -0.00206 -0.00313 -0.00945
C11 0.00040 -0.00076 -0.00343
C12 0.00355 -0.00022 -0.00669
Na1 0.00033 0.00013 -0.00100
Na2 0.00365 -0.00589 -0.00485
Na3 0.00046 -0.00021 0.00027
Na4 -0.00115 -0.00160 0.00000
Na5 -0.00519 0.00530 -0.00870
Na6 0.00042 0.00017 -0.00053
Na7 -0.00022 0.00064 -0.00139
Na8 -0.00006 0.00178 0.00116
Na9 0.00042 -0.00074 -0.00083
Cu1 -0.00081 0.00037 0.00131
Cu2 -0.00108 0.00153 -0.00060
Cu3 0.00161 -0.00119 -0.00003
Cu4 -0.00026 -0.00019 0.00057
Cu5 0.00195 -0.00006 0.00078
Cu6 -0.00065 0.00009 -0.00007
Cu7 0.00216 0.00007 0.00034
Cu8 -0.00105 -0.00019 -0.00055
Cu9 -0.00059 -0.00117 0.00146
Cu10 -0.00131 0.00015 -0.00148
Cu11 0.00078 0.00002 -0.00001
Cu12 -0.00058 0.00188 0.00129
Ga1 0.00033 0.00018 -0.00118
Ga2 0.00040 -0.00056 -0.00002
Ga3 0.00209 -0.00047 0.00077
Ga4 0.00182 -0.00218 0.00109
Ga5 -0.00129 0.00035 0.00041
Ga6 -0.00086 0.00182 -0.00069
Ga7 0.00065 0.00068 0.00148
Ga8 -0.00134 0.00035 -0.00295
Ga9 -0.00061 0.00059 -0.00093
In1 -0.00092 -0.00120 0.00077
In2 -0.00090 -0.00012 0.00135
In3 0.00019 -0.00025 0.00133
In4 -0.00008 -0.00070 0.00009
In5 0.00116 0.00083 0.00023
In6 0.00059 0.00008 0.00133
In7 -0.00074 -0.00052 -0.00031
In8 -0.00036 0.00055 0.00075
In9 -0.00173 0.00004 -0.00070

Li9 moved by 0.01500 0.00000 -0.00003
Li1 0.00126 -0.00023 -0.00073
Li2 0.00167 -0.00049 0.00166
Li3 0.00135 0.00193 -0.00269
Li4 0.00027 0.00001 -0.00014
Li5 -0.00158 0.00024 -0.00128
Li6 -0.00249 0.00047 -0.00418
Li7 0.00458 0.00170 0.00133
Li8 0.00267 -0.00190 0.00169
Li9 -0.05306 -0.02783 0.00003
C1 0.03706 -0.00204 -0.00997
C2 -0.03712 0.00186 0.00985
C3 -0.00180 0.00595 0.00421
C4 -0.00011 -0.00457 -0.00512
C5 0.00012 -0.00023 0.00061
C6 -0.00121 -0.00128 0.00156
C7 0.00599 0.01158 0.01376
C8 0.01703 0.00089 -0.00599
C9 -0.00100 -0.00054 0.00017
C10 0.00149 0.00205 0.00003
C11 0.02190 0.00876 -0.00527
C12 -0.00170 0.00239 -0.00297
Na1 0.00029 -0.00002 0.00070
Na2 0.00029 0.00025 -0.00033
Na3 -0.00075 0.00171 0.00111
Na4 -0.00047 -0.00087 0.00043
Na5 0.00051 -0.00028 -0.00177
Na6 0.00045 0.00013 -0.00003
Na7 -0.00022 0.00012 -0.00107
Na8 0.00026 0.00110 -0.00034
Na9 0.00042 -0.00040 0.00044
Cu1 -0.00091 0.00046 0.00153
Cu2 -0.00095 0.00141 -0.00037
Cu3 0.00174 -0.00098 -0.00129
Cu4 -0.00029 -0.00035 0.00051
Cu5 0.00190 0.00012 0.00088
Cu6 -0.00066 0.00022 0.00014
Cu7 0.00231 -0.00024 0.00069
Cu8 -0.00102 -0.00016 -0.00088
Cu9 -0.00051 -0.00141 0.00175
Cu10 -0.00133 0.00026 -0.00146
Cu11 0.00086 -0.00005 -0.00014
Cu12 -0.00038 0.00184 0.00150
Ga1 0.00016 0.00015 -0.00102
Ga2 0.00036 -0.00058 -0.00032
Ga3 0.00184 -0.00056 0.00051
Ga4 0.00206 -0.00209 0.00087
Ga5 -0.00132 0.00018 0.00058
Ga6 -0.00077 0.00181 -0.00085
Ga7 0.00076 0.00085 0.00110
Ga8 -0.00159 0.00033 -0.00295
Ga9 -0.00071 0.00083 -0.00088
In1 -0.00059 -0.00109 0.00084
In2 -0.00089 -0.00006 0.00145
In3 0.00138 -0.00117 -0.00108
In4 -0.00004 -0.00074 -0.00052
In5 0.00146 0.00095 0.00013
In6 0.00071 0.00016 0.00121
In7 -0.00083 -0.00030 -0.00049
In8 -0.00017 0.00039 0.00065
In9 0.00135 -0.00061 0.00206

Li9 moved by -0.01500 0.00000 0.00003
Li1 0.00007 -0.00104 -0.00015
Li2 0.00136 -0.00035 0.00141
Li3 -0.00295 -0.00308 0.00381
Li4 0.00248 -0.00141 -0.00080
Li5 -0.00001 -0.00101 0.00008
Li6 0.00308 0.00078 0.00269
Li7 -0.00773 0.00225 0.00088
Li8 -0.00225 0.00083 -0.00001
Li9 0.05223 0.02699 0.00114
C1 0.03659 -0.00250 -0.01049
C2 -0.03697 0.00082 0.01024
C3 -0.00218 0.00617 0.00389
C4 -0.00031 -0.00413 -0.00536
C5 -0.00025 0.00115 0.00171
C6 -0.00107 -0.00025 0.00079
C7 -0.01678 -0.00630 0.00017
C8 -0.00255 -0.00765 -0.01236
C9 -0.00146 0.00017 0.00028
C10 0.00277 0.00041 0.00006
C11 -0.02126 -0.01109 0.00496
C12 0.00385 0.00092 0.00163
Na1 0.00030 0.00000 0.00059
Na2 0.00022 0.00022 -0.00224
Na3 0.00105 -0.00137 0.00036
Na4 -0.00112 -0.00159 0.00030
Na5 0.00040 -0.00017 -0.00103
Na6 0.00045 0.00007 -0.00011
Na7 -0.00017 0.00000 -0.00122
Na8 -0.00158 0.00003 -0.00062
Na9 0.00049 -0.00044 0.00027
Cu1 -0.00078 0.00032 0.00112
Cu2 -0.00135 0.00154 -0.00119
Cu3 0.00158 -0.00140 0.00073
Cu4 -0.00029 -0.00016 0.00036
Cu5 0.00201 -0.00020 0.00070
Cu6 -0.00070 -0.00014 -0.00056
Cu7 0.00205 0.00037 -0.00013
Cu8 -0.00102 -0.00020 -0.00050
Cu9 -0.00072 -0.00107 0.00135
Cu10 -0.00125 -0.00001 -0.00176
Cu11 0.00062 0.00006 -0.00035
Cu12 -0.00066 0.00189 0.00091
Ga1 0.00045 0.00017 -0.00147
Ga2 0.00031 -0.00053 0.00022
Ga3 0.00211 -0.00035 0.00065
Ga4 0.00155 -0.00225 0.00122
Ga5 -0.00127 0.00042 0.00041
Ga6 -0.00090 0.00181 -0.00066
Ga7 0.00051 0.00077 0.00153
Ga8 -0.00109 0.00045 -0.00330
Ga9 -0.00054 0.00029 -0.00078
In1 -0.00094 -0.00113 0.00067
In2 -0.00091 -0.00004 0.00097
In3 -0.00131 0.00055 0.00269
In4 -0.00008 -0.00069 -0.00020
In5 0.00099 0.00073 0.00001
In6 0.00058 -0.00005 0.00110
In7 -0.00069 -0.00073 -0.00042
In8 -0.00047 0.00047 0.00026
In9 -0.00442 0.00064 -0.00457

Li9 moved by -0.00303 0.01469 0.00002
Li1 0.00091 0.00000 -0.00083
Li2 0.00081 0.00041 0.00040
Li3 0.00256 0.00070 -0.00246
Li4 0.00129 0.00055 0.00032
Li5 -0.00079 0.00047 -0.00135
Li6 0.00078 -0.00298 0.00078
Li7 -0.00240 0.00045 0.00091
Li8 0.00037 -0.00245 0.00064
Li9 -0.01654 -0.03184 0.00057
C1 0.03688 -0.00201 -0.00989
C2 -0.03710 0.00169 0.01066
C3 -0.00154 0.00461 0.00432
C4 -0.00011 -0.00538 -0.00516
C5 -0.00007 -0.00001 0.00088
C6 -0.00118 -0.00126 0.00144
C7 -0.00272 0.00783 0.00982
C8 0.01159 0.00164 -0.00671
C9 -0.00093 -0.00036 -0.00038
C10 0.00176 0.00188 -0.00038
C11 0.00463 0.01400 -0.00296
C12 0.00219 -0.00026 -0.00203
Na1 0.00031 -0.00002 0.00056
Na2 0.00031 0.00017 -0.00055
Na3 0.00165 0.00640 0.00232
Na4 -0.00046 -0.00077 0.00059
Na5 0.00044 -0.00037 -0.00170
Na6 0.00045 0.00010 0.00001
Na7 -0.00021 0.00033 -0.00107
Na8 -0.00067 0.00150 -0.00022
Na9 0.00046 -0.00045 0.00057
Cu1 -0.00067 0.00039 0.00112
Cu2 -0.00127 0.00180 -0.00008
Cu3 0.00181 -0.00099 0.00051
Cu4 -0.00025 -0.00021 0.00052
Cu5 0.00199 0.00001 0.00086
Cu6 -0.00050 0.00009 -0.00064
Cu7 0.00184 0.00020 -0.00004
Cu8 -0.00095 -0.00022 -0.00081
Cu9 -0.00065 -0.00114 0.00128
Cu10 -0.00124 -0.00001 -0.00170
Cu11 0.00063 0.00018 -0.00024
Cu12 0.00013 0.00219 0.00101
Ga1 0.00043 0.00011 -0.00137
Ga2 0.00017 -0.00077 0.00013
Ga3 0.00213 -0.00042 0.00053
Ga4 0.00159 -0.00224 0.00113
Ga5 -0.00122 0.00029 0.00043
Ga6 -0.00091 0.00182 -0.00066
Ga7 0.00056 0.00082 0.00146
Ga8 -0.00151 0.00015 -0.00282
Ga9 -0.00043 0.00052 -0.00100
In1 -0.00087 -0.00112 0.00082
In2 -0.00069 0.00026 0.00148
In3 -0.00103 0.00225 0.00229
In4 -0.00009 -0.00067 -0.00032
In5 0.00157 0.00118 -0.00032
In6 0.00052 0.00001 0.00104
In7 -0.00054 -0.00060 -0.00046
In8 -0.00038 0.00056 0.00024
In9 -0.00281 0.00102 -0.00369

Li9 moved by 0.00303 -0.01469 -0.00002
Li1 0.00044 -0.00127 -0.00005
Li2 0.00218 -0.00122 0.00263
Li3 -0.00412 -0.00191 0.00359
Li4 0.00148 -0.00195 -0.00124
Li5 -0.00083 -0.00124 0.00016
Li6 -0.00021 0.00423 -0.00230
Li7 -0.00063 0.00354 0.00134
Li8 0.00002 0.00139 0.00102
Li9 0.01587 0.03140 0.00153
C1 0.03676 -0.00253 -0.01057
C2 -0.03698 0.00097 0.00942
C3 -0.00243 0.00747 0.00378
C4 -0.00032 -0.00330 -0.00534
C5 -0.00006 0.00094 0.00144
C6 -0.00110 -0.00027 0.00091
C7 -0.00884 -0.00321 0.00366
C8 0.00286 -0.00851 -0.01158
C9 -0.00153 -0.00001 0.00082
C10 0.00250 0.00058 0.00047
C11 -0.00340 -0.01574 0.00215
C12 -0.00007 0.00362 0.00067
Na1 0.00028 -0.00001 0.00073
Na2 0.00020 0.00030 -0.00202
Na3 -0.00144 -0.00626 -0.00090
Na4 -0.00113 -0.00168 0.00013
Na5 0.00047 -0.00008 -0.00111
Na6 0.00045 0.00009 -0.00014
Na7 -0.00018 -0.00022 -0.00122
Na8 -0.00066 -0.00038 -0.00074
Na9 0.00044 -0.00039 0.00014
Cu1 -0.00102 0.00040 0.00154
Cu2 -0.00104 0.00115 -0.00148
Cu3 0.00151 -0.00139 -0.00107
Cu4 -0.00033 -0.00031 0.00034
Cu5 0.00192 -0.00009 0.00071
Cu6 -0.00086 -0.00002 0.00021
Cu7 0.00252 -0.00007 0.00060
Cu8 -0.00109 -0.00013 -0.00058
Cu9 -0.00058 -0.00134 0.00182
Cu10 -0.00134 0.00026 -0.00152
Cu11 0.00085 -0.00017 -0.00025
Cu12 -0.00117 0.00154 0.00143
Ga1 0.00019 0.00021 -0.00112
Ga2 0.00050 -0.00033 -0.00024
Ga3 0.00182 -0.00048 0.00063
Ga4 0.00202 -0.00211 0.00096
Ga5 -0.00138 0.00032 0.00057
Ga6 -0.00077 0.00180 -0.00085
Ga7 0.00071 0.00081 0.00117
Ga8 -0.00116 0.00063 -0.00343
Ga9 -0.00082 0.00060 -0.00066
In1 -0.00067 -0.00109 0.00069
In2 -0.00111 -0.00037 0.00093
In3 0.00111 -0.00289 -0.00069
In4 -0.00002 -0.00075 -0.00039
In5 0.00089 0.00052 0.00045
In6 0.00077 0.00010 0.00127
In7 -0.00098 -0.00043 -0.00046
In8 -0.00026 0.00030 0.00067
In9 -0.00025 -0.00102 0.00122

Li9 moved by -0.00188 -0.00097 0.01485
Li1 0.00059 -0.00137 -0.00024
Li2 0.00139 -0.00033 0.00077
Li3 -0.00409 -0.00329 0.00109
Li4 0.00105 0.00057 -0.00012
Li5 -0.00084 -0.00159 0.00021
Li6 -0.00313 0.00170 0.01505
Li7 -0.00179 0.00188 -0.00133
Li8 0.00076 -0.00040 0.00215
Li9 0.00771 0.00505 -0.05404
C1 0.03649 -0.00159 -0.01218
C2 -0.03703 0.00178 0.00839
C3 -0.00190 0.00533 0.00488
C4 -0.00026 -0.00343 -0.00490
C5 0.00005 0.00019 0.00032
C6 -0.00128 -0.00035 0.00028
C7 -0.00216 0.00380 0.01233
C8 0.00879 -0.00285 -0.00416
C9 -0.00085 -0.00074 -0.00108
C10 0.00247 0.00068 -0.00150
C11 -0.00960 -0.00825 0.01314
C12 0.00196 0.00334 -0.00021
Na1 0.00031 -0.00003 0.00163
Na2 0.00050 0.00054 0.00020
Na3 0.00029 0.00032 -0.00139
Na4 -0.00082 -0.00152 -0.00078
Na5 0.00038 -0.00041 -0.00010
Na6 0.00046 0.00004 0.00067
Na7 -0.00020 0.00000 -0.00035
Na8 -0.00059 0.00135 -0.00050
Na9 0.00045 -0.00036 0.00131
Cu1 -0.00090 0.00046 0.00141
Cu2 -0.00096 0.00166 0.00000
Cu3 0.00153 -0.00108 -0.00097
Cu4 -0.00032 -0.00024 0.00056
Cu5 0.00193 0.00001 0.00089
Cu6 -0.00055 -0.00031 -0.00080
Cu7 0.00199 0.00007 0.00033
Cu8 -0.00105 -0.00019 -0.00058
Cu9 -0.00048 -0.00141 0.00169
Cu10 -0.00128 0.00005 -0.00145
Cu11 0.00069 -0.00007 -0.00010
Cu12 -0.00062 0.00187 0.00145
Ga1 0.00022 -0.00001 -0.00125
Ga2 0.00050 -0.00076 -0.00004
Ga3 0.00186 -0.00020 0.00027
Ga4 0.00172 -0.00226 0.00094
Ga5 -0.00114 0.00003 0.00050
Ga6 -0.00078 0.00170 -0.00098
Ga7 0.00055 0.00097 0.00118
Ga8 -0.00138 0.00069 -0.00213
Ga9 -0.00058 0.00064 -0.00070
In1 -0.00060 -0.00093 0.00078
In2 -0.00091 -0.00006 0.00140
In3 -0.00363 0.00302 0.00747
In4 -0.00004 -0.00071 -0.00066
In5 0.00107 0.00053 0.00029
In6 0.00071 0.00004 0.00092
In7 -0.00077 -0.00054 -0.00047
In8 -0.00036 0.00045 0.00002
In9 0.00447 -0.00347 0.01031

Li9 moved by 0.00188 0.00097 -0.01485
Li1 0.00075 0.00009 -0.00065
Li2 0.00164 -0.00052 0.00230
Li3 0.00255 0.00215 0.00005
Li4 0.00171 -0.00196 -0.00082
Li5 -0.00077 0.00081 -0.00142
Li6 0.00356 -0.00040 -0.01603
Li7 -0.00125 0.00212 0.00360
Li8 -0.00035 -0.00067 -0.00050
Li9 -0.00772 -0.00563 0.05610
C1 0.03714 -0.00293 -0.00829
C2 -0.03706 0.00090 0.01169
C3 -0.00208 0.00680 0.00321
C4 -0.00017 -0.00527 -0.00558
C5 -0.00018 0.00073 0.00201
C6 -0.00101 -0.00118 0.00208
C7 -0.00952 0.00085 0.00106
C8 0.00566 -0.00392 -0.01410
C9 -0.00160 0.00035 0.00152
C10 0.00180 0.00177 0.00159
C11 0.01046 0.00616 -0.01370
C12 0.00017 -0.00001 -0.00118
Na1 0.00029 0.00001 -0.00033
Na2 0.00002 -0.00007 -0.00277
Na3 0.00000 0.00003 0.00288
Na4 -0.00077 -0.00093 0.00152
Na5 0.00053 -0.00005 -0.00271
Na6 0.00044 0.00016 -0.00081
Na7 -0.00020 0.00012 -0.00195
Na8 -0.00073 -0.00022 -0.00046
Na9 0.00045 -0.00047 -0.00060
Cu1 -0.00079 0.00032 0.00124
Cu2 -0.00136 0.00129 -0.00159
Cu3 0.00179 -0.00130 0.00041
Cu4 -0.00026 -0.00027 0.00030
Cu5 0.00198 -0.00009 0.00068
Cu6 -0.00082 0.00039 0.00038
Cu7 0.00238 0.00007 0.00023
Cu8 -0.00099 -0.00016 -0.00081
Cu9 -0.00076 -0.00107 0.00141
Cu10 -0.00130 0.00020 -0.00177
Cu11 0.00079 0.00008 -0.00040
Cu12 -0.00041 0.00186 0.00097
Ga1 0.00039 0.00033 -0.00124
Ga2 0.00015 -0.00034 -0.00007
Ga3 0.00210 -0.00071 0.00089
Ga4 0.00189 -0.00208 0.00114
Ga5 -0.00146 0.00057 0.00049
Ga6 -0.00090 0.00191 -0.00053
Ga7 0.00072 0.00066 0.00145
Ga8 -0.00130 0.00008 -0.00414
Ga9 -0.00067 0.00049 -0.00097
In1 -0.00094 -0.00128 0.00073
In2 -0.00089 -0.00004 0.00101
In3 0.00386 -0.00378 -0.00609
In4 -0.00007 -0.00072 -0.00006
In5 0.00139 0.00116 -0.00016
In6 0.00058 0.00006 0.00139
In7 -0.00075 -0.00049 -0.00044
In8 -0.00028 0.00041 0.00089
In9 -0.00783 0.00363 -0.01325

C1 moved by 0.01500 0.00000 -0.00003
Li1 -0.00083 0.00515 0.00274
Li2 0.00152 -0.00041 0.00151
Li3 -0.00080 -0.00059 0.00063
Li4 0.00151 -0.00060 -0.00057
Li5 0.00619 0.00742 0.00789
Li6 0.00536 -0.00647 0.00726
Li7 -0.00167 0.00218 0.00109
Li8 -0.00248 -0.00488 0.00459
Li9 -0.00011 -0.00027 0.00077
C1 -1.16098 0.06303 0.27640
C2 1.13005 -0.06604 -0.29963
C3 -0.00200 0.00611 0.00415
C4 -0.00100 -0.00458 -0.00500
C5 0.00172 0.00072 0.00092
C6 0.00012 0.00111 0.00211
C7 -0.00613 0.00268 0.00710
C8 0.00694 -0.00306 -0.00997
C9 -0.00094 -0.00048 0.00057
C10 0.00572 0.00014 0.00025
C11 0.00281 -0.00128 0.00329
C12 0.00347 0.00091 -0.00215
Na1 -0.00036 0.00012 0.00006
Na2 0.00067 -0.00160 -0.00145
Na3 0.00021 0.00007 0.00051
Na4 -0.00086 -0.00128 0.00042
Na5 0.01213 0.00023 -0.00473
Na6 0.00036 0.00006 0.00003
Na7 0.00054 0.00049 -0.00099
Na8 -0.00079 0.00040 -0.00062
Na9 0.00035 -0.00013 0.00069
Cu1 -0.00084 0.00039 0.00137
Cu2 -0.00116 0.00148 -0.00083
Cu3 0.00167 -0.00117 -0.00026
Cu4 -0.00028 -0.00027 0.00045
Cu5 0.00194 -0.00003 0.00077
Cu6 -0.00066 0.00004 -0.00021
Cu7 0.00220 0.00007 0.00030
Cu8 -0.00105 -0.00016 -0.00068
Cu9 -0.00058 -0.00126 0.00156
Cu10 -0.00127 0.00013 -0.00160
Cu11 0.00082 0.00004 -0.00035
Cu12 -0.00053 0.00186 0.00127
Ga1 0.00033 0.00028 -0.00132
Ga2 0.00035 -0.00054 -0.00007
Ga3 0.00201 -0.00054 0.00049
Ga4 0.00182 -0.00216 0.00101
Ga5 -0.00128 0.00031 0.00052
Ga6 -0.00084 0.00183 -0.00075
Ga7 0.00061 0.00085 0.00130
Ga8 -0.00134 0.00040 -0.00311
Ga9 -0.00060 0.00057 -0.00082
In1 -0.00073 -0.00106 0.00087
In2 -0.00092 -0.00008 0.00121
In3 0.00007 -0.00028 0.00086
In4 0.00032 -0.00074 -0.00018
In5 0.00120 0.00084 0.00007
In6 0.00067 0.00000 0.00112
In7 -0.00076 -0.00051 -0.00044
In8 -0.00032 0.00055 0.00066
In9 -0.00156 0.00000 -0.00124

C1 moved by -0.01500 0.00000 0.00003
Li1 0.00217 -0.00632 -0.00359
Li2 0.00151 -0.00043 0.00156
Li3 -0.00081 -0.00061 0.00053
Li4 0.00124 -0.00081 -0.00037
Li5 -0.00771 -0.00839 -0.00932
Li6 -0.00466 0.00787 -0.00879
Li7 -0.00138 0.00181 0.00118
Li8 0.00287 0.00374 -0.00289
Li9 -0.00058 -0.00050 0.00134
C1 1.14152 -0.06057 -0.26470
C2 -1.10997 0.06182 0.28783
C3 -0.00198 0.00602 0.00396
C4 0.00055 -0.00409 -0.00545
C5 -0.00185 0.00019 0.00141
C6 -0.00235 -0.00267 0.00023
C7 -0.00545 0.00202 0.00636
C8 0.00732 -0.00391 -0.00842
C9 -0.00148 0.00013 -0.00012
C10 -0.00147 0.00234 -0.00017
C11 -0.00132 -0.00038 -0.00425
C12 -0.00131 0.00241 0.00074
Na1 0.00090 -0.00011 0.00096
Na2 -0.00017 0.00201 -0.00112
Na3 0.00007 0.00024 0.00096
Na4 -0.00073 -0.00116 0.00032
Na5 -0.01255 -0.00073 0.00218
Na6 0.00054 0.00013 -0.00017
Na7 -0.00093 -0.00035 -0.00129
Na8 -0.00053 0.00072 -0.00034
Na9 0.00056 -0.00071 0.00002
Cu1 -0.00085 0.00038 0.00128
Cu2 -0.00115 0.00147 -0.00074
Cu3 0.00165 -0.00121 -0.00030
Cu4 -0.00030 -0.00024 0.00041
Cu5 0.00197 -0.00005 0.00080
Cu6 -0.00070 0.00004 -0.00022
Cu7 0.00216 0.00006 0.00027
Cu8 -0.00099 -0.00019 -0.00071
Cu9 -0.00065 -0.00122 0.00154
Cu10 -0.00131 0.00012 -0.00163
Cu11 0.00066 -0.00004 -0.00012
Cu12 -0.00051 0.00187 0.00116
Ga1 0.00028 0.00004 -0.00117
Ga2 0.00032 -0.00056 -0.00003
Ga3 0.00194 -0.00036 0.00067
Ga4 0.00179 -0.00218 0.00107
Ga5 -0.00131 0.00029 0.00047
Ga6 -0.00083 0.00178 -0.00076
Ga7 0.00066 0.00077 0.00133
Ga8 -0.00134 0.00037 -0.00315
Ga9 -0.00065 0.00055 -0.00083
In1 -0.00080 -0.00115 0.00064
In2 -0.00088 -0.00002 0.00120
In3 -0.00001 -0.00033 0.00080
In4 -0.00043 -0.00069 -0.00055
In5 0.00126 0.00085 0.00005
In6 0.00062 0.00011 0.00120
In7 -0.00076 -0.00052 -0.00047
In8 -0.00033 0.00031 0.00025
In9 -0.00152 0.00003 -0.00122

C1 moved by -0.00303 0.01469 0.00002
Li1 0.00241 0.00013 -0.00068
Li2 0.00145 -0.00058 0.00142
Li3 -0.00084 -0.00065 0.00105
Li4 0.00100 -0.00272 -0.00001
Li5 0.00591 0.00928 0.00170
Li6 -0.00837 0.01505 -0.00779
Li7 -0.00172 0.00220 0.00141
Li8 0.00092 0.00247 -0.00180
Li9 -0.00016 -0.00009 0.00183
C1 0.33333 -0.06086 -0.07809
C2 -0.32797 0.01633 0.08687
C3 -0.00176 0.00728 0.00487
C4 -0.00099 -0.00195 -0.00249
C5 0.00152 0.00335 0.00067
C6 0.00326 0.00418 0.00389
C7 -0.00509 0.00162 0.00598
C8 0.00740 -0.00025 -0.01181
C9 -0.00502 0.00290 -0.00080
C10 -0.00262 0.00575 -0.00084
C11 0.00010 -0.00206 -0.00247
C12 0.00082 0.00113 0.00026
Na1 0.00018 0.00111 -0.00138
Na2 -0.00215 -0.00176 -0.00158
Na3 -0.00003 0.00041 0.00028
Na4 -0.00059 -0.00109 -0.00002
Na5 -0.00221 0.00505 -0.00042
Na6 0.00037 -0.00025 0.00071
Na7 0.00091 -0.00504 -0.00071
Na8 -0.00045 -0.00106 -0.00022
Na9 0.00123 -0.00173 -0.00147
Cu1 -0.00088 0.00039 0.00133
Cu2 -0.00115 0.00147 -0.00082
Cu3 0.00169 -0.00122 -0.00028
Cu4 -0.00031 -0.00022 0.00043
Cu5 0.00198 -0.00006 0.00068
Cu6 -0.00070 0.00001 -0.00018
Cu7 0.00216 0.00007 0.00025
Cu8 -0.00095 -0.00006 -0.00068
Cu9 -0.00061 -0.00129 0.00146
Cu10 -0.00123 0.00013 -0.00149
Cu11 0.00075 -0.00004 -0.00029
Cu12 -0.00052 0.00185 0.00122
Ga1 0.00031 0.00025 -0.00110
Ga2 0.00034 -0.00053 -0.00015
Ga3 0.00202 -0.00035 0.00073
Ga4 0.00182 -0.00222 0.00087
Ga5 -0.00125 0.00037 0.00065
Ga6 -0.00083 0.00186 -0.00067
Ga7 0.00034 0.00166 0.00085
Ga8 -0.00127 0.00039 -0.00291
Ga9 -0.00066 0.00057 -0.00082
In1 -0.00073 -0.00105 0.00053
In2 -0.00092 0.00002 0.00118
In3 0.00000 -0.00039 0.00085
In4 0.00008 -0.00106 -0.00058
In5 0.00131 0.00081 0.00012
In6 0.00079 0.00000 0.00123
In7 -0.00070 -0.00044 -0.00041
In8 -0.00021 0.00092 0.00082
In9 -0.00152 0.00004 -0.00135

C1 moved by 0.00303 -0.01469 -0.00002
Li1 -0.00116 -0.00150 -0.00019
Li2 0.00157 -0.00027 0.00165
Li3 -0.00077 -0.00055 0.00011
Li4 0.00175 0.00131 -0.00091
Li5 -0.00774 -0.01044 -0.00321
Li6 0.00853 -0.01295 0.00558
Li7 -0.00135 0.00180 0.00085
Li8 -0.00057 -0.00343 0.00345
Li9 -0.00051 -0.00066 0.00029
C1 -0.25260 0.04861 0.05756
C2 0.24779 -0.00646 -0.06545
C3 -0.00223 0.00483 0.00320
C4 0.00057 -0.00677 -0.00807
C5 -0.00167 -0.00247 0.00166
C6 -0.00569 -0.00571 -0.00161
C7 -0.00644 0.00305 0.00747
C8 0.00683 -0.00664 -0.00666
C9 0.00248 -0.00322 0.00122
C10 0.00687 -0.00328 0.00090
C11 0.00138 0.00036 0.00157
C12 0.00132 0.00227 -0.00152
Na1 0.00042 -0.00112 0.00261
Na2 0.00268 0.00229 -0.00100
Na3 0.00032 -0.00011 0.00119
Na4 -0.00101 -0.00137 0.00075
Na5 0.00306 -0.00556 -0.00234
Na6 0.00053 0.00045 -0.00086
Na7 -0.00132 0.00518 -0.00158
Na8 -0.00087 0.00218 -0.00073
Na9 -0.00032 0.00090 0.00216
Cu1 -0.00081 0.00039 0.00133
Cu2 -0.00115 0.00148 -0.00075
Cu3 0.00164 -0.00116 -0.00028
Cu4 -0.00027 -0.00029 0.00044
Cu5 0.00193 -0.00002 0.00090
Cu6 -0.00066 0.00008 -0.00024
Cu7 0.00220 0.00007 0.00032
Cu8 -0.00109 -0.00029 -0.00070
Cu9 -0.00062 -0.00119 0.00164
Cu10 -0.00134 0.00012 -0.00173
Cu11 0.00072 0.00005 -0.00020
Cu12 -0.00052 0.00187 0.00120
Ga1 0.00030 0.00007 -0.00140
Ga2 0.00033 -0.00057 0.00005
Ga3 0.00194 -0.00055 0.00043
Ga4 0.00179 -0.00212 0.00122
Ga5 -0.00134 0.00024 0.00034
Ga6 -0.00084 0.00175 -0.00084
Ga7 0.00093 -0.00004 0.00179
Ga8 -0.00140 0.00038 -0.00335
Ga9 -0.00059 0.00055 -0.00084
In1 -0.00080 -0.00115 0.00098
In2 -0.00088 -0.00012 0.00124
In3 0.00006 -0.00023 0.00081
In4 -0.00018 -0.00037 -0.00016
In5 0.00115 0.00088 0.00001
In6 0.00050 0.00011 0.00108
In7 -0.00082 -0.00059 -0.00050
In8 -0.00044 -0.00006 0.00009
In9 -0.00156 -0.00002 -0.00111

C1 moved by -0.00188 -0.00097 0.01485
Li1 0.00096 -0.00201 -0.00177
Li2 0.00145 -0.00059 0.00096
Li3 -0.00074 -0.00049 -0.00031
Li4 0.00141 -0.00042 -0.00056
Li5 0.00677 0.00207 0.00629
Li6 0.00772 -0.00328 0.00601
Li7 -0.00182 0.00260 -0.00048
Li8 -0.00009 0.00016 -0.00052
Li9 -0.00013 -0.00002 -0.00083
C1 0.44175 -0.01994 -0.17823
C2 -0.45947 0.02602 0.12097
C3 -0.00179 0.00602 0.00520
C4 -0.00076 -0.00176 -0.00434
C5 -0.00019 0.00062 0.00088
C6 -0.00165 0.00076 -0.00148
C7 -0.00538 0.00205 0.00778
C8 0.00606 -0.00578 -0.00728
C9 -0.00138 -0.00078 -0.00109
C10 0.00272 -0.00137 -0.00116
C11 0.00469 -0.00180 0.00645
C12 0.00128 0.00186 0.00103
Na1 0.00320 -0.00286 0.02812
Na2 0.00004 0.00044 0.00077
Na3 0.00042 -0.00023 -0.00079
Na4 -0.00095 -0.00152 -0.00083
Na5 -0.00199 -0.00070 0.00653
Na6 0.00045 0.00010 0.00074
Na7 -0.00030 0.00119 0.00090
Na8 -0.00071 0.00068 -0.00095
Na9 0.00108 -0.00136 0.00090
Cu1 -0.00085 0.00032 0.00134
Cu2 -0.00110 0.00152 -0.00069
Cu3 0.00152 -0.00119 0.00012
Cu4 -0.00024 -0.00010 0.00056
Cu5 0.00191 -0.00009 0.00079
Cu6 -0.00064 0.00005 -0.00004
Cu7 0.00212 0.00005 0.00026
Cu8 -0.00097 -0.00030 -0.00055
Cu9 -0.00058 -0.00118 0.00129
Cu10 -0.00134 0.00016 -0.00129
Cu11 0.00058 0.00000 0.00018
Cu12 -0.00059 0.00191 0.00130
Ga1 0.00032 0.00004 -0.00110
Ga2 0.00047 -0.00049 -0.00003
Ga3 0.00195 -0.00036 0.00090
Ga4 0.00179 -0.00218 0.00111
Ga5 -0.00134 0.00027 0.00031
Ga6 -0.00087 0.00187 -0.00092
Ga7 0.00086 -0.00012 0.00158
Ga8 -0.00131 0.00041 -0.00257
Ga9 -0.00067 0.00053 -0.00087
In1 -0.00094 -0.00118 0.00028
In2 -0.00089 -0.00014 0.00139
In3 0.00003 -0.00034 0.00142
In4 -0.00104 -0.00035 0.00057
In5 0.00124 0.00084 0.00027
In6 0.00055 0.00009 0.00141
In7 -0.00075 -0.00061 -0.00007
In8 -0.00021 0.00096 0.00053
In9 -0.00161 -0.00005 -0.00055

C1 moved by 0.00188 0.00097 -0.01485
Li1 0.00033 0.00071 0.00084
Li2 0.00157 -0.00025 0.00211
Li3 -0.00086 -0.00071 0.00147
Li4 0.00135 -0.00098 -0.00040
Li5 -0.00862 -0.00315 -0.00786
Li6 -0.00744 0.00495 -0.00784
Li7 -0.00123 0.00138 0.00275
Li8 0.00043 -0.00120 0.00210
Li9 -0.00055 -0.00075 0.00296
C1 -0.37236 0.01655 0.14804
C2 0.38994 -0.02440 -0.09208
C3 -0.00220 0.00610 0.00289
C4 0.00034 -0.00699 -0.00612
C5 0.00011 0.00031 0.00144
C6 -0.00058 -0.00217 0.00388
C7 -0.00617 0.00264 0.00569
C8 0.00820 -0.00110 -0.01112
C9 -0.00105 0.00038 0.00155
C10 0.00161 0.00371 0.00129
C11 -0.00333 0.00018 -0.00757
C12 0.00084 0.00149 -0.00232
Na1 -0.00214 0.00263 -0.02510
Na2 0.00048 0.00003 -0.00333
Na3 -0.00014 0.00055 0.00227
Na4 -0.00064 -0.00092 0.00156
Na5 0.00266 0.00022 -0.00930
Na6 0.00044 0.00010 -0.00087
Na7 -0.00006 -0.00108 -0.00317
Na8 -0.00062 0.00044 -0.00003
Na9 -0.00017 0.00053 -0.00016
Cu1 -0.00084 0.00046 0.00132
Cu2 -0.00121 0.00143 -0.00088
Cu3 0.00180 -0.00120 -0.00068
Cu4 -0.00035 -0.00041 0.00031
Cu5 0.00200 0.00001 0.00078
Cu6 -0.00072 0.00003 -0.00039
Cu7 0.00224 0.00008 0.00031
Cu8 -0.00108 -0.00005 -0.00085
Cu9 -0.00065 -0.00129 0.00181
Cu10 -0.00124 0.00009 -0.00193
Cu11 0.00090 0.00001 -0.00065
Cu12 -0.00045 0.00182 0.00113
Ga1 0.00030 0.00027 -0.00140
Ga2 0.00020 -0.00062 -0.00007
Ga3 0.00200 -0.00055 0.00026
Ga4 0.00182 -0.00216 0.00098
Ga5 -0.00126 0.00033 0.00068
Ga6 -0.00080 0.00174 -0.00059
Ga7 0.00041 0.00174 0.00104
Ga8 -0.00136 0.00037 -0.00369
Ga9 -0.00058 0.00060 -0.00079
In1 -0.00059 -0.00103 0.00124
In2 -0.00091 0.00004 0.00102
In3 0.00003 -0.00027 0.00023
In4 0.00093 -0.00107 -0.00129
In5 0.00122 0.00085 -0.00014
In6 0.00074 0.00001 0.00090
In7 -0.00077 -0.00042 -0.00084
In8 -0.00044 -0.00010 0.00037
In9 -0.00147 0.00008 -0.00191

C2 moved by 0.01500 0.00000 -0.00003
Li1 0.00909 -0.01025 -0.00688
Li2 0.00154 -0.00044 0.00153
Li3 -0.00082 -0.00065 0.00064
Li4 0.00156 -0.00067 -0.00050
Li5 -0.00251 -0.00410 -0.00528
Li6 -0.00073 0.00496 -0.00535
Li7 -0.00144 0.00194 0.00137
Li8 0.01365 0.00834 -0.00750
Li9 -0.00041 -0.00046 0.00106
C1 1.10983 -0.06188 -0.28667
C2 -1.15070 0.06060 0.30409
C3 -0.00199 0.00608 0.00417
C4 -0.00047 -0.00366 -0.00510
C5 0.00080 0.00017 0.00084
C6 0.00116 -0.00096 0.00166
C7 -0.00562 0.00231 0.00628
C8 0.00650 -0.00374 -0.00887
C9 0.00044 0.00032 0.00094
C10 0.00506 0.00234 -0.00067
C11 0.00223 -0.00034 0.00091
C12 0.00218 0.00027 -0.00377
Na1 0.00260 -0.00068 0.00558
Na2 0.00129 0.00098 -0.00114
Na3 0.00005 0.00028 0.00079
Na4 -0.00071 -0.00114 0.00050
Na5 0.00765 -0.00050 0.00106
Na6 0.00028 0.00029 -0.00027
Na7 0.00054 -0.00074 -0.00093
Na8 -0.00080 0.00047 -0.00048
Na9 0.00027 -0.00007 0.00060
Cu1 -0.00082 0.00039 0.00136
Cu2 -0.00115 0.00145 -0.00077
Cu3 0.00170 -0.00122 -0.00032
Cu4 -0.00033 -0.00022 0.00043
Cu5 0.00196 -0.00004 0.00076
Cu6 -0.00067 0.00005 -0.00020
Cu7 0.00217 0.00006 0.00029
Cu8 -0.00103 -0.00012 -0.00072
Cu9 -0.00063 -0.00121 0.00161
Cu10 -0.00126 0.00013 -0.00165
Cu11 0.00082 -0.00002 -0.00013
Cu12 -0.00050 0.00186 0.00121
Ga1 0.00033 0.00027 -0.00154
Ga2 0.00030 -0.00053 0.00003
Ga3 0.00198 -0.00046 0.00044
Ga4 0.00179 -0.00218 0.00102
Ga5 -0.00131 0.00036 0.00055
Ga6 -0.00081 0.00177 -0.00068
Ga7 0.00048 0.00083 0.00128
Ga8 -0.00131 0.00041 -0.00327
Ga9 -0.00059 0.00053 -0.00087
In1 -0.00066 -0.00109 0.00096
In2 -0.00086 -0.00001 0.00123
In3 0.00007 -0.00032 0.00079
In4 0.00050 -0.00087 -0.00068
In5 0.00122 0.00087 0.00012
In6 0.00070 0.00004 0.00125
In7 -0.00074 -0.00040 -0.00039
In8 -0.00037 0.00053 0.00039
In9 -0.00152 0.00005 -0.00129

C2 moved by -0.01500 0.00000 0.00003
Li1 -0.00786 0.00875 0.00580
Li2 0.00149 -0.00041 0.00155
Li3 -0.00079 -0.00055 0.00052
Li4 0.00120 -0.00073 -0.00044
Li5 0.00094 0.00340 0.00414
Li6 0.00132 -0.00377 0.00400
Li7 -0.00162 0.00205 0.00089
Li8 -0.01309 -0.00903 0.00870
Li9 -0.00026 -0.00031 0.00106
C1 -1.13020 0.06419 0.29789
C2 1.16962 -0.06492 -0.31523
C3 -0.00200 0.00604 0.00391
C4 0.00003 -0.00508 -0.00538
C5 -0.00095 0.00073 0.00149
C6 -0.00342 -0.00060 0.00068
C7 -0.00595 0.00239 0.00717
C8 0.00777 -0.00318 -0.00954
C9 -0.00289 -0.00069 -0.00049
C10 -0.00084 0.00017 0.00074
C11 -0.00076 -0.00134 -0.00188
C12 -0.00003 0.00310 0.00241
Na1 -0.00202 0.00068 -0.00447
Na2 -0.00079 -0.00055 -0.00144
Na3 0.00023 0.00003 0.00068
Na4 -0.00088 -0.00131 0.00023
Na5 -0.00584 0.00005 -0.00354
Na6 0.00062 -0.00009 0.00012
Na7 -0.00094 0.00088 -0.00137
Na8 -0.00052 0.00066 -0.00048
Na9 0.00064 -0.00078 0.00010
Cu1 -0.00088 0.00039 0.00129
Cu2 -0.00116 0.00150 -0.00080
Cu3 0.00162 -0.00117 -0.00024
Cu4 -0.00025 -0.00029 0.00044
Cu5 0.00195 -0.00004 0.00081
Cu6 -0.00069 0.00004 -0.00023
Cu7 0.00218 0.00007 0.00027
Cu8 -0.00102 -0.00024 -0.00068
Cu9 -0.00060 -0.00127 0.00149
Cu10 -0.00132 0.00012 -0.00157
Cu11 0.00065 0.00003 -0.00034
Cu12 -0.00054 0.00187 0.00121
Ga1 0.00028 0.00005 -0.00095
Ga2 0.00037 -0.00058 -0.00013
Ga3 0.00198 -0.00045 0.00072
Ga4 0.00182 -0.00217 0.00106
Ga5 -0.00128 0.00024 0.00044
Ga6 -0.00086 0.00185 -0.00083
Ga7 0.00079 0.00080 0.00134
Ga8 -0.00136 0.00036 -0.00299
Ga9 -0.00066 0.00059 -0.00078
In1 -0.00087 -0.00113 0.00055
In2 -0.00094 -0.00009 0.00118
In3 0.00000 -0.00030 0.00086
In4 -0.00062 -0.00056 -0.00004
In5 0.00124 0.00083 0.00001
In6 0.00059 0.00006 0.00106
In7 -0.00078 -0.00063 -0.00052
In8 -0.00028 0.00032 0.00051
In9 -0.00156 -0.00002 -0.00117

C2 moved by -0.00303 0.01469 0.00002
Li1 -0.00788 0.01115 0.00390
Li2 0.00142 -0.00064 0.00135
Li3 -0.00084 -0.00067 0.00129
Li4 0.00122 -0.00273 -0.00053
Li5 -0.00384 0.00260 0.00131
Li6 0.00368 0.00125 -0.00034
Li7 -0.00192 0.00245 0.00161
Li8 0.00346 0.00640 0.00206
Li9 0.00019 0.00011 0.00159
C1 -0.24883 0.00538 0.06509
C2 0.25520 -0.04389 -0.07272
C3 -0.00225 0.00736 0.00530
C4 0.00200 -0.00094 -0.00193
C5 -0.00324 0.00336 0.00163
C6 -0.00371 0.00187 0.00055
C7 -0.00517 0.00256 0.00552
C8 0.00583 0.00043 -0.01249
C9 -0.00015 0.00294 0.00108
C10 0.00828 0.00461 -0.00129
C11 0.00023 -0.00214 -0.00147
C12 -0.00012 0.00081 0.00227
Na1 -0.00051 0.00103 -0.00065
Na2 0.00127 -0.00275 -0.00264
Na3 -0.00001 0.00040 0.00021
Na4 -0.00059 -0.00119 -0.00049
Na5 -0.00066 0.00392 -0.00223
Na6 0.00081 -0.00043 0.00100
Na7 -0.00227 -0.00292 0.00012
Na8 -0.00071 -0.00121 -0.00063
Na9 0.00036 -0.00054 -0.00022
Cu1 -0.00087 0.00038 0.00129
Cu2 -0.00115 0.00146 -0.00084
Cu3 0.00165 -0.00120 -0.00030
Cu4 -0.00026 -0.00022 0.00044
Cu5 0.00199 -0.00006 0.00067
Cu6 -0.00068 0.00002 -0.00024
Cu7 0.00217 0.00006 0.00025
Cu8 -0.00100 -0.00012 -0.00069
Cu9 -0.00057 -0.00128 0.00145
Cu10 -0.00126 0.00012 -0.00156
Cu11 0.00070 -0.00001 -0.00035
Cu12 -0.00053 0.00186 0.00123
Ga1 0.00030 0.00019 -0.00101
Ga2 0.00035 -0.00050 -0.00014
Ga3 0.00203 -0.00041 0.00063
Ga4 0.00180 -0.00219 0.00098
Ga5 -0.00130 0.00031 0.00058
Ga6 -0.00085 0.00188 -0.00079
Ga7 0.00066 0.00122 0.00110
Ga8 -0.00126 0.00041 -0.00297
Ga9 -0.00064 0.00057 -0.00078
In1 -0.00083 -0.00119 0.00062
In2 -0.00088 -0.00001 0.00120
In3 0.00002 -0.00040 0.00089
In4 -0.00021 -0.00080 -0.00030
In5 0.00127 0.00082 0.00010
In6 0.00073 0.00002 0.00118
In7 -0.00074 -0.00050 -0.00049
In8 -0.00034 0.00096 0.00075
In9 -0.00155 0.00000 -0.00129

C2 moved by 0.00303 -0.01469 -0.00002
Li1 0.00975 -0.01347 -0.00548
Li2 0.00161 -0.00021 0.00173
Li3 -0.00077 -0.00053 -0.00011
Li4 0.00154 0.00132 -0.00041
Li5 0.00225 -0.00347 -0.00250
Li6 -0.00308 0.00013 -0.00108
Li7 -0.00115 0.00156 0.00064
Li8 -0.00303 -0.00709 -0.00053
Li9 -0.00086 -0.00085 0.00053
C1 0.32868 -0.01705 -0.08678
C2 -0.33626 0.05421 0.09482
C3 -0.00174 0.00476 0.00278
C4 -0.00244 -0.00775 -0.00861
C5 0.00315 -0.00249 0.00067
C6 0.00142 -0.00340 0.00178
C7 -0.00634 0.00211 0.00791
C8 0.00837 -0.00730 -0.00599
C9 -0.00232 -0.00328 -0.00062
C10 -0.00384 -0.00220 0.00135
C11 0.00121 0.00041 0.00050
C12 0.00217 0.00265 -0.00343
Na1 0.00112 -0.00106 0.00197
Na2 -0.00073 0.00331 0.00006
Na3 0.00030 -0.00010 0.00125
Na4 -0.00101 -0.00128 0.00122
Na5 0.00159 -0.00437 -0.00049
Na6 0.00008 0.00063 -0.00116
Na7 0.00187 0.00305 -0.00242
Na8 -0.00062 0.00233 -0.00032
Na9 0.00054 -0.00028 0.00092
Cu1 -0.00082 0.00040 0.00136
Cu2 -0.00115 0.00149 -0.00073
Cu3 0.00167 -0.00118 -0.00026
Cu4 -0.00032 -0.00029 0.00043
Cu5 0.00192 -0.00002 0.00091
Cu6 -0.00069 0.00006 -0.00019
Cu7 0.00218 0.00007 0.00032
Cu8 -0.00104 -0.00023 -0.00070
Cu9 -0.00066 -0.00119 0.00164
Cu10 -0.00132 0.00013 -0.00166
Cu11 0.00078 0.00002 -0.00014
Cu12 -0.00051 0.00187 0.00119
Ga1 0.00030 0.00012 -0.00148
Ga2 0.00032 -0.00061 0.00004
Ga3 0.00192 -0.00049 0.00053
Ga4 0.00181 -0.00215 0.00111
Ga5 -0.00129 0.00030 0.00041
Ga6 -0.00082 0.00173 -0.00071
Ga7 0.00061 0.00039 0.00153
Ga8 -0.00141 0.00036 -0.00329
Ga9 -0.00061 0.00056 -0.00088
In1 -0.00070 -0.00102 0.00089
In2 -0.00091 -0.00009 0.00122
In3 0.00005 -0.00022 0.00077
In4 0.00009 -0.00063 -0.00043
In5 0.00119 0.00088 0.00003
In6 0.00055 0.00009 0.00114
In7 -0.00079 -0.00053 -0.00042
In8 -0.00030 -0.00010 0.00016
In9 -0.00153 0.00002 -0.00116

C2 moved by -0.00188 -0.00097 0.01485
Li1 -0.00464 0.00317 0.01219
Li2 0.00148 -0.00052 0.00111
Li3 -0.00076 -0.00052 -0.00038
Li4 0.00131 -0.00051 0.00037
Li5 -0.00326 0.00102 0.00412
Li6 -0.00249 -0.00073 0.00394
Li7 -0.00156 0.00238 -0.00064
Li8 -0.00804 -0.00448 0.01426
Li9 -0.00056 0.00018 -0.00061
C1 -0.39155 0.02326 0.09163
C2 0.41181 -0.02607 -0.13693
C3 -0.00210 0.00616 0.00531
C4 0.00125 -0.00002 -0.00500
C5 0.00043 0.00000 -0.00011
C6 -0.00090 -0.00314 -0.00063
C7 -0.00589 0.00081 0.00830
C8 0.00752 -0.00669 -0.00741
C9 -0.00125 -0.00015 -0.00012
C10 0.00191 0.00328 -0.00301
C11 0.00150 -0.00340 -0.00043
C12 -0.00451 0.00638 0.00575
Na1 0.00097 -0.00043 0.00232
Na2 0.00044 -0.00007 0.00032
Na3 0.00034 -0.00031 -0.00054
Na4 -0.00093 -0.00171 -0.00097
Na5 -0.00038 -0.00062 0.00029
Na6 0.00019 0.00050 -0.00039
Na7 0.00021 0.00096 -0.00014
Na8 -0.00059 0.00079 0.00018
Na9 0.00043 -0.00044 0.00037
Cu1 -0.00075 0.00036 0.00136
Cu2 -0.00108 0.00151 -0.00073
Cu3 0.00162 -0.00121 0.00002
Cu4 -0.00030 -0.00014 0.00055
Cu5 0.00193 -0.00006 0.00077
Cu6 -0.00064 0.00006 -0.00003
Cu7 0.00216 0.00006 0.00034
Cu8 -0.00103 -0.00018 -0.00061
Cu9 -0.00055 -0.00115 0.00152
Cu10 -0.00129 0.00015 -0.00144
Cu11 0.00087 0.00004 0.00014
Cu12 -0.00057 0.00188 0.00132
Ga1 0.00043 0.00038 -0.00151
Ga2 0.00041 -0.00047 0.00006
Ga3 0.00213 -0.00051 0.00065
Ga4 0.00180 -0.00214 0.00112
Ga5 -0.00127 0.00036 0.00041
Ga6 -0.00089 0.00186 -0.00067
Ga7 0.00051 0.00034 0.00150
Ga8 -0.00134 0.00042 -0.00281
Ga9 -0.00064 0.00050 -0.00089
In1 -0.00080 -0.00117 0.00089
In2 -0.00087 -0.00014 0.00140
In3 0.00008 -0.00039 0.00131
In4 0.00052 -0.00073 0.00052
In5 0.00116 0.00084 0.00030
In6 0.00061 0.00006 0.00134
In7 -0.00074 -0.00050 -0.00022
In8 -0.00021 0.00086 0.00083
In9 -0.00165 0.00000 -0.00075

C2 moved by 0.00188 0.00097 -0.01485
Li1 0.00618 -0.00500 -0.01337
Li2 0.00155 -0.00032 0.00196
Li3 -0.00084 -0.00068 0.00153
Li4 0.00145 -0.00090 -0.00133
Li5 0.00161 -0.00179 -0.00540
Li6 0.00301 0.00200 -0.00543
Li7 -0.00149 0.00161 0.00290
Li8 0.00905 0.00410 -0.01331
Li9 -0.00012 -0.00096 0.00273
C1 0.46060 -0.02679 -0.12104
C2 -0.48194 0.02769 0.16657
C3 -0.00188 0.00597 0.00280
C4 -0.00166 -0.00869 -0.00545
C5 -0.00056 0.00092 0.00242
C6 -0.00139 0.00167 0.00298
C7 -0.00565 0.00389 0.00516
C8 0.00674 -0.00023 -0.01097
C9 -0.00122 -0.00026 0.00056
C10 0.00230 -0.00093 0.00311
C11 -0.00009 0.00179 -0.00059
C12 0.00670 -0.00309 -0.00708
Na1 -0.00040 0.00037 -0.00069
Na2 0.00006 0.00053 -0.00286
Na3 -0.00007 0.00063 0.00200
Na4 -0.00066 -0.00073 0.00169
Na5 0.00120 0.00014 -0.00296
Na6 0.00070 -0.00029 0.00026
Na7 -0.00059 -0.00083 -0.00213
Na8 -0.00074 0.00034 -0.00115
Na9 0.00047 -0.00039 0.00036
Cu1 -0.00094 0.00042 0.00130
Cu2 -0.00123 0.00144 -0.00084
Cu3 0.00170 -0.00118 -0.00057
Cu4 -0.00029 -0.00037 0.00032
Cu5 0.00198 -0.00002 0.00081
Cu6 -0.00073 0.00002 -0.00039
Cu7 0.00220 0.00007 0.00023
Cu8 -0.00102 -0.00017 -0.00079
Cu9 -0.00068 -0.00132 0.00159
Cu10 -0.00129 0.00010 -0.00178
Cu11 0.00061 -0.00003 -0.00062
Cu12 -0.00047 0.00185 0.00111
Ga1 0.00019 -0.00005 -0.00100
Ga2 0.00026 -0.00063 -0.00015
Ga3 0.00183 -0.00040 0.00050
Ga4 0.00181 -0.00220 0.00096
Ga5 -0.00133 0.00024 0.00058
Ga6 -0.00078 0.00176 -0.00083
Ga7 0.00075 0.00128 0.00113
Ga8 -0.00134 0.00036 -0.00345
Ga9 -0.00061 0.00062 -0.00077
In1 -0.00073 -0.00104 0.00063
In2 -0.00093 0.00004 0.00102
In3 -0.00001 -0.00023 0.00034
In4 -0.00061 -0.00070 -0.00123
In5 0.00130 0.00085 -0.00017
In6 0.00068 0.00004 0.00098
In7 -0.00078 -0.00053 -0.00069
In8 -0.00044 0.00000 0.00008
In9 -0.00143 0.00002 -0.00171

C3 moved by 0.01500 0.00000 -0.00003
Li1 0.00307 -0.00016 -0.00097
Li2 0.01189 0.00298 0.00628
Li3 -0.00136 -0.00019 0.00144
Li4 0.00571 -0.00322 0.00079
Li5 0.00090 -0.00202 -0.00036
Li6 0.00056 0.00074 -0.00082
Li7 -0.00165 0.00194 0.00126
Li8 -0.00007 -0.00049 0.00059
Li9 -0.00015 0.00011 0.00120
C1 0.03681 -0.00205 -0.01001
C2 -0.03704 0.00105 0.00990
C3 -0.05266 -0.02613 -0.02533
C4 0.00175 0.01949 0.02543
C5 0.00020 0.00041 0.00232
C6 -0.00122 -0.00064 0.00105
C7 -0.00469 0.00228 0.00685
C8 0.00843 -0.00524 -0.00821
C9 -0.00170 0.00031 -0.00015
C10 0.00206 0.00126 -0.00017
C11 0.00118 -0.00087 -0.00074
C12 0.00171 0.00185 -0.00029
Na1 0.00031 -0.00008 0.00058
Na2 0.00012 0.00030 -0.00151
Na3 0.00413 -0.00404 0.00380
Na4 0.01124 0.00634 -0.00778
Na5 0.00049 -0.00036 -0.00147
Na6 0.00047 0.00012 -0.00023
Na7 -0.00059 0.00030 -0.00135
Na8 0.00760 0.00636 -0.00496
Na9 0.00045 -0.00040 0.00037
Cu1 -0.00095 0.00039 0.00121
Cu2 -0.00119 0.00151 -0.00069
Cu3 0.00155 -0.00145 -0.00047
Cu4 -0.00027 -0.00020 0.00040
Cu5 0.00196 -0.00010 0.00071
Cu6 -0.00060 -0.00003 -0.00012
Cu7 0.00202 -0.00041 -0.00064
Cu8 -0.00089 -0.00016 -0.00025
Cu9 -0.00060 -0.00127 0.00144
Cu10 -0.00073 0.00006 -0.00111
Cu11 0.00082 0.00005 -0.00025
Cu12 -0.00048 0.00201 0.00127
Ga1 0.00035 0.00011 -0.00116
Ga2 0.00046 -0.00087 0.00001
Ga3 0.00210 -0.00051 0.00066
Ga4 0.00179 -0.00226 0.00111
Ga5 -0.00110 0.00028 0.00031
Ga6 -0.00076 0.00174 -0.00066
Ga7 0.00053 0.00080 0.00111
Ga8 0.00090 0.00099 -0.00079
Ga9 -0.00070 0.00047 -0.00090
In1 -0.00084 -0.00115 0.00075
In2 -0.00082 -0.00005 0.00092
In3 -0.00015 -0.00012 0.00064
In4 -0.00016 -0.00062 -0.00049
In5 0.00140 0.00070 -0.00002
In6 0.00055 0.00016 0.00096
In7 -0.00048 -0.00044 -0.00051
In8 -0.00031 0.00043 0.00037
In9 -0.00138 -0.00006 -0.00145

C3 moved by -0.01500 0.00000 0.00003
Li1 -0.00163 -0.00114 0.00002
Li2 -0.00884 -0.00378 -0.00320
Li3 -0.00026 -0.00101 -0.00026
Li4 -0.00282 0.00169 -0.00155
Li5 -0.00263 0.00124 -0.00089
Li6 -0.00001 0.00053 -0.00061
Li7 -0.00141 0.00205 0.00101
Li8 0.00047 -0.00058 0.00106
Li9 -0.00053 -0.00088 0.00091
C1 0.03683 -0.00251 -0.01045
C2 -0.03704 0.00158 0.01016
C3 0.05034 0.04683 0.04406
C4 -0.00390 -0.03708 -0.04661
C5 -0.00033 0.00051 0.00007
C6 -0.00107 -0.00087 0.00134
C7 -0.00687 0.00237 0.00662
C8 0.00583 -0.00173 -0.01020
C9 -0.00077 -0.00068 0.00058
C10 0.00221 0.00119 0.00027
C11 0.00025 -0.00081 -0.00024
C12 0.00047 0.00159 -0.00102
Na1 0.00029 0.00005 0.00072
Na2 0.00039 0.00017 -0.00107
Na3 -0.00396 0.00460 -0.00245
Na4 -0.01226 -0.00825 0.00811
Na5 0.00042 -0.00010 -0.00134
Na6 0.00043 0.00008 0.00008
Na7 0.00019 -0.00021 -0.00090
Na8 -0.00947 -0.00557 0.00440
Na9 0.00046 -0.00044 0.00034
Cu1 -0.00074 0.00039 0.00145
Cu2 -0.00112 0.00144 -0.00087
Cu3 0.00177 -0.00093 -0.00008
Cu4 -0.00030 -0.00032 0.00046
Cu5 0.00196 0.00001 0.00087
Cu6 -0.00077 0.00011 -0.00031
Cu7 0.00234 0.00054 0.00121
Cu8 -0.00115 -0.00019 -0.00114
Cu9 -0.00064 -0.00121 0.00166
Cu10 -0.00185 0.00019 -0.00213
Cu11 0.00065 -0.00004 -0.00024
Cu12 -0.00056 0.00172 0.00115
Ga1 0.00026 0.00021 -0.00134
Ga2 0.00021 -0.00023 -0.00011
Ga3 0.00186 -0.00040 0.00050
Ga4 0.00182 -0.00209 0.00097
Ga5 -0.00150 0.00033 0.00069
Ga6 -0.00091 0.00187 -0.00085
Ga7 0.00075 0.00082 0.00152
Ga8 -0.00357 -0.00021 -0.00553
Ga9 -0.00055 0.00065 -0.00075
In1 -0.00069 -0.00106 0.00076
In2 -0.00097 -0.00006 0.00151
In3 0.00022 -0.00050 0.00102
In4 0.00004 -0.00081 -0.00022
In5 0.00106 0.00100 0.00014
In6 0.00074 -0.00005 0.00135
In7 -0.00104 -0.00059 -0.00040
In8 -0.00033 0.00043 0.00055
In9 -0.00170 0.00009 -0.00099

C3 moved by -0.00303 0.01469 0.00002
Li1 -0.00224 -0.00214 0.00013
Li2 0.00370 0.01903 0.02029
Li3 -0.00052 -0.00084 -0.00088
Li4 -0.00203 0.00679 -0.00317
Li5 0.00063 -0.00224 0.00004
Li6 0.00037 -0.00084 -0.00028
Li7 -0.00119 0.00146 0.00052
Li8 0.00025 -0.00175 0.00123
Li9 -0.00050 -0.00193 0.00019
C1 0.03686 -0.00108 -0.01022
C2 -0.03702 0.00269 0.01025
C3 -0.03124 -0.51913 -0.57479
C4 0.03041 0.47925 0.57468
C5 0.00169 -0.00162 0.00051
C6 -0.00257 -0.00055 0.00158
C7 -0.00525 0.00358 0.00750
C8 0.00489 -0.00141 -0.01054
C9 -0.00149 0.00085 -0.00369
C10 0.00250 0.00216 -0.00076
C11 0.00056 0.00003 -0.00006
C12 0.00094 0.00249 -0.00084
Na1 0.00031 -0.00001 0.00062
Na2 0.00029 0.00011 -0.00044
Na3 -0.00353 0.00580 -0.00374
Na4 0.00278 0.00177 -0.00267
Na5 0.00044 -0.00080 -0.00133
Na6 0.00043 0.00014 -0.00004
Na7 0.00013 0.00174 -0.00308
Na8 0.00362 0.00514 -0.00230
Na9 0.00050 -0.00039 0.00105
Cu1 -0.00073 0.00036 0.00133
Cu2 -0.00119 0.00165 -0.00066
Cu3 0.00173 -0.00094 0.00021
Cu4 -0.00030 -0.00031 0.00059
Cu5 0.00187 0.00003 0.00048
Cu6 -0.00063 0.00028 -0.00031
Cu7 0.00214 0.00032 0.00031
Cu8 -0.00107 -0.00024 -0.00080
Cu9 -0.00069 -0.00105 0.00151
Cu10 -0.00176 0.00015 -0.00213
Cu11 0.00071 0.00007 -0.00012
Cu12 -0.00039 0.00192 0.00123
Ga1 0.00037 0.00013 -0.00132
Ga2 0.00008 -0.00087 0.00007
Ga3 0.00195 -0.00032 0.00046
Ga4 0.00178 -0.00241 0.00128
Ga5 -0.00126 0.00043 0.00040
Ga6 -0.00100 0.00180 -0.00088
Ga7 0.00067 0.00070 0.00140
Ga8 -0.00291 -0.00014 -0.00448
Ga9 -0.00054 0.00068 -0.00086
In1 -0.00078 -0.00104 0.00072
In2 -0.00119 -0.00009 0.00056
In3 0.00029 -0.00011 0.00043
In4 0.00001 -0.00069 -0.00032
In5 0.00136 0.00127 -0.00041
In6 0.00052 0.00000 0.00118
In7 -0.00081 -0.00061 -0.00041
In8 -0.00028 0.00036 0.00029
In9 -0.00167 0.00038 0.00033

C3 moved by 0.00303 -0.01469 -0.00002
Li1 0.00361 0.00083 -0.00098
Li2 -0.00088 -0.01980 -0.01788
Li3 -0.00109 -0.00035 0.00204
Li4 0.00497 -0.00825 0.00263
Li5 -0.00229 0.00145 -0.00123
Li6 0.00017 0.00212 -0.00114
Li7 -0.00187 0.00254 0.00174
Li8 0.00015 0.00069 0.00043
Li9 -0.00019 0.00118 0.00193
C1 0.03677 -0.00345 -0.01024
C2 -0.03706 -0.00003 0.00983
C3 0.02221 0.51975 0.54984
C4 -0.02548 -0.47674 -0.55157
C5 -0.00182 0.00250 0.00180
C6 0.00030 -0.00095 0.00077
C7 -0.00630 0.00109 0.00595
C8 0.00937 -0.00550 -0.00786
C9 -0.00096 -0.00125 0.00415
C10 0.00174 0.00029 0.00085
C11 0.00088 -0.00173 -0.00092
C12 0.00123 0.00090 -0.00049
Na1 0.00028 -0.00001 0.00067
Na2 0.00022 0.00036 -0.00213
Na3 0.00354 -0.00515 0.00492
Na4 -0.00433 -0.00423 0.00338
Na5 0.00047 0.00035 -0.00148
Na6 0.00047 0.00005 -0.00011
Na7 -0.00051 -0.00163 0.00076
Na8 -0.00500 -0.00394 0.00139
Na9 0.00041 -0.00045 -0.00034
Cu1 -0.00096 0.00041 0.00133
Cu2 -0.00112 0.00129 -0.00092
Cu3 0.00159 -0.00144 -0.00076
Cu4 -0.00028 -0.00020 0.00029
Cu5 0.00204 -0.00011 0.00110
Cu6 -0.00073 -0.00019 -0.00013
Cu7 0.00222 -0.00019 0.00026
Cu8 -0.00097 -0.00012 -0.00059
Cu9 -0.00054 -0.00142 0.00159
Cu10 -0.00083 0.00009 -0.00111
Cu11 0.00077 -0.00006 -0.00037
Cu12 -0.00065 0.00181 0.00120
Ga1 0.00025 0.00019 -0.00117
Ga2 0.00059 -0.00023 -0.00016
Ga3 0.00200 -0.00059 0.00070
Ga4 0.00183 -0.00194 0.00081
Ga5 -0.00134 0.00017 0.00059
Ga6 -0.00068 0.00181 -0.00063
Ga7 0.00060 0.00092 0.00123
Ga8 0.00023 0.00090 -0.00177
Ga9 -0.00071 0.00044 -0.00080
In1 -0.00075 -0.00117 0.00080
In2 -0.00061 0.00000 0.00184
In3 -0.00022 -0.00050 0.00121
In4 -0.00013 -0.00074 -0.00039
In5 0.00110 0.00043 0.00054
In6 0.00076 0.00011 0.00112
In7 -0.00071 -0.00042 -0.00051
In8 -0.00036 0.00050 0.00062
In9 -0.00141 -0.00036 -0.00279

C3 moved by -0.00188 -0.00097 0.01485
Li1 -0.00341 -0.00082 -0.00090
Li2 0.00547 0.01424 0.04152
Li3 -0.00059 -0.00091 0.00111
Li4 0.00094 -0.00282 0.00171
Li5 0.00261 -0.00126 -0.00113
Li6 0.00033 0.00110 -0.00048
Li7 -0.00165 0.00208 0.00190
Li8 0.00008 -0.00024 0.00109
Li9 -0.00019 -0.00003 0.00199
C1 0.03691 -0.00152 -0.00901
C2 -0.03690 0.00258 0.01142
C3 -0.03161 -0.54941 -0.71733
C4 0.03721 0.55697 0.65264
C5 0.00074 0.00055 0.00210
C6 -0.00218 -0.00076 0.00209
C7 -0.00635 0.00228 0.00544
C8 0.00841 -0.00496 -0.00920
C9 -0.00106 -0.00194 0.00336
C10 0.00198 0.00102 0.00065
C11 0.00008 -0.00115 -0.00133
C12 0.00176 0.00139 -0.00209
Na1 0.00026 0.00003 -0.00013
Na2 0.00016 0.00028 -0.00218
Na3 0.00318 -0.00444 0.00607
Na4 -0.01157 -0.00857 0.00890
Na5 0.00052 -0.00021 -0.00213
Na6 0.00046 0.00013 -0.00087
Na7 -0.00016 0.00022 -0.00304
Na8 -0.00480 -0.00337 0.00260
Na9 0.00045 -0.00046 -0.00058
Cu1 -0.00086 0.00043 0.00141
Cu2 -0.00111 0.00138 -0.00073
Cu3 0.00170 -0.00119 -0.00018
Cu4 -0.00034 -0.00026 0.00039
Cu5 0.00196 -0.00008 0.00103
Cu6 -0.00075 -0.00020 0.00011
Cu7 0.00210 -0.00017 0.00025
Cu8 -0.00096 -0.00008 -0.00072
Cu9 -0.00058 -0.00141 0.00137
Cu10 -0.00117 0.00012 -0.00087
Cu11 0.00076 0.00000 -0.00016
Cu12 -0.00061 0.00175 0.00116
Ga1 0.00021 0.00014 -0.00114
Ga2 0.00046 -0.00031 -0.00043
Ga3 0.00198 -0.00058 0.00083
Ga4 0.00186 -0.00186 0.00071
Ga5 -0.00130 0.00022 0.00062
Ga6 -0.00073 0.00184 -0.00061
Ga7 0.00065 0.00085 0.00158
Ga8 -0.00160 0.00061 -0.00254
Ga9 -0.00066 0.00056 -0.00088
In1 -0.00079 -0.00111 0.00080
In2 -0.00070 0.00011 0.00209
In3 -0.00010 -0.00058 0.00121
In4 -0.00006 -0.00074 -0.00008
In5 0.00151 0.00086 0.00054
In6 0.00071 0.00010 0.00127
In7 -0.00079 -0.00049 -0.00035
In8 -0.00039 0.00047 0.00090
In9 -0.00150 -0.00040 -0.00189

C3 moved by 0.00188 0.00097 -0.01485
Li1 0.00471 -0.00043 -0.00005
Li2 -0.00295 -0.01642 -0.04033
Li3 -0.00101 -0.00029 0.00010
Li4 0.00183 0.00131 -0.00263
Li5 -0.00419 0.00051 -0.00014
Li6 0.00022 0.00020 -0.00095
Li7 -0.00141 0.00191 0.00040
Li8 0.00032 -0.00083 0.00057
Li9 -0.00049 -0.00072 0.00017
C1 0.03672 -0.00302 -0.01140
C2 -0.03717 0.00009 0.00870
C3 0.02284 0.52176 0.70003
C4 -0.03260 -0.52477 -0.63604
C5 -0.00088 0.00038 0.00025
C6 -0.00008 -0.00076 0.00029
C7 -0.00524 0.00237 0.00799
C8 0.00590 -0.00203 -0.00921
C9 -0.00140 0.00152 -0.00281
C10 0.00227 0.00143 -0.00052
C11 0.00131 -0.00054 0.00032
C12 0.00045 0.00203 0.00075
Na1 0.00034 -0.00005 0.00140
Na2 0.00035 0.00019 -0.00042
Na3 -0.00298 0.00489 -0.00451
Na4 0.01033 0.00642 -0.00814
Na5 0.00038 -0.00024 -0.00071
Na6 0.00043 0.00006 0.00070
Na7 -0.00024 -0.00013 0.00070
Na8 0.00333 0.00438 -0.00353
Na9 0.00045 -0.00038 0.00125
Cu1 -0.00083 0.00035 0.00124
Cu2 -0.00120 0.00156 -0.00084
Cu3 0.00162 -0.00120 -0.00037
Cu4 -0.00024 -0.00025 0.00047
Cu5 0.00196 0.00000 0.00056
Cu6 -0.00062 0.00029 -0.00054
Cu7 0.00226 0.00030 0.00031
Cu8 -0.00108 -0.00028 -0.00067
Cu9 -0.00065 -0.00107 0.00172
Cu10 -0.00140 0.00013 -0.00235
Cu11 0.00071 0.00001 -0.00032
Cu12 -0.00043 0.00199 0.00127
Ga1 0.00041 0.00018 -0.00135
Ga2 0.00022 -0.00079 0.00034
Ga3 0.00198 -0.00033 0.00033
Ga4 0.00175 -0.00248 0.00138
Ga5 -0.00129 0.00037 0.00037
Ga6 -0.00094 0.00178 -0.00089
Ga7 0.00061 0.00078 0.00106
Ga8 -0.00103 0.00016 -0.00366
Ga9 -0.00059 0.00056 -0.00077
In1 -0.00075 -0.00111 0.00071
In2 -0.00109 -0.00020 0.00033
In3 0.00017 -0.00003 0.00043
In4 -0.00006 -0.00069 -0.00063
In5 0.00094 0.00083 -0.00041
In6 0.00057 0.00001 0.00103
In7 -0.00072 -0.00054 -0.00056
In8 -0.00026 0.00039 0.00001
In9 -0.00157 0.00043 -0.00057

C4 moved by 0.01500 0.00000 -0.00003
Li1 0.00845 0.00316 0.00376
Li2 -0.00186 0.00007 0.00230
Li3 -0.00076 -0.00070 0.00056
Li4 0.00586 -0.00159 0.00183
Li5 0.00563 -0.00266 -0.00513
Li6 0.00043 0.00075 -0.00059
Li7 -0.00161 0.00193 0.00108
Li8 -0.00008 -0.00103 0.00099
Li9 -0.00024 -0.00026 0.00103
C1 0.03603 -0.00327 -0.01096
C2 -0.03728 0.00347 0.01157
C3 0.00166 0.03820 0.04534
C4 -0.04692 -0.03592 -0.04920
C5 0.00581 -0.00300 0.00712
C6 0.00551 -0.00135 -0.00393
C7 -0.00568 0.00238 0.00670
C8 0.00717 -0.00378 -0.00941
C9 -0.00211 0.00047 -0.00012
C10 0.00225 0.00121 -0.00006
C11 0.00356 -0.00112 -0.00030
C12 0.00486 0.00172 -0.00082
Na1 0.00033 0.00002 0.00054
Na2 0.00010 0.00040 -0.00134
Na3 0.00248 -0.00127 0.00119
Na4 0.00273 0.00079 -0.00062
Na5 -0.00004 -0.00024 -0.00147
Na6 0.00048 0.00002 -0.00021
Na7 0.00273 -0.00039 -0.00068
Na8 0.00147 0.00132 -0.00166
Na9 0.00046 -0.00040 0.00036
Cu1 -0.00081 0.00037 0.00135
Cu2 -0.00121 0.00149 -0.00085
Cu3 0.00168 -0.00115 -0.00024
Cu4 -0.00028 -0.00026 0.00043
Cu5 0.00194 -0.00005 0.00085
Cu6 -0.00072 0.00004 -0.00022
Cu7 0.00221 0.00017 0.00048
Cu8 -0.00100 -0.00016 -0.00073
Cu9 -0.00064 -0.00122 0.00157
Cu10 -0.00129 0.00013 -0.00167
Cu11 0.00071 0.00002 -0.00023
Cu12 -0.00051 0.00184 0.00121
Ga1 0.00031 0.00013 -0.00123
Ga2 0.00027 -0.00052 -0.00004
Ga3 0.00197 -0.00044 0.00059
Ga4 0.00181 -0.00217 0.00105
Ga5 -0.00131 0.00030 0.00049
Ga6 -0.00084 0.00179 -0.00075
Ga7 0.00067 0.00081 0.00135
Ga8 -0.00139 0.00054 -0.00328
Ga9 -0.00062 0.00058 -0.00080
In1 -0.00076 -0.00109 0.00077
In2 -0.00087 0.00000 0.00127
In3 0.00005 -0.00025 0.00069
In4 -0.00004 -0.00072 -0.00030
In5 0.00122 0.00090 0.00015
In6 0.00065 0.00005 0.00117
In7 -0.00079 -0.00054 -0.00044
In8 -0.00028 0.00042 0.00048
In9 -0.00156 0.00005 -0.00116

C4 moved by -0.01500 0.00000 0.00003
Li1 -0.00617 -0.00397 -0.00430
Li2 0.00486 -0.00093 0.00072
Li3 -0.00085 -0.00051 0.00060
Li4 -0.00297 -0.00003 -0.00271
Li5 -0.00793 0.00231 0.00419
Li6 0.00011 0.00054 -0.00085
Li7 -0.00145 0.00206 0.00119
Li8 0.00049 -0.00003 0.00064
Li9 -0.00044 -0.00051 0.00108
C1 0.03759 -0.00136 -0.00953
C2 -0.03679 -0.00094 0.00841
C3 -0.00401 -0.01715 -0.02638
C4 0.04470 0.01784 0.02739
C5 -0.00598 0.00384 -0.00472
C6 -0.00780 -0.00007 0.00641
C7 -0.00588 0.00230 0.00676
C8 0.00709 -0.00319 -0.00900
C9 -0.00036 -0.00083 0.00055
C10 0.00203 0.00124 0.00017
C11 -0.00212 -0.00055 -0.00068
C12 -0.00268 0.00176 -0.00048
Na1 0.00027 -0.00005 0.00078
Na2 0.00041 0.00010 -0.00124
Na3 -0.00229 0.00166 0.00016
Na4 -0.00411 -0.00317 0.00115
Na5 0.00094 -0.00023 -0.00135
Na6 0.00042 0.00017 0.00006
Na7 -0.00315 0.00044 -0.00153
Na8 -0.00305 -0.00039 0.00074
Na9 0.00044 -0.00043 0.00036
Cu1 -0.00088 0.00040 0.00131
Cu2 -0.00110 0.00146 -0.00072
Cu3 0.00165 -0.00124 -0.00031
Cu4 -0.00030 -0.00025 0.00043
Cu5 0.00197 -0.00003 0.00073
Cu6 -0.00065 0.00005 -0.00020
Cu7 0.00215 -0.00004 0.00009
Cu8 -0.00104 -0.00019 -0.00067
Cu9 -0.00060 -0.00126 0.00153
Cu10 -0.00128 0.00013 -0.00155
Cu11 0.00076 -0.00001 -0.00026
Cu12 -0.00053 0.00189 0.00122
Ga1 0.00031 0.00019 -0.00127
Ga2 0.00040 -0.00058 -0.00006
Ga3 0.00198 -0.00047 0.00057
Ga4 0.00180 -0.00217 0.00104
Ga5 -0.00129 0.00030 0.00050
Ga6 -0.00083 0.00182 -0.00076
Ga7 0.00060 0.00082 0.00128
Ga8 -0.00128 0.00023 -0.00301
Ga9 -0.00063 0.00055 -0.00085
In1 -0.00078 -0.00112 0.00074
In2 -0.00092 -0.00010 0.00115
In3 0.00001 -0.00037 0.00097
In4 -0.00008 -0.00071 -0.00042
In5 0.00124 0.00080 -0.00003
In6 0.00063 0.00005 0.00114
In7 -0.00073 -0.00049 -0.00048
In8 -0.00036 0.00044 0.00043
In9 -0.00152 -0.00002 -0.00129

C4 moved by -0.00303 0.01469 0.00002
Li1 0.00584 0.01046 0.00029
Li2 0.00171 -0.00316 0.00025
Li3 -0.00070 -0.00069 0.00068
Li4 -0.00034 0.00225 -0.00420
Li5 -0.00834 0.01589 0.00462
Li6 0.00059 -0.00124 -0.00094
Li7 -0.00118 0.00139 0.00203
Li8 0.00000 -0.00225 0.00056
Li9 -0.00058 -0.00150 0.00188
C1 0.03674 0.00028 -0.00736
C2 -0.03627 0.00442 0.01434
C3 0.02393 0.47858 0.55072
C4 -0.01593 -0.52682 -0.55653
C5 -0.00526 0.00319 -0.00228
C6 -0.00070 -0.00428 0.00245
C7 -0.00604 0.00286 0.00655
C8 0.00714 -0.00182 -0.00889
C9 -0.00186 0.00318 -0.00231
C10 0.00274 0.00260 0.00051
C11 -0.00232 0.00180 -0.00088
C12 0.00222 0.00397 -0.00074
Na1 0.00030 0.00017 -0.00024
Na2 0.00026 -0.00106 -0.00109
Na3 -0.00312 0.00544 -0.00052
Na4 0.00209 0.00252 -0.00044
Na5 0.00056 -0.00027 -0.00224
Na6 0.00044 0.00019 0.00029
Na7 -0.00118 0.00191 0.00160
Na8 -0.00136 0.00143 -0.00078
Na9 0.00050 -0.00061 0.00059
Cu1 -0.00078 0.00041 0.00117
Cu2 -0.00124 0.00149 -0.00080
Cu3 0.00165 -0.00118 -0.00026
Cu4 -0.00025 -0.00022 0.00047
Cu5 0.00202 -0.00005 0.00099
Cu6 -0.00068 0.00007 -0.00037
Cu7 0.00205 -0.00007 0.00011
Cu8 -0.00097 -0.00024 -0.00066
Cu9 -0.00056 -0.00131 0.00138
Cu10 -0.00111 -0.00002 -0.00141
Cu11 0.00068 0.00006 -0.00031
Cu12 -0.00035 0.00196 0.00107
Ga1 0.00039 0.00017 -0.00126
Ga2 0.00032 -0.00049 0.00007
Ga3 0.00207 -0.00048 0.00061
Ga4 0.00173 -0.00215 0.00107
Ga5 -0.00135 0.00025 0.00054
Ga6 -0.00085 0.00183 -0.00066
Ga7 0.00060 0.00073 0.00127
Ga8 -0.00062 0.00036 -0.00211
Ga9 -0.00063 0.00043 -0.00073
In1 -0.00079 -0.00114 0.00076
In2 -0.00072 0.00014 0.00140
In3 0.00018 0.00030 -0.00019
In4 -0.00013 -0.00069 -0.00035
In5 0.00130 0.00075 0.00030
In6 0.00062 0.00004 0.00111
In7 -0.00065 -0.00051 -0.00039
In8 -0.00034 0.00065 0.00038
In9 -0.00148 0.00011 -0.00132

C4 moved by 0.00303 -0.01469 -0.00002
Li1 -0.00418 -0.01180 -0.00108
Li2 0.00129 0.00236 0.00273
Li3 -0.00091 -0.00051 0.00048
Li4 0.00332 -0.00397 0.00358
Li5 0.00586 -0.01593 -0.00525
Li6 -0.00005 0.00253 -0.00048
Li7 -0.00188 0.00261 0.00024
Li8 0.00040 0.00120 0.00110
Li9 -0.00010 0.00073 0.00024
C1 0.03689 -0.00483 -0.01307
C2 -0.03779 -0.00178 0.00576
C3 -0.03315 -0.47766 -0.57615
C4 0.02105 0.52919 0.57878
C5 0.00524 -0.00233 0.00471
C6 -0.00150 0.00281 -0.00015
C7 -0.00553 0.00182 0.00690
C8 0.00713 -0.00515 -0.00954
C9 -0.00057 -0.00365 0.00283
C10 0.00149 -0.00017 -0.00043
C11 0.00374 -0.00347 -0.00011
C12 -0.00008 -0.00061 -0.00058
Na1 0.00030 -0.00019 0.00153
Na2 0.00024 0.00154 -0.00150
Na3 0.00328 -0.00510 0.00177
Na4 -0.00371 -0.00502 0.00118
Na5 0.00035 -0.00018 -0.00057
Na6 0.00046 0.00000 -0.00044
Na7 0.00082 -0.00190 -0.00396
Na8 0.00003 -0.00030 -0.00016
Na9 0.00041 -0.00022 0.00010
Cu1 -0.00091 0.00037 0.00148
Cu2 -0.00107 0.00146 -0.00077
Cu3 0.00167 -0.00120 -0.00029
Cu4 -0.00033 -0.00029 0.00040
Cu5 0.00189 -0.00003 0.00059
Cu6 -0.00069 0.00002 -0.00007
Cu7 0.00231 0.00020 0.00046
Cu8 -0.00107 -0.00012 -0.00073
Cu9 -0.00067 -0.00116 0.00172
Cu10 -0.00147 0.00027 -0.00182
Cu11 0.00079 -0.00005 -0.00017
Cu12 -0.00069 0.00177 0.00136
Ga1 0.00022 0.00015 -0.00124
Ga2 0.00034 -0.00061 -0.00017
Ga3 0.00189 -0.00042 0.00055
Ga4 0.00188 -0.00220 0.00102
Ga5 -0.00125 0.00036 0.00045
Ga6 -0.00083 0.00178 -0.00085
Ga7 0.00067 0.00090 0.00136
Ga8 -0.00205 0.00041 -0.00414
Ga9 -0.00062 0.00069 -0.00093
In1 -0.00074 -0.00107 0.00075
In2 -0.00107 -0.00024 0.00100
In3 -0.00011 -0.00091 0.00184
In4 0.00001 -0.00073 -0.00037
In5 0.00115 0.00094 -0.00017
In6 0.00067 0.00006 0.00120
In7 -0.00087 -0.00052 -0.00052
In8 -0.00031 0.00021 0.00053
In9 -0.00160 -0.00008 -0.00113

C4 moved by -0.00188 -0.00097 0.01485
Li1 0.00737 0.00018 0.01002
Li2 0.00177 0.00142 -0.00070
Li3 -0.00073 -0.00063 0.00096
Li4 0.00398 -0.00313 0.00723
Li5 -0.00904 0.00338 0.01261
Li6 0.00021 0.00098 0.00058
Li7 -0.00152 0.00211 0.00149
Li8 0.00023 -0.00011 0.00201
Li9 -0.00023 -0.00021 0.00138
C1 0.03715 0.00056 -0.00921
C2 -0.03691 0.00421 0.01000
C3 0.03053 0.52641 0.63484
C4 -0.02974 -0.52667 -0.68154
C5 0.00304 -0.00481 0.00341
C6 -0.00494 0.00428 0.00408
C7 -0.00556 0.00218 0.00607
C8 0.00628 -0.00342 -0.01105
C9 0.00044 -0.00438 0.00359
C10 0.00069 0.00027 -0.00027
C11 0.00159 -0.00185 -0.00143
C12 -0.00070 0.00106 -0.00230
Na1 0.00026 -0.00012 -0.00047
Na2 0.00009 0.00089 -0.00211
Na3 0.00037 -0.00062 0.00270
Na4 -0.00125 -0.00154 0.00215
Na5 0.00065 -0.00081 -0.00227
Na6 0.00046 0.00015 -0.00189
Na7 -0.00055 0.00040 0.00016
Na8 -0.00393 -0.00038 0.00404
Na9 0.00050 -0.00033 -0.00095
Cu1 -0.00079 0.00041 0.00138
Cu2 -0.00109 0.00141 -0.00060
Cu3 0.00162 -0.00118 -0.00010
Cu4 -0.00028 -0.00022 0.00052
Cu5 0.00200 -0.00012 0.00092
Cu6 -0.00069 0.00006 -0.00005
Cu7 0.00212 0.00008 0.00025
Cu8 -0.00100 -0.00019 -0.00053
Cu9 -0.00057 -0.00121 0.00141
Cu10 -0.00115 0.00008 -0.00144
Cu11 0.00076 0.00003 -0.00003
Cu12 -0.00055 0.00188 0.00139
Ga1 0.00033 0.00013 -0.00108
Ga2 0.00049 -0.00041 -0.00003
Ga3 0.00208 -0.00052 0.00081
Ga4 0.00179 -0.00211 0.00109
Ga5 -0.00134 0.00025 0.00036
Ga6 -0.00080 0.00171 -0.00055
Ga7 0.00063 0.00075 0.00168
Ga8 -0.00085 0.00044 -0.00227
Ga9 -0.00061 0.00056 -0.00090
In1 -0.00090 -0.00122 0.00083
In2 -0.00077 0.00000 0.00141
In3 -0.00002 -0.00049 0.00127
In4 -0.00020 -0.00059 -0.00003
In5 0.00120 0.00080 0.00031
In6 0.00058 0.00018 0.00126
In7 -0.00073 -0.00051 -0.00032
In8 -0.00026 0.00037 0.00073
In9 -0.00152 0.00014 -0.00097

C4 moved by 0.00188 0.00097 -0.01485
Li1 -0.00588 -0.00136 -0.01115
Li2 0.00123 -0.00233 0.00379
Li3 -0.00087 -0.00057 0.00021
Li4 -0.00119 0.00159 -0.00829
Li5 0.00709 -0.00380 -0.01386
Li6 0.00034 0.00030 -0.00202
Li7 -0.00154 0.00188 0.00078
Li8 0.00017 -0.00096 -0.00037
Li9 -0.00046 -0.00055 0.00076
C1 0.03648 -0.00510 -0.01125
C2 -0.03716 -0.00157 0.01007
C3 -0.03951 -0.55491 -0.65385
C4 0.03441 0.55828 0.69817
C5 -0.00322 0.00573 -0.00113
C6 0.00269 -0.00578 -0.00174
C7 -0.00602 0.00249 0.00739
C8 0.00800 -0.00351 -0.00735
C9 -0.00288 0.00401 -0.00313
C10 0.00355 0.00219 0.00038
C11 -0.00019 0.00019 0.00045
C12 0.00294 0.00236 0.00100
Na1 0.00034 0.00009 0.00177
Na2 0.00042 -0.00043 -0.00046
Na3 -0.00015 0.00101 -0.00128
Na4 -0.00021 -0.00085 -0.00153
Na5 0.00025 0.00036 -0.00054
Na6 0.00044 0.00004 0.00176
Na7 0.00012 -0.00038 -0.00177
Na8 0.00263 0.00146 -0.00509
Na9 0.00040 -0.00051 0.00166
Cu1 -0.00090 0.00037 0.00127
Cu2 -0.00122 0.00154 -0.00097
Cu3 0.00170 -0.00121 -0.00046
Cu4 -0.00030 -0.00029 0.00035
Cu5 0.00191 0.00003 0.00066
Cu6 -0.00068 0.00002 -0.00038
Cu7 0.00224 0.00005 0.00032
Cu8 -0.00104 -0.00016 -0.00086
Cu9 -0.00067 -0.00127 0.00169
Cu10 -0.00143 0.00017 -0.00179
Cu11 0.00071 -0.00002 -0.00046
Cu12 -0.00049 0.00185 0.00103
Ga1 0.00028 0.00019 -0.00141
Ga2 0.00018 -0.00069 -0.00007
Ga3 0.00188 -0.00039 0.00035
Ga4 0.00181 -0.00224 0.00100
Ga5 -0.00126 0.00035 0.00063
Ga6 -0.00087 0.00191 -0.00095
Ga7 0.00064 0.00087 0.00095
Ga8 -0.00182 0.00034 -0.00397
Ga9 -0.00064 0.00056 -0.00076
In1 -0.00063 -0.00099 0.00068
In2 -0.00102 -0.00009 0.00100
In3 0.00009 -0.00010 0.00036
In4 0.00008 -0.00084 -0.00068
In5 0.00126 0.00089 -0.00018
In6 0.00071 -0.00007 0.00105
In7 -0.00079 -0.00052 -0.00060
In8 -0.00039 0.00050 0.00017
In9 -0.00156 -0.00011 -0.00151

C5 moved by 0.01500 0.00000 -0.00003
Li1 0.00816 -0.00375 0.00306
Li2 0.00141 -0.00065 0.00114
Li3 -0.00077 -0.00067 0.00077
Li4 0.01735 0.00279 0.00433
Li5 -0.00476 -0.00079 0.00229
Li6 0.00041 0.00038 -0.00094
Li7 -0.00149 0.00204 0.00132
Li8 0.00015 -0.00034 0.00064
Li9 -0.00015 -0.00035 0.00120
C1 0.03861 -0.00026 -0.01002
C2 -0.03616 -0.00175 0.01045
C3 -0.00172 0.00789 0.00500
C4 0.00569 -0.00848 -0.00158
C5 -0.68642 -0.60424 -0.04704
C6 0.64910 0.60424 0.04103
C7 -0.00571 0.00242 0.00685
C8 0.00538 -0.00537 -0.01110
C9 0.00344 0.00294 0.00095
C10 0.00472 0.00246 0.00006
C11 0.00041 -0.00114 -0.00063
C12 0.00061 0.00231 -0.00217
Na1 0.00008 0.00020 0.00077
Na2 0.00155 0.00314 -0.00256
Na3 -0.00018 0.00057 0.00056
Na4 -0.00049 -0.00091 -0.00023
Na5 0.00202 -0.00287 -0.00253
Na6 0.00189 0.00009 -0.00248
Na7 -0.00300 0.00126 -0.00046
Na8 0.00001 -0.00102 -0.00137
Na9 0.00024 -0.00064 0.00066
Cu1 -0.00084 0.00036 0.00137
Cu2 -0.00114 0.00146 -0.00079
Cu3 0.00165 -0.00118 -0.00029
Cu4 -0.00023 -0.00024 0.00038
Cu5 0.00199 -0.00002 0.00072
Cu6 -0.00067 0.00002 -0.00020
Cu7 0.00218 0.00006 0.00029
Cu8 -0.00103 -0.00016 -0.00065
Cu9 -0.00058 -0.00126 0.00152
Cu10 -0.00125 0.00011 -0.00159
Cu11 0.00070 0.00002 -0.00026
Cu12 -0.00052 0.00185 0.00123
Ga1 0.00043 0.00020 -0.00099
Ga2 0.00035 -0.00049 -0.00013
Ga3 0.00196 -0.00048 0.00064
Ga4 0.00186 -0.00218 0.00101
Ga5 -0.00130 0.00023 0.00050
Ga6 -0.00084 0.00192 -0.00090
Ga7 0.00137 0.00064 0.00100
Ga8 -0.00128 0.00040 -0.00303
Ga9 -0.00064 0.00055 -0.00081
In1 -0.00079 -0.00116 0.00082
In2 -0.00088 -0.00003 0.00120
In3 -0.00001 -0.00032 0.00089
In4 -0.00015 -0.00054 -0.00017
In5 0.00126 0.00084 0.00009
In6 0.00063 0.00009 0.00116
In7 -0.00074 -0.00060 -0.00060
In8 -0.00032 0.00032 0.00073
In9 -0.00151 0.00007 -0.00130

C5 moved by -0.01500 0.00000 0.00003
Li1 -0.00673 0.00267 -0.00400
Li2 0.00162 -0.00020 0.00193
Li3 -0.00084 -0.00054 0.00039
Li4 -0.01507 -0.00471 -0.00583
Li5 0.00312 0.00010 -0.00351
Li6 0.00014 0.00089 -0.00047
Li7 -0.00156 0.00195 0.00094
Li8 0.00025 -0.00073 0.00103
Li9 -0.00053 -0.00042 0.00092
C1 0.03503 -0.00426 -0.01043
C2 -0.03791 0.00442 0.00962
C3 -0.00225 0.00419 0.00306
C4 -0.00609 -0.00019 -0.00885
C5 0.65882 0.56102 0.04711
C6 -0.62322 -0.56126 -0.03563
C7 -0.00585 0.00226 0.00660
C8 0.00886 -0.00155 -0.00732
C9 -0.00588 -0.00337 -0.00051
C10 -0.00042 -0.00002 0.00003
C11 0.00103 -0.00054 -0.00038
C12 0.00156 0.00104 0.00084
Na1 0.00051 -0.00022 0.00051
Na2 -0.00095 -0.00261 -0.00004
Na3 0.00045 -0.00025 0.00091
Na4 -0.00109 -0.00154 0.00096
Na5 -0.00111 0.00239 -0.00030
Na6 -0.00097 0.00009 0.00223
Na7 0.00212 -0.00110 -0.00171
Na8 -0.00129 0.00204 0.00033
Na9 0.00066 -0.00020 0.00004
Cu1 -0.00085 0.00042 0.00128
Cu2 -0.00116 0.00149 -0.00078
Cu3 0.00167 -0.00121 -0.00026
Cu4 -0.00034 -0.00027 0.00049
Cu5 0.00192 -0.00006 0.00085
Cu6 -0.00070 0.00006 -0.00023
Cu7 0.00218 0.00007 0.00027
Cu8 -0.00101 -0.00020 -0.00074
Cu9 -0.00065 -0.00121 0.00158
Cu10 -0.00133 0.00014 -0.00163
Cu11 0.00078 -0.00001 -0.00022
Cu12 -0.00052 0.00188 0.00120
Ga1 0.00018 0.00012 -0.00151
Ga2 0.00031 -0.00061 0.00003
Ga3 0.00200 -0.00043 0.00052
Ga4 0.00175 -0.00217 0.00107
Ga5 -0.00130 0.00037 0.00049
Ga6 -0.00084 0.00170 -0.00061
Ga7 -0.00009 0.00098 0.00162
Ga8 -0.00139 0.00038 -0.00322
Ga9 -0.00061 0.00057 -0.00085
In1 -0.00075 -0.00106 0.00069
In2 -0.00091 -0.00007 0.00121
In3 0.00007 -0.00030 0.00076
In4 0.00003 -0.00089 -0.00055
In5 0.00120 0.00085 0.00004
In6 0.00066 0.00001 0.00115
In7 -0.00078 -0.00044 -0.00032
In8 -0.00033 0.00054 0.00018
In9 -0.00157 -0.00004 -0.00116

C5 moved by -0.00303 0.01469 0.00002
Li1 -0.00425 0.00325 -0.00256
Li2 0.00168 -0.00011 0.00196
Li3 -0.00084 -0.00049 -0.00013
Li4 0.00210 0.01396 0.00228
Li5 0.00025 -0.00380 0.00137
Li6 0.00019 -0.00127 -0.00067
Li7 -0.00111 0.00150 0.00090
Li8 0.00016 -0.00226 0.00100
Li9 -0.00105 -0.00100 0.00063
C1 0.03670 0.00028 -0.00989
C2 -0.03750 0.00487 0.00965
C3 -0.00209 0.00358 0.00378
C4 -0.00481 -0.00141 -0.01153
C5 -0.44480 -0.44491 -0.02556
C6 0.45041 0.40510 0.02741
C7 -0.00687 0.00245 0.00772
C8 0.01043 0.00211 -0.00493
C9 0.00156 -0.00021 0.00064
C10 -0.00020 0.00400 -0.00022
C11 0.00051 0.00007 -0.00030
C12 0.00141 0.00302 -0.00176
Na1 0.00032 -0.00034 0.00006
Na2 0.00041 0.00294 -0.00032
Na3 0.00046 -0.00027 0.00143
Na4 -0.00125 -0.00132 0.00112
Na5 0.00018 -0.00225 -0.00166
Na6 0.00003 0.00153 -0.00193
Na7 0.00152 0.00351 -0.00370
Na8 -0.00232 0.00637 0.00209
Na9 0.00057 -0.00057 0.00125
Cu1 -0.00086 0.00046 0.00127
Cu2 -0.00115 0.00152 -0.00075
Cu3 0.00167 -0.00113 -0.00021
Cu4 -0.00029 -0.00022 0.00055
Cu5 0.00193 -0.00003 0.00086
Cu6 -0.00065 0.00009 -0.00025
Cu7 0.00217 0.00005 0.00024
Cu8 -0.00101 -0.00026 -0.00068
Cu9 -0.00062 -0.00120 0.00165
Cu10 -0.00135 0.00014 -0.00169
Cu11 0.00069 0.00002 -0.00017
Cu12 -0.00051 0.00191 0.00118
Ga1 0.00032 0.00013 -0.00134
Ga2 0.00032 -0.00065 0.00005
Ga3 0.00197 -0.00039 0.00032
Ga4 0.00176 -0.00215 0.00117
Ga5 -0.00129 0.00032 0.00042
Ga6 -0.00085 0.00167 -0.00076
Ga7 0.00044 0.00054 0.00169
Ga8 -0.00147 0.00035 -0.00322
Ga9 -0.00067 0.00057 -0.00085
In1 -0.00066 -0.00099 0.00068
In2 -0.00093 -0.00009 0.00125
In3 0.00006 -0.00012 0.00069
In4 -0.00008 -0.00053 -0.00021
In5 0.00123 0.00089 -0.00002
In6 0.00057 0.00010 0.00114
In7 -0.00068 -0.00039 -0.00015
In8 -0.00033 0.00102 -0.00013
In9 -0.00152 0.00000 -0.00107

C5 moved by 0.00303 -0.01469 -0.00002
Li1 0.00524 -0.00412 0.00139
Li2 0.00135 -0.00074 0.00112
Li3 -0.00077 -0.00071 0.00129
Li4 0.00034 -0.01544 -0.00356
Li5 -0.00175 0.00299 -0.00262
Li6 0.00037 0.00253 -0.00075
Li7 -0.00195 0.00249 0.00136
Li8 0.00023 0.00118 0.00067
Li9 0.00037 0.00024 0.00148
C1 0.03690 -0.00484 -0.01056
C2 -0.03660 -0.00211 0.01043
C3 -0.00187 0.00847 0.00428
C4 0.00428 -0.00722 0.00095
C5 0.42409 0.44341 0.02777
C6 -0.43174 -0.40393 -0.02401
C7 -0.00467 0.00223 0.00573
C8 0.00379 -0.00904 -0.01350
C9 -0.00390 -0.00013 -0.00020
C10 0.00450 -0.00152 0.00031
C11 0.00092 -0.00175 -0.00067
C12 0.00078 0.00035 0.00043
Na1 0.00028 0.00030 0.00122
Na2 0.00012 -0.00323 -0.00208
Na3 -0.00017 0.00057 0.00005
Na4 -0.00035 -0.00114 -0.00038
Na5 0.00068 0.00179 -0.00115
Na6 0.00086 -0.00132 0.00174
Na7 -0.00193 -0.00329 0.00138
Na8 0.00123 -0.00529 -0.00326
Na9 0.00033 -0.00027 -0.00054
Cu1 -0.00083 0.00032 0.00138
Cu2 -0.00115 0.00143 -0.00082
Cu3 0.00165 -0.00125 -0.00035
Cu4 -0.00029 -0.00029 0.00031
Cu5 0.00198 -0.00005 0.00071
Cu6 -0.00071 -0.00001 -0.00018
Cu7 0.00219 0.00008 0.00032
Cu8 -0.00103 -0.00009 -0.00071
Cu9 -0.00061 -0.00127 0.00145
Cu10 -0.00123 0.00011 -0.00154
Cu11 0.00078 -0.00001 -0.00031
Cu12 -0.00053 0.00182 0.00125
Ga1 0.00029 0.00019 -0.00115
Ga2 0.00035 -0.00046 -0.00015
Ga3 0.00198 -0.00052 0.00084
Ga4 0.00185 -0.00219 0.00092
Ga5 -0.00131 0.00028 0.00058
Ga6 -0.00083 0.00194 -0.00074
Ga7 0.00083 0.00107 0.00095
Ga8 -0.00120 0.00043 -0.00304
Ga9 -0.00058 0.00055 -0.00081
In1 -0.00088 -0.00122 0.00082
In2 -0.00087 -0.00001 0.00116
In3 0.00001 -0.00049 0.00096
In4 -0.00004 -0.00090 -0.00051
In5 0.00123 0.00080 0.00014
In6 0.00072 0.00000 0.00117
In7 -0.00084 -0.00064 -0.00076
In8 -0.00032 -0.00015 0.00104
In9 -0.00156 0.00003 -0.00138

C5 moved by -0.00188 -0.00097 0.01485
Li1 0.00256 -0.00180 0.00484
Li2 0.00137 -0.00071 0.00047
Li3 -0.00076 -0.00060 -0.00039
Li4 -0.00046 -0.00110 0.00778
Li5 -0.00224 -0.00099 0.00012
Li6 -0.00023 0.00050 -0.00003
Li7 -0.00136 0.00190 0.00023
Li8 0.00057 -0.00066 0.00155
Li9 -0.00086 -0.00074 0.00012
C1 0.03632 -0.00329 -0.01064
C2 -0.03746 0.00195 0.00873
C3 -0.00093 0.00555 0.00497
C4 0.00512 -0.00630 -0.00244
C5 0.08013 0.07844 -0.03302
C6 -0.08022 -0.07426 -0.00109
C7 -0.00591 0.00240 0.00762
C8 0.00842 0.00224 -0.00740
C9 -0.00406 -0.00163 -0.00357
C10 0.00157 0.00026 -0.00044
C11 0.00071 -0.00081 -0.00043
C12 0.00099 -0.00075 0.00061
Na1 0.00051 -0.00009 0.00091
Na2 -0.00052 -0.00003 0.00300
Na3 0.00000 0.00075 -0.00040
Na4 -0.00088 -0.00030 -0.00188
Na5 -0.00030 0.00055 -0.00095
Na6 -0.00040 -0.00061 0.00803
Na7 0.00183 -0.00179 0.00218
Na8 -0.00183 0.00229 0.00401
Na9 0.00058 -0.00001 0.00019
Cu1 -0.00073 0.00034 0.00144
Cu2 -0.00111 0.00147 -0.00053
Cu3 0.00163 -0.00124 -0.00015
Cu4 -0.00038 -0.00029 0.00066
Cu5 0.00193 -0.00011 0.00097
Cu6 -0.00072 0.00010 -0.00011
Cu7 0.00216 0.00007 0.00038
Cu8 -0.00103 -0.00014 -0.00061
Cu9 -0.00064 -0.00122 0.00145
Cu10 -0.00124 0.00010 -0.00132
Cu11 0.00085 0.00005 -0.00008
Cu12 -0.00058 0.00187 0.00140
Ga1 0.00019 0.00007 -0.00129
Ga2 0.00040 -0.00048 -0.00006
Ga3 0.00198 -0.00058 0.00090
Ga4 0.00186 -0.00216 0.00106
Ga5 -0.00119 0.00036 0.00033
Ga6 -0.00086 0.00155 -0.00053
Ga7 -0.00032 0.00137 0.00177
Ga8 -0.00135 0.00037 -0.00235
Ga9 -0.00059 0.00062 -0.00096
In1 -0.00094 -0.00125 0.00098
In2 -0.00089 -0.00008 0.00145
In3 0.00017 -0.00040 0.00122
In4 -0.00007 -0.00065 -0.00018
In5 0.00109 0.00081 0.00027
In6 0.00067 0.00016 0.00114
In7 -0.00097 -0.00053 -0.00038
In8 0.00010 -0.00072 0.00110
In9 -0.00168 0.00019 -0.00092

C5 moved by 0.00188 0.00097 -0.01485
Li1 -0.00133 0.00076 -0.00586
Li2 0.00165 -0.00013 0.00260
Li3 -0.00085 -0.00060 0.00154
Li4 0.00302 -0.00046 -0.00924
Li5 0.00065 0.00023 -0.00145
Li6 0.00079 0.00076 -0.00142
Li7 -0.00170 0.00208 0.00203
Li8 -0.00018 -0.00042 0.00008
Li9 0.00018 -0.00003 0.00198
C1 0.03729 -0.00130 -0.00983
C2 -0.03663 0.00072 0.01136
C3 -0.00310 0.00659 0.00312
C4 -0.00558 -0.00242 -0.00798
C5 -0.07059 -0.06876 0.03352
C6 0.06824 0.06395 0.00523
C7 -0.00565 0.00227 0.00585
C8 0.00583 -0.00919 -0.01096
C9 0.00174 0.00133 0.00399
C10 0.00271 0.00225 0.00054
C11 0.00075 -0.00087 -0.00053
C12 0.00114 0.00419 -0.00196
Na1 0.00009 0.00007 0.00040
Na2 0.00108 0.00039 -0.00549
Na3 0.00028 -0.00044 0.00187
Na4 -0.00070 -0.00216 0.00264
Na5 0.00118 -0.00099 -0.00182
Na6 0.00140 0.00090 -0.00746
Na7 -0.00231 0.00195 -0.00434
Na8 0.00074 -0.00133 -0.00523
Na9 0.00033 -0.00082 0.00055
Cu1 -0.00096 0.00044 0.00122
Cu2 -0.00120 0.00148 -0.00104
Cu3 0.00169 -0.00114 -0.00041
Cu4 -0.00020 -0.00022 0.00021
Cu5 0.00198 0.00003 0.00061
Cu6 -0.00064 -0.00002 -0.00032
Cu7 0.00219 0.00006 0.00019
Cu8 -0.00101 -0.00021 -0.00079
Cu9 -0.00059 -0.00126 0.00164
Cu10 -0.00134 0.00015 -0.00190
Cu11 0.00062 -0.00004 -0.00040
Cu12 -0.00046 0.00186 0.00103
Ga1 0.00042 0.00025 -0.00120
Ga2 0.00027 -0.00062 -0.00004
Ga3 0.00197 -0.00033 0.00027
Ga4 0.00175 -0.00218 0.00103
Ga5 -0.00140 0.00025 0.00066
Ga6 -0.00082 0.00206 -0.00098
Ga7 0.00158 0.00026 0.00087
Ga8 -0.00133 0.00040 -0.00391
Ga9 -0.00066 0.00051 -0.00070
In1 -0.00060 -0.00096 0.00054
In2 -0.00091 -0.00002 0.00097
In3 -0.00010 -0.00022 0.00044
In4 -0.00004 -0.00078 -0.00053
In5 0.00137 0.00088 -0.00014
In6 0.00062 -0.00005 0.00116
In7 -0.00055 -0.00050 -0.00053
In8 -0.00074 0.00157 -0.00020
In9 -0.00140 -0.00016 -0.00153

C6 moved by 0.01500 0.00000 -0.00003
Li1 0.00155 -0.00226 -0.00053
Li2 0.00151 -0.00025 0.00190
Li3 -0.00081 -0.00058 0.00045
Li4 -0.00246 -0.00035 -0.00344
Li5 0.01561 0.00446 -0.00641
Li6 0.00007 0.00043 -0.00025
Li7 -0.00165 0.00204 0.00091
Li8 0.00002 -0.00021 0.00102
Li9 -0.00041 -0.00044 0.00092
C1 0.03802 0.00252 -0.01029
C2 -0.03477 -0.00077 0.01043
C3 -0.00207 0.00457 0.00287
C4 0.00644 -0.00255 -0.00813
C5 0.62207 0.56015 0.04324
C6 -0.66019 -0.56419 -0.03475
C7 -0.00600 0.00205 0.00679
C8 0.00782 -0.00169 -0.00803
C9 0.00200 -0.00214 0.00018
C10 0.00266 0.00100 -0.00010
C11 0.00040 -0.00055 -0.00078
C12 0.00139 0.00059 0.00250
Na1 0.00008 -0.00022 0.00030
Na2 0.00144 -0.00249 -0.00022
Na3 0.00040 -0.00026 0.00119
Na4 -0.00107 -0.00153 0.00052
Na5 0.00142 0.00273 -0.00021
Na6 0.00145 -0.00020 0.00187
Na7 0.00230 0.00060 -0.00088
Na8 0.00313 -0.00061 -0.00278
Na9 0.00030 -0.00018 0.00010
Cu1 -0.00086 0.00044 0.00131
Cu2 -0.00112 0.00148 -0.00077
Cu3 0.00166 -0.00118 -0.00028
Cu4 -0.00021 -0.00027 0.00049
Cu5 0.00194 -0.00002 0.00078
Cu6 -0.00068 0.00006 -0.00019
Cu7 0.00220 0.00006 0.00030
Cu8 -0.00103 -0.00020 -0.00074
Cu9 -0.00065 -0.00121 0.00152
Cu10 -0.00127 0.00014 -0.00168
Cu11 0.00072 -0.00003 -0.00027
Cu12 -0.00053 0.00188 0.00120
Ga1 0.00025 0.00004 -0.00114
Ga2 0.00030 -0.00056 0.00000
Ga3 0.00197 -0.00050 0.00051
Ga4 0.00181 -0.00216 0.00115
Ga5 -0.00141 0.00034 0.00054
Ga6 -0.00078 0.00182 -0.00067
Ga7 0.00145 0.00055 0.00166
Ga8 -0.00129 0.00039 -0.00335
Ga9 -0.00057 0.00055 -0.00086
In1 -0.00074 -0.00105 0.00068
In2 -0.00088 -0.00005 0.00119
In3 0.00011 -0.00030 0.00086
In4 -0.00001 -0.00091 -0.00063
In5 0.00120 0.00086 0.00009
In6 0.00065 0.00015 0.00127
In7 -0.00074 -0.00048 -0.00057
In8 -0.00054 0.00047 0.00027
In9 -0.00157 0.00000 -0.00119

C6 moved by -0.01500 0.00000 0.00003
Li1 -0.00029 0.00120 -0.00045
Li2 0.00152 -0.00059 0.00117
Li3 -0.00080 -0.00062 0.00072
Li4 0.00524 -0.00114 0.00248
Li5 -0.01676 -0.00465 0.00468
Li6 0.00049 0.00085 -0.00117
Li7 -0.00140 0.00195 0.00136
Li8 0.00037 -0.00087 0.00066
Li9 -0.00027 -0.00032 0.00121
C1 0.03555 -0.00712 -0.01016
C2 -0.03936 0.00352 0.00962
C3 -0.00192 0.00753 0.00520
C4 -0.00688 -0.00613 -0.00232
C5 -0.65026 -0.60362 -0.04402
C6 0.68517 0.60655 0.04096
C7 -0.00554 0.00263 0.00666
C8 0.00642 -0.00526 -0.01041
C9 -0.00447 0.00178 0.00026
C10 0.00163 0.00145 0.00019
C11 0.00105 -0.00113 -0.00020
C12 0.00079 0.00278 -0.00387
Na1 0.00052 0.00019 0.00098
Na2 -0.00093 0.00297 -0.00237
Na3 -0.00012 0.00058 0.00028
Na4 -0.00052 -0.00091 0.00021
Na5 -0.00061 -0.00324 -0.00263
Na6 -0.00056 0.00041 -0.00211
Na7 -0.00201 -0.00060 -0.00123
Na8 -0.00451 0.00166 0.00180
Na9 0.00060 -0.00066 0.00060
Cu1 -0.00083 0.00034 0.00134
Cu2 -0.00119 0.00147 -0.00081
Cu3 0.00166 -0.00121 -0.00027
Cu4 -0.00037 -0.00024 0.00038
Cu5 0.00197 -0.00006 0.00080
Cu6 -0.00068 0.00003 -0.00023
Cu7 0.00216 0.00007 0.00027
Cu8 -0.00101 -0.00015 -0.00066
Cu9 -0.00058 -0.00127 0.00158
Cu10 -0.00130 0.00011 -0.00154
Cu11 0.00075 0.00004 -0.00021
Cu12 -0.00051 0.00185 0.00122
Ga1 0.00036 0.00028 -0.00136
Ga2 0.00037 -0.00054 -0.00010
Ga3 0.00199 -0.00041 0.00066
Ga4 0.00179 -0.00219 0.00093
Ga5 -0.00118 0.00026 0.00045
Ga6 -0.00090 0.00180 -0.00084
Ga7 -0.00019 0.00107 0.00096
Ga8 -0.00138 0.00039 -0.00290
Ga9 -0.00068 0.00058 -0.00079
In1 -0.00080 -0.00117 0.00083
In2 -0.00092 -0.00005 0.00122
In3 -0.00004 -0.00032 0.00079
In4 -0.00010 -0.00052 -0.00008
In5 0.00126 0.00083 0.00004
In6 0.00064 -0.00005 0.00104
In7 -0.00078 -0.00056 -0.00035
In8 -0.00011 0.00039 0.00064
In9 -0.00150 0.00003 -0.00127

C6 moved by -0.00303 0.01469 0.00002
Li1 -0.00169 0.00874 -0.00301
Li2 0.00143 -0.00059 0.00093
Li3 -0.00080 -0.00066 0.00050
Li4 0.00153 -0.00387 -0.00303
Li5 0.00077 0.01548 -0.00408
Li6 0.00060 -0.00155 -0.00049
Li7 -0.00099 0.00143 0.00176
Li8 0.00018 -0.00267 0.00150
Li9 -0.00084 -0.00097 0.00139
C1 0.03841 0.00204 -0.00817
C2 -0.03770 0.00439 0.00771
C3 -0.00186 0.00657 0.00430
C4 -0.00217 -0.00835 -0.00001
C5 0.43133 0.40376 0.02980
C6 -0.42775 -0.44357 -0.02085
C7 -0.00568 0.00293 0.00667
C8 0.00703 -0.00199 -0.00895
C9 -0.00138 0.00371 0.00029
C10 0.00185 0.00396 -0.00014
C11 0.00180 0.00042 -0.00150
C12 -0.00057 0.00372 -0.00626
Na1 0.00025 -0.00001 -0.00054
Na2 -0.00014 -0.00225 -0.00107
Na3 -0.00054 0.00104 0.00086
Na4 -0.00009 -0.00048 0.00050
Na5 0.00069 0.00300 -0.00212
Na6 0.00000 0.00147 0.00143
Na7 -0.00042 0.00254 0.00101
Na8 -0.00210 0.00116 -0.00056
Na9 0.00059 -0.00093 0.00083
Cu1 -0.00080 0.00034 0.00117
Cu2 -0.00119 0.00148 -0.00083
Cu3 0.00165 -0.00115 -0.00021
Cu4 -0.00033 -0.00021 0.00034
Cu5 0.00194 -0.00003 0.00076
Cu6 -0.00070 0.00003 -0.00023
Cu7 0.00214 0.00005 0.00029
Cu8 -0.00097 -0.00016 -0.00076
Cu9 -0.00053 -0.00125 0.00156
Cu10 -0.00129 0.00010 -0.00153
Cu11 0.00073 0.00006 -0.00002
Cu12 -0.00050 0.00188 0.00115
Ga1 0.00043 0.00028 -0.00163
Ga2 0.00035 -0.00055 -0.00006
Ga3 0.00206 -0.00042 0.00077
Ga4 0.00180 -0.00215 0.00096
Ga5 -0.00128 0.00022 0.00047
Ga6 -0.00095 0.00198 -0.00085
Ga7 0.00026 0.00068 0.00098
Ga8 -0.00137 0.00042 -0.00288
Ga9 -0.00069 0.00055 -0.00074
In1 -0.00080 -0.00115 0.00071
In2 -0.00085 -0.00005 0.00125
In3 -0.00006 -0.00019 0.00078
In4 -0.00024 -0.00039 0.00009
In5 0.00131 0.00086 0.00006
In6 0.00069 -0.00006 0.00109
In7 -0.00075 -0.00051 -0.00039
In8 -0.00036 0.00077 0.00024
In9 -0.00141 0.00008 -0.00133

C6 moved by 0.00303 -0.01469 -0.00002
Li1 0.00265 -0.00994 0.00192
Li2 0.00160 -0.00025 0.00215
Li3 -0.00081 -0.00054 0.00066
Li4 0.00113 0.00250 0.00204
Li5 -0.00202 -0.01609 0.00255
Li6 -0.00006 0.00283 -0.00092
Li7 -0.00207 0.00256 0.00049
Li8 0.00022 0.00161 0.00017
Li9 0.00015 0.00021 0.00073
C1 0.03520 -0.00666 -0.01226
C2 -0.03641 -0.00167 0.01235
C3 -0.00212 0.00553 0.00377
C4 0.00175 -0.00027 -0.01051
C5 -0.45252 -0.40561 -0.02861
C6 0.44646 0.44414 0.02499
C7 -0.00589 0.00175 0.00679
C8 0.00724 -0.00493 -0.00946
C9 -0.00100 -0.00416 0.00015
C10 0.00241 -0.00153 0.00023
C11 -0.00034 -0.00209 0.00050
C12 0.00275 -0.00038 0.00494
Na1 0.00035 -0.00002 0.00184
Na2 0.00068 0.00272 -0.00149
Na3 0.00083 -0.00073 0.00061
Na4 -0.00151 -0.00197 0.00023
Na5 0.00015 -0.00278 -0.00049
Na6 0.00091 -0.00129 -0.00162
Na7 0.00007 -0.00250 -0.00332
Na8 0.00088 -0.00015 -0.00052
Na9 0.00031 0.00011 -0.00014
Cu1 -0.00089 0.00044 0.00149
Cu2 -0.00111 0.00147 -0.00074
Cu3 0.00167 -0.00123 -0.00034
Cu4 -0.00025 -0.00030 0.00053
Cu5 0.00197 -0.00005 0.00082
Cu6 -0.00066 0.00005 -0.00020
Cu7 0.00222 0.00008 0.00028
Cu8 -0.00107 -0.00019 -0.00064
Cu9 -0.00071 -0.00123 0.00154
Cu10 -0.00129 0.00015 -0.00169
Cu11 0.00075 -0.00005 -0.00046
Cu12 -0.00054 0.00185 0.00128
Ga1 0.00018 0.00003 -0.00087
Ga2 0.00032 -0.00055 -0.00004
Ga3 0.00190 -0.00048 0.00039
Ga4 0.00181 -0.00219 0.00113
Ga5 -0.00131 0.00039 0.00053
Ga6 -0.00072 0.00163 -0.00065
Ga7 0.00101 0.00095 0.00165
Ga8 -0.00131 0.00036 -0.00338
Ga9 -0.00056 0.00057 -0.00092
In1 -0.00073 -0.00106 0.00080
In2 -0.00095 -0.00005 0.00117
In3 0.00012 -0.00043 0.00088
In4 0.00013 -0.00105 -0.00081
In5 0.00115 0.00083 0.00007
In6 0.00060 0.00016 0.00122
In7 -0.00077 -0.00052 -0.00052
In8 -0.00029 0.00009 0.00067
In9 -0.00167 -0.00006 -0.00113

C6 moved by -0.00188 -0.00097 0.01485
Li1 0.00172 -0.00251 0.00495
Li2 0.00146 -0.00072 0.00061
Li3 -0.00075 -0.00055 0.00016
Li4 0.00356 -0.00024 0.00063
Li5 -0.00470 -0.00315 0.00827
Li6 0.00065 0.00110 -0.00008
Li7 -0.00208 0.00249 -0.00010
Li8 -0.00033 0.00007 0.00143
Li9 0.00008 0.00001 0.00022
C1 0.03742 -0.00035 -0.01275
C2 -0.03685 0.00092 0.00838
C3 -0.00213 0.00661 0.00510
C4 -0.00611 -0.00407 -0.00288
C5 -0.07475 -0.06877 -0.00399
C6 0.07861 0.07441 -0.03114
C7 -0.00513 0.00217 0.00730
C8 0.00659 -0.00367 -0.00937
C9 -0.00094 0.00020 -0.00039
C10 0.00236 0.00144 -0.00073
C11 -0.00041 -0.00201 0.00032
C12 0.00417 -0.00353 0.00444
Na1 0.00010 -0.00043 0.00059
Na2 0.00060 -0.00010 -0.00114
Na3 0.00040 0.00045 -0.00137
Na4 -0.00102 -0.00104 -0.00165
Na5 0.00095 -0.00112 0.00235
Na6 0.00045 0.00034 0.00798
Na7 -0.00110 0.00087 0.00290
Na8 -0.00260 0.00052 0.00218
Na9 0.00035 -0.00032 0.00075
Cu1 -0.00074 0.00036 0.00115
Cu2 -0.00105 0.00147 -0.00064
Cu3 0.00159 -0.00114 -0.00001
Cu4 -0.00019 -0.00020 0.00069
Cu5 0.00193 -0.00008 0.00080
Cu6 -0.00064 0.00010 -0.00003
Cu7 0.00218 0.00005 0.00034
Cu8 -0.00105 -0.00023 -0.00053
Cu9 -0.00053 -0.00116 0.00148
Cu10 -0.00126 0.00014 -0.00144
Cu11 0.00072 0.00012 0.00010
Cu12 -0.00056 0.00190 0.00128
Ga1 0.00060 0.00009 -0.00119
Ga2 0.00042 -0.00046 -0.00001
Ga3 0.00202 -0.00054 0.00088
Ga4 0.00188 -0.00213 0.00124
Ga5 -0.00133 0.00027 0.00026
Ga6 -0.00092 0.00178 -0.00081
Ga7 0.00165 0.00027 0.00189
Ga8 -0.00132 0.00046 -0.00255
Ga9 -0.00065 0.00058 -0.00094
In1 -0.00083 -0.00119 0.00087
In2 -0.00082 -0.00013 0.00140
In3 0.00015 -0.00042 0.00125
In4 -0.00058 0.00012 0.00052
In5 0.00111 0.00085 0.00032
In6 0.00060 0.00033 0.00120
In7 -0.00079 -0.00045 -0.00047
In8 -0.00045 0.00024 0.00050
In9 -0.00169 -0.00001 -0.00074

C6 moved by 0.00188 0.00097 -0.01485
Li1 -0.00059 0.00131 -0.00597
Li2 0.00156 -0.00013 0.00246
Li3 -0.00086 -0.00065 0.00100
Li4 -0.00081 -0.00116 -0.00171
Li5 0.00360 0.00283 -0.01010
Li6 -0.00009 0.00019 -0.00137
Li7 -0.00097 0.00150 0.00235
Li8 0.00073 -0.00113 0.00020
Li9 -0.00076 -0.00078 0.00188
C1 0.03613 -0.00438 -0.00776
C2 -0.03726 0.00176 0.01174
C3 -0.00185 0.00551 0.00300
C4 0.00570 -0.00462 -0.00754
C5 0.08430 0.07845 0.00426
C6 -0.09074 -0.08486 0.03557
C7 -0.00644 0.00251 0.00618
C8 0.00767 -0.00327 -0.00902
C9 -0.00148 -0.00054 0.00084
C10 0.00192 0.00102 0.00082
C11 0.00191 0.00036 -0.00128
C12 -0.00209 0.00697 -0.00577
Na1 0.00050 0.00040 0.00074
Na2 -0.00007 0.00055 -0.00140
Na3 -0.00012 -0.00015 0.00285
Na4 -0.00057 -0.00142 0.00239
Na5 -0.00010 0.00072 -0.00506
Na6 0.00032 -0.00027 -0.00739
Na7 0.00072 -0.00078 -0.00510
Na8 0.00135 0.00043 -0.00331
Na9 0.00055 -0.00051 -0.00002
Cu1 -0.00095 0.00042 0.00150
Cu2 -0.00125 0.00148 -0.00093
Cu3 0.00173 -0.00124 -0.00054
Cu4 -0.00039 -0.00031 0.00018
Cu5 0.00198 0.00000 0.00078
Cu6 -0.00073 -0.00001 -0.00039
Cu7 0.00218 0.00008 0.00023
Cu8 -0.00099 -0.00012 -0.00087
Cu9 -0.00070 -0.00131 0.00162
Cu10 -0.00132 0.00011 -0.00178
Cu11 0.00076 -0.00011 -0.00058
Cu12 -0.00048 0.00183 0.00115
Ga1 0.00002 0.00023 -0.00131
Ga2 0.00025 -0.00065 -0.00009
Ga3 0.00194 -0.00037 0.00029
Ga4 0.00173 -0.00221 0.00085
Ga5 -0.00127 0.00033 0.00073
Ga6 -0.00075 0.00183 -0.00071
Ga7 -0.00037 0.00135 0.00074
Ga8 -0.00135 0.00031 -0.00371
Ga9 -0.00060 0.00055 -0.00072
In1 -0.00070 -0.00103 0.00065
In2 -0.00098 0.00003 0.00101
In3 -0.00008 -0.00019 0.00041
In4 0.00045 -0.00154 -0.00123
In5 0.00135 0.00084 -0.00019
In6 0.00069 -0.00022 0.00111
In7 -0.00073 -0.00058 -0.00045
In8 -0.00020 0.00061 0.00041
In9 -0.00139 0.00004 -0.00171

C7 moved by 0.01500 0.00000 -0.00003
Li1 0.00088 -0.00029 -0.00092
Li2 0.00063 -0.00124 0.00272
Li3 0.00043 0.00165 0.00009
Li4 -0.00110 0.00169 -0.00100
Li5 -0.00117 -0.00023 -0.00126
Li6 -0.00260 -0.00029 -0.00211
Li7 0.01591 -0.00752 -0.00472
Li8 0.00676 -0.00432 0.00317
Li9 0.01075 0.00487 0.00640
C1 0.03648 -0.00165 -0.00983
C2 -0.03687 0.00197 0.00997
C3 -0.00091 0.00683 0.00367
C4 -0.00011 -0.00458 -0.00501
C5 -0.00001 -0.00063 0.00098
C6 -0.00136 -0.00070 0.00181
C7 -0.52285 0.14899 0.53985
C8 0.47586 -0.14871 -0.55151
C9 0.00091 -0.00029 0.00025
C10 0.00373 0.00064 0.00438
C11 0.00300 -0.00469 -0.00064
C12 0.00341 0.00015 -0.00028
Na1 0.00028 0.00000 0.00056
Na2 0.00153 0.00030 0.00051
Na3 -0.00019 0.00026 0.00155
Na4 -0.00058 -0.00105 0.00103
Na5 0.00037 0.00011 -0.00204
Na6 0.00045 0.00009 -0.00027
Na7 -0.00032 -0.00020 -0.00144
Na8 0.00403 0.00429 0.00152
Na9 0.00042 -0.00042 -0.00017
Cu1 -0.00093 0.00037 0.00158
Cu2 -0.00076 0.00155 -0.00045
Cu3 0.00181 -0.00107 -0.00075
Cu4 -0.00021 -0.00022 0.00060
Cu5 0.00191 0.00024 0.00099
Cu6 -0.00058 0.00018 -0.00038
Cu7 0.00237 0.00010 0.00030
Cu8 -0.00100 -0.00012 -0.00090
Cu9 -0.00065 -0.00121 0.00166
Cu10 -0.00143 0.00034 -0.00168
Cu11 0.00085 0.00002 -0.00007
Cu12 -0.00031 0.00195 0.00113
Ga1 0.00006 0.00020 -0.00111
Ga2 0.00023 -0.00037 0.00000
Ga3 0.00183 -0.00052 0.00046
Ga4 0.00194 -0.00191 0.00098
Ga5 -0.00134 0.00018 0.00052
Ga6 -0.00064 0.00182 -0.00088
Ga7 0.00083 0.00085 0.00120
Ga8 -0.00132 0.00010 -0.00371
Ga9 -0.00075 0.00069 -0.00048
In1 -0.00055 -0.00111 0.00069
In2 -0.00082 0.00020 0.00159
In3 0.00124 0.00202 0.00275
In4 -0.00007 -0.00074 -0.00025
In5 0.00154 0.00094 0.00002
In6 0.00069 0.00014 0.00126
In7 -0.00080 -0.00037 -0.00042
In8 -0.00024 0.00039 0.00063
In9 -0.00064 0.00034 -0.00274

C7 moved by -0.01500 0.00000 0.00003
Li1 0.00046 -0.00099 0.00004
Li2 0.00240 0.00037 0.00038
Li3 -0.00228 -0.00294 0.00131
Li4 0.00390 -0.00307 0.00009
Li5 -0.00043 -0.00056 0.00006
Li6 0.00316 0.00153 0.00070
Li7 -0.01840 0.01070 0.00646
Li8 -0.00643 0.00317 -0.00131
Li9 -0.01201 -0.00606 -0.00461
C1 0.03716 -0.00289 -0.01062
C2 -0.03720 0.00070 0.01010
C3 -0.00308 0.00531 0.00441
C4 -0.00031 -0.00410 -0.00547
C5 -0.00014 0.00159 0.00137
C6 -0.00090 -0.00082 0.00055
C7 0.52273 -0.15250 -0.56025
C8 -0.47283 0.15126 0.56721
C9 -0.00334 -0.00007 0.00018
C10 0.00056 0.00177 -0.00427
C11 -0.00155 0.00299 -0.00032
C12 -0.00128 0.00322 -0.00107
Na1 0.00031 -0.00002 0.00073
Na2 -0.00102 0.00018 -0.00313
Na3 0.00047 0.00006 -0.00008
Na4 -0.00102 -0.00141 -0.00030
Na5 0.00054 -0.00056 -0.00077
Na6 0.00045 0.00010 0.00012
Na7 -0.00007 0.00032 -0.00086
Na8 -0.00534 -0.00299 -0.00233
Na9 0.00049 -0.00041 0.00087
Cu1 -0.00076 0.00041 0.00106
Cu2 -0.00155 0.00140 -0.00113
Cu3 0.00151 -0.00131 0.00019
Cu4 -0.00036 -0.00029 0.00027
Cu5 0.00200 -0.00032 0.00059
Cu6 -0.00078 -0.00010 -0.00005
Cu7 0.00199 0.00003 0.00026
Cu8 -0.00104 -0.00023 -0.00049
Cu9 -0.00058 -0.00126 0.00144
Cu10 -0.00115 -0.00009 -0.00154
Cu11 0.00063 -0.00001 -0.00042
Cu12 -0.00073 0.00178 0.00128
Ga1 0.00055 0.00012 -0.00138
Ga2 0.00044 -0.00074 -0.00010
Ga3 0.00212 -0.00039 0.00071
Ga4 0.00167 -0.00243 0.00110
Ga5 -0.00125 0.00042 0.00047
Ga6 -0.00103 0.00180 -0.00063
Ga7 0.00044 0.00078 0.00143
Ga8 -0.00135 0.00067 -0.00254
Ga9 -0.00050 0.00044 -0.00118
In1 -0.00098 -0.00111 0.00082
In2 -0.00098 -0.00031 0.00084
In3 -0.00117 -0.00262 -0.00110
In4 -0.00005 -0.00069 -0.00047
In5 0.00093 0.00074 0.00011
In6 0.00059 -0.00003 0.00105
In7 -0.00072 -0.00066 -0.00049
In8 -0.00040 0.00047 0.00029
In9 -0.00245 -0.00034 0.00027

C7 moved by -0.00303 0.01469 0.00002
Li1 0.00032 -0.00162 0.00012
Li2 0.00094 -0.00091 0.00209
Li3 0.00174 0.00426 -0.00858
Li4 0.00097 -0.00016 -0.00054
Li5 -0.00039 -0.00123 0.00015
Li6 0.00360 0.00379 -0.00013
Li7 -0.01174 0.01735 0.00626
Li8 -0.00509 0.00704 -0.00127
Li9 0.00606 0.00587 0.00302
C1 0.03720 -0.00305 -0.01058
C2 -0.03711 0.00140 0.00858
C3 -0.00226 0.00717 0.00414
C4 -0.00020 -0.00378 -0.00540
C5 0.00000 0.00081 0.00130
C6 -0.00138 -0.00025 0.00089
C7 0.24674 -0.12081 -0.28730
C8 -0.23936 0.07247 0.29041
C9 -0.00207 0.00001 0.00068
C10 0.00228 0.00029 -0.00113
C11 -0.00037 0.00242 -0.00135
C12 -0.00300 0.00473 -0.00120
Na1 0.00028 -0.00002 0.00089
Na2 -0.00030 -0.00017 -0.00228
Na3 0.00058 -0.00047 -0.00001
Na4 -0.00106 -0.00215 -0.00004
Na5 0.00060 -0.00029 -0.00072
Na6 0.00044 0.00007 0.00000
Na7 -0.00020 -0.00011 -0.00112
Na8 0.00165 0.00455 0.00090
Na9 0.00044 -0.00039 0.00041
Cu1 -0.00091 0.00035 0.00128
Cu2 -0.00093 0.00171 -0.00031
Cu3 0.00167 -0.00123 -0.00054
Cu4 -0.00022 -0.00017 0.00035
Cu5 0.00194 0.00003 0.00083
Cu6 -0.00061 0.00014 0.00024
Cu7 0.00232 0.00026 0.00030
Cu8 -0.00102 -0.00010 -0.00074
Cu9 -0.00068 -0.00120 0.00178
Cu10 -0.00135 0.00045 -0.00181
Cu11 0.00082 0.00001 -0.00014
Cu12 -0.00046 0.00186 0.00074
Ga1 0.00014 0.00014 -0.00128
Ga2 0.00056 -0.00070 -0.00048
Ga3 0.00182 -0.00052 0.00058
Ga4 0.00205 -0.00211 0.00086
Ga5 -0.00140 0.00043 0.00070
Ga6 -0.00071 0.00190 -0.00078
Ga7 0.00082 0.00087 0.00134
Ga8 -0.00087 0.00093 -0.00465
Ga9 -0.00063 0.00059 -0.00069
In1 -0.00062 -0.00103 0.00066
In2 -0.00071 0.00013 0.00117
In3 0.00060 0.00032 0.00274
In4 0.00000 -0.00071 -0.00030
In5 0.00128 0.00084 0.00023
In6 0.00069 0.00010 0.00128
In7 -0.00083 -0.00042 -0.00050
In8 -0.00030 0.00039 0.00060
In9 -0.00177 -0.00008 -0.00181

C7 moved by 0.00303 -0.01469 -0.00002
Li1 0.00101 0.00036 -0.00101
Li2 0.00208 0.00005 0.00103
Li3 -0.00338 -0.00532 0.00964
Li4 0.00181 -0.00118 -0.00048
Li5 -0.00121 0.00046 -0.00136
Li6 -0.00299 -0.00259 -0.00134
Li7 0.00964 -0.01433 -0.00460
Li8 0.00563 -0.00833 0.00335
Li9 -0.00687 -0.00658 -0.00086
C1 0.03642 -0.00150 -0.00983
C2 -0.03696 0.00123 0.01157
C3 -0.00174 0.00500 0.00393
C4 -0.00023 -0.00493 -0.00508
C5 -0.00013 0.00011 0.00106
C6 -0.00091 -0.00128 0.00148
C7 -0.25970 0.13494 0.29885
C8 0.25380 -0.08802 -0.30681
C9 -0.00035 -0.00040 -0.00025
C10 0.00197 0.00218 0.00123
C11 0.00180 -0.00413 0.00033
C12 0.00522 -0.00142 -0.00013
Na1 0.00031 -0.00001 0.00038
Na2 0.00082 0.00062 -0.00030
Na3 -0.00030 0.00079 0.00152
Na4 -0.00053 -0.00031 0.00081
Na5 0.00031 -0.00017 -0.00212
Na6 0.00046 0.00012 -0.00016
Na7 -0.00019 0.00024 -0.00119
Na8 -0.00283 -0.00326 -0.00175
Na9 0.00046 -0.00045 0.00028
Cu1 -0.00078 0.00042 0.00137
Cu2 -0.00138 0.00125 -0.00125
Cu3 0.00164 -0.00116 -0.00001
Cu4 -0.00035 -0.00034 0.00052
Cu5 0.00197 -0.00010 0.00076
Cu6 -0.00076 -0.00005 -0.00066
Cu7 0.00204 -0.00012 0.00027
Cu8 -0.00102 -0.00025 -0.00064
Cu9 -0.00055 -0.00127 0.00133
Cu10 -0.00123 -0.00019 -0.00143
Cu11 0.00065 0.00000 -0.00034
Cu12 -0.00059 0.00186 0.00167
Ga1 0.00047 0.00018 -0.00121
Ga2 0.00011 -0.00040 0.00038
Ga3 0.00213 -0.00039 0.00059
Ga4 0.00155 -0.00223 0.00122
Ga5 -0.00120 0.00017 0.00030
Ga6 -0.00096 0.00172 -0.00072
Ga7 0.00045 0.00075 0.00129
Ga8 -0.00180 -0.00015 -0.00167
Ga9 -0.00061 0.00053 -0.00098
In1 -0.00092 -0.00118 0.00086
In2 -0.00109 -0.00023 0.00125
In3 -0.00051 -0.00087 -0.00104
In4 -0.00011 -0.00071 -0.00041
In5 0.00119 0.00086 -0.00009
In6 0.00059 0.00001 0.00104
In7 -0.00069 -0.00061 -0.00042
In8 -0.00035 0.00047 0.00032
In9 -0.00134 0.00012 -0.00062

C7 moved by -0.00188 -0.00097 0.01485
Li1 0.00075 -0.00027 -0.00029
Li2 0.00197 0.00015 0.00185
Li3 -0.00122 -0.00996 0.03434
Li4 0.00217 -0.00599 -0.00114
Li5 -0.00091 -0.00011 -0.00063
Li6 0.00153 0.00420 -0.00188
Li7 -0.01171 0.01165 0.01818
Li8 0.00281 -0.00262 0.00505
Li9 0.00447 0.00303 0.00711
C1 0.03720 -0.00299 -0.00919
C2 -0.03750 -0.00007 0.01159
C3 -0.00201 0.00672 0.00286
C4 -0.00026 -0.00454 -0.00594
C5 0.00004 0.00164 0.00217
C6 -0.00102 -0.00085 0.00168
C7 0.61782 -0.20330 -0.79399
C8 -0.61827 0.20472 0.72644
C9 -0.00320 0.00130 0.00276
C10 0.00338 0.00043 0.00267
C11 0.00073 -0.00438 -0.00168
C12 0.00354 0.00062 -0.00146
Na1 0.00027 0.00000 -0.00030
Na2 -0.00022 0.00000 -0.00406
Na3 0.00001 0.00022 0.00179
Na4 -0.00085 -0.00084 0.00120
Na5 0.00044 0.00023 -0.00257
Na6 0.00047 0.00007 -0.00089
Na7 -0.00017 -0.00024 -0.00199
Na8 -0.00022 -0.00002 0.00113
Na9 0.00042 -0.00045 -0.00096
Cu1 -0.00070 0.00039 0.00113
Cu2 -0.00125 0.00182 -0.00027
Cu3 0.00171 -0.00120 0.00025
Cu4 -0.00025 -0.00029 0.00053
Cu5 0.00197 -0.00002 0.00083
Cu6 -0.00073 0.00028 0.00041
Cu7 0.00212 -0.00012 0.00074
Cu8 -0.00105 -0.00018 -0.00062
Cu9 -0.00060 -0.00126 0.00141
Cu10 -0.00134 0.00018 -0.00136
Cu11 0.00071 0.00009 -0.00014
Cu12 -0.00018 0.00188 0.00059
Ga1 0.00026 0.00001 -0.00121
Ga2 0.00032 -0.00100 -0.00036
Ga3 0.00211 -0.00049 0.00081
Ga4 0.00194 -0.00233 0.00091
Ga5 -0.00116 0.00032 0.00039
Ga6 -0.00087 0.00187 -0.00039
Ga7 0.00065 0.00077 0.00148
Ga8 -0.00149 0.00021 -0.00279
Ga9 -0.00065 0.00055 -0.00116
In1 -0.00089 -0.00114 0.00080
In2 -0.00067 0.00014 0.00151
In3 0.00033 0.00017 0.00106
In4 -0.00008 -0.00065 0.00006
In5 0.00120 0.00101 -0.00016
In6 0.00045 0.00013 0.00131
In7 -0.00060 -0.00057 -0.00042
In8 -0.00040 0.00042 0.00072
In9 -0.00129 0.00064 -0.00006

C7 moved by 0.00188 0.00097 -0.01485
Li1 0.00059 -0.00100 -0.00060
Li2 0.00105 -0.00101 0.00128
Li3 -0.00058 0.00971 -0.03556
Li4 0.00059 0.00450 0.00014
Li5 -0.00070 -0.00067 -0.00059
Li6 -0.00100 -0.00286 0.00037
Li7 0.00905 -0.00809 -0.01583
Li8 -0.00222 0.00142 -0.00332
Li9 -0.00499 -0.00362 -0.00467
C1 0.03643 -0.00156 -0.01122
C2 -0.03658 0.00272 0.00852
C3 -0.00197 0.00546 0.00519
C4 -0.00017 -0.00416 -0.00455
C5 -0.00019 -0.00069 0.00020
C6 -0.00125 -0.00067 0.00070
C7 -0.58020 0.18881 0.76949
C8 0.58278 -0.19288 -0.70486
C9 0.00075 -0.00165 -0.00225
C10 0.00088 0.00200 -0.00249
C11 0.00073 0.00255 0.00065
C12 -0.00131 0.00273 0.00010
Na1 0.00032 -0.00003 0.00157
Na2 0.00074 0.00048 0.00141
Na3 0.00027 0.00009 -0.00027
Na4 -0.00075 -0.00162 -0.00042
Na5 0.00047 -0.00068 -0.00028
Na6 0.00043 0.00012 0.00072
Na7 -0.00022 0.00034 -0.00033
Na8 -0.00117 0.00101 -0.00215
Na9 0.00048 -0.00039 0.00162
Cu1 -0.00100 0.00039 0.00152
Cu2 -0.00105 0.00113 -0.00128
Cu3 0.00161 -0.00118 -0.00081
Cu4 -0.00032 -0.00022 0.00035
Cu5 0.00193 -0.00005 0.00076
Cu6 -0.00064 -0.00020 -0.00086
Cu7 0.00223 0.00025 -0.00019
Cu8 -0.00099 -0.00017 -0.00077
Cu9 -0.00063 -0.00122 0.00169
Cu10 -0.00124 0.00006 -0.00187
Cu11 0.00077 -0.00008 -0.00033
Cu12 -0.00087 0.00185 0.00183
Ga1 0.00035 0.00031 -0.00127
Ga2 0.00034 -0.00010 0.00027
Ga3 0.00185 -0.00042 0.00035
Ga4 0.00167 -0.00200 0.00119
Ga5 -0.00144 0.00028 0.00059
Ga6 -0.00080 0.00174 -0.00112
Ga7 0.00063 0.00086 0.00115
Ga8 -0.00119 0.00055 -0.00347
Ga9 -0.00059 0.00058 -0.00050
In1 -0.00065 -0.00108 0.00071
In2 -0.00113 -0.00024 0.00092
In3 -0.00023 -0.00070 0.00065
In4 -0.00004 -0.00078 -0.00077
In5 0.00126 0.00068 0.00029
In6 0.00084 -0.00002 0.00100
In7 -0.00092 -0.00046 -0.00049
In8 -0.00025 0.00044 0.00019
In9 -0.00180 -0.00060 -0.00242

C8 moved by 0.01500 0.00000 -0.00003
Li1 0.00085 -0.00083 0.00009
Li2 0.00105 -0.00031 0.00056
Li3 0.00108 -0.00270 0.00251
Li4 0.01407 -0.00702 -0.00367
Li5 -0.00086 -0.00085 0.00006
Li6 0.01347 0.00260 -0.00164
Li7 -0.00380 0.00276 -0.00061
Li8 0.00184 -0.00080 0.00297
Li9 0.00944 0.00596 0.00413
C1 0.03663 -0.00200 -0.01132
C2 -0.03768 -0.00010 0.01026
C3 -0.00069 0.00404 0.00534
C4 -0.00017 -0.00433 -0.00610
C5 -0.00182 0.00350 0.00246
C6 -0.00044 -0.00072 0.00073
C7 0.47419 -0.15635 -0.56818
C8 -0.52531 0.15327 0.56853
C9 0.00370 -0.00275 -0.00602
C10 0.00678 0.00066 0.00134
C11 0.00347 0.00275 0.00144
C12 0.00235 0.00246 -0.00093
Na1 0.00033 -0.00003 0.00075
Na2 0.00094 0.00043 -0.00337
Na3 0.00017 -0.00010 -0.00008
Na4 -0.00078 -0.00100 -0.00028
Na5 0.00022 -0.00069 -0.00089
Na6 0.00044 0.00009 -0.00008
Na7 -0.00024 0.00057 -0.00072
Na8 0.00112 0.00318 0.00061
Na9 0.00057 -0.00045 0.00102
Cu1 -0.00079 0.00039 0.00137
Cu2 -0.00128 0.00138 -0.00108
Cu3 0.00178 -0.00124 0.00002
Cu4 -0.00035 -0.00029 0.00027
Cu5 0.00202 -0.00017 0.00054
Cu6 -0.00067 -0.00005 -0.00012
Cu7 0.00229 0.00014 0.00030
Cu8 -0.00098 -0.00020 -0.00074
Cu9 -0.00065 -0.00120 0.00147
Cu10 -0.00119 0.00005 -0.00157
Cu11 0.00068 0.00002 -0.00034
Cu12 -0.00043 0.00188 0.00156
Ga1 0.00042 0.00016 -0.00136
Ga2 0.00039 -0.00059 -0.00006
Ga3 0.00201 -0.00041 0.00059
Ga4 0.00178 -0.00224 0.00110
Ga5 -0.00134 0.00043 0.00051
Ga6 -0.00089 0.00181 -0.00069
Ga7 0.00056 0.00074 0.00137
Ga8 -0.00130 0.00056 -0.00300
Ga9 -0.00058 0.00041 -0.00075
In1 -0.00079 -0.00112 0.00072
In2 -0.00090 -0.00014 0.00089
In3 -0.00045 -0.00199 -0.00034
In4 -0.00008 -0.00065 -0.00040
In5 0.00126 0.00104 -0.00015
In6 0.00064 -0.00002 0.00108
In7 -0.00074 -0.00060 -0.00049
In8 -0.00028 0.00046 0.00024
In9 -0.00107 0.00017 -0.00004

C8 moved by -0.01500 0.00000 0.00003
Li1 0.00049 -0.00044 -0.00097
Li2 0.00198 -0.00055 0.00253
Li3 -0.00274 0.00146 -0.00134
Li4 -0.01143 0.00616 0.00295
Li5 -0.00075 0.00007 -0.00126
Li6 -0.01364 -0.00189 0.00069
Li7 0.00073 0.00119 0.00285
Li8 -0.00138 -0.00032 -0.00118
Li9 -0.01014 -0.00698 -0.00233
C1 0.03700 -0.00252 -0.00914
C2 -0.03641 0.00275 0.00983
C3 -0.00328 0.00809 0.00274
C4 -0.00025 -0.00436 -0.00438
C5 0.00165 -0.00254 -0.00011
C6 -0.00183 -0.00079 0.00164
C7 -0.47450 0.15157 0.54739
C8 0.52880 -0.15047 -0.55328
C9 -0.00609 0.00241 0.00649
C10 -0.00242 0.00171 -0.00115
C11 -0.00202 -0.00447 -0.00244
C12 -0.00019 0.00092 -0.00041
Na1 0.00026 0.00000 0.00053
Na2 -0.00034 0.00004 0.00069
Na3 0.00011 0.00041 0.00156
Na4 -0.00082 -0.00145 0.00103
Na5 0.00069 0.00024 -0.00193
Na6 0.00046 0.00010 -0.00008
Na7 -0.00015 -0.00046 -0.00159
Na8 -0.00231 -0.00192 -0.00150
Na9 0.00033 -0.00039 -0.00033
Cu1 -0.00090 0.00039 0.00129
Cu2 -0.00103 0.00157 -0.00049
Cu3 0.00154 -0.00114 -0.00058
Cu4 -0.00022 -0.00022 0.00060
Cu5 0.00189 0.00009 0.00104
Cu6 -0.00070 0.00014 -0.00032
Cu7 0.00207 -0.00001 0.00026
Cu8 -0.00106 -0.00015 -0.00065
Cu9 -0.00058 -0.00128 0.00163
Cu10 -0.00139 0.00020 -0.00165
Cu11 0.00080 -0.00001 -0.00015
Cu12 -0.00062 0.00185 0.00087
Ga1 0.00019 0.00016 -0.00113
Ga2 0.00027 -0.00050 -0.00003
Ga3 0.00195 -0.00050 0.00057
Ga4 0.00183 -0.00210 0.00099
Ga5 -0.00125 0.00017 0.00048
Ga6 -0.00078 0.00181 -0.00083
Ga7 0.00071 0.00089 0.00127
Ga8 -0.00138 0.00022 -0.00326
Ga9 -0.00067 0.00072 -0.00091
In1 -0.00074 -0.00109 0.00079
In2 -0.00090 0.00004 0.00153
In3 0.00052 0.00141 0.00202
In4 -0.00003 -0.00078 -0.00031
In5 0.00119 0.00065 0.00028
In6 0.00065 0.00012 0.00123
In7 -0.00078 -0.00043 -0.00042
In8 -0.00036 0.00040 0.00067
In9 -0.00202 -0.00015 -0.00242

C8 moved by -0.00303 0.01469 0.00002
Li1 0.00097 -0.00268 -0.00069
Li2 0.00209 -0.00028 0.00263
Li3 -0.00341 0.00041 -0.00075
Li4 -0.00457 0.01141 0.00676
Li5 -0.00119 -0.00235 -0.00119
Li6 -0.00364 0.00429 -0.00197
Li7 -0.00305 0.00173 0.00252
Li8 -0.00035 0.00352 -0.00227
Li9 0.00181 0.00422 0.00180
C1 0.03725 0.00093 -0.01202
C2 -0.03718 0.00539 0.00707
C3 -0.00398 0.00816 0.00222
C4 -0.00051 -0.00275 -0.00494
C5 -0.00158 0.00502 0.00668
C6 0.00047 0.00106 0.00142
C7 -0.24865 0.08760 0.30018
C8 0.26261 -0.13331 -0.31277
C9 -0.00360 -0.00120 0.00384
C10 0.00107 -0.00027 -0.00064
C11 0.00371 0.00068 0.00100
C12 0.00094 0.00283 -0.00074
Na1 0.00030 -0.00004 0.00125
Na2 0.00058 0.00464 -0.00037
Na3 0.00050 -0.00055 0.00117
Na4 -0.00108 -0.00231 0.00132
Na5 0.00041 -0.00079 -0.00116
Na6 0.00043 0.00009 -0.00094
Na7 0.00008 -0.00105 -0.00223
Na8 0.00155 0.00487 0.00101
Na9 0.00041 -0.00024 0.00000
Cu1 -0.00089 0.00037 0.00130
Cu2 -0.00116 0.00146 -0.00083
Cu3 0.00158 -0.00122 -0.00026
Cu4 -0.00024 -0.00023 0.00045
Cu5 0.00192 -0.00005 0.00084
Cu6 -0.00074 0.00012 -0.00024
Cu7 0.00211 0.00003 0.00035
Cu8 -0.00108 -0.00018 -0.00062
Cu9 -0.00063 -0.00117 0.00160
Cu10 -0.00129 0.00021 -0.00172
Cu11 0.00077 0.00000 -0.00026
Cu12 -0.00066 0.00184 0.00128
Ga1 0.00035 0.00025 -0.00129
Ga2 0.00033 -0.00059 0.00007
Ga3 0.00201 -0.00051 0.00063
Ga4 0.00176 -0.00218 0.00111
Ga5 -0.00129 0.00038 0.00048
Ga6 -0.00087 0.00178 -0.00081
Ga7 0.00063 0.00092 0.00134
Ga8 -0.00117 0.00053 -0.00391
Ga9 -0.00061 0.00065 -0.00105
In1 -0.00087 -0.00119 0.00080
In2 -0.00100 -0.00008 0.00115
In3 0.00003 0.00000 0.00122
In4 -0.00004 -0.00071 -0.00035
In5 0.00111 0.00080 0.00015
In6 0.00065 0.00009 0.00125
In7 -0.00079 -0.00046 -0.00048
In8 -0.00034 0.00026 0.00066
In9 -0.00196 -0.00015 -0.00119

C8 moved by 0.00303 -0.01469 -0.00002
Li1 0.00036 0.00143 -0.00020
Li2 0.00094 -0.00057 0.00046
Li3 0.00179 -0.00154 0.00193
Li4 0.00658 -0.01157 -0.00716
Li5 -0.00040 0.00158 -0.00002
Li6 0.00423 -0.00336 0.00055
Li7 0.00000 0.00220 -0.00023
Li8 0.00101 -0.00487 0.00409
Li9 -0.00261 -0.00505 0.00020
C1 0.03635 -0.00552 -0.00837
C2 -0.03688 -0.00281 0.01312
C3 -0.00002 0.00396 0.00586
C4 0.00008 -0.00595 -0.00551
C5 0.00143 -0.00414 -0.00431
C6 -0.00274 -0.00259 0.00094
C7 0.23674 -0.07451 -0.28837
C8 -0.24775 0.11754 0.29528
C9 0.00135 0.00072 -0.00353
C10 0.00318 0.00279 0.00074
C11 -0.00234 -0.00236 -0.00200
C12 0.00125 0.00053 -0.00059
Na1 0.00029 0.00002 0.00002
Na2 -0.00003 -0.00423 -0.00216
Na3 -0.00022 0.00087 0.00031
Na4 -0.00051 -0.00015 -0.00057
Na5 0.00050 0.00032 -0.00165
Na6 0.00047 0.00011 0.00080
Na7 -0.00047 0.00120 -0.00007
Na8 -0.00271 -0.00363 -0.00199
Na9 0.00049 -0.00060 0.00073
Cu1 -0.00080 0.00041 0.00135
Cu2 -0.00115 0.00149 -0.00074
Cu3 0.00173 -0.00116 -0.00030
Cu4 -0.00034 -0.00028 0.00042
Cu5 0.00199 -0.00003 0.00073
Cu6 -0.00063 -0.00003 -0.00019
Cu7 0.00225 0.00010 0.00021
Cu8 -0.00096 -0.00018 -0.00077
Cu9 -0.00060 -0.00131 0.00150
Cu10 -0.00129 0.00004 -0.00151
Cu11 0.00071 0.00001 -0.00022
Cu12 -0.00038 0.00189 0.00114
Ga1 0.00026 0.00007 -0.00121
Ga2 0.00033 -0.00051 -0.00016
Ga3 0.00194 -0.00039 0.00052
Ga4 0.00185 -0.00216 0.00098
Ga5 -0.00131 0.00022 0.00051
Ga6 -0.00080 0.00184 -0.00070
Ga7 0.00065 0.00070 0.00129
Ga8 -0.00150 0.00025 -0.00237
Ga9 -0.00064 0.00047 -0.00061
In1 -0.00067 -0.00102 0.00071
In2 -0.00079 -0.00002 0.00126
In3 0.00004 -0.00060 0.00043
In4 -0.00008 -0.00072 -0.00036
In5 0.00135 0.00089 -0.00002
In6 0.00064 0.00002 0.00107
In7 -0.00073 -0.00057 -0.00043
In8 -0.00031 0.00060 0.00024
In9 -0.00112 0.00018 -0.00126

C8 moved by -0.00188 -0.00097 0.01485
Li1 0.00046 -0.00034 0.00058
Li2 0.00148 -0.00024 0.00171
Li3 -0.00133 -0.00025 -0.00152
Li4 -0.00301 0.00641 0.01035
Li5 -0.00041 -0.00013 0.00055
Li6 -0.00672 -0.00470 0.01236
Li7 -0.00017 -0.00099 -0.00030
Li8 0.00236 -0.00318 0.00816
Li9 0.00129 0.00153 0.00617
C1 0.03603 -0.00529 -0.00831
C2 -0.03660 -0.00195 0.01182
C3 -0.00108 0.00509 0.00403
C4 -0.00041 -0.00417 -0.00698
C5 -0.00159 0.00367 0.00242
C6 -0.00016 -0.00039 0.00124
C7 -0.58332 0.19628 0.70245
C8 0.59290 -0.19922 -0.75358
C9 -0.00556 0.00533 0.00274
C10 0.00485 -0.00283 0.00236
C11 0.00069 0.00108 -0.00253
C12 0.00018 0.00193 -0.00182
Na1 0.00025 0.00001 -0.00058
Na2 0.00017 0.00028 0.00402
Na3 0.00015 0.00005 0.00129
Na4 -0.00079 -0.00129 0.00094
Na5 0.00050 0.00049 -0.00250
Na6 0.00042 0.00004 -0.00110
Na7 -0.00017 -0.00036 -0.00189
Na8 0.00053 0.00167 0.00278
Na9 0.00051 -0.00047 -0.00145
Cu1 -0.00080 0.00037 0.00133
Cu2 -0.00101 0.00163 -0.00023
Cu3 0.00158 -0.00112 -0.00012
Cu4 -0.00020 -0.00017 0.00066
Cu5 0.00193 0.00003 0.00097
Cu6 -0.00068 0.00013 -0.00030
Cu7 0.00205 0.00003 0.00027
Cu8 -0.00108 -0.00018 -0.00054
Cu9 -0.00058 -0.00120 0.00143
Cu10 -0.00132 0.00007 -0.00156
Cu11 0.00082 0.00006 0.00005
Cu12 -0.00067 0.00193 0.00132
Ga1 0.00029 0.00014 -0.00110
Ga2 0.00030 -0.00067 0.00002
Ga3 0.00207 -0.00045 0.00082
Ga4 0.00179 -0.00218 0.00113
Ga5 -0.00126 0.00028 0.00036
Ga6 -0.00081 0.00174 -0.00072
Ga7 0.00065 0.00083 0.00150
Ga8 -0.00143 0.00012 -0.00301
Ga9 -0.00058 0.00069 -0.00101
In1 -0.00090 -0.00121 0.00082
In2 -0.00086 -0.00013 0.00144
In3 0.00041 0.00052 0.00146
In4 -0.00012 -0.00068 0.00007
In5 0.00119 0.00085 0.00019
In6 0.00059 0.00012 0.00137
In7 -0.00074 -0.00051 -0.00030
In8 -0.00032 0.00044 0.00090
In9 -0.00176 0.00044 -0.00079

C8 moved by 0.00188 0.00097 -0.01485
Li1 0.00087 -0.00094 -0.00148
Li2 0.00155 -0.00062 0.00141
Li3 -0.00030 -0.00095 0.00281
Li4 0.00565 -0.00758 -0.01152
Li5 -0.00120 -0.00066 -0.00178
Li6 0.00675 0.00562 -0.01364
Li7 -0.00286 0.00500 0.00264
Li8 -0.00189 0.00211 -0.00666
Li9 -0.00203 -0.00228 -0.00397
C1 0.03758 0.00074 -0.01213
C2 -0.03746 0.00464 0.00825
C3 -0.00295 0.00711 0.00403
C4 -0.00002 -0.00453 -0.00347
C5 0.00146 -0.00277 -0.00010
C6 -0.00211 -0.00113 0.00113
C7 0.62135 -0.21045 -0.72898
C8 -0.62760 0.21128 0.77447
C9 0.00311 -0.00567 -0.00230
C10 -0.00063 0.00525 -0.00226
C11 0.00076 -0.00283 0.00155
C12 0.00200 0.00144 0.00050
Na1 0.00035 -0.00004 0.00188
Na2 0.00046 0.00027 -0.00580
Na3 0.00013 0.00026 0.00020
Na4 -0.00081 -0.00117 -0.00019
Na5 0.00041 -0.00095 -0.00031
Na6 0.00048 0.00015 0.00096
Na7 -0.00023 0.00048 -0.00041
Na8 -0.00193 -0.00065 -0.00382
Na9 0.00039 -0.00037 0.00215
Cu1 -0.00089 0.00041 0.00132
Cu2 -0.00129 0.00132 -0.00133
Cu3 0.00173 -0.00127 -0.00045
Cu4 -0.00037 -0.00034 0.00021
Cu5 0.00197 -0.00011 0.00062
Cu6 -0.00068 -0.00005 -0.00014
Cu7 0.00231 0.00010 0.00029
Cu8 -0.00097 -0.00018 -0.00085
Cu9 -0.00065 -0.00128 0.00168
Cu10 -0.00126 0.00018 -0.00167
Cu11 0.00066 -0.00005 -0.00054
Cu12 -0.00037 0.00181 0.00110
Ga1 0.00032 0.00018 -0.00140
Ga2 0.00036 -0.00044 -0.00012
Ga3 0.00188 -0.00046 0.00034
Ga4 0.00182 -0.00216 0.00096
Ga5 -0.00133 0.00032 0.00062
Ga6 -0.00086 0.00187 -0.00079
Ga7 0.00062 0.00080 0.00112
Ga8 -0.00125 0.00065 -0.00325
Ga9 -0.00067 0.00043 -0.00065
In1 -0.00063 -0.00101 0.00069
In2 -0.00094 0.00003 0.00097
In3 -0.00033 -0.00111 0.00020
In4 0.00000 -0.00075 -0.00078
In5 0.00127 0.00084 -0.00006
In6 0.00070 -0.00001 0.00094
In7 -0.00078 -0.00052 -0.00061
In8 -0.00033 0.00042 0.00001
In9 -0.00132 -0.00041 -0.00170

C9 moved by 0.01500 0.00000 -0.00003
Li1 0.00065 -0.00103 -0.00014
Li2 0.00151 -0.00050 0.00152
Li3 -0.00083 -0.00061 0.00085
Li4 0.01847 0.00329 -0.00662
Li5 -0.00076 -0.00025 -0.00041
Li6 0.00969 -0.00224 -0.00488
Li7 -0.00174 0.00220 0.00111
Li8 -0.00341 -0.00068 -0.00207
Li9 -0.00012 -0.00004 0.00149
C1 0.03709 -0.00606 -0.01059
C2 -0.03536 0.00279 0.01033
C3 -0.00245 0.00569 0.00413
C4 -0.00108 -0.00519 -0.00374
C5 0.00458 0.00425 -0.00094
C6 0.00208 -0.00027 0.00189
C7 -0.00366 0.00190 0.00497
C8 0.01202 -0.00499 -0.01308
C9 -0.56681 -0.57300 -0.03076
C10 0.53065 0.57393 0.04310
C11 0.00029 -0.00018 0.00041
C12 0.00089 0.00168 -0.00023
Na1 0.00022 0.00015 0.00042
Na2 -0.00655 0.00161 -0.00225
Na3 0.00017 0.00018 0.00058
Na4 -0.00076 -0.00133 0.00031
Na5 0.00138 -0.00283 0.00011
Na6 0.00016 0.00004 -0.00029
Na7 0.00203 0.00339 -0.00010
Na8 0.00051 -0.00113 0.00092
Na9 0.00142 -0.00095 0.00283
Cu1 -0.00084 0.00037 0.00127
Cu2 -0.00116 0.00144 -0.00078
Cu3 0.00172 -0.00121 -0.00034
Cu4 -0.00032 -0.00025 0.00037
Cu5 0.00197 -0.00006 0.00082
Cu6 -0.00069 0.00004 -0.00021
Cu7 0.00218 0.00006 0.00029
Cu8 -0.00092 -0.00015 -0.00064
Cu9 -0.00063 -0.00124 0.00146
Cu10 -0.00128 0.00013 -0.00155
Cu11 0.00073 -0.00004 -0.00013
Cu12 -0.00054 0.00185 0.00116
Ga1 0.00034 0.00018 -0.00136
Ga2 0.00036 -0.00053 -0.00008
Ga3 0.00205 -0.00041 0.00070
Ga4 0.00184 -0.00221 0.00096
Ga5 -0.00124 0.00028 0.00051
Ga6 -0.00090 0.00184 -0.00082
Ga7 0.00048 0.00061 0.00113
Ga8 -0.00132 0.00041 -0.00314
Ga9 -0.00066 0.00054 -0.00076
In1 -0.00065 -0.00100 0.00056
In2 -0.00090 -0.00002 0.00120
In3 -0.00002 -0.00037 0.00093
In4 -0.00007 -0.00063 -0.00051
In5 0.00128 0.00084 0.00006
In6 0.00068 0.00003 0.00110
In7 -0.00076 -0.00061 -0.00032
In8 0.00049 0.00025 0.00045
In9 -0.00151 0.00000 -0.00136

C9 moved by -0.01500 0.00000 0.00003
Li1 0.00069 -0.00025 -0.00073
Li2 0.00151 -0.00034 0.00155
Li3 -0.00078 -0.00059 0.00031
Li4 -0.01517 -0.00420 0.00501
Li5 -0.00086 -0.00053 -0.00078
Li6 -0.00920 0.00326 0.00336
Li7 -0.00131 0.00178 0.00115
Li8 0.00385 -0.00047 0.00370
Li9 -0.00057 -0.00074 0.00062
C1 0.03656 0.00149 -0.00984
C2 -0.03870 -0.00011 0.00974
C3 -0.00152 0.00641 0.00396
C4 0.00066 -0.00352 -0.00674
C5 -0.00474 -0.00325 0.00323
C6 -0.00440 -0.00122 0.00047
C7 -0.00789 0.00279 0.00850
C8 0.00222 -0.00195 -0.00536
C9 0.58069 0.61167 0.03509
C10 -0.54329 -0.61083 -0.04576
C11 0.00114 -0.00150 -0.00140
C12 0.00128 0.00170 -0.00113
Na1 0.00037 -0.00017 0.00086
Na2 0.00734 -0.00114 -0.00028
Na3 0.00011 0.00013 0.00089
Na4 -0.00083 -0.00112 0.00042
Na5 -0.00046 0.00237 -0.00295
Na6 0.00074 0.00014 0.00013
Na7 -0.00256 -0.00333 -0.00222
Na8 -0.00190 0.00237 -0.00197
Na9 -0.00056 0.00013 -0.00226
Cu1 -0.00085 0.00041 0.00139
Cu2 -0.00115 0.00150 -0.00079
Cu3 0.00160 -0.00117 -0.00021
Cu4 -0.00026 -0.00026 0.00050
Cu5 0.00194 -0.00002 0.00075
Cu6 -0.00067 0.00005 -0.00022
Cu7 0.00218 0.00007 0.00027
Cu8 -0.00112 -0.00020 -0.00076
Cu9 -0.00060 -0.00124 0.00164
Cu10 -0.00130 0.00012 -0.00167
Cu11 0.00074 0.00005 -0.00035
Cu12 -0.00050 0.00188 0.00126
Ga1 0.00027 0.00014 -0.00113
Ga2 0.00031 -0.00057 -0.00002
Ga3 0.00191 -0.00050 0.00047
Ga4 0.00177 -0.00213 0.00113
Ga5 -0.00136 0.00033 0.00048
Ga6 -0.00078 0.00177 -0.00069
Ga7 0.00080 0.00101 0.00151
Ga8 -0.00136 0.00036 -0.00312
Ga9 -0.00059 0.00058 -0.00090
In1 -0.00088 -0.00121 0.00095
In2 -0.00090 -0.00008 0.00122
In3 0.00008 -0.00024 0.00072
In4 -0.00005 -0.00079 -0.00021
In5 0.00118 0.00085 0.00007
In6 0.00060 0.00008 0.00121
In7 -0.00076 -0.00042 -0.00059
In8 -0.00115 0.00061 0.00045
In9 -0.00157 0.00002 -0.00110

C9 moved by -0.00303 0.01469 0.00002
Li1 0.00066 -0.00241 -0.00041
Li2 0.00161 -0.00014 0.00210
Li3 -0.00075 -0.00047 0.00004
Li4 0.00383 0.01331 -0.00672
Li5 -0.00082 -0.00225 -0.00071
Li6 -0.00376 0.00408 0.00065
Li7 -0.00131 0.00183 0.00066
Li8 0.00072 -0.00357 -0.00197
Li9 -0.00073 -0.00069 0.00038
C1 0.03647 0.00145 -0.01057
C2 -0.03687 0.00425 0.01031
C3 -0.00142 0.00726 0.00245
C4 0.00060 -0.00063 -0.00938
C5 0.00203 0.00028 0.00056
C6 -0.00373 0.00267 0.00138
C7 -0.00630 0.00260 0.00852
C8 0.00365 -0.00462 -0.00347
C9 -0.45138 -0.55470 -0.03076
C10 0.45645 0.51221 0.03645
C11 0.00112 0.00020 0.00029
C12 0.00065 0.00257 -0.00069
Na1 0.00034 -0.00032 0.00114
Na2 0.00327 0.00326 0.00092
Na3 0.00056 -0.00042 0.00110
Na4 -0.00126 -0.00159 0.00084
Na5 0.00063 -0.00256 -0.00100
Na6 0.00070 -0.00012 -0.00109
Na7 0.00012 0.01016 -0.00024
Na8 -0.00301 0.00650 -0.00401
Na9 -0.00015 0.00065 0.00138
Cu1 -0.00083 0.00044 0.00144
Cu2 -0.00112 0.00151 -0.00067
Cu3 0.00166 -0.00120 -0.00024
Cu4 -0.00027 -0.00024 0.00045
Cu5 0.00195 -0.00005 0.00083
Cu6 -0.00066 0.00010 -0.00022
Cu7 0.00219 0.00007 0.00029
Cu8 -0.00107 -0.00021 -0.00078
Cu9 -0.00064 -0.00121 0.00161
Cu10 -0.00133 0.00016 -0.00168
Cu11 0.00074 0.00000 -0.00019
Cu12 -0.00052 0.00189 0.00125
Ga1 0.00017 0.00011 -0.00117
Ga2 0.00029 -0.00060 0.00004
Ga3 0.00190 -0.00058 0.00052
Ga4 0.00176 -0.00210 0.00121
Ga5 -0.00134 0.00032 0.00046
Ga6 -0.00070 0.00175 -0.00060
Ga7 0.00080 0.00128 0.00176
Ga8 -0.00138 0.00037 -0.00334
Ga9 -0.00059 0.00056 -0.00093
In1 -0.00073 -0.00109 0.00084
In2 -0.00089 -0.00004 0.00119
In3 0.00012 -0.00027 0.00075
In4 -0.00005 -0.00057 -0.00053
In5 0.00117 0.00088 0.00002
In6 0.00055 0.00016 0.00119
In7 -0.00074 -0.00043 -0.00075
In8 -0.00078 0.00016 0.00001
In9 -0.00157 0.00001 -0.00108

C9 moved by 0.00303 -0.01469 -0.00002
Li1 0.00067 0.00116 -0.00047
Li2 0.00141 -0.00071 0.00097
Li3 -0.00085 -0.00074 0.00113
Li4 -0.00083 -0.01484 0.00551
Li5 -0.00078 0.00149 -0.00049
Li6 0.00466 -0.00316 -0.00232
Li7 -0.00176 0.00217 0.00161
Li8 -0.00041 0.00254 0.00359
Li9 0.00006 -0.00006 0.00175
C1 0.03718 -0.00608 -0.00989
C2 -0.03718 -0.00159 0.00978
C3 -0.00257 0.00483 0.00563
C4 -0.00101 -0.00806 -0.00109
C5 -0.00226 0.00059 0.00179
C6 0.00142 -0.00421 0.00096
C7 -0.00523 0.00206 0.00489
C8 0.01068 -0.00226 -0.01509
C9 0.47697 0.56530 0.03391
C10 -0.48060 -0.52117 -0.03828
C11 0.00030 -0.00189 -0.00128
C12 0.00152 0.00081 -0.00063
Na1 0.00025 0.00030 0.00014
Na2 -0.00282 -0.00287 -0.00353
Na3 -0.00028 0.00074 0.00037
Na4 -0.00033 -0.00086 -0.00012
Na5 0.00031 0.00212 -0.00179
Na6 0.00020 0.00031 0.00095
Na7 -0.00045 -0.00896 -0.00176
Na8 0.00148 -0.00537 0.00285
Na9 0.00106 -0.00151 -0.00078
Cu1 -0.00086 0.00034 0.00122
Cu2 -0.00118 0.00144 -0.00090
Cu3 0.00166 -0.00119 -0.00031
Cu4 -0.00031 -0.00027 0.00041
Cu5 0.00196 -0.00003 0.00074
Cu6 -0.00070 -0.00002 -0.00021
Cu7 0.00217 0.00006 0.00027
Cu8 -0.00097 -0.00014 -0.00061
Cu9 -0.00059 -0.00127 0.00149
Cu10 -0.00125 0.00009 -0.00154
Cu11 0.00074 0.00001 -0.00029
Cu12 -0.00052 0.00184 0.00118
Ga1 0.00044 0.00021 -0.00132
Ga2 0.00037 -0.00050 -0.00014
Ga3 0.00206 -0.00032 0.00064
Ga4 0.00185 -0.00225 0.00087
Ga5 -0.00125 0.00028 0.00054
Ga6 -0.00098 0.00187 -0.00091
Ga7 0.00047 0.00033 0.00086
Ga8 -0.00130 0.00040 -0.00292
Ga9 -0.00066 0.00056 -0.00073
In1 -0.00080 -0.00112 0.00067
In2 -0.00091 -0.00006 0.00122
In3 -0.00005 -0.00035 0.00091
In4 -0.00007 -0.00086 -0.00018
In5 0.00129 0.00082 0.00011
In6 0.00074 -0.00006 0.00112
In7 -0.00078 -0.00061 -0.00016
In8 0.00014 0.00071 0.00090
In9 -0.00151 0.00002 -0.00138

C9 moved by -0.00188 -0.00097 0.01485
Li1 0.00119 -0.00020 -0.00002
Li2 0.00137 -0.00064 0.00026
Li3 -0.00072 -0.00053 -0.00038
Li4 -0.00339 -0.00465 0.00797
Li5 -0.00125 0.00017 -0.00010
Li6 -0.00333 0.00121 0.00408
Li7 -0.00141 0.00174 0.00025
Li8 0.00201 0.00027 0.00190
Li9 -0.00041 -0.00102 -0.00030
C1 0.03715 -0.00295 -0.01151
C2 -0.03656 0.00197 0.00981
C3 -0.00231 0.00202 0.00690
C4 -0.00046 -0.00714 -0.00201
C5 -0.00022 0.00048 -0.00213
C6 -0.00148 -0.00103 0.00044
C7 -0.00602 0.00286 0.00939
C8 0.00054 -0.00074 -0.00713
C9 0.07155 0.07460 -0.04282
C10 -0.05980 -0.06762 -0.00696
C11 0.00112 0.00031 0.00037
C12 0.00082 0.00122 -0.00061
Na1 0.00025 -0.00004 0.00107
Na2 -0.00065 0.00112 0.00220
Na3 -0.00028 0.00056 -0.00029
Na4 -0.00027 -0.00081 -0.00071
Na5 0.00105 -0.00058 -0.00107
Na6 0.00055 -0.00023 0.00022
Na7 -0.00002 0.00016 0.00425
Na8 0.00048 -0.00183 0.00386
Na9 0.00124 -0.00058 0.01604
Cu1 -0.00080 0.00053 0.00154
Cu2 -0.00106 0.00152 -0.00046
Cu3 0.00170 -0.00120 -0.00011
Cu4 -0.00026 -0.00027 0.00054
Cu5 0.00196 -0.00013 0.00081
Cu6 -0.00067 0.00012 -0.00007
Cu7 0.00215 0.00004 0.00028
Cu8 -0.00099 -0.00018 -0.00044
Cu9 -0.00063 -0.00119 0.00144
Cu10 -0.00125 0.00011 -0.00134
Cu11 0.00081 0.00006 -0.00013
Cu12 -0.00057 0.00190 0.00145
Ga1 0.00015 0.00017 -0.00083
Ga2 0.00042 -0.00048 -0.00008
Ga3 0.00207 -0.00046 0.00074
Ga4 0.00180 -0.00207 0.00110
Ga5 -0.00121 0.00034 0.00045
Ga6 -0.00060 0.00166 -0.00046
Ga7 0.00042 0.00215 0.00180
Ga8 -0.00131 0.00031 -0.00252
Ga9 -0.00061 0.00062 -0.00097
In1 -0.00080 -0.00107 0.00071
In2 -0.00086 -0.00004 0.00143
In3 0.00015 -0.00039 0.00116
In4 -0.00010 -0.00078 -0.00025
In5 0.00115 0.00081 0.00025
In6 0.00051 0.00007 0.00113
In7 -0.00063 -0.00051 -0.00051
In8 -0.00005 0.00005 0.00105
In9 -0.00164 0.00020 -0.00078

C9 moved by 0.00188 0.00097 -0.01485
Li1 0.00014 -0.00106 -0.00090
Li2 0.00165 -0.00021 0.00281
Li3 -0.00088 -0.00067 0.00154
Li4 0.00683 0.00369 -0.00975
Li5 -0.00036 -0.00094 -0.00113
Li6 0.00399 -0.00019 -0.00563
Li7 -0.00165 0.00225 0.00200
Li8 -0.00160 -0.00132 -0.00037
Li9 -0.00028 0.00026 0.00242
C1 0.03650 -0.00160 -0.00897
C2 -0.03749 0.00075 0.01030
C3 -0.00166 0.01016 0.00116
C4 0.00005 -0.00154 -0.00843
C5 -0.00008 0.00035 0.00451
C6 -0.00084 -0.00056 0.00190
C7 -0.00558 0.00182 0.00405
C8 0.01381 -0.00621 -0.01122
C9 -0.08366 -0.08504 0.04479
C10 0.07323 0.08001 0.00535
C11 0.00034 -0.00204 -0.00137
C12 0.00133 0.00216 -0.00069
Na1 0.00034 0.00002 0.00025
Na2 0.00121 -0.00068 -0.00469
Na3 0.00056 -0.00025 0.00176
Na4 -0.00132 -0.00164 0.00143
Na5 -0.00012 0.00012 -0.00170
Na6 0.00035 0.00041 -0.00033
Na7 -0.00042 0.00001 -0.00645
Na8 -0.00203 0.00307 -0.00505
Na9 -0.00037 -0.00042 -0.01413
Cu1 -0.00089 0.00025 0.00112
Cu2 -0.00125 0.00143 -0.00111
Cu3 0.00162 -0.00119 -0.00045
Cu4 -0.00032 -0.00025 0.00033
Cu5 0.00195 0.00005 0.00076
Cu6 -0.00069 -0.00004 -0.00035
Cu7 0.00221 0.00009 0.00029
Cu8 -0.00105 -0.00017 -0.00095
Cu9 -0.00060 -0.00128 0.00166
Cu10 -0.00133 0.00014 -0.00188
Cu11 0.00067 -0.00005 -0.00035
Cu12 -0.00047 0.00183 0.00098
Ga1 0.00046 0.00015 -0.00166
Ga2 0.00024 -0.00062 -0.00001
Ga3 0.00189 -0.00045 0.00042
Ga4 0.00180 -0.00227 0.00099
Ga5 -0.00138 0.00026 0.00054
Ga6 -0.00107 0.00196 -0.00105
Ga7 0.00084 -0.00050 0.00083
Ga8 -0.00137 0.00046 -0.00373
Ga9 -0.00064 0.00051 -0.00069
In1 -0.00074 -0.00114 0.00080
In2 -0.00094 -0.00007 0.00098
In3 -0.00008 -0.00023 0.00050
In4 -0.00002 -0.00065 -0.00046
In5 0.00131 0.00089 -0.00012
In6 0.00078 0.00003 0.00117
In7 -0.00089 -0.00052 -0.00041
In8 -0.00060 0.00080 -0.00014
In9 -0.00144 -0.00018 -0.00167

C10 moved by 0.01500 0.00000 -0.00003
Li1 0.00062 -0.00091 -0.00088
Li2 0.00155 -0.00028 0.00162
Li3 -0.00071 -0.00045 0.00007
Li4 -0.00187 0.00011 0.00190
Li5 -0.00115 -0.00011 -0.00087
Li6 0.00628 -0.00474 -0.00444
Li7 -0.00112 0.00144 0.00103
Li8 0.01596 0.00427 0.00721
Li9 -0.00099 -0.00090 0.00129
C1 0.04045 -0.00644 -0.00946
C2 -0.03403 0.00816 0.01067
C3 -0.00206 0.00644 0.00391
C4 -0.00010 -0.00369 -0.00664
C5 0.00250 -0.00142 0.00078
C6 -0.00064 -0.00094 0.00145
C7 -0.00418 0.00282 0.00821
C8 0.01172 -0.00358 -0.00586
C9 0.54414 0.60857 0.04096
C10 -0.59385 -0.60650 -0.04269
C11 0.00121 -0.00275 -0.00347
C12 0.00060 0.00189 -0.00107
Na1 0.00017 -0.00011 0.00068
Na2 0.00890 -0.00036 -0.00263
Na3 0.00003 0.00021 0.00106
Na4 -0.00077 -0.00112 0.00061
Na5 0.00244 0.00256 -0.00314
Na6 0.00035 0.00028 0.00005
Na7 0.00036 -0.00292 -0.00222
Na8 0.00325 -0.00044 0.00195
Na9 0.00132 -0.00010 -0.00195
Cu1 -0.00082 0.00047 0.00140
Cu2 -0.00116 0.00148 -0.00074
Cu3 0.00169 -0.00114 -0.00030
Cu4 -0.00028 -0.00028 0.00050
Cu5 0.00187 -0.00003 0.00080
Cu6 -0.00067 0.00010 -0.00022
Cu7 0.00218 0.00006 0.00027
Cu8 -0.00094 -0.00025 -0.00074
Cu9 -0.00063 -0.00119 0.00166
Cu10 -0.00129 0.00013 -0.00162
Cu11 0.00070 0.00001 -0.00017
Cu12 -0.00049 0.00190 0.00121
Ga1 0.00028 0.00016 -0.00111
Ga2 0.00035 -0.00060 -0.00006
Ga3 0.00190 -0.00038 0.00038
Ga4 0.00183 -0.00211 0.00115
Ga5 -0.00125 0.00031 0.00045
Ga6 -0.00080 0.00170 -0.00070
Ga7 0.00056 0.00103 0.00147
Ga8 -0.00140 0.00034 -0.00306
Ga9 -0.00065 0.00053 -0.00078
In1 -0.00061 -0.00103 0.00063
In2 -0.00092 -0.00006 0.00120
In3 0.00001 -0.00020 0.00077
In4 -0.00009 -0.00076 -0.00027
In5 0.00126 0.00089 -0.00003
In6 0.00066 0.00006 0.00093
In7 -0.00071 -0.00045 -0.00026
In8 0.00048 0.00030 0.00012
In9 -0.00147 0.00002 -0.00118

C10 moved by -0.01500 0.00000 0.00003
Li1 0.00071 -0.00036 0.00000
Li2 0.00147 -0.00056 0.00146
Li3 -0.00090 -0.00075 0.00109
Li4 0.00460 -0.00146 -0.00288
Li5 -0.00046 -0.00065 -0.00032
Li6 -0.00534 0.00560 0.00271
Li7 -0.00193 0.00254 0.00123
Li8 -0.01582 -0.00583 -0.00608
Li9 0.00029 0.00012 0.00084
C1 0.03326 0.00177 -0.01096
C2 -0.03995 -0.00544 0.00941
C3 -0.00192 0.00568 0.00417
C4 -0.00032 -0.00500 -0.00386
C5 -0.00264 0.00232 0.00153
C6 -0.00167 -0.00058 0.00090
C7 -0.00734 0.00185 0.00523
C8 0.00252 -0.00331 -0.01254
C9 -0.52978 -0.56977 -0.03777
C10 0.58188 0.57039 0.04087
C11 0.00022 0.00105 0.00244
C12 0.00156 0.00149 -0.00027
Na1 0.00042 0.00009 0.00059
Na2 -0.00941 0.00103 0.00033
Na3 0.00025 0.00010 0.00042
Na4 -0.00082 -0.00133 0.00013
Na5 -0.00141 -0.00296 0.00030
Na6 0.00055 -0.00009 -0.00020
Na7 -0.00077 0.00304 -0.00009
Na8 -0.00453 0.00165 -0.00293
Na9 -0.00042 -0.00074 0.00258
Cu1 -0.00087 0.00031 0.00126
Cu2 -0.00115 0.00147 -0.00083
Cu3 0.00163 -0.00124 -0.00025
Cu4 -0.00030 -0.00023 0.00036
Cu5 0.00204 -0.00005 0.00078
Cu6 -0.00069 -0.00001 -0.00021
Cu7 0.00218 0.00007 0.00029
Cu8 -0.00111 -0.00010 -0.00065
Cu9 -0.00060 -0.00128 0.00143
Cu10 -0.00129 0.00012 -0.00160
Cu11 0.00077 -0.00001 -0.00031
Cu12 -0.00055 0.00183 0.00121
Ga1 0.00033 0.00016 -0.00139
Ga2 0.00032 -0.00050 -0.00004
Ga3 0.00206 -0.00053 0.00078
Ga4 0.00178 -0.00224 0.00094
Ga5 -0.00135 0.00029 0.00054
Ga6 -0.00087 0.00191 -0.00081
Ga7 0.00071 0.00060 0.00116
Ga8 -0.00128 0.00043 -0.00320
Ga9 -0.00061 0.00059 -0.00087
In1 -0.00092 -0.00119 0.00087
In2 -0.00088 -0.00004 0.00121
In3 0.00005 -0.00041 0.00089
In4 -0.00002 -0.00067 -0.00044
In5 0.00120 0.00081 0.00015
In6 0.00062 0.00005 0.00138
In7 -0.00081 -0.00058 -0.00065
In8 -0.00111 0.00056 0.00077
In9 -0.00161 0.00000 -0.00128

C10 moved by -0.00303 0.01469 0.00002
Li1 0.00084 -0.00279 -0.00065
Li2 0.00153 -0.00044 0.00175
Li3 -0.00088 -0.00069 0.00113
Li4 0.00099 -0.00359 0.00339
Li5 -0.00065 -0.00249 -0.00122
Li6 -0.00711 0.01179 0.00489
Li7 -0.00216 0.00282 0.00063
Li8 0.00213 0.01647 0.00556
Li9 0.00059 0.00054 0.00063
C1 0.03502 0.00282 -0.01274
C2 -0.03655 0.00363 0.01236
C3 -0.00194 0.00693 0.00394
C4 -0.00025 -0.00310 -0.00581
C5 0.00060 0.00389 0.00060
C6 -0.00146 0.00198 0.00148
C7 -0.00665 0.00117 0.00551
C8 0.00566 -0.00509 -0.01409
C9 0.48478 0.52291 0.03523
C10 -0.46976 -0.56856 -0.04355
C11 -0.00037 0.00129 0.00354
C12 0.00139 0.00303 0.00143
Na1 0.00050 -0.00023 0.00185
Na2 -0.00287 0.00271 -0.00258
Na3 0.00061 -0.00036 0.00033
Na4 -0.00121 -0.00176 0.00017
Na5 0.00000 0.00635 -0.00133
Na6 0.00049 -0.00025 -0.00048
Na7 -0.00006 -0.00262 -0.00149
Na8 -0.00211 0.00153 -0.00069
Na9 0.00037 0.00119 -0.00218
Cu1 -0.00085 0.00040 0.00143
Cu2 -0.00116 0.00146 -0.00075
Cu3 0.00166 -0.00122 -0.00034
Cu4 -0.00029 -0.00027 0.00045
Cu5 0.00200 -0.00009 0.00075
Cu6 -0.00067 0.00006 -0.00025
Cu7 0.00221 0.00007 0.00029
Cu8 -0.00106 -0.00012 -0.00060
Cu9 -0.00064 -0.00125 0.00153
Cu10 -0.00127 0.00015 -0.00162
Cu11 0.00077 0.00005 -0.00044
Cu12 -0.00054 0.00185 0.00129
Ga1 0.00026 0.00015 -0.00120
Ga2 0.00036 -0.00050 -0.00005
Ga3 0.00188 -0.00041 0.00068
Ga4 0.00182 -0.00218 0.00100
Ga5 -0.00128 0.00036 0.00055
Ga6 -0.00072 0.00168 -0.00078
Ga7 0.00060 0.00119 0.00145
Ga8 -0.00127 0.00042 -0.00321
Ga9 -0.00057 0.00061 -0.00088
In1 -0.00077 -0.00116 0.00100
In2 -0.00090 -0.00004 0.00114
In3 0.00008 -0.00047 0.00089
In4 -0.00005 -0.00054 -0.00061
In5 0.00117 0.00081 0.00013
In6 0.00064 0.00012 0.00122
In7 -0.00081 -0.00052 -0.00052
In8 -0.00040 0.00034 0.00100
In9 -0.00165 -0.00001 -0.00130

C10 moved by 0.00303 -0.01469 -0.00002
Li1 0.00050 0.00150 -0.00023
Li2 0.00150 -0.00041 0.00133
Li3 -0.00073 -0.00051 0.00003
Li4 0.00184 0.00213 -0.00435
Li5 -0.00096 0.00170 0.00002
Li6 0.00820 -0.01053 -0.00659
Li7 -0.00090 0.00118 0.00162
Li8 -0.00210 -0.01768 -0.00431
Li9 -0.00127 -0.00129 0.00149
C1 0.03864 -0.00742 -0.00770
C2 -0.03749 -0.00087 0.00771
C3 -0.00204 0.00519 0.00416
C4 -0.00018 -0.00560 -0.00465
C5 -0.00078 -0.00290 0.00171
C6 -0.00081 -0.00348 0.00088
C7 -0.00491 0.00349 0.00793
C8 0.00856 -0.00188 -0.00440
C9 -0.45858 -0.51179 -0.03297
C10 0.44536 0.56043 0.04252
C11 0.00181 -0.00296 -0.00452
C12 0.00076 0.00034 -0.00277
Na1 0.00009 0.00021 -0.00055
Na2 0.00329 -0.00218 -0.00001
Na3 -0.00033 0.00067 0.00114
Na4 -0.00039 -0.00069 0.00056
Na5 0.00093 -0.00768 -0.00117
Na6 0.00041 0.00044 0.00033
Na7 -0.00035 0.00274 -0.00079
Na8 0.00068 -0.00030 -0.00039
Na9 0.00052 -0.00202 0.00282
Cu1 -0.00084 0.00038 0.00122
Cu2 -0.00115 0.00149 -0.00082
Cu3 0.00166 -0.00117 -0.00022
Cu4 -0.00029 -0.00024 0.00041
Cu5 0.00191 0.00001 0.00083
Cu6 -0.00069 0.00002 -0.00018
Cu7 0.00215 0.00006 0.00028
Cu8 -0.00098 -0.00023 -0.00079
Cu9 -0.00059 -0.00122 0.00157
Cu10 -0.00131 0.00010 -0.00160
Cu11 0.00070 -0.00004 -0.00004
Cu12 -0.00050 0.00188 0.00114
Ga1 0.00035 0.00017 -0.00129
Ga2 0.00031 -0.00060 -0.00005
Ga3 0.00207 -0.00050 0.00049
Ga4 0.00179 -0.00216 0.00108
Ga5 -0.00131 0.00025 0.00044
Ga6 -0.00095 0.00194 -0.00073
Ga7 0.00067 0.00043 0.00117
Ga8 -0.00141 0.00035 -0.00305
Ga9 -0.00068 0.00051 -0.00078
In1 -0.00076 -0.00105 0.00052
In2 -0.00089 -0.00007 0.00127
In3 -0.00001 -0.00014 0.00077
In4 -0.00006 -0.00088 -0.00011
In5 0.00129 0.00088 0.00000
In6 0.00064 -0.00002 0.00110
In7 -0.00072 -0.00051 -0.00039
In8 -0.00025 0.00051 -0.00008
In9 -0.00143 0.00003 -0.00116

C10 moved by -0.00188 -0.00097 0.01485
Li1 0.00023 -0.00076 0.00031
Li2 0.00153 -0.00039 0.00094
Li3 -0.00073 -0.00037 -0.00062
Li4 0.00014 -0.00057 0.00088
Li5 -0.00023 -0.00053 0.00040
Li6 -0.00408 0.00414 0.00651
Li7 -0.00161 0.00187 -0.00080
Li8 0.00050 0.00137 0.00956
Li9 -0.00034 -0.00080 -0.00052
C1 0.03665 -0.00288 -0.01144
C2 -0.03814 -0.00114 0.00658
C3 -0.00220 0.00511 0.00457
C4 -0.00034 -0.00407 -0.00530
C5 -0.00048 0.00022 0.00075
C6 -0.00135 -0.00113 0.00031
C7 -0.00169 0.00203 0.00969
C8 0.00784 -0.00379 -0.00689
C9 -0.06751 -0.07419 -0.00430
C10 0.07700 0.07319 -0.03448
C11 -0.00103 0.00345 0.00326
C12 0.00139 0.00271 0.00054
Na1 0.00019 0.00021 0.00058
Na2 -0.00265 -0.00062 0.00280
Na3 0.00049 -0.00016 -0.00016
Na4 -0.00108 -0.00145 -0.00041
Na5 -0.00061 -0.00198 0.00302
Na6 0.00049 0.00006 0.00024
Na7 -0.00054 0.00132 -0.00112
Na8 0.00064 0.00037 0.00222
Na9 0.00047 -0.00130 0.00650
Cu1 -0.00084 0.00035 0.00111
Cu2 -0.00105 0.00156 -0.00072
Cu3 0.00158 -0.00124 0.00008
Cu4 -0.00024 -0.00021 0.00055
Cu5 0.00201 -0.00002 0.00072
Cu6 -0.00069 -0.00002 -0.00007
Cu7 0.00215 0.00007 0.00034
Cu8 -0.00118 -0.00010 -0.00047
Cu9 -0.00056 -0.00123 0.00137
Cu10 -0.00130 0.00007 -0.00148
Cu11 0.00084 -0.00002 -0.00022
Cu12 -0.00058 0.00187 0.00130
Ga1 0.00029 0.00014 -0.00110
Ga2 0.00035 -0.00049 -0.00003
Ga3 0.00235 -0.00057 0.00084
Ga4 0.00178 -0.00221 0.00099
Ga5 -0.00136 0.00033 0.00050
Ga6 -0.00094 0.00198 -0.00064
Ga7 0.00073 0.00071 0.00128
Ga8 -0.00128 0.00032 -0.00283
Ga9 -0.00063 0.00061 -0.00096
In1 -0.00130 -0.00133 0.00082
In2 -0.00090 -0.00014 0.00140
In3 0.00020 -0.00032 0.00116
In4 -0.00002 -0.00123 0.00040
In5 0.00111 0.00077 0.00032
In6 0.00056 -0.00007 0.00146
In7 -0.00072 -0.00060 -0.00062
In8 -0.00167 0.00089 0.00136
In9 -0.00171 0.00019 -0.00061

C10 moved by 0.00188 0.00097 -0.01485
Li1 0.00111 -0.00052 -0.00123
Li2 0.00150 -0.00046 0.00213
Li3 -0.00087 -0.00083 0.00178
Li4 0.00261 -0.00087 -0.00196
Li5 -0.00139 -0.00026 -0.00164
Li6 0.00499 -0.00304 -0.00810
Li7 -0.00144 0.00213 0.00306
Li8 -0.00032 -0.00269 -0.00846
Li9 -0.00036 0.00004 0.00264
C1 0.03700 -0.00166 -0.00907
C2 -0.03585 0.00399 0.01355
C3 -0.00178 0.00704 0.00353
C4 -0.00008 -0.00463 -0.00515
C5 0.00030 0.00068 0.00159
C6 -0.00095 -0.00039 0.00204
C7 -0.00994 0.00264 0.00373
C8 0.00646 -0.00315 -0.01148
C9 0.05591 0.06395 0.00617
C10 -0.06373 -0.06067 0.03346
C11 0.00253 -0.00519 -0.00427
C12 0.00073 0.00065 -0.00184
Na1 0.00040 -0.00024 0.00075
Na2 0.00306 0.00115 -0.00531
Na3 -0.00021 0.00047 0.00162
Na4 -0.00051 -0.00100 0.00113
Na5 0.00156 0.00136 -0.00570
Na6 0.00041 0.00013 -0.00037
Na7 0.00012 -0.00117 -0.00114
Na8 -0.00206 0.00093 -0.00335
Na9 0.00057 0.00056 -0.00529
Cu1 -0.00085 0.00043 0.00154
Cu2 -0.00126 0.00139 -0.00085
Cu3 0.00174 -0.00115 -0.00063
Cu4 -0.00034 -0.00030 0.00031
Cu5 0.00190 -0.00006 0.00085
Cu6 -0.00067 0.00010 -0.00036
Cu7 0.00220 0.00006 0.00022
Cu8 -0.00087 -0.00025 -0.00092
Cu9 -0.00067 -0.00125 0.00173
Cu10 -0.00128 0.00018 -0.00174
Cu11 0.00064 0.00002 -0.00026
Cu12 -0.00046 0.00186 0.00113
Ga1 0.00032 0.00018 -0.00139
Ga2 0.00032 -0.00061 -0.00006
Ga3 0.00161 -0.00034 0.00032
Ga4 0.00183 -0.00213 0.00109
Ga5 -0.00124 0.00027 0.00049
Ga6 -0.00073 0.00164 -0.00087
Ga7 0.00054 0.00092 0.00135
Ga8 -0.00140 0.00045 -0.00343
Ga9 -0.00063 0.00051 -0.00070
In1 -0.00024 -0.00089 0.00069
In2 -0.00090 0.00003 0.00102
In3 -0.00013 -0.00029 0.00050
In4 -0.00009 -0.00021 -0.00111
In5 0.00135 0.00092 -0.00019
In6 0.00072 0.00018 0.00086
In7 -0.00080 -0.00043 -0.00030
In8 0.00101 -0.00002 -0.00045
In9 -0.00137 -0.00016 -0.00184

C11 moved by 0.01500 0.00000 -0.00003
Li1 -0.00228 -0.00003 0.00216
Li2 0.00154 -0.00038 0.00220
Li3 -0.00083 -0.00086 0.00134
Li4 0.00143 -0.00102 -0.00103
Li5 0.00351 -0.00164 0.00078
Li6 0.01027 0.00356 0.00447
Li7 0.00429 -0.00170 0.00576
Li8 -0.00042 -0.00059 0.00109
Li9 0.02162 0.00859 -0.00614
C1 0.03886 -0.00249 -0.00596
C2 -0.03553 0.00114 0.01103
C3 -0.00153 0.00599 0.00347
C4 0.00263 -0.00687 -0.00414
C5 -0.00038 0.00018 0.00111
C6 -0.00146 0.00027 0.00006
C7 -0.00354 0.00174 0.00694
C8 0.00987 0.00018 -0.00864
C9 -0.00165 0.00014 0.00059
C10 0.00262 0.00023 -0.00171
C11 -0.69170 -0.54561 0.02709
C12 0.63955 0.54437 -0.03337
Na1 0.00030 0.00001 0.00000
Na2 -0.00002 -0.00022 -0.00189
Na3 0.00488 -0.00416 -0.00292
Na4 -0.00219 -0.00190 -0.00082
Na5 0.00094 -0.00030 -0.00205
Na6 0.00044 0.00019 -0.00015
Na7 -0.00022 0.00055 -0.00165
Na8 -0.00071 0.00048 -0.00080
Na9 0.00054 -0.00053 0.00023
Cu1 -0.00083 0.00037 0.00119
Cu2 -0.00122 0.00147 -0.00060
Cu3 0.00161 -0.00125 -0.00017
Cu4 -0.00029 -0.00017 0.00057
Cu5 0.00199 -0.00012 0.00076
Cu6 -0.00057 0.00002 -0.00034
Cu7 0.00215 0.00014 0.00040
Cu8 -0.00109 -0.00025 -0.00054
Cu9 -0.00057 -0.00114 0.00156
Cu10 -0.00134 0.00012 -0.00175
Cu11 0.00075 0.00007 -0.00024
Cu12 -0.00029 0.00187 0.00127
Ga1 0.00047 0.00019 -0.00124
Ga2 0.00036 -0.00064 0.00026
Ga3 0.00224 -0.00044 0.00065
Ga4 0.00177 -0.00227 0.00101
Ga5 -0.00120 0.00036 0.00046
Ga6 -0.00093 0.00185 -0.00079
Ga7 0.00055 0.00071 0.00147
Ga8 -0.00141 0.00065 -0.00333
Ga9 -0.00041 0.00076 -0.00124
In1 -0.00102 -0.00117 0.00090
In2 -0.00101 0.00005 0.00138
In3 0.00076 0.00045 -0.00032
In4 -0.00003 -0.00072 -0.00034
In5 0.00107 0.00063 0.00023
In6 0.00055 0.00006 0.00109
In7 -0.00065 -0.00056 -0.00033
In8 -0.00050 0.00053 0.00049
In9 -0.00172 -0.00088 0.00032

C11 moved by -0.01500 0.00000 0.00003
Li1 0.00368 -0.00131 -0.00306
Li2 0.00149 -0.00046 0.00089
Li3 -0.00077 -0.00035 -0.00016
Li4 0.00132 -0.00038 0.00009
Li5 -0.00521 0.00069 -0.00191
Li6 -0.00976 -0.00200 -0.00559
Li7 -0.00735 0.00584 -0.00358
Li8 0.00081 -0.00040 0.00056
Li9 -0.02153 -0.00855 0.00759
C1 0.03473 -0.00204 -0.01452
C2 -0.03852 0.00152 0.00907
C3 -0.00246 0.00613 0.00460
C4 -0.00305 -0.00184 -0.00633
C5 0.00024 0.00073 0.00126
C6 -0.00081 -0.00179 0.00235
C7 -0.00809 0.00300 0.00644
C8 0.00439 -0.00712 -0.00976
C9 -0.00079 -0.00051 -0.00012
C10 0.00162 0.00226 0.00191
C11 0.72376 0.58815 -0.03064
C12 -0.66853 -0.58623 0.03494
Na1 0.00029 -0.00004 0.00129
Na2 0.00053 0.00069 -0.00071
Na3 -0.00469 0.00438 0.00436
Na4 0.00062 -0.00055 0.00160
Na5 -0.00004 -0.00015 -0.00079
Na6 0.00046 0.00000 -0.00002
Na7 -0.00017 -0.00044 -0.00066
Na8 -0.00061 0.00064 -0.00016
Na9 0.00036 -0.00031 0.00046
Cu1 -0.00086 0.00041 0.00147
Cu2 -0.00110 0.00148 -0.00097
Cu3 0.00171 -0.00114 -0.00039
Cu4 -0.00029 -0.00034 0.00030
Cu5 0.00192 0.00004 0.00081
Cu6 -0.00079 0.00007 -0.00010
Cu7 0.00221 -0.00001 0.00017
Cu8 -0.00095 -0.00010 -0.00084
Cu9 -0.00066 -0.00133 0.00154
Cu10 -0.00124 0.00013 -0.00148
Cu11 0.00072 -0.00006 -0.00024
Cu12 -0.00075 0.00186 0.00117
Ga1 0.00014 0.00013 -0.00126
Ga2 0.00031 -0.00047 -0.00035
Ga3 0.00171 -0.00047 0.00051
Ga4 0.00184 -0.00207 0.00107
Ga5 -0.00140 0.00025 0.00053
Ga6 -0.00074 0.00176 -0.00072
Ga7 0.00072 0.00091 0.00116
Ga8 -0.00126 0.00013 -0.00296
Ga9 -0.00084 0.00037 -0.00042
In1 -0.00051 -0.00104 0.00061
In2 -0.00079 -0.00016 0.00104
In3 -0.00071 -0.00106 0.00199
In4 -0.00008 -0.00071 -0.00038
In5 0.00139 0.00107 -0.00010
In6 0.00074 0.00004 0.00122
In7 -0.00087 -0.00047 -0.00058
In8 -0.00015 0.00033 0.00042
In9 -0.00135 0.00089 -0.00277

C11 moved by -0.00303 0.01469 0.00002
Li1 0.00130 -0.00299 0.00158
Li2 0.00145 -0.00056 0.00154
Li3 -0.00081 -0.00082 0.00171
Li4 0.00140 -0.00264 -0.00030
Li5 -0.00423 0.00263 -0.00168
Li6 0.00152 0.01223 0.00217
Li7 -0.00829 0.00953 -0.00453
Li8 0.00115 0.00525 0.00119
Li9 0.00517 0.01476 -0.00244
C1 0.03596 -0.00351 -0.01219
C2 -0.03685 0.00021 0.00729
C3 -0.00211 0.00695 0.00390
C4 -0.00104 -0.00131 -0.00631
C5 -0.00030 0.00136 0.00122
C6 -0.00080 0.00034 0.00037
C7 -0.01003 0.00498 0.00290
C8 0.01010 -0.00197 -0.00677
C9 -0.00049 0.00093 0.00149
C10 0.00018 0.00317 0.00456
C11 -0.40148 -0.43149 0.02950
C12 0.41262 0.38097 -0.02689
Na1 0.00024 -0.00002 0.00096
Na2 0.00031 0.00021 -0.00226
Na3 -0.00403 0.00593 0.00503
Na4 -0.00052 -0.00225 -0.00074
Na5 0.00051 0.00090 -0.00186
Na6 0.00045 0.00003 -0.00003
Na7 -0.00023 -0.00092 -0.00083
Na8 -0.00059 -0.00144 -0.00048
Na9 0.00037 -0.00036 -0.00040
Cu1 -0.00092 0.00043 0.00164
Cu2 -0.00113 0.00137 -0.00087
Cu3 0.00161 -0.00119 -0.00085
Cu4 -0.00030 -0.00032 0.00048
Cu5 0.00197 0.00000 0.00066
Cu6 -0.00067 -0.00006 -0.00020
Cu7 0.00233 -0.00007 0.00050
Cu8 -0.00103 -0.00016 -0.00071
Cu9 -0.00055 -0.00137 0.00174
Cu10 -0.00124 0.00027 -0.00154
Cu11 0.00084 -0.00008 -0.00023
Cu12 -0.00068 0.00175 0.00200
Ga1 0.00026 0.00024 -0.00108
Ga2 0.00035 -0.00040 0.00002
Ga3 0.00196 -0.00043 0.00057
Ga4 0.00184 -0.00219 0.00093
Ga5 -0.00133 0.00028 0.00057
Ga6 -0.00080 0.00175 -0.00092
Ga7 0.00067 0.00093 0.00123
Ga8 -0.00127 0.00062 -0.00308
Ga9 -0.00068 0.00077 -0.00090
In1 -0.00077 -0.00115 0.00085
In2 -0.00094 -0.00034 0.00111
In3 -0.00018 -0.00103 0.00235
In4 -0.00007 -0.00075 -0.00048
In5 0.00130 0.00092 0.00012
In6 0.00070 0.00009 0.00121
In7 -0.00084 -0.00044 -0.00048
In8 -0.00027 0.00035 0.00058
In9 -0.00106 0.00009 -0.00313

C11 moved by 0.00303 -0.01469 -0.00002
Li1 -0.00004 0.00176 -0.00242
Li2 0.00157 -0.00028 0.00156
Li3 -0.00079 -0.00038 -0.00054
Li4 0.00134 0.00124 -0.00066
Li5 0.00284 -0.00357 0.00064
Li6 -0.00074 -0.01081 -0.00320
Li7 0.00491 -0.00556 0.00652
Li8 -0.00097 -0.00634 0.00054
Li9 -0.00552 -0.01553 0.00434
C1 0.03768 -0.00100 -0.00823
C2 -0.03722 0.00248 0.01285
C3 -0.00186 0.00517 0.00417
C4 0.00067 -0.00748 -0.00412
C5 0.00016 -0.00045 0.00110
C6 -0.00149 -0.00187 0.00200
C7 -0.00157 -0.00027 0.01048
C8 0.00412 -0.00500 -0.01160
C9 -0.00196 -0.00129 -0.00101
C10 0.00409 -0.00073 -0.00448
C11 0.42185 0.43172 -0.03142
C12 -0.42978 -0.37908 0.02654
Na1 0.00036 -0.00001 0.00032
Na2 0.00020 0.00025 -0.00032
Na3 0.00453 -0.00593 -0.00387
Na4 -0.00111 -0.00019 0.00147
Na5 0.00040 -0.00136 -0.00097
Na6 0.00045 0.00016 -0.00012
Na7 -0.00016 0.00105 -0.00148
Na8 -0.00072 0.00256 -0.00049
Na9 0.00053 -0.00048 0.00110
Cu1 -0.00077 0.00035 0.00102
Cu2 -0.00117 0.00158 -0.00070
Cu3 0.00171 -0.00119 0.00030
Cu4 -0.00027 -0.00019 0.00039
Cu5 0.00194 -0.00008 0.00091
Cu6 -0.00069 0.00014 -0.00023
Cu7 0.00203 0.00020 0.00007
Cu8 -0.00102 -0.00019 -0.00068
Cu9 -0.00068 -0.00111 0.00136
Cu10 -0.00133 -0.00002 -0.00168
Cu11 0.00064 0.00009 -0.00026
Cu12 -0.00035 0.00198 0.00043
Ga1 0.00036 0.00008 -0.00142
Ga2 0.00032 -0.00071 -0.00011
Ga3 0.00200 -0.00048 0.00059
Ga4 0.00177 -0.00215 0.00115
Ga5 -0.00126 0.00032 0.00042
Ga6 -0.00088 0.00186 -0.00060
Ga7 0.00060 0.00069 0.00140
Ga8 -0.00140 0.00015 -0.00318
Ga9 -0.00057 0.00035 -0.00076
In1 -0.00076 -0.00107 0.00066
In2 -0.00086 0.00024 0.00130
In3 0.00026 0.00043 -0.00072
In4 -0.00004 -0.00068 -0.00024
In5 0.00116 0.00077 0.00001
In6 0.00059 0.00001 0.00110
In7 -0.00068 -0.00059 -0.00042
In8 -0.00038 0.00051 0.00032
In9 -0.00203 -0.00010 0.00071

C11 moved by -0.00188 -0.00097 0.01485
Li1 -0.00122 -0.00159 0.00070
Li2 0.00152 -0.00054 0.00208
Li3 -0.00052 -0.00028 0.00092
Li4 0.00109 -0.00122 0.00009
Li5 0.00075 -0.00078 0.00459
Li6 0.00212 0.00190 0.00409
Li7 0.00366 -0.00288 0.00989
Li8 0.00150 -0.00005 0.00395
Li9 -0.00841 -0.00598 0.01449
C1 0.04037 -0.00344 -0.00321
C2 -0.03587 0.00072 0.01030
C3 -0.00229 0.00639 0.00330
C4 -0.00035 -0.00454 -0.00627
C5 -0.00014 0.00059 0.00120
C6 -0.00140 -0.00208 0.00209
C7 -0.00596 0.00136 0.00571
C8 0.00840 -0.00221 -0.01114
C9 -0.00030 0.00068 0.00113
C10 -0.00077 0.00475 0.00364
C11 0.15059 0.13970 -0.05872
C12 -0.14758 -0.13385 0.00699
Na1 0.00029 0.00011 -0.00075
Na2 0.00014 -0.00043 -0.00209
Na3 -0.00411 0.00500 0.00712
Na4 -0.00024 -0.00047 0.00191
Na5 0.00138 0.00060 -0.00483
Na6 0.00047 0.00008 -0.00085
Na7 -0.00035 0.00021 -0.00184
Na8 -0.00041 0.00026 0.00030
Na9 0.00045 -0.00049 -0.00090
Cu1 -0.00075 0.00037 0.00123
Cu2 -0.00106 0.00162 -0.00136
Cu3 0.00163 -0.00141 0.00049
Cu4 -0.00019 -0.00014 0.00045
Cu5 0.00190 -0.00005 0.00078
Cu6 -0.00071 -0.00003 -0.00006
Cu7 0.00223 0.00023 0.00005
Cu8 -0.00102 -0.00016 -0.00037
Cu9 -0.00068 -0.00108 0.00146
Cu10 -0.00127 0.00008 -0.00156
Cu11 0.00071 0.00000 -0.00002
Cu12 -0.00069 0.00187 0.00074
Ga1 0.00024 0.00015 -0.00136
Ga2 0.00052 -0.00059 0.00022
Ga3 0.00188 -0.00042 0.00068
Ga4 0.00176 -0.00217 0.00128
Ga5 -0.00135 0.00040 0.00041
Ga6 -0.00079 0.00180 -0.00064
Ga7 0.00070 0.00072 0.00167
Ga8 -0.00097 0.00030 -0.00331
Ga9 -0.00079 0.00009 -0.00056
In1 -0.00071 -0.00106 0.00055
In2 -0.00090 -0.00002 0.00110
In3 -0.00029 -0.00113 0.00097
In4 -0.00011 -0.00064 0.00030
In5 0.00098 0.00075 0.00027
In6 0.00067 -0.00011 0.00130
In7 -0.00085 -0.00065 -0.00031
In8 -0.00035 0.00043 0.00046
In9 -0.00256 -0.00070 0.00109

C11 moved by 0.00188 0.00097 -0.01485
Li1 0.00256 0.00034 -0.00147
Li2 0.00150 -0.00030 0.00099
Li3 -0.00109 -0.00093 0.00022
Li4 0.00166 -0.00017 -0.00101
Li5 -0.00224 -0.00018 -0.00559
Li6 -0.00145 -0.00045 -0.00501
Li7 -0.00716 0.00704 -0.00791
Li8 -0.00118 -0.00100 -0.00217
Li9 0.00836 0.00567 -0.01294
C1 0.03334 -0.00111 -0.01709
C2 -0.03819 0.00194 0.00978
C3 -0.00169 0.00572 0.00479
C4 -0.00005 -0.00413 -0.00424
C5 -0.00001 0.00032 0.00110
C6 -0.00087 0.00050 0.00029
C7 -0.00556 0.00329 0.00776
C8 0.00571 -0.00482 -0.00732
C9 -0.00211 -0.00104 -0.00070
C10 0.00495 -0.00221 -0.00350
C11 -0.15694 -0.14791 0.06322
C12 0.15706 0.14348 -0.01369
Na1 0.00031 -0.00014 0.00202
Na2 0.00036 0.00088 -0.00047
Na3 0.00453 -0.00503 -0.00584
Na4 -0.00134 -0.00196 -0.00123
Na5 -0.00046 -0.00105 0.00195
Na6 0.00042 0.00012 0.00070
Na7 -0.00005 -0.00009 -0.00045
Na8 -0.00091 0.00088 -0.00124
Na9 0.00046 -0.00035 0.00159
Cu1 -0.00094 0.00041 0.00143
Cu2 -0.00125 0.00133 -0.00019
Cu3 0.00168 -0.00097 -0.00105
Cu4 -0.00039 -0.00037 0.00042
Cu5 0.00201 -0.00003 0.00080
Cu6 -0.00066 0.00012 -0.00038
Cu7 0.00213 -0.00010 0.00052
Cu8 -0.00102 -0.00019 -0.00102
Cu9 -0.00055 -0.00140 0.00163
Cu10 -0.00130 0.00017 -0.00167
Cu11 0.00077 0.00001 -0.00046
Cu12 -0.00035 0.00186 0.00170
Ga1 0.00038 0.00017 -0.00113
Ga2 0.00015 -0.00051 -0.00032
Ga3 0.00208 -0.00049 0.00048
Ga4 0.00184 -0.00217 0.00081
Ga5 -0.00125 0.00021 0.00058
Ga6 -0.00089 0.00182 -0.00087
Ga7 0.00057 0.00090 0.00095
Ga8 -0.00172 0.00047 -0.00295
Ga9 -0.00046 0.00103 -0.00111
In1 -0.00083 -0.00116 0.00096
In2 -0.00090 -0.00009 0.00132
In3 0.00036 0.00053 0.00069
In4 -0.00001 -0.00079 -0.00102
In5 0.00148 0.00096 -0.00014
In6 0.00062 0.00022 0.00101
In7 -0.00066 -0.00038 -0.00060
In8 -0.00030 0.00043 0.00046
In9 -0.00053 0.00070 -0.00353

C12 moved by 0.01500 0.00000 -0.00003
Li1 0.01496 0.00231 -0.00642
Li2 0.00141 -0.00053 0.00085
Li3 -0.00107 -0.00024 -0.00027
Li4 0.00143 -0.00052 0.00009
Li5 0.00005 -0.00201 -0.00015
Li6 -0.00155 0.00026 -0.00379
Li7 0.00343 -0.00168 0.00401
Li8 0.00534 -0.00249 -0.00102
Li9 -0.00313 0.00022 0.00166
C1 0.03922 -0.00202 -0.00967
C2 -0.03591 0.00039 0.00444
C3 -0.00137 0.00604 0.00478
C4 0.00358 -0.00242 -0.00646
C5 -0.00055 0.00068 0.00105
C6 -0.00084 -0.00241 0.00433
C7 -0.00344 -0.00137 0.00921
C8 0.00840 -0.00336 -0.00994
C9 -0.00143 -0.00068 -0.00007
C10 0.00165 0.00144 0.00034
C11 0.67036 0.58735 -0.03613
C12 -0.70932 -0.58072 0.04107
Na1 0.00028 -0.00005 0.00122
Na2 0.00025 0.00085 -0.00069
Na3 0.00239 -0.00182 -0.00193
Na4 0.00560 0.00207 0.00337
Na5 0.00114 -0.00051 -0.00013
Na6 0.00047 0.00002 -0.00009
Na7 -0.00038 -0.00027 -0.00068
Na8 -0.00082 0.00132 -0.00030
Na9 0.00040 -0.00034 0.00060
Cu1 -0.00087 0.00042 0.00131
Cu2 -0.00105 0.00142 -0.00059
Cu3 0.00173 -0.00108 -0.00032
Cu4 -0.00029 -0.00032 0.00037
Cu5 0.00192 -0.00006 0.00079
Cu6 -0.00059 0.00008 0.00012
Cu7 0.00217 -0.00009 0.00015
Cu8 -0.00096 -0.00008 -0.00091
Cu9 -0.00063 -0.00131 0.00147
Cu10 -0.00124 0.00007 -0.00155
Cu11 0.00074 -0.00005 -0.00017
Cu12 -0.00062 0.00195 0.00074
Ga1 0.00020 0.00014 -0.00128
Ga2 0.00046 -0.00059 -0.00030
Ga3 0.00176 -0.00054 0.00054
Ga4 0.00186 -0.00211 0.00102
Ga5 -0.00140 0.00027 0.00055
Ga6 -0.00074 0.00182 -0.00071
Ga7 0.00072 0.00091 0.00122
Ga8 -0.00140 -0.00001 -0.00324
Ga9 -0.00065 0.00046 -0.00051
In1 -0.00056 -0.00108 0.00060
In2 -0.00083 -0.00011 0.00110
In3 -0.00018 -0.00086 0.00205
In4 -0.00006 -0.00067 -0.00042
In5 0.00134 0.00102 -0.00003
In6 0.00075 0.00005 0.00120
In7 -0.00085 -0.00044 -0.00061
In8 -0.00017 0.00036 0.00049
In9 -0.00111 0.00091 -0.00254

C12 moved by -0.01500 0.00000 0.00003
Li1 -0.01396 -0.00406 0.00610
Li2 0.00162 -0.00031 0.00225
Li3 -0.00054 -0.00096 0.00145
Li4 0.00133 -0.00087 -0.00104
Li5 -0.00167 0.00114 -0.00107
Li6 0.00204 0.00104 0.00232
Li7 -0.00631 0.00569 -0.00169
Li8 -0.00491 0.00168 0.00280
Li9 0.00241 -0.00095 0.00048
C1 0.03443 -0.00250 -0.01075
C2 -0.03812 0.00228 0.01563
C3 -0.00261 0.00608 0.00329
C4 -0.00397 -0.00633 -0.00401
C5 0.00040 0.00022 0.00129
C6 -0.00144 0.00084 -0.00184
C7 -0.00814 0.00606 0.00420
C8 0.00587 -0.00356 -0.00844
C9 -0.00104 0.00030 0.00055
C10 0.00261 0.00100 -0.00023
C11 -0.63771 -0.54369 0.03222
C12 0.68040 0.53938 -0.04008
Na1 0.00031 0.00002 0.00006
Na2 0.00026 -0.00037 -0.00190
Na3 -0.00206 0.00205 0.00336
Na4 -0.00721 -0.00472 -0.00279
Na5 -0.00021 0.00005 -0.00271
Na6 0.00043 0.00017 -0.00008
Na7 -0.00002 0.00038 -0.00164
Na8 -0.00050 -0.00017 -0.00067
Na9 0.00050 -0.00049 0.00009
Cu1 -0.00082 0.00036 0.00135
Cu2 -0.00126 0.00152 -0.00098
Cu3 0.00159 -0.00131 -0.00024
Cu4 -0.00029 -0.00019 0.00050
Cu5 0.00199 -0.00001 0.00078
Cu6 -0.00077 0.00000 -0.00056
Cu7 0.00219 0.00022 0.00042
Cu8 -0.00108 -0.00028 -0.00048
Cu9 -0.00060 -0.00116 0.00163
Cu10 -0.00133 0.00018 -0.00168
Cu11 0.00073 0.00006 -0.00031
Cu12 -0.00042 0.00178 0.00170
Ga1 0.00042 0.00018 -0.00121
Ga2 0.00021 -0.00052 0.00021
Ga3 0.00220 -0.00037 0.00062
Ga4 0.00175 -0.00224 0.00106
Ga5 -0.00120 0.00034 0.00044
Ga6 -0.00094 0.00179 -0.00081
Ga7 0.00055 0.00072 0.00141
Ga8 -0.00128 0.00078 -0.00305
Ga9 -0.00060 0.00067 -0.00116
In1 -0.00098 -0.00114 0.00091
In2 -0.00097 0.00000 0.00132
In3 0.00026 0.00025 -0.00038
In4 -0.00005 -0.00076 -0.00030
In5 0.00112 0.00068 0.00016
In6 0.00054 0.00006 0.00112
In7 -0.00067 -0.00059 -0.00030
In8 -0.00048 0.00050 0.00042
In9 -0.00197 -0.00092 0.00009

C12 moved by -0.00303 0.01469 0.00002
Li1 0.00259 0.01316 -0.00383
Li2 0.00136 -0.00089 0.00090
Li3 -0.00067 -0.00095 0.00116
Li4 0.00133 -0.00262 -0.00021
Li5 -0.00107 0.00461 -0.00110
Li6 0.00129 -0.00072 -0.00166
Li7 -0.00496 0.00739 -0.00130
Li8 -0.00529 0.00242 0.00276
Li9 0.00098 -0.00231 0.00257
C1 0.03559 -0.00304 -0.01029
C2 -0.03864 0.00030 0.01566
C3 -0.00199 0.00689 0.00364
C4 -0.00095 -0.00246 -0.00548
C5 0.00064 0.00187 -0.00107
C6 -0.00229 0.00142 -0.00466
C7 -0.00779 0.00592 0.00514
C8 0.00762 -0.00218 -0.00863
C9 -0.00120 0.00080 -0.00012
C10 0.00243 0.00258 0.00113
C11 0.43128 0.37983 -0.02893
C12 -0.41588 -0.42325 0.02900
Na1 0.00034 0.00009 0.00029
Na2 0.00027 -0.00093 -0.00162
Na3 -0.00359 0.00561 0.00386
Na4 0.00077 0.00571 0.00203
Na5 -0.00022 0.00091 -0.00150
Na6 0.00045 0.00012 0.00080
Na7 -0.00012 0.00004 -0.00029
Na8 -0.00049 -0.00208 -0.00022
Na9 0.00044 -0.00052 0.00025
Cu1 -0.00080 0.00042 0.00127
Cu2 -0.00127 0.00149 -0.00105
Cu3 0.00162 -0.00117 -0.00018
Cu4 -0.00036 -0.00027 0.00040
Cu5 0.00190 -0.00004 0.00077
Cu6 -0.00078 0.00001 -0.00028
Cu7 0.00209 0.00018 0.00025
Cu8 -0.00094 -0.00013 -0.00062
Cu9 -0.00061 -0.00128 0.00156
Cu10 -0.00132 0.00015 -0.00118
Cu11 0.00068 0.00004 -0.00033
Cu12 -0.00049 0.00189 0.00093
Ga1 0.00030 0.00006 -0.00127
Ga2 0.00026 -0.00006 -0.00014
Ga3 0.00198 -0.00036 0.00059
Ga4 0.00178 -0.00200 0.00097
Ga5 -0.00117 0.00021 0.00042
Ga6 -0.00086 0.00178 -0.00059
Ga7 0.00057 0.00081 0.00120
Ga8 -0.00134 0.00085 -0.00135
Ga9 -0.00070 0.00043 -0.00061
In1 -0.00073 -0.00102 0.00077
In2 -0.00083 0.00009 0.00125
In3 -0.00036 -0.00007 -0.00022
In4 -0.00004 -0.00079 -0.00037
In5 0.00116 0.00076 0.00003
In6 0.00065 0.00007 0.00098
In7 -0.00078 -0.00061 -0.00044
In8 -0.00028 0.00062 0.00024
In9 -0.00156 0.00023 -0.00141

C12 moved by 0.00303 -0.01469 -0.00002
Li1 -0.00155 -0.01444 0.00325
Li2 0.00167 0.00005 0.00218
Li3 -0.00093 -0.00026 0.00002
Li4 0.00143 0.00120 -0.00075
Li5 -0.00030 -0.00536 0.00001
Li6 -0.00070 0.00196 0.00029
Li7 0.00173 -0.00317 0.00333
Li8 0.00535 -0.00323 -0.00089
Li9 -0.00158 0.00151 -0.00046
C1 0.03803 -0.00150 -0.01016
C2 -0.03544 0.00233 0.00453
C3 -0.00199 0.00523 0.00444
C4 0.00061 -0.00624 -0.00498
C5 -0.00078 -0.00096 0.00342
C6 -0.00001 -0.00290 0.00699
C7 -0.00383 -0.00112 0.00826
C8 0.00662 -0.00474 -0.00977
C9 -0.00125 -0.00116 0.00057
C10 0.00184 -0.00010 -0.00101
C11 -0.41065 -0.38012 0.02694
C12 0.39927 0.42492 -0.02937
Na1 0.00025 -0.00012 0.00099
Na2 0.00024 0.00138 -0.00097
Na3 0.00411 -0.00533 -0.00258
Na4 -0.00257 -0.00832 -0.00156
Na5 0.00113 -0.00134 -0.00132
Na6 0.00045 0.00007 -0.00094
Na7 -0.00027 0.00008 -0.00201
Na8 -0.00085 0.00320 -0.00075
Na9 0.00047 -0.00032 0.00045
Cu1 -0.00089 0.00036 0.00138
Cu2 -0.00104 0.00146 -0.00053
Cu3 0.00170 -0.00121 -0.00037
Cu4 -0.00022 -0.00024 0.00047
Cu5 0.00201 -0.00004 0.00081
Cu6 -0.00058 0.00007 -0.00015
Cu7 0.00227 -0.00005 0.00032
Cu8 -0.00110 -0.00022 -0.00077
Cu9 -0.00062 -0.00120 0.00154
Cu10 -0.00126 0.00010 -0.00205
Cu11 0.00080 -0.00003 -0.00015
Cu12 -0.00055 0.00183 0.00149
Ga1 0.00031 0.00025 -0.00123
Ga2 0.00040 -0.00104 0.00005
Ga3 0.00197 -0.00055 0.00057
Ga4 0.00182 -0.00234 0.00111
Ga5 -0.00143 0.00039 0.00058
Ga6 -0.00081 0.00183 -0.00092
Ga7 0.00070 0.00082 0.00143
Ga8 -0.00133 -0.00008 -0.00491
Ga9 -0.00055 0.00069 -0.00104
In1 -0.00080 -0.00119 0.00074
In2 -0.00097 -0.00019 0.00117
In3 0.00042 -0.00054 0.00186
In4 -0.00007 -0.00064 -0.00034
In5 0.00129 0.00094 0.00010
In6 0.00064 0.00003 0.00133
In7 -0.00074 -0.00042 -0.00047
In8 -0.00036 0.00024 0.00067
In9 -0.00152 -0.00021 -0.00103

C12 moved by -0.00188 -0.00097 0.01485
Li1 -0.00376 -0.00300 0.00960
Li2 0.00159 -0.00025 0.00201
Li3 -0.00100 -0.00053 0.00109
Li4 0.00165 -0.00015 0.00017
Li5 -0.00089 -0.00125 0.00379
Li6 0.00071 0.00101 0.00281
Li7 0.00105 -0.00139 0.00792
Li8 -0.00240 -0.00069 0.00672
Li9 -0.00231 -0.00217 0.00091
C1 0.03515 -0.00165 -0.00873
C2 -0.04016 0.00378 0.01665
C3 -0.00171 0.00590 0.00259
C4 -0.00081 -0.00481 -0.00674
C5 -0.00156 -0.00109 0.00231
C6 0.00209 -0.00570 0.00630
C7 -0.00557 0.00215 0.00573
C8 0.00664 -0.00370 -0.01034
C9 -0.00075 -0.00012 0.00038
C10 0.00176 0.00318 0.00122
C11 -0.15528 -0.14145 0.01262
C12 0.16838 0.14839 -0.06087
Na1 0.00030 0.00002 -0.00088
Na2 0.00038 0.00008 -0.00204
Na3 -0.00245 0.00314 0.00562
Na4 -0.00019 -0.00018 0.00469
Na5 -0.00035 -0.00134 -0.00641
Na6 0.00046 0.00015 -0.00159
Na7 -0.00017 0.00081 -0.00228
Na8 -0.00080 0.00092 0.00060
Na9 0.00048 -0.00050 -0.00060
Cu1 -0.00080 0.00040 0.00119
Cu2 -0.00101 0.00146 -0.00081
Cu3 0.00159 -0.00127 -0.00016
Cu4 -0.00029 -0.00026 0.00064
Cu5 0.00188 -0.00008 0.00057
Cu6 -0.00054 0.00004 0.00021
Cu7 0.00224 0.00008 0.00046
Cu8 -0.00105 -0.00013 -0.00049
Cu9 -0.00057 -0.00115 0.00157
Cu10 -0.00126 0.00030 -0.00127
Cu11 0.00084 -0.00001 -0.00001
Cu12 -0.00052 0.00199 0.00092
Ga1 0.00040 0.00024 -0.00126
Ga2 0.00074 -0.00011 0.00042
Ga3 0.00204 -0.00050 0.00082
Ga4 0.00193 -0.00214 0.00114
Ga5 -0.00130 0.00044 0.00040
Ga6 -0.00091 0.00182 -0.00070
Ga7 0.00069 0.00066 0.00162
Ga8 -0.00122 0.00062 -0.00257
Ga9 -0.00061 0.00058 -0.00091
In1 -0.00089 -0.00122 0.00084
In2 -0.00101 -0.00031 0.00113
In3 0.00022 -0.00079 0.00188
In4 -0.00013 -0.00061 0.00017
In5 0.00107 0.00087 0.00025
In6 0.00068 0.00010 0.00125
In7 -0.00086 -0.00052 -0.00036
In8 -0.00024 0.00035 0.00078
In9 -0.00158 -0.00043 -0.00114

C12 moved by 0.00188 0.00097 -0.01485
Li1 0.00450 0.00128 -0.00967
Li2 0.00143 -0.00060 0.00105
Li3 -0.00061 -0.00067 0.00005
Li4 0.00110 -0.00128 -0.00109
Li5 -0.00053 0.00045 -0.00485
Li6 -0.00022 0.00021 -0.00416
Li7 -0.00426 0.00571 -0.00596
Li8 0.00270 -0.00011 -0.00490
Li9 0.00164 0.00140 0.00113
C1 0.03851 -0.00290 -0.01166
C2 -0.03397 -0.00110 0.00348
C3 -0.00226 0.00621 0.00551
C4 0.00047 -0.00379 -0.00377
C5 0.00137 0.00199 -0.00003
C6 -0.00431 0.00416 -0.00397
C7 -0.00597 0.00250 0.00774
C8 0.00758 -0.00324 -0.00808
C9 -0.00169 -0.00024 0.00005
C10 0.00246 -0.00066 -0.00110
C11 0.14927 0.13346 -0.00823
C12 -0.15825 -0.13853 0.05385
Na1 0.00030 -0.00004 0.00217
Na2 0.00013 0.00038 -0.00053
Na3 0.00297 -0.00299 -0.00436
Na4 -0.00149 -0.00240 -0.00422
Na5 0.00126 0.00089 0.00357
Na6 0.00044 0.00004 0.00146
Na7 -0.00023 -0.00069 0.00000
Na8 -0.00051 0.00017 -0.00155
Na9 0.00043 -0.00033 0.00130
Cu1 -0.00089 0.00038 0.00147
Cu2 -0.00130 0.00149 -0.00076
Cu3 0.00173 -0.00111 -0.00040
Cu4 -0.00029 -0.00025 0.00022
Cu5 0.00203 0.00000 0.00101
Cu6 -0.00082 0.00004 -0.00065
Cu7 0.00212 0.00005 0.00011
Cu8 -0.00100 -0.00022 -0.00091
Cu9 -0.00066 -0.00133 0.00153
Cu10 -0.00132 -0.00006 -0.00196
Cu11 0.00064 0.00002 -0.00048
Cu12 -0.00052 0.00173 0.00152
Ga1 0.00020 0.00008 -0.00124
Ga2 -0.00008 -0.00100 -0.00053
Ga3 0.00192 -0.00041 0.00034
Ga4 0.00167 -0.00221 0.00093
Ga5 -0.00129 0.00016 0.00059
Ga6 -0.00076 0.00180 -0.00081
Ga7 0.00058 0.00097 0.00100
Ga8 -0.00147 0.00015 -0.00369
Ga9 -0.00064 0.00054 -0.00074
In1 -0.00064 -0.00099 0.00067
In2 -0.00078 0.00021 0.00130
In3 -0.00016 0.00018 -0.00023
In4 0.00002 -0.00082 -0.00089
In5 0.00139 0.00083 -0.00012
In6 0.00061 0.00000 0.00106
In7 -0.00066 -0.00051 -0.00055
In8 -0.00041 0.00051 0.00013
In9 -0.00150 0.00046 -0.00132

Na1 moved by 0.01500 0.00000 -0.00003
Li1 0.00062 -0.00070 -0.00054
Li2 0.00150 -0.00044 0.00156
Li3 -0.00080 -0.00059 0.00062
Li4 0.00134 -0.00074 -0.00045
Li5 -0.00092 -0.00033 -0.00030
Li6 0.00013 0.00060 -0.00044
Li7 -0.00152 0.00200 0.00114
Li8 0.00019 -0.00044 0.00081
Li9 -0.00034 -0.00037 0.00106
C1 0.03622 -0.00252 -0.00765
C2 -0.03473 0.00098 0.01101
C3 -0.00198 0.00608 0.00401
C4 -0.00018 -0.00434 -0.00527
C5 -0.00028 0.00044 0.00134
C6 -0.00136 -0.00085 0.00095
C7 -0.00580 0.00232 0.00670
C8 0.00717 -0.00345 -0.00926
C9 -0.00130 -0.00016 0.00017
C10 0.00200 0.00141 -0.00006
C11 0.00072 -0.00090 -0.00051
C12 0.00107 0.00174 -0.00066
Na1 -0.01776 0.00015 -0.00456
Na2 0.00008 0.00056 -0.00152
Na3 0.00014 0.00015 0.00076
Na4 -0.00080 -0.00123 0.00038
Na5 0.00561 -0.00017 -0.00047
Na6 0.00123 -0.00041 -0.00010
Na7 -0.00088 0.00020 -0.00108
Na8 -0.00063 0.00054 -0.00045
Na9 0.00097 -0.00143 0.00018
Cu1 -0.00084 0.00030 0.00112
Cu2 -0.00116 0.00145 -0.00074
Cu3 0.00162 -0.00115 -0.00027
Cu4 -0.00032 -0.00026 0.00033
Cu5 0.00192 -0.00007 0.00068
Cu6 -0.00065 0.00005 -0.00026
Cu7 0.00214 0.00005 0.00027
Cu8 -0.00107 -0.00017 -0.00047
Cu9 -0.00069 -0.00122 0.00139
Cu10 -0.00127 0.00013 -0.00160
Cu11 0.00070 -0.00001 -0.00026
Cu12 -0.00048 0.00186 0.00117
Ga1 0.00057 -0.00117 0.00072
Ga2 0.00038 -0.00058 -0.00011
Ga3 0.00168 -0.00025 0.00117
Ga4 0.00173 -0.00221 0.00122
Ga5 -0.00145 0.00027 0.00049
Ga6 -0.00080 0.00197 -0.00130
Ga7 0.00008 0.00147 0.00103
Ga8 -0.00131 0.00035 -0.00308
Ga9 -0.00062 0.00059 -0.00084
In1 -0.00075 -0.00351 -0.00294
In2 -0.00088 -0.00010 0.00118
In3 -0.00002 -0.00032 0.00088
In4 0.01239 0.00068 0.00204
In5 0.00127 0.00090 0.00005
In6 0.00058 0.00006 0.00104
In7 -0.00070 -0.00051 -0.00069
In8 -0.00021 0.00329 0.00145
In9 -0.00155 0.00002 -0.00118

Na1 moved by -0.01500 0.00000 0.00003
Li1 0.00070 -0.00057 -0.00034
Li2 0.00152 -0.00041 0.00151
Li3 -0.00081 -0.00061 0.00054
Li4 0.00142 -0.00067 -0.00049
Li5 -0.00068 -0.00044 -0.00090
Li6 0.00042 0.00067 -0.00097
Li7 -0.00154 0.00199 0.00112
Li8 0.00020 -0.00064 0.00086
Li9 -0.00034 -0.00040 0.00105
C1 0.03747 -0.00202 -0.01272
C2 -0.03933 0.00169 0.00909
C3 -0.00200 0.00604 0.00408
C4 -0.00025 -0.00436 -0.00521
C5 0.00015 0.00048 0.00098
C6 -0.00093 -0.00067 0.00142
C7 -0.00577 0.00236 0.00676
C8 0.00710 -0.00347 -0.00917
C9 -0.00116 -0.00022 0.00028
C10 0.00226 0.00105 0.00016
C11 0.00071 -0.00078 -0.00048
C12 0.00111 0.00165 -0.00067
Na1 0.01815 -0.00028 0.00554
Na2 0.00043 -0.00010 -0.00104
Na3 0.00014 0.00016 0.00071
Na4 -0.00080 -0.00122 0.00035
Na5 -0.00472 -0.00028 -0.00244
Na6 -0.00033 0.00058 -0.00004
Na7 0.00049 -0.00006 -0.00120
Na8 -0.00069 0.00059 -0.00051
Na9 -0.00008 0.00061 0.00053
Cu1 -0.00085 0.00048 0.00155
Cu2 -0.00115 0.00149 -0.00083
Cu3 0.00170 -0.00123 -0.00028
Cu4 -0.00027 -0.00025 0.00054
Cu5 0.00199 -0.00001 0.00089
Cu6 -0.00071 0.00003 -0.00016
Cu7 0.00221 0.00008 0.00030
Cu8 -0.00097 -0.00018 -0.00092
Cu9 -0.00055 -0.00126 0.00170
Cu10 -0.00131 0.00012 -0.00162
Cu11 0.00078 0.00002 -0.00022
Cu12 -0.00056 0.00186 0.00126
Ga1 0.00003 0.00148 -0.00320
Ga2 0.00028 -0.00053 0.00001
Ga3 0.00226 -0.00066 -0.00003
Ga4 0.00187 -0.00214 0.00086
Ga5 -0.00115 0.00034 0.00050
Ga6 -0.00087 0.00164 -0.00020
Ga7 0.00121 0.00022 0.00157
Ga8 -0.00137 0.00042 -0.00318
Ga9 -0.00062 0.00053 -0.00082
In1 -0.00075 0.00132 0.00447
In2 -0.00092 0.00000 0.00124
In3 0.00008 -0.00029 0.00078
In4 -0.01233 -0.00207 -0.00249
In5 0.00119 0.00080 0.00008
In6 0.00071 0.00005 0.00127
In7 -0.00082 -0.00052 -0.00022
In8 -0.00046 -0.00243 -0.00053
In9 -0.00153 0.00001 -0.00128

Na1 moved by -0.00303 0.01469 0.00002
Li1 0.00083 -0.00086 -0.00022
Li2 0.00155 -0.00040 0.00148
Li3 -0.00079 -0.00060 0.00055
Li4 0.00145 -0.00058 -0.00044
Li5 -0.00088 -0.00068 -0.00055
Li6 0.00034 0.00068 -0.00099
Li7 -0.00151 0.00199 0.00110
Li8 0.00017 -0.00055 0.00069
Li9 -0.00035 -0.00039 0.00103
C1 0.03706 -0.00110 -0.01329
C2 -0.03816 0.00231 0.00944
C3 -0.00206 0.00604 0.00408
C4 -0.00018 -0.00417 -0.00532
C5 0.00018 0.00019 0.00106
C6 -0.00130 -0.00079 0.00079
C7 -0.00577 0.00234 0.00675
C8 0.00711 -0.00350 -0.00918
C9 -0.00105 -0.00047 0.00021
C10 0.00206 0.00095 0.00026
C11 0.00074 -0.00083 -0.00037
C12 0.00106 0.00178 -0.00064
Na1 0.00412 -0.02498 0.00190
Na2 0.00070 0.00168 -0.00235
Na3 0.00015 0.00016 0.00071
Na4 -0.00082 -0.00123 0.00035
Na5 -0.00074 -0.00146 -0.00175
Na6 -0.00016 0.00111 -0.00027
Na7 0.00022 0.00282 0.00119
Na8 -0.00072 0.00069 -0.00045
Na9 -0.00056 0.00122 0.00059
Cu1 -0.00082 0.00039 0.00136
Cu2 -0.00113 0.00145 -0.00075
Cu3 0.00161 -0.00114 -0.00020
Cu4 -0.00024 -0.00044 0.00078
Cu5 0.00193 -0.00004 0.00102
Cu6 -0.00073 0.00009 -0.00013
Cu7 0.00224 0.00011 0.00027
Cu8 -0.00096 -0.00045 -0.00094
Cu9 -0.00074 -0.00120 0.00162
Cu10 -0.00133 0.00011 -0.00167
Cu11 0.00061 0.00010 -0.00020
Cu12 -0.00058 0.00185 0.00116
Ga1 -0.00082 0.00065 -0.00331
Ga2 0.00030 -0.00050 0.00010
Ga3 0.00202 -0.00072 0.00073
Ga4 0.00171 -0.00205 0.00122
Ga5 -0.00137 0.00028 0.00033
Ga6 -0.00040 0.00148 -0.00091
Ga7 0.00215 0.01079 -0.00371
Ga8 -0.00139 0.00045 -0.00326
Ga9 -0.00057 0.00041 -0.00081
In1 -0.00261 0.00123 0.00586
In2 -0.00088 -0.00006 0.00132
In3 0.00006 -0.00034 0.00081
In4 -0.00220 -0.00183 -0.00062
In5 0.00111 0.00089 0.00001
In6 0.00069 0.00005 0.00148
In7 -0.00135 -0.00071 -0.00046
In8 0.00250 0.00784 0.00355
In9 -0.00151 -0.00005 -0.00121

Na1 moved by 0.00303 -0.01469 -0.00002
Li1 0.00051 -0.00040 -0.00066
Li2 0.00147 -0.00045 0.00159
Li3 -0.00082 -0.00060 0.00061
Li4 0.00130 -0.00083 -0.00050
Li5 -0.00072 -0.00009 -0.00065
Li6 0.00022 0.00058 -0.00043
Li7 -0.00155 0.00200 0.00116
Li8 0.00022 -0.00052 0.00097
Li9 -0.00033 -0.00037 0.00108
C1 0.03659 -0.00348 -0.00705
C2 -0.03590 0.00034 0.01066
C3 -0.00193 0.00608 0.00401
C4 -0.00024 -0.00454 -0.00516
C5 -0.00031 0.00073 0.00127
C6 -0.00098 -0.00075 0.00157
C7 -0.00579 0.00234 0.00671
C8 0.00715 -0.00343 -0.00924
C9 -0.00140 0.00009 0.00024
C10 0.00221 0.00151 -0.00017
C11 0.00069 -0.00086 -0.00062
C12 0.00112 0.00160 -0.00069
Na1 -0.00354 0.02521 -0.00115
Na2 -0.00019 -0.00119 -0.00025
Na3 0.00014 0.00015 0.00076
Na4 -0.00077 -0.00122 0.00038
Na5 0.00165 0.00100 -0.00105
Na6 0.00107 -0.00093 0.00013
Na7 -0.00062 -0.00275 -0.00353
Na8 -0.00061 0.00044 -0.00051
Na9 0.00144 -0.00202 0.00013
Cu1 -0.00087 0.00039 0.00130
Cu2 -0.00118 0.00150 -0.00082
Cu3 0.00171 -0.00124 -0.00035
Cu4 -0.00035 -0.00007 0.00008
Cu5 0.00198 -0.00004 0.00055
Cu6 -0.00064 -0.00001 -0.00030
Cu7 0.00211 0.00002 0.00030
Cu8 -0.00109 0.00009 -0.00045
Cu9 -0.00050 -0.00128 0.00148
Cu10 -0.00125 0.00014 -0.00155
Cu11 0.00086 -0.00009 -0.00028
Cu12 -0.00046 0.00188 0.00127
Ga1 0.00145 -0.00034 0.00084
Ga2 0.00037 -0.00060 -0.00020
Ga3 0.00193 -0.00019 0.00043
Ga4 0.00190 -0.00230 0.00086
Ga5 -0.00123 0.00033 0.00066
Ga6 -0.00127 0.00214 -0.00061
Ga7 -0.00091 -0.00963 0.00656
Ga8 -0.00129 0.00032 -0.00300
Ga9 -0.00068 0.00071 -0.00085
In1 0.00105 -0.00342 -0.00425
In2 -0.00092 -0.00004 0.00110
In3 0.00000 -0.00027 0.00085
In4 0.00206 0.00040 -0.00012
In5 0.00135 0.00081 0.00012
In6 0.00059 0.00005 0.00084
In7 -0.00017 -0.00033 -0.00045
In8 -0.00304 -0.00670 -0.00252
In9 -0.00157 0.00007 -0.00125

Na1 moved by -0.00188 -0.00097 0.01485
Li1 -0.00022 0.00070 0.00102
Li2 0.00158 -0.00032 0.00206
Li3 -0.00085 -0.00073 0.00118
Li4 0.00138 -0.00073 -0.00011
Li5 0.00001 0.00083 0.00118
Li6 0.00094 -0.00084 0.00090
Li7 -0.00146 0.00181 0.00203
Li8 -0.00070 -0.00151 0.00230
Li9 -0.00028 -0.00046 0.00204
C1 0.03641 -0.00436 0.01522
C2 -0.03237 0.00104 0.01192
C3 -0.00206 0.00602 0.00327
C4 -0.00034 -0.00528 -0.00642
C5 0.00008 -0.00008 0.00138
C6 -0.00144 -0.00202 0.00103
C7 -0.00586 0.00259 0.00581
C8 0.00724 -0.00282 -0.01037
C9 -0.00145 0.00029 0.00065
C10 0.00220 0.00245 0.00005
C11 0.00007 -0.00064 -0.00195
C12 0.00166 0.00145 -0.00213
Na1 -0.00235 0.00206 -0.04308
Na2 -0.00020 -0.00212 -0.00130
Na3 0.00011 0.00025 0.00161
Na4 -0.00081 -0.00113 0.00120
Na5 0.00050 -0.00046 -0.00105
Na6 0.00028 0.00043 -0.00123
Na7 0.00012 0.00339 -0.00071
Na8 -0.00063 0.00057 0.00015
Na9 0.00074 -0.00081 -0.00080
Cu1 -0.00077 0.00050 0.00103
Cu2 -0.00112 0.00155 -0.00091
Cu3 0.00154 -0.00124 -0.00016
Cu4 -0.00030 0.00007 0.00021
Cu5 0.00202 -0.00010 0.00077
Cu6 -0.00075 0.00005 -0.00033
Cu7 0.00218 0.00010 0.00023
Cu8 -0.00072 -0.00036 -0.00103
Cu9 -0.00064 -0.00115 0.00154
Cu10 -0.00133 0.00020 -0.00180
Cu11 0.00071 -0.00003 0.00039
Cu12 -0.00045 0.00192 0.00117
Ga1 0.00231 -0.00139 0.00118
Ga2 0.00017 -0.00064 0.00013
Ga3 0.00263 -0.00055 0.00104
Ga4 0.00194 -0.00231 0.00101
Ga5 -0.00134 0.00035 0.00048
Ga6 -0.00196 0.00151 0.00028
Ga7 0.00032 -0.00567 0.00283
Ga8 -0.00136 0.00059 -0.00368
Ga9 -0.00073 0.00052 -0.00088
In1 -0.00426 0.00392 0.00742
In2 -0.00091 0.00005 0.00112
In3 0.00017 -0.00028 0.00059
In4 0.00043 -0.00036 0.00118
In5 0.00134 0.00072 0.00003
In6 0.00051 0.00027 0.00152
In7 -0.00073 -0.00070 -0.00015
In8 0.00027 0.00291 0.00034
In9 -0.00147 -0.00003 -0.00155

Na1 moved by 0.00188 0.00097 -0.01485
Li1 0.00156 -0.00197 -0.00191
Li2 0.00145 -0.00053 0.00101
Li3 -0.00075 -0.00047 -0.00003
Li4 0.00137 -0.00067 -0.00084
Li5 -0.00162 -0.00161 -0.00239
Li6 -0.00038 0.00211 -0.00233
Li7 -0.00160 0.00218 0.00022
Li8 0.00110 0.00044 -0.00065
Li9 -0.00040 -0.00030 0.00008
C1 0.03705 0.00000 -0.03732
C2 -0.04183 0.00167 0.00787
C3 -0.00193 0.00610 0.00483
C4 -0.00009 -0.00342 -0.00405
C5 -0.00021 0.00100 0.00094
C6 -0.00084 0.00049 0.00132
C7 -0.00570 0.00210 0.00766
C8 0.00703 -0.00411 -0.00804
C9 -0.00102 -0.00067 -0.00020
C10 0.00206 0.00001 0.00004
C11 0.00136 -0.00105 0.00097
C12 0.00051 0.00194 0.00081
Na1 0.00337 -0.00230 0.04610
Na2 0.00072 0.00261 -0.00127
Na3 0.00017 0.00006 -0.00015
Na4 -0.00078 -0.00132 -0.00047
Na5 0.00043 0.00001 -0.00174
Na6 0.00061 -0.00024 0.00109
Na7 -0.00052 -0.00329 -0.00158
Na8 -0.00069 0.00056 -0.00111
Na9 0.00016 -0.00003 0.00151
Cu1 -0.00093 0.00028 0.00161
Cu2 -0.00119 0.00140 -0.00066
Cu3 0.00178 -0.00114 -0.00039
Cu4 -0.00028 -0.00057 0.00066
Cu5 0.00189 0.00002 0.00080
Cu6 -0.00061 0.00003 -0.00010
Cu7 0.00218 0.00003 0.00034
Cu8 -0.00133 0.00001 -0.00036
Cu9 -0.00060 -0.00132 0.00157
Cu10 -0.00125 0.00005 -0.00142
Cu11 0.00076 0.00004 -0.00086
Cu12 -0.00059 0.00182 0.00126
Ga1 -0.00164 0.00164 -0.00360
Ga2 0.00050 -0.00046 -0.00023
Ga3 0.00133 -0.00035 0.00012
Ga4 0.00168 -0.00204 0.00107
Ga5 -0.00126 0.00025 0.00050
Ga6 0.00026 0.00208 -0.00174
Ga7 0.00096 0.00724 -0.00023
Ga8 -0.00131 0.00018 -0.00257
Ga9 -0.00052 0.00061 -0.00078
In1 0.00261 -0.00596 -0.00572
In2 -0.00089 -0.00016 0.00129
In3 -0.00010 -0.00033 0.00107
In4 -0.00060 -0.00106 -0.00193
In5 0.00112 0.00097 0.00010
In6 0.00078 -0.00017 0.00080
In7 -0.00079 -0.00034 -0.00076
In8 -0.00092 -0.00208 0.00054
In9 -0.00161 0.00005 -0.00091

Na2 moved by 0.01500 0.00000 -0.00003
Li1 0.00028 -0.00065 -0.00035
Li2 0.00152 -0.00039 0.00160
Li3 -0.00079 -0.00056 0.00063
Li4 0.00388 -0.00456 0.00489
Li5 -0.00056 -0.00020 -0.00051
Li6 0.00527 0.00430 0.00449
Li7 -0.00157 0.00197 0.00115
Li8 0.00089 -0.00383 -0.00277
Li9 -0.00031 -0.00032 0.00130
C1 0.03724 -0.00464 -0.01056
C2 -0.03600 0.00257 0.01045
C3 -0.00213 0.00607 0.00394
C4 -0.00037 -0.00437 -0.00543
C5 0.00117 0.00085 0.00053
C6 0.00006 -0.00094 0.00166
C7 -0.00450 0.00203 0.00640
C8 0.00775 -0.00302 -0.00925
C9 -0.00828 0.00149 -0.00150
C10 0.01178 -0.00013 -0.00191
C11 0.00044 -0.00084 -0.00063
C12 0.00108 0.00171 -0.00054
Na1 0.00013 0.00041 0.00019
Na2 -0.02314 0.00235 -0.00116
Na3 0.00017 0.00014 0.00077
Na4 -0.00083 -0.00125 0.00040
Na5 0.00146 -0.00110 -0.00130
Na6 -0.00014 0.00048 0.00024
Na7 0.00098 -0.00020 -0.00119
Na8 0.00059 0.00252 -0.00386
Na9 0.00500 -0.00070 -0.00012
Cu1 -0.00083 0.00045 0.00135
Cu2 -0.00117 0.00145 -0.00074
Cu3 0.00174 -0.00117 -0.00035
Cu4 -0.00031 -0.00027 0.00043
Cu5 0.00190 -0.00005 0.00085
Cu6 -0.00068 0.00007 -0.00021
Cu7 0.00218 0.00005 0.00028
Cu8 -0.00084 -0.00021 -0.00066
Cu9 -0.00066 -0.00122 0.00159
Cu10 -0.00128 0.00015 -0.00157
Cu11 0.00070 -0.00002 -0.00012
Cu12 -0.00051 0.00188 0.00118
Ga1 0.00029 0.00018 -0.00122
Ga2 0.00036 -0.00056 -0.00008
Ga3 0.00197 -0.00033 0.00065
Ga4 0.00184 -0.00215 0.00105
Ga5 -0.00121 0.00030 0.00049
Ga6 -0.00082 0.00174 -0.00075
Ga7 0.00044 0.00086 0.00133
Ga8 -0.00135 0.00038 -0.00305
Ga9 -0.00067 0.00055 -0.00075
In1 -0.00043 -0.00083 0.00043
In2 -0.00091 -0.00003 0.00120
In3 -0.00002 -0.00030 0.00088
In4 -0.00012 -0.00066 -0.00049
In5 0.00129 0.00087 0.00002
In6 0.00073 -0.00001 0.00090
In7 -0.00068 -0.00049 -0.00010
In8 -0.00052 0.00022 0.00105
In9 -0.00149 -0.00001 -0.00130

Na2 moved by -0.01500 0.00000 0.00003
Li1 0.00106 -0.00062 -0.00053
Li2 0.00151 -0.00045 0.00147
Li3 -0.00082 -0.00064 0.00053
Li4 -0.00108 0.00320 -0.00588
Li5 -0.00104 -0.00058 -0.00069
Li6 -0.00473 -0.00311 -0.00600
Li7 -0.00149 0.00203 0.00111
Li8 -0.00054 0.00274 0.00441
Li9 -0.00037 -0.00044 0.00081
C1 0.03640 0.00012 -0.00990
C2 -0.03808 0.00009 0.00964
C3 -0.00186 0.00605 0.00416
C4 -0.00006 -0.00433 -0.00505
C5 -0.00134 0.00004 0.00179
C6 -0.00231 -0.00059 0.00070
C7 -0.00704 0.00265 0.00708
C8 0.00647 -0.00391 -0.00915
C9 0.00561 -0.00186 0.00193
C10 -0.00653 0.00238 0.00173
C11 0.00099 -0.00084 -0.00034
C12 0.00110 0.00168 -0.00079
Na1 0.00048 -0.00043 0.00110
Na2 0.02295 -0.00162 -0.00094
Na3 0.00011 0.00017 0.00070
Na4 -0.00077 -0.00120 0.00033
Na5 -0.00055 0.00062 -0.00151
Na6 0.00104 -0.00030 -0.00039
Na7 -0.00137 0.00034 -0.00110
Na8 -0.00193 -0.00137 0.00286
Na9 -0.00410 -0.00013 0.00092
Cu1 -0.00086 0.00033 0.00131
Cu2 -0.00114 0.00150 -0.00083
Cu3 0.00158 -0.00121 -0.00021
Cu4 -0.00027 -0.00024 0.00043
Cu5 0.00201 -0.00003 0.00073
Cu6 -0.00069 0.00001 -0.00022
Cu7 0.00218 0.00008 0.00028
Cu8 -0.00120 -0.00014 -0.00074
Cu9 -0.00057 -0.00126 0.00151
Cu10 -0.00130 0.00011 -0.00165
Cu11 0.00078 0.00003 -0.00037
Cu12 -0.00053 0.00185 0.00124
Ga1 0.00032 0.00014 -0.00127
Ga2 0.00030 -0.00054 -0.00002
Ga3 0.00199 -0.00058 0.00051
Ga4 0.00177 -0.00220 0.00103
Ga5 -0.00138 0.00031 0.00050
Ga6 -0.00085 0.00188 -0.00076
Ga7 0.00083 0.00076 0.00129
Ga8 -0.00133 0.00039 -0.00320
Ga9 -0.00058 0.00058 -0.00090
In1 -0.00110 -0.00138 0.00108
In2 -0.00089 -0.00007 0.00121
In3 0.00008 -0.00032 0.00078
In4 0.00000 -0.00076 -0.00023
In5 0.00117 0.00082 0.00011
In6 0.00056 0.00012 0.00141
In7 -0.00084 -0.00054 -0.00081
In8 -0.00013 0.00064 -0.00024
In9 -0.00159 0.00003 -0.00116

Na2 moved by -0.00303 0.01469 0.00002
Li1 -0.00073 0.00181 -0.00042
Li2 0.00149 -0.00049 0.00138
Li3 -0.00087 -0.00066 0.00073
Li4 -0.00366 0.00144 -0.00763
Li5 0.00054 0.00143 0.00000
Li6 0.00375 0.00015 0.00268
Li7 -0.00156 0.00197 0.00137
Li8 -0.00383 0.00255 0.00729
Li9 -0.00033 -0.00045 0.00131
C1 0.03499 -0.00423 -0.01035
C2 -0.03653 -0.00186 0.00957
C3 -0.00190 0.00595 0.00412
C4 -0.00004 -0.00561 -0.00461
C5 0.00248 0.00438 0.00160
C6 -0.00406 -0.00377 0.00022
C7 -0.00597 0.00201 0.00654
C8 0.00719 0.00093 -0.00886
C9 0.00151 0.00284 0.00185
C10 -0.00035 0.00377 -0.00040
C11 0.00032 -0.00096 -0.00117
C12 0.00169 0.00065 -0.00083
Na1 0.00065 0.00140 -0.00144
Na2 0.00682 -0.01887 -0.00174
Na3 0.00005 0.00040 0.00069
Na4 -0.00073 -0.00100 0.00015
Na5 -0.00067 0.00205 -0.00164
Na6 0.00074 0.00260 0.00293
Na7 -0.00082 0.00220 -0.00090
Na8 0.00128 0.00022 -0.00343
Na9 -0.00027 -0.00159 0.00062
Cu1 -0.00090 0.00040 0.00124
Cu2 -0.00116 0.00151 -0.00087
Cu3 0.00164 -0.00115 -0.00019
Cu4 -0.00027 -0.00015 0.00048
Cu5 0.00199 -0.00002 0.00072
Cu6 -0.00066 0.00001 -0.00023
Cu7 0.00214 0.00006 0.00022
Cu8 -0.00101 -0.00015 -0.00065
Cu9 -0.00056 -0.00126 0.00147
Cu10 -0.00129 0.00013 -0.00159
Cu11 0.00070 -0.00001 -0.00028
Cu12 -0.00052 0.00187 0.00120
Ga1 0.00031 0.00021 -0.00132
Ga2 0.00032 -0.00055 -0.00005
Ga3 0.00202 -0.00032 0.00030
Ga4 0.00175 -0.00220 0.00097
Ga5 -0.00137 0.00033 0.00057
Ga6 -0.00083 0.00191 -0.00077
Ga7 0.00072 0.00045 0.00115
Ga8 -0.00131 0.00041 -0.00306
Ga9 -0.00064 0.00051 -0.00078
In1 -0.00071 -0.00108 0.00058
In2 -0.00088 -0.00002 0.00125
In3 0.00001 -0.00022 0.00079
In4 0.00004 -0.00090 -0.00019
In5 0.00129 0.00086 0.00014
In6 0.00064 0.00003 0.00144
In7 -0.00056 -0.00039 -0.00017
In8 -0.00060 0.00047 -0.00096
In9 -0.00149 -0.00003 -0.00119

Na2 moved by 0.00303 -0.01469 -0.00002
Li1 0.00207 -0.00309 -0.00047
Li2 0.00153 -0.00036 0.00169
Li3 -0.00074 -0.00054 0.00043
Li4 0.00635 -0.00286 0.00660
Li5 -0.00214 -0.00222 -0.00121
Li6 -0.00320 0.00119 -0.00409
Li7 -0.00150 0.00203 0.00089
Li8 0.00428 -0.00363 -0.00573
Li9 -0.00035 -0.00030 0.00080
C1 0.03870 -0.00041 -0.01013
C2 -0.03760 0.00439 0.01051
C3 -0.00208 0.00618 0.00398
C4 -0.00039 -0.00308 -0.00587
C5 -0.00265 -0.00279 0.00056
C6 0.00177 0.00223 0.00214
C7 -0.00557 0.00266 0.00692
C8 0.00706 -0.00784 -0.00953
C9 -0.00399 -0.00316 -0.00141
C10 0.00471 -0.00134 0.00047
C11 0.00111 -0.00074 0.00019
C12 0.00048 0.00273 -0.00049
Na1 -0.00006 -0.00144 0.00276
Na2 -0.00636 0.01883 -0.00041
Na3 0.00024 -0.00009 0.00078
Na4 -0.00087 -0.00145 0.00058
Na5 0.00160 -0.00251 -0.00117
Na6 0.00017 -0.00237 -0.00302
Na7 0.00041 -0.00207 -0.00139
Na8 -0.00259 0.00086 0.00248
Na9 0.00118 0.00075 0.00007
Cu1 -0.00079 0.00037 0.00141
Cu2 -0.00115 0.00144 -0.00070
Cu3 0.00168 -0.00123 -0.00036
Cu4 -0.00031 -0.00036 0.00038
Cu5 0.00192 -0.00006 0.00085
Cu6 -0.00070 0.00008 -0.00020
Cu7 0.00222 0.00007 0.00035
Cu8 -0.00104 -0.00020 -0.00074
Cu9 -0.00067 -0.00122 0.00162
Cu10 -0.00129 0.00012 -0.00163
Cu11 0.00077 0.00002 -0.00020
Cu12 -0.00052 0.00186 0.00123
Ga1 0.00030 0.00010 -0.00117
Ga2 0.00035 -0.00056 -0.00005
Ga3 0.00193 -0.00059 0.00086
Ga4 0.00186 -0.00214 0.00111
Ga5 -0.00122 0.00028 0.00042
Ga6 -0.00084 0.00171 -0.00074
Ga7 0.00056 0.00117 0.00147
Ga8 -0.00137 0.00037 -0.00320
Ga9 -0.00061 0.00062 -0.00088
In1 -0.00082 -0.00113 0.00093
In2 -0.00092 -0.00008 0.00116
In3 0.00005 -0.00039 0.00087
In4 -0.00016 -0.00053 -0.00053
In5 0.00117 0.00084 -0.00001
In6 0.00065 0.00007 0.00087
In7 -0.00096 -0.00064 -0.00074
In8 -0.00005 0.00040 0.00178
In9 -0.00159 0.00005 -0.00127

Na2 moved by -0.00188 -0.00097 0.01485
Li1 0.00084 -0.00083 -0.00008
Li2 0.00155 -0.00043 0.00220
Li3 -0.00097 -0.00084 0.00233
Li4 0.00658 -0.00613 0.00369
Li5 -0.00091 -0.00062 -0.00043
Li6 0.00431 0.00419 0.00070
Li7 -0.00191 0.00246 0.00253
Li8 -0.00356 0.00540 0.00434
Li9 0.00060 0.00055 0.00267
C1 0.03673 -0.00214 -0.00816
C2 -0.03707 0.00004 0.01153
C3 -0.00220 0.00688 0.00320
C4 -0.00025 -0.00406 -0.00608
C5 -0.00165 0.00081 0.00533
C6 -0.00004 -0.00011 0.00148
C7 -0.00413 0.00177 0.00425
C8 0.00496 -0.00335 -0.00491
C9 -0.00142 0.00144 0.00381
C10 -0.00040 -0.00038 0.00409
C11 0.00019 -0.00193 -0.00138
C12 0.00165 0.00155 -0.00137
Na1 0.00006 -0.00129 0.00074
Na2 0.00281 0.00057 -0.04963
Na3 0.00013 0.00015 0.00149
Na4 -0.00081 -0.00138 0.00116
Na5 0.00056 -0.00034 -0.00255
Na6 0.00069 0.00197 -0.00009
Na7 -0.00036 -0.00010 -0.00227
Na8 -0.00415 -0.00313 0.00379
Na9 -0.00091 -0.00029 0.00106
Cu1 -0.00089 0.00043 0.00131
Cu2 -0.00124 0.00143 -0.00108
Cu3 0.00166 -0.00112 -0.00054
Cu4 -0.00029 -0.00027 0.00030
Cu5 0.00189 -0.00002 0.00079
Cu6 -0.00070 0.00000 -0.00031
Cu7 0.00222 0.00011 0.00029
Cu8 -0.00101 -0.00028 -0.00091
Cu9 -0.00070 -0.00129 0.00196
Cu10 -0.00131 0.00012 -0.00193
Cu11 0.00057 0.00003 -0.00034
Cu12 -0.00046 0.00185 0.00107
Ga1 0.00025 0.00013 -0.00140
Ga2 0.00029 -0.00060 0.00003
Ga3 0.00161 -0.00022 -0.00004
Ga4 0.00175 -0.00205 0.00120
Ga5 -0.00134 0.00027 0.00056
Ga6 -0.00079 0.00181 -0.00079
Ga7 0.00081 0.00065 0.00151
Ga8 -0.00136 0.00055 -0.00365
Ga9 -0.00066 0.00049 -0.00073
In1 -0.00062 -0.00100 0.00080
In2 -0.00091 -0.00005 0.00104
In3 -0.00012 -0.00032 0.00030
In4 -0.00009 -0.00060 -0.00051
In5 0.00124 0.00088 -0.00017
In6 0.00066 -0.00005 0.00085
In7 -0.00072 -0.00050 -0.00055
In8 0.00077 -0.00056 0.01918
In9 -0.00141 -0.00024 -0.00168

Na2 moved by 0.00188 0.00097 -0.01485
Li1 0.00049 -0.00043 -0.00080
Li2 0.00148 -0.00042 0.00087
Li3 -0.00064 -0.00036 -0.00118
Li4 -0.00391 0.00479 -0.00464
Li5 -0.00069 -0.00016 -0.00076
Li6 -0.00379 -0.00293 -0.00207
Li7 -0.00114 0.00152 -0.00027
Li8 0.00402 -0.00657 -0.00269
Li9 -0.00129 -0.00132 -0.00056
C1 0.03691 -0.00240 -0.01229
C2 -0.03701 0.00264 0.00854
C3 -0.00178 0.00524 0.00489
C4 -0.00018 -0.00464 -0.00441
C5 0.00151 0.00013 -0.00304
C6 -0.00223 -0.00142 0.00089
C7 -0.00740 0.00290 0.00923
C8 0.00914 -0.00362 -0.01426
C9 -0.00104 -0.00179 -0.00336
C10 0.00471 0.00281 -0.00400
C11 0.00124 0.00025 0.00040
C12 0.00053 0.00183 0.00003
Na1 0.00053 0.00124 0.00056
Na2 -0.00228 -0.00005 0.04714
Na3 0.00015 0.00016 -0.00002
Na4 -0.00078 -0.00106 -0.00043
Na5 0.00035 -0.00011 -0.00027
Na6 0.00022 -0.00176 -0.00005
Na7 -0.00003 0.00021 -0.00003
Na8 0.00291 0.00432 -0.00480
Na9 0.00178 -0.00054 -0.00035
Cu1 -0.00080 0.00035 0.00135
Cu2 -0.00107 0.00152 -0.00049
Cu3 0.00166 -0.00126 -0.00002
Cu4 -0.00029 -0.00024 0.00056
Cu5 0.00202 -0.00006 0.00079
Cu6 -0.00066 0.00008 -0.00011
Cu7 0.00214 0.00002 0.00028
Cu8 -0.00104 -0.00007 -0.00049
Cu9 -0.00053 -0.00119 0.00113
Cu10 -0.00127 0.00013 -0.00130
Cu11 0.00090 -0.00002 -0.00015
Cu12 -0.00058 0.00188 0.00136
Ga1 0.00036 0.00019 -0.00109
Ga2 0.00037 -0.00050 -0.00013
Ga3 0.00235 -0.00068 0.00122
Ga4 0.00186 -0.00229 0.00089
Ga5 -0.00126 0.00033 0.00043
Ga6 -0.00088 0.00181 -0.00071
Ga7 0.00047 0.00097 0.00112
Ga8 -0.00132 0.00022 -0.00261
Ga9 -0.00059 0.00063 -0.00093
In1 -0.00092 -0.00122 0.00072
In2 -0.00089 -0.00005 0.00137
In3 0.00019 -0.00030 0.00136
In4 -0.00002 -0.00082 -0.00020
In5 0.00122 0.00081 0.00030
In6 0.00063 0.00016 0.00147
In7 -0.00080 -0.00054 -0.00036
In8 -0.00135 0.00138 -0.01740
In9 -0.00167 0.00027 -0.00078

Na3 moved by 0.01500 0.00000 -0.00003
Li1 0.00215 0.00022 -0.00045
Li2 0.00140 -0.00237 0.00058
Li3 -0.00077 -0.00060 0.00046
Li4 0.00194 -0.00127 -0.00002
Li5 -0.00304 0.00023 -0.00081
Li6 -0.00026 0.00013 -0.00113
Li7 -0.00029 0.00017 0.00152
Li8 0.00079 -0.00103 0.00055
Li9 -0.00125 0.00100 0.00119
C1 0.03689 -0.00244 -0.00995
C2 -0.03713 0.00116 0.01023
C3 0.00209 0.00322 0.00754
C4 0.00220 -0.00717 -0.00482
C5 -0.00038 0.00071 0.00100
C6 -0.00089 -0.00141 0.00143
C7 -0.00612 0.00272 0.00658
C8 0.00716 -0.00309 -0.00917
C9 -0.00121 0.00024 -0.00017
C10 0.00202 0.00169 0.00042
C11 0.00549 -0.00421 -0.00445
C12 0.00322 -0.00168 -0.00325
Na1 0.00030 -0.00001 0.00061
Na2 0.00028 0.00014 -0.00130
Na3 -0.03576 0.00786 0.00368
Na4 0.01618 -0.00102 0.00023
Na5 0.00047 -0.00021 -0.00182
Na6 0.00043 0.00012 -0.00004
Na7 -0.00023 0.00005 -0.00056
Na8 -0.00137 0.00080 -0.00065
Na9 0.00045 -0.00043 0.00037
Cu1 -0.00092 0.00039 0.00154
Cu2 -0.00100 0.00148 -0.00072
Cu3 0.00164 -0.00118 -0.00039
Cu4 -0.00025 -0.00026 0.00030
Cu5 0.00196 -0.00003 0.00094
Cu6 -0.00081 0.00002 -0.00033
Cu7 0.00222 -0.00001 0.00031
Cu8 -0.00105 -0.00018 -0.00089
Cu9 -0.00060 -0.00131 0.00162
Cu10 -0.00118 0.00004 -0.00207
Cu11 0.00077 -0.00003 -0.00013
Cu12 -0.00081 0.00160 0.00167
Ga1 0.00026 0.00031 -0.00137
Ga2 0.00178 -0.00116 0.00225
Ga3 0.00188 -0.00059 0.00053
Ga4 0.00176 -0.00198 0.00080
Ga5 -0.00150 0.00037 0.00062
Ga6 -0.00076 0.00184 -0.00086
Ga7 0.00069 0.00079 0.00124
Ga8 0.00055 0.00521 0.00020
Ga9 -0.00052 0.00036 -0.00064
In1 -0.00067 -0.00117 0.00061
In2 -0.00058 -0.00066 -0.00101
In3 0.00296 0.00234 -0.00199
In4 0.00000 -0.00074 -0.00038
In5 0.00134 0.00097 0.00014
In6 0.00075 0.00000 0.00138
In7 -0.00083 -0.00037 -0.00048
In8 -0.00029 0.00039 0.00067
In9 -0.00157 0.00001 -0.00152

Na3 moved by -0.01500 0.00000 0.00003
Li1 -0.00082 -0.00150 -0.00042
Li2 0.00161 0.00153 0.00250
Li3 -0.00083 -0.00059 0.00070
Li4 0.00081 -0.00013 -0.00092
Li5 0.00143 -0.00102 -0.00045
Li6 0.00081 0.00114 -0.00029
Li7 -0.00277 0.00384 0.00075
Li8 -0.00039 -0.00004 0.00112
Li9 0.00055 -0.00178 0.00092
C1 0.03675 -0.00210 -0.01051
C2 -0.03695 0.00151 0.00986
C3 -0.00600 0.00876 0.00068
C4 -0.00257 -0.00163 -0.00558
C5 0.00025 0.00021 0.00132
C6 -0.00140 -0.00012 0.00092
C7 -0.00545 0.00196 0.00688
C8 0.00710 -0.00384 -0.00924
C9 -0.00126 -0.00062 0.00062
C10 0.00224 0.00077 -0.00033
C11 -0.00409 0.00255 0.00354
C12 -0.00123 0.00527 0.00214
Na1 0.00030 -0.00002 0.00068
Na2 0.00023 0.00032 -0.00127
Na3 0.03613 -0.00745 -0.00245
Na4 -0.01777 -0.00154 0.00051
Na5 0.00043 -0.00025 -0.00099
Na6 0.00047 0.00007 -0.00010
Na7 -0.00016 0.00006 -0.00174
Na8 0.00006 0.00033 -0.00031
Na9 0.00045 -0.00041 0.00034
Cu1 -0.00077 0.00039 0.00111
Cu2 -0.00131 0.00147 -0.00085
Cu3 0.00168 -0.00120 -0.00016
Cu4 -0.00033 -0.00025 0.00057
Cu5 0.00195 -0.00005 0.00064
Cu6 -0.00055 0.00006 -0.00010
Cu7 0.00214 0.00014 0.00026
Cu8 -0.00099 -0.00017 -0.00051
Cu9 -0.00063 -0.00116 0.00147
Cu10 -0.00140 0.00021 -0.00116
Cu11 0.00070 0.00004 -0.00035
Cu12 -0.00022 0.00214 0.00075
Ga1 0.00035 0.00001 -0.00112
Ga2 -0.00114 0.00006 -0.00241
Ga3 0.00208 -0.00032 0.00063
Ga4 0.00185 -0.00237 0.00129
Ga5 -0.00109 0.00023 0.00037
Ga6 -0.00091 0.00177 -0.00065
Ga7 0.00058 0.00083 0.00139
Ga8 -0.00321 -0.00451 -0.00651
Ga9 -0.00073 0.00076 -0.00102
In1 -0.00086 -0.00104 0.00090
In2 -0.00124 0.00056 0.00342
In3 -0.00285 -0.00285 0.00356
In4 -0.00011 -0.00069 -0.00034
In5 0.00112 0.00072 -0.00002
In6 0.00054 0.00010 0.00093
In7 -0.00069 -0.00066 -0.00043
In8 -0.00036 0.00047 0.00024
In9 -0.00151 0.00001 -0.00094

Na3 moved by -0.00303 0.01469 0.00002
Li1 -0.00049 -0.00227 -0.00057
Li2 0.00053 0.00417 0.00360
Li3 -0.00083 -0.00036 0.00052
Li4 0.00085 0.00041 -0.00107
Li5 0.00011 -0.00304 0.00003
Li6 0.00075 0.00147 0.00025
Li7 -0.00322 0.00387 0.00077
Li8 -0.00023 0.00022 0.00126
Li9 0.00137 0.00605 0.00182
C1 0.03672 -0.00199 -0.01067
C2 -0.03690 0.00165 0.00957
C3 -0.00687 0.01103 -0.00130
C4 -0.00208 0.00111 -0.00595
C5 0.00041 0.00007 0.00181
C6 -0.00160 0.00017 0.00142
C7 -0.00561 0.00165 0.00680
C8 0.00687 -0.00430 -0.00940
C9 -0.00121 -0.00085 0.00067
C10 0.00221 0.00064 -0.00037
C11 -0.00458 0.00508 0.00530
C12 -0.00129 0.00754 0.00308
Na1 0.00029 -0.00001 0.00075
Na2 0.00024 0.00050 -0.00127
Na3 0.01483 -0.03841 -0.01023
Na4 -0.00475 -0.00348 0.00080
Na5 0.00046 -0.00035 -0.00091
Na6 0.00043 0.00009 -0.00023
Na7 -0.00015 -0.00002 -0.00195
Na8 0.00005 0.00241 -0.00166
Na9 0.00047 -0.00038 0.00034
Cu1 -0.00087 0.00036 0.00142
Cu2 -0.00121 0.00148 -0.00076
Cu3 0.00165 -0.00127 -0.00020
Cu4 -0.00021 -0.00022 0.00029
Cu5 0.00201 0.00001 0.00058
Cu6 -0.00059 0.00013 -0.00008
Cu7 0.00245 0.00028 0.00062
Cu8 -0.00111 -0.00015 -0.00064
Cu9 -0.00074 -0.00112 0.00170
Cu10 -0.00145 0.00036 -0.00206
Cu11 0.00074 -0.00011 -0.00021
Cu12 -0.00088 0.00181 0.00134
Ga1 0.00020 0.00020 -0.00137
Ga2 -0.00029 -0.00086 -0.00089
Ga3 0.00187 -0.00048 0.00051
Ga4 0.00183 -0.00223 0.00128
Ga5 -0.00150 0.00044 0.00052
Ga6 -0.00082 0.00185 -0.00084
Ga7 0.00079 0.00075 0.00145
Ga8 0.00290 0.00571 0.00196
Ga9 -0.00061 0.00050 -0.00070
In1 -0.00069 -0.00112 0.00062
In2 -0.00151 -0.00028 0.00301
In3 0.00324 0.00111 -0.00126
In4 -0.00001 -0.00066 -0.00018
In5 0.00079 0.00096 -0.00001
In6 0.00067 0.00001 0.00136
In7 -0.00088 -0.00050 -0.00056
In8 -0.00035 0.00032 0.00056
In9 -0.00221 0.00007 -0.00083

Na3 moved by 0.00303 -0.01469 -0.00002
Li1 0.00182 0.00101 -0.00032
Li2 0.00255 -0.00515 -0.00057
Li3 -0.00077 -0.00084 0.00063
Li4 0.00190 -0.00181 0.00014
Li5 -0.00172 0.00225 -0.00129
Li6 -0.00020 -0.00020 -0.00166
Li7 0.00013 0.00015 0.00150
Li8 0.00063 -0.00130 0.00040
Li9 -0.00201 -0.00667 0.00034
C1 0.03692 -0.00254 -0.00979
C2 -0.03719 0.00103 0.01052
C3 0.00324 0.00070 0.00979
C4 0.00175 -0.00996 -0.00448
C5 -0.00053 0.00085 0.00051
C6 -0.00068 -0.00170 0.00094
C7 -0.00595 0.00303 0.00666
C8 0.00738 -0.00263 -0.00901
C9 -0.00125 0.00047 -0.00022
C10 0.00206 0.00183 0.00046
C11 0.00571 -0.00642 -0.00586
C12 0.00338 -0.00404 -0.00426
Na1 0.00031 -0.00001 0.00054
Na2 0.00027 -0.00003 -0.00129
Na3 -0.01465 0.03887 0.01088
Na4 0.00319 0.00107 -0.00006
Na5 0.00044 -0.00010 -0.00190
Na6 0.00047 0.00011 0.00009
Na7 -0.00024 0.00014 -0.00034
Na8 -0.00137 -0.00130 0.00073
Na9 0.00043 -0.00046 0.00037
Cu1 -0.00082 0.00042 0.00123
Cu2 -0.00109 0.00147 -0.00081
Cu3 0.00167 -0.00112 -0.00035
Cu4 -0.00037 -0.00029 0.00058
Cu5 0.00190 -0.00009 0.00100
Cu6 -0.00078 -0.00005 -0.00035
Cu7 0.00191 -0.00016 -0.00006
Cu8 -0.00094 -0.00020 -0.00075
Cu9 -0.00049 -0.00136 0.00140
Cu10 -0.00113 -0.00011 -0.00117
Cu11 0.00073 0.00012 -0.00028
Cu12 -0.00015 0.00192 0.00109
Ga1 0.00041 0.00012 -0.00112
Ga2 0.00098 -0.00026 0.00081
Ga3 0.00208 -0.00043 0.00065
Ga4 0.00178 -0.00211 0.00081
Ga5 -0.00109 0.00016 0.00047
Ga6 -0.00085 0.00177 -0.00067
Ga7 0.00048 0.00088 0.00118
Ga8 -0.00570 -0.00502 -0.00838
Ga9 -0.00064 0.00062 -0.00096
In1 -0.00085 -0.00109 0.00089
In2 -0.00030 0.00019 -0.00058
In3 -0.00313 -0.00172 0.00288
In4 -0.00011 -0.00077 -0.00054
In5 0.00166 0.00073 0.00014
In6 0.00061 0.00009 0.00095
In7 -0.00064 -0.00053 -0.00035
In8 -0.00030 0.00054 0.00034
In9 -0.00088 -0.00004 -0.00162

Na3 moved by -0.00188 -0.00097 0.01485
Li1 0.00086 -0.00056 0.00077
Li2 0.00116 0.00034 0.00022
Li3 -0.00075 -0.00052 -0.00010
Li4 0.00170 -0.00156 0.00012
Li5 -0.00067 0.00094 0.00931
Li6 0.00072 0.00140 -0.00007
Li7 -0.00198 0.00260 -0.00090
Li8 -0.00026 0.00032 0.00131
Li9 0.00004 0.00069 -0.00099
C1 0.03659 -0.00277 -0.01183
C2 -0.03699 0.00082 0.00875
C3 0.00092 0.00233 0.00940
C4 0.00016 -0.00547 -0.00318
C5 -0.00023 0.00111 0.00002
C6 -0.00070 -0.00052 -0.00093
C7 -0.00494 0.00173 0.00784
C8 0.00634 -0.00320 -0.00874
C9 -0.00139 0.00013 -0.00077
C10 0.00246 0.00086 -0.00085
C11 -0.00329 0.00310 0.00604
C12 -0.00177 0.00461 0.00438
Na1 0.00032 -0.00004 0.00153
Na2 0.00029 0.00019 -0.00052
Na3 0.00712 -0.00841 -0.04080
Na4 -0.00302 -0.00112 -0.00374
Na5 0.00038 0.00001 -0.00006
Na6 0.00045 0.00006 0.00093
Na7 -0.00017 -0.00023 0.00039
Na8 -0.00114 -0.00152 0.00015
Na9 0.00044 -0.00039 0.00115
Cu1 -0.00093 0.00033 0.00126
Cu2 -0.00096 0.00144 -0.00087
Cu3 0.00167 -0.00106 -0.00023
Cu4 -0.00041 -0.00030 0.00018
Cu5 0.00209 -0.00015 0.00048
Cu6 -0.00077 0.00008 -0.00018
Cu7 0.00227 0.00035 0.00051
Cu8 -0.00100 -0.00014 -0.00073
Cu9 -0.00058 -0.00127 0.00149
Cu10 -0.00116 0.00024 -0.00132
Cu11 0.00071 -0.00008 -0.00020
Cu12 -0.00016 0.00187 0.00115
Ga1 0.00026 0.00011 -0.00131
Ga2 0.00248 -0.00090 0.00281
Ga3 0.00198 -0.00034 0.00048
Ga4 0.00183 -0.00214 0.00092
Ga5 -0.00121 0.00022 0.00030
Ga6 -0.00088 0.00184 -0.00087
Ga7 0.00054 0.00086 0.00116
Ga8 0.00218 0.00684 0.00277
Ga9 -0.00055 0.00072 -0.00103
In1 -0.00075 -0.00105 0.00077
In2 -0.00355 0.00214 0.00860
In3 -0.00482 -0.00426 0.00524
In4 -0.00005 -0.00071 -0.00054
In5 0.00096 0.00091 0.00007
In6 0.00062 -0.00003 0.00096
In7 -0.00070 -0.00051 -0.00049
In8 -0.00034 0.00046 0.00027
In9 -0.00138 -0.00042 -0.00069

Na3 moved by 0.00188 0.00097 -0.01485
Li1 0.00048 -0.00071 -0.00166
Li2 0.00186 -0.00117 0.00287
Li3 -0.00086 -0.00068 0.00126
Li4 0.00105 0.00015 -0.00107
Li5 -0.00092 -0.00167 -0.01028
Li6 -0.00017 -0.00013 -0.00136
Li7 -0.00106 0.00137 0.00317
Li8 0.00066 -0.00139 0.00035
Li9 -0.00073 -0.00150 0.00310
C1 0.03705 -0.00178 -0.00863
C2 -0.03710 0.00185 0.01134
C3 -0.00482 0.00973 -0.00126
C4 -0.00046 -0.00339 -0.00714
C5 0.00010 -0.00019 0.00230
C6 -0.00157 -0.00101 0.00326
C7 -0.00662 0.00296 0.00563
C8 0.00793 -0.00373 -0.00967
C9 -0.00107 -0.00051 0.00122
C10 0.00180 0.00160 0.00094
C11 0.00454 -0.00456 -0.00687
C12 0.00375 -0.00101 -0.00554
Na1 0.00027 0.00001 -0.00023
Na2 0.00022 0.00028 -0.00205
Na3 -0.00680 0.00862 0.04210
Na4 0.00143 -0.00131 0.00447
Na5 0.00053 -0.00046 -0.00275
Na6 0.00045 0.00013 -0.00107
Na7 -0.00022 0.00034 -0.00267
Na8 -0.00018 0.00262 -0.00111
Na9 0.00047 -0.00044 -0.00044
Cu1 -0.00075 0.00045 0.00139
Cu2 -0.00135 0.00150 -0.00068
Cu3 0.00165 -0.00132 -0.00033
Cu4 -0.00017 -0.00021 0.00069
Cu5 0.00182 0.00007 0.00110
Cu6 -0.00058 0.00000 -0.00026
Cu7 0.00209 -0.00023 0.00005
Cu8 -0.00105 -0.00022 -0.00066
Cu9 -0.00065 -0.00121 0.00161
Cu10 -0.00142 0.00000 -0.00192
Cu11 0.00077 0.00009 -0.00029
Cu12 -0.00087 0.00187 0.00127
Ga1 0.00035 0.00020 -0.00119
Ga2 -0.00189 -0.00020 -0.00297
Ga3 0.00198 -0.00056 0.00068
Ga4 0.00177 -0.00220 0.00116
Ga5 -0.00139 0.00039 0.00069
Ga6 -0.00079 0.00177 -0.00064
Ga7 0.00073 0.00076 0.00146
Ga8 -0.00494 -0.00620 -0.00907
Ga9 -0.00070 0.00040 -0.00063
In1 -0.00079 -0.00116 0.00074
In2 0.00186 -0.00234 -0.00651
In3 0.00503 0.00379 -0.00369
In4 -0.00007 -0.00072 -0.00018
In5 0.00151 0.00079 0.00006
In6 0.00067 0.00014 0.00135
In7 -0.00082 -0.00052 -0.00042
In8 -0.00031 0.00040 0.00064
In9 -0.00170 0.00045 -0.00177

Na4 moved by 0.01500 0.00000 -0.00003
Li1 -0.00177 -0.00103 -0.00082
Li2 0.00333 0.00233 0.00303
Li3 -0.00080 -0.00062 0.00057
Li4 0.00045 0.00008 -0.00102
Li5 0.00051 -0.00139 -0.00058
Li6 0.00065 0.00110 -0.00034
Li7 -0.00207 0.00335 0.00083
Li8 -0.00033 -0.00010 0.00115
Li9 -0.00002 0.00003 0.00110
C1 0.03676 -0.00207 -0.01038
C2 -0.03696 0.00157 0.00994
C3 0.00951 0.01192 -0.00492
C4 0.00313 -0.00074 -0.00504
C5 0.00024 0.00006 0.00108
C6 -0.00142 -0.00010 0.00096
C7 -0.00556 0.00212 0.00669
C8 0.00715 -0.00375 -0.00922
C9 -0.00120 -0.00066 0.00073
C10 0.00216 0.00082 -0.00026
C11 -0.00068 -0.00083 -0.00013
C12 0.00753 0.00479 0.00109
Na1 0.00030 -0.00004 0.00063
Na2 0.00022 0.00030 -0.00130
Na3 0.01712 -0.00034 0.00060
Na4 -0.04691 -0.01371 0.01613
Na5 0.00044 -0.00024 -0.00114
Na6 0.00047 0.00007 -0.00013
Na7 -0.00016 0.00008 -0.00188
Na8 0.00073 0.00022 -0.00019
Na9 0.00045 -0.00040 0.00029
Cu1 -0.00078 0.00043 0.00112
Cu2 -0.00126 0.00144 -0.00086
Cu3 0.00160 -0.00130 -0.00026
Cu4 -0.00035 -0.00026 0.00054
Cu5 0.00183 -0.00002 0.00066
Cu6 -0.00054 0.00007 -0.00025
Cu7 0.00224 0.00020 0.00019
Cu8 -0.00091 -0.00020 -0.00055
Cu9 -0.00064 -0.00120 0.00150
Cu10 -0.00130 0.00017 -0.00117
Cu11 0.00076 0.00003 -0.00029
Cu12 -0.00030 0.00211 0.00091
Ga1 0.00033 -0.00003 -0.00106
Ga2 0.00108 0.00101 -0.00443
Ga3 0.00212 -0.00031 0.00064
Ga4 0.00196 -0.00236 0.00134
Ga5 -0.00104 0.00028 0.00029
Ga6 -0.00092 0.00175 -0.00069
Ga7 0.00055 0.00080 0.00128
Ga8 0.00430 -0.00356 -0.00845
Ga9 -0.00059 0.00075 -0.00092
In1 -0.00086 -0.00107 0.00087
In2 -0.00070 -0.00019 0.00130
In3 0.00094 -0.00160 0.00141
In4 -0.00011 -0.00067 -0.00030
In5 0.00125 0.00079 0.00000
In6 0.00051 0.00013 0.00090
In7 -0.00063 -0.00061 -0.00048
In8 -0.00031 0.00050 0.00024
In9 -0.00153 0.00008 -0.00113

Na4 moved by -0.01500 0.00000 0.00003
Li1 0.00311 -0.00025 -0.00013
Li2 -0.00032 -0.00321 0.00004
Li3 -0.00081 -0.00058 0.00059
Li4 0.00231 -0.00148 0.00008
Li5 -0.00211 0.00061 -0.00061
Li6 -0.00010 0.00017 -0.00107
Li7 -0.00100 0.00063 0.00143
Li8 0.00072 -0.00098 0.00051
Li9 -0.00067 -0.00079 0.00101
C1 0.03689 -0.00247 -0.01008
C2 -0.03713 0.00111 0.01015
C3 -0.01399 -0.00023 0.01347
C4 -0.00372 -0.00809 -0.00533
C5 -0.00036 0.00086 0.00124
C6 -0.00087 -0.00143 0.00139
C7 -0.00600 0.00257 0.00677
C8 0.00711 -0.00318 -0.00920
C9 -0.00127 0.00028 -0.00028
C10 0.00211 0.00164 0.00035
C11 0.00213 -0.00086 -0.00088
C12 -0.00528 -0.00125 -0.00223
Na1 0.00030 0.00001 0.00067
Na2 0.00028 0.00017 -0.00127
Na3 -0.01683 0.00076 0.00086
Na4 0.04578 0.01172 -0.01579
Na5 0.00046 -0.00022 -0.00167
Na6 0.00043 0.00013 -0.00001
Na7 -0.00023 0.00004 -0.00041
Na8 -0.00205 0.00090 -0.00076
Na9 0.00046 -0.00044 0.00042
Cu1 -0.00091 0.00035 0.00154
Cu2 -0.00105 0.00151 -0.00072
Cu3 0.00171 -0.00109 -0.00029
Cu4 -0.00023 -0.00025 0.00032
Cu5 0.00208 -0.00006 0.00092
Cu6 -0.00083 0.00001 -0.00017
Cu7 0.00211 -0.00007 0.00037
Cu8 -0.00113 -0.00015 -0.00084
Cu9 -0.00060 -0.00127 0.00160
Cu10 -0.00128 0.00007 -0.00205
Cu11 0.00071 -0.00002 -0.00020
Cu12 -0.00074 0.00162 0.00152
Ga1 0.00028 0.00034 -0.00143
Ga2 -0.00044 -0.00210 0.00430
Ga3 0.00183 -0.00060 0.00052
Ga4 0.00165 -0.00199 0.00075
Ga5 -0.00155 0.00032 0.00070
Ga6 -0.00075 0.00187 -0.00082
Ga7 0.00072 0.00083 0.00134
Ga8 -0.00685 0.00420 0.00198
Ga9 -0.00067 0.00037 -0.00074
In1 -0.00067 -0.00114 0.00064
In2 -0.00109 0.00010 0.00109
In3 -0.00087 0.00100 0.00024
In4 -0.00001 -0.00076 -0.00042
In5 0.00121 0.00090 0.00013
In6 0.00078 -0.00002 0.00141
In7 -0.00089 -0.00041 -0.00043
In8 -0.00034 0.00036 0.00067
In9 -0.00156 -0.00005 -0.00133

Na4 moved by -0.00303 0.01469 0.00002
Li1 0.00089 -0.00286 0.00172
Li2 0.00429 0.00141 0.00267
Li3 -0.00135 0.00004 0.00120
Li4 0.00199 0.00039 -0.00192
Li5 -0.00049 -0.00151 -0.00042
Li6 0.00064 0.00123 -0.00045
Li7 -0.00093 0.00582 0.00096
Li8 -0.00011 0.00026 0.00115
Li9 -0.00006 0.00007 0.00083
C1 0.03677 -0.00218 -0.01049
C2 -0.03698 0.00135 0.00959
C3 0.00269 0.00930 -0.00028
C4 0.00104 -0.00091 -0.00510
C5 0.00019 0.00051 0.00213
C6 -0.00139 -0.00022 0.00142
C7 -0.00564 0.00151 0.00708
C8 0.00734 -0.00444 -0.00930
C9 -0.00134 -0.00048 0.00049
C10 0.00223 0.00080 -0.00013
C11 0.00035 -0.00201 0.00001
C12 0.00319 0.00887 0.00112
Na1 0.00029 -0.00001 0.00074
Na2 0.00024 0.00044 -0.00143
Na3 -0.00306 -0.00197 0.00074
Na4 -0.00390 -0.02336 -0.00017
Na5 0.00047 -0.00032 -0.00111
Na6 0.00042 0.00011 -0.00022
Na7 -0.00017 -0.00005 -0.00148
Na8 -0.00141 0.00160 -0.00145
Na9 0.00047 -0.00039 0.00033
Cu1 -0.00094 0.00035 0.00141
Cu2 -0.00103 0.00156 -0.00060
Cu3 0.00166 -0.00122 -0.00051
Cu4 -0.00017 -0.00015 0.00019
Cu5 0.00197 -0.00005 0.00074
Cu6 -0.00060 0.00007 0.00009
Cu7 0.00214 -0.00009 0.00054
Cu8 -0.00106 -0.00011 -0.00073
Cu9 -0.00072 -0.00107 0.00177
Cu10 -0.00135 0.00042 -0.00205
Cu11 0.00082 -0.00009 -0.00011
Cu12 -0.00062 0.00203 0.00097
Ga1 0.00024 0.00028 -0.00141
Ga2 0.00199 -0.00068 -0.00255
Ga3 0.00180 -0.00063 0.00057
Ga4 0.00185 -0.00214 0.00129
Ga5 -0.00150 0.00052 0.00075
Ga6 -0.00073 0.00184 -0.00090
Ga7 0.00082 0.00077 0.00142
Ga8 -0.00622 0.00355 0.00095
Ga9 -0.00060 0.00037 -0.00064
In1 -0.00065 -0.00116 0.00050
In2 -0.00083 -0.00009 0.00080
In3 -0.00217 0.00245 -0.00083
In4 0.00001 -0.00067 -0.00028
In5 0.00109 0.00103 0.00005
In6 0.00070 0.00006 0.00139
In7 -0.00087 -0.00035 -0.00063
In8 -0.00030 0.00028 0.00071
In9 -0.00141 -0.00009 -0.00129

Na4 moved by 0.00303 -0.01469 -0.00002
Li1 0.00046 0.00156 -0.00266
Li2 -0.00131 -0.00226 0.00039
Li3 -0.00024 -0.00127 -0.00006
Li4 0.00075 -0.00179 0.00100
Li5 -0.00112 0.00072 -0.00079
Li6 -0.00009 0.00004 -0.00097
Li7 -0.00209 -0.00173 0.00130
Li8 0.00051 -0.00134 0.00052
Li9 -0.00063 -0.00083 0.00128
C1 0.03687 -0.00235 -0.00997
C2 -0.03711 0.00132 0.01050
C3 -0.00680 0.00281 0.00844
C4 -0.00145 -0.00777 -0.00540
C5 -0.00031 0.00040 0.00019
C6 -0.00090 -0.00131 0.00094
C7 -0.00591 0.00318 0.00637
C8 0.00691 -0.00248 -0.00911
C9 -0.00112 0.00010 -0.00004
C10 0.00204 0.00166 0.00022
C11 0.00111 0.00033 -0.00101
C12 -0.00088 -0.00531 -0.00225
Na1 0.00030 -0.00001 0.00055
Na2 0.00027 0.00002 -0.00114
Na3 0.00330 0.00224 0.00073
Na4 0.00223 0.02068 0.00100
Na5 0.00044 -0.00013 -0.00170
Na6 0.00048 0.00008 0.00008
Na7 -0.00022 0.00017 -0.00082
Na8 0.00011 -0.00047 0.00051
Na9 0.00044 -0.00044 0.00038
Cu1 -0.00075 0.00043 0.00125
Cu2 -0.00128 0.00139 -0.00097
Cu3 0.00166 -0.00116 -0.00005
Cu4 -0.00040 -0.00036 0.00067
Cu5 0.00194 -0.00003 0.00084
Cu6 -0.00076 0.00002 -0.00052
Cu7 0.00222 0.00021 0.00002
Cu8 -0.00099 -0.00024 -0.00066
Cu9 -0.00051 -0.00141 0.00133
Cu10 -0.00123 -0.00017 -0.00118
Cu11 0.00065 0.00010 -0.00037
Cu12 -0.00042 0.00170 0.00145
Ga1 0.00037 0.00003 -0.00109
Ga2 -0.00133 -0.00047 0.00248
Ga3 0.00215 -0.00028 0.00059
Ga4 0.00176 -0.00221 0.00080
Ga5 -0.00110 0.00009 0.00025
Ga6 -0.00094 0.00177 -0.00061
Ga7 0.00045 0.00086 0.00121
Ga8 0.00368 -0.00281 -0.00736
Ga9 -0.00066 0.00076 -0.00102
In1 -0.00088 -0.00106 0.00101
In2 -0.00097 -0.00001 0.00162
In3 0.00216 -0.00294 0.00236
In4 -0.00012 -0.00075 -0.00043
In5 0.00136 0.00066 0.00007
In6 0.00058 0.00004 0.00092
In7 -0.00065 -0.00068 -0.00028
In8 -0.00034 0.00058 0.00020
In9 -0.00167 0.00012 -0.00116

Na4 moved by -0.00188 -0.00097 0.01485
Li1 0.00058 0.00259 0.01047
Li2 0.00199 -0.00013 -0.00024
Li3 -0.00064 -0.00066 -0.00019
Li4 0.00116 -0.00286 0.00117
Li5 -0.00112 0.00069 0.00038
Li6 0.00041 0.00091 -0.00058
Li7 -0.00166 0.00196 -0.00063
Li8 0.00006 0.00022 0.00116
Li9 -0.00035 -0.00022 -0.00006
C1 0.03688 -0.00268 -0.01140
C2 -0.03693 0.00046 0.00872
C3 -0.01195 0.00023 0.01290
C4 -0.00177 -0.00617 -0.00351
C5 -0.00072 0.00115 -0.00120
C6 -0.00094 -0.00072 -0.00080
C7 -0.00516 0.00214 0.00759
C8 0.00647 -0.00254 -0.00866
C9 -0.00128 0.00037 -0.00091
C10 0.00236 0.00117 -0.00065
C11 -0.00025 -0.00213 0.00074
C12 0.00318 0.00332 0.00407
Na1 0.00032 -0.00002 0.00148
Na2 0.00030 0.00000 -0.00049
Na3 -0.00215 0.00077 -0.00334
Na4 0.02160 0.00471 -0.04062
Na5 0.00045 0.00012 -0.00024
Na6 0.00045 0.00008 0.00109
Na7 -0.00025 -0.00016 0.00058
Na8 -0.00044 -0.00104 -0.00005
Na9 0.00043 -0.00042 0.00115
Cu1 -0.00087 0.00033 0.00134
Cu2 -0.00091 0.00163 -0.00079
Cu3 0.00159 -0.00119 -0.00018
Cu4 -0.00045 -0.00028 0.00035
Cu5 0.00196 -0.00003 0.00081
Cu6 -0.00066 -0.00003 -0.00010
Cu7 0.00203 0.00010 0.00044
Cu8 -0.00104 -0.00024 -0.00075
Cu9 -0.00067 -0.00130 0.00163
Cu10 -0.00155 0.00013 -0.00155
Cu11 0.00080 -0.00007 -0.00024
Cu12 -0.00072 0.00152 0.00173
Ga1 0.00031 0.00014 -0.00139
Ga2 -0.00392 -0.00430 0.01044
Ga3 0.00195 -0.00040 0.00049
Ga4 0.00191 -0.00220 0.00059
Ga5 -0.00135 0.00036 0.00051
Ga6 -0.00087 0.00185 -0.00089
Ga7 0.00049 0.00088 0.00106
Ga8 -0.00789 0.00521 0.00366
Ga9 -0.00071 0.00083 -0.00110
In1 -0.00073 -0.00104 0.00075
In2 -0.00026 -0.00017 0.00214
In3 0.00152 -0.00302 0.00337
In4 -0.00007 -0.00079 -0.00072
In5 0.00116 0.00106 0.00022
In6 0.00063 0.00000 0.00105
In7 -0.00072 -0.00051 -0.00040
In8 -0.00034 0.00038 0.00021
In9 -0.00162 0.00000 -0.00075

Na4 moved by 0.00188 0.00097 -0.01485
Li1 0.00076 -0.00377 -0.01111
Li2 0.00106 -0.00069 0.00332
Li3 -0.00097 -0.00054 0.00135
Li4 0.00158 0.00143 -0.00210
Li5 -0.00050 -0.00146 -0.00159
Li6 0.00014 0.00035 -0.00084
Li7 -0.00140 0.00201 0.00290
Li8 0.00034 -0.00130 0.00050
Li9 -0.00034 -0.00054 0.00218
C1 0.03676 -0.00186 -0.00906
C2 -0.03716 0.00220 0.01137
C3 0.00764 0.01172 -0.00467
C4 0.00109 -0.00269 -0.00678
C5 0.00058 -0.00023 0.00349
C6 -0.00135 -0.00080 0.00315
C7 -0.00640 0.00255 0.00588
C8 0.00779 -0.00439 -0.00976
C9 -0.00118 -0.00075 0.00135
C10 0.00191 0.00130 0.00074
C11 0.00170 0.00045 -0.00175
C12 -0.00091 0.00022 -0.00524
Na1 0.00028 0.00000 -0.00019
Na2 0.00021 0.00047 -0.00208
Na3 0.00244 -0.00048 0.00481
Na4 -0.02311 -0.00713 0.04137
Na5 0.00045 -0.00057 -0.00258
Na6 0.00045 0.00011 -0.00123
Na7 -0.00015 0.00028 -0.00287
Na8 -0.00087 0.00216 -0.00091
Na9 0.00047 -0.00041 -0.00044
Cu1 -0.00082 0.00045 0.00131
Cu2 -0.00141 0.00132 -0.00079
Cu3 0.00173 -0.00120 -0.00038
Cu4 -0.00012 -0.00023 0.00052
Cu5 0.00195 -0.00006 0.00076
Cu6 -0.00071 0.00011 -0.00034
Cu7 0.00233 0.00003 0.00012
Cu8 -0.00100 -0.00011 -0.00064
Cu9 -0.00056 -0.00118 0.00147
Cu10 -0.00102 0.00012 -0.00169
Cu11 0.00068 0.00008 -0.00024
Cu12 -0.00032 0.00222 0.00069
Ga1 0.00030 0.00018 -0.00109
Ga2 0.00480 0.00336 -0.01098
Ga3 0.00200 -0.00051 0.00067
Ga4 0.00171 -0.00214 0.00150
Ga5 -0.00125 0.00025 0.00048
Ga6 -0.00080 0.00176 -0.00062
Ga7 0.00078 0.00074 0.00157
Ga8 0.00542 -0.00458 -0.01005
Ga9 -0.00054 0.00029 -0.00056
In1 -0.00080 -0.00117 0.00076
In2 -0.00155 0.00008 0.00024
In3 -0.00149 0.00248 -0.00175
In4 -0.00005 -0.00063 0.00001
In5 0.00130 0.00063 -0.00010
In6 0.00066 0.00011 0.00126
In7 -0.00080 -0.00052 -0.00051
In8 -0.00030 0.00048 0.00070
In9 -0.00146 0.00003 -0.00171

Na5 moved by 0.01500 0.00000 -0.00003
Li1 0.00262 0.00223 0.00319
Li2 0.00153 -0.00042 0.00149
Li3 -0.00081 -0.00062 0.00057
Li4 0.00152 -0.00064 -0.00053
Li5 0.00275 -0.00375 -0.00615
Li6 0.00280 0.00318 -0.00413
Li7 -0.00157 0.00203 0.00113
Li8 0.00170 -0.00381 0.00654
Li9 -0.00029 -0.00038 0.00099
C1 0.04980 -0.00239 -0.01116
C2 -0.03071 0.00157 0.00991
C3 -0.00195 0.00605 0.00412
C4 -0.00070 -0.00433 -0.00510
C5 0.00149 0.00054 0.00062
C6 -0.00011 -0.00026 0.00187
C7 -0.00587 0.00247 0.00672
C8 0.00689 -0.00357 -0.00920
C9 -0.00030 0.00016 0.00095
C10 0.00403 0.00112 -0.00081
C11 0.00121 -0.00069 0.00052
C12 0.00176 0.00115 -0.00142
Na1 0.00547 -0.00017 0.00137
Na2 0.00125 -0.00070 -0.00111
Na3 0.00016 0.00017 0.00066
Na4 -0.00081 -0.00121 0.00036
Na5 -0.04014 -0.00020 -0.00080
Na6 -0.00019 0.00061 -0.00032
Na7 0.00069 -0.00022 -0.00111
Na8 -0.00078 0.00045 -0.00055
Na9 -0.00003 0.00058 0.00103
Cu1 -0.00081 0.00040 0.00138
Cu2 -0.00114 0.00147 -0.00081
Cu3 0.00170 -0.00121 -0.00029
Cu4 -0.00033 -0.00022 0.00042
Cu5 0.00196 -0.00002 0.00076
Cu6 -0.00066 0.00003 -0.00016
Cu7 0.00219 0.00007 0.00032
Cu8 -0.00106 -0.00011 -0.00072
Cu9 -0.00057 -0.00122 0.00165
Cu10 -0.00126 0.00012 -0.00164
Cu11 0.00093 0.00002 -0.00013
Cu12 -0.00052 0.00186 0.00123
Ga1 0.00039 0.00046 -0.00164
Ga2 0.00032 -0.00051 0.00002
Ga3 0.00208 -0.00057 0.00033
Ga4 0.00180 -0.00216 0.00097
Ga5 -0.00129 0.00036 0.00055
Ga6 -0.00083 0.00183 -0.00062
Ga7 0.00036 0.00093 0.00121
Ga8 -0.00133 0.00040 -0.00320
Ga9 -0.00060 0.00052 -0.00084
In1 -0.00066 -0.00102 0.00108
In2 -0.00089 -0.00003 0.00124
In3 0.00009 -0.00030 0.00083
In4 -0.00039 -0.00109 -0.00189
In5 0.00120 0.00085 0.00011
In6 0.00072 -0.00001 0.00119
In7 -0.00074 -0.00043 -0.00043
In8 -0.00048 0.00062 0.00056
In9 -0.00156 0.00002 -0.00125

Na5 moved by -0.01500 0.00000 0.00003
Li1 -0.00127 -0.00353 -0.00412
Li2 0.00150 -0.00042 0.00158
Li3 -0.00080 -0.00058 0.00059
Li4 0.00123 -0.00077 -0.00041
Li5 -0.00437 0.00292 0.00486
Li6 -0.00224 -0.00186 0.00266
Li7 -0.00148 0.00196 0.00112
Li8 -0.00125 0.00275 -0.00491
Li9 -0.00040 -0.00038 0.00113
C1 0.02511 -0.00210 -0.00953
C2 -0.04419 0.00109 0.00977
C3 -0.00203 0.00607 0.00397
C4 0.00028 -0.00436 -0.00538
C5 -0.00164 0.00039 0.00171
C6 -0.00213 -0.00123 0.00050
C7 -0.00570 0.00221 0.00675
C8 0.00737 -0.00337 -0.00922
C9 -0.00213 -0.00054 -0.00050
C10 0.00019 0.00128 0.00092
C11 0.00023 -0.00101 -0.00150
C12 0.00042 0.00225 0.00008
Na1 -0.00486 0.00014 0.00001
Na2 -0.00075 0.00120 -0.00146
Na3 0.00012 0.00014 0.00081
Na4 -0.00079 -0.00124 0.00037
Na5 0.04052 -0.00026 -0.00117
Na6 0.00109 -0.00040 0.00017
Na7 -0.00108 0.00031 -0.00118
Na8 -0.00054 0.00067 -0.00040
Na9 0.00093 -0.00143 -0.00033
Cu1 -0.00088 0.00037 0.00127
Cu2 -0.00117 0.00148 -0.00076
Cu3 0.00162 -0.00117 -0.00026
Cu4 -0.00025 -0.00029 0.00045
Cu5 0.00195 -0.00006 0.00081
Cu6 -0.00070 0.00006 -0.00027
Cu7 0.00217 0.00006 0.00025
Cu8 -0.00098 -0.00024 -0.00068
Cu9 -0.00066 -0.00126 0.00145
Cu10 -0.00132 0.00013 -0.00158
Cu11 0.00055 -0.00001 -0.00035
Cu12 -0.00052 0.00187 0.00119
Ga1 0.00022 -0.00014 -0.00085
Ga2 0.00035 -0.00059 -0.00011
Ga3 0.00188 -0.00034 0.00084
Ga4 0.00181 -0.00218 0.00112
Ga5 -0.00131 0.00024 0.00044
Ga6 -0.00084 0.00179 -0.00089
Ga7 0.00091 0.00070 0.00142
Ga8 -0.00135 0.00037 -0.00306
Ga9 -0.00066 0.00061 -0.00082
In1 -0.00088 -0.00119 0.00043
In2 -0.00091 -0.00007 0.00117
In3 -0.00002 -0.00031 0.00083
In4 0.00030 -0.00034 0.00110
In5 0.00126 0.00084 0.00002
In6 0.00057 0.00012 0.00112
In7 -0.00078 -0.00060 -0.00048
In8 -0.00016 0.00023 0.00034
In9 -0.00152 0.00001 -0.00121

Na5 moved by -0.00303 0.01469 0.00002
Li1 0.00363 -0.00065 0.00305
Li2 0.00153 -0.00035 0.00162
Li3 -0.00079 -0.00056 0.00044
Li4 0.00283 0.00096 -0.00063
Li5 -0.00567 0.00045 0.00516
Li6 0.00325 0.00052 -0.00354
Li7 -0.00143 0.00186 0.00102
Li8 -0.00374 0.00023 -0.00632
Li9 -0.00041 -0.00054 0.00088
C1 0.03476 0.00317 -0.01009
C2 -0.03864 0.00538 0.00988
C3 -0.00212 0.00546 0.00399
C4 -0.00012 -0.00440 -0.00585
C5 -0.00296 -0.00209 0.00154
C6 0.00162 0.00231 0.00063
C7 -0.00544 0.00232 0.00723
C8 0.00673 -0.00409 -0.00860
C9 -0.00396 -0.00314 -0.00078
C10 0.00442 0.00923 -0.00076
C11 0.00054 0.00024 0.00018
C12 0.00068 0.00287 -0.00160
Na1 -0.00069 -0.00120 0.00020
Na2 -0.00080 0.00254 -0.00141
Na3 0.00016 0.00004 0.00098
Na4 -0.00080 -0.00132 0.00070
Na5 0.00862 -0.02942 0.00162
Na6 0.00081 0.00316 -0.00307
Na7 -0.00058 0.00190 -0.00120
Na8 -0.00164 0.00230 -0.00053
Na9 0.00116 0.00255 0.00321
Cu1 -0.00078 0.00035 0.00130
Cu2 -0.00117 0.00147 -0.00068
Cu3 0.00163 -0.00114 -0.00025
Cu4 -0.00029 -0.00024 0.00045
Cu5 0.00194 -0.00007 0.00084
Cu6 -0.00068 0.00012 -0.00029
Cu7 0.00218 0.00006 0.00033
Cu8 -0.00098 -0.00025 -0.00074
Cu9 -0.00058 -0.00122 0.00162
Cu10 -0.00131 0.00018 -0.00163
Cu11 0.00068 0.00017 -0.00009
Cu12 -0.00050 0.00188 0.00118
Ga1 0.00055 0.00018 -0.00159
Ga2 0.00038 -0.00059 0.00001
Ga3 0.00177 -0.00033 0.00098
Ga4 0.00187 -0.00214 0.00109
Ga5 -0.00128 0.00023 0.00034
Ga6 -0.00086 0.00176 -0.00099
Ga7 0.00086 0.00041 0.00153
Ga8 -0.00139 0.00043 -0.00321
Ga9 -0.00064 0.00061 -0.00084
In1 -0.00056 -0.00106 0.00088
In2 -0.00087 -0.00009 0.00117
In3 0.00001 -0.00026 0.00084
In4 -0.00044 -0.00083 0.00008
In5 0.00126 0.00090 0.00001
In6 0.00061 0.00024 0.00108
In7 -0.00083 -0.00052 -0.00045
In8 0.00001 0.00002 0.00012
In9 -0.00154 0.00001 -0.00122

Na5 moved by 0.00303 -0.01469 -0.00002
Li1 -0.00231 -0.00058 -0.00395
Li2 0.00149 -0.00050 0.00145
Li3 -0.00082 -0.00064 0.00072
Li4 -0.00008 -0.00236 -0.00031
Li5 0.00410 -0.00120 -0.00643
Li6 -0.00268 0.00071 0.00211
Li7 -0.00163 0.00213 0.00124
Li8 0.00412 -0.00134 0.00792
Li9 -0.00028 -0.00023 0.00124
C1 0.03881 -0.00770 -0.01034
C2 -0.03539 -0.00270 0.01019
C3 -0.00186 0.00666 0.00410
C4 -0.00031 -0.00430 -0.00463
C5 0.00283 0.00304 0.00078
C6 -0.00383 -0.00448 0.00152
C7 -0.00613 0.00236 0.00624
C8 0.00754 -0.00284 -0.00982
C9 0.00151 0.00274 0.00123
C10 -0.00020 -0.00595 0.00053
C11 0.00088 -0.00193 -0.00117
C12 0.00150 0.00051 0.00025
Na1 0.00129 0.00118 0.00108
Na2 0.00128 -0.00206 -0.00117
Na3 0.00012 0.00028 0.00049
Na4 -0.00079 -0.00112 0.00003
Na5 -0.00775 0.02877 -0.00373
Na6 0.00007 -0.00302 0.00297
Na7 0.00020 -0.00178 -0.00109
Na8 0.00032 -0.00118 -0.00044
Na9 -0.00024 -0.00334 -0.00246
Cu1 -0.00091 0.00042 0.00135
Cu2 -0.00114 0.00148 -0.00089
Cu3 0.00169 -0.00125 -0.00030
Cu4 -0.00029 -0.00027 0.00042
Cu5 0.00197 -0.00001 0.00074
Cu6 -0.00069 -0.00004 -0.00014
Cu7 0.00217 0.00007 0.00024
Cu8 -0.00106 -0.00010 -0.00066
Cu9 -0.00065 -0.00125 0.00148
Cu10 -0.00127 0.00007 -0.00159
Cu11 0.00079 -0.00016 -0.00039
Cu12 -0.00054 0.00185 0.00124
Ga1 0.00007 0.00014 -0.00090
Ga2 0.00029 -0.00051 -0.00011
Ga3 0.00218 -0.00057 0.00018
Ga4 0.00174 -0.00220 0.00100
Ga5 -0.00132 0.00038 0.00065
Ga6 -0.00081 0.00185 -0.00052
Ga7 0.00041 0.00122 0.00110
Ga8 -0.00129 0.00035 -0.00304
Ga9 -0.00061 0.00051 -0.00082
In1 -0.00098 -0.00115 0.00063
In2 -0.00093 -0.00001 0.00124
In3 0.00006 -0.00035 0.00081
In4 0.00033 -0.00061 -0.00088
In5 0.00120 0.00079 0.00012
In6 0.00068 -0.00013 0.00122
In7 -0.00069 -0.00051 -0.00046
In8 -0.00065 0.00083 0.00078
In9 -0.00154 0.00002 -0.00123

Na5 moved by -0.00188 -0.00097 0.01485
Li1 0.00403 0.00314 0.00208
Li2 0.00159 -0.00027 0.00209
Li3 -0.00086 -0.00072 0.00128
Li4 0.00123 -0.00089 -0.00010
Li5 -0.00689 0.00490 0.00426
Li6 -0.00391 -0.00317 0.00224
Li7 -0.00104 0.00135 0.00267
Li8 0.00644 -0.00645 0.00818
Li9 -0.00070 -0.00074 0.00232
C1 0.03186 -0.00234 -0.00260
C2 -0.03556 0.00062 0.01191
C3 -0.00205 0.00617 0.00332
C4 -0.00022 -0.00520 -0.00616
C5 -0.00120 0.00013 0.00147
C6 -0.00025 -0.00165 0.00492
C7 -0.00642 0.00290 0.00551
C8 0.00770 -0.00306 -0.01026
C9 0.00034 0.00067 0.00075
C10 0.00000 0.00036 0.00430
C11 0.00003 -0.00150 -0.00417
C12 0.00229 0.00187 -0.00530
Na1 0.00062 -0.00006 0.00104
Na2 0.00029 -0.00001 -0.00244
Na3 -0.00027 0.00057 0.00205
Na4 -0.00054 -0.00087 0.00157
Na5 0.00558 0.00441 -0.04369
Na6 0.00040 -0.00217 -0.00002
Na7 -0.00042 0.00013 -0.00225
Na8 -0.00053 0.00043 0.00030
Na9 0.00079 0.00125 -0.00022
Cu1 -0.00100 0.00045 0.00152
Cu2 -0.00121 0.00146 -0.00087
Cu3 0.00174 -0.00119 -0.00061
Cu4 -0.00030 -0.00043 0.00042
Cu5 0.00200 -0.00005 0.00086
Cu6 -0.00076 0.00007 -0.00037
Cu7 0.00222 0.00005 0.00018
Cu8 -0.00097 -0.00010 -0.00072
Cu9 -0.00073 -0.00133 0.00148
Cu10 -0.00127 0.00012 -0.00182
Cu11 0.00072 0.00005 -0.00121
Cu12 -0.00047 0.00182 0.00122
Ga1 0.00004 0.00002 -0.00105
Ga2 0.00018 -0.00061 -0.00011
Ga3 0.00194 -0.00057 0.00033
Ga4 0.00183 -0.00227 0.00096
Ga5 -0.00128 0.00036 0.00065
Ga6 -0.00075 0.00164 -0.00076
Ga7 0.00066 0.00103 0.00146
Ga8 -0.00136 0.00035 -0.00366
Ga9 -0.00061 0.00061 -0.00087
In1 -0.00052 -0.00090 0.00083
In2 -0.00089 0.00008 0.00107
In3 0.00003 -0.00030 0.00034
In4 -0.00107 -0.00092 0.01621
In5 0.00129 0.00086 -0.00006
In6 0.00058 0.00016 0.00126
In7 -0.00076 -0.00055 -0.00050
In8 -0.00018 0.00017 0.00053
In9 -0.00142 0.00010 -0.00188

Na5 moved by 0.00188 0.00097 -0.01485
Li1 -0.00274 -0.00445 -0.00294
Li2 0.00143 -0.00058 0.00098
Li3 -0.00075 -0.00048 -0.00012
Li4 0.00152 -0.00052 -0.00084
Li5 0.00539 -0.00578 -0.00548
Li6 0.00455 0.00451 -0.00366
Li7 -0.00202 0.00264 -0.00042
Li8 -0.00618 0.00548 -0.00658
Li9 0.00003 -0.00002 -0.00020
C1 0.04182 -0.00218 -0.01781
C2 -0.03846 0.00205 0.00814
C3 -0.00193 0.00596 0.00477
C4 -0.00021 -0.00349 -0.00434
C5 0.00106 0.00078 0.00085
C6 -0.00201 0.00010 -0.00259
C7 -0.00514 0.00178 0.00795
C8 0.00656 -0.00388 -0.00817
C9 -0.00279 -0.00104 -0.00029
C10 0.00424 0.00220 -0.00426
C11 0.00141 -0.00017 0.00322
C12 -0.00012 0.00152 0.00400
Na1 -0.00003 0.00004 0.00025
Na2 0.00022 0.00047 -0.00013
Na3 0.00056 -0.00027 -0.00059
Na4 -0.00106 -0.00158 -0.00084
Na5 -0.00471 -0.00498 0.04026
Na6 0.00050 0.00234 -0.00013
Na7 0.00003 0.00000 -0.00005
Na8 -0.00079 0.00069 -0.00125
Na9 0.00012 -0.00208 0.00091
Cu1 -0.00069 0.00033 0.00113
Cu2 -0.00110 0.00150 -0.00070
Cu3 0.00158 -0.00119 0.00006
Cu4 -0.00028 -0.00009 0.00044
Cu5 0.00191 -0.00003 0.00071
Cu6 -0.00060 0.00001 -0.00005
Cu7 0.00214 0.00008 0.00039
Cu8 -0.00107 -0.00026 -0.00068
Cu9 -0.00050 -0.00115 0.00162
Cu10 -0.00131 0.00013 -0.00140
Cu11 0.00075 -0.00004 0.00073
Cu12 -0.00057 0.00191 0.00120
Ga1 0.00057 0.00031 -0.00145
Ga2 0.00049 -0.00049 0.00001
Ga3 0.00202 -0.00034 0.00084
Ga4 0.00178 -0.00208 0.00113
Ga5 -0.00131 0.00024 0.00034
Ga6 -0.00093 0.00198 -0.00075
Ga7 0.00061 0.00059 0.00117
Ga8 -0.00131 0.00043 -0.00260
Ga9 -0.00065 0.00051 -0.00079
In1 -0.00102 -0.00131 0.00068
In2 -0.00091 -0.00018 0.00135
In3 0.00003 -0.00031 0.00132
In4 0.00090 -0.00050 -0.01615
In5 0.00117 0.00083 0.00019
In6 0.00071 -0.00006 0.00105
In7 -0.00076 -0.00048 -0.00042
In8 -0.00046 0.00069 0.00038
In9 -0.00167 -0.00007 -0.00057

Na6 moved by 0.01500 0.00000 -0.00003
Li1 0.00060 -0.00058 -0.00019
Li2 0.00148 -0.00043 0.00156
Li3 -0.00079 -0.00056 0.00057
Li4 0.00143 -0.00068 -0.00033
Li5 -0.00069 -0.00032 -0.00076
Li6 0.00037 0.00058 -0.00070
Li7 -0.00153 0.00201 0.00115
Li8 0.00014 -0.00059 0.00085
Li9 -0.00034 -0.00038 0.00107
C1 0.03673 -0.00237 -0.01024
C2 -0.03722 0.00167 0.00979
C3 -0.00197 0.00605 0.00407
C4 -0.00018 -0.00436 -0.00522
C5 0.00136 0.00034 0.00042
C6 -0.00014 -0.00103 0.00135
C7 -0.00578 0.00233 0.00675
C8 0.00712 -0.00349 -0.00924
C9 -0.00152 0.00001 0.00031
C10 0.00203 0.00125 0.00007
C11 0.00070 -0.00085 -0.00047
C12 0.00111 0.00170 -0.00065
Na1 0.00108 -0.00046 0.00055
Na2 -0.00033 0.00040 -0.00111
Na3 0.00012 0.00013 0.00073
Na4 -0.00078 -0.00125 0.00036
Na5 -0.00019 0.00001 -0.00152
Na6 -0.01166 0.00123 -0.00004
Na7 0.00501 0.00028 -0.00097
Na8 -0.00067 0.00058 -0.00062
Na9 0.00130 -0.00100 0.00044
Cu1 -0.00094 0.00047 0.00141
Cu2 -0.00125 0.00150 -0.00077
Cu3 0.00171 -0.00129 -0.00028
Cu4 -0.00073 -0.00030 0.00035
Cu5 0.00194 -0.00010 0.00089
Cu6 -0.00080 0.00007 -0.00024
Cu7 0.00219 0.00007 0.00028
Cu8 -0.00107 -0.00003 -0.00079
Cu9 -0.00069 -0.00121 0.00170
Cu10 -0.00139 0.00009 -0.00149
Cu11 0.00076 -0.00001 -0.00009
Cu12 -0.00057 0.00186 0.00122
Ga1 0.00031 -0.00078 -0.00345
Ga2 0.00036 -0.00058 -0.00003
Ga3 0.00212 -0.00044 0.00060
Ga4 0.00176 -0.00223 0.00099
Ga5 -0.00116 0.00028 0.00050
Ga6 -0.00125 0.00202 -0.00026
Ga7 0.00641 0.00173 0.00056
Ga8 -0.00141 0.00039 -0.00292
Ga9 -0.00067 0.00053 -0.00081
In1 -0.00072 -0.00094 0.00082
In2 -0.00096 -0.00005 0.00121
In3 0.00000 -0.00035 0.00073
In4 -0.00023 -0.00068 -0.00025
In5 0.00124 0.00085 -0.00003
In6 0.00059 0.00020 0.00066
In7 -0.00041 -0.00214 0.00258
In8 -0.00039 0.00088 0.00001
In9 -0.00152 -0.00004 -0.00127

Na6 moved by -0.01500 0.00000 0.00003
Li1 0.00075 -0.00070 -0.00069
Li2 0.00155 -0.00042 0.00152
Li3 -0.00081 -0.00064 0.00059
Li4 0.00133 -0.00071 -0.00061
Li5 -0.00092 -0.00047 -0.00045
Li6 0.00018 0.00069 -0.00072
Li7 -0.00153 0.00198 0.00111
Li8 0.00025 -0.00048 0.00081
Li9 -0.00034 -0.00038 0.00105
C1 0.03691 -0.00217 -0.01021
C2 -0.03687 0.00100 0.01030
C3 -0.00201 0.00608 0.00403
C4 -0.00025 -0.00434 -0.00526
C5 -0.00150 0.00058 0.00193
C6 -0.00214 -0.00050 0.00103
C7 -0.00578 0.00235 0.00671
C8 0.00714 -0.00345 -0.00918
C9 -0.00094 -0.00038 0.00015
C10 0.00223 0.00121 0.00002
C11 0.00073 -0.00084 -0.00052
C12 0.00107 0.00169 -0.00068
Na1 -0.00049 0.00046 0.00075
Na2 0.00085 0.00008 -0.00145
Na3 0.00016 0.00018 0.00074
Na4 -0.00081 -0.00120 0.00037
Na5 0.00109 -0.00049 -0.00129
Na6 0.01264 -0.00105 -0.00029
Na7 -0.00540 -0.00016 -0.00142
Na8 -0.00065 0.00056 -0.00034
Na9 -0.00039 0.00014 0.00027
Cu1 -0.00075 0.00030 0.00124
Cu2 -0.00106 0.00145 -0.00080
Cu3 0.00161 -0.00110 -0.00027
Cu4 0.00015 -0.00021 0.00052
Cu5 0.00197 0.00002 0.00069
Cu6 -0.00057 0.00001 -0.00019
Cu7 0.00217 0.00006 0.00029
Cu8 -0.00098 -0.00032 -0.00060
Cu9 -0.00053 -0.00127 0.00140
Cu10 -0.00119 0.00016 -0.00174
Cu11 0.00071 0.00002 -0.00040
Cu12 -0.00047 0.00187 0.00121
Ga1 0.00031 0.00111 0.00096
Ga2 0.00031 -0.00052 -0.00007
Ga3 0.00183 -0.00047 0.00057
Ga4 0.00185 -0.00211 0.00108
Ga5 -0.00143 0.00032 0.00049
Ga6 -0.00043 0.00159 -0.00125
Ga7 -0.00520 -0.00009 0.00227
Ga8 -0.00127 0.00039 -0.00333
Ga9 -0.00058 0.00059 -0.00085
In1 -0.00082 -0.00128 0.00069
In2 -0.00084 -0.00005 0.00120
In3 0.00006 -0.00026 0.00092
In4 0.00011 -0.00077 -0.00048
In5 0.00123 0.00084 0.00015
In6 0.00071 -0.00009 0.00165
In7 -0.00112 0.00110 -0.00348
In8 -0.00025 0.00001 0.00089
In9 -0.00156 0.00007 -0.00118

Na6 moved by -0.00303 0.01469 0.00002
Li1 0.00070 -0.00070 -0.00087
Li2 0.00155 -0.00041 0.00154
Li3 -0.00081 -0.00061 0.00060
Li4 0.00131 -0.00080 -0.00028
Li5 -0.00079 -0.00040 -0.00086
Li6 0.00015 0.00089 -0.00073
Li7 -0.00156 0.00200 0.00110
Li8 0.00028 -0.00034 0.00077
Li9 -0.00031 -0.00037 0.00100
C1 0.03681 -0.00260 -0.01025
C2 -0.03681 0.00078 0.01049
C3 -0.00198 0.00611 0.00408
C4 -0.00029 -0.00426 -0.00519
C5 -0.00036 0.00190 0.00068
C6 -0.00164 0.00062 0.00152
C7 -0.00578 0.00232 0.00670
C8 0.00713 -0.00348 -0.00926
C9 -0.00122 -0.00046 -0.00013
C10 0.00233 0.00092 0.00001
C11 0.00081 -0.00089 -0.00051
C12 0.00101 0.00170 -0.00062
Na1 -0.00035 0.00101 0.00100
Na2 0.00075 0.00275 0.00072
Na3 0.00017 0.00015 0.00070
Na4 -0.00083 -0.00121 0.00035
Na5 0.00108 0.00294 -0.00337
Na6 0.00402 -0.01907 0.00125
Na7 -0.00154 -0.00128 -0.00114
Na8 -0.00061 0.00045 -0.00031
Na9 -0.00017 0.00061 0.00009
Cu1 -0.00084 0.00027 0.00133
Cu2 -0.00110 0.00144 -0.00066
Cu3 0.00170 -0.00125 -0.00041
Cu4 -0.00025 -0.00042 0.00040
Cu5 0.00202 -0.00005 0.00081
Cu6 -0.00072 0.00006 -0.00017
Cu7 0.00221 0.00004 0.00023
Cu8 -0.00104 -0.00017 -0.00043
Cu9 -0.00071 -0.00128 0.00137
Cu10 -0.00124 0.00014 -0.00155
Cu11 0.00089 -0.00008 -0.00035
Cu12 -0.00052 0.00180 0.00130
Ga1 -0.00064 0.00052 0.00101
Ga2 0.00026 -0.00046 -0.00014
Ga3 0.00227 -0.00087 0.00044
Ga4 0.00191 -0.00234 0.00104
Ga5 -0.00124 0.00043 0.00069
Ga6 -0.00078 0.00168 -0.00080
Ga7 -0.00050 0.00100 0.00148
Ga8 -0.00131 0.00031 -0.00319
Ga9 -0.00056 0.00062 -0.00098
In1 -0.00119 -0.00107 0.00085
In2 -0.00092 0.00005 0.00114
In3 0.00013 -0.00045 0.00091
In4 0.00087 0.00442 0.00221
In5 0.00116 0.00079 0.00015
In6 0.00081 0.00004 0.00107
In7 -0.00215 0.00023 -0.00361
In8 0.00013 0.00616 -0.00210
In9 -0.00165 0.00016 -0.00133

Na6 moved by 0.00303 -0.01469 -0.00002
Li1 0.00064 -0.00058 -0.00002
Li2 0.00148 -0.00044 0.00153
Li3 -0.00079 -0.00059 0.00055
Li4 0.00145 -0.00060 -0.00066
Li5 -0.00082 -0.00039 -0.00035
Li6 0.00041 0.00038 -0.00069
Li7 -0.00149 0.00199 0.00116
Li8 0.00011 -0.00073 0.00089
Li9 -0.00037 -0.00039 0.00111
C1 0.03684 -0.00193 -0.01020
C2 -0.03726 0.00189 0.00961
C3 -0.00201 0.00601 0.00401
C4 -0.00014 -0.00443 -0.00529
C5 0.00023 -0.00100 0.00168
C6 -0.00064 -0.00214 0.00087
C7 -0.00578 0.00236 0.00677
C8 0.00713 -0.00346 -0.00916
C9 -0.00124 0.00007 0.00058
C10 0.00193 0.00154 0.00008
C11 0.00062 -0.00080 -0.00047
C12 0.00117 0.00169 -0.00071
Na1 0.00093 -0.00102 0.00030
Na2 -0.00026 -0.00232 -0.00333
Na3 0.00011 0.00015 0.00077
Na4 -0.00076 -0.00124 0.00038
Na5 -0.00016 -0.00334 0.00051
Na6 -0.00312 0.01934 -0.00171
Na7 0.00115 0.00140 -0.00114
Na8 -0.00072 0.00069 -0.00065
Na9 0.00109 -0.00147 0.00062
Cu1 -0.00086 0.00050 0.00133
Cu2 -0.00120 0.00151 -0.00091
Cu3 0.00162 -0.00113 -0.00015
Cu4 -0.00033 -0.00009 0.00047
Cu5 0.00189 -0.00003 0.00076
Cu6 -0.00064 0.00003 -0.00026
Cu7 0.00214 0.00009 0.00033
Cu8 -0.00100 -0.00018 -0.00096
Cu9 -0.00052 -0.00119 0.00173
Cu10 -0.00134 0.00011 -0.00167
Cu11 0.00059 0.00008 -0.00013
Cu12 -0.00052 0.00193 0.00113
Ga1 0.00123 -0.00019 -0.00347
Ga2 0.00041 -0.00064 0.00004
Ga3 0.00168 -0.00005 0.00072
Ga4 0.00170 -0.00201 0.00104
Ga5 -0.00135 0.00017 0.00030
Ga6 -0.00089 0.00193 -0.00070
Ga7 0.00177 0.00062 0.00114
Ga8 -0.00137 0.00046 -0.00307
Ga9 -0.00069 0.00050 -0.00068
In1 -0.00034 -0.00114 0.00066
In2 -0.00088 -0.00015 0.00128
In3 -0.00006 -0.00017 0.00074
In4 -0.00098 -0.00562 -0.00281
In5 0.00130 0.00091 -0.00003
In6 0.00048 0.00007 0.00123
In7 0.00065 -0.00126 0.00274
In8 -0.00079 -0.00559 0.00313
In9 -0.00143 -0.00013 -0.00113

Na6 moved by -0.00188 -0.00097 0.01485
Li1 0.00163 -0.00203 0.00116
Li2 0.00161 -0.00030 0.00221
Li3 -0.00085 -0.00069 0.00118
Li4 0.00246 0.00042 0.00075
Li5 -0.00179 -0.00169 0.00057
Li6 0.00025 0.00065 -0.00025
Li7 -0.00142 0.00190 0.00194
Li8 0.00022 -0.00065 0.00129
Li9 -0.00030 -0.00030 0.00181
C1 0.03694 -0.00142 -0.00936
C2 -0.03722 0.00237 0.00977
C3 -0.00215 0.00607 0.00324
C4 -0.00035 -0.00401 -0.00706
C5 -0.00253 -0.00193 0.00832
C6 0.00073 0.00111 0.00888
C7 -0.00597 0.00239 0.00591
C8 0.00713 -0.00434 -0.01028
C9 -0.00140 -0.00127 0.00041
C10 0.00226 0.00087 0.00034
C11 0.00065 -0.00080 -0.00127
C12 0.00108 0.00257 -0.00213
Na1 0.00020 -0.00022 -0.00054
Na2 0.00061 0.00311 -0.00121
Na3 0.00018 0.00001 0.00173
Na4 -0.00085 -0.00139 0.00150
Na5 0.00026 -0.00356 -0.00143
Na6 0.00196 0.00275 -0.02938
Na7 -0.00065 0.00013 -0.00059
Na8 -0.00123 0.00155 0.00115
Na9 0.00031 -0.00013 -0.00085
Cu1 -0.00053 0.00025 0.00098
Cu2 -0.00114 0.00155 -0.00083
Cu3 0.00169 -0.00125 -0.00020
Cu4 -0.00021 -0.00018 0.00047
Cu5 0.00192 -0.00002 0.00062
Cu6 -0.00082 0.00000 -0.00032
Cu7 0.00217 0.00012 0.00030
Cu8 -0.00118 0.00000 -0.00093
Cu9 -0.00058 -0.00125 0.00146
Cu10 -0.00125 0.00011 -0.00198
Cu11 0.00073 0.00038 0.00005
Cu12 -0.00043 0.00185 0.00109
Ga1 -0.00145 0.00203 0.00186
Ga2 0.00022 -0.00059 0.00009
Ga3 0.00208 -0.00065 0.00090
Ga4 0.00206 -0.00223 0.00112
Ga5 -0.00132 0.00026 0.00049
Ga6 -0.00045 0.00215 -0.00057
Ga7 -0.00063 0.00078 0.00277
Ga8 -0.00138 0.00043 -0.00381
Ga9 -0.00067 0.00064 -0.00088
In1 -0.00097 -0.00134 0.00094
In2 -0.00090 0.00006 0.00107
In3 0.00017 -0.00037 0.00047
In4 0.00016 0.00228 0.00080
In5 0.00122 0.00083 -0.00002
In6 -0.00006 -0.00047 0.00215
In7 0.00189 -0.00336 0.00376
In8 -0.00054 -0.00319 0.00156
In9 -0.00155 0.00004 -0.00151

Na6 moved by 0.00188 0.00097 -0.01485
Li1 -0.00029 0.00077 -0.00206
Li2 0.00141 -0.00055 0.00086
Li3 -0.00075 -0.00051 -0.00002
Li4 0.00028 -0.00183 -0.00170
Li5 0.00019 0.00092 -0.00178
Li6 0.00030 0.00062 -0.00117
Li7 -0.00163 0.00209 0.00032
Li8 0.00017 -0.00042 0.00037
Li9 -0.00038 -0.00046 0.00030
C1 0.03671 -0.00312 -0.01111
C2 -0.03686 0.00029 0.01032
C3 -0.00183 0.00606 0.00486
C4 -0.00008 -0.00469 -0.00341
C5 0.00245 0.00291 -0.00663
C6 -0.00303 -0.00265 -0.00722
C7 -0.00559 0.00230 0.00756
C8 0.00713 -0.00259 -0.00813
C9 -0.00107 0.00090 0.00003
C10 0.00201 0.00160 -0.00025
C11 0.00079 -0.00088 0.00030
C12 0.00109 0.00082 0.00081
Na1 0.00040 0.00020 0.00183
Na2 -0.00011 -0.00266 -0.00135
Na3 0.00010 0.00030 -0.00027
Na4 -0.00074 -0.00106 -0.00078
Na5 0.00065 0.00313 -0.00137
Na6 -0.00107 -0.00258 0.03048
Na7 0.00028 -0.00002 -0.00169
Na8 -0.00009 -0.00042 -0.00212
Na9 0.00059 -0.00070 0.00156
Cu1 -0.00116 0.00053 0.00167
Cu2 -0.00117 0.00140 -0.00074
Cu3 0.00163 -0.00113 -0.00035
Cu4 -0.00037 -0.00033 0.00039
Cu5 0.00199 -0.00006 0.00096
Cu6 -0.00054 0.00008 -0.00011
Cu7 0.00218 0.00001 0.00027
Cu8 -0.00087 -0.00035 -0.00046
Cu9 -0.00065 -0.00123 0.00163
Cu10 -0.00133 0.00014 -0.00124
Cu11 0.00074 -0.00037 -0.00053
Cu12 -0.00061 0.00188 0.00133
Ga1 0.00198 -0.00163 -0.00424
Ga2 0.00045 -0.00052 -0.00019
Ga3 0.00187 -0.00026 0.00027
Ga4 0.00155 -0.00211 0.00096
Ga5 -0.00128 0.00035 0.00050
Ga6 -0.00122 0.00147 -0.00093
Ga7 0.00185 0.00085 -0.00016
Ga8 -0.00129 0.00035 -0.00244
Ga9 -0.00058 0.00048 -0.00078
In1 -0.00057 -0.00088 0.00057
In2 -0.00090 -0.00016 0.00135
In3 -0.00010 -0.00024 0.00119
In4 -0.00027 -0.00370 -0.00154
In5 0.00124 0.00087 0.00015
In6 0.00134 0.00056 0.00018
In7 -0.00333 0.00224 -0.00455
In8 -0.00010 0.00403 -0.00067
In9 -0.00153 -0.00001 -0.00094

Na7 moved by 0.01500 0.00000 -0.00003
Li1 0.00352 0.00186 -0.00433
Li2 0.00149 -0.00043 0.00152
Li3 -0.00080 -0.00062 0.00058
Li4 0.00258 -0.00447 -0.00563
Li5 -0.00006 -0.00450 0.00376
Li6 -0.00010 0.00065 -0.00066
Li7 -0.00151 0.00198 0.00114
Li8 0.00037 -0.00032 0.00089
Li9 -0.00037 -0.00040 0.00105
C1 0.03756 -0.00097 -0.01018
C2 -0.03630 -0.00063 0.01041
C3 -0.00238 0.00630 0.00406
C4 0.00274 -0.00476 -0.00523
C5 -0.00240 0.00165 0.00295
C6 0.00069 -0.00050 0.00046
C7 -0.00590 0.00231 0.00674
C8 0.00709 -0.00319 -0.00917
C9 0.00109 0.00060 0.00076
C10 0.00268 0.00150 -0.00020
C11 0.00069 -0.00089 -0.00065
C12 0.00091 0.00173 -0.00065
Na1 -0.00039 0.00026 0.00089
Na2 0.00142 -0.00017 -0.00133
Na3 0.00011 0.00020 0.00075
Na4 -0.00076 -0.00119 0.00032
Na5 0.00134 -0.00043 -0.00153
Na6 0.00565 -0.00020 0.00015
Na7 -0.01908 0.00203 -0.00076
Na8 0.00065 0.00192 0.00217
Na9 -0.00039 0.00004 -0.00004
Cu1 -0.00084 0.00042 0.00133
Cu2 -0.00110 0.00147 -0.00079
Cu3 0.00165 -0.00114 -0.00027
Cu4 -0.00011 -0.00026 0.00046
Cu5 0.00196 -0.00001 0.00068
Cu6 -0.00064 0.00003 -0.00020
Cu7 0.00219 0.00005 0.00030
Cu8 -0.00105 -0.00020 -0.00070
Cu9 -0.00058 -0.00123 0.00152
Cu10 -0.00125 0.00014 -0.00166
Cu11 0.00067 0.00000 -0.00027
Cu12 -0.00051 0.00187 0.00122
Ga1 0.00050 0.00018 -0.00084
Ga2 0.00033 -0.00053 -0.00007
Ga3 0.00196 -0.00054 0.00057
Ga4 0.00187 -0.00217 0.00116
Ga5 -0.00140 0.00029 0.00051
Ga6 -0.00077 0.00193 -0.00093
Ga7 0.00157 0.00041 0.00131
Ga8 -0.00130 0.00039 -0.00322
Ga9 -0.00062 0.00057 -0.00084
In1 -0.00076 -0.00110 0.00074
In2 -0.00087 -0.00005 0.00119
In3 0.00006 -0.00028 0.00090
In4 -0.00019 -0.00067 -0.00031
In5 0.00122 0.00085 0.00008
In6 0.00066 0.00017 0.00128
In7 -0.00065 -0.00048 -0.00077
In8 -0.00061 0.00049 0.00047
In9 -0.00154 0.00004 -0.00123

Na7 moved by -0.01500 0.00000 0.00003
Li1 -0.00219 -0.00307 0.00338
Li2 0.00154 -0.00041 0.00156
Li3 -0.00080 -0.00058 0.00058
Li4 0.00012 0.00303 0.00466
Li5 -0.00149 0.00375 -0.00497
Li6 0.00065 0.00063 -0.00075
Li7 -0.00155 0.00201 0.00112
Li8 0.00002 -0.00074 0.00077
Li9 -0.00032 -0.00036 0.00106
C1 0.03609 -0.00356 -0.01029
C2 -0.03778 0.00330 0.00968
C3 -0.00161 0.00581 0.00403
C4 -0.00315 -0.00392 -0.00524
C5 0.00272 -0.00081 -0.00073
C6 -0.00361 -0.00088 0.00174
C7 -0.00566 0.00237 0.00672
C8 0.00718 -0.00373 -0.00925
C9 -0.00349 -0.00092 -0.00031
C10 0.00155 0.00097 0.00030
C11 0.00074 -0.00080 -0.00034
C12 0.00127 0.00165 -0.00067
Na1 0.00098 -0.00030 0.00039
Na2 -0.00092 0.00061 -0.00124
Na3 0.00017 0.00011 0.00072
Na4 -0.00084 -0.00126 0.00041
Na5 -0.00043 0.00000 -0.00128
Na6 -0.00476 0.00039 -0.00019
Na7 0.01883 -0.00209 -0.00117
Na8 -0.00196 -0.00082 -0.00317
Na9 0.00131 -0.00086 0.00073
Cu1 -0.00085 0.00036 0.00132
Cu2 -0.00120 0.00148 -0.00078
Cu3 0.00167 -0.00124 -0.00028
Cu4 -0.00047 -0.00025 0.00041
Cu5 0.00195 -0.00007 0.00090
Cu6 -0.00072 0.00005 -0.00022
Cu7 0.00217 0.00008 0.00026
Cu8 -0.00099 -0.00016 -0.00069
Cu9 -0.00065 -0.00125 0.00158
Cu10 -0.00133 0.00011 -0.00157
Cu11 0.00080 0.00001 -0.00022
Cu12 -0.00053 0.00186 0.00121
Ga1 0.00011 0.00014 -0.00165
Ga2 0.00034 -0.00058 -0.00003
Ga3 0.00199 -0.00037 0.00059
Ga4 0.00174 -0.00217 0.00093
Ga5 -0.00120 0.00031 0.00048
Ga6 -0.00090 0.00168 -0.00058
Ga7 -0.00030 0.00121 0.00126
Ga8 -0.00138 0.00038 -0.00303
Ga9 -0.00063 0.00055 -0.00081
In1 -0.00078 -0.00111 0.00077
In2 -0.00093 -0.00006 0.00122
In3 0.00001 -0.00033 0.00075
In4 0.00008 -0.00076 -0.00041
In5 0.00123 0.00085 0.00005
In6 0.00062 -0.00007 0.00103
In7 -0.00087 -0.00055 -0.00014
In8 -0.00004 0.00038 0.00044
In9 -0.00154 -0.00002 -0.00122

Na7 moved by -0.00303 0.01469 0.00002
Li1 0.00365 -0.00075 -0.00359
Li2 0.00150 -0.00044 0.00163
Li3 -0.00079 -0.00059 0.00068
Li4 -0.00313 0.00195 0.00730
Li5 -0.00596 0.00424 -0.00891
Li6 -0.00124 0.00299 -0.00080
Li7 -0.00160 0.00220 0.00106
Li8 0.00152 0.00105 0.00052
Li9 -0.00028 -0.00009 0.00102
C1 0.03710 -0.00755 -0.00939
C2 -0.03801 -0.00139 0.01055
C3 -0.00166 0.00773 0.00436
C4 -0.00122 -0.00242 -0.00479
C5 0.00162 0.00382 -0.00068
C6 -0.00102 0.00187 0.00236
C7 -0.00601 0.00212 0.00640
C8 0.00764 -0.00455 -0.00964
C9 0.00160 0.00940 0.00114
C10 -0.00091 -0.00210 0.00074
C11 0.00121 -0.00172 -0.00030
C12 0.00081 0.00161 0.00003
Na1 0.00057 0.00276 0.00413
Na2 -0.00024 0.00239 -0.00133
Na3 0.00014 0.00006 0.00045
Na4 -0.00079 -0.00134 0.00016
Na5 0.00001 0.00160 -0.00123
Na6 -0.00039 -0.00114 -0.00010
Na7 0.00570 -0.02655 -0.00269
Na8 0.00091 0.00011 0.00179
Na9 0.00079 0.00302 -0.00305
Cu1 -0.00083 0.00049 0.00145
Cu2 -0.00114 0.00147 -0.00072
Cu3 0.00170 -0.00123 -0.00032
Cu4 -0.00033 -0.00028 0.00039
Cu5 0.00197 -0.00010 0.00073
Cu6 -0.00069 0.00008 -0.00022
Cu7 0.00218 0.00006 0.00028
Cu8 -0.00104 -0.00008 -0.00073
Cu9 -0.00061 -0.00125 0.00158
Cu10 -0.00127 0.00012 -0.00158
Cu11 0.00080 0.00002 -0.00034
Cu12 -0.00051 0.00188 0.00130
Ga1 0.00023 0.00028 -0.00094
Ga2 0.00035 -0.00056 -0.00010
Ga3 0.00200 -0.00051 0.00060
Ga4 0.00179 -0.00211 0.00104
Ga5 -0.00120 0.00037 0.00059
Ga6 -0.00075 0.00177 -0.00047
Ga7 0.00000 0.00223 0.00146
Ga8 -0.00131 0.00035 -0.00298
Ga9 -0.00063 0.00061 -0.00089
In1 -0.00084 -0.00115 0.00081
In2 -0.00091 0.00000 0.00116
In3 0.00009 -0.00043 0.00077
In4 0.00004 -0.00094 -0.00052
In5 0.00121 0.00081 0.00005
In6 0.00066 0.00003 0.00092
In7 -0.00064 -0.00038 -0.00076
In8 -0.00023 0.00011 0.00071
In9 -0.00161 0.00006 -0.00125

Na7 moved by 0.00303 -0.01469 -0.00002
Li1 -0.00230 -0.00056 0.00270
Li2 0.00153 -0.00040 0.00145
Li3 -0.00081 -0.00061 0.00048
Li4 0.00593 -0.00335 -0.00835
Li5 0.00428 -0.00500 0.00757
Li6 0.00179 -0.00171 -0.00062
Li7 -0.00145 0.00179 0.00120
Li8 -0.00113 -0.00212 0.00114
Li9 -0.00040 -0.00067 0.00109
C1 0.03657 0.00303 -0.01107
C2 -0.03612 0.00411 0.00954
C3 -0.00232 0.00437 0.00374
C4 0.00078 -0.00623 -0.00569
C5 -0.00172 -0.00296 0.00299
C6 -0.00134 -0.00334 -0.00003
C7 -0.00555 0.00256 0.00707
C8 0.00662 -0.00240 -0.00878
C9 -0.00406 -0.01077 -0.00097
C10 0.00515 0.00457 -0.00065
C11 0.00023 0.00004 -0.00067
C12 0.00137 0.00179 -0.00136
Na1 0.00003 -0.00274 -0.00278
Na2 0.00076 -0.00193 -0.00124
Na3 0.00014 0.00024 0.00102
Na4 -0.00081 -0.00111 0.00058
Na5 0.00088 -0.00206 -0.00158
Na6 0.00129 0.00134 -0.00006
Na7 -0.00597 0.02758 0.00090
Na8 -0.00223 0.00105 -0.00274
Na9 0.00010 -0.00391 0.00382
Cu1 -0.00086 0.00028 0.00120
Cu2 -0.00117 0.00148 -0.00085
Cu3 0.00162 -0.00116 -0.00024
Cu4 -0.00025 -0.00023 0.00048
Cu5 0.00194 0.00002 0.00085
Cu6 -0.00067 0.00000 -0.00020
Cu7 0.00217 0.00007 0.00028
Cu8 -0.00100 -0.00027 -0.00066
Cu9 -0.00062 -0.00122 0.00152
Cu10 -0.00131 0.00013 -0.00164
Cu11 0.00068 -0.00001 -0.00015
Cu12 -0.00053 0.00185 0.00113
Ga1 0.00038 0.00004 -0.00156
Ga2 0.00032 -0.00054 0.00001
Ga3 0.00196 -0.00040 0.00056
Ga4 0.00182 -0.00223 0.00104
Ga5 -0.00139 0.00024 0.00040
Ga6 -0.00093 0.00184 -0.00103
Ga7 0.00127 -0.00061 0.00111
Ga8 -0.00137 0.00043 -0.00328
Ga9 -0.00062 0.00052 -0.00076
In1 -0.00070 -0.00106 0.00070
In2 -0.00089 -0.00010 0.00126
In3 -0.00002 -0.00019 0.00089
In4 -0.00016 -0.00049 -0.00019
In5 0.00125 0.00089 0.00008
In6 0.00063 0.00007 0.00139
In7 -0.00088 -0.00065 -0.00015
In8 -0.00042 0.00075 0.00019
In9 -0.00147 -0.00004 -0.00121

Na7 moved by -0.00188 -0.00097 0.01485
Li1 -0.00396 -0.00425 0.00260
Li2 0.00167 0.00005 0.00291
Li3 -0.00090 -0.00063 0.00122
Li4 -0.00372 0.00614 0.00477
Li5 0.00415 -0.00697 0.00322
Li6 0.00035 0.00069 -0.00035
Li7 -0.00150 0.00191 0.00198
Li8 0.00013 -0.00063 0.00109
Li9 -0.00026 -0.00030 0.00188
C1 0.03686 -0.00162 -0.00821
C2 -0.03686 0.00312 0.01106
C3 -0.00219 0.00392 0.00201
C4 -0.00011 -0.00147 -0.00437
C5 0.00083 -0.00238 0.00418
C6 -0.00126 0.00126 0.00536
C7 -0.00604 0.00234 0.00588
C8 0.00753 -0.00443 -0.00994
C9 -0.00066 0.00003 0.00563
C10 0.00119 0.00084 -0.00012
C11 0.00019 -0.00055 -0.00123
C12 0.00160 0.00266 -0.00173
Na1 0.00044 0.00218 0.00098
Na2 0.00008 0.00039 -0.00239
Na3 0.00073 -0.00054 0.00231
Na4 -0.00152 -0.00171 0.00198
Na5 0.00039 -0.00037 -0.00250
Na6 0.00000 0.00027 0.00049
Na7 0.00209 -0.00022 -0.03947
Na8 0.00191 0.00303 0.00190
Na9 0.00038 -0.00360 0.00092
Cu1 -0.00086 0.00027 0.00116
Cu2 -0.00124 0.00147 -0.00105
Cu3 0.00168 -0.00124 -0.00047
Cu4 -0.00037 -0.00025 0.00013
Cu5 0.00194 0.00001 0.00075
Cu6 -0.00070 -0.00009 -0.00045
Cu7 0.00217 0.00007 0.00032
Cu8 -0.00102 -0.00009 -0.00089
Cu9 -0.00059 -0.00132 0.00162
Cu10 -0.00135 0.00014 -0.00190
Cu11 0.00073 -0.00007 -0.00043
Cu12 -0.00045 0.00185 0.00105
Ga1 0.00035 0.00029 -0.00151
Ga2 0.00029 -0.00066 -0.00012
Ga3 0.00200 -0.00037 0.00060
Ga4 0.00187 -0.00230 0.00085
Ga5 -0.00123 0.00027 0.00063
Ga6 -0.00082 0.00191 -0.00128
Ga7 0.00053 0.00138 0.01265
Ga8 -0.00139 0.00039 -0.00377
Ga9 -0.00068 0.00061 -0.00071
In1 -0.00075 -0.00115 0.00067
In2 -0.00098 -0.00005 0.00089
In3 -0.00007 -0.00017 0.00048
In4 0.00002 -0.00077 -0.00033
In5 0.00135 0.00080 -0.00018
In6 0.00070 -0.00005 0.00088
In7 -0.00081 -0.00056 -0.00055
In8 -0.00040 0.00061 0.00049
In9 -0.00146 -0.00006 -0.00164

Na7 moved by 0.00188 0.00097 -0.01485
Li1 0.00537 0.00303 -0.00350
Li2 0.00135 -0.00090 0.00015
Li3 -0.00071 -0.00057 -0.00006
Li4 0.00657 -0.00767 -0.00575
Li5 -0.00583 0.00627 -0.00442
Li6 0.00020 0.00058 -0.00106
Li7 -0.00155 0.00208 0.00028
Li8 0.00026 -0.00043 0.00058
Li9 -0.00042 -0.00046 0.00024
C1 0.03679 -0.00290 -0.01225
C2 -0.03722 -0.00045 0.00901
C3 -0.00180 0.00819 0.00610
C4 -0.00027 -0.00712 -0.00673
C5 -0.00092 0.00328 -0.00191
C6 -0.00100 -0.00277 -0.00300
C7 -0.00553 0.00234 0.00758
C8 0.00673 -0.00250 -0.00848
C9 -0.00178 -0.00038 -0.00519
C10 0.00306 0.00162 0.00022
C11 0.00124 -0.00114 0.00024
C12 0.00057 0.00072 0.00040
Na1 0.00016 -0.00218 0.00031
Na2 0.00043 0.00008 -0.00018
Na3 -0.00045 0.00085 -0.00084
Na4 -0.00007 -0.00074 -0.00125
Na5 0.00051 -0.00009 -0.00031
Na6 0.00088 -0.00007 -0.00063
Na7 -0.00264 0.00023 0.03744
Na8 -0.00327 -0.00194 -0.00286
Na9 0.00052 0.00272 -0.00021
Cu1 -0.00083 0.00051 0.00149
Cu2 -0.00107 0.00148 -0.00052
Cu3 0.00164 -0.00114 -0.00009
Cu4 -0.00021 -0.00026 0.00074
Cu5 0.00196 -0.00009 0.00083
Cu6 -0.00066 0.00017 0.00002
Cu7 0.00219 0.00006 0.00025
Cu8 -0.00102 -0.00026 -0.00051
Cu9 -0.00064 -0.00116 0.00148
Cu10 -0.00123 0.00011 -0.00133
Cu11 0.00074 0.00008 -0.00005
Cu12 -0.00059 0.00188 0.00138
Ga1 0.00026 0.00003 -0.00098
Ga2 0.00038 -0.00045 0.00002
Ga3 0.00195 -0.00054 0.00056
Ga4 0.00174 -0.00204 0.00124
Ga5 -0.00137 0.00033 0.00036
Ga6 -0.00085 0.00170 -0.00023
Ga7 0.00076 0.00027 -0.00941
Ga8 -0.00128 0.00039 -0.00249
Ga9 -0.00057 0.00051 -0.00095
In1 -0.00078 -0.00106 0.00084
In2 -0.00082 -0.00005 0.00153
In3 0.00014 -0.00044 0.00117
In4 -0.00013 -0.00066 -0.00039
In5 0.00111 0.00089 0.00031
In6 0.00058 0.00016 0.00143
In7 -0.00071 -0.00047 -0.00036
In8 -0.00025 0.00025 0.00042
In9 -0.00162 0.00009 -0.00082

Na8 moved by 0.01500 0.00000 -0.00003
Li1 0.00238 -0.00114 0.00015
Li2 0.00177 -0.00054 -0.00057
Li3 -0.00079 -0.00043 0.00182
Li4 0.01521 -0.00040 -0.00056
Li5 -0.00202 0.00034 0.00000
Li6 0.00207 0.00000 -0.00118
Li7 -0.00213 0.00216 0.00139
Li8 -0.00123 -0.00016 0.00007
Li9 0.00058 -0.00020 0.00125
C1 0.03670 -0.00209 -0.01027
C2 -0.03718 0.00126 0.01009
C3 0.00679 0.01242 0.00129
C4 0.00214 -0.00453 -0.00835
C5 0.00052 -0.00115 -0.00009
C6 0.00266 -0.00150 -0.00037
C7 -0.00114 0.00553 0.00801
C8 0.00873 -0.00106 -0.00765
C9 0.00004 -0.00230 0.00158
C10 0.00604 0.00061 0.00188
C11 0.00067 -0.00078 -0.00025
C12 0.00093 0.00185 -0.00082
Na1 0.00033 -0.00006 0.00067
Na2 0.00152 0.00247 -0.00454
Na3 -0.00058 0.00073 0.00020
Na4 0.00059 -0.00170 0.00072
Na5 0.00034 -0.00125 -0.00136
Na6 0.00044 0.00015 -0.00065
Na7 0.00111 0.00193 0.00176
Na8 -0.04595 -0.01038 0.00320
Na9 0.00049 -0.00040 0.00110
Cu1 -0.00085 0.00037 0.00135
Cu2 -0.00119 0.00148 -0.00080
Cu3 0.00166 -0.00120 -0.00026
Cu4 -0.00028 -0.00024 0.00036
Cu5 0.00197 -0.00007 0.00082
Cu6 -0.00070 0.00002 -0.00018
Cu7 0.00216 0.00007 0.00025
Cu8 -0.00101 -0.00016 -0.00071
Cu9 -0.00062 -0.00124 0.00155
Cu10 -0.00124 0.00015 -0.00163
Cu11 0.00072 0.00001 -0.00023
Cu12 -0.00053 0.00182 0.00124
Ga1 0.00033 0.00019 -0.00135
Ga2 0.00036 -0.00050 -0.00002
Ga3 0.00195 -0.00049 0.00058
Ga4 0.00176 -0.00214 0.00102
Ga5 -0.00134 0.00032 0.00053
Ga6 -0.00084 0.00180 -0.00077
Ga7 0.00066 0.00073 0.00136
Ga8 -0.00100 0.00051 -0.00364
Ga9 -0.00059 0.00051 -0.00081
In1 -0.00075 -0.00113 0.00075
In2 -0.00083 0.00000 0.00119
In3 -0.00004 -0.00045 0.00083
In4 -0.00008 -0.00062 -0.00036
In5 0.00127 0.00092 0.00014
In6 0.00067 0.00007 0.00119
In7 -0.00078 -0.00051 -0.00047
In8 -0.00028 0.00036 0.00046
In9 -0.00158 0.00005 -0.00107

Na8 moved by -0.01500 0.00000 0.00003
Li1 -0.00105 -0.00012 -0.00102
Li2 0.00124 -0.00031 0.00363
Li3 -0.00081 -0.00078 -0.00067
Li4 -0.01243 -0.00101 -0.00029
Li5 0.00040 -0.00114 -0.00120
Li6 -0.00152 0.00125 -0.00023
Li7 -0.00092 0.00184 0.00087
Li8 0.00163 -0.00089 0.00159
Li9 -0.00126 -0.00057 0.00086
C1 0.03695 -0.00245 -0.01018
C2 -0.03690 0.00141 0.00999
C3 -0.01029 0.00007 0.00654
C4 -0.00237 -0.00406 -0.00224
C5 -0.00078 0.00221 0.00257
C6 -0.00498 -0.00003 0.00276
C7 -0.01051 -0.00096 0.00545
C8 0.00530 -0.00611 -0.01088
C9 -0.00236 0.00178 -0.00098
C10 -0.00174 0.00185 -0.00174
C11 0.00076 -0.00090 -0.00074
C12 0.00125 0.00154 -0.00051
Na1 0.00027 0.00004 0.00062
Na2 -0.00099 -0.00202 0.00200
Na3 0.00085 -0.00043 0.00127
Na4 -0.00218 -0.00073 0.00000
Na5 0.00057 0.00079 -0.00145
Na6 0.00046 0.00004 0.00050
Na7 -0.00151 -0.00179 -0.00403
Na8 0.04426 0.01139 -0.00419
Na9 0.00041 -0.00044 -0.00040
Cu1 -0.00084 0.00041 0.00130
Cu2 -0.00111 0.00147 -0.00077
Cu3 0.00166 -0.00119 -0.00029
Cu4 -0.00030 -0.00028 0.00051
Cu5 0.00194 -0.00001 0.00075
Cu6 -0.00067 0.00006 -0.00024
Cu7 0.00220 0.00006 0.00031
Cu8 -0.00103 -0.00019 -0.00068
Cu9 -0.00062 -0.00124 0.00155
Cu10 -0.00134 0.00010 -0.00159
Cu11 0.00076 0.00000 -0.00025
Cu12 -0.00051 0.00191 0.00119
Ga1 0.00028 0.00013 -0.00114
Ga2 0.00031 -0.00060 -0.00008
Ga3 0.00200 -0.00042 0.00058
Ga4 0.00185 -0.00220 0.00106
Ga5 -0.00125 0.00029 0.00046
Ga6 -0.00083 0.00182 -0.00074
Ga7 0.00061 0.00089 0.00127
Ga8 -0.00168 0.00026 -0.00262
Ga9 -0.00066 0.00062 -0.00085
In1 -0.00078 -0.00109 0.00076
In2 -0.00097 -0.00010 0.00123
In3 0.00010 -0.00016 0.00083
In4 -0.00004 -0.00081 -0.00036
In5 0.00119 0.00078 -0.00001
In6 0.00062 0.00003 0.00112
In7 -0.00074 -0.00052 -0.00044
In8 -0.00037 0.00050 0.00045
In9 -0.00150 -0.00002 -0.00139

Na8 moved by -0.00303 0.01469 0.00002
Li1 -0.00010 0.00154 -0.00013
Li2 0.00108 -0.00133 0.00189
Li3 -0.00062 -0.00084 0.00185
Li4 -0.00218 -0.00512 -0.00009
Li5 0.00045 0.00409 0.00045
Li6 -0.00043 0.00286 -0.00108
Li7 -0.00194 0.00321 0.00201
Li8 0.00110 0.00490 0.00023
Li9 0.00000 0.00063 0.00193
C1 0.03669 -0.00396 -0.01023
C2 -0.03711 -0.00044 0.01012
C3 0.00213 0.01054 0.00186
C4 0.00020 -0.00323 -0.00537
C5 -0.00173 0.00639 0.00348
C6 -0.00310 -0.00013 0.00151
C7 -0.00325 0.00623 0.00667
C8 0.00924 0.00074 -0.00779
C9 -0.00315 0.00574 -0.00223
C10 0.00039 0.00198 -0.00059
C11 0.00064 -0.00286 -0.00098
C12 0.00186 -0.00085 -0.00033
Na1 0.00027 0.00012 0.00065
Na2 0.00190 -0.00013 -0.00406
Na3 0.00052 0.00195 -0.00107
Na4 -0.00142 -0.00016 -0.00127
Na5 0.00037 0.00169 -0.00144
Na6 0.00046 -0.00003 0.00101
Na7 0.00089 -0.00052 0.00088
Na8 -0.00211 -0.03282 0.00070
Na9 0.00040 -0.00052 -0.00074
Cu1 -0.00086 0.00042 0.00132
Cu2 -0.00116 0.00140 -0.00097
Cu3 0.00164 -0.00121 -0.00034
Cu4 -0.00034 -0.00029 0.00045
Cu5 0.00196 -0.00006 0.00074
Cu6 -0.00067 -0.00004 -0.00021
Cu7 0.00220 0.00008 0.00028
Cu8 -0.00099 -0.00015 -0.00064
Cu9 -0.00059 -0.00130 0.00153
Cu10 -0.00125 0.00009 -0.00144
Cu11 0.00076 -0.00001 -0.00031
Cu12 -0.00051 0.00186 0.00121
Ga1 0.00028 0.00013 -0.00110
Ga2 0.00034 -0.00040 -0.00019
Ga3 0.00203 -0.00041 0.00061
Ga4 0.00183 -0.00215 0.00096
Ga5 -0.00124 0.00025 0.00048
Ga6 -0.00081 0.00183 -0.00070
Ga7 0.00055 0.00094 0.00120
Ga8 -0.00141 0.00063 -0.00201
Ga9 -0.00067 0.00057 -0.00077
In1 -0.00081 -0.00108 0.00078
In2 -0.00092 -0.00003 0.00124
In3 -0.00009 -0.00051 0.00075
In4 -0.00002 -0.00086 -0.00041
In5 0.00121 0.00076 0.00014
In6 0.00064 0.00003 0.00106
In7 -0.00073 -0.00055 -0.00045
In8 -0.00037 0.00057 0.00047
In9 -0.00142 -0.00017 -0.00170

Na8 moved by 0.00303 -0.01469 -0.00002
Li1 0.00142 -0.00280 -0.00075
Li2 0.00194 0.00049 0.00120
Li3 -0.00099 -0.00035 -0.00068
Li4 0.00494 0.00373 -0.00085
Li5 -0.00202 -0.00480 -0.00162
Li6 0.00100 -0.00160 -0.00033
Li7 -0.00113 0.00077 0.00023
Li8 -0.00074 -0.00608 0.00146
Li9 -0.00067 -0.00139 0.00019
C1 0.03695 -0.00058 -0.01023
C2 -0.03697 0.00312 0.00996
C3 -0.00608 0.00155 0.00623
C4 -0.00055 -0.00540 -0.00514
C5 0.00151 -0.00535 -0.00099
C6 0.00068 -0.00126 0.00101
C7 -0.00849 -0.00174 0.00670
C8 0.00492 -0.00777 -0.01069
C9 0.00077 -0.00624 0.00284
C10 0.00401 0.00033 0.00087
C11 0.00078 0.00119 0.00001
C12 0.00033 0.00420 -0.00100
Na1 0.00033 -0.00014 0.00064
Na2 -0.00139 0.00063 0.00149
Na3 -0.00022 -0.00162 0.00251
Na4 -0.00019 -0.00229 0.00199
Na5 0.00054 -0.00215 -0.00136
Na6 0.00043 0.00023 -0.00116
Na7 -0.00128 0.00062 -0.00318
Na8 0.00096 0.03417 -0.00221
Na9 0.00051 -0.00032 0.00144
Cu1 -0.00083 0.00036 0.00134
Cu2 -0.00115 0.00155 -0.00060
Cu3 0.00168 -0.00117 -0.00021
Cu4 -0.00024 -0.00022 0.00042
Cu5 0.00195 -0.00002 0.00084
Cu6 -0.00069 0.00012 -0.00022
Cu7 0.00216 0.00005 0.00029
Cu8 -0.00105 -0.00020 -0.00075
Cu9 -0.00064 -0.00118 0.00157
Cu10 -0.00133 0.00016 -0.00178
Cu11 0.00072 0.00002 -0.00018
Cu12 -0.00053 0.00187 0.00121
Ga1 0.00033 0.00019 -0.00139
Ga2 0.00033 -0.00070 0.00009
Ga3 0.00193 -0.00050 0.00055
Ga4 0.00178 -0.00219 0.00112
Ga5 -0.00136 0.00035 0.00051
Ga6 -0.00086 0.00179 -0.00081
Ga7 0.00072 0.00068 0.00143
Ga8 -0.00127 0.00015 -0.00425
Ga9 -0.00058 0.00056 -0.00088
In1 -0.00072 -0.00113 0.00073
In2 -0.00088 -0.00007 0.00117
In3 0.00016 -0.00010 0.00091
In4 -0.00009 -0.00057 -0.00030
In5 0.00125 0.00094 -0.00001
In6 0.00065 0.00008 0.00125
In7 -0.00079 -0.00048 -0.00047
In8 -0.00027 0.00029 0.00044
In9 -0.00166 0.00020 -0.00075

Na8 moved by -0.00188 -0.00097 0.01485
Li1 -0.00029 -0.00036 -0.00223
Li2 -0.00018 -0.00091 0.00463
Li3 -0.00021 0.00003 0.00169
Li4 0.00010 -0.00018 -0.00402
Li5 -0.00010 -0.00015 -0.00228
Li6 0.00113 -0.00017 -0.00226
Li7 -0.00171 0.00256 0.00109
Li8 -0.00042 -0.00171 -0.00081
Li9 -0.00035 -0.00018 0.00100
C1 0.03671 -0.00195 -0.01068
C2 -0.03701 0.00130 0.01069
C3 -0.00792 0.00218 0.00680
C4 -0.00172 -0.00495 -0.00044
C5 -0.00096 0.00293 0.00598
C6 -0.00386 -0.00114 0.00386
C7 -0.00471 0.00334 0.00854
C8 0.00782 -0.00237 -0.00597
C9 0.00025 -0.00356 0.00473
C10 0.00419 0.00155 0.00302
C11 0.00041 -0.00078 0.00024
C12 0.00125 0.00215 0.00045
Na1 0.00033 0.00002 0.00128
Na2 -0.00339 -0.00376 0.00301
Na3 0.00005 -0.00128 0.00146
Na4 -0.00067 -0.00216 0.00083
Na5 0.00040 -0.00028 -0.00065
Na6 0.00031 0.00024 0.00157
Na7 0.00222 0.00269 0.00122
Na8 0.00914 0.00646 -0.03106
Na9 0.00057 -0.00058 0.00203
Cu1 -0.00093 0.00037 0.00134
Cu2 -0.00118 0.00149 -0.00092
Cu3 0.00171 -0.00121 -0.00049
Cu4 -0.00027 -0.00025 0.00019
Cu5 0.00196 0.00003 0.00075
Cu6 -0.00068 0.00003 -0.00031
Cu7 0.00221 0.00014 0.00041
Cu8 -0.00103 -0.00015 -0.00090
Cu9 -0.00067 -0.00124 0.00173
Cu10 -0.00135 0.00026 -0.00200
Cu11 0.00071 -0.00005 -0.00040
Cu12 -0.00052 0.00181 0.00111
Ga1 0.00026 0.00024 -0.00151
Ga2 0.00030 -0.00058 -0.00006
Ga3 0.00185 -0.00045 0.00033
Ga4 0.00177 -0.00215 0.00097
Ga5 -0.00142 0.00036 0.00067
Ga6 -0.00081 0.00190 -0.00094
Ga7 0.00069 0.00073 0.00110
Ga8 -0.00133 0.00068 -0.00499
Ga9 -0.00061 0.00053 -0.00073
In1 -0.00059 -0.00103 0.00061
In2 -0.00089 -0.00002 0.00096
In3 -0.00003 -0.00038 0.00084
In4 0.00006 -0.00078 -0.00068
In5 0.00128 0.00092 -0.00014
In6 0.00073 -0.00003 0.00115
In7 -0.00080 -0.00046 -0.00057
In8 -0.00032 0.00053 0.00017
In9 -0.00146 -0.00021 -0.00155

Na8 moved by 0.00188 0.00097 -0.01485
Li1 0.00163 -0.00092 0.00134
Li2 0.00326 0.00008 -0.00162
Li3 -0.00142 -0.00124 -0.00054
Li4 0.00263 -0.00122 0.00304
Li5 -0.00151 -0.00066 0.00107
Li6 -0.00058 0.00145 0.00084
Li7 -0.00135 0.00143 0.00118
Li8 0.00081 0.00066 0.00245
Li9 -0.00033 -0.00058 0.00113
C1 0.03693 -0.00259 -0.00977
C2 -0.03707 0.00137 0.00941
C3 0.00425 0.01014 0.00119
C4 0.00131 -0.00375 -0.01005
C5 0.00067 -0.00182 -0.00345
C6 0.00147 -0.00029 -0.00139
C7 -0.00689 0.00131 0.00490
C8 0.00648 -0.00456 -0.01242
C9 -0.00255 0.00301 -0.00411
C10 0.00019 0.00080 -0.00280
C11 0.00101 -0.00091 -0.00122
C12 0.00093 0.00125 -0.00179
Na1 0.00027 -0.00005 0.00001
Na2 0.00382 0.00416 -0.00553
Na3 0.00024 0.00160 0.00002
Na4 -0.00093 -0.00029 -0.00009
Na5 0.00050 -0.00018 -0.00216
Na6 0.00058 -0.00005 -0.00171
Na7 -0.00257 -0.00254 -0.00351
Na8 -0.01077 -0.00549 0.02963
Na9 0.00034 -0.00027 -0.00132
Cu1 -0.00076 0.00040 0.00131
Cu2 -0.00113 0.00146 -0.00065
Cu3 0.00161 -0.00118 -0.00006
Cu4 -0.00031 -0.00027 0.00068
Cu5 0.00195 -0.00011 0.00083
Cu6 -0.00069 0.00006 -0.00012
Cu7 0.00214 -0.00001 0.00015
Cu8 -0.00101 -0.00020 -0.00049
Cu9 -0.00056 -0.00123 0.00137
Cu10 -0.00123 -0.00001 -0.00122
Cu11 0.00076 0.00006 -0.00009
Cu12 -0.00052 0.00192 0.00131
Ga1 0.00035 0.00008 -0.00099
Ga2 0.00036 -0.00052 -0.00004
Ga3 0.00211 -0.00045 0.00083
Ga4 0.00184 -0.00220 0.00111
Ga5 -0.00117 0.00025 0.00032
Ga6 -0.00086 0.00172 -0.00057
Ga7 0.00058 0.00089 0.00153
Ga8 -0.00134 0.00009 -0.00124
Ga9 -0.00064 0.00059 -0.00093
In1 -0.00094 -0.00118 0.00090
In2 -0.00091 -0.00008 0.00145
In3 0.00010 -0.00024 0.00081
In4 -0.00018 -0.00065 -0.00003
In5 0.00118 0.00078 0.00027
In6 0.00056 0.00013 0.00116
In7 -0.00072 -0.00057 -0.00034
In8 -0.00032 0.00033 0.00074
In9 -0.00162 0.00023 -0.00091

Na9 moved by 0.01500 0.00000 -0.00003
Li1 0.00078 -0.00071 -0.00051
Li2 0.00152 -0.00045 0.00147
Li3 -0.00080 -0.00061 0.00055
Li4 0.00133 -0.00079 -0.00064
Li5 -0.00090 -0.00048 -0.00071
Li6 0.00009 0.00075 -0.00114
Li7 -0.00150 0.00199 0.00110
Li8 0.00036 -0.00043 0.00089
Li9 -0.00038 -0.00038 0.00105
C1 0.03672 -0.00149 -0.00956
C2 -0.03723 0.00121 0.00999
C3 -0.00200 0.00611 0.00405
C4 -0.00020 -0.00430 -0.00519
C5 -0.00027 0.00053 0.00127
C6 -0.00129 -0.00065 0.00106
C7 -0.00582 0.00232 0.00670
C8 0.00725 -0.00348 -0.00913
C9 -0.00023 -0.00061 0.00115
C10 0.00300 0.00134 0.00010
C11 0.00080 -0.00091 -0.00049
C12 0.00104 0.00167 -0.00065
Na1 0.00083 -0.00093 0.00095
Na2 0.00481 0.00043 -0.00210
Na3 0.00014 0.00017 0.00072
Na4 -0.00080 -0.00121 0.00034
Na5 -0.00002 0.00039 -0.00108
Na6 0.00129 -0.00036 -0.00013
Na7 -0.00105 0.00023 -0.00131
Na8 -0.00062 0.00052 -0.00036
Na9 -0.01807 0.00010 0.00052
Cu1 -0.00095 0.00038 0.00118
Cu2 -0.00111 0.00150 -0.00089
Cu3 0.00155 -0.00120 -0.00018
Cu4 -0.00036 -0.00015 0.00057
Cu5 0.00199 -0.00003 0.00069
Cu6 -0.00065 -0.00006 -0.00020
Cu7 0.00218 0.00008 0.00029
Cu8 -0.00133 -0.00018 -0.00072
Cu9 -0.00049 -0.00132 0.00142
Cu10 -0.00131 0.00008 -0.00172
Cu11 0.00082 0.00004 -0.00044
Cu12 -0.00056 0.00186 0.00123
Ga1 0.00029 0.00016 -0.00107
Ga2 0.00027 -0.00051 -0.00005
Ga3 0.00184 -0.00050 0.00000
Ga4 0.00176 -0.00207 0.00111
Ga5 -0.00140 0.00024 0.00053
Ga6 -0.00072 0.00187 -0.00081
Ga7 0.00081 0.00122 0.00178
Ga8 -0.00133 0.00036 -0.00331
Ga9 -0.00058 0.00056 -0.00089
In1 -0.00108 -0.00278 0.00311
In2 -0.00089 -0.00006 0.00124
In3 0.00010 -0.00030 0.00078
In4 0.00001 0.00066 -0.00093
In5 0.00112 0.00076 0.00013
In6 0.00052 0.00044 0.00182
In7 -0.00042 -0.00181 -0.00309
In8 0.01270 0.00079 0.00047
In9 -0.00156 0.00001 -0.00115

Na9 moved by -0.01500 0.00000 0.00003
Li1 0.00055 -0.00056 -0.00038
Li2 0.00150 -0.00040 0.00160
Li3 -0.00080 -0.00058 0.00061
Li4 0.00142 -0.00062 -0.00029
Li5 -0.00071 -0.00030 -0.00050
Li6 0.00045 0.00053 -0.00028
Li7 -0.00155 0.00200 0.00116
Li8 0.00004 -0.00064 0.00078
Li9 -0.00031 -0.00039 0.00107
C1 0.03692 -0.00304 -0.01089
C2 -0.03685 0.00146 0.01010
C3 -0.00199 0.00602 0.00404
C4 -0.00022 -0.00440 -0.00530
C5 0.00015 0.00038 0.00106
C6 -0.00099 -0.00088 0.00130
C7 -0.00575 0.00236 0.00676
C8 0.00702 -0.00345 -0.00929
C9 -0.00221 0.00022 -0.00061
C10 0.00125 0.00112 -0.00001
C11 0.00063 -0.00078 -0.00050
C12 0.00114 0.00172 -0.00068
Na1 -0.00023 0.00089 0.00035
Na2 -0.00429 0.00003 -0.00056
Na3 0.00014 0.00014 0.00075
Na4 -0.00079 -0.00124 0.00039
Na5 0.00094 -0.00083 -0.00172
Na6 -0.00040 0.00058 -0.00001
Na7 0.00065 -0.00014 -0.00098
Na8 -0.00070 0.00061 -0.00060
Na9 0.01899 -0.00085 -0.00015
Cu1 -0.00074 0.00040 0.00147
Cu2 -0.00120 0.00145 -0.00069
Cu3 0.00177 -0.00118 -0.00037
Cu4 -0.00022 -0.00036 0.00029
Cu5 0.00192 -0.00005 0.00088
Cu6 -0.00071 0.00014 -0.00023
Cu7 0.00217 0.00005 0.00028
Cu8 -0.00071 -0.00017 -0.00066
Cu9 -0.00074 -0.00116 0.00168
Cu10 -0.00126 0.00016 -0.00150
Cu11 0.00066 -0.00002 -0.00005
Cu12 -0.00048 0.00187 0.00119
Ga1 0.00032 0.00016 -0.00142
Ga2 0.00040 -0.00059 -0.00005
Ga3 0.00213 -0.00040 0.00115
Ga4 0.00184 -0.00227 0.00098
Ga5 -0.00120 0.00036 0.00045
Ga6 -0.00095 0.00174 -0.00070
Ga7 0.00045 0.00038 0.00084
Ga8 -0.00135 0.00041 -0.00295
Ga9 -0.00068 0.00056 -0.00077
In1 -0.00046 0.00057 -0.00160
In2 -0.00091 -0.00004 0.00118
In3 -0.00004 -0.00031 0.00087
In4 -0.00011 -0.00209 0.00022
In5 0.00133 0.00094 0.00000
In6 0.00075 -0.00034 0.00049
In7 -0.00109 0.00079 0.00220
In8 -0.01339 0.00001 0.00072
In9 -0.00152 0.00001 -0.00130

Na9 moved by -0.00303 0.01469 0.00002
Li1 0.00050 -0.00032 -0.00040
Li2 0.00148 -0.00045 0.00154
Li3 -0.00082 -0.00061 0.00061
Li4 0.00137 -0.00079 -0.00076
Li5 -0.00069 -0.00006 -0.00044
Li6 0.00034 0.00046 -0.00007
Li7 -0.00155 0.00199 0.00120
Li8 0.00012 -0.00062 0.00113
Li9 -0.00032 -0.00041 0.00111
C1 0.03712 -0.00367 -0.01133
C2 -0.03666 0.00130 0.01007
C3 -0.00197 0.00609 0.00401
C4 -0.00020 -0.00455 -0.00517
C5 -0.00023 0.00025 0.00150
C6 -0.00087 -0.00126 0.00130
C7 -0.00578 0.00237 0.00671
C8 0.00708 -0.00329 -0.00927
C9 -0.00196 0.00087 0.00002
C10 0.00226 0.00287 -0.00072
C11 0.00059 -0.00080 -0.00058
C12 0.00117 0.00161 -0.00075
Na1 -0.00080 0.00157 0.00017
Na2 -0.00095 -0.00103 -0.00111
Na3 0.00013 0.00019 0.00076
Na4 -0.00078 -0.00120 0.00037
Na5 0.00153 0.00277 0.00049
Na6 -0.00029 0.00112 0.00022
Na7 0.00042 0.00360 -0.00398
Na8 -0.00065 0.00047 -0.00066
Na9 0.00466 -0.01677 0.00219
Cu1 -0.00073 0.00012 0.00122
Cu2 -0.00122 0.00147 -0.00100
Cu3 0.00161 -0.00121 -0.00029
Cu4 -0.00025 -0.00031 0.00010
Cu5 0.00190 0.00001 0.00068
Cu6 -0.00067 -0.00003 -0.00022
Cu7 0.00211 0.00005 0.00037
Cu8 -0.00095 -0.00015 -0.00063
Cu9 -0.00053 -0.00121 0.00157
Cu10 -0.00131 0.00004 -0.00160
Cu11 0.00064 -0.00017 -0.00006
Cu12 -0.00051 0.00188 0.00112
Ga1 0.00008 0.00010 -0.00130
Ga2 0.00037 -0.00065 -0.00011
Ga3 0.00210 -0.00033 0.00049
Ga4 0.00172 -0.00228 0.00089
Ga5 -0.00131 0.00022 0.00052
Ga6 -0.00090 0.00188 -0.00112
Ga7 0.00133 0.00517 0.00450
Ga8 -0.00134 0.00043 -0.00303
Ga9 -0.00068 0.00058 -0.00069
In1 -0.00216 0.00005 -0.00251
In2 -0.00095 -0.00012 0.00118
In3 -0.00011 -0.00020 0.00088
In4 0.00128 0.00230 -0.00183
In5 0.00133 0.00082 0.00005
In6 0.00092 -0.00031 0.00127
In7 -0.00191 0.00022 0.00238
In8 -0.00263 -0.00011 0.00008
In9 -0.00148 0.00001 -0.00123

Na9 moved by 0.00303 -0.01469 -0.00002
Li1 0.00084 -0.00096 -0.00049
Li2 0.00155 -0.00040 0.00153
Li3 -0.00078 -0.00059 0.00055
Li4 0.00138 -0.00062 -0.00018
Li5 -0.00092 -0.00072 -0.00077
Li6 0.00021 0.00083 -0.00136
Li7 -0.00150 0.00200 0.00106
Li8 0.00028 -0.00044 0.00053
Li9 -0.00036 -0.00035 0.00100
C1 0.03651 -0.00085 -0.00909
C2 -0.03743 0.00136 0.01002
C3 -0.00201 0.00604 0.00408
C4 -0.00023 -0.00415 -0.00531
C5 0.00011 0.00067 0.00082
C6 -0.00141 -0.00027 0.00106
C7 -0.00579 0.00231 0.00676
C8 0.00718 -0.00364 -0.00915
C9 -0.00050 -0.00124 0.00050
C10 0.00200 -0.00042 0.00084
C11 0.00084 -0.00090 -0.00041
C12 0.00100 0.00178 -0.00058
Na1 0.00142 -0.00163 0.00114
Na2 0.00145 0.00150 -0.00145
Na3 0.00015 0.00012 0.00070
Na4 -0.00082 -0.00125 0.00036
Na5 -0.00065 -0.00327 -0.00334
Na6 0.00117 -0.00091 -0.00035
Na7 -0.00080 -0.00343 0.00163
Na8 -0.00067 0.00065 -0.00030
Na9 -0.00377 0.01581 -0.00180
Cu1 -0.00096 0.00066 0.00144
Cu2 -0.00109 0.00147 -0.00057
Cu3 0.00171 -0.00117 -0.00026
Cu4 -0.00033 -0.00021 0.00076
Cu5 0.00201 -0.00009 0.00089
Cu6 -0.00069 0.00011 -0.00021
Cu7 0.00225 0.00008 0.00019
Cu8 -0.00110 -0.00020 -0.00076
Cu9 -0.00070 -0.00127 0.00153
Cu10 -0.00127 0.00021 -0.00162
Cu11 0.00084 0.00018 -0.00043
Cu12 -0.00053 0.00185 0.00131
Ga1 0.00053 0.00023 -0.00120
Ga2 0.00030 -0.00046 0.00000
Ga3 0.00186 -0.00057 0.00067
Ga4 0.00189 -0.00206 0.00119
Ga5 -0.00129 0.00039 0.00047
Ga6 -0.00077 0.00174 -0.00038
Ga7 -0.00003 -0.00331 -0.00174
Ga8 -0.00134 0.00034 -0.00322
Ga9 -0.00057 0.00054 -0.00097
In1 0.00065 -0.00227 0.00408
In2 -0.00085 0.00002 0.00123
In3 0.00018 -0.00042 0.00078
In4 -0.00144 -0.00386 0.00118
In5 0.00113 0.00087 0.00008
In6 0.00037 0.00041 0.00104
In7 0.00037 -0.00124 -0.00325
In8 0.00201 0.00098 0.00082
In9 -0.00160 0.00002 -0.00123

Na9 moved by -0.00188 -0.00097 0.01485
Li1 0.00059 -0.00058 0.00005
Li2 0.00158 -0.00034 0.00220
Li3 -0.00085 -0.00070 0.00133
Li4 0.00012 -0.00184 0.00122
Li5 -0.00074 -0.00033 -0.00009
Li6 -0.00090 0.00214 0.00118
Li7 -0.00152 0.00201 0.00205
Li8 0.00112 0.00062 0.00217
Li9 -0.00025 -0.00015 0.00203
C1 0.03715 -0.00404 -0.00979
C2 -0.03679 0.00083 0.01005
C3 -0.00198 0.00676 0.00319
C4 -0.00022 -0.00409 -0.00654
C5 0.00028 0.00143 0.00105
C6 -0.00138 -0.00031 0.00156
C7 -0.00629 0.00230 0.00538
C8 0.00778 -0.00371 -0.01094
C9 0.00119 0.00140 0.01500
C10 -0.00022 -0.00186 0.00529
C11 0.00060 -0.00162 -0.00179
C12 0.00134 0.00165 -0.00158
Na1 0.00012 0.00021 -0.00052
Na2 -0.00080 0.00046 -0.00054
Na3 0.00016 0.00014 0.00153
Na4 -0.00086 -0.00127 0.00115
Na5 0.00112 0.00249 -0.00185
Na6 0.00047 -0.00016 -0.00129
Na7 -0.00050 -0.00373 -0.00065
Na8 0.00008 -0.00038 0.00122
Na9 0.00306 0.00267 -0.03550
Cu1 -0.00109 0.00063 0.00097
Cu2 -0.00110 0.00151 -0.00088
Cu3 0.00188 -0.00123 -0.00030
Cu4 -0.00011 -0.00041 0.00022
Cu5 0.00199 -0.00010 0.00071
Cu6 -0.00074 0.00001 -0.00013
Cu7 0.00223 0.00000 0.00022
Cu8 -0.00101 -0.00022 -0.00054
Cu9 -0.00067 -0.00130 0.00157
Cu10 -0.00135 0.00011 -0.00193
Cu11 0.00061 0.00004 -0.00033
Cu12 -0.00047 0.00196 0.00116
Ga1 0.00035 0.00024 -0.00109
Ga2 0.00021 -0.00064 -0.00002
Ga3 0.00196 -0.00077 0.00147
Ga4 0.00185 -0.00201 0.00112
Ga5 -0.00125 0.00031 0.00049
Ga6 -0.00084 0.00186 -0.00062
Ga7 0.00094 0.00334 0.00238
Ga8 -0.00140 0.00046 -0.00355
Ga9 -0.00066 0.00058 -0.00084
In1 0.00159 -0.00393 0.00489
In2 -0.00091 0.00001 0.00107
In3 0.00018 -0.00039 0.00057
In4 -0.00086 -0.00340 0.00077
In5 0.00131 0.00077 0.00003
In6 0.00121 0.00034 0.00192
In7 -0.00296 0.00225 0.00364
In8 -0.00286 -0.00004 0.00191
In9 -0.00151 0.00000 -0.00158

Na9 moved by 0.00188 0.00097 -0.01485
Li1 0.00075 -0.00069 -0.00094
Li2 0.00145 -0.00051 0.00087
Li3 -0.00076 -0.00050 -0.00018
Li4 0.00264 0.00044 -0.00217
Li5 -0.00087 -0.00045 -0.00111
Li6 0.00145 -0.00087 -0.00262
Li7 -0.00154 0.00198 0.00020
Li8 -0.00073 -0.00169 -0.00051
Li9 -0.00043 -0.00062 0.00008
C1 0.03649 -0.00048 -0.01067
C2 -0.03730 0.00184 0.01003
C3 -0.00201 0.00536 0.00491
C4 -0.00021 -0.00461 -0.00393
C5 -0.00041 -0.00052 0.00128
C6 -0.00090 -0.00122 0.00079
C7 -0.00527 0.00238 0.00808
C8 0.00648 -0.00322 -0.00747
C9 -0.00374 -0.00177 -0.01577
C10 0.00451 0.00438 -0.00562
C11 0.00084 -0.00007 0.00082
C12 0.00084 0.00173 0.00026
Na1 0.00047 -0.00023 0.00182
Na2 0.00133 0.00000 -0.00203
Na3 0.00012 0.00017 -0.00007
Na4 -0.00073 -0.00118 -0.00043
Na5 -0.00022 -0.00295 -0.00094
Na6 0.00043 0.00035 0.00115
Na7 0.00010 0.00388 -0.00164
Na8 -0.00140 0.00150 -0.00219
Na9 -0.00204 -0.00357 0.03753
Cu1 -0.00060 0.00015 0.00169
Cu2 -0.00121 0.00144 -0.00069
Cu3 0.00144 -0.00115 -0.00025
Cu4 -0.00047 -0.00011 0.00064
Cu5 0.00192 0.00002 0.00087
Cu6 -0.00062 0.00008 -0.00029
Cu7 0.00213 0.00013 0.00034
Cu8 -0.00104 -0.00013 -0.00086
Cu9 -0.00056 -0.00118 0.00154
Cu10 -0.00123 0.00014 -0.00129
Cu11 0.00086 -0.00004 -0.00015
Cu12 -0.00057 0.00177 0.00127
Ga1 0.00027 0.00008 -0.00140
Ga2 0.00046 -0.00046 -0.00008
Ga3 0.00200 -0.00014 -0.00031
Ga4 0.00176 -0.00233 0.00096
Ga5 -0.00135 0.00030 0.00050
Ga6 -0.00083 0.00176 -0.00088
Ga7 0.00033 -0.00171 0.00023
Ga8 -0.00128 0.00032 -0.00270
Ga9 -0.00059 0.00054 -0.00082
In1 -0.00304 0.00161 -0.00325
In2 -0.00089 -0.00011 0.00135
In3 -0.00011 -0.00023 0.00109
In4 0.00073 0.00192 -0.00149
In5 0.00115 0.00092 0.00010
In6 0.00009 -0.00022 0.00042
In7 0.00136 -0.00318 -0.00443
In8 0.00214 0.00090 -0.00105
In9 -0.00157 0.00003 -0.00088

Cu1 moved by 0.01500 0.00000 -0.00003
Li1 0.00066 -0.00064 -0.00048
Li2 0.00130 -0.00054 0.00148
Li3 -0.00078 -0.00046 0.00056
Li4 0.00137 -0.00072 -0.00053
Li5 -0.00080 -0.00039 -0.00064
Li6 0.00028 0.00065 -0.00075
Li7 -0.00132 0.00213 0.00100
Li8 0.00020 -0.00051 0.00079
Li9 -0.00041 -0.00022 0.00100
C1 0.03682 -0.00231 -0.01024
C2 -0.03701 0.00132 0.01015
C3 -0.00210 0.00616 0.00403
C4 -0.00018 -0.00428 -0.00518
C5 -0.00006 0.00045 0.00127
C6 -0.00115 -0.00072 0.00129
C7 -0.00586 0.00226 0.00687
C8 0.00719 -0.00350 -0.00916
C9 -0.00123 -0.00018 0.00027
C10 0.00216 0.00123 0.00005
C11 0.00073 -0.00092 -0.00039
C12 0.00106 0.00174 -0.00062
Na1 0.00030 0.00002 0.00073
Na2 0.00027 0.00018 -0.00133
Na3 0.00006 0.00011 0.00063
Na4 -0.00074 -0.00131 0.00034
Na5 0.00049 -0.00016 -0.00156
Na6 0.00035 0.00008 0.00023
Na7 -0.00019 0.00007 -0.00116
Na8 -0.00066 0.00055 -0.00057
Na9 0.00035 -0.00032 0.00010
Cu1 -0.05875 0.00749 -0.00694
Cu2 -0.00062 0.00193 -0.00158
Cu3 0.00737 0.00528 0.00733
Cu4 0.00117 -0.00140 0.00092
Cu5 0.00259 0.00099 0.00052
Cu6 0.00633 0.00611 -0.00675
Cu7 0.00153 0.00048 0.00027
Cu8 -0.00013 -0.00101 -0.00125
Cu9 -0.00248 -0.01070 -0.00064
Cu10 -0.00092 0.00008 -0.00182
Cu11 0.01693 -0.00251 -0.00163
Cu12 -0.00230 0.00251 0.00041
Ga1 0.00280 -0.00600 -0.00819
Ga2 0.00043 -0.00048 0.00041
Ga3 0.01146 0.01487 -0.00779
Ga4 -0.00040 -0.01935 0.00844
Ga5 -0.00054 0.00082 0.00065
Ga6 0.00639 0.01233 0.00752
Ga7 0.00044 0.00088 0.00136
Ga8 -0.00106 0.00001 -0.00305
Ga9 0.00258 0.00021 -0.00209
In1 0.00739 -0.01123 0.01403
In2 -0.00125 -0.00048 0.00132
In3 0.00006 0.00000 0.00025
In4 0.00118 -0.00142 -0.00092
In5 0.00086 0.00100 0.00023
In6 0.00096 0.00034 0.00150
In7 -0.00133 -0.00160 -0.00041
In8 -0.00065 0.00046 0.00029
In9 -0.00113 0.00059 -0.00076

Cu1 moved by -0.01500 0.00000 0.00003
Li1 0.00068 -0.00063 -0.00040
Li2 0.00173 -0.00030 0.00158
Li3 -0.00083 -0.00074 0.00060
Li4 0.00138 -0.00069 -0.00041
Li5 -0.00080 -0.00039 -0.00056
Li6 0.00027 0.00062 -0.00067
Li7 -0.00174 0.00186 0.00125
Li8 0.00020 -0.00056 0.00087
Li9 -0.00028 -0.00055 0.00111
C1 0.03682 -0.00223 -0.01021
C2 -0.03707 0.00136 0.00995
C3 -0.00189 0.00597 0.00407
C4 -0.00025 -0.00442 -0.00530
C5 -0.00007 0.00047 0.00105
C6 -0.00113 -0.00081 0.00107
C7 -0.00570 0.00243 0.00660
C8 0.00707 -0.00343 -0.00926
C9 -0.00124 -0.00020 0.00017
C10 0.00211 0.00123 0.00004
C11 0.00070 -0.00077 -0.00058
C12 0.00111 0.00165 -0.00070
Na1 0.00029 -0.00004 0.00056
Na2 0.00024 0.00028 -0.00124
Na3 0.00022 0.00020 0.00084
Na4 -0.00086 -0.00114 0.00039
Na5 0.00042 -0.00030 -0.00126
Na6 0.00055 0.00011 -0.00037
Na7 -0.00020 0.00004 -0.00113
Na8 -0.00066 0.00058 -0.00039
Na9 0.00055 -0.00052 0.00061
Cu1 0.05620 -0.00680 0.01038
Cu2 -0.00170 0.00103 0.00001
Cu3 -0.00378 -0.00728 -0.00752
Cu4 -0.00177 0.00086 -0.00005
Cu5 0.00133 -0.00106 0.00106
Cu6 -0.00798 -0.00647 0.00671
Cu7 0.00283 -0.00035 0.00028
Cu8 -0.00188 0.00069 -0.00014
Cu9 0.00138 0.00812 0.00371
Cu10 -0.00166 0.00017 -0.00139
Cu11 -0.01411 0.00234 0.00106
Cu12 0.00127 0.00120 0.00187
Ga1 -0.00219 0.00610 0.00556
Ga2 0.00024 -0.00061 -0.00051
Ga3 -0.00715 -0.01510 0.00857
Ga4 0.00375 0.01503 -0.00636
Ga5 -0.00206 -0.00023 0.00035
Ga6 -0.00836 -0.00932 -0.00944
Ga7 0.00084 0.00074 0.00124
Ga8 -0.00160 0.00077 -0.00322
Ga9 -0.00400 0.00102 0.00059
In1 -0.00912 0.00945 -0.01296
In2 -0.00056 0.00039 0.00109
In3 0.00000 -0.00062 0.00141
In4 -0.00132 0.00001 0.00014
In5 0.00159 0.00068 -0.00011
In6 0.00033 -0.00022 0.00081
In7 -0.00020 0.00055 -0.00049
In8 0.00000 0.00038 0.00061
In9 -0.00195 -0.00057 -0.00170

Cu1 moved by -0.00303 0.01469 0.00002
Li1 0.00068 -0.00064 -0.00043
Li2 0.00159 -0.00026 0.00135
Li3 -0.00082 -0.00056 0.00044
Li4 0.00140 -0.00068 -0.00048
Li5 -0.00080 -0.00039 -0.00058
Li6 0.00030 0.00061 -0.00068
Li7 -0.00169 0.00194 0.00106
Li8 0.00018 -0.00056 0.00085
Li9 -0.00026 -0.00041 0.00115
C1 0.03683 -0.00226 -0.01029
C2 -0.03704 0.00133 0.00999
C3 -0.00197 0.00602 0.00409
C4 -0.00023 -0.00435 -0.00524
C5 -0.00009 0.00052 0.00109
C6 -0.00109 -0.00081 0.00113
C7 -0.00578 0.00232 0.00670
C8 0.00712 -0.00348 -0.00924
C9 -0.00125 -0.00015 0.00035
C10 0.00221 0.00126 0.00001
C11 0.00069 -0.00079 -0.00053
C12 0.00112 0.00172 -0.00066
Na1 0.00021 -0.00003 0.00073
Na2 0.00031 0.00027 -0.00123
Na3 0.00016 0.00013 0.00070
Na4 -0.00078 -0.00124 0.00031
Na5 0.00046 -0.00027 -0.00131
Na6 0.00055 0.00000 -0.00027
Na7 -0.00017 0.00017 -0.00125
Na8 -0.00068 0.00059 -0.00048
Na9 0.00046 -0.00072 0.00062
Cu1 0.01764 -0.14204 0.01885
Cu2 -0.00138 0.00142 -0.00075
Cu3 0.00722 0.00185 0.00432
Cu4 -0.00134 0.00160 0.00055
Cu5 0.00231 0.00204 -0.00006
Cu6 0.00508 0.00279 -0.00463
Cu7 0.00264 -0.00019 0.00081
Cu8 -0.00226 0.00129 -0.00054
Cu9 -0.01049 0.04557 0.01452
Cu10 -0.00111 -0.00262 -0.00128
Cu11 -0.00398 -0.00075 0.00041
Cu12 0.00054 -0.00033 0.00159
Ga1 -0.00492 0.00816 0.00932
Ga2 0.00038 -0.00007 -0.00080
Ga3 0.01447 0.00959 -0.00808
Ga4 -0.01264 0.05170 -0.02452
Ga5 -0.00099 0.00279 0.00123
Ga6 0.00864 0.00763 0.00579
Ga7 0.00063 0.00163 0.00214
Ga8 -0.00125 0.00080 -0.00308
Ga9 -0.00300 0.00080 0.00005
In1 -0.01326 0.00801 -0.01435
In2 -0.00128 -0.00010 0.00170
In3 0.00015 -0.00035 0.00071
In4 -0.00045 -0.00086 -0.00015
In5 0.00094 0.00074 -0.00025
In6 0.00020 -0.00007 0.00042
In7 -0.00219 -0.00149 -0.00041
In8 -0.00027 0.00107 -0.00011
In9 -0.00161 0.00007 -0.00146

Cu1 moved by 0.00303 -0.01469 -0.00002
Li1 0.00066 -0.00064 -0.00045
Li2 0.00144 -0.00058 0.00172
Li3 -0.00079 -0.00064 0.00072
Li4 0.00136 -0.00073 -0.00046
Li5 -0.00080 -0.00039 -0.00062
Li6 0.00025 0.00066 -0.00073
Li7 -0.00137 0.00204 0.00119
Li8 0.00021 -0.00051 0.00081
Li9 -0.00042 -0.00036 0.00096
C1 0.03682 -0.00228 -0.01016
C2 -0.03704 0.00134 0.01010
C3 -0.00201 0.00611 0.00401
C4 -0.00019 -0.00435 -0.00524
C5 -0.00003 0.00040 0.00123
C6 -0.00119 -0.00072 0.00122
C7 -0.00578 0.00236 0.00676
C8 0.00714 -0.00345 -0.00917
C9 -0.00121 -0.00023 0.00009
C10 0.00206 0.00121 0.00008
C11 0.00073 -0.00090 -0.00045
C12 0.00106 0.00167 -0.00067
Na1 0.00038 0.00001 0.00056
Na2 0.00020 0.00020 -0.00134
Na3 0.00012 0.00018 0.00077
Na4 -0.00082 -0.00121 0.00042
Na5 0.00045 -0.00018 -0.00149
Na6 0.00035 0.00019 0.00013
Na7 -0.00022 -0.00005 -0.00104
Na8 -0.00064 0.00053 -0.00048
Na9 0.00044 -0.00012 0.00008
Cu1 -0.01965 0.14297 -0.01728
Cu2 -0.00091 0.00154 -0.00081
Cu3 -0.00375 -0.00420 -0.00476
Cu4 0.00080 -0.00213 0.00032
Cu5 0.00160 -0.00216 0.00166
Cu6 -0.00657 -0.00274 0.00430
Cu7 0.00172 0.00031 -0.00025
Cu8 0.00023 -0.00163 -0.00085
Cu9 0.00859 -0.04492 -0.01048
Cu10 -0.00147 0.00290 -0.00193
Cu11 0.00555 0.00081 -0.00090
Cu12 -0.00158 0.00404 0.00071
Ga1 0.00587 -0.00833 -0.01240
Ga2 0.00030 -0.00104 0.00071
Ga3 -0.01000 -0.01019 0.00892
Ga4 0.01718 -0.05938 0.02836
Ga5 -0.00161 -0.00217 -0.00021
Ga6 -0.01063 -0.00420 -0.00749
Ga7 0.00065 -0.00001 0.00045
Ga8 -0.00142 -0.00004 -0.00319
Ga9 0.00163 0.00032 -0.00162
In1 0.01117 -0.00987 0.01521
In2 -0.00052 0.00000 0.00072
In3 -0.00009 -0.00026 0.00095
In4 0.00033 -0.00056 -0.00057
In5 0.00151 0.00096 0.00038
In6 0.00109 0.00020 0.00186
In7 0.00067 0.00044 -0.00052
In8 -0.00037 -0.00021 0.00101
In9 -0.00147 -0.00003 -0.00100

Cu1 moved by -0.00188 -0.00097 0.01485
Li1 0.00064 -0.00062 -0.00046
Li2 0.00182 -0.00039 0.00141
Li3 -0.00090 -0.00081 0.00044
Li4 0.00136 -0.00070 -0.00050
Li5 -0.00078 -0.00038 -0.00061
Li6 0.00027 0.00062 -0.00071
Li7 -0.00174 0.00187 0.00110
Li8 0.00019 -0.00055 0.00085
Li9 -0.00013 -0.00057 0.00116
C1 0.03687 -0.00225 -0.01020
C2 -0.03701 0.00131 0.01007
C3 -0.00210 0.00603 0.00412
C4 -0.00019 -0.00451 -0.00520
C5 -0.00001 0.00041 0.00126
C6 -0.00116 -0.00093 0.00098
C7 -0.00551 0.00236 0.00655
C8 0.00716 -0.00348 -0.00921
C9 -0.00129 -0.00010 0.00042
C10 0.00219 0.00135 -0.00015
C11 0.00058 -0.00055 -0.00060
C12 0.00107 0.00163 -0.00082
Na1 0.00009 -0.00003 0.00032
Na2 0.00027 0.00015 -0.00131
Na3 0.00036 0.00030 0.00072
Na4 -0.00101 -0.00117 0.00036
Na5 0.00050 -0.00025 -0.00119
Na6 0.00054 0.00013 -0.00043
Na7 -0.00019 0.00018 -0.00129
Na8 -0.00064 0.00056 -0.00045
Na9 0.00032 -0.00055 -0.00002
Cu1 -0.00273 0.02558 -0.06872
Cu2 -0.00149 0.00188 -0.00050
Cu3 0.00666 0.00266 0.00173
Cu4 -0.00023 -0.00076 0.00016
Cu5 0.00162 -0.00057 0.00088
Cu6 -0.00806 -0.00536 0.00404
Cu7 0.00205 0.00083 0.00129
Cu8 -0.00101 0.00013 -0.00057
Cu9 -0.00195 0.00880 -0.00022
Cu10 -0.00154 0.00137 -0.00192
Cu11 -0.00253 0.00068 -0.00142
Cu12 -0.00025 0.00222 0.02667
Ga1 -0.00361 0.00761 0.00738
Ga2 0.00079 -0.00228 0.00137
Ga3 -0.00882 -0.01235 0.00605
Ga4 0.00924 -0.02823 0.00622
Ga5 -0.00124 0.00052 0.00078
Ga6 0.00464 0.00634 0.00263
Ga7 0.00131 0.00208 0.00205
Ga8 -0.00120 0.00028 -0.00328
Ga9 -0.00224 0.00102 -0.00014
In1 0.01070 -0.01008 0.01189
In2 -0.00026 0.00080 0.00103
In3 -0.00104 -0.00046 0.00213
In4 -0.00033 -0.00083 0.00045
In5 0.00120 0.00067 -0.00003
In6 0.00075 0.00019 0.00146
In7 -0.00091 -0.00070 0.00021
In8 -0.00006 -0.00117 0.00181
In9 -0.00101 0.00009 -0.00017

Cu1 moved by 0.00188 0.00097 -0.01485
Li1 0.00069 -0.00066 -0.00043
Li2 0.00120 -0.00044 0.00165
Li3 -0.00070 -0.00039 0.00072
Li4 0.00140 -0.00070 -0.00044
Li5 -0.00083 -0.00040 -0.00059
Li6 0.00028 0.00065 -0.00071
Li7 -0.00132 0.00212 0.00115
Li8 0.00021 -0.00052 0.00081
Li9 -0.00055 -0.00019 0.00096
C1 0.03678 -0.00228 -0.01025
C2 -0.03707 0.00136 0.01002
C3 -0.00189 0.00610 0.00398
C4 -0.00023 -0.00419 -0.00528
C5 -0.00011 0.00051 0.00106
C6 -0.00113 -0.00060 0.00138
C7 -0.00605 0.00232 0.00691
C8 0.00710 -0.00346 -0.00921
C9 -0.00117 -0.00029 0.00003
C10 0.00207 0.00111 0.00024
C11 0.00086 -0.00113 -0.00038
C12 0.00110 0.00176 -0.00052
Na1 0.00051 0.00000 0.00099
Na2 0.00024 0.00031 -0.00127
Na3 -0.00008 0.00001 0.00075
Na4 -0.00058 -0.00128 0.00037
Na5 0.00040 -0.00021 -0.00162
Na6 0.00035 0.00008 0.00029
Na7 -0.00020 -0.00006 -0.00100
Na8 -0.00069 0.00057 -0.00051
Na9 0.00058 -0.00029 0.00073
Cu1 0.00121 -0.02435 0.07004
Cu2 -0.00082 0.00107 -0.00106
Cu3 -0.00320 -0.00491 -0.00224
Cu4 -0.00035 0.00026 0.00070
Cu5 0.00230 0.00050 0.00068
Cu6 0.00631 0.00509 -0.00429
Cu7 0.00231 -0.00069 -0.00073
Cu8 -0.00103 -0.00049 -0.00084
Cu9 0.00075 -0.01133 0.00318
Cu10 -0.00104 -0.00111 -0.00128
Cu11 0.00395 -0.00067 0.00099
Cu12 -0.00078 0.00157 -0.02235
Ga1 0.00450 -0.00780 -0.01020
Ga2 -0.00010 0.00114 -0.00143
Ga3 0.01320 0.01192 -0.00492
Ga4 -0.00544 0.02337 -0.00432
Ga5 -0.00135 0.00007 0.00021
Ga6 -0.00643 -0.00284 -0.00410
Ga7 -0.00004 -0.00049 0.00055
Ga8 -0.00147 0.00049 -0.00295
Ga9 0.00082 0.00019 -0.00146
In1 -0.01272 0.00825 -0.01063
In2 -0.00155 -0.00089 0.00140
In3 0.00108 -0.00016 -0.00045
In4 0.00018 -0.00060 -0.00119
In5 0.00125 0.00102 0.00016
In6 0.00053 -0.00008 0.00084
In7 -0.00061 -0.00033 -0.00113
In8 -0.00059 0.00204 -0.00091
In9 -0.00205 -0.00006 -0.00227

Cu2 moved by 0.01500 0.00000 -0.00003
Li1 0.00067 -0.00061 -0.00051
Li2 0.00169 -0.00009 0.00160
Li3 -0.00085 -0.00035 0.00080
Li4 0.00141 -0.00072 -0.00052
Li5 -0.00081 -0.00036 -0.00066
Li6 0.00031 0.00062 -0.00079
Li7 -0.00195 0.00155 0.00060
Li8 0.00017 -0.00055 0.00075
Li9 -0.00014 -0.00046 0.00128
C1 0.03682 -0.00227 -0.01018
C2 -0.03704 0.00134 0.01012
C3 -0.00202 0.00602 0.00409
C4 -0.00027 -0.00445 -0.00519
C5 -0.00005 0.00046 0.00121
C6 -0.00111 -0.00080 0.00128
C7 -0.00539 0.00265 0.00670
C8 0.00701 -0.00349 -0.00908
C9 -0.00123 -0.00016 0.00032
C10 0.00212 0.00123 0.00015
C11 0.00066 -0.00084 -0.00040
C12 0.00119 0.00160 -0.00051
Na1 0.00030 0.00001 0.00069
Na2 0.00024 0.00022 -0.00138
Na3 0.00029 0.00013 0.00095
Na4 -0.00090 -0.00112 0.00061
Na5 0.00047 -0.00024 -0.00146
Na6 0.00035 0.00013 -0.00007
Na7 -0.00015 0.00009 -0.00122
Na8 -0.00070 0.00055 -0.00051
Na9 0.00049 -0.00048 0.00041
Cu1 -0.00029 0.00027 0.00104
Cu2 -0.10751 0.01105 -0.00047
Cu3 0.00080 -0.00832 0.00236
Cu4 -0.00070 0.00023 0.00043
Cu5 0.00152 -0.00191 -0.00007
Cu6 0.03341 -0.00879 -0.01469
Cu7 0.00151 -0.00120 -0.00005
Cu8 -0.00049 -0.00010 -0.00094
Cu9 -0.00098 -0.00249 0.00267
Cu10 -0.00096 0.00139 -0.00146
Cu11 -0.00133 0.00053 -0.00504
Cu12 0.02989 -0.01017 -0.00295
Ga1 0.00088 0.00056 -0.00144
Ga2 0.00605 0.00359 -0.00577
Ga3 0.00219 -0.00044 0.00074
Ga4 0.02014 0.01510 0.01858
Ga5 -0.00159 -0.00040 0.00020
Ga6 -0.00094 0.00193 -0.00190
Ga7 0.00083 0.00075 0.00136
Ga8 -0.00022 0.00003 -0.00298
Ga9 0.00923 0.01201 -0.00477
In1 -0.00104 -0.00149 0.00051
In2 -0.00017 -0.00929 0.00460
In3 0.01024 0.00050 0.01396
In4 -0.00015 -0.00077 -0.00030
In5 0.00143 0.00152 0.00055
In6 0.00072 -0.00033 0.00086
In7 -0.00090 -0.00032 -0.00022
In8 -0.00050 0.00019 0.00055
In9 -0.00261 -0.00325 -0.00460

Cu2 moved by -0.01500 0.00000 0.00003
Li1 0.00066 -0.00066 -0.00038
Li2 0.00134 -0.00076 0.00148
Li3 -0.00075 -0.00085 0.00036
Li4 0.00135 -0.00069 -0.00042
Li5 -0.00080 -0.00041 -0.00055
Li6 0.00024 0.00065 -0.00063
Li7 -0.00110 0.00243 0.00166
Li8 0.00022 -0.00053 0.00091
Li9 -0.00054 -0.00030 0.00083
C1 0.03682 -0.00227 -0.01028
C2 -0.03705 0.00134 0.00997
C3 -0.00196 0.00610 0.00400
C4 -0.00016 -0.00425 -0.00529
C5 -0.00007 0.00046 0.00111
C6 -0.00118 -0.00073 0.00108
C7 -0.00618 0.00203 0.00677
C8 0.00726 -0.00344 -0.00933
C9 -0.00123 -0.00022 0.00013
C10 0.00214 0.00124 -0.00006
C11 0.00078 -0.00085 -0.00058
C12 0.00099 0.00179 -0.00081
Na1 0.00030 -0.00003 0.00061
Na2 0.00027 0.00024 -0.00119
Na3 -0.00002 0.00018 0.00053
Na4 -0.00069 -0.00133 0.00012
Na5 0.00044 -0.00021 -0.00135
Na6 0.00054 0.00007 -0.00007
Na7 -0.00025 0.00003 -0.00107
Na8 -0.00062 0.00058 -0.00044
Na9 0.00041 -0.00036 0.00029
Cu1 -0.00137 0.00052 0.00160
Cu2 0.10537 -0.00759 -0.00045
Cu3 0.00264 0.00590 -0.00289
Cu4 0.00011 -0.00075 0.00041
Cu5 0.00236 0.00182 0.00162
Cu6 -0.03275 0.00825 0.01326
Cu7 0.00284 0.00134 0.00061
Cu8 -0.00154 -0.00027 -0.00045
Cu9 -0.00024 0.00002 0.00044
Cu10 -0.00162 -0.00114 -0.00177
Cu11 0.00274 -0.00054 0.00467
Cu12 -0.03288 0.01484 0.00571
Ga1 -0.00027 -0.00023 -0.00105
Ga2 -0.00575 -0.00509 0.00602
Ga3 0.00178 -0.00047 0.00042
Ga4 -0.01722 -0.02032 -0.01739
Ga5 -0.00100 0.00100 0.00077
Ga6 -0.00073 0.00168 0.00040
Ga7 0.00044 0.00087 0.00127
Ga8 -0.00245 0.00075 -0.00326
Ga9 -0.01012 -0.01022 0.00288
In1 -0.00048 -0.00074 0.00100
In2 -0.00163 0.00897 -0.00211
In3 -0.00981 -0.00107 -0.01168
In4 0.00002 -0.00065 -0.00042
In5 0.00101 0.00017 -0.00042
In6 0.00056 0.00044 0.00145
In7 -0.00061 -0.00072 -0.00069
In8 -0.00014 0.00066 0.00035
In9 -0.00044 0.00331 0.00216

Cu2 moved by -0.00303 0.01469 0.00002
Li1 0.00068 -0.00063 -0.00041
Li2 0.00145 -0.00161 0.00139
Li3 -0.00041 -0.00072 0.00054
Li4 0.00139 -0.00076 -0.00047
Li5 -0.00082 -0.00038 -0.00059
Li6 0.00029 0.00067 -0.00075
Li7 -0.00148 0.00255 0.00117
Li8 0.00020 -0.00048 0.00080
Li9 -0.00044 -0.00005 0.00121
C1 0.03683 -0.00228 -0.01019
C2 -0.03706 0.00131 0.01006
C3 -0.00195 0.00626 0.00397
C4 -0.00019 -0.00431 -0.00531
C5 -0.00008 0.00050 0.00114
C6 -0.00114 -0.00075 0.00116
C7 -0.00579 0.00252 0.00710
C8 0.00707 -0.00349 -0.00909
C9 -0.00126 -0.00016 0.00025
C10 0.00214 0.00122 0.00011
C11 0.00072 -0.00095 -0.00037
C12 0.00102 0.00171 -0.00072
Na1 0.00028 -0.00005 0.00071
Na2 0.00024 0.00026 -0.00131
Na3 0.00011 0.00017 0.00066
Na4 -0.00081 -0.00117 0.00047
Na5 0.00045 -0.00023 -0.00141
Na6 0.00049 0.00006 0.00000
Na7 -0.00021 0.00005 -0.00114
Na8 -0.00065 0.00049 -0.00047
Na9 0.00047 -0.00040 0.00038
Cu1 -0.00052 0.00044 0.00184
Cu2 0.02970 -0.08296 -0.00357
Cu3 -0.00625 0.02757 -0.01198
Cu4 -0.00045 0.00075 0.00114
Cu5 0.00053 0.00075 0.00107
Cu6 -0.01575 0.00057 0.00618
Cu7 0.00122 0.00083 0.00073
Cu8 -0.00041 0.00133 -0.00071
Cu9 -0.00197 -0.00063 0.00151
Cu10 -0.00055 0.00264 -0.00177
Cu11 0.00108 -0.00175 -0.00549
Cu12 -0.01784 0.00619 0.00375
Ga1 0.00039 -0.00001 -0.00103
Ga2 0.00244 0.00196 -0.00351
Ga3 0.00198 -0.00003 -0.00066
Ga4 0.01432 0.00266 0.01025
Ga5 -0.00138 0.00082 0.00136
Ga6 -0.00107 0.00150 -0.00012
Ga7 0.00026 0.00076 0.00159
Ga8 -0.00079 0.00198 -0.00374
Ga9 0.00726 0.00734 -0.00175
In1 -0.00094 -0.00118 0.00067
In2 -0.00796 0.01985 -0.00619
In3 -0.00216 -0.00186 -0.00185
In4 -0.00011 -0.00084 0.00023
In5 0.00187 0.00096 -0.00041
In6 0.00040 -0.00017 0.00127
In7 -0.00040 -0.00106 -0.00098
In8 -0.00036 0.00039 0.00034
In9 -0.00404 0.01185 0.01278

Cu2 moved by 0.00303 -0.01469 -0.00002
Li1 0.00065 -0.00064 -0.00047
Li2 0.00158 0.00077 0.00169
Li3 -0.00121 -0.00048 0.00062
Li4 0.00136 -0.00064 -0.00047
Li5 -0.00079 -0.00040 -0.00061
Li6 0.00026 0.00060 -0.00067
Li7 -0.00157 0.00145 0.00109
Li8 0.00020 -0.00059 0.00087
Li9 -0.00024 -0.00071 0.00090
C1 0.03682 -0.00226 -0.01026
C2 -0.03702 0.00136 0.01002
C3 -0.00203 0.00587 0.00413
C4 -0.00024 -0.00438 -0.00517
C5 -0.00004 0.00042 0.00118
C6 -0.00114 -0.00078 0.00120
C7 -0.00578 0.00216 0.00636
C8 0.00720 -0.00344 -0.00933
C9 -0.00120 -0.00022 0.00020
C10 0.00212 0.00125 -0.00002
C11 0.00071 -0.00073 -0.00061
C12 0.00116 0.00167 -0.00061
Na1 0.00032 0.00003 0.00058
Na2 0.00027 0.00020 -0.00126
Na3 0.00016 0.00014 0.00081
Na4 -0.00078 -0.00128 0.00026
Na5 0.00046 -0.00022 -0.00139
Na6 0.00041 0.00013 -0.00014
Na7 -0.00018 0.00007 -0.00115
Na8 -0.00067 0.00064 -0.00049
Na9 0.00044 -0.00044 0.00033
Cu1 -0.00118 0.00034 0.00081
Cu2 -0.03155 0.08443 0.00201
Cu3 0.00904 -0.02795 0.01057
Cu4 -0.00009 -0.00143 -0.00044
Cu5 0.00336 -0.00084 0.00049
Cu6 0.01466 -0.00035 -0.00674
Cu7 0.00312 -0.00069 -0.00017
Cu8 -0.00162 -0.00166 -0.00070
Cu9 0.00073 -0.00182 0.00159
Cu10 -0.00202 -0.00238 -0.00145
Cu11 0.00041 0.00165 0.00511
Cu12 0.01616 -0.00243 -0.00123
Ga1 0.00023 0.00033 -0.00145
Ga2 -0.00192 -0.00310 0.00350
Ga3 0.00198 -0.00089 0.00182
Ga4 -0.01094 -0.00693 -0.00835
Ga5 -0.00120 -0.00021 -0.00042
Ga6 -0.00060 0.00212 -0.00138
Ga7 0.00101 0.00087 0.00104
Ga8 -0.00189 -0.00124 -0.00249
Ga9 -0.00819 -0.00603 -0.00004
In1 -0.00059 -0.00102 0.00085
In2 0.00680 -0.02128 0.00911
In3 0.00219 0.00127 0.00345
In4 -0.00001 -0.00058 -0.00096
In5 0.00057 0.00079 0.00058
In6 0.00090 0.00028 0.00103
In7 -0.00113 0.00003 0.00008
In8 -0.00028 0.00047 0.00056
In9 0.00084 -0.01130 -0.01454

Cu2 moved by -0.00188 -0.00097 0.01485
Li1 0.00061 -0.00059 -0.00053
Li2 0.00152 -0.00120 0.00137
Li3 -0.00052 -0.00120 0.00113
Li4 0.00141 -0.00082 -0.00063
Li5 -0.00074 -0.00037 -0.00066
Li6 0.00038 0.00072 -0.00083
Li7 -0.00273 0.00237 0.00127
Li8 0.00008 -0.00041 0.00065
Li9 0.00005 0.00040 0.00192
C1 0.03678 -0.00231 -0.01016
C2 -0.03702 0.00129 0.01009
C3 -0.00190 0.00621 0.00412
C4 -0.00027 -0.00436 -0.00507
C5 -0.00007 0.00049 0.00141
C6 -0.00112 -0.00081 0.00131
C7 -0.00550 0.00283 0.00729
C8 0.00686 -0.00356 -0.00873
C9 -0.00122 -0.00008 0.00054
C10 0.00217 0.00128 0.00010
C11 0.00091 -0.00088 -0.00109
C12 0.00127 0.00148 -0.00070
Na1 0.00034 0.00003 0.00052
Na2 0.00030 0.00015 -0.00156
Na3 0.00018 0.00019 0.00062
Na4 -0.00085 -0.00107 0.00033
Na5 0.00043 -0.00013 -0.00147
Na6 0.00048 0.00023 -0.00011
Na7 -0.00021 0.00012 -0.00140
Na8 -0.00067 0.00038 -0.00062
Na9 0.00035 -0.00065 0.00022
Cu1 -0.00172 0.00027 0.00150
Cu2 0.01108 0.00263 -0.06910
Cu3 0.00540 -0.01173 0.00201
Cu4 -0.00077 0.00033 0.00108
Cu5 0.00105 0.00011 0.00084
Cu6 -0.01659 0.00498 0.00465
Cu7 0.00158 -0.00035 0.00010
Cu8 -0.00125 -0.00064 -0.00033
Cu9 0.00029 -0.00106 0.00107
Cu10 -0.00116 0.00040 -0.00191
Cu11 -0.00267 -0.00621 0.02755
Cu12 -0.00809 0.00526 -0.00060
Ga1 0.00140 0.00088 0.00098
Ga2 -0.00277 -0.00476 0.00387
Ga3 0.00200 -0.00188 0.00132
Ga4 0.01590 0.00781 0.00683
Ga5 -0.00156 0.00065 0.00060
Ga6 -0.00256 0.00227 0.00076
Ga7 0.00083 0.00126 0.00190
Ga8 -0.00245 0.00038 -0.00301
Ga9 -0.00545 -0.00524 -0.00099
In1 -0.00080 -0.00102 0.00064
In2 0.00162 -0.00629 0.00146
In3 0.00871 0.00089 0.00975
In4 -0.00050 -0.00026 -0.00142
In5 0.00145 0.00098 0.00007
In6 0.00052 -0.00024 0.00117
In7 -0.00071 -0.00091 -0.00071
In8 0.00017 0.00021 0.00069
In9 -0.00426 0.01154 0.00975

Cu2 moved by 0.00188 0.00097 -0.01485
Li1 0.00072 -0.00067 -0.00036
Li2 0.00151 0.00036 0.00171
Li3 -0.00109 0.00000 0.00003
Li4 0.00135 -0.00059 -0.00031
Li5 -0.00086 -0.00040 -0.00054
Li6 0.00017 0.00055 -0.00058
Li7 -0.00033 0.00161 0.00098
Li8 0.00032 -0.00067 0.00101
Li9 -0.00073 -0.00116 0.00020
C1 0.03687 -0.00223 -0.01031
C2 -0.03706 0.00138 0.00999
C3 -0.00208 0.00593 0.00397
C4 -0.00016 -0.00433 -0.00541
C5 -0.00006 0.00043 0.00091
C6 -0.00116 -0.00073 0.00105
C7 -0.00607 0.00184 0.00617
C8 0.00740 -0.00337 -0.00969
C9 -0.00124 -0.00030 -0.00010
C10 0.00209 0.00119 -0.00001
C11 0.00053 -0.00080 0.00008
C12 0.00090 0.00190 -0.00063
Na1 0.00026 -0.00005 0.00077
Na2 0.00021 0.00031 -0.00100
Na3 0.00009 0.00012 0.00084
Na4 -0.00074 -0.00138 0.00041
Na5 0.00048 -0.00033 -0.00133
Na6 0.00042 -0.00003 -0.00003
Na7 -0.00018 0.00000 -0.00089
Na8 -0.00065 0.00074 -0.00034
Na9 0.00056 -0.00020 0.00049
Cu1 0.00005 0.00051 0.00114
Cu2 -0.01407 -0.00030 0.06923
Cu3 -0.00214 0.00953 -0.00246
Cu4 0.00023 -0.00098 -0.00034
Cu5 0.00284 -0.00019 0.00074
Cu6 0.01570 -0.00503 -0.00503
Cu7 0.00278 0.00048 0.00046
Cu8 -0.00079 0.00030 -0.00106
Cu9 -0.00153 -0.00140 0.00203
Cu10 -0.00141 -0.00014 -0.00131
Cu11 0.00449 0.00674 -0.03019
Cu12 0.00709 -0.00155 0.00291
Ga1 -0.00077 -0.00054 -0.00348
Ga2 0.00313 0.00344 -0.00381
Ga3 0.00197 0.00097 -0.00016
Ga4 -0.01263 -0.01241 -0.00473
Ga5 -0.00103 -0.00004 0.00039
Ga6 0.00090 0.00136 -0.00226
Ga7 0.00043 0.00034 0.00073
Ga8 -0.00024 0.00038 -0.00324
Ga9 0.00431 0.00649 -0.00069
In1 -0.00074 -0.00120 0.00088
In2 -0.00336 0.00611 0.00088
In3 -0.00820 -0.00150 -0.00787
In4 0.00038 -0.00117 0.00065
In5 0.00100 0.00071 0.00007
In6 0.00078 0.00034 0.00114
In7 -0.00081 -0.00011 -0.00020
In8 -0.00082 0.00065 0.00021
In9 0.00103 -0.01092 -0.01186

Cu3 moved by 0.01500 0.00000 -0.00003
Li1 0.00066 -0.00062 -0.00039
Li2 0.00162 -0.00040 0.00150
Li3 -0.00063 -0.00057 0.00051
Li4 0.00138 -0.00072 -0.00045
Li5 -0.00080 -0.00038 -0.00054
Li6 0.00029 0.00064 -0.00067
Li7 -0.00139 0.00194 0.00101
Li8 0.00018 -0.00052 0.00088
Li9 -0.00026 -0.00021 0.00095
C1 0.03683 -0.00224 -0.01036
C2 -0.03700 0.00134 0.01001
C3 -0.00210 0.00611 0.00408
C4 -0.00020 -0.00435 -0.00528
C5 -0.00007 0.00047 0.00113
C6 -0.00114 -0.00078 0.00111
C7 -0.00563 0.00239 0.00680
C8 0.00725 -0.00352 -0.00927
C9 -0.00117 -0.00018 0.00027
C10 0.00217 0.00124 -0.00003
C11 0.00067 -0.00090 -0.00053
C12 0.00115 0.00167 -0.00073
Na1 0.00026 -0.00007 0.00052
Na2 0.00033 0.00024 -0.00127
Na3 0.00012 0.00014 0.00074
Na4 -0.00085 -0.00124 0.00029
Na5 0.00049 -0.00025 -0.00132
Na6 0.00050 0.00015 -0.00003
Na7 -0.00021 0.00010 -0.00113
Na8 -0.00066 0.00055 -0.00043
Na9 0.00034 -0.00049 0.00055
Cu1 0.00460 0.00696 0.00728
Cu2 -0.00212 -0.00649 0.00238
Cu3 -0.10430 0.01239 0.00281
Cu4 0.00022 -0.00046 0.00044
Cu5 0.00234 0.00065 0.00055
Cu6 0.00079 -0.00038 -0.00034
Cu7 0.00954 -0.00493 -0.00580
Cu8 0.00844 0.01093 -0.00972
Cu9 0.02611 -0.01218 0.01130
Cu10 -0.00102 -0.00067 -0.00193
Cu11 0.00155 -0.00634 -0.00612
Cu12 0.01188 0.01641 -0.01015
Ga1 0.00022 0.00010 -0.00083
Ga2 0.00096 -0.00022 -0.00029
Ga3 -0.00109 -0.00094 0.00361
Ga4 0.00205 -0.00179 0.00093
Ga5 -0.00357 -0.00677 0.00108
Ga6 -0.00091 0.00142 -0.00098
Ga7 0.00062 0.00165 0.00160
Ga8 -0.00145 -0.00074 -0.00335
Ga9 0.04455 -0.00999 0.00347
In1 0.00109 -0.00072 0.00081
In2 -0.00073 0.00001 0.00080
In3 0.00064 -0.00067 0.00124
In4 0.00073 -0.00063 -0.00062
In5 0.00095 0.00497 0.00314
In6 0.00041 -0.00095 0.00132
In7 -0.00080 -0.00035 -0.00084
In8 0.00026 0.00091 0.00053
In9 -0.00409 -0.00067 -0.00037

Cu3 moved by -0.01500 0.00000 0.00003
Li1 0.00068 -0.00065 -0.00049
Li2 0.00140 -0.00044 0.00157
Li3 -0.00098 -0.00063 0.00066
Li4 0.00138 -0.00068 -0.00049
Li5 -0.00081 -0.00040 -0.00066
Li6 0.00026 0.00064 -0.00075
Li7 -0.00166 0.00205 0.00126
Li8 0.00022 -0.00055 0.00078
Li9 -0.00042 -0.00055 0.00117
C1 0.03681 -0.00230 -0.01009
C2 -0.03708 0.00133 0.01008
C3 -0.00189 0.00601 0.00402
C4 -0.00023 -0.00435 -0.00520
C5 -0.00005 0.00045 0.00119
C6 -0.00114 -0.00075 0.00125
C7 -0.00593 0.00230 0.00666
C8 0.00701 -0.00342 -0.00914
C9 -0.00129 -0.00020 0.00018
C10 0.00210 0.00123 0.00012
C11 0.00076 -0.00078 -0.00045
C12 0.00102 0.00172 -0.00060
Na1 0.00034 0.00005 0.00077
Na2 0.00017 0.00023 -0.00130
Na3 0.00016 0.00016 0.00073
Na4 -0.00074 -0.00121 0.00044
Na5 0.00041 -0.00021 -0.00149
Na6 0.00040 0.00004 -0.00011
Na7 -0.00018 0.00002 -0.00116
Na8 -0.00066 0.00058 -0.00053
Na9 0.00056 -0.00034 0.00015
Cu1 -0.00655 -0.00651 -0.00496
Cu2 -0.00028 0.00946 -0.00396
Cu3 0.10700 -0.01452 -0.00321
Cu4 -0.00081 -0.00005 0.00042
Cu5 0.00159 -0.00073 0.00102
Cu6 -0.00216 0.00044 -0.00008
Cu7 -0.00556 0.00538 0.00679
Cu8 -0.01011 -0.01070 0.00787
Cu9 -0.02887 0.01052 -0.00897
Cu10 -0.00153 0.00092 -0.00127
Cu11 -0.00012 0.00625 0.00552
Cu12 -0.01351 -0.01344 0.01319
Ga1 0.00040 0.00021 -0.00167
Ga2 -0.00030 -0.00088 0.00020
Ga3 0.00510 0.00001 -0.00226
Ga4 0.00158 -0.00255 0.00116
Ga5 0.00109 0.00726 -0.00009
Ga6 -0.00077 0.00218 -0.00055
Ga7 0.00067 -0.00002 0.00102
Ga8 -0.00126 0.00152 -0.00290
Ga9 -0.04288 0.01038 -0.00473
In1 -0.00263 -0.00149 0.00068
In2 -0.00106 -0.00012 0.00162
In3 -0.00060 0.00002 0.00044
In4 -0.00086 -0.00080 -0.00010
In5 0.00158 -0.00317 -0.00293
In6 0.00087 0.00107 0.00097
In7 -0.00073 -0.00068 -0.00007
In8 -0.00089 -0.00004 0.00036
In9 0.00101 0.00069 -0.00221

Cu3 moved by -0.00303 0.01469 0.00002
Li1 0.00065 -0.00066 -0.00045
Li2 0.00182 -0.00040 0.00189
Li3 -0.00106 -0.00061 0.00083
Li4 0.00139 -0.00073 -0.00049
Li5 -0.00078 -0.00043 -0.00059
Li6 0.00030 0.00070 -0.00070
Li7 -0.00184 0.00208 0.00110
Li8 0.00017 -0.00048 0.00082
Li9 -0.00015 -0.00017 0.00123
C1 0.03684 -0.00230 -0.01019
C2 -0.03707 0.00132 0.01003
C3 -0.00223 0.00625 0.00403
C4 -0.00017 -0.00433 -0.00521
C5 -0.00005 0.00052 0.00112
C6 -0.00113 -0.00072 0.00125
C7 -0.00570 0.00232 0.00672
C8 0.00706 -0.00350 -0.00913
C9 -0.00126 -0.00020 0.00021
C10 0.00218 0.00121 0.00002
C11 0.00067 -0.00084 -0.00071
C12 0.00118 0.00174 -0.00072
Na1 0.00035 0.00006 0.00063
Na2 0.00026 0.00028 -0.00121
Na3 0.00015 0.00008 0.00086
Na4 -0.00089 -0.00128 0.00037
Na5 0.00042 -0.00017 -0.00142
Na6 0.00035 0.00000 -0.00016
Na7 -0.00015 0.00003 -0.00120
Na8 -0.00067 0.00054 -0.00051
Na9 0.00047 -0.00042 0.00027
Cu1 0.00413 0.00332 0.00483
Cu2 -0.00769 0.02842 -0.01068
Cu3 0.03629 -0.10952 0.02196
Cu4 -0.00050 -0.00135 0.00153
Cu5 0.00248 0.00168 0.00047
Cu6 -0.00103 0.00187 -0.00030
Cu7 -0.00433 0.00376 0.00566
Cu8 0.00795 0.00351 -0.00582
Cu9 -0.01773 0.00285 -0.00515
Cu10 -0.00209 0.00168 -0.00132
Cu11 -0.00457 0.01029 0.01023
Cu12 0.01077 0.00805 -0.00416
Ga1 0.00034 0.00067 -0.00082
Ga2 0.00079 0.00220 -0.00129
Ga3 0.00160 -0.00322 -0.00639
Ga4 0.00133 -0.00064 0.00190
Ga5 -0.00769 0.04294 -0.00412
Ga6 -0.00069 0.00181 -0.00079
Ga7 0.00114 0.00069 0.00092
Ga8 -0.00231 0.00072 -0.00272
Ga9 -0.01864 0.00141 -0.00283
In1 -0.00069 -0.00176 0.00062
In2 0.00013 -0.00031 0.00104
In3 -0.00089 -0.00021 0.00070
In4 0.00022 -0.00036 -0.00055
In5 0.00301 0.00205 0.00278
In6 -0.00022 0.00034 0.00138
In7 -0.00043 0.00002 -0.00097
In8 -0.00008 0.00079 0.00041
In9 -0.00171 -0.00161 -0.00538

Cu3 moved by 0.00303 -0.01469 -0.00002
Li1 0.00069 -0.00061 -0.00044
Li2 0.00121 -0.00045 0.00118
Li3 -0.00055 -0.00059 0.00033
Li4 0.00137 -0.00068 -0.00045
Li5 -0.00083 -0.00035 -0.00061
Li6 0.00026 0.00058 -0.00072
Li7 -0.00121 0.00192 0.00116
Li8 0.00022 -0.00059 0.00084
Li9 -0.00053 -0.00059 0.00089
C1 0.03680 -0.00224 -0.01026
C2 -0.03701 0.00135 0.01006
C3 -0.00176 0.00587 0.00407
C4 -0.00025 -0.00437 -0.00527
C5 -0.00008 0.00040 0.00120
C6 -0.00116 -0.00081 0.00111
C7 -0.00587 0.00236 0.00674
C8 0.00721 -0.00344 -0.00929
C9 -0.00120 -0.00018 0.00024
C10 0.00209 0.00125 0.00007
C11 0.00076 -0.00085 -0.00027
C12 0.00099 0.00165 -0.00061
Na1 0.00025 -0.00008 0.00066
Na2 0.00025 0.00019 -0.00136
Na3 0.00013 0.00023 0.00061
Na4 -0.00071 -0.00118 0.00036
Na5 0.00048 -0.00028 -0.00139
Na6 0.00055 0.00019 0.00001
Na7 -0.00025 0.00009 -0.00109
Na8 -0.00065 0.00058 -0.00045
Na9 0.00044 -0.00041 0.00043
Cu1 -0.00595 -0.00255 -0.00230
Cu2 0.00591 -0.02745 0.00997
Cu3 -0.03284 0.10646 -0.02215
Cu4 -0.00007 0.00080 -0.00066
Cu5 0.00144 -0.00174 0.00109
Cu6 -0.00033 -0.00178 -0.00013
Cu7 0.00837 -0.00355 -0.00484
Cu8 -0.00976 -0.00382 0.00428
Cu9 0.01594 -0.00531 0.00802
Cu10 -0.00050 -0.00140 -0.00189
Cu11 0.00641 -0.01085 -0.01142
Cu12 -0.01207 -0.00436 0.00675
Ga1 0.00027 -0.00037 -0.00168
Ga2 -0.00014 -0.00332 0.00121
Ga3 0.00237 0.00223 0.00771
Ga4 0.00228 -0.00370 0.00016
Ga5 0.00462 -0.03947 0.00451
Ga6 -0.00098 0.00179 -0.00075
Ga7 0.00013 0.00094 0.00171
Ga8 -0.00038 0.00006 -0.00353
Ga9 0.01778 -0.00012 0.00120
In1 -0.00084 -0.00046 0.00091
In2 -0.00192 0.00022 0.00139
In3 0.00094 -0.00039 0.00096
In4 -0.00035 -0.00106 -0.00017
In5 -0.00044 -0.00029 -0.00257
In6 0.00151 -0.00021 0.00091
In7 -0.00110 -0.00104 0.00004
In8 -0.00057 0.00007 0.00048
In9 -0.00138 0.00170 0.00287

Cu3 moved by -0.00188 -0.00097 0.01485
Li1 0.00071 -0.00065 -0.00063
Li2 0.00179 -0.00071 0.00243
Li3 -0.00095 -0.00061 0.00138
Li4 0.00140 -0.00074 -0.00065
Li5 -0.00088 -0.00040 -0.00082
Li6 0.00028 0.00066 -0.00100
Li7 -0.00061 0.00248 0.00117
Li8 0.00023 -0.00050 0.00058
Li9 -0.00138 0.00017 0.00029
C1 0.03684 -0.00227 -0.00981
C2 -0.03708 0.00131 0.01034
C3 -0.00215 0.00650 0.00414
C4 -0.00018 -0.00433 -0.00505
C5 -0.00008 0.00053 0.00130
C6 -0.00115 -0.00070 0.00145
C7 -0.00627 0.00197 0.00717
C8 0.00742 -0.00338 -0.00900
C9 -0.00130 -0.00017 0.00038
C10 0.00210 0.00116 0.00041
C11 0.00084 -0.00140 0.00029
C12 0.00102 0.00178 -0.00053
Na1 0.00031 0.00007 0.00079
Na2 0.00017 0.00030 -0.00155
Na3 0.00002 0.00021 0.00077
Na4 -0.00077 -0.00145 0.00046
Na5 0.00044 -0.00020 -0.00176
Na6 0.00044 -0.00004 -0.00001
Na7 -0.00019 0.00002 -0.00134
Na8 -0.00065 0.00050 -0.00070
Na9 0.00056 -0.00040 0.00032
Cu1 0.00532 0.00529 0.00354
Cu2 0.00206 -0.01020 0.00126
Cu3 0.01716 0.02732 -0.09884
Cu4 -0.00046 0.00055 0.00050
Cu5 0.00202 -0.00058 0.00087
Cu6 -0.00072 0.00026 -0.00073
Cu7 -0.00535 0.00557 0.00499
Cu8 -0.01178 -0.00879 0.00379
Cu9 0.00749 -0.00394 0.00255
Cu10 -0.00145 0.00022 -0.00189
Cu11 -0.00425 0.01086 0.00692
Cu12 -0.01507 -0.00995 0.00856
Ga1 0.00110 0.00057 -0.00097
Ga2 0.00015 -0.00101 0.00052
Ga3 0.00390 -0.00422 0.03756
Ga4 0.00161 -0.00238 0.00120
Ga5 0.00056 -0.00945 -0.00134
Ga6 -0.00130 0.00169 -0.00090
Ga7 0.00045 0.00093 0.00126
Ga8 -0.00196 -0.00034 -0.00280
Ga9 -0.00086 0.00024 -0.00371
In1 -0.00109 -0.00115 0.00253
In2 -0.00111 0.00071 0.00137
In3 0.00098 -0.00109 0.00080
In4 -0.00045 -0.00105 0.00035
In5 0.00294 0.00303 0.00114
In6 0.00152 0.00049 0.00125
In7 -0.00144 -0.00169 0.00047
In8 -0.00105 0.00113 -0.00083
In9 0.00014 -0.00276 0.02960

Cu3 moved by 0.00188 0.00097 -0.01485
Li1 0.00063 -0.00062 -0.00025
Li2 0.00124 -0.00014 0.00065
Li3 -0.00066 -0.00060 -0.00020
Li4 0.00135 -0.00067 -0.00029
Li5 -0.00073 -0.00038 -0.00038
Li6 0.00027 0.00061 -0.00042
Li7 -0.00243 0.00151 0.00110
Li8 0.00017 -0.00057 0.00108
Li9 0.00067 -0.00093 0.00183
C1 0.03681 -0.00227 -0.01065
C2 -0.03700 0.00136 0.00975
C3 -0.00183 0.00563 0.00395
C4 -0.00024 -0.00437 -0.00544
C5 -0.00005 0.00040 0.00102
C6 -0.00114 -0.00083 0.00091
C7 -0.00529 0.00271 0.00629
C8 0.00685 -0.00356 -0.00942
C9 -0.00116 -0.00021 0.00006
C10 0.00217 0.00130 -0.00032
C11 0.00060 -0.00030 -0.00125
C12 0.00114 0.00161 -0.00080
Na1 0.00029 -0.00009 0.00050
Na2 0.00033 0.00017 -0.00101
Na3 0.00025 0.00010 0.00071
Na4 -0.00083 -0.00100 0.00027
Na5 0.00047 -0.00025 -0.00106
Na6 0.00046 0.00022 -0.00014
Na7 -0.00020 0.00010 -0.00095
Na8 -0.00067 0.00062 -0.00026
Na9 0.00034 -0.00043 0.00039
Cu1 -0.00718 -0.00466 -0.00092
Cu2 -0.00430 0.01298 -0.00293
Cu3 -0.01315 -0.02918 0.09916
Cu4 -0.00012 -0.00105 0.00036
Cu5 0.00189 0.00049 0.00071
Cu6 -0.00064 -0.00017 0.00029
Cu7 0.00928 -0.00517 -0.00420
Cu8 0.01017 0.00881 -0.00528
Cu9 -0.00874 0.00147 0.00066
Cu10 -0.00113 0.00003 -0.00134
Cu11 0.00600 -0.01137 -0.00770
Cu12 0.01348 0.01321 -0.00596
Ga1 -0.00051 -0.00027 -0.00154
Ga2 0.00051 -0.00010 -0.00060
Ga3 -0.00023 0.00366 -0.03904
Ga4 0.00199 -0.00197 0.00088
Ga5 -0.00316 0.00999 0.00243
Ga6 -0.00036 0.00191 -0.00062
Ga7 0.00083 0.00070 0.00136
Ga8 -0.00074 0.00113 -0.00345
Ga9 -0.00060 0.00091 0.00201
In1 -0.00043 -0.00107 -0.00104
In2 -0.00069 -0.00081 0.00105
In3 -0.00094 0.00047 0.00086
In4 0.00033 -0.00038 -0.00109
In5 -0.00040 -0.00125 -0.00103
In6 -0.00022 -0.00037 0.00106
In7 -0.00009 0.00068 -0.00140
In8 0.00042 -0.00027 0.00170
In9 -0.00308 0.00251 -0.03022

Cu4 moved by 0.01500 0.00000 -0.00003
Li1 0.00067 -0.00062 -0.00043
Li2 0.00170 -0.00041 0.00148
Li3 -0.00074 -0.00081 0.00047
Li4 0.00138 -0.00073 -0.00047
Li5 -0.00081 -0.00037 -0.00062
Li6 0.00029 0.00064 -0.00075
Li7 -0.00152 0.00206 0.00103
Li8 0.00019 -0.00052 0.00080
Li9 -0.00034 -0.00034 0.00103
C1 0.03683 -0.00228 -0.01017
C2 -0.03708 0.00136 0.01004
C3 -0.00198 0.00605 0.00400
C4 -0.00020 -0.00430 -0.00522
C5 -0.00001 0.00047 0.00107
C6 -0.00106 -0.00079 0.00129
C7 -0.00571 0.00242 0.00678
C8 0.00707 -0.00343 -0.00913
C9 -0.00127 -0.00018 0.00025
C10 0.00214 0.00123 0.00009
C11 0.00071 -0.00086 -0.00039
C12 0.00109 0.00162 -0.00068
Na1 0.00027 0.00004 0.00064
Na2 0.00024 0.00025 -0.00128
Na3 0.00018 0.00024 0.00063
Na4 -0.00086 -0.00112 0.00020
Na5 0.00041 -0.00024 -0.00142
Na6 0.00001 0.00005 -0.00005
Na7 -0.00001 0.00006 -0.00120
Na8 -0.00065 0.00051 -0.00046
Na9 0.00038 -0.00039 0.00053
Cu1 0.00063 -0.00038 0.00153
Cu2 -0.00155 0.00122 -0.00135
Cu3 0.00217 -0.00130 -0.00039
Cu4 -0.10228 0.01274 0.00047
Cu5 0.02920 -0.01034 0.00851
Cu6 0.01185 0.01446 0.01250
Cu7 0.00242 0.00005 0.00036
Cu8 -0.00071 -0.00119 -0.00083
Cu9 -0.00023 -0.00044 0.00107
Cu10 -0.00047 0.00262 -0.00431
Cu11 -0.00252 -0.00260 0.00068
Cu12 -0.00091 0.00140 0.00086
Ga1 0.00246 -0.00270 0.00341
Ga2 0.00144 -0.00074 -0.00084
Ga3 0.00266 -0.00028 0.00062
Ga4 0.04348 -0.01601 -0.01351
Ga5 -0.00200 -0.00349 0.00134
Ga6 0.00798 0.00874 -0.00913
Ga7 0.00185 0.00045 0.00139
Ga8 -0.00085 0.00052 -0.00371
Ga9 0.00005 0.00095 -0.00049
In1 -0.00105 -0.00173 0.00072
In2 -0.00110 -0.00004 0.00402
In3 0.00035 -0.00019 0.00106
In4 -0.00054 -0.00046 0.00004
In5 0.00075 0.00015 0.00028
In6 0.00563 0.00615 0.00663
In7 0.00224 -0.00756 -0.00856
In8 -0.00062 0.00025 0.00053
In9 -0.00171 0.00014 -0.00111

Cu4 moved by -0.01500 0.00000 0.00003
Li1 0.00067 -0.00066 -0.00045
Li2 0.00133 -0.00044 0.00159
Li3 -0.00086 -0.00039 0.00069
Li4 0.00137 -0.00068 -0.00047
Li5 -0.00080 -0.00041 -0.00058
Li6 0.00027 0.00063 -0.00067
Li7 -0.00154 0.00193 0.00123
Li8 0.00020 -0.00055 0.00087
Li9 -0.00035 -0.00042 0.00108
C1 0.03682 -0.00225 -0.01028
C2 -0.03700 0.00131 0.01005
C3 -0.00201 0.00607 0.00410
C4 -0.00022 -0.00440 -0.00526
C5 -0.00012 0.00045 0.00125
C6 -0.00123 -0.00074 0.00107
C7 -0.00586 0.00226 0.00668
C8 0.00720 -0.00350 -0.00929
C9 -0.00120 -0.00020 0.00020
C10 0.00212 0.00123 0.00000
C11 0.00071 -0.00083 -0.00059
C12 0.00109 0.00177 -0.00066
Na1 0.00032 -0.00006 0.00066
Na2 0.00027 0.00021 -0.00129
Na3 0.00010 0.00007 0.00084
Na4 -0.00074 -0.00133 0.00053
Na5 0.00049 -0.00022 -0.00139
Na6 0.00089 0.00014 -0.00009
Na7 -0.00038 0.00006 -0.00109
Na8 -0.00067 0.00062 -0.00050
Na9 0.00052 -0.00045 0.00018
Cu1 -0.00231 0.00120 0.00113
Cu2 -0.00074 0.00175 -0.00020
Cu3 0.00115 -0.00107 -0.00016
Cu4 0.10219 -0.01407 -0.00087
Cu5 -0.02373 0.00948 -0.00634
Cu6 -0.01264 -0.01367 -0.01234
Cu7 0.00195 0.00007 0.00021
Cu8 -0.00135 0.00082 -0.00056
Cu9 -0.00102 -0.00202 0.00203
Cu10 -0.00219 -0.00257 0.00126
Cu11 0.00402 0.00246 -0.00114
Cu12 -0.00012 0.00233 0.00156
Ga1 -0.00203 0.00320 -0.00614
Ga2 -0.00076 -0.00035 0.00076
Ga3 0.00129 -0.00063 0.00053
Ga4 -0.04247 0.01273 0.01661
Ga5 -0.00063 0.00415 -0.00035
Ga6 -0.00922 -0.00467 0.00717
Ga7 -0.00059 0.00118 0.00120
Ga8 -0.00184 0.00025 -0.00254
Ga9 -0.00131 0.00016 -0.00117
In1 -0.00048 -0.00047 0.00080
In2 -0.00072 -0.00005 -0.00161
In3 -0.00029 -0.00043 0.00060
In4 0.00043 -0.00100 -0.00075
In5 0.00171 0.00153 -0.00013
In6 -0.00457 -0.00638 -0.00456
In7 -0.00373 0.00632 0.00742
In8 -0.00002 0.00062 0.00038
In9 -0.00138 -0.00011 -0.00134

Cu4 moved by -0.00303 0.01469 0.00002
Li1 0.00069 -0.00065 -0.00048
Li2 0.00147 -0.00064 0.00158
Li3 -0.00062 -0.00067 0.00045
Li4 0.00137 -0.00071 -0.00047
Li5 -0.00083 -0.00040 -0.00065
Li6 0.00025 0.00066 -0.00077
Li7 -0.00148 0.00209 0.00106
Li8 0.00022 -0.00052 0.00078
Li9 -0.00044 -0.00036 0.00107
C1 0.03680 -0.00224 -0.01009
C2 -0.03700 0.00137 0.01016
C3 -0.00194 0.00603 0.00406
C4 -0.00022 -0.00433 -0.00521
C5 -0.00006 0.00049 0.00115
C6 -0.00117 -0.00072 0.00121
C7 -0.00576 0.00241 0.00670
C8 0.00711 -0.00346 -0.00914
C9 -0.00122 -0.00018 0.00021
C10 0.00211 0.00121 0.00007
C11 0.00079 -0.00089 -0.00039
C12 0.00103 0.00168 -0.00068
Na1 0.00030 -0.00021 0.00095
Na2 0.00024 0.00033 -0.00129
Na3 0.00012 0.00017 0.00071
Na4 -0.00079 -0.00114 0.00038
Na5 0.00049 -0.00021 -0.00157
Na6 0.00050 -0.00007 -0.00002
Na7 -0.00024 0.00004 -0.00113
Na8 -0.00064 0.00054 -0.00047
Na9 0.00056 -0.00045 0.00018
Cu1 -0.00225 0.00220 0.00075
Cu2 -0.00061 0.00281 0.00020
Cu3 0.00135 -0.00226 0.00044
Cu4 0.03329 -0.08959 -0.00112
Cu5 -0.01395 0.00398 -0.00395
Cu6 0.01079 0.00630 0.00675
Cu7 0.00188 0.00044 0.00042
Cu8 -0.00180 0.00073 -0.00063
Cu9 0.00003 0.00047 0.00131
Cu10 0.00123 0.00021 -0.00279
Cu11 -0.00092 0.03082 -0.00585
Cu12 -0.00135 0.00192 0.00101
Ga1 -0.00309 0.00193 -0.00540
Ga2 0.00032 -0.00046 0.00066
Ga3 0.00149 -0.00098 0.00025
Ga4 -0.02213 0.00153 0.00927
Ga5 -0.00456 0.02389 -0.00659
Ga6 0.00607 0.00435 -0.00486
Ga7 0.00049 0.00087 0.00133
Ga8 -0.00133 0.00083 -0.00325
Ga9 -0.00034 0.00257 0.00005
In1 -0.00141 -0.00155 0.00041
In2 -0.00104 -0.00134 -0.00205
In3 0.00003 0.00008 0.00147
In4 -0.00037 0.00001 -0.00073
In5 0.00104 0.00119 0.00040
In6 0.00497 0.00269 0.00404
In7 -0.00712 0.00652 0.01077
In8 -0.00058 0.00104 0.00057
In9 -0.00177 -0.00041 -0.00142

Cu4 moved by 0.00303 -0.01469 -0.00002
Li1 0.00065 -0.00062 -0.00041
Li2 0.00156 -0.00021 0.00149
Li3 -0.00099 -0.00053 0.00071
Li4 0.00139 -0.00069 -0.00047
Li5 -0.00078 -0.00038 -0.00056
Li6 0.00030 0.00061 -0.00065
Li7 -0.00157 0.00190 0.00120
Li8 0.00017 -0.00055 0.00088
Li9 -0.00025 -0.00040 0.00105
C1 0.03684 -0.00230 -0.01037
C2 -0.03708 0.00130 0.00993
C3 -0.00205 0.00610 0.00403
C4 -0.00021 -0.00437 -0.00527
C5 -0.00007 0.00043 0.00117
C6 -0.00111 -0.00081 0.00115
C7 -0.00581 0.00227 0.00677
C8 0.00715 -0.00348 -0.00928
C9 -0.00124 -0.00020 0.00024
C10 0.00216 0.00125 0.00002
C11 0.00063 -0.00080 -0.00059
C12 0.00115 0.00171 -0.00065
Na1 0.00030 0.00019 0.00034
Na2 0.00027 0.00014 -0.00128
Na3 0.00016 0.00014 0.00075
Na4 -0.00081 -0.00131 0.00035
Na5 0.00041 -0.00025 -0.00125
Na6 0.00040 0.00026 -0.00013
Na7 -0.00016 0.00008 -0.00116
Na8 -0.00068 0.00059 -0.00049
Na9 0.00034 -0.00038 0.00053
Cu1 0.00056 -0.00139 0.00191
Cu2 -0.00174 0.00031 -0.00161
Cu3 0.00196 -0.00007 -0.00099
Cu4 -0.03425 0.08891 0.00180
Cu5 0.01846 -0.00410 0.00570
Cu6 -0.01188 -0.00620 -0.00704
Cu7 0.00247 -0.00032 0.00016
Cu8 -0.00022 -0.00113 -0.00076
Cu9 -0.00127 -0.00298 0.00181
Cu10 -0.00390 -0.00001 -0.00037
Cu11 0.00230 -0.02863 0.00496
Cu12 0.00030 0.00181 0.00142
Ga1 0.00351 -0.00154 0.00272
Ga2 0.00036 -0.00065 -0.00076
Ga3 0.00246 0.00010 0.00088
Ga4 0.02505 -0.00598 -0.00694
Ga5 0.00224 -0.02507 0.00824
Ga6 -0.00759 -0.00071 0.00328
Ga7 0.00078 0.00076 0.00130
Ga8 -0.00134 -0.00006 -0.00301
Ga9 -0.00092 -0.00147 -0.00168
In1 -0.00009 -0.00064 0.00109
In2 -0.00076 0.00129 0.00446
In3 0.00003 -0.00069 0.00018
In4 0.00025 -0.00146 0.00001
In5 0.00142 0.00049 -0.00026
In6 -0.00384 -0.00265 -0.00181
In7 0.00592 -0.00789 -0.01221
In8 -0.00004 -0.00017 0.00033
In9 -0.00132 0.00044 -0.00102

Cu4 moved by -0.00188 -0.00097 0.01485
Li1 0.00068 -0.00061 -0.00060
Li2 0.00145 -0.00024 0.00129
Li3 -0.00073 -0.00033 0.00070
Li4 0.00142 -0.00074 -0.00062
Li5 -0.00083 -0.00036 -0.00073
Li6 0.00030 0.00064 -0.00083
Li7 -0.00165 0.00202 0.00106
Li8 0.00019 -0.00052 0.00070
Li9 -0.00026 -0.00028 0.00120
C1 0.03684 -0.00227 -0.01011
C2 -0.03704 0.00134 0.01015
C3 -0.00203 0.00621 0.00402
C4 -0.00021 -0.00432 -0.00516
C5 -0.00012 0.00057 0.00140
C6 -0.00109 -0.00085 0.00142
C7 -0.00563 0.00227 0.00684
C8 0.00698 -0.00349 -0.00902
C9 -0.00129 -0.00018 0.00032
C10 0.00220 0.00127 0.00017
C11 0.00084 -0.00077 -0.00048
C12 0.00103 0.00166 -0.00047
Na1 0.00020 0.00032 0.00042
Na2 0.00026 0.00028 -0.00141
Na3 0.00000 -0.00003 0.00047
Na4 -0.00069 -0.00147 0.00030
Na5 0.00044 -0.00022 -0.00141
Na6 0.00042 0.00006 -0.00005
Na7 -0.00020 0.00002 -0.00145
Na8 -0.00074 0.00057 -0.00074
Na9 0.00059 -0.00072 0.00013
Cu1 -0.00048 0.00059 0.00114
Cu2 -0.00115 0.00230 0.00006
Cu3 0.00162 0.00001 -0.00017
Cu4 0.01214 0.00257 -0.04498
Cu5 0.00685 -0.00165 -0.00061
Cu6 0.00853 0.00638 0.00155
Cu7 0.00208 0.00019 0.00030
Cu8 -0.00105 0.00001 -0.00117
Cu9 -0.00053 -0.00167 0.00157
Cu10 -0.00342 -0.00147 0.00023
Cu11 0.00213 -0.00710 -0.00133
Cu12 -0.00085 0.00141 0.00124
Ga1 0.00249 0.00030 0.00313
Ga2 -0.00127 -0.00021 0.00183
Ga3 0.00158 -0.00059 0.00099
Ga4 -0.01624 0.00413 0.00288
Ga5 0.00015 -0.00962 0.00115
Ga6 -0.00973 -0.00306 0.00584
Ga7 -0.00012 0.00066 0.00288
Ga8 -0.00238 -0.00028 -0.00175
Ga9 -0.00036 0.00102 -0.00025
In1 -0.00071 -0.00106 0.00089
In2 0.00118 -0.00204 0.01351
In3 0.00042 0.00018 0.00148
In4 0.00082 -0.00212 0.00015
In5 0.00179 0.00134 -0.00019
In6 0.00376 0.00211 0.00266
In7 -0.00695 0.00776 0.01001
In8 -0.00045 0.00135 0.00071
In9 -0.00120 -0.00126 -0.00141

Cu4 moved by 0.00188 0.00097 -0.01485
Li1 0.00065 -0.00066 -0.00029
Li2 0.00159 -0.00060 0.00177
Li3 -0.00088 -0.00087 0.00047
Li4 0.00133 -0.00066 -0.00032
Li5 -0.00078 -0.00042 -0.00047
Li6 0.00025 0.00064 -0.00059
Li7 -0.00140 0.00198 0.00120
Li8 0.00021 -0.00055 0.00096
Li9 -0.00042 -0.00047 0.00091
C1 0.03680 -0.00227 -0.01034
C2 -0.03704 0.00133 0.00994
C3 -0.00196 0.00591 0.00408
C4 -0.00021 -0.00437 -0.00532
C5 0.00000 0.00035 0.00092
C6 -0.00119 -0.00068 0.00094
C7 -0.00594 0.00241 0.00663
C8 0.00728 -0.00345 -0.00939
C9 -0.00117 -0.00020 0.00013
C10 0.00206 0.00120 -0.00008
C11 0.00059 -0.00092 -0.00051
C12 0.00115 0.00173 -0.00087
Na1 0.00040 -0.00035 0.00089
Na2 0.00025 0.00019 -0.00116
Na3 0.00028 0.00034 0.00100
Na4 -0.00092 -0.00099 0.00043
Na5 0.00047 -0.00024 -0.00140
Na6 0.00048 0.00013 -0.00008
Na7 -0.00020 0.00010 -0.00085
Na8 -0.00058 0.00055 -0.00022
Na9 0.00031 -0.00011 0.00058
Cu1 -0.00121 0.00017 0.00151
Cu2 -0.00121 0.00079 -0.00150
Cu3 0.00170 -0.00239 -0.00039
Cu4 -0.01289 -0.00290 0.04597
Cu5 -0.00303 0.00160 0.00210
Cu6 -0.00978 -0.00621 -0.00206
Cu7 0.00227 -0.00008 0.00027
Cu8 -0.00100 -0.00035 -0.00022
Cu9 -0.00070 -0.00080 0.00152
Cu10 0.00066 0.00156 -0.00335
Cu11 -0.00068 0.00705 0.00096
Cu12 -0.00020 0.00233 0.00120
Ga1 -0.00213 0.00016 -0.00586
Ga2 0.00192 -0.00087 -0.00191
Ga3 0.00237 -0.00031 0.00015
Ga4 0.01951 -0.00831 -0.00093
Ga5 -0.00271 0.01006 -0.00021
Ga6 0.00855 0.00703 -0.00755
Ga7 0.00140 0.00097 -0.00025
Ga8 -0.00030 0.00103 -0.00450
Ga9 -0.00089 0.00009 -0.00142
In1 -0.00080 -0.00114 0.00061
In2 -0.00281 0.00183 -0.01036
In3 -0.00036 -0.00079 0.00018
In4 -0.00096 0.00069 -0.00088
In5 0.00068 0.00035 0.00034
In6 -0.00253 -0.00207 -0.00032
In7 0.00577 -0.00930 -0.01136
In8 -0.00019 -0.00050 0.00020
In9 -0.00188 0.00128 -0.00104

Cu5 moved by 0.01500 0.00000 -0.00003
Li1 0.00066 -0.00064 -0.00043
Li2 0.00177 -0.00051 0.00159
Li3 -0.00088 -0.00044 0.00039
Li4 0.00137 -0.00068 -0.00048
Li5 -0.00079 -0.00040 -0.00059
Li6 0.00028 0.00062 -0.00070
Li7 -0.00147 0.00203 0.00119
Li8 0.00019 -0.00055 0.00084
Li9 -0.00039 -0.00035 0.00103
C1 0.03681 -0.00225 -0.01027
C2 -0.03703 0.00138 0.01002
C3 -0.00200 0.00598 0.00404
C4 -0.00023 -0.00429 -0.00520
C5 -0.00003 0.00044 0.00114
C6 -0.00115 -0.00078 0.00115
C7 -0.00582 0.00231 0.00674
C8 0.00720 -0.00349 -0.00922
C9 -0.00121 -0.00019 0.00023
C10 0.00205 0.00126 0.00009
C11 0.00075 -0.00082 -0.00054
C12 0.00105 0.00163 -0.00075
Na1 0.00026 -0.00004 0.00071
Na2 0.00020 0.00026 -0.00135
Na3 0.00014 0.00022 0.00088
Na4 -0.00092 -0.00124 0.00035
Na5 0.00046 -0.00024 -0.00136
Na6 0.00043 0.00016 -0.00011
Na7 -0.00019 0.00008 -0.00116
Na8 -0.00065 0.00057 -0.00047
Na9 0.00048 -0.00046 0.00039
Cu1 -0.00022 0.00087 0.00110
Cu2 -0.00156 -0.00005 -0.00184
Cu3 0.00203 -0.00058 -0.00013
Cu4 0.02539 -0.01095 0.00777
Cu5 -0.12654 -0.01345 -0.01014
Cu6 -0.00195 -0.00903 -0.00208
Cu7 0.00242 -0.00053 0.00085
Cu8 -0.00384 -0.00375 -0.00144
Cu9 -0.00156 -0.00345 0.00136
Cu10 0.03681 -0.01233 0.01208
Cu11 0.00009 -0.00130 0.00016
Cu12 -0.00010 0.00157 0.00116
Ga1 0.00097 0.00056 -0.00176
Ga2 -0.00025 0.00045 0.00113
Ga3 0.00294 -0.00021 0.00075
Ga4 0.02629 0.02299 0.00091
Ga5 0.03428 0.03183 -0.00282
Ga6 -0.00101 0.00167 -0.00059
Ga7 0.00082 0.00095 0.00097
Ga8 -0.00163 -0.00026 -0.00230
Ga9 -0.00067 -0.00022 -0.00042
In1 -0.00060 -0.00151 0.00049
In2 0.00454 -0.00286 -0.00886
In3 0.00044 -0.00082 0.00013
In4 -0.00010 -0.00070 -0.00011
In5 0.00006 0.00079 0.00059
In6 0.00485 -0.00043 -0.00233
In7 -0.00127 0.00125 0.00769
In8 -0.00084 0.00023 0.00056
In9 -0.00109 -0.00029 -0.00116

Cu5 moved by -0.01500 0.00000 0.00003
Li1 0.00068 -0.00062 -0.00046
Li2 0.00126 -0.00034 0.00148
Li3 -0.00073 -0.00076 0.00078
Li4 0.00139 -0.00073 -0.00046
Li5 -0.00081 -0.00038 -0.00061
Li6 0.00027 0.00065 -0.00072
Li7 -0.00158 0.00196 0.00107
Li8 0.00020 -0.00052 0.00083
Li9 -0.00029 -0.00041 0.00109
C1 0.03684 -0.00229 -0.01018
C2 -0.03705 0.00129 0.01007
C3 -0.00200 0.00615 0.00406
C4 -0.00020 -0.00441 -0.00529
C5 -0.00010 0.00048 0.00118
C6 -0.00113 -0.00075 0.00121
C7 -0.00574 0.00237 0.00672
C8 0.00707 -0.00345 -0.00920
C9 -0.00125 -0.00019 0.00021
C10 0.00222 0.00120 0.00000
C11 0.00068 -0.00087 -0.00044
C12 0.00112 0.00176 -0.00058
Na1 0.00034 0.00003 0.00059
Na2 0.00031 0.00021 -0.00121
Na3 0.00014 0.00010 0.00059
Na4 -0.00068 -0.00121 0.00037
Na5 0.00045 -0.00022 -0.00145
Na6 0.00046 0.00004 -0.00004
Na7 -0.00020 0.00004 -0.00114
Na8 -0.00067 0.00055 -0.00049
Na9 0.00042 -0.00037 0.00032
Cu1 -0.00148 -0.00011 0.00156
Cu2 -0.00071 0.00302 0.00027
Cu3 0.00128 -0.00180 -0.00043
Cu4 -0.02755 0.01123 -0.00749
Cu5 0.13039 0.01378 0.01102
Cu6 0.00073 0.00904 0.00163
Cu7 0.00194 0.00064 -0.00028
Cu8 0.00171 0.00354 0.00008
Cu9 0.00030 0.00098 0.00175
Cu10 -0.03714 0.01174 -0.01429
Cu11 0.00137 0.00129 -0.00063
Cu12 -0.00094 0.00215 0.00127
Ga1 -0.00038 -0.00023 -0.00073
Ga2 0.00093 -0.00154 -0.00123
Ga3 0.00101 -0.00069 0.00041
Ga4 -0.02165 -0.02587 0.00123
Ga5 -0.03846 -0.03308 0.00398
Ga6 -0.00067 0.00199 -0.00094
Ga7 0.00043 0.00066 0.00166
Ga8 -0.00107 0.00104 -0.00395
Ga9 -0.00059 0.00136 -0.00123
In1 -0.00093 -0.00071 0.00104
In2 -0.00651 0.00282 0.01170
In3 -0.00035 0.00019 0.00153
In4 0.00000 -0.00074 -0.00062
In5 0.00236 0.00090 -0.00046
In6 -0.00336 0.00041 0.00434
In7 -0.00027 -0.00232 -0.00871
In8 0.00019 0.00065 0.00035
In9 -0.00199 0.00032 -0.00130

Cu5 moved by -0.00303 0.01469 0.00002
Li1 0.00068 -0.00063 -0.00040
Li2 0.00142 -0.00023 0.00145
Li3 -0.00071 -0.00092 0.00093
Li4 0.00140 -0.00074 -0.00043
Li5 -0.00081 -0.00039 -0.00057
Li6 0.00029 0.00067 -0.00069
Li7 -0.00175 0.00194 0.00121
Li8 0.00018 -0.00050 0.00085
Li9 -0.00018 -0.00031 0.00114
C1 0.03684 -0.00229 -0.01027
C2 -0.03704 0.00131 0.01003
C3 -0.00205 0.00614 0.00401
C4 -0.00022 -0.00438 -0.00533
C5 -0.00005 0.00048 0.00110
C6 -0.00112 -0.00075 0.00115
C7 -0.00550 0.00247 0.00678
C8 0.00699 -0.00350 -0.00916
C9 -0.00125 -0.00020 0.00012
C10 0.00216 0.00117 0.00005
C11 0.00063 -0.00083 -0.00050
C12 0.00107 0.00170 -0.00070
Na1 0.00028 -0.00001 0.00057
Na2 0.00025 0.00025 -0.00125
Na3 0.00015 0.00020 0.00060
Na4 -0.00075 -0.00122 0.00038
Na5 0.00047 -0.00025 -0.00142
Na6 0.00039 0.00006 -0.00006
Na7 -0.00017 0.00000 -0.00109
Na8 -0.00069 0.00053 -0.00042
Na9 0.00046 -0.00036 0.00029
Cu1 0.00003 0.00260 0.00112
Cu2 -0.00289 0.00221 -0.00063
Cu3 0.00225 0.00053 -0.00063
Cu4 -0.01563 0.00404 -0.00390
Cu5 0.01477 -0.12651 -0.00771
Cu6 -0.01110 0.04347 0.01018
Cu7 0.00152 0.00041 0.00016
Cu8 -0.00586 0.03270 0.00846
Cu9 -0.00221 -0.00048 0.00131
Cu10 -0.01931 0.00262 -0.00767
Cu11 0.00028 0.00066 -0.00062
Cu12 0.00010 0.00333 0.00152
Ga1 -0.00005 0.00098 -0.00140
Ga2 0.00098 -0.00123 0.00045
Ga3 0.00274 0.00097 0.00032
Ga4 0.02149 0.01282 0.00137
Ga5 0.02203 0.01340 -0.00100
Ga6 0.00002 0.00163 -0.00207
Ga7 0.00068 0.00066 0.00093
Ga8 -0.00133 0.00131 -0.00372
Ga9 -0.00105 0.00120 -0.00204
In1 -0.00100 -0.00015 0.00133
In2 -0.00397 -0.00077 0.00585
In3 -0.00069 0.00103 0.00177
In4 -0.00041 -0.00085 -0.00014
In5 -0.00038 0.00610 -0.00755
In6 -0.00173 -0.00004 0.00336
In7 0.00115 -0.00217 0.00323
In8 -0.00031 0.00013 0.00019
In9 -0.00152 -0.00001 -0.00104

Cu5 moved by 0.00303 -0.01469 -0.00002
Li1 0.00066 -0.00064 -0.00048
Li2 0.00161 -0.00062 0.00161
Li3 -0.00090 -0.00028 0.00023
Li4 0.00136 -0.00067 -0.00051
Li5 -0.00080 -0.00039 -0.00064
Li6 0.00026 0.00060 -0.00073
Li7 -0.00130 0.00204 0.00104
Li8 0.00021 -0.00057 0.00082
Li9 -0.00051 -0.00045 0.00098
C1 0.03681 -0.00225 -0.01019
C2 -0.03704 0.00136 0.01006
C3 -0.00194 0.00599 0.00409
C4 -0.00021 -0.00432 -0.00516
C5 -0.00008 0.00044 0.00122
C6 -0.00116 -0.00078 0.00120
C7 -0.00607 0.00221 0.00668
C8 0.00727 -0.00343 -0.00926
C9 -0.00121 -0.00018 0.00032
C10 0.00211 0.00129 0.00004
C11 0.00080 -0.00086 -0.00048
C12 0.00110 0.00169 -0.00063
Na1 0.00032 -0.00001 0.00072
Na2 0.00025 0.00022 -0.00132
Na3 0.00013 0.00012 0.00087
Na4 -0.00084 -0.00123 0.00034
Na5 0.00044 -0.00021 -0.00139
Na6 0.00050 0.00013 -0.00008
Na7 -0.00022 0.00012 -0.00120
Na8 -0.00063 0.00059 -0.00054
Na9 0.00045 -0.00048 0.00042
Cu1 -0.00172 -0.00181 0.00152
Cu2 0.00060 0.00076 -0.00094
Cu3 0.00105 -0.00293 0.00007
Cu4 0.01446 -0.00452 0.00459
Cu5 -0.01040 0.12576 0.00883
Cu6 0.00903 -0.04039 -0.00984
Cu7 0.00283 -0.00028 0.00041
Cu8 0.00405 -0.03548 -0.01060
Cu9 0.00095 -0.00200 0.00180
Cu10 0.01725 -0.00225 0.00464
Cu11 0.00118 -0.00063 0.00015
Cu12 -0.00114 0.00041 0.00092
Ga1 0.00062 -0.00065 -0.00109
Ga2 -0.00030 0.00013 -0.00054
Ga3 0.00118 -0.00188 0.00081
Ga4 -0.01712 -0.01687 0.00076
Ga5 -0.02526 -0.01291 0.00203
Ga6 -0.00171 0.00210 0.00042
Ga7 0.00059 0.00096 0.00170
Ga8 -0.00135 -0.00053 -0.00254
Ga9 -0.00021 -0.00006 0.00042
In1 -0.00052 -0.00215 0.00016
In2 0.00211 0.00059 -0.00333
In3 0.00077 -0.00167 -0.00011
In4 0.00032 -0.00058 -0.00058
In5 0.00284 -0.00469 0.00809
In6 0.00313 0.00015 -0.00116
In7 -0.00270 0.00120 -0.00411
In8 -0.00036 0.00074 0.00072
In9 -0.00154 0.00003 -0.00141

Cu5 moved by -0.00188 -0.00097 0.01485
Li1 0.00061 -0.00065 -0.00047
Li2 0.00141 -0.00026 0.00186
Li3 -0.00103 -0.00044 0.00021
Li4 0.00134 -0.00072 -0.00052
Li5 -0.00076 -0.00040 -0.00062
Li6 0.00030 0.00069 -0.00071
Li7 -0.00163 0.00227 0.00109
Li8 0.00018 -0.00047 0.00084
Li9 -0.00026 -0.00030 0.00118
C1 0.03681 -0.00239 -0.01022
C2 -0.03707 0.00120 0.01001
C3 -0.00207 0.00574 0.00426
C4 -0.00015 -0.00415 -0.00509
C5 -0.00014 0.00053 0.00135
C6 -0.00115 -0.00080 0.00119
C7 -0.00560 0.00241 0.00679
C8 0.00689 -0.00346 -0.00907
C9 -0.00120 -0.00013 0.00026
C10 0.00215 0.00119 -0.00003
C11 0.00069 -0.00098 -0.00050
C12 0.00110 0.00168 -0.00087
Na1 0.00020 0.00021 0.00063
Na2 0.00032 0.00017 -0.00127
Na3 0.00029 -0.00003 0.00042
Na4 -0.00091 -0.00129 0.00037
Na5 0.00043 -0.00018 -0.00133
Na6 0.00056 0.00013 -0.00022
Na7 -0.00031 -0.00002 -0.00121
Na8 -0.00063 0.00052 -0.00052
Na9 0.00035 -0.00055 0.00025
Cu1 -0.00126 -0.00075 0.00138
Cu2 -0.00181 0.00177 -0.00070
Cu3 0.00134 -0.00175 -0.00026
Cu4 0.00440 -0.00238 -0.00093
Cu5 0.00876 0.00006 -0.02951
Cu6 -0.00202 0.00711 -0.00120
Cu7 0.00306 0.00004 0.00053
Cu8 -0.00151 0.00730 -0.00266
Cu9 -0.00078 -0.00097 0.00222
Cu10 0.00778 -0.00270 -0.00098
Cu11 0.00135 0.00011 -0.00016
Cu12 -0.00059 0.00223 0.00138
Ga1 -0.00119 -0.00117 -0.00066
Ga2 -0.00065 -0.00100 -0.00066
Ga3 0.00267 0.00054 0.00070
Ga4 -0.00195 -0.00518 -0.00108
Ga5 -0.01013 -0.00649 -0.00537
Ga6 -0.00234 0.00251 -0.00028
Ga7 0.00063 -0.00002 0.00368
Ga8 0.00127 0.00025 -0.00303
Ga9 -0.00067 0.00058 -0.00023
In1 -0.00039 -0.00047 0.00043
In2 -0.01026 0.00438 0.01322
In3 -0.00078 0.00051 0.00074
In4 -0.00026 -0.00067 -0.00091
In5 0.00330 -0.00771 0.00777
In6 -0.00225 0.00048 0.00446
In7 0.00531 0.00387 0.01564
In8 -0.00085 -0.00110 -0.00008
In9 -0.00088 0.00107 -0.00167

Cu5 moved by 0.00188 0.00097 -0.01485
Li1 0.00072 -0.00062 -0.00042
Li2 0.00162 -0.00060 0.00123
Li3 -0.00059 -0.00077 0.00094
Li4 0.00141 -0.00069 -0.00042
Li5 -0.00085 -0.00037 -0.00058
Li6 0.00025 0.00058 -0.00071
Li7 -0.00142 0.00171 0.00116
Li8 0.00022 -0.00060 0.00083
Li9 -0.00043 -0.00046 0.00094
C1 0.03684 -0.00216 -0.01023
C2 -0.03701 0.00146 0.01007
C3 -0.00193 0.00638 0.00384
C4 -0.00027 -0.00456 -0.00540
C5 0.00001 0.00040 0.00098
C6 -0.00113 -0.00074 0.00117
C7 -0.00597 0.00227 0.00667
C8 0.00738 -0.00348 -0.00935
C9 -0.00127 -0.00024 0.00018
C10 0.00211 0.00127 0.00012
C11 0.00074 -0.00071 -0.00048
C12 0.00108 0.00170 -0.00045
Na1 0.00039 -0.00022 0.00067
Na2 0.00019 0.00029 -0.00129
Na3 -0.00001 0.00035 0.00104
Na4 -0.00068 -0.00115 0.00036
Na5 0.00048 -0.00027 -0.00148
Na6 0.00035 0.00005 0.00008
Na7 -0.00008 0.00014 -0.00109
Na8 -0.00070 0.00060 -0.00043
Na9 0.00055 -0.00029 0.00045
Cu1 -0.00044 0.00152 0.00128
Cu2 -0.00048 0.00119 -0.00088
Cu3 0.00199 -0.00063 -0.00031
Cu4 -0.00493 0.00182 0.00191
Cu5 -0.00416 0.00056 0.03135
Cu6 0.00071 -0.00717 0.00063
Cu7 0.00130 0.00008 0.00005
Cu8 -0.00058 -0.00758 0.00139
Cu9 -0.00047 -0.00152 0.00089
Cu10 -0.01036 0.00298 -0.00239
Cu11 0.00013 -0.00011 -0.00032
Cu12 -0.00045 0.00150 0.00105
Ga1 0.00180 0.00151 -0.00183
Ga2 0.00129 -0.00013 0.00054
Ga3 0.00128 -0.00145 0.00047
Ga4 0.00543 0.00071 0.00325
Ga5 0.00773 0.00725 0.00621
Ga6 0.00066 0.00121 -0.00129
Ga7 0.00064 0.00165 -0.00104
Ga8 -0.00394 0.00055 -0.00325
Ga9 -0.00058 0.00055 -0.00143
In1 -0.00114 -0.00175 0.00109
In2 0.00787 -0.00432 -0.01021
In3 0.00084 -0.00112 0.00091
In4 0.00017 -0.00077 0.00019
In5 -0.00080 0.00894 -0.00727
In6 0.00383 -0.00049 -0.00235
In7 -0.00733 -0.00524 -0.01741
In8 0.00019 0.00200 0.00099
In9 -0.00218 -0.00103 -0.00079

Cu6 moved by 0.01500 0.00000 -0.00003
Li1 0.00069 -0.00063 -0.00047
Li2 0.00170 -0.00044 0.00163
Li3 -0.00109 -0.00075 0.00069
Li4 0.00139 -0.00071 -0.00047
Li5 -0.00083 -0.00038 -0.00062
Li6 0.00027 0.00063 -0.00072
Li7 -0.00150 0.00172 0.00104
Li8 0.00021 -0.00054 0.00080
Li9 -0.00032 -0.00019 0.00121
C1 0.03684 -0.00229 -0.01019
C2 -0.03703 0.00134 0.01009
C3 -0.00191 0.00613 0.00400
C4 -0.00025 -0.00435 -0.00525
C5 -0.00005 0.00049 0.00112
C6 -0.00114 -0.00078 0.00122
C7 -0.00568 0.00243 0.00671
C8 0.00715 -0.00352 -0.00921
C9 -0.00124 -0.00017 0.00023
C10 0.00215 0.00124 0.00004
C11 0.00083 -0.00081 -0.00050
C12 0.00118 0.00161 -0.00052
Na1 0.00032 -0.00005 0.00058
Na2 0.00026 0.00026 -0.00131
Na3 0.00001 0.00023 0.00062
Na4 -0.00065 -0.00112 0.00042
Na5 0.00047 -0.00022 -0.00148
Na6 0.00033 0.00003 -0.00023
Na7 -0.00015 0.00006 -0.00116
Na8 -0.00067 0.00057 -0.00048
Na9 0.00048 -0.00040 0.00030
Cu1 0.00647 0.00803 -0.00473
Cu2 0.03091 -0.00691 -0.01299
Cu3 0.00315 -0.00125 -0.00013
Cu4 0.01166 0.01346 0.01185
Cu5 0.00053 -0.01058 -0.00146
Cu6 -0.11360 0.00644 0.01007
Cu7 0.00257 0.00036 0.00022
Cu8 -0.00049 -0.00059 -0.00078
Cu9 -0.00021 -0.00041 0.00152
Cu10 0.00011 -0.00045 -0.00147
Cu11 0.00794 -0.00392 0.00556
Cu12 0.01033 0.01498 0.01101
Ga1 0.00184 0.00056 -0.00225
Ga2 0.00170 0.00042 0.00110
Ga3 0.00180 -0.00072 0.00103
Ga4 0.04348 -0.01521 -0.00649
Ga5 -0.00070 0.00045 0.00065
Ga6 -0.00367 0.00148 -0.00249
Ga7 0.00118 0.00077 0.00116
Ga8 -0.00283 -0.00078 -0.00293
Ga9 -0.00347 -0.01055 -0.00175
In1 -0.00122 -0.00112 0.00076
In2 0.00165 0.00714 -0.00501
In3 -0.00059 -0.00074 0.00079
In4 0.00035 -0.00054 -0.00067
In5 0.00205 0.00108 0.00018
In6 0.00046 -0.00055 0.00081
In7 -0.00113 -0.00050 -0.00020
In8 -0.00035 0.00126 0.00013
In9 -0.00163 -0.00102 -0.00174

Cu6 moved by -0.01500 0.00000 0.00003
Li1 0.00064 -0.00064 -0.00041
Li2 0.00132 -0.00041 0.00144
Li3 -0.00052 -0.00045 0.00047
Li4 0.00136 -0.00070 -0.00047
Li5 -0.00078 -0.00040 -0.00059
Li6 0.00029 0.00065 -0.00070
Li7 -0.00155 0.00227 0.00122
Li8 0.00019 -0.00053 0.00086
Li9 -0.00036 -0.00057 0.00090
C1 0.03680 -0.00225 -0.01027
C2 -0.03705 0.00133 0.01000
C3 -0.00207 0.00600 0.00410
C4 -0.00018 -0.00435 -0.00523
C5 -0.00008 0.00043 0.00120
C6 -0.00115 -0.00075 0.00113
C7 -0.00588 0.00225 0.00676
C8 0.00712 -0.00341 -0.00921
C9 -0.00122 -0.00021 0.00021
C10 0.00212 0.00122 0.00005
C11 0.00060 -0.00088 -0.00048
C12 0.00100 0.00178 -0.00081
Na1 0.00027 0.00003 0.00071
Na2 0.00025 0.00021 -0.00127
Na3 0.00027 0.00009 0.00084
Na4 -0.00094 -0.00134 0.00031
Na5 0.00043 -0.00024 -0.00133
Na6 0.00056 0.00016 0.00009
Na7 -0.00024 0.00006 -0.00113
Na8 -0.00065 0.00056 -0.00048
Na9 0.00042 -0.00043 0.00041
Cu1 -0.00784 -0.00686 0.00701
Cu2 -0.03524 0.01051 0.01243
Cu3 0.00020 -0.00115 -0.00042
Cu4 -0.01283 -0.01469 -0.01159
Cu5 0.00322 0.01056 0.00303
Cu6 0.11189 -0.00646 -0.01034
Cu7 0.00181 -0.00022 0.00034
Cu8 -0.00155 0.00024 -0.00063
Cu9 -0.00102 -0.00209 0.00159
Cu10 -0.00271 0.00068 -0.00175
Cu11 -0.00681 0.00421 -0.00647
Cu12 -0.01097 -0.01060 -0.00807
Ga1 -0.00124 -0.00026 -0.00025
Ga2 -0.00101 -0.00157 -0.00112
Ga3 0.00217 -0.00016 0.00011
Ga4 -0.03725 0.00997 0.00793
Ga5 -0.00189 0.00016 0.00034
Ga6 0.00199 0.00214 0.00112
Ga7 0.00009 0.00085 0.00145
Ga8 0.00016 0.00155 -0.00332
Ga9 0.00238 0.01156 0.00011
In1 -0.00032 -0.00111 0.00076
In2 -0.00350 -0.00740 0.00760
In3 0.00064 0.00013 0.00083
In4 -0.00048 -0.00088 -0.00003
In5 0.00041 0.00061 -0.00004
In6 0.00083 0.00066 0.00149
In7 -0.00037 -0.00052 -0.00070
In8 -0.00030 -0.00040 0.00078
In9 -0.00143 0.00108 -0.00069

Cu6 moved by -0.00303 0.01469 0.00002
Li1 0.00066 -0.00061 -0.00044
Li2 0.00163 -0.00079 0.00191
Li3 -0.00088 -0.00068 0.00065
Li4 0.00140 -0.00078 -0.00051
Li5 -0.00080 -0.00037 -0.00060
Li6 0.00030 0.00068 -0.00076
Li7 -0.00178 0.00228 0.00120
Li8 0.00017 -0.00048 0.00078
Li9 -0.00017 -0.00033 0.00071
C1 0.03682 -0.00230 -0.01023
C2 -0.03704 0.00131 0.01006
C3 -0.00207 0.00627 0.00382
C4 -0.00021 -0.00432 -0.00522
C5 -0.00009 0.00050 0.00123
C6 -0.00113 -0.00076 0.00122
C7 -0.00566 0.00244 0.00700
C8 0.00704 -0.00340 -0.00913
C9 -0.00123 -0.00013 0.00030
C10 0.00218 0.00126 0.00000
C11 0.00067 -0.00095 -0.00058
C12 0.00111 0.00169 -0.00069
Na1 0.00031 0.00005 0.00068
Na2 0.00028 0.00020 -0.00132
Na3 0.00014 0.00023 0.00080
Na4 -0.00079 -0.00121 0.00029
Na5 0.00043 -0.00015 -0.00136
Na6 0.00050 0.00013 -0.00007
Na7 -0.00021 0.00009 -0.00127
Na8 -0.00068 0.00048 -0.00050
Na9 0.00035 -0.00051 0.00031
Cu1 0.00392 0.00293 -0.00166
Cu2 -0.01632 0.00191 0.00565
Cu3 0.00095 0.00056 -0.00003
Cu4 0.01090 0.00598 0.00655
Cu5 -0.00625 0.04070 0.00942
Cu6 0.02842 -0.13478 -0.02847
Cu7 0.00258 0.00090 0.00081
Cu8 -0.00112 -0.00107 -0.00098
Cu9 -0.00043 0.00076 0.00119
Cu10 -0.00248 0.00216 -0.00172
Cu11 -0.00501 0.00224 -0.00505
Cu12 0.00964 0.00640 0.00723
Ga1 0.00058 -0.00024 -0.00094
Ga2 0.00124 -0.00099 -0.00054
Ga3 0.00195 -0.00041 0.00098
Ga4 -0.01719 0.00138 0.00490
Ga5 -0.00110 0.00283 0.00046
Ga6 -0.00104 0.00013 0.00207
Ga7 0.00096 0.00150 0.00138
Ga8 -0.00190 -0.00026 -0.00316
Ga9 -0.01108 0.05993 0.00442
In1 -0.00075 -0.00026 0.00049
In2 0.00394 0.00729 -0.00680
In3 -0.00049 -0.00162 0.00477
In4 0.00030 -0.00038 -0.00058
In5 0.00174 0.00075 -0.00003
In6 -0.00012 0.00059 0.00118
In7 -0.00075 0.00009 0.00054
In8 0.00038 0.00066 0.00053
In9 -0.00267 0.00048 -0.00105

Cu6 moved by 0.00303 -0.01469 -0.00002
Li1 0.00067 -0.00066 -0.00044
Li2 0.00139 -0.00005 0.00116
Li3 -0.00072 -0.00051 0.00052
Li4 0.00135 -0.00063 -0.00043
Li5 -0.00081 -0.00041 -0.00060
Li6 0.00025 0.00059 -0.00066
Li7 -0.00128 0.00171 0.00106
Li8 0.00023 -0.00059 0.00088
Li9 -0.00051 -0.00044 0.00141
C1 0.03682 -0.00224 -0.01023
C2 -0.03704 0.00136 0.01003
C3 -0.00191 0.00585 0.00428
C4 -0.00021 -0.00437 -0.00527
C5 -0.00004 0.00042 0.00109
C6 -0.00116 -0.00076 0.00113
C7 -0.00590 0.00224 0.00647
C8 0.00723 -0.00353 -0.00929
C9 -0.00123 -0.00025 0.00014
C10 0.00208 0.00120 0.00009
C11 0.00076 -0.00073 -0.00041
C12 0.00107 0.00170 -0.00064
Na1 0.00029 -0.00007 0.00062
Na2 0.00023 0.00027 -0.00125
Na3 0.00014 0.00008 0.00067
Na4 -0.00080 -0.00124 0.00044
Na5 0.00047 -0.00030 -0.00145
Na6 0.00040 0.00006 -0.00007
Na7 -0.00018 0.00002 -0.00102
Na8 -0.00064 0.00065 -0.00046
Na9 0.00055 -0.00032 0.00039
Cu1 -0.00548 -0.00213 0.00421
Cu2 0.01372 0.00092 -0.00711
Cu3 0.00235 -0.00294 -0.00052
Cu4 -0.01176 -0.00652 -0.00586
Cu5 0.01086 -0.04378 -0.00864
Cu6 -0.02966 0.13418 0.02811
Cu7 0.00180 -0.00074 -0.00024
Cu8 -0.00093 0.00071 -0.00042
Cu9 -0.00079 -0.00323 0.00190
Cu10 -0.00011 -0.00191 -0.00150
Cu11 0.00625 -0.00218 0.00434
Cu12 -0.01044 -0.00262 -0.00465
Ga1 0.00002 0.00057 -0.00153
Ga2 -0.00055 -0.00014 0.00046
Ga3 0.00202 -0.00048 0.00016
Ga4 0.02138 -0.00564 -0.00295
Ga5 -0.00149 -0.00224 0.00053
Ga6 -0.00063 0.00353 -0.00349
Ga7 0.00031 0.00012 0.00123
Ga8 -0.00077 0.00103 -0.00309
Ga9 0.00915 -0.05490 -0.00542
In1 -0.00079 -0.00196 0.00102
In2 -0.00605 -0.00764 0.00958
In3 0.00056 0.00097 -0.00311
In4 -0.00043 -0.00105 -0.00013
In5 0.00073 0.00090 0.00017
In6 0.00143 -0.00050 0.00110
In7 -0.00076 -0.00112 -0.00146
In8 -0.00103 0.00021 0.00038
In9 -0.00041 -0.00045 -0.00140

Cu6 moved by -0.00188 -0.00097 0.01485
Li1 0.00067 -0.00063 -0.00059
Li2 0.00127 0.00030 0.00149
Li3 -0.00053 -0.00077 0.00073
Li4 0.00135 -0.00066 -0.00056
Li5 -0.00081 -0.00038 -0.00073
Li6 0.00027 0.00060 -0.00083
Li7 -0.00183 0.00162 0.00093
Li8 0.00022 -0.00056 0.00070
Li9 0.00000 -0.00078 0.00049
C1 0.03682 -0.00223 -0.01005
C2 -0.03703 0.00131 0.01022
C3 -0.00190 0.00596 0.00440
C4 -0.00022 -0.00451 -0.00509
C5 -0.00005 0.00042 0.00127
C6 -0.00112 -0.00078 0.00135
C7 -0.00596 0.00275 0.00736
C8 0.00723 -0.00347 -0.00928
C9 -0.00123 -0.00020 0.00035
C10 0.00212 0.00119 0.00019
C11 0.00058 -0.00085 -0.00034
C12 0.00142 0.00170 -0.00021
Na1 0.00025 0.00007 0.00053
Na2 0.00026 0.00022 -0.00138
Na3 0.00004 0.00025 0.00079
Na4 -0.00086 -0.00093 0.00050
Na5 0.00050 -0.00030 -0.00156
Na6 0.00044 0.00014 -0.00016
Na7 -0.00019 0.00005 -0.00137
Na8 -0.00063 0.00058 -0.00057
Na9 0.00047 -0.00041 0.00044
Cu1 -0.00860 -0.00654 0.00519
Cu2 -0.01879 0.00639 0.00386
Cu3 0.00137 -0.00142 -0.00085
Cu4 0.00949 0.00683 0.00242
Cu5 0.00085 0.00845 0.00005
Cu6 0.02327 -0.01841 -0.06395
Cu7 0.00201 -0.00024 0.00020
Cu8 -0.00092 -0.00009 -0.00039
Cu9 -0.00066 -0.00207 0.00163
Cu10 -0.00092 -0.00017 -0.00202
Cu11 0.00658 -0.00376 0.00284
Cu12 0.00785 0.00825 0.00397
Ga1 -0.00104 0.00037 0.00105
Ga2 -0.00056 0.00035 0.00020
Ga3 0.00213 -0.00049 0.00011
Ga4 -0.00965 0.00154 -0.00052
Ga5 -0.00138 0.00022 0.00052
Ga6 -0.00227 0.00388 0.02802
Ga7 0.00123 -0.00054 0.00090
Ga8 -0.00055 0.00172 -0.00305
Ga9 -0.00102 0.00713 -0.00451
In1 -0.00085 -0.00175 0.00148
In2 -0.00710 -0.01166 0.00937
In3 -0.00016 0.00227 0.01286
In4 -0.00041 0.00000 0.00012
In5 0.00119 -0.00026 -0.00014
In6 -0.00013 -0.00002 0.00141
In7 -0.00007 0.00059 0.00058
In8 -0.00035 -0.00026 0.00036
In9 -0.00210 -0.00005 -0.00088

Cu6 moved by 0.00188 0.00097 -0.01485
Li1 0.00067 -0.00064 -0.00030
Li2 0.00174 -0.00113 0.00159
Li3 -0.00108 -0.00043 0.00045
Li4 0.00141 -0.00075 -0.00038
Li5 -0.00079 -0.00040 -0.00047
Li6 0.00029 0.00067 -0.00059
Li7 -0.00125 0.00236 0.00134
Li8 0.00017 -0.00051 0.00096
Li9 -0.00066 0.00000 0.00162
C1 0.03682 -0.00230 -0.01040
C2 -0.03705 0.00136 0.00987
C3 -0.00208 0.00616 0.00370
C4 -0.00021 -0.00420 -0.00539
C5 -0.00008 0.00050 0.00105
C6 -0.00116 -0.00075 0.00101
C7 -0.00558 0.00195 0.00611
C8 0.00702 -0.00346 -0.00913
C9 -0.00124 -0.00018 0.00009
C10 0.00214 0.00127 -0.00010
C11 0.00084 -0.00083 -0.00064
C12 0.00077 0.00168 -0.00112
Na1 0.00035 -0.00010 0.00075
Na2 0.00025 0.00025 -0.00119
Na3 0.00023 0.00007 0.00069
Na4 -0.00074 -0.00151 0.00025
Na5 0.00040 -0.00016 -0.00126
Na6 0.00046 0.00005 0.00001
Na7 -0.00020 0.00007 -0.00092
Na8 -0.00070 0.00055 -0.00039
Na9 0.00044 -0.00042 0.00026
Cu1 0.00732 0.00765 -0.00270
Cu2 0.01602 -0.00330 -0.00549
Cu3 0.00195 -0.00097 0.00029
Cu4 -0.01022 -0.00744 -0.00148
Cu5 0.00302 -0.00836 0.00165
Cu6 -0.02407 0.01848 0.06479
Cu7 0.00235 0.00037 0.00036
Cu8 -0.00113 -0.00027 -0.00101
Cu9 -0.00058 -0.00042 0.00149
Cu10 -0.00167 0.00044 -0.00120
Cu11 -0.00533 0.00391 -0.00341
Cu12 -0.00876 -0.00440 -0.00160
Ga1 0.00165 -0.00007 -0.00355
Ga2 0.00128 -0.00150 -0.00030
Ga3 0.00183 -0.00040 0.00105
Ga4 0.01331 -0.00591 0.00274
Ga5 -0.00122 0.00039 0.00047
Ga6 0.00069 -0.00048 -0.03168
Ga7 0.00003 0.00217 0.00168
Ga8 -0.00209 -0.00093 -0.00318
Ga9 -0.00019 -0.00628 0.00276
In1 -0.00069 -0.00044 0.00003
In2 0.00492 0.01100 -0.00664
In3 0.00013 -0.00265 -0.01048
In4 0.00027 -0.00142 -0.00085
In5 0.00128 0.00196 0.00027
In6 0.00142 0.00013 0.00091
In7 -0.00145 -0.00163 -0.00149
In8 -0.00029 0.00112 0.00054
In9 -0.00097 0.00008 -0.00158

Cu7 moved by 0.01500 0.00000 -0.00003
Li1 0.00068 -0.00059 -0.00045
Li2 0.00167 -0.00044 0.00174
Li3 0.00191 0.00066 -0.00543
Li4 0.00138 -0.00070 -0.00045
Li5 -0.00081 -0.00034 -0.00060
Li6 0.00027 0.00060 -0.00069
Li7 -0.00157 0.00149 0.00128
Li8 0.00020 -0.00058 0.00085
Li9 -0.00022 -0.00070 0.00086
C1 0.03684 -0.00229 -0.01029
C2 -0.03705 0.00133 0.01003
C3 -0.00214 0.00599 0.00394
C4 -0.00018 -0.00447 -0.00530
C5 -0.00006 0.00045 0.00114
C6 -0.00113 -0.00080 0.00117
C7 -0.00559 0.00253 0.00671
C8 0.00724 -0.00352 -0.00933
C9 -0.00123 -0.00018 0.00019
C10 0.00213 0.00126 0.00002
C11 0.00068 -0.00070 -0.00043
C12 0.00108 0.00160 -0.00061
Na1 0.00026 0.00005 0.00065
Na2 0.00025 0.00019 -0.00125
Na3 0.00018 0.00044 0.00085
Na4 -0.00073 -0.00125 0.00022
Na5 0.00046 -0.00022 -0.00136
Na6 0.00046 0.00013 -0.00007
Na7 -0.00019 0.00007 -0.00116
Na8 -0.00068 0.00058 -0.00045
Na9 0.00046 -0.00049 0.00040
Cu1 -0.00150 0.00072 0.00113
Cu2 -0.00182 0.00038 -0.00154
Cu3 0.00940 -0.00631 -0.00728
Cu4 -0.00006 -0.00051 0.00035
Cu5 0.00220 -0.00066 0.00166
Cu6 -0.00030 0.00052 -0.00031
Cu7 -0.03401 0.02873 0.00181
Cu8 0.00007 -0.00023 -0.00034
Cu9 -0.00387 -0.00119 0.00940
Cu10 -0.00112 -0.00582 0.00271
Cu11 0.00047 0.00015 -0.00002
Cu12 -0.00249 -0.00047 -0.00053
Ga1 0.00037 0.00051 -0.00108
Ga2 0.00258 -0.00067 -0.00030
Ga3 0.00243 -0.00027 0.00062
Ga4 0.00198 -0.00276 0.00128
Ga5 0.00148 0.00375 -0.00301
Ga6 -0.00101 0.00196 -0.00066
Ga7 0.00069 0.00096 0.00116
Ga8 -0.00337 -0.00831 -0.00894
Ga9 0.00068 0.00151 -0.00104
In1 -0.00057 -0.00078 0.00098
In2 -0.00136 0.00082 0.00044
In3 -0.00085 0.00081 0.00128
In4 0.00018 -0.00073 -0.00050
In5 0.01209 -0.00007 -0.00106
In6 0.00098 -0.00050 0.00190
In7 -0.00106 -0.00112 -0.00035
In8 -0.00032 0.00051 0.00051
In9 0.01353 -0.01105 0.00939

Cu7 moved by -0.01500 0.00000 0.00003
Li1 0.00066 -0.00068 -0.00043
Li2 0.00135 -0.00039 0.00138
Li3 -0.00352 -0.00189 0.00673
Li4 0.00138 -0.00070 -0.00049
Li5 -0.00080 -0.00044 -0.00060
Li6 0.00029 0.00067 -0.00072
Li7 -0.00148 0.00249 0.00098
Li8 0.00019 -0.00049 0.00081
Li9 -0.00047 -0.00007 0.00126
C1 0.03680 -0.00225 -0.01017
C2 -0.03704 0.00134 0.01006
C3 -0.00183 0.00614 0.00415
C4 -0.00024 -0.00422 -0.00518
C5 -0.00007 0.00047 0.00118
C6 -0.00116 -0.00073 0.00118
C7 -0.00597 0.00216 0.00675
C8 0.00702 -0.00341 -0.00908
C9 -0.00123 -0.00020 0.00025
C10 0.00213 0.00120 0.00007
C11 0.00075 -0.00099 -0.00055
C12 0.00109 0.00178 -0.00072
Na1 0.00033 -0.00007 0.00065
Na2 0.00025 0.00027 -0.00132
Na3 0.00010 -0.00013 0.00062
Na4 -0.00086 -0.00119 0.00052
Na5 0.00044 -0.00023 -0.00145
Na6 0.00044 0.00006 -0.00007
Na7 -0.00020 0.00005 -0.00113
Na8 -0.00064 0.00055 -0.00051
Na9 0.00045 -0.00035 0.00030
Cu1 -0.00020 0.00006 0.00153
Cu2 -0.00049 0.00259 -0.00003
Cu3 -0.00570 0.00356 0.00625
Cu4 -0.00052 0.00000 0.00052
Cu5 0.00172 0.00059 -0.00009
Cu6 -0.00107 -0.00044 -0.00012
Cu7 0.03794 -0.02808 -0.00138
Cu8 -0.00210 -0.00011 -0.00107
Cu9 0.00278 -0.00127 -0.00611
Cu10 -0.00140 0.00613 -0.00599
Cu11 0.00101 -0.00013 -0.00044
Cu12 0.00143 0.00433 0.00296
Ga1 0.00023 -0.00018 -0.00141
Ga2 -0.00191 -0.00043 0.00022
Ga3 0.00152 -0.00064 0.00054
Ga4 0.00162 -0.00158 0.00080
Ga5 -0.00401 -0.00304 0.00383
Ga6 -0.00066 0.00167 -0.00086
Ga7 0.00057 0.00065 0.00147
Ga8 0.00079 0.00910 0.00269
Ga9 -0.00204 -0.00053 -0.00069
In1 -0.00096 -0.00144 0.00051
In2 -0.00045 -0.00095 0.00197
In3 0.00091 -0.00138 0.00038
In4 -0.00029 -0.00071 -0.00022
In5 -0.01043 0.00203 0.00120
In6 0.00030 0.00061 0.00042
In7 -0.00045 0.00009 -0.00056
In8 -0.00032 0.00035 0.00040
In9 -0.01598 0.01040 -0.01132

Cu7 moved by -0.00303 0.01469 0.00002
Li1 0.00070 -0.00063 -0.00045
Li2 0.00210 -0.00084 0.00158
Li3 -0.00008 -0.00158 -0.00041
Li4 0.00137 -0.00070 -0.00045
Li5 -0.00085 -0.00037 -0.00062
Li6 0.00024 0.00062 -0.00073
Li7 -0.00099 0.00186 0.00119
Li8 0.00024 -0.00057 0.00083
Li9 -0.00067 -0.00024 0.00107
C1 0.03683 -0.00226 -0.01023
C2 -0.03704 0.00133 0.01005
C3 -0.00243 0.00624 0.00378
C4 -0.00012 -0.00444 -0.00521
C5 -0.00007 0.00044 0.00116
C6 -0.00115 -0.00077 0.00116
C7 -0.00579 0.00250 0.00657
C8 0.00718 -0.00347 -0.00921
C9 -0.00124 -0.00019 0.00020
C10 0.00213 0.00123 0.00006
C11 0.00079 -0.00099 -0.00034
C12 0.00094 0.00179 -0.00068
Na1 0.00029 0.00002 0.00068
Na2 0.00024 0.00023 -0.00125
Na3 0.00006 0.00031 0.00100
Na4 -0.00068 -0.00134 0.00044
Na5 0.00046 -0.00023 -0.00143
Na6 0.00045 0.00006 -0.00002
Na7 -0.00021 0.00005 -0.00115
Na8 -0.00065 0.00057 -0.00041
Na9 0.00047 -0.00041 0.00028
Cu1 -0.00030 0.00016 0.00216
Cu2 -0.00226 0.00219 -0.00117
Cu3 -0.00476 0.00236 0.00580
Cu4 -0.00034 0.00018 0.00060
Cu5 0.00133 0.00031 0.00052
Cu6 -0.00049 0.00080 -0.00041
Cu7 0.03725 -0.07879 -0.00862
Cu8 -0.00122 -0.00029 -0.00082
Cu9 0.00049 -0.00579 0.00550
Cu10 -0.00785 0.01710 -0.01331
Cu11 0.00048 -0.00004 -0.00052
Cu12 -0.00111 0.02603 0.00451
Ga1 0.00030 -0.00004 -0.00142
Ga2 -0.00076 0.00112 -0.00024
Ga3 0.00189 -0.00060 0.00067
Ga4 0.00189 -0.00269 0.00094
Ga5 0.00198 0.00121 -0.00288
Ga6 -0.00060 0.00159 -0.00098
Ga7 0.00091 0.00109 0.00145
Ga8 -0.00851 0.02644 0.01769
Ga9 0.00007 0.00070 -0.00029
In1 -0.00089 -0.00157 0.00105
In2 0.00166 0.00123 0.00174
In3 0.00172 -0.00051 0.00001
In4 -0.00028 -0.00065 -0.00021
In5 -0.00636 0.00109 -0.00022
In6 0.00052 0.00072 0.00087
In7 -0.00118 -0.00041 -0.00038
In8 -0.00009 0.00044 0.00040
In9 -0.01602 0.00838 -0.01007

Cu7 moved by 0.00303 -0.01469 -0.00002
Li1 0.00063 -0.00064 -0.00043
Li2 0.00093 -0.00001 0.00151
Li3 -0.00150 0.00039 0.00152
Li4 0.00138 -0.00070 -0.00049
Li5 -0.00076 -0.00041 -0.00059
Li6 0.00031 0.00066 -0.00068
Li7 -0.00207 0.00214 0.00106
Li8 0.00015 -0.00050 0.00083
Li9 -0.00001 -0.00052 0.00105
C1 0.03682 -0.00227 -0.01023
C2 -0.03704 0.00134 0.01004
C3 -0.00155 0.00589 0.00431
C4 -0.00031 -0.00426 -0.00527
C5 -0.00005 0.00048 0.00116
C6 -0.00114 -0.00076 0.00119
C7 -0.00578 0.00218 0.00689
C8 0.00708 -0.00346 -0.00921
C9 -0.00123 -0.00019 0.00024
C10 0.00214 0.00123 0.00003
C11 0.00063 -0.00069 -0.00064
C12 0.00124 0.00159 -0.00065
Na1 0.00031 -0.00004 0.00061
Na2 0.00027 0.00024 -0.00132
Na3 0.00022 0.00001 0.00047
Na4 -0.00091 -0.00110 0.00030
Na5 0.00045 -0.00023 -0.00138
Na6 0.00045 0.00013 -0.00012
Na7 -0.00018 0.00007 -0.00115
Na8 -0.00067 0.00055 -0.00055
Na9 0.00044 -0.00042 0.00043
Cu1 -0.00139 0.00063 0.00049
Cu2 -0.00004 0.00074 -0.00040
Cu3 0.00838 -0.00485 -0.00663
Cu4 -0.00023 -0.00068 0.00024
Cu5 0.00258 -0.00038 0.00104
Cu6 -0.00090 -0.00076 -0.00003
Cu7 -0.03288 0.07863 0.00886
Cu8 -0.00083 -0.00007 -0.00057
Cu9 -0.00168 0.00339 -0.00213
Cu10 0.00484 -0.01572 0.00923
Cu11 0.00102 0.00005 0.00003
Cu12 0.00011 -0.02436 -0.00244
Ga1 0.00031 0.00038 -0.00107
Ga2 0.00144 -0.00225 0.00019
Ga3 0.00206 -0.00031 0.00049
Ga4 0.00171 -0.00165 0.00114
Ga5 -0.00454 -0.00061 0.00378
Ga6 -0.00106 0.00204 -0.00054
Ga7 0.00035 0.00054 0.00118
Ga8 0.00531 -0.02410 -0.02265
Ga9 -0.00140 0.00039 -0.00142
In1 -0.00063 -0.00066 0.00044
In2 -0.00344 -0.00134 0.00066
In3 -0.00167 -0.00006 0.00166
In4 0.00017 -0.00078 -0.00051
In5 0.00863 0.00062 0.00034
In6 0.00077 -0.00062 0.00145
In7 -0.00034 -0.00062 -0.00053
In8 -0.00055 0.00042 0.00051
In9 0.01368 -0.00869 0.00807

Cu7 moved by -0.00188 -0.00097 0.01485
Li1 0.00068 -0.00062 -0.00049
Li2 0.00126 -0.00096 0.00125
Li3 -0.00663 -0.00261 0.01059
Li4 0.00140 -0.00073 -0.00049
Li5 -0.00081 -0.00036 -0.00064
Li6 0.00030 0.00064 -0.00073
Li7 -0.00212 0.00236 0.00087
Li8 0.00017 -0.00052 0.00077
Li9 0.00007 -0.00059 0.00117
C1 0.03684 -0.00230 -0.01025
C2 -0.03703 0.00130 0.01010
C3 -0.00285 0.00590 0.00392
C4 -0.00003 -0.00446 -0.00525
C5 -0.00005 0.00043 0.00126
C6 -0.00113 -0.00075 0.00124
C7 -0.00580 0.00231 0.00723
C8 0.00713 -0.00338 -0.00919
C9 -0.00122 -0.00018 0.00023
C10 0.00212 0.00123 0.00011
C11 0.00083 -0.00061 -0.00071
C12 0.00096 0.00164 -0.00052
Na1 0.00029 -0.00004 0.00059
Na2 0.00025 0.00018 -0.00130
Na3 0.00017 0.00046 0.00096
Na4 -0.00091 -0.00096 0.00055
Na5 0.00049 -0.00018 -0.00151
Na6 0.00044 0.00004 -0.00006
Na7 -0.00018 0.00007 -0.00111
Na8 -0.00069 0.00055 -0.00037
Na9 0.00045 -0.00032 0.00030
Cu1 -0.00080 0.00089 0.00234
Cu2 -0.00132 0.00197 -0.00085
Cu3 -0.00496 0.00312 0.00420
Cu4 -0.00024 -0.00010 0.00047
Cu5 0.00252 0.00001 0.00099
Cu6 -0.00081 0.00044 -0.00024
Cu7 0.00640 -0.00740 -0.08313
Cu8 -0.00083 -0.00023 0.00002
Cu9 0.00803 0.00515 0.04727
Cu10 0.00335 -0.00941 0.00248
Cu11 0.00060 -0.00050 -0.00068
Cu12 -0.00125 0.00552 0.00033
Ga1 0.00034 0.00018 -0.00110
Ga2 0.00081 -0.00216 -0.00035
Ga3 0.00120 -0.00005 0.00251
Ga4 0.00153 -0.00221 0.00068
Ga5 -0.00772 -0.00444 0.00446
Ga6 -0.00089 0.00180 -0.00091
Ga7 0.00060 0.00076 0.00124
Ga8 -0.00461 0.01407 0.00611
Ga9 0.00080 0.00175 -0.00195
In1 -0.00056 -0.00070 0.00161
In2 -0.00112 -0.00036 0.00051
In3 -0.00040 -0.00022 0.00182
In4 0.00003 -0.00122 0.00016
In5 -0.00030 0.00012 -0.00108
In6 0.00110 -0.00079 0.00190
In7 -0.00045 -0.00035 -0.00071
In8 -0.00037 0.00057 0.00108
In9 0.00488 -0.00376 0.00211

Cu7 moved by 0.00188 0.00097 -0.01485
Li1 0.00065 -0.00065 -0.00039
Li2 0.00178 0.00013 0.00189
Li3 0.00473 0.00130 -0.00896
Li4 0.00135 -0.00067 -0.00045
Li5 -0.00079 -0.00042 -0.00056
Li6 0.00026 0.00063 -0.00069
Li7 -0.00095 0.00166 0.00136
Li8 0.00022 -0.00055 0.00089
Li9 -0.00075 -0.00018 0.00095
C1 0.03681 -0.00224 -0.01021
C2 -0.03705 0.00137 0.00999
C3 -0.00112 0.00623 0.00417
C4 -0.00040 -0.00424 -0.00523
C5 -0.00007 0.00049 0.00106
C6 -0.00116 -0.00078 0.00111
C7 -0.00579 0.00235 0.00626
C8 0.00712 -0.00354 -0.00922
C9 -0.00124 -0.00020 0.00022
C10 0.00214 0.00123 -0.00001
C11 0.00060 -0.00107 -0.00027
C12 0.00121 0.00175 -0.00081
Na1 0.00031 0.00002 0.00071
Na2 0.00025 0.00029 -0.00128
Na3 0.00012 -0.00014 0.00051
Na4 -0.00069 -0.00147 0.00019
Na5 0.00042 -0.00028 -0.00130
Na6 0.00046 0.00016 -0.00008
Na7 -0.00022 0.00005 -0.00118
Na8 -0.00063 0.00057 -0.00059
Na9 0.00045 -0.00052 0.00041
Cu1 -0.00090 -0.00011 0.00031
Cu2 -0.00099 0.00098 -0.00071
Cu3 0.00871 -0.00581 -0.00500
Cu4 -0.00033 -0.00041 0.00039
Cu5 0.00139 -0.00010 0.00058
Cu6 -0.00056 -0.00036 -0.00019
Cu7 -0.00174 0.00695 0.08682
Cu8 -0.00120 -0.00013 -0.00141
Cu9 -0.00991 -0.00804 -0.04735
Cu10 -0.00611 0.01008 -0.00580
Cu11 0.00088 0.00051 0.00019
Cu12 0.00020 -0.00167 0.00216
Ga1 0.00028 0.00015 -0.00139
Ga2 -0.00014 0.00104 0.00029
Ga3 0.00280 -0.00089 -0.00139
Ga4 0.00207 -0.00213 0.00139
Ga5 0.00548 0.00538 -0.00379
Ga6 -0.00078 0.00183 -0.00060
Ga7 0.00066 0.00087 0.00138
Ga8 0.00179 -0.01265 -0.01220
Ga9 -0.00212 -0.00069 0.00030
In1 -0.00099 -0.00154 -0.00015
In2 -0.00069 0.00025 0.00190
In3 0.00046 -0.00036 -0.00016
In4 -0.00014 -0.00021 -0.00090
In5 0.00282 0.00158 0.00118
In6 0.00017 0.00093 0.00039
In7 -0.00107 -0.00069 -0.00019
In8 -0.00027 0.00028 -0.00015
In9 -0.00778 0.00366 -0.00457

Cu8 moved by 0.01500 0.00000 -0.00003
Li1 0.00067 -0.00067 -0.00044
Li2 0.00144 -0.00030 0.00180
Li3 -0.00075 -0.00043 0.00052
Li4 0.00136 -0.00068 -0.00047
Li5 -0.00080 -0.00042 -0.00060
Li6 0.00025 0.00066 -0.00070
Li7 -0.00152 0.00198 0.00118
Li8 0.00022 -0.00052 0.00086
Li9 -0.00034 -0.00031 0.00103
C1 0.03680 -0.00221 -0.01017
C2 -0.03704 0.00135 0.01004
C3 -0.00186 0.00604 0.00412
C4 -0.00019 -0.00430 -0.00522
C5 -0.00007 0.00047 0.00115
C6 -0.00115 -0.00072 0.00115
C7 -0.00576 0.00235 0.00671
C8 0.00717 -0.00352 -0.00926
C9 -0.00113 -0.00022 0.00026
C10 0.00222 0.00121 -0.00010
C11 0.00064 -0.00086 -0.00050
C12 0.00115 0.00179 -0.00068
Na1 0.00025 0.00005 0.00095
Na2 0.00044 0.00029 -0.00124
Na3 0.00011 0.00006 0.00075
Na4 -0.00069 -0.00124 0.00036
Na5 0.00042 -0.00019 -0.00135
Na6 0.00040 0.00006 -0.00023
Na7 -0.00023 0.00004 -0.00115
Na8 -0.00065 0.00060 -0.00048
Na9 0.00014 -0.00041 0.00033
Cu1 0.00001 -0.00071 0.00138
Cu2 -0.00063 0.00220 -0.00090
Cu3 0.01074 0.00951 -0.00926
Cu4 0.00004 -0.00099 0.00041
Cu5 -0.00078 -0.00579 -0.00042
Cu6 -0.00016 0.00005 -0.00004
Cu7 0.00325 0.00009 0.00061
Cu8 -0.11714 0.02590 0.01278
Cu9 0.04819 -0.01425 0.00843
Cu10 -0.00260 0.00073 -0.00023
Cu11 0.00080 0.00024 -0.00001
Cu12 -0.00102 0.00093 0.00174
Ga1 -0.00060 -0.00060 -0.00173
Ga2 0.00062 -0.00015 0.00013
Ga3 0.01326 0.00692 0.00995
Ga4 0.00212 -0.00187 0.00143
Ga5 0.03375 -0.01498 -0.01144
Ga6 -0.00005 0.00231 -0.00108
Ga7 0.00056 0.00102 0.00144
Ga8 -0.00105 0.00051 -0.00298
Ga9 -0.00029 -0.00581 0.00305
In1 0.00327 -0.00916 -0.01017
In2 -0.00142 -0.00052 0.00100
In3 0.00033 -0.00015 0.00092
In4 0.00038 0.00000 -0.00029
In5 -0.00078 0.00099 -0.00126
In6 0.00725 0.00919 -0.00668
In7 0.00107 -0.00552 0.00549
In8 0.00065 -0.00027 0.00051
In9 -0.00126 0.00021 -0.00156

Cu8 moved by -0.01500 0.00000 0.00003
Li1 0.00067 -0.00060 -0.00045
Li2 0.00158 -0.00055 0.00127
Li3 -0.00086 -0.00077 0.00064
Li4 0.00140 -0.00072 -0.00047
Li5 -0.00081 -0.00036 -0.00060
Li6 0.00030 0.00061 -0.00072
Li7 -0.00154 0.00200 0.00108
Li8 0.00018 -0.00055 0.00080
Li9 -0.00034 -0.00045 0.00109
C1 0.03685 -0.00233 -0.01028
C2 -0.03704 0.00132 0.01005
C3 -0.00212 0.00608 0.00398
C4 -0.00024 -0.00440 -0.00526
C5 -0.00005 0.00045 0.00117
C6 -0.00113 -0.00082 0.00120
C7 -0.00580 0.00234 0.00676
C8 0.00709 -0.00341 -0.00915
C9 -0.00133 -0.00016 0.00018
C10 0.00205 0.00126 0.00019
C11 0.00079 -0.00082 -0.00048
C12 0.00103 0.00160 -0.00065
Na1 0.00035 -0.00007 0.00034
Na2 0.00007 0.00018 -0.00133
Na3 0.00017 0.00025 0.00072
Na4 -0.00091 -0.00121 0.00037
Na5 0.00049 -0.00026 -0.00146
Na6 0.00049 0.00013 0.00010
Na7 -0.00017 0.00008 -0.00114
Na8 -0.00067 0.00053 -0.00047
Na9 0.00076 -0.00043 0.00038
Cu1 -0.00174 0.00147 0.00128
Cu2 -0.00168 0.00075 -0.00067
Cu3 -0.00781 -0.01246 0.00915
Cu4 -0.00061 0.00050 0.00047
Cu5 0.00477 0.00551 0.00195
Cu6 -0.00121 0.00003 -0.00038
Cu7 0.00108 0.00004 -0.00005
Cu8 0.11457 -0.02536 -0.01468
Cu9 -0.04635 0.01078 -0.00478
Cu10 0.00011 -0.00038 -0.00292
Cu11 0.00067 -0.00023 -0.00046
Cu12 -0.00002 0.00278 0.00071
Ga1 0.00122 0.00091 -0.00076
Ga2 0.00005 -0.00096 -0.00023
Ga3 -0.00990 -0.00837 -0.00939
Ga4 0.00150 -0.00247 0.00066
Ga5 -0.03832 0.01667 0.01332
Ga6 -0.00162 0.00130 -0.00044
Ga7 0.00070 0.00060 0.00120
Ga8 -0.00161 0.00026 -0.00329
Ga9 -0.00104 0.00684 -0.00463
In1 -0.00473 0.00670 0.01134
In2 -0.00040 0.00042 0.00141
In3 -0.00026 -0.00047 0.00073
In4 -0.00048 -0.00142 -0.00044
In5 0.00325 0.00069 0.00131
In6 -0.00568 -0.00863 0.00865
In7 -0.00261 0.00465 -0.00655
In8 -0.00129 0.00112 0.00037
In9 -0.00183 -0.00019 -0.00089

Cu8 moved by -0.00303 0.01469 0.00002
Li1 0.00065 -0.00063 -0.00043
Li2 0.00156 -0.00029 0.00146
Li3 -0.00084 -0.00070 0.00058
Li4 0.00137 -0.00067 -0.00047
Li5 -0.00079 -0.00038 -0.00058
Li6 0.00028 0.00059 -0.00069
Li7 -0.00151 0.00194 0.00123
Li8 0.00019 -0.00057 0.00084
Li9 -0.00032 -0.00044 0.00105
C1 0.03684 -0.00216 -0.01036
C2 -0.03698 0.00140 0.01005
C3 -0.00201 0.00601 0.00413
C4 -0.00020 -0.00442 -0.00526
C5 -0.00004 0.00038 0.00119
C6 -0.00117 -0.00077 0.00113
C7 -0.00574 0.00243 0.00675
C8 0.00710 -0.00346 -0.00920
C9 -0.00123 -0.00022 0.00021
C10 0.00204 0.00127 0.00014
C11 0.00066 -0.00084 -0.00048
C12 0.00118 0.00174 -0.00060
Na1 0.00031 -0.00029 0.00038
Na2 0.00018 0.00024 -0.00140
Na3 0.00014 0.00020 0.00077
Na4 -0.00085 -0.00116 0.00030
Na5 0.00053 -0.00030 -0.00133
Na6 0.00060 0.00014 0.00016
Na7 -0.00021 0.00015 -0.00106
Na8 -0.00065 0.00058 -0.00045
Na9 0.00051 -0.00039 0.00031
Cu1 -0.00187 0.00189 0.00161
Cu2 -0.00118 0.00284 -0.00111
Cu3 0.01024 0.00243 -0.00533
Cu4 -0.00135 0.00064 0.00054
Cu5 -0.00115 0.03566 0.01050
Cu6 -0.00119 -0.00094 -0.00025
Cu7 0.00190 -0.00006 0.00015
Cu8 0.04750 -0.08969 -0.00540
Cu9 -0.02226 0.00056 -0.00079
Cu10 -0.00039 0.00010 -0.00208
Cu11 -0.00014 0.00032 -0.00017
Cu12 -0.00080 0.00193 0.00139
Ga1 -0.00088 -0.00054 -0.00108
Ga2 0.00024 -0.00021 -0.00018
Ga3 0.00830 0.00082 0.00429
Ga4 0.00215 -0.00060 0.00132
Ga5 -0.02373 0.00774 0.00777
Ga6 -0.00150 0.00133 -0.00033
Ga7 0.00062 0.00125 0.00082
Ga8 -0.00142 0.00015 -0.00309
Ga9 -0.00748 0.01908 -0.01467
In1 -0.00893 0.00620 0.01379
In2 -0.00122 0.00138 0.00125
In3 0.00010 -0.00078 0.00101
In4 0.00016 -0.00044 0.00059
In5 0.00240 -0.00091 0.00412
In6 0.00758 0.00458 -0.00353
In7 -0.00520 0.00487 -0.00903
In8 -0.00063 0.00061 0.00067
In9 -0.00148 0.00039 -0.00131

Cu8 moved by 0.00303 -0.01469 -0.00002
Li1 0.00069 -0.00064 -0.00046
Li2 0.00146 -0.00056 0.00162
Li3 -0.00077 -0.00050 0.00058
Li4 0.00139 -0.00073 -0.00047
Li5 -0.00082 -0.00040 -0.00062
Li6 0.00027 0.00068 -0.00072
Li7 -0.00155 0.00205 0.00103
Li8 0.00020 -0.00050 0.00083
Li9 -0.00036 -0.00033 0.00107
C1 0.03681 -0.00238 -0.01010
C2 -0.03710 0.00127 0.01004
C3 -0.00198 0.00612 0.00397
C4 -0.00022 -0.00428 -0.00522
C5 -0.00008 0.00054 0.00113
C6 -0.00112 -0.00076 0.00123
C7 -0.00583 0.00225 0.00672
C8 0.00717 -0.00347 -0.00922
C9 -0.00124 -0.00017 0.00023
C10 0.00222 0.00119 -0.00005
C11 0.00077 -0.00085 -0.00050
C12 0.00100 0.00164 -0.00073
Na1 0.00029 0.00027 0.00091
Na2 0.00033 0.00022 -0.00117
Na3 0.00014 0.00012 0.00070
Na4 -0.00075 -0.00128 0.00043
Na5 0.00038 -0.00016 -0.00148
Na6 0.00029 0.00005 -0.00030
Na7 -0.00018 -0.00004 -0.00124
Na8 -0.00068 0.00054 -0.00051
Na9 0.00040 -0.00044 0.00040
Cu1 0.00015 -0.00113 0.00105
Cu2 -0.00113 0.00011 -0.00045
Cu3 -0.00715 -0.00483 0.00491
Cu4 0.00076 -0.00110 0.00033
Cu5 0.00482 -0.03333 -0.00818
Cu6 -0.00017 0.00101 -0.00013
Cu7 0.00245 0.00019 0.00041
Cu8 -0.04951 0.08761 0.00287
Cu9 0.02154 -0.00289 0.00396
Cu10 -0.00213 0.00021 -0.00112
Cu11 0.00165 -0.00024 -0.00030
Cu12 -0.00024 0.00179 0.00106
Ga1 0.00149 0.00088 -0.00142
Ga2 0.00041 -0.00088 0.00008
Ga3 -0.00446 -0.00170 -0.00317
Ga4 0.00146 -0.00372 0.00078
Ga5 0.02034 -0.00710 -0.00649
Ga6 -0.00017 0.00229 -0.00121
Ga7 0.00065 0.00037 0.00180
Ga8 -0.00126 0.00061 -0.00318
Ga9 0.00664 -0.01905 0.01400
In1 0.00775 -0.00867 -0.01284
In2 -0.00059 -0.00146 0.00119
In3 -0.00002 0.00015 0.00063
In4 -0.00027 -0.00098 -0.00133
In5 0.00008 0.00253 -0.00402
In6 -0.00607 -0.00439 0.00571
In7 0.00345 -0.00562 0.00771
In8 -0.00001 0.00024 0.00024
In9 -0.00160 -0.00037 -0.00114

Cu8 moved by -0.00188 -0.00097 0.01485
Li1 0.00071 -0.00062 -0.00058
Li2 0.00160 -0.00032 0.00105
Li3 -0.00080 -0.00046 0.00050
Li4 0.00140 -0.00065 -0.00061
Li5 -0.00085 -0.00036 -0.00076
Li6 0.00027 0.00055 -0.00089
Li7 -0.00134 0.00201 0.00109
Li8 0.00023 -0.00061 0.00068
Li9 -0.00052 -0.00055 0.00114
C1 0.03684 -0.00227 -0.01008
C2 -0.03706 0.00133 0.01014
C3 -0.00158 0.00605 0.00406
C4 -0.00024 -0.00432 -0.00508
C5 -0.00002 0.00049 0.00126
C6 -0.00118 -0.00084 0.00135
C7 -0.00599 0.00224 0.00678
C8 0.00708 -0.00339 -0.00904
C9 -0.00118 -0.00026 0.00047
C10 0.00208 0.00132 0.00028
C11 0.00087 -0.00082 -0.00015
C12 0.00086 0.00170 -0.00048
Na1 0.00053 -0.00020 0.00030
Na2 0.00027 0.00028 -0.00149
Na3 -0.00004 0.00019 0.00067
Na4 -0.00067 -0.00123 0.00033
Na5 0.00044 -0.00027 -0.00144
Na6 0.00035 0.00034 -0.00029
Na7 -0.00020 0.00001 -0.00134
Na8 -0.00068 0.00061 -0.00068
Na9 0.00046 -0.00037 0.00052
Cu1 -0.00146 0.00049 0.00137
Cu2 -0.00147 0.00123 -0.00042
Cu3 -0.00911 -0.01005 0.00438
Cu4 -0.00040 -0.00017 -0.00006
Cu5 0.00179 0.00788 -0.00123
Cu6 -0.00080 -0.00019 0.00005
Cu7 0.00241 0.00001 0.00101
Cu8 0.02547 0.00112 -0.06308
Cu9 0.00072 -0.00103 -0.00284
Cu10 -0.00014 -0.00079 -0.00231
Cu11 0.00076 0.00012 -0.00084
Cu12 -0.00004 0.00252 0.00119
Ga1 0.00067 0.00058 -0.00111
Ga2 0.00052 -0.00123 -0.00001
Ga3 0.00636 0.00196 0.00393
Ga4 0.00177 -0.00214 0.00157
Ga5 -0.01754 0.00713 0.00221
Ga6 -0.00096 0.00129 -0.00048
Ga7 0.00082 -0.00001 0.00220
Ga8 -0.00128 0.00144 -0.00202
Ga9 0.00488 -0.01425 0.00615
In1 -0.00867 0.00853 0.01435
In2 -0.00113 0.00027 0.00150
In3 -0.00036 0.00094 0.00093
In4 0.00002 0.00049 0.00010
In5 0.00116 0.00548 0.02160
In6 -0.00763 -0.00713 0.00632
In7 0.00357 -0.00451 0.00594
In8 0.00052 0.00109 0.00177
In9 -0.00215 -0.00066 -0.00006

Cu8 moved by 0.00188 0.00097 -0.01485
Li1 0.00062 -0.00065 -0.00031
Li2 0.00143 -0.00052 0.00202
Li3 -0.00082 -0.00075 0.00066
Li4 0.00135 -0.00075 -0.00034
Li5 -0.00076 -0.00042 -0.00045
Li6 0.00028 0.00072 -0.00053
Li7 -0.00174 0.00197 0.00117
Li8 0.00017 -0.00046 0.00099
Li9 -0.00015 -0.00022 0.00097
C1 0.03681 -0.00227 -0.01038
C2 -0.03701 0.00135 0.00996
C3 -0.00242 0.00606 0.00404
C4 -0.00018 -0.00438 -0.00540
C5 -0.00011 0.00043 0.00107
C6 -0.00111 -0.00069 0.00101
C7 -0.00557 0.00244 0.00669
C8 0.00718 -0.00354 -0.00937
C9 -0.00128 -0.00012 -0.00003
C10 0.00218 0.00114 -0.00019
C11 0.00055 -0.00086 -0.00084
C12 0.00132 0.00168 -0.00085
Na1 0.00007 0.00018 0.00100
Na2 0.00023 0.00019 -0.00109
Na3 0.00033 0.00013 0.00080
Na4 -0.00093 -0.00122 0.00039
Na5 0.00047 -0.00018 -0.00137
Na6 0.00055 -0.00016 0.00016
Na7 -0.00019 0.00010 -0.00095
Na8 -0.00064 0.00051 -0.00027
Na9 0.00044 -0.00047 0.00019
Cu1 -0.00025 0.00030 0.00128
Cu2 -0.00084 0.00172 -0.00115
Cu3 0.01201 0.00730 -0.00482
Cu4 -0.00018 -0.00034 0.00092
Cu5 0.00213 -0.00806 0.00268
Cu6 -0.00057 0.00028 -0.00048
Cu7 0.00195 0.00011 -0.00043
Cu8 -0.02718 -0.00084 0.06129
Cu9 -0.00222 -0.00137 0.00590
Cu10 -0.00242 0.00107 -0.00092
Cu11 0.00071 -0.00011 0.00036
Cu12 -0.00101 0.00119 0.00126
Ga1 -0.00006 -0.00026 -0.00139
Ga2 0.00014 0.00015 -0.00009
Ga3 -0.00259 -0.00299 -0.00278
Ga4 0.00184 -0.00219 0.00050
Ga5 0.01466 -0.00637 -0.00130
Ga6 -0.00071 0.00233 -0.00104
Ga7 0.00044 0.00165 0.00043
Ga8 -0.00140 -0.00068 -0.00427
Ga9 -0.00590 0.01475 -0.00757
In1 0.00765 -0.01136 -0.01344
In2 -0.00067 -0.00034 0.00093
In3 0.00044 -0.00157 0.00074
In4 -0.00013 -0.00193 -0.00083
In5 0.00127 -0.00350 -0.02020
In6 0.00928 0.00757 -0.00411
In7 -0.00534 0.00379 -0.00713
In8 -0.00116 -0.00024 -0.00087
In9 -0.00095 0.00068 -0.00240

Cu9 moved by 0.01500 0.00000 -0.00003
Li1 0.00066 -0.00067 -0.00048
Li2 0.00162 -0.00030 0.00144
Li3 -0.00073 -0.00044 0.00060
Li4 0.00138 -0.00067 -0.00050
Li5 -0.00079 -0.00043 -0.00063
Li6 0.00029 0.00065 -0.00072
Li7 -0.00161 0.00194 0.00115
Li8 0.00018 -0.00052 0.00080
Li9 -0.00023 -0.00040 0.00121
C1 0.03686 -0.00226 -0.01019
C2 -0.03706 0.00138 0.01011
C3 -0.00197 0.00599 0.00408
C4 -0.00023 -0.00430 -0.00519
C5 -0.00003 0.00046 0.00114
C6 -0.00118 -0.00068 0.00127
C7 -0.00582 0.00226 0.00674
C8 0.00710 -0.00349 -0.00918
C9 -0.00125 -0.00022 0.00021
C10 0.00212 0.00121 0.00010
C11 0.00076 -0.00077 -0.00055
C12 0.00107 0.00169 -0.00062
Na1 0.00023 -0.00015 0.00061
Na2 0.00020 0.00028 -0.00137
Na3 0.00015 0.00003 0.00076
Na4 -0.00081 -0.00134 0.00030
Na5 0.00050 -0.00019 -0.00151
Na6 0.00037 -0.00001 -0.00005
Na7 -0.00016 0.00007 -0.00111
Na8 -0.00066 0.00059 -0.00054
Na9 0.00057 -0.00031 0.00032
Cu1 -0.00284 -0.00973 -0.00094
Cu2 -0.00153 0.00002 -0.00001
Cu3 0.02992 -0.01311 0.01104
Cu4 0.00011 0.00049 0.00062
Cu5 0.00104 -0.00185 0.00040
Cu6 -0.00028 0.00030 -0.00018
Cu7 -0.00121 0.00046 0.00873
Cu8 0.04472 -0.01230 0.00570
Cu9 -0.13896 -0.02048 -0.02404
Cu10 -0.00230 -0.00208 -0.00253
Cu11 0.00273 0.00094 -0.00070
Cu12 -0.00072 0.00289 0.00070
Ga1 0.00061 0.00054 -0.00146
Ga2 -0.00010 -0.00091 -0.00003
Ga3 0.01200 -0.00281 -0.00934
Ga4 0.00164 -0.00350 0.00083
Ga5 0.03417 0.03645 0.00852
Ga6 -0.00016 0.00152 -0.00116
Ga7 0.00067 0.00145 0.00081
Ga8 -0.00179 0.00057 -0.00305
Ga9 0.01837 0.01966 -0.01448
In1 0.00266 0.00570 0.01815
In2 -0.00068 -0.00007 0.00121
In3 -0.00017 -0.00047 0.00097
In4 -0.00126 -0.00088 0.00020
In5 0.00285 0.00064 -0.00089
In6 -0.00073 -0.00258 0.00345
In7 0.00130 -0.00040 -0.00011
In8 -0.00005 0.00072 -0.00032
In9 -0.00155 -0.00060 -0.00044

Cu9 moved by -0.01500 0.00000 0.00003
Li1 0.00068 -0.00060 -0.00040
Li2 0.00140 -0.00054 0.00163
Li3 -0.00087 -0.00075 0.00056
Li4 0.00138 -0.00073 -0.00044
Li5 -0.00082 -0.00035 -0.00057
Li6 0.00027 0.00062 -0.00070
Li7 -0.00144 0.00205 0.00110
Li8 0.00021 -0.00055 0.00086
Li9 -0.00045 -0.00037 0.00090
C1 0.03679 -0.00228 -0.01027
C2 -0.03702 0.00130 0.00998
C3 -0.00201 0.00613 0.00402
C4 -0.00019 -0.00440 -0.00529
C5 -0.00010 0.00045 0.00118
C6 -0.00110 -0.00085 0.00109
C7 -0.00575 0.00242 0.00673
C8 0.00716 -0.00344 -0.00924
C9 -0.00122 -0.00016 0.00024
C10 0.00215 0.00126 -0.00001
C11 0.00067 -0.00092 -0.00043
C12 0.00110 0.00169 -0.00071
Na1 0.00037 0.00012 0.00069
Na2 0.00030 0.00019 -0.00120
Na3 0.00013 0.00028 0.00070
Na4 -0.00078 -0.00111 0.00043
Na5 0.00041 -0.00027 -0.00130
Na6 0.00053 0.00021 -0.00009
Na7 -0.00023 0.00005 -0.00118
Na8 -0.00066 0.00053 -0.00042
Na9 0.00033 -0.00053 0.00039
Cu1 0.00102 0.01060 0.00361
Cu2 -0.00079 0.00293 -0.00157
Cu3 -0.02506 0.00994 -0.01083
Cu4 -0.00068 -0.00101 0.00026
Cu5 0.00290 0.00175 0.00119
Cu6 -0.00109 -0.00022 -0.00024
Cu7 0.00544 -0.00034 -0.00839
Cu8 -0.04983 0.01295 -0.00762
Cu9 0.13816 0.01731 0.02676
Cu10 -0.00021 0.00232 -0.00070
Cu11 -0.00129 -0.00096 0.00021
Cu12 -0.00032 0.00083 0.00173
Ga1 0.00001 -0.00024 -0.00104
Ga2 0.00076 -0.00019 -0.00006
Ga3 -0.00752 0.00164 0.00988
Ga4 0.00196 -0.00084 0.00126
Ga5 -0.03539 -0.03400 -0.00697
Ga6 -0.00151 0.00210 -0.00035
Ga7 0.00061 0.00017 0.00184
Ga8 -0.00088 0.00021 -0.00321
Ga9 -0.02031 -0.01957 0.01362
In1 -0.00417 -0.00806 -0.01699
In2 -0.00111 -0.00003 0.00120
In3 0.00024 -0.00016 0.00067
In4 0.00115 -0.00054 -0.00092
In5 -0.00037 0.00107 0.00104
In6 0.00204 0.00273 -0.00118
In7 -0.00283 -0.00059 -0.00083
In8 -0.00061 0.00014 0.00124
In9 -0.00153 0.00062 -0.00201

Cu9 moved by -0.00303 0.01469 0.00002
Li1 0.00070 -0.00059 -0.00048
Li2 0.00146 -0.00068 0.00164
Li3 -0.00080 -0.00086 0.00048
Li4 0.00139 -0.00076 -0.00048
Li5 -0.00085 -0.00034 -0.00065
Li6 0.00026 0.00063 -0.00079
Li7 -0.00141 0.00202 0.00107
Li8 0.00022 -0.00054 0.00077
Li9 -0.00053 -0.00031 0.00084
C1 0.03680 -0.00233 -0.01019
C2 -0.03701 0.00129 0.01012
C3 -0.00203 0.00626 0.00388
C4 -0.00019 -0.00443 -0.00523
C5 -0.00010 0.00049 0.00119
C6 -0.00110 -0.00079 0.00123
C7 -0.00575 0.00240 0.00672
C8 0.00718 -0.00339 -0.00917
C9 -0.00123 -0.00015 0.00027
C10 0.00218 0.00123 0.00004
C11 0.00080 -0.00097 -0.00032
C12 0.00102 0.00164 -0.00060
Na1 0.00033 0.00006 0.00074
Na2 0.00028 0.00021 -0.00132
Na3 0.00006 0.00029 0.00070
Na4 -0.00076 -0.00103 0.00034
Na5 0.00047 -0.00022 -0.00147
Na6 0.00050 0.00008 -0.00008
Na7 -0.00020 0.00004 -0.00123
Na8 -0.00066 0.00050 -0.00047
Na9 0.00035 -0.00043 0.00029
Cu1 -0.00931 0.04423 0.01295
Cu2 -0.00231 0.00211 -0.00091
Cu3 -0.01472 0.00292 -0.00635
Cu4 0.00041 0.00149 0.00019
Cu5 -0.00002 0.00064 0.00089
Cu6 0.00006 0.00215 -0.00080
Cu7 0.00289 -0.00464 0.00464
Cu8 -0.02308 0.00149 -0.00353
Cu9 0.00835 -0.10443 -0.01658
Cu10 -0.00477 0.01670 0.00699
Cu11 0.00043 0.00121 0.00031
Cu12 -0.00067 0.00165 0.00116
Ga1 0.00072 0.00035 -0.00075
Ga2 0.00051 -0.00192 0.00099
Ga3 -0.00322 0.00043 0.00481
Ga4 0.00128 -0.00045 0.00128
Ga5 0.02565 0.01643 0.00448
Ga6 -0.00056 0.00389 0.00045
Ga7 0.00091 -0.00017 0.00189
Ga8 -0.00130 0.00047 -0.00282
Ga9 0.01527 0.00820 -0.00917
In1 0.00555 -0.00155 0.01066
In2 -0.00071 0.00108 0.00090
In3 0.00008 -0.00014 0.00094
In4 0.00026 -0.00099 -0.00112
In5 0.00089 0.00010 0.00046
In6 -0.00077 0.00951 -0.00786
In7 -0.00120 -0.00026 -0.00069
In8 -0.00007 -0.00021 -0.00023
In9 -0.00192 0.00039 -0.00126

Cu9 moved by 0.00303 -0.01469 -0.00002
Li1 0.00063 -0.00068 -0.00041
Li2 0.00157 -0.00016 0.00143
Li3 -0.00080 -0.00034 0.00067
Li4 0.00137 -0.00065 -0.00046
Li5 -0.00076 -0.00044 -0.00055
Li6 0.00029 0.00064 -0.00063
Li7 -0.00164 0.00197 0.00119
Li8 0.00017 -0.00053 0.00089
Li9 -0.00015 -0.00045 0.00127
C1 0.03685 -0.00221 -0.01027
C2 -0.03707 0.00138 0.00997
C3 -0.00196 0.00587 0.00421
C4 -0.00024 -0.00427 -0.00526
C5 -0.00003 0.00043 0.00113
C6 -0.00118 -0.00074 0.00112
C7 -0.00581 0.00229 0.00675
C8 0.00709 -0.00355 -0.00925
C9 -0.00123 -0.00023 0.00017
C10 0.00209 0.00123 0.00004
C11 0.00063 -0.00072 -0.00067
C12 0.00116 0.00175 -0.00073
Na1 0.00027 -0.00008 0.00055
Na2 0.00022 0.00026 -0.00125
Na3 0.00022 0.00003 0.00077
Na4 -0.00084 -0.00143 0.00040
Na5 0.00044 -0.00024 -0.00134
Na6 0.00040 0.00011 -0.00006
Na7 -0.00020 0.00007 -0.00106
Na8 -0.00066 0.00063 -0.00048
Na9 0.00056 -0.00041 0.00042
Cu1 0.00829 -0.04657 -0.01124
Cu2 0.00000 0.00083 -0.00066
Cu3 0.01861 -0.00531 0.00601
Cu4 -0.00097 -0.00198 0.00068
Cu5 0.00394 -0.00071 0.00070
Cu6 -0.00142 -0.00207 0.00036
Cu7 0.00143 0.00469 -0.00441
Cu8 0.02051 -0.00201 0.00204
Cu9 -0.01049 0.10338 0.02032
Cu10 0.00201 -0.01525 -0.00953
Cu11 0.00105 -0.00120 -0.00079
Cu12 -0.00035 0.00201 0.00130
Ga1 -0.00012 -0.00010 -0.00175
Ga2 0.00017 0.00082 -0.00109
Ga3 0.00731 -0.00131 -0.00377
Ga4 0.00233 -0.00390 0.00080
Ga5 -0.02751 -0.01566 -0.00329
Ga6 -0.00110 -0.00030 -0.00197
Ga7 0.00038 0.00180 0.00074
Ga8 -0.00138 0.00030 -0.00344
Ga9 -0.01691 -0.00709 0.00776
In1 -0.00711 -0.00049 -0.00911
In2 -0.00106 -0.00117 0.00154
In3 -0.00002 -0.00049 0.00072
In4 -0.00037 -0.00044 0.00040
In5 0.00155 0.00158 -0.00033
In6 0.00192 -0.00882 0.00959
In7 -0.00034 -0.00078 -0.00024
In8 -0.00057 0.00107 0.00115
In9 -0.00116 -0.00036 -0.00119

Cu9 moved by -0.00188 -0.00097 0.01485
Li1 0.00068 -0.00059 -0.00038
Li2 0.00131 -0.00034 0.00142
Li3 -0.00101 -0.00092 0.00128
Li4 0.00137 -0.00074 -0.00034
Li5 -0.00080 -0.00034 -0.00053
Li6 0.00025 0.00063 -0.00061
Li7 -0.00160 0.00194 0.00101
Li8 0.00022 -0.00056 0.00093
Li9 -0.00015 -0.00062 0.00120
C1 0.03683 -0.00235 -0.01050
C2 -0.03698 0.00125 0.01000
C3 -0.00210 0.00600 0.00387
C4 -0.00019 -0.00452 -0.00540
C5 -0.00009 0.00055 0.00107
C6 -0.00117 -0.00078 0.00108
C7 -0.00567 0.00260 0.00663
C8 0.00705 -0.00343 -0.00934
C9 -0.00132 -0.00015 0.00011
C10 0.00224 0.00124 -0.00012
C11 0.00072 -0.00065 -0.00056
C12 0.00101 0.00169 -0.00067
Na1 0.00015 0.00004 0.00061
Na2 0.00029 0.00016 -0.00086
Na3 0.00022 0.00034 0.00069
Na4 -0.00085 -0.00101 0.00046
Na5 0.00055 -0.00015 -0.00143
Na6 0.00061 -0.00003 -0.00014
Na7 -0.00023 0.00009 -0.00108
Na8 -0.00066 0.00054 -0.00030
Na9 0.00032 -0.00044 0.00037
Cu1 -0.00216 0.01103 -0.00026
Cu2 0.00008 0.00182 -0.00121
Cu3 0.00898 -0.00445 0.00047
Cu4 -0.00087 -0.00083 0.00037
Cu5 0.00202 -0.00012 0.00146
Cu6 -0.00082 -0.00050 -0.00014
Cu7 0.01070 0.00592 0.04901
Cu8 0.00052 0.00037 -0.00502
Cu9 -0.00712 -0.01512 -0.09184
Cu10 -0.00278 0.00688 0.00027
Cu11 0.00121 0.00033 -0.00008
Cu12 -0.00041 0.00143 0.00105
Ga1 0.00037 0.00069 -0.00143
Ga2 0.00016 -0.00058 0.00005
Ga3 -0.00624 0.00173 0.00687
Ga4 0.00237 -0.00249 0.00149
Ga5 0.00225 0.00293 -0.00389
Ga6 -0.00061 0.00269 -0.00106
Ga7 -0.00051 0.00181 0.00055
Ga8 -0.00121 0.00143 -0.00280
Ga9 -0.02119 -0.01662 0.00684
In1 0.01649 0.01357 0.03160
In2 -0.00105 0.00093 0.00162
In3 -0.00034 -0.00105 0.00081
In4 0.00003 -0.00239 -0.00077
In5 0.00040 0.00221 0.00080
In6 0.00206 -0.00874 0.00577
In7 -0.00226 -0.00221 -0.00018
In8 -0.00118 0.00008 0.00204
In9 0.00010 -0.00021 -0.00100

Cu9 moved by 0.00188 0.00097 -0.01485
Li1 0.00065 -0.00068 -0.00050
Li2 0.00173 -0.00051 0.00164
Li3 -0.00060 -0.00029 -0.00012
Li4 0.00138 -0.00066 -0.00060
Li5 -0.00081 -0.00044 -0.00067
Li6 0.00030 0.00064 -0.00081
Li7 -0.00145 0.00205 0.00124
Li8 0.00017 -0.00052 0.00073
Li9 -0.00053 -0.00015 0.00091
C1 0.03681 -0.00218 -0.00996
C2 -0.03710 0.00142 0.01009
C3 -0.00189 0.00613 0.00423
C4 -0.00023 -0.00418 -0.00508
C5 -0.00003 0.00036 0.00125
C6 -0.00111 -0.00076 0.00127
C7 -0.00589 0.00208 0.00685
C8 0.00720 -0.00350 -0.00907
C9 -0.00114 -0.00023 0.00034
C10 0.00202 0.00123 0.00023
C11 0.00072 -0.00103 -0.00042
C12 0.00116 0.00169 -0.00066
Na1 0.00044 -0.00007 0.00068
Na2 0.00020 0.00030 -0.00172
Na3 0.00006 -0.00002 0.00077
Na4 -0.00075 -0.00143 0.00027
Na5 0.00037 -0.00032 -0.00137
Na6 0.00029 0.00024 0.00001
Na7 -0.00016 0.00004 -0.00121
Na8 -0.00066 0.00059 -0.00066
Na9 0.00059 -0.00040 0.00035
Cu1 0.00044 -0.01015 0.00306
Cu2 -0.00239 0.00113 -0.00036
Cu3 -0.00564 0.00207 -0.00114
Cu4 0.00029 0.00031 0.00050
Cu5 0.00190 0.00005 0.00013
Cu6 -0.00054 0.00058 -0.00029
Cu7 -0.00570 -0.00540 -0.04530
Cu8 -0.00230 -0.00079 0.00368
Cu9 0.00639 0.01341 0.09345
Cu10 0.00019 -0.00644 -0.00351
Cu11 0.00027 -0.00029 -0.00041
Cu12 -0.00062 0.00225 0.00141
Ga1 0.00025 -0.00039 -0.00107
Ga2 0.00049 -0.00050 -0.00013
Ga3 0.01078 -0.00287 -0.00602
Ga4 0.00124 -0.00184 0.00060
Ga5 -0.00509 -0.00254 0.00480
Ga6 -0.00107 0.00093 -0.00044
Ga7 0.00181 -0.00017 0.00209
Ga8 -0.00147 -0.00065 -0.00348
Ga9 0.01922 0.01713 -0.00834
In1 -0.01902 -0.01656 -0.03148
In2 -0.00072 -0.00100 0.00079
In3 0.00039 0.00040 0.00085
In4 -0.00013 0.00099 0.00004
In5 0.00205 -0.00052 -0.00067
In6 -0.00090 0.00926 -0.00364
In7 0.00076 0.00120 -0.00073
In8 0.00055 0.00078 -0.00110
In9 -0.00317 0.00023 -0.00145

Cu10 moved by 0.01500 0.00000 -0.00003
Li1 0.00063 -0.00065 -0.00045
Li2 0.00120 -0.00010 0.00224
Li3 -0.00086 -0.00048 0.00046
Li4 0.00133 -0.00063 -0.00050
Li5 -0.00077 -0.00041 -0.00063
Li6 0.00028 0.00062 -0.00069
Li7 -0.00157 0.00181 0.00111
Li8 0.00020 -0.00056 0.00085
Li9 -0.00038 -0.00034 0.00107
C1 0.03684 -0.00221 -0.01027
C2 -0.03701 0.00137 0.01005
C3 -0.00143 0.00570 0.00421
C4 -0.00022 -0.00417 -0.00509
C5 -0.00003 0.00040 0.00121
C6 -0.00113 -0.00076 0.00121
C7 -0.00592 0.00225 0.00665
C8 0.00723 -0.00345 -0.00923
C9 -0.00122 -0.00023 0.00026
C10 0.00213 0.00126 0.00004
C11 0.00067 -0.00081 -0.00048
C12 0.00113 0.00167 -0.00063
Na1 0.00031 -0.00005 0.00061
Na2 0.00027 0.00023 -0.00130
Na3 0.00026 0.00001 0.00087
Na4 -0.00081 -0.00129 0.00009
Na5 0.00048 -0.00024 -0.00138
Na6 0.00035 0.00013 -0.00004
Na7 -0.00016 0.00009 -0.00120
Na8 -0.00061 0.00061 -0.00053
Na9 0.00043 -0.00044 0.00029
Cu1 -0.00048 0.00066 0.00113
Cu2 -0.00083 0.00228 -0.00057
Cu3 0.00191 -0.00196 -0.00045
Cu4 0.00061 0.00263 -0.00142
Cu5 0.03782 -0.01065 0.01340
Cu6 0.00074 -0.00089 0.00029
Cu7 0.00228 -0.00638 0.00466
Cu8 -0.00242 0.00040 0.00029
Cu9 -0.00169 -0.00491 -0.00032
Cu10 -0.10775 0.03057 0.00030
Cu11 0.00085 -0.00018 -0.00017
Cu12 0.00000 0.00161 0.00136
Ga1 0.00009 0.00052 -0.00147
Ga2 -0.00030 -0.00054 -0.00111
Ga3 0.00119 -0.00122 -0.00003
Ga4 0.00062 -0.00881 0.00320
Ga5 0.04869 -0.01814 -0.01394
Ga6 -0.00124 0.00109 -0.00029
Ga7 0.00118 0.00092 0.00079
Ga8 -0.00145 0.00001 -0.00194
Ga9 0.00018 0.00090 -0.00064
In1 -0.00100 -0.00137 0.00105
In2 0.00760 0.00349 0.00556
In3 -0.00119 -0.00031 0.00074
In4 0.00013 -0.00016 -0.00060
In5 0.01562 0.01069 -0.00975
In6 -0.00162 0.00016 0.00202
In7 0.00015 0.00022 -0.00053
In8 0.00026 0.00071 0.00048
In9 -0.00161 -0.00072 -0.00099

Cu10 moved by -0.01500 0.00000 0.00003
Li1 0.00070 -0.00062 -0.00044
Li2 0.00182 -0.00075 0.00085
Li3 -0.00075 -0.00072 0.00070
Li4 0.00143 -0.00077 -0.00045
Li5 -0.00084 -0.00037 -0.00058
Li6 0.00028 0.00065 -0.00072
Li7 -0.00149 0.00218 0.00115
Li8 0.00019 -0.00051 0.00081
Li9 -0.00030 -0.00042 0.00105
C1 0.03680 -0.00233 -0.01019
C2 -0.03707 0.00130 0.01004
C3 -0.00255 0.00642 0.00388
C4 -0.00021 -0.00453 -0.00539
C5 -0.00010 0.00052 0.00111
C6 -0.00116 -0.00077 0.00114
C7 -0.00564 0.00243 0.00681
C8 0.00703 -0.00349 -0.00919
C9 -0.00124 -0.00015 0.00019
C10 0.00213 0.00121 0.00005
C11 0.00076 -0.00088 -0.00050
C12 0.00104 0.00172 -0.00070
Na1 0.00028 0.00002 0.00069
Na2 0.00024 0.00023 -0.00127
Na3 0.00002 0.00030 0.00060
Na4 -0.00079 -0.00116 0.00064
Na5 0.00042 -0.00022 -0.00143
Na6 0.00055 0.00007 -0.00010
Na7 -0.00024 0.00003 -0.00109
Na8 -0.00071 0.00052 -0.00043
Na9 0.00048 -0.00039 0.00042
Cu1 -0.00122 0.00013 0.00151
Cu2 -0.00148 0.00065 -0.00101
Cu3 0.00139 -0.00044 -0.00010
Cu4 -0.00111 -0.00297 0.00212
Cu5 -0.03613 0.01145 -0.01286
Cu6 -0.00207 0.00096 -0.00072
Cu7 0.00200 0.00647 -0.00407
Cu8 0.00030 -0.00082 -0.00175
Cu9 0.00040 0.00248 0.00344
Cu10 0.10476 -0.02961 -0.00208
Cu11 0.00064 0.00020 -0.00032
Cu12 -0.00104 0.00214 0.00108
Ga1 0.00051 -0.00022 -0.00100
Ga2 0.00093 -0.00055 0.00100
Ga3 0.00278 0.00033 0.00120
Ga4 0.00311 0.00441 -0.00112
Ga5 -0.04850 0.01742 0.01384
Ga6 -0.00043 0.00253 -0.00123
Ga7 0.00009 0.00070 0.00182
Ga8 -0.00126 0.00074 -0.00437
Ga9 -0.00143 0.00024 -0.00101
In1 -0.00051 -0.00084 0.00046
In2 -0.00905 -0.00331 -0.00285
In3 0.00125 -0.00033 0.00091
In4 -0.00023 -0.00128 -0.00012
In5 -0.01373 -0.00960 0.01048
In6 0.00294 -0.00005 0.00037
In7 -0.00166 -0.00125 -0.00040
In8 -0.00091 0.00015 0.00043
In9 -0.00144 0.00075 -0.00148

Cu10 moved by -0.00303 0.01469 0.00002
Li1 0.00071 -0.00058 -0.00047
Li2 0.00151 -0.00042 0.00138
Li3 -0.00086 -0.00074 -0.00019
Li4 0.00138 -0.00074 -0.00042
Li5 -0.00084 -0.00034 -0.00063
Li6 0.00023 0.00062 -0.00073
Li7 -0.00172 0.00186 0.00115
Li8 0.00024 -0.00056 0.00081
Li9 -0.00020 -0.00050 0.00099
C1 0.03682 -0.00228 -0.01019
C2 -0.03704 0.00133 0.01007
C3 -0.00217 0.00615 0.00400
C4 -0.00021 -0.00453 -0.00533
C5 -0.00008 0.00048 0.00113
C6 -0.00113 -0.00079 0.00119
C7 -0.00554 0.00272 0.00686
C8 0.00704 -0.00340 -0.00926
C9 -0.00122 -0.00015 0.00020
C10 0.00213 0.00125 -0.00001
C11 0.00072 -0.00071 -0.00053
C12 0.00102 0.00172 -0.00050
Na1 0.00029 -0.00002 0.00073
Na2 0.00027 0.00024 -0.00129
Na3 0.00003 0.00040 0.00083
Na4 -0.00074 -0.00091 0.00046
Na5 0.00044 -0.00017 -0.00141
Na6 0.00044 0.00010 -0.00009
Na7 -0.00019 0.00005 -0.00112
Na8 -0.00065 0.00053 -0.00033
Na9 0.00042 -0.00050 0.00034
Cu1 -0.00095 -0.00245 0.00240
Cu2 0.00002 0.00408 -0.00022
Cu3 0.00083 0.00034 -0.00015
Cu4 0.00212 -0.00017 -0.00038
Cu5 -0.01753 0.00214 -0.00625
Cu6 -0.00152 0.00216 -0.00056
Cu7 -0.00351 0.01602 -0.00960
Cu8 -0.00022 -0.00026 -0.00176
Cu9 -0.00243 0.01444 0.00894
Cu10 0.04942 -0.08512 0.01417
Cu11 0.00025 0.00055 -0.00017
Cu12 -0.00042 0.00156 0.00092
Ga1 0.00082 0.00081 -0.00244
Ga2 0.00014 0.00118 0.00331
Ga3 0.00128 0.00028 0.00026
Ga4 -0.00522 0.03633 -0.01121
Ga5 -0.02901 0.00649 0.00837
Ga6 -0.00168 0.00218 -0.00053
Ga7 0.00075 0.00120 0.00142
Ga8 -0.00185 -0.00092 -0.00397
Ga9 -0.00003 0.00276 -0.00031
In1 -0.00035 -0.00092 0.00114
In2 0.00057 0.00009 0.00231
In3 0.00055 -0.00130 0.00066
In4 0.00029 -0.00050 -0.00074
In5 0.00844 0.00257 -0.00400
In6 0.00137 -0.00293 0.00174
In7 -0.00083 -0.00085 -0.00033
In8 0.00003 0.00025 0.00036
In9 -0.00239 -0.00014 -0.00121

Cu10 moved by 0.00303 -0.01469 -0.00002
Li1 0.00062 -0.00069 -0.00042
Li2 0.00151 -0.00043 0.00169
Li3 -0.00075 -0.00046 0.00134
Li4 0.00138 -0.00066 -0.00052
Li5 -0.00077 -0.00044 -0.00058
Li6 0.00032 0.00065 -0.00069
Li7 -0.00134 0.00212 0.00110
Li8 0.00015 -0.00051 0.00086
Li9 -0.00048 -0.00027 0.00112
C1 0.03682 -0.00226 -0.01027
C2 -0.03704 0.00134 0.01002
C3 -0.00181 0.00598 0.00409
C4 -0.00021 -0.00417 -0.00515
C5 -0.00004 0.00044 0.00119
C6 -0.00115 -0.00074 0.00117
C7 -0.00602 0.00196 0.00661
C8 0.00722 -0.00353 -0.00916
C9 -0.00124 -0.00023 0.00024
C10 0.00213 0.00121 0.00010
C11 0.00071 -0.00098 -0.00046
C12 0.00115 0.00167 -0.00083
Na1 0.00030 -0.00001 0.00057
Na2 0.00024 0.00023 -0.00128
Na3 0.00024 -0.00009 0.00064
Na4 -0.00085 -0.00154 0.00028
Na5 0.00046 -0.00028 -0.00140
Na6 0.00046 0.00010 -0.00005
Na7 -0.00020 0.00007 -0.00117
Na8 -0.00068 0.00060 -0.00063
Na9 0.00049 -0.00033 0.00037
Cu1 -0.00072 0.00320 0.00024
Cu2 -0.00233 -0.00112 -0.00135
Cu3 0.00248 -0.00274 -0.00040
Cu4 -0.00261 -0.00030 0.00116
Cu5 0.02097 -0.00233 0.00764
Cu6 0.00015 -0.00206 0.00013
Cu7 0.00828 -0.01698 0.01095
Cu8 -0.00186 -0.00013 0.00035
Cu9 0.00142 -0.01811 -0.00650
Cu10 -0.05249 0.08498 -0.01619
Cu11 0.00124 -0.00052 -0.00032
Cu12 -0.00061 0.00217 0.00153
Ga1 -0.00021 -0.00048 -0.00006
Ga2 0.00041 -0.00204 -0.00322
Ga3 0.00268 -0.00120 0.00089
Ga4 0.00835 -0.03815 0.01230
Ga5 0.02727 -0.00585 -0.00770
Ga6 0.00002 0.00145 -0.00099
Ga7 0.00052 0.00041 0.00119
Ga8 -0.00084 0.00171 -0.00234
Ga9 -0.00122 -0.00164 -0.00136
In1 -0.00117 -0.00130 0.00036
In2 -0.00234 -0.00020 0.00011
In3 -0.00045 0.00068 0.00100
In4 -0.00039 -0.00093 0.00002
In5 -0.00605 -0.00083 0.00417
In6 -0.00008 0.00304 0.00068
In7 -0.00070 -0.00018 -0.00055
In8 -0.00067 0.00061 0.00053
In9 -0.00068 0.00012 -0.00125

Cu10 moved by -0.00188 -0.00097 0.01485
Li1 0.00062 -0.00073 -0.00066
Li2 0.00168 0.00011 0.00238
Li3 -0.00065 -0.00055 0.00176
Li4 0.00136 -0.00058 -0.00069
Li5 -0.00077 -0.00052 -0.00080
Li6 0.00029 0.00064 -0.00084
Li7 -0.00161 0.00199 0.00122
Li8 0.00020 -0.00053 0.00070
Li9 -0.00019 -0.00044 0.00124
C1 0.03683 -0.00215 -0.00990
C2 -0.03709 0.00137 0.01020
C3 -0.00155 0.00569 0.00480
C4 -0.00027 -0.00416 -0.00507
C5 -0.00004 0.00040 0.00145
C6 -0.00121 -0.00070 0.00134
C7 -0.00585 0.00211 0.00696
C8 0.00716 -0.00357 -0.00915
C9 -0.00118 -0.00025 0.00049
C10 0.00213 0.00121 0.00018
C11 0.00059 -0.00082 -0.00045
C12 0.00115 0.00216 -0.00029
Na1 0.00031 -0.00006 0.00045
Na2 0.00029 0.00026 -0.00159
Na3 -0.00032 -0.00039 0.00093
Na4 -0.00036 -0.00159 0.00051
Na5 0.00042 -0.00025 -0.00162
Na6 0.00059 0.00018 -0.00043
Na7 -0.00025 0.00008 -0.00143
Na8 -0.00069 0.00073 -0.00087
Na9 0.00035 -0.00042 0.00003
Cu1 -0.00110 0.00082 0.00094
Cu2 -0.00113 0.00105 -0.00115
Cu3 0.00135 -0.00096 -0.00056
Cu4 -0.00323 -0.00236 0.00201
Cu5 0.01116 -0.00219 0.00161
Cu6 -0.00068 -0.00006 -0.00065
Cu7 0.00695 -0.01084 0.00440
Cu8 0.00043 -0.00047 -0.00131
Cu9 -0.00123 0.00627 0.00361
Cu10 0.01102 0.01751 -0.06953
Cu11 0.00085 -0.00001 0.00012
Cu12 -0.00049 0.00219 0.00114
Ga1 -0.00056 -0.00147 0.00029
Ga2 0.00046 0.00058 0.00198
Ga3 0.00133 -0.00004 0.00119
Ga4 0.00449 -0.01465 0.00219
Ga5 -0.02037 0.00761 0.00215
Ga6 0.00022 0.00190 -0.00075
Ga7 0.00022 0.00192 0.00026
Ga8 0.00009 0.00046 0.01811
Ga9 -0.00086 0.00066 -0.00126
In1 0.00023 -0.00010 0.00141
In2 0.00245 0.00130 0.00270
In3 -0.00022 -0.00047 0.00117
In4 0.00000 -0.00103 -0.00109
In5 -0.01311 -0.00731 0.00703
In6 0.00227 0.00076 0.02249
In7 -0.00108 -0.00071 0.00192
In8 -0.00019 -0.00030 -0.00018
In9 -0.00120 0.00070 -0.00128

Cu10 moved by 0.00188 0.00097 -0.01485
Li1 0.00071 -0.00054 -0.00023
Li2 0.00133 -0.00095 0.00073
Li3 -0.00095 -0.00065 -0.00057
Li4 0.00140 -0.00082 -0.00025
Li5 -0.00084 -0.00027 -0.00040
Li6 0.00026 0.00063 -0.00058
Li7 -0.00144 0.00200 0.00104
Li8 0.00019 -0.00054 0.00096
Li9 -0.00049 -0.00032 0.00088
C1 0.03681 -0.00239 -0.01056
C2 -0.03700 0.00130 0.00989
C3 -0.00242 0.00643 0.00329
C4 -0.00016 -0.00453 -0.00541
C5 -0.00008 0.00052 0.00088
C6 -0.00108 -0.00083 0.00102
C7 -0.00572 0.00255 0.00650
C8 0.00710 -0.00337 -0.00927
C9 -0.00129 -0.00013 -0.00004
C10 0.00214 0.00125 -0.00009
C11 0.00084 -0.00087 -0.00054
C12 0.00102 0.00124 -0.00103
Na1 0.00029 0.00004 0.00083
Na2 0.00022 0.00020 -0.00098
Na3 0.00060 0.00069 0.00056
Na4 -0.00123 -0.00087 0.00025
Na5 0.00049 -0.00020 -0.00119
Na6 0.00031 0.00001 0.00028
Na7 -0.00015 0.00004 -0.00086
Na8 -0.00063 0.00040 -0.00010
Na9 0.00056 -0.00042 0.00068
Cu1 -0.00058 -0.00004 0.00170
Cu2 -0.00119 0.00189 -0.00043
Cu3 0.00196 -0.00141 0.00001
Cu4 0.00283 0.00202 -0.00123
Cu5 -0.00721 0.00210 0.00009
Cu6 -0.00068 0.00013 0.00023
Cu7 -0.00242 0.01055 -0.00375
Cu8 -0.00249 0.00010 -0.00008
Cu9 0.00002 -0.00891 -0.00051
Cu10 -0.01379 -0.01666 0.06586
Cu11 0.00063 0.00003 -0.00060
Cu12 -0.00055 0.00155 0.00129
Ga1 0.00115 0.00179 -0.00280
Ga2 0.00011 -0.00145 -0.00201
Ga3 0.00264 -0.00087 -0.00005
Ga4 -0.00094 0.01048 -0.00004
Ga5 0.01808 -0.00716 -0.00106
Ga6 -0.00189 0.00171 -0.00076
Ga7 0.00107 -0.00030 0.00232
Ga8 -0.00264 0.00024 -0.02289
Ga9 -0.00039 0.00048 -0.00040
In1 -0.00175 -0.00211 0.00009
In2 -0.00412 -0.00132 -0.00032
In3 0.00028 -0.00016 0.00048
In4 -0.00011 -0.00040 0.00036
In5 0.01501 0.00863 -0.00676
In6 -0.00111 -0.00071 -0.02162
In7 -0.00041 -0.00032 -0.00285
In8 -0.00045 0.00116 0.00105
In9 -0.00185 -0.00066 -0.00117

Cu11 moved by 0.01500 0.00000 -0.00003
Li1 0.00067 -0.00062 -0.00049
Li2 0.00150 -0.00044 0.00149
Li3 -0.00094 -0.00071 0.00057
Li4 0.00140 -0.00069 -0.00050
Li5 -0.00082 -0.00037 -0.00063
Li6 0.00029 0.00060 -0.00074
Li7 -0.00160 0.00187 0.00102
Li8 0.00019 -0.00056 0.00078
Li9 -0.00022 -0.00047 0.00102
C1 0.03690 -0.00224 -0.01038
C2 -0.03696 0.00131 0.01018
C3 -0.00191 0.00605 0.00408
C4 -0.00024 -0.00441 -0.00522
C5 -0.00010 0.00041 0.00127
C6 -0.00116 -0.00078 0.00115
C7 -0.00567 0.00245 0.00672
C8 0.00707 -0.00345 -0.00914
C9 -0.00124 -0.00019 0.00029
C10 0.00210 0.00126 0.00014
C11 0.00073 -0.00074 -0.00052
C12 0.00109 0.00163 -0.00057
Na1 0.00026 -0.00015 0.00060
Na2 0.00021 0.00019 -0.00145
Na3 0.00018 0.00017 0.00071
Na4 -0.00077 -0.00114 0.00044
Na5 0.00065 -0.00024 -0.00140
Na6 0.00047 0.00025 -0.00006
Na7 -0.00026 0.00010 -0.00116
Na8 -0.00068 0.00058 -0.00051
Na9 0.00053 -0.00050 0.00023
Cu1 0.01400 -0.00116 -0.00003
Cu2 -0.00315 0.00143 -0.00477
Cu3 0.00252 -0.00659 -0.00568
Cu4 -0.00357 -0.00250 0.00128
Cu5 0.00132 -0.00062 0.00128
Cu6 0.00686 -0.00434 0.00668
Cu7 0.00191 -0.00026 0.00009
Cu8 -0.00096 -0.00108 -0.00072
Cu9 0.00141 -0.00113 0.00229
Cu10 -0.00119 -0.00036 -0.00152
Cu11 -0.05930 0.02530 -0.01061
Cu12 0.00005 0.00171 0.00118
Ga1 0.01080 0.01404 0.01620
Ga2 -0.00017 -0.00037 -0.00061
Ga3 0.00669 -0.01467 0.00732
Ga4 0.00369 -0.00092 -0.00227
Ga5 -0.00041 0.00042 0.00072
Ga6 0.01944 -0.01222 -0.01204
Ga7 -0.00086 0.00029 0.00076
Ga8 -0.00154 0.00033 -0.00309
Ga9 0.00265 0.00383 0.00549
In1 0.00044 0.00033 -0.00006
In2 -0.00088 0.00011 0.00124
In3 0.00014 -0.00008 0.00080
In4 -0.00208 -0.00151 -0.00078
In5 0.00145 0.00034 0.00000
In6 0.00127 0.00080 0.00125
In7 -0.00062 -0.00077 0.00013
In8 -0.00077 0.00033 -0.00053
In9 -0.00082 0.00016 -0.00212

Cu11 moved by -0.01500 0.00000 0.00003
Li1 0.00066 -0.00065 -0.00039
Li2 0.00152 -0.00040 0.00158
Li3 -0.00067 -0.00049 0.00058
Li4 0.00136 -0.00071 -0.00044
Li5 -0.00079 -0.00041 -0.00058
Li6 0.00026 0.00067 -0.00067
Li7 -0.00145 0.00212 0.00124
Li8 0.00021 -0.00051 0.00088
Li9 -0.00046 -0.00029 0.00110
C1 0.03674 -0.00230 -0.01008
C2 -0.03712 0.00136 0.00990
C3 -0.00208 0.00607 0.00401
C4 -0.00019 -0.00429 -0.00526
C5 -0.00002 0.00051 0.00105
C6 -0.00113 -0.00075 0.00120
C7 -0.00589 0.00223 0.00674
C8 0.00719 -0.00348 -0.00928
C9 -0.00123 -0.00019 0.00015
C10 0.00217 0.00120 -0.00005
C11 0.00070 -0.00095 -0.00047
C12 0.00108 0.00176 -0.00076
Na1 0.00034 0.00012 0.00068
Na2 0.00029 0.00028 -0.00111
Na3 0.00010 0.00014 0.00076
Na4 -0.00082 -0.00132 0.00030
Na5 0.00026 -0.00021 -0.00141
Na6 0.00043 -0.00006 -0.00008
Na7 -0.00013 0.00001 -0.00113
Na8 -0.00064 0.00055 -0.00045
Na9 0.00037 -0.00033 0.00047
Cu1 -0.01704 0.00218 0.00281
Cu2 0.00091 0.00155 0.00310
Cu3 0.00084 0.00430 0.00520
Cu4 0.00297 0.00213 -0.00043
Cu5 0.00260 0.00056 0.00029
Cu6 -0.00789 0.00411 -0.00665
Cu7 0.00244 0.00039 0.00048
Cu8 -0.00109 0.00073 -0.00067
Cu9 -0.00262 -0.00133 0.00082
Cu10 -0.00140 0.00061 -0.00171
Cu11 0.06105 -0.02455 0.01079
Cu12 -0.00106 0.00202 0.00127
Ga1 -0.01056 -0.01433 -0.01936
Ga2 0.00082 -0.00072 0.00051
Ga3 -0.00270 0.01412 -0.00633
Ga4 -0.00013 -0.00355 0.00442
Ga5 -0.00218 0.00021 0.00028
Ga6 -0.02012 0.01495 0.00986
Ga7 0.00213 0.00132 0.00189
Ga8 -0.00113 0.00045 -0.00317
Ga9 -0.00380 -0.00257 -0.00689
In1 -0.00197 -0.00242 0.00148
In2 -0.00094 -0.00020 0.00117
In3 -0.00007 -0.00053 0.00084
In4 0.00193 0.00006 0.00013
In5 0.00100 0.00136 0.00013
In6 0.00002 -0.00068 0.00106
In7 -0.00091 -0.00026 -0.00104
In8 0.00009 0.00052 0.00142
In9 -0.00225 -0.00013 -0.00033

Cu11 moved by -0.00303 0.01469 0.00002
Li1 0.00065 -0.00065 -0.00045
Li2 0.00152 -0.00046 0.00161
Li3 -0.00084 -0.00049 0.00066
Li4 0.00136 -0.00072 -0.00050
Li5 -0.00079 -0.00040 -0.00062
Li6 0.00028 0.00066 -0.00072
Li7 -0.00144 0.00213 0.00109
Li8 0.00020 -0.00050 0.00083
Li9 -0.00042 -0.00020 0.00099
C1 0.03684 -0.00231 -0.01021
C2 -0.03708 0.00132 0.01005
C3 -0.00197 0.00613 0.00405
C4 -0.00020 -0.00428 -0.00522
C5 -0.00004 0.00049 0.00118
C6 -0.00117 -0.00071 0.00129
C7 -0.00579 0.00232 0.00682
C8 0.00716 -0.00347 -0.00917
C9 -0.00127 -0.00020 0.00025
C10 0.00215 0.00127 0.00001
C11 0.00077 -0.00094 -0.00049
C12 0.00103 0.00173 -0.00071
Na1 0.00029 0.00011 0.00063
Na2 0.00024 0.00022 -0.00123
Na3 0.00009 0.00003 0.00064
Na4 -0.00077 -0.00133 0.00028
Na5 0.00043 -0.00006 -0.00135
Na6 0.00043 -0.00002 0.00029
Na7 -0.00019 0.00006 -0.00122
Na8 -0.00065 0.00055 -0.00053
Na9 0.00047 -0.00057 0.00041
Cu1 -0.00640 -0.00057 0.00191
Cu2 -0.00023 -0.00005 -0.00643
Cu3 -0.00485 0.00950 0.01203
Cu4 -0.00207 0.02833 -0.00494
Cu5 0.00083 0.00044 0.00067
Cu6 -0.00603 0.00226 -0.00566
Cu7 0.00236 0.00012 -0.00017
Cu8 -0.00081 0.00031 -0.00052
Cu9 -0.00009 0.00013 0.00192
Cu10 -0.00151 0.00070 -0.00164
Cu11 0.03764 -0.08534 -0.00174
Cu12 -0.00069 0.00166 0.00102
Ga1 0.01207 0.00648 0.00988
Ga2 0.00011 -0.00057 -0.00003
Ga3 -0.01566 0.02803 -0.01259
Ga4 0.00298 -0.00167 -0.00075
Ga5 -0.00173 0.00010 0.00084
Ga6 -0.01649 0.00967 0.00786
Ga7 -0.00033 0.00039 0.00045
Ga8 -0.00129 0.00010 -0.00294
Ga9 0.00285 0.00184 0.00264
In1 0.00098 -0.00154 -0.00032
In2 -0.00103 0.00073 0.00057
In3 -0.00021 -0.00090 0.00031
In4 0.00002 -0.00234 -0.00252
In5 0.00107 0.00079 0.00027
In6 0.00099 0.00113 0.00098
In7 -0.00168 -0.00017 -0.00039
In8 -0.00032 0.00013 0.00115
In9 -0.00177 0.00057 -0.00072

Cu11 moved by 0.00303 -0.01469 -0.00002
Li1 0.00068 -0.00063 -0.00043
Li2 0.00151 -0.00039 0.00146
Li3 -0.00077 -0.00071 0.00050
Li4 0.00139 -0.00069 -0.00044
Li5 -0.00082 -0.00038 -0.00058
Li6 0.00027 0.00061 -0.00069
Li7 -0.00161 0.00186 0.00117
Li8 0.00020 -0.00057 0.00084
Li9 -0.00026 -0.00057 0.00112
C1 0.03680 -0.00223 -0.01025
C2 -0.03700 0.00135 0.01004
C3 -0.00202 0.00599 0.00405
C4 -0.00023 -0.00442 -0.00527
C5 -0.00009 0.00043 0.00113
C6 -0.00111 -0.00082 0.00106
C7 -0.00577 0.00236 0.00664
C8 0.00710 -0.00347 -0.00925
C9 -0.00119 -0.00018 0.00019
C10 0.00212 0.00119 0.00008
C11 0.00066 -0.00075 -0.00049
C12 0.00114 0.00166 -0.00063
Na1 0.00030 -0.00013 0.00067
Na2 0.00027 0.00025 -0.00134
Na3 0.00018 0.00028 0.00083
Na4 -0.00082 -0.00112 0.00046
Na5 0.00048 -0.00040 -0.00146
Na6 0.00046 0.00021 -0.00043
Na7 -0.00020 0.00006 -0.00107
Na8 -0.00067 0.00058 -0.00043
Na9 0.00044 -0.00026 0.00029
Cu1 0.00461 0.00130 0.00077
Cu2 -0.00207 0.00311 0.00480
Cu3 0.00779 -0.01130 -0.01183
Cu4 0.00158 -0.03103 0.00623
Cu5 0.00311 -0.00056 0.00092
Cu6 0.00491 -0.00224 0.00545
Cu7 0.00198 0.00002 0.00073
Cu8 -0.00125 -0.00071 -0.00087
Cu9 -0.00113 -0.00262 0.00119
Cu10 -0.00110 -0.00049 -0.00158
Cu11 -0.03546 0.08567 0.00134
Cu12 -0.00034 0.00206 0.00140
Ga1 -0.01173 -0.00616 -0.01262
Ga2 0.00055 -0.00054 -0.00006
Ga3 0.01854 -0.02716 0.01285
Ga4 0.00061 -0.00271 0.00286
Ga5 -0.00087 0.00053 0.00017
Ga6 0.01559 -0.00632 -0.00980
Ga7 0.00161 0.00122 0.00217
Ga8 -0.00139 0.00068 -0.00332
Ga9 -0.00404 -0.00071 -0.00419
In1 -0.00247 -0.00066 0.00179
In2 -0.00077 -0.00081 0.00185
In3 0.00028 0.00028 0.00134
In4 -0.00014 0.00086 0.00183
In5 0.00140 0.00091 -0.00014
In6 0.00028 -0.00105 0.00132
In7 0.00016 -0.00091 -0.00054
In8 -0.00035 0.00076 -0.00026
In9 -0.00131 -0.00054 -0.00174

Cu11 moved by -0.00188 -0.00097 0.01485
Li1 0.00066 -0.00066 -0.00066
Li2 0.00158 -0.00047 0.00177
Li3 -0.00092 -0.00076 0.00086
Li4 0.00136 -0.00076 -0.00060
Li5 -0.00081 -0.00042 -0.00082
Li6 0.00026 0.00074 -0.00091
Li7 -0.00173 0.00199 0.00134
Li8 0.00021 -0.00045 0.00062
Li9 -0.00025 -0.00036 0.00124
C1 0.03670 -0.00234 -0.00982
C2 -0.03694 0.00126 0.01040
C3 -0.00201 0.00618 0.00412
C4 -0.00020 -0.00441 -0.00504
C5 -0.00008 0.00053 0.00130
C6 -0.00117 -0.00056 0.00152
C7 -0.00562 0.00246 0.00685
C8 0.00705 -0.00351 -0.00895
C9 -0.00112 -0.00011 0.00034
C10 0.00220 0.00104 0.00004
C11 0.00071 -0.00084 -0.00027
C12 0.00116 0.00162 -0.00044
Na1 0.00028 0.00004 0.00127
Na2 0.00038 0.00022 -0.00134
Na3 0.00024 0.00022 0.00081
Na4 -0.00084 -0.00111 0.00037
Na5 0.00053 -0.00006 -0.00235
Na6 0.00060 0.00000 0.00020
Na7 -0.00021 -0.00005 -0.00134
Na8 -0.00065 0.00050 -0.00062
Na9 0.00025 -0.00026 0.00025
Cu1 -0.00394 0.00108 0.00011
Cu2 -0.00585 -0.00504 0.02906
Cu3 -0.00390 0.00888 0.00706
Cu4 0.00119 -0.00713 -0.00075
Cu5 0.00251 -0.00030 0.00084
Cu6 0.00474 -0.00312 0.00293
Cu7 0.00240 -0.00012 -0.00008
Cu8 -0.00082 0.00003 -0.00127
Cu9 -0.00138 -0.00088 0.00156
Cu10 -0.00122 0.00024 -0.00124
Cu11 -0.00397 -0.00143 -0.07718
Cu12 -0.00094 0.00200 0.00185
Ga1 0.01380 0.01195 0.00617
Ga2 0.00025 -0.00014 0.00009
Ga3 0.00870 -0.01072 0.00309
Ga4 0.00047 -0.00324 0.00135
Ga5 -0.00158 0.00023 0.00065
Ga6 -0.01187 0.00975 0.00319
Ga7 0.00010 -0.00077 0.00103
Ga8 -0.00189 0.00062 -0.00304
Ga9 0.00498 0.00417 0.00406
In1 -0.00209 -0.00267 0.00076
In2 -0.00053 -0.00104 0.00198
In3 0.00034 -0.00019 0.00226
In4 -0.00062 -0.00302 0.01460
In5 0.00166 0.00041 -0.00002
In6 0.00086 0.00007 0.00150
In7 -0.00081 0.00024 -0.00056
In8 -0.00101 0.00049 -0.00039
In9 -0.00119 -0.00001 0.00014

Cu11 moved by 0.00188 0.00097 -0.01485
Li1 0.00067 -0.00061 -0.00022
Li2 0.00144 -0.00037 0.00130
Li3 -0.00069 -0.00044 0.00030
Li4 0.00139 -0.00065 -0.00034
Li5 -0.00080 -0.00035 -0.00037
Li6 0.00029 0.00053 -0.00049
Li7 -0.00132 0.00199 0.00093
Li8 0.00018 -0.00062 0.00105
Li9 -0.00043 -0.00041 0.00089
C1 0.03695 -0.00220 -0.01065
C2 -0.03714 0.00141 0.00967
C3 -0.00197 0.00594 0.00396
C4 -0.00023 -0.00429 -0.00546
C5 -0.00005 0.00039 0.00101
C6 -0.00111 -0.00098 0.00083
C7 -0.00594 0.00222 0.00660
C8 0.00722 -0.00342 -0.00948
C9 -0.00135 -0.00026 0.00010
C10 0.00206 0.00143 0.00003
C11 0.00072 -0.00085 -0.00073
C12 0.00102 0.00177 -0.00090
Na1 0.00031 -0.00005 0.00000
Na2 0.00012 0.00024 -0.00123
Na3 0.00003 0.00009 0.00067
Na4 -0.00075 -0.00134 0.00037
Na5 0.00037 -0.00039 -0.00044
Na6 0.00029 0.00019 -0.00036
Na7 -0.00018 0.00016 -0.00095
Na8 -0.00067 0.00063 -0.00033
Na9 0.00066 -0.00059 0.00044
Cu1 0.00230 -0.00029 0.00249
Cu2 0.00321 0.00749 -0.02847
Cu3 0.00698 -0.01075 -0.00731
Cu4 -0.00175 0.00669 0.00150
Cu5 0.00140 0.00022 0.00074
Cu6 -0.00585 0.00305 -0.00325
Cu7 0.00194 0.00026 0.00066
Cu8 -0.00123 -0.00037 -0.00012
Cu9 0.00015 -0.00161 0.00153
Cu10 -0.00137 0.00000 -0.00198
Cu11 0.00567 0.00155 0.07529
Cu12 -0.00010 0.00174 0.00058
Ga1 -0.01360 -0.01198 -0.00875
Ga2 0.00039 -0.00099 -0.00016
Ga3 -0.00486 0.00999 -0.00186
Ga4 0.00305 -0.00118 0.00072
Ga5 -0.00101 0.00037 0.00035
Ga6 0.01057 -0.00640 -0.00473
Ga7 0.00119 0.00238 0.00160
Ga8 -0.00080 0.00017 -0.00321
Ga9 -0.00598 -0.00283 -0.00554
In1 0.00065 0.00054 0.00073
In2 -0.00127 0.00092 0.00044
In3 -0.00024 -0.00043 -0.00058
In4 0.00048 0.00177 -0.01637
In5 0.00081 0.00130 0.00016
In6 0.00044 0.00005 0.00080
In7 -0.00071 -0.00128 -0.00036
In8 0.00033 0.00037 0.00128
In9 -0.00190 0.00006 -0.00257

Cu12 moved by 0.01500 0.00000 -0.00003
Li1 0.00068 -0.00066 -0.00038
Li2 0.00174 -0.00035 0.00163
Li3 -0.00171 -0.00030 0.00083
Li4 0.00138 -0.00071 -0.00045
Li5 -0.00081 -0.00041 -0.00053
Li6 0.00028 0.00065 -0.00065
Li7 -0.00123 0.00171 0.00111
Li8 0.00019 -0.00049 0.00089
Li9 -0.00020 0.00031 0.00102
C1 0.03681 -0.00227 -0.01030
C2 -0.03702 0.00133 0.00999
C3 -0.00195 0.00620 0.00398
C4 -0.00020 -0.00418 -0.00526
C5 -0.00007 0.00047 0.00110
C6 -0.00115 -0.00075 0.00114
C7 -0.00557 0.00245 0.00712
C8 0.00723 -0.00359 -0.00936
C9 -0.00125 -0.00019 0.00017
C10 0.00217 0.00122 -0.00001
C11 0.00095 -0.00097 -0.00063
C12 0.00099 0.00170 -0.00067
Na1 0.00033 -0.00007 0.00072
Na2 0.00026 0.00023 -0.00122
Na3 -0.00016 -0.00028 0.00103
Na4 -0.00058 -0.00128 0.00019
Na5 0.00045 -0.00021 -0.00136
Na6 0.00040 0.00009 0.00002
Na7 -0.00019 0.00007 -0.00108
Na8 -0.00067 0.00057 -0.00048
Na9 0.00041 -0.00042 0.00040
Cu1 -0.00263 0.00110 0.00142
Cu2 0.03121 -0.00988 -0.00537
Cu3 0.01466 0.01350 -0.01247
Cu4 -0.00069 -0.00119 -0.00001
Cu5 0.00238 0.00068 0.00082
Cu6 0.00976 0.01217 0.01008
Cu7 0.00024 -0.00103 -0.00076
Cu8 -0.00152 -0.00056 -0.00029
Cu9 -0.00082 -0.00143 0.00161
Cu10 -0.00077 0.00032 -0.00150
Cu11 0.00128 -0.00005 -0.00060
Cu12 -0.12580 -0.01292 -0.00661
Ga1 0.00097 0.00024 -0.00151
Ga2 -0.00169 -0.00465 0.00312
Ga3 0.00225 -0.00047 0.00039
Ga4 0.00251 -0.00365 0.00000
Ga5 -0.00067 0.00090 0.00009
Ga6 -0.00087 0.00171 -0.00092
Ga7 0.00093 0.00083 0.00147
Ga8 -0.00123 0.00055 -0.00318
Ga9 0.03116 -0.01291 0.01065
In1 -0.00036 -0.00101 0.00094
In2 0.00012 -0.00029 0.00091
In3 0.01866 0.00648 -0.01667
In4 -0.00020 -0.00057 -0.00031
In5 0.00221 -0.00006 0.00004
In6 0.00013 -0.00026 0.00069
In7 -0.00053 0.00001 -0.00028
In8 0.00003 0.00039 0.00033
In9 0.01780 0.01214 0.01881

Cu12 moved by -0.01500 0.00000 0.00003
Li1 0.00066 -0.00061 -0.00050
Li2 0.00128 -0.00050 0.00144
Li3 0.00010 -0.00090 0.00032
Li4 0.00137 -0.00070 -0.00049
Li5 -0.00079 -0.00037 -0.00068
Li6 0.00027 0.00062 -0.00077
Li7 -0.00183 0.00228 0.00116
Li8 0.00021 -0.00058 0.00077
Li9 -0.00048 -0.00108 0.00110
C1 0.03683 -0.00227 -0.01015
C2 -0.03706 0.00134 0.01010
C3 -0.00203 0.00592 0.00412
C4 -0.00022 -0.00452 -0.00522
C5 -0.00006 0.00045 0.00122
C6 -0.00113 -0.00078 0.00122
C7 -0.00599 0.00223 0.00636
C8 0.00704 -0.00334 -0.00906
C9 -0.00121 -0.00019 0.00027
C10 0.00210 0.00124 0.00010
C11 0.00048 -0.00072 -0.00034
C12 0.00118 0.00169 -0.00066
Na1 0.00026 0.00004 0.00058
Na2 0.00024 0.00023 -0.00135
Na3 0.00043 0.00059 0.00044
Na4 -0.00101 -0.00117 0.00054
Na5 0.00046 -0.00025 -0.00146
Na6 0.00050 0.00010 -0.00016
Na7 -0.00020 0.00004 -0.00122
Na8 -0.00065 0.00056 -0.00048
Na9 0.00049 -0.00042 0.00030
Cu1 0.00094 -0.00032 0.00135
Cu2 -0.03155 0.01190 0.00344
Cu3 -0.01073 -0.01513 0.01131
Cu4 0.00010 0.00066 0.00086
Cu5 0.00153 -0.00076 0.00076
Cu6 -0.01154 -0.01268 -0.01101
Cu7 0.00416 0.00104 0.00133
Cu8 -0.00052 0.00022 -0.00110
Cu9 -0.00042 -0.00103 0.00147
Cu10 -0.00181 -0.00008 -0.00172
Cu11 0.00017 0.00007 0.00011
Cu12 0.12461 0.01644 0.00956
Ga1 -0.00036 0.00008 -0.00099
Ga2 0.00233 0.00356 -0.00323
Ga3 0.00171 -0.00044 0.00078
Ga4 0.00111 -0.00073 0.00207
Ga5 -0.00193 -0.00031 0.00091
Ga6 -0.00082 0.00190 -0.00057
Ga7 0.00034 0.00079 0.00116
Ga8 -0.00144 0.00020 -0.00308
Ga9 -0.03431 0.01502 -0.01326
In1 -0.00117 -0.00121 0.00056
In2 -0.00192 0.00017 0.00151
In3 -0.01935 -0.00750 0.01922
In4 0.00007 -0.00086 -0.00040
In5 0.00027 0.00176 0.00010
In6 0.00115 0.00038 0.00163
In7 -0.00098 -0.00104 -0.00064
In8 -0.00067 0.00047 0.00058
In9 -0.02020 -0.01149 -0.02038

Cu12 moved by -0.00303 0.01469 0.00002
Li1 0.00068 -0.00063 -0.00046
Li2 0.00174 -0.00001 0.00205
Li3 -0.00046 -0.00118 -0.00032
Li4 0.00140 -0.00073 -0.00049
Li5 -0.00081 -0.00039 -0.00062
Li6 0.00030 0.00066 -0.00074
Li7 -0.00184 0.00188 0.00102
Li8 0.00019 -0.00052 0.00080
Li9 -0.00039 -0.00020 0.00109
C1 0.03682 -0.00228 -0.01017
C2 -0.03705 0.00133 0.01007
C3 -0.00186 0.00612 0.00397
C4 -0.00024 -0.00430 -0.00522
C5 -0.00008 0.00050 0.00118
C6 -0.00113 -0.00075 0.00123
C7 -0.00574 0.00234 0.00669
C8 0.00713 -0.00346 -0.00912
C9 -0.00125 -0.00017 0.00026
C10 0.00216 0.00123 0.00007
C11 0.00067 -0.00094 -0.00046
C12 0.00119 0.00174 -0.00052
Na1 0.00029 -0.00001 0.00068
Na2 0.00026 0.00024 -0.00131
Na3 -0.00007 0.00013 0.00063
Na4 -0.00060 -0.00100 0.00010
Na5 0.00045 -0.00022 -0.00145
Na6 0.00045 0.00003 -0.00011
Na7 -0.00019 0.00007 -0.00118
Na8 -0.00070 0.00055 -0.00054
Na9 0.00046 -0.00041 0.00044
Cu1 0.00015 -0.00180 0.00167
Cu2 -0.01938 0.00545 0.00198
Cu3 0.01381 0.00516 -0.00693
Cu4 -0.00067 -0.00011 0.00000
Cu5 0.00159 0.00121 0.00119
Cu6 0.00958 0.00460 0.00588
Cu7 0.00023 0.02602 0.00557
Cu8 -0.00183 -0.00021 -0.00025
Cu9 0.00042 -0.00114 0.00124
Cu10 -0.00165 -0.00028 -0.00139
Cu11 0.00048 -0.00022 -0.00007
Cu12 0.01016 -0.08303 0.00494
Ga1 0.00020 0.00076 -0.00111
Ga2 -0.00487 0.02690 -0.01378
Ga3 0.00194 -0.00016 0.00063
Ga4 0.00099 0.00325 0.00699
Ga5 -0.00126 0.00204 -0.00035
Ga6 -0.00105 0.00244 -0.00074
Ga7 0.00051 0.00085 0.00132
Ga8 -0.00020 -0.00086 -0.00213
Ga9 -0.02234 0.00774 -0.00841
In1 -0.00078 -0.00065 0.00077
In2 -0.00084 0.00077 0.00150
In3 0.00577 -0.00086 -0.00250
In4 0.00025 -0.00067 -0.00008
In5 0.00127 0.00178 -0.00023
In6 0.00038 -0.00072 0.00148
In7 -0.00010 -0.00040 -0.00033
In8 -0.00070 0.00101 0.00035
In9 0.00619 0.00148 0.00506

Cu12 moved by 0.00303 -0.01469 -0.00002
Li1 0.00066 -0.00064 -0.00042
Li2 0.00127 -0.00084 0.00102
Li3 -0.00114 -0.00002 0.00146
Li4 0.00135 -0.00067 -0.00045
Li5 -0.00079 -0.00039 -0.00059
Li6 0.00026 0.00061 -0.00068
Li7 -0.00121 0.00211 0.00124
Li8 0.00021 -0.00055 0.00086
Li9 -0.00029 -0.00056 0.00102
C1 0.03682 -0.00226 -0.01029
C2 -0.03703 0.00134 0.01002
C3 -0.00212 0.00601 0.00413
C4 -0.00019 -0.00440 -0.00526
C5 -0.00005 0.00042 0.00115
C6 -0.00115 -0.00078 0.00113
C7 -0.00582 0.00235 0.00679
C8 0.00714 -0.00347 -0.00930
C9 -0.00122 -0.00021 0.00018
C10 0.00210 0.00124 0.00002
C11 0.00076 -0.00075 -0.00051
C12 0.00099 0.00165 -0.00081
Na1 0.00031 -0.00001 0.00061
Na2 0.00024 0.00022 -0.00126
Na3 0.00034 0.00017 0.00083
Na4 -0.00099 -0.00145 0.00063
Na5 0.00046 -0.00024 -0.00136
Na6 0.00045 0.00016 -0.00003
Na7 -0.00020 0.00005 -0.00112
Na8 -0.00062 0.00057 -0.00042
Na9 0.00045 -0.00043 0.00027
Cu1 -0.00186 0.00260 0.00112
Cu2 0.01777 -0.00253 -0.00366
Cu3 -0.01023 -0.00750 0.00625
Cu4 0.00008 -0.00041 0.00085
Cu5 0.00233 -0.00130 0.00037
Cu6 -0.01122 -0.00457 -0.00648
Cu7 0.00411 -0.02382 -0.00461
Cu8 -0.00022 -0.00013 -0.00117
Cu9 -0.00168 -0.00128 0.00182
Cu10 -0.00093 0.00052 -0.00186
Cu11 0.00100 0.00023 -0.00041
Cu12 -0.01167 0.08700 -0.00279
Ga1 0.00042 -0.00043 -0.00138
Ga2 0.00592 -0.03005 0.01462
Ga3 0.00202 -0.00076 0.00053
Ga4 0.00276 -0.00797 -0.00520
Ga5 -0.00134 -0.00143 0.00132
Ga6 -0.00063 0.00119 -0.00077
Ga7 0.00077 0.00076 0.00132
Ga8 -0.00251 0.00168 -0.00413
Ga9 0.02033 -0.00658 0.00643
In1 -0.00075 -0.00158 0.00074
In2 -0.00099 -0.00087 0.00092
In3 -0.00564 0.00036 0.00407
In4 -0.00036 -0.00076 -0.00063
In5 0.00123 -0.00008 0.00038
In6 0.00092 0.00082 0.00085
In7 -0.00142 -0.00063 -0.00058
In8 0.00006 -0.00015 0.00055
In9 -0.00922 -0.00156 -0.00751

Cu12 moved by -0.00188 -0.00097 0.01485
Li1 0.00063 -0.00061 -0.00056
Li2 0.00178 -0.00018 0.00198
Li3 -0.00091 -0.00136 -0.00012
Li4 0.00137 -0.00070 -0.00059
Li5 -0.00076 -0.00038 -0.00075
Li6 0.00030 0.00061 -0.00085
Li7 -0.00157 0.00203 -0.00016
Li8 0.00016 -0.00058 0.00074
Li9 -0.00007 -0.00064 0.00134
C1 0.03688 -0.00225 -0.01013
C2 -0.03704 0.00135 0.01016
C3 -0.00195 0.00607 0.00402
C4 -0.00022 -0.00453 -0.00507
C5 -0.00005 0.00043 0.00136
C6 -0.00115 -0.00084 0.00124
C7 -0.00589 0.00185 0.00603
C8 0.00746 -0.00331 -0.00903
C9 -0.00128 -0.00017 0.00046
C10 0.00213 0.00131 0.00015
C11 0.00073 -0.00002 -0.00088
C12 0.00062 0.00131 -0.00106
Na1 0.00025 -0.00007 0.00058
Na2 0.00022 0.00021 -0.00144
Na3 0.00064 0.00044 0.00071
Na4 -0.00113 -0.00154 0.00087
Na5 0.00048 -0.00026 -0.00140
Na6 0.00046 0.00019 -0.00019
Na7 -0.00020 0.00014 -0.00132
Na8 -0.00063 0.00057 -0.00057
Na9 0.00048 -0.00051 0.00028
Cu1 -0.00133 0.00070 0.02479
Cu2 -0.00859 0.00436 -0.00250
Cu3 -0.01216 -0.01128 0.00701
Cu4 -0.00055 -0.00042 0.00047
Cu5 0.00186 0.00007 0.00093
Cu6 0.00654 0.00591 0.00244
Cu7 0.00085 0.00165 -0.00085
Cu8 -0.00039 0.00017 -0.00074
Cu9 -0.00118 -0.00137 0.00129
Cu10 -0.00120 -0.00016 -0.00172
Cu11 0.00063 -0.00017 0.00041
Cu12 0.00805 0.01202 -0.06430
Ga1 0.00084 0.00026 -0.00109
Ga2 0.00393 -0.01282 0.00323
Ga3 0.00183 -0.00099 0.00200
Ga4 0.00128 0.00073 0.00283
Ga5 -0.00186 -0.00011 0.00128
Ga6 -0.00103 0.00208 -0.00028
Ga7 0.00039 0.00124 0.00159
Ga8 -0.00276 0.00269 -0.00315
Ga9 0.01047 -0.00352 0.00140
In1 -0.00090 -0.00135 0.00182
In2 -0.00075 -0.00066 0.00167
In3 -0.01889 -0.00526 0.01579
In4 0.00006 -0.00096 -0.00075
In5 0.00085 0.00138 -0.00031
In6 0.00062 0.00081 0.00172
In7 -0.00085 -0.00062 -0.00047
In8 -0.00027 0.00049 0.00093
In9 0.01276 0.00655 0.00857

Cu12 moved by 0.00188 0.00097 -0.01485
Li1 0.00071 -0.00066 -0.00033
Li2 0.00124 -0.00066 0.00109
Li3 -0.00068 0.00013 0.00127
Li4 0.00138 -0.00071 -0.00035
Li5 -0.00085 -0.00040 -0.00046
Li6 0.00025 0.00066 -0.00057
Li7 -0.00148 0.00197 0.00239
Li8 0.00023 -0.00049 0.00092
Li9 -0.00062 -0.00012 0.00079
C1 0.03677 -0.00229 -0.01033
C2 -0.03704 0.00132 0.00993
C3 -0.00204 0.00606 0.00408
C4 -0.00021 -0.00417 -0.00542
C5 -0.00008 0.00049 0.00097
C6 -0.00113 -0.00069 0.00112
C7 -0.00568 0.00284 0.00745
C8 0.00680 -0.00363 -0.00938
C9 -0.00119 -0.00021 -0.00001
C10 0.00214 0.00115 -0.00005
C11 0.00069 -0.00167 -0.00009
C12 0.00156 0.00208 -0.00027
Na1 0.00034 0.00005 0.00072
Na2 0.00029 0.00026 -0.00113
Na3 -0.00038 -0.00013 0.00076
Na4 -0.00045 -0.00092 -0.00014
Na5 0.00043 -0.00020 -0.00142
Na6 0.00044 0.00001 0.00005
Na7 -0.00020 -0.00002 -0.00098
Na8 -0.00069 0.00056 -0.00039
Na9 0.00043 -0.00032 0.00042
Cu1 -0.00035 0.00005 -0.02404
Cu2 0.00623 -0.00139 0.00104
Cu3 0.01603 0.00934 -0.00772
Cu4 -0.00003 -0.00010 0.00038
Cu5 0.00204 -0.00014 0.00065
Cu6 -0.00803 -0.00593 -0.00282
Cu7 0.00351 -0.00165 0.00139
Cu8 -0.00166 -0.00050 -0.00066
Cu9 -0.00008 -0.00107 0.00178
Cu10 -0.00138 0.00041 -0.00150
Cu11 0.00083 0.00018 -0.00090
Cu12 -0.00897 -0.00791 0.06801
Ga1 -0.00023 0.00003 -0.00143
Ga2 -0.00315 0.01146 -0.00335
Ga3 0.00215 0.00009 -0.00083
Ga4 0.00242 -0.00529 -0.00085
Ga5 -0.00073 0.00073 -0.00029
Ga6 -0.00067 0.00153 -0.00123
Ga7 0.00089 0.00037 0.00105
Ga8 0.00007 -0.00195 -0.00310
Ga9 -0.01180 0.00467 -0.00296
In1 -0.00065 -0.00086 -0.00033
In2 -0.00106 0.00056 0.00075
In3 0.01804 0.00434 -0.01357
In4 -0.00018 -0.00047 0.00005
In5 0.00162 0.00030 0.00044
In6 0.00066 -0.00070 0.00059
In7 -0.00067 -0.00041 -0.00043
In8 -0.00038 0.00037 -0.00002
In9 -0.01547 -0.00633 -0.01089

Ga1 moved by 0.01500 0.00000 -0.00003
Li1 0.00066 -0.00066 -0.00048
Li2 0.00146 -0.00042 0.00155
Li3 -0.00075 -0.00041 0.00063
Li4 0.00135 -0.00071 -0.00047
Li5 -0.00080 -0.00041 -0.00065
Li6 0.00025 0.00068 -0.00074
Li7 -0.00131 0.00200 0.00102
Li8 0.00022 -0.00050 0.00081
Li9 -0.00049 -0.00029 0.00095
C1 0.03684 -0.00226 -0.01022
C2 -0.03702 0.00134 0.01017
C3 -0.00195 0.00613 0.00396
C4 -0.00021 -0.00426 -0.00521
C5 0.00006 0.00050 0.00107
C6 -0.00120 -0.00065 0.00147
C7 -0.00603 0.00213 0.00664
C8 0.00725 -0.00339 -0.00920
C9 -0.00120 -0.00032 0.00006
C10 0.00210 0.00118 0.00002
C11 0.00088 -0.00086 -0.00054
C12 0.00098 0.00166 -0.00058
Na1 0.00057 -0.00110 0.00259
Na2 0.00024 0.00023 -0.00134
Na3 0.00010 0.00004 0.00067
Na4 -0.00078 -0.00129 0.00037
Na5 0.00054 0.00004 -0.00165
Na6 0.00044 -0.00087 -0.00188
Na7 0.00000 0.00002 -0.00108
Na8 -0.00063 0.00055 -0.00052
Na9 0.00044 -0.00066 0.00038
Cu1 0.00168 -0.00455 -0.00275
Cu2 -0.00057 0.00167 0.00039
Cu3 0.00156 -0.00118 0.00053
Cu4 0.00204 -0.00323 0.00297
Cu5 0.00264 -0.00025 -0.00064
Cu6 0.00086 0.00065 -0.00133
Cu7 0.00225 0.00007 0.00031
Cu8 -0.00194 -0.00157 -0.00054
Cu9 -0.00032 -0.00076 0.00168
Cu10 -0.00149 0.00062 -0.00249
Cu11 0.01158 0.01464 0.01621
Cu12 0.00015 0.00189 0.00183
Ga1 -0.06636 -0.03894 -0.00813
Ga2 0.00047 -0.00080 0.00032
Ga3 0.00158 0.00007 0.00103
Ga4 -0.00074 -0.00054 -0.00498
Ga5 -0.00087 0.00095 0.00090
Ga6 0.02076 -0.00190 -0.00602
Ga7 0.01551 0.01606 0.02038
Ga8 -0.00106 0.00017 -0.00277
Ga9 -0.00033 0.00058 -0.00120
In1 -0.00102 -0.00200 0.00201
In2 -0.00101 0.00044 0.00063
In3 0.00053 -0.00080 0.00002
In4 0.01304 0.01747 -0.01476
In5 0.00106 0.00134 -0.00063
In6 -0.00220 0.00221 0.00023
In7 0.00202 -0.00060 -0.00064
In8 0.00037 0.00067 0.00059
In9 -0.00221 0.00019 -0.00111

Ga1 moved by -0.01500 0.00000 0.00003
Li1 0.00068 -0.00061 -0.00040
Li2 0.00156 -0.00043 0.00151
Li3 -0.00086 -0.00080 0.00053
Li4 0.00140 -0.00069 -0.00047
Li5 -0.00081 -0.00036 -0.00055
Li6 0.00031 0.00059 -0.00068
Li7 -0.00174 0.00199 0.00124
Li8 0.00017 -0.00057 0.00085
Li9 -0.00020 -0.00048 0.00115
C1 0.03680 -0.00228 -0.01024
C2 -0.03707 0.00133 0.00992
C3 -0.00204 0.00599 0.00414
C4 -0.00021 -0.00444 -0.00527
C5 -0.00019 0.00042 0.00126
C6 -0.00109 -0.00088 0.00088
C7 -0.00554 0.00256 0.00683
C8 0.00702 -0.00354 -0.00921
C9 -0.00127 -0.00006 0.00039
C10 0.00216 0.00129 0.00007
C11 0.00055 -0.00083 -0.00044
C12 0.00120 0.00173 -0.00075
Na1 0.00003 0.00110 -0.00132
Na2 0.00027 0.00023 -0.00123
Na3 0.00019 0.00027 0.00079
Na4 -0.00082 -0.00116 0.00037
Na5 0.00036 -0.00049 -0.00116
Na6 0.00045 0.00105 0.00172
Na7 -0.00039 0.00010 -0.00122
Na8 -0.00069 0.00058 -0.00044
Na9 0.00047 -0.00018 0.00033
Cu1 -0.00332 0.00546 0.00550
Cu2 -0.00173 0.00127 -0.00198
Cu3 0.00173 -0.00121 -0.00108
Cu4 -0.00244 0.00257 -0.00186
Cu5 0.00130 0.00016 0.00223
Cu6 -0.00222 -0.00056 0.00093
Cu7 0.00211 0.00005 0.00024
Cu8 -0.00012 0.00123 -0.00086
Cu9 -0.00091 -0.00173 0.00142
Cu10 -0.00107 -0.00035 -0.00076
Cu11 -0.00978 -0.01398 -0.01601
Cu12 -0.00118 0.00184 0.00058
Ga1 0.06772 0.03854 0.00562
Ga2 0.00020 -0.00031 -0.00041
Ga3 0.00237 -0.00100 0.00012
Ga4 0.00444 -0.00382 0.00700
Ga5 -0.00172 -0.00035 0.00011
Ga6 -0.02356 0.00559 0.00477
Ga7 -0.01463 -0.01506 -0.01846
Ga8 -0.00160 0.00062 -0.00352
Ga9 -0.00092 0.00055 -0.00045
In1 -0.00051 -0.00019 -0.00049
In2 -0.00079 -0.00053 0.00180
In3 -0.00046 0.00019 0.00165
In4 -0.01301 -0.01836 0.01363
In5 0.00139 0.00035 0.00075
In6 0.00351 -0.00198 0.00205
In7 -0.00360 -0.00047 -0.00028
In8 -0.00102 0.00019 0.00033
In9 -0.00088 -0.00016 -0.00134

Ga1 moved by -0.00303 0.01469 0.00002
Li1 0.00068 -0.00064 -0.00044
Li2 0.00178 -0.00026 0.00149
Li3 -0.00083 -0.00082 0.00058
Li4 0.00137 -0.00070 -0.00045
Li5 -0.00082 -0.00039 -0.00058
Li6 0.00026 0.00063 -0.00073
Li7 -0.00161 0.00190 0.00115
Li8 0.00020 -0.00054 0.00081
Li9 -0.00032 -0.00045 0.00091
C1 0.03694 -0.00215 -0.01032
C2 -0.03694 0.00139 0.01025
C3 -0.00205 0.00601 0.00404
C4 -0.00024 -0.00437 -0.00528
C5 -0.00005 0.00043 0.00110
C6 -0.00125 -0.00069 0.00104
C7 -0.00569 0.00237 0.00661
C8 0.00711 -0.00339 -0.00923
C9 -0.00122 -0.00021 0.00026
C10 0.00214 0.00123 0.00003
C11 0.00071 -0.00075 -0.00048
C12 0.00110 0.00160 -0.00061
Na1 -0.00107 0.00044 -0.00142
Na2 0.00027 0.00029 -0.00130
Na3 0.00030 0.00025 0.00073
Na4 -0.00098 -0.00112 0.00033
Na5 0.00073 -0.00020 -0.00146
Na6 -0.00046 0.00046 0.00198
Na7 -0.00022 0.00019 -0.00102
Na8 -0.00064 0.00054 -0.00039
Na9 0.00045 -0.00044 0.00042
Cu1 -0.00745 0.00864 0.00980
Cu2 -0.00088 0.00134 -0.00029
Cu3 0.00162 -0.00068 0.00001
Cu4 -0.00355 0.00144 -0.00018
Cu5 0.00220 0.00089 -0.00014
Cu6 -0.00058 -0.00041 0.00025
Cu7 0.00250 -0.00008 0.00032
Cu8 -0.00157 -0.00076 -0.00047
Cu9 -0.00030 -0.00099 0.00213
Cu10 -0.00089 0.00075 -0.00294
Cu11 0.01266 0.00629 0.01085
Cu12 -0.00057 0.00247 0.00125
Ga1 -0.02421 -0.06620 -0.00857
Ga2 0.00002 -0.00063 0.00057
Ga3 0.00057 0.00394 0.00115
Ga4 0.00464 -0.00597 -0.00247
Ga5 -0.00186 0.00165 0.00013
Ga6 -0.00649 0.00030 -0.00035
Ga7 0.01213 0.00594 0.01119
Ga8 -0.00118 0.00093 -0.00399
Ga9 -0.00064 0.00046 -0.00050
In1 -0.00101 0.00099 0.00107
In2 -0.00090 0.00018 0.00176
In3 0.00010 -0.00033 0.00136
In4 0.01401 0.01181 -0.01468
In5 0.00133 0.00099 -0.00013
In6 0.00270 0.02380 -0.00409
In7 -0.00057 0.00222 -0.00014
In8 0.00004 0.00035 0.00021
In9 -0.00151 0.00008 -0.00127

Ga1 moved by 0.00303 -0.01469 -0.00002
Li1 0.00066 -0.00063 -0.00044
Li2 0.00125 -0.00059 0.00158
Li3 -0.00078 -0.00038 0.00058
Li4 0.00138 -0.00070 -0.00049
Li5 -0.00079 -0.00038 -0.00062
Li6 0.00029 0.00064 -0.00069
Li7 -0.00144 0.00209 0.00112
Li8 0.00019 -0.00053 0.00085
Li9 -0.00036 -0.00031 0.00121
C1 0.03671 -0.00238 -0.01014
C2 -0.03714 0.00128 0.00984
C3 -0.00193 0.00612 0.00406
C4 -0.00019 -0.00433 -0.00520
C5 -0.00007 0.00049 0.00122
C6 -0.00103 -0.00084 0.00131
C7 -0.00587 0.00231 0.00685
C8 0.00715 -0.00354 -0.00919
C9 -0.00124 -0.00017 0.00018
C10 0.00213 0.00124 0.00006
C11 0.00072 -0.00094 -0.00050
C12 0.00108 0.00179 -0.00072
Na1 0.00164 -0.00046 0.00266
Na2 0.00024 0.00018 -0.00127
Na3 -0.00002 0.00006 0.00074
Na4 -0.00061 -0.00133 0.00040
Na5 0.00018 -0.00026 -0.00135
Na6 0.00138 -0.00026 -0.00217
Na7 -0.00018 -0.00008 -0.00127
Na8 -0.00068 0.00059 -0.00057
Na9 0.00045 -0.00040 0.00028
Cu1 0.00539 -0.00743 -0.00655
Cu2 -0.00142 0.00161 -0.00130
Cu3 0.00169 -0.00169 -0.00055
Cu4 0.00312 -0.00201 0.00123
Cu5 0.00170 -0.00098 0.00172
Cu6 -0.00076 0.00048 -0.00070
Cu7 0.00186 0.00020 0.00024
Cu8 -0.00046 0.00040 -0.00094
Cu9 -0.00095 -0.00140 0.00097
Cu10 -0.00169 -0.00050 -0.00026
Cu11 -0.01089 -0.00630 -0.01104
Cu12 -0.00046 0.00126 0.00118
Ga1 0.02463 0.06710 0.00553
Ga2 0.00066 -0.00049 -0.00067
Ga3 0.00339 -0.00480 0.00000
Ga4 -0.00100 0.00172 0.00438
Ga5 -0.00072 -0.00107 0.00089
Ga6 0.00484 0.00326 -0.00120
Ga7 -0.01107 -0.00421 -0.00870
Ga8 -0.00150 -0.00016 -0.00225
Ga9 -0.00063 0.00066 -0.00113
In1 -0.00053 -0.00316 0.00043
In2 -0.00089 -0.00026 0.00067
In3 -0.00003 -0.00029 0.00031
In4 -0.01373 -0.01312 0.01358
In5 0.00114 0.00070 0.00026
In6 -0.00161 -0.02492 0.00673
In7 -0.00094 -0.00326 -0.00079
In8 -0.00067 0.00048 0.00067
In9 -0.00156 -0.00005 -0.00119

Ga1 moved by -0.00188 -0.00097 0.01485
Li1 0.00065 -0.00063 -0.00048
Li2 0.00118 -0.00024 0.00159
Li3 -0.00079 -0.00031 0.00054
Li4 0.00146 -0.00062 -0.00065
Li5 -0.00077 -0.00039 -0.00068
Li6 0.00040 0.00053 -0.00080
Li7 -0.00169 0.00192 0.00105
Li8 0.00011 -0.00061 0.00075
Li9 -0.00010 -0.00047 0.00110
C1 0.03674 -0.00215 -0.01007
C2 -0.03734 0.00151 0.00973
C3 -0.00190 0.00600 0.00418
C4 -0.00019 -0.00437 -0.00508
C5 0.00017 0.00041 0.00116
C6 -0.00102 -0.00115 0.00120
C7 -0.00562 0.00236 0.00680
C8 0.00701 -0.00355 -0.00908
C9 -0.00135 -0.00012 0.00065
C10 0.00227 0.00131 0.00022
C11 0.00070 -0.00068 -0.00058
C12 0.00107 0.00168 -0.00070
Na1 0.00227 -0.00155 0.00299
Na2 0.00028 0.00016 -0.00143
Na3 0.00001 0.00002 0.00066
Na4 -0.00061 -0.00135 0.00023
Na5 0.00003 -0.00070 -0.00125
Na6 -0.00163 0.00198 0.00288
Na7 0.00018 0.00045 -0.00135
Na8 -0.00077 0.00069 -0.00075
Na9 0.00062 -0.00040 0.00052
Cu1 -0.00770 0.01036 0.01007
Cu2 -0.00143 0.00163 0.00124
Cu3 0.00209 -0.00071 -0.00004
Cu4 0.00450 -0.00317 0.00515
Cu5 0.00133 -0.00035 0.00156
Cu6 -0.00190 0.00008 0.00210
Cu7 0.00231 -0.00008 0.00043
Cu8 -0.00133 0.00013 -0.00066
Cu9 -0.00089 -0.00085 0.00132
Cu10 -0.00152 -0.00124 0.00004
Cu11 0.01631 0.01278 0.00750
Cu12 -0.00086 0.00191 0.00127
Ga1 0.00422 0.00118 -0.08959
Ga2 0.00047 -0.00002 -0.00192
Ga3 0.00235 -0.00017 0.00056
Ga4 -0.00684 -0.00889 0.03573
Ga5 -0.00136 -0.00065 0.00017
Ga6 -0.00628 0.00207 -0.00373
Ga7 0.01535 0.01243 0.01509
Ga8 -0.00169 -0.00043 -0.00175
Ga9 -0.00037 0.00028 -0.00042
In1 -0.00045 -0.00132 0.00081
In2 -0.00136 0.00017 0.00145
In3 -0.00010 -0.00006 0.00120
In4 -0.01543 -0.01893 0.01130
In5 0.00167 0.00063 0.00021
In6 0.00021 -0.00689 -0.00128
In7 -0.00109 -0.00046 -0.00050
In8 -0.00028 0.00062 0.00077
In9 -0.00126 0.00021 -0.00160

Ga1 moved by 0.00188 0.00097 -0.01485
Li1 0.00069 -0.00064 -0.00040
Li2 0.00185 -0.00061 0.00147
Li3 -0.00082 -0.00089 0.00061
Li4 0.00129 -0.00078 -0.00030
Li5 -0.00084 -0.00039 -0.00052
Li6 0.00016 0.00074 -0.00062
Li7 -0.00135 0.00207 0.00120
Li8 0.00028 -0.00046 0.00091
Li9 -0.00059 -0.00029 0.00102
C1 0.03690 -0.00240 -0.01038
C2 -0.03674 0.00117 0.01036
C3 -0.00208 0.00613 0.00392
C4 -0.00023 -0.00433 -0.00540
C5 -0.00030 0.00051 0.00116
C6 -0.00126 -0.00038 0.00116
C7 -0.00594 0.00232 0.00667
C8 0.00726 -0.00339 -0.00934
C9 -0.00111 -0.00026 -0.00020
C10 0.00199 0.00115 -0.00012
C11 0.00073 -0.00102 -0.00040
C12 0.00111 0.00171 -0.00063
Na1 -0.00173 0.00160 -0.00178
Na2 0.00023 0.00031 -0.00114
Na3 0.00027 0.00030 0.00081
Na4 -0.00099 -0.00110 0.00049
Na5 0.00088 0.00024 -0.00157
Na6 0.00260 -0.00186 -0.00313
Na7 -0.00057 -0.00033 -0.00095
Na8 -0.00055 0.00043 -0.00022
Na9 0.00028 -0.00043 0.00019
Cu1 0.00571 -0.00909 -0.00711
Cu2 -0.00086 0.00133 -0.00280
Cu3 0.00123 -0.00168 -0.00051
Cu4 -0.00480 0.00251 -0.00405
Cu5 0.00256 0.00025 0.00003
Cu6 0.00051 0.00000 -0.00251
Cu7 0.00204 0.00020 0.00013
Cu8 -0.00070 -0.00048 -0.00075
Cu9 -0.00035 -0.00162 0.00178
Cu10 -0.00106 0.00148 -0.00325
Cu11 -0.01441 -0.01240 -0.00792
Cu12 -0.00017 0.00183 0.00116
Ga1 -0.00364 -0.00148 0.08519
Ga2 0.00020 -0.00109 0.00180
Ga3 0.00163 -0.00077 0.00057
Ga4 0.01001 0.00421 -0.03170
Ga5 -0.00123 0.00126 0.00082
Ga6 0.00456 0.00155 0.00209
Ga7 -0.01449 -0.01113 -0.01245
Ga8 -0.00099 0.00120 -0.00451
Ga9 -0.00088 0.00087 -0.00123
In1 -0.00110 -0.00089 0.00069
In2 -0.00042 -0.00026 0.00098
In3 0.00017 -0.00057 0.00044
In4 0.01582 0.01811 -0.01219
In5 0.00078 0.00106 -0.00008
In6 0.00109 0.00702 0.00346
In7 -0.00041 -0.00055 -0.00044
In8 -0.00037 0.00023 0.00014
In9 -0.00181 -0.00018 -0.00085

Ga2 moved by 0.01500 0.00000 -0.00003
Li1 0.00067 -0.00061 -0.00053
Li2 0.00130 -0.00034 0.00149
Li3 -0.00042 -0.00007 0.00079
Li4 0.00135 -0.00067 -0.00051
Li5 -0.00081 -0.00036 -0.00068
Li6 0.00025 0.00060 -0.00075
Li7 -0.00170 0.00132 0.00088
Li8 0.00023 -0.00059 0.00076
Li9 -0.00032 -0.00054 0.00123
C1 0.03684 -0.00226 -0.01009
C2 -0.03708 0.00134 0.01011
C3 -0.00186 0.00583 0.00417
C4 -0.00028 -0.00437 -0.00509
C5 -0.00004 0.00045 0.00123
C6 -0.00117 -0.00075 0.00126
C7 -0.00590 0.00254 0.00672
C8 0.00720 -0.00346 -0.00923
C9 -0.00121 -0.00023 0.00031
C10 0.00215 0.00126 0.00007
C11 0.00074 -0.00083 -0.00030
C12 0.00122 0.00165 -0.00024
Na1 0.00035 -0.00004 0.00049
Na2 0.00028 0.00023 -0.00132
Na3 0.00160 -0.00020 0.00312
Na4 -0.00002 0.00063 -0.00383
Na5 0.00043 -0.00019 -0.00156
Na6 0.00047 0.00003 -0.00019
Na7 -0.00020 0.00008 -0.00119
Na8 -0.00064 0.00058 -0.00051
Na9 0.00038 -0.00040 0.00022
Cu1 -0.00075 0.00045 0.00178
Cu2 0.00491 0.00511 -0.00294
Cu3 0.00229 -0.00058 -0.00034
Cu4 0.00081 -0.00006 -0.00103
Cu5 0.00136 0.00050 -0.00022
Cu6 0.00065 0.00125 -0.00093
Cu7 0.00443 -0.00060 0.00101
Cu8 -0.00074 -0.00021 -0.00048
Cu9 -0.00105 -0.00116 0.00134
Cu10 -0.00189 -0.00015 -0.00154
Cu11 0.00024 -0.00032 -0.00039
Cu12 -0.00251 -0.00406 0.00413
Ga1 0.00043 -0.00014 -0.00111
Ga2 -0.03109 0.02306 0.00756
Ga3 0.00178 -0.00006 0.00060
Ga4 -0.00459 -0.00301 -0.00504
Ga5 -0.00088 -0.00012 -0.00015
Ga6 -0.00124 0.00171 -0.00056
Ga7 0.00030 0.00097 0.00089
Ga8 0.00123 -0.01458 0.00435
Ga9 -0.00156 -0.00043 -0.00051
In1 -0.00073 -0.00096 0.00099
In2 0.01204 -0.00200 -0.00035
In3 0.01354 -0.00845 -0.00409
In4 -0.00030 -0.00061 -0.00030
In5 0.00037 0.00269 0.00031
In6 0.00069 0.00023 0.00102
In7 -0.00029 -0.00083 -0.00047
In8 -0.00030 0.00042 0.00018
In9 -0.00096 0.00129 -0.00073

Ga2 moved by -0.01500 0.00000 0.00003
Li1 0.00067 -0.00067 -0.00035
Li2 0.00173 -0.00052 0.00159
Li3 -0.00118 -0.00112 0.00036
Li4 0.00140 -0.00073 -0.00043
Li5 -0.00079 -0.00042 -0.00052
Li6 0.00030 0.00067 -0.00066
Li7 -0.00134 0.00266 0.00137
Li8 0.00017 -0.00048 0.00090
Li9 -0.00038 -0.00022 0.00089
C1 0.03681 -0.00228 -0.01037
C2 -0.03701 0.00133 0.00997
C3 -0.00212 0.00629 0.00392
C4 -0.00015 -0.00432 -0.00539
C5 -0.00008 0.00047 0.00109
C6 -0.00111 -0.00078 0.00110
C7 -0.00569 0.00213 0.00674
C8 0.00708 -0.00348 -0.00919
C9 -0.00126 -0.00016 0.00013
C10 0.00212 0.00120 0.00002
C11 0.00069 -0.00087 -0.00068
C12 0.00096 0.00175 -0.00108
Na1 0.00025 0.00002 0.00081
Na2 0.00022 0.00024 -0.00125
Na3 -0.00132 0.00050 -0.00160
Na4 -0.00153 -0.00309 0.00458
Na5 0.00047 -0.00027 -0.00125
Na6 0.00043 0.00017 0.00005
Na7 -0.00019 0.00004 -0.00110
Na8 -0.00068 0.00055 -0.00045
Na9 0.00052 -0.00044 0.00049
Cu1 -0.00093 0.00033 0.00086
Cu2 -0.00690 -0.00181 0.00108
Cu3 0.00103 -0.00180 -0.00021
Cu4 -0.00139 -0.00047 0.00189
Cu5 0.00255 -0.00057 0.00182
Cu6 -0.00205 -0.00114 0.00043
Cu7 -0.00007 0.00071 -0.00044
Cu8 -0.00131 -0.00015 -0.00093
Cu9 -0.00018 -0.00132 0.00177
Cu10 -0.00067 0.00039 -0.00170
Cu11 0.00123 0.00033 -0.00008
Cu12 0.00151 0.00774 -0.00173
Ga1 0.00017 0.00047 -0.00138
Ga2 0.03188 -0.02471 -0.00785
Ga3 0.00217 -0.00084 0.00056
Ga4 0.00805 -0.00135 0.00744
Ga5 -0.00172 0.00070 0.00111
Ga6 -0.00044 0.00191 -0.00095
Ga7 0.00097 0.00065 0.00173
Ga8 -0.00405 0.01530 -0.01056
Ga9 0.00032 0.00158 -0.00116
In1 -0.00079 -0.00127 0.00053
In2 -0.01352 0.00162 0.00264
In3 -0.01408 0.00844 0.00599
In4 0.00018 -0.00082 -0.00043
In5 0.00210 -0.00097 -0.00020
In6 0.00060 -0.00013 0.00130
In7 -0.00122 -0.00020 -0.00044
In8 -0.00033 0.00044 0.00073
In9 -0.00212 -0.00127 -0.00172

Ga2 moved by -0.00303 0.01469 0.00002
Li1 0.00065 -0.00068 -0.00054
Li2 0.00249 -0.00028 0.00159
Li3 -0.00170 -0.00037 0.00096
Li4 0.00133 -0.00059 -0.00053
Li5 -0.00079 -0.00045 -0.00069
Li6 0.00020 0.00058 -0.00071
Li7 -0.00115 0.00203 0.00197
Li8 0.00026 -0.00061 0.00086
Li9 -0.00038 -0.00058 0.00080
C1 0.03683 -0.00225 -0.01019
C2 -0.03701 0.00139 0.01012
C3 -0.00233 0.00573 0.00419
C4 -0.00017 -0.00428 -0.00513
C5 -0.00001 0.00038 0.00122
C6 -0.00114 -0.00077 0.00125
C7 -0.00558 0.00219 0.00630
C8 0.00708 -0.00352 -0.00933
C9 -0.00122 -0.00023 0.00027
C10 0.00208 0.00127 0.00010
C11 0.00063 -0.00071 -0.00057
C12 0.00103 0.00219 -0.00028
Na1 0.00026 0.00004 0.00059
Na2 0.00024 0.00024 -0.00133
Na3 -0.00076 -0.00018 -0.00020
Na4 0.00057 -0.00136 -0.00238
Na5 0.00050 -0.00027 -0.00143
Na6 0.00041 0.00019 -0.00008
Na7 -0.00017 0.00005 -0.00124
Na8 -0.00062 0.00072 -0.00049
Na9 0.00050 -0.00051 0.00029
Cu1 -0.00080 0.00088 -0.00042
Cu2 0.00194 0.00419 -0.00371
Cu3 0.00185 0.00151 -0.00048
Cu4 -0.00071 -0.00024 0.00104
Cu5 0.00305 -0.00063 0.00063
Cu6 0.00001 -0.00042 0.00093
Cu7 0.00161 0.00187 -0.00134
Cu8 -0.00069 0.00025 -0.00135
Cu9 -0.00089 -0.00270 0.00142
Cu10 -0.00112 0.00167 -0.00064
Cu11 0.00102 0.00009 0.00023
Cu12 -0.00431 0.03173 -0.01058
Ga1 0.00004 0.00011 -0.00080
Ga2 0.03004 -0.08376 0.03431
Ga3 0.00212 -0.00109 -0.00013
Ga4 0.00304 -0.00970 -0.00500
Ga5 -0.00273 0.00081 0.00065
Ga6 -0.00046 0.00148 -0.00157
Ga7 0.00119 0.00104 0.00133
Ga8 -0.01607 0.04092 -0.02070
Ga9 -0.00150 0.00309 -0.00136
In1 -0.00087 -0.00118 0.00028
In2 -0.00681 -0.00121 0.00206
In3 -0.01415 0.00470 0.00723
In4 0.00051 -0.00032 -0.00015
In5 0.00403 0.00445 -0.00048
In6 0.00082 0.00015 0.00213
In7 -0.00141 -0.00028 -0.00036
In8 -0.00029 0.00049 0.00038
In9 -0.00050 0.00273 0.00088

Ga2 moved by 0.00303 -0.01469 -0.00002
Li1 0.00069 -0.00058 -0.00034
Li2 0.00054 -0.00059 0.00147
Li3 0.00010 -0.00085 0.00020
Li4 0.00143 -0.00082 -0.00041
Li5 -0.00082 -0.00032 -0.00051
Li6 0.00035 0.00068 -0.00071
Li7 -0.00190 0.00196 0.00030
Li8 0.00013 -0.00046 0.00080
Li9 -0.00031 -0.00019 0.00131
C1 0.03682 -0.00229 -0.01027
C2 -0.03708 0.00128 0.00997
C3 -0.00166 0.00641 0.00390
C4 -0.00026 -0.00442 -0.00536
C5 -0.00012 0.00054 0.00110
C6 -0.00114 -0.00076 0.00110
C7 -0.00599 0.00249 0.00716
C8 0.00719 -0.00341 -0.00909
C9 -0.00125 -0.00015 0.00017
C10 0.00219 0.00120 -0.00001
C11 0.00080 -0.00098 -0.00041
C12 0.00115 0.00120 -0.00104
Na1 0.00033 -0.00006 0.00071
Na2 0.00027 0.00023 -0.00124
Na3 0.00102 0.00052 0.00164
Na4 -0.00215 -0.00103 0.00307
Na5 0.00041 -0.00019 -0.00138
Na6 0.00049 0.00000 -0.00006
Na7 -0.00022 0.00007 -0.00105
Na8 -0.00070 0.00041 -0.00047
Na9 0.00040 -0.00033 0.00042
Cu1 -0.00088 -0.00010 0.00306
Cu2 -0.00414 -0.00122 0.00207
Cu3 0.00146 -0.00390 -0.00007
Cu4 0.00012 -0.00027 -0.00015
Cu5 0.00086 0.00054 0.00090
Cu6 -0.00140 0.00051 -0.00140
Cu7 0.00276 -0.00172 0.00194
Cu8 -0.00137 -0.00060 -0.00006
Cu9 -0.00035 0.00022 0.00169
Cu10 -0.00138 -0.00167 -0.00283
Cu11 0.00048 -0.00008 -0.00071
Cu12 0.00295 -0.02594 0.01205
Ga1 0.00057 0.00023 -0.00172
Ga2 -0.02963 0.08301 -0.03458
Ga3 0.00183 0.00018 0.00129
Ga4 0.00052 0.00521 0.00747
Ga5 0.00015 -0.00022 0.00030
Ga6 -0.00121 0.00214 0.00005
Ga7 0.00006 0.00059 0.00132
Ga8 0.01431 -0.04252 0.01547
Ga9 0.00020 -0.00191 -0.00034
In1 -0.00067 -0.00104 0.00124
In2 0.00513 0.00117 0.00034
In3 0.01370 -0.00515 -0.00538
In4 -0.00063 -0.00111 -0.00056
In5 -0.00162 -0.00279 0.00061
In6 0.00047 -0.00006 0.00018
In7 -0.00010 -0.00075 -0.00053
In8 -0.00035 0.00037 0.00053
In9 -0.00254 -0.00267 -0.00329

Ga2 moved by -0.00188 -0.00097 0.01485
Li1 0.00071 -0.00057 -0.00043
Li2 0.00131 -0.00086 0.00178
Li3 -0.00090 -0.00075 0.00074
Li4 0.00138 -0.00080 -0.00044
Li5 -0.00085 -0.00030 -0.00061
Li6 0.00025 0.00064 -0.00076
Li7 -0.00111 0.00197 0.00140
Li8 0.00022 -0.00053 0.00081
Li9 -0.00061 -0.00021 0.00104
C1 0.03680 -0.00238 -0.01024
C2 -0.03696 0.00125 0.01014
C3 -0.00193 0.00624 0.00365
C4 -0.00020 -0.00423 -0.00524
C5 -0.00015 0.00055 0.00113
C6 -0.00109 -0.00077 0.00121
C7 -0.00573 0.00190 0.00643
C8 0.00712 -0.00335 -0.00912
C9 -0.00127 -0.00009 0.00017
C10 0.00213 0.00122 0.00005
C11 0.00102 -0.00073 -0.00019
C12 0.00082 0.00152 -0.00031
Na1 0.00024 0.00013 0.00085
Na2 0.00022 0.00023 -0.00120
Na3 0.00235 -0.00016 0.00366
Na4 -0.00540 -0.00500 0.01129
Na5 0.00052 -0.00016 -0.00143
Na6 0.00047 0.00001 0.00008
Na7 -0.00021 0.00000 -0.00121
Na8 -0.00064 0.00042 -0.00049
Na9 0.00046 -0.00047 0.00040
Cu1 -0.00040 -0.00031 0.00277
Cu2 -0.00785 -0.00381 0.00241
Cu3 0.00131 -0.00277 0.00019
Cu4 -0.00119 0.00026 0.00239
Cu5 0.00312 0.00065 0.00052
Cu6 0.00017 -0.00035 0.00017
Cu7 0.00164 -0.00024 -0.00007
Cu8 -0.00090 -0.00028 -0.00063
Cu9 -0.00052 -0.00010 0.00175
Cu10 -0.00224 0.00307 0.00036
Cu11 0.00025 -0.00005 -0.00021
Cu12 0.00311 -0.01276 0.00436
Ga1 0.00066 0.00090 -0.00306
Ga2 0.00993 0.03790 -0.08400
Ga3 0.00205 -0.00017 -0.00001
Ga4 -0.00471 -0.00737 0.05390
Ga5 -0.00137 0.00037 0.00010
Ga6 -0.00110 0.00172 -0.00044
Ga7 0.00083 0.00070 0.00237
Ga8 0.00726 -0.01567 0.00071
Ga9 0.00079 0.00032 -0.00020
In1 -0.00110 -0.00121 0.00084
In2 -0.00439 0.00123 -0.00078
In3 -0.00419 0.00225 0.00109
In4 0.00027 -0.00063 0.00034
In5 0.00124 0.00232 -0.00007
In6 0.00071 0.00033 0.00163
In7 -0.00119 -0.00083 -0.00054
In8 0.00013 0.00037 0.00074
In9 -0.00128 -0.00061 0.00001

Ga2 moved by 0.00188 0.00097 -0.01485
Li1 0.00062 -0.00070 -0.00045
Li2 0.00172 0.00000 0.00129
Li3 -0.00070 -0.00047 0.00042
Li4 0.00137 -0.00060 -0.00050
Li5 -0.00076 -0.00048 -0.00059
Li6 0.00031 0.00063 -0.00066
Li7 -0.00194 0.00202 0.00086
Li8 0.00017 -0.00054 0.00085
Li9 -0.00007 -0.00054 0.00107
C1 0.03684 -0.00216 -0.01021
C2 -0.03713 0.00142 0.00995
C3 -0.00206 0.00588 0.00445
C4 -0.00023 -0.00447 -0.00524
C5 0.00002 0.00037 0.00119
C6 -0.00120 -0.00076 0.00114
C7 -0.00583 0.00278 0.00704
C8 0.00715 -0.00358 -0.00929
C9 -0.00120 -0.00029 0.00027
C10 0.00214 0.00124 0.00004
C11 0.00042 -0.00096 -0.00078
C12 0.00135 0.00187 -0.00101
Na1 0.00036 -0.00016 0.00044
Na2 0.00029 0.00024 -0.00137
Na3 -0.00199 0.00046 -0.00212
Na4 0.00359 0.00237 -0.01011
Na5 0.00039 -0.00030 -0.00138
Na6 0.00043 0.00018 -0.00022
Na7 -0.00018 0.00012 -0.00108
Na8 -0.00068 0.00071 -0.00047
Na9 0.00044 -0.00037 0.00030
Cu1 -0.00128 0.00112 -0.00016
Cu2 0.00584 0.00701 -0.00411
Cu3 0.00201 0.00038 -0.00074
Cu4 0.00064 -0.00078 -0.00155
Cu5 0.00076 -0.00076 0.00102
Cu6 -0.00157 0.00047 -0.00061
Cu7 0.00271 0.00036 0.00066
Cu8 -0.00114 -0.00005 -0.00076
Cu9 -0.00071 -0.00237 0.00135
Cu10 -0.00031 -0.00295 -0.00361
Cu11 0.00125 0.00007 -0.00029
Cu12 -0.00422 0.01681 -0.00190
Ga1 -0.00005 -0.00059 0.00058
Ga2 -0.00979 -0.03937 0.08665
Ga3 0.00191 -0.00074 0.00118
Ga4 0.00862 0.00331 -0.05481
Ga5 -0.00121 0.00024 0.00090
Ga6 -0.00059 0.00190 -0.00107
Ga7 0.00043 0.00092 0.00024
Ga8 -0.00983 0.01625 -0.00711
Ga9 -0.00204 0.00080 -0.00147
In1 -0.00043 -0.00100 0.00068
In2 0.00259 -0.00131 0.00328
In3 0.00429 -0.00289 0.00052
In4 -0.00039 -0.00081 -0.00108
In5 0.00124 -0.00059 0.00021
In6 0.00058 -0.00023 0.00066
In7 -0.00033 -0.00019 -0.00037
In8 -0.00078 0.00049 0.00017
In9 -0.00184 0.00060 -0.00245

Ga3 moved by 0.01500 0.00000 -0.00003
Li1 0.00068 -0.00069 -0.00050
Li2 0.00149 -0.00050 0.00151
Li3 -0.00065 -0.00041 0.00048
Li4 0.00142 -0.00065 -0.00056
Li5 -0.00082 -0.00043 -0.00067
Li6 0.00031 0.00061 -0.00082
Li7 -0.00132 0.00215 0.00098
Li8 0.00017 -0.00054 0.00072
Li9 -0.00048 -0.00025 0.00092
C1 0.03686 -0.00222 -0.01024
C2 -0.03704 0.00139 0.01020
C3 -0.00187 0.00607 0.00407
C4 -0.00022 -0.00426 -0.00514
C5 -0.00008 0.00045 0.00116
C6 -0.00115 -0.00069 0.00122
C7 -0.00593 0.00215 0.00684
C8 0.00717 -0.00343 -0.00911
C9 -0.00116 -0.00026 0.00032
C10 0.00206 0.00112 0.00040
C11 0.00098 -0.00082 -0.00056
C12 0.00087 0.00165 -0.00064
Na1 0.00001 -0.00002 0.00126
Na2 0.00024 0.00028 -0.00165
Na3 0.00004 0.00003 0.00071
Na4 -0.00065 -0.00137 0.00035
Na5 0.00055 -0.00042 -0.00145
Na6 0.00060 0.00043 0.00007
Na7 -0.00021 0.00007 -0.00112
Na8 -0.00069 0.00061 -0.00061
Na9 0.00031 -0.00033 0.00032
Cu1 0.00832 0.01452 -0.00750
Cu2 -0.00095 0.00153 -0.00073
Cu3 -0.00146 -0.00220 0.00116
Cu4 0.00040 -0.00062 0.00010
Cu5 0.00292 0.00095 0.00168
Cu6 -0.00086 -0.00004 -0.00009
Cu7 0.00263 0.00007 -0.00048
Cu8 0.01083 0.00898 0.00612
Cu9 0.00889 -0.00449 -0.00572
Cu10 -0.00209 -0.00074 -0.00243
Cu11 0.00539 -0.01668 0.00621
Cu12 -0.00025 0.00188 0.00108
Ga1 -0.00008 -0.00135 -0.00103
Ga2 0.00013 -0.00044 0.00000
Ga3 -0.05449 0.01127 -0.00348
Ga4 0.00236 -0.00174 0.00003
Ga5 -0.00241 -0.00017 0.00085
Ga6 0.00034 0.00269 -0.00082
Ga7 -0.00006 -0.00053 0.00173
Ga8 -0.00115 0.00019 -0.00285
Ga9 0.00184 0.00072 0.00081
In1 0.01568 -0.00060 0.00241
In2 -0.00119 -0.00040 0.00123
In3 0.00053 -0.00033 0.00020
In4 0.00091 -0.00882 -0.00872
In5 0.00193 0.00058 -0.00016
In6 0.00345 -0.00048 0.00122
In7 -0.00195 0.00170 -0.00179
In8 0.00030 -0.00569 0.01306
In9 -0.00138 0.00050 -0.00072

Ga3 moved by -0.01500 0.00000 0.00003
Li1 0.00065 -0.00058 -0.00038
Li2 0.00153 -0.00035 0.00156
Li3 -0.00096 -0.00080 0.00068
Li4 0.00134 -0.00075 -0.00038
Li5 -0.00079 -0.00035 -0.00053
Li6 0.00024 0.00066 -0.00060
Li7 -0.00173 0.00185 0.00129
Li8 0.00023 -0.00053 0.00095
Li9 -0.00021 -0.00051 0.00119
C1 0.03679 -0.00232 -0.01021
C2 -0.03704 0.00128 0.00989
C3 -0.00211 0.00606 0.00403
C4 -0.00021 -0.00444 -0.00535
C5 -0.00004 0.00047 0.00116
C6 -0.00113 -0.00084 0.00113
C7 -0.00564 0.00253 0.00663
C8 0.00710 -0.00351 -0.00931
C9 -0.00131 -0.00012 0.00012
C10 0.00221 0.00134 -0.00031
C11 0.00045 -0.00088 -0.00042
C12 0.00131 0.00173 -0.00070
Na1 0.00059 0.00000 0.00003
Na2 0.00026 0.00019 -0.00091
Na3 0.00024 0.00028 0.00076
Na4 -0.00094 -0.00108 0.00038
Na5 0.00035 -0.00004 -0.00136
Na6 0.00030 -0.00024 -0.00022
Na7 -0.00018 0.00004 -0.00117
Na8 -0.00063 0.00051 -0.00035
Na9 0.00059 -0.00051 0.00039
Cu1 -0.01028 -0.01436 0.01052
Cu2 -0.00137 0.00143 -0.00083
Cu3 0.00473 -0.00016 -0.00192
Cu4 -0.00096 0.00008 0.00078
Cu5 0.00099 -0.00105 -0.00011
Cu6 -0.00049 0.00010 -0.00033
Cu7 0.00172 0.00006 0.00103
Cu8 -0.01232 -0.00880 -0.00701
Cu9 -0.01064 0.00224 0.00947
Cu10 -0.00050 0.00102 -0.00078
Cu11 -0.00399 0.01625 -0.00651
Cu12 -0.00079 0.00185 0.00133
Ga1 0.00071 0.00169 -0.00146
Ga2 0.00053 -0.00066 -0.00011
Ga3 0.05919 -0.01170 0.00363
Ga4 0.00127 -0.00260 0.00206
Ga5 -0.00018 0.00073 0.00010
Ga6 -0.00203 0.00091 -0.00066
Ga7 0.00133 0.00214 0.00090
Ga8 -0.00151 0.00058 -0.00342
Ga9 -0.00312 0.00037 -0.00242
In1 -0.01754 -0.00169 -0.00112
In2 -0.00061 0.00032 0.00118
In3 -0.00047 -0.00030 0.00145
In4 -0.00115 0.00733 0.00787
In5 0.00053 0.00110 0.00028
In6 -0.00215 0.00063 0.00108
In7 0.00040 -0.00279 0.00088
In8 -0.00085 0.00661 -0.01233
In9 -0.00170 -0.00047 -0.00171

Ga3 moved by -0.00303 0.01469 0.00002
Li1 0.00072 -0.00065 -0.00041
Li2 0.00144 -0.00043 0.00156
Li3 -0.00080 -0.00050 0.00068
Li4 0.00139 -0.00070 -0.00042
Li5 -0.00084 -0.00040 -0.00057
Li6 0.00024 0.00063 -0.00070
Li7 -0.00144 0.00207 0.00121
Li8 0.00023 -0.00054 0.00087
Li9 -0.00042 -0.00040 0.00132
C1 0.03673 -0.00220 -0.01014
C2 -0.03705 0.00136 0.00996
C3 -0.00207 0.00619 0.00392
C4 -0.00020 -0.00439 -0.00532
C5 -0.00009 0.00052 0.00104
C6 -0.00119 -0.00076 0.00108
C7 -0.00582 0.00230 0.00667
C8 0.00717 -0.00353 -0.00922
C9 -0.00120 -0.00030 0.00020
C10 0.00222 0.00132 -0.00012
C11 0.00068 -0.00082 -0.00044
C12 0.00105 0.00178 -0.00072
Na1 0.00055 -0.00024 0.00043
Na2 0.00038 0.00039 -0.00096
Na3 0.00003 0.00013 0.00083
Na4 -0.00069 -0.00134 0.00043
Na5 0.00032 -0.00009 -0.00151
Na6 0.00044 -0.00037 -0.00032
Na7 -0.00028 -0.00002 -0.00108
Na8 -0.00069 0.00059 -0.00045
Na9 0.00043 -0.00033 0.00005
Cu1 0.01168 0.01026 -0.00600
Cu2 -0.00118 0.00191 -0.00216
Cu3 0.00181 -0.00377 -0.00479
Cu4 -0.00026 -0.00069 0.00037
Cu5 0.00201 0.00123 0.00172
Cu6 -0.00091 0.00002 -0.00031
Cu7 0.00227 -0.00005 0.00086
Cu8 0.00416 0.00080 0.00157
Cu9 -0.00479 -0.00016 0.00515
Cu10 -0.00189 0.00090 -0.00108
Cu11 -0.01378 0.02711 -0.01147
Cu12 -0.00059 0.00217 0.00072
Ga1 0.00090 0.00491 -0.00064
Ga2 0.00076 -0.00112 0.00023
Ga3 0.02426 -0.08170 0.01948
Ga4 0.00234 0.00025 0.00030
Ga5 -0.00318 0.00613 0.00717
Ga6 -0.00073 0.00433 -0.00022
Ga7 -0.00002 0.00056 0.00070
Ga8 -0.00180 0.00104 -0.00282
Ga9 -0.00118 -0.00041 -0.00188
In1 -0.00682 -0.00325 0.00121
In2 -0.00155 -0.00022 0.00139
In3 0.00012 0.00061 0.00052
In4 -0.00775 0.00650 0.01391
In5 0.00082 0.00114 -0.00017
In6 -0.00040 0.00323 0.00107
In7 0.00319 0.01348 -0.00459
In8 -0.00705 0.00580 -0.01751
In9 -0.00172 -0.00029 -0.00075

Ga3 moved by 0.00303 -0.01469 -0.00002
Li1 0.00062 -0.00062 -0.00047
Li2 0.00159 -0.00042 0.00151
Li3 -0.00081 -0.00071 0.00047
Li4 0.00136 -0.00070 -0.00052
Li5 -0.00077 -0.00038 -0.00063
Li6 0.00032 0.00064 -0.00072
Li7 -0.00161 0.00192 0.00105
Li8 0.00016 -0.00053 0.00079
Li9 -0.00027 -0.00036 0.00079
C1 0.03691 -0.00234 -0.01032
C2 -0.03704 0.00131 0.01013
C3 -0.00192 0.00594 0.00418
C4 -0.00022 -0.00431 -0.00516
C5 -0.00004 0.00040 0.00128
C6 -0.00110 -0.00077 0.00127
C7 -0.00575 0.00238 0.00680
C8 0.00709 -0.00341 -0.00919
C9 -0.00126 -0.00008 0.00025
C10 0.00205 0.00115 0.00022
C11 0.00075 -0.00087 -0.00054
C12 0.00112 0.00161 -0.00061
Na1 0.00004 0.00021 0.00086
Na2 0.00013 0.00008 -0.00161
Na3 0.00025 0.00019 0.00064
Na4 -0.00091 -0.00111 0.00030
Na5 0.00059 -0.00037 -0.00129
Na6 0.00046 0.00058 0.00017
Na7 -0.00012 0.00013 -0.00121
Na8 -0.00063 0.00053 -0.00050
Na9 0.00047 -0.00051 0.00066
Cu1 -0.01385 -0.00974 0.00896
Cu2 -0.00113 0.00105 0.00061
Cu3 0.00150 0.00146 0.00405
Cu4 -0.00032 0.00018 0.00053
Cu5 0.00192 -0.00131 -0.00013
Cu6 -0.00044 0.00003 -0.00010
Cu7 0.00209 0.00017 -0.00030
Cu8 -0.00615 -0.00122 -0.00294
Cu9 0.00351 -0.00236 -0.00198
Cu10 -0.00070 -0.00063 -0.00212
Cu11 0.01636 -0.02892 0.01195
Cu12 -0.00045 0.00157 0.00170
Ga1 -0.00031 -0.00467 -0.00186
Ga2 -0.00009 0.00004 -0.00033
Ga3 -0.02127 0.08237 -0.01859
Ga4 0.00129 -0.00464 0.00179
Ga5 0.00055 -0.00534 -0.00592
Ga6 -0.00093 -0.00078 -0.00129
Ga7 0.00129 0.00105 0.00191
Ga8 -0.00088 -0.00026 -0.00344
Ga9 -0.00008 0.00155 0.00022
In1 0.00535 0.00104 0.00032
In2 -0.00026 0.00012 0.00102
In3 -0.00006 -0.00124 0.00113
In4 0.00789 -0.00811 -0.01522
In5 0.00163 0.00054 0.00029
In6 0.00165 -0.00309 0.00126
In7 -0.00445 -0.01380 0.00352
In8 0.00625 -0.00496 0.01795
In9 -0.00136 0.00032 -0.00169

Ga3 moved by -0.00188 -0.00097 0.01485
Li1 0.00062 -0.00061 -0.00064
Li2 0.00129 -0.00026 0.00177
Li3 -0.00064 -0.00057 0.00061
Li4 0.00135 -0.00067 -0.00066
Li5 -0.00077 -0.00038 -0.00080
Li6 0.00030 0.00059 -0.00089
Li7 -0.00150 0.00199 0.00102
Li8 0.00019 -0.00056 0.00065
Li9 -0.00039 -0.00046 0.00073
C1 0.03674 -0.00215 -0.00992
C2 -0.03718 0.00135 0.01009
C3 -0.00193 0.00595 0.00431
C4 -0.00020 -0.00432 -0.00502
C5 0.00000 0.00021 0.00147
C6 -0.00121 -0.00060 0.00147
C7 -0.00589 0.00234 0.00694
C8 0.00714 -0.00341 -0.00898
C9 -0.00113 -0.00021 0.00038
C10 0.00194 0.00129 0.00025
C11 0.00076 -0.00085 -0.00038
C12 0.00108 0.00170 -0.00044
Na1 0.00091 0.00027 0.00113
Na2 0.00031 -0.00005 -0.00190
Na3 0.00011 0.00009 0.00062
Na4 -0.00076 -0.00119 0.00028
Na5 0.00020 0.00014 -0.00165
Na6 0.00044 -0.00006 0.00023
Na7 -0.00020 0.00008 -0.00113
Na8 -0.00065 0.00059 -0.00071
Na9 -0.00009 -0.00064 0.00118
Cu1 -0.01125 -0.01274 0.00687
Cu2 -0.00101 0.00022 -0.00002
Cu3 0.00520 -0.00762 0.03939
Cu4 -0.00033 -0.00049 0.00089
Cu5 0.00199 -0.00048 0.00073
Cu6 -0.00019 0.00055 -0.00059
Cu7 0.00215 0.00017 0.00232
Cu8 0.00665 0.00430 0.00315
Cu9 -0.01147 0.00161 0.00790
Cu10 -0.00175 -0.00024 -0.00101
Cu11 0.00787 -0.01106 0.00219
Cu12 -0.00074 0.00185 0.00265
Ga1 0.00077 0.00072 -0.00123
Ga2 0.00035 -0.00123 -0.00072
Ga3 0.00500 0.02210 -0.10936
Ga4 0.00255 -0.00347 0.00139
Ga5 -0.00162 0.00866 0.00477
Ga6 -0.00165 0.00154 -0.00038
Ga7 0.00043 0.00107 0.00134
Ga8 -0.00148 0.00054 -0.00285
Ga9 0.00055 0.00074 0.00050
In1 -0.00176 -0.00073 -0.00176
In2 -0.00066 -0.00073 0.00155
In3 0.00031 -0.00009 0.00150
In4 -0.01068 0.01381 0.01511
In5 0.00165 0.00129 0.00041
In6 0.00093 -0.00011 0.00017
In7 -0.00313 -0.00617 -0.00187
In8 0.01244 -0.01352 0.02759
In9 -0.00196 -0.00008 -0.00084

Ga3 moved by 0.00188 0.00097 -0.01485
Li1 0.00072 -0.00066 -0.00024
Li2 0.00174 -0.00060 0.00131
Li3 -0.00097 -0.00063 0.00055
Li4 0.00140 -0.00073 -0.00028
Li5 -0.00084 -0.00040 -0.00040
Li6 0.00025 0.00068 -0.00052
Li7 -0.00155 0.00200 0.00124
Li8 0.00021 -0.00051 0.00101
Li9 -0.00030 -0.00029 0.00138
C1 0.03691 -0.00238 -0.01054
C2 -0.03690 0.00133 0.01000
C3 -0.00206 0.00618 0.00379
C4 -0.00023 -0.00437 -0.00547
C5 -0.00013 0.00071 0.00084
C6 -0.00107 -0.00093 0.00088
C7 -0.00568 0.00234 0.00653
C8 0.00713 -0.00352 -0.00944
C9 -0.00133 -0.00017 0.00006
C10 0.00232 0.00117 -0.00015
C11 0.00068 -0.00084 -0.00060
C12 0.00109 0.00169 -0.00090
Na1 -0.00033 -0.00031 0.00017
Na2 0.00019 0.00052 -0.00068
Na3 0.00017 0.00022 0.00085
Na4 -0.00083 -0.00126 0.00046
Na5 0.00072 -0.00060 -0.00116
Na6 0.00045 0.00026 -0.00038
Na7 -0.00019 0.00004 -0.00116
Na8 -0.00067 0.00054 -0.00024
Na9 0.00101 -0.00019 -0.00048
Cu1 0.00920 0.01312 -0.00419
Cu2 -0.00128 0.00273 -0.00155
Cu3 -0.00162 0.00487 -0.03724
Cu4 -0.00024 -0.00003 -0.00003
Cu5 0.00192 0.00039 0.00085
Cu6 -0.00118 -0.00049 0.00018
Cu7 0.00220 -0.00004 -0.00174
Cu8 -0.00861 -0.00458 -0.00461
Cu9 0.00969 -0.00392 -0.00452
Cu10 -0.00084 0.00050 -0.00220
Cu11 -0.00634 0.01098 -0.00276
Cu12 -0.00029 0.00188 -0.00023
Ga1 -0.00016 -0.00041 -0.00128
Ga2 0.00031 0.00014 0.00061
Ga3 -0.00026 -0.02275 0.10898
Ga4 0.00104 -0.00089 0.00069
Ga5 -0.00098 -0.00780 -0.00366
Ga6 -0.00004 0.00208 -0.00116
Ga7 0.00085 0.00055 0.00130
Ga8 -0.00118 0.00025 -0.00341
Ga9 -0.00181 0.00036 -0.00216
In1 0.00028 -0.00148 0.00328
In2 -0.00114 0.00064 0.00087
In3 -0.00026 -0.00052 0.00015
In4 0.01098 -0.01586 -0.01630
In5 0.00083 0.00041 -0.00026
In6 0.00034 0.00023 0.00214
In7 0.00164 0.00514 0.00102
In8 -0.01386 0.01515 -0.02783
In9 -0.00111 0.00010 -0.00153

Ga4 moved by 0.01500 0.00000 -0.00003
Li1 0.00067 -0.00062 -0.00046
Li2 0.00134 -0.00056 0.00167
Li3 -0.00073 -0.00039 0.00052
Li4 0.00139 -0.00071 -0.00048
Li5 -0.00081 -0.00037 -0.00062
Li6 0.00029 0.00063 -0.00071
Li7 -0.00175 0.00185 0.00103
Li8 0.00019 -0.00054 0.00081
Li9 -0.00009 -0.00054 0.00099
C1 0.03684 -0.00225 -0.01024
C2 -0.03705 0.00133 0.01003
C3 -0.00201 0.00603 0.00410
C4 -0.00021 -0.00442 -0.00526
C5 0.00000 0.00043 0.00122
C6 -0.00113 -0.00077 0.00125
C7 -0.00565 0.00263 0.00690
C8 0.00710 -0.00351 -0.00923
C9 -0.00120 -0.00023 0.00022
C10 0.00216 0.00125 0.00003
C11 0.00068 -0.00082 -0.00053
C12 0.00115 0.00169 -0.00053
Na1 0.00023 -0.00012 0.00076
Na2 0.00029 0.00018 -0.00133
Na3 0.00010 0.00017 0.00076
Na4 -0.00064 -0.00115 0.00049
Na5 0.00045 -0.00017 -0.00138
Na6 0.00041 0.00020 0.00019
Na7 -0.00013 0.00006 -0.00107
Na8 -0.00070 0.00058 -0.00052
Na9 0.00041 -0.00051 0.00039
Cu1 -0.00279 -0.01527 0.00746
Cu2 0.01784 0.01862 0.01752
Cu3 0.00190 -0.00164 -0.00047
Cu4 0.04399 -0.01603 -0.01373
Cu5 0.02542 0.02393 0.00170
Cu6 0.03837 -0.01090 -0.00716
Cu7 0.00236 0.00019 0.00005
Cu8 -0.00072 0.00025 -0.00067
Cu9 -0.00077 -0.00180 0.00207
Cu10 -0.00259 -0.00697 0.00048
Cu11 0.00268 0.00168 -0.00125
Cu12 0.00018 0.00107 0.00067
Ga1 -0.00234 0.00253 -0.00994
Ga2 -0.00594 -0.00053 -0.00783
Ga3 0.00252 0.00020 0.00145
Ga4 -0.13200 0.00840 0.00810
Ga5 0.00068 -0.00066 0.00086
Ga6 0.00468 0.00056 0.00302
Ga7 0.00106 0.00089 0.00159
Ga8 -0.00124 0.00063 -0.00297
Ga9 0.00136 0.00036 -0.00102
In1 -0.00097 -0.00136 0.00096
In2 0.00194 -0.00073 0.00195
In3 0.00151 -0.00056 -0.00034
In4 0.00055 -0.00207 0.00025
In5 0.00235 0.00037 -0.00097
In6 -0.00068 -0.00163 -0.00024
In7 0.00032 -0.00041 0.00006
In8 -0.00039 0.00085 0.00079
In9 -0.00086 0.00072 -0.00157

Ga4 moved by -0.01500 0.00000 0.00003
Li1 0.00066 -0.00065 -0.00043
Li2 0.00169 -0.00030 0.00139
Li3 -0.00087 -0.00081 0.00063
Li4 0.00137 -0.00069 -0.00046
Li5 -0.00080 -0.00041 -0.00059
Li6 0.00026 0.00065 -0.00070
Li7 -0.00130 0.00214 0.00122
Li8 0.00020 -0.00053 0.00085
Li9 -0.00060 -0.00022 0.00112
C1 0.03681 -0.00229 -0.01022
C2 -0.03703 0.00135 0.01006
C3 -0.00198 0.00609 0.00400
C4 -0.00022 -0.00428 -0.00523
C5 -0.00012 0.00050 0.00110
C6 -0.00115 -0.00076 0.00110
C7 -0.00592 0.00206 0.00656
C8 0.00716 -0.00342 -0.00919
C9 -0.00126 -0.00015 0.00022
C10 0.00211 0.00122 0.00006
C11 0.00075 -0.00087 -0.00045
C12 0.00103 0.00170 -0.00080
Na1 0.00037 0.00010 0.00053
Na2 0.00022 0.00029 -0.00123
Na3 0.00018 0.00014 0.00071
Na4 -0.00095 -0.00130 0.00024
Na5 0.00046 -0.00029 -0.00143
Na6 0.00049 0.00000 -0.00032
Na7 -0.00026 0.00006 -0.00122
Na8 -0.00062 0.00055 -0.00044
Na9 0.00049 -0.00033 0.00033
Cu1 0.00137 0.01594 -0.00477
Cu2 -0.01951 -0.01481 -0.01820
Cu3 0.00143 -0.00077 -0.00008
Cu4 -0.04197 0.01443 0.01352
Cu5 -0.02252 -0.02539 -0.00015
Cu6 -0.04235 0.01185 0.00731
Cu7 0.00200 -0.00007 0.00052
Cu8 -0.00134 -0.00059 -0.00073
Cu9 -0.00045 -0.00066 0.00104
Cu10 -0.00010 0.00736 -0.00375
Cu11 -0.00115 -0.00154 0.00066
Cu12 -0.00122 0.00262 0.00175
Ga1 0.00285 -0.00219 0.00755
Ga2 0.00671 -0.00054 0.00746
Ga3 0.00143 -0.00109 -0.00030
Ga4 0.13583 -0.01222 -0.00598
Ga5 -0.00331 0.00121 0.00013
Ga6 -0.00641 0.00313 -0.00473
Ga7 0.00022 0.00072 0.00104
Ga8 -0.00144 0.00015 -0.00332
Ga9 -0.00257 0.00084 -0.00064
In1 -0.00058 -0.00086 0.00056
In2 -0.00373 0.00064 0.00054
In3 -0.00143 -0.00006 0.00201
In4 -0.00065 0.00063 -0.00094
In5 0.00012 0.00132 0.00110
In6 0.00194 0.00176 0.00258
In7 -0.00182 -0.00067 -0.00101
In8 -0.00025 0.00002 0.00014
In9 -0.00225 -0.00069 -0.00086

Ga4 moved by -0.00303 0.01469 0.00002
Li1 0.00063 -0.00065 -0.00047
Li2 0.00190 0.00001 0.00157
Li3 -0.00100 -0.00068 0.00045
Li4 0.00135 -0.00067 -0.00050
Li5 -0.00076 -0.00041 -0.00064
Li6 0.00028 0.00065 -0.00071
Li7 -0.00162 0.00200 0.00119
Li8 0.00019 -0.00053 0.00084
Li9 -0.00031 -0.00040 0.00098
C1 0.03683 -0.00232 -0.01024
C2 -0.03704 0.00132 0.01007
C3 -0.00207 0.00582 0.00432
C4 -0.00021 -0.00431 -0.00518
C5 -0.00008 0.00049 0.00116
C6 -0.00113 -0.00074 0.00120
C7 -0.00556 0.00240 0.00657
C8 0.00707 -0.00348 -0.00923
C9 -0.00128 -0.00012 0.00032
C10 0.00219 0.00123 0.00001
C11 0.00062 -0.00089 -0.00049
C12 0.00114 0.00188 -0.00064
Na1 0.00028 0.00012 0.00050
Na2 0.00027 0.00022 -0.00115
Na3 0.00034 0.00013 0.00078
Na4 -0.00101 -0.00124 0.00029
Na5 0.00047 -0.00021 -0.00150
Na6 0.00040 -0.00010 -0.00020
Na7 -0.00021 0.00012 -0.00129
Na8 -0.00063 0.00059 -0.00044
Na9 0.00056 -0.00049 0.00052
Cu1 -0.01779 0.05726 -0.02509
Cu2 0.01255 0.00642 0.00843
Cu3 0.00197 0.00049 -0.00029
Cu4 -0.02274 0.00373 0.00751
Cu5 0.02070 0.01463 0.00200
Cu6 -0.02141 0.00325 0.00349
Cu7 0.00156 -0.00061 0.00018
Cu8 -0.00079 0.00135 -0.00054
Cu9 -0.00188 0.00034 0.00105
Cu10 -0.00733 0.03619 -0.01247
Cu11 0.00164 0.00047 -0.00088
Cu12 -0.00214 0.00754 0.00466
Ga1 0.00241 -0.00387 -0.00587
Ga2 0.00079 -0.00812 -0.00451
Ga3 0.00230 0.00197 -0.00066
Ga4 0.03953 -0.14162 0.01943
Ga5 -0.00275 0.00327 0.00063
Ga6 -0.00404 0.00183 -0.00275
Ga7 0.00064 0.00113 0.00247
Ga8 -0.00116 0.00132 -0.00522
Ga9 -0.00119 0.00267 0.00018
In1 -0.00056 0.00011 -0.00010
In2 -0.00147 -0.00068 0.00069
In3 -0.00041 -0.00062 0.00211
In4 -0.00011 0.00028 -0.00012
In5 0.00223 0.00324 -0.00043
In6 0.00064 0.00650 0.00777
In7 -0.00122 -0.00050 -0.00009
In8 -0.00079 0.00116 0.00041
In9 -0.00076 0.00116 -0.00028

Ga4 moved by 0.00303 -0.01469 -0.00002
Li1 0.00071 -0.00062 -0.00041
Li2 0.00113 -0.00085 0.00149
Li3 -0.00061 -0.00052 0.00070
Li4 0.00141 -0.00074 -0.00043
Li5 -0.00085 -0.00036 -0.00056
Li6 0.00027 0.00062 -0.00071
Li7 -0.00143 0.00199 0.00107
Li8 0.00020 -0.00054 0.00082
Li9 -0.00037 -0.00037 0.00113
C1 0.03682 -0.00222 -0.01022
C2 -0.03704 0.00136 0.01001
C3 -0.00191 0.00631 0.00378
C4 -0.00021 -0.00439 -0.00531
C5 -0.00005 0.00043 0.00116
C6 -0.00116 -0.00079 0.00115
C7 -0.00601 0.00229 0.00689
C8 0.00719 -0.00345 -0.00919
C9 -0.00119 -0.00027 0.00012
C10 0.00207 0.00123 0.00008
C11 0.00081 -0.00080 -0.00049
C12 0.00104 0.00151 -0.00069
Na1 0.00032 -0.00015 0.00080
Na2 0.00024 0.00025 -0.00142
Na3 -0.00006 0.00018 0.00069
Na4 -0.00059 -0.00121 0.00045
Na5 0.00044 -0.00025 -0.00131
Na6 0.00050 0.00029 0.00006
Na7 -0.00018 0.00000 -0.00100
Na8 -0.00070 0.00054 -0.00051
Na9 0.00035 -0.00034 0.00020
Cu1 0.01512 -0.05318 0.02592
Cu2 -0.01466 -0.00357 -0.00986
Cu3 0.00132 -0.00290 -0.00027
Cu4 0.02276 -0.00413 -0.00686
Cu5 -0.01746 -0.01496 -0.00044
Cu6 0.01954 -0.00328 -0.00381
Cu7 0.00280 0.00072 0.00040
Cu8 -0.00126 -0.00173 -0.00086
Cu9 0.00066 -0.00281 0.00204
Cu10 0.00516 -0.03851 0.01021
Cu11 -0.00014 -0.00045 0.00035
Cu12 0.00098 -0.00341 -0.00186
Ga1 -0.00181 0.00410 0.00355
Ga2 -0.00011 0.00713 0.00408
Ga3 0.00167 -0.00283 0.00180
Ga4 -0.03486 0.13664 -0.01641
Ga5 0.00020 -0.00272 0.00034
Ga6 0.00236 0.00175 0.00124
Ga7 0.00061 0.00050 0.00014
Ga8 -0.00151 -0.00054 -0.00102
Ga9 -0.00008 -0.00151 -0.00185
In1 -0.00102 -0.00227 0.00160
In2 -0.00030 0.00061 0.00174
In3 0.00048 0.00001 -0.00044
In4 0.00004 -0.00172 -0.00059
In5 0.00019 -0.00155 0.00058
In6 0.00066 -0.00660 -0.00573
In7 -0.00028 -0.00054 -0.00083
In8 0.00013 -0.00028 0.00051
In9 -0.00233 -0.00114 -0.00216

Ga4 moved by -0.00188 -0.00097 0.01485
Li1 0.00070 -0.00057 -0.00049
Li2 0.00154 -0.00063 0.00160
Li3 -0.00092 -0.00053 0.00096
Li4 0.00140 -0.00079 -0.00050
Li5 -0.00084 -0.00031 -0.00067
Li6 0.00028 0.00065 -0.00078
Li7 -0.00127 0.00175 0.00089
Li8 0.00021 -0.00053 0.00079
Li9 -0.00055 -0.00031 0.00096
C1 0.03679 -0.00245 -0.01018
C2 -0.03706 0.00127 0.01012
C3 -0.00192 0.00634 0.00371
C4 -0.00021 -0.00432 -0.00520
C5 -0.00010 0.00058 0.00117
C6 -0.00103 -0.00083 0.00137
C7 -0.00588 0.00210 0.00656
C8 0.00720 -0.00338 -0.00911
C9 -0.00132 -0.00004 0.00027
C10 0.00223 0.00121 0.00001
C11 0.00069 -0.00097 -0.00026
C12 0.00106 0.00161 -0.00058
Na1 0.00048 0.00022 0.00065
Na2 0.00026 0.00017 -0.00113
Na3 -0.00011 0.00034 0.00059
Na4 -0.00051 -0.00092 -0.00004
Na5 0.00038 -0.00021 -0.00149
Na6 0.00041 0.00008 -0.00002
Na7 -0.00009 0.00008 -0.00133
Na8 -0.00067 0.00048 -0.00055
Na9 0.00051 -0.00054 0.00042
Cu1 0.00777 -0.02604 0.00681
Cu2 0.01333 0.01200 0.00499
Cu3 0.00149 -0.00040 -0.00005
Cu4 -0.01946 0.00664 0.00229
Cu5 -0.00269 -0.00407 -0.00164
Cu6 -0.01207 0.00391 -0.00190
Cu7 0.00243 0.00005 0.00001
Cu8 -0.00070 0.00002 -0.00010
Cu9 -0.00072 -0.00106 0.00195
Cu10 0.00146 -0.01285 -0.00057
Cu11 -0.00285 -0.00271 -0.00033
Cu12 -0.00156 0.00768 0.00323
Ga1 -0.00512 -0.00443 0.03199
Ga2 -0.00503 -0.00781 0.05589
Ga3 0.00089 -0.00165 0.00071
Ga4 0.02426 0.02474 -0.11466
Ga5 -0.00143 0.00104 0.00164
Ga6 0.00194 0.00164 0.00297
Ga7 0.00056 0.00069 0.00331
Ga8 -0.00051 -0.00087 -0.00211
Ga9 -0.00170 0.00064 -0.00124
In1 -0.00063 -0.00109 0.00081
In2 0.00013 -0.00152 0.00246
In3 -0.00128 -0.00016 0.00185
In4 0.00092 -0.00040 -0.00021
In5 -0.00017 -0.00106 0.00056
In6 0.00078 0.00564 0.00455
In7 -0.00042 0.00046 -0.00071
In8 -0.00022 0.00023 -0.00010
In9 -0.00105 0.00119 -0.00028

Ga4 moved by 0.00188 0.00097 -0.01485
Li1 0.00064 -0.00070 -0.00039
Li2 0.00149 -0.00021 0.00147
Li3 -0.00069 -0.00068 0.00019
Li4 0.00135 -0.00061 -0.00044
Li5 -0.00077 -0.00047 -0.00054
Li6 0.00027 0.00062 -0.00064
Li7 -0.00178 0.00223 0.00136
Li8 0.00019 -0.00054 0.00087
Li9 -0.00014 -0.00045 0.00116
C1 0.03685 -0.00209 -0.01028
C2 -0.03702 0.00140 0.00997
C3 -0.00207 0.00579 0.00439
C4 -0.00022 -0.00438 -0.00529
C5 -0.00003 0.00034 0.00115
C6 -0.00125 -0.00070 0.00098
C7 -0.00569 0.00258 0.00691
C8 0.00707 -0.00355 -0.00931
C9 -0.00115 -0.00034 0.00018
C10 0.00203 0.00125 0.00008
C11 0.00074 -0.00072 -0.00072
C12 0.00112 0.00178 -0.00074
Na1 0.00011 -0.00024 0.00065
Na2 0.00025 0.00029 -0.00143
Na3 0.00039 -0.00003 0.00087
Na4 -0.00108 -0.00152 0.00078
Na5 0.00053 -0.00024 -0.00132
Na6 0.00048 0.00011 -0.00012
Na7 -0.00030 0.00004 -0.00097
Na8 -0.00065 0.00065 -0.00041
Na9 0.00039 -0.00030 0.00029
Cu1 -0.00965 0.02733 -0.00396
Cu2 -0.01532 -0.00883 -0.00662
Cu3 0.00182 -0.00201 -0.00051
Cu4 0.01923 -0.00729 -0.00125
Cu5 0.00681 0.00417 0.00311
Cu6 0.01068 -0.00380 0.00132
Cu7 0.00192 0.00009 0.00058
Cu8 -0.00134 -0.00037 -0.00129
Cu9 -0.00051 -0.00141 0.00116
Cu10 -0.00399 0.01296 -0.00276
Cu11 0.00441 0.00280 -0.00014
Cu12 0.00046 -0.00369 -0.00070
Ga1 0.00617 0.00512 -0.03638
Ga2 0.00541 0.00643 -0.05296
Ga3 0.00309 0.00077 0.00047
Ga4 -0.02142 -0.03003 0.11563
Ga5 -0.00115 -0.00043 -0.00066
Ga6 -0.00371 0.00201 -0.00452
Ga7 0.00070 0.00092 -0.00072
Ga8 -0.00215 0.00165 -0.00413
Ga9 0.00045 0.00050 -0.00044
In1 -0.00093 -0.00113 0.00072
In2 -0.00191 0.00142 -0.00003
In3 0.00133 -0.00045 -0.00018
In4 -0.00104 -0.00104 -0.00053
In5 0.00262 0.00274 -0.00043
In6 0.00052 -0.00569 -0.00231
In7 -0.00112 -0.00151 -0.00020
In8 -0.00043 0.00064 0.00100
In9 -0.00203 -0.00117 -0.00217

Ga5 moved by 0.01500 0.00000 -0.00003
Li1 0.00068 -0.00065 -0.00046
Li2 0.00117 -0.00041 0.00181
Li3 -0.00058 -0.00043 0.00034
Li4 0.00140 -0.00070 -0.00050
Li5 -0.00081 -0.00041 -0.00060
Li6 0.00028 0.00064 -0.00072
Li7 -0.00151 0.00216 0.00123
Li8 0.00020 -0.00052 0.00082
Li9 -0.00037 -0.00030 0.00122
C1 0.03684 -0.00222 -0.01026
C2 -0.03706 0.00133 0.01007
C3 -0.00179 0.00615 0.00407
C4 -0.00022 -0.00440 -0.00528
C5 -0.00006 0.00047 0.00127
C6 -0.00126 -0.00077 0.00113
C7 -0.00583 0.00223 0.00686
C8 0.00709 -0.00347 -0.00918
C9 -0.00117 -0.00022 0.00031
C10 0.00218 0.00126 -0.00001
C11 0.00082 -0.00086 -0.00053
C12 0.00099 0.00181 -0.00068
Na1 0.00015 -0.00012 0.00058
Na2 0.00034 0.00017 -0.00132
Na3 -0.00006 -0.00010 0.00078
Na4 -0.00054 -0.00137 0.00034
Na5 0.00046 -0.00021 -0.00139
Na6 0.00058 0.00018 -0.00007
Na7 -0.00030 0.00013 -0.00108
Na8 -0.00071 0.00061 -0.00061
Na9 0.00035 -0.00045 0.00039
Cu1 -0.00008 0.00086 0.00151
Cu2 -0.00145 0.00132 -0.00110
Cu3 -0.00073 -0.00784 0.00084
Cu4 -0.00094 -0.00393 0.00158
Cu5 0.03913 0.03255 -0.00164
Cu6 -0.00009 0.00035 -0.00020
Cu7 0.00488 0.00392 -0.00570
Cu8 0.03601 -0.01577 -0.01385
Cu9 0.03349 0.03215 0.01166
Cu10 0.04589 -0.01793 -0.01557
Cu11 0.00162 -0.00027 -0.00043
Cu12 0.00012 0.00204 0.00074
Ga1 0.00073 -0.00033 -0.00129
Ga2 0.00075 -0.00192 -0.00016
Ga3 0.00086 -0.00258 -0.00001
Ga4 0.00383 -0.00322 0.00108
Ga5 -0.18147 -0.02126 0.01338
Ga6 -0.00039 0.00270 -0.00114
Ga7 0.00028 0.00023 0.00174
Ga8 -0.00120 0.00075 -0.00396
Ga9 0.00180 -0.00026 -0.00071
In1 0.00030 -0.00044 0.00152
In2 -0.00522 0.00200 0.00275
In3 -0.00008 -0.00070 0.00043
In4 -0.00022 -0.00016 -0.00055
In5 0.01606 -0.00286 0.01498
In6 0.00726 -0.00090 0.00585
In7 -0.00098 0.00220 -0.01032
In8 0.00024 0.00013 0.00084
In9 -0.00165 -0.00037 -0.00097

Ga5 moved by -0.01500 0.00000 0.00003
Li1 0.00066 -0.00062 -0.00042
Li2 0.00186 -0.00043 0.00126
Li3 -0.00103 -0.00077 0.00082
Li4 0.00136 -0.00071 -0.00044
Li5 -0.00080 -0.00037 -0.00060
Li6 0.00027 0.00064 -0.00070
Li7 -0.00154 0.00183 0.00103
Li8 0.00020 -0.00055 0.00084
Li9 -0.00032 -0.00046 0.00089
C1 0.03681 -0.00232 -0.01020
C2 -0.03703 0.00134 0.01002
C3 -0.00219 0.00598 0.00402
C4 -0.00021 -0.00430 -0.00520
C5 -0.00006 0.00045 0.00105
C6 -0.00103 -0.00076 0.00122
C7 -0.00574 0.00245 0.00660
C8 0.00718 -0.00347 -0.00924
C9 -0.00129 -0.00016 0.00013
C10 0.00208 0.00120 0.00009
C11 0.00061 -0.00083 -0.00046
C12 0.00119 0.00158 -0.00066
Na1 0.00045 0.00009 0.00071
Na2 0.00017 0.00029 -0.00125
Na3 0.00035 0.00041 0.00068
Na4 -0.00105 -0.00108 0.00039
Na5 0.00044 -0.00025 -0.00142
Na6 0.00032 0.00001 -0.00007
Na7 -0.00010 -0.00002 -0.00121
Na8 -0.00061 0.00051 -0.00035
Na9 0.00055 -0.00039 0.00032
Cu1 -0.00161 -0.00009 0.00114
Cu2 -0.00086 0.00163 -0.00047
Cu3 0.00393 0.00567 -0.00145
Cu4 0.00043 0.00328 -0.00066
Cu5 -0.03361 -0.03078 0.00302
Cu6 -0.00128 -0.00029 -0.00024
Cu7 -0.00060 -0.00390 0.00644
Cu8 -0.03605 0.01437 0.01155
Cu9 -0.03608 -0.03646 -0.00908
Cu10 -0.05129 0.01950 0.01345
Cu11 -0.00015 0.00025 -0.00005
Cu12 -0.00115 0.00170 0.00170
Ga1 -0.00013 0.00065 -0.00121
Ga2 -0.00009 0.00085 0.00007
Ga3 0.00310 0.00172 0.00122
Ga4 -0.00016 -0.00103 0.00100
Ga5 0.17929 0.02177 -0.01227
Ga6 -0.00129 0.00091 -0.00037
Ga7 0.00101 0.00138 0.00090
Ga8 -0.00144 0.00001 -0.00230
Ga9 -0.00308 0.00132 -0.00092
In1 -0.00183 -0.00180 -0.00007
In2 0.00340 -0.00225 -0.00047
In3 0.00015 0.00009 0.00123
In4 0.00010 -0.00126 -0.00016
In5 -0.01326 0.00444 -0.01425
In6 -0.00606 0.00109 -0.00381
In7 -0.00061 -0.00322 0.00939
In8 -0.00086 0.00071 0.00007
In9 -0.00143 0.00039 -0.00149

Ga5 moved by -0.00303 0.01469 0.00002
Li1 0.00071 -0.00058 -0.00045
Li2 0.00167 -0.00080 0.00162
Li3 -0.00076 -0.00081 0.00072
Li4 0.00139 -0.00074 -0.00047
Li5 -0.00085 -0.00032 -0.00062
Li6 0.00026 0.00060 -0.00077
Li7 -0.00146 0.00185 0.00106
Li8 0.00021 -0.00057 0.00079
Li9 -0.00045 -0.00044 0.00074
C1 0.03683 -0.00222 -0.01025
C2 -0.03698 0.00136 0.01011
C3 -0.00206 0.00617 0.00397
C4 -0.00021 -0.00439 -0.00528
C5 -0.00013 0.00046 0.00119
C6 -0.00108 -0.00084 0.00115
C7 -0.00589 0.00247 0.00672
C8 0.00726 -0.00336 -0.00921
C9 -0.00127 -0.00017 0.00024
C10 0.00213 0.00128 0.00009
C11 0.00075 -0.00085 -0.00038
C12 0.00108 0.00157 -0.00054
Na1 0.00030 -0.00002 0.00071
Na2 0.00023 0.00027 -0.00131
Na3 0.00025 0.00036 0.00066
Na4 -0.00087 -0.00098 0.00044
Na5 0.00051 -0.00029 -0.00134
Na6 0.00040 0.00021 -0.00011
Na7 -0.00018 0.00011 -0.00118
Na8 -0.00064 0.00050 -0.00040
Na9 0.00041 -0.00051 0.00034
Cu1 -0.00048 0.00288 0.00174
Cu2 -0.00178 0.00188 -0.00043
Cu3 -0.00454 0.03849 -0.00811
Cu4 -0.00403 0.02510 -0.00883
Cu5 0.02666 0.01330 -0.00025
Cu6 -0.00066 0.00255 -0.00012
Cu7 0.00491 0.00087 -0.00280
Cu8 -0.02343 0.00708 0.00672
Cu9 0.02651 0.01493 0.00797
Cu10 -0.02891 0.00644 0.00673
Cu11 0.00066 -0.00015 -0.00029
Cu12 -0.00006 0.00368 0.00110
Ga1 0.00085 0.00177 -0.00202
Ga2 -0.00015 0.00016 0.00002
Ga3 0.00180 0.00553 0.00900
Ga4 0.00048 0.00088 0.00184
Ga5 0.01403 -0.14407 -0.01287
Ga6 -0.00056 0.00349 -0.00164
Ga7 0.00008 0.00122 0.00188
Ga8 -0.00202 0.00067 -0.00288
Ga9 -0.00237 0.00328 -0.00115
In1 -0.00130 -0.00038 0.00151
In2 0.00127 0.01582 0.02142
In3 -0.00011 -0.00114 0.00032
In4 -0.00025 -0.00118 -0.00046
In5 -0.00521 -0.00124 -0.00637
In6 -0.00279 -0.00081 -0.00213
In7 0.00195 -0.00240 -0.00623
In8 -0.00032 0.00052 0.00080
In9 -0.00182 0.00149 -0.00283

Ga5 moved by 0.00303 -0.01469 -0.00002
Li1 0.00063 -0.00069 -0.00043
Li2 0.00136 -0.00004 0.00145
Li3 -0.00085 -0.00040 0.00044
Li4 0.00136 -0.00067 -0.00047
Li5 -0.00076 -0.00046 -0.00058
Li6 0.00029 0.00068 -0.00065
Li7 -0.00160 0.00214 0.00120
Li8 0.00019 -0.00050 0.00087
Li9 -0.00023 -0.00033 0.00138
C1 0.03682 -0.00232 -0.01021
C2 -0.03710 0.00131 0.00998
C3 -0.00193 0.00595 0.00412
C4 -0.00021 -0.00430 -0.00520
C5 0.00000 0.00046 0.00114
C6 -0.00120 -0.00069 0.00120
C7 -0.00567 0.00221 0.00674
C8 0.00700 -0.00357 -0.00921
C9 -0.00120 -0.00021 0.00021
C10 0.00213 0.00118 0.00000
C11 0.00068 -0.00084 -0.00060
C12 0.00110 0.00181 -0.00079
Na1 0.00030 0.00000 0.00059
Na2 0.00028 0.00020 -0.00126
Na3 0.00003 -0.00005 0.00081
Na4 -0.00073 -0.00146 0.00030
Na5 0.00039 -0.00016 -0.00146
Na6 0.00049 -0.00001 -0.00003
Na7 -0.00021 0.00001 -0.00111
Na8 -0.00068 0.00062 -0.00056
Na9 0.00049 -0.00033 0.00037
Cu1 -0.00120 -0.00210 0.00090
Cu2 -0.00052 0.00107 -0.00112
Cu3 0.00829 -0.04382 0.00815
Cu4 0.00321 -0.02377 0.00896
Cu5 -0.02217 -0.01332 0.00178
Cu6 -0.00071 -0.00245 -0.00033
Cu7 -0.00061 -0.00074 0.00339
Cu8 0.02210 -0.00746 -0.00840
Cu9 -0.02846 -0.01753 -0.00502
Cu10 0.02552 -0.00628 -0.00969
Cu11 0.00082 0.00013 -0.00023
Cu12 -0.00098 0.00003 0.00133
Ga1 -0.00025 -0.00141 -0.00049
Ga2 0.00082 -0.00126 -0.00011
Ga3 0.00219 -0.00663 -0.00816
Ga4 0.00311 -0.00518 0.00026
Ga5 -0.01668 0.14570 0.01371
Ga6 -0.00111 0.00015 0.00010
Ga7 0.00120 0.00041 0.00078
Ga8 -0.00063 0.00010 -0.00339
Ga9 0.00116 -0.00220 -0.00050
In1 -0.00024 -0.00184 -0.00001
In2 -0.00296 -0.01552 -0.01829
In3 0.00016 0.00052 0.00135
In4 0.00011 -0.00024 -0.00023
In5 0.00766 0.00305 0.00653
In6 0.00408 0.00088 0.00442
In7 -0.00351 0.00127 0.00541
In8 -0.00033 0.00034 0.00012
In9 -0.00125 -0.00144 0.00041

Ga5 moved by -0.00188 -0.00097 0.01485
Li1 0.00067 -0.00063 -0.00032
Li2 0.00148 -0.00064 0.00202
Li3 -0.00111 -0.00048 0.00040
Li4 0.00137 -0.00067 -0.00038
Li5 -0.00080 -0.00040 -0.00048
Li6 0.00027 0.00060 -0.00062
Li7 -0.00162 0.00187 0.00107
Li8 0.00019 -0.00057 0.00091
Li9 -0.00024 -0.00044 0.00107
C1 0.03684 -0.00212 -0.01040
C2 -0.03699 0.00143 0.00997
C3 -0.00220 0.00591 0.00414
C4 -0.00022 -0.00429 -0.00536
C5 -0.00006 0.00038 0.00098
C6 -0.00109 -0.00078 0.00096
C7 -0.00574 0.00255 0.00664
C8 0.00714 -0.00348 -0.00934
C9 -0.00123 -0.00022 0.00016
C10 0.00208 0.00127 0.00005
C11 0.00066 -0.00077 -0.00058
C12 0.00116 0.00162 -0.00077
Na1 0.00031 -0.00017 0.00063
Na2 0.00024 0.00032 -0.00121
Na3 0.00028 0.00023 0.00056
Na4 -0.00103 -0.00101 0.00037
Na5 0.00050 -0.00038 -0.00125
Na6 0.00044 0.00028 -0.00006
Na7 -0.00017 0.00014 -0.00101
Na8 -0.00062 0.00055 -0.00029
Na9 0.00051 -0.00037 0.00036
Cu1 -0.00083 0.00092 0.00163
Cu2 -0.00135 0.00231 -0.00064
Cu3 0.00297 -0.00715 -0.00205
Cu4 0.00086 -0.00860 0.00121
Cu5 -0.00813 -0.00757 -0.00510
Cu6 -0.00062 -0.00018 -0.00019
Cu7 -0.00193 -0.00477 0.00492
Cu8 -0.01659 0.00604 0.00113
Cu9 0.00055 -0.00143 -0.00329
Cu10 -0.02011 0.00765 -0.00001
Cu11 0.00084 0.00043 -0.00001
Cu12 -0.00104 0.00079 0.00196
Ga1 0.00059 -0.00017 -0.00148
Ga2 -0.00033 -0.00036 -0.00052
Ga3 0.00254 0.00602 0.00475
Ga4 0.00199 -0.00200 0.00219
Ga5 0.03493 0.00165 -0.05834
Ga6 -0.00165 -0.00004 -0.00043
Ga7 0.00135 0.00150 0.00083
Ga8 -0.00330 0.00051 -0.00088
Ga9 -0.00029 -0.00062 -0.00042
In1 -0.00060 -0.00035 0.00104
In2 0.00025 0.02024 0.01593
In3 0.00041 -0.00125 0.00076
In4 0.00006 -0.00115 -0.00070
In5 0.01357 -0.00322 0.01059
In6 0.00453 -0.00093 0.00407
In7 -0.00784 -0.00812 0.02347
In8 -0.00040 0.00133 0.00197
In9 -0.00146 -0.00123 -0.00077

Ga5 moved by 0.00188 0.00097 -0.01485
Li1 0.00066 -0.00064 -0.00056
Li2 0.00154 -0.00022 0.00106
Li3 -0.00050 -0.00074 0.00078
Li4 0.00138 -0.00074 -0.00056
Li5 -0.00080 -0.00038 -0.00072
Li6 0.00028 0.00067 -0.00079
Li7 -0.00144 0.00212 0.00119
Li8 0.00020 -0.00050 0.00075
Li9 -0.00044 -0.00032 0.00104
C1 0.03680 -0.00242 -0.01006
C2 -0.03709 0.00124 0.01012
C3 -0.00178 0.00621 0.00395
C4 -0.00021 -0.00441 -0.00512
C5 -0.00007 0.00054 0.00134
C6 -0.00120 -0.00075 0.00140
C7 -0.00582 0.00213 0.00683
C8 0.00712 -0.00345 -0.00907
C9 -0.00124 -0.00016 0.00028
C10 0.00218 0.00119 0.00004
C11 0.00077 -0.00092 -0.00040
C12 0.00102 0.00177 -0.00056
Na1 0.00028 0.00014 0.00066
Na2 0.00026 0.00015 -0.00137
Na3 0.00000 0.00009 0.00091
Na4 -0.00057 -0.00144 0.00036
Na5 0.00041 -0.00008 -0.00155
Na6 0.00046 -0.00008 -0.00009
Na7 -0.00022 -0.00002 -0.00128
Na8 -0.00070 0.00057 -0.00067
Na9 0.00040 -0.00046 0.00036
Cu1 -0.00087 -0.00013 0.00103
Cu2 -0.00096 0.00065 -0.00093
Cu3 0.00033 0.00487 0.00138
Cu4 -0.00147 0.00826 -0.00027
Cu5 0.01194 0.00742 0.00685
Cu6 -0.00075 0.00024 -0.00025
Cu7 0.00596 0.00456 -0.00403
Cu8 0.01488 -0.00654 -0.00242
Cu9 -0.00147 -0.00079 0.00647
Cu10 0.01723 -0.00727 -0.00338
Cu11 0.00064 -0.00042 -0.00047
Cu12 0.00000 0.00293 0.00047
Ga1 0.00000 0.00050 -0.00101
Ga2 0.00098 -0.00075 0.00041
Ga3 0.00144 -0.00715 -0.00368
Ga4 0.00164 -0.00234 -0.00011
Ga5 -0.03819 -0.00193 0.05955
Ga6 -0.00001 0.00367 -0.00109
Ga7 -0.00008 0.00011 0.00179
Ga8 0.00061 0.00024 -0.00536
Ga9 -0.00096 0.00176 -0.00125
In1 -0.00093 -0.00188 0.00046
In2 -0.00195 -0.01966 -0.01318
In3 -0.00034 0.00061 0.00091
In4 -0.00018 -0.00025 -0.00002
In5 -0.01073 0.00486 -0.01032
In6 -0.00336 0.00107 -0.00178
In7 0.00677 0.00750 -0.02546
In8 -0.00025 -0.00048 -0.00109
In9 -0.00162 0.00125 -0.00166

Ga6 moved by 0.01500 0.00000 -0.00003
Li1 0.00067 -0.00062 -0.00043
Li2 0.00159 -0.00028 0.00149
Li3 -0.00087 -0.00071 0.00052
Li4 0.00139 -0.00068 -0.00048
Li5 -0.00080 -0.00037 -0.00059
Li6 0.00029 0.00059 -0.00069
Li7 -0.00158 0.00192 0.00120
Li8 0.00018 -0.00056 0.00085
Li9 -0.00027 -0.00044 0.00112
C1 0.03681 -0.00226 -0.01026
C2 -0.03702 0.00133 0.00999
C3 -0.00192 0.00591 0.00416
C4 -0.00022 -0.00436 -0.00521
C5 -0.00006 0.00045 0.00114
C6 -0.00108 -0.00088 0.00110
C7 -0.00559 0.00251 0.00673
C8 0.00708 -0.00351 -0.00920
C9 -0.00129 -0.00006 0.00046
C10 0.00217 0.00136 -0.00005
C11 0.00062 -0.00082 -0.00045
C12 0.00119 0.00168 -0.00073
Na1 0.00033 0.00044 -0.00045
Na2 0.00027 0.00024 -0.00124
Na3 0.00022 0.00019 0.00070
Na4 -0.00088 -0.00114 0.00032
Na5 0.00046 -0.00025 -0.00132
Na6 0.00004 0.00006 0.00026
Na7 -0.00013 0.00016 -0.00112
Na8 -0.00066 0.00059 -0.00046
Na9 0.00057 -0.00046 0.00036
Cu1 0.00667 0.01201 0.00879
Cu2 -0.00125 0.00121 -0.00256
Cu3 0.00159 -0.00105 -0.00075
Cu4 0.00811 0.00830 -0.00692
Cu5 0.00177 0.00082 -0.00071
Cu6 -0.00351 -0.00076 -0.00226
Cu7 0.00200 0.00026 0.00022
Cu8 -0.00024 -0.00068 -0.00075
Cu9 0.00007 -0.00083 0.00189
Cu10 -0.00170 -0.00083 -0.00066
Cu11 0.02002 -0.01188 -0.00952
Cu12 -0.00054 0.00164 0.00100
Ga1 0.02304 -0.00107 -0.00409
Ga2 -0.00007 -0.00025 -0.00034
Ga3 0.00317 -0.00009 -0.00007
Ga4 0.00737 -0.00432 0.00452
Ga5 -0.00084 0.00068 -0.00025
Ga6 -0.06937 0.00637 0.01928
Ga7 0.00398 -0.00590 -0.00743
Ga8 -0.00121 0.00075 -0.00340
Ga9 -0.00068 -0.00007 -0.00043
In1 -0.00201 -0.00287 -0.00032
In2 -0.00028 -0.00057 0.00156
In3 0.00023 0.00019 0.00138
In4 0.00112 -0.00335 0.00303
In5 0.00128 0.00087 0.00043
In6 0.00317 0.00013 0.00071
In7 -0.00197 0.00260 0.00051
In8 -0.00050 -0.00102 0.00026
In9 -0.00090 -0.00034 -0.00104

Ga6 moved by -0.01500 0.00000 0.00003
Li1 0.00067 -0.00065 -0.00046
Li2 0.00144 -0.00056 0.00158
Li3 -0.00074 -0.00050 0.00064
Li4 0.00137 -0.00073 -0.00046
Li5 -0.00080 -0.00041 -0.00061
Li6 0.00026 0.00068 -0.00073
Li7 -0.00148 0.00206 0.00106
Li8 0.00021 -0.00051 0.00081
Li9 -0.00041 -0.00033 0.00099
C1 0.03683 -0.00228 -0.01019
C2 -0.03707 0.00135 0.01010
C3 -0.00207 0.00621 0.00394
C4 -0.00021 -0.00434 -0.00527
C5 -0.00006 0.00047 0.00118
C6 -0.00120 -0.00066 0.00126
C7 -0.00597 0.00217 0.00674
C8 0.00718 -0.00342 -0.00922
C9 -0.00117 -0.00032 -0.00001
C10 0.00210 0.00111 0.00014
C11 0.00081 -0.00087 -0.00053
C12 0.00099 0.00170 -0.00060
Na1 0.00026 -0.00046 0.00173
Na2 0.00024 0.00023 -0.00133
Na3 0.00006 0.00013 0.00077
Na4 -0.00071 -0.00131 0.00041
Na5 0.00045 -0.00020 -0.00149
Na6 0.00086 0.00013 -0.00040
Na7 -0.00026 -0.00005 -0.00118
Na8 -0.00066 0.00054 -0.00050
Na9 0.00034 -0.00038 0.00035
Cu1 -0.00807 -0.01067 -0.00572
Cu2 -0.00104 0.00173 0.00099
Cu3 0.00173 -0.00131 0.00021
Cu4 -0.00909 -0.00924 0.00825
Cu5 0.00213 -0.00088 0.00226
Cu6 0.00215 0.00083 0.00168
Cu7 0.00236 -0.00014 0.00036
Cu8 -0.00181 0.00036 -0.00063
Cu9 -0.00129 -0.00165 0.00120
Cu10 -0.00089 0.00108 -0.00257
Cu11 -0.01955 0.01272 0.00977
Cu12 -0.00049 0.00208 0.00140
Ga1 -0.02130 0.00135 0.00140
Ga2 0.00073 -0.00085 0.00023
Ga3 0.00080 -0.00078 0.00121
Ga4 -0.00371 -0.00007 -0.00230
Ga5 -0.00174 -0.00007 0.00125
Ga6 0.06757 -0.00364 -0.02180
Ga7 -0.00273 0.00738 0.00984
Ga8 -0.00146 0.00001 -0.00286
Ga9 -0.00054 0.00115 -0.00123
In1 0.00046 0.00057 0.00184
In2 -0.00151 0.00049 0.00086
In3 -0.00016 -0.00082 0.00029
In4 -0.00129 0.00202 -0.00391
In5 0.00118 0.00083 -0.00030
In6 -0.00188 -0.00006 0.00159
In7 0.00050 -0.00351 -0.00143
In8 -0.00014 0.00191 0.00065
In9 -0.00219 0.00037 -0.00142

Ga6 moved by -0.00303 0.01469 0.00002
Li1 0.00068 -0.00070 -0.00039
Li2 0.00163 -0.00055 0.00167
Li3 -0.00083 -0.00064 0.00045
Li4 0.00139 -0.00068 -0.00040
Li5 -0.00082 -0.00045 -0.00056
Li6 0.00027 0.00068 -0.00070
Li7 -0.00150 0.00204 0.00108
Li8 0.00020 -0.00051 0.00082
Li9 -0.00036 -0.00036 0.00094
C1 0.03685 -0.00221 -0.01015
C2 -0.03709 0.00140 0.01011
C3 -0.00207 0.00607 0.00405
C4 -0.00023 -0.00433 -0.00535
C5 0.00004 0.00035 0.00092
C6 -0.00115 -0.00057 0.00118
C7 -0.00581 0.00240 0.00681
C8 0.00714 -0.00349 -0.00927
C9 -0.00119 -0.00027 0.00003
C10 0.00202 0.00105 0.00021
C11 0.00078 -0.00090 -0.00051
C12 0.00108 0.00168 -0.00064
Na1 0.00045 -0.00041 0.00059
Na2 0.00018 0.00032 -0.00130
Na3 0.00016 0.00020 0.00078
Na4 -0.00084 -0.00122 0.00041
Na5 0.00047 -0.00026 -0.00159
Na6 0.00074 0.00002 0.00022
Na7 -0.00009 0.00002 -0.00103
Na8 -0.00067 0.00057 -0.00039
Na9 0.00049 -0.00032 0.00041
Cu1 0.00843 0.00626 0.00638
Cu2 -0.00100 0.00124 0.00002
Cu3 0.00129 -0.00128 -0.00033
Cu4 0.00449 0.00187 -0.00191
Cu5 0.00185 -0.00052 0.00173
Cu6 -0.00043 -0.00158 0.00211
Cu7 0.00236 -0.00018 0.00029
Cu8 -0.00069 -0.00045 -0.00116
Cu9 -0.00104 0.00073 0.00245
Cu10 -0.00192 0.00054 -0.00178
Cu11 -0.01698 0.00785 0.00858
Cu12 -0.00060 0.00251 0.00155
Ga1 -0.00786 -0.00181 -0.00105
Ga2 0.00031 -0.00096 -0.00012
Ga3 0.00262 0.00223 0.00073
Ga4 -0.00058 -0.00195 -0.00001
Ga5 -0.00052 0.00207 -0.00094
Ga6 0.01818 -0.05956 -0.02584
Ga7 -0.00624 0.00686 0.01306
Ga8 -0.00156 0.00051 -0.00343
Ga9 -0.00082 0.00144 0.00078
In1 0.00131 0.01185 -0.00164
In2 -0.00079 0.00034 0.00081
In3 0.00025 -0.00059 0.00046
In4 -0.00315 0.00022 -0.00389
In5 0.00083 0.00072 0.00054
In6 -0.00083 0.00271 0.00129
In7 0.00388 0.01897 0.00321
In8 -0.00153 0.00051 0.00067
In9 -0.00124 0.00050 -0.00112

Ga6 moved by 0.00303 -0.01469 -0.00002
Li1 0.00065 -0.00057 -0.00050
Li2 0.00139 -0.00029 0.00140
Li3 -0.00078 -0.00057 0.00071
Li4 0.00136 -0.00072 -0.00054
Li5 -0.00079 -0.00032 -0.00064
Li6 0.00028 0.00060 -0.00071
Li7 -0.00156 0.00195 0.00118
Li8 0.00019 -0.00056 0.00084
Li9 -0.00032 -0.00040 0.00117
C1 0.03680 -0.00233 -0.01031
C2 -0.03700 0.00127 0.00998
C3 -0.00191 0.00605 0.00405
C4 -0.00020 -0.00437 -0.00513
C5 -0.00017 0.00057 0.00140
C6 -0.00114 -0.00096 0.00118
C7 -0.00575 0.00229 0.00666
C8 0.00712 -0.00344 -0.00914
C9 -0.00127 -0.00012 0.00042
C10 0.00224 0.00141 -0.00012
C11 0.00065 -0.00079 -0.00048
C12 0.00109 0.00171 -0.00069
Na1 0.00015 0.00038 0.00071
Na2 0.00033 0.00015 -0.00127
Na3 0.00012 0.00012 0.00069
Na4 -0.00076 -0.00123 0.00032
Na5 0.00043 -0.00019 -0.00122
Na6 0.00015 0.00016 -0.00036
Na7 -0.00030 0.00009 -0.00126
Na8 -0.00065 0.00055 -0.00056
Na9 0.00041 -0.00051 0.00029
Cu1 -0.00983 -0.00537 -0.00353
Cu2 -0.00129 0.00170 -0.00158
Cu3 0.00201 -0.00109 -0.00021
Cu4 -0.00513 -0.00235 0.00283
Cu5 0.00209 0.00036 -0.00009
Cu6 -0.00093 0.00163 -0.00273
Cu7 0.00200 0.00030 0.00027
Cu8 -0.00135 0.00010 -0.00022
Cu9 -0.00020 -0.00317 0.00066
Cu10 -0.00067 -0.00029 -0.00143
Cu11 0.01761 -0.00762 -0.00863
Cu12 -0.00043 0.00121 0.00086
Ga1 0.00843 0.00218 -0.00144
Ga2 0.00036 -0.00014 0.00002
Ga3 0.00135 -0.00310 0.00042
Ga4 0.00417 -0.00237 0.00208
Ga5 -0.00208 -0.00148 0.00196
Ga6 -0.01922 0.06321 0.02471
Ga7 0.00778 -0.00538 -0.01096
Ga8 -0.00111 0.00025 -0.00283
Ga9 -0.00043 -0.00033 -0.00243
In1 -0.00273 -0.01338 0.00303
In2 -0.00100 -0.00042 0.00160
In3 -0.00018 -0.00004 0.00122
In4 0.00288 -0.00160 0.00300
In5 0.00162 0.00097 -0.00041
In6 0.00214 -0.00267 0.00104
In7 -0.00569 -0.02094 -0.00431
In8 0.00090 0.00036 0.00022
In9 -0.00185 -0.00046 -0.00134

Ga6 moved by -0.00188 -0.00097 0.01485
Li1 0.00064 -0.00064 -0.00053
Li2 0.00145 -0.00043 0.00153
Li3 -0.00068 -0.00049 0.00056
Li4 0.00139 -0.00065 -0.00064
Li5 -0.00079 -0.00040 -0.00067
Li6 0.00032 0.00059 -0.00079
Li7 -0.00148 0.00214 0.00105
Li8 0.00017 -0.00055 0.00076
Li9 -0.00045 -0.00030 0.00083
C1 0.03683 -0.00218 -0.01039
C2 -0.03697 0.00131 0.01013
C3 -0.00190 0.00598 0.00418
C4 -0.00021 -0.00426 -0.00503
C5 -0.00021 0.00043 0.00138
C6 -0.00107 -0.00085 0.00115
C7 -0.00593 0.00226 0.00707
C8 0.00721 -0.00350 -0.00916
C9 -0.00129 -0.00006 0.00050
C10 0.00219 0.00121 0.00017
C11 0.00069 -0.00101 -0.00040
C12 0.00113 0.00187 -0.00059
Na1 -0.00025 -0.00030 0.00169
Na2 0.00026 0.00021 -0.00133
Na3 0.00003 0.00005 0.00061
Na4 -0.00072 -0.00137 0.00024
Na5 0.00059 -0.00043 -0.00140
Na6 0.00097 0.00015 0.00011
Na7 -0.00039 0.00029 -0.00169
Na8 -0.00068 0.00061 -0.00067
Na9 0.00038 -0.00080 0.00044
Cu1 0.00597 0.00690 0.00494
Cu2 -0.00228 0.00193 0.00081
Cu3 0.00147 -0.00126 -0.00037
Cu4 -0.01009 -0.00757 0.00704
Cu5 0.00216 -0.00139 0.00142
Cu6 -0.00207 0.00276 0.03081
Cu7 0.00229 -0.00015 0.00013
Cu8 -0.00147 0.00030 -0.00040
Cu9 -0.00108 -0.00029 0.00116
Cu10 -0.00073 0.00056 -0.00164
Cu11 -0.01185 0.00798 0.00356
Cu12 -0.00068 0.00183 0.00167
Ga1 -0.00756 -0.00019 -0.00448
Ga2 0.00059 -0.00135 0.00030
Ga3 0.00170 -0.00016 0.00107
Ga4 0.00507 -0.00312 0.00481
Ga5 -0.00179 -0.00083 0.00092
Ga6 0.02772 -0.01590 -0.07212
Ga7 -0.00654 0.01005 0.01939
Ga8 -0.00077 0.00001 -0.00264
Ga9 -0.00053 0.00302 -0.00045
In1 -0.00161 -0.00396 0.00056
In2 -0.00110 -0.00084 0.00274
In3 -0.00018 -0.00032 0.00081
In4 0.00218 -0.00148 0.00279
In5 0.00101 0.00214 0.00051
In6 0.00014 -0.00118 0.00077
In7 0.00147 0.00321 -0.00310
In8 -0.00037 0.00004 0.00056
In9 -0.00230 0.00038 -0.00083

Ga6 moved by 0.00188 0.00097 -0.01485
Li1 0.00069 -0.00063 -0.00036
Li2 0.00157 -0.00041 0.00155
Li3 -0.00092 -0.00071 0.00060
Li4 0.00136 -0.00075 -0.00030
Li5 -0.00082 -0.00038 -0.00053
Li6 0.00023 0.00068 -0.00063
Li7 -0.00158 0.00184 0.00122
Li8 0.00023 -0.00051 0.00091
Li9 -0.00023 -0.00047 0.00129
C1 0.03682 -0.00235 -0.01006
C2 -0.03712 0.00136 0.00995
C3 -0.00208 0.00615 0.00392
C4 -0.00022 -0.00445 -0.00545
C5 0.00009 0.00049 0.00094
C6 -0.00122 -0.00068 0.00121
C7 -0.00563 0.00243 0.00639
C8 0.00705 -0.00344 -0.00925
C9 -0.00117 -0.00033 -0.00006
C10 0.00208 0.00125 -0.00007
C11 0.00074 -0.00067 -0.00059
C12 0.00105 0.00152 -0.00074
Na1 0.00087 0.00031 -0.00046
Na2 0.00024 0.00026 -0.00124
Na3 0.00025 0.00027 0.00086
Na4 -0.00088 -0.00108 0.00050
Na5 0.00032 -0.00003 -0.00141
Na6 -0.00008 0.00003 -0.00026
Na7 0.00000 -0.00018 -0.00060
Na8 -0.00064 0.00051 -0.00029
Na9 0.00053 -0.00002 0.00026
Cu1 -0.00759 -0.00607 -0.00236
Cu2 -0.00002 0.00103 -0.00237
Cu3 0.00183 -0.00112 -0.00016
Cu4 0.00903 0.00672 -0.00597
Cu5 0.00175 0.00122 0.00024
Cu6 0.00063 -0.00252 -0.02898
Cu7 0.00207 0.00028 0.00043
Cu8 -0.00058 -0.00063 -0.00101
Cu9 -0.00015 -0.00220 0.00195
Cu10 -0.00185 -0.00031 -0.00157
Cu11 0.01300 -0.00777 -0.00402
Cu12 -0.00036 0.00190 0.00076
Ga1 0.00820 0.00055 0.00206
Ga2 0.00009 0.00024 -0.00037
Ga3 0.00227 -0.00075 0.00008
Ga4 -0.00138 -0.00123 -0.00268
Ga5 -0.00080 0.00143 0.00008
Ga6 -0.02916 0.01997 0.06868
Ga7 0.00831 -0.00907 -0.01748
Ga8 -0.00191 0.00075 -0.00360
Ga9 -0.00072 -0.00189 -0.00121
In1 0.00008 0.00171 0.00098
In2 -0.00072 0.00074 -0.00029
In3 0.00025 -0.00031 0.00088
In4 -0.00237 0.00009 -0.00356
In5 0.00144 -0.00042 -0.00038
In6 0.00115 0.00130 0.00152
In7 -0.00298 -0.00413 0.00222
In8 -0.00026 0.00083 0.00035
In9 -0.00079 -0.00036 -0.00164

Ga7 moved by 0.01500 0.00000 -0.00003
Li1 0.00064 -0.00058 -0.00040
Li2 0.00177 -0.00046 0.00133
Li3 -0.00087 -0.00081 0.00055
Li4 0.00136 -0.00076 -0.00039
Li5 -0.00079 -0.00033 -0.00072
Li6 0.00027 0.00068 -0.00072
Li7 -0.00165 0.00194 0.00102
Li8 0.00022 -0.00052 0.00082
Li9 -0.00021 -0.00043 0.00098
C1 0.03680 -0.00257 -0.01003
C2 -0.03719 0.00133 0.00990
C3 -0.00210 0.00607 0.00405
C4 -0.00018 -0.00438 -0.00525
C5 0.00066 0.00041 0.00028
C6 -0.00032 -0.00098 0.00228
C7 -0.00559 0.00257 0.00678
C8 0.00706 -0.00349 -0.00921
C9 -0.00139 -0.00006 0.00000
C10 0.00206 0.00118 0.00013
C11 0.00063 -0.00082 -0.00044
C12 0.00117 0.00164 -0.00060
Na1 -0.00028 0.00140 0.00036
Na2 0.00006 0.00028 -0.00114
Na3 0.00019 0.00032 0.00065
Na4 -0.00088 -0.00105 0.00022
Na5 0.00018 -0.00006 -0.00140
Na6 0.00629 0.00013 -0.00069
Na7 0.00074 -0.00040 -0.00116
Na8 -0.00064 0.00048 -0.00042
Na9 0.00064 0.00033 0.00074
Cu1 -0.00104 0.00033 0.00196
Cu2 -0.00096 0.00113 -0.00058
Cu3 0.00163 -0.00067 -0.00043
Cu4 0.00093 -0.00015 -0.00016
Cu5 0.00215 0.00005 0.00080
Cu6 -0.00014 0.00049 0.00050
Cu7 0.00224 0.00037 0.00028
Cu8 -0.00109 -0.00020 -0.00053
Cu9 -0.00058 -0.00097 0.00041
Cu10 -0.00074 0.00035 -0.00195
Cu11 -0.00076 -0.00128 -0.00106
Cu12 -0.00023 0.00179 0.00099
Ga1 0.01558 0.01537 0.01705
Ga2 0.00000 -0.00004 0.00014
Ga3 0.00128 -0.00126 0.00023
Ga4 0.00222 -0.00208 0.00103
Ga5 -0.00167 -0.00035 0.00113
Ga6 0.00252 -0.00462 -0.00820
Ga7 -0.04655 -0.02143 0.00123
Ga8 -0.00107 0.00015 -0.00446
Ga9 -0.00061 0.00046 -0.00094
In1 -0.00032 -0.00092 0.00082
In2 -0.00037 0.00000 0.00105
In3 0.00023 -0.00020 0.00114
In4 0.00202 0.00145 -0.00040
In5 0.00122 0.00051 0.00072
In6 0.00186 -0.00616 0.00797
In7 0.01281 0.01511 -0.01533
In8 0.00213 0.00149 0.00036
In9 -0.00133 0.00021 -0.00147

Ga7 moved by -0.01500 0.00000 0.00003
Li1 0.00070 -0.00070 -0.00049
Li2 0.00126 -0.00038 0.00174
Li3 -0.00073 -0.00039 0.00061
Li4 0.00140 -0.00064 -0.00054
Li5 -0.00081 -0.00045 -0.00049
Li6 0.00028 0.00059 -0.00070
Li7 -0.00140 0.00205 0.00124
Li8 0.00017 -0.00055 0.00084
Li9 -0.00047 -0.00033 0.00113
C1 0.03685 -0.00196 -0.01043
C2 -0.03689 0.00134 0.01019
C3 -0.00188 0.00605 0.00404
C4 -0.00024 -0.00432 -0.00524
C5 -0.00079 0.00050 0.00202
C6 -0.00196 -0.00055 0.00006
C7 -0.00598 0.00211 0.00668
C8 0.00721 -0.00344 -0.00921
C9 -0.00107 -0.00033 0.00045
C10 0.00221 0.00128 -0.00004
C11 0.00080 -0.00087 -0.00055
C12 0.00100 0.00175 -0.00073
Na1 0.00086 -0.00150 0.00096
Na2 0.00045 0.00019 -0.00144
Na3 0.00009 -0.00001 0.00082
Na4 -0.00072 -0.00140 0.00051
Na5 0.00073 -0.00040 -0.00141
Na6 -0.00533 0.00005 0.00035
Na7 -0.00113 0.00051 -0.00106
Na8 -0.00069 0.00064 -0.00054
Na9 0.00028 -0.00112 -0.00002
Cu1 -0.00065 0.00044 0.00067
Cu2 -0.00135 0.00182 -0.00099
Cu3 0.00168 -0.00170 -0.00011
Cu4 -0.00151 -0.00036 0.00107
Cu5 0.00177 -0.00013 0.00076
Cu6 -0.00122 -0.00040 -0.00092
Cu7 0.00212 -0.00023 0.00028
Cu8 -0.00095 -0.00014 -0.00089
Cu9 -0.00064 -0.00152 0.00271
Cu10 -0.00183 -0.00010 -0.00126
Cu11 0.00223 0.00131 0.00059
Cu12 -0.00081 0.00193 0.00143
Ga1 -0.01454 -0.01446 -0.01880
Ga2 0.00067 -0.00105 -0.00024
Ga3 0.00266 0.00036 0.00094
Ga4 0.00138 -0.00228 0.00106
Ga5 -0.00093 0.00095 -0.00014
Ga6 -0.00419 0.00835 0.00687
Ga7 0.04767 0.02304 -0.00019
Ga8 -0.00160 0.00061 -0.00179
Ga9 -0.00065 0.00066 -0.00072
In1 -0.00121 -0.00130 0.00071
In2 -0.00143 -0.00009 0.00137
In3 -0.00017 -0.00042 0.00052
In4 -0.00213 -0.00288 -0.00034
In5 0.00124 0.00118 -0.00059
In6 -0.00056 0.00615 -0.00548
In7 -0.01465 -0.01667 0.01501
In8 -0.00278 -0.00064 0.00053
In9 -0.00175 -0.00018 -0.00099

Ga7 moved by -0.00303 0.01469 0.00002
Li1 0.00058 -0.00053 -0.00024
Li2 0.00146 -0.00034 0.00156
Li3 -0.00078 -0.00058 0.00055
Li4 0.00150 -0.00057 -0.00063
Li5 -0.00070 -0.00033 -0.00029
Li6 0.00053 0.00031 -0.00062
Li7 -0.00152 0.00203 0.00110
Li8 -0.00003 -0.00075 0.00092
Li9 -0.00033 -0.00036 0.00123
C1 0.03686 -0.00135 -0.01113
C2 -0.03700 0.00175 0.00964
C3 -0.00198 0.00595 0.00408
C4 -0.00023 -0.00443 -0.00530
C5 -0.00038 0.00017 0.00184
C6 -0.00156 -0.00091 0.00038
C7 -0.00579 0.00236 0.00668
C8 0.00707 -0.00336 -0.00920
C9 -0.00139 0.00022 0.00158
C10 0.00236 0.00167 -0.00003
C11 0.00064 -0.00075 -0.00060
C12 0.00116 0.00172 -0.00082
Na1 0.00104 0.01026 -0.00504
Na2 0.00034 -0.00013 -0.00149
Na3 0.00011 0.00005 0.00079
Na4 -0.00079 -0.00131 0.00046
Na5 0.00063 -0.00065 -0.00119
Na6 0.00017 0.00047 0.00014
Na7 -0.00078 0.00149 -0.00051
Na8 -0.00074 0.00069 -0.00057
Na9 0.00081 0.00363 0.00305
Cu1 -0.00073 0.00124 0.00255
Cu2 -0.00125 0.00147 -0.00038
Cu3 0.00248 -0.00125 -0.00002
Cu4 -0.00089 -0.00030 0.00034
Cu5 0.00206 -0.00018 -0.00003
Cu6 -0.00083 0.00064 -0.00166
Cu7 0.00232 0.00031 0.00026
Cu8 -0.00081 0.00032 -0.00149
Cu9 0.00001 -0.00215 0.00279
Cu10 -0.00129 0.00049 -0.00040
Cu11 0.00053 -0.00024 -0.00172
Cu12 -0.00056 0.00193 0.00169
Ga1 0.01262 0.00534 0.00932
Ga2 0.00056 -0.00040 -0.00016
Ga3 0.00081 -0.00080 0.00071
Ga4 0.00180 -0.00187 0.00096
Ga5 -0.00179 0.00072 0.00100
Ga6 -0.00813 0.00797 0.00995
Ga7 -0.01158 -0.04539 -0.00047
Ga8 -0.00153 0.00023 -0.00292
Ga9 -0.00086 0.00096 -0.00084
In1 -0.00065 0.00002 0.00137
In2 -0.00067 0.00001 0.00100
In3 0.00019 -0.00039 0.00056
In4 0.00107 0.00075 -0.00157
In5 0.00089 0.00100 0.00003
In6 -0.00412 0.00552 -0.00674
In7 0.01030 0.00567 -0.01017
In8 0.00039 0.00203 0.00099
In9 -0.00163 -0.00010 -0.00146

Ga7 moved by 0.00303 -0.01469 -0.00002
Li1 0.00076 -0.00073 -0.00065
Li2 0.00156 -0.00051 0.00152
Li3 -0.00083 -0.00062 0.00061
Li4 0.00125 -0.00084 -0.00031
Li5 -0.00091 -0.00045 -0.00091
Li6 0.00002 0.00097 -0.00080
Li7 -0.00154 0.00196 0.00116
Li8 0.00043 -0.00032 0.00074
Li9 -0.00036 -0.00041 0.00088
C1 0.03678 -0.00319 -0.00933
C2 -0.03708 0.00092 0.01045
C3 -0.00201 0.00618 0.00402
C4 -0.00020 -0.00427 -0.00518
C5 0.00025 0.00075 0.00048
C6 -0.00072 -0.00063 0.00198
C7 -0.00577 0.00232 0.00678
C8 0.00719 -0.00357 -0.00922
C9 -0.00107 -0.00060 -0.00114
C10 0.00191 0.00079 0.00011
C11 0.00079 -0.00094 -0.00039
C12 0.00101 0.00167 -0.00051
Na1 -0.00039 -0.00982 0.00611
Na2 0.00016 0.00059 -0.00108
Na3 0.00017 0.00026 0.00068
Na4 -0.00080 -0.00114 0.00027
Na5 0.00028 0.00019 -0.00161
Na6 0.00073 -0.00026 -0.00027
Na7 0.00039 -0.00137 -0.00172
Na8 -0.00058 0.00043 -0.00039
Na9 0.00005 -0.00472 -0.00247
Cu1 -0.00095 -0.00045 0.00014
Cu2 -0.00106 0.00147 -0.00119
Cu3 0.00083 -0.00113 -0.00052
Cu4 0.00031 -0.00022 0.00050
Cu5 0.00186 0.00010 0.00160
Cu6 -0.00052 -0.00055 0.00122
Cu7 0.00204 -0.00018 0.00030
Cu8 -0.00125 -0.00066 0.00012
Cu9 -0.00124 -0.00033 0.00032
Cu10 -0.00129 -0.00024 -0.00282
Cu11 0.00094 0.00027 0.00126
Cu12 -0.00048 0.00180 0.00073
Ga1 -0.01185 -0.00507 -0.01170
Ga2 0.00011 -0.00071 0.00006
Ga3 0.00314 -0.00010 0.00046
Ga4 0.00181 -0.00249 0.00113
Ga5 -0.00082 -0.00012 -0.00002
Ga6 0.00621 -0.00421 -0.01101
Ga7 0.01294 0.04679 0.00227
Ga8 -0.00115 0.00054 -0.00334
Ga9 -0.00039 0.00015 -0.00083
In1 -0.00090 -0.00223 0.00014
In2 -0.00113 -0.00009 0.00142
In3 -0.00012 -0.00023 0.00110
In4 -0.00117 -0.00220 0.00083
In5 0.00158 0.00070 0.00010
In6 0.00560 -0.00555 0.00941
In7 -0.01202 -0.00669 0.00942
In8 -0.00104 -0.00116 -0.00011
In9 -0.00145 0.00013 -0.00100

Ga7 moved by -0.00188 -0.00097 0.01485
Li1 0.00069 -0.00051 -0.00075
Li2 0.00164 -0.00046 0.00145
Li3 -0.00071 -0.00061 0.00037
Li4 0.00134 -0.00077 -0.00072
Li5 -0.00084 -0.00025 -0.00090
Li6 0.00026 0.00062 -0.00089
Li7 -0.00127 0.00198 0.00085
Li8 0.00025 -0.00055 0.00067
Li9 -0.00058 -0.00027 0.00089
C1 0.03681 -0.00277 -0.00996
C2 -0.03705 0.00108 0.01026
C3 -0.00218 0.00611 0.00429
C4 -0.00018 -0.00438 -0.00486
C5 -0.00046 0.00080 0.00167
C6 -0.00087 -0.00099 0.00168
C7 -0.00592 0.00231 0.00689
C8 0.00720 -0.00344 -0.00901
C9 -0.00139 0.00019 0.00066
C10 0.00229 0.00139 0.00003
C11 0.00089 -0.00091 -0.00011
C12 0.00098 0.00156 -0.00037
Na1 0.00006 -0.00606 0.00223
Na2 0.00029 0.00009 -0.00110
Na3 0.00007 0.00026 0.00059
Na4 -0.00082 -0.00114 0.00012
Na5 0.00038 -0.00003 -0.00127
Na6 -0.00114 0.00006 0.00136
Na7 -0.00025 0.00019 0.00958
Na8 -0.00062 0.00046 -0.00070
Na9 0.00087 0.00242 0.00148
Cu1 -0.00076 0.00121 0.00197
Cu2 -0.00113 0.00181 -0.00023
Cu3 0.00190 -0.00161 -0.00031
Cu4 -0.00032 -0.00023 0.00210
Cu5 0.00159 -0.00051 0.00313
Cu6 -0.00090 -0.00001 -0.00061
Cu7 0.00201 0.00011 0.00020
Cu8 -0.00091 -0.00068 0.00020
Cu9 -0.00118 -0.00073 0.00082
Cu10 -0.00188 0.00008 -0.00273
Cu11 0.00040 -0.00079 -0.00046
Cu12 -0.00041 0.00190 0.00149
Ga1 0.01684 0.01188 0.01268
Ga2 -0.00005 -0.00072 0.00096
Ga3 0.00256 -0.00084 0.00066
Ga4 0.00201 -0.00097 0.00319
Ga5 -0.00081 0.00100 0.00000
Ga6 -0.00956 0.01298 0.01798
Ga7 0.00872 0.00576 -0.08201
Ga8 -0.00156 0.00063 -0.00368
Ga9 -0.00038 0.00103 -0.00071
In1 -0.00104 -0.00135 0.00059
In2 -0.00082 -0.00007 0.00178
In3 0.00080 -0.00058 0.00044
In4 -0.00085 0.00000 0.00007
In5 0.00100 0.00063 0.00052
In6 0.00747 -0.00840 0.01156
In7 -0.02074 -0.01835 0.01523
In8 -0.00040 0.00037 0.00115
In9 -0.00134 0.00007 -0.00055

Ga7 moved by 0.00188 0.00097 -0.01485
Li1 0.00065 -0.00075 -0.00015
Li2 0.00139 -0.00039 0.00161
Li3 -0.00090 -0.00061 0.00078
Li4 0.00141 -0.00063 -0.00023
Li5 -0.00076 -0.00052 -0.00032
Li6 0.00029 0.00065 -0.00053
Li7 -0.00178 0.00201 0.00140
Li8 0.00014 -0.00052 0.00099
Li9 -0.00011 -0.00049 0.00121
C1 0.03683 -0.00178 -0.01050
C2 -0.03703 0.00158 0.00983
C3 -0.00180 0.00601 0.00382
C4 -0.00025 -0.00432 -0.00561
C5 0.00031 0.00012 0.00066
C6 -0.00139 -0.00054 0.00068
C7 -0.00564 0.00237 0.00659
C8 0.00707 -0.00349 -0.00940
C9 -0.00108 -0.00055 -0.00020
C10 0.00198 0.00108 0.00005
C11 0.00055 -0.00078 -0.00086
C12 0.00120 0.00182 -0.00095
Na1 0.00053 0.00616 -0.00089
Na2 0.00021 0.00037 -0.00146
Na3 0.00022 0.00005 0.00087
Na4 -0.00078 -0.00130 0.00060
Na5 0.00053 -0.00042 -0.00153
Na6 0.00211 0.00013 -0.00147
Na7 -0.00017 -0.00009 -0.01247
Na8 -0.00070 0.00066 -0.00027
Na9 0.00003 -0.00332 -0.00075
Cu1 -0.00093 -0.00042 0.00068
Cu2 -0.00117 0.00114 -0.00134
Cu3 0.00142 -0.00079 -0.00025
Cu4 -0.00027 -0.00028 -0.00124
Cu5 0.00233 0.00042 -0.00155
Cu6 -0.00047 0.00010 0.00021
Cu7 0.00235 0.00002 0.00036
Cu8 -0.00113 0.00032 -0.00160
Cu9 -0.00006 -0.00174 0.00228
Cu10 -0.00070 0.00017 -0.00047
Cu11 0.00108 0.00079 -0.00004
Cu12 -0.00064 0.00183 0.00092
Ga1 -0.01588 -0.01132 -0.01520
Ga2 0.00071 -0.00040 -0.00102
Ga3 0.00140 -0.00006 0.00050
Ga4 0.00157 -0.00337 -0.00108
Ga5 -0.00180 -0.00041 0.00101
Ga6 0.00745 -0.00874 -0.01879
Ga7 -0.00704 -0.00415 0.08392
Ga8 -0.00110 0.00017 -0.00263
Ga9 -0.00084 0.00009 -0.00095
In1 -0.00048 -0.00086 0.00094
In2 -0.00097 -0.00001 0.00066
In3 -0.00073 -0.00005 0.00122
In4 0.00074 -0.00142 -0.00085
In5 0.00145 0.00107 -0.00039
In6 -0.00589 0.00820 -0.00896
In7 0.01855 0.01671 -0.01591
In8 -0.00028 0.00049 -0.00025
In9 -0.00174 -0.00004 -0.00188

Ga8 moved by 0.01500 0.00000 -0.00003
Li1 0.00062 -0.00063 -0.00044
Li2 0.01275 -0.00576 0.00866
Li3 0.00029 0.00346 -0.00201
Li4 0.00120 -0.00058 -0.00041
Li5 -0.00079 -0.00037 -0.00071
Li6 0.00019 0.00054 -0.00074
Li7 -0.00126 0.00171 0.00111
Li8 0.00029 -0.00063 0.00084
Li9 -0.00059 -0.00061 0.00097
C1 0.03682 -0.00220 -0.01020
C2 -0.03702 0.00142 0.01005
C3 0.00023 0.00491 0.00395
C4 -0.00026 -0.00363 -0.00471
C5 -0.00001 0.00033 0.00114
C6 -0.00110 -0.00079 0.00119
C7 -0.00576 0.00282 0.00661
C8 0.00717 -0.00329 -0.00928
C9 -0.00121 -0.00022 0.00025
C10 0.00207 0.00129 0.00010
C11 0.00064 -0.00079 -0.00012
C12 0.00103 0.00167 -0.00055
Na1 0.00033 -0.00005 0.00062
Na2 0.00024 0.00026 -0.00130
Na3 0.00201 0.00495 0.00489
Na4 0.00472 -0.00506 -0.00583
Na5 0.00046 -0.00027 -0.00143
Na6 0.00038 0.00011 -0.00012
Na7 -0.00016 0.00010 -0.00119
Na8 -0.00032 0.00056 -0.00043
Na9 0.00046 -0.00041 0.00030
Cu1 -0.00058 0.00053 0.00151
Cu2 -0.00005 0.00226 -0.00170
Cu3 0.00157 -0.00219 -0.00097
Cu4 0.00021 -0.00015 -0.00055
Cu5 0.00168 -0.00009 0.00338
Cu6 -0.00218 -0.00086 0.00033
Cu7 0.00006 -0.00744 -0.00371
Cu8 -0.00075 -0.00019 -0.00060
Cu9 -0.00107 -0.00129 0.00162
Cu10 -0.00138 -0.00042 -0.00026
Cu11 0.00053 0.00001 -0.00081
Cu12 -0.00042 0.00307 -0.00013
Ga1 0.00057 0.00038 -0.00155
Ga2 0.00303 -0.01543 0.00792
Ga3 0.00216 -0.00089 0.00043
Ga4 0.00190 -0.00197 0.00189
Ga5 -0.00120 -0.00039 -0.00151
Ga6 -0.00070 0.00161 -0.00017
Ga7 0.00090 0.00067 0.00111
Ga8 -0.07046 0.00074 -0.01041
Ga9 -0.00031 0.00093 -0.00076
In1 -0.00068 -0.00149 0.00039
In2 0.01974 0.01268 -0.00987
In3 0.00121 0.00040 0.00015
In4 -0.00038 -0.00064 -0.00047
In5 0.02410 0.01168 0.01271
In6 0.00088 -0.00022 0.00141
In7 -0.00005 -0.00057 -0.00060
In8 -0.00042 0.00006 0.00043
In9 -0.00137 0.00037 -0.00056

Ga8 moved by -0.01500 0.00000 0.00003
Li1 0.00071 -0.00064 -0.00045
Li2 -0.00924 0.00463 -0.00524
Li3 -0.00183 -0.00463 0.00316
Li4 0.00155 -0.00082 -0.00054
Li5 -0.00081 -0.00041 -0.00050
Li6 0.00036 0.00073 -0.00068
Li7 -0.00180 0.00228 0.00115
Li8 0.00010 -0.00044 0.00083
Li9 -0.00009 -0.00015 0.00115
C1 0.03682 -0.00234 -0.01026
C2 -0.03706 0.00126 0.01003
C3 -0.00423 0.00719 0.00412
C4 -0.00016 -0.00506 -0.00577
C5 -0.00012 0.00059 0.00118
C6 -0.00119 -0.00074 0.00116
C7 -0.00580 0.00186 0.00686
C8 0.00709 -0.00365 -0.00914
C9 -0.00125 -0.00016 0.00019
C10 0.00219 0.00117 -0.00001
C11 0.00079 -0.00090 -0.00086
C12 0.00115 0.00171 -0.00078
Na1 0.00027 0.00003 0.00067
Na2 0.00027 0.00021 -0.00127
Na3 -0.00176 -0.00457 -0.00337
Na4 -0.00643 0.00276 0.00675
Na5 0.00044 -0.00018 -0.00138
Na6 0.00052 0.00008 -0.00002
Na7 -0.00024 0.00002 -0.00110
Na8 -0.00100 0.00056 -0.00053
Na9 0.00044 -0.00042 0.00041
Cu1 -0.00112 0.00024 0.00114
Cu2 -0.00227 0.00068 0.00014
Cu3 0.00176 -0.00018 0.00042
Cu4 -0.00077 -0.00036 0.00141
Cu5 0.00223 0.00001 -0.00181
Cu6 0.00081 0.00092 -0.00074
Cu7 0.00421 0.00760 0.00431
Cu8 -0.00132 -0.00015 -0.00079
Cu9 -0.00016 -0.00119 0.00147
Cu10 -0.00119 0.00066 -0.00284
Cu11 0.00094 0.00000 0.00034
Cu12 -0.00063 0.00067 0.00254
Ga1 0.00003 -0.00005 -0.00094
Ga2 -0.00224 0.01444 -0.00804
Ga3 0.00179 -0.00002 0.00074
Ga4 0.00170 -0.00237 0.00019
Ga5 -0.00142 0.00098 0.00251
Ga6 -0.00096 0.00201 -0.00133
Ga7 0.00037 0.00096 0.00152
Ga8 0.06742 -0.00012 0.00478
Ga9 -0.00092 0.00020 -0.00090
In1 -0.00084 -0.00072 0.00112
In2 -0.02076 -0.01209 0.01165
In3 -0.00113 -0.00098 0.00152
In4 0.00027 -0.00078 -0.00025
In5 -0.02246 -0.01062 -0.01330
In6 0.00041 0.00031 0.00092
In7 -0.00147 -0.00046 -0.00031
In8 -0.00023 0.00080 0.00047
In9 -0.00174 -0.00034 -0.00190

Ga8 moved by -0.00303 0.01469 0.00002
Li1 0.00072 -0.00065 -0.00055
Li2 -0.00682 0.00349 -0.00285
Li3 0.00332 0.01292 -0.00481
Li4 0.00132 -0.00058 -0.00038
Li5 -0.00083 -0.00041 -0.00070
Li6 0.00016 0.00058 -0.00065
Li7 -0.00161 0.00214 0.00113
Li8 0.00032 -0.00066 0.00088
Li9 -0.00035 -0.00059 0.00135
C1 0.03683 -0.00227 -0.01021
C2 -0.03702 0.00135 0.01008
C3 -0.00185 0.00589 0.00434
C4 -0.00005 -0.00449 -0.00528
C5 -0.00006 0.00045 0.00115
C6 -0.00115 -0.00073 0.00125
C7 -0.00606 0.00273 0.00658
C8 0.00729 -0.00333 -0.00942
C9 -0.00121 -0.00019 0.00015
C10 0.00210 0.00125 -0.00003
C11 0.00099 -0.00057 -0.00059
C12 0.00071 0.00209 -0.00048
Na1 0.00025 0.00005 0.00085
Na2 0.00025 0.00025 -0.00112
Na3 0.00460 0.00557 0.00745
Na4 -0.00577 0.00196 0.00623
Na5 0.00047 -0.00017 -0.00144
Na6 0.00046 0.00002 -0.00003
Na7 -0.00020 0.00001 -0.00114
Na8 -0.00060 0.00083 -0.00017
Na9 0.00042 -0.00038 0.00043
Cu1 -0.00127 0.00071 0.00116
Cu2 -0.00173 0.00286 -0.00055
Cu3 0.00058 -0.00090 -0.00101
Cu4 -0.00026 0.00019 0.00004
Cu5 0.00138 0.00075 0.00008
Cu6 -0.00152 -0.00065 0.00079
Cu7 -0.00568 0.02434 0.01414
Cu8 -0.00096 -0.00037 0.00035
Cu9 -0.00035 -0.00110 0.00259
Cu10 -0.00163 -0.00116 -0.00182
Cu11 0.00072 -0.00029 0.00007
Cu12 -0.00036 0.00037 0.00370
Ga1 0.00003 0.00062 -0.00198
Ga2 -0.01533 0.04240 -0.01734
Ga3 0.00175 0.00023 0.00079
Ga4 0.00201 -0.00123 -0.00029
Ga5 -0.00096 0.00081 0.00110
Ga6 -0.00050 0.00206 -0.00117
Ga7 0.00035 0.00064 0.00154
Ga8 0.01326 -0.10241 -0.00418
Ga9 -0.00020 0.00204 0.00015
In1 -0.00086 -0.00077 0.00042
In2 0.00746 0.00062 -0.00336
In3 -0.00027 0.00163 0.00010
In4 -0.00013 -0.00066 -0.00031
In5 0.00903 0.00147 0.00373
In6 0.00033 0.00073 0.00120
In7 -0.00052 -0.00033 -0.00047
In8 -0.00028 0.00017 0.00008
In9 -0.00071 0.00067 -0.00173

Ga8 moved by 0.00303 -0.01469 -0.00002
Li1 0.00062 -0.00062 -0.00034
Li2 0.01004 -0.00430 0.00605
Li3 -0.00520 -0.01466 0.00624
Li4 0.00144 -0.00082 -0.00056
Li5 -0.00078 -0.00037 -0.00050
Li6 0.00040 0.00069 -0.00077
Li7 -0.00144 0.00184 0.00114
Li8 0.00007 -0.00041 0.00078
Li9 -0.00034 -0.00017 0.00076
C1 0.03681 -0.00226 -0.01024
C2 -0.03706 0.00132 0.01001
C3 -0.00213 0.00623 0.00376
C4 -0.00037 -0.00421 -0.00520
C5 -0.00006 0.00047 0.00118
C6 -0.00113 -0.00080 0.00111
C7 -0.00550 0.00196 0.00688
C8 0.00697 -0.00361 -0.00899
C9 -0.00125 -0.00019 0.00030
C10 0.00216 0.00122 0.00012
C11 0.00045 -0.00112 -0.00038
C12 0.00146 0.00131 -0.00085
Na1 0.00034 -0.00008 0.00044
Na2 0.00026 0.00022 -0.00145
Na3 -0.00420 -0.00519 -0.00582
Na4 0.00407 -0.00440 -0.00537
Na5 0.00044 -0.00028 -0.00137
Na6 0.00044 0.00018 -0.00012
Na7 -0.00019 0.00011 -0.00115
Na8 -0.00072 0.00030 -0.00080
Na9 0.00048 -0.00046 0.00027
Cu1 -0.00042 0.00008 0.00149
Cu2 -0.00058 0.00011 -0.00103
Cu3 0.00276 -0.00150 0.00043
Cu4 -0.00031 -0.00071 0.00084
Cu5 0.00254 -0.00084 0.00148
Cu6 0.00015 0.00074 -0.00122
Cu7 0.01048 -0.02573 -0.01487
Cu8 -0.00110 0.00003 -0.00172
Cu9 -0.00089 -0.00136 0.00050
Cu10 -0.00095 0.00140 -0.00128
Cu11 0.00075 0.00031 -0.00056
Cu12 -0.00067 0.00333 -0.00131
Ga1 0.00058 -0.00029 -0.00051
Ga2 0.01506 -0.04103 0.01614
Ga3 0.00220 -0.00116 0.00040
Ga4 0.00159 -0.00310 0.00235
Ga5 -0.00164 -0.00019 -0.00012
Ga6 -0.00117 0.00157 -0.00033
Ga7 0.00092 0.00099 0.00109
Ga8 -0.01542 0.10256 -0.00050
Ga9 -0.00106 -0.00091 -0.00185
In1 -0.00067 -0.00144 0.00110
In2 -0.00925 -0.00079 0.00581
In3 0.00035 -0.00224 0.00156
In4 0.00001 -0.00077 -0.00042
In5 -0.00652 0.00037 -0.00352
In6 0.00096 -0.00062 0.00111
In7 -0.00100 -0.00069 -0.00043
In8 -0.00037 0.00069 0.00083
In9 -0.00239 -0.00065 -0.00070

Ga8 moved by -0.00188 -0.00097 0.01485
Li1 0.00059 -0.00116 -0.00099
Li2 0.00738 -0.00185 0.00528
Li3 -0.00313 -0.00748 0.00386
Li4 0.00153 -0.00021 -0.00119
Li5 -0.00071 -0.00094 -0.00102
Li6 0.00038 0.00069 -0.00084
Li7 -0.00159 0.00225 0.00189
Li8 0.00014 -0.00046 0.00065
Li9 -0.00014 0.00000 0.00209
C1 0.03684 -0.00205 -0.00966
C2 -0.03719 0.00145 0.01035
C3 0.00000 0.00535 0.00483
C4 -0.00035 -0.00345 -0.00442
C5 0.00002 0.00041 0.00194
C6 -0.00137 -0.00057 0.00173
C7 -0.00634 0.00064 0.00692
C8 0.00724 -0.00425 -0.00910
C9 -0.00124 -0.00040 0.00081
C10 0.00222 0.00116 0.00034
C11 0.00053 -0.00086 -0.00074
C12 0.00103 0.00344 -0.00003
Na1 0.00034 -0.00013 0.00008
Na2 0.00033 0.00031 -0.00180
Na3 0.00298 0.00515 0.00647
Na4 -0.00653 0.00235 0.00732
Na5 0.00038 -0.00032 -0.00194
Na6 0.00066 0.00008 -0.00072
Na7 -0.00030 0.00019 -0.00178
Na8 -0.00122 0.00157 -0.00236
Na9 0.00027 -0.00036 -0.00008
Cu1 -0.00077 0.00042 0.00116
Cu2 -0.00113 0.00067 -0.00059
Cu3 0.00152 -0.00071 0.00019
Cu4 -0.00093 -0.00054 0.00188
Cu5 0.00285 -0.00052 0.00067
Cu6 -0.00023 0.00021 -0.00027
Cu7 -0.00268 0.01833 0.00953
Cu8 -0.00090 -0.00008 0.00037
Cu9 -0.00050 -0.00092 0.00186
Cu10 -0.00008 -0.00030 0.01809
Cu11 0.00081 0.00023 -0.00007
Cu12 -0.00059 0.00279 0.00126
Ga1 0.00065 -0.00071 0.00023
Ga2 0.00831 -0.01787 0.00381
Ga3 0.00224 -0.00008 0.00093
Ga4 0.00195 -0.00433 0.00190
Ga5 -0.00215 0.00044 0.00285
Ga6 -0.00114 0.00148 -0.00038
Ga7 -0.00070 0.00078 0.00065
Ga8 -0.00051 0.00374 -0.07453
Ga9 -0.00064 0.00142 -0.00067
In1 -0.00110 -0.00067 0.00152
In2 -0.02036 -0.01137 0.01019
In3 -0.00053 0.00046 -0.00072
In4 -0.00040 -0.00050 -0.00023
In5 0.01575 0.00703 0.00484
In6 0.00007 0.00040 -0.00005
In7 -0.00025 -0.00074 0.00012
In8 0.00025 0.00061 -0.00036
In9 -0.00157 -0.00025 -0.00222

Ga8 moved by 0.00188 0.00097 -0.01485
Li1 0.00075 -0.00010 0.00011
Li2 -0.00421 0.00093 -0.00231
Li3 0.00146 0.00605 -0.00277
Li4 0.00122 -0.00121 0.00026
Li5 -0.00090 0.00017 -0.00017
Li6 0.00017 0.00058 -0.00057
Li7 -0.00147 0.00174 0.00036
Li8 0.00025 -0.00061 0.00102
Li9 -0.00055 -0.00077 0.00001
C1 0.03680 -0.00249 -0.01080
C2 -0.03690 0.00121 0.00973
C3 -0.00405 0.00678 0.00324
C4 -0.00007 -0.00526 -0.00607
C5 -0.00015 0.00052 0.00037
C6 -0.00091 -0.00097 0.00061
C7 -0.00521 0.00407 0.00654
C8 0.00701 -0.00268 -0.00932
C9 -0.00122 0.00002 -0.00037
C10 0.00205 0.00130 -0.00026
C11 0.00091 -0.00083 -0.00024
C12 0.00115 -0.00007 -0.00130
Na1 0.00025 0.00011 0.00121
Na2 0.00018 0.00015 -0.00076
Na3 -0.00258 -0.00463 -0.00496
Na4 0.00467 -0.00457 -0.00646
Na5 0.00053 -0.00013 -0.00086
Na6 0.00024 0.00011 0.00059
Na7 -0.00010 -0.00007 -0.00051
Na8 -0.00010 -0.00046 0.00144
Na9 0.00063 -0.00047 0.00080
Cu1 -0.00092 0.00036 0.00149
Cu2 -0.00117 0.00228 -0.00100
Cu3 0.00179 -0.00167 -0.00074
Cu4 0.00036 0.00004 -0.00101
Cu5 0.00106 0.00043 0.00093
Cu6 -0.00114 -0.00014 -0.00017
Cu7 0.00714 -0.01880 -0.00903
Cu8 -0.00113 -0.00026 -0.00177
Cu9 -0.00075 -0.00158 0.00128
Cu10 -0.00264 0.00057 -0.02281
Cu11 0.00067 -0.00022 -0.00040
Cu12 -0.00045 0.00092 0.00114
Ga1 -0.00006 0.00102 -0.00271
Ga2 -0.00774 0.01700 -0.00368
Ga3 0.00170 -0.00085 0.00023
Ga4 0.00166 0.00003 0.00018
Ga5 -0.00044 0.00015 -0.00191
Ga6 -0.00053 0.00217 -0.00113
Ga7 0.00198 0.00084 0.00202
Ga8 -0.00240 -0.00298 0.06953
Ga9 -0.00059 -0.00030 -0.00100
In1 -0.00040 -0.00153 0.00000
In2 0.01909 0.01161 -0.00777
In3 0.00060 -0.00109 0.00239
In4 0.00028 -0.00095 -0.00052
In5 -0.01336 -0.00542 -0.00454
In6 0.00123 -0.00030 0.00230
In7 -0.00128 -0.00029 -0.00102
In8 -0.00089 0.00025 0.00123
In9 -0.00153 0.00029 -0.00021

Ga9 moved by 0.01500 0.00000 -0.00003
Li1 0.00068 -0.00062 -0.00044
Li2 0.00152 -0.00057 0.00151
Li3 -0.00077 -0.00070 0.00075
Li4 0.00137 -0.00071 -0.00048
Li5 -0.00081 -0.00036 -0.00060
Li6 0.00026 0.00062 -0.00072
Li7 -0.00151 0.00201 0.00152
Li8 0.00020 -0.00053 0.00082
Li9 -0.00042 -0.00020 0.00110
C1 0.03685 -0.00230 -0.01027
C2 -0.03700 0.00133 0.01003
C3 -0.00207 0.00613 0.00401
C4 -0.00021 -0.00435 -0.00522
C5 -0.00008 0.00041 0.00119
C6 -0.00108 -0.00082 0.00115
C7 -0.00591 0.00231 0.00669
C8 0.00718 -0.00344 -0.00916
C9 -0.00126 -0.00016 0.00024
C10 0.00211 0.00128 0.00005
C11 0.00093 -0.00086 -0.00063
C12 0.00107 0.00161 -0.00066
Na1 0.00030 0.00005 0.00054
Na2 0.00021 0.00021 -0.00133
Na3 0.00025 0.00019 0.00083
Na4 -0.00076 -0.00119 0.00029
Na5 0.00048 -0.00024 -0.00138
Na6 0.00041 0.00016 -0.00012
Na7 -0.00019 0.00006 -0.00120
Na8 -0.00063 0.00052 -0.00047
Na9 0.00050 -0.00046 0.00033
Cu1 0.00254 -0.00134 0.00000
Cu2 0.00833 0.01105 -0.00375
Cu3 0.04388 -0.01041 0.00432
Cu4 0.00039 0.00019 0.00081
Cu5 0.00191 -0.00047 0.00071
Cu6 -0.00369 -0.01077 -0.00169
Cu7 0.00359 0.00117 0.00207
Cu8 -0.00060 -0.00728 0.00433
Cu9 0.01904 0.01973 -0.01550
Cu10 -0.00049 0.00089 -0.00169
Cu11 0.00391 0.00409 0.00584
Cu12 0.03316 -0.01369 0.01614
Ga1 0.00061 0.00021 -0.00095
Ga2 -0.00060 -0.00164 0.00120
Ga3 0.00447 -0.00050 0.00207
Ga4 0.00375 -0.00236 0.00019
Ga5 0.00117 -0.00096 0.00105
Ga6 -0.00091 0.00159 -0.00068
Ga7 0.00065 0.00057 0.00153
Ga8 -0.00103 0.00088 -0.00308
Ga9 -0.12097 0.01760 -0.00634
In1 -0.00172 -0.00108 -0.00083
In2 -0.00010 0.00113 0.00077
In3 -0.00134 -0.00145 0.00214
In4 0.00052 -0.00091 -0.00071
In5 -0.00067 -0.00590 -0.00355
In6 0.00087 0.00051 0.00091
In7 -0.00068 -0.00034 -0.00084
In8 -0.00014 0.00014 0.00128
In9 0.00257 -0.00004 -0.00431

Ga9 moved by -0.01500 0.00000 0.00003
Li1 0.00066 -0.00065 -0.00044
Li2 0.00151 -0.00027 0.00156
Li3 -0.00083 -0.00050 0.00041
Li4 0.00139 -0.00069 -0.00046
Li5 -0.00079 -0.00042 -0.00060
Li6 0.00029 0.00065 -0.00069
Li7 -0.00154 0.00198 0.00074
Li8 0.00019 -0.00054 0.00085
Li9 -0.00026 -0.00057 0.00101
C1 0.03679 -0.00224 -0.01019
C2 -0.03708 0.00134 0.01005
C3 -0.00192 0.00599 0.00409
C4 -0.00022 -0.00435 -0.00526
C5 -0.00004 0.00051 0.00113
C6 -0.00120 -0.00071 0.00120
C7 -0.00565 0.00237 0.00678
C8 0.00708 -0.00350 -0.00926
C9 -0.00120 -0.00022 0.00021
C10 0.00215 0.00118 0.00004
C11 0.00050 -0.00083 -0.00035
C12 0.00111 0.00178 -0.00067
Na1 0.00030 -0.00007 0.00075
Na2 0.00030 0.00025 -0.00124
Na3 0.00003 0.00012 0.00064
Na4 -0.00084 -0.00126 0.00044
Na5 0.00042 -0.00022 -0.00143
Na6 0.00049 0.00003 -0.00002
Na7 -0.00020 0.00006 -0.00109
Na8 -0.00070 0.00060 -0.00049
Na9 0.00040 -0.00037 0.00038
Cu1 -0.00404 0.00203 0.00248
Cu2 -0.01101 -0.00873 0.00236
Cu3 -0.04354 0.00876 -0.00525
Cu4 -0.00097 -0.00068 0.00005
Cu5 0.00199 0.00040 0.00087
Cu6 0.00216 0.01112 0.00131
Cu7 0.00086 -0.00089 -0.00137
Cu8 -0.00135 0.00693 -0.00571
Cu9 -0.01963 -0.02120 0.01777
Cu10 -0.00210 -0.00066 -0.00153
Cu11 -0.00254 -0.00424 -0.00657
Cu12 -0.03232 0.01639 -0.01269
Ga1 0.00001 0.00010 -0.00155
Ga2 0.00127 0.00048 -0.00128
Ga3 -0.00049 -0.00040 -0.00094
Ga4 -0.00018 -0.00203 0.00188
Ga5 -0.00372 0.00164 -0.00008
Ga6 -0.00078 0.00203 -0.00081
Ga7 0.00061 0.00104 0.00109
Ga8 -0.00165 -0.00011 -0.00317
Ga9 0.12043 -0.01677 0.00489
In1 0.00017 -0.00114 0.00237
In2 -0.00167 -0.00123 0.00165
In3 0.00139 0.00088 -0.00059
In4 -0.00064 -0.00053 -0.00001
In5 0.00321 0.00759 0.00368
In6 0.00040 -0.00038 0.00138
In7 -0.00083 -0.00069 -0.00007
In8 -0.00051 0.00072 -0.00037
In9 -0.00570 0.00008 0.00200

Ga9 moved by -0.00303 0.01469 0.00002
Li1 0.00066 -0.00063 -0.00045
Li2 0.00118 -0.00017 0.00145
Li3 -0.00067 -0.00045 0.00054
Li4 0.00142 -0.00071 -0.00049
Li5 -0.00078 -0.00037 -0.00060
Li6 0.00032 0.00062 -0.00072
Li7 -0.00179 0.00204 0.00123
Li8 0.00015 -0.00053 0.00080
Li9 -0.00006 -0.00041 0.00116
C1 0.03683 -0.00225 -0.01025
C2 -0.03708 0.00134 0.00999
C3 -0.00207 0.00615 0.00406
C4 -0.00020 -0.00448 -0.00525
C5 -0.00007 0.00048 0.00121
C6 -0.00117 -0.00077 0.00119
C7 -0.00563 0.00240 0.00675
C8 0.00697 -0.00341 -0.00911
C9 -0.00124 -0.00020 0.00027
C10 0.00211 0.00127 0.00009
C11 0.00086 -0.00059 -0.00089
C12 0.00100 0.00156 -0.00067
Na1 0.00033 -0.00016 0.00062
Na2 0.00025 0.00018 -0.00135
Na3 -0.00007 0.00005 0.00084
Na4 -0.00062 -0.00139 0.00066
Na5 0.00040 -0.00019 -0.00136
Na6 0.00043 0.00014 0.00002
Na7 -0.00019 0.00011 -0.00108
Na8 -0.00072 0.00057 -0.00052
Na9 0.00044 -0.00039 0.00038
Cu1 -0.00187 0.00088 0.00193
Cu2 0.00762 0.00832 -0.00396
Cu3 -0.01731 -0.00063 -0.00295
Cu4 -0.00004 0.00175 0.00100
Cu5 0.00119 0.00050 0.00074
Cu6 -0.01057 0.05545 0.00864
Cu7 0.00293 0.00022 0.00130
Cu8 -0.00752 0.01959 -0.01619
Cu9 0.01481 0.00622 -0.00869
Cu10 -0.00113 0.00224 -0.00132
Cu11 0.00320 0.00110 0.00247
Cu12 -0.02048 0.00923 -0.00706
Ga1 0.00025 0.00005 -0.00161
Ga2 -0.00045 0.00195 -0.00049
Ga3 0.00165 -0.00140 0.00043
Ga4 0.00119 -0.00012 0.00137
Ga5 -0.00258 0.00317 -0.00073
Ga6 -0.00141 0.00262 0.00162
Ga7 0.00053 0.00125 0.00175
Ga8 -0.00105 0.00184 -0.00214
Ga9 0.04039 -0.13895 0.02119
In1 -0.00087 -0.00204 0.00046
In2 -0.00125 0.00110 0.00070
In3 0.00033 0.00448 -0.01008
In4 -0.00071 -0.00070 -0.00021
In5 -0.00479 0.02024 0.01293
In6 0.00101 0.00163 -0.00021
In7 -0.00031 0.00057 0.00025
In8 -0.00074 0.00063 0.00046
In9 -0.00303 -0.00100 -0.00027

Ga9 moved by 0.00303 -0.01469 -0.00002
Li1 0.00068 -0.00064 -0.00043
Li2 0.00185 -0.00067 0.00163
Li3 -0.00094 -0.00076 0.00062
Li4 0.00134 -0.00069 -0.00045
Li5 -0.00082 -0.00040 -0.00060
Li6 0.00024 0.00065 -0.00070
Li7 -0.00127 0.00195 0.00103
Li8 0.00024 -0.00054 0.00086
Li9 -0.00062 -0.00036 0.00095
C1 0.03682 -0.00229 -0.01020
C2 -0.03700 0.00134 0.01010
C3 -0.00192 0.00597 0.00404
C4 -0.00023 -0.00422 -0.00523
C5 -0.00006 0.00044 0.00111
C6 -0.00112 -0.00076 0.00116
C7 -0.00593 0.00228 0.00672
C8 0.00729 -0.00352 -0.00931
C9 -0.00122 -0.00018 0.00018
C10 0.00216 0.00120 0.00000
C11 0.00057 -0.00110 -0.00010
C12 0.00118 0.00183 -0.00066
Na1 0.00027 0.00014 0.00067
Na2 0.00026 0.00029 -0.00122
Na3 0.00036 0.00026 0.00063
Na4 -0.00098 -0.00106 0.00006
Na5 0.00051 -0.00027 -0.00145
Na6 0.00047 0.00006 -0.00016
Na7 -0.00020 0.00001 -0.00121
Na8 -0.00060 0.00056 -0.00044
Na9 0.00046 -0.00045 0.00033
Cu1 0.00026 -0.00011 0.00068
Cu2 -0.01022 -0.00554 0.00249
Cu3 0.02029 -0.00192 0.00234
Cu4 -0.00054 -0.00227 -0.00014
Cu5 0.00273 -0.00060 0.00081
Cu6 0.00986 -0.05932 -0.00972
Cu7 0.00148 -0.00008 -0.00071
Cu8 0.00508 -0.01885 0.01377
Cu9 -0.01571 -0.00873 0.01158
Cu10 -0.00146 -0.00198 -0.00191
Cu11 -0.00178 -0.00106 -0.00300
Cu12 0.02010 -0.00553 0.00977
Ga1 0.00035 0.00027 -0.00089
Ga2 0.00114 -0.00307 0.00044
Ga3 0.00231 0.00047 0.00074
Ga4 0.00244 -0.00427 0.00068
Ga5 -0.00004 -0.00253 0.00171
Ga6 -0.00025 0.00101 -0.00316
Ga7 0.00074 0.00038 0.00088
Ga8 -0.00164 -0.00107 -0.00411
Ga9 -0.04209 0.14255 -0.02207
In1 -0.00068 -0.00020 0.00109
In2 -0.00052 -0.00126 0.00177
In3 -0.00028 -0.00518 0.01198
In4 0.00059 -0.00073 -0.00050
In5 0.00694 -0.01763 -0.01216
In6 0.00030 -0.00150 0.00248
In7 -0.00121 -0.00158 -0.00118
In8 0.00009 0.00024 0.00045
In9 -0.00005 0.00101 -0.00220

Ga9 moved by -0.00188 -0.00097 0.01485
Li1 0.00067 -0.00068 -0.00040
Li2 0.00163 -0.00040 0.00128
Li3 -0.00142 -0.00025 0.00045
Li4 0.00134 -0.00066 -0.00040
Li5 -0.00080 -0.00044 -0.00056
Li6 0.00023 0.00065 -0.00063
Li7 -0.00130 0.00159 0.00155
Li8 0.00024 -0.00054 0.00094
Li9 -0.00040 -0.00060 0.00117
C1 0.03682 -0.00226 -0.01026
C2 -0.03709 0.00138 0.00999
C3 -0.00206 0.00600 0.00398
C4 -0.00019 -0.00424 -0.00531
C5 -0.00004 0.00045 0.00102
C6 -0.00118 -0.00068 0.00107
C7 -0.00543 0.00256 0.00646
C8 0.00721 -0.00368 -0.00941
C9 -0.00116 -0.00028 0.00008
C10 0.00218 0.00118 -0.00009
C11 0.00027 -0.00101 -0.00022
C12 0.00142 0.00199 -0.00069
Na1 0.00029 0.00001 0.00061
Na2 0.00034 0.00031 -0.00116
Na3 0.00033 0.00033 0.00055
Na4 -0.00091 -0.00104 0.00009
Na5 0.00044 -0.00024 -0.00146
Na6 0.00048 -0.00006 -0.00013
Na7 -0.00021 -0.00001 -0.00103
Na8 -0.00064 0.00063 -0.00037
Na9 0.00039 -0.00028 0.00035
Cu1 -0.00248 0.00114 0.00196
Cu2 -0.00690 -0.00204 -0.00090
Cu3 0.00101 -0.00113 -0.00319
Cu4 -0.00005 0.00050 0.00103
Cu5 0.00241 -0.00117 0.00137
Cu6 -0.00057 0.00271 -0.00401
Cu7 0.00178 0.00046 -0.00114
Cu8 0.00304 -0.01385 0.00594
Cu9 -0.01786 -0.01572 0.00953
Cu10 -0.00124 0.00044 -0.00199
Cu11 0.00615 0.00397 0.00453
Cu12 0.00814 -0.00160 0.00306
Ga1 -0.00010 0.00040 -0.00089
Ga2 0.00085 -0.00102 0.00046
Ga3 0.00326 -0.00111 0.00187
Ga4 0.00138 -0.00130 0.00077
Ga5 -0.00144 -0.00002 0.00091
Ga6 -0.00040 0.00348 -0.00038
Ga7 0.00052 0.00079 0.00136
Ga8 -0.00134 0.00125 -0.00296
Ga9 0.00751 0.02778 -0.04531
In1 -0.00125 -0.00174 0.00661
In2 -0.00147 -0.00114 0.00182
In3 0.00112 -0.00896 0.01405
In4 -0.00007 -0.00041 0.00013
In5 0.00015 0.00962 0.00303
In6 0.00033 -0.00130 0.00152
In7 -0.00108 -0.00050 -0.00086
In8 0.00003 0.00019 0.00025
In9 -0.00289 0.00055 0.00376

Ga9 moved by 0.00188 0.00097 -0.01485
Li1 0.00067 -0.00059 -0.00049
Li2 0.00140 -0.00044 0.00180
Li3 -0.00018 -0.00095 0.00071
Li4 0.00141 -0.00074 -0.00054
Li5 -0.00081 -0.00034 -0.00065
Li6 0.00032 0.00062 -0.00079
Li7 -0.00174 0.00239 0.00071
Li8 0.00016 -0.00053 0.00072
Li9 -0.00029 -0.00018 0.00096
C1 0.03682 -0.00228 -0.01020
C2 -0.03699 0.00129 0.01010
C3 -0.00193 0.00613 0.00411
C4 -0.00023 -0.00447 -0.00518
C5 -0.00009 0.00047 0.00130
C6 -0.00110 -0.00086 0.00128
C7 -0.00614 0.00212 0.00700
C8 0.00705 -0.00325 -0.00901
C9 -0.00130 -0.00010 0.00037
C10 0.00209 0.00129 0.00018
C11 0.00116 -0.00067 -0.00074
C12 0.00076 0.00139 -0.00064
Na1 0.00031 -0.00003 0.00068
Na2 0.00017 0.00016 -0.00141
Na3 -0.00004 -0.00001 0.00092
Na4 -0.00070 -0.00140 0.00064
Na5 0.00046 -0.00022 -0.00136
Na6 0.00042 0.00026 -0.00002
Na7 -0.00018 0.00013 -0.00127
Na8 -0.00068 0.00050 -0.00058
Na9 0.00051 -0.00056 0.00036
Cu1 0.00094 -0.00041 0.00064
Cu2 0.00453 0.00491 -0.00071
Cu3 0.00255 -0.00131 0.00264
Cu4 -0.00052 -0.00101 -0.00017
Cu5 0.00150 0.00110 0.00020
Cu6 -0.00087 -0.00229 0.00367
Cu7 0.00260 -0.00031 0.00169
Cu8 -0.00531 0.01412 -0.00754
Cu9 0.01731 0.01382 -0.00658
Cu10 -0.00135 -0.00020 -0.00124
Cu11 -0.00491 -0.00415 -0.00515
Cu12 -0.00912 0.00533 -0.00075
Ga1 0.00072 -0.00008 -0.00161
Ga2 -0.00016 -0.00008 -0.00054
Ga3 0.00071 0.00021 -0.00070
Ga4 0.00222 -0.00305 0.00130
Ga5 -0.00114 0.00061 0.00008
Ga6 -0.00129 0.00012 -0.00112
Ga7 0.00074 0.00084 0.00127
Ga8 -0.00135 -0.00048 -0.00330
Ga9 -0.00926 -0.02759 0.04388
In1 -0.00026 -0.00044 -0.00529
In2 -0.00032 0.00105 0.00061
In3 -0.00100 0.00792 -0.01187
In4 -0.00007 -0.00103 -0.00089
In5 0.00228 -0.00778 -0.00295
In6 0.00097 0.00143 0.00078
In7 -0.00044 -0.00054 -0.00004
In8 -0.00067 0.00067 0.00065
In9 -0.00032 -0.00052 -0.00608

In1 moved by 0.01500 0.00000 -0.00003
Li1 0.00067 -0.00062 -0.00034
Li2 0.00143 -0.00036 0.00166
Li3 -0.00092 -0.00077 0.00065
Li4 0.00134 -0.00075 -0.00034
Li5 -0.00080 -0.00037 -0.00049
Li6 0.00023 0.00069 -0.00057
Li7 -0.00171 0.00184 0.00126
Li8 0.00022 -0.00050 0.00099
Li9 -0.00017 -0.00045 0.00124
C1 0.03686 -0.00223 -0.01040
C2 -0.03693 0.00129 0.01002
C3 -0.00206 0.00603 0.00402
C4 -0.00020 -0.00438 -0.00538
C5 -0.00008 0.00057 0.00100
C6 -0.00111 -0.00080 0.00111
C7 -0.00556 0.00254 0.00665
C8 0.00711 -0.00357 -0.00935
C9 -0.00112 -0.00013 0.00021
C10 0.00229 0.00126 -0.00047
C11 0.00046 -0.00090 -0.00047
C12 0.00130 0.00177 -0.00076
Na1 0.00028 -0.00190 -0.00297
Na2 0.00059 0.00036 -0.00109
Na3 0.00023 0.00026 0.00077
Na4 -0.00089 -0.00113 0.00039
Na5 0.00056 0.00001 -0.00113
Na6 0.00050 -0.00033 -0.00030
Na7 -0.00019 -0.00001 -0.00113
Na8 -0.00064 0.00052 -0.00030
Na9 0.00015 -0.00190 0.00254
Cu1 0.00748 -0.01056 0.01371
Cu2 -0.00143 0.00124 -0.00087
Cu3 0.00352 -0.00073 -0.00034
Cu4 -0.00058 -0.00100 0.00039
Cu5 0.00212 -0.00025 0.00118
Cu6 -0.00112 -0.00003 -0.00037
Cu7 0.00237 -0.00003 0.00052
Cu8 0.00297 -0.00779 -0.00884
Cu9 0.00277 0.00596 0.02046
Cu10 -0.00155 0.00049 -0.00062
Cu11 0.00193 0.00197 -0.00131
Cu12 -0.00011 0.00193 0.00114
Ga1 0.00004 -0.00015 -0.00099
Ga2 0.00036 -0.00065 -0.00039
Ga3 0.01874 -0.00319 0.00161
Ga4 0.00162 -0.00197 0.00118
Ga5 -0.00023 -0.00001 0.00079
Ga6 -0.00207 0.00364 -0.00165
Ga7 0.00108 0.00104 0.00110
Ga8 -0.00125 0.00031 -0.00348
Ga9 -0.00156 0.00026 -0.00148
In1 -0.07428 -0.01721 -0.02741
In2 -0.00053 0.00047 0.00170
In3 -0.00042 -0.00037 0.00113
In4 0.02569 0.01851 0.01955
In5 0.00118 0.00076 0.00005
In6 -0.00123 0.00277 0.00238
In7 0.00062 -0.00144 0.00033
In8 0.01291 0.01023 -0.01516
In9 -0.00087 -0.00024 -0.00151

In1 moved by -0.01500 0.00000 0.00003
Li1 0.00066 -0.00065 -0.00055
Li2 0.00160 -0.00049 0.00141
Li3 -0.00069 -0.00043 0.00050
Li4 0.00141 -0.00065 -0.00060
Li5 -0.00080 -0.00041 -0.00072
Li6 0.00032 0.00058 -0.00085
Li7 -0.00135 0.00215 0.00100
Li8 0.00017 -0.00057 0.00067
Li9 -0.00052 -0.00032 0.00087
C1 0.03679 -0.00231 -0.01006
C2 -0.03715 0.00138 0.01007
C3 -0.00192 0.00610 0.00408
C4 -0.00022 -0.00432 -0.00510
C5 -0.00004 0.00035 0.00133
C6 -0.00117 -0.00073 0.00124
C7 -0.00600 0.00215 0.00682
C8 0.00716 -0.00336 -0.00906
C9 -0.00135 -0.00025 0.00023
C10 0.00197 0.00121 0.00056
C11 0.00097 -0.00079 -0.00051
C12 0.00088 0.00162 -0.00057
Na1 0.00028 0.00185 0.00424
Na2 -0.00009 0.00011 -0.00149
Na3 0.00005 0.00006 0.00070
Na4 -0.00070 -0.00132 0.00034
Na5 0.00035 -0.00046 -0.00169
Na6 0.00040 0.00052 0.00016
Na7 -0.00021 0.00013 -0.00116
Na8 -0.00068 0.00061 -0.00066
Na9 0.00077 0.00108 -0.00185
Cu1 -0.00901 0.01095 -0.01058
Cu2 -0.00087 0.00171 -0.00070
Cu3 -0.00021 -0.00165 -0.00020
Cu4 -0.00002 0.00047 0.00047
Cu5 0.00179 0.00017 0.00040
Cu6 -0.00022 0.00012 -0.00008
Cu7 0.00198 0.00016 0.00005
Cu8 -0.00504 0.00763 0.00770
Cu9 -0.00407 -0.00830 -0.01705
Cu10 -0.00106 -0.00024 -0.00260
Cu11 -0.00048 -0.00206 0.00090
Cu12 -0.00093 0.00179 0.00128
Ga1 0.00056 0.00044 -0.00153
Ga2 0.00031 -0.00046 0.00030
Ga3 -0.01448 0.00238 -0.00019
Ga4 0.00200 -0.00236 0.00089
Ga5 -0.00236 0.00063 0.00023
Ga6 0.00040 0.00002 0.00012
Ga7 0.00019 0.00059 0.00152
Ga8 -0.00142 0.00047 -0.00278
Ga9 0.00032 0.00084 -0.00019
In1 0.07282 0.01547 0.02894
In2 -0.00127 -0.00056 0.00072
In3 0.00048 -0.00024 0.00053
In4 -0.02653 -0.02080 -0.02107
In5 0.00128 0.00095 0.00008
In6 0.00248 -0.00272 -0.00006
In7 -0.00212 0.00044 -0.00124
In8 -0.01321 -0.00895 0.01559
In9 -0.00220 0.00026 -0.00093

In1 moved by -0.00303 0.01469 0.00002
Li1 0.00070 -0.00066 -0.00040
Li2 0.00146 -0.00026 0.00162
Li3 -0.00071 -0.00058 0.00064
Li4 0.00139 -0.00070 -0.00042
Li5 -0.00083 -0.00041 -0.00056
Li6 0.00025 0.00066 -0.00066
Li7 -0.00151 0.00205 0.00119
Li8 0.00022 -0.00052 0.00090
Li9 -0.00036 -0.00038 0.00119
C1 0.03686 -0.00222 -0.01026
C2 -0.03704 0.00126 0.00998
C3 -0.00202 0.00612 0.00405
C4 -0.00020 -0.00438 -0.00532
C5 -0.00011 0.00054 0.00105
C6 -0.00109 -0.00080 0.00112
C7 -0.00582 0.00238 0.00673
C8 0.00712 -0.00353 -0.00929
C9 -0.00115 -0.00016 0.00027
C10 0.00218 0.00119 -0.00006
C11 0.00070 -0.00089 -0.00046
C12 0.00107 0.00177 -0.00075
Na1 -0.00204 0.00220 0.00603
Na2 0.00045 0.00029 -0.00118
Na3 0.00005 0.00010 0.00077
Na4 -0.00074 -0.00129 0.00043
Na5 0.00051 -0.00021 -0.00124
Na6 0.00060 0.00026 -0.00023
Na7 -0.00019 0.00003 -0.00120
Na8 -0.00068 0.00059 -0.00045
Na9 -0.00114 0.00071 -0.00302
Cu1 -0.01239 0.00926 -0.01071
Cu2 -0.00147 0.00136 -0.00074
Cu3 0.00166 -0.00185 -0.00030
Cu4 -0.00086 -0.00070 0.00036
Cu5 0.00152 0.00094 0.00136
Cu6 -0.00061 0.00090 -0.00078
Cu7 0.00247 -0.00030 0.00066
Cu8 -0.00976 0.00733 0.01051
Cu9 0.00549 -0.00191 0.01358
Cu10 -0.00150 0.00020 -0.00084
Cu11 0.00182 -0.00056 -0.00143
Cu12 -0.00050 0.00235 0.00103
Ga1 -0.00052 0.00210 -0.00152
Ga2 0.00048 -0.00057 -0.00006
Ga3 -0.00086 -0.00193 0.00070
Ga4 0.00161 -0.00109 0.00108
Ga5 -0.00085 0.00124 0.00135
Ga6 -0.00231 0.01338 -0.00273
Ga7 0.00073 0.00193 0.00121
Ga8 -0.00173 0.00067 -0.00266
Ga9 -0.00041 -0.00029 -0.00140
In1 -0.00208 -0.06274 -0.01543
In2 -0.00100 0.00001 0.00080
In3 -0.00026 0.00007 0.00079
In4 0.01470 0.00323 0.00909
In5 0.00142 0.00135 -0.00044
In6 0.00384 0.01768 0.00382
In7 -0.00199 0.00130 -0.00011
In8 0.00730 0.00363 -0.00657
In9 -0.00189 -0.00016 -0.00128

In1 moved by 0.00303 -0.01469 -0.00002
Li1 0.00064 -0.00061 -0.00048
Li2 0.00156 -0.00058 0.00145
Li3 -0.00090 -0.00062 0.00052
Li4 0.00136 -0.00070 -0.00053
Li5 -0.00078 -0.00037 -0.00065
Li6 0.00030 0.00061 -0.00076
Li7 -0.00155 0.00193 0.00107
Li8 0.00018 -0.00055 0.00076
Li9 -0.00033 -0.00038 0.00092
C1 0.03678 -0.00232 -0.01020
C2 -0.03704 0.00141 0.01010
C3 -0.00196 0.00600 0.00405
C4 -0.00023 -0.00432 -0.00516
C5 -0.00002 0.00038 0.00127
C6 -0.00119 -0.00074 0.00124
C7 -0.00574 0.00231 0.00674
C8 0.00714 -0.00340 -0.00913
C9 -0.00131 -0.00022 0.00017
C10 0.00209 0.00128 0.00016
C11 0.00073 -0.00080 -0.00052
C12 0.00110 0.00162 -0.00058
Na1 0.00268 -0.00224 -0.00485
Na2 0.00005 0.00017 -0.00140
Na3 0.00023 0.00021 0.00070
Na4 -0.00085 -0.00116 0.00030
Na5 0.00039 -0.00024 -0.00156
Na6 0.00029 -0.00006 0.00008
Na7 -0.00020 0.00009 -0.00110
Na8 -0.00064 0.00054 -0.00051
Na9 0.00202 -0.00154 0.00365
Cu1 0.01122 -0.00878 0.01399
Cu2 -0.00084 0.00158 -0.00083
Cu3 0.00166 -0.00053 -0.00027
Cu4 0.00027 0.00016 0.00050
Cu5 0.00238 -0.00098 0.00023
Cu6 -0.00077 -0.00083 0.00036
Cu7 0.00189 0.00044 -0.00010
Cu8 0.00738 -0.00745 -0.01132
Cu9 -0.00669 -0.00074 -0.01050
Cu10 -0.00108 0.00007 -0.00237
Cu11 -0.00038 0.00058 0.00098
Cu12 -0.00054 0.00140 0.00140
Ga1 0.00115 -0.00181 -0.00101
Ga2 0.00019 -0.00053 -0.00003
Ga3 0.00477 0.00101 0.00045
Ga4 0.00202 -0.00329 0.00101
Ga5 -0.00175 -0.00063 -0.00034
Ga6 0.00056 -0.01043 0.00135
Ga7 0.00053 -0.00030 0.00140
Ga8 -0.00095 0.00012 -0.00359
Ga9 -0.00084 0.00142 -0.00028
In1 0.00033 0.06058 0.01574
In2 -0.00080 -0.00011 0.00163
In3 0.00033 -0.00069 0.00088
In4 -0.01496 -0.00452 -0.00987
In5 0.00104 0.00035 0.00058
In6 -0.00231 -0.01680 -0.00134
In7 0.00043 -0.00228 -0.00083
In8 -0.00788 -0.00285 0.00744
In9 -0.00119 0.00018 -0.00117

In1 moved by -0.00188 -0.00097 0.01485
Li1 0.00061 -0.00061 -0.00052
Li2 0.00147 -0.00041 0.00127
Li3 -0.00065 -0.00047 0.00067
Li4 0.00137 -0.00069 -0.00058
Li5 -0.00076 -0.00036 -0.00064
Li6 0.00030 0.00059 -0.00071
Li7 -0.00155 0.00210 0.00104
Li8 0.00017 -0.00055 0.00079
Li9 -0.00028 -0.00029 0.00106
C1 0.03693 -0.00248 -0.01069
C2 -0.03685 0.00125 0.01020
C3 -0.00199 0.00602 0.00409
C4 -0.00020 -0.00434 -0.00514
C5 0.00001 0.00038 0.00142
C6 -0.00122 -0.00082 0.00129
C7 -0.00587 0.00220 0.00678
C8 0.00710 -0.00341 -0.00912
C9 -0.00145 -0.00016 0.00015
C10 0.00199 0.00145 0.00019
C11 0.00089 -0.00071 -0.00068
C12 0.00091 0.00166 -0.00058
Na1 -0.00315 0.00436 0.00707
Na2 -0.00013 -0.00003 -0.00134
Na3 -0.00001 -0.00002 0.00071
Na4 -0.00067 -0.00147 0.00035
Na5 0.00076 -0.00007 -0.00133
Na6 0.00050 0.00025 0.00017
Na7 -0.00021 0.00012 -0.00123
Na8 -0.00067 0.00059 -0.00065
Na9 0.00290 -0.00308 0.00438
Cu1 0.01242 -0.01110 0.01273
Cu2 -0.00134 0.00137 -0.00094
Cu3 0.00146 -0.00135 0.00152
Cu4 -0.00026 -0.00049 0.00055
Cu5 0.00169 0.00046 0.00036
Cu6 -0.00063 -0.00027 0.00054
Cu7 0.00237 0.00046 0.00118
Cu8 -0.01189 0.01198 0.01330
Cu9 0.01645 0.01174 0.03349
Cu10 -0.00095 0.00053 -0.00108
Cu11 -0.00030 -0.00148 -0.00016
Cu12 -0.00039 0.00188 0.00235
Ga1 0.00165 0.00066 -0.00102
Ga2 0.00055 -0.00097 0.00008
Ga3 0.00158 0.00084 -0.00182
Ga4 0.00206 -0.00310 0.00103
Ga5 -0.00068 0.00124 0.00085
Ga6 -0.00165 -0.00180 -0.00104
Ga7 0.00062 0.00134 0.00122
Ga8 -0.00168 -0.00004 -0.00243
Ga9 -0.00210 -0.00002 0.00511
In1 -0.01920 -0.01676 -0.09231
In2 -0.00116 -0.00015 0.00091
In3 -0.00016 -0.00056 0.00065
In4 0.01446 0.00929 0.00621
In5 0.00133 0.00109 0.00021
In6 0.00217 0.00271 -0.00143
In7 -0.00150 -0.00088 -0.00056
In8 -0.01286 -0.00780 0.01336
In9 -0.00228 0.00020 -0.00148

In1 moved by 0.00188 0.00097 -0.01485
Li1 0.00072 -0.00066 -0.00037
Li2 0.00156 -0.00044 0.00180
Li3 -0.00096 -0.00073 0.00049
Li4 0.00139 -0.00072 -0.00037
Li5 -0.00085 -0.00042 -0.00057
Li6 0.00025 0.00068 -0.00071
Li7 -0.00151 0.00189 0.00122
Li8 0.00022 -0.00052 0.00087
Li9 -0.00040 -0.00047 0.00105
C1 0.03672 -0.00206 -0.00978
C2 -0.03723 0.00142 0.00989
C3 -0.00200 0.00610 0.00401
C4 -0.00022 -0.00436 -0.00535
C5 -0.00013 0.00054 0.00091
C6 -0.00106 -0.00071 0.00107
C7 -0.00569 0.00248 0.00669
C8 0.00716 -0.00352 -0.00930
C9 -0.00101 -0.00022 0.00029
C10 0.00228 0.00102 -0.00009
C11 0.00054 -0.00098 -0.00031
C12 0.00127 0.00173 -0.00075
Na1 0.00385 -0.00457 -0.00598
Na2 0.00064 0.00050 -0.00124
Na3 0.00030 0.00033 0.00075
Na4 -0.00092 -0.00098 0.00038
Na5 0.00016 -0.00038 -0.00148
Na6 0.00040 -0.00006 -0.00031
Na7 -0.00018 0.00000 -0.00107
Na8 -0.00065 0.00054 -0.00031
Na9 -0.00208 0.00235 -0.00381
Cu1 -0.01361 0.01149 -0.00984
Cu2 -0.00097 0.00157 -0.00062
Cu3 0.00185 -0.00104 -0.00207
Cu4 -0.00033 -0.00004 0.00031
Cu5 0.00223 -0.00053 0.00120
Cu6 -0.00074 0.00036 -0.00098
Cu7 0.00199 -0.00033 -0.00057
Cu8 0.00933 -0.01168 -0.01412
Cu9 -0.01674 -0.01347 -0.02897
Cu10 -0.00163 -0.00028 -0.00214
Cu11 0.00171 0.00144 -0.00030
Cu12 -0.00065 0.00185 0.00010
Ga1 -0.00100 -0.00032 -0.00148
Ga2 0.00012 -0.00013 -0.00018
Ga3 0.00232 -0.00175 0.00293
Ga4 0.00158 -0.00126 0.00104
Ga5 -0.00191 -0.00059 0.00014
Ga6 -0.00004 0.00544 -0.00052
Ga7 0.00065 0.00028 0.00140
Ga8 -0.00100 0.00081 -0.00385
Ga9 0.00081 0.00110 -0.00656
In1 0.01641 0.01342 0.09196
In2 -0.00063 0.00006 0.00150
In3 0.00023 -0.00006 0.00100
In4 -0.01473 -0.01082 -0.00677
In5 0.00112 0.00062 -0.00006
In6 -0.00089 -0.00267 0.00370
In7 -0.00002 -0.00018 -0.00037
In8 0.01279 0.00907 -0.01266
In9 -0.00081 -0.00016 -0.00100

In2 moved by 0.01500 0.00000 -0.00003
Li1 0.00061 -0.00068 -0.00043
Li2 0.00203 -0.00026 0.00145
Li3 -0.00083 -0.00169 0.00061
Li4 0.00133 -0.00067 -0.00051
Li5 -0.00076 -0.00044 -0.00062
Li6 0.00028 0.00067 -0.00070
Li7 -0.00160 0.00227 0.00096
Li8 0.00020 -0.00049 0.00084
Li9 -0.00034 -0.00017 0.00106
C1 0.03680 -0.00229 -0.01022
C2 -0.03700 0.00136 0.01008
C3 -0.00191 0.00579 0.00423
C4 -0.00019 -0.00417 -0.00510
C5 -0.00005 0.00043 0.00117
C6 -0.00112 -0.00071 0.00126
C7 -0.00570 0.00255 0.00699
C8 0.00713 -0.00357 -0.00918
C9 -0.00123 -0.00018 0.00026
C10 0.00211 0.00122 0.00004
C11 0.00060 -0.00091 -0.00051
C12 0.00116 0.00178 -0.00077
Na1 0.00032 0.00002 0.00064
Na2 0.00024 0.00025 -0.00129
Na3 0.00048 -0.00039 -0.00200
Na4 -0.00060 -0.00111 0.00106
Na5 0.00046 -0.00020 -0.00139
Na6 0.00039 0.00006 -0.00008
Na7 -0.00017 0.00005 -0.00122
Na8 -0.00059 0.00055 -0.00046
Na9 0.00046 -0.00046 0.00035
Cu1 -0.00119 -0.00008 0.00190
Cu2 -0.00041 -0.00583 0.00134
Cu3 0.00182 -0.00011 -0.00040
Cu4 -0.00047 -0.00045 0.00240
Cu5 0.00756 -0.00205 -0.00803
Cu6 0.00191 0.00577 -0.00567
Cu7 0.00173 0.00258 0.00017
Cu8 -0.00153 -0.00060 -0.00102
Cu9 -0.00041 -0.00102 0.00141
Cu10 0.00683 0.00318 0.00280
Cu11 0.00077 -0.00012 0.00013
Cu12 0.00050 0.00216 0.00152
Ga1 0.00019 0.00013 -0.00174
Ga2 0.01293 -0.00385 -0.00214
Ga3 0.00169 -0.00117 0.00075
Ga4 0.00464 -0.00217 0.00240
Ga5 -0.00560 0.00159 0.00117
Ga6 -0.00022 0.00205 -0.00086
Ga7 0.00116 0.00116 0.00148
Ga8 0.01849 0.01278 -0.01935
Ga9 0.00016 0.00035 -0.00132
In1 -0.00039 -0.00114 0.00053
In2 -0.06119 -0.00826 0.01815
In3 0.00113 0.00925 0.00574
In4 -0.00008 -0.00021 -0.00049
In5 0.00992 -0.01155 0.00153
In6 0.00044 0.00056 0.00219
In7 -0.00078 -0.00035 -0.00068
In8 -0.00013 0.00036 0.00058
In9 -0.00196 -0.00156 -0.00118

In2 moved by -0.01500 0.00000 0.00003
Li1 0.00072 -0.00059 -0.00046
Li2 0.00100 -0.00059 0.00163
Li3 -0.00078 0.00048 0.00055
Li4 0.00143 -0.00073 -0.00043
Li5 -0.00084 -0.00034 -0.00058
Li6 0.00027 0.00060 -0.00072
Li7 -0.00146 0.00173 0.00130
Li8 0.00019 -0.00058 0.00083
Li9 -0.00035 -0.00059 0.00105
C1 0.03684 -0.00225 -0.01024
C2 -0.03708 0.00131 0.01001
C3 -0.00207 0.00634 0.00386
C4 -0.00024 -0.00453 -0.00538
C5 -0.00008 0.00049 0.00115
C6 -0.00116 -0.00082 0.00109
C7 -0.00586 0.00213 0.00647
C8 0.00714 -0.00336 -0.00924
C9 -0.00123 -0.00020 0.00018
C10 0.00215 0.00124 0.00004
C11 0.00083 -0.00078 -0.00048
C12 0.00102 0.00161 -0.00056
Na1 0.00028 -0.00004 0.00065
Na2 0.00026 0.00021 -0.00127
Na3 -0.00018 0.00071 0.00348
Na4 -0.00099 -0.00134 -0.00030
Na5 0.00045 -0.00026 -0.00142
Na6 0.00051 0.00013 -0.00006
Na7 -0.00023 0.00007 -0.00107
Na8 -0.00073 0.00057 -0.00049
Na9 0.00044 -0.00037 0.00036
Cu1 -0.00050 0.00085 0.00074
Cu2 -0.00186 0.00891 -0.00292
Cu3 0.00149 -0.00227 -0.00015
Cu4 -0.00008 -0.00009 -0.00151
Cu5 -0.00350 0.00187 0.00917
Cu6 -0.00325 -0.00553 0.00510
Cu7 0.00264 -0.00243 0.00039
Cu8 -0.00050 0.00026 -0.00036
Cu9 -0.00084 -0.00147 0.00167
Cu10 -0.00982 -0.00322 -0.00636
Cu11 0.00072 0.00012 -0.00060
Cu12 -0.00154 0.00159 0.00092
Ga1 0.00041 0.00019 -0.00076
Ga2 -0.01263 0.00307 0.00212
Ga3 0.00227 0.00027 0.00043
Ga4 -0.00104 -0.00215 -0.00038
Ga5 0.00302 -0.00085 -0.00006
Ga6 -0.00145 0.00158 -0.00066
Ga7 0.00010 0.00046 0.00116
Ga8 -0.02198 -0.01272 0.01375
Ga9 -0.00142 0.00077 -0.00033
In1 -0.00113 -0.00109 0.00098
In2 0.06065 0.00896 -0.01567
In3 -0.00115 -0.00984 -0.00406
In4 -0.00005 -0.00121 -0.00023
In5 -0.00726 0.01276 -0.00141
In6 0.00084 -0.00046 0.00010
In7 -0.00075 -0.00068 -0.00024
In8 -0.00051 0.00050 0.00033
In9 -0.00114 0.00160 -0.00126

In2 moved by -0.00303 0.01469 0.00002
Li1 0.00064 -0.00068 -0.00036
Li2 0.00148 0.00099 0.00008
Li3 -0.00097 -0.00101 0.00007
Li4 0.00135 -0.00067 -0.00046
Li5 -0.00079 -0.00043 -0.00053
Li6 0.00027 0.00065 -0.00065
Li7 -0.00149 0.00223 0.00083
Li8 0.00020 -0.00050 0.00090
Li9 -0.00035 -0.00011 0.00106
C1 0.03680 -0.00220 -0.01032
C2 -0.03701 0.00138 0.00996
C3 -0.00200 0.00607 0.00416
C4 -0.00017 -0.00418 -0.00520
C5 -0.00005 0.00042 0.00113
C6 -0.00114 -0.00078 0.00108
C7 -0.00554 0.00253 0.00692
C8 0.00704 -0.00349 -0.00931
C9 -0.00121 -0.00017 0.00023
C10 0.00212 0.00125 -0.00004
C11 0.00084 -0.00110 -0.00046
C12 0.00102 0.00181 -0.00090
Na1 0.00024 -0.00003 0.00074
Na2 0.00027 0.00026 -0.00128
Na3 -0.00051 -0.00011 0.00341
Na4 -0.00098 -0.00131 0.00008
Na5 0.00047 -0.00027 -0.00128
Na6 0.00047 0.00020 0.00005
Na7 -0.00020 0.00011 -0.00112
Na8 -0.00063 0.00060 -0.00044
Na9 0.00044 -0.00048 0.00041
Cu1 -0.00120 0.00034 0.00198
Cu2 -0.01057 0.02236 -0.00754
Cu3 0.00168 -0.00167 0.00047
Cu4 -0.00024 -0.00155 -0.00194
Cu5 -0.00195 -0.00086 0.00638
Cu6 0.00603 0.00794 -0.00900
Cu7 0.00314 0.00103 0.00021
Cu8 -0.00137 0.00124 -0.00031
Cu9 -0.00068 -0.00016 0.00259
Cu10 0.00036 0.00033 -0.00076
Cu11 0.00088 0.00082 -0.00121
Cu12 -0.00096 0.00259 0.00058
Ga1 0.00079 0.00048 -0.00085
Ga2 -0.00409 -0.00141 0.00131
Ga3 0.00168 -0.00055 -0.00017
Ga4 0.00055 -0.00295 -0.00085
Ga5 0.00166 0.01596 0.02109
Ga6 -0.00147 0.00203 -0.00156
Ga7 0.00058 0.00080 0.00126
Ga8 0.00665 0.00107 -0.00939
Ga9 0.00036 0.00205 -0.00158
In1 -0.00033 -0.00094 0.00077
In2 0.00264 -0.09312 -0.01375
In3 0.01027 0.02342 0.01514
In4 -0.00004 -0.00079 -0.00020
In5 -0.01235 0.01794 -0.00188
In6 0.00055 0.00028 0.00105
In7 -0.00070 -0.00053 -0.00074
In8 -0.00047 0.00051 0.00084
In9 -0.00200 0.00240 -0.00085

In2 moved by 0.00303 -0.01469 -0.00002
Li1 0.00069 -0.00059 -0.00052
Li2 0.00154 -0.00188 0.00307
Li3 -0.00064 -0.00021 0.00110
Li4 0.00140 -0.00073 -0.00048
Li5 -0.00081 -0.00035 -0.00067
Li6 0.00028 0.00062 -0.00076
Li7 -0.00157 0.00177 0.00144
Li8 0.00020 -0.00057 0.00076
Li9 -0.00033 -0.00065 0.00105
C1 0.03684 -0.00234 -0.01014
C2 -0.03707 0.00129 0.01013
C3 -0.00198 0.00605 0.00393
C4 -0.00026 -0.00451 -0.00528
C5 -0.00008 0.00050 0.00119
C6 -0.00114 -0.00075 0.00127
C7 -0.00601 0.00215 0.00655
C8 0.00722 -0.00344 -0.00911
C9 -0.00126 -0.00021 0.00021
C10 0.00214 0.00122 0.00013
C11 0.00059 -0.00059 -0.00052
C12 0.00116 0.00158 -0.00043
Na1 0.00035 0.00001 0.00055
Na2 0.00024 0.00021 -0.00129
Na3 0.00080 0.00039 -0.00194
Na4 -0.00062 -0.00114 0.00064
Na5 0.00043 -0.00019 -0.00153
Na6 0.00043 -0.00001 -0.00019
Na7 -0.00020 0.00000 -0.00117
Na8 -0.00069 0.00053 -0.00051
Na9 0.00047 -0.00036 0.00030
Cu1 -0.00050 0.00043 0.00067
Cu2 0.00763 -0.01805 0.00542
Cu3 0.00162 -0.00073 -0.00106
Cu4 -0.00032 0.00101 0.00283
Cu5 0.00585 0.00086 -0.00484
Cu6 -0.00712 -0.00764 0.00825
Cu7 0.00122 -0.00089 0.00036
Cu8 -0.00067 -0.00158 -0.00110
Cu9 -0.00056 -0.00231 0.00048
Cu10 -0.00294 -0.00005 -0.00245
Cu11 0.00060 -0.00083 0.00073
Cu12 -0.00010 0.00116 0.00186
Ga1 -0.00020 -0.00016 -0.00164
Ga2 0.00462 0.00030 -0.00141
Ga3 0.00227 -0.00035 0.00137
Ga4 0.00305 -0.00138 0.00289
Ga5 -0.00434 -0.01575 -0.02080
Ga6 -0.00018 0.00158 0.00005
Ga7 0.00070 0.00082 0.00137
Ga8 -0.00936 -0.00019 0.00315
Ga9 -0.00163 -0.00088 -0.00009
In1 -0.00119 -0.00128 0.00074
In2 -0.00509 0.09164 0.01717
In3 -0.00970 -0.02319 -0.01293
In4 -0.00008 -0.00064 -0.00052
In5 0.01560 -0.01703 0.00201
In6 0.00075 -0.00017 0.00125
In7 -0.00083 -0.00049 -0.00018
In8 -0.00018 0.00035 0.00006
In9 -0.00107 -0.00239 -0.00158

In2 moved by -0.00188 -0.00097 0.01485
Li1 0.00060 -0.00071 -0.00061
Li2 0.00167 -0.00113 0.00323
Li3 -0.00083 -0.00072 0.00089
Li4 0.00136 -0.00064 -0.00067
Li5 -0.00074 -0.00048 -0.00074
Li6 0.00033 0.00070 -0.00083
Li7 -0.00182 0.00227 0.00114
Li8 0.00015 -0.00046 0.00068
Li9 -0.00011 -0.00010 0.00130
C1 0.03683 -0.00230 -0.01004
C2 -0.03702 0.00132 0.01024
C3 -0.00230 0.00538 0.00481
C4 -0.00016 -0.00417 -0.00503
C5 -0.00007 0.00051 0.00140
C6 -0.00116 -0.00073 0.00137
C7 -0.00543 0.00233 0.00703
C8 0.00682 -0.00357 -0.00902
C9 -0.00124 -0.00021 0.00044
C10 0.00213 0.00117 0.00023
C11 0.00089 -0.00088 -0.00059
C12 0.00097 0.00169 -0.00074
Na1 0.00027 0.00009 0.00056
Na2 0.00025 0.00028 -0.00145
Na3 -0.00209 0.00166 0.00847
Na4 -0.00069 -0.00163 0.00125
Na5 0.00048 -0.00026 -0.00155
Na6 0.00046 0.00002 -0.00023
Na7 -0.00022 0.00000 -0.00146
Na8 -0.00069 0.00059 -0.00073
Na9 0.00048 -0.00043 0.00021
Cu1 -0.00066 0.00098 0.00106
Cu2 0.00266 -0.00587 -0.00035
Cu3 0.00123 -0.00158 -0.00022
Cu4 0.00245 -0.00279 0.01203
Cu5 -0.00840 0.00272 0.01187
Cu6 -0.00754 -0.01056 0.00752
Cu7 0.00142 0.00005 -0.00047
Cu8 -0.00113 -0.00022 -0.00043
Cu9 -0.00064 -0.00167 0.00189
Cu10 0.00159 0.00163 -0.00012
Cu11 0.00077 -0.00066 0.00050
Cu12 -0.00093 0.00200 0.00166
Ga1 -0.00030 0.00057 -0.00101
Ga2 -0.00262 0.00056 -0.00204
Ga3 0.00206 -0.00015 0.00097
Ga4 0.00219 -0.00249 0.00227
Ga5 0.00069 0.01914 0.01494
Ga6 -0.00051 0.00145 0.00085
Ga7 0.00040 0.00052 0.00181
Ga8 -0.01557 -0.00842 0.00679
Ga9 -0.00124 -0.00014 -0.00019
In1 -0.00036 -0.00144 0.00053
In2 0.02390 -0.00465 -0.07141
In3 0.00356 0.00806 0.00327
In4 -0.00025 -0.00089 -0.00009
In5 -0.00043 0.00302 -0.00185
In6 0.00104 0.00032 0.00127
In7 -0.00058 -0.00026 0.00031
In8 -0.00085 0.00062 0.00016
In9 -0.00105 0.00059 -0.00128

In2 moved by 0.00188 0.00097 -0.01485
Li1 0.00073 -0.00057 -0.00027
Li2 0.00136 0.00018 -0.00007
Li3 -0.00079 -0.00050 0.00027
Li4 0.00139 -0.00076 -0.00027
Li5 -0.00087 -0.00030 -0.00046
Li6 0.00022 0.00057 -0.00059
Li7 -0.00123 0.00173 0.00112
Li8 0.00024 -0.00061 0.00098
Li9 -0.00058 -0.00066 0.00081
C1 0.03681 -0.00224 -0.01041
C2 -0.03706 0.00135 0.00985
C3 -0.00169 0.00672 0.00329
C4 -0.00027 -0.00453 -0.00544
C5 -0.00006 0.00041 0.00092
C6 -0.00113 -0.00079 0.00099
C7 -0.00613 0.00235 0.00644
C8 0.00744 -0.00336 -0.00940
C9 -0.00122 -0.00017 0.00000
C10 0.00213 0.00130 -0.00014
C11 0.00054 -0.00081 -0.00040
C12 0.00120 0.00169 -0.00060
Na1 0.00033 -0.00012 0.00073
Na2 0.00026 0.00019 -0.00113
Na3 0.00226 -0.00124 -0.00666
Na4 -0.00088 -0.00082 -0.00048
Na5 0.00042 -0.00020 -0.00126
Na6 0.00044 0.00017 0.00008
Na7 -0.00018 0.00011 -0.00083
Na8 -0.00063 0.00053 -0.00023
Na9 0.00043 -0.00041 0.00049
Cu1 -0.00103 -0.00020 0.00158
Cu2 -0.00498 0.00884 -0.00113
Cu3 0.00208 -0.00082 -0.00033
Cu4 -0.00321 0.00243 -0.01197
Cu5 0.01294 -0.00300 -0.01095
Cu6 0.00650 0.01118 -0.00830
Cu7 0.00294 0.00010 0.00102
Cu8 -0.00091 -0.00013 -0.00099
Cu9 -0.00059 -0.00081 0.00121
Cu10 -0.00421 -0.00139 -0.00307
Cu11 0.00072 0.00069 -0.00099
Cu12 -0.00012 0.00171 0.00078
Ga1 0.00089 -0.00025 -0.00148
Ga2 0.00331 -0.00165 0.00191
Ga3 0.00190 -0.00075 0.00020
Ga4 0.00141 -0.00182 -0.00020
Ga5 -0.00336 -0.01919 -0.01430
Ga6 -0.00114 0.00220 -0.00237
Ga7 0.00085 0.00110 0.00080
Ga8 0.01237 0.00887 -0.01299
Ga9 -0.00001 0.00126 -0.00145
In1 -0.00117 -0.00078 0.00098
In2 -0.02567 0.00496 0.07553
In3 -0.00349 -0.00871 -0.00171
In4 0.00013 -0.00052 -0.00063
In5 0.00283 -0.00121 0.00203
In6 0.00025 -0.00022 0.00103
In7 -0.00093 -0.00079 -0.00129
In8 0.00020 0.00026 0.00074
In9 -0.00202 -0.00058 -0.00117

In3 moved by 0.01500 0.00000 -0.00003
Li1 0.00074 -0.00059 -0.00047
Li2 0.00192 -0.00050 0.00150
Li3 -0.00146 -0.00009 0.00120
Li4 0.00146 -0.00081 -0.00055
Li5 -0.00088 -0.00031 -0.00059
Li6 0.00032 0.00061 -0.00081
Li7 0.00330 0.00494 0.00745
Li8 0.00017 -0.00045 0.00067
Li9 0.00101 -0.00119 -0.00259
C1 0.03686 -0.00229 -0.01022
C2 -0.03701 0.00133 0.01009
C3 -0.00218 0.00628 0.00390
C4 -0.00020 -0.00420 -0.00529
C5 -0.00010 0.00048 0.00130
C6 -0.00107 -0.00084 0.00130
C7 -0.00458 0.00315 0.00721
C8 0.00665 -0.00357 -0.00890
C9 -0.00128 -0.00011 0.00034
C10 0.00212 0.00127 0.00021
C11 0.00145 -0.00091 -0.00073
C12 0.00086 0.00125 -0.00053
Na1 0.00025 0.00001 0.00078
Na2 0.00020 0.00020 -0.00145
Na3 0.00303 0.00397 -0.00357
Na4 0.00010 -0.00325 0.00187
Na5 0.00051 -0.00024 -0.00140
Na6 0.00042 0.00018 0.00006
Na7 -0.00017 0.00012 -0.00124
Na8 -0.00073 0.00042 -0.00056
Na9 0.00052 -0.00055 0.00050
Cu1 -0.00081 0.00052 0.00026
Cu2 0.00868 0.00129 0.00870
Cu3 0.00229 -0.00199 0.00071
Cu4 0.00004 -0.00019 0.00087
Cu5 0.00234 -0.00070 -0.00003
Cu6 -0.00130 -0.00061 -0.00049
Cu7 0.00131 0.00162 -0.00015
Cu8 -0.00073 -0.00005 -0.00105
Cu9 -0.00082 -0.00123 0.00115
Cu10 -0.00251 0.00039 -0.00200
Cu11 0.00084 -0.00022 0.00005
Cu12 0.01886 0.01187 -0.01489
Ga1 0.00080 0.00033 -0.00131
Ga2 0.01445 -0.01222 -0.00346
Ga3 0.00248 -0.00025 0.00095
Ga4 0.00327 -0.00233 -0.00012
Ga5 -0.00142 0.00013 0.00085
Ga6 -0.00064 0.00207 -0.00092
Ga7 0.00084 0.00101 0.00212
Ga8 -0.00016 0.00029 -0.00355
Ga9 -0.00199 0.00059 0.00005
In1 -0.00122 -0.00150 0.00049
In2 0.00027 0.01032 0.00557
In3 -0.07230 -0.00097 0.00605
In4 0.00043 -0.00076 -0.00036
In5 0.00138 0.00032 -0.00016
In6 0.00070 -0.00008 0.00110
In7 -0.00100 -0.00040 -0.00074
In8 -0.00038 0.00048 0.00123
In9 0.01408 -0.01203 -0.00057

In3 moved by -0.01500 0.00000 0.00003
Li1 0.00060 -0.00068 -0.00041
Li2 0.00110 -0.00034 0.00157
Li3 -0.00015 -0.00114 -0.00004
Li4 0.00130 -0.00060 -0.00039
Li5 -0.00073 -0.00046 -0.00062
Li6 0.00024 0.00066 -0.00061
Li7 -0.00625 -0.00085 -0.00496
Li8 0.00022 -0.00062 0.00099
Li9 -0.00167 0.00044 0.00476
C1 0.03678 -0.00225 -0.01023
C2 -0.03708 0.00134 0.01000
C3 -0.00181 0.00584 0.00419
C4 -0.00023 -0.00451 -0.00520
C5 -0.00002 0.00044 0.00103
C6 -0.00122 -0.00069 0.00106
C7 -0.00697 0.00153 0.00625
C8 0.00761 -0.00336 -0.00951
C9 -0.00118 -0.00027 0.00011
C10 0.00215 0.00119 -0.00012
C11 -0.00002 -0.00076 -0.00024
C12 0.00131 0.00213 -0.00080
Na1 0.00035 -0.00003 0.00051
Na2 0.00031 0.00026 -0.00112
Na3 -0.00278 -0.00375 0.00515
Na4 -0.00171 0.00079 -0.00113
Na5 0.00040 -0.00021 -0.00142
Na6 0.00048 0.00001 -0.00021
Na7 -0.00022 0.00000 -0.00105
Na8 -0.00059 0.00070 -0.00040
Na9 0.00038 -0.00028 0.00020
Cu1 -0.00087 0.00026 0.00239
Cu2 -0.01136 0.00161 -0.01086
Cu3 0.00105 -0.00038 -0.00128
Cu4 -0.00061 -0.00032 -0.00001
Cu5 0.00155 0.00063 0.00159
Cu6 -0.00006 0.00073 0.00010
Cu7 0.00307 -0.00149 0.00074
Cu8 -0.00132 -0.00029 -0.00034
Cu9 -0.00041 -0.00125 0.00194
Cu10 -0.00008 -0.00013 -0.00121
Cu11 0.00062 0.00023 -0.00053
Cu12 -0.01916 -0.00769 0.01637
Ga1 -0.00020 -0.00001 -0.00118
Ga2 -0.01317 0.01054 0.00311
Ga3 0.00148 -0.00064 0.00023
Ga4 0.00033 -0.00203 0.00216
Ga5 -0.00119 0.00045 0.00013
Ga6 -0.00103 0.00154 -0.00057
Ga7 0.00043 0.00061 0.00051
Ga8 -0.00250 0.00044 -0.00270
Ga9 0.00075 0.00049 -0.00170
In1 -0.00031 -0.00071 0.00105
In2 -0.00201 -0.01045 -0.00318
In3 0.07189 0.00000 -0.00298
In4 -0.00055 -0.00066 -0.00035
In5 0.00108 0.00138 0.00027
In6 0.00058 0.00019 0.00119
In7 -0.00051 -0.00064 -0.00017
In8 -0.00026 0.00038 -0.00033
In9 -0.01782 0.01269 -0.00190

In3 moved by -0.00303 0.01469 0.00002
Li1 0.00067 -0.00076 -0.00021
Li2 0.00103 0.00036 0.00139
Li3 0.00106 0.00449 0.00405
Li4 0.00150 -0.00087 -0.00043
Li5 -0.00080 -0.00050 -0.00042
Li6 0.00036 0.00089 -0.00072
Li7 -0.00128 0.00283 0.00202
Li8 0.00012 -0.00021 0.00082
Li9 -0.00146 0.00218 0.00526
C1 0.03684 -0.00234 -0.01027
C2 -0.03706 0.00125 0.00995
C3 -0.00177 0.00625 0.00385
C4 -0.00016 -0.00377 -0.00538
C5 -0.00007 0.00064 0.00105
C6 -0.00115 -0.00063 0.00105
C7 -0.00374 0.00324 0.00742
C8 0.00555 -0.00349 -0.00867
C9 -0.00129 -0.00018 0.00011
C10 0.00224 0.00108 0.00000
C11 0.00130 -0.00141 -0.00121
C12 0.00059 0.00191 -0.00123
Na1 0.00030 -0.00006 0.00064
Na2 0.00027 0.00033 -0.00125
Na3 0.00206 0.00131 -0.00190
Na4 -0.00222 0.00155 -0.00259
Na5 0.00045 -0.00018 -0.00140
Na6 0.00041 -0.00007 -0.00018
Na7 -0.00018 -0.00007 -0.00100
Na8 -0.00079 0.00035 -0.00057
Na9 0.00044 -0.00028 0.00025
Cu1 -0.00055 0.00037 0.00144
Cu2 -0.00237 0.00009 -0.00153
Cu3 0.00119 -0.00102 -0.00130
Cu4 -0.00024 0.00014 0.00087
Cu5 0.00138 0.00135 0.00176
Cu6 -0.00098 -0.00119 0.00214
Cu7 0.00344 -0.00026 0.00060
Cu8 -0.00093 -0.00063 0.00062
Cu9 -0.00073 -0.00110 0.00090
Cu10 -0.00103 -0.00091 -0.00173
Cu11 0.00093 -0.00049 -0.00018
Cu12 0.00241 0.00064 0.00059
Ga1 -0.00029 0.00001 -0.00105
Ga2 -0.01048 0.00487 0.00224
Ga3 0.00185 0.00043 0.00079
Ga4 0.00127 -0.00251 0.00135
Ga5 -0.00167 -0.00059 -0.00060
Ga6 -0.00038 0.00158 -0.00067
Ga7 0.00071 0.00072 0.00090
Ga8 -0.00090 0.00245 -0.00206
Ga9 -0.00151 0.00517 -0.00931
In1 -0.00074 -0.00067 0.00058
In2 0.00800 0.02267 0.01120
In3 0.01443 -0.05803 -0.00742
In4 -0.00019 -0.00052 -0.00002
In5 -0.00007 0.00279 -0.00078
In6 0.00053 -0.00069 0.00188
In7 -0.00051 -0.00067 -0.00023
In8 -0.00032 0.00034 -0.00035
In9 -0.01550 0.01179 -0.00124

In3 moved by 0.00303 -0.01469 -0.00002
Li1 0.00066 -0.00051 -0.00068
Li2 0.00199 -0.00120 0.00169
Li3 -0.00258 -0.00545 -0.00277
Li4 0.00126 -0.00054 -0.00051
Li5 -0.00081 -0.00028 -0.00079
Li6 0.00019 0.00038 -0.00070
Li7 -0.00182 0.00114 0.00019
Li8 0.00028 -0.00086 0.00084
Li9 0.00075 -0.00294 -0.00306
C1 0.03681 -0.00220 -0.01019
C2 -0.03702 0.00142 0.01014
C3 -0.00222 0.00587 0.00425
C4 -0.00027 -0.00493 -0.00511
C5 -0.00006 0.00028 0.00127
C6 -0.00114 -0.00090 0.00131
C7 -0.00780 0.00145 0.00604
C8 0.00869 -0.00344 -0.00973
C9 -0.00118 -0.00020 0.00033
C10 0.00202 0.00139 0.00009
C11 0.00013 -0.00028 0.00023
C12 0.00158 0.00148 -0.00010
Na1 0.00030 0.00003 0.00065
Na2 0.00023 0.00014 -0.00132
Na3 -0.00183 -0.00100 0.00340
Na4 0.00070 -0.00413 0.00346
Na5 0.00046 -0.00028 -0.00141
Na6 0.00049 0.00026 0.00004
Na7 -0.00021 0.00019 -0.00129
Na8 -0.00053 0.00077 -0.00039
Na9 0.00046 -0.00055 0.00046
Cu1 -0.00114 0.00039 0.00123
Cu2 0.00012 0.00284 0.00003
Cu3 0.00212 -0.00138 0.00073
Cu4 -0.00034 -0.00065 0.00000
Cu5 0.00253 -0.00142 -0.00022
Cu6 -0.00038 0.00130 -0.00257
Cu7 0.00093 0.00038 0.00001
Cu8 -0.00112 0.00029 -0.00199
Cu9 -0.00051 -0.00138 0.00220
Cu10 -0.00155 0.00117 -0.00146
Cu11 0.00054 0.00051 -0.00029
Cu12 -0.00354 0.00299 0.00190
Ga1 0.00089 0.00032 -0.00144
Ga2 0.01164 -0.00618 -0.00250
Ga3 0.00209 -0.00133 0.00039
Ga4 0.00235 -0.00184 0.00071
Ga5 -0.00093 0.00116 0.00161
Ga6 -0.00129 0.00203 -0.00084
Ga7 0.00057 0.00091 0.00173
Ga8 -0.00178 -0.00172 -0.00420
Ga9 0.00025 -0.00399 0.00741
In1 -0.00079 -0.00155 0.00094
In2 -0.01030 -0.02360 -0.00931
In3 -0.01372 0.05812 0.00954
In4 0.00006 -0.00092 -0.00070
In5 0.00256 -0.00111 0.00088
In6 0.00077 0.00079 0.00041
In7 -0.00101 -0.00037 -0.00068
In8 -0.00033 0.00053 0.00124
In9 0.01174 -0.01143 -0.00123

In3 moved by -0.00188 -0.00097 0.01485
Li1 0.00060 -0.00041 -0.00100
Li2 0.00164 0.00009 0.00188
Li3 -0.00017 0.00108 0.00122
Li4 0.00136 -0.00068 -0.00067
Li5 -0.00072 -0.00024 -0.00110
Li6 0.00027 0.00048 -0.00115
Li7 0.00188 0.00303 0.00671
Li8 0.00018 -0.00081 0.00033
Li9 -0.00242 0.00077 0.00806
C1 0.03685 -0.00223 -0.00963
C2 -0.03708 0.00140 0.01052
C3 -0.00217 0.00558 0.00442
C4 -0.00036 -0.00546 -0.00486
C5 0.00001 0.00032 0.00153
C6 -0.00112 -0.00081 0.00159
C7 -0.00419 0.00444 0.00719
C8 0.00614 -0.00329 -0.00880
C9 -0.00112 -0.00026 0.00055
C10 0.00207 0.00129 0.00034
C11 -0.00056 0.00053 -0.00033
C12 0.00235 0.00093 0.00051
Na1 0.00036 -0.00002 0.00039
Na2 0.00031 0.00020 -0.00178
Na3 -0.00322 -0.00320 0.00551
Na4 -0.00021 -0.00268 0.00291
Na5 0.00044 -0.00022 -0.00189
Na6 0.00036 0.00016 -0.00045
Na7 -0.00013 0.00001 -0.00148
Na8 -0.00064 0.00052 -0.00045
Na9 0.00040 -0.00036 0.00008
Cu1 -0.00144 0.00013 0.00266
Cu2 0.01004 0.00149 0.00820
Cu3 0.00200 -0.00114 -0.00033
Cu4 -0.00011 0.00040 0.00106
Cu5 0.00124 0.00076 0.00071
Cu6 -0.00055 0.00408 0.01121
Cu7 0.00268 -0.00088 0.00133
Cu8 -0.00098 0.00005 -0.00061
Cu9 -0.00043 -0.00110 0.00166
Cu10 -0.00122 -0.00004 -0.00122
Cu11 0.00069 -0.00045 0.00109
Cu12 -0.02061 -0.00624 0.01514
Ga1 -0.00053 0.00052 -0.00094
Ga2 -0.00581 0.00599 0.00031
Ga3 0.00130 -0.00097 0.00110
Ga4 0.00047 -0.00109 0.00210
Ga5 -0.00165 -0.00021 0.00035
Ga6 -0.00035 0.00151 -0.00073
Ga7 0.00090 0.00058 0.00086
Ga8 -0.00221 -0.00062 -0.00483
Ga9 0.00097 -0.01039 0.01173
In1 -0.00041 -0.00107 0.00068
In2 0.00319 0.01214 0.00407
In3 0.01313 -0.00416 -0.07387
In4 0.00003 -0.00065 -0.00037
In5 0.00155 0.00078 0.00062
In6 0.00087 0.00029 0.00159
In7 -0.00089 0.00022 -0.00025
In8 -0.00002 0.00003 0.00128
In9 -0.00294 -0.00014 -0.00493

In3 moved by 0.00188 0.00097 -0.01485
Li1 0.00073 -0.00086 0.00012
Li2 0.00138 -0.00093 0.00119
Li3 -0.00144 -0.00225 -0.00010
Li4 0.00139 -0.00072 -0.00027
Li5 -0.00088 -0.00054 -0.00009
Li6 0.00028 0.00078 -0.00025
Li7 -0.00472 0.00102 -0.00437
Li8 0.00022 -0.00027 0.00134
Li9 0.00152 -0.00134 -0.00565
C1 0.03680 -0.00230 -0.01084
C2 -0.03700 0.00128 0.00955
C3 -0.00181 0.00653 0.00367
C4 -0.00007 -0.00323 -0.00562
C5 -0.00013 0.00059 0.00078
C6 -0.00117 -0.00072 0.00076
C7 -0.00740 0.00018 0.00622
C8 0.00813 -0.00364 -0.00962
C9 -0.00135 -0.00012 -0.00011
C10 0.00220 0.00118 -0.00026
C11 0.00201 -0.00219 -0.00065
C12 -0.00019 0.00245 -0.00184
Na1 0.00024 0.00000 0.00090
Na2 0.00020 0.00027 -0.00078
Na3 0.00333 0.00335 -0.00395
Na4 -0.00133 0.00012 -0.00215
Na5 0.00046 -0.00024 -0.00091
Na6 0.00054 0.00003 0.00031
Na7 -0.00026 0.00011 -0.00081
Na8 -0.00068 0.00062 -0.00051
Na9 0.00051 -0.00047 0.00063
Cu1 -0.00025 0.00065 -0.00003
Cu2 -0.01276 0.00140 -0.01002
Cu3 0.00132 -0.00124 -0.00022
Cu4 -0.00047 -0.00093 -0.00020
Cu5 0.00267 -0.00086 0.00086
Cu6 -0.00077 -0.00421 -0.01242
Cu7 0.00170 0.00101 -0.00075
Cu8 -0.00107 -0.00040 -0.00078
Cu9 -0.00081 -0.00137 0.00144
Cu10 -0.00136 0.00028 -0.00199
Cu11 0.00078 0.00047 -0.00159
Cu12 0.02052 0.01032 -0.01323
Ga1 0.00114 -0.00019 -0.00154
Ga2 0.00653 -0.00712 -0.00030
Ga3 0.00266 0.00006 0.00009
Ga4 0.00313 -0.00327 -0.00004
Ga5 -0.00093 0.00083 0.00063
Ga6 -0.00131 0.00210 -0.00081
Ga7 0.00036 0.00105 0.00176
Ga8 -0.00046 0.00139 -0.00141
Ga9 -0.00228 0.01199 -0.01397
In1 -0.00113 -0.00116 0.00086
In2 -0.00500 -0.01228 -0.00155
In3 -0.01364 0.00317 0.07701
In4 -0.00016 -0.00078 -0.00039
In5 0.00090 0.00094 -0.00049
In6 0.00042 -0.00018 0.00072
In7 -0.00063 -0.00124 -0.00066
In8 -0.00063 0.00083 -0.00039
In9 0.00003 0.00005 0.00254

In4 moved by 0.01500 0.00000 -0.00003
Li1 0.00072 -0.00068 -0.00038
Li2 0.00164 -0.00044 0.00148
Li3 -0.00090 -0.00074 0.00052
Li4 0.00141 -0.00068 -0.00040
Li5 -0.00087 -0.00040 -0.00047
Li6 0.00026 0.00061 -0.00063
Li7 -0.00152 0.00199 0.00114
Li8 0.00020 -0.00055 0.00085
Li9 -0.00032 -0.00041 0.00107
C1 0.03719 -0.00206 -0.01117
C2 -0.03648 0.00130 0.01068
C3 -0.00209 0.00611 0.00404
C4 -0.00019 -0.00442 -0.00538
C5 -0.00016 0.00042 0.00113
C6 -0.00110 -0.00095 0.00065
C7 -0.00579 0.00239 0.00671
C8 0.00711 -0.00345 -0.00927
C9 -0.00124 -0.00018 0.00018
C10 0.00210 0.00123 0.00008
C11 0.00074 -0.00085 -0.00054
C12 0.00108 0.00171 -0.00074
Na1 0.01258 0.00034 0.00261
Na2 0.00019 0.00032 -0.00132
Na3 0.00019 0.00022 0.00076
Na4 -0.00085 -0.00117 0.00035
Na5 0.00010 -0.00069 -0.00247
Na6 0.00028 0.00102 0.00019
Na7 -0.00033 0.00013 -0.00108
Na8 -0.00068 0.00059 -0.00036
Na9 0.00050 0.00098 -0.00035
Cu1 0.00041 0.00025 0.00122
Cu2 -0.00124 0.00140 -0.00124
Cu3 0.00245 -0.00074 -0.00054
Cu4 -0.00078 -0.00066 0.00123
Cu5 0.00190 -0.00043 0.00054
Cu6 -0.00026 0.00050 -0.00048
Cu7 0.00241 -0.00012 0.00038
Cu8 -0.00060 0.00013 -0.00055
Cu9 -0.00182 -0.00116 0.00148
Cu10 -0.00111 0.00052 -0.00150
Cu11 -0.00127 -0.00031 -0.00114
Cu12 -0.00065 0.00215 0.00134
Ga1 0.01323 0.01679 -0.01406
Ga2 0.00010 -0.00002 0.00029
Ga3 0.00303 -0.00817 -0.01069
Ga4 0.00240 -0.00213 0.00210
Ga5 -0.00147 0.00009 0.00059
Ga6 0.00039 -0.00107 0.00157
Ga7 0.00271 0.00238 0.00086
Ga8 -0.00166 0.00025 -0.00353
Ga9 -0.00005 0.00001 -0.00079
In1 0.02570 0.01978 0.02053
In2 -0.00092 -0.00003 0.00101
In3 0.00052 -0.00034 0.00098
In4 -0.05923 -0.03142 -0.00015
In5 0.00102 0.00042 0.00042
In6 0.00105 -0.00106 0.00088
In7 -0.00163 0.00008 -0.00100
In8 0.00316 0.00141 0.00336
In9 -0.00157 -0.00021 -0.00117

In4 moved by -0.01500 0.00000 0.00003
Li1 0.00062 -0.00059 -0.00050
Li2 0.00139 -0.00041 0.00159
Li3 -0.00071 -0.00046 0.00064
Li4 0.00134 -0.00073 -0.00054
Li5 -0.00073 -0.00037 -0.00073
Li6 0.00029 0.00066 -0.00079
Li7 -0.00153 0.00200 0.00111
Li8 0.00020 -0.00052 0.00081
Li9 -0.00036 -0.00035 0.00104
C1 0.03645 -0.00248 -0.00930
C2 -0.03760 0.00137 0.00940
C3 -0.00189 0.00601 0.00406
C4 -0.00023 -0.00428 -0.00510
C5 0.00003 0.00050 0.00119
C6 -0.00119 -0.00058 0.00171
C7 -0.00577 0.00229 0.00675
C8 0.00716 -0.00348 -0.00915
C9 -0.00122 -0.00020 0.00026
C10 0.00217 0.00124 0.00002
C11 0.00069 -0.00084 -0.00044
C12 0.00109 0.00168 -0.00059
Na1 -0.01214 -0.00041 -0.00160
Na2 0.00031 0.00015 -0.00125
Na3 0.00009 0.00009 0.00071
Na4 -0.00075 -0.00128 0.00038
Na5 0.00079 0.00023 -0.00026
Na6 0.00062 -0.00079 -0.00032
Na7 -0.00006 -0.00002 -0.00121
Na8 -0.00064 0.00053 -0.00060
Na9 0.00039 -0.00181 0.00106
Cu1 -0.00208 0.00053 0.00145
Cu2 -0.00107 0.00155 -0.00032
Cu3 0.00087 -0.00164 -0.00001
Cu4 0.00019 0.00017 -0.00039
Cu5 0.00201 0.00034 0.00104
Cu6 -0.00109 -0.00042 0.00004
Cu7 0.00194 0.00025 0.00018
Cu8 -0.00145 -0.00048 -0.00085
Cu9 0.00059 -0.00131 0.00162
Cu10 -0.00147 -0.00025 -0.00172
Cu11 0.00275 0.00033 0.00059
Cu12 -0.00038 0.00158 0.00109
Ga1 -0.01283 -0.01700 0.01204
Ga2 0.00058 -0.00108 -0.00039
Ga3 0.00098 0.00741 0.01202
Ga4 0.00120 -0.00222 -0.00003
Ga5 -0.00115 0.00052 0.00041
Ga6 -0.00201 0.00458 -0.00295
Ga7 -0.00144 -0.00076 0.00174
Ga8 -0.00101 0.00053 -0.00273
Ga9 -0.00121 0.00110 -0.00086
In1 -0.02651 -0.02120 -0.01822
In2 -0.00088 -0.00006 0.00140
In3 -0.00046 -0.00028 0.00067
In4 0.05869 0.02961 -0.00181
In5 0.00144 0.00127 -0.00030
In6 0.00025 0.00115 0.00144
In7 0.00011 -0.00112 0.00010
In8 -0.00384 -0.00046 -0.00249
In9 -0.00150 0.00022 -0.00128

In4 moved by -0.00303 0.01469 0.00002
Li1 0.00059 -0.00055 -0.00060
Li2 0.00146 -0.00047 0.00154
Li3 -0.00084 -0.00051 0.00047
Li4 0.00123 -0.00083 -0.00052
Li5 -0.00072 -0.00032 -0.00077
Li6 0.00021 0.00075 -0.00073
Li7 -0.00150 0.00198 0.00110
Li8 0.00026 -0.00045 0.00083
Li9 -0.00037 -0.00034 0.00105
C1 0.03673 -0.00266 -0.00971
C2 -0.03731 0.00123 0.00987
C3 -0.00188 0.00609 0.00404
C4 -0.00022 -0.00432 -0.00509
C5 0.00013 0.00069 0.00127
C6 -0.00134 -0.00044 0.00210
C7 -0.00580 0.00233 0.00680
C8 0.00720 -0.00345 -0.00915
C9 -0.00115 -0.00003 0.00019
C10 0.00210 0.00139 -0.00046
C11 0.00071 -0.00088 -0.00040
C12 0.00113 0.00162 -0.00054
Na1 -0.00084 -0.00092 0.00069
Na2 0.00032 0.00005 -0.00118
Na3 0.00010 0.00019 0.00074
Na4 -0.00075 -0.00119 0.00030
Na5 0.00015 -0.00032 -0.00139
Na6 0.00052 0.00482 0.00311
Na7 -0.00013 -0.00018 -0.00122
Na8 -0.00056 0.00043 -0.00056
Na9 0.00182 0.00273 -0.00178
Cu1 -0.00180 0.00012 0.00111
Cu2 -0.00119 0.00134 -0.00025
Cu3 0.00158 -0.00092 -0.00052
Cu4 0.00007 0.00063 -0.00102
Cu5 0.00199 -0.00009 0.00087
Cu6 -0.00059 0.00032 0.00058
Cu7 0.00212 0.00017 -0.00023
Cu8 -0.00041 0.00017 0.00058
Cu9 -0.00053 -0.00156 -0.00015
Cu10 -0.00078 0.00038 -0.00185
Cu11 0.00037 -0.00168 -0.00265
Cu12 -0.00035 0.00189 0.00097
Ga1 0.01496 0.01275 -0.01349
Ga2 0.00049 -0.00025 0.00001
Ga3 -0.00625 0.00691 0.01723
Ga4 0.00036 -0.00145 0.00102
Ga5 -0.00073 -0.00002 0.00007
Ga6 -0.00363 0.00272 -0.00222
Ga7 0.00234 0.00240 0.00248
Ga8 -0.00120 0.00048 -0.00281
Ga9 -0.00093 0.00065 -0.00056
In1 0.01329 0.00255 0.00977
In2 -0.00041 -0.00002 0.00113
In3 -0.00011 -0.00011 0.00087
In4 -0.01778 -0.03965 -0.00806
In5 0.00135 0.00083 0.00022
In6 -0.00049 0.00007 0.00105
In7 -0.00098 0.00158 -0.00037
In8 -0.00064 0.00353 -0.00288
In9 -0.00135 -0.00019 -0.00103

In4 moved by 0.00303 -0.01469 -0.00002
Li1 0.00075 -0.00072 -0.00028
Li2 0.00156 -0.00037 0.00154
Li3 -0.00077 -0.00069 0.00069
Li4 0.00152 -0.00058 -0.00042
Li5 -0.00089 -0.00046 -0.00043
Li6 0.00034 0.00053 -0.00068
Li7 -0.00156 0.00201 0.00116
Li8 0.00013 -0.00062 0.00084
Li9 -0.00031 -0.00042 0.00106
C1 0.03692 -0.00187 -0.01075
C2 -0.03677 0.00144 0.01022
C3 -0.00211 0.00603 0.00406
C4 -0.00021 -0.00438 -0.00539
C5 -0.00026 0.00023 0.00105
C6 -0.00094 -0.00109 0.00025
C7 -0.00576 0.00236 0.00667
C8 0.00706 -0.00348 -0.00926
C9 -0.00131 -0.00035 0.00026
C10 0.00217 0.00107 0.00055
C11 0.00072 -0.00081 -0.00058
C12 0.00105 0.00177 -0.00079
Na1 0.00145 0.00090 0.00062
Na2 0.00019 0.00042 -0.00140
Na3 0.00018 0.00012 0.00073
Na4 -0.00085 -0.00126 0.00043
Na5 0.00075 -0.00014 -0.00133
Na6 0.00035 -0.00487 -0.00338
Na7 -0.00027 0.00029 -0.00107
Na8 -0.00076 0.00069 -0.00040
Na9 -0.00085 -0.00343 0.00241
Cu1 0.00011 0.00065 0.00150
Cu2 -0.00111 0.00160 -0.00131
Cu3 0.00174 -0.00147 -0.00003
Cu4 -0.00066 -0.00112 0.00190
Cu5 0.00191 0.00002 0.00069
Cu6 -0.00077 -0.00024 -0.00102
Cu7 0.00223 -0.00004 0.00080
Cu8 -0.00163 -0.00053 -0.00198
Cu9 -0.00069 -0.00091 0.00325
Cu10 -0.00181 -0.00012 -0.00136
Cu11 0.00110 0.00172 0.00214
Cu12 -0.00069 0.00185 0.00145
Ga1 -0.01477 -0.01258 0.01132
Ga2 0.00019 -0.00086 -0.00012
Ga3 0.00993 -0.00759 -0.01548
Ga4 0.00325 -0.00288 0.00106
Ga5 -0.00187 0.00061 0.00091
Ga6 0.00211 0.00085 0.00086
Ga7 -0.00107 -0.00078 0.00011
Ga8 -0.00148 0.00028 -0.00344
Ga9 -0.00032 0.00047 -0.00110
In1 -0.01473 -0.00486 -0.00820
In2 -0.00139 -0.00007 0.00129
In3 0.00018 -0.00050 0.00079
In4 0.01818 0.03820 0.00647
In5 0.00111 0.00088 -0.00009
In6 0.00181 0.00002 0.00127
In7 -0.00054 -0.00260 -0.00053
In8 -0.00011 -0.00250 0.00375
In9 -0.00174 0.00021 -0.00142

In4 moved by -0.00188 -0.00097 0.01485
Li1 0.00066 -0.00071 -0.00086
Li2 0.00138 -0.00063 0.00142
Li3 -0.00078 -0.00062 0.00045
Li4 0.00138 -0.00073 -0.00075
Li5 -0.00082 -0.00047 -0.00106
Li6 0.00030 0.00076 -0.00116
Li7 -0.00141 0.00206 0.00094
Li8 0.00021 -0.00045 0.00038
Li9 -0.00051 -0.00038 0.00073
C1 0.03696 -0.00245 -0.00918
C2 -0.03741 0.00135 0.01081
C3 -0.00212 0.00606 0.00431
C4 -0.00016 -0.00432 -0.00489
C5 0.00013 0.00064 0.00137
C6 -0.00140 -0.00035 0.00206
C7 -0.00567 0.00242 0.00717
C8 0.00709 -0.00348 -0.00878
C9 -0.00138 -0.00041 0.00030
C10 0.00223 0.00098 0.00083
C11 0.00074 -0.00096 0.00018
C12 0.00103 0.00167 -0.00013
Na1 0.00093 0.00020 0.00223
Na2 0.00013 0.00038 -0.00145
Na3 0.00012 0.00032 0.00056
Na4 -0.00073 -0.00115 0.00002
Na5 -0.00090 0.00000 0.01437
Na6 0.00058 0.00219 0.00105
Na7 -0.00014 -0.00010 -0.00113
Na8 -0.00067 0.00051 -0.00082
Na9 -0.00021 -0.00242 0.00154
Cu1 -0.00148 0.00053 0.00211
Cu2 -0.00108 0.00211 -0.00174
Cu3 0.00129 -0.00152 0.00046
Cu4 0.00015 -0.00055 0.00097
Cu5 0.00221 0.00030 0.00032
Cu6 -0.00106 -0.00034 0.00020
Cu7 0.00201 0.00021 0.00082
Cu8 -0.00104 0.00074 -0.00028
Cu9 0.00010 -0.00188 0.00130
Cu10 -0.00160 -0.00038 -0.00239
Cu11 0.00061 -0.00224 0.01585
Cu12 -0.00046 0.00211 0.00082
Ga1 -0.01679 -0.02053 0.01029
Ga2 0.00043 -0.00043 0.00064
Ga3 -0.00598 0.01348 0.01682
Ga4 0.00241 -0.00187 0.00116
Ga5 -0.00151 0.00019 0.00013
Ga6 0.00269 -0.00068 0.00249
Ga7 0.00019 -0.00073 0.00166
Ga8 -0.00141 0.00044 -0.00295
Ga9 -0.00104 0.00070 -0.00037
In1 0.01488 0.00958 0.00732
In2 -0.00106 0.00008 0.00150
In3 -0.00004 0.00003 0.00085
In4 0.01023 -0.00090 -0.07942
In5 0.00124 0.00059 -0.00004
In6 0.00068 -0.00003 0.00085
In7 -0.00032 -0.00056 -0.00067
In8 -0.00230 0.00156 0.00095
In9 -0.00151 0.00005 -0.00032

In4 moved by 0.00188 0.00097 -0.01485
Li1 0.00067 -0.00057 -0.00004
Li2 0.00164 -0.00022 0.00165
Li3 -0.00083 -0.00058 0.00071
Li4 0.00137 -0.00068 -0.00020
Li5 -0.00078 -0.00032 -0.00016
Li6 0.00025 0.00052 -0.00027
Li7 -0.00165 0.00193 0.00132
Li8 0.00018 -0.00061 0.00127
Li9 -0.00019 -0.00039 0.00138
C1 0.03667 -0.00209 -0.01126
C2 -0.03666 0.00132 0.00930
C3 -0.00187 0.00607 0.00379
C4 -0.00027 -0.00438 -0.00558
C5 -0.00025 0.00028 0.00096
C6 -0.00088 -0.00116 0.00031
C7 -0.00589 0.00226 0.00630
C8 0.00717 -0.00346 -0.00963
C9 -0.00108 0.00003 0.00014
C10 0.00204 0.00147 -0.00073
C11 0.00070 -0.00073 -0.00114
C12 0.00115 0.00172 -0.00118
Na1 -0.00028 -0.00023 -0.00088
Na2 0.00038 0.00009 -0.00112
Na3 0.00016 -0.00001 0.00090
Na4 -0.00086 -0.00130 0.00071
Na5 0.00186 -0.00047 -0.01795
Na6 0.00031 -0.00204 -0.00116
Na7 -0.00026 0.00021 -0.00116
Na8 -0.00066 0.00062 -0.00014
Na9 0.00112 0.00165 -0.00083
Cu1 -0.00021 0.00025 0.00054
Cu2 -0.00122 0.00084 0.00019
Cu3 0.00201 -0.00086 -0.00098
Cu4 -0.00072 0.00003 -0.00010
Cu5 0.00170 -0.00037 0.00126
Cu6 -0.00030 0.00041 -0.00061
Cu7 0.00233 -0.00008 -0.00026
Cu8 -0.00099 -0.00109 -0.00114
Cu9 -0.00133 -0.00059 0.00181
Cu10 -0.00099 0.00063 -0.00083
Cu11 0.00084 0.00207 -0.01526
Cu12 -0.00057 0.00161 0.00158
Ga1 0.01687 0.02022 -0.01266
Ga2 0.00026 -0.00068 -0.00072
Ga3 0.00959 -0.01376 -0.01521
Ga4 0.00121 -0.00248 0.00093
Ga5 -0.00109 0.00040 0.00084
Ga6 -0.00424 0.00421 -0.00395
Ga7 0.00106 0.00236 0.00093
Ga8 -0.00126 0.00035 -0.00328
Ga9 -0.00022 0.00042 -0.00126
In1 -0.01627 -0.01169 -0.00599
In2 -0.00075 -0.00018 0.00091
In3 0.00009 -0.00063 0.00083
In4 -0.00983 -0.00030 0.07770
In5 0.00122 0.00110 0.00016
In6 0.00061 0.00015 0.00146
In7 -0.00121 -0.00048 -0.00022
In8 0.00171 -0.00076 -0.00006
In9 -0.00156 -0.00003 -0.00209

In5 moved by 0.01500 0.00000 -0.00003
Li1 0.00063 -0.00071 -0.00035
Li2 0.00439 -0.00031 -0.00243
Li3 0.00151 -0.00353 0.00599
Li4 0.00134 -0.00069 -0.00044
Li5 -0.00076 -0.00047 -0.00052
Li6 0.00028 0.00070 -0.00064
Li7 -0.00188 0.00205 0.00157
Li8 0.00017 -0.00046 0.00091
Li9 -0.00011 0.00001 0.00095
C1 0.03680 -0.00219 -0.01022
C2 -0.03705 0.00138 0.00997
C3 -0.00182 0.00623 0.00437
C4 -0.00022 -0.00428 -0.00527
C5 -0.00003 0.00047 0.00103
C6 -0.00118 -0.00069 0.00105
C7 -0.00548 0.00245 0.00674
C8 0.00717 -0.00358 -0.00925
C9 -0.00118 -0.00024 0.00015
C10 0.00216 0.00118 -0.00008
C11 0.00055 -0.00081 -0.00076
C12 0.00120 0.00165 -0.00081
Na1 0.00033 -0.00013 0.00076
Na2 0.00032 0.00030 -0.00126
Na3 0.00025 -0.00026 0.00044
Na4 -0.00078 -0.00136 0.00029
Na5 0.00042 -0.00021 -0.00135
Na6 0.00045 0.00003 -0.00008
Na7 -0.00020 0.00003 -0.00103
Na8 -0.00062 0.00055 -0.00043
Na9 0.00035 -0.00034 0.00043
Cu1 -0.00121 0.00002 0.00123
Cu2 -0.00094 0.00218 -0.00048
Cu3 0.00132 0.00043 0.00142
Cu4 -0.00077 -0.00055 0.00092
Cu5 0.00082 -0.00193 0.00259
Cu6 0.00015 0.00072 -0.00011
Cu7 0.01387 -0.00542 -0.00022
Cu8 -0.00304 0.00060 -0.00094
Cu9 0.00098 -0.00124 0.00091
Cu10 0.01368 0.01086 -0.01359
Cu11 0.00096 -0.00011 0.00021
Cu12 0.00044 0.00208 0.00096
Ga1 0.00013 0.00023 -0.00081
Ga2 -0.00053 0.00215 0.00001
Ga3 0.00267 -0.00072 0.00107
Ga4 0.00292 -0.00090 -0.00015
Ga5 0.01319 -0.00319 0.01407
Ga6 -0.00078 0.00142 -0.00099
Ga7 0.00062 0.00045 0.00106
Ga8 0.02238 0.01342 0.01570
Ga9 -0.00259 -0.00583 -0.00257
In1 -0.00081 -0.00092 0.00086
In2 0.00759 -0.01229 -0.00016
In3 0.00019 -0.00161 0.00110
In4 -0.00027 -0.00064 -0.00036
In5 -0.08422 -0.00938 -0.01216
In6 0.00101 0.00038 -0.00003
In7 -0.00054 0.00014 -0.00090
In8 0.00016 0.00075 0.00026
In9 0.00562 0.01212 -0.00876

In5 moved by -0.01500 0.00000 0.00003
Li1 0.00070 -0.00056 -0.00053
Li2 -0.00140 -0.00054 0.00566
Li3 -0.00313 0.00226 -0.00474
Li4 0.00141 -0.00071 -0.00050
Li5 -0.00085 -0.00031 -0.00069
Li6 0.00027 0.00057 -0.00077
Li7 -0.00118 0.00193 0.00069
Li8 0.00022 -0.00061 0.00076
Li9 -0.00058 -0.00078 0.00116
C1 0.03685 -0.00235 -0.01024
C2 -0.03703 0.00130 0.01012
C3 -0.00217 0.00589 0.00373
C4 -0.00020 -0.00442 -0.00521
C5 -0.00009 0.00045 0.00129
C6 -0.00111 -0.00084 0.00130
C7 -0.00608 0.00224 0.00672
C8 0.00710 -0.00335 -0.00917
C9 -0.00128 -0.00014 0.00030
C10 0.00211 0.00129 0.00017
C11 0.00088 -0.00088 -0.00022
C12 0.00098 0.00174 -0.00052
Na1 0.00026 0.00011 0.00054
Na2 0.00019 0.00016 -0.00131
Na3 0.00004 0.00058 0.00103
Na4 -0.00081 -0.00109 0.00044
Na5 0.00049 -0.00025 -0.00146
Na6 0.00044 0.00016 -0.00006
Na7 -0.00019 0.00008 -0.00126
Na8 -0.00070 0.00057 -0.00053
Na9 0.00056 -0.00050 0.00028
Cu1 -0.00048 0.00075 0.00142
Cu2 -0.00136 0.00077 -0.00108
Cu3 0.00196 -0.00294 -0.00208
Cu4 0.00019 0.00004 -0.00004
Cu5 0.00312 0.00181 -0.00099
Cu6 -0.00150 -0.00066 -0.00033
Cu7 -0.00865 0.00525 0.00077
Cu8 0.00099 -0.00092 -0.00033
Cu9 -0.00224 -0.00123 0.00217
Cu10 -0.01566 -0.01005 0.00976
Cu11 0.00052 0.00013 -0.00069
Cu12 -0.00150 0.00164 0.00147
Ga1 0.00046 0.00011 -0.00168
Ga2 0.00120 -0.00326 -0.00011
Ga3 0.00127 -0.00019 0.00010
Ga4 0.00069 -0.00344 0.00222
Ga5 -0.01612 0.00391 -0.01368
Ga6 -0.00088 0.00221 -0.00051
Ga7 0.00065 0.00116 0.00157
Ga8 -0.02420 -0.01202 -0.02126
Ga9 0.00128 0.00700 0.00092
In1 -0.00072 -0.00129 0.00064
In2 -0.00957 0.01269 0.00259
In3 -0.00012 0.00100 0.00058
In4 0.00015 -0.00079 -0.00035
In5 0.08506 0.01007 0.01234
In6 0.00030 -0.00029 0.00235
In7 -0.00098 -0.00118 -0.00001
In8 -0.00081 0.00012 0.00064
In9 -0.00873 -0.01242 0.00648

In5 moved by -0.00303 0.01469 0.00002
Li1 0.00065 -0.00061 -0.00044
Li2 0.00078 -0.00108 0.00253
Li3 -0.00485 0.00126 -0.00512
Li4 0.00136 -0.00076 -0.00047
Li5 -0.00079 -0.00037 -0.00061
Li6 0.00027 0.00067 -0.00072
Li7 -0.00179 0.00205 0.00143
Li8 0.00020 -0.00051 0.00084
Li9 -0.00028 -0.00011 0.00081
C1 0.03682 -0.00232 -0.01024
C2 -0.03702 0.00130 0.01006
C3 -0.00217 0.00642 0.00401
C4 -0.00016 -0.00445 -0.00528
C5 -0.00007 0.00050 0.00115
C6 -0.00112 -0.00076 0.00121
C7 -0.00575 0.00233 0.00690
C8 0.00732 -0.00345 -0.00917
C9 -0.00125 -0.00015 0.00020
C10 0.00217 0.00122 0.00000
C11 0.00053 -0.00082 -0.00056
C12 0.00123 0.00165 -0.00059
Na1 0.00034 0.00006 0.00051
Na2 0.00027 0.00024 -0.00125
Na3 0.00024 0.00038 0.00088
Na4 -0.00085 -0.00102 0.00061
Na5 0.00047 -0.00018 -0.00140
Na6 0.00045 0.00005 -0.00009
Na7 -0.00019 0.00002 -0.00122
Na8 -0.00060 0.00049 -0.00041
Na9 0.00038 -0.00048 0.00025
Cu1 -0.00061 0.00039 0.00119
Cu2 -0.00053 0.00153 -0.00060
Cu3 0.00566 0.00042 0.00208
Cu4 -0.00087 0.00001 0.00075
Cu5 0.00211 0.00585 -0.00766
Cu6 -0.00063 -0.00011 -0.00132
Cu7 -0.00102 0.00117 -0.00046
Cu8 -0.00048 -0.00198 0.00376
Cu9 -0.00114 -0.00202 0.00294
Cu10 0.00568 0.00172 -0.00564
Cu11 0.00019 -0.00014 -0.00084
Cu12 -0.00160 0.00255 0.00174
Ga1 0.00081 0.00040 -0.00147
Ga2 0.00233 0.00292 0.00188
Ga3 0.00158 -0.00015 0.00090
Ga4 0.00111 -0.00012 -0.00053
Ga5 -0.00783 -0.00194 -0.00695
Ga6 -0.00082 0.00177 0.00056
Ga7 0.00031 0.00096 0.00112
Ga8 0.00486 0.00054 0.00085
Ga9 -0.00668 0.01898 0.00815
In1 -0.00086 -0.00066 0.00099
In2 -0.01493 0.01791 0.00307
In3 -0.00052 0.00179 0.00075
In4 -0.00043 -0.00084 -0.00067
In5 0.00920 -0.06472 0.01129
In6 0.00083 0.00000 0.00107
In7 -0.00073 -0.00129 -0.00073
In8 -0.00013 0.00081 0.00041
In9 0.00855 0.01268 -0.01056

In5 moved by 0.00303 -0.01469 -0.00002
Li1 0.00069 -0.00066 -0.00044
Li2 0.00226 0.00021 0.00052
Li3 0.00332 -0.00246 0.00641
Li4 0.00140 -0.00065 -0.00047
Li5 -0.00082 -0.00040 -0.00060
Li6 0.00029 0.00060 -0.00070
Li7 -0.00126 0.00193 0.00083
Li8 0.00020 -0.00056 0.00083
Li9 -0.00040 -0.00066 0.00131
C1 0.03682 -0.00222 -0.01022
C2 -0.03706 0.00137 0.01003
C3 -0.00181 0.00570 0.00409
C4 -0.00026 -0.00425 -0.00520
C5 -0.00005 0.00042 0.00117
C6 -0.00117 -0.00077 0.00114
C7 -0.00582 0.00235 0.00656
C8 0.00695 -0.00349 -0.00925
C9 -0.00122 -0.00023 0.00024
C10 0.00210 0.00125 0.00009
C11 0.00090 -0.00087 -0.00042
C12 0.00094 0.00174 -0.00074
Na1 0.00025 -0.00008 0.00078
Na2 0.00024 0.00023 -0.00132
Na3 0.00004 -0.00007 0.00059
Na4 -0.00074 -0.00142 0.00014
Na5 0.00044 -0.00028 -0.00141
Na6 0.00044 0.00014 -0.00005
Na7 -0.00020 0.00009 -0.00108
Na8 -0.00072 0.00064 -0.00054
Na9 0.00052 -0.00036 0.00046
Cu1 -0.00107 0.00039 0.00147
Cu2 -0.00177 0.00137 -0.00095
Cu3 -0.00246 -0.00289 -0.00273
Cu4 0.00028 -0.00052 0.00010
Cu5 0.00178 -0.00568 0.00883
Cu6 -0.00075 0.00023 0.00087
Cu7 0.00558 -0.00103 0.00104
Cu8 -0.00160 0.00171 -0.00509
Cu9 -0.00008 -0.00046 0.00014
Cu10 -0.00821 -0.00155 0.00240
Cu11 0.00128 0.00014 0.00036
Cu12 0.00057 0.00115 0.00070
Ga1 -0.00022 -0.00007 -0.00103
Ga2 -0.00162 -0.00396 -0.00196
Ga3 0.00237 -0.00075 0.00026
Ga4 0.00251 -0.00420 0.00257
Ga5 0.00525 0.00240 0.00792
Ga6 -0.00084 0.00184 -0.00206
Ga7 0.00096 0.00065 0.00151
Ga8 -0.00760 0.00007 -0.00714
Ga9 0.00572 -0.01876 -0.01041
In1 -0.00068 -0.00155 0.00053
In2 0.01235 -0.01720 -0.00062
In3 0.00058 -0.00241 0.00091
In4 0.00031 -0.00059 -0.00005
In5 -0.00598 0.06701 -0.01046
In6 0.00046 0.00010 0.00124
In7 -0.00079 0.00025 -0.00019
In8 -0.00051 0.00005 0.00050
In9 -0.01208 -0.01302 0.00840

In5 moved by -0.00188 -0.00097 0.01485
Li1 0.00064 -0.00068 -0.00065
Li2 -0.00283 0.00047 0.00738
Li3 0.00482 -0.00467 0.00766
Li4 0.00135 -0.00058 -0.00067
Li5 -0.00081 -0.00043 -0.00082
Li6 0.00027 0.00057 -0.00087
Li7 -0.00138 0.00189 0.00074
Li8 0.00023 -0.00060 0.00066
Li9 -0.00031 -0.00083 0.00129
C1 0.03684 -0.00222 -0.01001
C2 -0.03698 0.00138 0.01030
C3 -0.00210 0.00551 0.00444
C4 -0.00012 -0.00410 -0.00496
C5 -0.00004 0.00038 0.00138
C6 -0.00112 -0.00078 0.00145
C7 -0.00587 0.00248 0.00650
C8 0.00690 -0.00341 -0.00910
C9 -0.00124 -0.00023 0.00042
C10 0.00204 0.00129 0.00031
C11 0.00091 -0.00076 -0.00022
C12 0.00097 0.00165 -0.00048
Na1 0.00028 -0.00006 0.00060
Na2 0.00020 0.00029 -0.00153
Na3 0.00020 0.00014 0.00078
Na4 -0.00086 -0.00124 0.00052
Na5 0.00050 -0.00028 -0.00154
Na6 0.00036 0.00018 -0.00016
Na7 -0.00018 0.00005 -0.00140
Na8 -0.00060 0.00066 -0.00068
Na9 0.00053 -0.00042 0.00032
Cu1 -0.00064 0.00016 0.00126
Cu2 -0.00074 0.00097 -0.00080
Cu3 0.00442 0.00176 0.00100
Cu4 0.00002 0.00014 0.00012
Cu5 0.00260 -0.00773 0.00795
Cu6 -0.00069 -0.00012 -0.00036
Cu7 -0.00031 0.00024 -0.00088
Cu8 -0.00201 0.00353 0.01937
Cu9 -0.00176 -0.00098 0.00217
Cu10 -0.01353 -0.00746 0.00542
Cu11 0.00067 0.00022 -0.00036
Cu12 -0.00061 0.00147 0.00081
Ga1 -0.00039 -0.00020 -0.00125
Ga2 0.00058 -0.00165 -0.00032
Ga3 0.00168 -0.00072 0.00078
Ga4 0.00068 -0.00318 0.00163
Ga5 0.01138 -0.00257 0.01103
Ga6 -0.00049 0.00242 -0.00028
Ga7 0.00131 0.00094 0.00190
Ga8 0.00791 0.00494 0.00070
Ga9 -0.00351 0.01205 0.00214
In1 -0.00076 -0.00169 0.00082
In2 0.00030 -0.00121 -0.00058
In3 -0.00016 -0.00114 0.00127
In4 0.00035 -0.00049 -0.00037
In5 0.00024 0.01515 -0.07357
In6 0.00031 -0.00026 0.00379
In7 -0.00069 -0.00012 0.00057
In8 -0.00042 0.00021 0.00100
In9 -0.00835 -0.01034 0.00325

In5 moved by 0.00188 0.00097 -0.01485
Li1 0.00069 -0.00060 -0.00023
Li2 0.00563 -0.00128 -0.00407
Li3 -0.00621 0.00330 -0.00630
Li4 0.00141 -0.00082 -0.00027
Li5 -0.00080 -0.00035 -0.00038
Li6 0.00029 0.00070 -0.00054
Li7 -0.00168 0.00209 0.00152
Li8 0.00017 -0.00047 0.00100
Li9 -0.00036 0.00007 0.00082
C1 0.03681 -0.00232 -0.01044
C2 -0.03710 0.00129 0.00979
C3 -0.00191 0.00660 0.00366
C4 -0.00030 -0.00460 -0.00552
C5 -0.00008 0.00054 0.00094
C6 -0.00117 -0.00075 0.00091
C7 -0.00569 0.00220 0.00697
C8 0.00736 -0.00352 -0.00931
C9 -0.00122 -0.00015 0.00003
C10 0.00223 0.00118 -0.00022
C11 0.00051 -0.00093 -0.00076
C12 0.00121 0.00174 -0.00085
Na1 0.00032 0.00003 0.00069
Na2 0.00031 0.00018 -0.00104
Na3 0.00009 0.00018 0.00069
Na4 -0.00074 -0.00120 0.00022
Na5 0.00040 -0.00018 -0.00127
Na6 0.00054 0.00001 0.00002
Na7 -0.00021 0.00006 -0.00089
Na8 -0.00073 0.00047 -0.00027
Na9 0.00037 -0.00041 0.00039
Cu1 -0.00105 0.00062 0.00139
Cu2 -0.00156 0.00198 -0.00077
Cu3 -0.00114 -0.00419 -0.00156
Cu4 -0.00060 -0.00066 0.00073
Cu5 0.00124 0.00812 -0.00680
Cu6 -0.00067 0.00020 -0.00008
Cu7 0.00461 -0.00007 0.00149
Cu8 -0.00004 -0.00418 -0.02211
Cu9 0.00053 -0.00150 0.00092
Cu10 0.01146 0.00805 -0.00880
Cu11 0.00080 -0.00022 -0.00013
Cu12 -0.00043 0.00225 0.00162
Ga1 0.00099 0.00053 -0.00123
Ga2 0.00010 0.00055 0.00022
Ga3 0.00226 -0.00020 0.00038
Ga4 0.00294 -0.00112 0.00046
Ga5 -0.01439 0.00324 -0.01023
Ga6 -0.00119 0.00120 -0.00123
Ga7 -0.00004 0.00067 0.00073
Ga8 -0.01056 -0.00413 -0.00711
Ga9 0.00227 -0.01110 -0.00376
In1 -0.00076 -0.00054 0.00068
In2 -0.00202 0.00098 0.00301
In3 0.00023 0.00054 0.00039
In4 -0.00047 -0.00095 -0.00034
In5 0.00231 -0.01337 0.07557
In6 0.00102 0.00037 -0.00151
In7 -0.00084 -0.00089 -0.00152
In8 -0.00022 0.00065 -0.00010
In9 0.00511 0.01011 -0.00576

In6 moved by 0.01500 0.00000 -0.00003
Li1 0.00066 -0.00063 -0.00041
Li2 0.00159 -0.00028 0.00149
Li3 -0.00085 -0.00070 0.00071
Li4 0.00135 -0.00069 -0.00042
Li5 -0.00079 -0.00039 -0.00056
Li6 0.00025 0.00063 -0.00067
Li7 -0.00160 0.00187 0.00114
Li8 0.00021 -0.00055 0.00088
Li9 -0.00028 -0.00050 0.00112
C1 0.03684 -0.00211 -0.01032
C2 -0.03698 0.00144 0.01003
C3 -0.00209 0.00592 0.00410
C4 -0.00020 -0.00438 -0.00530
C5 -0.00007 0.00038 0.00118
C6 -0.00114 -0.00072 0.00113
C7 -0.00573 0.00240 0.00655
C8 0.00713 -0.00346 -0.00926
C9 -0.00119 -0.00028 0.00008
C10 0.00215 0.00124 -0.00004
C11 0.00062 -0.00081 -0.00048
C12 0.00119 0.00173 -0.00062
Na1 0.00023 0.00002 0.00050
Na2 0.00034 0.00025 -0.00126
Na3 0.00024 0.00021 0.00072
Na4 -0.00093 -0.00119 0.00033
Na5 0.00053 -0.00025 -0.00146
Na6 0.00039 0.00025 -0.00078
Na7 -0.00018 0.00008 -0.00108
Na8 -0.00064 0.00056 -0.00039
Na9 0.00034 -0.00016 0.00092
Cu1 -0.00053 0.00000 0.00146
Cu2 -0.00108 0.00124 -0.00092
Cu3 0.00143 -0.00213 0.00052
Cu4 0.00492 0.00544 0.00474
Cu5 0.00598 -0.00163 -0.00174
Cu6 -0.00087 -0.00078 -0.00107
Cu7 0.00252 0.00001 0.00079
Cu8 0.00532 0.00794 -0.00772
Cu9 -0.00202 -0.00285 0.00273
Cu10 -0.00357 0.00039 -0.00028
Cu11 0.00136 0.00050 0.00008
Cu12 -0.00103 0.00148 0.00110
Ga1 -0.00256 0.00169 -0.00193
Ga2 0.00038 -0.00037 0.00004
Ga3 0.00479 -0.00094 0.00120
Ga4 0.00050 -0.00250 0.00096
Ga5 0.00541 -0.00186 0.00528
Ga6 0.00169 0.00083 -0.00101
Ga7 0.00185 -0.00383 0.00781
Ga8 -0.00110 0.00012 -0.00370
Ga9 -0.00038 0.00097 -0.00110
In1 -0.00261 0.00170 0.00226
In2 -0.00110 -0.00020 0.00157
In3 0.00010 -0.00042 0.00105
In4 0.00034 -0.00180 -0.00035
In5 0.00158 0.00112 -0.00024
In6 -0.05681 0.00043 -0.00218
In7 0.03423 -0.00052 0.00063
In8 0.00125 -0.00390 -0.00649
In9 -0.00134 0.00000 -0.00150

In6 moved by -0.01500 0.00000 0.00003
Li1 0.00068 -0.00064 -0.00047
Li2 0.00143 -0.00057 0.00158
Li3 -0.00076 -0.00050 0.00045
Li4 0.00141 -0.00071 -0.00052
Li5 -0.00081 -0.00039 -0.00065
Li6 0.00030 0.00064 -0.00075
Li7 -0.00145 0.00212 0.00112
Li8 0.00018 -0.00052 0.00078
Li9 -0.00041 -0.00026 0.00099
C1 0.03680 -0.00242 -0.01014
C2 -0.03710 0.00123 0.01006
C3 -0.00190 0.00621 0.00400
C4 -0.00022 -0.00432 -0.00518
C5 -0.00005 0.00054 0.00114
C6 -0.00115 -0.00081 0.00122
C7 -0.00583 0.00228 0.00692
C8 0.00714 -0.00347 -0.00916
C9 -0.00127 -0.00010 0.00036
C10 0.00211 0.00123 0.00013
C11 0.00081 -0.00088 -0.00050
C12 0.00098 0.00166 -0.00071
Na1 0.00036 -0.00005 0.00079
Na2 0.00017 0.00022 -0.00131
Na3 0.00003 0.00010 0.00074
Na4 -0.00066 -0.00126 0.00040
Na5 0.00038 -0.00021 -0.00134
Na6 0.00051 -0.00006 0.00063
Na7 -0.00022 0.00004 -0.00121
Na8 -0.00068 0.00056 -0.00057
Na9 0.00057 -0.00068 -0.00022
Cu1 -0.00116 0.00078 0.00120
Cu2 -0.00123 0.00171 -0.00064
Cu3 0.00189 -0.00026 -0.00106
Cu4 -0.00527 -0.00564 -0.00363
Cu5 -0.00223 0.00165 0.00359
Cu6 -0.00049 0.00087 0.00066
Cu7 0.00184 0.00012 -0.00023
Cu8 -0.00761 -0.00870 0.00665
Cu9 0.00075 0.00043 0.00033
Cu10 0.00097 -0.00014 -0.00305
Cu11 0.00011 -0.00049 -0.00056
Cu12 -0.00001 0.00224 0.00132
Ga1 0.00315 -0.00154 -0.00055
Ga2 0.00029 -0.00074 -0.00013
Ga3 -0.00082 0.00000 -0.00005
Ga4 0.00311 -0.00191 0.00108
Ga5 -0.00790 0.00240 -0.00409
Ga6 -0.00337 0.00282 -0.00050
Ga7 -0.00057 0.00557 -0.00533
Ga8 -0.00156 0.00066 -0.00255
Ga9 -0.00085 0.00015 -0.00056
In1 0.00110 -0.00379 -0.00074
In2 -0.00070 0.00009 0.00084
In3 -0.00002 -0.00019 0.00060
In4 -0.00046 0.00038 -0.00038
In5 0.00087 0.00058 0.00036
In6 0.05852 -0.00027 0.00429
In7 -0.03606 -0.00046 -0.00191
In8 -0.00189 0.00464 0.00723
In9 -0.00174 0.00002 -0.00095

In6 moved by -0.00303 0.01469 0.00002
Li1 0.00063 -0.00060 -0.00051
Li2 0.00141 -0.00053 0.00149
Li3 -0.00084 -0.00046 0.00051
Li4 0.00135 -0.00073 -0.00054
Li5 -0.00078 -0.00036 -0.00069
Li6 0.00028 0.00064 -0.00073
Li7 -0.00161 0.00201 0.00115
Li8 0.00019 -0.00052 0.00080
Li9 -0.00025 -0.00038 0.00104
C1 0.03677 -0.00236 -0.01018
C2 -0.03706 0.00128 0.01006
C3 -0.00187 0.00605 0.00410
C4 -0.00022 -0.00435 -0.00510
C5 -0.00002 0.00053 0.00127
C6 -0.00105 -0.00086 0.00147
C7 -0.00571 0.00239 0.00686
C8 0.00707 -0.00345 -0.00915
C9 -0.00126 -0.00007 0.00028
C10 0.00213 0.00130 -0.00006
C11 0.00074 -0.00081 -0.00065
C12 0.00106 0.00171 -0.00062
Na1 0.00032 -0.00002 0.00089
Na2 0.00017 0.00020 -0.00140
Na3 0.00007 0.00010 0.00064
Na4 -0.00069 -0.00121 0.00033
Na5 0.00037 -0.00005 -0.00128
Na6 0.00060 0.00008 -0.00042
Na7 -0.00008 0.00006 -0.00125
Na8 -0.00064 0.00054 -0.00058
Na9 0.00085 -0.00076 0.00055
Cu1 -0.00063 0.00039 0.00146
Cu2 -0.00155 0.00122 -0.00111
Cu3 0.00072 -0.00094 -0.00012
Cu4 0.00490 0.00258 0.00274
Cu5 0.00069 0.00011 0.00176
Cu6 -0.00124 0.00064 -0.00016
Cu7 0.00156 0.00064 -0.00070
Cu8 0.00630 0.00440 -0.00493
Cu9 -0.00289 0.00744 -0.00707
Cu10 -0.00072 -0.00290 -0.00139
Cu11 0.00134 0.00116 -0.00011
Cu12 -0.00073 0.00111 0.00188
Ga1 0.00303 0.02523 -0.00625
Ga2 0.00050 -0.00044 0.00025
Ga3 0.00089 0.00268 0.00042
Ga4 0.00041 0.00418 0.00696
Ga5 -0.00361 -0.00029 -0.00163
Ga6 -0.00127 0.00475 -0.00174
Ga7 -0.00577 0.00612 -0.00890
Ga8 -0.00164 0.00106 -0.00264
Ga9 -0.00024 0.00212 -0.00194
In1 0.00220 0.01574 0.00453
In2 -0.00036 0.00031 0.00148
In3 -0.00012 -0.00106 0.00095
In4 -0.00124 -0.00069 -0.00061
In5 0.00148 0.00081 -0.00015
In6 0.01265 -0.07387 0.01223
In7 -0.00972 -0.00508 -0.00082
In8 -0.00522 0.00291 0.00872
In9 -0.00166 0.00026 -0.00154

In6 moved by 0.00303 -0.01469 -0.00002
Li1 0.00070 -0.00067 -0.00037
Li2 0.00161 -0.00032 0.00159
Li3 -0.00077 -0.00074 0.00065
Li4 0.00140 -0.00067 -0.00040
Li5 -0.00083 -0.00042 -0.00052
Li6 0.00027 0.00063 -0.00069
Li7 -0.00144 0.00198 0.00111
Li8 0.00020 -0.00056 0.00086
Li9 -0.00043 -0.00038 0.00107
C1 0.03688 -0.00217 -0.01028
C2 -0.03702 0.00139 0.01003
C3 -0.00211 0.00607 0.00400
C4 -0.00021 -0.00435 -0.00538
C5 -0.00010 0.00039 0.00105
C6 -0.00124 -0.00067 0.00088
C7 -0.00586 0.00229 0.00660
C8 0.00720 -0.00349 -0.00927
C9 -0.00120 -0.00032 0.00017
C10 0.00214 0.00116 0.00014
C11 0.00068 -0.00088 -0.00033
C12 0.00112 0.00168 -0.00071
Na1 0.00028 0.00000 0.00040
Na2 0.00034 0.00027 -0.00117
Na3 0.00021 0.00021 0.00083
Na4 -0.00090 -0.00124 0.00040
Na5 0.00053 -0.00040 -0.00153
Na6 0.00030 0.00011 0.00027
Na7 -0.00031 0.00006 -0.00105
Na8 -0.00068 0.00059 -0.00038
Na9 0.00004 -0.00008 0.00016
Cu1 -0.00105 0.00038 0.00119
Cu2 -0.00076 0.00173 -0.00046
Cu3 0.00261 -0.00146 -0.00041
Cu4 -0.00533 -0.00305 -0.00178
Cu5 0.00318 -0.00020 -0.00016
Cu6 -0.00013 -0.00054 -0.00026
Cu7 0.00280 -0.00050 0.00127
Cu8 -0.00851 -0.00480 0.00366
Cu9 0.00178 -0.01049 0.01075
Cu10 -0.00185 0.00314 -0.00194
Cu11 0.00013 -0.00112 -0.00035
Cu12 -0.00031 0.00262 0.00053
Ga1 -0.00222 -0.02368 0.00348
Ga2 0.00017 -0.00066 -0.00034
Ga3 0.00310 -0.00361 0.00075
Ga4 0.00317 -0.00835 -0.00468
Ga5 0.00103 0.00093 0.00262
Ga6 -0.00042 -0.00107 0.00023
Ga7 0.00681 -0.00436 0.01113
Ga8 -0.00104 -0.00029 -0.00359
Ga9 -0.00102 -0.00102 0.00032
In1 -0.00395 -0.01873 -0.00319
In2 -0.00144 -0.00040 0.00093
In3 0.00017 0.00044 0.00071
In4 0.00109 -0.00074 -0.00013
In5 0.00098 0.00089 0.00027
In6 -0.01135 0.07383 -0.00978
In7 0.00822 0.00403 -0.00008
In8 0.00476 -0.00214 -0.00812
In9 -0.00141 -0.00024 -0.00092

In6 moved by -0.00188 -0.00097 0.01485
Li1 0.00070 -0.00063 -0.00055
Li2 0.00179 -0.00055 0.00140
Li3 -0.00092 -0.00102 0.00060
Li4 0.00138 -0.00073 -0.00055
Li5 -0.00085 -0.00038 -0.00073
Li6 0.00026 0.00064 -0.00089
Li7 -0.00159 0.00205 0.00092
Li8 0.00021 -0.00052 0.00065
Li9 -0.00030 -0.00047 0.00082
C1 0.03678 -0.00221 -0.00997
C2 -0.03696 0.00137 0.01024
C3 -0.00218 0.00607 0.00414
C4 -0.00020 -0.00439 -0.00514
C5 -0.00006 0.00045 0.00114
C6 -0.00104 -0.00081 0.00121
C7 -0.00569 0.00247 0.00693
C8 0.00706 -0.00339 -0.00900
C9 -0.00128 -0.00016 0.00022
C10 0.00191 0.00124 0.00033
C11 0.00066 -0.00080 -0.00035
C12 0.00111 0.00153 -0.00059
Na1 0.00019 0.00028 0.00101
Na2 0.00000 0.00047 -0.00161
Na3 0.00035 0.00040 0.00059
Na4 -0.00103 -0.00105 0.00025
Na5 0.00048 -0.00030 -0.00130
Na6 -0.00003 -0.00009 0.00094
Na7 -0.00009 -0.00015 -0.00143
Na8 -0.00063 0.00048 -0.00049
Na9 0.00109 -0.00019 0.00110
Cu1 -0.00056 -0.00022 0.00161
Cu2 -0.00143 0.00158 -0.00077
Cu3 0.00193 -0.00081 -0.00025
Cu4 0.00423 0.00290 0.00214
Cu5 -0.00196 0.00183 0.00430
Cu6 -0.00096 0.00009 0.00011
Cu7 0.00291 -0.00011 0.00112
Cu8 -0.01016 -0.00804 0.00448
Cu9 0.00208 -0.01014 0.00651
Cu10 -0.00009 0.00102 0.02116
Cu11 0.00070 -0.00029 0.00005
Cu12 -0.00090 0.00219 0.00171
Ga1 -0.00039 -0.00735 -0.00365
Ga2 0.00018 0.00037 0.00047
Ga3 0.00172 -0.00068 -0.00048
Ga4 0.00069 0.00405 0.00438
Ga5 0.00277 -0.00171 0.00338
Ga6 -0.00159 0.00179 -0.00109
Ga7 0.00741 -0.00551 0.01157
Ga8 -0.00111 0.00049 -0.00419
Ga9 -0.00092 -0.00101 -0.00047
In1 0.00049 0.00028 -0.00190
In2 0.00014 0.00006 0.00142
In3 -0.00002 0.00049 0.00127
In4 -0.00031 -0.00074 -0.00070
In5 -0.00002 0.00048 0.00261
In6 0.00462 0.01556 -0.05993
In7 -0.00362 -0.00061 -0.00331
In8 -0.00562 0.00502 0.00917
In9 -0.00136 -0.00059 -0.00080

In6 moved by 0.00188 0.00097 -0.01485
Li1 0.00064 -0.00064 -0.00034
Li2 0.00123 -0.00030 0.00168
Li3 -0.00069 -0.00018 0.00056
Li4 0.00137 -0.00067 -0.00039
Li5 -0.00075 -0.00040 -0.00047
Li6 0.00029 0.00063 -0.00053
Li7 -0.00147 0.00194 0.00134
Li8 0.00019 -0.00055 0.00101
Li9 -0.00038 -0.00030 0.00130
C1 0.03686 -0.00232 -0.01050
C2 -0.03713 0.00131 0.00985
C3 -0.00181 0.00605 0.00396
C4 -0.00022 -0.00431 -0.00534
C5 -0.00007 0.00046 0.00118
C6 -0.00125 -0.00072 0.00114
C7 -0.00588 0.00221 0.00654
C8 0.00720 -0.00354 -0.00942
C9 -0.00118 -0.00022 0.00024
C10 0.00235 0.00122 -0.00025
C11 0.00077 -0.00088 -0.00064
C12 0.00106 0.00187 -0.00074
Na1 0.00040 -0.00031 0.00027
Na2 0.00051 -0.00001 -0.00096
Na3 -0.00008 -0.00010 0.00088
Na4 -0.00056 -0.00141 0.00049
Na5 0.00043 -0.00016 -0.00151
Na6 0.00095 0.00031 -0.00112
Na7 -0.00031 0.00028 -0.00087
Na8 -0.00069 0.00065 -0.00047
Na9 -0.00020 -0.00066 -0.00042
Cu1 -0.00113 0.00099 0.00104
Cu2 -0.00087 0.00137 -0.00081
Cu3 0.00139 -0.00158 -0.00029
Cu4 -0.00477 -0.00338 -0.00132
Cu5 0.00560 -0.00181 -0.00251
Cu6 -0.00041 -0.00001 -0.00054
Cu7 0.00145 0.00024 -0.00054
Cu8 0.00777 0.00735 -0.00577
Cu9 -0.00321 0.00728 -0.00322
Cu10 -0.00238 -0.00068 -0.02283
Cu11 0.00077 0.00031 -0.00054
Cu12 -0.00015 0.00154 0.00072
Ga1 0.00099 0.00763 0.00122
Ga2 0.00050 -0.00147 -0.00054
Ga3 0.00222 -0.00022 0.00163
Ga4 0.00292 -0.00826 -0.00223
Ga5 -0.00525 0.00227 -0.00235
Ga6 -0.00007 0.00182 -0.00043
Ga7 -0.00645 0.00747 -0.00924
Ga8 -0.00156 0.00031 -0.00201
Ga9 -0.00035 0.00212 -0.00119
In1 -0.00202 -0.00239 0.00347
In2 -0.00193 -0.00016 0.00103
In3 0.00007 -0.00110 0.00039
In4 0.00020 -0.00069 -0.00003
In5 0.00246 0.00121 -0.00246
In6 -0.00315 -0.01512 0.06042
In7 0.00224 -0.00042 0.00248
In8 0.00525 -0.00448 -0.00856
In9 -0.00172 0.00060 -0.00165

In7 moved by 0.01500 0.00000 -0.00003
Li1 0.00069 -0.00069 -0.00041
Li2 0.00137 -0.00044 0.00173
Li3 -0.00080 -0.00059 0.00059
Li4 0.00141 -0.00067 -0.00048
Li5 -0.00082 -0.00044 -0.00059
Li6 0.00031 0.00066 -0.00072
Li7 -0.00148 0.00213 0.00117
Li8 0.00017 -0.00051 0.00081
Li9 -0.00042 -0.00018 0.00105
C1 0.03682 -0.00221 -0.01021
C2 -0.03702 0.00136 0.01007
C3 -0.00171 0.00607 0.00405
C4 -0.00024 -0.00425 -0.00521
C5 -0.00004 0.00055 0.00096
C6 -0.00113 -0.00075 0.00115
C7 -0.00582 0.00226 0.00688
C8 0.00716 -0.00349 -0.00919
C9 -0.00124 -0.00017 0.00035
C10 0.00218 0.00120 0.00009
C11 0.00083 -0.00090 -0.00058
C12 0.00100 0.00165 -0.00078
Na1 0.00035 -0.00060 0.00065
Na2 0.00033 0.00045 -0.00123
Na3 0.00007 0.00002 0.00077
Na4 -0.00067 -0.00130 0.00041
Na5 0.00047 -0.00030 -0.00140
Na6 0.00081 -0.00125 0.00250
Na7 -0.00008 0.00021 -0.00118
Na8 -0.00068 0.00059 -0.00052
Na9 0.00078 -0.00153 -0.00188
Cu1 -0.00141 -0.00119 0.00100
Cu2 -0.00130 0.00182 -0.00073
Cu3 0.00163 -0.00086 -0.00094
Cu4 0.00269 -0.00623 -0.00593
Cu5 0.00144 0.00182 0.00723
Cu6 -0.00107 -0.00003 0.00042
Cu7 0.00188 -0.00043 0.00052
Cu8 0.00082 -0.00424 0.00382
Cu9 0.00145 -0.00127 0.00030
Cu10 -0.00039 0.00025 -0.00181
Cu11 0.00089 -0.00089 -0.00033
Cu12 -0.00029 0.00258 0.00119
Ga1 0.00313 0.00095 -0.00119
Ga2 0.00079 -0.00112 -0.00046
Ga3 0.00082 0.00323 -0.00175
Ga4 0.00288 -0.00242 0.00152
Ga5 -0.00144 0.00306 -0.00676
Ga6 -0.00210 0.00638 0.00162
Ga7 0.01450 0.01537 -0.01615
Ga8 -0.00063 0.00077 -0.00250
Ga9 -0.00055 0.00104 -0.00111
In1 0.00059 -0.00208 0.00011
In2 -0.00091 0.00003 0.00138
In3 -0.00021 -0.00011 0.00067
In4 -0.00092 -0.00112 -0.00004
In5 0.00146 0.00092 0.00017
In6 0.03596 -0.00188 0.00273
In7 -0.07045 -0.02470 0.00411
In8 0.00969 0.01331 0.01475
In9 -0.00151 0.00014 -0.00086

In7 moved by -0.01500 0.00000 0.00003
Li1 0.00065 -0.00058 -0.00047
Li2 0.00165 -0.00041 0.00134
Li3 -0.00081 -0.00061 0.00057
Li4 0.00134 -0.00073 -0.00046
Li5 -0.00079 -0.00034 -0.00061
Li6 0.00025 0.00061 -0.00070
Li7 -0.00157 0.00186 0.00108
Li8 0.00022 -0.00056 0.00085
Li9 -0.00027 -0.00059 0.00106
C1 0.03683 -0.00233 -0.01024
C2 -0.03706 0.00131 0.01002
C3 -0.00227 0.00605 0.00405
C4 -0.00019 -0.00445 -0.00527
C5 -0.00008 0.00037 0.00137
C6 -0.00116 -0.00078 0.00121
C7 -0.00574 0.00242 0.00659
C8 0.00711 -0.00344 -0.00923
C9 -0.00123 -0.00021 0.00009
C10 0.00209 0.00127 0.00000
C11 0.00060 -0.00079 -0.00040
C12 0.00117 0.00173 -0.00055
Na1 0.00024 0.00058 0.00065
Na2 0.00018 0.00001 -0.00135
Na3 0.00021 0.00029 0.00069
Na4 -0.00093 -0.00114 0.00032
Na5 0.00044 -0.00016 -0.00141
Na6 0.00010 0.00146 -0.00267
Na7 -0.00031 -0.00009 -0.00112
Na8 -0.00064 0.00054 -0.00044
Na9 0.00011 0.00067 0.00256
Cu1 -0.00028 0.00197 0.00165
Cu2 -0.00101 0.00113 -0.00084
Cu3 0.00170 -0.00153 0.00039
Cu4 -0.00329 0.00588 0.00700
Cu5 0.00244 -0.00188 -0.00557
Cu6 -0.00031 0.00011 -0.00085
Cu7 0.00249 0.00056 0.00003
Cu8 -0.00286 0.00380 -0.00509
Cu9 -0.00267 -0.00123 0.00282
Cu10 -0.00220 0.00001 -0.00137
Cu11 0.00059 0.00092 -0.00015
Cu12 -0.00074 0.00115 0.00123
Ga1 -0.00250 -0.00059 -0.00131
Ga2 -0.00014 0.00002 0.00036
Ga3 0.00317 -0.00410 0.00287
Ga4 0.00074 -0.00190 0.00057
Ga5 -0.00108 -0.00248 0.00777
Ga6 0.00037 -0.00284 -0.00317
Ga7 -0.01295 -0.01317 0.01825
Ga8 -0.00204 -0.00001 -0.00376
Ga9 -0.00070 0.00009 -0.00054
In1 -0.00214 -0.00018 0.00139
In2 -0.00089 -0.00010 0.00102
In3 0.00027 -0.00051 0.00097
In4 0.00081 -0.00030 -0.00067
In5 0.00101 0.00076 -0.00004
In6 -0.03433 0.00194 -0.00002
In7 0.06837 0.02347 -0.00482
In8 -0.01044 -0.01286 -0.01419
In9 -0.00156 -0.00011 -0.00160

In7 moved by -0.00303 0.01469 0.00002
Li1 0.00065 -0.00060 -0.00045
Li2 0.00153 -0.00040 0.00155
Li3 -0.00095 -0.00076 0.00068
Li4 0.00137 -0.00073 -0.00045
Li5 -0.00079 -0.00036 -0.00060
Li6 0.00029 0.00064 -0.00068
Li7 -0.00180 0.00185 0.00110
Li8 0.00017 -0.00053 0.00084
Li9 -0.00012 -0.00047 0.00106
C1 0.03683 -0.00221 -0.01032
C2 -0.03693 0.00137 0.01007
C3 -0.00198 0.00598 0.00408
C4 -0.00023 -0.00437 -0.00524
C5 -0.00015 0.00056 0.00119
C6 -0.00111 -0.00075 0.00125
C7 -0.00563 0.00248 0.00668
C8 0.00705 -0.00343 -0.00922
C9 -0.00132 -0.00012 0.00019
C10 0.00219 0.00125 -0.00004
C11 0.00065 -0.00077 -0.00061
C12 0.00118 0.00162 -0.00064
Na1 0.00029 -0.00008 0.00046
Na2 0.00026 0.00032 -0.00127
Na3 0.00029 0.00023 0.00075
Na4 -0.00092 -0.00106 0.00036
Na5 0.00053 -0.00020 -0.00143
Na6 -0.00123 0.00078 -0.00356
Na7 -0.00018 0.00017 -0.00117
Na8 -0.00065 0.00052 -0.00042
Na9 -0.00087 0.00027 0.00334
Cu1 -0.00178 -0.00047 0.00098
Cu2 -0.00093 0.00090 -0.00120
Cu3 0.00182 -0.00071 -0.00125
Cu4 -0.00784 0.00692 0.00998
Cu5 0.00382 -0.00178 0.00412
Cu6 -0.00059 0.00066 0.00080
Cu7 0.00166 0.00015 0.00032
Cu8 -0.00625 0.00473 -0.00585
Cu9 -0.00094 -0.00095 0.00015
Cu10 -0.00075 -0.00008 -0.00169
Cu11 0.00046 0.00052 0.00052
Cu12 -0.00005 0.00194 0.00120
Ga1 -0.00033 0.00274 -0.00105
Ga2 -0.00007 -0.00026 -0.00031
Ga3 0.00432 0.01257 -0.00324
Ga4 0.00171 -0.00207 0.00195
Ga5 0.00138 -0.00151 -0.00551
Ga6 0.00255 0.02191 0.00423
Ga7 0.01350 0.00729 -0.01004
Ga8 -0.00154 0.00047 -0.00347
Ga9 -0.00047 0.00156 -0.00066
In1 -0.00196 0.00066 0.00052
In2 -0.00074 -0.00005 0.00146
In3 0.00020 -0.00047 0.00160
In4 0.00070 0.00157 -0.00025
In5 0.00183 0.00019 0.00047
In6 -0.00650 -0.00411 0.00047
In7 -0.01029 -0.06242 -0.00259
In8 0.01003 0.00879 0.01243
In9 -0.00136 0.00008 -0.00172

In7 moved by 0.00303 -0.01469 -0.00002
Li1 0.00068 -0.00067 -0.00044
Li2 0.00149 -0.00045 0.00152
Li3 -0.00066 -0.00044 0.00048
Li4 0.00138 -0.00068 -0.00049
Li5 -0.00082 -0.00042 -0.00061
Li6 0.00026 0.00063 -0.00074
Li7 -0.00126 0.00214 0.00115
Li8 0.00022 -0.00054 0.00082
Li9 -0.00056 -0.00030 0.00106
C1 0.03681 -0.00233 -0.01014
C2 -0.03715 0.00130 0.01002
C3 -0.00201 0.00614 0.00402
C4 -0.00019 -0.00433 -0.00524
C5 0.00002 0.00037 0.00114
C6 -0.00118 -0.00078 0.00110
C7 -0.00593 0.00220 0.00679
C8 0.00722 -0.00351 -0.00920
C9 -0.00114 -0.00026 0.00025
C10 0.00207 0.00122 0.00013
C11 0.00078 -0.00092 -0.00038
C12 0.00100 0.00176 -0.00069
Na1 0.00031 0.00006 0.00083
Na2 0.00025 0.00015 -0.00131
Na3 -0.00001 0.00008 0.00072
Na4 -0.00067 -0.00139 0.00037
Na5 0.00037 -0.00026 -0.00138
Na6 0.00210 -0.00060 0.00336
Na7 -0.00021 -0.00005 -0.00112
Na8 -0.00067 0.00060 -0.00054
Na9 0.00180 -0.00111 -0.00268
Cu1 0.00009 0.00125 0.00163
Cu2 -0.00138 0.00205 -0.00037
Cu3 0.00149 -0.00169 0.00072
Cu4 0.00694 -0.00714 -0.00857
Cu5 0.00008 0.00162 -0.00260
Cu6 -0.00077 -0.00058 -0.00123
Cu7 0.00271 -0.00001 0.00023
Cu8 0.00445 -0.00533 0.00486
Cu9 -0.00028 -0.00152 0.00296
Cu10 -0.00183 0.00034 -0.00154
Cu11 0.00101 -0.00048 -0.00099
Cu12 -0.00099 0.00179 0.00124
Ga1 0.00093 -0.00240 -0.00146
Ga2 0.00074 -0.00084 0.00021
Ga3 -0.00055 -0.01414 0.00463
Ga4 0.00189 -0.00227 0.00015
Ga5 -0.00395 0.00219 0.00645
Ga6 -0.00397 -0.01736 -0.00551
Ga7 -0.01199 -0.00572 0.01249
Ga8 -0.00114 0.00030 -0.00279
Ga9 -0.00078 -0.00047 -0.00100
In1 0.00044 -0.00292 0.00099
In2 -0.00108 -0.00004 0.00096
In3 -0.00014 -0.00014 0.00007
In4 -0.00083 -0.00301 -0.00048
In5 0.00063 0.00151 -0.00033
In6 0.00777 0.00424 0.00182
In7 0.00885 0.06114 0.00096
In8 -0.01094 -0.00794 -0.01175
In9 -0.00172 -0.00006 -0.00074

In7 moved by -0.00188 -0.00097 0.01485
Li1 0.00075 -0.00070 -0.00061
Li2 0.00169 -0.00027 0.00157
Li3 -0.00085 -0.00043 0.00044
Li4 0.00138 -0.00071 -0.00056
Li5 -0.00089 -0.00044 -0.00077
Li6 0.00020 0.00071 -0.00088
Li7 -0.00146 0.00204 0.00107
Li8 0.00027 -0.00048 0.00070
Li9 -0.00038 -0.00041 0.00104
C1 0.03684 -0.00223 -0.00983
C2 -0.03699 0.00131 0.01028
C3 -0.00209 0.00610 0.00415
C4 -0.00019 -0.00429 -0.00510
C5 -0.00020 0.00072 0.00127
C6 -0.00126 -0.00073 0.00116
C7 -0.00575 0.00231 0.00676
C8 0.00710 -0.00350 -0.00906
C9 -0.00109 -0.00047 0.00016
C10 0.00232 0.00121 -0.00009
C11 0.00083 -0.00085 -0.00031
C12 0.00095 0.00168 -0.00057
Na1 0.00006 0.00002 0.00093
Na2 0.00059 0.00056 -0.00132
Na3 0.00012 0.00006 0.00068
Na4 -0.00084 -0.00140 0.00040
Na5 0.00047 -0.00021 -0.00144
Na6 0.00347 -0.00231 0.00411
Na7 -0.00052 -0.00034 -0.00130
Na8 -0.00068 0.00057 -0.00059
Na9 -0.00207 0.00194 0.00425
Cu1 -0.00066 0.00073 0.00206
Cu2 -0.00092 0.00098 -0.00102
Cu3 0.00128 -0.00187 0.00073
Cu4 -0.00829 0.01036 0.01127
Cu5 0.01029 0.00535 0.01805
Cu6 -0.00039 0.00107 0.00076
Cu7 0.00236 0.00022 0.00000
Cu8 0.00519 -0.00734 0.00599
Cu9 -0.00053 -0.00141 0.00212
Cu10 -0.00151 0.00022 0.00082
Cu11 0.00131 0.00029 -0.00030
Cu12 -0.00041 0.00192 0.00123
Ga1 -0.00024 0.00017 -0.00131
Ga2 0.00028 -0.00041 -0.00006
Ga3 0.00065 -0.00622 -0.00077
Ga4 0.00219 -0.00165 0.00077
Ga5 -0.01137 -0.00808 0.02519
Ga6 0.00007 0.00382 -0.00371
Ga7 -0.01675 -0.01430 0.01713
Ga8 -0.00157 0.00027 -0.00266
Ga9 -0.00102 0.00107 -0.00121
In1 -0.00009 -0.00057 0.00089
In2 -0.00113 -0.00038 0.00193
In3 -0.00023 -0.00015 0.00098
In4 -0.00054 -0.00083 -0.00072
In5 0.00071 0.00051 0.00101
In6 -0.00258 0.00049 -0.00178
In7 0.01363 0.00590 -0.09163
In8 0.00991 0.01031 0.00853
In9 -0.00144 0.00009 -0.00099

In7 moved by 0.00188 0.00097 -0.01485
Li1 0.00059 -0.00057 -0.00027
Li2 0.00133 -0.00057 0.00151
Li3 -0.00076 -0.00078 0.00071
Li4 0.00138 -0.00069 -0.00038
Li5 -0.00072 -0.00034 -0.00044
Li6 0.00035 0.00056 -0.00054
Li7 -0.00160 0.00195 0.00119
Li8 0.00012 -0.00059 0.00096
Li9 -0.00030 -0.00035 0.00108
C1 0.03681 -0.00230 -0.01062
C2 -0.03710 0.00137 0.00981
C3 -0.00190 0.00601 0.00396
C4 -0.00024 -0.00441 -0.00538
C5 0.00007 0.00020 0.00106
C6 -0.00103 -0.00080 0.00120
C7 -0.00581 0.00237 0.00671
C8 0.00716 -0.00343 -0.00936
C9 -0.00137 0.00009 0.00029
C10 0.00195 0.00126 0.00018
C11 0.00060 -0.00084 -0.00067
C12 0.00123 0.00170 -0.00076
Na1 0.00054 -0.00004 0.00036
Na2 -0.00008 -0.00009 -0.00125
Na3 0.00017 0.00026 0.00079
Na4 -0.00076 -0.00104 0.00033
Na5 0.00044 -0.00024 -0.00137
Na6 -0.00267 0.00259 -0.00436
Na7 0.00013 0.00046 -0.00100
Na8 -0.00064 0.00056 -0.00037
Na9 0.00306 -0.00288 -0.00367
Cu1 -0.00103 0.00004 0.00058
Cu2 -0.00139 0.00197 -0.00055
Cu3 0.00205 -0.00053 -0.00128
Cu4 0.00733 -0.01033 -0.00997
Cu5 -0.00592 -0.00512 -0.01555
Cu6 -0.00097 -0.00099 -0.00120
Cu7 0.00200 -0.00009 0.00055
Cu8 -0.00696 0.00668 -0.00712
Cu9 -0.00071 -0.00107 0.00096
Cu10 -0.00108 0.00003 -0.00402
Cu11 0.00016 -0.00029 -0.00019
Cu12 -0.00064 0.00180 0.00119
Ga1 0.00082 0.00014 -0.00119
Ga2 0.00039 -0.00069 -0.00005
Ga3 0.00330 0.00530 0.00186
Ga4 0.00142 -0.00267 0.00132
Ga5 0.00836 0.00828 -0.02304
Ga6 -0.00175 -0.00030 0.00215
Ga7 0.01872 0.01653 -0.01476
Ga8 -0.00110 0.00049 -0.00362
Ga9 -0.00022 0.00004 -0.00043
In1 -0.00143 -0.00164 0.00061
In2 -0.00068 0.00029 0.00052
In3 0.00028 -0.00046 0.00068
In4 0.00042 -0.00058 -0.00002
In5 0.00174 0.00118 -0.00083
In6 0.00373 -0.00038 0.00399
In7 -0.01537 -0.00734 0.08862
In8 -0.01075 -0.00964 -0.00759
In9 -0.00163 -0.00006 -0.00147

In8 moved by 0.01500 0.00000 -0.00003
Li1 0.00065 -0.00061 -0.00049
Li2 0.00154 -0.00043 0.00161
Li3 -0.00086 -0.00056 0.00070
Li4 0.00128 -0.00078 -0.00054
Li5 -0.00078 -0.00038 -0.00063
Li6 0.00017 0.00071 -0.00079
Li7 -0.00167 0.00195 0.00120
Li8 0.00025 -0.00049 0.00088
Li9 -0.00019 -0.00041 0.00104
C1 0.03683 -0.00215 -0.01010
C2 -0.03708 0.00131 0.01016
C3 -0.00198 0.00610 0.00399
C4 -0.00017 -0.00436 -0.00517
C5 -0.00006 0.00046 0.00158
C6 -0.00136 -0.00084 0.00102
C7 -0.00570 0.00238 0.00667
C8 0.00717 -0.00348 -0.00920
C9 -0.00041 -0.00049 0.00058
C10 0.00292 0.00131 -0.00121
C11 0.00054 -0.00082 -0.00054
C12 0.00124 0.00177 -0.00056
Na1 0.00044 0.00283 0.00145
Na2 0.00007 -0.00009 -0.00024
Na3 0.00018 0.00014 0.00073
Na4 -0.00078 -0.00120 0.00035
Na5 0.00029 0.00008 -0.00126
Na6 0.00038 0.00054 -0.00027
Na7 -0.00048 0.00010 -0.00126
Na8 -0.00062 0.00052 -0.00048
Na9 0.01351 -0.00006 -0.00064
Cu1 -0.00116 0.00037 0.00154
Cu2 -0.00133 0.00139 -0.00031
Cu3 0.00223 -0.00082 -0.00091
Cu4 -0.00059 -0.00060 0.00023
Cu5 0.00144 -0.00012 0.00019
Cu6 -0.00070 0.00075 -0.00020
Cu7 0.00218 0.00030 0.00024
Cu8 -0.00005 -0.00029 0.00029
Cu9 -0.00033 -0.00092 0.00072
Cu10 -0.00071 0.00061 -0.00137
Cu11 0.00032 -0.00006 -0.00097
Cu12 -0.00017 0.00156 0.00129
Ga1 0.00100 0.00067 -0.00108
Ga2 0.00035 -0.00051 0.00041
Ga3 0.00252 -0.00714 0.01352
Ga4 0.00173 -0.00266 0.00111
Ga5 -0.00075 0.00042 0.00049
Ga6 -0.00102 0.00053 -0.00091
Ga7 0.00309 0.00205 0.00163
Ga8 -0.00143 0.00041 -0.00256
Ga9 -0.00044 0.00018 -0.00048
In1 0.01213 0.00916 -0.00964
In2 -0.00071 -0.00016 0.00069
In3 -0.00003 -0.00031 0.00113
In4 0.00345 -0.00029 -0.00192
In5 0.00172 0.00114 0.00005
In6 0.00221 -0.00467 -0.00439
In7 0.00938 0.01242 0.01228
In8 -0.04823 -0.01642 -0.00820
In9 -0.00144 -0.00001 -0.00159

In8 moved by -0.01500 0.00000 0.00003
Li1 0.00069 -0.00066 -0.00039
Li2 0.00148 -0.00041 0.00147
Li3 -0.00075 -0.00064 0.00046
Li4 0.00147 -0.00062 -0.00040
Li5 -0.00083 -0.00040 -0.00057
Li6 0.00038 0.00056 -0.00063
Li7 -0.00138 0.00204 0.00106
Li8 0.00014 -0.00058 0.00078
Li9 -0.00049 -0.00035 0.00107
C1 0.03682 -0.00239 -0.01035
C2 -0.03700 0.00136 0.00994
C3 -0.00200 0.00602 0.00411
C4 -0.00025 -0.00434 -0.00531
C5 -0.00007 0.00046 0.00074
C6 -0.00093 -0.00069 0.00134
C7 -0.00586 0.00230 0.00680
C8 0.00709 -0.00346 -0.00922
C9 -0.00205 0.00011 -0.00014
C10 0.00134 0.00115 0.00129
C11 0.00089 -0.00087 -0.00044
C12 0.00093 0.00162 -0.00077
Na1 0.00019 -0.00285 -0.00015
Na2 0.00045 0.00055 -0.00223
Na3 0.00010 0.00017 0.00074
Na4 -0.00081 -0.00125 0.00038
Na5 0.00061 -0.00053 -0.00155
Na6 0.00051 -0.00038 0.00014
Na7 0.00009 0.00002 -0.00103
Na8 -0.00071 0.00061 -0.00048
Na9 -0.01257 -0.00070 0.00107
Cu1 -0.00052 0.00041 0.00109
Cu2 -0.00098 0.00156 -0.00126
Cu3 0.00108 -0.00156 0.00037
Cu4 0.00001 0.00008 0.00062
Cu5 0.00248 0.00004 0.00138
Cu6 -0.00066 -0.00068 -0.00023
Cu7 0.00218 -0.00017 0.00032
Cu8 -0.00199 -0.00006 -0.00164
Cu9 -0.00089 -0.00155 0.00237
Cu10 -0.00187 -0.00035 -0.00184
Cu11 0.00119 0.00008 0.00049
Cu12 -0.00087 0.00218 0.00114
Ga1 -0.00039 -0.00035 -0.00141
Ga2 0.00032 -0.00058 -0.00052
Ga3 0.00137 0.00616 -0.01220
Ga4 0.00187 -0.00169 0.00098
Ga5 -0.00185 0.00018 0.00049
Ga6 -0.00066 0.00309 -0.00059
Ga7 -0.00182 -0.00042 0.00097
Ga8 -0.00125 0.00036 -0.00370
Ga9 -0.00081 0.00095 -0.00119
In1 -0.01401 -0.01180 0.01164
In2 -0.00109 0.00006 0.00172
In3 0.00008 -0.00030 0.00053
In4 -0.00354 -0.00121 0.00119
In5 0.00075 0.00056 0.00009
In6 -0.00092 0.00489 0.00685
In7 -0.01074 -0.01307 -0.01278
In8 0.04770 0.01733 0.00811
In9 -0.00164 0.00004 -0.00086

In8 moved by -0.00303 0.01469 0.00002
Li1 0.00087 -0.00092 -0.00041
Li2 0.00143 -0.00046 0.00151
Li3 -0.00080 -0.00061 0.00047
Li4 0.00150 -0.00054 -0.00034
Li5 -0.00099 -0.00062 -0.00061
Li6 0.00024 0.00070 -0.00080
Li7 -0.00145 0.00212 0.00106
Li8 0.00025 -0.00049 0.00071
Li9 -0.00041 -0.00026 0.00108
C1 0.03694 -0.00178 -0.00968
C2 -0.03693 0.00189 0.01050
C3 -0.00199 0.00599 0.00410
C4 -0.00023 -0.00413 -0.00531
C5 -0.00018 0.00102 -0.00003
C6 -0.00106 -0.00040 0.00105
C7 -0.00584 0.00229 0.00673
C8 0.00715 -0.00363 -0.00920
C9 -0.00158 -0.00044 -0.00026
C10 0.00184 0.00110 0.00073
C11 0.00085 -0.00091 -0.00047
C12 0.00099 0.00185 -0.00076
Na1 0.00302 0.00712 0.00377
Na2 0.00008 0.00028 -0.00242
Na3 0.00009 0.00004 0.00075
Na4 -0.00073 -0.00136 0.00032
Na5 0.00068 -0.00066 -0.00169
Na6 0.00091 0.00612 -0.00322
Na7 -0.00008 -0.00025 -0.00096
Na8 -0.00074 0.00070 -0.00038
Na9 -0.00181 -0.00096 0.00008
Cu1 -0.00074 0.00104 -0.00025
Cu2 -0.00134 0.00141 -0.00113
Cu3 0.00201 -0.00081 0.00063
Cu4 -0.00040 0.00038 0.00141
Cu5 0.00185 -0.00037 -0.00068
Cu6 0.00014 0.00029 -0.00077
Cu7 0.00226 0.00005 0.00044
Cu8 -0.00189 -0.00010 -0.00033
Cu9 -0.00039 -0.00188 0.00137
Cu10 -0.00114 -0.00009 -0.00235
Cu11 0.00074 -0.00032 -0.00006
Cu12 -0.00063 0.00250 0.00129
Ga1 0.00041 0.00006 -0.00106
Ga2 0.00033 -0.00049 -0.00020
Ga3 -0.00411 0.00502 -0.01646
Ga4 0.00223 -0.00128 0.00092
Ga5 -0.00169 0.00031 0.00135
Ga6 -0.00224 0.00185 -0.00130
Ga7 0.00118 0.00237 0.00142
Ga8 -0.00168 0.00005 -0.00313
Ga9 -0.00095 0.00077 -0.00116
In1 0.00592 0.00196 -0.00388
In2 -0.00101 0.00004 0.00148
In3 0.00009 -0.00040 0.00037
In4 0.00020 0.00233 0.00143
In5 0.00144 0.00122 -0.00008
In6 -0.00393 0.00274 0.00672
In7 0.01017 0.00793 0.00933
In8 -0.00725 -0.03926 0.00931
In9 -0.00160 -0.00013 -0.00115

In8 moved by 0.00303 -0.01469 -0.00002
Li1 0.00047 -0.00035 -0.00048
Li2 0.00159 -0.00039 0.00156
Li3 -0.00081 -0.00059 0.00069
Li4 0.00125 -0.00086 -0.00061
Li5 -0.00062 -0.00016 -0.00059
Li6 0.00031 0.00057 -0.00062
Li7 -0.00161 0.00187 0.00120
Li8 0.00015 -0.00058 0.00095
Li9 -0.00028 -0.00051 0.00103
C1 0.03670 -0.00276 -0.01078
C2 -0.03715 0.00078 0.00959
C3 -0.00199 0.00614 0.00400
C4 -0.00020 -0.00457 -0.00518
C5 0.00005 -0.00010 0.00235
C6 -0.00123 -0.00113 0.00130
C7 -0.00573 0.00240 0.00674
C8 0.00711 -0.00331 -0.00921
C9 -0.00089 0.00006 0.00071
C10 0.00242 0.00136 -0.00063
C11 0.00058 -0.00078 -0.00051
C12 0.00119 0.00154 -0.00057
Na1 -0.00255 -0.00742 -0.00259
Na2 0.00042 0.00017 -0.00006
Na3 0.00019 0.00027 0.00072
Na4 -0.00086 -0.00109 0.00041
Na5 0.00023 0.00020 -0.00112
Na6 0.00003 -0.00562 0.00296
Na7 -0.00031 0.00037 -0.00133
Na8 -0.00058 0.00042 -0.00058
Na9 0.00269 0.00011 0.00064
Cu1 -0.00095 -0.00027 0.00292
Cu2 -0.00096 0.00155 -0.00043
Cu3 0.00130 -0.00157 -0.00119
Cu4 -0.00017 -0.00089 -0.00052
Cu5 0.00207 0.00029 0.00224
Cu6 -0.00150 -0.00021 0.00035
Cu7 0.00210 0.00008 0.00011
Cu8 -0.00014 -0.00024 -0.00109
Cu9 -0.00084 -0.00059 0.00173
Cu10 -0.00145 0.00035 -0.00086
Cu11 0.00075 0.00031 -0.00040
Cu12 -0.00041 0.00124 0.00114
Ga1 0.00022 0.00029 -0.00143
Ga2 0.00034 -0.00060 0.00010
Ga3 0.00822 -0.00594 0.01804
Ga4 0.00139 -0.00308 0.00115
Ga5 -0.00090 0.00029 -0.00037
Ga6 0.00055 0.00177 -0.00020
Ga7 0.00010 -0.00075 0.00118
Ga8 -0.00099 0.00073 -0.00312
Ga9 -0.00031 0.00034 -0.00050
In1 -0.00752 -0.00416 0.00543
In2 -0.00079 -0.00014 0.00093
In3 -0.00003 -0.00022 0.00128
In4 -0.00023 -0.00389 -0.00214
In5 0.00102 0.00046 0.00020
In6 0.00506 -0.00253 -0.00412
In7 -0.01147 -0.00894 -0.01005
In8 0.00641 0.04013 -0.00921
In9 -0.00148 0.00016 -0.00130

In8 moved by -0.00188 -0.00097 0.01485
Li1 0.00060 -0.00056 -0.00064
Li2 0.00167 -0.00039 0.00158
Li3 -0.00079 -0.00087 0.00041
Li4 0.00142 -0.00060 -0.00081
Li5 -0.00077 -0.00032 -0.00079
Li6 0.00038 0.00042 -0.00106
Li7 -0.00184 0.00191 0.00093
Li8 0.00010 -0.00067 0.00050
Li9 -0.00017 -0.00057 0.00062
C1 0.03701 -0.00190 -0.01014
C2 -0.03710 0.00160 0.01039
C3 -0.00208 0.00588 0.00448
C4 -0.00019 -0.00443 -0.00496
C5 0.00022 -0.00013 0.00184
C6 -0.00130 -0.00103 0.00121
C7 -0.00562 0.00252 0.00705
C8 0.00691 -0.00329 -0.00877
C9 -0.00131 -0.00058 0.00077
C10 0.00170 0.00171 0.00108
C11 0.00077 -0.00070 -0.00046
C12 0.00111 0.00146 -0.00035
Na1 0.00108 0.00238 0.00059
Na2 0.00094 -0.00098 0.01654
Na3 0.00035 0.00032 0.00058
Na4 -0.00102 -0.00101 0.00011
Na5 0.00057 -0.00056 -0.00134
Na6 -0.00001 -0.00305 0.00107
Na7 -0.00015 0.00034 -0.00109
Na8 -0.00066 0.00058 -0.00078
Na9 -0.00129 -0.00083 0.00196
Cu1 -0.00096 -0.00026 0.00270
Cu2 -0.00101 0.00140 -0.00058
Cu3 0.00164 -0.00130 -0.00149
Cu4 -0.00017 -0.00012 0.00067
Cu5 0.00215 -0.00025 0.00043
Cu6 -0.00106 -0.00007 -0.00031
Cu7 0.00223 -0.00002 0.00089
Cu8 -0.00103 0.00007 0.00049
Cu9 -0.00144 -0.00210 0.00308
Cu10 -0.00137 0.00000 -0.00220
Cu11 -0.00018 0.00056 -0.00107
Cu12 -0.00068 0.00174 0.00164
Ga1 0.00034 -0.00011 -0.00096
Ga2 0.00006 -0.00069 0.00013
Ga3 0.01529 -0.01560 0.02880
Ga4 0.00211 -0.00215 0.00052
Ga5 -0.00096 0.00071 0.00205
Ga6 -0.00091 0.00217 -0.00060
Ga7 0.00018 0.00107 0.00197
Ga8 -0.00132 0.00002 -0.00402
Ga9 0.00018 0.00078 -0.00094
In1 -0.01851 -0.01320 0.01305
In2 -0.00080 0.00038 0.00102
In3 0.00081 -0.00095 0.00172
In4 0.00232 -0.00374 0.00041
In5 0.00097 0.00070 0.00061
In6 -0.00618 0.00782 0.01019
In7 0.01159 0.01244 0.00801
In8 -0.00152 0.01339 -0.08489
In9 -0.00231 0.00064 -0.00194

In8 moved by 0.00188 0.00097 -0.01485
Li1 0.00074 -0.00071 -0.00026
Li2 0.00136 -0.00046 0.00149
Li3 -0.00081 -0.00033 0.00074
Li4 0.00134 -0.00080 -0.00015
Li5 -0.00084 -0.00046 -0.00042
Li6 0.00017 0.00085 -0.00038
Li7 -0.00122 0.00208 0.00132
Li8 0.00029 -0.00041 0.00114
Li9 -0.00052 -0.00020 0.00147
C1 0.03663 -0.00262 -0.01031
C2 -0.03698 0.00109 0.00971
C3 -0.00190 0.00625 0.00363
C4 -0.00024 -0.00426 -0.00551
C5 -0.00034 0.00102 0.00050
C6 -0.00099 -0.00050 0.00114
C7 -0.00594 0.00216 0.00643
C8 0.00735 -0.00364 -0.00962
C9 -0.00113 0.00020 -0.00032
C10 0.00253 0.00076 -0.00096
C11 0.00066 -0.00099 -0.00051
C12 0.00107 0.00193 -0.00097
Na1 -0.00048 -0.00241 0.00075
Na2 -0.00050 0.00148 -0.01995
Na3 -0.00007 -0.00001 0.00088
Na4 -0.00058 -0.00144 0.00062
Na5 0.00034 0.00009 -0.00147
Na6 0.00090 0.00332 -0.00117
Na7 -0.00024 -0.00022 -0.00120
Na8 -0.00066 0.00055 -0.00020
Na9 0.00227 -0.00001 -0.00119
Cu1 -0.00072 0.00102 -0.00005
Cu2 -0.00128 0.00155 -0.00099
Cu3 0.00168 -0.00111 0.00096
Cu4 -0.00041 -0.00039 0.00019
Cu5 0.00178 0.00017 0.00115
Cu6 -0.00031 0.00015 -0.00013
Cu7 0.00212 0.00014 -0.00034
Cu8 -0.00102 -0.00041 -0.00189
Cu9 0.00021 -0.00038 0.00000
Cu10 -0.00123 0.00026 -0.00100
Cu11 0.00163 -0.00053 0.00059
Cu12 -0.00036 0.00199 0.00077
Ga1 0.00029 0.00043 -0.00153
Ga2 0.00060 -0.00041 -0.00023
Ga3 -0.01062 0.01399 -0.02651
Ga4 0.00150 -0.00220 0.00154
Ga5 -0.00164 -0.00010 -0.00105
Ga6 -0.00077 0.00145 -0.00091
Ga7 0.00110 0.00055 0.00063
Ga8 -0.00135 0.00074 -0.00222
Ga9 -0.00144 0.00035 -0.00072
In1 0.01640 0.01057 -0.01135
In2 -0.00101 -0.00047 0.00140
In3 -0.00074 0.00033 -0.00003
In4 -0.00247 0.00231 -0.00116
In5 0.00150 0.00100 -0.00046
In6 0.00721 -0.00737 -0.00760
In7 -0.01288 -0.01324 -0.00897
In8 0.00078 -0.01209 0.08496
In9 -0.00077 -0.00060 -0.00049

In9 moved by 0.01500 0.00000 -0.00003
Li1 0.00059 -0.00075 -0.00039
Li2 0.00029 -0.00292 0.00038
Li3 -0.00033 0.00019 0.00103
Li4 0.00134 -0.00068 -0.00045
Li5 -0.00071 -0.00051 -0.00050
Li6 0.00031 0.00075 -0.00055
Li7 0.00284 0.00431 -0.00567
Li8 0.00011 -0.00042 0.00102
Li9 0.00254 -0.00111 0.00761
C1 0.03680 -0.00226 -0.01030
C2 -0.03702 0.00133 0.00994
C3 -0.00184 0.00596 0.00410
C4 -0.00024 -0.00429 -0.00522
C5 -0.00003 0.00049 0.00102
C6 -0.00118 -0.00064 0.00103
C7 -0.00487 0.00231 0.00710
C8 0.00761 -0.00380 -0.00939
C9 -0.00120 -0.00022 0.00012
C10 0.00221 0.00113 -0.00013
C11 0.00052 -0.00038 -0.00152
C12 0.00152 0.00177 -0.00064
Na1 0.00029 0.00002 0.00072
Na2 0.00031 0.00030 -0.00114
Na3 0.00011 -0.00053 0.00084
Na4 -0.00078 -0.00109 0.00029
Na5 0.00043 -0.00023 -0.00128
Na6 0.00047 -0.00002 -0.00009
Na7 -0.00020 -0.00002 -0.00107
Na8 -0.00070 0.00068 -0.00040
Na9 0.00043 -0.00036 0.00038
Cu1 -0.00043 0.00040 0.00192
Cu2 -0.00226 -0.00125 -0.00379
Cu3 -0.00089 -0.00189 0.00099
Cu4 -0.00045 -0.00053 0.00074
Cu5 0.00241 0.00006 0.00150
Cu6 -0.00079 -0.00114 -0.00088
Cu7 0.01662 -0.01172 0.00749
Cu8 -0.00073 -0.00005 -0.00126
Cu9 -0.00062 -0.00163 0.00317
Cu10 -0.00138 -0.00076 -0.00136
Cu11 0.00145 -0.00009 0.00020
Cu12 0.01816 0.01333 0.01817
Ga1 -0.00036 0.00005 -0.00105
Ga2 0.00090 0.00061 0.00039
Ga3 0.00213 -0.00060 0.00016
Ga4 0.00251 -0.00122 0.00167
Ga5 -0.00141 -0.00001 0.00053
Ga6 -0.00020 0.00225 -0.00141
Ga7 0.00084 0.00076 0.00153
Ga8 -0.00115 0.00128 -0.00306
Ga9 0.00353 -0.00011 -0.00171
In1 -0.00010 -0.00133 0.00008
In2 -0.00130 -0.00061 0.00162
In3 0.01631 -0.01124 0.00068
In4 -0.00010 -0.00053 -0.00033
In5 0.00845 0.01305 -0.00512
In6 0.00085 -0.00004 0.00136
In7 -0.00074 -0.00033 -0.00035
In8 -0.00022 0.00039 -0.00031
In9 -0.07064 0.00387 -0.01859

In9 moved by -0.01500 0.00000 0.00003
Li1 0.00074 -0.00052 -0.00050
Li2 0.00277 0.00198 0.00264
Li3 -0.00120 -0.00131 0.00020
Li4 0.00141 -0.00072 -0.00049
Li5 -0.00089 -0.00027 -0.00071
Li6 0.00025 0.00052 -0.00086
Li7 -0.00596 -0.00040 0.00813
Li8 0.00028 -0.00065 0.00064
Li9 -0.00325 0.00033 -0.00540
C1 0.03684 -0.00228 -0.01016
C2 -0.03706 0.00134 0.01015
C3 -0.00215 0.00617 0.00400
C4 -0.00019 -0.00441 -0.00526
C5 -0.00009 0.00043 0.00130
C6 -0.00111 -0.00089 0.00133
C7 -0.00670 0.00237 0.00637
C8 0.00666 -0.00314 -0.00902
C9 -0.00126 -0.00016 0.00032
C10 0.00206 0.00133 0.00021
C11 0.00091 -0.00130 0.00053
C12 0.00066 0.00163 -0.00069
Na1 0.00031 -0.00004 0.00058
Na2 0.00020 0.00017 -0.00143
Na3 0.00017 0.00084 0.00063
Na4 -0.00081 -0.00137 0.00044
Na5 0.00047 -0.00023 -0.00153
Na6 0.00043 0.00021 -0.00005
Na7 -0.00020 0.00013 -0.00122
Na8 -0.00062 0.00045 -0.00056
Na9 0.00048 -0.00048 0.00032
Cu1 -0.00126 0.00037 0.00076
Cu2 -0.00009 0.00423 0.00224
Cu3 0.00421 -0.00052 -0.00140
Cu4 -0.00012 0.00000 0.00013
Cu5 0.00151 -0.00014 0.00006
Cu6 -0.00058 0.00121 0.00044
Cu7 -0.01288 0.01250 -0.00745
Cu8 -0.00131 -0.00029 -0.00013
Cu9 -0.00061 -0.00085 -0.00008
Cu10 -0.00121 0.00102 -0.00187
Cu11 0.00001 0.00009 -0.00067
Cu12 -0.01982 -0.01018 -0.01666
Ga1 0.00097 0.00028 -0.00143
Ga2 -0.00026 -0.00170 -0.00047
Ga3 0.00181 -0.00031 0.00101
Ga4 0.00111 -0.00311 0.00039
Ga5 -0.00119 0.00060 0.00045
Ga6 -0.00148 0.00136 -0.00010
Ga7 0.00043 0.00086 0.00109
Ga8 -0.00152 -0.00052 -0.00320
Ga9 -0.00475 0.00123 -0.00005
In1 -0.00142 -0.00089 0.00143
In2 -0.00049 0.00052 0.00081
In3 -0.01559 0.01000 0.00102
In4 -0.00003 -0.00090 -0.00039
In5 -0.00591 -0.01102 0.00509
In6 0.00045 0.00014 0.00096
In7 -0.00079 -0.00071 -0.00057
In8 -0.00042 0.00047 0.00122
In9 0.06807 -0.00349 0.01733

In9 moved by -0.00303 0.01469 0.00002
Li1 0.00054 -0.00070 -0.00041
Li2 -0.00048 0.01489 0.01109
Li3 -0.00049 -0.00097 0.00097
Li4 0.00139 -0.00082 -0.00067
Li5 -0.00069 -0.00046 -0.00057
Li6 0.00037 0.00079 -0.00079
Li7 -0.00003 0.00270 -0.00112
Li8 0.00007 -0.00032 0.00076
Li9 -0.00155 0.00068 -0.00377
C1 0.03681 -0.00224 -0.01028
C2 -0.03701 0.00133 0.01006
C3 -0.00210 0.00644 0.00363
C4 -0.00018 -0.00426 -0.00511
C5 -0.00002 0.00045 0.00136
C6 -0.00115 -0.00072 0.00118
C7 -0.00563 0.00231 0.00731
C8 0.00720 -0.00354 -0.00874
C9 -0.00125 -0.00019 0.00043
C10 0.00213 0.00124 0.00025
C11 -0.00011 -0.00102 -0.00109
C12 0.00189 0.00208 -0.00096
Na1 0.00030 -0.00008 0.00059
Na2 0.00022 0.00018 -0.00157
Na3 0.00015 0.00034 0.00029
Na4 -0.00073 -0.00134 0.00037
Na5 0.00047 -0.00023 -0.00134
Na6 0.00040 0.00025 -0.00004
Na7 -0.00017 0.00013 -0.00123
Na8 -0.00062 0.00036 -0.00072
Na9 0.00046 -0.00044 0.00033
Cu1 -0.00036 0.00055 0.00138
Cu2 -0.00405 0.01268 0.01090
Cu3 0.00150 -0.00288 -0.00325
Cu4 -0.00014 -0.00060 -0.00089
Cu5 0.00156 -0.00014 0.00164
Cu6 -0.00168 0.00053 -0.00027
Cu7 -0.01165 0.00904 -0.00603
Cu8 -0.00089 0.00023 -0.00119
Cu9 -0.00121 -0.00091 0.00094
Cu10 -0.00200 0.00005 -0.00110
Cu11 0.00073 0.00061 -0.00031
Cu12 0.00724 0.00347 0.00579
Ga1 0.00060 0.00028 -0.00106
Ga2 0.00145 0.00217 -0.00036
Ga3 0.00242 -0.00063 0.00062
Ga4 0.00236 -0.00107 0.00223
Ga5 -0.00164 0.00174 -0.00070
Ga6 -0.00131 0.00212 -0.00027
Ga7 0.00079 0.00075 0.00134
Ga8 -0.00102 0.00093 -0.00330
Ga9 -0.00153 -0.00031 -0.00019
In1 -0.00114 -0.00128 0.00103
In2 -0.00236 0.00214 0.00164
In3 -0.01496 0.01077 -0.00017
In4 -0.00026 -0.00100 -0.00037
In5 0.01199 0.01392 -0.00663
In6 0.00059 0.00033 0.00053
In7 -0.00065 -0.00045 -0.00038
In8 -0.00036 0.00030 0.00121
In9 0.01581 -0.07016 -0.00314

In9 moved by 0.00303 -0.01469 -0.00002
Li1 0.00080 -0.00057 -0.00048
Li2 0.00345 -0.01512 -0.00759
Li3 -0.00113 -0.00022 0.00019
Li4 0.00136 -0.00058 -0.00027
Li5 -0.00092 -0.00031 -0.00064
Li6 0.00019 0.00048 -0.00063
Li7 -0.00299 0.00133 0.00334
Li8 0.00032 -0.00075 0.00091
Li9 0.00085 -0.00140 0.00590
C1 0.03683 -0.00229 -0.01018
C2 -0.03707 0.00134 0.01003
C3 -0.00189 0.00568 0.00445
C4 -0.00025 -0.00444 -0.00537
C5 -0.00011 0.00047 0.00095
C6 -0.00114 -0.00081 0.00117
C7 -0.00593 0.00237 0.00615
C8 0.00707 -0.00340 -0.00968
C9 -0.00121 -0.00019 0.00001
C10 0.00214 0.00123 -0.00016
C11 0.00155 -0.00067 0.00011
C12 0.00027 0.00130 -0.00036
Na1 0.00029 0.00006 0.00070
Na2 0.00028 0.00029 -0.00099
Na3 0.00013 -0.00005 0.00119
Na4 -0.00085 -0.00111 0.00036
Na5 0.00044 -0.00022 -0.00147
Na6 0.00050 -0.00006 -0.00010
Na7 -0.00022 -0.00001 -0.00106
Na8 -0.00070 0.00077 -0.00024
Na9 0.00045 -0.00040 0.00038
Cu1 -0.00133 0.00022 0.00130
Cu2 0.00188 -0.01024 -0.01317
Cu3 0.00182 0.00043 0.00280
Cu4 -0.00044 0.00009 0.00176
Cu5 0.00234 0.00007 -0.00006
Cu6 0.00033 -0.00045 -0.00018
Cu7 0.01531 -0.00859 0.00615
Cu8 -0.00117 -0.00057 -0.00020
Cu9 -0.00001 -0.00157 0.00215
Cu10 -0.00060 0.00024 -0.00212
Cu11 0.00074 -0.00059 -0.00017
Cu12 -0.00828 0.00040 -0.00337
Ga1 -0.00001 0.00003 -0.00142
Ga2 -0.00083 -0.00329 0.00030
Ga3 0.00154 -0.00027 0.00054
Ga4 0.00125 -0.00327 -0.00019
Ga5 -0.00094 -0.00116 0.00168
Ga6 -0.00035 0.00148 -0.00123
Ga7 0.00049 0.00088 0.00128
Ga8 -0.00164 -0.00018 -0.00293
Ga9 0.00027 0.00146 -0.00145
In1 -0.00038 -0.00093 0.00049
In2 0.00057 -0.00223 0.00076
In3 0.01570 -0.01174 0.00182
In4 0.00015 -0.00043 -0.00035
In5 -0.00910 -0.01187 0.00649
In6 0.00070 -0.00021 0.00176
In7 -0.00088 -0.00057 -0.00053
In8 -0.00028 0.00057 -0.00031
In9 -0.01936 0.06959 0.00159

In9 moved by -0.00188 -0.00097 0.01485
Li1 0.00088 -0.00048 -0.00066
Li2 0.00134 0.00668 0.00612
Li3 -0.00014 -0.00071 0.00174
Li4 0.00141 -0.00099 -0.00079
Li5 -0.00106 -0.00018 -0.00097
Li6 0.00025 0.00063 -0.00151
Li7 -0.00602 -0.00016 0.00959
Li8 0.00031 -0.00047 0.00030
Li9 0.00281 -0.00226 0.01280
C1 0.03682 -0.00240 -0.00955
C2 -0.03711 0.00126 0.01052
C3 -0.00224 0.00757 0.00348
C4 -0.00015 -0.00445 -0.00498
C5 -0.00014 0.00060 0.00147
C6 -0.00110 -0.00088 0.00167
C7 -0.00739 0.00143 0.00756
C8 0.00822 -0.00314 -0.00860
C9 -0.00136 -0.00006 0.00065
C10 0.00217 0.00119 0.00067
C11 0.00234 -0.00251 0.00207
C12 -0.00034 0.00119 -0.00075
Na1 0.00034 0.00002 0.00033
Na2 0.00018 0.00025 -0.00174
Na3 -0.00014 0.00057 0.00127
Na4 -0.00070 -0.00129 0.00086
Na5 0.00043 -0.00023 -0.00207
Na6 0.00040 0.00000 -0.00037
Na7 -0.00021 0.00004 -0.00156
Na8 -0.00050 0.00012 -0.00080
Na9 0.00053 -0.00041 0.00002
Cu1 -0.00046 0.00024 0.00235
Cu2 -0.00408 0.01391 0.00990
Cu3 0.00293 -0.00488 0.02858
Cu4 -0.00016 -0.00037 0.00030
Cu5 0.00198 0.00015 0.00021
Cu6 -0.00112 0.00024 0.00017
Cu7 0.01120 -0.00584 0.00386
Cu8 -0.00140 -0.00037 0.00053
Cu9 0.00020 -0.00108 0.00170
Cu10 -0.00099 0.00032 -0.00170
Cu11 -0.00024 0.00031 0.00095
Cu12 0.01554 0.01036 0.01134
Ga1 0.00049 0.00016 -0.00164
Ga2 0.00067 0.00133 0.00136
Ga3 0.00242 0.00015 0.00105
Ga4 0.00132 -0.00150 0.00183
Ga5 -0.00101 -0.00133 0.00094
Ga6 -0.00071 0.00188 -0.00025
Ga7 0.00036 0.00054 0.00190
Ga8 -0.00072 -0.00016 -0.00406
Ga9 -0.00416 0.00104 0.00372
In1 -0.00112 -0.00118 0.00056
In2 -0.00072 0.00026 0.00110
In3 -0.00056 0.00060 -0.00269
In4 0.00002 -0.00052 0.00051
In5 -0.00793 -0.01269 0.00407
In6 0.00035 -0.00032 0.00154
In7 -0.00041 -0.00097 -0.00021
In8 -0.00069 0.00044 -0.00026
In9 -0.01084 -0.00169 -0.09458

In9 moved by 0.00188 0.00097 -0.01485
Li1 0.00046 -0.00079 -0.00022
Li2 0.00166 -0.00733 -0.00310
Li3 -0.00146 -0.00048 -0.00061
Li4 0.00135 -0.00041 -0.00015
Li5 -0.00054 -0.00060 -0.00023
Li6 0.00030 0.00064 0.00010
Li7 0.00261 0.00397 -0.00707
Li8 0.00008 -0.00061 0.00137
Li9 -0.00315 0.00130 -0.01018
C1 0.03683 -0.00214 -0.01092
C2 -0.03698 0.00141 0.00956
C3 -0.00175 0.00453 0.00461
C4 -0.00028 -0.00425 -0.00550
C5 0.00002 0.00032 0.00085
C6 -0.00119 -0.00065 0.00067
C7 -0.00415 0.00324 0.00588
C8 0.00601 -0.00380 -0.00983
C9 -0.00110 -0.00032 -0.00022
C10 0.00210 0.00128 -0.00059
C11 -0.00089 0.00086 -0.00309
C12 0.00249 0.00219 -0.00058
Na1 0.00025 -0.00004 0.00097
Na2 0.00033 0.00021 -0.00082
Na3 0.00043 -0.00027 0.00019
Na4 -0.00089 -0.00117 -0.00013
Na5 0.00047 -0.00023 -0.00072
Na6 0.00049 0.00020 0.00023
Na7 -0.00019 0.00008 -0.00073
Na8 -0.00082 0.00102 -0.00015
Na9 0.00038 -0.00043 0.00070
Cu1 -0.00123 0.00054 0.00032
Cu2 0.00187 -0.01154 -0.01182
Cu3 0.00024 0.00272 -0.03103
Cu4 -0.00042 -0.00014 0.00057
Cu5 0.00192 -0.00023 0.00136
Cu6 -0.00025 -0.00015 -0.00059
Cu7 -0.00700 0.00606 -0.00323
Cu8 -0.00064 0.00002 -0.00192
Cu9 -0.00144 -0.00140 0.00140
Cu10 -0.00159 -0.00008 -0.00152
Cu11 0.00173 -0.00030 -0.00146
Cu12 -0.01700 -0.00687 -0.00895
Ga1 0.00012 0.00018 -0.00084
Ga2 0.00000 -0.00240 -0.00144
Ga3 0.00154 -0.00107 0.00005
Ga4 0.00229 -0.00285 0.00024
Ga5 -0.00160 0.00195 0.00004
Ga6 -0.00097 0.00174 -0.00125
Ga7 0.00091 0.00108 0.00073
Ga8 -0.00195 0.00092 -0.00217
Ga9 0.00309 0.00008 -0.00553
In1 -0.00041 -0.00104 0.00098
In2 -0.00110 -0.00037 0.00132
In3 0.00053 -0.00113 0.00441
In4 -0.00014 -0.00092 -0.00129
In5 0.01054 0.01464 -0.00386
In6 0.00094 0.00043 0.00078
In7 -0.00112 -0.00007 -0.00070
In8 0.00006 0.00041 0.00116
In9 0.00819 0.00204 0.09377
```

### The stretched cell

Its vectors, as rows in Å, are:

```
 6.3273   0.0050  -0.0113
-1.8835   9.1776   0.0087
-2.1987  -1.1454  17.4783
```

It returned this stress in GPa, positive in tension:

```
 0.5525   0.0126  -0.0019
 0.0126   0.5355   0.0016
-0.0019   0.0016   0.5381
```

So its pressure is -0.5412 GPa from the relaxed cell's -0.0008, at a volume +1.20% from it. The largest force left on an atom is 37.4 meV/Å. Its displaced cells returned these forces in eV/Å, with the shifts in Å:

```
at rest
Li1 0.00066 -0.00073 -0.00047
Li2 0.00118 0.00031 0.00173
Li3 -0.00073 0.00009 0.00127
Li4 0.00131 -0.00055 -0.00062
Li5 -0.00071 -0.00051 -0.00062
Li6 0.00026 0.00064 -0.00063
Li7 -0.00143 0.00201 0.00147
Li8 0.00018 -0.00049 0.00081
Li9 -0.00042 0.00001 0.00154
C1 0.03591 -0.00017 -0.00979
C2 -0.03622 -0.00067 0.00945
C3 -0.00125 0.00542 0.00451
C4 -0.00028 -0.00349 -0.00536
C5 -0.00018 0.00043 0.00130
C6 -0.00109 -0.00067 0.00108
C7 -0.00528 0.00143 0.00721
C8 0.00653 -0.00327 -0.00977
C9 -0.00090 -0.00034 0.00033
C10 0.00184 0.00127 0.00005
C11 0.00082 -0.00070 -0.00058
C12 0.00090 0.00170 -0.00059
Na1 0.00029 -0.00019 0.00048
Na2 0.00032 0.00020 -0.00130
Na3 0.00002 -0.00032 0.00076
Na4 -0.00069 -0.00170 0.00090
Na5 0.00043 -0.00026 -0.00146
Na6 0.00061 0.00015 -0.00028
Na7 -0.00026 0.00011 -0.00113
Na8 -0.00066 0.00070 -0.00074
Na9 0.00020 -0.00030 0.00034
Cu1 0.00005 -0.00078 -0.00155
Cu2 0.00056 -0.00104 0.00023
Cu3 -0.00116 0.00033 0.00010
Cu4 -0.00016 0.00064 -0.00036
Cu5 0.00014 0.00072 -0.00095
Cu6 -0.00008 -0.00102 0.00094
Cu7 0.00022 -0.00059 -0.00012
Cu8 -0.00016 0.00063 0.00034
Cu9 0.00013 0.00035 -0.00076
Cu10 0.00058 -0.00050 0.00042
Cu11 0.00034 0.00017 0.00093
Cu12 -0.00011 -0.00026 0.00017
Ga1 -0.00104 0.00021 0.00064
Ga2 0.00292 -0.00079 -0.00190
Ga3 -0.00188 -0.00190 -0.00061
Ga4 -0.00195 0.00105 0.00111
Ga5 0.00200 -0.00006 -0.00097
Ga6 0.00033 -0.00045 -0.00020
Ga7 -0.00022 0.00064 0.00167
Ga8 0.00037 0.00254 0.00005
Ga9 -0.00025 -0.00044 -0.00020
In1 0.00069 0.00081 -0.00011
In2 -0.00041 0.00064 0.00126
In3 -0.00258 -0.00052 0.00005
In4 0.00028 0.00018 -0.00115
In5 0.00055 -0.00058 -0.00051
In6 -0.00053 -0.00091 -0.00078
In7 0.00105 0.00104 0.00173
In8 -0.00090 -0.00087 -0.00010
In9 -0.00010 0.00067 0.00056

Li1 moved by 0.01500 0.00001 -0.00003
Li1 -0.04449 -0.00608 0.00011
Li2 0.00131 0.00068 0.00247
Li3 -0.00077 0.00016 0.00133
Li4 -0.00037 0.00033 -0.00138
Li5 0.00946 -0.00073 -0.00025
Li6 0.00139 0.00050 0.00054
Li7 -0.00208 0.00277 0.00069
Li8 -0.00165 0.00083 0.00115
Li9 0.00017 0.00038 0.00153
C1 0.03449 0.00171 -0.00931
C2 -0.02883 -0.00717 0.00535
C3 0.00095 0.00303 0.00038
C4 0.00556 0.00185 0.00200
C5 0.00699 -0.00231 0.00366
C6 -0.00051 -0.00239 0.00190
C7 -0.00507 0.00111 0.00730
C8 0.00670 -0.00290 -0.00993
C9 -0.00092 -0.00036 0.00085
C10 0.00179 0.00143 -0.00040
C11 -0.00219 -0.00072 -0.00283
C12 0.01433 0.00595 -0.00153
Na1 0.00025 -0.00004 -0.00041
Na2 -0.00005 -0.00130 -0.00127
Na3 0.00149 -0.00121 0.00105
Na4 -0.00306 -0.00203 0.00051
Na5 0.00225 0.00294 0.00221
Na6 0.00053 0.00017 0.00069
Na7 0.00245 0.00359 -0.00508
Na8 0.00105 0.00031 -0.00153
Na9 0.00031 -0.00044 0.00027
Cu1 0.00003 -0.00077 -0.00157
Cu2 0.00056 -0.00102 0.00018
Cu3 -0.00117 0.00030 0.00014
Cu4 -0.00015 0.00066 -0.00034
Cu5 0.00013 0.00073 -0.00100
Cu6 -0.00006 -0.00102 0.00094
Cu7 0.00023 -0.00056 -0.00011
Cu8 -0.00016 0.00061 0.00038
Cu9 0.00011 0.00038 -0.00074
Cu10 0.00055 -0.00047 0.00038
Cu11 0.00035 0.00016 0.00093
Cu12 -0.00010 -0.00025 0.00013
Ga1 -0.00105 0.00022 0.00062
Ga2 0.00292 -0.00081 -0.00185
Ga3 -0.00187 -0.00185 -0.00066
Ga4 -0.00195 0.00101 0.00114
Ga5 0.00200 -0.00002 -0.00096
Ga6 0.00033 -0.00044 -0.00023
Ga7 -0.00025 0.00054 0.00167
Ga8 0.00034 0.00259 -0.00004
Ga9 -0.00024 -0.00044 -0.00021
In1 0.00069 0.00084 -0.00016
In2 -0.00047 0.00061 0.00118
In3 -0.00252 -0.00050 0.00001
In4 0.00032 0.00011 -0.00115
In5 0.00051 -0.00060 -0.00054
In6 -0.00054 -0.00095 -0.00076
In7 0.00107 0.00103 0.00181
In8 -0.00092 -0.00067 -0.00016
In9 -0.00018 0.00052 0.00074

Li1 moved by -0.01500 -0.00001 0.00003
Li1 0.04590 0.00493 -0.00074
Li2 0.00105 -0.00006 0.00100
Li3 -0.00068 0.00002 0.00120
Li4 0.00300 -0.00141 0.00015
Li5 -0.01093 -0.00028 -0.00100
Li6 -0.00087 0.00079 -0.00180
Li7 -0.00078 0.00124 0.00225
Li8 0.00200 -0.00186 0.00048
Li9 -0.00099 -0.00036 0.00154
C1 0.03727 -0.00216 -0.01031
C2 -0.04355 0.00609 0.01370
C3 -0.00343 0.00780 0.00863
C4 -0.00690 -0.00930 -0.01306
C5 -0.00725 0.00312 -0.00098
C6 -0.00145 0.00081 0.00045
C7 -0.00550 0.00175 0.00712
C8 0.00635 -0.00363 -0.00960
C9 -0.00088 -0.00033 -0.00019
C10 0.00190 0.00111 0.00051
C11 0.00386 -0.00062 0.00170
C12 -0.01215 -0.00228 -0.00012
Na1 0.00034 -0.00034 0.00138
Na2 0.00070 0.00170 -0.00133
Na3 -0.00146 0.00056 0.00046
Na4 0.00168 -0.00136 0.00136
Na5 -0.00141 -0.00345 -0.00510
Na6 0.00069 0.00013 -0.00126
Na7 -0.00298 -0.00342 0.00287
Na8 -0.00236 0.00108 0.00006
Na9 0.00009 -0.00016 0.00041
Cu1 0.00006 -0.00078 -0.00152
Cu2 0.00056 -0.00106 0.00029
Cu3 -0.00115 0.00035 0.00006
Cu4 -0.00016 0.00062 -0.00038
Cu5 0.00015 0.00072 -0.00090
Cu6 -0.00011 -0.00102 0.00094
Cu7 0.00021 -0.00063 -0.00014
Cu8 -0.00016 0.00065 0.00030
Cu9 0.00014 0.00032 -0.00078
Cu10 0.00062 -0.00054 0.00046
Cu11 0.00033 0.00019 0.00094
Cu12 -0.00012 -0.00028 0.00021
Ga1 -0.00103 0.00020 0.00067
Ga2 0.00291 -0.00078 -0.00195
Ga3 -0.00190 -0.00195 -0.00057
Ga4 -0.00196 0.00109 0.00108
Ga5 0.00199 -0.00010 -0.00097
Ga6 0.00033 -0.00047 -0.00018
Ga7 -0.00019 0.00074 0.00166
Ga8 0.00041 0.00250 0.00014
Ga9 -0.00025 -0.00043 -0.00020
In1 0.00069 0.00078 -0.00006
In2 -0.00036 0.00068 0.00133
In3 -0.00265 -0.00054 0.00010
In4 0.00023 0.00026 -0.00116
In5 0.00058 -0.00055 -0.00047
In6 -0.00052 -0.00087 -0.00081
In7 0.00103 0.00105 0.00166
In8 -0.00089 -0.00107 -0.00005
In9 -0.00003 0.00081 0.00037

Li1 moved by -0.00302 0.01469 0.00001
Li1 0.00439 -0.05029 -0.00330
Li2 0.00132 0.00057 0.00251
Li3 -0.00075 0.00018 0.00120
Li4 0.00309 0.00438 -0.00061
Li5 -0.00341 -0.00457 -0.00105
Li6 -0.00014 0.00247 -0.00115
Li7 -0.00161 0.00254 0.00070
Li8 0.00182 0.00794 -0.00036
Li9 -0.00016 0.00064 0.00091
C1 0.04179 0.00189 -0.01050
C2 -0.04626 0.00960 0.01334
C3 -0.00113 0.00448 0.00488
C4 0.00082 0.00681 -0.00506
C5 -0.00382 0.00286 0.00026
C6 -0.00263 0.00820 -0.00028
C7 -0.00501 0.00058 0.00752
C8 0.00634 -0.00548 -0.00958
C9 -0.00125 -0.00223 0.00048
C10 0.00157 -0.00097 -0.00015
C11 0.00198 -0.00287 -0.00107
C12 0.00053 0.01444 -0.00040
Na1 0.00026 -0.00045 0.00199
Na2 0.00038 0.00296 -0.00133
Na3 0.00056 -0.00160 0.00079
Na4 -0.00063 -0.00385 0.00376
Na5 0.00266 -0.00057 0.00169
Na6 0.00069 0.00010 -0.00187
Na7 0.00147 -0.00023 -0.00353
Na8 -0.00146 0.00286 -0.00025
Na9 0.00010 0.00002 0.00042
Cu1 0.00004 -0.00078 -0.00153
Cu2 0.00058 -0.00104 0.00029
Cu3 -0.00115 0.00031 0.00007
Cu4 -0.00014 0.00062 -0.00034
Cu5 0.00013 0.00072 -0.00095
Cu6 -0.00008 -0.00100 0.00095
Cu7 0.00025 -0.00059 -0.00010
Cu8 -0.00019 0.00063 0.00034
Cu9 0.00009 0.00038 -0.00072
Cu10 0.00057 -0.00046 0.00034
Cu11 0.00035 0.00017 0.00091
Cu12 -0.00014 -0.00027 0.00019
Ga1 -0.00106 0.00020 0.00065
Ga2 0.00295 -0.00083 -0.00184
Ga3 -0.00194 -0.00194 -0.00059
Ga4 -0.00194 0.00105 0.00117
Ga5 0.00198 -0.00002 -0.00096
Ga6 0.00035 -0.00052 -0.00021
Ga7 -0.00016 0.00078 0.00181
Ga8 0.00039 0.00252 -0.00045
Ga9 -0.00023 -0.00042 -0.00025
In1 0.00071 0.00079 -0.00007
In2 -0.00044 0.00059 0.00119
In3 -0.00255 -0.00064 0.00028
In4 0.00023 0.00028 -0.00124
In5 0.00049 -0.00057 -0.00055
In6 -0.00053 -0.00087 -0.00078
In7 0.00100 0.00107 0.00166
In8 -0.00088 -0.00120 -0.00005
In9 -0.00020 0.00060 0.00065

Li1 moved by 0.00302 -0.01469 -0.00001
Li1 -0.00309 0.04841 0.00132
Li2 0.00104 0.00005 0.00095
Li3 -0.00070 0.00000 0.00133
Li4 -0.00052 -0.00557 -0.00062
Li5 0.00199 0.00354 -0.00018
Li6 0.00065 -0.00118 -0.00011
Li7 -0.00124 0.00147 0.00224
Li8 -0.00140 -0.00871 0.00199
Li9 -0.00068 -0.00062 0.00216
C1 0.03004 -0.00225 -0.00908
C2 -0.02662 -0.01006 0.00616
C3 -0.00134 0.00633 0.00409
C4 -0.00156 -0.01380 -0.00563
C5 0.00380 -0.00240 0.00266
C6 0.00059 -0.00976 0.00261
C7 -0.00555 0.00228 0.00690
C8 0.00671 -0.00105 -0.00995
C9 -0.00054 0.00154 0.00017
C10 0.00210 0.00350 0.00025
C11 -0.00029 0.00149 -0.00007
C12 0.00131 -0.01097 -0.00089
Na1 0.00033 0.00007 -0.00102
Na2 0.00026 -0.00256 -0.00126
Na3 -0.00053 0.00096 0.00074
Na4 -0.00077 0.00049 -0.00192
Na5 -0.00179 0.00002 -0.00461
Na6 0.00053 0.00021 0.00131
Na7 -0.00199 0.00049 0.00126
Na8 0.00017 -0.00146 -0.00122
Na9 0.00030 -0.00062 0.00027
Cu1 0.00005 -0.00078 -0.00157
Cu2 0.00053 -0.00105 0.00018
Cu3 -0.00117 0.00035 0.00013
Cu4 -0.00017 0.00065 -0.00038
Cu5 0.00014 0.00072 -0.00095
Cu6 -0.00009 -0.00105 0.00094
Cu7 0.00018 -0.00060 -0.00015
Cu8 -0.00013 0.00062 0.00033
Cu9 0.00016 0.00032 -0.00080
Cu10 0.00059 -0.00054 0.00050
Cu11 0.00033 0.00018 0.00095
Cu12 -0.00009 -0.00026 0.00014
Ga1 -0.00101 0.00022 0.00064
Ga2 0.00289 -0.00076 -0.00195
Ga3 -0.00182 -0.00186 -0.00063
Ga4 -0.00197 0.00106 0.00105
Ga5 0.00202 -0.00011 -0.00097
Ga6 0.00031 -0.00039 -0.00019
Ga7 -0.00028 0.00050 0.00153
Ga8 0.00036 0.00256 0.00055
Ga9 -0.00026 -0.00045 -0.00016
In1 0.00067 0.00084 -0.00015
In2 -0.00039 0.00069 0.00132
In3 -0.00262 -0.00040 -0.00017
In4 0.00032 0.00008 -0.00107
In5 0.00061 -0.00059 -0.00047
In6 -0.00054 -0.00095 -0.00078
In7 0.00110 0.00101 0.00181
In8 -0.00093 -0.00054 -0.00016
In9 0.00000 0.00073 0.00046

Li1 moved by -0.00187 -0.00097 0.01485
Li1 0.00673 0.00083 -0.04837
Li2 0.00129 0.00067 0.00226
Li3 -0.00075 0.00005 0.00123
Li4 0.00075 -0.00029 -0.00271
Li5 -0.00223 -0.00013 -0.00444
Li6 -0.00080 0.00081 -0.00260
Li7 -0.00109 0.00097 0.00244
Li8 0.00072 -0.00201 -0.00211
Li9 -0.00082 -0.00055 0.00175
C1 0.03875 -0.00034 -0.01055
C2 -0.04196 0.00236 0.02106
C3 -0.00202 0.00622 0.00460
C4 0.00198 -0.00384 0.00451
C5 0.00219 -0.00005 0.00635
C6 -0.00131 -0.00329 0.00624
C7 -0.00582 0.00201 0.00734
C8 0.00707 -0.00331 -0.00868
C9 -0.00058 -0.00014 0.00072
C10 0.00144 0.00109 0.00085
C11 0.00380 0.00210 0.00136
C12 -0.00554 -0.00337 0.00654
Na1 0.00020 0.00001 0.00199
Na2 0.00045 0.00027 -0.00091
Na3 -0.00024 -0.00024 0.00196
Na4 -0.00067 0.00047 0.01101
Na5 0.00342 0.00331 0.00095
Na6 0.00085 -0.00021 0.00128
Na7 -0.00442 -0.00425 0.00183
Na8 -0.00022 0.00103 -0.00237
Na9 0.00013 -0.00027 0.00084
Cu1 0.00001 -0.00078 -0.00157
Cu2 0.00050 -0.00103 0.00015
Cu3 -0.00111 0.00034 -0.00008
Cu4 -0.00015 0.00060 -0.00051
Cu5 0.00016 0.00076 -0.00097
Cu6 -0.00011 -0.00102 0.00079
Cu7 0.00020 -0.00061 -0.00018
Cu8 -0.00016 0.00064 0.00019
Cu9 0.00009 0.00030 -0.00071
Cu10 0.00058 -0.00054 0.00022
Cu11 0.00029 0.00015 0.00072
Cu12 -0.00005 -0.00027 0.00006
Ga1 -0.00107 0.00021 0.00060
Ga2 0.00283 -0.00090 -0.00194
Ga3 -0.00195 -0.00189 -0.00080
Ga4 -0.00198 0.00102 0.00105
Ga5 0.00197 -0.00008 -0.00085
Ga6 0.00034 -0.00039 -0.00028
Ga7 -0.00018 0.00085 0.00135
Ga8 0.00038 0.00243 -0.00047
Ga9 -0.00025 -0.00045 -0.00015
In1 0.00079 0.00086 -0.00016
In2 -0.00039 0.00074 0.00110
In3 -0.00263 -0.00028 -0.00050
In4 0.00033 0.00004 -0.00158
In5 0.00064 -0.00056 -0.00069
In6 -0.00050 -0.00098 -0.00089
In7 0.00108 0.00104 0.00156
In8 -0.00096 -0.00085 -0.00033
In9 -0.00003 0.00074 0.00031

Li1 moved by 0.00187 0.00097 -0.01485
Li1 -0.00592 -0.00278 0.04784
Li2 0.00106 -0.00006 0.00120
Li3 -0.00070 0.00013 0.00131
Li4 0.00188 -0.00078 0.00148
Li5 0.00082 -0.00088 0.00319
Li6 0.00131 0.00047 0.00133
Li7 -0.00176 0.00305 0.00051
Li8 -0.00034 0.00098 0.00374
Li9 -0.00002 0.00056 0.00133
C1 0.03303 -0.00003 -0.00903
C2 -0.03061 -0.00332 -0.00193
C3 -0.00042 0.00460 0.00436
C4 -0.00268 -0.00313 -0.01514
C5 -0.00244 0.00078 -0.00366
C6 -0.00079 0.00186 -0.00402
C7 -0.00474 0.00085 0.00708
C8 0.00599 -0.00322 -0.01086
C9 -0.00121 -0.00055 -0.00005
C10 0.00223 0.00144 -0.00074
C11 -0.00214 -0.00346 -0.00248
C12 0.00787 0.00720 -0.00837
Na1 0.00038 -0.00038 -0.00102
Na2 0.00019 0.00014 -0.00169
Na3 0.00027 -0.00040 -0.00044
Na4 -0.00070 -0.00392 -0.00945
Na5 -0.00252 -0.00379 -0.00389
Na6 0.00038 0.00051 -0.00184
Na7 0.00381 0.00439 -0.00407
Na8 -0.00109 0.00037 0.00090
Na9 0.00026 -0.00033 -0.00015
Cu1 0.00008 -0.00078 -0.00153
Cu2 0.00062 -0.00106 0.00032
Cu3 -0.00121 0.00032 0.00028
Cu4 -0.00016 0.00067 -0.00021
Cu5 0.00012 0.00068 -0.00094
Cu6 -0.00005 -0.00102 0.00110
Cu7 0.00023 -0.00058 -0.00007
Cu8 -0.00017 0.00061 0.00048
Cu9 0.00016 0.00040 -0.00081
Cu10 0.00058 -0.00047 0.00062
Cu11 0.00039 0.00019 0.00115
Cu12 -0.00017 -0.00025 0.00027
Ga1 -0.00100 0.00021 0.00069
Ga2 0.00300 -0.00069 -0.00186
Ga3 -0.00182 -0.00191 -0.00043
Ga4 -0.00193 0.00108 0.00116
Ga5 0.00202 -0.00004 -0.00108
Ga6 0.00032 -0.00052 -0.00013
Ga7 -0.00026 0.00043 0.00198
Ga8 0.00037 0.00265 0.00057
Ga9 -0.00025 -0.00043 -0.00025
In1 0.00059 0.00076 -0.00006
In2 -0.00044 0.00055 0.00141
In3 -0.00254 -0.00076 0.00061
In4 0.00023 0.00032 -0.00072
In5 0.00045 -0.00059 -0.00032
In6 -0.00057 -0.00084 -0.00067
In7 0.00102 0.00104 0.00190
In8 -0.00085 -0.00089 0.00013
In9 -0.00017 0.00059 0.00081

Li2 moved by 0.01500 0.00001 -0.00003
Li1 0.00078 -0.00057 -0.00032
Li2 -0.02260 0.00096 -0.00606
Li3 0.00275 0.00038 0.00144
Li4 0.00145 -0.00070 -0.00019
Li5 -0.00081 -0.00038 -0.00053
Li6 0.00025 0.00061 -0.00065
Li7 -0.00145 0.00230 0.00151
Li8 0.00021 -0.00047 0.00077
Li9 -0.00027 -0.00067 0.00139
C1 0.03591 -0.00024 -0.00986
C2 -0.03619 -0.00076 0.00940
C3 0.00921 0.00940 0.00965
C4 -0.00356 -0.00397 -0.00558
C5 -0.00029 0.00057 0.00115
C6 -0.00110 -0.00076 0.00101
C7 -0.00613 0.00077 0.00745
C8 0.00608 -0.00281 -0.00980
C9 -0.00090 -0.00024 0.00019
C10 0.00188 0.00129 0.00006
C11 0.00084 -0.00075 -0.00057
C12 0.00079 0.00151 -0.00054
Na1 0.00028 -0.00015 0.00056
Na2 0.00033 0.00018 -0.00125
Na3 -0.00009 -0.00144 0.00029
Na4 0.00117 0.00158 0.00182
Na5 0.00045 -0.00024 -0.00137
Na6 0.00058 0.00018 -0.00018
Na7 -0.00029 0.00009 -0.00097
Na8 -0.00045 0.00035 -0.00228
Na9 0.00021 -0.00033 0.00041
Cu1 -0.00015 -0.00075 -0.00126
Cu2 0.00072 -0.00106 0.00023
Cu3 -0.00105 0.00065 0.00039
Cu4 0.00002 0.00063 -0.00039
Cu5 0.00040 0.00069 -0.00100
Cu6 0.00010 -0.00086 0.00075
Cu7 0.00028 -0.00003 -0.00044
Cu8 -0.00023 0.00068 0.00042
Cu9 0.00022 0.00031 -0.00095
Cu10 0.00028 -0.00057 0.00050
Cu11 0.00035 0.00018 0.00100
Cu12 0.00009 0.00000 0.00048
Ga1 -0.00109 0.00045 0.00034
Ga2 0.00268 0.00016 -0.00206
Ga3 -0.00191 -0.00199 -0.00084
Ga4 -0.00213 0.00139 0.00114
Ga5 0.00164 0.00001 -0.00105
Ga6 0.00040 -0.00031 -0.00026
Ga7 0.00002 0.00064 0.00185
Ga8 0.01008 -0.00303 0.00616
Ga9 -0.00026 -0.00076 -0.00012
In1 0.00061 0.00076 -0.00015
In2 0.00010 0.00073 0.00150
In3 -0.00220 -0.00092 0.00023
In4 0.00042 0.00015 -0.00127
In5 0.00316 -0.00074 -0.00404
In6 -0.00044 -0.00099 -0.00052
In7 0.00091 0.00103 0.00191
In8 -0.00087 -0.00094 0.00006
In9 -0.00121 -0.00120 0.00028

Li2 moved by -0.01500 -0.00001 0.00003
Li1 0.00053 -0.00090 -0.00061
Li2 0.02558 -0.00055 0.01011
Li3 -0.00425 -0.00025 0.00105
Li4 0.00117 -0.00039 -0.00104
Li5 -0.00061 -0.00064 -0.00072
Li6 0.00026 0.00067 -0.00061
Li7 -0.00141 0.00171 0.00143
Li8 0.00017 -0.00052 0.00085
Li9 -0.00056 0.00067 0.00168
C1 0.03590 -0.00010 -0.00972
C2 -0.03624 -0.00059 0.00949
C3 -0.01181 0.00132 -0.00082
C4 0.00298 -0.00298 -0.00511
C5 -0.00006 0.00028 0.00146
C6 -0.00108 -0.00058 0.00115
C7 -0.00442 0.00213 0.00695
C8 0.00696 -0.00373 -0.00974
C9 -0.00090 -0.00045 0.00047
C10 0.00180 0.00124 0.00004
C11 0.00079 -0.00065 -0.00060
C12 0.00100 0.00190 -0.00064
Na1 0.00030 -0.00023 0.00041
Na2 0.00032 0.00023 -0.00134
Na3 0.00014 0.00079 0.00122
Na4 -0.00254 -0.00491 0.00000
Na5 0.00041 -0.00029 -0.00155
Na6 0.00064 0.00012 -0.00039
Na7 -0.00024 0.00013 -0.00130
Na8 -0.00085 0.00105 0.00083
Na9 0.00019 -0.00027 0.00028
Cu1 0.00024 -0.00081 -0.00184
Cu2 0.00039 -0.00104 0.00023
Cu3 -0.00127 0.00000 -0.00019
Cu4 -0.00033 0.00065 -0.00032
Cu5 -0.00012 0.00076 -0.00091
Cu6 -0.00027 -0.00118 0.00113
Cu7 0.00016 -0.00117 0.00018
Cu8 -0.00009 0.00058 0.00025
Cu9 0.00003 0.00039 -0.00057
Cu10 0.00088 -0.00043 0.00035
Cu11 0.00033 0.00017 0.00087
Cu12 -0.00032 -0.00052 -0.00014
Ga1 -0.00098 -0.00004 0.00096
Ga2 0.00315 -0.00174 -0.00175
Ga3 -0.00186 -0.00181 -0.00038
Ga4 -0.00178 0.00072 0.00107
Ga5 0.00236 -0.00014 -0.00088
Ga6 0.00026 -0.00060 -0.00015
Ga7 -0.00047 0.00064 0.00148
Ga8 -0.00982 0.00834 -0.00632
Ga9 -0.00023 -0.00011 -0.00029
In1 0.00077 0.00086 -0.00007
In2 -0.00094 0.00054 0.00103
In3 -0.00297 -0.00012 -0.00011
In4 0.00015 0.00022 -0.00103
In5 -0.00203 -0.00044 0.00290
In6 -0.00062 -0.00083 -0.00105
In7 0.00119 0.00105 0.00156
In8 -0.00093 -0.00080 -0.00027
In9 0.00098 0.00263 0.00087

Li2 moved by -0.00302 0.01469 0.00001
Li1 0.00099 -0.00043 -0.00007
Li2 0.00674 -0.03878 -0.02223
Li3 -0.00024 0.00062 0.00196
Li4 0.00173 -0.00138 -0.00042
Li5 -0.00098 -0.00015 -0.00022
Li6 0.00034 0.00078 -0.00072
Li7 -0.00155 0.00219 0.00138
Li8 0.00010 -0.00029 0.00071
Li9 -0.00052 0.00092 0.00166
C1 0.03591 -0.00032 -0.00996
C2 -0.03623 -0.00087 0.00934
C3 -0.00031 0.02368 0.01866
C4 0.00083 -0.00606 -0.00376
C5 -0.00036 0.00066 0.00104
C6 -0.00093 -0.00078 0.00081
C7 -0.00579 0.00095 0.00757
C8 0.00671 -0.00320 -0.00956
C9 -0.00098 -0.00010 0.00015
C10 0.00197 0.00127 0.00009
C11 0.00086 -0.00084 -0.00067
C12 0.00081 0.00127 -0.00048
Na1 0.00028 -0.00018 0.00057
Na2 0.00035 0.00015 -0.00130
Na3 -0.00196 0.00438 0.00171
Na4 0.00169 0.00003 0.00149
Na5 0.00042 -0.00019 -0.00132
Na6 0.00061 0.00015 -0.00018
Na7 -0.00026 0.00009 -0.00071
Na8 -0.00083 -0.00012 -0.00097
Na9 0.00017 -0.00032 0.00041
Cu1 -0.00002 -0.00067 -0.00157
Cu2 0.00086 -0.00215 -0.00059
Cu3 -0.00116 0.00028 -0.00025
Cu4 -0.00018 0.00044 -0.00018
Cu5 0.00000 0.00090 -0.00080
Cu6 -0.00015 -0.00143 0.00163
Cu7 0.00016 -0.00112 -0.00067
Cu8 -0.00003 0.00076 0.00045
Cu9 0.00022 0.00013 -0.00064
Cu10 0.00095 -0.00039 0.00101
Cu11 0.00032 0.00015 0.00086
Cu12 -0.00010 0.00010 0.00035
Ga1 -0.00101 0.00030 0.00089
Ga2 0.00304 -0.00087 -0.00225
Ga3 -0.00195 -0.00187 -0.00039
Ga4 -0.00202 0.00139 0.00087
Ga5 0.00210 -0.00048 -0.00117
Ga6 0.00045 -0.00059 -0.00018
Ga7 -0.00030 0.00072 0.00156
Ga8 -0.00625 0.00631 -0.00278
Ga9 -0.00040 -0.00015 -0.00020
In1 0.00077 0.00101 -0.00007
In2 -0.00030 0.00196 0.00081
In3 -0.00273 0.00026 0.00057
In4 0.00025 0.00014 -0.00133
In5 0.00007 -0.00110 0.00105
In6 -0.00042 -0.00097 -0.00096
In7 0.00105 0.00106 0.00185
In8 -0.00093 -0.00088 -0.00014
In9 -0.00185 0.01361 0.00713

Li2 moved by 0.00302 -0.01469 -0.00001
Li1 0.00032 -0.00103 -0.00087
Li2 -0.00439 0.03978 0.02570
Li3 -0.00120 -0.00044 0.00057
Li4 0.00090 0.00029 -0.00081
Li5 -0.00044 -0.00086 -0.00103
Li6 0.00018 0.00050 -0.00054
Li7 -0.00131 0.00183 0.00155
Li8 0.00027 -0.00070 0.00091
Li9 -0.00030 -0.00094 0.00141
C1 0.03591 -0.00003 -0.00962
C2 -0.03620 -0.00047 0.00956
C3 -0.00209 -0.01284 -0.00926
C4 -0.00138 -0.00089 -0.00690
C5 0.00001 0.00019 0.00157
C6 -0.00125 -0.00057 0.00135
C7 -0.00477 0.00191 0.00684
C8 0.00634 -0.00333 -0.00998
C9 -0.00083 -0.00058 0.00051
C10 0.00171 0.00126 0.00001
C11 0.00078 -0.00056 -0.00049
C12 0.00098 0.00214 -0.00071
Na1 0.00031 -0.00020 0.00040
Na2 0.00029 0.00026 -0.00130
Na3 0.00193 -0.00488 -0.00014
Na4 -0.00304 -0.00342 0.00032
Na5 0.00044 -0.00034 -0.00160
Na6 0.00061 0.00015 -0.00039
Na7 -0.00026 0.00013 -0.00155
Na8 -0.00047 0.00152 -0.00052
Na9 0.00023 -0.00028 0.00028
Cu1 0.00011 -0.00090 -0.00153
Cu2 0.00027 0.00006 0.00105
Cu3 -0.00116 0.00037 0.00045
Cu4 -0.00013 0.00084 -0.00053
Cu5 0.00027 0.00054 -0.00110
Cu6 -0.00002 -0.00062 0.00026
Cu7 0.00029 -0.00006 0.00043
Cu8 -0.00030 0.00050 0.00023
Cu9 0.00003 0.00058 -0.00088
Cu10 0.00022 -0.00061 -0.00016
Cu11 0.00036 0.00020 0.00101
Cu12 -0.00013 -0.00062 -0.00002
Ga1 -0.00107 0.00012 0.00040
Ga2 0.00278 -0.00072 -0.00156
Ga3 -0.00182 -0.00194 -0.00083
Ga4 -0.00188 0.00072 0.00134
Ga5 0.00190 0.00035 -0.00076
Ga6 0.00021 -0.00032 -0.00022
Ga7 -0.00015 0.00056 0.00176
Ga8 0.00686 -0.00123 0.00280
Ga9 -0.00009 -0.00072 -0.00022
In1 0.00062 0.00062 -0.00014
In2 -0.00053 -0.00062 0.00166
In3 -0.00243 -0.00131 -0.00046
In4 0.00032 0.00022 -0.00098
In5 0.00099 -0.00005 -0.00203
In6 -0.00064 -0.00085 -0.00061
In7 0.00105 0.00102 0.00163
In8 -0.00088 -0.00086 -0.00007
In9 0.00169 -0.01283 -0.00637

Li2 moved by -0.00187 -0.00097 0.01485
Li1 0.00135 0.00017 0.00017
Li2 -0.00424 -0.02364 -0.05261
Li3 -0.00133 -0.00031 0.00004
Li4 0.00213 -0.00129 0.00073
Li5 -0.00120 0.00058 -0.00007
Li6 0.00020 0.00030 -0.00054
Li7 -0.00133 0.00170 0.00062
Li8 0.00025 -0.00078 0.00095
Li9 -0.00031 -0.00106 0.00071
C1 0.03587 -0.00030 -0.01037
C2 -0.03622 -0.00084 0.00901
C3 0.00177 0.02243 0.04402
C4 0.00082 -0.00436 -0.00782
C5 -0.00054 0.00074 0.00024
C6 -0.00074 -0.00119 0.00018
C7 -0.00406 0.00234 0.00761
C8 0.00564 -0.00246 -0.00963
C9 -0.00093 0.00020 -0.00088
C10 0.00191 0.00149 -0.00051
C11 0.00144 -0.00058 0.00005
C12 0.00024 0.00096 -0.00025
Na1 0.00032 -0.00024 0.00100
Na2 0.00038 0.00006 -0.00064
Na3 -0.00082 0.00150 -0.00061
Na4 0.00040 -0.00080 -0.00080
Na5 0.00038 -0.00020 -0.00092
Na6 0.00064 0.00016 0.00039
Na7 -0.00027 0.00020 0.00022
Na8 -0.00264 0.00062 0.00224
Na9 0.00014 -0.00030 0.00099
Cu1 0.00002 -0.00098 -0.00173
Cu2 0.00057 -0.00112 0.00012
Cu3 -0.00121 0.00063 0.00094
Cu4 -0.00024 0.00069 -0.00061
Cu5 0.00016 0.00065 -0.00064
Cu6 -0.00001 -0.00063 0.00091
Cu7 0.00024 -0.00065 -0.00052
Cu8 0.00008 0.00059 -0.00013
Cu9 0.00002 0.00044 -0.00088
Cu10 0.00126 -0.00052 0.00123
Cu11 0.00031 0.00023 0.00116
Cu12 -0.00007 0.00019 0.00059
Ga1 -0.00102 0.00013 0.00071
Ga2 0.00290 -0.00087 -0.00165
Ga3 -0.00189 -0.00186 -0.00037
Ga4 -0.00179 0.00106 0.00120
Ga5 0.00232 0.00009 -0.00045
Ga6 0.00027 -0.00034 -0.00021
Ga7 -0.00044 0.00062 0.00153
Ga8 0.00597 0.00018 0.00395
Ga9 -0.00025 -0.00052 -0.00051
In1 0.00080 0.00091 -0.00034
In2 -0.00059 -0.00080 0.00265
In3 -0.00265 -0.00068 0.00034
In4 0.00022 0.00017 -0.00124
In5 -0.00331 -0.00036 0.00454
In6 -0.00058 -0.00095 -0.00095
In7 0.00126 0.00109 0.00175
In8 -0.00085 -0.00085 -0.00006
In9 -0.00074 0.00834 0.00498

Li2 moved by 0.00187 0.00097 -0.01485
Li1 -0.00003 -0.00162 -0.00110
Li2 0.00603 0.02305 0.05439
Li3 -0.00011 0.00050 0.00249
Li4 0.00050 0.00020 -0.00196
Li5 -0.00021 -0.00159 -0.00118
Li6 0.00031 0.00098 -0.00072
Li7 -0.00152 0.00232 0.00232
Li8 0.00012 -0.00021 0.00067
Li9 -0.00052 0.00106 0.00236
C1 0.03594 -0.00004 -0.00920
C2 -0.03621 -0.00050 0.00989
C3 -0.00384 -0.01044 -0.03315
C4 -0.00137 -0.00249 -0.00283
C5 0.00018 0.00011 0.00236
C6 -0.00144 -0.00016 0.00198
C7 -0.00649 0.00053 0.00682
C8 0.00740 -0.00407 -0.00991
C9 -0.00087 -0.00088 0.00153
C10 0.00177 0.00104 0.00061
C11 0.00020 -0.00082 -0.00121
C12 0.00154 0.00245 -0.00093
Na1 0.00027 -0.00013 -0.00003
Na2 0.00026 0.00034 -0.00196
Na3 0.00086 -0.00216 0.00212
Na4 -0.00180 -0.00262 0.00259
Na5 0.00048 -0.00033 -0.00200
Na6 0.00059 0.00014 -0.00095
Na7 -0.00025 0.00003 -0.00248
Na8 0.00129 0.00079 -0.00364
Na9 0.00026 -0.00030 -0.00030
Cu1 0.00007 -0.00057 -0.00137
Cu2 0.00055 -0.00098 0.00034
Cu3 -0.00111 0.00002 -0.00075
Cu4 -0.00007 0.00058 -0.00010
Cu5 0.00012 0.00080 -0.00128
Cu6 -0.00016 -0.00142 0.00098
Cu7 0.00016 -0.00055 0.00023
Cu8 -0.00041 0.00066 0.00081
Cu9 0.00022 0.00026 -0.00065
Cu10 -0.00010 -0.00048 -0.00040
Cu11 0.00037 0.00012 0.00071
Cu12 -0.00015 -0.00071 -0.00026
Ga1 -0.00106 0.00029 0.00058
Ga2 0.00294 -0.00072 -0.00214
Ga3 -0.00187 -0.00195 -0.00085
Ga4 -0.00211 0.00104 0.00102
Ga5 0.00167 -0.00022 -0.00149
Ga6 0.00039 -0.00057 -0.00020
Ga7 0.00000 0.00066 0.00179
Ga8 -0.00525 0.00490 -0.00379
Ga9 -0.00025 -0.00035 0.00010
In1 0.00058 0.00071 0.00013
In2 -0.00024 0.00215 -0.00021
In3 -0.00251 -0.00036 -0.00023
In4 0.00034 0.00020 -0.00107
In5 0.00460 -0.00083 -0.00577
In6 -0.00048 -0.00087 -0.00062
In7 0.00084 0.00100 0.00172
In8 -0.00095 -0.00089 -0.00015
In9 0.00053 -0.00708 -0.00382

Li3 moved by 0.01500 0.00001 -0.00003
Li1 0.00061 -0.00076 -0.00050
Li2 0.00470 0.00155 0.00163
Li3 -0.01602 -0.00210 0.00260
Li4 0.00130 -0.00067 -0.00091
Li5 -0.00068 -0.00052 -0.00065
Li6 0.00031 0.00077 -0.00070
Li7 0.00117 -0.00420 0.00466
Li8 0.00004 -0.00039 0.00107
Li9 0.00161 0.00362 -0.00106
C1 0.03591 -0.00021 -0.00971
C2 -0.03623 -0.00074 0.00951
C3 -0.00183 0.00559 0.00462
C4 -0.00024 -0.00338 -0.00527
C5 -0.00014 0.00040 0.00137
C6 -0.00109 -0.00067 0.00114
C7 -0.00304 0.00435 0.00663
C8 0.00813 -0.00534 -0.01039
C9 -0.00093 -0.00029 0.00043
C10 0.00193 0.00121 0.00015
C11 0.00078 -0.00076 -0.00033
C12 0.00067 0.00177 -0.00081
Na1 0.00030 -0.00017 0.00042
Na2 0.00033 0.00013 -0.00149
Na3 0.00005 -0.00035 0.00083
Na4 -0.00069 -0.00225 0.00104
Na5 0.00042 -0.00025 -0.00153
Na6 0.00062 0.00015 -0.00034
Na7 -0.00026 0.00012 -0.00123
Na8 -0.00066 0.00086 -0.00014
Na9 0.00020 -0.00032 0.00028
Cu1 0.00005 -0.00081 -0.00166
Cu2 0.00047 -0.00067 0.00054
Cu3 -0.00104 0.00010 -0.00001
Cu4 -0.00010 0.00084 -0.00029
Cu5 0.00006 0.00079 -0.00121
Cu6 -0.00034 -0.00115 0.00118
Cu7 0.00257 0.00058 -0.00499
Cu8 -0.00012 0.00060 0.00035
Cu9 0.00020 0.00038 -0.00096
Cu10 0.00055 -0.00055 0.00054
Cu11 0.00021 0.00012 0.00081
Cu12 -0.00094 -0.00010 -0.00003
Ga1 -0.00097 0.00020 0.00066
Ga2 0.00330 -0.00159 -0.00201
Ga3 -0.00173 -0.00185 -0.00043
Ga4 -0.00191 0.00086 0.00100
Ga5 0.00222 0.00003 -0.00122
Ga6 0.00027 -0.00050 -0.00010
Ga7 -0.00030 0.00065 0.00173
Ga8 0.00133 0.00644 -0.00163
Ga9 -0.00020 -0.00031 -0.00079
In1 0.00057 0.00088 0.00002
In2 -0.00045 0.00046 0.00121
In3 -0.00317 0.00116 0.00073
In4 0.00018 0.00013 -0.00116
In5 0.00264 -0.00380 0.00447
In6 -0.00059 -0.00096 -0.00088
In7 0.00105 0.00089 0.00168
In8 -0.00096 -0.00089 -0.00012
In9 -0.00013 0.00092 0.00110

Li3 moved by -0.01500 -0.00001 0.00003
Li1 0.00070 -0.00070 -0.00043
Li2 -0.00230 -0.00086 0.00182
Li3 0.01462 0.00220 0.00033
Li4 0.00133 -0.00043 -0.00033
Li5 -0.00074 -0.00049 -0.00060
Li6 0.00021 0.00053 -0.00056
Li7 -0.00405 0.00815 -0.00168
Li8 0.00032 -0.00058 0.00054
Li9 -0.00247 -0.00367 0.00419
C1 0.03591 -0.00014 -0.00986
C2 -0.03620 -0.00062 0.00940
C3 -0.00067 0.00524 0.00439
C4 -0.00033 -0.00360 -0.00545
C5 -0.00021 0.00045 0.00125
C6 -0.00109 -0.00067 0.00102
C7 -0.00743 -0.00144 0.00758
C8 0.00486 -0.00117 -0.00915
C9 -0.00087 -0.00039 0.00023
C10 0.00175 0.00132 -0.00004
C11 0.00085 -0.00065 -0.00084
C12 0.00113 0.00164 -0.00038
Na1 0.00029 -0.00021 0.00054
Na2 0.00031 0.00027 -0.00112
Na3 -0.00001 -0.00029 0.00069
Na4 -0.00070 -0.00114 0.00076
Na5 0.00044 -0.00028 -0.00139
Na6 0.00060 0.00016 -0.00022
Na7 -0.00026 0.00010 -0.00103
Na8 -0.00066 0.00054 -0.00133
Na9 0.00020 -0.00028 0.00040
Cu1 0.00004 -0.00076 -0.00144
Cu2 0.00064 -0.00141 -0.00007
Cu3 -0.00129 0.00055 0.00022
Cu4 -0.00021 0.00044 -0.00044
Cu5 0.00022 0.00065 -0.00069
Cu6 0.00018 -0.00090 0.00071
Cu7 -0.00214 -0.00174 0.00461
Cu8 -0.00021 0.00066 0.00033
Cu9 0.00005 0.00032 -0.00056
Cu10 0.00061 -0.00045 0.00030
Cu11 0.00047 0.00023 0.00106
Cu12 0.00073 -0.00043 0.00038
Ga1 -0.00111 0.00021 0.00063
Ga2 0.00255 0.00001 -0.00178
Ga3 -0.00204 -0.00196 -0.00080
Ga4 -0.00201 0.00124 0.00123
Ga5 0.00178 -0.00015 -0.00071
Ga6 0.00039 -0.00041 -0.00031
Ga7 -0.00015 0.00063 0.00160
Ga8 -0.00062 -0.00138 0.00173
Ga9 -0.00029 -0.00057 0.00039
In1 0.00081 0.00074 -0.00024
In2 -0.00037 0.00083 0.00129
In3 -0.00199 -0.00217 -0.00061
In4 0.00038 0.00024 -0.00115
In5 -0.00155 0.00270 -0.00557
In6 -0.00048 -0.00086 -0.00068
In7 0.00105 0.00119 0.00179
In8 -0.00085 -0.00085 -0.00009
In9 -0.00013 0.00040 -0.00001

Li3 moved by -0.00302 0.01469 0.00001
Li1 0.00074 -0.00062 -0.00048
Li2 0.00077 0.00066 0.00143
Li3 0.00020 -0.03007 0.02453
Li4 0.00128 -0.00069 -0.00041
Li5 -0.00077 -0.00040 -0.00065
Li6 0.00027 0.00072 -0.00080
Li7 -0.00664 0.00948 -0.00292
Li8 0.00015 -0.00022 0.00034
Li9 0.00146 0.00094 0.00004
C1 0.03591 -0.00021 -0.00969
C2 -0.03626 -0.00075 0.00951
C3 -0.00074 0.00520 0.00422
C4 -0.00038 -0.00360 -0.00542
C5 -0.00024 0.00053 0.00129
C6 -0.00107 -0.00072 0.00112
C7 -0.00335 0.00617 -0.00055
C8 0.00417 -0.00234 -0.00942
C9 -0.00091 -0.00022 0.00039
C10 0.00196 0.00122 0.00028
C11 0.00059 -0.00097 -0.00039
C12 0.00128 0.00143 -0.00046
Na1 0.00031 -0.00019 0.00037
Na2 0.00035 0.00016 -0.00150
Na3 -0.00001 -0.00010 0.00085
Na4 -0.00071 -0.00093 0.00086
Na5 0.00041 -0.00023 -0.00157
Na6 0.00064 0.00014 -0.00036
Na7 -0.00028 0.00012 -0.00114
Na8 -0.00051 0.00044 -0.00026
Na9 0.00019 -0.00030 0.00025
Cu1 0.00017 -0.00070 -0.00169
Cu2 0.00077 -0.00122 -0.00042
Cu3 -0.00114 0.00038 0.00014
Cu4 -0.00037 0.00048 -0.00014
Cu5 0.00029 0.00043 -0.00077
Cu6 -0.00017 -0.00114 0.00068
Cu7 0.00089 -0.00150 -0.00078
Cu8 -0.00002 0.00057 0.00049
Cu9 0.00027 0.00013 -0.00102
Cu10 0.00074 -0.00058 0.00051
Cu11 0.00027 0.00029 0.00079
Cu12 0.00036 -0.00079 -0.00045
Ga1 -0.00085 0.00004 0.00094
Ga2 0.00338 -0.00036 -0.00192
Ga3 -0.00174 -0.00175 -0.00059
Ga4 -0.00179 0.00104 0.00120
Ga5 0.00214 -0.00024 -0.00078
Ga6 0.00024 -0.00054 -0.00013
Ga7 -0.00041 0.00062 0.00158
Ga8 0.00367 0.01523 -0.00448
Ga9 -0.00038 -0.00034 0.00027
In1 0.00055 0.00077 -0.00003
In2 -0.00147 0.00005 0.00098
In3 -0.00206 0.00343 0.00169
In4 0.00017 0.00027 -0.00118
In5 -0.00236 0.00109 -0.00518
In6 -0.00061 -0.00077 -0.00117
In7 0.00106 0.00092 0.00189
In8 -0.00085 -0.00085 -0.00035
In9 0.00044 0.00041 0.00030

Li3 moved by 0.00302 -0.01469 -0.00001
Li1 0.00058 -0.00084 -0.00045
Li2 0.00156 -0.00005 0.00203
Li3 -0.00187 0.02997 -0.02187
Li4 0.00135 -0.00041 -0.00082
Li5 -0.00064 -0.00062 -0.00060
Li6 0.00026 0.00058 -0.00047
Li7 0.00393 -0.00561 0.00601
Li8 0.00021 -0.00076 0.00127
Li9 -0.00230 -0.00090 0.00305
C1 0.03590 -0.00013 -0.00988
C2 -0.03617 -0.00060 0.00939
C3 -0.00175 0.00564 0.00479
C4 -0.00019 -0.00337 -0.00530
C5 -0.00011 0.00033 0.00132
C6 -0.00111 -0.00063 0.00105
C7 -0.00721 -0.00333 0.01506
C8 0.00886 -0.00414 -0.01010
C9 -0.00089 -0.00046 0.00027
C10 0.00172 0.00131 -0.00017
C11 0.00104 -0.00044 -0.00078
C12 0.00051 0.00197 -0.00073
Na1 0.00028 -0.00018 0.00060
Na2 0.00029 0.00024 -0.00111
Na3 0.00003 -0.00055 0.00067
Na4 -0.00067 -0.00244 0.00094
Na5 0.00045 -0.00030 -0.00136
Na6 0.00058 0.00016 -0.00021
Na7 -0.00024 0.00010 -0.00112
Na8 -0.00081 0.00095 -0.00121
Na9 0.00021 -0.00030 0.00043
Cu1 -0.00008 -0.00086 -0.00141
Cu2 0.00035 -0.00087 0.00088
Cu3 -0.00119 0.00028 0.00007
Cu4 0.00006 0.00080 -0.00058
Cu5 -0.00001 0.00101 -0.00113
Cu6 0.00000 -0.00091 0.00120
Cu7 -0.00050 0.00031 0.00058
Cu8 -0.00030 0.00069 0.00019
Cu9 -0.00002 0.00057 -0.00049
Cu10 0.00043 -0.00042 0.00032
Cu11 0.00041 0.00006 0.00108
Cu12 -0.00059 0.00027 0.00078
Ga1 -0.00123 0.00038 0.00035
Ga2 0.00247 -0.00121 -0.00190
Ga3 -0.00203 -0.00205 -0.00063
Ga4 -0.00212 0.00107 0.00101
Ga5 0.00186 0.00012 -0.00115
Ga6 0.00042 -0.00037 -0.00028
Ga7 -0.00004 0.00067 0.00175
Ga8 -0.00272 -0.00965 0.00433
Ga9 -0.00011 -0.00054 -0.00067
In1 0.00083 0.00085 -0.00018
In2 0.00064 0.00125 0.00154
In3 -0.00314 -0.00464 -0.00166
In4 0.00039 0.00010 -0.00113
In5 0.00341 -0.00225 0.00411
In6 -0.00045 -0.00105 -0.00040
In7 0.00104 0.00116 0.00158
In8 -0.00095 -0.00089 0.00014
In9 -0.00065 0.00091 0.00081

Li3 moved by -0.00187 -0.00097 0.01485
Li1 0.00073 -0.00079 -0.00050
Li2 0.00090 0.00085 0.00061
Li3 0.00217 0.02639 -0.05433
Li4 0.00041 0.00066 0.00042
Li5 -0.00077 -0.00054 -0.00058
Li6 -0.00101 -0.00017 0.00021
Li7 0.00120 -0.00176 0.00018
Li8 0.00141 -0.00206 0.00199
Li9 -0.00393 -0.00407 0.00170
C1 0.03597 0.00028 -0.01064
C2 -0.03619 0.00008 0.00853
C3 -0.00043 0.00410 0.00504
C4 -0.00029 -0.00341 -0.00498
C5 0.00001 -0.00024 0.00030
C6 -0.00123 -0.00079 0.00062
C7 -0.00696 -0.00755 0.03990
C8 0.00837 -0.00411 -0.01167
C9 -0.00063 -0.00083 -0.00066
C10 0.00133 0.00171 -0.00120
C11 0.00156 0.00059 -0.00008
C12 0.00007 0.00211 -0.00012
Na1 0.00033 -0.00021 0.00112
Na2 0.00037 0.00037 0.00050
Na3 -0.00011 -0.00041 0.00002
Na4 -0.00070 -0.00103 0.00013
Na5 0.00043 -0.00041 -0.00074
Na6 0.00060 0.00017 0.00034
Na7 -0.00026 0.00021 -0.00045
Na8 0.00055 0.00219 0.00054
Na9 0.00017 -0.00027 0.00111
Cu1 0.00000 -0.00093 -0.00168
Cu2 0.00076 -0.00109 0.00079
Cu3 -0.00128 0.00058 0.00085
Cu4 -0.00026 0.00046 -0.00031
Cu5 -0.00006 0.00103 -0.00129
Cu6 0.00006 -0.00092 0.00107
Cu7 -0.00545 -0.00267 0.00865
Cu8 -0.00025 0.00062 0.00022
Cu9 0.00012 0.00026 -0.00005
Cu10 0.00048 -0.00127 0.00145
Cu11 0.00037 0.00025 0.00124
Cu12 0.00025 -0.00108 -0.00045
Ga1 -0.00100 0.00022 0.00059
Ga2 0.00303 -0.00026 -0.00168
Ga3 -0.00202 -0.00183 -0.00063
Ga4 -0.00203 0.00096 0.00147
Ga5 0.00175 0.00003 -0.00115
Ga6 0.00028 -0.00060 -0.00028
Ga7 -0.00023 0.00061 0.00144
Ga8 -0.00239 -0.00460 0.00333
Ga9 -0.00006 -0.00043 -0.00020
In1 0.00079 0.00089 -0.00005
In2 -0.00030 0.00023 0.00153
In3 -0.00192 0.00234 0.00089
In4 0.00025 0.00006 -0.00128
In5 0.00509 -0.00425 0.00567
In6 -0.00040 -0.00095 -0.00070
In7 0.00105 0.00117 0.00159
In8 -0.00079 -0.00096 -0.00024
In9 0.00007 0.00104 0.00174

Li3 moved by 0.00187 0.00097 -0.01485
Li1 0.00059 -0.00067 -0.00044
Li2 0.00144 -0.00025 0.00285
Li3 -0.00393 -0.02560 0.05526
Li4 0.00221 -0.00176 -0.00165
Li5 -0.00065 -0.00047 -0.00066
Li6 0.00151 0.00146 -0.00147
Li7 -0.00407 0.00582 0.00272
Li8 -0.00104 0.00107 -0.00037
Li9 0.00306 0.00404 0.00138
C1 0.03584 -0.00062 -0.00894
C2 -0.03624 -0.00143 0.01037
C3 -0.00207 0.00674 0.00398
C4 -0.00028 -0.00356 -0.00573
C5 -0.00036 0.00109 0.00230
C6 -0.00095 -0.00056 0.00154
C7 -0.00336 0.00938 -0.02323
C8 0.00462 -0.00237 -0.00788
C9 -0.00117 0.00014 0.00131
C10 0.00235 0.00082 0.00129
C11 0.00009 -0.00199 -0.00108
C12 0.00171 0.00130 -0.00106
Na1 0.00026 -0.00017 -0.00015
Na2 0.00027 0.00004 -0.00308
Na3 0.00014 -0.00024 0.00150
Na4 -0.00068 -0.00236 0.00167
Na5 0.00043 -0.00012 -0.00218
Na6 0.00062 0.00013 -0.00090
Na7 -0.00026 0.00002 -0.00181
Na8 -0.00185 -0.00079 -0.00199
Na9 0.00023 -0.00032 -0.00042
Cu1 0.00009 -0.00063 -0.00141
Cu2 0.00036 -0.00100 -0.00032
Cu3 -0.00104 0.00007 -0.00066
Cu4 -0.00005 0.00082 -0.00041
Cu5 0.00034 0.00041 -0.00062
Cu6 -0.00023 -0.00113 0.00080
Cu7 0.00618 0.00159 -0.00933
Cu8 -0.00008 0.00064 0.00045
Cu9 0.00013 0.00044 -0.00149
Cu10 0.00069 0.00026 -0.00062
Cu11 0.00031 0.00009 0.00063
Cu12 -0.00048 0.00057 0.00079
Ga1 -0.00108 0.00019 0.00070
Ga2 0.00280 -0.00132 -0.00211
Ga3 -0.00175 -0.00198 -0.00060
Ga4 -0.00188 0.00115 0.00074
Ga5 0.00227 -0.00015 -0.00080
Ga6 0.00038 -0.00032 -0.00013
Ga7 -0.00022 0.00067 0.00188
Ga8 0.00315 0.00978 -0.00319
Ga9 -0.00043 -0.00043 -0.00019
In1 0.00060 0.00073 -0.00017
In2 -0.00052 0.00106 0.00098
In3 -0.00324 -0.00337 -0.00076
In4 0.00031 0.00031 -0.00103
In5 -0.00416 0.00322 -0.00685
In6 -0.00067 -0.00087 -0.00086
In7 0.00105 0.00091 0.00188
In8 -0.00102 -0.00079 0.00003
In9 -0.00026 0.00029 -0.00062

Li4 moved by 0.01500 0.00001 -0.00003
Li1 -0.00103 0.00076 -0.00114
Li2 0.00132 0.00076 0.00260
Li3 -0.00075 0.00005 0.00035
Li4 -0.05598 0.00251 0.00127
Li5 0.00062 -0.00050 -0.00128
Li6 -0.00198 0.00227 -0.00021
Li7 -0.00087 0.00165 0.00098
Li8 0.00160 -0.00034 0.00181
Li9 -0.00154 -0.00028 0.00105
C1 0.03606 -0.00053 -0.00976
C2 -0.03608 -0.00079 0.00937
C3 0.00230 0.00358 0.00365
C4 0.00391 -0.00396 -0.00271
C5 0.01581 0.00459 0.00180
C6 -0.00492 -0.00130 0.00271
C7 -0.00772 0.00058 0.00780
C8 0.01852 -0.00542 -0.01239
C9 0.01469 0.00484 -0.00122
C10 -0.00140 0.00002 -0.00168
C11 0.00087 -0.00066 -0.00087
C12 0.00093 0.00167 -0.00031
Na1 0.00025 -0.00012 0.00049
Na2 0.00272 -0.00417 0.00382
Na3 0.00058 -0.00075 0.00114
Na4 -0.00162 -0.00131 0.00066
Na5 0.00057 0.00125 -0.00149
Na6 0.00066 0.00009 0.00082
Na7 0.00098 -0.00414 -0.00626
Na8 0.01301 -0.00006 -0.00034
Na9 0.00016 -0.00032 -0.00094
Cu1 0.00004 -0.00076 -0.00157
Cu2 0.00059 -0.00102 0.00027
Cu3 -0.00116 0.00034 0.00012
Cu4 -0.00015 0.00063 -0.00032
Cu5 0.00013 0.00074 -0.00099
Cu6 -0.00007 -0.00100 0.00092
Cu7 0.00022 -0.00060 -0.00010
Cu8 -0.00018 0.00062 0.00036
Cu9 0.00013 0.00036 -0.00076
Cu10 0.00053 -0.00052 0.00039
Cu11 0.00036 0.00016 0.00092
Cu12 -0.00011 -0.00023 0.00016
Ga1 -0.00106 0.00020 0.00072
Ga2 0.00289 -0.00085 -0.00190
Ga3 -0.00185 -0.00188 -0.00063
Ga4 -0.00194 0.00102 0.00113
Ga5 0.00201 -0.00004 -0.00097
Ga6 0.00034 -0.00044 -0.00019
Ga7 -0.00024 0.00076 0.00164
Ga8 0.00021 0.00245 0.00016
Ga9 -0.00026 -0.00040 -0.00023
In1 0.00066 0.00082 -0.00012
In2 -0.00046 0.00061 0.00123
In3 -0.00251 -0.00038 0.00007
In4 0.00031 0.00004 -0.00115
In5 0.00052 -0.00061 -0.00054
In6 -0.00056 -0.00094 -0.00078
In7 0.00108 0.00105 0.00174
In8 -0.00099 -0.00076 -0.00006
In9 -0.00014 0.00067 0.00058

Li4 moved by -0.01500 -0.00001 0.00003
Li1 0.00234 -0.00224 0.00021
Li2 0.00104 -0.00014 0.00086
Li3 -0.00071 0.00013 0.00218
Li4 0.05855 -0.00348 -0.00329
Li5 -0.00203 -0.00051 0.00003
Li6 0.00252 -0.00095 -0.00105
Li7 -0.00198 0.00237 0.00197
Li8 -0.00123 -0.00065 -0.00019
Li9 0.00070 0.00030 0.00202
C1 0.03576 0.00019 -0.00982
C2 -0.03635 -0.00056 0.00953
C3 -0.00488 0.00734 0.00530
C4 -0.00456 -0.00290 -0.00809
C5 -0.01566 -0.00340 0.00130
C6 0.00278 0.00002 -0.00057
C7 -0.00282 0.00230 0.00656
C8 -0.00528 -0.00149 -0.00719
C9 -0.01703 -0.00585 0.00248
C10 0.00506 0.00245 0.00174
C11 0.00076 -0.00074 -0.00030
C12 0.00085 0.00173 -0.00088
Na1 0.00034 -0.00026 0.00048
Na2 -0.00211 0.00454 -0.00636
Na3 -0.00055 0.00011 0.00038
Na4 0.00023 -0.00208 0.00114
Na5 0.00028 -0.00178 -0.00144
Na6 0.00056 0.00021 -0.00139
Na7 -0.00144 0.00438 0.00403
Na8 -0.01435 0.00146 -0.00119
Na9 0.00024 -0.00028 0.00162
Cu1 0.00005 -0.00080 -0.00153
Cu2 0.00053 -0.00106 0.00020
Cu3 -0.00116 0.00032 0.00008
Cu4 -0.00016 0.00065 -0.00040
Cu5 0.00015 0.00071 -0.00091
Cu6 -0.00010 -0.00105 0.00097
Cu7 0.00022 -0.00059 -0.00014
Cu8 -0.00014 0.00064 0.00032
Cu9 0.00013 0.00034 -0.00076
Cu10 0.00063 -0.00049 0.00045
Cu11 0.00032 0.00018 0.00095
Cu12 -0.00012 -0.00029 0.00017
Ga1 -0.00101 0.00022 0.00056
Ga2 0.00294 -0.00074 -0.00190
Ga3 -0.00192 -0.00193 -0.00060
Ga4 -0.00197 0.00108 0.00108
Ga5 0.00198 -0.00008 -0.00096
Ga6 0.00032 -0.00047 -0.00022
Ga7 -0.00020 0.00052 0.00170
Ga8 0.00053 0.00263 -0.00006
Ga9 -0.00024 -0.00047 -0.00017
In1 0.00072 0.00081 -0.00009
In2 -0.00036 0.00067 0.00129
In3 -0.00266 -0.00066 0.00004
In4 0.00025 0.00032 -0.00116
In5 0.00058 -0.00055 -0.00047
In6 -0.00051 -0.00088 -0.00079
In7 0.00102 0.00104 0.00173
In8 -0.00081 -0.00098 -0.00014
In9 -0.00007 0.00066 0.00053

Li4 moved by -0.00302 0.01469 0.00001
Li1 0.00186 0.00417 0.00036
Li2 0.00100 -0.00065 0.00074
Li3 -0.00083 -0.00007 0.00262
Li4 0.01565 -0.05507 0.00067
Li5 -0.00147 0.00152 -0.00003
Li6 0.00184 0.00807 -0.00168
Li7 -0.00212 0.00276 0.00233
Li8 -0.00042 0.00146 0.00037
Li9 0.00053 0.00146 0.00309
C1 0.03593 -0.00209 -0.00968
C2 -0.03617 -0.00272 0.00953
C3 -0.00378 0.01225 0.00366
C4 -0.00161 -0.00095 -0.00794
C5 0.00014 0.01483 0.00229
C6 0.00005 -0.00363 0.00102
C7 -0.00252 0.00270 0.00209
C8 -0.00088 0.00511 -0.00312
C9 -0.00090 0.01289 -0.00154
C10 0.00318 -0.00113 0.00050
C11 0.00050 -0.00271 -0.00122
C12 0.00106 -0.00018 -0.00019
Na1 0.00027 -0.00009 0.00045
Na2 -0.00372 0.00224 -0.00783
Na3 -0.00067 0.00077 -0.00018
Na4 0.00026 -0.00057 -0.00094
Na5 0.00047 0.00111 -0.00152
Na6 0.00061 0.00007 0.00061
Na7 -0.00406 0.00273 0.00624
Na8 -0.00312 -0.00353 -0.00056
Na9 0.00013 -0.00040 -0.00054
Cu1 0.00003 -0.00076 -0.00154
Cu2 0.00054 -0.00111 0.00011
Cu3 -0.00118 0.00030 0.00006
Cu4 -0.00018 0.00063 -0.00041
Cu5 0.00016 0.00069 -0.00096
Cu6 -0.00009 -0.00110 0.00098
Cu7 0.00022 -0.00059 -0.00016
Cu8 -0.00014 0.00066 0.00039
Cu9 0.00015 0.00030 -0.00080
Cu10 0.00065 -0.00052 0.00055
Cu11 0.00034 0.00016 0.00088
Cu12 -0.00012 -0.00029 0.00017
Ga1 -0.00104 0.00021 0.00070
Ga2 0.00295 -0.00067 -0.00198
Ga3 -0.00184 -0.00189 -0.00057
Ga4 -0.00197 0.00109 0.00101
Ga5 0.00200 -0.00011 -0.00094
Ga6 0.00035 -0.00043 -0.00015
Ga7 -0.00027 0.00073 0.00159
Ga8 0.00052 0.00270 0.00054
Ga9 -0.00026 -0.00046 -0.00016
In1 0.00065 0.00080 -0.00010
In2 -0.00037 0.00068 0.00133
In3 -0.00270 -0.00073 0.00004
In4 0.00029 0.00009 -0.00118
In5 0.00056 -0.00062 -0.00039
In6 -0.00052 -0.00094 -0.00081
In7 0.00107 0.00102 0.00172
In8 -0.00096 -0.00074 0.00001
In9 -0.00007 0.00057 0.00027

Li4 moved by 0.00302 -0.01469 -0.00001
Li1 -0.00052 -0.00553 -0.00128
Li2 0.00136 0.00126 0.00272
Li3 -0.00062 0.00025 -0.00009
Li4 -0.01337 0.05442 -0.00139
Li5 0.00004 -0.00253 -0.00122
Li6 -0.00135 -0.00696 0.00043
Li7 -0.00074 0.00126 0.00061
Li8 0.00079 -0.00244 0.00124
Li9 -0.00136 -0.00144 -0.00002
C1 0.03588 0.00175 -0.00990
C2 -0.03626 0.00136 0.00936
C3 0.00113 -0.00120 0.00526
C4 0.00076 -0.00561 -0.00311
C5 -0.00040 -0.01389 0.00048
C6 -0.00216 0.00231 0.00112
C7 -0.00803 0.00019 0.01229
C8 0.01456 -0.01272 -0.01683
C9 -0.00092 -0.01359 0.00231
C10 0.00046 0.00363 -0.00044
C11 0.00113 0.00131 0.00006
C12 0.00073 0.00358 -0.00100
Na1 0.00032 -0.00029 0.00052
Na2 0.00441 -0.00182 0.00531
Na3 0.00070 -0.00141 0.00170
Na4 -0.00165 -0.00282 0.00273
Na5 0.00039 -0.00164 -0.00140
Na6 0.00061 0.00023 -0.00118
Na7 0.00350 -0.00252 -0.00840
Na8 0.00181 0.00492 -0.00091
Na9 0.00027 -0.00019 0.00122
Cu1 0.00006 -0.00080 -0.00155
Cu2 0.00058 -0.00098 0.00036
Cu3 -0.00115 0.00036 0.00014
Cu4 -0.00013 0.00065 -0.00031
Cu5 0.00011 0.00075 -0.00094
Cu6 -0.00008 -0.00094 0.00091
Cu7 0.00021 -0.00060 -0.00009
Cu8 -0.00019 0.00060 0.00029
Cu9 0.00010 0.00040 -0.00072
Cu10 0.00051 -0.00048 0.00029
Cu11 0.00034 0.00018 0.00099
Cu12 -0.00011 -0.00023 0.00016
Ga1 -0.00103 0.00021 0.00059
Ga2 0.00288 -0.00092 -0.00182
Ga3 -0.00192 -0.00192 -0.00065
Ga4 -0.00194 0.00101 0.00120
Ga5 0.00200 -0.00002 -0.00100
Ga6 0.00031 -0.00047 -0.00025
Ga7 -0.00017 0.00055 0.00174
Ga8 0.00023 0.00238 -0.00044
Ga9 -0.00024 -0.00042 -0.00025
In1 0.00073 0.00082 -0.00012
In2 -0.00045 0.00060 0.00118
In3 -0.00247 -0.00031 0.00007
In4 0.00026 0.00028 -0.00112
In5 0.00053 -0.00054 -0.00062
In6 -0.00055 -0.00089 -0.00076
In7 0.00103 0.00107 0.00175
In8 -0.00085 -0.00100 -0.00021
In9 -0.00014 0.00077 0.00085

Li4 moved by -0.00187 -0.00097 0.01485
Li1 0.00005 -0.00141 -0.00262
Li2 0.00159 0.00059 0.00309
Li3 -0.00100 0.00025 0.00231
Li4 0.01073 0.00430 -0.04310
Li5 -0.00007 -0.00104 -0.00217
Li6 0.00107 -0.00086 -0.00279
Li7 -0.00193 0.00233 0.00194
Li8 -0.00083 -0.00068 -0.00092
Li9 0.00002 0.00087 0.00200
C1 0.03577 0.00039 -0.00984
C2 -0.03624 -0.00057 0.01031
C3 -0.00142 0.00398 0.00574
C4 0.00118 -0.00696 0.00184
C5 0.00238 0.00284 0.01038
C6 -0.00353 -0.00362 0.00148
C7 -0.00559 0.00120 0.00682
C8 0.00281 0.00180 0.00054
C9 -0.00835 -0.00908 0.00802
C10 0.00451 0.00604 0.00230
C11 0.00028 -0.00052 -0.00002
C12 0.00143 0.00221 0.00007
Na1 0.00032 -0.00017 0.00085
Na2 0.00539 -0.00514 0.00271
Na3 0.00043 -0.00086 0.00140
Na4 -0.00117 -0.00332 0.00247
Na5 0.00035 -0.00073 -0.00109
Na6 0.00075 0.00038 0.00076
Na7 -0.00511 0.00721 0.00398
Na8 -0.00243 0.00142 -0.00435
Na9 0.00004 -0.00061 0.00222
Cu1 -0.00001 -0.00080 -0.00158
Cu2 0.00051 -0.00105 0.00007
Cu3 -0.00114 0.00031 -0.00008
Cu4 -0.00016 0.00064 -0.00051
Cu5 0.00013 0.00076 -0.00099
Cu6 -0.00009 -0.00106 0.00084
Cu7 0.00024 -0.00057 -0.00014
Cu8 -0.00016 0.00063 0.00020
Cu9 0.00010 0.00034 -0.00063
Cu10 0.00056 -0.00046 0.00020
Cu11 0.00031 0.00014 0.00081
Cu12 -0.00009 -0.00028 0.00005
Ga1 -0.00103 0.00023 0.00046
Ga2 0.00289 -0.00085 -0.00188
Ga3 -0.00197 -0.00188 -0.00080
Ga4 -0.00197 0.00101 0.00109
Ga5 0.00196 -0.00007 -0.00088
Ga6 0.00031 -0.00038 -0.00037
Ga7 -0.00014 0.00047 0.00141
Ga8 0.00044 0.00264 -0.00070
Ga9 -0.00025 -0.00046 -0.00014
In1 0.00082 0.00089 -0.00019
In2 -0.00045 0.00066 0.00106
In3 -0.00267 -0.00051 -0.00016
In4 0.00034 0.00018 -0.00143
In5 0.00058 -0.00057 -0.00070
In6 -0.00048 -0.00097 -0.00086
In7 0.00104 0.00106 0.00164
In8 -0.00097 -0.00077 -0.00050
In9 -0.00009 0.00047 0.00023

Li4 moved by 0.00187 0.00097 -0.01485
Li1 0.00126 -0.00006 0.00169
Li2 0.00076 0.00002 0.00036
Li3 -0.00045 -0.00008 0.00022
Li4 -0.00751 -0.00518 0.04121
Li5 -0.00134 0.00003 0.00093
Li6 -0.00055 0.00219 0.00151
Li7 -0.00092 0.00169 0.00100
Li8 0.00120 -0.00029 0.00254
Li9 -0.00085 -0.00086 0.00108
C1 0.03604 -0.00074 -0.00973
C2 -0.03620 -0.00078 0.00859
C3 -0.00122 0.00706 0.00311
C4 -0.00182 0.00003 -0.01260
C5 -0.00263 -0.00187 -0.00750
C6 0.00139 0.00229 0.00063
C7 -0.00496 0.00171 0.00754
C8 0.01031 -0.00861 -0.02000
C9 0.00593 0.00796 -0.00669
C10 -0.00086 -0.00354 -0.00225
C11 0.00136 -0.00088 -0.00115
C12 0.00035 0.00120 -0.00126
Na1 0.00026 -0.00020 0.00011
Na2 -0.00465 0.00547 -0.00530
Na3 -0.00040 0.00022 0.00012
Na4 -0.00022 -0.00004 -0.00068
Na5 0.00051 0.00020 -0.00184
Na6 0.00048 -0.00008 -0.00133
Na7 0.00450 -0.00687 -0.00619
Na8 0.00115 -0.00003 0.00291
Na9 0.00035 0.00001 -0.00154
Cu1 0.00010 -0.00076 -0.00152
Cu2 0.00061 -0.00104 0.00040
Cu3 -0.00118 0.00035 0.00028
Cu4 -0.00015 0.00064 -0.00021
Cu5 0.00015 0.00068 -0.00091
Cu6 -0.00008 -0.00099 0.00104
Cu7 0.00020 -0.00061 -0.00011
Cu8 -0.00017 0.00062 0.00048
Cu9 0.00015 0.00036 -0.00089
Cu10 0.00060 -0.00055 0.00064
Cu11 0.00038 0.00021 0.00106
Cu12 -0.00014 -0.00024 0.00028
Ga1 -0.00104 0.00018 0.00083
Ga2 0.00295 -0.00074 -0.00192
Ga3 -0.00179 -0.00192 -0.00042
Ga4 -0.00194 0.00109 0.00113
Ga5 0.00203 -0.00006 -0.00105
Ga6 0.00035 -0.00053 -0.00004
Ga7 -0.00030 0.00081 0.00192
Ga8 0.00030 0.00244 0.00081
Ga9 -0.00024 -0.00041 -0.00027
In1 0.00056 0.00074 -0.00003
In2 -0.00038 0.00063 0.00146
In3 -0.00250 -0.00054 0.00026
In4 0.00021 0.00019 -0.00088
In5 0.00051 -0.00059 -0.00031
In6 -0.00058 -0.00085 -0.00070
In7 0.00106 0.00102 0.00183
In8 -0.00084 -0.00097 0.00029
In9 -0.00012 0.00086 0.00089

Li5 moved by 0.01500 0.00001 -0.00003
Li1 0.01087 -0.00141 -0.00077
Li2 0.00108 0.00001 0.00120
Li3 -0.00069 0.00003 0.00121
Li4 0.00264 -0.00104 0.00016
Li5 -0.04281 0.00377 0.00082
Li6 -0.00174 0.00103 -0.00136
Li7 -0.00072 0.00162 0.00204
Li8 0.00213 -0.00097 -0.00019
Li9 -0.00118 -0.00018 0.00144
C1 0.04299 0.00757 -0.00086
C2 -0.03800 -0.00388 0.00654
C3 0.00060 0.00719 0.00838
C4 0.00582 -0.00854 -0.01271
C5 -0.00416 0.00048 -0.00064
C6 0.01443 0.00358 -0.00022
C7 -0.00565 0.00179 0.00709
C8 0.00647 -0.00370 -0.00942
C9 -0.00086 -0.00035 -0.00012
C10 0.00150 0.00135 0.00060
C11 0.00496 -0.00297 0.00098
C12 0.00139 0.00167 -0.00103
Na1 0.00018 -0.00031 0.00129
Na2 0.00055 0.00164 -0.00129
Na3 -0.00213 0.00019 0.00061
Na4 0.00062 -0.00109 0.00080
Na5 0.00368 -0.00433 -0.00721
Na6 0.00072 0.00019 -0.00127
Na7 0.00042 -0.00476 0.00359
Na8 -0.00190 0.00168 -0.00010
Na9 0.00011 -0.00021 0.00040
Cu1 0.00005 -0.00078 -0.00153
Cu2 0.00055 -0.00106 0.00029
Cu3 -0.00115 0.00036 0.00004
Cu4 -0.00016 0.00061 -0.00038
Cu5 0.00015 0.00072 -0.00090
Cu6 -0.00011 -0.00102 0.00093
Cu7 0.00021 -0.00063 -0.00014
Cu8 -0.00016 0.00064 0.00030
Cu9 0.00014 0.00031 -0.00076
Cu10 0.00061 -0.00053 0.00046
Cu11 0.00033 0.00019 0.00093
Cu12 -0.00012 -0.00027 0.00021
Ga1 -0.00103 0.00019 0.00068
Ga2 0.00291 -0.00079 -0.00195
Ga3 -0.00190 -0.00194 -0.00058
Ga4 -0.00196 0.00109 0.00108
Ga5 0.00200 -0.00011 -0.00097
Ga6 0.00033 -0.00047 -0.00019
Ga7 -0.00021 0.00075 0.00164
Ga8 0.00038 0.00252 0.00015
Ga9 -0.00026 -0.00042 -0.00019
In1 0.00069 0.00079 -0.00007
In2 -0.00037 0.00066 0.00133
In3 -0.00265 -0.00053 0.00012
In4 0.00021 0.00026 -0.00118
In5 0.00059 -0.00056 -0.00050
In6 -0.00053 -0.00088 -0.00082
In7 0.00104 0.00105 0.00166
In8 -0.00088 -0.00106 -0.00009
In9 -0.00002 0.00081 0.00032

Li5 moved by -0.01500 -0.00001 0.00003
Li1 -0.00952 -0.00009 -0.00018
Li2 0.00127 0.00061 0.00226
Li3 -0.00076 0.00015 0.00132
Li4 -0.00002 -0.00005 -0.00140
Li5 0.04162 -0.00419 -0.00230
Li6 0.00224 0.00023 0.00009
Li7 -0.00214 0.00240 0.00090
Li8 -0.00176 0.00000 0.00180
Li9 0.00035 0.00019 0.00163
C1 0.02882 -0.00768 -0.01848
C2 -0.03439 0.00245 0.01230
C3 -0.00314 0.00363 0.00063
C4 -0.00586 0.00115 0.00171
C5 0.00378 0.00030 0.00321
C6 -0.01708 -0.00532 0.00285
C7 -0.00492 0.00108 0.00733
C8 0.00658 -0.00284 -0.01012
C9 -0.00094 -0.00034 0.00078
C10 0.00217 0.00117 -0.00050
C11 -0.00340 0.00160 -0.00222
C12 0.00024 0.00187 -0.00029
Na1 0.00041 -0.00007 -0.00032
Na2 0.00009 -0.00123 -0.00131
Na3 0.00216 -0.00083 0.00096
Na4 -0.00200 -0.00231 0.00100
Na5 -0.00280 0.00383 0.00436
Na6 0.00051 0.00011 0.00070
Na7 -0.00100 0.00495 -0.00584
Na8 0.00060 -0.00027 -0.00137
Na9 0.00028 -0.00039 0.00029
Cu1 0.00004 -0.00078 -0.00157
Cu2 0.00057 -0.00103 0.00018
Cu3 -0.00117 0.00030 0.00017
Cu4 -0.00015 0.00066 -0.00033
Cu5 0.00013 0.00072 -0.00100
Cu6 -0.00006 -0.00102 0.00096
Cu7 0.00022 -0.00055 -0.00011
Cu8 -0.00017 0.00062 0.00038
Cu9 0.00011 0.00039 -0.00076
Cu10 0.00055 -0.00047 0.00038
Cu11 0.00035 0.00016 0.00094
Cu12 -0.00011 -0.00025 0.00013
Ga1 -0.00104 0.00022 0.00061
Ga2 0.00293 -0.00080 -0.00185
Ga3 -0.00186 -0.00187 -0.00064
Ga4 -0.00195 0.00101 0.00114
Ga5 0.00200 -0.00002 -0.00096
Ga6 0.00033 -0.00044 -0.00022
Ga7 -0.00023 0.00053 0.00170
Ga8 0.00036 0.00256 -0.00006
Ga9 -0.00024 -0.00045 -0.00021
In1 0.00069 0.00083 -0.00015
In2 -0.00046 0.00062 0.00119
In3 -0.00251 -0.00051 0.00000
In4 0.00035 0.00011 -0.00113
In5 0.00051 -0.00060 -0.00051
In6 -0.00054 -0.00094 -0.00074
In7 0.00106 0.00103 0.00181
In8 -0.00093 -0.00068 -0.00012
In9 -0.00019 0.00052 0.00079

Li5 moved by -0.00302 0.01469 0.00001
Li1 -0.00161 -0.00469 -0.00033
Li2 0.00133 0.00075 0.00295
Li3 -0.00075 0.00021 0.00125
Li4 0.00105 0.00158 -0.00117
Li5 0.01147 -0.05428 -0.00529
Li6 0.00112 0.00776 -0.00014
Li7 -0.00184 0.00286 0.00060
Li8 -0.00040 0.00134 0.00077
Li9 0.00036 0.00103 0.00053
C1 0.04167 0.00947 -0.00808
C2 -0.03947 0.00167 0.01101
C3 -0.00318 0.00296 0.00232
C4 -0.00255 0.01133 -0.00053
C5 0.00019 -0.00307 0.00088
C6 -0.00026 0.01471 0.00043
C7 -0.00506 0.00054 0.00748
C8 0.00611 -0.00527 -0.00978
C9 -0.00079 -0.00217 0.00086
C10 0.00220 -0.00082 -0.00032
C11 -0.00084 0.00221 -0.00065
C12 -0.00074 0.00642 -0.00125
Na1 0.00038 -0.00041 0.00154
Na2 0.00045 0.00177 -0.00138
Na3 0.00109 -0.00288 0.00189
Na4 -0.00194 -0.00315 0.00176
Na5 -0.00334 0.00068 0.00455
Na6 0.00066 0.00015 -0.00136
Na7 -0.00425 0.00457 -0.00865
Na8 0.00028 0.00515 -0.00025
Na9 0.00014 -0.00003 0.00039
Cu1 0.00004 -0.00078 -0.00155
Cu2 0.00058 -0.00102 0.00024
Cu3 -0.00115 0.00029 0.00011
Cu4 -0.00013 0.00064 -0.00033
Cu5 0.00013 0.00072 -0.00097
Cu6 -0.00007 -0.00100 0.00096
Cu7 0.00026 -0.00055 -0.00008
Cu8 -0.00019 0.00063 0.00037
Cu9 0.00008 0.00040 -0.00071
Cu10 0.00056 -0.00045 0.00029
Cu11 0.00036 0.00016 0.00091
Cu12 -0.00013 -0.00026 0.00016
Ga1 -0.00106 0.00020 0.00063
Ga2 0.00295 -0.00084 -0.00180
Ga3 -0.00193 -0.00191 -0.00062
Ga4 -0.00194 0.00102 0.00119
Ga5 0.00198 0.00001 -0.00097
Ga6 0.00035 -0.00051 -0.00022
Ga7 -0.00017 0.00070 0.00183
Ga8 0.00039 0.00253 -0.00052
Ga9 -0.00022 -0.00042 -0.00025
In1 0.00071 0.00080 -0.00009
In2 -0.00047 0.00059 0.00115
In3 -0.00250 -0.00061 0.00020
In4 0.00028 0.00025 -0.00123
In5 0.00047 -0.00059 -0.00056
In6 -0.00053 -0.00089 -0.00076
In7 0.00101 0.00106 0.00170
In8 -0.00090 -0.00107 -0.00007
In9 -0.00024 0.00053 0.00079

Li5 moved by 0.00302 -0.01469 -0.00001
Li1 0.00291 0.00324 -0.00061
Li2 0.00102 -0.00013 0.00051
Li3 -0.00070 -0.00003 0.00128
Li4 0.00157 -0.00267 -0.00007
Li5 -0.01338 0.05346 0.00415
Li6 -0.00057 -0.00630 -0.00111
Li7 -0.00101 0.00117 0.00234
Li8 0.00076 -0.00233 0.00085
Li9 -0.00119 -0.00101 0.00253
C1 0.03034 -0.00955 -0.01123
C2 -0.03294 -0.00302 0.00790
C3 0.00064 0.00788 0.00664
C4 0.00273 -0.01899 -0.01059
C5 -0.00059 0.00390 0.00170
C6 -0.00206 -0.01622 0.00194
C7 -0.00551 0.00233 0.00694
C8 0.00694 -0.00127 -0.00976
C9 -0.00101 0.00149 -0.00021
C10 0.00149 0.00334 0.00041
C11 0.00227 -0.00337 -0.00073
C12 0.00247 -0.00292 -0.00004
Na1 0.00021 0.00004 -0.00058
Na2 0.00020 -0.00136 -0.00121
Na3 -0.00106 0.00225 -0.00032
Na4 0.00055 -0.00024 0.00005
Na5 0.00416 -0.00124 -0.00740
Na6 0.00057 0.00016 0.00080
Na7 0.00380 -0.00437 0.00651
Na8 -0.00162 -0.00383 -0.00124
Na9 0.00026 -0.00057 0.00029
Cu1 0.00005 -0.00078 -0.00155
Cu2 0.00054 -0.00106 0.00023
Cu3 -0.00117 0.00037 0.00010
Cu4 -0.00018 0.00064 -0.00039
Cu5 0.00015 0.00072 -0.00093
Cu6 -0.00010 -0.00105 0.00093
Cu7 0.00017 -0.00063 -0.00016
Cu8 -0.00013 0.00063 0.00030
Cu9 0.00017 0.00030 -0.00081
Cu10 0.00061 -0.00055 0.00055
Cu11 0.00032 0.00018 0.00096
Cu12 -0.00010 -0.00026 0.00017
Ga1 -0.00101 0.00022 0.00066
Ga2 0.00289 -0.00075 -0.00199
Ga3 -0.00184 -0.00189 -0.00061
Ga4 -0.00197 0.00108 0.00102
Ga5 0.00202 -0.00014 -0.00097
Ga6 0.00031 -0.00040 -0.00019
Ga7 -0.00027 0.00058 0.00150
Ga8 0.00036 0.00255 0.00062
Ga9 -0.00028 -0.00045 -0.00015
In1 0.00067 0.00082 -0.00013
In2 -0.00036 0.00070 0.00137
In3 -0.00267 -0.00043 -0.00009
In4 0.00027 0.00012 -0.00107
In5 0.00063 -0.00057 -0.00045
In6 -0.00053 -0.00093 -0.00080
In7 0.00109 0.00103 0.00177
In8 -0.00091 -0.00067 -0.00014
In9 0.00003 0.00080 0.00032

Li5 moved by -0.00187 -0.00097 0.01485
Li1 -0.00024 -0.00074 -0.00423
Li2 0.00127 0.00075 0.00232
Li3 -0.00075 0.00006 0.00131
Li4 0.00050 -0.00014 -0.00229
Li5 0.00586 -0.00184 -0.05267
Li6 -0.00016 0.00047 -0.00356
Li7 -0.00111 0.00151 0.00240
Li8 0.00128 -0.00076 -0.00155
Li9 -0.00105 -0.00091 0.00228
C1 0.04296 0.00157 -0.00351
C2 -0.04053 0.00049 0.01399
C3 -0.00108 0.00591 0.00371
C4 -0.00472 -0.00071 0.00748
C5 0.00322 0.00333 0.00289
C6 -0.00868 -0.00677 0.00955
C7 -0.00591 0.00207 0.00719
C8 0.00723 -0.00352 -0.00861
C9 -0.00076 -0.00028 0.00088
C10 0.00164 0.00072 0.00095
C11 0.00131 -0.00087 0.00374
C12 0.00111 0.00110 0.00371
Na1 0.00060 -0.00006 0.00211
Na2 0.00036 0.00050 -0.00106
Na3 0.00005 0.00026 0.00991
Na4 -0.00077 -0.00151 0.00191
Na5 -0.00503 0.00494 0.00350
Na6 0.00045 -0.00014 0.00107
Na7 0.00418 -0.00668 0.00255
Na8 0.00006 0.00143 -0.00241
Na9 0.00012 -0.00020 0.00082
Cu1 0.00001 -0.00077 -0.00157
Cu2 0.00051 -0.00104 0.00016
Cu3 -0.00111 0.00034 -0.00010
Cu4 -0.00017 0.00059 -0.00049
Cu5 0.00015 0.00076 -0.00097
Cu6 -0.00010 -0.00102 0.00080
Cu7 0.00021 -0.00061 -0.00017
Cu8 -0.00016 0.00065 0.00019
Cu9 0.00010 0.00030 -0.00070
Cu10 0.00055 -0.00053 0.00022
Cu11 0.00032 0.00015 0.00072
Cu12 -0.00004 -0.00026 0.00003
Ga1 -0.00108 0.00022 0.00055
Ga2 0.00284 -0.00089 -0.00193
Ga3 -0.00195 -0.00188 -0.00081
Ga4 -0.00198 0.00100 0.00104
Ga5 0.00199 -0.00008 -0.00085
Ga6 0.00034 -0.00040 -0.00027
Ga7 -0.00034 0.00089 0.00135
Ga8 0.00027 0.00242 -0.00039
Ga9 -0.00025 -0.00044 -0.00015
In1 0.00080 0.00088 -0.00013
In2 -0.00044 0.00071 0.00111
In3 -0.00257 -0.00033 -0.00044
In4 0.00042 0.00003 -0.00161
In5 0.00063 -0.00057 -0.00070
In6 -0.00049 -0.00100 -0.00090
In7 0.00107 0.00105 0.00159
In8 -0.00094 -0.00085 -0.00034
In9 -0.00001 0.00071 0.00022

Li5 moved by 0.00187 0.00097 -0.01485
Li1 0.00155 -0.00072 0.00329
Li2 0.00108 -0.00013 0.00114
Li3 -0.00070 0.00012 0.00122
Li4 0.00213 -0.00094 0.00106
Li5 -0.00705 0.00096 0.05134
Li6 0.00068 0.00078 0.00230
Li7 -0.00174 0.00251 0.00055
Li8 -0.00091 -0.00023 0.00317
Li9 0.00022 0.00093 0.00079
C1 0.02909 -0.00164 -0.01579
C2 -0.03191 -0.00179 0.00491
C3 -0.00148 0.00490 0.00526
C4 0.00449 -0.00650 -0.01825
C5 -0.00359 -0.00252 -0.00034
C6 0.00608 0.00505 -0.00694
C7 -0.00466 0.00079 0.00724
C8 0.00582 -0.00302 -0.01092
C9 -0.00105 -0.00041 -0.00022
C10 0.00204 0.00180 -0.00085
C11 0.00018 -0.00038 -0.00510
C12 0.00060 0.00241 -0.00500
Na1 -0.00001 -0.00031 -0.00115
Na2 0.00028 -0.00009 -0.00154
Na3 -0.00003 -0.00092 -0.00863
Na4 -0.00061 -0.00189 -0.00010
Na5 0.00577 -0.00537 -0.00638
Na6 0.00078 0.00045 -0.00164
Na7 -0.00462 0.00681 -0.00482
Na8 -0.00137 -0.00002 0.00095
Na9 0.00028 -0.00040 -0.00014
Cu1 0.00008 -0.00079 -0.00153
Cu2 0.00061 -0.00104 0.00031
Cu3 -0.00122 0.00031 0.00030
Cu4 -0.00014 0.00068 -0.00023
Cu5 0.00013 0.00068 -0.00093
Cu6 -0.00007 -0.00102 0.00108
Cu7 0.00022 -0.00058 -0.00008
Cu8 -0.00016 0.00061 0.00049
Cu9 0.00015 0.00040 -0.00082
Cu10 0.00061 -0.00048 0.00062
Cu11 0.00036 0.00020 0.00115
Cu12 -0.00019 -0.00026 0.00030
Ga1 -0.00099 0.00019 0.00074
Ga2 0.00299 -0.00070 -0.00186
Ga3 -0.00181 -0.00193 -0.00041
Ga4 -0.00193 0.00110 0.00117
Ga5 0.00200 -0.00005 -0.00108
Ga6 0.00032 -0.00050 -0.00014
Ga7 -0.00011 0.00039 0.00198
Ga8 0.00048 0.00267 0.00049
Ga9 -0.00025 -0.00044 -0.00025
In1 0.00058 0.00074 -0.00008
In2 -0.00039 0.00057 0.00140
In3 -0.00259 -0.00072 0.00056
In4 0.00014 0.00034 -0.00069
In5 0.00047 -0.00058 -0.00031
In6 -0.00058 -0.00082 -0.00066
In7 0.00103 0.00104 0.00188
In8 -0.00087 -0.00089 0.00013
In9 -0.00020 0.00062 0.00090

Li6 moved by 0.01500 0.00001 -0.00003
Li1 0.00178 -0.00090 -0.00139
Li2 0.00117 0.00039 0.00168
Li3 -0.00068 0.00010 -0.00001
Li4 -0.00094 0.00061 0.00000
Li5 -0.00270 -0.00003 -0.00126
Li6 -0.04745 -0.00078 0.00413
Li7 -0.00023 0.00115 0.00155
Li8 0.00942 -0.00035 0.00159
Li9 -0.00328 -0.00005 -0.00170
C1 0.04059 -0.00721 -0.00286
C2 -0.03724 0.00274 0.00676
C3 -0.00099 0.00555 0.00461
C4 -0.00012 -0.00312 -0.00539
C5 -0.00004 0.00036 0.00079
C6 -0.00130 -0.00039 0.00146
C7 -0.00815 0.00419 0.00849
C8 0.01962 -0.00464 -0.01484
C9 0.00790 -0.00194 -0.00179
C10 0.00650 -0.00446 -0.00340
C11 0.01019 0.00161 0.00142
C12 -0.00098 0.00224 -0.00021
Na1 0.00016 -0.00016 0.00116
Na2 0.00501 0.00457 0.00345
Na3 -0.00052 0.00006 0.00118
Na4 -0.00032 -0.00125 0.00112
Na5 0.00284 0.00310 -0.00501
Na6 0.00070 0.00004 -0.00030
Na7 -0.00063 -0.00152 -0.00121
Na8 0.00112 0.00037 0.00034
Na9 0.00003 -0.00027 -0.00088
Cu1 0.00005 -0.00076 -0.00155
Cu2 0.00059 -0.00103 0.00035
Cu3 -0.00115 0.00035 0.00011
Cu4 -0.00015 0.00062 -0.00034
Cu5 0.00014 0.00074 -0.00093
Cu6 -0.00009 -0.00100 0.00093
Cu7 0.00021 -0.00063 -0.00011
Cu8 -0.00019 0.00063 0.00033
Cu9 0.00014 0.00033 -0.00078
Cu10 0.00058 -0.00054 0.00043
Cu11 0.00035 0.00018 0.00092
Cu12 -0.00011 -0.00024 0.00019
Ga1 -0.00106 0.00019 0.00076
Ga2 0.00290 -0.00087 -0.00194
Ga3 -0.00185 -0.00193 -0.00058
Ga4 -0.00194 0.00106 0.00111
Ga5 0.00200 -0.00007 -0.00097
Ga6 0.00035 -0.00045 -0.00016
Ga7 -0.00023 0.00090 0.00166
Ga8 0.00029 0.00241 0.00014
Ga9 -0.00026 -0.00040 -0.00024
In1 0.00065 0.00078 -0.00009
In2 -0.00041 0.00064 0.00131
In3 -0.00254 -0.00042 0.00007
In4 0.00026 0.00011 -0.00113
In5 0.00055 -0.00059 -0.00051
In6 -0.00056 -0.00091 -0.00080
In7 0.00108 0.00107 0.00167
In8 -0.00101 -0.00094 -0.00002
In9 -0.00008 0.00077 0.00053

Li6 moved by -0.01500 -0.00001 0.00003
Li1 -0.00047 -0.00056 0.00046
Li2 0.00118 0.00023 0.00178
Li3 -0.00077 0.00007 0.00253
Li4 0.00356 -0.00173 -0.00123
Li5 0.00128 -0.00095 0.00002
Li6 0.04819 0.00132 -0.00550
Li7 -0.00261 0.00287 0.00138
Li8 -0.00911 -0.00067 0.00001
Li9 0.00240 0.00007 0.00485
C1 0.03118 0.00674 -0.01660
C2 -0.03513 -0.00403 0.01211
C3 -0.00152 0.00528 0.00440
C4 -0.00045 -0.00385 -0.00533
C5 -0.00031 0.00049 0.00182
C6 -0.00088 -0.00096 0.00071
C7 -0.00242 -0.00136 0.00589
C8 -0.00593 -0.00140 -0.00503
C9 -0.00983 0.00129 0.00254
C10 -0.00333 0.00743 0.00387
C11 -0.00864 -0.00315 -0.00287
C12 0.00273 0.00115 -0.00092
Na1 0.00043 -0.00022 -0.00020
Na2 -0.00435 -0.00408 -0.00597
Na3 0.00055 -0.00070 0.00034
Na4 -0.00106 -0.00215 0.00068
Na5 -0.00198 -0.00366 0.00214
Na6 0.00052 0.00026 -0.00026
Na7 0.00011 0.00174 -0.00106
Na8 -0.00244 0.00104 -0.00181
Na9 0.00037 -0.00033 0.00157
Cu1 0.00004 -0.00080 -0.00155
Cu2 0.00053 -0.00106 0.00012
Cu3 -0.00117 0.00031 0.00009
Cu4 -0.00017 0.00066 -0.00038
Cu5 0.00013 0.00071 -0.00097
Cu6 -0.00007 -0.00105 0.00095
Cu7 0.00023 -0.00056 -0.00014
Cu8 -0.00014 0.00063 0.00035
Cu9 0.00012 0.00037 -0.00074
Cu10 0.00058 -0.00046 0.00041
Cu11 0.00033 0.00017 0.00095
Cu12 -0.00012 -0.00028 0.00015
Ga1 -0.00101 0.00023 0.00053
Ga2 0.00294 -0.00072 -0.00185
Ga3 -0.00191 -0.00187 -0.00064
Ga4 -0.00197 0.00104 0.00111
Ga5 0.00199 -0.00005 -0.00096
Ga6 0.00031 -0.00045 -0.00025
Ga7 -0.00021 0.00038 0.00167
Ga8 0.00045 0.00267 -0.00004
Ga9 -0.00024 -0.00047 -0.00016
In1 0.00073 0.00084 -0.00012
In2 -0.00042 0.00064 0.00120
In3 -0.00263 -0.00062 0.00004
In4 0.00030 0.00026 -0.00117
In5 0.00054 -0.00057 -0.00050
In6 -0.00051 -0.00091 -0.00077
In7 0.00102 0.00102 0.00180
In8 -0.00080 -0.00081 -0.00019
In9 -0.00013 0.00056 0.00058

Li6 moved by -0.00302 0.01469 0.00001
Li1 0.00029 0.00110 -0.00002
Li2 0.00115 0.00043 0.00141
Li3 -0.00062 0.00018 0.00074
Li4 0.00337 0.00714 -0.00154
Li5 0.00007 0.00642 -0.00013
Li6 0.00904 -0.04807 -0.00316
Li7 -0.00081 0.00087 0.00192
Li8 -0.00211 -0.00452 0.00090
Li9 -0.00003 -0.00354 0.00271
C1 0.02872 0.01204 -0.01406
C2 -0.03174 0.00059 0.00929
C3 -0.00122 0.00399 0.00480
C4 -0.00020 -0.00544 -0.00511
C5 -0.00044 -0.00153 0.00112
C6 -0.00126 -0.00296 0.00128
C7 -0.00556 0.00374 0.01064
C8 0.00571 0.00142 -0.01330
C9 -0.00457 0.00215 0.00070
C10 -0.00400 0.01225 0.00410
C11 0.00085 0.00973 -0.00002
C12 0.00085 0.00019 -0.00045
Na1 0.00029 -0.00019 -0.00112
Na2 0.00278 -0.00044 0.00162
Na3 -0.00036 0.00032 0.00142
Na4 -0.00033 -0.00112 0.00125
Na5 0.00225 -0.00067 -0.00404
Na6 0.00053 0.00042 -0.00026
Na7 -0.00018 0.00281 -0.00092
Na8 -0.00161 0.00285 -0.00168
Na9 0.00034 -0.00045 0.00209
Cu1 0.00006 -0.00080 -0.00156
Cu2 0.00054 -0.00102 0.00029
Cu3 -0.00116 0.00038 0.00013
Cu4 -0.00016 0.00067 -0.00036
Cu5 0.00012 0.00075 -0.00090
Cu6 -0.00009 -0.00099 0.00091
Cu7 0.00018 -0.00061 -0.00013
Cu8 -0.00014 0.00059 0.00026
Cu9 0.00014 0.00036 -0.00076
Cu10 0.00057 -0.00051 0.00042
Cu11 0.00031 0.00019 0.00103
Cu12 -0.00010 -0.00024 0.00014
Ga1 -0.00099 0.00022 0.00053
Ga2 0.00289 -0.00084 -0.00190
Ga3 -0.00190 -0.00191 -0.00066
Ga4 -0.00197 0.00106 0.00112
Ga5 0.00200 -0.00010 -0.00100
Ga6 0.00028 -0.00042 -0.00026
Ga7 -0.00017 0.00027 0.00164
Ga8 0.00030 0.00250 0.00006
Ga9 -0.00026 -0.00046 -0.00018
In1 0.00074 0.00085 -0.00014
In2 -0.00038 0.00066 0.00131
In3 -0.00261 -0.00029 -0.00008
In4 0.00026 0.00030 -0.00102
In5 0.00061 -0.00053 -0.00055
In6 -0.00054 -0.00090 -0.00078
In7 0.00106 0.00105 0.00183
In8 -0.00081 -0.00077 -0.00033
In9 0.00000 0.00082 0.00058

Li6 moved by 0.00302 -0.01469 -0.00001
Li1 0.00103 -0.00256 -0.00091
Li2 0.00121 0.00019 0.00205
Li3 -0.00083 0.00000 0.00180
Li4 -0.00068 -0.00807 0.00030
Li5 -0.00151 -0.00762 -0.00111
Li6 -0.00823 0.04955 0.00086
Li7 -0.00204 0.00316 0.00103
Li8 0.00250 0.00353 0.00073
Li9 -0.00082 0.00357 0.00046
C1 0.04348 -0.01309 -0.00490
C2 -0.04071 -0.00198 0.00964
C3 -0.00129 0.00684 0.00423
C4 -0.00037 -0.00152 -0.00559
C5 0.00008 0.00238 0.00149
C6 -0.00092 0.00162 0.00088
C7 -0.00499 -0.00093 0.00377
C8 0.00740 -0.00778 -0.00626
C9 0.00242 -0.00248 0.00022
C10 0.00742 -0.00950 -0.00376
C11 0.00072 -0.01129 -0.00136
C12 0.00089 0.00320 -0.00070
Na1 0.00030 -0.00019 0.00209
Na2 -0.00215 0.00081 -0.00423
Na3 0.00038 -0.00095 0.00009
Na4 -0.00105 -0.00227 0.00055
Na5 -0.00140 0.00016 0.00112
Na6 0.00069 -0.00011 -0.00030
Na7 -0.00035 -0.00258 -0.00134
Na8 0.00027 -0.00145 0.00021
Na9 0.00006 -0.00015 -0.00141
Cu1 0.00003 -0.00076 -0.00154
Cu2 0.00058 -0.00107 0.00018
Cu3 -0.00116 0.00028 0.00007
Cu4 -0.00016 0.00061 -0.00036
Cu5 0.00016 0.00069 -0.00101
Cu6 -0.00008 -0.00106 0.00097
Cu7 0.00025 -0.00057 -0.00012
Cu8 -0.00019 0.00067 0.00042
Cu9 0.00012 0.00035 -0.00076
Cu10 0.00060 -0.00049 0.00043
Cu11 0.00037 0.00016 0.00083
Cu12 -0.00012 -0.00028 0.00019
Ga1 -0.00108 0.00020 0.00076
Ga2 0.00295 -0.00075 -0.00190
Ga3 -0.00186 -0.00189 -0.00057
Ga4 -0.00194 0.00105 0.00109
Ga5 0.00200 -0.00003 -0.00093
Ga6 0.00038 -0.00048 -0.00015
Ga7 -0.00027 0.00101 0.00169
Ga8 0.00044 0.00258 0.00004
Ga9 -0.00024 -0.00041 -0.00023
In1 0.00064 0.00077 -0.00007
In2 -0.00045 0.00062 0.00121
In3 -0.00256 -0.00075 0.00019
In4 0.00030 0.00007 -0.00128
In5 0.00049 -0.00063 -0.00046
In6 -0.00053 -0.00093 -0.00079
In7 0.00104 0.00104 0.00164
In8 -0.00100 -0.00098 0.00012
In9 -0.00021 0.00051 0.00053

Li6 moved by -0.00187 -0.00097 0.01485
Li1 0.00169 -0.00111 -0.00221
Li2 0.00116 0.00020 0.00184
Li3 -0.00081 -0.00010 0.00230
Li4 0.00190 -0.00221 -0.00280
Li5 -0.00121 -0.00067 -0.00357
Li6 0.01085 0.00309 -0.05333
Li7 -0.00121 0.00212 0.00279
Li8 -0.00019 -0.00033 -0.00310
Li9 -0.00297 0.00071 0.01624
C1 0.04282 -0.00436 -0.00332
C2 -0.04072 -0.00181 0.01386
C3 -0.00138 0.00589 0.00474
C4 -0.00020 -0.00365 -0.00411
C5 -0.00042 0.00057 0.00204
C6 -0.00059 -0.00025 0.00177
C7 -0.00616 0.00122 0.00556
C8 0.00425 -0.00454 0.00351
C9 -0.00536 -0.00024 0.00457
C10 -0.00156 0.00599 0.00729
C11 0.00346 0.00078 0.00283
C12 -0.00190 -0.00005 0.00239
Na1 0.00057 -0.00043 0.00212
Na2 0.00441 0.00402 0.00009
Na3 -0.00030 0.00047 0.00135
Na4 -0.00040 -0.00144 0.00108
Na5 -0.00327 -0.00409 0.00146
Na6 0.00061 0.00013 0.00018
Na7 -0.00017 0.00006 -0.00077
Na8 -0.00134 0.00014 -0.00247
Na9 -0.00018 0.00024 0.00221
Cu1 0.00001 -0.00077 -0.00156
Cu2 0.00048 -0.00110 0.00008
Cu3 -0.00113 0.00034 -0.00017
Cu4 -0.00019 0.00058 -0.00049
Cu5 0.00015 0.00074 -0.00096
Cu6 -0.00009 -0.00107 0.00081
Cu7 0.00024 -0.00061 -0.00014
Cu8 -0.00015 0.00064 0.00017
Cu9 0.00011 0.00028 -0.00066
Cu10 0.00060 -0.00051 0.00029
Cu11 0.00031 0.00015 0.00073
Cu12 -0.00005 -0.00028 0.00004
Ga1 -0.00106 0.00019 0.00053
Ga2 0.00288 -0.00079 -0.00195
Ga3 -0.00199 -0.00191 -0.00080
Ga4 -0.00197 0.00105 0.00104
Ga5 0.00199 -0.00012 -0.00088
Ga6 0.00035 -0.00045 -0.00028
Ga7 -0.00024 0.00072 0.00148
Ga8 0.00035 0.00261 -0.00011
Ga9 -0.00026 -0.00045 -0.00012
In1 0.00082 0.00088 -0.00009
In2 -0.00040 0.00070 0.00114
In3 -0.00269 -0.00057 -0.00042
In4 0.00036 0.00019 -0.00163
In5 0.00060 -0.00058 -0.00065
In6 -0.00049 -0.00093 -0.00095
In7 0.00104 0.00107 0.00156
In8 -0.00098 -0.00099 -0.00052
In9 0.00003 0.00061 -0.00022

Li6 moved by 0.00187 0.00097 -0.01485
Li1 -0.00036 -0.00034 0.00127
Li2 0.00119 0.00042 0.00162
Li3 -0.00064 0.00028 0.00023
Li4 0.00073 0.00107 0.00158
Li5 -0.00021 -0.00031 0.00232
Li6 -0.01052 -0.00161 0.05266
Li7 -0.00163 0.00189 0.00016
Li8 0.00058 -0.00067 0.00472
Li9 0.00222 -0.00074 -0.01361
C1 0.02924 0.00362 -0.01596
C2 -0.03173 0.00041 0.00506
C3 -0.00113 0.00494 0.00427
C4 -0.00037 -0.00332 -0.00660
C5 0.00007 0.00029 0.00057
C6 -0.00159 -0.00109 0.00040
C7 -0.00437 0.00158 0.00882
C8 0.00919 -0.00160 -0.02328
C9 0.00344 -0.00035 -0.00386
C10 0.00502 -0.00329 -0.00709
C11 -0.00199 -0.00243 -0.00440
C12 0.00367 0.00344 -0.00355
Na1 0.00002 0.00004 -0.00116
Na2 -0.00373 -0.00358 -0.00273
Na3 0.00033 -0.00111 0.00018
Na4 -0.00098 -0.00194 0.00073
Na5 0.00405 0.00349 -0.00437
Na6 0.00061 0.00018 -0.00074
Na7 -0.00035 0.00016 -0.00149
Na8 0.00003 0.00125 0.00101
Na9 0.00057 -0.00082 -0.00151
Cu1 0.00008 -0.00079 -0.00154
Cu2 0.00064 -0.00099 0.00039
Cu3 -0.00120 0.00032 0.00038
Cu4 -0.00012 0.00070 -0.00023
Cu5 0.00013 0.00070 -0.00095
Cu6 -0.00008 -0.00097 0.00107
Cu7 0.00020 -0.00058 -0.00011
Cu8 -0.00018 0.00061 0.00051
Cu9 0.00014 0.00042 -0.00086
Cu10 0.00057 -0.00050 0.00055
Cu11 0.00037 0.00020 0.00114
Cu12 -0.00017 -0.00024 0.00029
Ga1 -0.00101 0.00023 0.00075
Ga2 0.00296 -0.00080 -0.00184
Ga3 -0.00178 -0.00190 -0.00042
Ga4 -0.00194 0.00105 0.00117
Ga5 0.00201 0.00000 -0.00105
Ga6 0.00031 -0.00046 -0.00013
Ga7 -0.00020 0.00056 0.00185
Ga8 0.00039 0.00247 0.00020
Ga9 -0.00024 -0.00042 -0.00029
In1 0.00056 0.00074 -0.00012
In2 -0.00042 0.00058 0.00138
In3 -0.00248 -0.00047 0.00052
In4 0.00020 0.00017 -0.00068
In5 0.00049 -0.00058 -0.00036
In6 -0.00057 -0.00089 -0.00061
In7 0.00106 0.00102 0.00191
In8 -0.00083 -0.00076 0.00031
In9 -0.00024 0.00072 0.00134

Li7 moved by 0.01500 0.00001 -0.00003
Li1 0.00001 -0.00105 -0.00024
Li2 0.00116 0.00018 0.00181
Li3 0.00189 -0.00473 0.00393
Li4 0.00186 -0.00114 -0.00110
Li5 0.00000 -0.00078 -0.00023
Li6 0.00145 0.00152 -0.00021
Li7 -0.04059 0.02091 0.00064
Li8 -0.00198 0.00018 -0.00112
Li9 0.00586 0.00047 0.00206
C1 0.03575 -0.00036 -0.01012
C2 -0.03612 -0.00109 0.00942
C3 -0.00137 0.00576 0.00439
C4 -0.00037 -0.00313 -0.00534
C5 -0.00015 0.00087 0.00152
C6 -0.00120 -0.00016 0.00055
C7 0.01044 -0.00482 -0.00086
C8 0.00433 -0.00521 -0.00859
C9 -0.00113 -0.00017 0.00044
C10 0.00224 0.00071 -0.00004
C11 0.00609 -0.00582 0.00455
C12 0.00580 -0.00063 0.00248
Na1 0.00030 -0.00016 0.00055
Na2 0.00027 0.00017 -0.00169
Na3 0.00125 -0.00178 0.00033
Na4 -0.00123 -0.00122 0.00074
Na5 0.00039 -0.00018 -0.00097
Na6 0.00061 0.00012 -0.00018
Na7 -0.00024 0.00003 -0.00111
Na8 -0.00127 0.00016 -0.00102
Na9 0.00022 -0.00033 0.00036
Cu1 0.00023 -0.00089 -0.00175
Cu2 0.00013 -0.00109 -0.00099
Cu3 -0.00103 0.00003 0.00102
Cu4 -0.00014 0.00068 -0.00047
Cu5 0.00019 0.00051 -0.00106
Cu6 -0.00006 -0.00127 0.00062
Cu7 0.00017 -0.00007 -0.00064
Cu8 -0.00016 0.00066 0.00054
Cu9 0.00005 0.00045 -0.00085
Cu10 0.00056 -0.00069 0.00033
Cu11 0.00026 0.00025 0.00073
Cu12 0.00015 -0.00049 0.00015
Ga1 -0.00082 0.00019 0.00050
Ga2 0.00276 -0.00044 -0.00148
Ga3 -0.00168 -0.00180 -0.00055
Ga4 -0.00220 0.00091 0.00132
Ga5 0.00200 0.00004 -0.00106
Ga6 0.00029 -0.00044 -0.00016
Ga7 -0.00036 0.00062 0.00195
Ga8 0.00063 0.00249 0.00001
Ga9 -0.00020 -0.00070 -0.00008
In1 0.00051 0.00078 -0.00014
In2 -0.00047 0.00067 0.00097
In3 0.00139 0.00033 0.00319
In4 0.00028 0.00021 -0.00106
In5 0.00020 -0.00091 -0.00040
In6 -0.00059 -0.00102 -0.00085
In7 0.00110 0.00079 0.00180
In8 -0.00106 -0.00083 -0.00041
In9 0.00356 0.00267 -0.00227

Li7 moved by -0.01500 -0.00001 0.00003
Li1 0.00130 -0.00041 -0.00070
Li2 0.00120 0.00044 0.00164
Li3 -0.00332 0.00496 -0.00141
Li4 0.00076 0.00005 -0.00013
Li5 -0.00142 -0.00023 -0.00101
Li6 -0.00093 -0.00022 -0.00104
Li7 0.03783 -0.01741 0.00182
Li8 0.00238 -0.00115 0.00269
Li9 -0.00661 -0.00041 0.00104
C1 0.03606 0.00002 -0.00945
C2 -0.03632 -0.00026 0.00948
C3 -0.00114 0.00508 0.00463
C4 -0.00019 -0.00384 -0.00538
C5 -0.00020 -0.00002 0.00109
C6 -0.00098 -0.00119 0.00162
C7 -0.02153 0.00830 0.01562
C8 0.00873 -0.00134 -0.01086
C9 -0.00067 -0.00052 0.00021
C10 0.00144 0.00182 0.00014
C11 -0.00423 0.00414 -0.00537
C12 -0.00396 0.00409 -0.00365
Na1 0.00028 -0.00022 0.00041
Na2 0.00037 0.00024 -0.00091
Na3 -0.00121 0.00111 0.00119
Na4 -0.00015 -0.00216 0.00106
Na5 0.00047 -0.00035 -0.00195
Na6 0.00061 0.00018 -0.00038
Na7 -0.00028 0.00019 -0.00115
Na8 -0.00004 0.00123 -0.00045
Na9 0.00017 -0.00027 0.00033
Cu1 -0.00014 -0.00067 -0.00134
Cu2 0.00099 -0.00100 0.00146
Cu3 -0.00129 0.00062 -0.00082
Cu4 -0.00017 0.00060 -0.00025
Cu5 0.00009 0.00093 -0.00084
Cu6 -0.00011 -0.00077 0.00126
Cu7 0.00026 -0.00112 0.00039
Cu8 -0.00016 0.00060 0.00013
Cu9 0.00020 0.00025 -0.00067
Cu10 0.00060 -0.00031 0.00051
Cu11 0.00042 0.00010 0.00114
Cu12 -0.00038 -0.00003 0.00018
Ga1 -0.00126 0.00023 0.00079
Ga2 0.00307 -0.00114 -0.00231
Ga3 -0.00209 -0.00200 -0.00068
Ga4 -0.00172 0.00119 0.00089
Ga5 0.00199 -0.00016 -0.00087
Ga6 0.00038 -0.00047 -0.00024
Ga7 -0.00008 0.00066 0.00138
Ga8 0.00011 0.00259 0.00008
Ga9 -0.00029 -0.00018 -0.00032
In1 0.00088 0.00084 -0.00008
In2 -0.00036 0.00061 0.00154
In3 -0.00665 -0.00144 -0.00320
In4 0.00028 0.00015 -0.00125
In5 0.00090 -0.00024 -0.00062
In6 -0.00047 -0.00080 -0.00071
In7 0.00100 0.00129 0.00167
In8 -0.00075 -0.00091 0.00020
In9 -0.00370 -0.00126 0.00324

Li7 moved by -0.00302 0.01469 0.00001
Li1 0.00153 0.00002 -0.00140
Li2 0.00147 0.00058 0.00145
Li3 -0.00740 0.00745 -0.00342
Li4 0.00085 0.00025 -0.00020
Li5 -0.00123 0.00032 -0.00119
Li6 -0.00081 -0.00085 -0.00079
Li7 0.02564 -0.03782 0.00533
Li8 0.00116 -0.00338 0.00158
Li9 -0.00198 -0.00173 0.00118
C1 0.03613 0.00006 -0.00908
C2 -0.03630 -0.00009 0.00985
C3 -0.00128 0.00480 0.00457
C4 -0.00033 -0.00420 -0.00529
C5 -0.00014 -0.00017 0.00113
C6 -0.00102 -0.00135 0.00167
C7 -0.01692 0.01620 0.01835
C8 0.00774 -0.00280 -0.01307
C9 -0.00064 -0.00051 0.00006
C10 0.00122 0.00209 -0.00008
C11 -0.00343 0.00689 -0.00596
C12 -0.00337 0.00615 -0.00416
Na1 0.00030 -0.00020 0.00029
Na2 0.00031 0.00018 -0.00075
Na3 -0.00199 0.00143 0.00136
Na4 0.00073 0.00222 0.00139
Na5 0.00047 -0.00042 -0.00219
Na6 0.00062 0.00017 -0.00039
Na7 -0.00028 0.00032 -0.00121
Na8 -0.00034 0.00207 -0.00001
Na9 0.00019 -0.00030 0.00037
Cu1 0.00013 -0.00078 -0.00163
Cu2 0.00024 -0.00060 0.00083
Cu3 -0.00125 0.00044 0.00042
Cu4 -0.00009 0.00073 -0.00030
Cu5 0.00016 0.00073 -0.00066
Cu6 -0.00035 -0.00075 0.00062
Cu7 -0.00027 -0.00090 0.00017
Cu8 -0.00018 0.00057 0.00031
Cu9 0.00010 0.00035 -0.00081
Cu10 0.00041 -0.00061 0.00040
Cu11 0.00023 0.00027 0.00096
Cu12 -0.00042 -0.00039 0.00015
Ga1 -0.00107 0.00014 0.00061
Ga2 0.00231 -0.00102 -0.00217
Ga3 -0.00177 -0.00184 -0.00059
Ga4 -0.00206 0.00106 0.00081
Ga5 0.00216 -0.00017 -0.00106
Ga6 0.00027 -0.00042 -0.00008
Ga7 -0.00026 0.00067 0.00159
Ga8 0.00006 0.00263 0.00028
Ga9 -0.00020 -0.00036 -0.00064
In1 0.00057 0.00084 0.00000
In2 -0.00013 0.00092 0.00161
In3 -0.00098 0.00070 0.00049
In4 0.00027 0.00016 -0.00112
In5 0.00066 -0.00045 -0.00060
In6 -0.00064 -0.00090 -0.00073
In7 0.00118 0.00097 0.00178
In8 -0.00093 -0.00076 -0.00011
In9 0.00098 0.00137 -0.00010

Li7 moved by 0.00302 -0.01469 -0.00001
Li1 -0.00022 -0.00148 0.00047
Li2 0.00089 0.00005 0.00200
Li3 0.00576 -0.00712 0.00586
Li4 0.00178 -0.00135 -0.00103
Li5 -0.00019 -0.00132 -0.00005
Li6 0.00134 0.00214 -0.00047
Li7 -0.02775 0.04137 -0.00357
Li8 -0.00079 0.00238 -0.00003
Li9 0.00114 0.00174 0.00190
C1 0.03569 -0.00040 -0.01049
C2 -0.03613 -0.00127 0.00905
C3 -0.00123 0.00604 0.00444
C4 -0.00023 -0.00277 -0.00543
C5 -0.00022 0.00102 0.00148
C6 -0.00116 0.00000 0.00050
C7 0.00548 -0.01247 -0.00336
C8 0.00527 -0.00379 -0.00639
C9 -0.00116 -0.00018 0.00060
C10 0.00246 0.00043 0.00018
C11 0.00517 -0.00840 0.00501
C12 0.00541 -0.00303 0.00334
Na1 0.00029 -0.00017 0.00067
Na2 0.00033 0.00023 -0.00185
Na3 0.00206 -0.00210 0.00016
Na4 -0.00214 -0.00571 0.00041
Na5 0.00039 -0.00011 -0.00074
Na6 0.00060 0.00014 -0.00017
Na7 -0.00024 -0.00010 -0.00106
Na8 -0.00098 -0.00067 -0.00146
Na9 0.00020 -0.00030 0.00032
Cu1 -0.00004 -0.00078 -0.00147
Cu2 0.00087 -0.00149 -0.00037
Cu3 -0.00107 0.00021 -0.00022
Cu4 -0.00022 0.00054 -0.00042
Cu5 0.00011 0.00071 -0.00124
Cu6 0.00019 -0.00130 0.00126
Cu7 0.00070 -0.00030 -0.00041
Cu8 -0.00015 0.00069 0.00037
Cu9 0.00016 0.00035 -0.00071
Cu10 0.00076 -0.00039 0.00044
Cu11 0.00045 0.00008 0.00091
Cu12 0.00020 -0.00014 0.00017
Ga1 -0.00100 0.00028 0.00068
Ga2 0.00353 -0.00056 -0.00162
Ga3 -0.00200 -0.00197 -0.00063
Ga4 -0.00186 0.00105 0.00141
Ga5 0.00183 0.00004 -0.00087
Ga6 0.00039 -0.00048 -0.00032
Ga7 -0.00018 0.00061 0.00174
Ga8 0.00069 0.00245 -0.00017
Ga9 -0.00029 -0.00052 0.00023
In1 0.00082 0.00078 -0.00021
In2 -0.00070 0.00036 0.00090
In3 -0.00416 -0.00171 -0.00033
In4 0.00029 0.00021 -0.00119
In5 0.00045 -0.00070 -0.00041
In6 -0.00042 -0.00092 -0.00084
In7 0.00092 0.00111 0.00169
In8 -0.00088 -0.00098 -0.00010
In9 -0.00122 -0.00006 0.00125

Li7 moved by -0.00187 -0.00097 0.01485
Li1 -0.00008 -0.00168 0.00037
Li2 0.00120 0.00023 0.00089
Li3 0.00248 -0.00358 0.00010
Li4 0.00078 0.00025 -0.00012
Li5 -0.00021 -0.00128 0.00031
Li6 0.00025 0.00108 0.00068
Li7 0.00148 0.00636 -0.04341
Li8 -0.00142 0.00006 0.01124
Li9 -0.00099 -0.00009 -0.00108
C1 0.03590 0.00014 -0.01140
C2 -0.03602 -0.00014 0.00769
C3 -0.00112 0.00483 0.00527
C4 -0.00031 -0.00258 -0.00494
C5 0.00001 0.00021 0.00036
C6 -0.00132 -0.00011 -0.00012
C7 -0.01174 0.00552 0.02343
C8 0.00510 -0.00218 -0.01120
C9 -0.00090 -0.00085 -0.00062
C10 0.00171 0.00078 -0.00193
C11 0.00444 -0.00478 0.00770
C12 0.00331 0.00025 0.00621
Na1 0.00031 -0.00022 0.00141
Na2 0.00035 0.00046 0.00019
Na3 0.00035 -0.00053 -0.00129
Na4 -0.00100 -0.00224 -0.00099
Na5 0.00044 -0.00038 0.00007
Na6 0.00063 0.00013 0.00054
Na7 -0.00025 0.00004 -0.00025
Na8 -0.00032 0.00165 -0.00067
Na9 0.00017 -0.00023 0.00128
Cu1 -0.00010 -0.00085 -0.00154
Cu2 0.00013 -0.00115 0.00040
Cu3 -0.00126 0.00032 -0.00011
Cu4 -0.00027 0.00053 -0.00045
Cu5 0.00019 0.00085 -0.00098
Cu6 -0.00016 -0.00097 0.00074
Cu7 0.00041 -0.00060 -0.00022
Cu8 -0.00011 0.00074 0.00026
Cu9 0.00016 0.00028 -0.00085
Cu10 0.00059 -0.00045 0.00053
Cu11 0.00025 0.00010 0.00113
Cu12 -0.00017 -0.00033 -0.00096
Ga1 -0.00117 0.00021 0.00058
Ga2 0.00273 -0.00009 -0.00167
Ga3 -0.00206 -0.00187 -0.00076
Ga4 -0.00201 0.00112 0.00086
Ga5 0.00208 -0.00013 -0.00098
Ga6 0.00041 -0.00050 -0.00030
Ga7 -0.00031 0.00059 0.00132
Ga8 0.00032 0.00255 0.00081
Ga9 0.00008 -0.00023 0.00027
In1 0.00085 0.00090 -0.00018
In2 -0.00058 0.00031 0.00125
In3 0.00205 0.00103 0.00545
In4 0.00030 0.00015 -0.00137
In5 0.00103 -0.00015 -0.00081
In6 -0.00050 -0.00088 -0.00099
In7 0.00108 0.00106 0.00165
In8 -0.00082 -0.00093 -0.00029
In9 -0.00635 -0.00276 0.00733

Li7 moved by 0.00187 0.00097 -0.01485
Li1 0.00140 0.00021 -0.00130
Li2 0.00115 0.00038 0.00257
Li3 -0.00395 0.00377 0.00247
Li4 0.00185 -0.00134 -0.00111
Li5 -0.00121 0.00027 -0.00156
Li6 0.00027 0.00020 -0.00194
Li7 -0.00447 -0.00240 0.04577
Li8 0.00174 -0.00103 -0.00931
Li9 0.00013 0.00010 0.00414
C1 0.03592 -0.00048 -0.00817
C2 -0.03640 -0.00120 0.01120
C3 -0.00139 0.00601 0.00375
C4 -0.00025 -0.00439 -0.00577
C5 -0.00037 0.00064 0.00224
C6 -0.00086 -0.00124 0.00229
C7 0.00089 -0.00228 -0.00891
C8 0.00791 -0.00438 -0.00828
C9 -0.00090 0.00016 0.00128
C10 0.00196 0.00174 0.00202
C11 -0.00257 0.00316 -0.00865
C12 -0.00133 0.00293 -0.00714
Na1 0.00028 -0.00016 -0.00044
Na2 0.00029 -0.00005 -0.00278
Na3 -0.00033 -0.00010 0.00281
Na4 -0.00038 -0.00113 0.00279
Na5 0.00042 -0.00015 -0.00299
Na6 0.00059 0.00018 -0.00110
Na7 -0.00027 0.00019 -0.00201
Na8 -0.00100 -0.00025 -0.00081
Na9 0.00023 -0.00037 -0.00059
Cu1 0.00019 -0.00071 -0.00155
Cu2 0.00099 -0.00094 0.00006
Cu3 -0.00105 0.00034 0.00029
Cu4 -0.00005 0.00074 -0.00028
Cu5 0.00009 0.00059 -0.00092
Cu6 0.00000 -0.00108 0.00112
Cu7 0.00003 -0.00060 -0.00001
Cu8 -0.00022 0.00052 0.00041
Cu9 0.00009 0.00042 -0.00067
Cu10 0.00058 -0.00055 0.00031
Cu11 0.00043 0.00024 0.00073
Cu12 -0.00006 -0.00020 0.00133
Ga1 -0.00091 0.00020 0.00072
Ga2 0.00310 -0.00150 -0.00212
Ga3 -0.00170 -0.00194 -0.00047
Ga4 -0.00190 0.00099 0.00136
Ga5 0.00191 0.00000 -0.00094
Ga6 0.00026 -0.00041 -0.00011
Ga7 -0.00013 0.00069 0.00201
Ga8 0.00042 0.00254 -0.00071
Ga9 -0.00058 -0.00065 -0.00067
In1 0.00054 0.00073 -0.00004
In2 -0.00025 0.00098 0.00127
In3 -0.00735 -0.00212 -0.00542
In4 0.00026 0.00021 -0.00094
In5 0.00007 -0.00101 -0.00021
In6 -0.00057 -0.00094 -0.00058
In7 0.00102 0.00102 0.00182
In8 -0.00099 -0.00081 0.00007
In9 0.00642 0.00425 -0.00647

Li8 moved by 0.01500 0.00001 -0.00003
Li1 -0.00116 0.00057 -0.00007
Li2 0.00120 0.00022 0.00179
Li3 -0.00086 0.00003 0.00248
Li4 0.00272 -0.00087 -0.00148
Li5 0.00124 -0.00070 0.00072
Li6 0.00955 0.00022 0.00014
Li7 -0.00362 0.00256 -0.00036
Li8 -0.04540 0.00032 -0.00212
Li9 0.00198 0.00076 0.00233
C1 0.03305 0.00042 -0.01061
C2 -0.02255 0.00442 0.00367
C3 -0.00152 0.00543 0.00435
C4 -0.00057 -0.00374 -0.00538
C5 -0.00022 0.00038 0.00169
C6 -0.00123 -0.00071 0.00053
C7 0.00090 -0.00187 0.00924
C8 0.00790 -0.00338 -0.00758
C9 -0.00453 -0.00066 0.00169
C10 0.01740 0.00646 0.00244
C11 0.00012 0.00027 0.00085
C12 0.00588 -0.00229 -0.00265
Na1 0.00030 -0.00022 -0.00044
Na2 0.00096 -0.00357 -0.00515
Na3 0.00060 -0.00065 0.00033
Na4 -0.00121 -0.00212 0.00066
Na5 0.00170 -0.00378 0.00448
Na6 0.00056 0.00023 -0.00026
Na7 -0.00008 0.00149 -0.00109
Na8 -0.00211 0.00136 -0.00150
Na9 0.00035 -0.00034 0.00130
Cu1 0.00004 -0.00079 -0.00156
Cu2 0.00053 -0.00105 0.00011
Cu3 -0.00118 0.00030 0.00012
Cu4 -0.00016 0.00066 -0.00037
Cu5 0.00013 0.00071 -0.00097
Cu6 -0.00007 -0.00105 0.00096
Cu7 0.00023 -0.00055 -0.00014
Cu8 -0.00015 0.00063 0.00037
Cu9 0.00011 0.00037 -0.00074
Cu10 0.00059 -0.00046 0.00043
Cu11 0.00033 0.00017 0.00095
Cu12 -0.00012 -0.00027 0.00013
Ga1 -0.00101 0.00022 0.00056
Ga2 0.00295 -0.00072 -0.00185
Ga3 -0.00191 -0.00188 -0.00063
Ga4 -0.00196 0.00104 0.00112
Ga5 0.00199 -0.00005 -0.00097
Ga6 0.00032 -0.00045 -0.00023
Ga7 -0.00020 0.00042 0.00171
Ga8 0.00046 0.00269 0.00001
Ga9 -0.00024 -0.00048 -0.00017
In1 0.00071 0.00084 -0.00013
In2 -0.00041 0.00064 0.00122
In3 -0.00262 -0.00062 0.00002
In4 0.00028 0.00025 -0.00114
In5 0.00052 -0.00058 -0.00048
In6 -0.00052 -0.00091 -0.00077
In7 0.00102 0.00101 0.00180
In8 -0.00085 -0.00081 -0.00019
In9 -0.00018 0.00052 0.00065

Li8 moved by -0.01500 -0.00001 0.00003
Li1 0.00249 -0.00198 -0.00086
Li2 0.00116 0.00039 0.00167
Li3 -0.00059 0.00015 0.00005
Li4 -0.00010 -0.00022 0.00025
Li5 -0.00266 -0.00032 -0.00197
Li6 -0.00898 0.00112 -0.00136
Li7 0.00074 0.00147 0.00335
Li8 0.04568 -0.00142 0.00322
Li9 -0.00282 -0.00073 0.00072
C1 0.03869 -0.00069 -0.00901
C2 -0.05010 -0.00625 0.01568
C3 -0.00098 0.00541 0.00467
C4 0.00000 -0.00322 -0.00534
C5 -0.00012 0.00047 0.00092
C6 -0.00094 -0.00063 0.00163
C7 -0.01154 0.00486 0.00513
C8 0.00496 -0.00299 -0.01213
C9 0.00276 0.00005 -0.00107
C10 -0.01340 -0.00364 -0.00190
C11 0.00167 -0.00178 -0.00208
C12 -0.00397 0.00558 0.00135
Na1 0.00029 -0.00015 0.00141
Na2 -0.00027 0.00400 0.00256
Na3 -0.00057 0.00001 0.00119
Na4 -0.00018 -0.00127 0.00114
Na5 -0.00090 0.00325 -0.00737
Na6 0.00067 0.00008 -0.00030
Na7 -0.00044 -0.00127 -0.00118
Na8 0.00079 0.00002 0.00003
Na9 0.00005 -0.00027 -0.00062
Cu1 0.00005 -0.00077 -0.00154
Cu2 0.00059 -0.00104 0.00035
Cu3 -0.00114 0.00036 0.00008
Cu4 -0.00015 0.00061 -0.00035
Cu5 0.00015 0.00074 -0.00093
Cu6 -0.00009 -0.00100 0.00092
Cu7 0.00021 -0.00064 -0.00011
Cu8 -0.00018 0.00063 0.00031
Cu9 0.00014 0.00033 -0.00078
Cu10 0.00058 -0.00055 0.00041
Cu11 0.00035 0.00018 0.00092
Cu12 -0.00010 -0.00025 0.00020
Ga1 -0.00106 0.00020 0.00073
Ga2 0.00289 -0.00087 -0.00194
Ga3 -0.00186 -0.00193 -0.00060
Ga4 -0.00195 0.00106 0.00110
Ga5 0.00200 -0.00007 -0.00096
Ga6 0.00034 -0.00046 -0.00018
Ga7 -0.00025 0.00086 0.00162
Ga8 0.00028 0.00240 0.00009
Ga9 -0.00025 -0.00040 -0.00024
In1 0.00067 0.00079 -0.00009
In2 -0.00042 0.00064 0.00130
In3 -0.00255 -0.00043 0.00009
In4 0.00027 0.00012 -0.00117
In5 0.00057 -0.00058 -0.00053
In6 -0.00055 -0.00091 -0.00079
In7 0.00108 0.00107 0.00167
In8 -0.00096 -0.00093 -0.00002
In9 -0.00002 0.00081 0.00046

Li8 moved by -0.00302 0.01469 0.00001
Li1 0.00231 0.00751 -0.00129
Li2 0.00120 0.00053 0.00145
Li3 -0.00061 0.00039 -0.00049
Li4 0.00117 0.00150 -0.00049
Li5 -0.00157 0.00127 -0.00110
Li6 -0.00145 -0.00327 -0.00085
Li7 -0.00034 -0.00084 0.00233
Li8 0.01028 -0.05225 0.00399
Li9 -0.00227 -0.00231 0.00118
C1 0.03225 0.00123 -0.00935
C2 -0.03084 0.00721 0.00854
C3 -0.00117 0.00423 0.00474
C4 -0.00067 -0.00526 -0.00510
C5 0.00000 -0.00125 0.00102
C6 -0.00073 -0.00275 0.00169
C7 -0.00958 0.00821 0.00591
C8 0.00600 0.00104 -0.01255
C9 -0.00021 -0.00329 0.00055
C10 0.00324 0.01777 0.00297
C11 0.00099 0.00471 -0.00016
C12 -0.00153 0.00424 -0.00111
Na1 0.00039 -0.00019 -0.00029
Na2 -0.00289 0.00325 0.00506
Na3 -0.00059 0.00041 0.00168
Na4 -0.00015 -0.00073 0.00181
Na5 -0.00289 0.00057 -0.00868
Na6 0.00057 0.00031 -0.00039
Na7 -0.00011 0.00146 -0.00110
Na8 0.00001 0.00622 -0.00134
Na9 0.00026 -0.00035 0.00130
Cu1 0.00007 -0.00079 -0.00156
Cu2 0.00056 -0.00100 0.00039
Cu3 -0.00115 0.00039 0.00014
Cu4 -0.00014 0.00065 -0.00034
Cu5 0.00013 0.00076 -0.00088
Cu6 -0.00009 -0.00097 0.00091
Cu7 0.00017 -0.00064 -0.00011
Cu8 -0.00016 0.00060 0.00026
Cu9 0.00014 0.00035 -0.00078
Cu10 0.00056 -0.00054 0.00042
Cu11 0.00032 0.00020 0.00101
Cu12 -0.00007 -0.00024 0.00014
Ga1 -0.00101 0.00021 0.00060
Ga2 0.00286 -0.00090 -0.00192
Ga3 -0.00187 -0.00192 -0.00064
Ga4 -0.00196 0.00105 0.00111
Ga5 0.00201 -0.00010 -0.00100
Ga6 0.00030 -0.00044 -0.00022
Ga7 -0.00021 0.00048 0.00163
Ga8 0.00027 0.00237 0.00010
Ga9 -0.00024 -0.00043 -0.00021
In1 0.00072 0.00083 -0.00011
In2 -0.00037 0.00068 0.00134
In3 -0.00250 -0.00017 -0.00016
In4 0.00027 0.00025 -0.00106
In5 0.00063 -0.00054 -0.00056
In6 -0.00055 -0.00089 -0.00077
In7 0.00108 0.00106 0.00178
In8 -0.00087 -0.00082 -0.00022
In9 0.00002 0.00093 0.00064

Li8 moved by 0.00302 -0.01469 -0.00001
Li1 -0.00105 -0.00917 0.00038
Li2 0.00116 0.00008 0.00201
Li3 -0.00084 -0.00021 0.00302
Li4 0.00145 -0.00259 -0.00075
Li5 0.00017 -0.00228 -0.00014
Li6 0.00196 0.00454 -0.00040
Li7 -0.00253 0.00487 0.00069
Li8 -0.00983 0.05127 -0.00217
Li9 0.00144 0.00233 0.00191
C1 0.03952 -0.00153 -0.01022
C2 -0.04169 -0.00879 0.01050
C3 -0.00134 0.00661 0.00428
C4 0.00012 -0.00171 -0.00561
C5 -0.00035 0.00209 0.00159
C6 -0.00145 0.00141 0.00047
C7 -0.00123 -0.00513 0.00829
C8 0.00684 -0.00732 -0.00724
C9 -0.00154 0.00264 0.00007
C10 0.00061 -0.01507 -0.00259
C11 0.00069 -0.00624 -0.00110
C12 0.00363 -0.00116 -0.00033
Na1 0.00020 -0.00019 0.00125
Na2 0.00348 -0.00284 -0.00755
Na3 0.00062 -0.00106 -0.00017
Na4 -0.00124 -0.00266 -0.00002
Na5 0.00376 -0.00106 0.00582
Na6 0.00065 -0.00001 -0.00017
Na7 -0.00042 -0.00123 -0.00116
Na8 -0.00130 -0.00471 -0.00015
Na9 0.00014 -0.00025 -0.00062
Cu1 0.00002 -0.00077 -0.00154
Cu2 0.00056 -0.00109 0.00008
Cu3 -0.00118 0.00027 0.00006
Cu4 -0.00017 0.00062 -0.00038
Cu5 0.00015 0.00069 -0.00102
Cu6 -0.00008 -0.00108 0.00097
Cu7 0.00026 -0.00054 -0.00013
Cu8 -0.00017 0.00066 0.00042
Cu9 0.00011 0.00036 -0.00074
Cu10 0.00060 -0.00046 0.00042
Cu11 0.00036 0.00014 0.00086
Cu12 -0.00016 -0.00029 0.00020
Ga1 -0.00107 0.00021 0.00069
Ga2 0.00298 -0.00069 -0.00188
Ga3 -0.00189 -0.00188 -0.00059
Ga4 -0.00195 0.00105 0.00110
Ga5 0.00198 -0.00003 -0.00093
Ga6 0.00036 -0.00047 -0.00019
Ga7 -0.00023 0.00080 0.00170
Ga8 0.00048 0.00271 0.00000
Ga9 -0.00025 -0.00045 -0.00020
In1 0.00067 0.00080 -0.00010
In2 -0.00046 0.00060 0.00118
In3 -0.00267 -0.00087 0.00027
In4 0.00029 0.00012 -0.00124
In5 0.00047 -0.00062 -0.00045
In6 -0.00051 -0.00093 -0.00079
In7 0.00102 0.00103 0.00169
In8 -0.00094 -0.00092 0.00001
In9 -0.00023 0.00040 0.00048

Li8 moved by -0.00187 -0.00097 0.01485
Li1 0.00113 -0.00255 -0.00343
Li2 0.00113 0.00020 0.00187
Li3 -0.00045 -0.00034 0.00240
Li4 0.00211 -0.00088 -0.00213
Li5 -0.00191 -0.00083 -0.00328
Li6 -0.00015 0.00121 -0.00452
Li7 -0.00304 0.00253 0.01159
Li8 0.00320 0.00555 -0.05352
Li9 0.00013 0.00004 0.00287
C1 0.04032 -0.00202 -0.01076
C2 -0.04654 -0.00228 0.02323
C3 -0.00142 0.00585 0.00478
C4 -0.00007 -0.00361 -0.00420
C5 -0.00036 0.00065 0.00198
C6 -0.00094 0.00015 0.00181
C7 -0.00488 0.00103 0.00992
C8 0.00865 -0.00625 -0.00272
C9 -0.00324 -0.00361 0.00062
C10 0.00555 0.00536 0.00947
C11 0.00139 -0.00096 0.00213
C12 -0.00112 0.00301 0.00510
Na1 0.00027 -0.00033 0.00210
Na2 -0.00304 0.00624 0.00226
Na3 -0.00032 0.00007 0.00128
Na4 -0.00033 -0.00131 0.00131
Na5 0.00587 -0.00569 0.00566
Na6 0.00064 0.00007 0.00017
Na7 -0.00024 -0.00045 -0.00090
Na8 -0.00126 -0.00056 -0.00238
Na9 0.00023 0.00001 0.00150
Cu1 0.00001 -0.00076 -0.00153
Cu2 0.00049 -0.00110 0.00006
Cu3 -0.00111 0.00033 -0.00014
Cu4 -0.00019 0.00058 -0.00049
Cu5 0.00014 0.00074 -0.00095
Cu6 -0.00011 -0.00107 0.00079
Cu7 0.00024 -0.00060 -0.00017
Cu8 -0.00014 0.00064 0.00019
Cu9 0.00010 0.00029 -0.00067
Cu10 0.00060 -0.00052 0.00029
Cu11 0.00030 0.00016 0.00072
Cu12 -0.00006 -0.00028 0.00010
Ga1 -0.00106 0.00019 0.00057
Ga2 0.00285 -0.00079 -0.00194
Ga3 -0.00199 -0.00189 -0.00079
Ga4 -0.00198 0.00106 0.00107
Ga5 0.00198 -0.00011 -0.00088
Ga6 0.00035 -0.00046 -0.00027
Ga7 -0.00023 0.00077 0.00149
Ga8 0.00037 0.00257 -0.00014
Ga9 -0.00026 -0.00046 -0.00011
In1 0.00083 0.00090 -0.00012
In2 -0.00041 0.00071 0.00112
In3 -0.00274 -0.00057 -0.00045
In4 0.00030 0.00019 -0.00163
In5 0.00062 -0.00056 -0.00066
In6 -0.00049 -0.00093 -0.00095
In7 0.00104 0.00105 0.00159
In8 -0.00086 -0.00100 -0.00046
In9 0.00008 0.00064 0.00002

Li8 moved by 0.00187 0.00097 -0.01485
Li1 0.00019 0.00114 0.00248
Li2 0.00122 0.00042 0.00159
Li3 -0.00101 0.00052 0.00013
Li4 0.00051 -0.00022 0.00090
Li5 0.00049 -0.00018 0.00203
Li6 0.00064 0.00007 0.00325
Li7 0.00024 0.00147 -0.00894
Li8 -0.00254 -0.00627 0.05500
Li9 -0.00097 -0.00002 0.00021
C1 0.03145 0.00169 -0.00885
C2 -0.02639 0.00038 -0.00371
C3 -0.00108 0.00499 0.00424
C4 -0.00050 -0.00336 -0.00651
C5 0.00001 0.00020 0.00063
C6 -0.00124 -0.00149 0.00036
C7 -0.00589 0.00206 0.00425
C8 0.00440 -0.00025 -0.01686
C9 0.00147 0.00295 -0.00002
C10 -0.00171 -0.00264 -0.00904
C11 0.00031 -0.00052 -0.00339
C12 0.00305 0.00025 -0.00641
Na1 0.00032 -0.00005 -0.00114
Na2 0.00362 -0.00572 -0.00483
Na3 0.00035 -0.00071 0.00025
Na4 -0.00106 -0.00208 0.00050
Na5 -0.00489 0.00506 -0.00851
Na6 0.00058 0.00023 -0.00073
Na7 -0.00028 0.00066 -0.00137
Na8 -0.00005 0.00194 0.00092
Na9 0.00016 -0.00061 -0.00082
Cu1 0.00008 -0.00079 -0.00156
Cu2 0.00063 -0.00099 0.00041
Cu3 -0.00121 0.00033 0.00035
Cu4 -0.00013 0.00070 -0.00023
Cu5 0.00013 0.00070 -0.00096
Cu6 -0.00006 -0.00098 0.00109
Cu7 0.00019 -0.00059 -0.00008
Cu8 -0.00019 0.00062 0.00049
Cu9 0.00015 0.00041 -0.00085
Cu10 0.00056 -0.00048 0.00055
Cu11 0.00039 0.00019 0.00115
Cu12 -0.00017 -0.00024 0.00024
Ga1 -0.00101 0.00023 0.00072
Ga2 0.00298 -0.00080 -0.00186
Ga3 -0.00178 -0.00192 -0.00044
Ga4 -0.00193 0.00105 0.00115
Ga5 0.00201 -0.00002 -0.00105
Ga6 0.00031 -0.00044 -0.00013
Ga7 -0.00021 0.00052 0.00184
Ga8 0.00038 0.00251 0.00024
Ga9 -0.00023 -0.00041 -0.00030
In1 0.00055 0.00073 -0.00009
In2 -0.00042 0.00057 0.00140
In3 -0.00242 -0.00047 0.00057
In4 0.00026 0.00018 -0.00067
In5 0.00048 -0.00060 -0.00035
In6 -0.00058 -0.00089 -0.00061
In7 0.00107 0.00104 0.00188
In8 -0.00095 -0.00074 0.00025
In9 -0.00029 0.00069 0.00110

Li9 moved by 0.01500 0.00001 -0.00003
Li1 0.00123 -0.00034 -0.00077
Li2 0.00132 0.00023 0.00185
Li3 0.00132 0.00246 -0.00188
Li4 0.00019 0.00019 -0.00027
Li5 -0.00147 0.00013 -0.00132
Li6 -0.00256 0.00046 -0.00369
Li7 0.00476 0.00168 0.00165
Li8 0.00259 -0.00190 0.00158
Li9 -0.04931 -0.02490 0.00029
C1 0.03615 0.00002 -0.00953
C2 -0.03631 -0.00011 0.00925
C3 -0.00108 0.00532 0.00466
C4 -0.00017 -0.00374 -0.00523
C5 0.00002 -0.00027 0.00075
C6 -0.00117 -0.00118 0.00145
C7 0.00551 0.00983 0.01395
C8 0.01581 0.00036 -0.00731
C9 -0.00066 -0.00069 0.00026
C10 0.00119 0.00208 0.00006
C11 0.02046 0.00786 -0.00432
C12 -0.00198 0.00231 -0.00283
Na1 0.00029 -0.00020 0.00054
Na2 0.00036 0.00022 -0.00033
Na3 -0.00085 0.00115 0.00115
Na4 -0.00037 -0.00133 0.00098
Na5 0.00048 -0.00032 -0.00181
Na6 0.00061 0.00018 -0.00024
Na7 -0.00029 0.00017 -0.00105
Na8 0.00030 0.00124 -0.00059
Na9 0.00016 -0.00028 0.00043
Cu1 0.00000 -0.00071 -0.00133
Cu2 0.00075 -0.00110 0.00063
Cu3 -0.00109 0.00053 -0.00089
Cu4 -0.00016 0.00055 -0.00029
Cu5 0.00009 0.00087 -0.00086
Cu6 -0.00008 -0.00084 0.00129
Cu7 0.00033 -0.00088 0.00025
Cu8 -0.00016 0.00064 0.00016
Cu9 0.00023 0.00018 -0.00055
Cu10 0.00054 -0.00037 0.00056
Cu11 0.00046 0.00012 0.00103
Cu12 0.00000 -0.00030 0.00043
Ga1 -0.00118 0.00018 0.00086
Ga2 0.00294 -0.00082 -0.00216
Ga3 -0.00201 -0.00199 -0.00069
Ga4 -0.00169 0.00113 0.00094
Ga5 0.00197 -0.00020 -0.00087
Ga6 0.00039 -0.00046 -0.00029
Ga7 -0.00008 0.00069 0.00142
Ga8 0.00013 0.00250 0.00023
Ga9 -0.00035 -0.00017 -0.00021
In1 0.00087 0.00084 -0.00003
In2 -0.00042 0.00063 0.00148
In3 -0.00141 -0.00112 -0.00131
In4 0.00030 0.00016 -0.00130
In5 0.00077 -0.00048 -0.00046
In6 -0.00048 -0.00080 -0.00072
In7 0.00098 0.00124 0.00170
In8 -0.00075 -0.00090 0.00007
In9 0.00253 0.00025 0.00303

Li9 moved by -0.01500 -0.00001 0.00003
Li1 0.00007 -0.00112 -0.00016
Li2 0.00103 0.00039 0.00160
Li3 -0.00276 -0.00224 0.00437
Li4 0.00243 -0.00128 -0.00096
Li5 0.00006 -0.00114 0.00007
Li6 0.00311 0.00081 0.00235
Li7 -0.00771 0.00231 0.00124
Li8 -0.00221 0.00091 0.00005
Li9 0.04828 0.02484 0.00190
C1 0.03566 -0.00036 -0.01004
C2 -0.03612 -0.00124 0.00964
C3 -0.00143 0.00552 0.00436
C4 -0.00039 -0.00323 -0.00548
C5 -0.00037 0.00111 0.00185
C6 -0.00101 -0.00016 0.00071
C7 -0.01533 -0.00641 0.00092
C8 -0.00254 -0.00673 -0.01216
C9 -0.00114 0.00001 0.00040
C10 0.00248 0.00045 0.00004
C11 -0.01956 -0.00985 0.00377
C12 0.00373 0.00102 0.00163
Na1 0.00030 -0.00017 0.00043
Na2 0.00028 0.00019 -0.00226
Na3 0.00090 -0.00176 0.00037
Na4 -0.00101 -0.00207 0.00082
Na5 0.00038 -0.00021 -0.00111
Na6 0.00061 0.00013 -0.00032
Na7 -0.00023 0.00005 -0.00121
Na8 -0.00161 0.00016 -0.00088
Na9 0.00023 -0.00032 0.00026
Cu1 0.00010 -0.00085 -0.00177
Cu2 0.00037 -0.00099 -0.00016
Cu3 -0.00124 0.00013 0.00109
Cu4 -0.00015 0.00073 -0.00043
Cu5 0.00018 0.00057 -0.00104
Cu6 -0.00009 -0.00120 0.00059
Cu7 0.00010 -0.00031 -0.00050
Cu8 -0.00017 0.00062 0.00052
Cu9 0.00002 0.00052 -0.00097
Cu10 0.00063 -0.00063 0.00028
Cu11 0.00022 0.00023 0.00083
Cu12 -0.00023 -0.00023 -0.00012
Ga1 -0.00089 0.00023 0.00042
Ga2 0.00290 -0.00078 -0.00164
Ga3 -0.00175 -0.00182 -0.00054
Ga4 -0.00222 0.00097 0.00127
Ga5 0.00202 0.00007 -0.00106
Ga6 0.00027 -0.00045 -0.00012
Ga7 -0.00036 0.00060 0.00192
Ga8 0.00062 0.00259 -0.00013
Ga9 -0.00015 -0.00071 -0.00020
In1 0.00051 0.00078 -0.00019
In2 -0.00041 0.00065 0.00104
In3 -0.00375 0.00008 0.00139
In4 0.00025 0.00021 -0.00101
In5 0.00032 -0.00068 -0.00055
In6 -0.00059 -0.00102 -0.00084
In7 0.00112 0.00084 0.00177
In8 -0.00106 -0.00084 -0.00028
In9 -0.00274 0.00108 -0.00196

Li9 moved by -0.00302 0.01469 0.00001
Li1 0.00091 -0.00010 -0.00086
Li2 0.00047 0.00113 0.00060
Li3 0.00245 0.00126 -0.00157
Li4 0.00126 0.00070 0.00023
Li5 -0.00074 0.00035 -0.00135
Li6 0.00078 -0.00290 0.00041
Li7 -0.00223 0.00043 0.00128
Li8 0.00043 -0.00238 0.00063
Li9 -0.01491 -0.02954 0.00171
C1 0.03598 0.00004 -0.00943
C2 -0.03627 -0.00027 0.01003
C3 -0.00079 0.00389 0.00479
C4 -0.00019 -0.00448 -0.00529
C5 -0.00019 -0.00004 0.00102
C6 -0.00112 -0.00118 0.00135
C7 -0.00254 0.00673 0.01011
C8 0.01011 0.00127 -0.00809
C9 -0.00060 -0.00048 -0.00029
C10 0.00146 0.00190 -0.00037
C11 0.00406 0.01376 -0.00251
C12 0.00181 -0.00030 -0.00196
Na1 0.00031 -0.00019 0.00041
Na2 0.00037 0.00014 -0.00057
Na3 0.00138 0.00559 0.00229
Na4 -0.00034 -0.00123 0.00113
Na5 0.00042 -0.00040 -0.00174
Na6 0.00061 0.00016 -0.00020
Na7 -0.00028 0.00038 -0.00105
Na8 -0.00070 0.00164 -0.00045
Na9 0.00021 -0.00033 0.00056
Cu1 0.00021 -0.00078 -0.00177
Cu2 0.00045 -0.00074 0.00092
Cu3 -0.00101 0.00051 0.00088
Cu4 -0.00011 0.00069 -0.00027
Cu5 0.00017 0.00077 -0.00089
Cu6 0.00011 -0.00098 0.00052
Cu7 -0.00010 -0.00047 -0.00044
Cu8 -0.00011 0.00059 0.00022
Cu9 0.00009 0.00045 -0.00103
Cu10 0.00062 -0.00064 0.00034
Cu11 0.00023 0.00035 0.00094
Cu12 0.00052 0.00005 -0.00003
Ga1 -0.00090 0.00018 0.00052
Ga2 0.00276 -0.00104 -0.00175
Ga3 -0.00173 -0.00189 -0.00064
Ga4 -0.00218 0.00099 0.00118
Ga5 0.00208 -0.00006 -0.00104
Ga6 0.00026 -0.00045 -0.00011
Ga7 -0.00031 0.00065 0.00183
Ga8 0.00023 0.00230 0.00035
Ga9 -0.00004 -0.00048 -0.00037
In1 0.00058 0.00078 -0.00004
In2 -0.00020 0.00094 0.00150
In3 -0.00337 0.00181 0.00093
In4 0.00023 0.00023 -0.00114
In5 0.00087 -0.00027 -0.00086
In6 -0.00066 -0.00095 -0.00089
In7 0.00126 0.00096 0.00174
In8 -0.00097 -0.00074 -0.00031
In9 -0.00111 0.00168 -0.00125

Li9 moved by 0.00302 -0.01469 -0.00001
Li1 0.00041 -0.00136 -0.00007
Li2 0.00185 -0.00048 0.00282
Li3 -0.00386 -0.00110 0.00408
Li4 0.00138 -0.00179 -0.00144
Li5 -0.00069 -0.00136 0.00011
Li6 -0.00024 0.00417 -0.00177
Li7 -0.00060 0.00360 0.00166
Li8 -0.00006 0.00140 0.00098
Li9 0.01413 0.02985 0.00134
C1 0.03584 -0.00038 -0.01015
C2 -0.03616 -0.00108 0.00886
C3 -0.00171 0.00690 0.00423
C4 -0.00038 -0.00247 -0.00544
C5 -0.00017 0.00089 0.00158
C6 -0.00105 -0.00017 0.00081
C7 -0.00802 -0.00393 0.00434
C8 0.00309 -0.00775 -0.01134
C9 -0.00119 -0.00020 0.00094
C10 0.00221 0.00063 0.00048
C11 -0.00263 -0.01525 0.00153
C12 -0.00008 0.00368 0.00075
Na1 0.00028 -0.00018 0.00056
Na2 0.00027 0.00027 -0.00203
Na3 -0.00142 -0.00639 -0.00081
Na4 -0.00103 -0.00216 0.00066
Na5 0.00044 -0.00012 -0.00118
Na6 0.00061 0.00015 -0.00036
Na7 -0.00024 -0.00016 -0.00121
Na8 -0.00063 -0.00024 -0.00101
Na9 0.00019 -0.00027 0.00012
Cu1 -0.00012 -0.00078 -0.00133
Cu2 0.00067 -0.00135 -0.00044
Cu3 -0.00131 0.00015 -0.00068
Cu4 -0.00021 0.00059 -0.00045
Cu5 0.00011 0.00068 -0.00101
Cu6 -0.00027 -0.00107 0.00136
Cu7 0.00054 -0.00072 0.00019
Cu8 -0.00022 0.00067 0.00046
Cu9 0.00016 0.00025 -0.00049
Cu10 0.00054 -0.00037 0.00050
Cu11 0.00045 0.00000 0.00093
Cu12 -0.00075 -0.00057 0.00038
Ga1 -0.00117 0.00024 0.00077
Ga2 0.00308 -0.00056 -0.00205
Ga3 -0.00204 -0.00191 -0.00059
Ga4 -0.00173 0.00112 0.00103
Ga5 0.00191 -0.00007 -0.00089
Ga6 0.00040 -0.00046 -0.00030
Ga7 -0.00013 0.00064 0.00150
Ga8 0.00052 0.00278 -0.00024
Ga9 -0.00046 -0.00039 -0.00003
In1 0.00081 0.00084 -0.00017
In2 -0.00063 0.00033 0.00101
In3 -0.00178 -0.00287 -0.00087
In4 0.00032 0.00014 -0.00117
In5 0.00023 -0.00089 -0.00015
In6 -0.00041 -0.00087 -0.00067
In7 0.00084 0.00113 0.00173
In8 -0.00083 -0.00100 0.00011
In9 0.00093 -0.00037 0.00235

Li9 moved by -0.00187 -0.00097 0.01485
Li1 0.00056 -0.00146 -0.00024
Li2 0.00106 0.00036 0.00095
Li3 -0.00378 -0.00234 0.00157
Li4 0.00099 0.00074 -0.00023
Li5 -0.00070 -0.00168 0.00018
Li6 -0.00265 0.00137 0.01447
Li7 -0.00172 0.00190 -0.00110
Li8 0.00064 -0.00038 0.00213
Li9 0.00669 0.00555 -0.04856
C1 0.03560 0.00050 -0.01170
C2 -0.03623 -0.00024 0.00781
C3 -0.00117 0.00469 0.00535
C4 -0.00033 -0.00259 -0.00499
C5 -0.00005 0.00015 0.00044
C6 -0.00124 -0.00028 0.00018
C7 -0.00165 0.00275 0.01277
C8 0.00734 -0.00340 -0.00543
C9 -0.00054 -0.00088 -0.00101
C10 0.00217 0.00073 -0.00155
C11 -0.00826 -0.00732 0.01221
C12 0.00197 0.00349 -0.00011
Na1 0.00030 -0.00021 0.00147
Na2 0.00054 0.00050 0.00022
Na3 0.00019 -0.00019 -0.00137
Na4 -0.00072 -0.00199 -0.00029
Na5 0.00036 -0.00045 -0.00014
Na6 0.00062 0.00009 0.00047
Na7 -0.00026 0.00006 -0.00031
Na8 -0.00059 0.00152 -0.00072
Na9 0.00020 -0.00024 0.00131
Cu1 0.00000 -0.00071 -0.00148
Cu2 0.00074 -0.00088 0.00097
Cu3 -0.00129 0.00044 -0.00058
Cu4 -0.00018 0.00065 -0.00024
Cu5 0.00011 0.00076 -0.00087
Cu6 0.00005 -0.00136 0.00038
Cu7 0.00003 -0.00059 -0.00010
Cu8 -0.00020 0.00061 0.00043
Cu9 0.00027 0.00019 -0.00062
Cu10 0.00059 -0.00056 0.00057
Cu11 0.00029 0.00010 0.00107
Cu12 -0.00021 -0.00025 0.00034
Ga1 -0.00112 0.00005 0.00063
Ga2 0.00308 -0.00101 -0.00189
Ga3 -0.00200 -0.00165 -0.00090
Ga4 -0.00203 0.00097 0.00102
Ga5 0.00216 -0.00033 -0.00095
Ga6 0.00038 -0.00055 -0.00041
Ga7 -0.00030 0.00079 0.00150
Ga8 0.00033 0.00282 0.00105
Ga9 -0.00019 -0.00034 -0.00014
In1 0.00084 0.00096 -0.00008
In2 -0.00042 0.00062 0.00143
In3 -0.00576 0.00232 0.00588
In4 0.00029 0.00019 -0.00146
In5 0.00039 -0.00087 -0.00031
In6 -0.00047 -0.00092 -0.00101
In7 0.00104 0.00101 0.00171
In8 -0.00094 -0.00084 -0.00058
In9 0.00516 -0.00235 0.01067

Li9 moved by 0.00187 0.00097 -0.01485
Li1 0.00076 0.00000 -0.00070
Li2 0.00130 0.00025 0.00251
Li3 0.00239 0.00258 0.00094
Li4 0.00164 -0.00183 -0.00101
Li5 -0.00073 0.00067 -0.00144
Li6 0.00306 -0.00007 -0.01532
Li7 -0.00111 0.00213 0.00406
Li8 -0.00026 -0.00061 -0.00052
Li9 -0.00692 -0.00534 0.05155
C1 0.03621 -0.00083 -0.00788
C2 -0.03620 -0.00111 0.01108
C3 -0.00134 0.00616 0.00366
C4 -0.00024 -0.00439 -0.00571
C5 -0.00030 0.00070 0.00218
C6 -0.00094 -0.00107 0.00199
C7 -0.00903 0.00009 0.00159
C8 0.00587 -0.00300 -0.01395
C9 -0.00125 0.00019 0.00166
C10 0.00151 0.00179 0.00165
C11 0.00938 0.00553 -0.01296
C12 -0.00023 -0.00013 -0.00114
Na1 0.00028 -0.00017 -0.00050
Na2 0.00010 -0.00009 -0.00282
Na3 -0.00015 -0.00042 0.00290
Na4 -0.00066 -0.00140 0.00210
Na5 0.00050 -0.00008 -0.00279
Na6 0.00060 0.00022 -0.00103
Na7 -0.00026 0.00016 -0.00196
Na8 -0.00073 -0.00012 -0.00075
Na9 0.00020 -0.00036 -0.00062
Cu1 0.00010 -0.00085 -0.00163
Cu2 0.00037 -0.00121 -0.00052
Cu3 -0.00103 0.00022 0.00077
Cu4 -0.00013 0.00063 -0.00048
Cu5 0.00017 0.00068 -0.00104
Cu6 -0.00022 -0.00068 0.00152
Cu7 0.00041 -0.00060 -0.00016
Cu8 -0.00013 0.00065 0.00024
Cu9 -0.00002 0.00051 -0.00090
Cu10 0.00057 -0.00044 0.00027
Cu11 0.00039 0.00025 0.00079
Cu12 -0.00001 -0.00027 -0.00002
Ga1 -0.00095 0.00037 0.00066
Ga2 0.00274 -0.00058 -0.00191
Ga3 -0.00177 -0.00216 -0.00032
Ga4 -0.00187 0.00113 0.00120
Ga5 0.00183 0.00020 -0.00098
Ga6 0.00027 -0.00035 0.00001
Ga7 -0.00014 0.00050 0.00183
Ga8 0.00042 0.00225 -0.00096
Ga9 -0.00030 -0.00053 -0.00028
In1 0.00054 0.00065 -0.00013
In2 -0.00040 0.00067 0.00108
In3 0.00074 -0.00349 -0.00603
In4 0.00027 0.00017 -0.00086
In5 0.00071 -0.00029 -0.00070
In6 -0.00059 -0.00090 -0.00055
In7 0.00106 0.00107 0.00176
In8 -0.00086 -0.00090 0.00038
In9 -0.00561 0.00381 -0.00999

C1 moved by 0.01500 0.00001 -0.00003
Li1 -0.00072 0.00503 0.00264
Li2 0.00118 0.00031 0.00170
Li3 -0.00073 0.00009 0.00133
Li4 0.00146 -0.00049 -0.00073
Li5 0.00640 0.00662 0.00762
Li6 0.00503 -0.00585 0.00632
Li7 -0.00158 0.00220 0.00146
Li8 -0.00262 -0.00482 0.00468
Li9 -0.00017 0.00013 0.00127
C1 -1.15760 -0.00201 0.27754
C2 1.12843 -0.00126 -0.29944
C3 -0.00125 0.00549 0.00466
C4 -0.00106 -0.00353 -0.00505
C5 0.00151 0.00075 0.00107
C6 0.00011 0.00125 0.00197
C7 -0.00559 0.00177 0.00755
C8 0.00628 -0.00272 -0.01060
C9 -0.00051 -0.00057 0.00070
C10 0.00551 0.00027 0.00023
C11 0.00285 -0.00112 0.00303
C12 0.00324 0.00088 -0.00206
Na1 -0.00021 -0.00014 -0.00036
Na2 0.00087 -0.00162 -0.00153
Na3 0.00007 -0.00038 0.00053
Na4 -0.00074 -0.00174 0.00093
Na5 0.01047 0.00006 -0.00461
Na6 0.00052 0.00011 -0.00016
Na7 0.00037 0.00069 -0.00092
Na8 -0.00080 0.00051 -0.00089
Na9 0.00008 0.00000 0.00069
Cu1 0.00005 -0.00078 -0.00150
Cu2 0.00056 -0.00104 0.00019
Cu3 -0.00115 0.00035 0.00012
Cu4 -0.00015 0.00062 -0.00034
Cu5 0.00012 0.00074 -0.00096
Cu6 -0.00007 -0.00102 0.00095
Cu7 0.00023 -0.00058 -0.00011
Cu8 -0.00019 0.00064 0.00036
Cu9 0.00015 0.00033 -0.00074
Cu10 0.00060 -0.00050 0.00043
Cu11 0.00042 0.00021 0.00082
Cu12 -0.00012 -0.00027 0.00022
Ga1 -0.00102 0.00031 0.00058
Ga2 0.00293 -0.00078 -0.00191
Ga3 -0.00185 -0.00198 -0.00070
Ga4 -0.00194 0.00106 0.00108
Ga5 0.00201 -0.00006 -0.00095
Ga6 0.00032 -0.00043 -0.00019
Ga7 -0.00022 0.00063 0.00166
Ga8 0.00037 0.00255 0.00006
Ga9 -0.00022 -0.00043 -0.00020
In1 0.00072 0.00086 0.00001
In2 -0.00043 0.00062 0.00126
In3 -0.00255 -0.00050 0.00008
In4 0.00063 0.00016 -0.00102
In5 0.00052 -0.00058 -0.00049
In6 -0.00052 -0.00095 -0.00082
In7 0.00105 0.00104 0.00175
In8 -0.00091 -0.00077 0.00007
In9 -0.00012 0.00065 0.00054

C1 moved by -0.01500 -0.00001 0.00003
Li1 0.00205 -0.00639 -0.00354
Li2 0.00117 0.00030 0.00176
Li3 -0.00073 0.00008 0.00120
Li4 0.00116 -0.00060 -0.00050
Li5 -0.00776 -0.00785 -0.00910
Li6 -0.00438 0.00725 -0.00768
Li7 -0.00127 0.00182 0.00149
Li8 0.00299 0.00376 -0.00302
Li9 -0.00066 -0.00012 0.00180
C1 1.13617 0.00182 -0.26499
C2 -1.10664 -0.00012 0.28647
C3 -0.00126 0.00535 0.00436
C4 0.00048 -0.00340 -0.00564
C5 -0.00187 0.00010 0.00154
C6 -0.00224 -0.00263 0.00019
C7 -0.00498 0.00111 0.00687
C8 0.00677 -0.00386 -0.00891
C9 -0.00125 -0.00009 -0.00004
C10 -0.00185 0.00227 -0.00014
C11 -0.00115 -0.00025 -0.00417
C12 -0.00145 0.00246 0.00080
Na1 0.00075 -0.00022 0.00108
Na2 -0.00023 0.00198 -0.00106
Na3 -0.00004 -0.00025 0.00099
Na4 -0.00064 -0.00165 0.00088
Na5 -0.01084 -0.00061 0.00194
Na6 0.00070 0.00019 -0.00040
Na7 -0.00088 -0.00045 -0.00134
Na8 -0.00051 0.00088 -0.00059
Na9 0.00032 -0.00060 -0.00001
Cu1 0.00005 -0.00078 -0.00160
Cu2 0.00056 -0.00105 0.00028
Cu3 -0.00117 0.00031 0.00009
Cu4 -0.00016 0.00066 -0.00038
Cu5 0.00015 0.00071 -0.00095
Cu6 -0.00010 -0.00102 0.00093
Cu7 0.00020 -0.00060 -0.00014
Cu8 -0.00013 0.00062 0.00032
Cu9 0.00010 0.00037 -0.00078
Cu10 0.00056 -0.00050 0.00041
Cu11 0.00026 0.00014 0.00105
Cu12 -0.00010 -0.00026 0.00011
Ga1 -0.00105 0.00011 0.00070
Ga2 0.00290 -0.00081 -0.00188
Ga3 -0.00191 -0.00182 -0.00053
Ga4 -0.00197 0.00104 0.00114
Ga5 0.00199 -0.00007 -0.00098
Ga6 0.00034 -0.00048 -0.00021
Ga7 -0.00022 0.00065 0.00167
Ga8 0.00038 0.00253 0.00003
Ga9 -0.00027 -0.00044 -0.00021
In1 0.00067 0.00077 -0.00023
In2 -0.00039 0.00067 0.00125
In3 -0.00262 -0.00054 0.00003
In4 -0.00007 0.00021 -0.00130
In5 0.00057 -0.00057 -0.00052
In6 -0.00055 -0.00087 -0.00074
In7 0.00105 0.00104 0.00172
In8 -0.00090 -0.00097 -0.00028
In9 -0.00009 0.00068 0.00057

C1 moved by -0.00302 0.01469 0.00001
Li1 0.00279 0.00053 -0.00083
Li2 0.00111 0.00015 0.00159
Li3 -0.00076 0.00004 0.00169
Li4 0.00093 -0.00256 -0.00020
Li5 0.00525 0.00890 0.00081
Li6 -0.00771 0.01353 -0.00648
Li7 -0.00159 0.00217 0.00177
Li8 0.00127 0.00192 -0.00164
Li9 -0.00027 0.00024 0.00228
C1 0.26953 -0.03984 -0.06225
C2 -0.26588 -0.00226 0.06965
C3 -0.00100 0.00662 0.00545
C4 -0.00109 -0.00103 -0.00249
C5 0.00130 0.00344 0.00082
C6 0.00367 0.00392 0.00383
C7 -0.00471 0.00078 0.00648
C8 0.00692 -0.00028 -0.01209
C9 -0.00420 0.00255 -0.00058
C10 -0.00305 0.00587 -0.00079
C11 0.00012 -0.00184 -0.00270
C12 0.00082 0.00102 0.00002
Na1 0.00014 0.00117 -0.00092
Na2 -0.00208 -0.00202 -0.00158
Na3 -0.00019 -0.00003 0.00034
Na4 -0.00045 -0.00152 0.00053
Na5 -0.00176 0.00519 -0.00073
Na6 0.00054 -0.00019 0.00054
Na7 0.00087 -0.00516 -0.00062
Na8 -0.00044 -0.00092 -0.00050
Na9 0.00089 -0.00152 -0.00135
Cu1 0.00001 -0.00079 -0.00155
Cu2 0.00056 -0.00105 0.00020
Cu3 -0.00114 0.00030 0.00011
Cu4 -0.00017 0.00067 -0.00037
Cu5 0.00016 0.00071 -0.00108
Cu6 -0.00010 -0.00106 0.00096
Cu7 0.00019 -0.00059 -0.00016
Cu8 -0.00010 0.00074 0.00034
Cu9 0.00014 0.00030 -0.00083
Cu10 0.00063 -0.00050 0.00054
Cu11 0.00035 0.00014 0.00090
Cu12 -0.00010 -0.00027 0.00018
Ga1 -0.00102 0.00031 0.00079
Ga2 0.00293 -0.00078 -0.00200
Ga3 -0.00185 -0.00181 -0.00047
Ga4 -0.00194 0.00101 0.00093
Ga5 0.00203 -0.00001 -0.00082
Ga6 0.00032 -0.00039 -0.00013
Ga7 -0.00051 0.00148 0.00115
Ga8 0.00043 0.00254 0.00029
Ga9 -0.00029 -0.00043 -0.00018
In1 0.00071 0.00084 -0.00033
In2 -0.00044 0.00070 0.00123
In3 -0.00262 -0.00059 0.00007
In4 0.00035 -0.00016 -0.00129
In5 0.00063 -0.00061 -0.00047
In6 -0.00037 -0.00099 -0.00071
In7 0.00110 0.00111 0.00175
In8 -0.00079 -0.00039 0.00029
In9 -0.00008 0.00070 0.00044

C1 moved by 0.00302 -0.01469 -0.00001
Li1 -0.00156 -0.00209 -0.00008
Li2 0.00124 0.00047 0.00187
Li3 -0.00069 0.00014 0.00085
Li4 0.00169 0.00145 -0.00102
Li5 -0.00685 -0.01028 -0.00234
Li6 0.00787 -0.01144 0.00449
Li7 -0.00128 0.00187 0.00117
Li8 -0.00095 -0.00279 0.00324
Li9 -0.00055 -0.00021 0.00079
C1 -0.18754 0.03360 0.04160
C2 0.18422 0.00631 -0.04851
C3 -0.00151 0.00421 0.00354
C4 0.00053 -0.00597 -0.00830
C5 -0.00165 -0.00263 0.00180
C6 -0.00600 -0.00524 -0.00173
C7 -0.00583 0.00206 0.00793
C8 0.00609 -0.00622 -0.00749
C9 0.00233 -0.00318 0.00122
C10 0.00670 -0.00334 0.00086
C11 0.00156 0.00041 0.00162
C12 0.00094 0.00241 -0.00114
Na1 0.00047 -0.00154 0.00183
Na2 0.00273 0.00247 -0.00103
Na3 0.00024 -0.00063 0.00118
Na4 -0.00094 -0.00188 0.00127
Na5 0.00253 -0.00574 -0.00213
Na6 0.00068 0.00049 -0.00112
Na7 -0.00142 0.00539 -0.00165
Na8 -0.00087 0.00232 -0.00096
Na9 -0.00049 0.00092 0.00202
Cu1 0.00008 -0.00077 -0.00155
Cu2 0.00056 -0.00104 0.00027
Cu3 -0.00118 0.00035 0.00009
Cu4 -0.00014 0.00061 -0.00035
Cu5 0.00012 0.00073 -0.00083
Cu6 -0.00006 -0.00098 0.00092
Cu7 0.00024 -0.00059 -0.00009
Cu8 -0.00022 0.00052 0.00034
Cu9 0.00011 0.00040 -0.00069
Cu10 0.00053 -0.00050 0.00030
Cu11 0.00033 0.00021 0.00097
Cu12 -0.00012 -0.00025 0.00016
Ga1 -0.00106 0.00010 0.00049
Ga2 0.00290 -0.00081 -0.00179
Ga3 -0.00192 -0.00200 -0.00076
Ga4 -0.00197 0.00109 0.00128
Ga5 0.00196 -0.00011 -0.00110
Ga6 0.00034 -0.00053 -0.00027
Ga7 0.00008 -0.00021 0.00219
Ga8 0.00032 0.00255 -0.00020
Ga9 -0.00021 -0.00044 -0.00022
In1 0.00068 0.00078 0.00011
In2 -0.00039 0.00058 0.00129
In3 -0.00255 -0.00046 0.00004
In4 0.00022 0.00053 -0.00104
In5 0.00046 -0.00054 -0.00054
In6 -0.00069 -0.00083 -0.00084
In7 0.00100 0.00098 0.00173
In8 -0.00102 -0.00135 -0.00050
In9 -0.00012 0.00063 0.00067

C1 moved by -0.00187 -0.00097 0.01485
Li1 0.00118 -0.00223 -0.00163
Li2 0.00111 0.00013 0.00114
Li3 -0.00065 0.00020 0.00039
Li4 0.00135 -0.00031 -0.00069
Li5 0.00653 0.00111 0.00540
Li6 0.00682 -0.00233 0.00555
Li7 -0.00173 0.00261 -0.00015
Li8 -0.00032 0.00024 -0.00064
Li9 -0.00021 0.00038 -0.00032
C1 0.44409 0.00544 -0.17370
C2 -0.46032 -0.00044 0.12101
C3 -0.00105 0.00540 0.00571
C4 -0.00088 -0.00081 -0.00442
C5 -0.00015 0.00060 0.00099
C6 -0.00149 0.00090 -0.00163
C7 -0.00488 0.00116 0.00823
C8 0.00547 -0.00547 -0.00796
C9 -0.00120 -0.00093 -0.00099
C10 0.00228 -0.00131 -0.00108
C11 0.00463 -0.00170 0.00607
C12 0.00108 0.00186 0.00118
Na1 0.00250 -0.00216 0.02477
Na2 -0.00003 0.00037 0.00066
Na3 0.00028 -0.00070 -0.00079
Na4 -0.00083 -0.00198 -0.00032
Na5 -0.00143 -0.00077 0.00659
Na6 0.00060 0.00018 0.00051
Na7 -0.00030 0.00124 0.00102
Na8 -0.00071 0.00079 -0.00118
Na9 0.00076 -0.00113 0.00092
Cu1 0.00003 -0.00084 -0.00154
Cu2 0.00061 -0.00100 0.00032
Cu3 -0.00130 0.00034 0.00048
Cu4 -0.00010 0.00078 -0.00024
Cu5 0.00009 0.00067 -0.00094
Cu6 -0.00005 -0.00102 0.00113
Cu7 0.00016 -0.00061 -0.00015
Cu8 -0.00010 0.00050 0.00048
Cu9 0.00016 0.00040 -0.00101
Cu10 0.00053 -0.00048 0.00072
Cu11 0.00019 0.00018 0.00131
Cu12 -0.00019 -0.00022 0.00025
Ga1 -0.00102 0.00010 0.00077
Ga2 0.00304 -0.00073 -0.00186
Ga3 -0.00188 -0.00183 -0.00032
Ga4 -0.00196 0.00105 0.00118
Ga5 0.00196 -0.00009 -0.00116
Ga6 0.00030 -0.00039 -0.00036
Ga7 0.00001 -0.00031 0.00198
Ga8 0.00040 0.00258 0.00060
Ga9 -0.00029 -0.00047 -0.00025
In1 0.00053 0.00075 -0.00054
In2 -0.00040 0.00054 0.00144
In3 -0.00258 -0.00056 0.00065
In4 -0.00068 0.00052 -0.00022
In5 0.00055 -0.00057 -0.00030
In6 -0.00064 -0.00085 -0.00054
In7 0.00104 0.00094 0.00210
In8 -0.00077 -0.00035 0.00000
In9 -0.00017 0.00058 0.00123

C1 moved by 0.00187 0.00097 -0.01485
Li1 0.00009 0.00075 0.00065
Li2 0.00125 0.00048 0.00232
Li3 -0.00080 -0.00003 0.00214
Li4 0.00128 -0.00079 -0.00057
Li5 -0.00818 -0.00239 -0.00701
Li6 -0.00655 0.00398 -0.00718
Li7 -0.00112 0.00140 0.00311
Li8 0.00064 -0.00119 0.00217
Li9 -0.00062 -0.00038 0.00341
C1 -0.37685 -0.00507 0.14458
C2 0.39276 -0.00162 -0.09337
C3 -0.00146 0.00543 0.00330
C4 0.00031 -0.00622 -0.00626
C5 -0.00015 0.00027 0.00161
C6 -0.00063 -0.00213 0.00385
C7 -0.00567 0.00170 0.00620
C8 0.00758 -0.00102 -0.01156
C9 -0.00058 0.00023 0.00166
C10 0.00145 0.00373 0.00121
C11 -0.00307 0.00037 -0.00737
C12 0.00065 0.00151 -0.00233
Na1 -0.00149 0.00165 -0.02222
Na2 0.00068 0.00004 -0.00325
Na3 -0.00025 0.00006 0.00232
Na4 -0.00055 -0.00140 0.00212
Na5 0.00205 0.00023 -0.00946
Na6 0.00062 0.00012 -0.00106
Na7 -0.00019 -0.00104 -0.00326
Na8 -0.00061 0.00061 -0.00032
Na9 -0.00036 0.00053 -0.00021
Cu1 0.00006 -0.00072 -0.00155
Cu2 0.00051 -0.00109 0.00014
Cu3 -0.00103 0.00032 -0.00028
Cu4 -0.00021 0.00050 -0.00048
Cu5 0.00018 0.00077 -0.00096
Cu6 -0.00012 -0.00103 0.00075
Cu7 0.00027 -0.00058 -0.00010
Cu8 -0.00023 0.00075 0.00019
Cu9 0.00009 0.00030 -0.00051
Cu10 0.00063 -0.00053 0.00012
Cu11 0.00049 0.00017 0.00056
Cu12 -0.00003 -0.00030 0.00008
Ga1 -0.00105 0.00032 0.00051
Ga2 0.00280 -0.00086 -0.00193
Ga3 -0.00189 -0.00198 -0.00091
Ga4 -0.00195 0.00106 0.00104
Ga5 0.00203 -0.00004 -0.00078
Ga6 0.00036 -0.00052 -0.00004
Ga7 -0.00045 0.00159 0.00135
Ga8 0.00035 0.00251 -0.00050
Ga9 -0.00021 -0.00040 -0.00016
In1 0.00086 0.00088 0.00033
In2 -0.00043 0.00074 0.00107
In3 -0.00259 -0.00048 -0.00054
In4 0.00124 -0.00015 -0.00209
In5 0.00054 -0.00058 -0.00071
In6 -0.00043 -0.00097 -0.00102
In7 0.00106 0.00115 0.00137
In8 -0.00104 -0.00140 -0.00021
In9 -0.00004 0.00075 -0.00011

C2 moved by 0.01500 0.00001 -0.00003
Li1 0.00797 -0.00933 -0.00593
Li2 0.00120 0.00030 0.00173
Li3 -0.00074 0.00004 0.00129
Li4 0.00145 -0.00048 -0.00062
Li5 -0.00250 -0.00417 -0.00543
Li6 -0.00078 0.00497 -0.00500
Li7 -0.00133 0.00195 0.00168
Li8 0.01404 0.00808 -0.00734
Li9 -0.00051 -0.00007 0.00151
C1 1.10641 -0.00074 -0.28520
C2 -1.14460 -0.00128 0.30167
C3 -0.00125 0.00541 0.00457
C4 -0.00062 -0.00301 -0.00532
C5 0.00080 0.00015 0.00094
C6 0.00133 -0.00077 0.00168
C7 -0.00519 0.00137 0.00682
C8 0.00600 -0.00377 -0.00931
C9 0.00065 0.00025 0.00099
C10 0.00470 0.00249 -0.00071
C11 0.00229 -0.00024 0.00074
C12 0.00194 0.00041 -0.00357
Na1 0.00264 -0.00068 0.00524
Na2 0.00121 0.00091 -0.00108
Na3 -0.00007 -0.00021 0.00082
Na4 -0.00062 -0.00162 0.00105
Na5 0.00584 -0.00041 0.00063
Na6 0.00043 0.00035 -0.00048
Na7 0.00060 -0.00077 -0.00098
Na8 -0.00076 0.00062 -0.00071
Na9 0.00005 -0.00003 0.00052
Cu1 0.00008 -0.00078 -0.00152
Cu2 0.00056 -0.00107 0.00025
Cu3 -0.00112 0.00030 0.00006
Cu4 -0.00019 0.00068 -0.00037
Cu5 0.00015 0.00072 -0.00099
Cu6 -0.00007 -0.00102 0.00095
Cu7 0.00021 -0.00059 -0.00012
Cu8 -0.00016 0.00069 0.00032
Cu9 0.00011 0.00038 -0.00070
Cu10 0.00061 -0.00049 0.00039
Cu11 0.00042 0.00015 0.00105
Cu12 -0.00009 -0.00027 0.00016
Ga1 -0.00102 0.00032 0.00036
Ga2 0.00288 -0.00077 -0.00181
Ga3 -0.00188 -0.00190 -0.00074
Ga4 -0.00197 0.00105 0.00109
Ga5 0.00198 -0.00001 -0.00092
Ga6 0.00035 -0.00049 -0.00013
Ga7 -0.00039 0.00069 0.00163
Ga8 0.00039 0.00256 -0.00008
Ga9 -0.00021 -0.00047 -0.00024
In1 0.00078 0.00083 0.00008
In2 -0.00038 0.00068 0.00128
In3 -0.00255 -0.00053 0.00002
In4 0.00084 0.00003 -0.00143
In5 0.00054 -0.00056 -0.00046
In6 -0.00047 -0.00093 -0.00069
In7 0.00107 0.00115 0.00179
In8 -0.00094 -0.00076 -0.00013
In9 -0.00009 0.00070 0.00051

C2 moved by -0.01500 -0.00001 0.00003
Li1 -0.00675 0.00767 0.00483
Li2 0.00115 0.00032 0.00174
Li3 -0.00071 0.00013 0.00124
Li4 0.00118 -0.00062 -0.00062
Li5 0.00112 0.00323 0.00424
Li6 0.00134 -0.00376 0.00380
Li7 -0.00153 0.00208 0.00127
Li8 -0.01349 -0.00868 0.00849
Li9 -0.00032 0.00009 0.00156
C1 -1.12866 0.00042 0.29727
C2 1.16538 -0.00025 -0.31399
C3 -0.00126 0.00543 0.00444
C4 0.00005 -0.00398 -0.00538
C5 -0.00118 0.00068 0.00167
C6 -0.00349 -0.00060 0.00047
C7 -0.00537 0.00150 0.00760
C8 0.00705 -0.00275 -0.01023
C9 -0.00243 -0.00093 -0.00033
C10 -0.00106 0.00008 0.00079
C11 -0.00061 -0.00115 -0.00189
C12 -0.00017 0.00298 0.00235
Na1 -0.00207 0.00032 -0.00444
Na2 -0.00057 -0.00053 -0.00153
Na3 0.00010 -0.00043 0.00070
Na4 -0.00076 -0.00177 0.00076
Na5 -0.00417 -0.00014 -0.00325
Na6 0.00079 -0.00004 -0.00008
Na7 -0.00113 0.00101 -0.00129
Na8 -0.00055 0.00078 -0.00077
Na9 0.00035 -0.00058 0.00016
Cu1 0.00001 -0.00078 -0.00158
Cu2 0.00055 -0.00102 0.00021
Cu3 -0.00120 0.00035 0.00014
Cu4 -0.00012 0.00060 -0.00036
Cu5 0.00013 0.00072 -0.00092
Cu6 -0.00010 -0.00103 0.00094
Cu7 0.00022 -0.00059 -0.00013
Cu8 -0.00016 0.00057 0.00035
Cu9 0.00014 0.00032 -0.00081
Cu10 0.00056 -0.00051 0.00045
Cu11 0.00026 0.00020 0.00082
Cu12 -0.00013 -0.00026 0.00017
Ga1 -0.00106 0.00010 0.00093
Ga2 0.00295 -0.00082 -0.00198
Ga3 -0.00188 -0.00191 -0.00048
Ga4 -0.00194 0.00105 0.00113
Ga5 0.00201 -0.00012 -0.00101
Ga6 0.00031 -0.00042 -0.00028
Ga7 -0.00005 0.00060 0.00170
Ga8 0.00035 0.00253 0.00018
Ga9 -0.00028 -0.00041 -0.00016
In1 0.00060 0.00080 -0.00029
In2 -0.00045 0.00060 0.00123
In3 -0.00262 -0.00051 0.00008
In4 -0.00029 0.00033 -0.00088
In5 0.00056 -0.00060 -0.00056
In6 -0.00060 -0.00089 -0.00087
In7 0.00103 0.00093 0.00168
In8 -0.00087 -0.00099 -0.00008
In9 -0.00012 0.00063 0.00061

C2 moved by -0.00302 0.01469 0.00001
Li1 -0.00709 0.00900 0.00287
Li2 0.00109 0.00009 0.00154
Li3 -0.00078 0.00001 0.00200
Li4 0.00118 -0.00263 -0.00066
Li5 -0.00343 0.00189 0.00120
Li6 0.00379 0.00179 -0.00030
Li7 -0.00186 0.00254 0.00193
Li8 0.00265 0.00709 0.00226
Li9 0.00017 0.00055 0.00207
C1 -0.18446 -0.00711 0.04782
C2 0.19031 -0.02922 -0.05503
C3 -0.00146 0.00665 0.00576
C4 0.00177 -0.00021 -0.00240
C5 -0.00312 0.00321 0.00171
C6 -0.00388 0.00212 0.00042
C7 -0.00446 0.00149 0.00591
C8 0.00490 0.00093 -0.01323
C9 -0.00005 0.00286 0.00118
C10 0.00827 0.00420 -0.00126
C11 0.00035 -0.00209 -0.00151
C12 -0.00058 0.00097 0.00275
Na1 -0.00042 0.00081 -0.00045
Na2 0.00130 -0.00306 -0.00279
Na3 -0.00010 -0.00012 0.00022
Na4 -0.00051 -0.00169 0.00005
Na5 -0.00043 0.00383 -0.00190
Na6 0.00094 -0.00036 0.00074
Na7 -0.00230 -0.00270 0.00011
Na8 -0.00071 -0.00110 -0.00086
Na9 0.00012 -0.00040 -0.00026
Cu1 0.00002 -0.00078 -0.00158
Cu2 0.00056 -0.00106 0.00018
Cu3 -0.00117 0.00031 0.00008
Cu4 -0.00013 0.00067 -0.00035
Cu5 0.00018 0.00070 -0.00107
Cu6 -0.00008 -0.00105 0.00092
Cu7 0.00021 -0.00060 -0.00016
Cu8 -0.00015 0.00068 0.00035
Cu9 0.00016 0.00031 -0.00086
Cu10 0.00061 -0.00050 0.00047
Cu11 0.00031 0.00016 0.00083
Cu12 -0.00012 -0.00027 0.00019
Ga1 -0.00105 0.00024 0.00085
Ga2 0.00293 -0.00074 -0.00198
Ga3 -0.00184 -0.00185 -0.00057
Ga4 -0.00196 0.00103 0.00104
Ga5 0.00198 -0.00005 -0.00088
Ga6 0.00033 -0.00039 -0.00023
Ga7 -0.00018 0.00100 0.00147
Ga8 0.00045 0.00257 0.00020
Ga9 -0.00026 -0.00043 -0.00016
In1 0.00065 0.00074 -0.00023
In2 -0.00040 0.00068 0.00125
In3 -0.00260 -0.00062 0.00012
In4 0.00015 0.00009 -0.00116
In5 0.00058 -0.00061 -0.00046
In6 -0.00044 -0.00094 -0.00074
In7 0.00107 0.00105 0.00172
In8 -0.00092 -0.00035 0.00023
In9 -0.00012 0.00066 0.00049

C2 moved by 0.00302 -0.01469 -0.00001
Li1 0.00888 -0.01142 -0.00442
Li2 0.00127 0.00052 0.00192
Li3 -0.00067 0.00017 0.00054
Li4 0.00145 0.00153 -0.00057
Li5 0.00205 -0.00301 -0.00244
Li6 -0.00325 -0.00039 -0.00097
Li7 -0.00101 0.00150 0.00100
Li8 -0.00224 -0.00768 -0.00080
Li9 -0.00098 -0.00052 0.00100
C1 0.26562 0.00146 -0.06954
C2 -0.27278 0.03365 0.07680
C3 -0.00105 0.00418 0.00324
C4 -0.00235 -0.00676 -0.00837
C5 0.00281 -0.00240 0.00089
C6 0.00170 -0.00346 0.00173
C7 -0.00605 0.00134 0.00847
C8 0.00808 -0.00739 -0.00636
C9 -0.00178 -0.00352 -0.00051
C10 -0.00443 -0.00174 0.00134
C11 0.00129 0.00066 0.00035
C12 0.00225 0.00251 -0.00377
Na1 0.00102 -0.00120 0.00146
Na2 -0.00064 0.00356 0.00018
Na3 0.00014 -0.00054 0.00129
Na4 -0.00088 -0.00171 0.00175
Na5 0.00133 -0.00437 -0.00092
Na6 0.00027 0.00066 -0.00132
Na7 0.00178 0.00293 -0.00238
Na8 -0.00061 0.00249 -0.00060
Na9 0.00027 -0.00019 0.00094
Cu1 0.00007 -0.00078 -0.00152
Cu2 0.00056 -0.00103 0.00028
Cu3 -0.00116 0.00034 0.00012
Cu4 -0.00018 0.00060 -0.00037
Cu5 0.00010 0.00074 -0.00083
Cu6 -0.00009 -0.00100 0.00097
Cu7 0.00022 -0.00059 -0.00009
Cu8 -0.00018 0.00058 0.00033
Cu9 0.00009 0.00039 -0.00067
Cu10 0.00055 -0.00050 0.00037
Cu11 0.00037 0.00019 0.00104
Cu12 -0.00011 -0.00026 0.00015
Ga1 -0.00103 0.00017 0.00044
Ga2 0.00290 -0.00085 -0.00181
Ga3 -0.00192 -0.00195 -0.00066
Ga4 -0.00195 0.00107 0.00118
Ga5 0.00201 -0.00008 -0.00105
Ga6 0.00033 -0.00052 -0.00017
Ga7 -0.00026 0.00028 0.00187
Ga8 0.00030 0.00252 -0.00010
Ga9 -0.00023 -0.00044 -0.00025
In1 0.00074 0.00088 0.00001
In2 -0.00043 0.00060 0.00127
In3 -0.00257 -0.00042 -0.00001
In4 0.00041 0.00028 -0.00116
In5 0.00051 -0.00055 -0.00055
In6 -0.00062 -0.00088 -0.00082
In7 0.00103 0.00103 0.00175
In8 -0.00088 -0.00139 -0.00044
In9 -0.00009 0.00067 0.00063

C2 moved by -0.00187 -0.00097 0.01485
Li1 -0.00385 0.00228 0.01106
Li2 0.00113 0.00020 0.00129
Li3 -0.00067 0.00017 0.00030
Li4 0.00123 -0.00035 0.00023
Li5 -0.00314 0.00083 0.00413
Li6 -0.00249 -0.00075 0.00393
Li7 -0.00145 0.00238 -0.00032
Li8 -0.00749 -0.00402 0.01402
Li9 -0.00064 0.00053 -0.00012
C1 -0.39479 0.00081 0.09274
C2 0.41359 -0.00303 -0.13570
C3 -0.00133 0.00550 0.00576
C4 0.00108 0.00068 -0.00513
C5 0.00013 0.00001 0.00010
C6 -0.00092 -0.00299 -0.00071
C7 -0.00545 0.00001 0.00878
C8 0.00703 -0.00663 -0.00799
C9 -0.00082 -0.00026 0.00004
C10 0.00180 0.00335 -0.00316
C11 0.00150 -0.00312 -0.00046
C12 -0.00447 0.00620 0.00558
Na1 0.00122 -0.00046 0.00149
Na2 0.00062 -0.00024 0.00035
Na3 0.00021 -0.00077 -0.00051
Na4 -0.00082 -0.00217 -0.00043
Na5 -0.00081 -0.00050 0.00006
Na6 0.00038 0.00053 -0.00056
Na7 0.00005 0.00097 -0.00018
Na8 -0.00058 0.00092 -0.00007
Na9 0.00018 -0.00033 0.00036
Cu1 0.00013 -0.00081 -0.00152
Cu2 0.00063 -0.00100 0.00029
Cu3 -0.00120 0.00031 0.00039
Cu4 -0.00016 0.00074 -0.00024
Cu5 0.00011 0.00071 -0.00098
Cu6 -0.00004 -0.00101 0.00112
Cu7 0.00020 -0.00059 -0.00007
Cu8 -0.00017 0.00063 0.00043
Cu9 0.00018 0.00043 -0.00080
Cu10 0.00059 -0.00048 0.00058
Cu11 0.00046 0.00021 0.00129
Cu12 -0.00017 -0.00024 0.00026
Ga1 -0.00093 0.00041 0.00042
Ga2 0.00298 -0.00072 -0.00179
Ga3 -0.00173 -0.00196 -0.00055
Ga4 -0.00195 0.00109 0.00118
Ga5 0.00203 0.00000 -0.00105
Ga6 0.00027 -0.00040 -0.00012
Ga7 -0.00034 0.00020 0.00183
Ga8 0.00038 0.00258 0.00038
Ga9 -0.00026 -0.00050 -0.00025
In1 0.00064 0.00074 0.00001
In2 -0.00039 0.00055 0.00145
In3 -0.00253 -0.00060 0.00055
In4 0.00084 0.00014 -0.00025
In5 0.00048 -0.00058 -0.00028
In6 -0.00056 -0.00090 -0.00061
In7 0.00107 0.00107 0.00196
In8 -0.00081 -0.00044 0.00029
In9 -0.00020 0.00065 0.00104

C2 moved by 0.00187 0.00097 -0.01485
Li1 0.00534 -0.00425 -0.01226
Li2 0.00122 0.00041 0.00216
Li3 -0.00078 0.00001 0.00222
Li4 0.00140 -0.00074 -0.00148
Li5 0.00169 -0.00183 -0.00545
Li6 0.00296 0.00204 -0.00527
Li7 -0.00140 0.00163 0.00326
Li8 0.00848 0.00370 -0.01311
Li9 -0.00020 -0.00053 0.00319
C1 0.46169 -0.00049 -0.12122
C2 -0.48170 0.00095 0.16412
C3 -0.00118 0.00533 0.00326
C4 -0.00163 -0.00767 -0.00555
C5 -0.00047 0.00085 0.00250
C6 -0.00127 0.00170 0.00287
C7 -0.00509 0.00287 0.00564
C8 0.00601 0.00010 -0.01151
C9 -0.00099 -0.00046 0.00061
C10 0.00182 -0.00094 0.00327
C11 0.00011 0.00179 -0.00074
C12 0.00628 -0.00288 -0.00676
Na1 -0.00065 0.00005 -0.00023
Na2 0.00002 0.00065 -0.00291
Na3 -0.00018 0.00014 0.00203
Na4 -0.00057 -0.00122 0.00223
Na5 0.00159 -0.00004 -0.00284
Na6 0.00083 -0.00022 0.00001
Na7 -0.00056 -0.00074 -0.00206
Na8 -0.00074 0.00048 -0.00142
Na9 0.00022 -0.00027 0.00035
Cu1 -0.00004 -0.00075 -0.00158
Cu2 0.00049 -0.00108 0.00017
Cu3 -0.00112 0.00034 -0.00018
Cu4 -0.00015 0.00054 -0.00048
Cu5 0.00016 0.00074 -0.00093
Cu6 -0.00012 -0.00104 0.00076
Cu7 0.00023 -0.00060 -0.00017
Cu8 -0.00016 0.00063 0.00024
Cu9 0.00007 0.00028 -0.00071
Cu10 0.00058 -0.00052 0.00026
Cu11 0.00022 0.00014 0.00059
Cu12 -0.00006 -0.00028 0.00007
Ga1 -0.00114 0.00001 0.00086
Ga2 0.00285 -0.00087 -0.00201
Ga3 -0.00204 -0.00185 -0.00068
Ga4 -0.00196 0.00102 0.00104
Ga5 0.00197 -0.00012 -0.00088
Ga6 0.00039 -0.00051 -0.00028
Ga7 -0.00010 0.00107 0.00150
Ga8 0.00037 0.00251 -0.00028
Ga9 -0.00023 -0.00038 -0.00015
In1 0.00074 0.00088 -0.00022
In2 -0.00044 0.00073 0.00107
In3 -0.00264 -0.00044 -0.00044
In4 -0.00026 0.00022 -0.00204
In5 0.00061 -0.00058 -0.00073
In6 -0.00051 -0.00093 -0.00095
In7 0.00103 0.00102 0.00151
In8 -0.00100 -0.00129 -0.00049
In9 0.00000 0.00068 0.00007

C3 moved by 0.01500 0.00001 -0.00003
Li1 0.00291 -0.00019 -0.00099
Li2 0.01169 0.00337 0.00601
Li3 -0.00131 0.00049 0.00206
Li4 0.00496 -0.00236 -0.00032
Li5 0.00110 -0.00208 -0.00031
Li6 0.00053 0.00074 -0.00072
Li7 -0.00154 0.00197 0.00159
Li8 -0.00008 -0.00046 0.00060
Li9 -0.00024 0.00051 0.00168
C1 0.03591 0.00007 -0.00957
C2 -0.03621 -0.00090 0.00935
C3 -0.04932 -0.02997 -0.03071
C4 0.00231 0.02424 0.03137
C5 0.00004 0.00039 0.00233
C6 -0.00118 -0.00056 0.00095
C7 -0.00420 0.00135 0.00740
C8 0.00778 -0.00489 -0.00894
C9 -0.00134 0.00009 0.00002
C10 0.00176 0.00130 -0.00016
C11 0.00131 -0.00073 -0.00083
C12 0.00154 0.00182 -0.00023
Na1 0.00030 -0.00025 0.00042
Na2 0.00019 0.00026 -0.00151
Na3 0.00387 -0.00410 0.00363
Na4 0.01024 0.00487 -0.00655
Na5 0.00046 -0.00038 -0.00153
Na6 0.00063 0.00017 -0.00043
Na7 -0.00064 0.00036 -0.00140
Na8 0.00640 0.00576 -0.00439
Na9 0.00019 -0.00028 0.00036
Cu1 -0.00006 -0.00078 -0.00168
Cu2 0.00053 -0.00101 0.00033
Cu3 -0.00126 0.00008 -0.00008
Cu4 -0.00014 0.00069 -0.00040
Cu5 0.00013 0.00068 -0.00104
Cu6 -0.00002 -0.00109 0.00103
Cu7 0.00007 -0.00104 -0.00099
Cu8 -0.00004 0.00064 0.00076
Cu9 0.00015 0.00032 -0.00087
Cu10 0.00112 -0.00055 0.00090
Cu11 0.00042 0.00022 0.00093
Cu12 -0.00007 -0.00012 0.00023
Ga1 -0.00098 0.00018 0.00072
Ga2 0.00305 -0.00114 -0.00184
Ga3 -0.00176 -0.00194 -0.00054
Ga4 -0.00196 0.00097 0.00119
Ga5 0.00222 -0.00009 -0.00114
Ga6 0.00040 -0.00052 -0.00011
Ga7 -0.00033 0.00063 0.00147
Ga8 0.00255 0.00313 0.00239
Ga9 -0.00032 -0.00051 -0.00025
In1 0.00061 0.00076 -0.00013
In2 -0.00034 0.00065 0.00096
In3 -0.00275 -0.00033 -0.00016
In4 0.00018 0.00028 -0.00128
In5 0.00068 -0.00072 -0.00062
In6 -0.00063 -0.00081 -0.00096
In7 0.00132 0.00110 0.00167
In8 -0.00090 -0.00087 -0.00018
In9 0.00004 0.00060 0.00035

C3 moved by -0.01500 -0.00001 0.00003
Li1 -0.00148 -0.00130 0.00000
Li2 -0.00932 -0.00273 -0.00257
Li3 -0.00015 -0.00031 0.00049
Li4 -0.00221 0.00116 -0.00077
Li5 -0.00264 0.00106 -0.00098
Li6 -0.00001 0.00056 -0.00055
Li7 -0.00132 0.00206 0.00136
Li8 0.00046 -0.00052 0.00101
Li9 -0.00059 -0.00050 0.00140
C1 0.03590 -0.00044 -0.01001
C2 -0.03622 -0.00048 0.00953
C3 0.04868 0.04909 0.05045
C4 -0.00483 -0.03980 -0.05281
C5 -0.00040 0.00046 0.00035
C6 -0.00100 -0.00077 0.00125
C7 -0.00637 0.00149 0.00703
C8 0.00527 -0.00168 -0.01059
C9 -0.00047 -0.00076 0.00062
C10 0.00192 0.00122 0.00027
C11 0.00032 -0.00066 -0.00033
C12 0.00025 0.00164 -0.00093
Na1 0.00029 -0.00013 0.00056
Na2 0.00045 0.00016 -0.00110
Na3 -0.00395 0.00370 -0.00223
Na4 -0.01109 -0.00777 0.00798
Na5 0.00039 -0.00015 -0.00140
Na6 0.00059 0.00013 -0.00014
Na7 0.00010 -0.00016 -0.00082
Na8 -0.00819 -0.00466 0.00327
Na9 0.00020 -0.00032 0.00033
Cu1 0.00015 -0.00078 -0.00142
Cu2 0.00059 -0.00107 0.00014
Cu3 -0.00106 0.00058 0.00028
Cu4 -0.00017 0.00058 -0.00032
Cu5 0.00015 0.00077 -0.00085
Cu6 -0.00016 -0.00096 0.00086
Cu7 0.00036 -0.00015 0.00075
Cu8 -0.00029 0.00062 -0.00009
Cu9 0.00010 0.00038 -0.00065
Cu10 0.00005 -0.00045 -0.00008
Cu11 0.00026 0.00013 0.00094
Cu12 -0.00016 -0.00040 0.00010
Ga1 -0.00109 0.00024 0.00056
Ga2 0.00279 -0.00045 -0.00195
Ga3 -0.00201 -0.00187 -0.00069
Ga4 -0.00195 0.00113 0.00103
Ga5 0.00177 -0.00003 -0.00078
Ga6 0.00027 -0.00038 -0.00030
Ga7 -0.00011 0.00065 0.00186
Ga8 -0.00180 0.00196 -0.00236
Ga9 -0.00017 -0.00037 -0.00015
In1 0.00078 0.00086 -0.00009
In2 -0.00048 0.00063 0.00157
In3 -0.00241 -0.00071 0.00027
In4 0.00038 0.00009 -0.00102
In5 0.00042 -0.00044 -0.00040
In6 -0.00044 -0.00101 -0.00060
In7 0.00078 0.00098 0.00180
In8 -0.00091 -0.00088 -0.00003
In9 -0.00025 0.00074 0.00078

C3 moved by -0.00302 0.01469 0.00001
Li1 -0.00210 -0.00227 0.00006
Li2 0.00295 0.01879 0.01858
Li3 -0.00044 -0.00018 -0.00019
Li4 -0.00118 0.00613 -0.00183
Li5 0.00064 -0.00230 -0.00010
Li6 0.00034 -0.00076 -0.00022
Li7 -0.00107 0.00147 0.00087
Li8 0.00026 -0.00169 0.00120
Li9 -0.00055 -0.00161 0.00067
C1 0.03597 0.00099 -0.00976
C2 -0.03623 0.00060 0.00962
C3 -0.03335 -0.49082 -0.56534
C4 0.03314 0.45400 0.56521
C5 0.00155 -0.00163 0.00071
C6 -0.00242 -0.00046 0.00144
C7 -0.00481 0.00270 0.00786
C8 0.00437 -0.00128 -0.01092
C9 -0.00109 0.00057 -0.00337
C10 0.00215 0.00215 -0.00074
C11 0.00062 0.00021 -0.00015
C12 0.00077 0.00252 -0.00073
Na1 0.00031 -0.00019 0.00047
Na2 0.00035 0.00011 -0.00048
Na3 -0.00332 0.00482 -0.00356
Na4 0.00235 0.00114 -0.00197
Na5 0.00041 -0.00082 -0.00139
Na6 0.00059 0.00019 -0.00025
Na7 0.00007 0.00168 -0.00310
Na8 0.00305 0.00518 -0.00225
Na9 0.00024 -0.00027 0.00101
Cu1 0.00015 -0.00081 -0.00156
Cu2 0.00052 -0.00087 0.00036
Cu3 -0.00109 0.00058 0.00058
Cu4 -0.00016 0.00059 -0.00021
Cu5 0.00007 0.00079 -0.00123
Cu6 -0.00003 -0.00079 0.00084
Cu7 0.00016 -0.00037 -0.00013
Cu8 -0.00021 0.00057 0.00023
Cu9 0.00006 0.00053 -0.00082
Cu10 0.00014 -0.00049 -0.00007
Cu11 0.00032 0.00024 0.00106
Cu12 0.00001 -0.00020 0.00019
Ga1 -0.00097 0.00018 0.00057
Ga2 0.00267 -0.00109 -0.00178
Ga3 -0.00190 -0.00179 -0.00073
Ga4 -0.00198 0.00080 0.00136
Ga5 0.00203 0.00009 -0.00105
Ga6 0.00018 -0.00045 -0.00033
Ga7 -0.00020 0.00053 0.00176
Ga8 -0.00106 0.00202 -0.00128
Ga9 -0.00016 -0.00034 -0.00024
In1 0.00066 0.00086 -0.00015
In2 -0.00070 0.00059 0.00062
In3 -0.00234 -0.00031 -0.00035
In4 0.00035 0.00021 -0.00111
In5 0.00069 -0.00017 -0.00092
In6 -0.00065 -0.00096 -0.00076
In7 0.00102 0.00096 0.00178
In8 -0.00087 -0.00094 -0.00027
In9 -0.00023 0.00106 0.00212

C3 moved by 0.00302 -0.01469 -0.00001
Li1 0.00345 0.00077 -0.00097
Li2 -0.00078 -0.01812 -0.01574
Li3 -0.00101 0.00036 0.00272
Li4 0.00397 -0.00728 0.00094
Li5 -0.00211 0.00128 -0.00113
Li6 0.00018 0.00206 -0.00105
Li7 -0.00178 0.00256 0.00208
Li8 0.00012 0.00070 0.00042
Li9 -0.00029 0.00164 0.00241
C1 0.03584 -0.00134 -0.00982
C2 -0.03620 -0.00196 0.00926
C3 0.02585 0.49224 0.54316
C4 -0.02839 -0.45185 -0.54420
C5 -0.00189 0.00244 0.00190
C6 0.00026 -0.00086 0.00072
C7 -0.00574 0.00014 0.00656
C8 0.00868 -0.00525 -0.00860
C9 -0.00069 -0.00128 0.00404
C10 0.00151 0.00037 0.00085
C11 0.00101 -0.00162 -0.00101
C12 0.00102 0.00089 -0.00045
Na1 0.00028 -0.00019 0.00050
Na2 0.00029 0.00031 -0.00212
Na3 0.00309 -0.00514 0.00480
Na4 -0.00370 -0.00453 0.00374
Na5 0.00045 0.00029 -0.00153
Na6 0.00063 0.00011 -0.00032
Na7 -0.00058 -0.00147 0.00081
Na8 -0.00443 -0.00373 0.00083
Na9 0.00016 -0.00033 -0.00033
Cu1 -0.00006 -0.00075 -0.00154
Cu2 0.00060 -0.00122 0.00010
Cu3 -0.00123 0.00008 -0.00038
Cu4 -0.00015 0.00069 -0.00051
Cu5 0.00021 0.00066 -0.00067
Cu6 -0.00013 -0.00125 0.00103
Cu7 0.00027 -0.00082 -0.00012
Cu8 -0.00011 0.00068 0.00044
Cu9 0.00020 0.00017 -0.00070
Cu10 0.00102 -0.00052 0.00091
Cu11 0.00036 0.00011 0.00081
Cu12 -0.00023 -0.00032 0.00015
Ga1 -0.00110 0.00024 0.00072
Ga2 0.00317 -0.00050 -0.00201
Ga3 -0.00186 -0.00202 -0.00050
Ga4 -0.00193 0.00129 0.00086
Ga5 0.00196 -0.00021 -0.00088
Ga6 0.00048 -0.00045 -0.00008
Ga7 -0.00024 0.00075 0.00157
Ga8 0.00181 0.00304 0.00138
Ga9 -0.00033 -0.00054 -0.00017
In1 0.00072 0.00076 -0.00007
In2 -0.00013 0.00070 0.00188
In3 -0.00283 -0.00072 0.00045
In4 0.00021 0.00016 -0.00119
In5 0.00040 -0.00098 -0.00008
In6 -0.00041 -0.00086 -0.00080
In7 0.00108 0.00113 0.00169
In8 -0.00094 -0.00080 0.00006
In9 0.00002 0.00027 -0.00100

C3 moved by -0.00187 -0.00097 0.01485
Li1 -0.00356 -0.00114 -0.00089
Li2 0.00461 0.01319 0.03932
Li3 -0.00055 -0.00021 0.00180
Li4 0.00017 -0.00177 0.00059
Li5 0.00279 -0.00156 -0.00112
Li6 0.00032 0.00104 -0.00038
Li7 -0.00155 0.00210 0.00226
Li8 0.00006 -0.00022 0.00107
Li9 -0.00028 0.00037 0.00248
C1 0.03605 0.00071 -0.00851
C2 -0.03615 0.00056 0.01081
C3 -0.03635 -0.54487 -0.73208
C4 0.04228 0.55210 0.67212
C5 0.00066 0.00038 0.00230
C6 -0.00211 -0.00060 0.00201
C7 -0.00583 0.00133 0.00600
C8 0.00771 -0.00464 -0.00988
C9 -0.00074 -0.00198 0.00329
C10 0.00170 0.00106 0.00064
C11 0.00023 -0.00100 -0.00144
C12 0.00155 0.00140 -0.00204
Na1 0.00025 -0.00015 -0.00032
Na2 0.00024 0.00026 -0.00220
Na3 0.00276 -0.00460 0.00593
Na4 -0.01045 -0.00834 0.00902
Na5 0.00050 -0.00027 -0.00222
Na6 0.00063 0.00019 -0.00111
Na7 -0.00020 0.00036 -0.00309
Na8 -0.00388 -0.00271 0.00194
Na9 0.00020 -0.00034 -0.00058
Cu1 0.00005 -0.00074 -0.00145
Cu2 0.00061 -0.00113 0.00028
Cu3 -0.00113 0.00033 0.00019
Cu4 -0.00020 0.00064 -0.00039
Cu5 0.00014 0.00068 -0.00073
Cu6 -0.00015 -0.00125 0.00124
Cu7 0.00015 -0.00080 -0.00014
Cu8 -0.00011 0.00072 0.00032
Cu9 0.00016 0.00019 -0.00092
Cu10 0.00070 -0.00050 0.00114
Cu11 0.00035 0.00017 0.00100
Cu12 -0.00019 -0.00038 0.00012
Ga1 -0.00114 0.00019 0.00075
Ga2 0.00304 -0.00055 -0.00224
Ga3 -0.00188 -0.00203 -0.00037
Ga4 -0.00191 0.00136 0.00077
Ga5 0.00198 -0.00015 -0.00085
Ga6 0.00044 -0.00044 -0.00005
Ga7 -0.00019 0.00068 0.00194
Ga8 0.00015 0.00272 0.00067
Ga9 -0.00028 -0.00044 -0.00026
In1 0.00069 0.00082 -0.00007
In2 -0.00018 0.00079 0.00214
In3 -0.00272 -0.00079 0.00045
In4 0.00028 0.00016 -0.00087
In5 0.00079 -0.00055 -0.00003
In6 -0.00047 -0.00086 -0.00064
In7 0.00101 0.00107 0.00185
In8 -0.00096 -0.00083 0.00036
In9 -0.00007 0.00030 -0.00007

C3 moved by 0.00187 0.00097 -0.01485
Li1 0.00484 -0.00030 -0.00011
Li2 -0.00273 -0.01383 -0.03768
Li3 -0.00090 0.00039 0.00077
Li4 0.00244 0.00059 -0.00183
Li5 -0.00418 0.00057 -0.00019
Li6 0.00020 0.00026 -0.00089
Li7 -0.00130 0.00193 0.00072
Li8 0.00031 -0.00076 0.00054
Li9 -0.00055 -0.00034 0.00063
C1 0.03576 -0.00105 -0.01102
C2 -0.03627 -0.00190 0.00812
C3 0.02863 0.51529 0.71341
C4 -0.03737 -0.51765 -0.65350
C5 -0.00102 0.00048 0.00033
C6 -0.00005 -0.00073 0.00018
C7 -0.00477 0.00150 0.00839
C8 0.00539 -0.00195 -0.00964
C9 -0.00106 0.00126 -0.00253
C10 0.00197 0.00146 -0.00050
C11 0.00138 -0.00040 0.00025
C12 0.00028 0.00203 0.00084
Na1 0.00033 -0.00022 0.00126
Na2 0.00040 0.00016 -0.00043
Na3 -0.00281 0.00410 -0.00433
Na4 0.00940 0.00523 -0.00719
Na5 0.00036 -0.00025 -0.00073
Na6 0.00059 0.00012 0.00052
Na7 -0.00032 -0.00015 0.00078
Na8 0.00245 0.00399 -0.00339
Na9 0.00020 -0.00027 0.00123
Cu1 0.00005 -0.00082 -0.00165
Cu2 0.00051 -0.00096 0.00018
Cu3 -0.00120 0.00033 0.00001
Cu4 -0.00011 0.00063 -0.00033
Cu5 0.00014 0.00076 -0.00117
Cu6 -0.00002 -0.00079 0.00064
Cu7 0.00028 -0.00038 -0.00011
Cu8 -0.00022 0.00054 0.00036
Cu9 0.00010 0.00051 -0.00060
Cu10 0.00048 -0.00050 -0.00030
Cu11 0.00033 0.00018 0.00087
Cu12 -0.00003 -0.00014 0.00022
Ga1 -0.00093 0.00023 0.00054
Ga2 0.00280 -0.00103 -0.00155
Ga3 -0.00188 -0.00178 -0.00085
Ga4 -0.00200 0.00074 0.00145
Ga5 0.00201 0.00002 -0.00108
Ga6 0.00022 -0.00047 -0.00035
Ga7 -0.00025 0.00060 0.00140
Ga8 0.00064 0.00237 -0.00052
Ga9 -0.00022 -0.00044 -0.00015
In1 0.00069 0.00080 -0.00015
In2 -0.00064 0.00050 0.00038
In3 -0.00245 -0.00024 -0.00035
In4 0.00027 0.00021 -0.00143
In5 0.00030 -0.00061 -0.00097
In6 -0.00060 -0.00096 -0.00092
In7 0.00109 0.00102 0.00162
In8 -0.00085 -0.00091 -0.00056
In9 -0.00013 0.00104 0.00119

C4 moved by 0.01500 0.00001 -0.00003
Li1 0.00733 0.00199 0.00298
Li2 -0.00211 0.00075 0.00243
Li3 -0.00068 0.00000 0.00126
Li4 0.00561 -0.00099 0.00142
Li5 0.00481 -0.00181 -0.00453
Li6 0.00042 0.00077 -0.00053
Li7 -0.00152 0.00194 0.00143
Li8 -0.00009 -0.00095 0.00094
Li9 -0.00031 0.00012 0.00151
C1 0.03512 -0.00120 -0.01057
C2 -0.03654 0.00130 0.01086
C3 0.00326 0.04109 0.05181
C4 -0.04429 -0.03872 -0.05521
C5 0.00569 -0.00293 0.00722
C6 0.00553 -0.00125 -0.00380
C7 -0.00518 0.00146 0.00717
C8 0.00660 -0.00364 -0.00992
C9 -0.00178 0.00031 0.00000
C10 0.00196 0.00124 -0.00005
C11 0.00357 -0.00096 -0.00036
C12 0.00458 0.00175 -0.00076
Na1 0.00032 -0.00016 0.00040
Na2 0.00017 0.00038 -0.00136
Na3 0.00195 -0.00136 0.00064
Na4 0.00230 0.00011 0.00061
Na5 -0.00003 -0.00027 -0.00151
Na6 0.00065 0.00008 -0.00043
Na7 0.00268 -0.00034 -0.00048
Na8 0.00120 0.00120 -0.00189
Na9 0.00021 -0.00028 0.00035
Cu1 0.00008 -0.00079 -0.00153
Cu2 0.00051 -0.00103 0.00018
Cu3 -0.00114 0.00037 0.00014
Cu4 -0.00014 0.00063 -0.00036
Cu5 0.00012 0.00072 -0.00090
Cu6 -0.00012 -0.00103 0.00093
Cu7 0.00024 -0.00050 0.00006
Cu8 -0.00014 0.00064 0.00031
Cu9 0.00011 0.00037 -0.00074
Cu10 0.00057 -0.00050 0.00036
Cu11 0.00032 0.00018 0.00094
Cu12 -0.00010 -0.00028 0.00016
Ga1 -0.00104 0.00018 0.00066
Ga2 0.00286 -0.00077 -0.00189
Ga3 -0.00189 -0.00190 -0.00060
Ga4 -0.00196 0.00106 0.00111
Ga5 0.00198 -0.00006 -0.00097
Ga6 0.00033 -0.00047 -0.00020
Ga7 -0.00019 0.00064 0.00170
Ga8 0.00032 0.00267 -0.00014
Ga9 -0.00024 -0.00043 -0.00019
In1 0.00071 0.00083 -0.00009
In2 -0.00038 0.00069 0.00132
In3 -0.00257 -0.00046 -0.00008
In4 0.00030 0.00018 -0.00110
In5 0.00054 -0.00053 -0.00042
In6 -0.00052 -0.00091 -0.00077
In7 0.00102 0.00102 0.00175
In8 -0.00087 -0.00089 -0.00008
In9 -0.00013 0.00070 0.00063

C4 moved by -0.01500 -0.00001 0.00003
Li1 -0.00513 -0.00303 -0.00360
Li2 0.00443 -0.00015 0.00098
Li3 -0.00077 0.00017 0.00127
Li4 -0.00285 -0.00032 -0.00260
Li5 -0.00689 0.00118 0.00354
Li6 0.00009 0.00053 -0.00076
Li7 -0.00134 0.00208 0.00152
Li8 0.00048 -0.00003 0.00065
Li9 -0.00053 -0.00011 0.00156
C1 0.03666 0.00076 -0.00905
C2 -0.03588 -0.00277 0.00794
C3 -0.00389 -0.02163 -0.03189
C4 0.04173 0.02274 0.03313
C5 -0.00609 0.00370 -0.00453
C6 -0.00772 0.00001 0.00610
C7 -0.00539 0.00139 0.00725
C8 0.00645 -0.00294 -0.00960
C9 -0.00003 -0.00098 0.00065
C10 0.00173 0.00127 0.00017
C11 -0.00192 -0.00042 -0.00080
C12 -0.00279 0.00174 -0.00040
Na1 0.00026 -0.00022 0.00060
Na2 0.00048 0.00006 -0.00125
Na3 -0.00201 0.00079 0.00077
Na4 -0.00349 -0.00344 0.00102
Na5 0.00089 -0.00027 -0.00141
Na6 0.00058 0.00022 -0.00014
Na7 -0.00323 0.00050 -0.00169
Na8 -0.00276 0.00002 0.00045
Na9 0.00019 -0.00031 0.00034
Cu1 0.00001 -0.00077 -0.00157
Cu2 0.00061 -0.00106 0.00029
Cu3 -0.00118 0.00029 0.00006
Cu4 -0.00017 0.00064 -0.00036
Cu5 0.00015 0.00073 -0.00100
Cu6 -0.00005 -0.00102 0.00095
Cu7 0.00019 -0.00069 -0.00031
Cu8 -0.00018 0.00061 0.00037
Cu9 0.00014 0.00033 -0.00078
Cu10 0.00059 -0.00050 0.00047
Cu11 0.00036 0.00016 0.00093
Cu12 -0.00012 -0.00024 0.00017
Ga1 -0.00104 0.00023 0.00062
Ga2 0.00298 -0.00082 -0.00190
Ga3 -0.00187 -0.00191 -0.00063
Ga4 -0.00195 0.00105 0.00111
Ga5 0.00201 -0.00006 -0.00096
Ga6 0.00033 -0.00044 -0.00021
Ga7 -0.00025 0.00064 0.00163
Ga8 0.00043 0.00241 0.00021
Ga9 -0.00026 -0.00045 -0.00022
In1 0.00068 0.00079 -0.00012
In2 -0.00044 0.00059 0.00119
In3 -0.00260 -0.00058 0.00019
In4 0.00026 0.00018 -0.00121
In5 0.00056 -0.00063 -0.00059
In6 -0.00054 -0.00091 -0.00080
In7 0.00108 0.00106 0.00171
In8 -0.00094 -0.00086 -0.00013
In9 -0.00008 0.00064 0.00049

C4 moved by -0.00302 0.01469 0.00001
Li1 0.00502 0.01017 0.00001
Li2 0.00134 -0.00244 0.00038
Li3 -0.00063 0.00001 0.00135
Li4 0.00004 0.00160 -0.00424
Li5 -0.00705 0.01432 0.00366
Li6 0.00058 -0.00126 -0.00089
Li7 -0.00106 0.00138 0.00238
Li8 -0.00001 -0.00222 0.00051
Li9 -0.00068 -0.00108 0.00234
C1 0.03599 0.00248 -0.00679
C2 -0.03566 0.00228 0.01358
C3 0.02756 0.45392 0.54385
C4 -0.01973 -0.49894 -0.54922
C5 -0.00533 0.00305 -0.00218
C6 -0.00072 -0.00418 0.00236
C7 -0.00553 0.00196 0.00708
C8 0.00649 -0.00156 -0.00947
C9 -0.00155 0.00303 -0.00224
C10 0.00247 0.00268 0.00052
C11 -0.00211 0.00196 -0.00100
C12 0.00197 0.00395 -0.00069
Na1 0.00030 -0.00002 -0.00040
Na2 0.00033 -0.00109 -0.00109
Na3 -0.00264 0.00448 0.00035
Na4 0.00190 0.00197 0.00038
Na5 0.00053 -0.00030 -0.00227
Na6 0.00060 0.00025 0.00009
Na7 -0.00126 0.00211 0.00188
Na8 -0.00141 0.00148 -0.00114
Na9 0.00024 -0.00048 0.00061
Cu1 0.00010 -0.00075 -0.00170
Cu2 0.00048 -0.00104 0.00022
Cu3 -0.00117 0.00034 0.00012
Cu4 -0.00011 0.00067 -0.00033
Cu5 0.00019 0.00071 -0.00078
Cu6 -0.00008 -0.00100 0.00080
Cu7 0.00010 -0.00071 -0.00029
Cu8 -0.00012 0.00057 0.00037
Cu9 0.00018 0.00028 -0.00092
Cu10 0.00074 -0.00064 0.00062
Cu11 0.00029 0.00022 0.00087
Cu12 0.00004 -0.00017 0.00003
Ga1 -0.00095 0.00022 0.00064
Ga2 0.00291 -0.00076 -0.00180
Ga3 -0.00180 -0.00193 -0.00058
Ga4 -0.00202 0.00108 0.00112
Ga5 0.00196 -0.00012 -0.00092
Ga6 0.00032 -0.00044 -0.00011
Ga7 -0.00025 0.00055 0.00161
Ga8 0.00103 0.00251 0.00103
Ga9 -0.00025 -0.00056 -0.00010
In1 0.00066 0.00077 -0.00010
In2 -0.00025 0.00081 0.00144
In3 -0.00245 0.00006 -0.00092
In4 0.00020 0.00020 -0.00114
In5 0.00061 -0.00066 -0.00029
In6 -0.00056 -0.00092 -0.00083
In7 0.00115 0.00105 0.00180
In8 -0.00092 -0.00065 -0.00017
In9 -0.00004 0.00077 0.00046

C4 moved by 0.00302 -0.01469 -0.00001
Li1 -0.00338 -0.01168 -0.00085
Li2 0.00100 0.00311 0.00299
Li3 -0.00083 0.00016 0.00119
Li4 0.00280 -0.00299 0.00332
Li5 0.00481 -0.01465 -0.00438
Li6 -0.00007 0.00257 -0.00037
Li7 -0.00180 0.00264 0.00057
Li8 0.00038 0.00124 0.00111
Li9 -0.00015 0.00108 0.00075
C1 0.03580 -0.00284 -0.01276
C2 -0.03675 -0.00366 0.00533
C3 -0.03527 -0.45219 -0.56649
C4 0.02463 0.50096 0.56943
C5 0.00508 -0.00224 0.00489
C6 -0.00138 0.00289 -0.00025
C7 -0.00504 0.00090 0.00733
C8 0.00656 -0.00501 -0.01008
C9 -0.00022 -0.00381 0.00298
C10 0.00117 -0.00018 -0.00042
C11 0.00373 -0.00334 -0.00017
C12 -0.00021 -0.00056 -0.00048
Na1 0.00029 -0.00035 0.00137
Na2 0.00030 0.00152 -0.00152
Na3 0.00257 -0.00509 0.00098
Na4 -0.00330 -0.00541 0.00142
Na5 0.00033 -0.00022 -0.00066
Na6 0.00063 0.00005 -0.00067
Na7 0.00076 -0.00200 -0.00420
Na8 0.00009 -0.00008 -0.00030
Na9 0.00016 -0.00011 0.00006
Cu1 -0.00001 -0.00080 -0.00140
Cu2 0.00064 -0.00105 0.00025
Cu3 -0.00116 0.00032 0.00008
Cu4 -0.00020 0.00061 -0.00039
Cu5 0.00009 0.00073 -0.00113
Cu6 -0.00009 -0.00104 0.00108
Cu7 0.00034 -0.00047 0.00004
Cu8 -0.00020 0.00068 0.00031
Cu9 0.00007 0.00042 -0.00060
Cu10 0.00042 -0.00037 0.00022
Cu11 0.00039 0.00012 0.00100
Cu12 -0.00027 -0.00035 0.00031
Ga1 -0.00112 0.00020 0.00065
Ga2 0.00293 -0.00083 -0.00199
Ga3 -0.00197 -0.00188 -0.00064
Ga4 -0.00189 0.00102 0.00110
Ga5 0.00203 -0.00001 -0.00101
Ga6 0.00034 -0.00047 -0.00029
Ga7 -0.00019 0.00073 0.00173
Ga8 -0.00027 0.00257 -0.00092
Ga9 -0.00025 -0.00032 -0.00031
In1 0.00072 0.00085 -0.00011
In2 -0.00058 0.00047 0.00106
In3 -0.00272 -0.00110 0.00103
In4 0.00035 0.00017 -0.00116
In5 0.00048 -0.00050 -0.00072
In6 -0.00051 -0.00091 -0.00074
In7 0.00095 0.00104 0.00167
In8 -0.00089 -0.00109 -0.00003
In9 -0.00017 0.00056 0.00065

C4 moved by -0.00187 -0.00097 0.01485
Li1 0.00706 0.00006 0.00982
Li2 0.00137 0.00194 -0.00070
Li3 -0.00065 0.00006 0.00166
Li4 0.00351 -0.00261 0.00674
Li5 -0.00840 0.00252 0.01185
Li6 0.00018 0.00099 0.00062
Li7 -0.00142 0.00214 0.00184
Li8 0.00022 -0.00007 0.00197
Li9 -0.00029 0.00017 0.00188
C1 0.03629 0.00278 -0.00873
C2 -0.03617 0.00186 0.00938
C3 0.03605 0.51938 0.65263
C4 -0.03484 -0.51964 -0.69482
C5 0.00290 -0.00464 0.00355
C6 -0.00478 0.00421 0.00387
C7 -0.00507 0.00128 0.00649
C8 0.00574 -0.00332 -0.01149
C9 0.00072 -0.00443 0.00368
C10 0.00044 0.00027 -0.00024
C11 0.00163 -0.00168 -0.00148
C12 -0.00081 0.00113 -0.00221
Na1 0.00026 -0.00029 -0.00061
Na2 0.00016 0.00087 -0.00217
Na3 -0.00027 -0.00060 0.00207
Na4 -0.00055 -0.00180 0.00208
Na5 0.00061 -0.00084 -0.00237
Na6 0.00062 0.00021 -0.00209
Na7 -0.00053 0.00056 -0.00123
Na8 -0.00372 -0.00015 0.00381
Na9 0.00024 -0.00021 -0.00095
Cu1 0.00010 -0.00076 -0.00150
Cu2 0.00062 -0.00111 0.00041
Cu3 -0.00120 0.00034 0.00029
Cu4 -0.00015 0.00067 -0.00028
Cu5 0.00018 0.00065 -0.00082
Cu6 -0.00009 -0.00101 0.00110
Cu7 0.00016 -0.00059 -0.00017
Cu8 -0.00014 0.00062 0.00050
Cu9 0.00017 0.00038 -0.00091
Cu10 0.00072 -0.00055 0.00060
Cu11 0.00037 0.00020 0.00114
Cu12 -0.00014 -0.00024 0.00034
Ga1 -0.00101 0.00017 0.00081
Ga2 0.00306 -0.00068 -0.00187
Ga3 -0.00178 -0.00196 -0.00039
Ga4 -0.00196 0.00112 0.00114
Ga5 0.00197 -0.00011 -0.00109
Ga6 0.00037 -0.00056 -0.00001
Ga7 -0.00023 0.00060 0.00206
Ga8 0.00083 0.00260 0.00090
Ga9 -0.00023 -0.00044 -0.00027
In1 0.00056 0.00071 -0.00003
In2 -0.00029 0.00069 0.00146
In3 -0.00263 -0.00069 0.00044
In4 0.00014 0.00030 -0.00081
In5 0.00052 -0.00061 -0.00027
In6 -0.00060 -0.00079 -0.00069
In7 0.00108 0.00104 0.00188
In8 -0.00084 -0.00093 0.00022
In9 -0.00008 0.00080 0.00083

C4 moved by 0.00187 0.00097 -0.01485
Li1 -0.00560 -0.00142 -0.01098
Li2 0.00096 -0.00140 0.00417
Li3 -0.00080 0.00012 0.00089
Li4 -0.00085 0.00138 -0.00808
Li5 0.00666 -0.00319 -0.01314
Li6 0.00033 0.00030 -0.00190
Li7 -0.00143 0.00189 0.00111
Li8 0.00015 -0.00092 -0.00037
Li9 -0.00055 -0.00015 0.00121
C1 0.03551 -0.00313 -0.01085
C2 -0.03625 -0.00323 0.00951
C3 -0.04399 -0.54970 -0.67299
C4 0.03980 0.55354 0.71347
C5 -0.00331 0.00548 -0.00098
C6 0.00263 -0.00553 -0.00173
C7 -0.00550 0.00157 0.00793
C8 0.00733 -0.00321 -0.00802
C9 -0.00250 0.00375 -0.00300
C10 0.00322 0.00226 0.00036
C11 -0.00002 0.00031 0.00032
C12 0.00266 0.00231 0.00105
Na1 0.00033 -0.00009 0.00158
Na2 0.00048 -0.00046 -0.00043
Na3 0.00026 0.00002 -0.00059
Na4 -0.00074 -0.00154 -0.00035
Na5 0.00024 0.00032 -0.00056
Na6 0.00060 0.00009 0.00153
Na7 -0.00003 -0.00043 -0.00043
Na8 0.00242 0.00151 -0.00537
Na9 0.00015 -0.00039 0.00164
Cu1 0.00000 -0.00080 -0.00160
Cu2 0.00050 -0.00098 0.00005
Cu3 -0.00113 0.00031 -0.00009
Cu4 -0.00017 0.00061 -0.00044
Cu5 0.00010 0.00079 -0.00107
Cu6 -0.00008 -0.00103 0.00078
Cu7 0.00027 -0.00060 -0.00008
Cu8 -0.00018 0.00064 0.00018
Cu9 0.00008 0.00032 -0.00061
Cu10 0.00045 -0.00045 0.00023
Cu11 0.00031 0.00014 0.00073
Cu12 -0.00008 -0.00028 -0.00001
Ga1 -0.00107 0.00024 0.00048
Ga2 0.00278 -0.00091 -0.00192
Ga3 -0.00198 -0.00185 -0.00083
Ga4 -0.00195 0.00098 0.00107
Ga5 0.00202 -0.00002 -0.00084
Ga6 0.00030 -0.00035 -0.00040
Ga7 -0.00021 0.00068 0.00127
Ga8 -0.00007 0.00249 -0.00079
Ga9 -0.00027 -0.00044 -0.00014
In1 0.00083 0.00091 -0.00018
In2 -0.00053 0.00060 0.00106
In3 -0.00254 -0.00034 -0.00035
In4 0.00041 0.00007 -0.00150
In5 0.00057 -0.00055 -0.00074
In6 -0.00047 -0.00104 -0.00088
In7 0.00102 0.00104 0.00159
In8 -0.00097 -0.00081 -0.00043
In9 -0.00013 0.00053 0.00027

C5 moved by 0.01500 0.00001 -0.00003
Li1 0.00782 -0.00306 0.00257
Li2 0.00106 0.00010 0.00134
Li3 -0.00069 0.00003 0.00146
Li4 0.01683 0.00271 0.00384
Li5 -0.00468 -0.00088 0.00228
Li6 0.00040 0.00040 -0.00087
Li7 -0.00140 0.00206 0.00168
Li8 0.00013 -0.00033 0.00063
Li9 -0.00022 0.00004 0.00169
C1 0.03759 0.00169 -0.00945
C2 -0.03522 -0.00350 0.00968
C3 -0.00103 0.00720 0.00549
C4 0.00562 -0.00757 -0.00174
C5 -0.67558 -0.60476 -0.04326
C6 0.63997 0.60392 0.03760
C7 -0.00520 0.00149 0.00728
C8 0.00479 -0.00513 -0.01161
C9 0.00368 0.00276 0.00097
C10 0.00439 0.00253 0.00010
C11 0.00056 -0.00096 -0.00071
C12 0.00041 0.00228 -0.00206
Na1 0.00009 0.00002 0.00061
Na2 0.00163 0.00316 -0.00261
Na3 -0.00030 0.00009 0.00058
Na4 -0.00039 -0.00139 0.00034
Na5 0.00191 -0.00294 -0.00265
Na6 0.00211 0.00009 -0.00257
Na7 -0.00354 0.00132 -0.00032
Na8 -0.00030 -0.00067 -0.00125
Na9 -0.00001 -0.00051 0.00064
Cu1 0.00005 -0.00081 -0.00151
Cu2 0.00057 -0.00106 0.00022
Cu3 -0.00117 0.00034 0.00009
Cu4 -0.00011 0.00065 -0.00041
Cu5 0.00017 0.00075 -0.00102
Cu6 -0.00007 -0.00105 0.00096
Cu7 0.00022 -0.00060 -0.00011
Cu8 -0.00018 0.00065 0.00038
Cu9 0.00016 0.00033 -0.00078
Cu10 0.00062 -0.00051 0.00044
Cu11 0.00030 0.00019 0.00091
Cu12 -0.00012 -0.00027 0.00018
Ga1 -0.00092 0.00024 0.00088
Ga2 0.00294 -0.00074 -0.00197
Ga3 -0.00190 -0.00192 -0.00055
Ga4 -0.00190 0.00105 0.00107
Ga5 0.00199 -0.00013 -0.00097
Ga6 0.00032 -0.00035 -0.00033
Ga7 0.00047 0.00047 0.00133
Ga8 0.00042 0.00255 0.00015
Ga9 -0.00027 -0.00044 -0.00018
In1 0.00067 0.00076 -0.00005
In2 -0.00040 0.00065 0.00125
In3 -0.00262 -0.00053 0.00011
In4 0.00019 0.00033 -0.00098
In5 0.00058 -0.00059 -0.00048
In6 -0.00054 -0.00088 -0.00077
In7 0.00107 0.00097 0.00160
In8 -0.00091 -0.00098 0.00017
In9 -0.00007 0.00072 0.00049

C5 moved by -0.01500 -0.00001 0.00003
Li1 -0.00642 0.00179 -0.00356
Li2 0.00129 0.00052 0.00212
Li3 -0.00076 0.00015 0.00108
Li4 -0.01467 -0.00432 -0.00562
Li5 0.00323 -0.00005 -0.00354
Li6 0.00012 0.00088 -0.00038
Li7 -0.00145 0.00197 0.00127
Li8 0.00024 -0.00066 0.00100
Li9 -0.00061 -0.00002 0.00138
C1 0.03421 -0.00202 -0.01012
C2 -0.03721 0.00215 0.00919
C3 -0.00146 0.00360 0.00350
C4 -0.00615 0.00063 -0.00893
C5 0.64858 0.56184 0.04382
C6 -0.61486 -0.56113 -0.03265
C7 -0.00537 0.00136 0.00713
C8 0.00824 -0.00140 -0.00793
C9 -0.00546 -0.00350 -0.00033
C10 -0.00068 -0.00002 0.00001
C11 0.00109 -0.00043 -0.00047
C12 0.00137 0.00110 0.00087
Na1 0.00050 -0.00040 0.00035
Na2 -0.00090 -0.00269 -0.00001
Na3 0.00033 -0.00073 0.00093
Na4 -0.00099 -0.00200 0.00146
Na5 -0.00105 0.00239 -0.00030
Na6 -0.00087 0.00021 0.00190
Na7 0.00256 -0.00106 -0.00183
Na8 -0.00097 0.00196 -0.00029
Na9 0.00040 -0.00009 0.00003
Cu1 0.00004 -0.00075 -0.00159
Cu2 0.00055 -0.00103 0.00024
Cu3 -0.00115 0.00031 0.00012
Cu4 -0.00021 0.00062 -0.00031
Cu5 0.00010 0.00070 -0.00088
Cu6 -0.00010 -0.00100 0.00093
Cu7 0.00021 -0.00059 -0.00014
Cu8 -0.00015 0.00061 0.00030
Cu9 0.00009 0.00037 -0.00074
Cu10 0.00055 -0.00049 0.00040
Cu11 0.00038 0.00016 0.00096
Cu12 -0.00011 -0.00025 0.00015
Ga1 -0.00115 0.00017 0.00040
Ga2 0.00290 -0.00085 -0.00182
Ga3 -0.00186 -0.00188 -0.00067
Ga4 -0.00201 0.00105 0.00114
Ga5 0.00200 0.00000 -0.00096
Ga6 0.00034 -0.00056 -0.00007
Ga7 -0.00091 0.00081 0.00200
Ga8 0.00032 0.00253 -0.00005
Ga9 -0.00023 -0.00043 -0.00023
In1 0.00071 0.00086 -0.00017
In2 -0.00042 0.00063 0.00126
In3 -0.00255 -0.00051 0.00000
In4 0.00036 0.00003 -0.00132
In5 0.00052 -0.00057 -0.00053
In6 -0.00052 -0.00094 -0.00079
In7 0.00103 0.00112 0.00187
In8 -0.00090 -0.00077 -0.00037
In9 -0.00013 0.00061 0.00063

C5 moved by -0.00302 0.01469 0.00001
Li1 -0.00360 0.00201 -0.00181
Li2 0.00135 0.00061 0.00216
Li3 -0.00076 0.00020 0.00057
Li4 0.00190 0.01386 0.00209
Li5 0.00023 -0.00390 0.00144
Li6 0.00017 -0.00128 -0.00058
Li7 -0.00100 0.00150 0.00124
Li8 0.00015 -0.00221 0.00096
Li9 -0.00113 -0.00060 0.00111
C1 0.03586 0.00255 -0.00945
C2 -0.03668 0.00269 0.00913
C3 -0.00132 0.00298 0.00410
C4 -0.00477 -0.00065 -0.01142
C5 -0.44844 -0.44983 -0.02415
C6 0.45291 0.41268 0.02558
C7 -0.00635 0.00154 0.00828
C8 0.00971 0.00227 -0.00564
C9 0.00187 -0.00046 0.00069
C10 -0.00046 0.00399 -0.00021
C11 0.00063 0.00023 -0.00041
C12 0.00119 0.00300 -0.00167
Na1 0.00032 -0.00050 -0.00010
Na2 0.00044 0.00220 -0.00017
Na3 0.00032 -0.00073 0.00144
Na4 -0.00113 -0.00179 0.00164
Na5 0.00022 -0.00228 -0.00172
Na6 0.00014 0.00167 -0.00208
Na7 0.00161 0.00353 -0.00375
Na8 -0.00195 0.00627 0.00139
Na9 0.00032 -0.00045 0.00124
Cu1 0.00003 -0.00071 -0.00161
Cu2 0.00056 -0.00100 0.00026
Cu3 -0.00115 0.00039 0.00017
Cu4 -0.00016 0.00067 -0.00025
Cu5 0.00011 0.00073 -0.00087
Cu6 -0.00006 -0.00097 0.00091
Cu7 0.00021 -0.00061 -0.00016
Cu8 -0.00016 0.00055 0.00035
Cu9 0.00012 0.00039 -0.00066
Cu10 0.00053 -0.00049 0.00035
Cu11 0.00030 0.00019 0.00101
Cu12 -0.00011 -0.00022 0.00013
Ga1 -0.00102 0.00017 0.00055
Ga2 0.00290 -0.00089 -0.00179
Ga3 -0.00186 -0.00186 -0.00085
Ga4 -0.00199 0.00107 0.00124
Ga5 0.00201 -0.00004 -0.00104
Ga6 0.00032 -0.00059 -0.00022
Ga7 -0.00041 0.00039 0.00204
Ga8 0.00025 0.00251 -0.00005
Ga9 -0.00029 -0.00043 -0.00022
In1 0.00078 0.00092 -0.00018
In2 -0.00044 0.00060 0.00130
In3 -0.00256 -0.00034 -0.00008
In4 0.00026 0.00036 -0.00100
In5 0.00055 -0.00054 -0.00058
In6 -0.00061 -0.00086 -0.00080
In7 0.00113 0.00116 0.00202
In8 -0.00091 -0.00030 -0.00072
In9 -0.00008 0.00065 0.00070

C5 moved by 0.00302 -0.01469 -0.00001
Li1 0.00460 -0.00313 0.00064
Li2 0.00101 0.00001 0.00131
Li3 -0.00069 -0.00002 0.00196
Li4 0.00042 -0.01504 -0.00365
Li5 -0.00155 0.00286 -0.00274
Li6 0.00035 0.00256 -0.00068
Li7 -0.00186 0.00252 0.00170
Li8 0.00021 0.00121 0.00067
Li9 0.00030 0.00062 0.00196
C1 0.03591 -0.00290 -0.01013
C2 -0.03577 -0.00396 0.00976
C3 -0.00117 0.00779 0.00488
C4 0.00410 -0.00626 0.00060
C5 0.42688 0.44769 0.02662
C6 -0.43354 -0.41072 -0.02241
C7 -0.00419 0.00132 0.00613
C8 0.00330 -0.00880 -0.01391
C9 -0.00356 -0.00019 -0.00004
C10 0.00418 -0.00144 0.00031
C11 0.00100 -0.00162 -0.00075
C12 0.00062 0.00040 0.00049
Na1 0.00027 0.00011 0.00105
Na2 0.00023 -0.00250 -0.00227
Na3 -0.00028 0.00008 0.00009
Na4 -0.00026 -0.00160 0.00018
Na5 0.00060 0.00175 -0.00119
Na6 0.00108 -0.00135 0.00148
Na7 -0.00214 -0.00320 0.00145
Na8 0.00085 -0.00492 -0.00305
Na9 0.00008 -0.00015 -0.00054
Cu1 0.00006 -0.00085 -0.00149
Cu2 0.00056 -0.00108 0.00020
Cu3 -0.00117 0.00027 0.00004
Cu4 -0.00015 0.00061 -0.00047
Cu5 0.00017 0.00071 -0.00103
Cu6 -0.00011 -0.00108 0.00097
Cu7 0.00023 -0.00058 -0.00009
Cu8 -0.00017 0.00071 0.00033
Cu9 0.00013 0.00032 -0.00086
Cu10 0.00064 -0.00051 0.00049
Cu11 0.00038 0.00016 0.00086
Cu12 -0.00012 -0.00031 0.00020
Ga1 -0.00105 0.00024 0.00073
Ga2 0.00293 -0.00070 -0.00200
Ga3 -0.00190 -0.00195 -0.00038
Ga4 -0.00192 0.00103 0.00098
Ga5 0.00198 -0.00008 -0.00089
Ga6 0.00034 -0.00032 -0.00019
Ga7 -0.00003 0.00089 0.00129
Ga8 0.00049 0.00257 0.00015
Ga9 -0.00021 -0.00045 -0.00019
In1 0.00060 0.00071 -0.00004
In2 -0.00039 0.00069 0.00122
In3 -0.00261 -0.00070 0.00018
In4 0.00030 0.00000 -0.00130
In5 0.00055 -0.00062 -0.00043
In6 -0.00046 -0.00096 -0.00076
In7 0.00098 0.00092 0.00145
In8 -0.00091 -0.00143 0.00051
In9 -0.00013 0.00068 0.00042

C5 moved by -0.00187 -0.00097 0.01485
Li1 0.00221 -0.00120 0.00436
Li2 0.00103 0.00002 0.00066
Li3 -0.00067 0.00009 0.00029
Li4 -0.00074 -0.00110 0.00732
Li5 -0.00212 -0.00102 0.00010
Li6 -0.00026 0.00051 0.00004
Li7 -0.00125 0.00191 0.00054
Li8 0.00057 -0.00062 0.00152
Li9 -0.00094 -0.00035 0.00057
C1 0.03543 -0.00118 -0.01024
C2 -0.03669 -0.00016 0.00822
C3 -0.00031 0.00493 0.00548
C4 0.00501 -0.00549 -0.00259
C5 0.08165 0.08033 -0.02986
C6 -0.08158 -0.07645 -0.00125
C7 -0.00542 0.00155 0.00814
C8 0.00772 0.00235 -0.00800
C9 -0.00365 -0.00172 -0.00345
C10 0.00130 0.00029 -0.00044
C11 0.00083 -0.00068 -0.00049
C12 0.00076 -0.00058 0.00062
Na1 0.00050 -0.00027 0.00077
Na2 -0.00046 0.00019 0.00293
Na3 -0.00014 0.00027 -0.00040
Na4 -0.00074 -0.00081 -0.00128
Na5 -0.00032 0.00058 -0.00097
Na6 -0.00049 -0.00078 0.00628
Na7 0.00197 -0.00175 0.00216
Na8 -0.00135 0.00206 0.00334
Na9 0.00032 0.00009 0.00019
Cu1 0.00015 -0.00083 -0.00143
Cu2 0.00060 -0.00105 0.00049
Cu3 -0.00119 0.00028 0.00024
Cu4 -0.00024 0.00061 -0.00015
Cu5 0.00011 0.00065 -0.00078
Cu6 -0.00012 -0.00096 0.00105
Cu7 0.00021 -0.00059 -0.00003
Cu8 -0.00017 0.00066 0.00043
Cu9 0.00010 0.00037 -0.00086
Cu10 0.00062 -0.00052 0.00070
Cu11 0.00045 0.00022 0.00108
Cu12 -0.00017 -0.00026 0.00035
Ga1 -0.00115 0.00012 0.00062
Ga2 0.00298 -0.00073 -0.00190
Ga3 -0.00191 -0.00202 -0.00033
Ga4 -0.00191 0.00106 0.00111
Ga5 0.00211 -0.00001 -0.00112
Ga6 0.00033 -0.00071 0.00000
Ga7 -0.00111 0.00118 0.00212
Ga8 0.00036 0.00252 0.00081
Ga9 -0.00021 -0.00038 -0.00034
In1 0.00054 0.00068 0.00010
In2 -0.00039 0.00061 0.00149
In3 -0.00245 -0.00062 0.00045
In4 0.00026 0.00026 -0.00099
In5 0.00041 -0.00060 -0.00031
In6 -0.00052 -0.00081 -0.00077
In7 0.00085 0.00103 0.00181
In8 -0.00049 -0.00200 0.00057
In9 -0.00024 0.00083 0.00088

C5 moved by 0.00187 0.00097 -0.01485
Li1 -0.00099 -0.00005 -0.00544
Li2 0.00133 0.00060 0.00280
Li3 -0.00078 0.00009 0.00224
Li4 0.00318 -0.00014 -0.00906
Li5 0.00071 0.00003 -0.00147
Li6 0.00078 0.00077 -0.00133
Li7 -0.00161 0.00211 0.00240
Li8 -0.00021 -0.00038 0.00007
Li9 0.00011 0.00037 0.00249
C1 0.03636 0.00078 -0.00935
C2 -0.03575 -0.00119 0.01069
C3 -0.00223 0.00592 0.00354
C4 -0.00561 -0.00150 -0.00807
C5 -0.07243 -0.07070 0.03062
C6 0.06983 0.06632 0.00531
C7 -0.00515 0.00130 0.00629
C8 0.00532 -0.00890 -0.01148
C9 0.00199 0.00110 0.00408
C10 0.00239 0.00229 0.00055
C11 0.00084 -0.00071 -0.00065
C12 0.00100 0.00404 -0.00182
Na1 0.00010 -0.00011 0.00022
Na2 0.00114 0.00010 -0.00545
Na3 0.00016 -0.00092 0.00192
Na4 -0.00063 -0.00260 0.00311
Na5 0.00115 -0.00109 -0.00191
Na6 0.00179 0.00116 -0.00617
Na7 -0.00258 0.00200 -0.00430
Na8 0.00025 -0.00081 -0.00505
Na9 0.00008 -0.00069 0.00053
Cu1 -0.00006 -0.00073 -0.00167
Cu2 0.00051 -0.00103 -0.00002
Cu3 -0.00114 0.00038 -0.00003
Cu4 -0.00007 0.00067 -0.00057
Cu5 0.00017 0.00079 -0.00112
Cu6 -0.00004 -0.00108 0.00083
Cu7 0.00023 -0.00060 -0.00021
Cu8 -0.00015 0.00060 0.00024
Cu9 0.00015 0.00034 -0.00066
Cu10 0.00054 -0.00048 0.00014
Cu11 0.00023 0.00013 0.00079
Cu12 -0.00006 -0.00026 -0.00001
Ga1 -0.00093 0.00029 0.00067
Ga2 0.00286 -0.00086 -0.00189
Ga3 -0.00186 -0.00179 -0.00090
Ga4 -0.00200 0.00104 0.00110
Ga5 0.00188 -0.00012 -0.00081
Ga6 0.00033 -0.00020 -0.00041
Ga7 0.00066 0.00011 0.00121
Ga8 0.00039 0.00256 -0.00071
Ga9 -0.00029 -0.00049 -0.00007
In1 0.00084 0.00094 -0.00032
In2 -0.00044 0.00067 0.00103
In3 -0.00272 -0.00043 -0.00034
In4 0.00029 0.00011 -0.00132
In5 0.00068 -0.00055 -0.00070
In6 -0.00055 -0.00101 -0.00079
In7 0.00124 0.00106 0.00165
In8 -0.00131 0.00025 -0.00078
In9 0.00003 0.00050 0.00024

C6 moved by 0.01500 0.00001 -0.00003
Li1 0.00109 -0.00217 -0.00082
Li2 0.00117 0.00047 0.00209
Li3 -0.00073 0.00011 0.00113
Li4 -0.00253 -0.00025 -0.00358
Li5 0.01526 0.00395 -0.00610
Li6 0.00005 0.00043 -0.00017
Li7 -0.00154 0.00205 0.00124
Li8 0.00004 -0.00016 0.00097
Li9 -0.00049 -0.00004 0.00138
C1 0.03704 0.00498 -0.00973
C2 -0.03383 -0.00298 0.00976
C3 -0.00135 0.00402 0.00335
C4 0.00634 -0.00179 -0.00814
C5 0.61364 0.56024 0.04038
C6 -0.64983 -0.56477 -0.03213
C7 -0.00552 0.00115 0.00730
C8 0.00719 -0.00151 -0.00862
C9 0.00236 -0.00227 0.00028
C10 0.00228 0.00106 -0.00009
C11 0.00048 -0.00042 -0.00088
C12 0.00116 0.00063 0.00249
Na1 0.00009 -0.00036 0.00018
Na2 0.00153 -0.00249 -0.00021
Na3 0.00027 -0.00072 0.00118
Na4 -0.00097 -0.00200 0.00105
Na5 0.00154 0.00283 -0.00016
Na6 0.00169 -0.00019 0.00166
Na7 0.00112 0.00079 -0.00113
Na8 0.00307 -0.00021 -0.00278
Na9 0.00005 -0.00006 0.00010
Cu1 0.00003 -0.00073 -0.00156
Cu2 0.00059 -0.00104 0.00025
Cu3 -0.00116 0.00034 0.00010
Cu4 -0.00008 0.00063 -0.00031
Cu5 0.00013 0.00073 -0.00096
Cu6 -0.00008 -0.00100 0.00096
Cu7 0.00023 -0.00060 -0.00011
Cu8 -0.00017 0.00060 0.00030
Cu9 0.00009 0.00038 -0.00079
Cu10 0.00059 -0.00049 0.00036
Cu11 0.00033 0.00014 0.00091
Cu12 -0.00012 -0.00025 0.00016
Ga1 -0.00109 0.00009 0.00074
Ga2 0.00289 -0.00080 -0.00185
Ga3 -0.00189 -0.00195 -0.00068
Ga4 -0.00195 0.00107 0.00122
Ga5 0.00189 -0.00003 -0.00092
Ga6 0.00039 -0.00045 -0.00013
Ga7 0.00055 0.00042 0.00202
Ga8 0.00041 0.00254 -0.00017
Ga9 -0.00019 -0.00045 -0.00024
In1 0.00072 0.00086 -0.00018
In2 -0.00039 0.00065 0.00124
In3 -0.00251 -0.00052 0.00009
In4 0.00031 0.00001 -0.00141
In5 0.00051 -0.00056 -0.00049
In6 -0.00053 -0.00081 -0.00069
In7 0.00106 0.00108 0.00163
In8 -0.00112 -0.00084 -0.00028
In9 -0.00014 0.00065 0.00060

C6 moved by -0.01500 -0.00001 0.00003
Li1 0.00015 0.00091 -0.00019
Li2 0.00118 0.00015 0.00137
Li3 -0.00072 0.00006 0.00141
Li4 0.00518 -0.00093 0.00232
Li5 -0.01623 -0.00439 0.00434
Li6 0.00047 0.00086 -0.00109
Li7 -0.00132 0.00197 0.00171
Li8 0.00033 -0.00083 0.00066
Li9 -0.00034 0.00006 0.00170
C1 0.03469 -0.00537 -0.00984
C2 -0.03865 0.00171 0.00910
C3 -0.00116 0.00679 0.00564
C4 -0.00692 -0.00517 -0.00255
C5 -0.64120 -0.60342 -0.04061
C6 0.67407 0.60694 0.03786
C7 -0.00503 0.00172 0.00710
C8 0.00584 -0.00504 -0.01094
C9 -0.00417 0.00160 0.00037
C10 0.00141 0.00146 0.00019
C11 0.00117 -0.00097 -0.00029
C12 0.00063 0.00276 -0.00372
Na1 0.00050 -0.00002 0.00078
Na2 -0.00088 0.00292 -0.00241
Na3 -0.00024 0.00009 0.00034
Na4 -0.00041 -0.00139 0.00076
Na5 -0.00078 -0.00342 -0.00279
Na6 -0.00048 0.00051 -0.00231
Na7 -0.00102 -0.00067 -0.00097
Na8 -0.00443 0.00153 0.00129
Na9 0.00035 -0.00053 0.00058
Cu1 0.00006 -0.00083 -0.00154
Cu2 0.00053 -0.00105 0.00021
Cu3 -0.00116 0.00031 0.00011
Cu4 -0.00023 0.00065 -0.00041
Cu5 0.00015 0.00071 -0.00094
Cu6 -0.00009 -0.00104 0.00092
Cu7 0.00020 -0.00059 -0.00014
Cu8 -0.00015 0.00065 0.00037
Cu9 0.00016 0.00032 -0.00073
Cu10 0.00057 -0.00052 0.00048
Cu11 0.00036 0.00021 0.00096
Cu12 -0.00010 -0.00027 0.00017
Ga1 -0.00099 0.00033 0.00054
Ga2 0.00295 -0.00079 -0.00195
Ga3 -0.00187 -0.00186 -0.00055
Ga4 -0.00196 0.00104 0.00100
Ga5 0.00210 -0.00010 -0.00101
Ga6 0.00027 -0.00046 -0.00028
Ga7 -0.00100 0.00087 0.00131
Ga8 0.00033 0.00254 0.00027
Ga9 -0.00031 -0.00042 -0.00016
In1 0.00066 0.00076 -0.00004
In2 -0.00043 0.00064 0.00127
In3 -0.00265 -0.00053 0.00002
In4 0.00025 0.00035 -0.00090
In5 0.00058 -0.00060 -0.00052
In6 -0.00053 -0.00101 -0.00088
In7 0.00104 0.00101 0.00184
In8 -0.00069 -0.00090 0.00007
In9 -0.00007 0.00068 0.00051

C6 moved by -0.00302 0.01469 0.00001
Li1 -0.00120 0.00827 -0.00268
Li2 0.00109 0.00015 0.00113
Li3 -0.00073 0.00004 0.00118
Li4 0.00139 -0.00370 -0.00326
Li5 0.00064 0.01509 -0.00396
Li6 0.00057 -0.00154 -0.00042
Li7 -0.00090 0.00143 0.00210
Li8 0.00018 -0.00265 0.00145
Li9 -0.00090 -0.00059 0.00186
C1 0.03756 0.00372 -0.00773
C2 -0.03680 0.00260 0.00722
C3 -0.00113 0.00591 0.00482
C4 -0.00222 -0.00745 -0.00031
C5 0.43291 0.41058 0.02830
C6 -0.43050 -0.44803 -0.01944
C7 -0.00518 0.00201 0.00717
C8 0.00644 -0.00174 -0.00949
C9 -0.00102 0.00349 0.00037
C10 0.00160 0.00400 -0.00013
C11 0.00186 0.00051 -0.00150
C12 -0.00067 0.00368 -0.00615
Na1 0.00026 -0.00021 -0.00072
Na2 -0.00005 -0.00230 -0.00105
Na3 -0.00065 0.00054 0.00089
Na4 0.00001 -0.00096 0.00104
Na5 0.00069 0.00195 -0.00254
Na6 0.00010 0.00161 0.00125
Na7 -0.00004 0.00261 0.00116
Na8 -0.00196 0.00098 -0.00112
Na9 0.00033 -0.00078 0.00083
Cu1 0.00009 -0.00083 -0.00170
Cu2 0.00052 -0.00103 0.00019
Cu3 -0.00118 0.00037 0.00017
Cu4 -0.00019 0.00067 -0.00045
Cu5 0.00012 0.00074 -0.00098
Cu6 -0.00010 -0.00103 0.00093
Cu7 0.00018 -0.00060 -0.00012
Cu8 -0.00011 0.00065 0.00029
Cu9 0.00021 0.00034 -0.00075
Cu10 0.00058 -0.00053 0.00049
Cu11 0.00033 0.00023 0.00114
Cu12 -0.00009 -0.00025 0.00011
Ga1 -0.00092 0.00033 0.00029
Ga2 0.00293 -0.00080 -0.00191
Ga3 -0.00179 -0.00189 -0.00044
Ga4 -0.00196 0.00107 0.00103
Ga5 0.00201 -0.00014 -0.00100
Ga6 0.00021 -0.00028 -0.00029
Ga7 -0.00057 0.00049 0.00133
Ga8 0.00034 0.00257 0.00029
Ga9 -0.00031 -0.00045 -0.00011
In1 0.00065 0.00077 -0.00015
In2 -0.00037 0.00064 0.00130
In3 -0.00267 -0.00040 0.00000
In4 0.00011 0.00049 -0.00068
In5 0.00063 -0.00056 -0.00051
In6 -0.00049 -0.00101 -0.00084
In7 0.00106 0.00105 0.00179
In8 -0.00094 -0.00053 -0.00031
In9 0.00002 0.00073 0.00046

C6 moved by 0.00302 -0.01469 -0.00001
Li1 0.00215 -0.00967 0.00155
Li2 0.00127 0.00047 0.00234
Li3 -0.00073 0.00014 0.00135
Li4 0.00115 0.00264 0.00197
Li5 -0.00170 -0.01595 0.00239
Li6 -0.00007 0.00284 -0.00084
Li7 -0.00196 0.00259 0.00084
Li8 0.00020 0.00166 0.00018
Li9 0.00006 0.00060 0.00121
C1 0.03423 -0.00415 -0.01183
C2 -0.03566 -0.00390 0.01166
C3 -0.00137 0.00491 0.00417
C4 0.00166 0.00056 -0.01044
C5 -0.45490 -0.41310 -0.02679
C6 0.44988 0.44945 0.02334
C7 -0.00539 0.00084 0.00725
C8 0.00662 -0.00479 -0.01003
C9 -0.00070 -0.00425 0.00028
C10 0.00207 -0.00150 0.00023
C11 -0.00020 -0.00190 0.00032
C12 0.00246 -0.00031 0.00497
Na1 0.00033 -0.00017 0.00169
Na2 0.00073 0.00271 -0.00154
Na3 0.00069 -0.00119 0.00063
Na4 -0.00140 -0.00243 0.00076
Na5 0.00011 -0.00186 -0.00020
Na6 0.00114 -0.00132 -0.00186
Na7 -0.00046 -0.00246 -0.00344
Na8 0.00075 0.00031 -0.00045
Na9 0.00007 0.00019 -0.00016
Cu1 0.00000 -0.00073 -0.00140
Cu2 0.00060 -0.00105 0.00028
Cu3 -0.00115 0.00029 0.00004
Cu4 -0.00012 0.00060 -0.00027
Cu5 0.00016 0.00071 -0.00092
Cu6 -0.00007 -0.00101 0.00095
Cu7 0.00026 -0.00058 -0.00013
Cu8 -0.00021 0.00061 0.00039
Cu9 0.00004 0.00036 -0.00076
Cu10 0.00058 -0.00047 0.00035
Cu11 0.00035 0.00012 0.00073
Cu12 -0.00013 -0.00027 0.00023
Ga1 -0.00116 0.00009 0.00100
Ga2 0.00290 -0.00079 -0.00188
Ga3 -0.00198 -0.00192 -0.00079
Ga4 -0.00195 0.00103 0.00118
Ga5 0.00198 0.00002 -0.00093
Ga6 0.00045 -0.00063 -0.00011
Ga7 0.00013 0.00080 0.00200
Ga8 0.00041 0.00252 -0.00019
Ga9 -0.00018 -0.00042 -0.00029
In1 0.00073 0.00085 -0.00007
In2 -0.00046 0.00064 0.00122
In3 -0.00250 -0.00064 0.00010
In4 0.00045 -0.00013 -0.00164
In5 0.00047 -0.00059 -0.00050
In6 -0.00057 -0.00081 -0.00072
In7 0.00104 0.00104 0.00168
In8 -0.00087 -0.00121 0.00010
In9 -0.00023 0.00060 0.00066

C6 moved by -0.00187 -0.00097 0.01485
Li1 0.00133 -0.00239 0.00478
Li2 0.00111 0.00001 0.00079
Li3 -0.00067 0.00014 0.00084
Li4 0.00347 -0.00010 0.00054
Li5 -0.00421 -0.00297 0.00798
Li6 0.00064 0.00110 0.00003
Li7 -0.00198 0.00253 0.00022
Li8 -0.00034 0.00011 0.00142
Li9 -0.00001 0.00040 0.00069
C1 0.03647 0.00175 -0.01240
C2 -0.03593 -0.00110 0.00782
C3 -0.00139 0.00591 0.00556
C4 -0.00596 -0.00314 -0.00307
C5 -0.07646 -0.07117 -0.00403
C6 0.07968 0.07651 -0.02837
C7 -0.00465 0.00128 0.00774
C8 0.00600 -0.00347 -0.00990
C9 -0.00062 0.00002 -0.00029
C10 0.00206 0.00148 -0.00073
C11 -0.00030 -0.00184 0.00015
C12 0.00389 -0.00343 0.00454
Na1 0.00014 -0.00057 0.00045
Na2 0.00067 -0.00011 -0.00112
Na3 0.00026 -0.00004 -0.00132
Na4 -0.00090 -0.00151 -0.00112
Na5 0.00095 -0.00151 0.00222
Na6 0.00099 0.00076 0.00607
Na7 -0.00131 0.00096 0.00287
Na8 -0.00243 0.00027 0.00169
Na9 0.00009 -0.00021 0.00073
Cu1 0.00015 -0.00080 -0.00171
Cu2 0.00065 -0.00105 0.00037
Cu3 -0.00123 0.00038 0.00036
Cu4 -0.00007 0.00069 -0.00012
Cu5 0.00011 0.00069 -0.00093
Cu6 -0.00004 -0.00097 0.00113
Cu7 0.00022 -0.00061 -0.00006
Cu8 -0.00019 0.00058 0.00051
Cu9 0.00021 0.00042 -0.00084
Cu10 0.00062 -0.00049 0.00059
Cu11 0.00032 0.00029 0.00125
Cu12 -0.00016 -0.00022 0.00024
Ga1 -0.00076 0.00013 0.00070
Ga2 0.00299 -0.00072 -0.00184
Ga3 -0.00183 -0.00199 -0.00034
Ga4 -0.00187 0.00109 0.00130
Ga5 0.00198 -0.00009 -0.00119
Ga6 0.00025 -0.00049 -0.00024
Ga7 0.00072 0.00016 0.00224
Ga8 0.00039 0.00263 0.00064
Ga9 -0.00027 -0.00042 -0.00030
In1 0.00062 0.00075 0.00000
In2 -0.00034 0.00055 0.00146
In3 -0.00247 -0.00063 0.00047
In4 -0.00020 0.00099 -0.00029
In5 0.00043 -0.00057 -0.00027
In6 -0.00059 -0.00063 -0.00075
In7 0.00101 0.00109 0.00174
In8 -0.00102 -0.00107 -0.00007
In9 -0.00025 0.00063 0.00104

C6 moved by 0.00187 0.00097 -0.01485
Li1 -0.00021 0.00100 -0.00585
Li2 0.00124 0.00061 0.00267
Li3 -0.00078 0.00004 0.00169
Li4 -0.00084 -0.00099 -0.00192
Li5 0.00330 0.00240 -0.00985
Li6 -0.00012 0.00020 -0.00132
Li7 -0.00087 0.00150 0.00272
Li8 0.00071 -0.00109 0.00016
Li9 -0.00083 -0.00039 0.00237
C1 0.03526 -0.00229 -0.00724
C2 -0.03653 -0.00024 0.01111
C3 -0.00111 0.00492 0.00345
C4 0.00540 -0.00383 -0.00758
C5 0.08566 0.08077 0.00448
C6 -0.09161 -0.08680 0.03282
C7 -0.00592 0.00157 0.00670
C8 0.00704 -0.00307 -0.00960
C9 -0.00113 -0.00067 0.00095
C10 0.00164 0.00105 0.00083
C11 0.00200 0.00047 -0.00129
C12 -0.00219 0.00689 -0.00572
Na1 0.00045 0.00018 0.00055
Na2 0.00000 0.00050 -0.00144
Na3 -0.00024 -0.00061 0.00284
Na4 -0.00047 -0.00189 0.00293
Na5 -0.00015 0.00104 -0.00503
Na6 0.00013 -0.00055 -0.00599
Na7 0.00081 -0.00077 -0.00503
Na8 0.00118 0.00096 -0.00333
Na9 0.00030 -0.00039 -0.00002
Cu1 -0.00005 -0.00076 -0.00139
Cu2 0.00047 -0.00104 0.00010
Cu3 -0.00110 0.00028 -0.00016
Cu4 -0.00024 0.00059 -0.00059
Cu5 0.00017 0.00075 -0.00097
Cu6 -0.00012 -0.00107 0.00075
Cu7 0.00022 -0.00058 -0.00018
Cu8 -0.00014 0.00067 0.00017
Cu9 0.00004 0.00029 -0.00068
Cu10 0.00055 -0.00052 0.00025
Cu11 0.00036 0.00006 0.00062
Cu12 -0.00007 -0.00030 0.00010
Ga1 -0.00131 0.00029 0.00058
Ga2 0.00285 -0.00087 -0.00196
Ga3 -0.00194 -0.00181 -0.00088
Ga4 -0.00204 0.00101 0.00092
Ga5 0.00201 -0.00003 -0.00074
Ga6 0.00041 -0.00042 -0.00017
Ga7 -0.00115 0.00111 0.00110
Ga8 0.00036 0.00246 -0.00055
Ga9 -0.00023 -0.00046 -0.00011
In1 0.00076 0.00087 -0.00021
In2 -0.00049 0.00073 0.00106
In3 -0.00270 -0.00041 -0.00035
In4 0.00074 -0.00061 -0.00201
In5 0.00067 -0.00059 -0.00074
In6 -0.00048 -0.00118 -0.00082
In7 0.00109 0.00099 0.00173
In8 -0.00079 -0.00067 -0.00014
In9 0.00004 0.00070 0.00008

C7 moved by 0.01500 0.00001 -0.00003
Li1 0.00087 -0.00041 -0.00096
Li2 0.00032 -0.00040 0.00282
Li3 0.00134 0.00250 -0.00008
Li4 -0.00112 0.00179 -0.00108
Li5 -0.00107 -0.00036 -0.00128
Li6 -0.00261 -0.00025 -0.00194
Li7 0.01483 -0.00653 -0.00369
Li8 0.00638 -0.00351 0.00199
Li9 0.00972 0.00474 0.00673
C1 0.03560 0.00034 -0.00939
C2 -0.03613 0.00016 0.00932
C3 -0.00017 0.00612 0.00415
C4 -0.00017 -0.00370 -0.00514
C5 -0.00011 -0.00065 0.00112
C6 -0.00133 -0.00061 0.00170
C7 -0.49583 0.13166 0.53886
C8 0.45108 -0.13296 -0.54850
C9 0.00113 -0.00047 0.00039
C10 0.00332 0.00075 0.00409
C11 0.00310 -0.00434 -0.00071
C12 0.00319 0.00019 -0.00021
Na1 0.00028 -0.00018 0.00042
Na2 0.00155 0.00033 0.00058
Na3 -0.00030 -0.00023 0.00156
Na4 -0.00048 -0.00150 0.00155
Na5 0.00035 0.00005 -0.00206
Na6 0.00061 0.00014 -0.00047
Na7 -0.00038 -0.00015 -0.00141
Na8 0.00371 0.00376 0.00083
Na9 0.00016 -0.00030 -0.00015
Cu1 -0.00002 -0.00080 -0.00128
Cu2 0.00095 -0.00096 0.00057
Cu3 -0.00100 0.00043 -0.00037
Cu4 -0.00009 0.00068 -0.00020
Cu5 0.00010 0.00099 -0.00075
Cu6 0.00001 -0.00090 0.00078
Cu7 0.00040 -0.00057 -0.00006
Cu8 -0.00014 0.00068 0.00013
Cu9 0.00009 0.00036 -0.00064
Cu10 0.00043 -0.00032 0.00035
Cu11 0.00045 0.00018 0.00110
Cu12 0.00007 -0.00018 0.00012
Ga1 -0.00128 0.00023 0.00078
Ga2 0.00281 -0.00062 -0.00186
Ga3 -0.00202 -0.00196 -0.00073
Ga4 -0.00182 0.00129 0.00106
Ga5 0.00195 -0.00020 -0.00094
Ga6 0.00052 -0.00045 -0.00032
Ga7 -0.00003 0.00069 0.00153
Ga8 0.00038 0.00225 -0.00048
Ga9 -0.00039 -0.00031 0.00015
In1 0.00091 0.00082 -0.00017
In2 -0.00034 0.00088 0.00160
In3 -0.00145 0.00166 0.00189
In4 0.00027 0.00016 -0.00103
In5 0.00084 -0.00048 -0.00057
In6 -0.00049 -0.00083 -0.00068
In7 0.00101 0.00118 0.00178
In8 -0.00083 -0.00091 0.00005
In9 0.00083 0.00102 -0.00098

C7 moved by -0.01500 -0.00001 0.00003
Li1 0.00044 -0.00106 0.00003
Li2 0.00203 0.00100 0.00067
Li3 -0.00306 -0.00239 0.00282
Li4 0.00379 -0.00285 -0.00013
Li5 -0.00034 -0.00067 0.00004
Li6 0.00313 0.00151 0.00070
Li7 -0.01715 0.00978 0.00616
Li8 -0.00605 0.00244 -0.00018
Li9 -0.01112 -0.00513 -0.00398
C1 0.03621 -0.00068 -0.01018
C2 -0.03630 -0.00151 0.00956
C3 -0.00233 0.00473 0.00485
C4 -0.00039 -0.00325 -0.00557
C5 -0.00027 0.00153 0.00151
C6 -0.00083 -0.00072 0.00047
C7 0.49455 -0.13574 -0.55661
C8 -0.44707 0.13457 0.56142
C9 -0.00290 -0.00020 0.00025
C10 0.00038 0.00173 -0.00397
C11 -0.00144 0.00292 -0.00043
C12 -0.00145 0.00320 -0.00099
Na1 0.00031 -0.00019 0.00055
Na2 -0.00090 0.00009 -0.00322
Na3 0.00033 -0.00041 -0.00003
Na4 -0.00090 -0.00190 0.00025
Na5 0.00050 -0.00057 -0.00087
Na6 0.00061 0.00016 -0.00010
Na7 -0.00014 0.00036 -0.00086
Na8 -0.00501 -0.00220 -0.00216
Na9 0.00023 -0.00030 0.00083
Cu1 0.00011 -0.00076 -0.00183
Cu2 0.00016 -0.00113 -0.00010
Cu3 -0.00132 0.00022 0.00057
Cu4 -0.00021 0.00060 -0.00052
Cu5 0.00017 0.00046 -0.00115
Cu6 -0.00017 -0.00115 0.00110
Cu7 0.00004 -0.00061 -0.00019
Cu8 -0.00019 0.00058 0.00055
Cu9 0.00016 0.00034 -0.00088
Cu10 0.00073 -0.00068 0.00049
Cu11 0.00023 0.00017 0.00077
Cu12 -0.00030 -0.00034 0.00020
Ga1 -0.00079 0.00019 0.00051
Ga2 0.00303 -0.00097 -0.00194
Ga3 -0.00174 -0.00185 -0.00049
Ga4 -0.00210 0.00081 0.00115
Ga5 0.00204 0.00007 -0.00099
Ga6 0.00014 -0.00046 -0.00009
Ga7 -0.00041 0.00059 0.00181
Ga8 0.00037 0.00283 0.00058
Ga9 -0.00010 -0.00056 -0.00056
In1 0.00046 0.00080 -0.00004
In2 -0.00049 0.00040 0.00092
In3 -0.00371 -0.00268 -0.00178
In4 0.00029 0.00020 -0.00128
In5 0.00026 -0.00068 -0.00044
In6 -0.00058 -0.00099 -0.00088
In7 0.00109 0.00090 0.00169
In8 -0.00098 -0.00083 -0.00024
In9 -0.00105 0.00029 0.00209

C7 moved by -0.00302 0.01469 0.00001
Li1 0.00030 -0.00170 0.00010
Li2 0.00068 -0.00017 0.00231
Li3 0.00163 0.00502 -0.00614
Li4 0.00097 0.00010 -0.00085
Li5 -0.00028 -0.00136 0.00013
Li6 0.00358 0.00368 -0.00004
Li7 -0.01063 0.01620 0.00610
Li8 -0.00431 0.00600 0.00024
Li9 0.00538 0.00600 0.00325
C1 0.03628 -0.00086 -0.01011
C2 -0.03629 -0.00080 0.00809
C3 -0.00155 0.00656 0.00456
C4 -0.00027 -0.00291 -0.00550
C5 -0.00013 0.00077 0.00150
C6 -0.00132 -0.00016 0.00082
C7 0.22403 -0.10722 -0.27552
C8 -0.21765 0.06160 0.27624
C9 -0.00163 -0.00020 0.00073
C10 0.00199 0.00037 -0.00103
C11 -0.00021 0.00238 -0.00142
C12 -0.00302 0.00469 -0.00115
Na1 0.00028 -0.00019 0.00070
Na2 -0.00018 -0.00022 -0.00231
Na3 0.00046 -0.00095 0.00005
Na4 -0.00095 -0.00266 0.00054
Na5 0.00056 -0.00032 -0.00083
Na6 0.00061 0.00013 -0.00024
Na7 -0.00027 -0.00004 -0.00113
Na8 0.00118 0.00408 0.00019
Na9 0.00019 -0.00027 0.00038
Cu1 -0.00002 -0.00082 -0.00160
Cu2 0.00077 -0.00081 0.00071
Cu3 -0.00117 0.00030 -0.00016
Cu4 -0.00009 0.00072 -0.00045
Cu5 0.00013 0.00078 -0.00090
Cu6 -0.00002 -0.00092 0.00139
Cu7 0.00034 -0.00041 -0.00009
Cu8 -0.00015 0.00071 0.00031
Cu9 0.00005 0.00038 -0.00053
Cu10 0.00052 -0.00019 0.00020
Cu11 0.00042 0.00017 0.00105
Cu12 -0.00007 -0.00029 -0.00032
Ga1 -0.00121 0.00018 0.00061
Ga2 0.00313 -0.00091 -0.00229
Ga3 -0.00204 -0.00197 -0.00062
Ga4 -0.00171 0.00110 0.00093
Ga5 0.00188 0.00006 -0.00077
Ga6 0.00045 -0.00036 -0.00022
Ga7 -0.00003 0.00069 0.00170
Ga8 0.00083 0.00307 -0.00149
Ga9 -0.00023 -0.00040 -0.00008
In1 0.00084 0.00089 -0.00020
In2 -0.00024 0.00080 0.00123
In3 -0.00199 0.00015 0.00207
In4 0.00034 0.00018 -0.00108
In5 0.00059 -0.00058 -0.00035
In6 -0.00049 -0.00087 -0.00066
In7 0.00098 0.00114 0.00170
In8 -0.00087 -0.00092 0.00005
In9 -0.00038 0.00055 0.00003

C7 moved by 0.00302 -0.01469 -0.00001
Li1 0.00101 0.00025 -0.00105
Li2 0.00167 0.00078 0.00119
Li3 -0.00312 -0.00467 0.00857
Li4 0.00167 -0.00113 -0.00047
Li5 -0.00113 0.00035 -0.00138
Li6 -0.00301 -0.00247 -0.00127
Li7 0.00868 -0.01312 -0.00372
Li8 0.00480 -0.00718 0.00173
Li9 -0.00634 -0.00594 -0.00014
C1 0.03551 0.00050 -0.00942
C2 -0.03613 -0.00059 0.01087
C3 -0.00098 0.00431 0.00444
C4 -0.00029 -0.00407 -0.00521
C5 -0.00023 0.00008 0.00114
C6 -0.00086 -0.00119 0.00136
C7 -0.23700 0.11931 0.28954
C8 0.23200 -0.07658 -0.29522
C9 -0.00012 -0.00050 -0.00008
C10 0.00168 0.00217 0.00114
C11 0.00185 -0.00380 0.00022
C12 0.00485 -0.00136 -0.00003
Na1 0.00031 -0.00018 0.00025
Na2 0.00083 0.00061 -0.00029
Na3 -0.00043 0.00031 0.00150
Na4 -0.00043 -0.00074 0.00130
Na5 0.00029 -0.00021 -0.00211
Na6 0.00062 0.00017 -0.00034
Na7 -0.00025 0.00027 -0.00115
Na8 -0.00238 -0.00254 -0.00157
Na9 0.00021 -0.00033 0.00029
Cu1 0.00011 -0.00074 -0.00151
Cu2 0.00034 -0.00127 -0.00023
Cu3 -0.00116 0.00036 0.00036
Cu4 -0.00022 0.00056 -0.00027
Cu5 0.00015 0.00067 -0.00099
Cu6 -0.00015 -0.00112 0.00049
Cu7 0.00009 -0.00077 -0.00015
Cu8 -0.00017 0.00055 0.00037
Cu9 0.00020 0.00032 -0.00099
Cu10 0.00064 -0.00080 0.00062
Cu11 0.00026 0.00018 0.00083
Cu12 -0.00016 -0.00024 0.00064
Ga1 -0.00087 0.00024 0.00068
Ga2 0.00270 -0.00068 -0.00151
Ga3 -0.00172 -0.00184 -0.00060
Ga4 -0.00220 0.00100 0.00128
Ga5 0.00210 -0.00018 -0.00116
Ga6 0.00021 -0.00055 -0.00018
Ga7 -0.00041 0.00058 0.00164
Ga8 -0.00008 0.00202 0.00153
Ga9 -0.00025 -0.00047 -0.00034
In1 0.00054 0.00073 -0.00001
In2 -0.00059 0.00048 0.00129
In3 -0.00316 -0.00114 -0.00192
In4 0.00023 0.00018 -0.00122
In5 0.00051 -0.00057 -0.00065
In6 -0.00058 -0.00095 -0.00090
In7 0.00112 0.00095 0.00177
In8 -0.00094 -0.00083 -0.00025
In9 0.00015 0.00080 0.00110

C7 moved by -0.00187 -0.00097 0.01485
Li1 0.00074 -0.00038 -0.00028
Li2 0.00157 0.00085 0.00202
Li3 -0.00166 -0.00814 0.03183
Li4 0.00230 -0.00598 -0.00118
Li5 -0.00081 -0.00022 -0.00061
Li6 0.00171 0.00434 -0.00176
Li7 -0.01094 0.01124 0.01763
Li8 0.00174 -0.00134 0.00376
Li9 0.00429 0.00325 0.00752
C1 0.03626 -0.00087 -0.00878
C2 -0.03660 -0.00216 0.01100
C3 -0.00120 0.00597 0.00341
C4 -0.00034 -0.00362 -0.00612
C5 -0.00012 0.00167 0.00235
C6 -0.00093 -0.00073 0.00156
C7 0.61414 -0.19287 -0.81772
C8 -0.61331 0.19176 0.75555
C9 -0.00297 0.00115 0.00289
C10 0.00293 0.00049 0.00249
C11 0.00082 -0.00402 -0.00177
C12 0.00311 0.00070 -0.00142
Na1 0.00026 -0.00018 -0.00046
Na2 -0.00023 -0.00002 -0.00412
Na3 -0.00013 -0.00026 0.00179
Na4 -0.00074 -0.00132 0.00171
Na5 0.00042 0.00019 -0.00261
Na6 0.00063 0.00013 -0.00110
Na7 -0.00023 -0.00019 -0.00198
Na8 -0.00039 -0.00015 0.00080
Na9 0.00017 -0.00034 -0.00096
Cu1 0.00019 -0.00077 -0.00174
Cu2 0.00048 -0.00072 0.00074
Cu3 -0.00113 0.00032 0.00062
Cu4 -0.00011 0.00061 -0.00027
Cu5 0.00015 0.00075 -0.00091
Cu6 -0.00013 -0.00079 0.00153
Cu7 0.00015 -0.00075 0.00027
Cu8 -0.00019 0.00063 0.00042
Cu9 0.00014 0.00033 -0.00090
Cu10 0.00052 -0.00045 0.00066
Cu11 0.00031 0.00026 0.00103
Cu12 0.00020 -0.00025 -0.00046
Ga1 -0.00108 0.00008 0.00068
Ga2 0.00291 -0.00122 -0.00219
Ga3 -0.00176 -0.00195 -0.00039
Ga4 -0.00183 0.00091 0.00099
Ga5 0.00213 -0.00004 -0.00107
Ga6 0.00030 -0.00039 0.00014
Ga7 -0.00021 0.00060 0.00185
Ga8 0.00024 0.00237 0.00037
Ga9 -0.00025 -0.00045 -0.00050
In1 0.00057 0.00078 -0.00006
In2 -0.00020 0.00082 0.00154
In3 -0.00226 0.00006 0.00038
In4 0.00025 0.00024 -0.00073
In5 0.00053 -0.00044 -0.00069
In6 -0.00072 -0.00084 -0.00063
In7 0.00120 0.00100 0.00178
In8 -0.00097 -0.00088 0.00022
In9 0.00007 0.00124 0.00170

C7 moved by 0.00187 0.00097 -0.01485
Li1 0.00058 -0.00108 -0.00066
Li2 0.00078 -0.00025 0.00149
Li3 0.00008 0.00920 -0.03151
Li4 0.00034 0.00480 -0.00011
Li5 -0.00061 -0.00079 -0.00065
Li6 -0.00121 -0.00297 0.00040
Li7 0.00846 -0.00762 -0.01459
Li8 -0.00123 0.00029 -0.00212
Li9 -0.00497 -0.00307 -0.00413
C1 0.03554 0.00051 -0.01075
C2 -0.03583 0.00080 0.00792
C3 -0.00130 0.00492 0.00557
C4 -0.00022 -0.00334 -0.00460
C5 -0.00025 -0.00079 0.00030
C6 -0.00123 -0.00060 0.00063
C7 -0.57474 0.17726 0.79028
C8 0.57584 -0.18024 -0.73136
C9 0.00117 -0.00180 -0.00216
C10 0.00074 0.00200 -0.00231
C11 0.00084 0.00248 0.00055
C12 -0.00126 0.00267 0.00021
Na1 0.00032 -0.00020 0.00140
Na2 0.00088 0.00043 0.00144
Na3 0.00015 -0.00039 -0.00022
Na4 -0.00064 -0.00208 0.00013
Na5 0.00044 -0.00070 -0.00035
Na6 0.00060 0.00017 0.00051
Na7 -0.00029 0.00040 -0.00032
Na8 -0.00099 0.00142 -0.00233
Na9 0.00022 -0.00026 0.00160
Cu1 -0.00010 -0.00079 -0.00136
Cu2 0.00065 -0.00137 -0.00025
Cu3 -0.00120 0.00034 -0.00042
Cu4 -0.00020 0.00067 -0.00044
Cu5 0.00012 0.00070 -0.00098
Cu6 -0.00004 -0.00125 0.00033
Cu7 0.00028 -0.00043 -0.00053
Cu8 -0.00014 0.00063 0.00026
Cu9 0.00012 0.00037 -0.00062
Cu10 0.00064 -0.00056 0.00018
Cu11 0.00037 0.00008 0.00085
Cu12 -0.00044 -0.00027 0.00079
Ga1 -0.00099 0.00034 0.00061
Ga2 0.00292 -0.00037 -0.00159
Ga3 -0.00200 -0.00186 -0.00084
Ga4 -0.00208 0.00120 0.00124
Ga5 0.00186 -0.00009 -0.00087
Ga6 0.00037 -0.00052 -0.00056
Ga7 -0.00023 0.00069 0.00148
Ga8 0.00050 0.00270 -0.00028
Ga9 -0.00024 -0.00041 0.00010
In1 0.00081 0.00084 -0.00015
In2 -0.00063 0.00046 0.00098
In3 -0.00288 -0.00102 -0.00023
In4 0.00030 0.00013 -0.00156
In5 0.00057 -0.00072 -0.00032
In6 -0.00035 -0.00098 -0.00093
In7 0.00090 0.00109 0.00169
In8 -0.00084 -0.00087 -0.00041
In9 -0.00029 0.00010 -0.00062

C8 moved by 0.01500 0.00001 -0.00003
Li1 0.00083 -0.00089 0.00009
Li2 0.00074 0.00040 0.00080
Li3 0.00089 -0.00199 0.00324
Li4 0.01315 -0.00573 -0.00317
Li5 -0.00077 -0.00095 0.00005
Li6 0.01269 0.00214 -0.00121
Li7 -0.00364 0.00281 -0.00018
Li8 0.00170 -0.00064 0.00319
Li9 0.00874 0.00535 0.00362
C1 0.03565 0.00022 -0.01087
C2 -0.03674 -0.00240 0.00978
C3 0.00001 0.00348 0.00570
C4 -0.00021 -0.00350 -0.00615
C5 -0.00192 0.00336 0.00251
C6 -0.00041 -0.00063 0.00065
C7 0.44833 -0.14002 -0.56289
C8 -0.49666 0.13702 0.56308
C9 0.00402 -0.00272 -0.00576
C10 0.00658 0.00061 0.00124
C11 0.00357 0.00277 0.00135
C12 0.00218 0.00247 -0.00092
Na1 0.00033 -0.00020 0.00057
Na2 0.00112 0.00030 -0.00382
Na3 0.00004 -0.00056 -0.00004
Na4 -0.00066 -0.00149 0.00026
Na5 0.00019 -0.00070 -0.00098
Na6 0.00060 0.00015 -0.00029
Na7 -0.00031 0.00061 -0.00072
Na8 0.00063 0.00283 0.00036
Na9 0.00031 -0.00033 0.00098
Cu1 0.00010 -0.00078 -0.00152
Cu2 0.00044 -0.00114 -0.00006
Cu3 -0.00105 0.00028 0.00038
Cu4 -0.00021 0.00061 -0.00051
Cu5 0.00019 0.00061 -0.00118
Cu6 -0.00007 -0.00111 0.00102
Cu7 0.00033 -0.00052 -0.00009
Cu8 -0.00013 0.00061 0.00030
Cu9 0.00009 0.00039 -0.00084
Cu10 0.00069 -0.00056 0.00046
Cu11 0.00028 0.00020 0.00084
Cu12 -0.00003 -0.00025 0.00050
Ga1 -0.00092 0.00022 0.00054
Ga2 0.00298 -0.00083 -0.00189
Ga3 -0.00185 -0.00187 -0.00060
Ga4 -0.00199 0.00099 0.00116
Ga5 0.00195 0.00007 -0.00095
Ga6 0.00028 -0.00045 -0.00014
Ga7 -0.00029 0.00056 0.00174
Ga8 0.00042 0.00269 0.00016
Ga9 -0.00019 -0.00058 -0.00015
In1 0.00065 0.00079 -0.00014
In2 -0.00042 0.00056 0.00097
In3 -0.00305 -0.00208 -0.00102
In4 0.00026 0.00025 -0.00120
In5 0.00058 -0.00040 -0.00067
In6 -0.00053 -0.00098 -0.00085
In7 0.00107 0.00096 0.00170
In8 -0.00086 -0.00084 -0.00028
In9 0.00032 0.00079 0.00168

C8 moved by -0.01500 -0.00001 0.00003
Li1 0.00049 -0.00058 -0.00102
Li2 0.00162 0.00020 0.00268
Li3 -0.00239 0.00213 -0.00070
Li4 -0.01065 0.00514 0.00214
Li5 -0.00065 -0.00007 -0.00130
Li6 -0.01286 -0.00140 0.00039
Li7 0.00078 0.00118 0.00310
Li8 -0.00125 -0.00040 -0.00144
Li9 -0.00960 -0.00558 -0.00087
C1 0.03615 -0.00054 -0.00871
C2 -0.03570 0.00103 0.00912
C3 -0.00250 0.00736 0.00330
C4 -0.00035 -0.00346 -0.00456
C5 0.00152 -0.00247 0.00013
C6 -0.00176 -0.00071 0.00153
C7 -0.44983 0.13478 0.54473
C8 0.50116 -0.13517 -0.55059
C9 -0.00575 0.00206 0.00644
C10 -0.00281 0.00183 -0.00104
C11 -0.00192 -0.00420 -0.00253
C12 -0.00040 0.00093 -0.00028
Na1 0.00026 -0.00018 0.00039
Na2 -0.00039 0.00011 0.00113
Na3 -0.00001 -0.00008 0.00157
Na4 -0.00072 -0.00191 0.00155
Na5 0.00067 0.00017 -0.00195
Na6 0.00062 0.00015 -0.00028
Na7 -0.00021 -0.00040 -0.00156
Na8 -0.00182 -0.00131 -0.00176
Na9 0.00008 -0.00027 -0.00032
Cu1 -0.00001 -0.00078 -0.00158
Cu2 0.00068 -0.00095 0.00053
Cu3 -0.00128 0.00038 -0.00018
Cu4 -0.00010 0.00067 -0.00020
Cu5 0.00008 0.00084 -0.00072
Cu6 -0.00010 -0.00093 0.00085
Cu7 0.00011 -0.00066 -0.00016
Cu8 -0.00020 0.00065 0.00038
Cu9 0.00016 0.00031 -0.00068
Cu10 0.00048 -0.00044 0.00038
Cu11 0.00040 0.00015 0.00103
Cu12 -0.00020 -0.00027 -0.00016
Ga1 -0.00115 0.00020 0.00075
Ga2 0.00285 -0.00075 -0.00190
Ga3 -0.00192 -0.00193 -0.00063
Ga4 -0.00192 0.00111 0.00106
Ga5 0.00205 -0.00019 -0.00098
Ga6 0.00039 -0.00046 -0.00027
Ga7 -0.00015 0.00072 0.00159
Ga8 0.00033 0.00239 -0.00006
Ga9 -0.00030 -0.00029 -0.00026
In1 0.00073 0.00084 -0.00008
In2 -0.00041 0.00072 0.00155
In3 -0.00211 0.00107 0.00115
In4 0.00030 0.00012 -0.00110
In5 0.00051 -0.00076 -0.00033
In6 -0.00053 -0.00084 -0.00071
In7 0.00103 0.00112 0.00177
In8 -0.00094 -0.00090 0.00008
In9 -0.00054 0.00054 -0.00057

C8 moved by -0.00302 0.01469 0.00001
Li1 0.00098 -0.00283 -0.00072
Li2 0.00172 0.00044 0.00279
Li3 -0.00311 0.00102 -0.00021
Li4 -0.00335 0.00964 0.00564
Li5 -0.00111 -0.00250 -0.00120
Li6 -0.00390 0.00439 -0.00183
Li7 -0.00288 0.00192 0.00268
Li8 -0.00018 0.00353 -0.00229
Li9 0.00116 0.00410 0.00162
C1 0.03649 0.00282 -0.01147
C2 -0.03661 0.00368 0.00631
C3 -0.00309 0.00747 0.00284
C4 -0.00064 -0.00182 -0.00517
C5 -0.00166 0.00498 0.00676
C6 0.00051 0.00119 0.00131
C7 -0.22727 0.07538 0.28882
C8 0.24095 -0.11913 -0.29936
C9 -0.00339 -0.00132 0.00400
C10 0.00082 -0.00031 -0.00065
C11 0.00372 0.00074 0.00094
C12 0.00068 0.00292 -0.00064
Na1 0.00030 -0.00021 0.00114
Na2 0.00055 0.00468 -0.00049
Na3 0.00038 -0.00103 0.00116
Na4 -0.00098 -0.00274 0.00180
Na5 0.00039 -0.00082 -0.00119
Na6 0.00060 0.00014 -0.00114
Na7 0.00001 -0.00103 -0.00219
Na8 0.00106 0.00462 0.00062
Na9 0.00016 -0.00013 -0.00002
Cu1 0.00000 -0.00080 -0.00157
Cu2 0.00056 -0.00105 0.00020
Cu3 -0.00123 0.00030 0.00012
Cu4 -0.00011 0.00066 -0.00035
Cu5 0.00011 0.00071 -0.00090
Cu6 -0.00013 -0.00095 0.00092
Cu7 0.00015 -0.00062 -0.00008
Cu8 -0.00022 0.00063 0.00041
Cu9 0.00011 0.00041 -0.00071
Cu10 0.00058 -0.00043 0.00033
Cu11 0.00037 0.00017 0.00092
Cu12 -0.00024 -0.00028 0.00024
Ga1 -0.00100 0.00029 0.00061
Ga2 0.00291 -0.00082 -0.00180
Ga3 -0.00186 -0.00196 -0.00057
Ga4 -0.00199 0.00104 0.00117
Ga5 0.00201 0.00001 -0.00098
Ga6 0.00030 -0.00048 -0.00025
Ga7 -0.00024 0.00076 0.00169
Ga8 0.00051 0.00266 -0.00065
Ga9 -0.00024 -0.00036 -0.00041
In1 0.00061 0.00074 -0.00007
In2 -0.00051 0.00061 0.00120
In3 -0.00259 -0.00027 0.00040
In4 0.00029 0.00019 -0.00116
In5 0.00043 -0.00062 -0.00044
In6 -0.00053 -0.00088 -0.00070
In7 0.00103 0.00109 0.00171
In8 -0.00092 -0.00105 0.00009
In9 -0.00048 0.00050 0.00060

C8 moved by 0.00302 -0.01469 -0.00001
Li1 0.00033 0.00138 -0.00022
Li2 0.00064 0.00017 0.00069
Li3 0.00164 -0.00077 0.00275
Li4 0.00530 -0.00958 -0.00639
Li5 -0.00030 0.00150 -0.00005
Li6 0.00443 -0.00345 0.00058
Li7 0.00003 0.00204 0.00031
Li8 0.00081 -0.00480 0.00407
Li9 -0.00209 -0.00415 0.00136
C1 0.03528 -0.00320 -0.00805
C2 -0.03580 -0.00512 0.01270
C3 0.00057 0.00337 0.00616
C4 0.00007 -0.00515 -0.00551
C5 0.00129 -0.00417 -0.00410
C6 -0.00268 -0.00255 0.00086
C7 0.21527 -0.06427 -0.27463
C8 -0.22627 0.10399 0.27932
C9 0.00179 0.00054 -0.00347
C10 0.00284 0.00290 0.00076
C11 -0.00214 -0.00214 -0.00212
C12 0.00113 0.00046 -0.00055
Na1 0.00029 -0.00017 -0.00019
Na2 0.00013 -0.00433 -0.00204
Na3 -0.00035 0.00039 0.00037
Na4 -0.00040 -0.00066 0.00002
Na5 0.00047 0.00027 -0.00174
Na6 0.00063 0.00017 0.00058
Na7 -0.00053 0.00129 -0.00008
Na8 -0.00222 -0.00311 -0.00211
Na9 0.00024 -0.00047 0.00073
Cu1 0.00009 -0.00076 -0.00153
Cu2 0.00055 -0.00103 0.00027
Cu3 -0.00110 0.00036 0.00009
Cu4 -0.00020 0.00062 -0.00037
Cu5 0.00017 0.00074 -0.00100
Cu6 -0.00004 -0.00109 0.00096
Cu7 0.00029 -0.00056 -0.00017
Cu8 -0.00011 0.00063 0.00027
Cu9 0.00014 0.00029 -0.00081
Cu10 0.00058 -0.00057 0.00051
Cu11 0.00031 0.00018 0.00095
Cu12 0.00001 -0.00024 0.00009
Ga1 -0.00108 0.00013 0.00067
Ga2 0.00292 -0.00077 -0.00200
Ga3 -0.00191 -0.00185 -0.00066
Ga4 -0.00192 0.00106 0.00105
Ga5 0.00198 -0.00014 -0.00095
Ga6 0.00036 -0.00043 -0.00015
Ga7 -0.00020 0.00052 0.00164
Ga8 0.00024 0.00243 0.00072
Ga9 -0.00026 -0.00052 0.00000
In1 0.00078 0.00089 -0.00015
In2 -0.00032 0.00067 0.00131
In3 -0.00257 -0.00075 -0.00030
In4 0.00027 0.00018 -0.00114
In5 0.00067 -0.00053 -0.00057
In6 -0.00054 -0.00094 -0.00086
In7 0.00108 0.00099 0.00176
In8 -0.00089 -0.00069 -0.00030
In9 0.00027 0.00083 0.00052

C8 moved by -0.00187 -0.00097 0.01485
Li1 0.00045 -0.00042 0.00055
Li2 0.00117 0.00048 0.00196
Li3 -0.00142 0.00053 -0.00081
Li4 -0.00266 0.00606 0.00961
Li5 -0.00033 -0.00026 0.00051
Li6 -0.00630 -0.00459 0.01211
Li7 0.00011 -0.00123 0.00014
Li8 0.00231 -0.00298 0.00783
Li9 0.00060 0.00113 0.00596
C1 0.03505 -0.00293 -0.00798
C2 -0.03564 -0.00410 0.01120
C3 -0.00050 0.00458 0.00435
C4 -0.00043 -0.00332 -0.00698
C5 -0.00166 0.00351 0.00254
C6 -0.00014 -0.00029 0.00116
C7 -0.57605 0.18262 0.72891
C8 0.58543 -0.18469 -0.77605
C9 -0.00500 0.00485 0.00269
C10 0.00444 -0.00255 0.00229
C11 0.00080 0.00115 -0.00260
C12 0.00009 0.00191 -0.00174
Na1 0.00024 -0.00017 -0.00076
Na2 0.00002 0.00005 0.00208
Na3 0.00003 -0.00043 0.00133
Na4 -0.00069 -0.00176 0.00150
Na5 0.00048 0.00043 -0.00260
Na6 0.00058 0.00010 -0.00131
Na7 -0.00023 -0.00028 -0.00190
Na8 0.00048 0.00171 0.00254
Na9 0.00026 -0.00035 -0.00142
Cu1 0.00009 -0.00080 -0.00155
Cu2 0.00070 -0.00089 0.00077
Cu3 -0.00124 0.00040 0.00027
Cu4 -0.00007 0.00072 -0.00014
Cu5 0.00012 0.00079 -0.00078
Cu6 -0.00008 -0.00094 0.00088
Cu7 0.00008 -0.00063 -0.00014
Cu8 -0.00022 0.00063 0.00049
Cu9 0.00016 0.00038 -0.00088
Cu10 0.00054 -0.00055 0.00047
Cu11 0.00042 0.00022 0.00122
Cu12 -0.00026 -0.00021 0.00024
Ga1 -0.00105 0.00019 0.00080
Ga2 0.00288 -0.00091 -0.00184
Ga3 -0.00180 -0.00190 -0.00038
Ga4 -0.00196 0.00104 0.00119
Ga5 0.00203 -0.00007 -0.00110
Ga6 0.00036 -0.00052 -0.00017
Ga7 -0.00021 0.00065 0.00186
Ga8 0.00029 0.00231 0.00015
Ga9 -0.00020 -0.00031 -0.00038
In1 0.00057 0.00072 -0.00004
In2 -0.00037 0.00056 0.00148
In3 -0.00221 0.00028 0.00068
In4 0.00022 0.00020 -0.00071
In5 0.00051 -0.00058 -0.00039
In6 -0.00059 -0.00085 -0.00057
In7 0.00107 0.00105 0.00190
In8 -0.00090 -0.00086 0.00041
In9 -0.00035 0.00105 0.00100

C8 moved by 0.00187 0.00097 -0.01485
Li1 0.00086 -0.00105 -0.00149
Li2 0.00118 0.00012 0.00154
Li3 -0.00005 -0.00036 0.00345
Li4 0.00517 -0.00694 -0.01105
Li5 -0.00109 -0.00076 -0.00178
Li6 0.00632 0.00553 -0.01324
Li7 -0.00294 0.00528 0.00289
Li8 -0.00187 0.00199 -0.00637
Li9 -0.00147 -0.00108 -0.00280
C1 0.03673 0.00257 -0.01158
C2 -0.03676 0.00277 0.00768
C3 -0.00204 0.00633 0.00463
C4 -0.00013 -0.00365 -0.00370
C5 0.00131 -0.00269 0.00007
C6 -0.00203 -0.00105 0.00102
C7 0.61586 -0.19791 -0.75821
C8 -0.62214 0.19644 0.79961
C9 0.00321 -0.00550 -0.00204
C10 -0.00080 0.00504 -0.00218
C11 0.00085 -0.00262 0.00144
C12 0.00170 0.00148 0.00057
Na1 0.00035 -0.00021 0.00174
Na2 0.00072 0.00043 -0.00399
Na3 0.00000 -0.00022 0.00021
Na4 -0.00069 -0.00164 0.00032
Na5 0.00038 -0.00096 -0.00033
Na6 0.00064 0.00020 0.00075
Na7 -0.00029 0.00050 -0.00037
Na8 -0.00186 -0.00041 -0.00410
Na9 0.00014 -0.00025 0.00210
Cu1 0.00000 -0.00076 -0.00155
Cu2 0.00042 -0.00120 -0.00031
Cu3 -0.00108 0.00026 -0.00007
Cu4 -0.00024 0.00055 -0.00058
Cu5 0.00016 0.00066 -0.00111
Cu6 -0.00008 -0.00111 0.00099
Cu7 0.00035 -0.00056 -0.00012
Cu8 -0.00011 0.00063 0.00018
Cu9 0.00009 0.00032 -0.00064
Cu10 0.00062 -0.00045 0.00037
Cu11 0.00027 0.00013 0.00065
Cu12 0.00003 -0.00031 0.00009
Ga1 -0.00102 0.00023 0.00049
Ga2 0.00295 -0.00068 -0.00195
Ga3 -0.00197 -0.00191 -0.00084
Ga4 -0.00195 0.00107 0.00103
Ga5 0.00196 -0.00006 -0.00084
Ga6 0.00031 -0.00039 -0.00024
Ga7 -0.00024 0.00063 0.00147
Ga8 0.00045 0.00277 -0.00005
Ga9 -0.00029 -0.00056 -0.00003
In1 0.00081 0.00090 -0.00018
In2 -0.00046 0.00072 0.00103
In3 -0.00295 -0.00130 -0.00056
In4 0.00034 0.00016 -0.00160
In5 0.00059 -0.00058 -0.00062
In6 -0.00048 -0.00098 -0.00100
In7 0.00103 0.00104 0.00157
In8 -0.00091 -0.00088 -0.00061
In9 0.00014 0.00028 0.00009

C9 moved by 0.01500 0.00001 -0.00003
Li1 0.00064 -0.00110 -0.00017
Li2 0.00118 0.00023 0.00170
Li3 -0.00076 0.00008 0.00153
Li4 0.01743 0.00297 -0.00596
Li5 -0.00067 -0.00039 -0.00046
Li6 0.00910 -0.00122 -0.00412
Li7 -0.00166 0.00222 0.00146
Li8 -0.00345 -0.00060 -0.00205
Li9 -0.00018 0.00036 0.00195
C1 0.03628 -0.00343 -0.01025
C2 -0.03466 0.00054 0.00980
C3 -0.00168 0.00512 0.00459
C4 -0.00115 -0.00434 -0.00390
C5 0.00437 0.00417 -0.00074
C6 0.00215 -0.00015 0.00178
C7 -0.00327 0.00107 0.00535
C8 0.01140 -0.00491 -0.01342
C9 -0.55077 -0.57067 -0.03389
C10 0.51677 0.57060 0.04522
C11 0.00041 -0.00007 0.00032
C12 0.00071 0.00170 -0.00015
Na1 0.00022 -0.00001 0.00027
Na2 -0.00678 0.00151 -0.00232
Na3 0.00004 -0.00029 0.00060
Na4 -0.00066 -0.00179 0.00083
Na5 0.00127 -0.00286 0.00009
Na6 0.00033 0.00010 -0.00049
Na7 0.00208 0.00345 -0.00008
Na8 0.00031 -0.00089 0.00038
Na9 0.00132 -0.00087 0.00256
Cu1 0.00005 -0.00080 -0.00161
Cu2 0.00056 -0.00107 0.00024
Cu3 -0.00110 0.00031 0.00004
Cu4 -0.00019 0.00064 -0.00042
Cu5 0.00015 0.00071 -0.00092
Cu6 -0.00009 -0.00103 0.00094
Cu7 0.00022 -0.00060 -0.00011
Cu8 -0.00006 0.00066 0.00040
Cu9 0.00011 0.00035 -0.00085
Cu10 0.00060 -0.00049 0.00048
Cu11 0.00033 0.00014 0.00104
Cu12 -0.00013 -0.00028 0.00012
Ga1 -0.00100 0.00022 0.00053
Ga2 0.00294 -0.00077 -0.00193
Ga3 -0.00182 -0.00186 -0.00050
Ga4 -0.00193 0.00101 0.00102
Ga5 0.00205 -0.00008 -0.00096
Ga6 0.00028 -0.00042 -0.00026
Ga7 -0.00037 0.00045 0.00148
Ga8 0.00039 0.00256 0.00004
Ga9 -0.00028 -0.00045 -0.00014
In1 0.00080 0.00091 -0.00030
In2 -0.00042 0.00067 0.00125
In3 -0.00263 -0.00059 0.00017
In4 0.00027 0.00025 -0.00129
In5 0.00060 -0.00058 -0.00051
In6 -0.00050 -0.00093 -0.00082
In7 0.00104 0.00096 0.00187
In8 -0.00012 -0.00104 -0.00004
In9 -0.00008 0.00066 0.00044

C9 moved by -0.01500 -0.00001 0.00003
Li1 0.00068 -0.00036 -0.00075
Li2 0.00118 0.00038 0.00176
Li3 -0.00069 0.00010 0.00099
Li4 -0.01427 -0.00360 0.00409
Li5 -0.00076 -0.00063 -0.00078
Li6 -0.00863 0.00226 0.00277
Li7 -0.00119 0.00179 0.00149
Li8 0.00385 -0.00047 0.00364
Li9 -0.00066 -0.00035 0.00112
C1 0.03554 0.00306 -0.00930
C2 -0.03774 -0.00187 0.00908
C3 -0.00081 0.00570 0.00442
C4 0.00059 -0.00264 -0.00681
C5 -0.00476 -0.00325 0.00332
C6 -0.00437 -0.00116 0.00038
C7 -0.00729 0.00179 0.00908
C8 0.00163 -0.00163 -0.00614
C9 0.56414 0.60814 0.03845
C10 -0.52876 -0.60653 -0.04796
C11 0.00123 -0.00132 -0.00149
C12 0.00107 0.00170 -0.00106
Na1 0.00036 -0.00036 0.00069
Na2 0.00766 -0.00109 -0.00025
Na3 -0.00001 -0.00035 0.00092
Na4 -0.00073 -0.00160 0.00097
Na5 -0.00039 0.00234 -0.00304
Na6 0.00090 0.00020 -0.00009
Na7 -0.00273 -0.00327 -0.00220
Na8 -0.00169 0.00240 -0.00194
Na9 -0.00096 0.00029 -0.00200
Cu1 0.00004 -0.00076 -0.00149
Cu2 0.00056 -0.00102 0.00023
Cu3 -0.00122 0.00035 0.00016
Cu4 -0.00012 0.00064 -0.00030
Cu5 0.00013 0.00074 -0.00098
Cu6 -0.00008 -0.00102 0.00094
Cu7 0.00022 -0.00059 -0.00013
Cu8 -0.00026 0.00060 0.00028
Cu9 0.00014 0.00035 -0.00067
Cu10 0.00057 -0.00051 0.00037
Cu11 0.00035 0.00021 0.00083
Cu12 -0.00009 -0.00024 0.00022
Ga1 -0.00107 0.00019 0.00075
Ga2 0.00289 -0.00082 -0.00186
Ga3 -0.00194 -0.00195 -0.00072
Ga4 -0.00198 0.00109 0.00119
Ga5 0.00194 -0.00004 -0.00098
Ga6 0.00038 -0.00049 -0.00014
Ga7 -0.00006 0.00083 0.00186
Ga8 0.00035 0.00252 0.00006
Ga9 -0.00021 -0.00042 -0.00027
In1 0.00058 0.00072 0.00008
In2 -0.00041 0.00062 0.00127
In3 -0.00253 -0.00046 -0.00006
In4 0.00029 0.00011 -0.00101
In5 0.00050 -0.00057 -0.00051
In6 -0.00057 -0.00089 -0.00074
In7 0.00106 0.00113 0.00159
In8 -0.00170 -0.00071 -0.00017
In9 -0.00013 0.00068 0.00068

C9 moved by -0.00302 0.01469 0.00001
Li1 0.00064 -0.00253 -0.00044
Li2 0.00128 0.00058 0.00230
Li3 -0.00067 0.00022 0.00075
Li4 0.00346 0.01305 -0.00657
Li5 -0.00072 -0.00236 -0.00071
Li6 -0.00296 0.00284 -0.00004
Li7 -0.00121 0.00184 0.00099
Li8 0.00052 -0.00349 -0.00213
Li9 -0.00080 -0.00027 0.00087
C1 0.03560 0.00326 -0.01011
C2 -0.03593 0.00239 0.00977
C3 -0.00075 0.00647 0.00300
C4 0.00052 0.00024 -0.00938
C5 0.00192 0.00015 0.00074
C6 -0.00366 0.00270 0.00127
C7 -0.00581 0.00161 0.00901
C8 0.00324 -0.00432 -0.00437
C9 -0.45133 -0.56128 -0.03318
C10 0.45583 0.52226 0.03938
C11 0.00118 0.00034 0.00023
C12 0.00048 0.00260 -0.00059
Na1 0.00034 -0.00048 0.00099
Na2 0.00338 0.00325 0.00091
Na3 0.00044 -0.00089 0.00111
Na4 -0.00116 -0.00206 0.00137
Na5 0.00064 -0.00262 -0.00102
Na6 0.00085 -0.00006 -0.00128
Na7 -0.00013 0.00870 -0.00062
Na8 -0.00278 0.00649 -0.00396
Na9 -0.00049 0.00090 0.00158
Cu1 0.00006 -0.00073 -0.00144
Cu2 0.00059 -0.00101 0.00035
Cu3 -0.00116 0.00033 0.00013
Cu4 -0.00014 0.00065 -0.00034
Cu5 0.00013 0.00071 -0.00090
Cu6 -0.00006 -0.00096 0.00094
Cu7 0.00023 -0.00059 -0.00011
Cu8 -0.00021 0.00060 0.00026
Cu9 0.00010 0.00038 -0.00070
Cu10 0.00055 -0.00047 0.00035
Cu11 0.00034 0.00017 0.00099
Cu12 -0.00011 -0.00024 0.00020
Ga1 -0.00117 0.00015 0.00071
Ga2 0.00288 -0.00083 -0.00180
Ga3 -0.00196 -0.00203 -0.00067
Ga4 -0.00200 0.00112 0.00127
Ga5 0.00196 -0.00005 -0.00100
Ga6 0.00047 -0.00052 -0.00006
Ga7 -0.00007 0.00110 0.00213
Ga8 0.00034 0.00253 -0.00017
Ga9 -0.00021 -0.00044 -0.00030
In1 0.00073 0.00084 -0.00003
In2 -0.00040 0.00065 0.00124
In3 -0.00250 -0.00048 -0.00001
In4 0.00029 0.00034 -0.00133
In5 0.00049 -0.00055 -0.00055
In6 -0.00063 -0.00080 -0.00075
In7 0.00107 0.00112 0.00146
In8 -0.00136 -0.00116 -0.00055
In9 -0.00014 0.00065 0.00070

C9 moved by 0.00302 -0.01469 -0.00001
Li1 0.00066 0.00109 -0.00049
Li2 0.00107 0.00003 0.00116
Li3 -0.00078 -0.00004 0.00180
Li4 -0.00058 -0.01426 0.00508
Li5 -0.00069 0.00136 -0.00053
Li6 0.00378 -0.00184 -0.00141
Li7 -0.00165 0.00219 0.00196
Li8 -0.00024 0.00255 0.00371
Li9 -0.00002 0.00030 0.00222
C1 0.03622 -0.00368 -0.00947
C2 -0.03647 -0.00375 0.00913
C3 -0.00175 0.00434 0.00600
C4 -0.00108 -0.00720 -0.00133
C5 -0.00237 0.00066 0.00189
C6 0.00145 -0.00406 0.00089
C7 -0.00473 0.00122 0.00536
C8 0.00987 -0.00217 -0.01530
C9 0.47832 0.57275 0.03670
C10 -0.48125 -0.53230 -0.04143
C11 0.00044 -0.00174 -0.00139
C12 0.00131 0.00080 -0.00059
Na1 0.00025 0.00011 -0.00003
Na2 -0.00280 -0.00292 -0.00355
Na3 -0.00041 0.00025 0.00041
Na4 -0.00022 -0.00133 0.00043
Na5 0.00025 0.00209 -0.00189
Na6 0.00037 0.00036 0.00073
Na7 -0.00034 -0.00748 -0.00138
Na8 0.00127 -0.00509 0.00230
Na9 0.00091 -0.00152 -0.00099
Cu1 0.00003 -0.00083 -0.00166
Cu2 0.00053 -0.00108 0.00012
Cu3 -0.00116 0.00033 0.00007
Cu4 -0.00017 0.00062 -0.00038
Cu5 0.00014 0.00073 -0.00100
Cu6 -0.00011 -0.00109 0.00095
Cu7 0.00021 -0.00060 -0.00014
Cu8 -0.00011 0.00066 0.00042
Cu9 0.00015 0.00033 -0.00082
Cu10 0.00062 -0.00053 0.00049
Cu11 0.00034 0.00018 0.00088
Cu12 -0.00011 -0.00028 0.00013
Ga1 -0.00090 0.00027 0.00057
Ga2 0.00296 -0.00076 -0.00199
Ga3 -0.00181 -0.00178 -0.00056
Ga4 -0.00191 0.00098 0.00094
Ga5 0.00204 -0.00008 -0.00093
Ga6 0.00019 -0.00038 -0.00034
Ga7 -0.00037 0.00016 0.00120
Ga8 0.00041 0.00256 0.00027
Ga9 -0.00029 -0.00044 -0.00010
In1 0.00066 0.00079 -0.00019
In2 -0.00043 0.00063 0.00128
In3 -0.00267 -0.00056 0.00012
In4 0.00027 0.00003 -0.00097
In5 0.00061 -0.00061 -0.00046
In6 -0.00043 -0.00102 -0.00081
In7 0.00103 0.00096 0.00201
In8 -0.00044 -0.00058 0.00034
In9 -0.00007 0.00068 0.00041

C9 moved by -0.00187 -0.00097 0.01485
Li1 0.00118 -0.00029 -0.00006
Li2 0.00103 0.00009 0.00046
Li3 -0.00063 0.00017 0.00029
Li4 -0.00250 -0.00402 0.00703
Li5 -0.00116 0.00005 -0.00013
Li6 -0.00283 0.00041 0.00367
Li7 -0.00129 0.00175 0.00055
Li8 0.00204 0.00024 0.00186
Li9 -0.00050 -0.00065 0.00014
C1 0.03624 -0.00079 -0.01105
C2 -0.03578 -0.00003 0.00926
C3 -0.00151 0.00161 0.00720
C4 -0.00052 -0.00631 -0.00215
C5 -0.00039 0.00039 -0.00200
C6 -0.00144 -0.00096 0.00034
C7 -0.00547 0.00188 0.00990
C8 0.00007 -0.00044 -0.00782
C9 0.06605 0.07063 -0.03793
C10 -0.05555 -0.06379 -0.00722
C11 0.00122 0.00041 0.00027
C12 0.00065 0.00125 -0.00051
Na1 0.00024 -0.00020 0.00092
Na2 -0.00063 0.00110 0.00214
Na3 -0.00041 0.00009 -0.00029
Na4 -0.00016 -0.00129 -0.00019
Na5 0.00102 -0.00067 -0.00107
Na6 0.00071 -0.00017 0.00002
Na7 -0.00015 -0.00013 0.00425
Na8 0.00016 -0.00150 0.00336
Na9 0.00103 0.00003 0.01332
Cu1 0.00009 -0.00065 -0.00135
Cu2 0.00065 -0.00100 0.00056
Cu3 -0.00112 0.00033 0.00027
Cu4 -0.00013 0.00063 -0.00026
Cu5 0.00014 0.00063 -0.00093
Cu6 -0.00007 -0.00095 0.00108
Cu7 0.00019 -0.00061 -0.00013
Cu8 -0.00013 0.00063 0.00059
Cu9 0.00012 0.00039 -0.00088
Cu10 0.00062 -0.00052 0.00068
Cu11 0.00041 0.00022 0.00104
Cu12 -0.00016 -0.00023 0.00039
Ga1 -0.00119 0.00021 0.00106
Ga2 0.00300 -0.00073 -0.00193
Ga3 -0.00181 -0.00189 -0.00046
Ga4 -0.00195 0.00116 0.00115
Ga5 0.00209 -0.00002 -0.00101
Ga6 0.00057 -0.00061 0.00007
Ga7 -0.00042 0.00192 0.00216
Ga8 0.00040 0.00247 0.00066
Ga9 -0.00023 -0.00038 -0.00035
In1 0.00066 0.00084 -0.00015
In2 -0.00037 0.00065 0.00148
In3 -0.00247 -0.00060 0.00040
In4 0.00023 0.00012 -0.00106
In5 0.00047 -0.00061 -0.00032
In6 -0.00066 -0.00089 -0.00079
In7 0.00117 0.00104 0.00170
In8 -0.00062 -0.00124 0.00050
In9 -0.00020 0.00085 0.00102

C9 moved by 0.00187 0.00097 -0.01485
Li1 0.00013 -0.00116 -0.00091
Li2 0.00132 0.00052 0.00300
Li3 -0.00082 0.00001 0.00224
Li4 0.00577 0.00335 -0.00907
Li5 -0.00026 -0.00105 -0.00114
Li6 0.00344 0.00065 -0.00506
Li7 -0.00156 0.00228 0.00238
Li8 -0.00165 -0.00122 -0.00037
Li9 -0.00034 0.00067 0.00293
C1 0.03558 0.00043 -0.00855
C2 -0.03662 -0.00126 0.00967
C3 -0.00098 0.00929 0.00178
C4 -0.00003 -0.00065 -0.00852
C5 -0.00013 0.00037 0.00467
C6 -0.00078 -0.00045 0.00180
C7 -0.00513 0.00097 0.00450
C8 0.01306 -0.00611 -0.01164
C9 -0.07737 -0.08151 0.04002
C10 0.06830 0.07637 0.00580
C11 0.00044 -0.00185 -0.00145
C12 0.00112 0.00215 -0.00065
Na1 0.00034 -0.00017 0.00007
Na2 0.00133 -0.00072 -0.00465
Na3 0.00044 -0.00073 0.00180
Na4 -0.00122 -0.00211 0.00198
Na5 -0.00013 0.00013 -0.00180
Na6 0.00052 0.00046 -0.00055
Na7 -0.00042 0.00041 -0.00642
Na8 -0.00169 0.00301 -0.00506
Na9 -0.00067 -0.00076 -0.01156
Cu1 0.00000 -0.00091 -0.00175
Cu2 0.00047 -0.00109 -0.00009
Cu3 -0.00120 0.00033 -0.00007
Cu4 -0.00018 0.00065 -0.00046
Cu5 0.00013 0.00082 -0.00097
Cu6 -0.00010 -0.00110 0.00080
Cu7 0.00024 -0.00057 -0.00012
Cu8 -0.00020 0.00063 0.00009
Cu9 0.00014 0.00031 -0.00065
Cu10 0.00055 -0.00048 0.00016
Cu11 0.00028 0.00013 0.00083
Cu12 -0.00007 -0.00029 -0.00006
Ga1 -0.00088 0.00021 0.00024
Ga2 0.00283 -0.00086 -0.00187
Ga3 -0.00195 -0.00191 -0.00077
Ga4 -0.00196 0.00094 0.00107
Ga5 0.00191 -0.00010 -0.00092
Ga6 0.00010 -0.00029 -0.00047
Ga7 -0.00002 -0.00062 0.00117
Ga8 0.00034 0.00262 -0.00056
Ga9 -0.00026 -0.00049 -0.00006
In1 0.00072 0.00078 -0.00007
In2 -0.00046 0.00063 0.00104
In3 -0.00270 -0.00044 -0.00029
In4 0.00033 0.00024 -0.00124
In5 0.00062 -0.00055 -0.00069
In6 -0.00041 -0.00093 -0.00078
In7 0.00094 0.00104 0.00177
In8 -0.00119 -0.00050 -0.00071
In9 -0.00001 0.00048 0.00010

C10 moved by 0.01500 0.00001 -0.00003
Li1 0.00060 -0.00102 -0.00089
Li2 0.00121 0.00045 0.00182
Li3 -0.00064 0.00023 0.00077
Li4 -0.00192 0.00020 0.00172
Li5 -0.00105 -0.00021 -0.00084
Li6 0.00535 -0.00437 -0.00381
Li7 -0.00102 0.00145 0.00136
Li8 0.01545 0.00377 0.00643
Li9 -0.00106 -0.00051 0.00176
C1 0.03962 -0.00445 -0.00916
C2 -0.03329 0.00642 0.01027
C3 -0.00133 0.00573 0.00438
C4 -0.00017 -0.00279 -0.00671
C5 0.00236 -0.00143 0.00095
C6 -0.00067 -0.00082 0.00134
C7 -0.00380 0.00188 0.00851
C8 0.01121 -0.00331 -0.00653
C9 0.52965 0.60484 0.04331
C10 -0.57638 -0.60330 -0.04453
C11 0.00126 -0.00254 -0.00356
C12 0.00038 0.00191 -0.00095
Na1 0.00016 -0.00029 0.00051
Na2 0.00750 -0.00021 -0.00234
Na3 -0.00009 -0.00026 0.00109
Na4 -0.00067 -0.00160 0.00114
Na5 0.00258 0.00258 -0.00327
Na6 0.00052 0.00032 -0.00018
Na7 0.00027 -0.00288 -0.00221
Na8 0.00319 -0.00004 0.00146
Na9 0.00115 -0.00006 -0.00196
Cu1 0.00007 -0.00070 -0.00149
Cu2 0.00055 -0.00104 0.00027
Cu3 -0.00113 0.00038 0.00007
Cu4 -0.00015 0.00061 -0.00030
Cu5 0.00005 0.00073 -0.00093
Cu6 -0.00007 -0.00097 0.00094
Cu7 0.00022 -0.00060 -0.00013
Cu8 -0.00008 0.00056 0.00029
Cu9 0.00011 0.00040 -0.00066
Cu10 0.00059 -0.00050 0.00041
Cu11 0.00031 0.00019 0.00100
Cu12 -0.00008 -0.00022 0.00017
Ga1 -0.00106 0.00021 0.00077
Ga2 0.00293 -0.00085 -0.00191
Ga3 -0.00195 -0.00184 -0.00080
Ga4 -0.00193 0.00111 0.00122
Ga5 0.00205 -0.00005 -0.00100
Ga6 0.00037 -0.00056 -0.00015
Ga7 -0.00029 0.00084 0.00184
Ga8 0.00032 0.00250 0.00010
Ga9 -0.00027 -0.00047 -0.00016
In1 0.00083 0.00088 -0.00022
In2 -0.00043 0.00063 0.00125
In3 -0.00260 -0.00042 -0.00001
In4 0.00024 0.00015 -0.00107
In5 0.00057 -0.00054 -0.00059
In6 -0.00052 -0.00089 -0.00099
In7 0.00109 0.00111 0.00191
In8 -0.00011 -0.00101 -0.00049
In9 -0.00003 0.00068 0.00059

C10 moved by -0.01500 -0.00001 0.00003
Li1 0.00071 -0.00044 -0.00004
Li2 0.00114 0.00017 0.00164
Li3 -0.00081 -0.00005 0.00176
Li4 0.00453 -0.00124 -0.00299
Li5 -0.00037 -0.00079 -0.00039
Li6 -0.00448 0.00527 0.00227
Li7 -0.00182 0.00256 0.00158
Li8 -0.01536 -0.00524 -0.00534
Li9 0.00022 0.00052 0.00132
C1 0.03226 0.00398 -0.01038
C2 -0.03905 -0.00773 0.00862
C3 -0.00117 0.00511 0.00462
C4 -0.00039 -0.00417 -0.00402
C5 -0.00272 0.00226 0.00166
C6 -0.00154 -0.00052 0.00082
C7 -0.00673 0.00097 0.00589
C8 0.00182 -0.00318 -0.01298
C9 -0.51586 -0.56721 -0.03981
C10 0.56503 0.56811 0.04258
C11 0.00037 0.00112 0.00235
C12 0.00139 0.00149 -0.00024
Na1 0.00043 -0.00009 0.00044
Na2 -0.00780 0.00080 0.00000
Na3 0.00012 -0.00038 0.00044
Na4 -0.00071 -0.00179 0.00066
Na5 -0.00159 -0.00307 0.00032
Na6 0.00071 -0.00002 -0.00040
Na7 -0.00081 0.00310 -0.00007
Na8 -0.00447 0.00153 -0.00296
Na9 -0.00075 -0.00055 0.00258
Cu1 0.00002 -0.00086 -0.00161
Cu2 0.00057 -0.00105 0.00019
Cu3 -0.00120 0.00028 0.00013
Cu4 -0.00017 0.00066 -0.00042
Cu5 0.00022 0.00071 -0.00097
Cu6 -0.00010 -0.00108 0.00094
Cu7 0.00021 -0.00059 -0.00012
Cu8 -0.00024 0.00070 0.00038
Cu9 0.00014 0.00031 -0.00086
Cu10 0.00058 -0.00050 0.00043
Cu11 0.00037 0.00016 0.00087
Cu12 -0.00014 -0.00030 0.00017
Ga1 -0.00101 0.00021 0.00051
Ga2 0.00291 -0.00074 -0.00189
Ga3 -0.00181 -0.00197 -0.00043
Ga4 -0.00198 0.00099 0.00100
Ga5 0.00194 -0.00008 -0.00093
Ga6 0.00030 -0.00035 -0.00025
Ga7 -0.00015 0.00045 0.00150
Ga8 0.00042 0.00258 -0.00001
Ga9 -0.00023 -0.00041 -0.00024
In1 0.00055 0.00074 0.00001
In2 -0.00040 0.00065 0.00126
In3 -0.00257 -0.00062 0.00012
In4 0.00032 0.00022 -0.00124
In5 0.00053 -0.00062 -0.00042
In6 -0.00054 -0.00092 -0.00057
In7 0.00101 0.00098 0.00156
In8 -0.00168 -0.00074 0.00027
In9 -0.00017 0.00065 0.00052

C10 moved by -0.00302 0.01469 0.00001
Li1 0.00083 -0.00288 -0.00068
Li2 0.00119 0.00029 0.00194
Li3 -0.00080 0.00000 0.00180
Li4 0.00082 -0.00334 0.00332
Li5 -0.00056 -0.00263 -0.00123
Li6 -0.00630 0.01128 0.00435
Li7 -0.00206 0.00284 0.00099
Li8 0.00185 0.01597 0.00515
Li9 0.00052 0.00092 0.00112
C1 0.03419 0.00505 -0.01223
C2 -0.03559 0.00117 0.01176
C3 -0.00120 0.00625 0.00440
C4 -0.00032 -0.00219 -0.00597
C5 0.00053 0.00380 0.00073
C6 -0.00137 0.00208 0.00139
C7 -0.00605 0.00033 0.00606
C8 0.00496 -0.00500 -0.01440
C9 0.48479 0.53377 0.03838
C10 -0.47140 -0.57662 -0.04651
C11 -0.00020 0.00137 0.00347
C12 0.00121 0.00299 0.00142
Na1 0.00051 -0.00040 0.00169
Na2 -0.00220 0.00264 -0.00273
Na3 0.00049 -0.00084 0.00036
Na4 -0.00110 -0.00222 0.00071
Na5 -0.00003 0.00520 -0.00103
Na6 0.00064 -0.00019 -0.00069
Na7 -0.00010 -0.00260 -0.00151
Na8 -0.00192 0.00135 -0.00061
Na9 0.00009 0.00136 -0.00210
Cu1 0.00004 -0.00077 -0.00145
Cu2 0.00056 -0.00106 0.00027
Cu3 -0.00116 0.00030 0.00004
Cu4 -0.00016 0.00063 -0.00034
Cu5 0.00018 0.00067 -0.00099
Cu6 -0.00008 -0.00100 0.00090
Cu7 0.00025 -0.00059 -0.00012
Cu8 -0.00020 0.00067 0.00043
Cu9 0.00010 0.00034 -0.00078
Cu10 0.00060 -0.00047 0.00041
Cu11 0.00037 0.00022 0.00075
Cu12 -0.00013 -0.00027 0.00024
Ga1 -0.00109 0.00019 0.00069
Ga2 0.00295 -0.00075 -0.00190
Ga3 -0.00199 -0.00185 -0.00054
Ga4 -0.00194 0.00104 0.00107
Ga5 0.00201 -0.00001 -0.00091
Ga6 0.00045 -0.00058 -0.00023
Ga7 -0.00026 0.00101 0.00181
Ga8 0.00044 0.00257 -0.00002
Ga9 -0.00020 -0.00039 -0.00026
In1 0.00069 0.00076 0.00012
In2 -0.00042 0.00065 0.00120
In3 -0.00254 -0.00069 0.00010
In4 0.00030 0.00037 -0.00146
In5 0.00049 -0.00061 -0.00045
In6 -0.00053 -0.00085 -0.00072
In7 0.00101 0.00104 0.00167
In8 -0.00097 -0.00098 0.00042
In9 -0.00021 0.00065 0.00050

C10 moved by 0.00302 -0.01469 -0.00001
Li1 0.00049 0.00140 -0.00025
Li2 0.00116 0.00032 0.00152
Li3 -0.00066 0.00017 0.00074
Li4 0.00188 0.00220 -0.00457
Li5 -0.00087 0.00160 -0.00001
Li6 0.00732 -0.01001 -0.00587
Li7 -0.00080 0.00119 0.00194
Li8 -0.00184 -0.01708 -0.00393
Li9 -0.00134 -0.00089 0.00196
C1 0.03765 -0.00545 -0.00733
C2 -0.03680 -0.00242 0.00713
C3 -0.00131 0.00458 0.00462
C4 -0.00024 -0.00478 -0.00473
C5 -0.00093 -0.00289 0.00187
C6 -0.00080 -0.00340 0.00078
C7 -0.00451 0.00251 0.00834
C8 0.00804 -0.00158 -0.00521
C9 -0.45727 -0.52182 -0.03569
C10 0.44576 0.56727 0.04522
C11 0.00183 -0.00275 -0.00463
C12 0.00056 0.00041 -0.00262
Na1 0.00008 0.00003 -0.00071
Na2 0.00277 -0.00217 0.00011
Na3 -0.00045 0.00019 0.00116
Na4 -0.00029 -0.00117 0.00109
Na5 0.00091 -0.00653 -0.00160
Na6 0.00058 0.00048 0.00012
Na7 -0.00045 0.00282 -0.00074
Na8 0.00050 0.00014 -0.00097
Na9 0.00030 -0.00195 0.00273
Cu1 0.00005 -0.00079 -0.00165
Cu2 0.00056 -0.00103 0.00020
Cu3 -0.00116 0.00036 0.00016
Cu4 -0.00015 0.00065 -0.00038
Cu5 0.00010 0.00078 -0.00091
Cu6 -0.00009 -0.00105 0.00098
Cu7 0.00019 -0.00060 -0.00013
Cu8 -0.00013 0.00058 0.00025
Cu9 0.00015 0.00036 -0.00075
Cu10 0.00056 -0.00053 0.00043
Cu11 0.00031 0.00013 0.00112
Cu12 -0.00010 -0.00025 0.00010
Ga1 -0.00099 0.00022 0.00059
Ga2 0.00289 -0.00084 -0.00190
Ga3 -0.00178 -0.00196 -0.00068
Ga4 -0.00197 0.00106 0.00114
Ga5 0.00198 -0.00012 -0.00102
Ga6 0.00022 -0.00032 -0.00018
Ga7 -0.00018 0.00027 0.00152
Ga8 0.00030 0.00251 0.00012
Ga9 -0.00029 -0.00049 -0.00015
In1 0.00069 0.00086 -0.00033
In2 -0.00041 0.00063 0.00132
In3 -0.00263 -0.00036 0.00001
In4 0.00026 0.00001 -0.00086
In5 0.00060 -0.00055 -0.00056
In6 -0.00054 -0.00097 -0.00084
In7 0.00109 0.00104 0.00179
In8 -0.00084 -0.00076 -0.00062
In9 0.00000 0.00068 0.00061

C10 moved by -0.00187 -0.00097 0.01485
Li1 0.00021 -0.00085 0.00031
Li2 0.00118 0.00033 0.00115
Li3 -0.00064 0.00032 0.00008
Li4 0.00010 -0.00035 0.00080
Li5 -0.00013 -0.00067 0.00038
Li6 -0.00339 0.00376 0.00631
Li7 -0.00153 0.00189 -0.00048
Li8 0.00000 0.00092 0.00916
Li9 -0.00039 -0.00040 -0.00009
C1 0.03571 -0.00073 -0.01091
C2 -0.03736 -0.00314 0.00580
C3 -0.00145 0.00449 0.00502
C4 -0.00040 -0.00321 -0.00540
C5 -0.00055 0.00020 0.00089
C6 -0.00128 -0.00104 0.00021
C7 -0.00147 0.00116 0.00997
C8 0.00713 -0.00363 -0.00754
C9 -0.06253 -0.07067 -0.00464
C10 0.07214 0.06968 -0.03147
C11 -0.00092 0.00361 0.00331
C12 0.00124 0.00273 0.00057
Na1 0.00018 0.00004 0.00040
Na2 -0.00203 -0.00074 0.00273
Na3 0.00037 -0.00064 -0.00016
Na4 -0.00097 -0.00192 0.00011
Na5 -0.00067 -0.00141 0.00281
Na6 0.00065 0.00013 0.00003
Na7 -0.00059 0.00136 -0.00109
Na8 0.00051 0.00086 0.00176
Na9 -0.00020 -0.00146 0.00518
Cu1 0.00004 -0.00082 -0.00175
Cu2 0.00066 -0.00096 0.00030
Cu3 -0.00124 0.00029 0.00045
Cu4 -0.00011 0.00068 -0.00024
Cu5 0.00020 0.00074 -0.00103
Cu6 -0.00010 -0.00109 0.00110
Cu7 0.00019 -0.00058 -0.00008
Cu8 -0.00031 0.00071 0.00056
Cu9 0.00018 0.00035 -0.00094
Cu10 0.00057 -0.00056 0.00055
Cu11 0.00043 0.00015 0.00096
Cu12 -0.00017 -0.00026 0.00024
Ga1 -0.00105 0.00020 0.00079
Ga2 0.00294 -0.00074 -0.00187
Ga3 -0.00154 -0.00200 -0.00037
Ga4 -0.00196 0.00102 0.00104
Ga5 0.00194 -0.00004 -0.00099
Ga6 0.00023 -0.00028 -0.00009
Ga7 -0.00013 0.00054 0.00160
Ga8 0.00043 0.00249 0.00038
Ga9 -0.00025 -0.00039 -0.00032
In1 0.00022 0.00061 -0.00006
In2 -0.00042 0.00056 0.00145
In3 -0.00242 -0.00053 0.00040
In4 0.00029 -0.00034 -0.00039
In5 0.00044 -0.00065 -0.00026
In6 -0.00060 -0.00104 -0.00049
In7 0.00109 0.00096 0.00161
In8 -0.00219 -0.00042 0.00084
In9 -0.00026 0.00082 0.00120

C10 moved by 0.00187 0.00097 -0.01485
Li1 0.00111 -0.00062 -0.00127
Li2 0.00117 0.00028 0.00231
Li3 -0.00081 -0.00014 0.00245
Li4 0.00252 -0.00078 -0.00217
Li5 -0.00130 -0.00035 -0.00166
Li6 0.00424 -0.00263 -0.00774
Li7 -0.00132 0.00214 0.00342
Li8 0.00016 -0.00214 -0.00809
Li9 -0.00045 0.00043 0.00317
C1 0.03612 0.00039 -0.00872
C2 -0.03498 0.00197 0.01314
C3 -0.00105 0.00638 0.00400
C4 -0.00016 -0.00376 -0.00528
C5 0.00016 0.00063 0.00174
C6 -0.00092 -0.00031 0.00195
C7 -0.00916 0.00170 0.00442
C8 0.00596 -0.00291 -0.01195
C9 0.05170 0.06000 0.00654
C10 -0.05952 -0.05698 0.03066
C11 0.00262 -0.00507 -0.00450
C12 0.00050 0.00065 -0.00173
Na1 0.00040 -0.00042 0.00060
Na2 0.00258 0.00121 -0.00526
Na3 -0.00035 0.00000 0.00167
Na4 -0.00041 -0.00147 0.00168
Na5 0.00157 0.00072 -0.00560
Na6 0.00058 0.00017 -0.00058
Na7 0.00005 -0.00111 -0.00113
Na8 -0.00190 0.00071 -0.00339
Na9 0.00070 0.00094 -0.00406
Cu1 0.00005 -0.00074 -0.00135
Cu2 0.00045 -0.00113 0.00016
Cu3 -0.00108 0.00037 -0.00024
Cu4 -0.00020 0.00059 -0.00048
Cu5 0.00008 0.00071 -0.00088
Cu6 -0.00007 -0.00096 0.00079
Cu7 0.00025 -0.00061 -0.00017
Cu8 -0.00002 0.00055 0.00012
Cu9 0.00007 0.00035 -0.00059
Cu10 0.00060 -0.00045 0.00029
Cu11 0.00025 0.00020 0.00091
Cu12 -0.00005 -0.00027 0.00009
Ga1 -0.00102 0.00022 0.00051
Ga2 0.00290 -0.00085 -0.00192
Ga3 -0.00222 -0.00181 -0.00086
Ga4 -0.00195 0.00108 0.00117
Ga5 0.00205 -0.00009 -0.00094
Ga6 0.00043 -0.00063 -0.00031
Ga7 -0.00031 0.00075 0.00173
Ga8 0.00032 0.00260 -0.00028
Ga9 -0.00025 -0.00049 -0.00008
In1 0.00116 0.00101 -0.00016
In2 -0.00041 0.00073 0.00107
In3 -0.00274 -0.00051 -0.00029
In4 0.00027 0.00070 -0.00191
In5 0.00066 -0.00051 -0.00075
In6 -0.00047 -0.00078 -0.00107
In7 0.00101 0.00113 0.00186
In8 0.00037 -0.00132 -0.00105
In9 0.00005 0.00051 -0.00008

C11 moved by 0.01500 0.00001 -0.00003
Li1 -0.00233 -0.00023 0.00218
Li2 0.00121 0.00036 0.00238
Li3 -0.00076 -0.00016 0.00200
Li4 0.00136 -0.00086 -0.00118
Li5 0.00343 -0.00132 0.00044
Li6 0.00967 0.00278 0.00358
Li7 0.00373 -0.00124 0.00539
Li8 -0.00058 -0.00046 0.00124
Li9 0.01994 0.00793 -0.00470
C1 0.03789 -0.00049 -0.00570
C2 -0.03475 -0.00087 0.01032
C3 -0.00076 0.00532 0.00398
C4 0.00247 -0.00590 -0.00433
C5 -0.00045 0.00018 0.00127
C6 -0.00143 0.00032 -0.00003
C7 -0.00305 0.00088 0.00741
C8 0.00926 0.00028 -0.00920
C9 -0.00130 -0.00005 0.00070
C10 0.00227 0.00033 -0.00170
C11 -0.68655 -0.54277 0.02960
C12 0.63804 0.54221 -0.03493
Na1 0.00030 -0.00017 -0.00015
Na2 0.00006 -0.00023 -0.00188
Na3 0.00453 -0.00418 -0.00253
Na4 -0.00209 -0.00241 -0.00034
Na5 0.00089 -0.00033 -0.00211
Na6 0.00060 0.00024 -0.00035
Na7 -0.00029 0.00058 -0.00162
Na8 -0.00071 0.00063 -0.00106
Na9 0.00028 -0.00040 0.00023
Cu1 0.00005 -0.00080 -0.00169
Cu2 0.00050 -0.00105 0.00041
Cu3 -0.00120 0.00028 0.00020
Cu4 -0.00015 0.00071 -0.00023
Cu5 0.00017 0.00065 -0.00098
Cu6 0.00003 -0.00105 0.00082
Cu7 0.00018 -0.00052 -0.00002
Cu8 -0.00023 0.00057 0.00048
Cu9 0.00016 0.00044 -0.00076
Cu10 0.00053 -0.00051 0.00029
Cu11 0.00035 0.00023 0.00094
Cu12 0.00011 -0.00026 0.00020
Ga1 -0.00088 0.00024 0.00066
Ga2 0.00295 -0.00090 -0.00163
Ga3 -0.00164 -0.00190 -0.00055
Ga4 -0.00200 0.00095 0.00107
Ga5 0.00210 0.00000 -0.00100
Ga6 0.00025 -0.00040 -0.00023
Ga7 -0.00031 0.00054 0.00183
Ga8 0.00031 0.00279 -0.00015
Ga9 -0.00004 -0.00025 -0.00058
In1 0.00046 0.00075 0.00003
In2 -0.00051 0.00073 0.00142
In3 -0.00190 0.00021 -0.00109
In4 0.00029 0.00018 -0.00114
In5 0.00039 -0.00078 -0.00035
In6 -0.00062 -0.00090 -0.00084
In7 0.00115 0.00101 0.00187
In8 -0.00108 -0.00078 -0.00006
In9 -0.00027 -0.00015 0.00198

C11 moved by -0.01500 -0.00001 0.00003
Li1 0.00370 -0.00130 -0.00313
Li2 0.00115 0.00026 0.00111
Li3 -0.00069 0.00033 0.00056
Li4 0.00126 -0.00024 -0.00006
Li5 -0.00493 0.00014 -0.00163
Li6 -0.00917 -0.00122 -0.00454
Li7 -0.00658 0.00541 -0.00251
Li8 0.00097 -0.00045 0.00035
Li9 -0.02007 -0.00716 0.00715
C1 0.03388 0.00016 -0.01390
C2 -0.03765 -0.00050 0.00858
C3 -0.00175 0.00551 0.00502
C4 -0.00303 -0.00107 -0.00637
C5 0.00008 0.00066 0.00138
C6 -0.00073 -0.00165 0.00225
C7 -0.00758 0.00204 0.00694
C8 0.00378 -0.00682 -0.01032
C9 -0.00048 -0.00063 -0.00002
C10 0.00138 0.00222 0.00190
C11 0.71890 0.58554 -0.03351
C12 -0.66745 -0.58395 0.03678
Na1 0.00029 -0.00021 0.00111
Na2 0.00058 0.00065 -0.00074
Na3 -0.00459 0.00345 0.00403
Na4 0.00074 -0.00099 0.00219
Na5 -0.00003 -0.00020 -0.00084
Na6 0.00062 0.00006 -0.00024
Na7 -0.00024 -0.00037 -0.00066
Na8 -0.00060 0.00076 -0.00042
Na9 0.00011 -0.00020 0.00043
Cu1 0.00004 -0.00076 -0.00140
Cu2 0.00062 -0.00104 0.00005
Cu3 -0.00112 0.00038 -0.00001
Cu4 -0.00016 0.00057 -0.00049
Cu5 0.00011 0.00080 -0.00093
Cu6 -0.00020 -0.00100 0.00105
Cu7 0.00025 -0.00066 -0.00023
Cu8 -0.00010 0.00069 0.00020
Cu9 0.00009 0.00026 -0.00076
Cu10 0.00063 -0.00049 0.00054
Cu11 0.00033 0.00012 0.00093
Cu12 -0.00033 -0.00027 0.00014
Ga1 -0.00119 0.00018 0.00063
Ga2 0.00289 -0.00070 -0.00215
Ga3 -0.00212 -0.00191 -0.00068
Ga4 -0.00191 0.00115 0.00115
Ga5 0.00189 -0.00012 -0.00093
Ga6 0.00042 -0.00050 -0.00017
Ga7 -0.00013 0.00074 0.00150
Ga8 0.00044 0.00230 0.00022
Ga9 -0.00045 -0.00062 0.00017
In1 0.00092 0.00087 -0.00024
In2 -0.00032 0.00055 0.00110
In3 -0.00328 -0.00124 0.00121
In4 0.00027 0.00019 -0.00117
In5 0.00071 -0.00037 -0.00066
In6 -0.00045 -0.00093 -0.00072
In7 0.00095 0.00108 0.00160
In8 -0.00073 -0.00096 -0.00015
In9 0.00008 0.00147 -0.00086

C11 moved by -0.00302 0.01469 0.00001
Li1 0.00118 -0.00301 0.00162
Li2 0.00112 0.00015 0.00172
Li3 -0.00077 -0.00014 0.00238
Li4 0.00134 -0.00249 -0.00046
Li5 -0.00369 0.00190 -0.00113
Li6 0.00079 0.01129 0.00133
Li7 -0.00750 0.00932 -0.00355
Li8 0.00125 0.00518 0.00103
Li9 0.00438 0.01479 -0.00157
C1 0.03508 -0.00131 -0.01175
C2 -0.03606 -0.00191 0.00684
C3 -0.00138 0.00634 0.00437
C4 -0.00108 -0.00045 -0.00639
C5 -0.00039 0.00134 0.00135
C6 -0.00076 0.00039 0.00029
C7 -0.00932 0.00392 0.00361
C8 0.00937 -0.00186 -0.00742
C9 -0.00020 0.00077 0.00154
C10 -0.00004 0.00314 0.00459
C11 -0.40026 -0.42657 0.02981
C12 0.41119 0.37931 -0.02731
Na1 0.00024 -0.00019 0.00079
Na2 0.00039 0.00018 -0.00226
Na3 -0.00379 0.00480 0.00446
Na4 -0.00043 -0.00271 -0.00025
Na5 0.00047 0.00082 -0.00188
Na6 0.00061 0.00009 -0.00024
Na7 -0.00029 -0.00085 -0.00082
Na8 -0.00058 -0.00133 -0.00075
Na9 0.00012 -0.00025 -0.00041
Cu1 -0.00002 -0.00074 -0.00124
Cu2 0.00058 -0.00115 0.00014
Cu3 -0.00121 0.00033 -0.00046
Cu4 -0.00017 0.00058 -0.00032
Cu5 0.00016 0.00075 -0.00107
Cu6 -0.00008 -0.00112 0.00096
Cu7 0.00036 -0.00071 0.00008
Cu8 -0.00016 0.00064 0.00033
Cu9 0.00019 0.00023 -0.00058
Cu10 0.00062 -0.00036 0.00049
Cu11 0.00043 0.00009 0.00095
Cu12 -0.00027 -0.00038 0.00092
Ga1 -0.00108 0.00028 0.00080
Ga2 0.00294 -0.00064 -0.00183
Ga3 -0.00191 -0.00186 -0.00063
Ga4 -0.00191 0.00104 0.00100
Ga5 0.00196 -0.00009 -0.00089
Ga6 0.00036 -0.00051 -0.00035
Ga7 -0.00018 0.00075 0.00157
Ga8 0.00043 0.00277 0.00012
Ga9 -0.00031 -0.00022 -0.00027
In1 0.00069 0.00078 -0.00002
In2 -0.00047 0.00037 0.00117
In3 -0.00281 -0.00122 0.00150
In4 0.00027 0.00015 -0.00126
In5 0.00062 -0.00050 -0.00046
In6 -0.00048 -0.00087 -0.00073
In7 0.00097 0.00111 0.00171
In8 -0.00084 -0.00095 0.00003
In9 0.00036 0.00079 -0.00136

C11 moved by 0.00302 -0.01469 -0.00001
Li1 0.00006 0.00159 -0.00252
Li2 0.00123 0.00047 0.00177
Li3 -0.00068 0.00031 0.00016
Li4 0.00128 0.00140 -0.00079
Li5 0.00247 -0.00306 0.00003
Li6 -0.00008 -0.00988 -0.00224
Li7 0.00434 -0.00530 0.00625
Li8 -0.00108 -0.00619 0.00065
Li9 -0.00487 -0.01475 0.00443
C1 0.03673 0.00099 -0.00779
C2 -0.03636 0.00058 0.01211
C3 -0.00111 0.00449 0.00463
C4 0.00057 -0.00661 -0.00428
C5 0.00003 -0.00050 0.00126
C6 -0.00143 -0.00173 0.00189
C7 -0.00128 -0.00103 0.01073
C8 0.00363 -0.00471 -0.01207
C9 -0.00159 -0.00144 -0.00085
C10 0.00372 -0.00063 -0.00449
C11 0.42080 0.42699 -0.03191
C12 -0.42866 -0.37739 0.02715
Na1 0.00035 -0.00019 0.00016
Na2 0.00025 0.00022 -0.00035
Na3 0.00402 -0.00573 -0.00322
Na4 -0.00098 -0.00068 0.00205
Na5 0.00039 -0.00136 -0.00106
Na6 0.00061 0.00022 -0.00033
Na7 -0.00023 0.00108 -0.00146
Na8 -0.00072 0.00273 -0.00073
Na9 0.00027 -0.00035 0.00109
Cu1 0.00012 -0.00082 -0.00186
Cu2 0.00054 -0.00094 0.00033
Cu3 -0.00111 0.00032 0.00066
Cu4 -0.00013 0.00070 -0.00039
Cu5 0.00012 0.00069 -0.00083
Cu6 -0.00008 -0.00093 0.00092
Cu7 0.00008 -0.00047 -0.00032
Cu8 -0.00016 0.00062 0.00035
Cu9 0.00007 0.00048 -0.00094
Cu10 0.00054 -0.00064 0.00035
Cu11 0.00025 0.00026 0.00092
Cu12 0.00005 -0.00015 -0.00059
Ga1 -0.00099 0.00014 0.00049
Ga2 0.00290 -0.00096 -0.00196
Ga3 -0.00186 -0.00194 -0.00059
Ga4 -0.00200 0.00106 0.00122
Ga5 0.00204 -0.00003 -0.00104
Ga6 0.00030 -0.00040 -0.00006
Ga7 -0.00026 0.00053 0.00176
Ga8 0.00032 0.00232 -0.00002
Ga9 -0.00018 -0.00065 -0.00014
In1 0.00069 0.00084 -0.00019
In2 -0.00036 0.00092 0.00134
In3 -0.00233 0.00019 -0.00141
In4 0.00029 0.00022 -0.00104
In5 0.00047 -0.00066 -0.00055
In6 -0.00059 -0.00095 -0.00084
In7 0.00113 0.00097 0.00177
In8 -0.00097 -0.00079 -0.00024
In9 -0.00057 0.00052 0.00251

C11 moved by -0.00187 -0.00097 0.01485
Li1 -0.00120 -0.00161 0.00066
Li2 0.00119 0.00023 0.00227
Li3 -0.00047 0.00038 0.00163
Li4 0.00102 -0.00108 -0.00006
Li5 0.00056 -0.00029 0.00401
Li6 0.00111 0.00085 0.00288
Li7 0.00298 -0.00248 0.00961
Li8 0.00164 -0.00008 0.00379
Li9 -0.00716 -0.00466 0.01416
C1 0.03930 -0.00152 -0.00308
C2 -0.03511 -0.00124 0.00976
C3 -0.00156 0.00575 0.00374
C4 -0.00038 -0.00372 -0.00634
C5 -0.00025 0.00054 0.00138
C6 -0.00135 -0.00189 0.00192
C7 -0.00545 0.00047 0.00618
C8 0.00780 -0.00195 -0.01167
C9 0.00003 0.00056 0.00123
C10 -0.00106 0.00480 0.00379
C11 0.15199 0.13956 -0.05555
C12 -0.14868 -0.13379 0.00747
Na1 0.00028 -0.00007 -0.00091
Na2 0.00024 -0.00044 -0.00214
Na3 -0.00391 0.00389 0.00680
Na4 -0.00012 -0.00092 0.00251
Na5 0.00131 0.00054 -0.00486
Na6 0.00063 0.00013 -0.00106
Na7 -0.00040 0.00026 -0.00185
Na8 -0.00041 0.00038 0.00004
Na9 0.00019 -0.00037 -0.00091
Cu1 0.00013 -0.00080 -0.00164
Cu2 0.00065 -0.00089 -0.00030
Cu3 -0.00119 0.00011 0.00083
Cu4 -0.00006 0.00075 -0.00034
Cu5 0.00008 0.00071 -0.00096
Cu6 -0.00011 -0.00110 0.00109
Cu7 0.00027 -0.00044 -0.00032
Cu8 -0.00017 0.00064 0.00066
Cu9 0.00006 0.00050 -0.00085
Cu10 0.00060 -0.00054 0.00047
Cu11 0.00031 0.00017 0.00115
Cu12 -0.00027 -0.00026 -0.00027
Ga1 -0.00112 0.00020 0.00054
Ga2 0.00309 -0.00081 -0.00161
Ga3 -0.00197 -0.00187 -0.00052
Ga4 -0.00200 0.00105 0.00134
Ga5 0.00195 0.00004 -0.00105
Ga6 0.00039 -0.00047 -0.00010
Ga7 -0.00016 0.00055 0.00205
Ga8 0.00073 0.00247 -0.00015
Ga9 -0.00038 -0.00088 0.00001
In1 0.00074 0.00086 -0.00030
In2 -0.00041 0.00066 0.00117
In3 -0.00290 -0.00133 0.00024
In4 0.00023 0.00025 -0.00047
In5 0.00031 -0.00067 -0.00031
In6 -0.00051 -0.00107 -0.00064
In7 0.00096 0.00091 0.00188
In8 -0.00094 -0.00087 -0.00005
In9 -0.00107 -0.00010 0.00291

C11 moved by 0.00187 0.00097 -0.01485
Li1 0.00251 0.00016 -0.00148
Li2 0.00116 0.00040 0.00119
Li3 -0.00099 -0.00021 0.00089
Li4 0.00160 -0.00001 -0.00116
Li5 -0.00188 -0.00089 -0.00507
Li6 -0.00049 0.00058 -0.00367
Li7 -0.00624 0.00666 -0.00693
Li8 -0.00133 -0.00088 -0.00205
Li9 0.00692 0.00511 -0.01165
C1 0.03258 0.00115 -0.01635
C2 -0.03730 -0.00011 0.00913
C3 -0.00094 0.00507 0.00528
C4 -0.00016 -0.00322 -0.00439
C5 -0.00012 0.00030 0.00121
C6 -0.00081 0.00049 0.00027
C7 -0.00508 0.00236 0.00825
C8 0.00510 -0.00467 -0.00791
C9 -0.00178 -0.00122 -0.00059
C10 0.00466 -0.00220 -0.00364
C11 -0.15800 -0.14739 0.05989
C12 0.15771 0.14337 -0.01405
Na1 0.00031 -0.00030 0.00186
Na2 0.00041 0.00084 -0.00045
Na3 0.00406 -0.00485 -0.00547
Na4 -0.00124 -0.00246 -0.00075
Na5 -0.00043 -0.00106 0.00187
Na6 0.00059 0.00017 0.00049
Na7 -0.00012 -0.00003 -0.00041
Na8 -0.00090 0.00103 -0.00149
Na9 0.00021 -0.00023 0.00159
Cu1 -0.00004 -0.00076 -0.00145
Cu2 0.00047 -0.00119 0.00078
Cu3 -0.00113 0.00055 -0.00064
Cu4 -0.00026 0.00053 -0.00038
Cu5 0.00019 0.00073 -0.00095
Cu6 -0.00006 -0.00095 0.00078
Cu7 0.00016 -0.00074 0.00008
Cu8 -0.00016 0.00061 0.00002
Cu9 0.00019 0.00020 -0.00067
Cu10 0.00056 -0.00046 0.00037
Cu11 0.00037 0.00018 0.00073
Cu12 0.00005 -0.00026 0.00062
Ga1 -0.00096 0.00022 0.00075
Ga2 0.00274 -0.00077 -0.00218
Ga3 -0.00179 -0.00193 -0.00071
Ga4 -0.00191 0.00105 0.00087
Ga5 0.00204 -0.00016 -0.00088
Ga6 0.00028 -0.00044 -0.00031
Ga7 -0.00028 0.00073 0.00128
Ga8 0.00001 0.00261 0.00024
Ga9 -0.00011 0.00001 -0.00042
In1 0.00064 0.00076 0.00009
In2 -0.00042 0.00062 0.00135
In3 -0.00227 0.00030 -0.00013
In4 0.00032 0.00011 -0.00184
In5 0.00079 -0.00048 -0.00070
In6 -0.00056 -0.00075 -0.00092
In7 0.00115 0.00117 0.00159
In8 -0.00087 -0.00087 -0.00015
In9 0.00086 0.00141 -0.00178

C12 moved by 0.01500 0.00001 -0.00003
Li1 0.01372 0.00138 -0.00518
Li2 0.00107 0.00020 0.00107
Li3 -0.00096 0.00043 0.00044
Li4 0.00135 -0.00037 -0.00006
Li5 -0.00015 -0.00207 -0.00041
Li6 -0.00163 0.00026 -0.00374
Li7 0.00354 -0.00143 0.00421
Li8 0.00512 -0.00199 -0.00074
Li9 -0.00328 0.00041 0.00233
C1 0.03826 0.00025 -0.00924
C2 -0.03514 -0.00191 0.00405
C3 -0.00060 0.00542 0.00522
C4 0.00342 -0.00163 -0.00651
C5 -0.00067 0.00061 0.00114
C6 -0.00082 -0.00222 0.00413
C7 -0.00297 -0.00210 0.00945
C8 0.00782 -0.00322 -0.01040
C9 -0.00108 -0.00081 0.00005
C10 0.00133 0.00148 0.00039
C11 0.66919 0.58535 -0.03809
C12 -0.70527 -0.57780 0.04173
Na1 0.00028 -0.00023 0.00105
Na2 0.00031 0.00081 -0.00072
Na3 0.00186 -0.00201 -0.00144
Na4 0.00523 0.00087 0.00330
Na5 0.00107 -0.00055 -0.00026
Na6 0.00063 0.00008 -0.00030
Na7 -0.00044 -0.00020 -0.00068
Na8 -0.00081 0.00142 -0.00054
Na9 0.00015 -0.00023 0.00057
Cu1 0.00003 -0.00075 -0.00157
Cu2 0.00065 -0.00109 0.00041
Cu3 -0.00111 0.00043 0.00006
Cu4 -0.00016 0.00058 -0.00041
Cu5 0.00010 0.00070 -0.00095
Cu6 0.00000 -0.00099 0.00127
Cu7 0.00022 -0.00074 -0.00025
Cu8 -0.00010 0.00072 0.00014
Cu9 0.00011 0.00028 -0.00082
Cu10 0.00062 -0.00055 0.00047
Cu11 0.00035 0.00013 0.00100
Cu12 -0.00020 -0.00019 -0.00028
Ga1 -0.00114 0.00019 0.00061
Ga2 0.00303 -0.00082 -0.00210
Ga3 -0.00208 -0.00198 -0.00065
Ga4 -0.00188 0.00111 0.00109
Ga5 0.00190 -0.00010 -0.00091
Ga6 0.00042 -0.00044 -0.00016
Ga7 -0.00013 0.00074 0.00157
Ga8 0.00031 0.00217 -0.00005
Ga9 -0.00027 -0.00052 0.00009
In1 0.00088 0.00083 -0.00025
In2 -0.00036 0.00059 0.00116
In3 -0.00273 -0.00104 0.00125
In4 0.00029 0.00023 -0.00121
In5 0.00066 -0.00043 -0.00058
In6 -0.00044 -0.00092 -0.00075
In7 0.00097 0.00111 0.00158
In8 -0.00075 -0.00094 -0.00007
In9 0.00027 0.00148 -0.00066

C12 moved by -0.01500 -0.00001 0.00003
Li1 -0.01274 -0.00329 0.00477
Li2 0.00129 0.00042 0.00242
Li3 -0.00049 -0.00026 0.00211
Li4 0.00127 -0.00072 -0.00118
Li5 -0.00130 0.00096 -0.00086
Li6 0.00209 0.00106 0.00242
Li7 -0.00622 0.00550 -0.00122
Li8 -0.00472 0.00124 0.00246
Li9 0.00241 -0.00035 0.00078
C1 0.03356 -0.00058 -0.01031
C2 -0.03724 0.00056 0.01482
C3 -0.00190 0.00540 0.00377
C4 -0.00394 -0.00538 -0.00418
C5 0.00029 0.00022 0.00148
C6 -0.00136 0.00085 -0.00185
C7 -0.00762 0.00498 0.00492
C8 0.00524 -0.00329 -0.00910
C9 -0.00072 0.00012 0.00064
C10 0.00234 0.00103 -0.00026
C11 -0.63629 -0.54152 0.03386
C12 0.67594 0.53653 -0.04041
Na1 0.00031 -0.00015 -0.00009
Na2 0.00033 -0.00039 -0.00190
Na3 -0.00178 0.00130 0.00294
Na4 -0.00663 -0.00445 -0.00163
Na5 -0.00020 0.00001 -0.00269
Na6 0.00059 0.00022 -0.00029
Na7 -0.00009 0.00042 -0.00161
Na8 -0.00051 0.00000 -0.00093
Na9 0.00025 -0.00037 0.00010
Cu1 0.00006 -0.00080 -0.00153
Cu2 0.00047 -0.00100 0.00006
Cu3 -0.00122 0.00022 0.00014
Cu4 -0.00015 0.00069 -0.00030
Cu5 0.00017 0.00075 -0.00096
Cu6 -0.00017 -0.00106 0.00061
Cu7 0.00022 -0.00045 0.00001
Cu8 -0.00023 0.00054 0.00054
Cu9 0.00014 0.00042 -0.00069
Cu10 0.00054 -0.00045 0.00036
Cu11 0.00033 0.00022 0.00087
Cu12 -0.00002 -0.00034 0.00063
Ga1 -0.00094 0.00023 0.00068
Ga2 0.00280 -0.00078 -0.00169
Ga3 -0.00169 -0.00183 -0.00058
Ga4 -0.00203 0.00099 0.00112
Ga5 0.00210 -0.00003 -0.00102
Ga6 0.00024 -0.00047 -0.00025
Ga7 -0.00031 0.00054 0.00176
Ga8 0.00043 0.00292 0.00012
Ga9 -0.00022 -0.00034 -0.00051
In1 0.00050 0.00079 0.00004
In2 -0.00048 0.00069 0.00136
In3 -0.00241 0.00000 -0.00113
In4 0.00027 0.00014 -0.00110
In5 0.00044 -0.00072 -0.00043
In6 -0.00063 -0.00090 -0.00081
In7 0.00113 0.00098 0.00189
In8 -0.00106 -0.00080 -0.00013
In9 -0.00048 -0.00017 0.00177

C12 moved by -0.00302 0.01469 0.00001
Li1 0.00187 0.01231 -0.00315
Li2 0.00101 -0.00014 0.00108
Li3 -0.00061 -0.00024 0.00184
Li4 0.00128 -0.00248 -0.00036
Li5 -0.00081 0.00446 -0.00096
Li6 0.00119 -0.00068 -0.00174
Li7 -0.00481 0.00694 -0.00052
Li8 -0.00482 0.00186 0.00223
Li9 0.00084 -0.00195 0.00312
C1 0.03465 -0.00112 -0.00987
C2 -0.03768 -0.00148 0.01485
C3 -0.00129 0.00625 0.00411
C4 -0.00098 -0.00161 -0.00555
C5 0.00049 0.00180 -0.00077
C6 -0.00220 0.00144 -0.00465
C7 -0.00725 0.00492 0.00575
C8 0.00701 -0.00188 -0.00923
C9 -0.00087 0.00066 0.00000
C10 0.00215 0.00255 0.00114
C11 0.42995 0.37827 -0.02957
C12 -0.41460 -0.41863 0.02985
Na1 0.00033 -0.00009 0.00013
Na2 0.00034 -0.00094 -0.00164
Na3 -0.00320 0.00490 0.00345
Na4 0.00027 0.00453 0.00186
Na5 -0.00020 0.00086 -0.00153
Na6 0.00061 0.00017 0.00058
Na7 -0.00019 0.00009 -0.00027
Na8 -0.00050 -0.00190 -0.00047
Na9 0.00019 -0.00040 0.00024
Cu1 0.00009 -0.00075 -0.00160
Cu2 0.00045 -0.00104 -0.00002
Cu3 -0.00120 0.00035 0.00019
Cu4 -0.00022 0.00062 -0.00038
Cu5 0.00008 0.00073 -0.00098
Cu6 -0.00018 -0.00105 0.00086
Cu7 0.00015 -0.00050 -0.00015
Cu8 -0.00009 0.00067 0.00040
Cu9 0.00013 0.00031 -0.00075
Cu10 0.00056 -0.00047 0.00085
Cu11 0.00028 0.00021 0.00084
Cu12 -0.00009 -0.00023 -0.00010
Ga1 -0.00104 0.00013 0.00062
Ga2 0.00285 -0.00034 -0.00197
Ga3 -0.00188 -0.00181 -0.00059
Ga4 -0.00198 0.00122 0.00104
Ga5 0.00213 -0.00016 -0.00105
Ga6 0.00031 -0.00049 -0.00005
Ga7 -0.00029 0.00064 0.00154
Ga8 0.00038 0.00299 0.00181
Ga9 -0.00032 -0.00056 0.00001
In1 0.00072 0.00088 -0.00010
In2 -0.00035 0.00078 0.00130
In3 -0.00295 -0.00031 -0.00095
In4 0.00029 0.00010 -0.00117
In5 0.00047 -0.00067 -0.00054
In6 -0.00052 -0.00089 -0.00093
In7 0.00103 0.00095 0.00174
In8 -0.00087 -0.00068 -0.00032
In9 -0.00011 0.00087 0.00035

C12 moved by 0.00302 -0.01469 -0.00001
Li1 -0.00083 -0.01380 0.00252
Li2 0.00135 0.00076 0.00239
Li3 -0.00084 0.00041 0.00072
Li4 0.00135 0.00136 -0.00088
Li5 -0.00037 -0.00545 -0.00016
Li6 -0.00063 0.00194 0.00052
Li7 0.00179 -0.00269 0.00326
Li8 0.00488 -0.00261 -0.00043
Li9 -0.00158 0.00193 -0.00006
C1 0.03714 0.00076 -0.00970
C2 -0.03475 0.00009 0.00414
C3 -0.00120 0.00459 0.00490
C4 0.00049 -0.00537 -0.00514
C5 -0.00085 -0.00096 0.00340
C6 0.00001 -0.00274 0.00679
C7 -0.00337 -0.00195 0.00862
C8 0.00602 -0.00464 -0.01029
C9 -0.00093 -0.00133 0.00066
C10 0.00154 -0.00002 -0.00101
C11 -0.40919 -0.37828 0.02738
C12 0.39764 0.42037 -0.03006
Na1 0.00025 -0.00029 0.00083
Na2 0.00030 0.00134 -0.00098
Na3 0.00345 -0.00558 -0.00210
Na4 -0.00184 -0.00809 -0.00029
Na5 0.00105 -0.00137 -0.00140
Na6 0.00061 0.00013 -0.00114
Na7 -0.00034 0.00013 -0.00199
Na8 -0.00082 0.00330 -0.00101
Na9 0.00021 -0.00020 0.00044
Cu1 0.00000 -0.00081 -0.00150
Cu2 0.00067 -0.00105 0.00048
Cu3 -0.00112 0.00031 0.00001
Cu4 -0.00009 0.00065 -0.00034
Cu5 0.00020 0.00071 -0.00092
Cu6 0.00001 -0.00099 0.00102
Cu7 0.00029 -0.00069 -0.00010
Cu8 -0.00023 0.00059 0.00028
Cu9 0.00012 0.00039 -0.00077
Cu10 0.00061 -0.00053 -0.00001
Cu11 0.00040 0.00014 0.00103
Cu12 -0.00014 -0.00030 0.00043
Ga1 -0.00103 0.00029 0.00066
Ga2 0.00298 -0.00125 -0.00182
Ga3 -0.00189 -0.00200 -0.00063
Ga4 -0.00193 0.00088 0.00118
Ga5 0.00186 0.00003 -0.00088
Ga6 0.00035 -0.00042 -0.00035
Ga7 -0.00015 0.00064 0.00179
Ga8 0.00037 0.00210 -0.00171
Ga9 -0.00017 -0.00031 -0.00041
In1 0.00067 0.00074 -0.00012
In2 -0.00047 0.00051 0.00121
In3 -0.00222 -0.00073 0.00104
In4 0.00027 0.00026 -0.00114
In5 0.00062 -0.00049 -0.00047
In6 -0.00054 -0.00093 -0.00063
In7 0.00107 0.00114 0.00174
In8 -0.00094 -0.00106 0.00011
In9 -0.00010 0.00045 0.00078

C12 moved by -0.00187 -0.00097 0.01485
Li1 -0.00221 -0.00202 0.00816
Li2 0.00125 0.00047 0.00221
Li3 -0.00091 0.00016 0.00179
Li4 0.00159 0.00001 0.00003
Li5 -0.00104 -0.00133 0.00371
Li6 0.00078 0.00096 0.00292
Li7 0.00109 -0.00084 0.00793
Li8 -0.00219 -0.00109 0.00647
Li9 -0.00230 -0.00174 0.00141
C1 0.03427 0.00012 -0.00823
C2 -0.03921 0.00225 0.01583
C3 -0.00099 0.00529 0.00303
C4 -0.00088 -0.00397 -0.00686
C5 -0.00163 -0.00109 0.00240
C6 0.00207 -0.00560 0.00623
C7 -0.00508 0.00119 0.00620
C8 0.00598 -0.00348 -0.01091
C9 -0.00042 -0.00025 0.00052
C10 0.00152 0.00315 0.00119
C11 -0.15591 -0.14116 0.01297
C12 0.16726 0.14793 -0.05804
Na1 0.00029 -0.00016 -0.00105
Na2 0.00044 0.00004 -0.00209
Na3 -0.00207 0.00237 0.00533
Na4 -0.00068 -0.00144 0.00459
Na5 -0.00032 -0.00134 -0.00645
Na6 0.00062 0.00021 -0.00180
Na7 -0.00025 0.00085 -0.00229
Na8 -0.00081 0.00108 0.00033
Na9 0.00022 -0.00038 -0.00061
Cu1 0.00009 -0.00077 -0.00168
Cu2 0.00069 -0.00106 0.00020
Cu3 -0.00124 0.00026 0.00022
Cu4 -0.00016 0.00064 -0.00016
Cu5 0.00006 0.00068 -0.00116
Cu6 0.00005 -0.00103 0.00136
Cu7 0.00028 -0.00058 0.00004
Cu8 -0.00019 0.00067 0.00055
Cu9 0.00017 0.00044 -0.00074
Cu10 0.00061 -0.00034 0.00075
Cu11 0.00044 0.00016 0.00116
Cu12 -0.00012 -0.00014 -0.00011
Ga1 -0.00094 0.00028 0.00064
Ga2 0.00330 -0.00036 -0.00139
Ga3 -0.00182 -0.00194 -0.00040
Ga4 -0.00182 0.00108 0.00120
Ga5 0.00200 0.00006 -0.00107
Ga6 0.00026 -0.00045 -0.00015
Ga7 -0.00017 0.00049 0.00199
Ga8 0.00050 0.00277 0.00061
Ga9 -0.00024 -0.00040 -0.00029
In1 0.00057 0.00070 -0.00002
In2 -0.00054 0.00038 0.00119
In3 -0.00237 -0.00098 0.00108
In4 0.00021 0.00028 -0.00060
In5 0.00039 -0.00056 -0.00033
In6 -0.00050 -0.00085 -0.00069
In7 0.00095 0.00104 0.00183
In8 -0.00082 -0.00094 0.00026
In9 -0.00015 0.00025 0.00063

C12 moved by 0.00187 0.00097 -0.01485
Li1 0.00298 0.00016 -0.00833
Li2 0.00110 0.00013 0.00123
Li3 -0.00054 0.00002 0.00073
Li4 0.00103 -0.00113 -0.00124
Li5 -0.00020 0.00029 -0.00481
Li6 -0.00033 0.00029 -0.00412
Li7 -0.00410 0.00518 -0.00528
Li8 0.00247 0.00036 -0.00469
Li9 0.00148 0.00176 0.00159
C1 0.03757 -0.00048 -0.01129
C2 -0.03327 -0.00357 0.00310
C3 -0.00150 0.00554 0.00598
C4 0.00040 -0.00291 -0.00388
C5 0.00122 0.00192 0.00018
C6 -0.00418 0.00423 -0.00408
C7 -0.00547 0.00164 0.00823
C8 0.00703 -0.00307 -0.00863
C9 -0.00136 -0.00042 0.00013
C10 0.00212 -0.00057 -0.00105
C11 0.15019 0.13353 -0.00875
C12 -0.15766 -0.13816 0.05118
Na1 0.00030 -0.00022 0.00202
Na2 0.00020 0.00036 -0.00050
Na3 0.00232 -0.00316 -0.00402
Na4 -0.00078 -0.00206 -0.00305
Na5 0.00118 0.00081 0.00349
Na6 0.00060 0.00009 0.00125
Na7 -0.00027 -0.00063 0.00004
Na8 -0.00050 0.00029 -0.00178
Na9 0.00018 -0.00022 0.00129
Cu1 0.00001 -0.00079 -0.00142
Cu2 0.00043 -0.00103 0.00027
Cu3 -0.00109 0.00040 -0.00002
Cu4 -0.00015 0.00064 -0.00056
Cu5 0.00022 0.00077 -0.00074
Cu6 -0.00022 -0.00101 0.00051
Cu7 0.00015 -0.00060 -0.00029
Cu8 -0.00014 0.00058 0.00013
Cu9 0.00008 0.00026 -0.00078
Cu10 0.00056 -0.00067 0.00008
Cu11 0.00024 0.00018 0.00071
Cu12 -0.00011 -0.00039 0.00046
Ga1 -0.00114 0.00013 0.00065
Ga2 0.00252 -0.00124 -0.00241
Ga3 -0.00194 -0.00187 -0.00083
Ga4 -0.00209 0.00102 0.00101
Ga5 0.00200 -0.00019 -0.00086
Ga6 0.00041 -0.00046 -0.00026
Ga7 -0.00027 0.00079 0.00133
Ga8 0.00024 0.00231 -0.00051
Ga9 -0.00026 -0.00047 -0.00011
In1 0.00082 0.00092 -0.00019
In2 -0.00029 0.00091 0.00133
In3 -0.00280 -0.00006 -0.00098
In4 0.00035 0.00009 -0.00170
In5 0.00071 -0.00059 -0.00068
In6 -0.00057 -0.00097 -0.00088
In7 0.00116 0.00105 0.00164
In8 -0.00099 -0.00079 -0.00047
In9 -0.00006 0.00109 0.00048

Na1 moved by 0.01500 0.00001 -0.00003
Li1 0.00061 -0.00077 -0.00057
Li2 0.00117 0.00029 0.00176
Li3 -0.00072 0.00010 0.00130
Li4 0.00127 -0.00058 -0.00059
Li5 -0.00082 -0.00044 -0.00033
Li6 0.00012 0.00061 -0.00037
Li7 -0.00142 0.00202 0.00148
Li8 0.00018 -0.00040 0.00079
Li9 -0.00042 0.00002 0.00155
C1 0.03545 -0.00044 -0.00786
C2 -0.03385 -0.00092 0.01068
C3 -0.00125 0.00544 0.00447
C4 -0.00025 -0.00348 -0.00539
C5 -0.00038 0.00041 0.00148
C6 -0.00130 -0.00075 0.00090
C7 -0.00530 0.00141 0.00718
C8 0.00656 -0.00325 -0.00982
C9 -0.00097 -0.00031 0.00027
C10 0.00170 0.00145 -0.00006
C11 0.00082 -0.00076 -0.00060
C12 0.00088 0.00174 -0.00060
Na1 -0.01629 -0.00015 -0.00437
Na2 0.00014 0.00053 -0.00154
Na3 0.00002 -0.00033 0.00078
Na4 -0.00069 -0.00170 0.00092
Na5 0.00554 -0.00018 -0.00059
Na6 0.00135 -0.00039 -0.00030
Na7 -0.00090 0.00025 -0.00106
Na8 -0.00062 0.00067 -0.00071
Na9 0.00071 -0.00130 0.00017
Cu1 0.00005 -0.00085 -0.00176
Cu2 0.00055 -0.00106 0.00027
Cu3 -0.00120 0.00037 0.00012
Cu4 -0.00016 0.00062 -0.00045
Cu5 0.00009 0.00070 -0.00104
Cu6 -0.00007 -0.00101 0.00089
Cu7 0.00019 -0.00061 -0.00014
Cu8 -0.00021 0.00063 0.00056
Cu9 0.00006 0.00036 -0.00091
Cu10 0.00060 -0.00050 0.00043
Cu11 0.00027 0.00016 0.00092
Cu12 -0.00008 -0.00027 0.00013
Ga1 -0.00088 -0.00096 0.00240
Ga2 0.00296 -0.00082 -0.00196
Ga3 -0.00217 -0.00172 -0.00003
Ga4 -0.00202 0.00101 0.00130
Ga5 0.00185 -0.00010 -0.00096
Ga6 0.00033 -0.00036 -0.00067
Ga7 -0.00061 0.00130 0.00137
Ga8 0.00040 0.00251 0.00010
Ga9 -0.00025 -0.00040 -0.00022
In1 0.00065 -0.00130 -0.00339
In2 -0.00040 0.00058 0.00123
In3 -0.00263 -0.00053 0.00009
In4 0.01114 0.00149 0.00106
In5 0.00058 -0.00053 -0.00052
In6 -0.00061 -0.00089 -0.00090
In7 0.00107 0.00100 0.00153
In8 -0.00077 0.00167 0.00083
In9 -0.00011 0.00067 0.00059

Na1 moved by -0.01500 -0.00001 0.00003
Li1 0.00070 -0.00068 -0.00037
Li2 0.00119 0.00032 0.00170
Li3 -0.00073 0.00008 0.00123
Li4 0.00135 -0.00051 -0.00064
Li5 -0.00059 -0.00057 -0.00092
Li6 0.00040 0.00067 -0.00089
Li7 -0.00144 0.00200 0.00146
Li8 0.00018 -0.00059 0.00083
Li9 -0.00041 -0.00001 0.00153
C1 0.03640 0.00009 -0.01164
C2 -0.03856 -0.00043 0.00823
C3 -0.00126 0.00540 0.00454
C4 -0.00031 -0.00350 -0.00533
C5 0.00003 0.00044 0.00113
C6 -0.00088 -0.00060 0.00128
C7 -0.00527 0.00145 0.00724
C8 0.00649 -0.00328 -0.00972
C9 -0.00083 -0.00038 0.00039
C10 0.00198 0.00108 0.00017
C11 0.00081 -0.00065 -0.00057
C12 0.00091 0.00166 -0.00059
Na1 0.01668 -0.00031 0.00507
Na2 0.00049 -0.00013 -0.00105
Na3 0.00002 -0.00031 0.00074
Na4 -0.00069 -0.00169 0.00089
Na5 -0.00470 -0.00034 -0.00243
Na6 -0.00013 0.00067 -0.00026
Na7 0.00038 -0.00001 -0.00119
Na8 -0.00069 0.00073 -0.00076
Na9 -0.00032 0.00071 0.00052
Cu1 0.00005 -0.00071 -0.00133
Cu2 0.00056 -0.00103 0.00020
Cu3 -0.00112 0.00028 0.00008
Cu4 -0.00015 0.00065 -0.00027
Cu5 0.00018 0.00074 -0.00086
Cu6 -0.00010 -0.00104 0.00100
Cu7 0.00024 -0.00058 -0.00011
Cu8 -0.00012 0.00063 0.00012
Cu9 0.00019 0.00033 -0.00062
Cu10 0.00056 -0.00050 0.00042
Cu11 0.00041 0.00019 0.00095
Cu12 -0.00014 -0.00026 0.00020
Ga1 -0.00120 0.00137 -0.00110
Ga2 0.00287 -0.00076 -0.00184
Ga3 -0.00161 -0.00208 -0.00121
Ga4 -0.00189 0.00109 0.00091
Ga5 0.00214 -0.00003 -0.00096
Ga6 0.00034 -0.00056 0.00027
Ga7 0.00019 0.00003 0.00194
Ga8 0.00034 0.00257 0.00000
Ga9 -0.00024 -0.00048 -0.00019
In1 0.00076 0.00293 0.00319
In2 -0.00043 0.00070 0.00129
In3 -0.00253 -0.00051 0.00002
In4 -0.01044 -0.00110 -0.00312
In5 0.00052 -0.00062 -0.00049
In6 -0.00046 -0.00093 -0.00066
In7 0.00103 0.00108 0.00195
In8 -0.00106 -0.00341 -0.00104
In9 -0.00009 0.00066 0.00052

Na1 moved by -0.00302 0.01469 0.00001
Li1 0.00081 -0.00095 -0.00025
Li2 0.00122 0.00033 0.00168
Li3 -0.00071 0.00009 0.00124
Li4 0.00139 -0.00043 -0.00059
Li5 -0.00080 -0.00076 -0.00059
Li6 0.00032 0.00065 -0.00091
Li7 -0.00140 0.00200 0.00144
Li8 0.00015 -0.00052 0.00068
Li9 -0.00043 0.00000 0.00151
C1 0.03604 0.00123 -0.01188
C2 -0.03716 0.00027 0.00896
C3 -0.00131 0.00540 0.00454
C4 -0.00026 -0.00332 -0.00543
C5 0.00007 0.00017 0.00120
C6 -0.00121 -0.00072 0.00073
C7 -0.00527 0.00143 0.00723
C8 0.00651 -0.00329 -0.00974
C9 -0.00071 -0.00061 0.00033
C10 0.00177 0.00099 0.00028
C11 0.00084 -0.00069 -0.00047
C12 0.00086 0.00178 -0.00057
Na1 0.00369 -0.02256 0.00094
Na2 0.00079 0.00165 -0.00236
Na3 0.00002 -0.00031 0.00073
Na4 -0.00072 -0.00170 0.00088
Na5 -0.00075 -0.00149 -0.00177
Na6 -0.00002 0.00115 -0.00047
Na7 0.00016 0.00270 0.00105
Na8 -0.00071 0.00082 -0.00071
Na9 -0.00080 0.00129 0.00059
Cu1 0.00008 -0.00078 -0.00151
Cu2 0.00058 -0.00108 0.00027
Cu3 -0.00121 0.00038 0.00018
Cu4 -0.00012 0.00046 -0.00006
Cu5 0.00011 0.00072 -0.00072
Cu6 -0.00012 -0.00098 0.00103
Cu7 0.00028 -0.00055 -0.00014
Cu8 -0.00009 0.00035 0.00012
Cu9 0.00000 0.00039 -0.00071
Cu10 0.00055 -0.00052 0.00036
Cu11 0.00023 0.00028 0.00098
Cu12 -0.00017 -0.00028 0.00011
Ga1 -0.00200 0.00056 -0.00120
Ga2 0.00287 -0.00075 -0.00174
Ga3 -0.00182 -0.00215 -0.00047
Ga4 -0.00204 0.00117 0.00130
Ga5 0.00193 -0.00010 -0.00112
Ga6 0.00070 -0.00079 -0.00029
Ga7 0.00124 0.00920 -0.00281
Ga8 0.00033 0.00262 -0.00010
Ga9 -0.00018 -0.00059 -0.00019
In1 -0.00088 0.00279 0.00431
In2 -0.00038 0.00063 0.00137
In3 -0.00255 -0.00056 0.00003
In4 -0.00162 -0.00073 -0.00144
In5 0.00042 -0.00053 -0.00057
In6 -0.00052 -0.00095 -0.00049
In7 0.00048 0.00081 0.00174
In8 0.00161 0.00575 0.00274
In9 -0.00007 0.00059 0.00058

Na1 moved by 0.00302 -0.01469 -0.00001
Li1 0.00050 -0.00050 -0.00068
Li2 0.00114 0.00029 0.00178
Li3 -0.00074 0.00009 0.00129
Li4 0.00124 -0.00067 -0.00064
Li5 -0.00062 -0.00024 -0.00065
Li6 0.00020 0.00062 -0.00035
Li7 -0.00145 0.00202 0.00150
Li8 0.00022 -0.00047 0.00094
Li9 -0.00040 0.00002 0.00156
C1 0.03578 -0.00161 -0.00758
C2 -0.03524 -0.00163 0.00996
C3 -0.00119 0.00544 0.00447
C4 -0.00031 -0.00366 -0.00528
C5 -0.00043 0.00068 0.00141
C6 -0.00097 -0.00063 0.00144
C7 -0.00529 0.00143 0.00719
C8 0.00654 -0.00324 -0.00979
C9 -0.00108 -0.00008 0.00033
C10 0.00191 0.00154 -0.00017
C11 0.00079 -0.00072 -0.00070
C12 0.00093 0.00162 -0.00062
Na1 -0.00312 0.02238 -0.00047
Na2 -0.00013 -0.00123 -0.00026
Na3 0.00001 -0.00033 0.00079
Na4 -0.00067 -0.00170 0.00092
Na5 0.00161 0.00096 -0.00114
Na6 0.00125 -0.00086 -0.00009
Na7 -0.00069 -0.00252 -0.00336
Na8 -0.00060 0.00058 -0.00076
Na9 0.00117 -0.00185 0.00011
Cu1 0.00001 -0.00078 -0.00159
Cu2 0.00054 -0.00101 0.00020
Cu3 -0.00112 0.00028 0.00002
Cu4 -0.00020 0.00082 -0.00066
Cu5 0.00016 0.00072 -0.00119
Cu6 -0.00004 -0.00107 0.00086
Cu7 0.00015 -0.00063 -0.00011
Cu8 -0.00023 0.00091 0.00056
Cu9 0.00025 0.00031 -0.00081
Cu10 0.00061 -0.00049 0.00048
Cu11 0.00045 0.00007 0.00089
Cu12 -0.00005 -0.00025 0.00022
Ga1 -0.00005 -0.00015 0.00251
Ga2 0.00297 -0.00084 -0.00206
Ga3 -0.00195 -0.00165 -0.00076
Ga4 -0.00186 0.00093 0.00091
Ga5 0.00206 -0.00003 -0.00082
Ga6 -0.00004 -0.00012 -0.00012
Ga7 -0.00172 -0.00832 0.00635
Ga8 0.00041 0.00247 0.00020
Ga9 -0.00031 -0.00029 -0.00022
In1 0.00223 -0.00115 -0.00445
In2 -0.00045 0.00065 0.00115
In3 -0.00261 -0.00048 0.00008
In4 0.00215 0.00110 -0.00088
In5 0.00068 -0.00062 -0.00045
In6 -0.00055 -0.00088 -0.00107
In7 0.00162 0.00127 0.00173
In8 -0.00332 -0.00724 -0.00283
In9 -0.00013 0.00073 0.00053

Na1 moved by -0.00187 -0.00097 0.01485
Li1 -0.00023 0.00063 0.00101
Li2 0.00125 0.00041 0.00226
Li3 -0.00079 -0.00004 0.00188
Li4 0.00132 -0.00058 -0.00025
Li5 0.00011 0.00074 0.00114
Li6 0.00095 -0.00083 0.00097
Li7 -0.00136 0.00183 0.00240
Li8 -0.00072 -0.00147 0.00226
Li9 -0.00036 -0.00006 0.00252
C1 0.03522 -0.00172 0.01265
C2 -0.03174 -0.00068 0.01065
C3 -0.00132 0.00539 0.00371
C4 -0.00039 -0.00441 -0.00651
C5 -0.00004 -0.00011 0.00154
C6 -0.00135 -0.00193 0.00096
C7 -0.00535 0.00165 0.00629
C8 0.00661 -0.00258 -0.01095
C9 -0.00111 0.00014 0.00077
C10 0.00189 0.00247 0.00004
C11 0.00019 -0.00050 -0.00203
C12 0.00146 0.00146 -0.00207
Na1 -0.00222 0.00099 -0.03839
Na2 -0.00015 -0.00216 -0.00134
Na3 -0.00001 -0.00022 0.00165
Na4 -0.00071 -0.00160 0.00175
Na5 0.00044 -0.00047 -0.00119
Na6 0.00045 0.00048 -0.00144
Na7 0.00006 0.00327 -0.00082
Na8 -0.00063 0.00070 -0.00012
Na9 0.00047 -0.00068 -0.00081
Cu1 0.00013 -0.00068 -0.00182
Cu2 0.00060 -0.00096 0.00011
Cu3 -0.00128 0.00027 0.00021
Cu4 -0.00017 0.00094 -0.00055
Cu5 0.00022 0.00063 -0.00095
Cu6 -0.00016 -0.00101 0.00083
Cu7 0.00021 -0.00056 -0.00019
Cu8 0.00014 0.00046 -0.00001
Cu9 0.00010 0.00042 -0.00080
Cu10 0.00053 -0.00042 0.00024
Cu11 0.00036 0.00014 0.00150
Cu12 -0.00004 -0.00021 0.00012
Ga1 0.00073 -0.00112 0.00281
Ga2 0.00275 -0.00088 -0.00172
Ga3 -0.00125 -0.00204 -0.00018
Ga4 -0.00183 0.00093 0.00105
Ga5 0.00196 0.00000 -0.00097
Ga6 -0.00065 -0.00062 0.00059
Ga7 -0.00059 -0.00529 0.00321
Ga8 0.00035 0.00274 -0.00050
Ga9 -0.00036 -0.00048 -0.00025
In1 -0.00236 0.00520 0.00583
In2 -0.00041 0.00075 0.00117
In3 -0.00246 -0.00051 -0.00019
In4 0.00078 0.00045 0.00053
In5 0.00065 -0.00070 -0.00054
In6 -0.00066 -0.00068 -0.00045
In7 0.00108 0.00091 0.00203
In8 -0.00031 0.00159 -0.00004
In9 -0.00002 0.00064 0.00026

Na1 moved by 0.00187 0.00097 -0.01485
Li1 0.00154 -0.00210 -0.00195
Li2 0.00111 0.00020 0.00120
Li3 -0.00067 0.00022 0.00065
Li4 0.00131 -0.00051 -0.00098
Li5 -0.00153 -0.00175 -0.00240
Li6 -0.00043 0.00213 -0.00225
Li7 -0.00149 0.00219 0.00054
Li8 0.00109 0.00049 -0.00065
Li9 -0.00047 0.00008 0.00055
C1 0.03643 0.00150 -0.03372
C2 -0.04081 -0.00065 0.00799
C3 -0.00118 0.00545 0.00531
C4 -0.00018 -0.00256 -0.00419
C5 -0.00032 0.00096 0.00107
C6 -0.00083 0.00059 0.00120
C7 -0.00522 0.00122 0.00814
C8 0.00644 -0.00396 -0.00857
C9 -0.00069 -0.00083 -0.00011
C10 0.00178 0.00005 0.00007
C11 0.00145 -0.00090 0.00088
C12 0.00033 0.00195 0.00089
Na1 0.00318 -0.00151 0.04094
Na2 0.00079 0.00259 -0.00126
Na3 0.00005 -0.00042 -0.00013
Na4 -0.00067 -0.00179 0.00005
Na5 0.00043 -0.00006 -0.00172
Na6 0.00077 -0.00018 0.00088
Na7 -0.00058 -0.00307 -0.00144
Na8 -0.00068 0.00070 -0.00136
Na9 -0.00007 0.00007 0.00151
Cu1 -0.00004 -0.00088 -0.00130
Cu2 0.00052 -0.00113 0.00036
Cu3 -0.00105 0.00039 -0.00001
Cu4 -0.00014 0.00035 -0.00017
Cu5 0.00006 0.00081 -0.00096
Cu6 -0.00001 -0.00103 0.00105
Cu7 0.00023 -0.00062 -0.00005
Cu8 -0.00047 0.00080 0.00068
Cu9 0.00015 0.00029 -0.00072
Cu10 0.00063 -0.00058 0.00061
Cu11 0.00032 0.00020 0.00038
Cu12 -0.00019 -0.00031 0.00022
Ga1 -0.00274 0.00147 -0.00146
Ga2 0.00309 -0.00071 -0.00207
Ga3 -0.00251 -0.00176 -0.00104
Ga4 -0.00208 0.00117 0.00117
Ga5 0.00203 -0.00013 -0.00096
Ga6 0.00129 -0.00031 -0.00096
Ga7 0.00016 0.00651 0.00009
Ga8 0.00039 0.00235 0.00060
Ga9 -0.00013 -0.00040 -0.00015
In1 0.00364 -0.00342 -0.00587
In2 -0.00042 0.00053 0.00134
In3 -0.00270 -0.00053 0.00030
In4 -0.00026 -0.00008 -0.00287
In5 0.00045 -0.00046 -0.00048
In6 -0.00041 -0.00115 -0.00111
In7 0.00102 0.00117 0.00144
In8 -0.00151 -0.00335 -0.00020
In9 -0.00019 0.00069 0.00086

Na2 moved by 0.01500 0.00001 -0.00003
Li1 0.00028 -0.00075 -0.00038
Li2 0.00118 0.00034 0.00179
Li3 -0.00072 0.00012 0.00132
Li4 0.00375 -0.00417 0.00448
Li5 -0.00048 -0.00033 -0.00054
Li6 0.00494 0.00407 0.00425
Li7 -0.00147 0.00199 0.00149
Li8 0.00078 -0.00363 -0.00269
Li9 -0.00037 0.00007 0.00177
C1 0.03645 -0.00251 -0.01024
C2 -0.03533 0.00050 0.00994
C3 -0.00138 0.00542 0.00441
C4 -0.00044 -0.00351 -0.00553
C5 0.00107 0.00078 0.00067
C6 0.00013 -0.00083 0.00157
C7 -0.00405 0.00117 0.00680
C8 0.00726 -0.00289 -0.01000
C9 -0.00821 0.00133 -0.00147
C10 0.00994 0.00021 -0.00151
C11 0.00055 -0.00068 -0.00070
C12 0.00089 0.00172 -0.00047
Na1 0.00012 0.00025 0.00001
Na2 -0.02095 0.00197 -0.00072
Na3 0.00005 -0.00033 0.00079
Na4 -0.00072 -0.00172 0.00094
Na5 0.00140 -0.00116 -0.00135
Na6 0.00003 0.00050 0.00000
Na7 0.00088 -0.00010 -0.00118
Na8 0.00052 0.00259 -0.00404
Na9 0.00460 -0.00057 0.00005
Cu1 0.00006 -0.00073 -0.00153
Cu2 0.00054 -0.00106 0.00028
Cu3 -0.00108 0.00035 0.00003
Cu4 -0.00017 0.00062 -0.00036
Cu5 0.00008 0.00071 -0.00089
Cu6 -0.00008 -0.00099 0.00095
Cu7 0.00022 -0.00061 -0.00012
Cu8 0.00002 0.00059 0.00038
Cu9 0.00008 0.00037 -0.00073
Cu10 0.00060 -0.00048 0.00046
Cu11 0.00030 0.00015 0.00105
Cu12 -0.00011 -0.00025 0.00014
Ga1 -0.00105 0.00022 0.00067
Ga2 0.00295 -0.00080 -0.00193
Ga3 -0.00190 -0.00179 -0.00054
Ga4 -0.00192 0.00107 0.00112
Ga5 0.00208 -0.00006 -0.00096
Ga6 0.00034 -0.00053 -0.00020
Ga7 -0.00041 0.00068 0.00169
Ga8 0.00036 0.00254 0.00011
Ga9 -0.00029 -0.00045 -0.00013
In1 0.00101 0.00106 -0.00042
In2 -0.00042 0.00066 0.00125
In3 -0.00264 -0.00052 0.00011
In4 0.00022 0.00025 -0.00129
In5 0.00061 -0.00055 -0.00055
In6 -0.00046 -0.00096 -0.00102
In7 0.00112 0.00106 0.00208
In8 -0.00073 -0.00106 0.00026
In9 -0.00005 0.00065 0.00048

Na2 moved by -0.01500 -0.00001 0.00003
Li1 0.00103 -0.00072 -0.00055
Li2 0.00117 0.00028 0.00167
Li3 -0.00073 0.00006 0.00122
Li4 -0.00108 0.00312 -0.00577
Li5 -0.00094 -0.00068 -0.00071
Li6 -0.00443 -0.00286 -0.00560
Li7 -0.00138 0.00204 0.00145
Li8 -0.00045 0.00262 0.00429
Li9 -0.00045 -0.00005 0.00131
C1 0.03535 0.00218 -0.00935
C2 -0.03711 -0.00185 0.00897
C3 -0.00113 0.00541 0.00461
C4 -0.00013 -0.00347 -0.00518
C5 -0.00146 0.00005 0.00194
C6 -0.00228 -0.00052 0.00060
C7 -0.00649 0.00169 0.00763
C8 0.00574 -0.00364 -0.00952
C9 0.00623 -0.00202 0.00212
C10 -0.00536 0.00213 0.00137
C11 0.00108 -0.00072 -0.00046
C12 0.00091 0.00169 -0.00072
Na1 0.00047 -0.00062 0.00095
Na2 0.02095 -0.00133 -0.00145
Na3 -0.00001 -0.00031 0.00073
Na4 -0.00066 -0.00168 0.00087
Na5 -0.00055 0.00060 -0.00157
Na6 0.00119 -0.00021 -0.00058
Na7 -0.00140 0.00035 -0.00109
Na8 -0.00185 -0.00116 0.00253
Na9 -0.00421 -0.00003 0.00073
Cu1 0.00003 -0.00083 -0.00157
Cu2 0.00058 -0.00102 0.00019
Cu3 -0.00124 0.00031 0.00017
Cu4 -0.00014 0.00066 -0.00036
Cu5 0.00019 0.00073 -0.00101
Cu6 -0.00009 -0.00106 0.00094
Cu7 0.00021 -0.00058 -0.00013
Cu8 -0.00035 0.00066 0.00030
Cu9 0.00017 0.00033 -0.00079
Cu10 0.00056 -0.00052 0.00038
Cu11 0.00038 0.00020 0.00082
Cu12 -0.00012 -0.00027 0.00020
Ga1 -0.00103 0.00019 0.00062
Ga2 0.00289 -0.00079 -0.00186
Ga3 -0.00187 -0.00202 -0.00068
Ga4 -0.00199 0.00103 0.00110
Ga5 0.00191 -0.00006 -0.00097
Ga6 0.00032 -0.00038 -0.00021
Ga7 -0.00003 0.00060 0.00164
Ga8 0.00038 0.00255 -0.00001
Ga9 -0.00020 -0.00042 -0.00027
In1 0.00038 0.00056 0.00021
In2 -0.00041 0.00062 0.00127
In3 -0.00253 -0.00053 0.00000
In4 0.00034 0.00012 -0.00102
In5 0.00049 -0.00060 -0.00046
In6 -0.00061 -0.00086 -0.00054
In7 0.00098 0.00102 0.00139
In8 -0.00108 -0.00068 -0.00055
In9 -0.00015 0.00068 0.00063

Na2 moved by -0.00302 0.01469 0.00001
Li1 -0.00074 0.00172 -0.00045
Li2 0.00116 0.00025 0.00157
Li3 -0.00080 0.00003 0.00141
Li4 -0.00348 0.00133 -0.00740
Li5 0.00065 0.00131 -0.00006
Li6 0.00356 0.00023 0.00270
Li7 -0.00145 0.00198 0.00172
Li8 -0.00361 0.00242 0.00706
Li9 -0.00040 -0.00006 0.00178
C1 0.03406 -0.00234 -0.00994
C2 -0.03571 -0.00415 0.00879
C3 -0.00118 0.00533 0.00458
C4 -0.00009 -0.00475 -0.00472
C5 0.00241 0.00360 0.00195
C6 -0.00398 -0.00370 0.00015
C7 -0.00540 0.00109 0.00706
C8 0.00645 0.00119 -0.00959
C9 0.00182 0.00270 0.00197
C10 -0.00015 0.00374 -0.00055
C11 0.00044 -0.00082 -0.00126
C12 0.00149 0.00068 -0.00076
Na1 0.00064 0.00122 -0.00162
Na2 0.00613 -0.01755 -0.00190
Na3 -0.00008 -0.00008 0.00072
Na4 -0.00062 -0.00148 0.00069
Na5 -0.00067 0.00202 -0.00171
Na6 0.00087 0.00262 0.00270
Na7 -0.00084 0.00218 -0.00088
Na8 0.00125 0.00033 -0.00362
Na9 -0.00049 -0.00142 0.00057
Cu1 0.00000 -0.00076 -0.00164
Cu2 0.00055 -0.00101 0.00015
Cu3 -0.00118 0.00037 0.00018
Cu4 -0.00013 0.00074 -0.00030
Cu5 0.00018 0.00074 -0.00103
Cu6 -0.00007 -0.00106 0.00093
Cu7 0.00018 -0.00060 -0.00019
Cu8 -0.00015 0.00066 0.00038
Cu9 0.00018 0.00033 -0.00083
Cu10 0.00058 -0.00050 0.00045
Cu11 0.00031 0.00015 0.00090
Cu12 -0.00011 -0.00025 0.00015
Ga1 -0.00104 0.00027 0.00057
Ga2 0.00291 -0.00079 -0.00189
Ga3 -0.00182 -0.00177 -0.00087
Ga4 -0.00200 0.00102 0.00104
Ga5 0.00192 -0.00004 -0.00090
Ga6 0.00033 -0.00035 -0.00022
Ga7 -0.00015 0.00029 0.00149
Ga8 0.00040 0.00256 0.00012
Ga9 -0.00026 -0.00050 -0.00015
In1 0.00074 0.00083 -0.00028
In2 -0.00040 0.00067 0.00130
In3 -0.00261 -0.00044 0.00001
In4 0.00038 -0.00002 -0.00096
In5 0.00061 -0.00056 -0.00043
In6 -0.00052 -0.00093 -0.00051
In7 0.00124 0.00117 0.00201
In8 -0.00123 -0.00046 -0.00121
In9 -0.00005 0.00063 0.00059

Na2 moved by 0.00302 -0.01469 -0.00001
Li1 0.00205 -0.00319 -0.00050
Li2 0.00120 0.00037 0.00189
Li3 -0.00066 0.00015 0.00112
Li4 0.00605 -0.00244 0.00608
Li5 -0.00207 -0.00233 -0.00120
Li6 -0.00305 0.00113 -0.00395
Li7 -0.00141 0.00204 0.00123
Li8 0.00404 -0.00341 -0.00555
Li9 -0.00042 0.00008 0.00129
C1 0.03781 0.00193 -0.00966
C2 -0.03677 0.00266 0.01010
C3 -0.00133 0.00551 0.00444
C4 -0.00047 -0.00222 -0.00599
C5 -0.00281 -0.00213 0.00050
C6 0.00180 0.00234 0.00201
C7 -0.00515 0.00176 0.00736
C8 0.00658 -0.00771 -0.00993
C9 -0.00364 -0.00333 -0.00132
C10 0.00392 -0.00124 0.00063
C11 0.00120 -0.00060 0.00009
C12 0.00030 0.00272 -0.00041
Na1 -0.00007 -0.00162 0.00262
Na2 -0.00554 0.01749 -0.00030
Na3 0.00011 -0.00056 0.00080
Na4 -0.00077 -0.00192 0.00110
Na5 0.00156 -0.00256 -0.00121
Na6 0.00037 -0.00227 -0.00322
Na7 0.00030 -0.00196 -0.00139
Na8 -0.00256 0.00104 0.00215
Na9 0.00089 0.00082 0.00010
Cu1 0.00010 -0.00080 -0.00146
Cu2 0.00057 -0.00107 0.00032
Cu3 -0.00114 0.00029 0.00002
Cu4 -0.00018 0.00054 -0.00042
Cu5 0.00010 0.00070 -0.00088
Cu6 -0.00010 -0.00099 0.00095
Cu7 0.00026 -0.00059 -0.00006
Cu8 -0.00018 0.00060 0.00030
Cu9 0.00007 0.00037 -0.00069
Cu10 0.00059 -0.00050 0.00040
Cu11 0.00037 0.00020 0.00097
Cu12 -0.00011 -0.00027 0.00018
Ga1 -0.00104 0.00015 0.00072
Ga2 0.00293 -0.00080 -0.00191
Ga3 -0.00195 -0.00203 -0.00035
Ga4 -0.00191 0.00108 0.00118
Ga5 0.00208 -0.00009 -0.00103
Ga6 0.00033 -0.00056 -0.00019
Ga7 -0.00029 0.00099 0.00184
Ga8 0.00035 0.00252 -0.00002
Ga9 -0.00024 -0.00038 -0.00025
In1 0.00064 0.00079 0.00006
In2 -0.00043 0.00062 0.00121
In3 -0.00256 -0.00060 0.00010
In4 0.00018 0.00039 -0.00135
In5 0.00049 -0.00059 -0.00058
In6 -0.00054 -0.00089 -0.00105
In7 0.00086 0.00092 0.00146
In8 -0.00059 -0.00127 0.00092
In9 -0.00016 0.00071 0.00053

Na2 moved by -0.00187 -0.00097 0.01485
Li1 0.00084 -0.00092 -0.00008
Li2 0.00122 0.00032 0.00240
Li3 -0.00090 -0.00014 0.00300
Li4 0.00630 -0.00575 0.00339
Li5 -0.00082 -0.00073 -0.00043
Li6 0.00405 0.00410 0.00074
Li7 -0.00180 0.00249 0.00292
Li8 -0.00343 0.00528 0.00429
Li9 0.00053 0.00093 0.00319
C1 0.03572 -0.00004 -0.00781
C2 -0.03614 -0.00206 0.01098
C3 -0.00144 0.00621 0.00365
C4 -0.00033 -0.00319 -0.00624
C5 -0.00181 0.00099 0.00541
C6 0.00003 0.00002 0.00141
C7 -0.00355 0.00085 0.00470
C8 0.00391 -0.00335 -0.00732
C9 -0.00111 0.00128 0.00387
C10 -0.00020 -0.00046 0.00403
C11 0.00032 -0.00178 -0.00151
C12 0.00144 0.00156 -0.00134
Na1 0.00005 -0.00147 0.00055
Na2 0.00311 0.00045 -0.04408
Na3 0.00000 -0.00033 0.00155
Na4 -0.00071 -0.00185 0.00172
Na5 0.00053 -0.00036 -0.00264
Na6 0.00083 0.00198 -0.00035
Na7 -0.00042 -0.00007 -0.00228
Na8 -0.00407 -0.00291 0.00349
Na9 -0.00097 -0.00017 0.00094
Cu1 0.00000 -0.00073 -0.00157
Cu2 0.00047 -0.00109 -0.00006
Cu3 -0.00116 0.00041 -0.00016
Cu4 -0.00015 0.00062 -0.00049
Cu5 0.00007 0.00075 -0.00093
Cu6 -0.00010 -0.00105 0.00084
Cu7 0.00026 -0.00056 -0.00011
Cu8 -0.00015 0.00052 0.00013
Cu9 0.00004 0.00031 -0.00034
Cu10 0.00057 -0.00051 0.00010
Cu11 0.00019 0.00020 0.00085
Cu12 -0.00005 -0.00028 0.00003
Ga1 -0.00109 0.00017 0.00049
Ga2 0.00288 -0.00085 -0.00181
Ga3 -0.00222 -0.00169 -0.00125
Ga4 -0.00201 0.00117 0.00128
Ga5 0.00196 -0.00010 -0.00089
Ga6 0.00037 -0.00045 -0.00025
Ga7 -0.00006 0.00049 0.00188
Ga8 0.00035 0.00270 -0.00049
Ga9 -0.00028 -0.00051 -0.00011
In1 0.00084 0.00093 -0.00008
In2 -0.00042 0.00065 0.00110
In3 -0.00275 -0.00053 -0.00049
In4 0.00024 0.00031 -0.00129
In5 0.00055 -0.00055 -0.00075
In6 -0.00052 -0.00102 -0.00112
In7 0.00108 0.00106 0.00163
In8 -0.00012 -0.00167 0.01538
In9 0.00004 0.00042 0.00008

Na2 moved by 0.00187 0.00097 -0.01485
Li1 0.00048 -0.00054 -0.00085
Li2 0.00113 0.00030 0.00106
Li3 -0.00055 0.00032 -0.00047
Li4 -0.00376 0.00471 -0.00463
Li5 -0.00060 -0.00028 -0.00080
Li6 -0.00355 -0.00282 -0.00196
Li7 -0.00105 0.00153 0.00002
Li8 0.00386 -0.00637 -0.00269
Li9 -0.00137 -0.00092 -0.00012
C1 0.03609 -0.00031 -0.01176
C2 -0.03628 0.00072 0.00790
C3 -0.00106 0.00462 0.00536
C4 -0.00024 -0.00378 -0.00448
C5 0.00145 -0.00012 -0.00283
C6 -0.00220 -0.00136 0.00077
C7 -0.00699 0.00200 0.00973
C8 0.00901 -0.00322 -0.01286
C9 -0.00070 -0.00195 -0.00321
C10 0.00393 0.00295 -0.00394
C11 0.00132 0.00037 0.00034
C12 0.00035 0.00185 0.00015
Na1 0.00053 0.00107 0.00042
Na2 -0.00246 0.00000 0.04137
Na3 0.00003 -0.00031 -0.00003
Na4 -0.00067 -0.00154 0.00008
Na5 0.00032 -0.00016 -0.00029
Na6 0.00040 -0.00166 -0.00021
Na7 -0.00010 0.00028 0.00001
Na8 0.00283 0.00438 -0.00501
Na9 0.00134 -0.00042 -0.00025
Cu1 0.00009 -0.00083 -0.00153
Cu2 0.00065 -0.00100 0.00053
Cu3 -0.00116 0.00025 0.00036
Cu4 -0.00016 0.00065 -0.00023
Cu5 0.00021 0.00070 -0.00097
Cu6 -0.00007 -0.00099 0.00105
Cu7 0.00017 -0.00063 -0.00013
Cu8 -0.00018 0.00074 0.00055
Cu9 0.00021 0.00039 -0.00118
Cu10 0.00059 -0.00049 0.00074
Cu11 0.00049 0.00015 0.00102
Cu12 -0.00017 -0.00025 0.00030
Ga1 -0.00099 0.00024 0.00080
Ga2 0.00296 -0.00075 -0.00198
Ga3 -0.00154 -0.00211 0.00003
Ga4 -0.00190 0.00093 0.00094
Ga5 0.00203 -0.00002 -0.00104
Ga6 0.00029 -0.00045 -0.00015
Ga7 -0.00038 0.00079 0.00145
Ga8 0.00040 0.00238 0.00058
Ga9 -0.00021 -0.00036 -0.00030
In1 0.00054 0.00068 -0.00013
In2 -0.00041 0.00064 0.00141
In3 -0.00242 -0.00051 0.00060
In4 0.00032 0.00006 -0.00102
In5 0.00055 -0.00061 -0.00027
In6 -0.00054 -0.00080 -0.00044
In7 0.00103 0.00103 0.00184
In8 -0.00164 -0.00010 -0.01489
In9 -0.00024 0.00092 0.00103

Na3 moved by 0.01500 0.00001 -0.00003
Li1 0.00213 0.00012 -0.00048
Li2 0.00106 -0.00170 0.00074
Li3 -0.00070 0.00007 0.00114
Li4 0.00188 -0.00113 -0.00016
Li5 -0.00285 0.00014 -0.00085
Li6 -0.00028 0.00016 -0.00105
Li7 -0.00020 0.00021 0.00186
Li8 0.00078 -0.00099 0.00051
Li9 -0.00130 0.00125 0.00168
C1 0.03596 -0.00038 -0.00952
C2 -0.03630 -0.00082 0.00963
C3 0.00269 0.00289 0.00770
C4 0.00173 -0.00578 -0.00549
C5 -0.00049 0.00066 0.00113
C6 -0.00084 -0.00131 0.00133
C7 -0.00560 0.00182 0.00706
C8 0.00655 -0.00289 -0.00972
C9 -0.00087 0.00009 -0.00006
C10 0.00173 0.00172 0.00043
C11 0.00536 -0.00373 -0.00421
C12 0.00263 -0.00123 -0.00269
Na1 0.00029 -0.00018 0.00045
Na2 0.00035 0.00011 -0.00132
Na3 -0.03364 0.00697 0.00373
Na4 0.01591 -0.00145 0.00076
Na5 0.00045 -0.00024 -0.00186
Na6 0.00060 0.00018 -0.00024
Na7 -0.00029 0.00011 -0.00055
Na8 -0.00136 0.00086 -0.00086
Na9 0.00019 -0.00031 0.00036
Cu1 -0.00003 -0.00078 -0.00133
Cu2 0.00071 -0.00104 0.00029
Cu3 -0.00118 0.00034 -0.00002
Cu4 -0.00012 0.00063 -0.00049
Cu5 0.00016 0.00073 -0.00079
Cu6 -0.00021 -0.00104 0.00085
Cu7 0.00026 -0.00066 -0.00010
Cu8 -0.00018 0.00063 0.00016
Cu9 0.00013 0.00029 -0.00068
Cu10 0.00069 -0.00060 -0.00005
Cu11 0.00038 0.00013 0.00104
Cu12 -0.00041 -0.00054 0.00064
Ga1 -0.00109 0.00035 0.00053
Ga2 0.00417 -0.00143 0.00011
Ga3 -0.00197 -0.00204 -0.00067
Ga4 -0.00199 0.00125 0.00086
Ga5 0.00178 0.00000 -0.00084
Ga6 0.00040 -0.00041 -0.00030
Ga7 -0.00016 0.00062 0.00161
Ga8 0.00204 0.00679 0.00288
Ga9 -0.00015 -0.00065 -0.00003
In1 0.00079 0.00076 -0.00025
In2 -0.00008 0.00012 -0.00068
In3 -0.00007 0.00163 -0.00225
In4 0.00034 0.00015 -0.00116
In5 0.00066 -0.00045 -0.00043
In6 -0.00043 -0.00097 -0.00058
In7 0.00098 0.00118 0.00172
In8 -0.00087 -0.00091 0.00012
In9 -0.00012 0.00069 0.00026

Na3 moved by -0.01500 -0.00001 0.00003
Li1 -0.00082 -0.00159 -0.00044
Li2 0.00128 0.00232 0.00272
Li3 -0.00076 0.00011 0.00139
Li4 0.00075 0.00004 -0.00107
Li5 0.00144 -0.00116 -0.00045
Li6 0.00079 0.00113 -0.00021
Li7 -0.00266 0.00384 0.00109
Li8 -0.00040 0.00001 0.00111
Li9 0.00045 -0.00125 0.00139
C1 0.03585 0.00004 -0.01005
C2 -0.03613 -0.00054 0.00927
C3 -0.00513 0.00781 0.00144
C4 -0.00223 -0.00128 -0.00516
C5 0.00014 0.00019 0.00148
C6 -0.00134 -0.00004 0.00083
C7 -0.00496 0.00104 0.00737
C8 0.00650 -0.00365 -0.00981
C9 -0.00093 -0.00078 0.00072
C10 0.00194 0.00081 -0.00033
C11 -0.00376 0.00236 0.00311
C12 -0.00101 0.00482 0.00170
Na1 0.00029 -0.00019 0.00052
Na2 0.00029 0.00030 -0.00128
Na3 0.03375 -0.00752 -0.00244
Na4 -0.01729 -0.00205 0.00105
Na5 0.00041 -0.00029 -0.00106
Na6 0.00063 0.00012 -0.00032
Na7 -0.00023 0.00011 -0.00172
Na8 0.00005 0.00054 -0.00061
Na9 0.00020 -0.00029 0.00033
Cu1 0.00012 -0.00077 -0.00177
Cu2 0.00041 -0.00105 0.00018
Cu3 -0.00114 0.00032 0.00022
Cu4 -0.00019 0.00065 -0.00023
Cu5 0.00012 0.00071 -0.00111
Cu6 0.00005 -0.00100 0.00104
Cu7 0.00017 -0.00052 -0.00014
Cu8 -0.00014 0.00063 0.00052
Cu9 0.00012 0.00042 -0.00084
Cu10 0.00047 -0.00041 0.00089
Cu11 0.00030 0.00021 0.00083
Cu12 0.00019 0.00001 -0.00032
Ga1 -0.00098 0.00007 0.00076
Ga2 0.00165 -0.00016 -0.00395
Ga3 -0.00179 -0.00177 -0.00056
Ga4 -0.00192 0.00086 0.00136
Ga5 0.00221 -0.00013 -0.00109
Ga6 0.00026 -0.00050 -0.00010
Ga7 -0.00028 0.00066 0.00173
Ga8 -0.00129 -0.00177 -0.00283
Ga9 -0.00034 -0.00023 -0.00037
In1 0.00060 0.00087 0.00004
In2 -0.00077 0.00116 0.00319
In3 -0.00506 -0.00258 0.00228
In4 0.00022 0.00022 -0.00115
In5 0.00044 -0.00071 -0.00058
In6 -0.00064 -0.00086 -0.00099
In7 0.00112 0.00090 0.00175
In8 -0.00094 -0.00083 -0.00033
In9 -0.00008 0.00064 0.00086

Na3 moved by -0.00302 0.01469 0.00001
Li1 -0.00050 -0.00236 -0.00059
Li2 0.00013 0.00504 0.00387
Li3 -0.00076 0.00031 0.00122
Li4 0.00078 0.00058 -0.00122
Li5 0.00023 -0.00311 -0.00012
Li6 0.00074 0.00145 0.00034
Li7 -0.00311 0.00387 0.00110
Li8 -0.00026 0.00027 0.00125
Li9 0.00120 0.00611 0.00223
C1 0.03583 0.00016 -0.01021
C2 -0.03609 -0.00042 0.00899
C3 -0.00571 0.00992 -0.00045
C4 -0.00169 0.00147 -0.00544
C5 0.00029 0.00005 0.00195
C6 -0.00154 0.00023 0.00132
C7 -0.00513 0.00074 0.00728
C8 0.00628 -0.00410 -0.00996
C9 -0.00088 -0.00100 0.00077
C10 0.00192 0.00067 -0.00037
C11 -0.00398 0.00456 0.00450
C12 -0.00113 0.00727 0.00278
Na1 0.00028 -0.00018 0.00059
Na2 0.00030 0.00046 -0.00129
Na3 0.01385 -0.03579 -0.00951
Na4 -0.00453 -0.00395 0.00133
Na5 0.00044 -0.00039 -0.00098
Na6 0.00060 0.00014 -0.00044
Na7 -0.00021 0.00003 -0.00193
Na8 0.00003 0.00245 -0.00186
Na9 0.00022 -0.00027 0.00033
Cu1 0.00002 -0.00081 -0.00145
Cu2 0.00050 -0.00103 0.00024
Cu3 -0.00117 0.00026 0.00017
Cu4 -0.00009 0.00067 -0.00050
Cu5 0.00021 0.00076 -0.00113
Cu6 0.00001 -0.00092 0.00108
Cu7 0.00048 -0.00040 0.00020
Cu8 -0.00024 0.00065 0.00039
Cu9 0.00000 0.00047 -0.00060
Cu10 0.00041 -0.00028 -0.00006
Cu11 0.00035 0.00005 0.00097
Cu12 -0.00048 -0.00032 0.00029
Ga1 -0.00116 0.00024 0.00053
Ga2 0.00237 -0.00100 -0.00264
Ga3 -0.00199 -0.00194 -0.00069
Ga4 -0.00193 0.00099 0.00136
Ga5 0.00177 0.00008 -0.00093
Ga6 0.00035 -0.00040 -0.00028
Ga7 -0.00007 0.00058 0.00181
Ga8 0.00403 0.00719 0.00438
Ga9 -0.00025 -0.00051 -0.00010
In1 0.00078 0.00080 -0.00023
In2 -0.00098 0.00041 0.00280
In3 0.00024 0.00069 -0.00170
In4 0.00034 0.00023 -0.00098
In5 0.00015 -0.00048 -0.00058
In6 -0.00050 -0.00095 -0.00059
In7 0.00094 0.00106 0.00164
In8 -0.00093 -0.00099 0.00000
In9 -0.00076 0.00066 0.00097

Na3 moved by 0.00302 -0.01469 -0.00001
Li1 0.00182 0.00090 -0.00035
Li2 0.00227 -0.00457 -0.00046
Li3 -0.00069 -0.00013 0.00131
Li4 0.00185 -0.00167 0.00000
Li5 -0.00164 0.00209 -0.00118
Li6 -0.00023 -0.00016 -0.00159
Li7 0.00022 0.00018 0.00185
Li8 0.00063 -0.00127 0.00036
Li9 -0.00199 -0.00596 0.00088
C1 0.03598 -0.00050 -0.00937
C2 -0.03634 -0.00093 0.00991
C3 0.00354 0.00054 0.00983
C4 0.00121 -0.00858 -0.00523
C5 -0.00064 0.00080 0.00066
C6 -0.00064 -0.00158 0.00085
C7 -0.00544 0.00212 0.00714
C8 0.00676 -0.00244 -0.00957
C9 -0.00092 0.00031 -0.00012
C10 0.00176 0.00186 0.00047
C11 0.00533 -0.00565 -0.00528
C12 0.00285 -0.00376 -0.00382
Na1 0.00030 -0.00019 0.00038
Na2 0.00034 -0.00005 -0.00131
Na3 -0.01393 0.03531 0.01028
Na4 0.00318 0.00059 0.00048
Na5 0.00042 -0.00014 -0.00194
Na6 0.00062 0.00016 -0.00012
Na7 -0.00031 0.00019 -0.00033
Na8 -0.00135 -0.00106 0.00041
Na9 0.00018 -0.00033 0.00036
Cu1 0.00007 -0.00074 -0.00165
Cu2 0.00062 -0.00106 0.00023
Cu3 -0.00115 0.00040 0.00004
Cu4 -0.00022 0.00060 -0.00022
Cu5 0.00007 0.00068 -0.00077
Cu6 -0.00018 -0.00112 0.00080
Cu7 -0.00004 -0.00079 -0.00045
Cu8 -0.00009 0.00060 0.00029
Cu9 0.00025 0.00024 -0.00092
Cu10 0.00075 -0.00073 0.00090
Cu11 0.00033 0.00030 0.00090
Cu12 0.00026 -0.00020 0.00004
Ga1 -0.00092 0.00017 0.00076
Ga2 0.00348 -0.00061 -0.00114
Ga3 -0.00177 -0.00186 -0.00053
Ga4 -0.00198 0.00111 0.00085
Ga5 0.00222 -0.00020 -0.00100
Ga6 0.00031 -0.00051 -0.00012
Ga7 -0.00037 0.00071 0.00152
Ga8 -0.00339 -0.00219 -0.00442
Ga9 -0.00024 -0.00036 -0.00031
In1 0.00060 0.00082 0.00002
In2 0.00015 0.00089 -0.00028
In3 -0.00536 -0.00172 0.00177
In4 0.00022 0.00013 -0.00133
In5 0.00095 -0.00068 -0.00042
In6 -0.00056 -0.00087 -0.00098
In7 0.00116 0.00102 0.00184
In8 -0.00088 -0.00076 -0.00021
In9 0.00055 0.00067 0.00015

Na3 moved by -0.00187 -0.00097 0.01485
Li1 0.00083 -0.00065 0.00078
Li2 0.00080 0.00112 0.00036
Li3 -0.00066 0.00018 0.00056
Li4 0.00165 -0.00142 -0.00001
Li5 -0.00063 0.00066 0.00880
Li6 0.00071 0.00142 0.00005
Li7 -0.00191 0.00265 -0.00063
Li8 -0.00029 0.00037 0.00133
Li9 -0.00002 0.00106 -0.00051
C1 0.03567 -0.00064 -0.01142
C2 -0.03616 -0.00120 0.00816
C3 0.00147 0.00178 0.00970
C4 -0.00047 -0.00391 -0.00396
C5 -0.00034 0.00107 0.00015
C6 -0.00068 -0.00043 -0.00099
C7 -0.00446 0.00085 0.00829
C8 0.00574 -0.00303 -0.00928
C9 -0.00107 -0.00004 -0.00069
C10 0.00217 0.00090 -0.00086
C11 -0.00283 0.00269 0.00561
C12 -0.00148 0.00421 0.00413
Na1 0.00032 -0.00021 0.00137
Na2 0.00035 0.00016 -0.00051
Na3 0.00677 -0.00837 -0.03703
Na4 -0.00284 -0.00160 -0.00321
Na5 0.00036 -0.00004 -0.00010
Na6 0.00061 0.00011 0.00072
Na7 -0.00024 -0.00016 0.00042
Na8 -0.00112 -0.00126 -0.00012
Na9 0.00019 -0.00027 0.00115
Cu1 -0.00005 -0.00084 -0.00163
Cu2 0.00075 -0.00109 0.00018
Cu3 -0.00114 0.00046 0.00015
Cu4 -0.00027 0.00059 -0.00061
Cu5 0.00028 0.00062 -0.00125
Cu6 -0.00017 -0.00097 0.00096
Cu7 0.00030 -0.00035 0.00009
Cu8 -0.00015 0.00066 0.00029
Cu9 0.00016 0.00032 -0.00082
Cu10 0.00069 -0.00041 0.00065
Cu11 0.00032 0.00009 0.00098
Cu12 0.00024 -0.00026 0.00010
Ga1 -0.00108 0.00017 0.00058
Ga2 0.00486 -0.00119 0.00069
Ga3 -0.00189 -0.00179 -0.00071
Ga4 -0.00194 0.00108 0.00099
Ga5 0.00209 -0.00014 -0.00115
Ga6 0.00028 -0.00042 -0.00032
Ga7 -0.00032 0.00068 0.00150
Ga8 0.00352 0.00842 0.00564
Ga9 -0.00016 -0.00028 -0.00041
In1 0.00071 0.00087 -0.00010
In2 -0.00285 0.00257 0.00801
In3 -0.00685 -0.00398 0.00406
In4 0.00029 0.00019 -0.00134
In5 0.00029 -0.00052 -0.00050
In6 -0.00056 -0.00100 -0.00098
In7 0.00111 0.00103 0.00169
In8 -0.00092 -0.00085 -0.00030
In9 0.00003 0.00028 0.00110

Na3 moved by 0.00187 0.00097 -0.01485
Li1 0.00049 -0.00081 -0.00172
Li2 0.00155 -0.00049 0.00311
Li3 -0.00079 0.00000 0.00197
Li4 0.00098 0.00032 -0.00123
Li5 -0.00078 -0.00164 -0.00982
Li6 -0.00020 -0.00013 -0.00132
Li7 -0.00094 0.00135 0.00357
Li8 0.00067 -0.00136 0.00028
Li9 -0.00082 -0.00109 0.00357
C1 0.03614 0.00029 -0.00817
C2 -0.03628 -0.00015 0.01074
C3 -0.00389 0.00898 -0.00064
C4 0.00001 -0.00320 -0.00662
C5 -0.00001 -0.00022 0.00246
C6 -0.00149 -0.00092 0.00314
C7 -0.00611 0.00201 0.00613
C8 0.00731 -0.00350 -0.01025
C9 -0.00073 -0.00065 0.00135
C10 0.00151 0.00163 0.00097
C11 0.00429 -0.00388 -0.00663
C12 0.00309 -0.00061 -0.00515
Na1 0.00027 -0.00016 -0.00040
Na2 0.00029 0.00024 -0.00209
Na3 -0.00668 0.00762 0.03839
Na4 0.00146 -0.00177 0.00501
Na5 0.00050 -0.00048 -0.00282
Na6 0.00061 0.00019 -0.00128
Na7 -0.00028 0.00038 -0.00268
Na8 -0.00019 0.00263 -0.00135
Na9 0.00021 -0.00033 -0.00046
Cu1 0.00014 -0.00072 -0.00147
Cu2 0.00037 -0.00101 0.00030
Cu3 -0.00118 0.00020 0.00005
Cu4 -0.00004 0.00068 -0.00011
Cu5 0.00000 0.00083 -0.00065
Cu6 0.00000 -0.00107 0.00091
Cu7 0.00014 -0.00085 -0.00034
Cu8 -0.00018 0.00059 0.00039
Cu9 0.00009 0.00038 -0.00070
Cu10 0.00047 -0.00060 0.00017
Cu11 0.00036 0.00026 0.00089
Cu12 -0.00046 -0.00026 0.00023
Ga1 -0.00099 0.00024 0.00071
Ga2 0.00092 -0.00040 -0.00455
Ga3 -0.00188 -0.00202 -0.00051
Ga4 -0.00197 0.00102 0.00122
Ga5 0.00190 0.00001 -0.00078
Ga6 0.00038 -0.00049 -0.00009
Ga7 -0.00012 0.00060 0.00183
Ga8 -0.00285 -0.00346 -0.00559
Ga9 -0.00034 -0.00060 0.00000
In1 0.00068 0.00076 -0.00012
In2 0.00212 -0.00138 -0.00580
In3 0.00181 0.00307 -0.00405
In4 0.00027 0.00017 -0.00096
In5 0.00081 -0.00064 -0.00052
In6 -0.00051 -0.00082 -0.00059
In7 0.00099 0.00105 0.00178
In8 -0.00088 -0.00089 0.00009
In9 -0.00024 0.00106 0.00001

Na4 moved by 0.01500 0.00001 -0.00003
Li1 -0.00171 -0.00116 -0.00083
Li2 0.00303 0.00308 0.00326
Li3 -0.00072 0.00007 0.00126
Li4 0.00039 0.00025 -0.00117
Li5 0.00060 -0.00151 -0.00060
Li6 0.00063 0.00109 -0.00026
Li7 -0.00197 0.00336 0.00118
Li8 -0.00033 -0.00005 0.00114
Li9 -0.00009 0.00043 0.00157
C1 0.03586 0.00007 -0.00992
C2 -0.03614 -0.00047 0.00935
C3 0.00918 0.01051 -0.00364
C4 0.00254 -0.00029 -0.00464
C5 0.00013 0.00004 0.00126
C6 -0.00137 -0.00002 0.00088
C7 -0.00508 0.00121 0.00718
C8 0.00655 -0.00357 -0.00979
C9 -0.00086 -0.00082 0.00084
C10 0.00186 0.00086 -0.00025
C11 -0.00058 -0.00071 -0.00021
C12 0.00686 0.00407 0.00043
Na1 0.00029 -0.00021 0.00046
Na2 0.00029 0.00028 -0.00132
Na3 0.01662 -0.00080 0.00065
Na4 -0.04341 -0.01309 0.01511
Na5 0.00042 -0.00028 -0.00122
Na6 0.00063 0.00012 -0.00035
Na7 -0.00023 0.00012 -0.00187
Na8 0.00067 0.00044 -0.00050
Na9 0.00020 -0.00028 0.00027
Cu1 0.00011 -0.00074 -0.00176
Cu2 0.00044 -0.00107 0.00015
Cu3 -0.00122 0.00023 0.00012
Cu4 -0.00020 0.00064 -0.00025
Cu5 0.00001 0.00074 -0.00108
Cu6 0.00005 -0.00099 0.00090
Cu7 0.00028 -0.00047 -0.00021
Cu8 -0.00007 0.00060 0.00048
Cu9 0.00012 0.00037 -0.00082
Cu10 0.00057 -0.00044 0.00089
Cu11 0.00036 0.00020 0.00089
Cu12 0.00009 -0.00002 -0.00013
Ga1 -0.00101 0.00004 0.00082
Ga2 0.00359 0.00067 -0.00578
Ga3 -0.00175 -0.00175 -0.00055
Ga4 -0.00181 0.00087 0.00140
Ga5 0.00226 -0.00008 -0.00117
Ga6 0.00025 -0.00053 -0.00013
Ga7 -0.00031 0.00063 0.00162
Ga8 0.00538 -0.00086 -0.00452
Ga9 -0.00021 -0.00024 -0.00027
In1 0.00059 0.00083 0.00000
In2 -0.00033 0.00048 0.00124
In3 -0.00175 -0.00148 0.00040
In4 0.00023 0.00023 -0.00110
In5 0.00055 -0.00065 -0.00059
In6 -0.00067 -0.00083 -0.00101
In7 0.00118 0.00094 0.00170
In8 -0.00089 -0.00080 -0.00031
In9 -0.00010 0.00073 0.00064

Na4 moved by -0.01500 -0.00001 0.00003
Li1 0.00303 -0.00032 -0.00017
Li2 -0.00069 -0.00251 0.00019
Li3 -0.00073 0.00011 0.00127
Li4 0.00224 -0.00134 -0.00007
Li5 -0.00202 0.00050 -0.00063
Li6 -0.00011 0.00020 -0.00100
Li7 -0.00089 0.00065 0.00176
Li8 0.00070 -0.00094 0.00048
Li9 -0.00074 -0.00041 0.00150
C1 0.03595 -0.00041 -0.00965
C2 -0.03629 -0.00088 0.00955
C3 -0.01215 -0.00007 0.01308
C4 -0.00325 -0.00680 -0.00598
C5 -0.00048 0.00081 0.00135
C6 -0.00081 -0.00133 0.00129
C7 -0.00549 0.00166 0.00725
C8 0.00650 -0.00297 -0.00975
C9 -0.00094 0.00013 -0.00018
C10 0.00182 0.00167 0.00036
C11 0.00224 -0.00069 -0.00098
C12 -0.00499 -0.00052 -0.00145
Na1 0.00029 -0.00016 0.00051
Na2 0.00035 0.00013 -0.00128
Na3 -0.01658 0.00027 0.00086
Na4 0.04246 0.01011 -0.01367
Na5 0.00044 -0.00025 -0.00170
Na6 0.00060 0.00018 -0.00022
Na7 -0.00030 0.00010 -0.00040
Na8 -0.00198 0.00094 -0.00096
Na9 0.00020 -0.00032 0.00041
Cu1 -0.00001 -0.00082 -0.00134
Cu2 0.00068 -0.00102 0.00031
Cu3 -0.00110 0.00042 0.00008
Cu4 -0.00011 0.00064 -0.00047
Cu5 0.00027 0.00070 -0.00082
Cu6 -0.00022 -0.00105 0.00099
Cu7 0.00016 -0.00072 -0.00004
Cu8 -0.00026 0.00066 0.00020
Cu9 0.00013 0.00033 -0.00070
Cu10 0.00060 -0.00056 -0.00005
Cu11 0.00032 0.00015 0.00098
Cu12 -0.00032 -0.00050 0.00046
Ga1 -0.00107 0.00038 0.00047
Ga2 0.00222 -0.00225 0.00195
Ga3 -0.00202 -0.00205 -0.00068
Ga4 -0.00210 0.00123 0.00082
Ga5 0.00173 -0.00005 -0.00076
Ga6 0.00041 -0.00038 -0.00027
Ga7 -0.00013 0.00065 0.00171
Ga8 -0.00453 0.00582 0.00444
Ga9 -0.00028 -0.00064 -0.00013
In1 0.00079 0.00079 -0.00022
In2 -0.00050 0.00081 0.00126
In3 -0.00341 0.00045 -0.00030
In4 0.00033 0.00014 -0.00121
In5 0.00054 -0.00050 -0.00042
In6 -0.00040 -0.00099 -0.00056
In7 0.00092 0.00114 0.00177
In8 -0.00092 -0.00094 0.00011
In9 -0.00011 0.00061 0.00047

Na4 moved by -0.00302 0.01469 0.00001
Li1 0.00081 -0.00289 0.00156
Li2 0.00396 0.00212 0.00288
Li3 -0.00127 0.00073 0.00189
Li4 0.00186 0.00050 -0.00199
Li5 -0.00037 -0.00164 -0.00045
Li6 0.00062 0.00122 -0.00036
Li7 -0.00084 0.00585 0.00130
Li8 -0.00012 0.00029 0.00113
Li9 -0.00013 0.00046 0.00131
C1 0.03587 -0.00005 -0.01004
C2 -0.03616 -0.00069 0.00901
C3 0.00272 0.00845 0.00056
C4 0.00087 -0.00008 -0.00514
C5 0.00007 0.00047 0.00224
C6 -0.00133 -0.00013 0.00132
C7 -0.00513 0.00056 0.00756
C8 0.00672 -0.00420 -0.00986
C9 -0.00100 -0.00063 0.00059
C10 0.00193 0.00084 -0.00013
C11 0.00042 -0.00186 -0.00007
C12 0.00236 0.00817 0.00039
Na1 0.00029 -0.00018 0.00058
Na2 0.00031 0.00041 -0.00143
Na3 -0.00305 -0.00244 0.00075
Na4 -0.00342 -0.02186 0.00065
Na5 0.00044 -0.00036 -0.00118
Na6 0.00059 0.00017 -0.00043
Na7 -0.00024 0.00000 -0.00147
Na8 -0.00132 0.00168 -0.00165
Na9 0.00021 -0.00028 0.00032
Cu1 -0.00005 -0.00082 -0.00147
Cu2 0.00069 -0.00097 0.00043
Cu3 -0.00117 0.00030 -0.00014
Cu4 -0.00005 0.00074 -0.00061
Cu5 0.00016 0.00071 -0.00099
Cu6 0.00000 -0.00100 0.00127
Cu7 0.00018 -0.00075 0.00011
Cu8 -0.00018 0.00070 0.00032
Cu9 0.00001 0.00052 -0.00054
Cu10 0.00053 -0.00021 -0.00004
Cu11 0.00042 0.00008 0.00107
Cu12 -0.00022 -0.00011 -0.00007
Ga1 -0.00112 0.00032 0.00048
Ga2 0.00445 -0.00082 -0.00417
Ga3 -0.00205 -0.00208 -0.00064
Ga4 -0.00190 0.00108 0.00138
Ga5 0.00178 0.00015 -0.00071
Ga6 0.00044 -0.00040 -0.00035
Ga7 -0.00003 0.00060 0.00180
Ga8 -0.00380 0.00535 0.00344
Ga9 -0.00022 -0.00062 -0.00003
In1 0.00082 0.00077 -0.00037
In2 -0.00034 0.00063 0.00087
In3 -0.00444 0.00164 -0.00107
In4 0.00035 0.00022 -0.00107
In5 0.00042 -0.00045 -0.00056
In6 -0.00047 -0.00091 -0.00057
In7 0.00095 0.00121 0.00157
In8 -0.00088 -0.00103 0.00015
In9 0.00003 0.00054 0.00050

Na4 moved by 0.00302 -0.01469 -0.00001
Li1 0.00051 0.00140 -0.00255
Li2 -0.00165 -0.00151 0.00058
Li3 -0.00017 -0.00057 0.00062
Li4 0.00075 -0.00159 0.00078
Li5 -0.00105 0.00062 -0.00080
Li6 -0.00011 0.00007 -0.00090
Li7 -0.00198 -0.00173 0.00164
Li8 0.00050 -0.00129 0.00049
Li9 -0.00072 -0.00044 0.00176
C1 0.03595 -0.00029 -0.00953
C2 -0.03628 -0.00066 0.00989
C3 -0.00534 0.00237 0.00852
C4 -0.00143 -0.00687 -0.00559
C5 -0.00042 0.00038 0.00037
C6 -0.00085 -0.00122 0.00085
C7 -0.00543 0.00231 0.00686
C8 0.00632 -0.00232 -0.00967
C9 -0.00080 -0.00006 0.00006
C10 0.00174 0.00169 0.00024
C11 0.00124 0.00046 -0.00111
C12 -0.00046 -0.00460 -0.00140
Na1 0.00030 -0.00019 0.00039
Na2 0.00034 0.00000 -0.00116
Na3 0.00304 0.00176 0.00077
Na4 0.00198 0.01826 0.00122
Na5 0.00041 -0.00017 -0.00174
Na6 0.00064 0.00013 -0.00014
Na7 -0.00029 0.00022 -0.00080
Na8 0.00003 -0.00028 0.00020
Na9 0.00019 -0.00032 0.00036
Cu1 0.00015 -0.00074 -0.00162
Cu2 0.00043 -0.00112 0.00004
Cu3 -0.00116 0.00036 0.00034
Cu4 -0.00026 0.00054 -0.00011
Cu5 0.00012 0.00073 -0.00092
Cu6 -0.00017 -0.00105 0.00061
Cu7 0.00025 -0.00044 -0.00037
Cu8 -0.00014 0.00056 0.00036
Cu9 0.00024 0.00018 -0.00098
Cu10 0.00064 -0.00079 0.00087
Cu11 0.00026 0.00027 0.00080
Cu12 -0.00001 -0.00042 0.00040
Ga1 -0.00095 0.00010 0.00081
Ga2 0.00138 -0.00081 0.00040
Ga3 -0.00172 -0.00173 -0.00059
Ga4 -0.00201 0.00102 0.00083
Ga5 0.00221 -0.00027 -0.00122
Ga6 0.00023 -0.00051 -0.00005
Ga7 -0.00041 0.00068 0.00153
Ga8 0.00467 -0.00029 -0.00348
Ga9 -0.00028 -0.00025 -0.00037
In1 0.00057 0.00085 0.00015
In2 -0.00048 0.00065 0.00165
In3 -0.00079 -0.00257 0.00107
In4 0.00020 0.00014 -0.00124
In5 0.00067 -0.00071 -0.00045
In6 -0.00059 -0.00091 -0.00099
In7 0.00115 0.00088 0.00190
In8 -0.00092 -0.00072 -0.00035
In9 -0.00024 0.00080 0.00061

Na4 moved by -0.00187 -0.00097 0.01485
Li1 0.00057 0.00229 0.00991
Li2 0.00165 0.00059 -0.00008
Li3 -0.00055 0.00004 0.00047
Li4 0.00116 -0.00264 0.00097
Li5 -0.00101 0.00055 0.00041
Li6 0.00040 0.00094 -0.00047
Li7 -0.00156 0.00203 -0.00035
Li8 0.00004 0.00027 0.00117
Li9 -0.00041 0.00017 0.00038
C1 0.03594 -0.00058 -0.01099
C2 -0.03609 -0.00154 0.00812
C3 -0.01032 0.00004 0.01291
C4 -0.00107 -0.00480 -0.00423
C5 -0.00080 0.00110 -0.00099
C6 -0.00090 -0.00063 -0.00090
C7 -0.00468 0.00127 0.00805
C8 0.00587 -0.00239 -0.00919
C9 -0.00097 0.00020 -0.00082
C10 0.00207 0.00120 -0.00066
C11 -0.00020 -0.00204 0.00070
C12 0.00247 0.00261 0.00353
Na1 0.00031 -0.00020 0.00133
Na2 0.00036 -0.00002 -0.00047
Na3 -0.00222 0.00029 -0.00333
Na4 0.01962 0.00390 -0.03589
Na5 0.00043 0.00007 -0.00028
Na6 0.00061 0.00014 0.00087
Na7 -0.00031 -0.00010 0.00061
Na8 -0.00050 -0.00086 -0.00029
Na9 0.00018 -0.00030 0.00115
Cu1 0.00002 -0.00084 -0.00154
Cu2 0.00080 -0.00088 0.00022
Cu3 -0.00122 0.00033 0.00019
Cu4 -0.00031 0.00061 -0.00045
Cu5 0.00014 0.00073 -0.00093
Cu6 -0.00006 -0.00108 0.00103
Cu7 0.00008 -0.00056 0.00002
Cu8 -0.00018 0.00057 0.00028
Cu9 0.00007 0.00029 -0.00069
Cu10 0.00035 -0.00051 0.00043
Cu11 0.00040 0.00010 0.00093
Cu12 -0.00029 -0.00058 0.00067
Ga1 -0.00104 0.00019 0.00049
Ga2 -0.00083 -0.00431 0.00762
Ga3 -0.00190 -0.00186 -0.00069
Ga4 -0.00185 0.00102 0.00066
Ga5 0.00196 0.00000 -0.00094
Ga6 0.00029 -0.00040 -0.00033
Ga7 -0.00036 0.00071 0.00140
Ga8 -0.00551 0.00693 0.00639
Ga9 -0.00033 -0.00018 -0.00047
In1 0.00071 0.00087 -0.00011
In2 0.00014 0.00052 0.00204
In3 -0.00133 -0.00281 0.00233
In4 0.00027 0.00011 -0.00151
In5 0.00047 -0.00042 -0.00040
In6 -0.00055 -0.00097 -0.00089
In7 0.00109 0.00105 0.00178
In8 -0.00093 -0.00091 -0.00036
In9 -0.00020 0.00066 0.00105

Na4 moved by 0.00187 0.00097 -0.01485
Li1 0.00074 -0.00367 -0.01062
Li2 0.00073 0.00005 0.00355
Li3 -0.00090 0.00014 0.00206
Li4 0.00145 0.00152 -0.00220
Li5 -0.00041 -0.00156 -0.00166
Li6 0.00012 0.00035 -0.00080
Li7 -0.00130 0.00197 0.00330
Li8 0.00034 -0.00126 0.00044
Li9 -0.00043 -0.00016 0.00269
C1 0.03587 0.00023 -0.00858
C2 -0.03634 0.00018 0.01077
C3 0.00750 0.01063 -0.00375
C4 0.00029 -0.00231 -0.00631
C5 0.00043 -0.00025 0.00357
C6 -0.00128 -0.00072 0.00306
C7 -0.00589 0.00159 0.00638
C8 0.00718 -0.00414 -0.01034
C9 -0.00083 -0.00089 0.00148
C10 0.00161 0.00133 0.00076
C11 0.00185 0.00064 -0.00188
C12 -0.00060 0.00092 -0.00456
Na1 0.00028 -0.00018 -0.00036
Na2 0.00028 0.00043 -0.00212
Na3 0.00226 -0.00095 0.00485
Na4 -0.02094 -0.00726 0.03772
Na5 0.00043 -0.00060 -0.00265
Na6 0.00061 0.00016 -0.00143
Na7 -0.00021 0.00032 -0.00287
Na8 -0.00080 0.00225 -0.00119
Na9 0.00022 -0.00030 -0.00046
Cu1 0.00008 -0.00072 -0.00156
Cu2 0.00031 -0.00121 0.00024
Cu3 -0.00110 0.00032 0.00001
Cu4 0.00001 0.00067 -0.00027
Cu5 0.00014 0.00071 -0.00098
Cu6 -0.00011 -0.00096 0.00084
Cu7 0.00036 -0.00062 -0.00028
Cu8 -0.00015 0.00069 0.00040
Cu9 0.00018 0.00041 -0.00083
Cu10 0.00083 -0.00050 0.00039
Cu11 0.00028 0.00025 0.00094
Cu12 0.00007 0.00006 -0.00034
Ga1 -0.00104 0.00022 0.00080
Ga2 0.00686 0.00287 -0.01182
Ga3 -0.00186 -0.00194 -0.00053
Ga4 -0.00205 0.00108 0.00156
Ga5 0.00203 -0.00012 -0.00099
Ga6 0.00037 -0.00050 -0.00008
Ga7 -0.00008 0.00057 0.00193
Ga8 0.00645 -0.00198 -0.00642
Ga9 -0.00017 -0.00070 0.00007
In1 0.00067 0.00075 -0.00010
In2 -0.00098 0.00077 0.00044
In3 -0.00387 0.00184 -0.00226
In4 0.00029 0.00026 -0.00080
In5 0.00063 -0.00075 -0.00062
In6 -0.00052 -0.00085 -0.00067
In7 0.00101 0.00104 0.00169
In8 -0.00087 -0.00083 0.00015
In9 -0.00001 0.00067 0.00007

Na5 moved by 0.01500 0.00001 -0.00003
Li1 0.00249 0.00189 0.00291
Li2 0.00119 0.00031 0.00168
Li3 -0.00073 0.00007 0.00126
Li4 0.00146 -0.00047 -0.00068
Li5 0.00252 -0.00370 -0.00592
Li6 0.00267 0.00303 -0.00390
Li7 -0.00147 0.00204 0.00147
Li8 0.00151 -0.00361 0.00617
Li9 -0.00037 0.00001 0.00147
C1 0.04715 -0.00016 -0.01034
C2 -0.03158 -0.00053 0.00869
C3 -0.00122 0.00540 0.00458
C4 -0.00074 -0.00348 -0.00523
C5 0.00129 0.00054 0.00076
C6 0.00009 -0.00012 0.00182
C7 -0.00536 0.00155 0.00721
C8 0.00629 -0.00337 -0.00975
C9 -0.00006 0.00002 0.00104
C10 0.00390 0.00119 -0.00082
C11 0.00128 -0.00057 0.00037
C12 0.00153 0.00120 -0.00130
Na1 0.00542 -0.00035 0.00117
Na2 0.00129 -0.00072 -0.00113
Na3 0.00003 -0.00031 0.00069
Na4 -0.00070 -0.00168 0.00089
Na5 -0.03635 -0.00034 -0.00067
Na6 -0.00001 0.00067 -0.00054
Na7 0.00062 -0.00018 -0.00110
Na8 -0.00078 0.00060 -0.00081
Na9 -0.00027 0.00064 0.00098
Cu1 0.00008 -0.00077 -0.00150
Cu2 0.00057 -0.00105 0.00021
Cu3 -0.00112 0.00031 0.00009
Cu4 -0.00020 0.00067 -0.00038
Cu5 0.00015 0.00074 -0.00098
Cu6 -0.00006 -0.00104 0.00099
Cu7 0.00022 -0.00058 -0.00009
Cu8 -0.00020 0.00070 0.00032
Cu9 0.00017 0.00038 -0.00066
Cu10 0.00061 -0.00050 0.00040
Cu11 0.00053 0.00018 0.00105
Cu12 -0.00011 -0.00027 0.00018
Ga1 -0.00095 0.00050 0.00026
Ga2 0.00290 -0.00076 -0.00183
Ga3 -0.00179 -0.00201 -0.00086
Ga4 -0.00196 0.00107 0.00103
Ga5 0.00201 -0.00001 -0.00092
Ga6 0.00033 -0.00043 -0.00006
Ga7 -0.00050 0.00076 0.00155
Ga8 0.00038 0.00256 -0.00002
Ga9 -0.00022 -0.00049 -0.00021
In1 0.00079 0.00088 0.00020
In2 -0.00041 0.00067 0.00129
In3 -0.00253 -0.00052 0.00006
In4 0.00024 -0.00017 -0.00238
In5 0.00052 -0.00057 -0.00046
In6 -0.00045 -0.00098 -0.00075
In7 0.00107 0.00113 0.00175
In8 -0.00107 -0.00067 0.00002
In9 -0.00012 0.00067 0.00054

Na5 moved by -0.01500 -0.00001 0.00003
Li1 -0.00116 -0.00338 -0.00389
Li2 0.00116 0.00031 0.00178
Li3 -0.00072 0.00011 0.00127
Li4 0.00117 -0.00062 -0.00055
Li5 -0.00396 0.00264 0.00460
Li6 -0.00215 -0.00170 0.00259
Li7 -0.00138 0.00198 0.00147
Li8 -0.00109 0.00263 -0.00458
Li9 -0.00047 0.00001 0.00160
C1 0.02583 -0.00017 -0.00946
C2 -0.04158 -0.00080 0.00984
C3 -0.00129 0.00544 0.00444
C4 0.00018 -0.00349 -0.00549
C5 -0.00166 0.00032 0.00185
C6 -0.00223 -0.00120 0.00035
C7 -0.00521 0.00131 0.00722
C8 0.00676 -0.00318 -0.00978
C9 -0.00171 -0.00071 -0.00038
C10 -0.00027 0.00129 0.00094
C11 0.00036 -0.00084 -0.00153
C12 0.00026 0.00221 0.00010
Na1 -0.00482 -0.00003 -0.00011
Na2 -0.00066 0.00116 -0.00147
Na3 0.00000 -0.00033 0.00083
Na4 -0.00068 -0.00171 0.00091
Na5 0.03669 -0.00019 -0.00148
Na6 0.00124 -0.00036 -0.00003
Na7 -0.00114 0.00038 -0.00117
Na8 -0.00053 0.00079 -0.00066
Na9 0.00065 -0.00125 -0.00030
Cu1 0.00001 -0.00079 -0.00160
Cu2 0.00055 -0.00104 0.00026
Cu3 -0.00120 0.00035 0.00012
Cu4 -0.00011 0.00060 -0.00034
Cu5 0.00013 0.00070 -0.00092
Cu6 -0.00011 -0.00101 0.00089
Cu7 0.00021 -0.00060 -0.00016
Cu8 -0.00013 0.00056 0.00035
Cu9 0.00008 0.00033 -0.00086
Cu10 0.00055 -0.00050 0.00045
Cu11 0.00015 0.00016 0.00082
Cu12 -0.00011 -0.00026 0.00015
Ga1 -0.00112 -0.00008 0.00103
Ga2 0.00294 -0.00083 -0.00196
Ga3 -0.00198 -0.00180 -0.00037
Ga4 -0.00195 0.00103 0.00118
Ga5 0.00199 -0.00012 -0.00101
Ga6 0.00033 -0.00048 -0.00034
Ga7 0.00006 0.00053 0.00178
Ga8 0.00037 0.00253 0.00012
Ga9 -0.00028 -0.00039 -0.00020
In1 0.00059 0.00074 -0.00042
In2 -0.00042 0.00062 0.00122
In3 -0.00264 -0.00052 0.00005
In4 0.00033 0.00054 0.00001
In5 0.00058 -0.00059 -0.00055
In6 -0.00061 -0.00084 -0.00082
In7 0.00103 0.00095 0.00171
In8 -0.00074 -0.00108 -0.00023
In9 -0.00008 0.00066 0.00058

Na5 moved by -0.00302 0.01469 0.00001
Li1 0.00342 -0.00089 0.00278
Li2 0.00120 0.00038 0.00182
Li3 -0.00071 0.00013 0.00113
Li4 0.00276 0.00112 -0.00077
Li5 -0.00534 0.00028 0.00502
Li6 0.00308 0.00042 -0.00330
Li7 -0.00133 0.00187 0.00136
Li8 -0.00354 0.00022 -0.00604
Li9 -0.00048 -0.00015 0.00135
C1 0.03406 0.00536 -0.00978
C2 -0.03733 0.00338 0.00958
C3 -0.00138 0.00484 0.00443
C4 -0.00019 -0.00353 -0.00596
C5 -0.00308 -0.00213 0.00175
C6 0.00177 0.00146 0.00014
C7 -0.00496 0.00141 0.00769
C8 0.00615 -0.00388 -0.00917
C9 -0.00361 -0.00331 -0.00071
C10 0.00416 0.00809 -0.00020
C11 0.00066 0.00035 0.00007
C12 0.00049 0.00286 -0.00149
Na1 -0.00066 -0.00136 0.00008
Na2 -0.00075 0.00251 -0.00141
Na3 0.00003 -0.00044 0.00099
Na4 -0.00070 -0.00179 0.00123
Na5 0.00770 -0.02714 0.00129
Na6 0.00099 0.00314 -0.00324
Na7 -0.00067 0.00195 -0.00120
Na8 -0.00165 0.00244 -0.00079
Na9 0.00086 0.00253 0.00312
Cu1 0.00011 -0.00081 -0.00158
Cu2 0.00054 -0.00105 0.00033
Cu3 -0.00119 0.00039 0.00013
Cu4 -0.00016 0.00065 -0.00035
Cu5 0.00012 0.00070 -0.00089
Cu6 -0.00008 -0.00094 0.00087
Cu7 0.00023 -0.00060 -0.00008
Cu8 -0.00012 0.00056 0.00031
Cu9 0.00016 0.00037 -0.00069
Cu10 0.00057 -0.00045 0.00040
Cu11 0.00028 0.00034 0.00108
Cu12 -0.00010 -0.00024 0.00014
Ga1 -0.00081 0.00021 0.00032
Ga2 0.00296 -0.00084 -0.00184
Ga3 -0.00206 -0.00180 -0.00024
Ga4 -0.00190 0.00107 0.00117
Ga5 0.00202 -0.00013 -0.00111
Ga6 0.00030 -0.00050 -0.00044
Ga7 0.00001 0.00025 0.00190
Ga8 0.00032 0.00259 -0.00003
Ga9 -0.00026 -0.00039 -0.00021
In1 0.00088 0.00086 0.00001
In2 -0.00039 0.00060 0.00122
In3 -0.00260 -0.00047 0.00006
In4 -0.00013 0.00039 -0.00080
In5 0.00057 -0.00053 -0.00056
In6 -0.00058 -0.00072 -0.00085
In7 0.00098 0.00104 0.00174
In8 -0.00056 -0.00130 -0.00049
In9 -0.00010 0.00065 0.00056

Na5 moved by 0.00302 -0.01469 -0.00001
Li1 -0.00212 -0.00053 -0.00372
Li2 0.00116 0.00023 0.00164
Li3 -0.00074 0.00005 0.00140
Li4 -0.00014 -0.00221 -0.00046
Li5 0.00395 -0.00127 -0.00632
Li6 -0.00255 0.00084 0.00203
Li7 -0.00152 0.00215 0.00158
Li8 0.00389 -0.00125 0.00760
Li9 -0.00035 0.00016 0.00172
C1 0.03769 -0.00571 -0.00978
C2 -0.03506 -0.00471 0.00930
C3 -0.00113 0.00599 0.00459
C4 -0.00037 -0.00345 -0.00475
C5 0.00273 0.00301 0.00086
C6 -0.00389 -0.00338 0.00185
C7 -0.00560 0.00145 0.00673
C8 0.00690 -0.00265 -0.01036
C9 0.00182 0.00260 0.00138
C10 -0.00053 -0.00481 0.00001
C11 0.00097 -0.00175 -0.00125
C12 0.00131 0.00054 0.00029
Na1 0.00124 0.00099 0.00087
Na2 0.00137 -0.00209 -0.00120
Na3 -0.00001 -0.00020 0.00053
Na4 -0.00068 -0.00159 0.00058
Na5 -0.00688 0.02644 -0.00357
Na6 0.00022 -0.00289 0.00272
Na7 0.00016 -0.00173 -0.00107
Na8 0.00033 -0.00104 -0.00069
Na9 -0.00044 -0.00309 -0.00239
Cu1 -0.00002 -0.00075 -0.00152
Cu2 0.00058 -0.00103 0.00014
Cu3 -0.00114 0.00027 0.00007
Cu4 -0.00016 0.00063 -0.00037
Cu5 0.00015 0.00074 -0.00102
Cu6 -0.00009 -0.00111 0.00101
Cu7 0.00021 -0.00059 -0.00017
Cu8 -0.00020 0.00070 0.00037
Cu9 0.00009 0.00034 -0.00082
Cu10 0.00059 -0.00055 0.00044
Cu11 0.00040 0.00001 0.00079
Cu12 -0.00013 -0.00028 0.00019
Ga1 -0.00126 0.00021 0.00097
Ga2 0.00288 -0.00075 -0.00195
Ga3 -0.00170 -0.00200 -0.00099
Ga4 -0.00201 0.00103 0.00105
Ga5 0.00197 0.00000 -0.00082
Ga6 0.00036 -0.00040 0.00003
Ga7 -0.00045 0.00103 0.00142
Ga8 0.00042 0.00250 0.00014
Ga9 -0.00024 -0.00049 -0.00020
In1 0.00050 0.00076 -0.00023
In2 -0.00044 0.00069 0.00129
In3 -0.00256 -0.00057 0.00005
In4 0.00070 -0.00003 -0.00158
In5 0.00052 -0.00063 -0.00045
In6 -0.00048 -0.00110 -0.00071
In7 0.00112 0.00104 0.00173
In8 -0.00123 -0.00044 0.00028
In9 -0.00010 0.00068 0.00055

Na5 moved by -0.00187 -0.00097 0.01485
Li1 0.00382 0.00282 0.00199
Li2 0.00126 0.00046 0.00230
Li3 -0.00079 -0.00003 0.00198
Li4 0.00117 -0.00073 -0.00022
Li5 -0.00651 0.00469 0.00425
Li6 -0.00376 -0.00296 0.00224
Li7 -0.00094 0.00139 0.00302
Li8 0.00607 -0.00619 0.00791
Li9 -0.00076 -0.00033 0.00281
C1 0.03136 -0.00050 -0.00209
C2 -0.03488 -0.00106 0.01118
C3 -0.00132 0.00552 0.00376
C4 -0.00027 -0.00430 -0.00630
C5 -0.00136 0.00007 0.00164
C6 -0.00012 -0.00184 0.00475
C7 -0.00588 0.00194 0.00601
C8 0.00706 -0.00284 -0.01087
C9 0.00072 0.00056 0.00092
C10 -0.00038 0.00082 0.00413
C11 0.00013 -0.00132 -0.00422
C12 0.00202 0.00188 -0.00524
Na1 0.00056 -0.00022 0.00079
Na2 0.00037 -0.00005 -0.00250
Na3 -0.00038 0.00008 0.00209
Na4 -0.00045 -0.00136 0.00212
Na5 0.00529 0.00402 -0.04028
Na6 0.00055 -0.00206 -0.00028
Na7 -0.00049 0.00020 -0.00226
Na8 -0.00053 0.00056 0.00006
Na9 0.00052 0.00128 -0.00028
Cu1 -0.00011 -0.00072 -0.00135
Cu2 0.00051 -0.00106 0.00015
Cu3 -0.00108 0.00032 -0.00024
Cu4 -0.00016 0.00048 -0.00037
Cu5 0.00018 0.00070 -0.00088
Cu6 -0.00016 -0.00099 0.00077
Cu7 0.00026 -0.00061 -0.00023
Cu8 -0.00011 0.00070 0.00032
Cu9 0.00001 0.00026 -0.00083
Cu10 0.00061 -0.00050 0.00022
Cu11 0.00034 0.00022 -0.00003
Cu12 -0.00006 -0.00030 0.00018
Ga1 -0.00130 0.00006 0.00083
Ga2 0.00276 -0.00084 -0.00197
Ga3 -0.00195 -0.00200 -0.00087
Ga4 -0.00194 0.00096 0.00101
Ga5 0.00200 0.00000 -0.00080
Ga6 0.00043 -0.00062 -0.00021
Ga7 -0.00020 0.00087 0.00183
Ga8 0.00035 0.00248 -0.00049
Ga9 -0.00022 -0.00039 -0.00025
In1 0.00094 0.00100 -0.00004
In2 -0.00040 0.00078 0.00111
In3 -0.00258 -0.00053 -0.00044
In4 -0.00050 -0.00004 0.01269
In5 0.00060 -0.00056 -0.00062
In6 -0.00060 -0.00080 -0.00068
In7 0.00105 0.00100 0.00170
In8 -0.00075 -0.00113 -0.00001
In9 0.00001 0.00076 -0.00008

Na5 moved by 0.00187 0.00097 -0.01485
Li1 -0.00255 -0.00432 -0.00290
Li2 0.00109 0.00016 0.00117
Li3 -0.00066 0.00021 0.00056
Li4 0.00145 -0.00036 -0.00100
Li5 0.00520 -0.00581 -0.00552
Li6 0.00435 0.00432 -0.00351
Li7 -0.00192 0.00264 -0.00009
Li8 -0.00583 0.00530 -0.00635
Li9 -0.00007 0.00035 0.00026
C1 0.04050 0.00016 -0.01746
C2 -0.03750 -0.00028 0.00768
C3 -0.00119 0.00532 0.00526
C4 -0.00029 -0.00266 -0.00442
C5 0.00099 0.00078 0.00097
C6 -0.00204 0.00047 -0.00261
C7 -0.00468 0.00092 0.00841
C8 0.00599 -0.00370 -0.00868
C9 -0.00251 -0.00124 -0.00024
C10 0.00404 0.00181 -0.00408
C11 0.00150 -0.00007 0.00309
C12 -0.00024 0.00153 0.00408
Na1 0.00002 -0.00016 0.00017
Na2 0.00028 0.00045 -0.00010
Na3 0.00042 -0.00073 -0.00057
Na4 -0.00094 -0.00204 -0.00032
Na5 -0.00448 -0.00465 0.03674
Na6 0.00068 0.00234 -0.00029
Na7 -0.00004 0.00002 -0.00001
Na8 -0.00079 0.00084 -0.00152
Na9 -0.00011 -0.00187 0.00095
Cu1 0.00020 -0.00083 -0.00175
Cu2 0.00061 -0.00102 0.00031
Cu3 -0.00125 0.00033 0.00044
Cu4 -0.00015 0.00080 -0.00035
Cu5 0.00009 0.00075 -0.00102
Cu6 -0.00001 -0.00106 0.00112
Cu7 0.00018 -0.00058 -0.00001
Cu8 -0.00021 0.00056 0.00036
Cu9 0.00024 0.00044 -0.00069
Cu10 0.00056 -0.00050 0.00062
Cu11 0.00034 0.00013 0.00190
Cu12 -0.00016 -0.00022 0.00015
Ga1 -0.00077 0.00036 0.00046
Ga2 0.00307 -0.00075 -0.00182
Ga3 -0.00180 -0.00181 -0.00035
Ga4 -0.00197 0.00115 0.00121
Ga5 0.00199 -0.00012 -0.00113
Ga6 0.00022 -0.00028 -0.00019
Ga7 -0.00024 0.00041 0.00151
Ga8 0.00040 0.00260 0.00059
Ga9 -0.00028 -0.00049 -0.00015
In1 0.00044 0.00061 -0.00018
In2 -0.00043 0.00051 0.00140
In3 -0.00258 -0.00051 0.00055
In4 0.00102 0.00041 -0.01434
In5 0.00050 -0.00059 -0.00039
In6 -0.00047 -0.00102 -0.00088
In7 0.00105 0.00108 0.00177
In8 -0.00105 -0.00062 -0.00020
In9 -0.00022 0.00057 0.00120

Na6 moved by 0.01500 0.00001 -0.00003
Li1 0.00058 -0.00066 -0.00024
Li2 0.00115 0.00030 0.00175
Li3 -0.00072 0.00012 0.00126
Li4 0.00136 -0.00053 -0.00048
Li5 -0.00060 -0.00044 -0.00077
Li6 0.00035 0.00058 -0.00062
Li7 -0.00143 0.00202 0.00149
Li8 0.00013 -0.00054 0.00082
Li9 -0.00042 0.00001 0.00154
C1 0.03582 -0.00026 -0.00981
C2 -0.03640 -0.00037 0.00922
C3 -0.00123 0.00541 0.00453
C4 -0.00025 -0.00349 -0.00534
C5 0.00131 0.00026 0.00033
C6 0.00000 -0.00099 0.00163
C7 -0.00528 0.00143 0.00723
C8 0.00651 -0.00329 -0.00980
C9 -0.00119 -0.00015 0.00041
C10 0.00175 0.00128 0.00008
C11 0.00080 -0.00071 -0.00056
C12 0.00091 0.00171 -0.00058
Na1 0.00103 -0.00067 0.00039
Na2 -0.00026 0.00035 -0.00114
Na3 0.00000 -0.00034 0.00075
Na4 -0.00068 -0.00172 0.00090
Na5 -0.00019 0.00000 -0.00158
Na6 -0.01041 0.00116 -0.00033
Na7 0.00476 0.00033 -0.00094
Na8 -0.00067 0.00071 -0.00087
Na9 0.00104 -0.00087 0.00043
Cu1 -0.00004 -0.00071 -0.00145
Cu2 0.00046 -0.00102 0.00026
Cu3 -0.00111 0.00023 0.00009
Cu4 -0.00059 0.00060 -0.00044
Cu5 0.00012 0.00066 -0.00085
Cu6 -0.00021 -0.00099 0.00092
Cu7 0.00022 -0.00059 -0.00013
Cu8 -0.00020 0.00077 0.00024
Cu9 0.00004 0.00038 -0.00062
Cu10 0.00048 -0.00053 0.00054
Cu11 0.00037 0.00016 0.00108
Cu12 -0.00015 -0.00027 0.00016
Ga1 -0.00114 -0.00060 -0.00133
Ga2 0.00294 -0.00083 -0.00189
Ga3 -0.00174 -0.00188 -0.00061
Ga4 -0.00201 0.00101 0.00105
Ga5 0.00213 -0.00008 -0.00096
Ga6 -0.00008 -0.00027 0.00028
Ga7 0.00464 0.00159 0.00098
Ga8 0.00030 0.00253 0.00024
Ga9 -0.00029 -0.00048 -0.00018
In1 0.00072 0.00096 -0.00004
In2 -0.00047 0.00066 0.00125
In3 -0.00262 -0.00057 -0.00003
In4 0.00017 0.00025 -0.00102
In5 0.00055 -0.00057 -0.00060
In6 -0.00060 -0.00082 -0.00123
In7 0.00131 -0.00036 0.00443
In8 -0.00090 -0.00047 -0.00054
In9 -0.00009 0.00062 0.00052

Na6 moved by -0.01500 -0.00001 0.00003
Li1 0.00074 -0.00080 -0.00070
Li2 0.00121 0.00031 0.00171
Li3 -0.00073 0.00006 0.00127
Li4 0.00127 -0.00056 -0.00076
Li5 -0.00082 -0.00058 -0.00047
Li6 0.00017 0.00070 -0.00064
Li7 -0.00143 0.00200 0.00145
Li8 0.00024 -0.00045 0.00079
Li9 -0.00041 0.00001 0.00153
C1 0.03599 -0.00008 -0.00976
C2 -0.03603 -0.00098 0.00968
C3 -0.00127 0.00543 0.00449
C4 -0.00032 -0.00348 -0.00537
C5 -0.00167 0.00059 0.00231
C6 -0.00217 -0.00036 0.00054
C7 -0.00529 0.00144 0.00720
C8 0.00654 -0.00325 -0.00974
C9 -0.00061 -0.00053 0.00026
C10 0.00193 0.00125 0.00002
C11 0.00083 -0.00069 -0.00061
C12 0.00088 0.00170 -0.00061
Na1 -0.00045 0.00032 0.00059
Na2 0.00090 0.00008 -0.00145
Na3 0.00003 -0.00030 0.00077
Na4 -0.00071 -0.00167 0.00091
Na5 0.00105 -0.00055 -0.00133
Na6 0.01170 -0.00087 -0.00038
Na7 -0.00528 -0.00010 -0.00141
Na8 -0.00065 0.00069 -0.00060
Na9 -0.00064 0.00025 0.00026
Cu1 0.00014 -0.00085 -0.00165
Cu2 0.00066 -0.00107 0.00021
Cu3 -0.00122 0.00042 0.00011
Cu4 0.00027 0.00068 -0.00028
Cu5 0.00016 0.00078 -0.00105
Cu6 0.00004 -0.00105 0.00096
Cu7 0.00021 -0.00059 -0.00012
Cu8 -0.00012 0.00049 0.00043
Cu9 0.00021 0.00032 -0.00090
Cu10 0.00068 -0.00047 0.00031
Cu11 0.00031 0.00018 0.00078
Cu12 -0.00007 -0.00026 0.00017
Ga1 -0.00093 0.00102 0.00263
Ga2 0.00290 -0.00076 -0.00191
Ga3 -0.00202 -0.00192 -0.00061
Ga4 -0.00190 0.00109 0.00116
Ga5 0.00186 -0.00004 -0.00097
Ga6 0.00073 -0.00064 -0.00070
Ga7 -0.00513 -0.00029 0.00253
Ga8 0.00044 0.00256 -0.00014
Ga9 -0.00021 -0.00040 -0.00022
In1 0.00066 0.00066 -0.00017
In2 -0.00036 0.00062 0.00126
In3 -0.00255 -0.00047 0.00014
In4 0.00037 0.00009 -0.00129
In5 0.00055 -0.00059 -0.00042
In6 -0.00045 -0.00100 -0.00034
In7 0.00078 0.00244 -0.00094
In8 -0.00090 -0.00125 0.00032
In9 -0.00012 0.00072 0.00060

Na6 moved by -0.00302 0.01469 0.00001
Li1 0.00070 -0.00080 -0.00087
Li2 0.00122 0.00032 0.00174
Li3 -0.00073 0.00007 0.00129
Li4 0.00125 -0.00064 -0.00043
Li5 -0.00069 -0.00052 -0.00088
Li6 0.00013 0.00090 -0.00066
Li7 -0.00146 0.00202 0.00144
Li8 0.00027 -0.00031 0.00075
Li9 -0.00039 0.00002 0.00147
C1 0.03589 -0.00050 -0.00978
C2 -0.03599 -0.00121 0.00986
C3 -0.00124 0.00546 0.00454
C4 -0.00036 -0.00340 -0.00531
C5 -0.00054 0.00194 0.00065
C6 -0.00165 0.00080 0.00169
C7 -0.00529 0.00141 0.00719
C8 0.00653 -0.00328 -0.00981
C9 -0.00089 -0.00060 -0.00002
C10 0.00203 0.00096 0.00003
C11 0.00091 -0.00075 -0.00060
C12 0.00082 0.00171 -0.00055
Na1 -0.00038 0.00082 0.00083
Na2 0.00078 0.00268 0.00066
Na3 0.00005 -0.00032 0.00073
Na4 -0.00072 -0.00168 0.00089
Na5 0.00106 0.00282 -0.00337
Na6 0.00384 -0.01766 0.00083
Na7 -0.00154 -0.00119 -0.00113
Na8 -0.00060 0.00058 -0.00058
Na9 -0.00041 0.00071 0.00009
Cu1 0.00006 -0.00090 -0.00153
Cu2 0.00062 -0.00108 0.00036
Cu3 -0.00112 0.00025 -0.00002
Cu4 -0.00011 0.00049 -0.00040
Cu5 0.00021 0.00070 -0.00094
Cu6 -0.00012 -0.00101 0.00097
Cu7 0.00025 -0.00062 -0.00018
Cu8 -0.00018 0.00064 0.00057
Cu9 0.00003 0.00030 -0.00094
Cu10 0.00063 -0.00049 0.00048
Cu11 0.00049 0.00009 0.00081
Cu12 -0.00011 -0.00032 0.00024
Ga1 -0.00182 0.00049 0.00265
Ga2 0.00285 -0.00070 -0.00199
Ga3 -0.00164 -0.00233 -0.00073
Ga4 -0.00186 0.00088 0.00109
Ga5 0.00204 0.00006 -0.00077
Ga6 0.00039 -0.00058 -0.00026
Ga7 -0.00119 0.00090 0.00181
Ga8 0.00040 0.00245 -0.00001
Ga9 -0.00018 -0.00038 -0.00036
In1 0.00028 0.00082 -0.00004
In2 -0.00043 0.00074 0.00118
In3 -0.00249 -0.00067 0.00014
In4 0.00120 0.00472 0.00121
In5 0.00048 -0.00064 -0.00042
In6 -0.00037 -0.00093 -0.00082
In7 -0.00014 0.00161 -0.00101
In8 -0.00050 0.00430 -0.00247
In9 -0.00022 0.00081 0.00049

Na6 moved by 0.00302 -0.01469 -0.00001
Li1 0.00062 -0.00067 -0.00007
Li2 0.00114 0.00030 0.00172
Li3 -0.00072 0.00010 0.00124
Li4 0.00138 -0.00045 -0.00080
Li5 -0.00073 -0.00050 -0.00037
Li6 0.00039 0.00039 -0.00061
Li7 -0.00140 0.00201 0.00150
Li8 0.00010 -0.00068 0.00087
Li9 -0.00044 0.00000 0.00160
C1 0.03593 0.00016 -0.00979
C2 -0.03644 -0.00014 0.00905
C3 -0.00127 0.00537 0.00447
C4 -0.00021 -0.00357 -0.00541
C5 0.00019 -0.00111 0.00199
C6 -0.00053 -0.00213 0.00050
C7 -0.00528 0.00145 0.00724
C8 0.00652 -0.00326 -0.00972
C9 -0.00091 -0.00008 0.00068
C10 0.00165 0.00157 0.00008
C11 0.00073 -0.00066 -0.00057
C12 0.00097 0.00170 -0.00064
Na1 0.00095 -0.00118 0.00015
Na2 -0.00015 -0.00230 -0.00330
Na3 -0.00002 -0.00032 0.00079
Na4 -0.00066 -0.00171 0.00092
Na5 -0.00019 -0.00330 0.00040
Na6 -0.00262 0.01802 -0.00167
Na7 0.00102 0.00141 -0.00113
Na8 -0.00072 0.00082 -0.00089
Na9 0.00083 -0.00133 0.00060
Cu1 0.00003 -0.00066 -0.00156
Cu2 0.00050 -0.00101 0.00011
Cu3 -0.00120 0.00040 0.00022
Cu4 -0.00020 0.00079 -0.00032
Cu5 0.00007 0.00075 -0.00096
Cu6 -0.00005 -0.00103 0.00091
Cu7 0.00019 -0.00057 -0.00006
Cu8 -0.00014 0.00062 0.00011
Cu9 0.00022 0.00040 -0.00058
Cu10 0.00054 -0.00052 0.00036
Cu11 0.00019 0.00026 0.00106
Cu12 -0.00012 -0.00020 0.00009
Ga1 -0.00027 -0.00007 -0.00133
Ga2 0.00299 -0.00090 -0.00180
Ga3 -0.00213 -0.00149 -0.00050
Ga4 -0.00205 0.00122 0.00112
Ga5 0.00196 -0.00019 -0.00116
Ga6 0.00027 -0.00034 -0.00015
Ga7 0.00075 0.00038 0.00151
Ga8 0.00034 0.00264 0.00011
Ga9 -0.00031 -0.00050 -0.00005
In1 0.00111 0.00080 -0.00018
In2 -0.00039 0.00054 0.00134
In3 -0.00268 -0.00037 -0.00004
In4 -0.00063 -0.00415 -0.00341
In5 0.00062 -0.00051 -0.00060
In6 -0.00069 -0.00089 -0.00075
In7 0.00226 0.00047 0.00452
In8 -0.00132 -0.00630 0.00238
In9 0.00001 0.00052 0.00063

Na6 moved by -0.00187 -0.00097 0.01485
Li1 0.00163 -0.00214 0.00111
Li2 0.00128 0.00043 0.00241
Li3 -0.00078 0.00000 0.00187
Li4 0.00240 0.00058 0.00061
Li5 -0.00169 -0.00180 0.00056
Li6 0.00024 0.00065 -0.00017
Li7 -0.00132 0.00192 0.00229
Li8 0.00021 -0.00061 0.00126
Li9 -0.00037 0.00010 0.00230
C1 0.03604 0.00072 -0.00893
C2 -0.03640 0.00031 0.00921
C3 -0.00140 0.00542 0.00367
C4 -0.00043 -0.00313 -0.00716
C5 -0.00253 -0.00188 0.00706
C6 0.00075 0.00123 0.00710
C7 -0.00546 0.00145 0.00639
C8 0.00652 -0.00413 -0.01084
C9 -0.00106 -0.00141 0.00053
C10 0.00195 0.00089 0.00034
C11 0.00076 -0.00066 -0.00136
C12 0.00088 0.00257 -0.00207
Na1 0.00022 -0.00039 -0.00069
Na2 0.00065 0.00306 -0.00128
Na3 0.00005 -0.00047 0.00176
Na4 -0.00075 -0.00185 0.00203
Na5 0.00023 -0.00356 -0.00154
Na6 0.00189 0.00247 -0.02501
Na7 -0.00068 0.00019 -0.00065
Na8 -0.00125 0.00170 0.00086
Na9 0.00006 -0.00003 -0.00086
Cu1 0.00036 -0.00090 -0.00188
Cu2 0.00058 -0.00097 0.00018
Cu3 -0.00113 0.00027 0.00017
Cu4 -0.00008 0.00071 -0.00032
Cu5 0.00010 0.00073 -0.00111
Cu6 -0.00021 -0.00106 0.00084
Cu7 0.00020 -0.00055 -0.00012
Cu8 -0.00032 0.00079 0.00011
Cu9 0.00015 0.00034 -0.00085
Cu10 0.00062 -0.00051 0.00007
Cu11 0.00033 0.00054 0.00121
Cu12 -0.00002 -0.00027 0.00005
Ga1 -0.00252 0.00184 0.00338
Ga2 0.00280 -0.00083 -0.00176
Ga3 -0.00181 -0.00208 -0.00034
Ga4 -0.00172 0.00099 0.00118
Ga5 0.00198 -0.00011 -0.00097
Ga6 0.00070 -0.00015 -0.00006
Ga7 -0.00133 0.00061 0.00314
Ga8 0.00033 0.00259 -0.00062
Ga9 -0.00030 -0.00036 -0.00024
In1 0.00052 0.00060 0.00008
In2 -0.00041 0.00075 0.00112
In3 -0.00246 -0.00058 -0.00031
In4 0.00050 0.00302 0.00005
In5 0.00054 -0.00060 -0.00059
In6 -0.00120 -0.00137 0.00012
In7 0.00338 -0.00142 0.00548
In8 -0.00111 -0.00435 0.00107
In9 -0.00011 0.00069 0.00029

Na6 moved by 0.00187 0.00097 -0.01485
Li1 -0.00032 0.00068 -0.00206
Li2 0.00107 0.00018 0.00104
Li3 -0.00067 0.00018 0.00066
Li4 0.00022 -0.00168 -0.00185
Li5 0.00028 0.00080 -0.00182
Li6 0.00028 0.00064 -0.00109
Li7 -0.00153 0.00211 0.00064
Li8 0.00016 -0.00038 0.00036
Li9 -0.00046 -0.00008 0.00077
C1 0.03577 -0.00107 -0.01065
C2 -0.03603 -0.00167 0.00969
C3 -0.00111 0.00542 0.00535
C4 -0.00013 -0.00384 -0.00354
C5 0.00224 0.00279 -0.00490
C6 -0.00297 -0.00260 -0.00548
C7 -0.00510 0.00141 0.00804
C8 0.00653 -0.00240 -0.00868
C9 -0.00074 0.00073 0.00012
C10 0.00173 0.00164 -0.00024
C11 0.00088 -0.00074 0.00020
C12 0.00090 0.00083 0.00089
Na1 0.00037 0.00000 0.00167
Na2 -0.00001 -0.00267 -0.00131
Na3 -0.00002 -0.00017 -0.00024
Na4 -0.00063 -0.00154 -0.00024
Na5 0.00063 0.00305 -0.00137
Na6 -0.00068 -0.00217 0.02591
Na7 0.00018 0.00003 -0.00160
Na8 -0.00007 -0.00030 -0.00234
Na9 0.00033 -0.00057 0.00155
Cu1 -0.00026 -0.00066 -0.00122
Cu2 0.00054 -0.00112 0.00029
Cu3 -0.00119 0.00039 0.00004
Cu4 -0.00023 0.00056 -0.00040
Cu5 0.00018 0.00071 -0.00079
Cu6 0.00004 -0.00099 0.00105
Cu7 0.00023 -0.00064 -0.00012
Cu8 -0.00001 0.00047 0.00057
Cu9 0.00010 0.00036 -0.00067
Cu10 0.00055 -0.00049 0.00077
Cu11 0.00035 -0.00019 0.00067
Cu12 -0.00021 -0.00025 0.00028
Ga1 0.00038 -0.00135 -0.00200
Ga2 0.00304 -0.00076 -0.00203
Ga3 -0.00196 -0.00173 -0.00088
Ga4 -0.00219 0.00111 0.00103
Ga5 0.00202 -0.00002 -0.00096
Ga6 -0.00004 -0.00075 -0.00034
Ga7 0.00084 0.00067 0.00017
Ga8 0.00042 0.00249 0.00073
Ga9 -0.00019 -0.00052 -0.00016
In1 0.00086 0.00102 -0.00029
In2 -0.00042 0.00053 0.00139
In3 -0.00271 -0.00046 0.00042
In4 0.00005 -0.00264 -0.00237
In5 0.00056 -0.00055 -0.00042
In6 0.00012 -0.00047 -0.00166
In7 -0.00120 0.00343 -0.00191
In8 -0.00069 0.00258 -0.00130
In9 -0.00010 0.00064 0.00083

Na7 moved by 0.01500 0.00001 -0.00003
Li1 0.00337 0.00162 -0.00417
Li2 0.00115 0.00030 0.00171
Li3 -0.00072 0.00007 0.00126
Li4 0.00249 -0.00418 -0.00557
Li5 0.00003 -0.00444 0.00363
Li6 -0.00011 0.00066 -0.00058
Li7 -0.00141 0.00199 0.00148
Li8 0.00036 -0.00030 0.00087
Li9 -0.00044 -0.00001 0.00153
C1 0.03653 0.00113 -0.00969
C2 -0.03534 -0.00259 0.00975
C3 -0.00162 0.00567 0.00454
C4 0.00268 -0.00391 -0.00526
C5 -0.00302 0.00169 0.00325
C6 -0.00031 -0.00018 0.00010
C7 -0.00540 0.00140 0.00722
C8 0.00648 -0.00300 -0.00973
C9 0.00153 0.00029 0.00080
C10 0.00236 0.00155 -0.00018
C11 0.00079 -0.00074 -0.00073
C12 0.00072 0.00174 -0.00060
Na1 -0.00034 0.00010 0.00074
Na2 0.00146 -0.00016 -0.00133
Na3 -0.00002 -0.00028 0.00077
Na4 -0.00066 -0.00166 0.00085
Na5 0.00131 -0.00049 -0.00159
Na6 0.00563 -0.00013 -0.00005
Na7 -0.01751 0.00168 -0.00093
Na8 0.00061 0.00204 0.00186
Na9 -0.00062 0.00014 -0.00004
Cu1 0.00005 -0.00075 -0.00154
Cu2 0.00061 -0.00105 0.00022
Cu3 -0.00117 0.00037 0.00011
Cu4 0.00002 0.00064 -0.00034
Cu5 0.00015 0.00075 -0.00106
Cu6 -0.00004 -0.00103 0.00095
Cu7 0.00023 -0.00061 -0.00011
Cu8 -0.00019 0.00061 0.00033
Cu9 0.00016 0.00036 -0.00079
Cu10 0.00062 -0.00049 0.00038
Cu11 0.00028 0.00017 0.00091
Cu12 -0.00011 -0.00025 0.00017
Ga1 -0.00085 0.00022 0.00103
Ga2 0.00291 -0.00077 -0.00191
Ga3 -0.00190 -0.00198 -0.00062
Ga4 -0.00188 0.00105 0.00122
Ga5 0.00190 -0.00007 -0.00095
Ga6 0.00038 -0.00033 -0.00036
Ga7 0.00091 0.00026 0.00164
Ga8 0.00041 0.00255 -0.00003
Ga9 -0.00024 -0.00043 -0.00022
In1 0.00070 0.00082 -0.00012
In2 -0.00039 0.00064 0.00125
In3 -0.00256 -0.00050 0.00012
In4 0.00015 0.00022 -0.00110
In5 0.00054 -0.00058 -0.00049
In6 -0.00052 -0.00079 -0.00068
In7 0.00115 0.00107 0.00144
In8 -0.00119 -0.00082 -0.00009
In9 -0.00010 0.00069 0.00055

Na7 moved by -0.01500 -0.00001 0.00003
Li1 -0.00207 -0.00303 0.00317
Li2 0.00120 0.00032 0.00175
Li3 -0.00073 0.00011 0.00127
Li4 0.00008 0.00305 0.00431
Li5 -0.00139 0.00345 -0.00489
Li6 0.00062 0.00063 -0.00067
Li7 -0.00145 0.00203 0.00146
Li8 0.00001 -0.00069 0.00075
Li9 -0.00039 0.00003 0.00154
C1 0.03528 -0.00146 -0.00990
C2 -0.03708 0.00123 0.00916
C3 -0.00089 0.00515 0.00447
C4 -0.00323 -0.00305 -0.00544
C5 0.00308 -0.00090 -0.00073
C6 -0.00244 -0.00104 0.00193
C7 -0.00517 0.00146 0.00720
C8 0.00658 -0.00353 -0.00981
C9 -0.00327 -0.00093 -0.00014
C10 0.00128 0.00098 0.00029
C11 0.00084 -0.00066 -0.00044
C12 0.00107 0.00166 -0.00058
Na1 0.00093 -0.00050 0.00021
Na2 -0.00082 0.00054 -0.00127
Na3 0.00005 -0.00036 0.00075
Na4 -0.00073 -0.00173 0.00095
Na5 -0.00045 -0.00001 -0.00133
Na6 -0.00441 0.00043 -0.00041
Na7 0.01711 -0.00161 -0.00102
Na8 -0.00190 -0.00066 -0.00336
Na9 0.00102 -0.00073 0.00071
Cu1 0.00004 -0.00081 -0.00155
Cu2 0.00051 -0.00104 0.00024
Cu3 -0.00115 0.00028 0.00009
Cu4 -0.00033 0.00064 -0.00038
Cu5 0.00013 0.00069 -0.00084
Cu6 -0.00012 -0.00101 0.00093
Cu7 0.00021 -0.00058 -0.00014
Cu8 -0.00013 0.00065 0.00035
Cu9 0.00009 0.00034 -0.00073
Cu10 0.00054 -0.00051 0.00046
Cu11 0.00040 0.00018 0.00096
Cu12 -0.00012 -0.00027 0.00016
Ga1 -0.00123 0.00020 0.00026
Ga2 0.00293 -0.00082 -0.00188
Ga3 -0.00187 -0.00182 -0.00061
Ga4 -0.00202 0.00105 0.00100
Ga5 0.00210 -0.00005 -0.00098
Ga6 0.00028 -0.00058 -0.00004
Ga7 -0.00135 0.00102 0.00165
Ga8 0.00034 0.00254 0.00013
Ga9 -0.00025 -0.00045 -0.00019
In1 0.00068 0.00081 -0.00009
In2 -0.00044 0.00064 0.00127
In3 -0.00261 -0.00054 -0.00001
In4 0.00041 0.00014 -0.00121
In5 0.00055 -0.00058 -0.00052
In6 -0.00055 -0.00104 -0.00089
In7 0.00095 0.00101 0.00204
In8 -0.00062 -0.00092 -0.00012
In9 -0.00010 0.00064 0.00056

Na7 moved by -0.00302 0.01469 0.00001
Li1 0.00354 -0.00088 -0.00355
Li2 0.00116 0.00029 0.00182
Li3 -0.00072 0.00010 0.00136
Li4 -0.00307 0.00195 0.00689
Li5 -0.00566 0.00379 -0.00859
Li6 -0.00127 0.00301 -0.00074
Li7 -0.00151 0.00221 0.00140
Li8 0.00150 0.00109 0.00052
Li9 -0.00035 0.00030 0.00151
C1 0.03636 -0.00558 -0.00895
C2 -0.03728 -0.00327 0.00993
C3 -0.00092 0.00699 0.00489
C4 -0.00129 -0.00141 -0.00481
C5 0.00162 0.00373 -0.00057
C6 -0.00062 0.00195 0.00238
C7 -0.00551 0.00123 0.00687
C8 0.00703 -0.00438 -0.01016
C9 0.00191 0.00784 0.00084
C10 -0.00121 -0.00210 0.00074
C11 0.00129 -0.00157 -0.00040
C12 0.00063 0.00161 0.00010
Na1 0.00056 0.00241 0.00378
Na2 -0.00012 0.00230 -0.00136
Na3 0.00002 -0.00041 0.00049
Na4 -0.00069 -0.00181 0.00070
Na5 -0.00003 0.00157 -0.00126
Na6 -0.00019 -0.00105 -0.00031
Na7 0.00490 -0.02436 -0.00248
Na8 0.00091 0.00025 0.00153
Na9 0.00053 0.00299 -0.00302
Cu1 0.00006 -0.00068 -0.00143
Cu2 0.00058 -0.00104 0.00030
Cu3 -0.00112 0.00029 0.00006
Cu4 -0.00019 0.00062 -0.00040
Cu5 0.00015 0.00067 -0.00102
Cu6 -0.00009 -0.00098 0.00093
Cu7 0.00022 -0.00060 -0.00012
Cu8 -0.00018 0.00072 0.00030
Cu9 0.00013 0.00034 -0.00073
Cu10 0.00060 -0.00050 0.00045
Cu11 0.00039 0.00018 0.00085
Cu12 -0.00010 -0.00025 0.00024
Ga1 -0.00111 0.00033 0.00094
Ga2 0.00294 -0.00080 -0.00196
Ga3 -0.00188 -0.00195 -0.00060
Ga4 -0.00197 0.00111 0.00110
Ga5 0.00209 0.00000 -0.00087
Ga6 0.00043 -0.00050 0.00005
Ga7 -0.00087 0.00222 0.00181
Ga8 0.00040 0.00250 0.00020
Ga9 -0.00025 -0.00039 -0.00027
In1 0.00064 0.00077 -0.00006
In2 -0.00043 0.00069 0.00121
In3 -0.00253 -0.00064 0.00000
In4 0.00037 -0.00004 -0.00134
In5 0.00052 -0.00062 -0.00052
In6 -0.00051 -0.00095 -0.00099
In7 0.00117 0.00117 0.00144
In8 -0.00082 -0.00119 0.00017
In9 -0.00017 0.00072 0.00054

Na7 moved by 0.00302 -0.01469 -0.00001
Li1 -0.00221 -0.00063 0.00262
Li2 0.00119 0.00033 0.00165
Li3 -0.00074 0.00008 0.00117
Li4 0.00574 -0.00304 -0.00822
Li5 0.00417 -0.00478 0.00722
Li6 0.00179 -0.00171 -0.00053
Li7 -0.00135 0.00181 0.00154
Li8 -0.00113 -0.00207 0.00109
Li9 -0.00048 -0.00028 0.00156
C1 0.03548 0.00527 -0.01063
C2 -0.03519 0.00195 0.00897
C3 -0.00158 0.00383 0.00413
C4 0.00072 -0.00552 -0.00591
C5 -0.00194 -0.00295 0.00317
C6 -0.00163 -0.00324 -0.00023
C7 -0.00506 0.00163 0.00755
C8 0.00602 -0.00216 -0.00937
C9 -0.00370 -0.00945 -0.00043
C10 0.00486 0.00464 -0.00063
C11 0.00035 0.00016 -0.00075
C12 0.00116 0.00180 -0.00129
Na1 0.00004 -0.00275 -0.00276
Na2 0.00078 -0.00189 -0.00124
Na3 0.00001 -0.00024 0.00103
Na4 -0.00070 -0.00159 0.00111
Na5 0.00087 -0.00209 -0.00166
Na6 0.00141 0.00135 -0.00028
Na7 -0.00531 0.02540 0.00068
Na8 -0.00222 0.00117 -0.00300
Na9 -0.00015 -0.00364 0.00376
Cu1 0.00003 -0.00088 -0.00167
Cu2 0.00054 -0.00104 0.00017
Cu3 -0.00120 0.00036 0.00014
Cu4 -0.00012 0.00066 -0.00031
Cu5 0.00012 0.00078 -0.00088
Cu6 -0.00008 -0.00106 0.00096
Cu7 0.00021 -0.00059 -0.00013
Cu8 -0.00015 0.00054 0.00037
Cu9 0.00012 0.00037 -0.00079
Cu10 0.00056 -0.00050 0.00039
Cu11 0.00029 0.00016 0.00102
Cu12 -0.00013 -0.00027 0.00009
Ga1 -0.00096 0.00009 0.00034
Ga2 0.00290 -0.00079 -0.00184
Ga3 -0.00188 -0.00186 -0.00063
Ga4 -0.00194 0.00099 0.00112
Ga5 0.00191 -0.00012 -0.00106
Ga6 0.00023 -0.00041 -0.00045
Ga7 0.00043 -0.00094 0.00148
Ga8 0.00034 0.00259 -0.00011
Ga9 -0.00024 -0.00048 -0.00014
In1 0.00075 0.00085 -0.00016
In2 -0.00040 0.00059 0.00131
In3 -0.00263 -0.00041 0.00011
In4 0.00019 0.00041 -0.00097
In5 0.00057 -0.00054 -0.00049
In6 -0.00056 -0.00087 -0.00057
In7 0.00093 0.00091 0.00203
In8 -0.00100 -0.00055 -0.00038
In9 -0.00003 0.00061 0.00058

Na7 moved by -0.00187 -0.00097 0.01485
Li1 -0.00381 -0.00425 0.00248
Li2 0.00135 0.00077 0.00313
Li3 -0.00083 0.00006 0.00192
Li4 -0.00361 0.00607 0.00441
Li5 0.00417 -0.00691 0.00315
Li6 0.00034 0.00069 -0.00026
Li7 -0.00141 0.00193 0.00236
Li8 0.00012 -0.00059 0.00107
Li9 -0.00033 0.00009 0.00238
C1 0.03600 0.00058 -0.00766
C2 -0.03611 0.00105 0.01041
C3 -0.00152 0.00324 0.00238
C4 -0.00001 -0.00032 -0.00578
C5 0.00090 -0.00246 0.00429
C6 -0.00134 0.00141 0.00521
C7 -0.00552 0.00140 0.00636
C8 0.00691 -0.00421 -0.01053
C9 -0.00034 -0.00040 0.00572
C10 0.00089 0.00084 -0.00011
C11 0.00031 -0.00041 -0.00134
C12 0.00139 0.00267 -0.00169
Na1 0.00043 0.00185 0.00070
Na2 0.00014 0.00036 -0.00242
Na3 0.00060 -0.00101 0.00235
Na4 -0.00142 -0.00218 0.00254
Na5 0.00037 -0.00042 -0.00259
Na6 0.00019 0.00032 0.00020
Na7 0.00171 -0.00007 -0.03500
Na8 0.00186 0.00318 0.00161
Na9 0.00013 -0.00338 0.00087
Cu1 0.00003 -0.00091 -0.00171
Cu2 0.00047 -0.00105 -0.00003
Cu3 -0.00115 0.00027 -0.00009
Cu4 -0.00023 0.00064 -0.00066
Cu5 0.00013 0.00078 -0.00101
Cu6 -0.00010 -0.00115 0.00071
Cu7 0.00020 -0.00059 -0.00009
Cu8 -0.00016 0.00072 0.00016
Cu9 0.00015 0.00027 -0.00069
Cu10 0.00053 -0.00049 0.00015
Cu11 0.00033 0.00010 0.00075
Cu12 -0.00005 -0.00028 0.00000
Ga1 -0.00099 0.00035 0.00036
Ga2 0.00288 -0.00088 -0.00199
Ga3 -0.00186 -0.00183 -0.00059
Ga4 -0.00189 0.00092 0.00091
Ga5 0.00205 -0.00009 -0.00084
Ga6 0.00033 -0.00033 -0.00073
Ga7 -0.00036 0.00112 0.01045
Ga8 0.00032 0.00253 -0.00058
Ga9 -0.00031 -0.00039 -0.00007
In1 0.00071 0.00077 -0.00018
In2 -0.00050 0.00065 0.00094
In3 -0.00270 -0.00038 -0.00028
In4 0.00035 0.00011 -0.00111
In5 0.00067 -0.00063 -0.00074
In6 -0.00046 -0.00104 -0.00105
In7 0.00101 0.00100 0.00163
In8 -0.00097 -0.00068 -0.00005
In9 -0.00002 0.00060 0.00014

Na7 moved by 0.00187 0.00097 -0.01485
Li1 0.00519 0.00284 -0.00343
Li2 0.00101 -0.00016 0.00033
Li3 -0.00063 0.00012 0.00061
Li4 0.00632 -0.00729 -0.00568
Li5 -0.00565 0.00597 -0.00439
Li6 0.00018 0.00060 -0.00099
Li7 -0.00145 0.00210 0.00059
Li8 0.00025 -0.00040 0.00056
Li9 -0.00050 -0.00008 0.00069
C1 0.03581 -0.00091 -0.01192
C2 -0.03632 -0.00240 0.00847
C3 -0.00100 0.00758 0.00665
C4 -0.00051 -0.00656 -0.00546
C5 -0.00122 0.00329 -0.00173
C6 -0.00083 -0.00274 -0.00305
C7 -0.00504 0.00146 0.00806
C8 0.00614 -0.00232 -0.00901
C9 -0.00143 -0.00027 -0.00508
C10 0.00276 0.00168 0.00022
C11 0.00132 -0.00099 0.00017
C12 0.00040 0.00074 0.00049
Na1 0.00016 -0.00220 0.00027
Na2 0.00049 0.00005 -0.00018
Na3 -0.00057 0.00037 -0.00083
Na4 0.00004 -0.00121 -0.00074
Na5 0.00049 -0.00012 -0.00034
Na6 0.00101 -0.00001 -0.00077
Na7 -0.00236 0.00021 0.03285
Na8 -0.00321 -0.00181 -0.00308
Na9 0.00027 0.00273 -0.00019
Cu1 0.00006 -0.00065 -0.00139
Cu2 0.00064 -0.00104 0.00050
Cu3 -0.00117 0.00038 0.00029
Cu4 -0.00008 0.00063 -0.00006
Cu5 0.00014 0.00066 -0.00089
Cu6 -0.00007 -0.00089 0.00118
Cu7 0.00024 -0.00059 -0.00016
Cu8 -0.00016 0.00054 0.00052
Cu9 0.00010 0.00043 -0.00083
Cu10 0.00064 -0.00051 0.00069
Cu11 0.00035 0.00025 0.00112
Cu12 -0.00018 -0.00024 0.00034
Ga1 -0.00108 0.00007 0.00093
Ga2 0.00295 -0.00071 -0.00180
Ga3 -0.00190 -0.00198 -0.00064
Ga4 -0.00201 0.00119 0.00131
Ga5 0.00194 -0.00004 -0.00109
Ga6 0.00034 -0.00059 0.00033
Ga7 -0.00007 0.00018 -0.00667
Ga8 0.00043 0.00255 0.00068
Ga9 -0.00018 -0.00048 -0.00034
In1 0.00067 0.00086 -0.00003
In2 -0.00033 0.00064 0.00158
In3 -0.00247 -0.00066 0.00039
In4 0.00021 0.00026 -0.00119
In5 0.00042 -0.00052 -0.00027
In6 -0.00061 -0.00078 -0.00051
In7 0.00109 0.00108 0.00184
In8 -0.00083 -0.00106 -0.00016
In9 -0.00018 0.00073 0.00098

Na8 moved by 0.01500 0.00001 -0.00003
Li1 0.00237 -0.00121 0.00016
Li2 0.00137 0.00017 -0.00025
Li3 -0.00072 0.00024 0.00249
Li4 0.01500 -0.00026 -0.00064
Li5 -0.00196 0.00020 -0.00001
Li6 0.00203 0.00005 -0.00113
Li7 -0.00204 0.00221 0.00175
Li8 -0.00126 -0.00010 0.00004
Li9 0.00054 0.00017 0.00174
C1 0.03576 0.00002 -0.00984
C2 -0.03632 -0.00075 0.00951
C3 0.00626 0.01091 0.00245
C4 0.00179 -0.00379 -0.00829
C5 0.00010 -0.00087 0.00052
C6 0.00264 -0.00128 -0.00030
C7 -0.00097 0.00409 0.00823
C8 0.00765 -0.00145 -0.00836
C9 0.00016 -0.00226 0.00133
C10 0.00568 0.00081 0.00174
C11 0.00076 -0.00064 -0.00034
C12 0.00074 0.00183 -0.00077
Na1 0.00033 -0.00024 0.00051
Na2 0.00152 0.00239 -0.00449
Na3 -0.00069 0.00024 0.00024
Na4 0.00063 -0.00211 0.00119
Na5 0.00031 -0.00130 -0.00142
Na6 0.00060 0.00021 -0.00088
Na7 0.00099 0.00197 0.00172
Na8 -0.04246 -0.00893 0.00218
Na9 0.00023 -0.00028 0.00110
Cu1 0.00004 -0.00080 -0.00153
Cu2 0.00052 -0.00105 0.00021
Cu3 -0.00116 0.00032 0.00012
Cu4 -0.00014 0.00066 -0.00043
Cu5 0.00015 0.00069 -0.00092
Cu6 -0.00009 -0.00104 0.00097
Cu7 0.00020 -0.00058 -0.00015
Cu8 -0.00015 0.00065 0.00033
Cu9 0.00012 0.00036 -0.00076
Cu10 0.00063 -0.00048 0.00040
Cu11 0.00032 0.00018 0.00094
Cu12 -0.00012 -0.00030 0.00020
Ga1 -0.00101 0.00024 0.00055
Ga2 0.00294 -0.00075 -0.00187
Ga3 -0.00191 -0.00194 -0.00061
Ga4 -0.00200 0.00108 0.00109
Ga5 0.00195 -0.00005 -0.00093
Ga6 0.00033 -0.00046 -0.00022
Ga7 -0.00020 0.00056 0.00171
Ga8 0.00067 0.00266 -0.00042
Ga9 -0.00021 -0.00049 -0.00019
In1 0.00071 0.00079 -0.00011
In2 -0.00035 0.00069 0.00125
In3 -0.00265 -0.00067 0.00004
In4 0.00026 0.00028 -0.00115
In5 0.00059 -0.00051 -0.00044
In6 -0.00051 -0.00089 -0.00075
In7 0.00103 0.00104 0.00172
In8 -0.00086 -0.00095 -0.00011
In9 -0.00013 0.00070 0.00072

Na8 moved by -0.01500 -0.00001 0.00003
Li1 -0.00105 -0.00025 -0.00108
Li2 0.00097 0.00045 0.00370
Li3 -0.00073 -0.00006 0.00004
Li4 -0.01235 -0.00084 -0.00051
Li5 0.00054 -0.00123 -0.00124
Li6 -0.00152 0.00123 -0.00012
Li7 -0.00081 0.00182 0.00119
Li8 0.00164 -0.00086 0.00157
Li9 -0.00137 -0.00016 0.00133
C1 0.03605 -0.00036 -0.00973
C2 -0.03611 -0.00060 0.00938
C3 -0.00834 0.00026 0.00633
C4 -0.00217 -0.00308 -0.00252
C5 -0.00057 0.00185 0.00224
C6 -0.00486 -0.00006 0.00250
C7 -0.00969 -0.00134 0.00618
C8 0.00519 -0.00530 -0.01128
C9 -0.00184 0.00144 -0.00053
C10 -0.00197 0.00171 -0.00159
C11 0.00087 -0.00076 -0.00083
C12 0.00105 0.00157 -0.00042
Na1 0.00026 -0.00014 0.00046
Na2 -0.00086 -0.00200 0.00192
Na3 0.00072 -0.00089 0.00129
Na4 -0.00202 -0.00127 0.00060
Na5 0.00055 0.00077 -0.00151
Na6 0.00062 0.00009 0.00031
Na7 -0.00152 -0.00173 -0.00396
Na8 0.04083 0.01022 -0.00370
Na9 0.00016 -0.00033 -0.00041
Cu1 0.00005 -0.00076 -0.00157
Cu2 0.00060 -0.00104 0.00025
Cu3 -0.00116 0.00033 0.00009
Cu4 -0.00017 0.00062 -0.00029
Cu5 0.00013 0.00075 -0.00098
Cu6 -0.00007 -0.00100 0.00091
Cu7 0.00024 -0.00060 -0.00010
Cu8 -0.00017 0.00061 0.00035
Cu9 0.00013 0.00035 -0.00076
Cu10 0.00053 -0.00053 0.00044
Cu11 0.00036 0.00017 0.00092
Cu12 -0.00010 -0.00022 0.00014
Ga1 -0.00106 0.00018 0.00074
Ga2 0.00290 -0.00084 -0.00192
Ga3 -0.00186 -0.00187 -0.00062
Ga4 -0.00191 0.00102 0.00112
Ga5 0.00204 -0.00008 -0.00100
Ga6 0.00033 -0.00045 -0.00019
Ga7 -0.00024 0.00072 0.00162
Ga8 0.00007 0.00242 0.00052
Ga9 -0.00028 -0.00039 -0.00022
In1 0.00068 0.00083 -0.00010
In2 -0.00048 0.00060 0.00127
In3 -0.00251 -0.00037 0.00007
In4 0.00030 0.00008 -0.00115
In5 0.00051 -0.00065 -0.00058
In6 -0.00055 -0.00093 -0.00081
In7 0.00107 0.00104 0.00175
In8 -0.00095 -0.00080 -0.00010
In9 -0.00008 0.00063 0.00040

Na8 moved by -0.00302 0.01469 0.00001
Li1 -0.00007 0.00145 -0.00017
Li2 0.00079 -0.00056 0.00196
Li3 -0.00057 -0.00016 0.00250
Li4 -0.00218 -0.00498 -0.00027
Li5 0.00052 0.00407 0.00041
Li6 -0.00042 0.00284 -0.00098
Li7 -0.00183 0.00323 0.00237
Li8 0.00111 0.00498 0.00018
Li9 -0.00007 0.00102 0.00244
C1 0.03575 -0.00187 -0.00982
C2 -0.03627 -0.00246 0.00953
C3 0.00239 0.00984 0.00258
C4 -0.00007 -0.00248 -0.00548
C5 -0.00158 0.00609 0.00317
C6 -0.00276 -0.00033 0.00100
C7 -0.00332 0.00471 0.00682
C8 0.00826 0.00058 -0.00850
C9 -0.00268 0.00543 -0.00186
C10 0.00037 0.00173 -0.00019
C11 0.00076 -0.00275 -0.00109
C12 0.00163 -0.00080 -0.00024
Na1 0.00026 -0.00006 0.00048
Na2 0.00191 -0.00020 -0.00403
Na3 0.00032 0.00136 -0.00094
Na4 -0.00122 -0.00068 -0.00068
Na5 0.00036 0.00167 -0.00150
Na6 0.00062 0.00002 0.00082
Na7 0.00081 -0.00046 0.00092
Na8 -0.00156 -0.03045 0.00089
Na9 0.00015 -0.00041 -0.00076
Cu1 0.00003 -0.00075 -0.00156
Cu2 0.00055 -0.00112 0.00006
Cu3 -0.00118 0.00031 0.00004
Cu4 -0.00021 0.00060 -0.00034
Cu5 0.00014 0.00070 -0.00101
Cu6 -0.00008 -0.00110 0.00094
Cu7 0.00024 -0.00058 -0.00013
Cu8 -0.00014 0.00065 0.00039
Cu9 0.00015 0.00029 -0.00079
Cu10 0.00062 -0.00053 0.00058
Cu11 0.00035 0.00016 0.00087
Cu12 -0.00010 -0.00026 0.00017
Ga1 -0.00105 0.00018 0.00078
Ga2 0.00293 -0.00067 -0.00202
Ga3 -0.00184 -0.00185 -0.00058
Ga4 -0.00193 0.00107 0.00103
Ga5 0.00206 -0.00012 -0.00098
Ga6 0.00035 -0.00044 -0.00015
Ga7 -0.00030 0.00076 0.00154
Ga8 0.00032 0.00275 0.00113
Ga9 -0.00029 -0.00043 -0.00015
In1 0.00065 0.00083 -0.00009
In2 -0.00044 0.00066 0.00130
In3 -0.00270 -0.00072 -0.00003
In4 0.00031 0.00004 -0.00121
In5 0.00053 -0.00066 -0.00044
In6 -0.00053 -0.00094 -0.00086
In7 0.00107 0.00101 0.00174
In8 -0.00095 -0.00072 -0.00006
In9 0.00001 0.00049 0.00008

Na8 moved by 0.00302 -0.01469 -0.00001
Li1 0.00137 -0.00291 -0.00075
Li2 0.00156 0.00117 0.00152
Li3 -0.00088 0.00035 0.00004
Li4 0.00480 0.00389 -0.00097
Li5 -0.00190 -0.00501 -0.00163
Li6 0.00096 -0.00156 -0.00027
Li7 -0.00103 0.00079 0.00056
Li8 -0.00077 -0.00607 0.00146
Li9 -0.00075 -0.00100 0.00063
C1 0.03606 0.00152 -0.00976
C2 -0.03616 0.00112 0.00937
C3 -0.00485 0.00098 0.00643
C4 -0.00042 -0.00442 -0.00526
C5 0.00113 -0.00512 -0.00040
C6 0.00046 -0.00089 0.00132
C7 -0.00739 -0.00202 0.00753
C8 0.00469 -0.00720 -0.01110
C9 0.00096 -0.00624 0.00267
C10 0.00344 0.00065 0.00047
C11 0.00087 0.00136 -0.00007
C12 0.00017 0.00417 -0.00094
Na1 0.00033 -0.00031 0.00049
Na2 -0.00127 0.00064 0.00143
Na3 -0.00027 -0.00199 0.00243
Na4 -0.00019 -0.00271 0.00246
Na5 0.00050 -0.00220 -0.00141
Na6 0.00060 0.00028 -0.00139
Na7 -0.00134 0.00066 -0.00319
Na8 0.00039 0.03206 -0.00287
Na9 0.00024 -0.00019 0.00145
Cu1 0.00006 -0.00081 -0.00154
Cu2 0.00057 -0.00097 0.00041
Cu3 -0.00115 0.00035 0.00016
Cu4 -0.00011 0.00067 -0.00038
Cu5 0.00013 0.00074 -0.00090
Cu6 -0.00009 -0.00094 0.00094
Cu7 0.00020 -0.00060 -0.00012
Cu8 -0.00019 0.00061 0.00029
Cu9 0.00010 0.00041 -0.00073
Cu10 0.00055 -0.00047 0.00026
Cu11 0.00033 0.00019 0.00100
Cu12 -0.00012 -0.00026 0.00017
Ga1 -0.00102 0.00024 0.00051
Ga2 0.00291 -0.00092 -0.00178
Ga3 -0.00193 -0.00196 -0.00065
Ga4 -0.00198 0.00103 0.00119
Ga5 0.00194 -0.00001 -0.00095
Ga6 0.00031 -0.00047 -0.00026
Ga7 -0.00014 0.00052 0.00179
Ga8 0.00043 0.00234 -0.00103
Ga9 -0.00020 -0.00045 -0.00026
In1 0.00073 0.00079 -0.00012
In2 -0.00039 0.00062 0.00122
In3 -0.00246 -0.00032 0.00014
In4 0.00025 0.00033 -0.00110
In5 0.00057 -0.00049 -0.00058
In6 -0.00053 -0.00088 -0.00070
In7 0.00103 0.00108 0.00173
In8 -0.00085 -0.00102 -0.00014
In9 -0.00022 0.00084 0.00103

Na8 moved by -0.00187 -0.00097 0.01485
Li1 -0.00032 -0.00048 -0.00229
Li2 -0.00034 -0.00015 0.00467
Li3 -0.00015 0.00068 0.00239
Li4 0.00007 -0.00002 -0.00420
Li5 0.00001 -0.00029 -0.00234
Li6 0.00112 -0.00015 -0.00219
Li7 -0.00160 0.00258 0.00146
Li8 -0.00044 -0.00165 -0.00085
Li9 -0.00043 0.00023 0.00151
C1 0.03579 0.00011 -0.01021
C2 -0.03617 -0.00067 0.01011
C3 -0.00614 0.00215 0.00688
C4 -0.00170 -0.00416 -0.00056
C5 -0.00068 0.00247 0.00567
C6 -0.00356 -0.00132 0.00355
C7 -0.00456 0.00201 0.00891
C8 0.00731 -0.00220 -0.00649
C9 0.00032 -0.00348 0.00460
C10 0.00366 0.00188 0.00280
C11 0.00051 -0.00065 0.00013
C12 0.00106 0.00216 0.00051
Na1 0.00032 -0.00016 0.00111
Na2 -0.00323 -0.00369 0.00295
Na3 -0.00002 -0.00167 0.00147
Na4 -0.00061 -0.00259 0.00139
Na5 0.00038 -0.00032 -0.00069
Na6 0.00048 0.00029 0.00132
Na7 0.00210 0.00272 0.00120
Na8 0.00786 0.00653 -0.02944
Na9 0.00031 -0.00044 0.00200
Cu1 -0.00003 -0.00080 -0.00154
Cu2 0.00053 -0.00103 0.00010
Cu3 -0.00111 0.00032 -0.00011
Cu4 -0.00014 0.00065 -0.00059
Cu5 0.00015 0.00079 -0.00098
Cu6 -0.00008 -0.00104 0.00084
Cu7 0.00025 -0.00053 0.00000
Cu8 -0.00017 0.00065 0.00014
Cu9 0.00007 0.00035 -0.00058
Cu10 0.00053 -0.00038 0.00006
Cu11 0.00032 0.00012 0.00079
Cu12 -0.00011 -0.00032 0.00006
Ga1 -0.00108 0.00028 0.00039
Ga2 0.00289 -0.00080 -0.00191
Ga3 -0.00200 -0.00191 -0.00085
Ga4 -0.00199 0.00107 0.00105
Ga5 0.00187 -0.00001 -0.00080
Ga6 0.00035 -0.00036 -0.00038
Ga7 -0.00017 0.00056 0.00144
Ga8 0.00037 0.00282 -0.00175
Ga9 -0.00024 -0.00047 -0.00011
In1 0.00086 0.00088 -0.00025
In2 -0.00041 0.00068 0.00102
In3 -0.00265 -0.00059 0.00006
In4 0.00040 0.00013 -0.00148
In5 0.00060 -0.00052 -0.00070
In6 -0.00045 -0.00099 -0.00080
In7 0.00101 0.00109 0.00162
In8 -0.00090 -0.00077 -0.00045
In9 -0.00003 0.00045 0.00022

Na8 moved by 0.00187 0.00097 -0.01485
Li1 0.00163 -0.00099 0.00135
Li2 0.00274 0.00078 -0.00126
Li3 -0.00131 -0.00052 0.00013
Li4 0.00254 -0.00107 0.00294
Li5 -0.00143 -0.00075 0.00109
Li6 -0.00061 0.00145 0.00092
Li7 -0.00125 0.00144 0.00150
Li8 0.00081 0.00069 0.00245
Li9 -0.00040 -0.00021 0.00157
C1 0.03603 -0.00046 -0.00936
C2 -0.03626 -0.00068 0.00880
C3 0.00392 0.00888 0.00203
C4 0.00116 -0.00281 -0.01017
C5 0.00017 -0.00145 -0.00287
C6 0.00128 0.00006 -0.00128
C7 -0.00605 0.00082 0.00549
C8 0.00577 -0.00433 -0.01303
C9 -0.00197 0.00264 -0.00377
C10 0.00012 0.00055 -0.00257
C11 0.00112 -0.00076 -0.00131
C12 0.00073 0.00125 -0.00170
Na1 0.00027 -0.00022 -0.00014
Na2 0.00379 0.00403 -0.00550
Na3 0.00006 0.00104 0.00006
Na4 -0.00078 -0.00080 0.00042
Na5 0.00048 -0.00021 -0.00223
Na6 0.00074 0.00002 -0.00189
Na7 -0.00258 -0.00247 -0.00346
Na8 -0.00946 -0.00526 0.02755
Na9 0.00009 -0.00016 -0.00131
Cu1 0.00013 -0.00076 -0.00156
Cu2 0.00059 -0.00106 0.00037
Cu3 -0.00121 0.00034 0.00032
Cu4 -0.00018 0.00063 -0.00012
Cu5 0.00013 0.00066 -0.00092
Cu6 -0.00009 -0.00101 0.00104
Cu7 0.00018 -0.00066 -0.00025
Cu8 -0.00016 0.00060 0.00054
Cu9 0.00018 0.00035 -0.00094
Cu10 0.00064 -0.00063 0.00079
Cu11 0.00036 0.00023 0.00107
Cu12 -0.00011 -0.00020 0.00027
Ga1 -0.00099 0.00014 0.00090
Ga2 0.00294 -0.00079 -0.00189
Ga3 -0.00176 -0.00190 -0.00038
Ga4 -0.00192 0.00103 0.00116
Ga5 0.00213 -0.00011 -0.00113
Ga6 0.00031 -0.00055 -0.00002
Ga7 -0.00028 0.00073 0.00189
Ga8 0.00038 0.00226 0.00188
Ga9 -0.00026 -0.00040 -0.00029
In1 0.00052 0.00074 0.00003
In2 -0.00042 0.00060 0.00150
In3 -0.00252 -0.00045 0.00004
In4 0.00016 0.00024 -0.00082
In5 0.00050 -0.00064 -0.00031
In6 -0.00062 -0.00083 -0.00076
In7 0.00109 0.00099 0.00185
In8 -0.00091 -0.00097 0.00024
In9 -0.00018 0.00089 0.00090

Na9 moved by 0.01500 0.00001 -0.00003
Li1 0.00077 -0.00081 -0.00053
Li2 0.00119 0.00028 0.00167
Li3 -0.00072 0.00008 0.00123
Li4 0.00127 -0.00063 -0.00079
Li5 -0.00079 -0.00059 -0.00072
Li6 0.00008 0.00075 -0.00103
Li7 -0.00140 0.00201 0.00144
Li8 0.00034 -0.00040 0.00087
Li9 -0.00045 0.00001 0.00153
C1 0.03578 0.00051 -0.00920
C2 -0.03637 -0.00078 0.00940
C3 -0.00126 0.00546 0.00451
C4 -0.00027 -0.00344 -0.00531
C5 -0.00038 0.00050 0.00141
C6 -0.00124 -0.00057 0.00097
C7 -0.00532 0.00141 0.00718
C8 0.00664 -0.00328 -0.00969
C9 0.00025 -0.00083 0.00132
C10 0.00278 0.00135 -0.00029
C11 0.00090 -0.00076 -0.00058
C12 0.00085 0.00168 -0.00058
Na1 0.00081 -0.00109 0.00077
Na2 0.00473 0.00040 -0.00194
Na3 0.00001 -0.00030 0.00075
Na4 -0.00069 -0.00169 0.00088
Na5 -0.00002 0.00031 -0.00116
Na6 0.00145 -0.00030 -0.00034
Na7 -0.00108 0.00029 -0.00129
Na8 -0.00062 0.00066 -0.00063
Na9 -0.01686 0.00039 0.00073
Cu1 -0.00005 -0.00079 -0.00170
Cu2 0.00061 -0.00102 0.00014
Cu3 -0.00128 0.00032 0.00019
Cu4 -0.00021 0.00074 -0.00022
Cu5 0.00018 0.00073 -0.00105
Cu6 -0.00006 -0.00113 0.00096
Cu7 0.00021 -0.00057 -0.00013
Cu8 -0.00048 0.00062 0.00032
Cu9 0.00024 0.00028 -0.00090
Cu10 0.00055 -0.00054 0.00032
Cu11 0.00042 0.00020 0.00075
Cu12 -0.00015 -0.00026 0.00019
Ga1 -0.00106 0.00020 0.00080
Ga2 0.00285 -0.00076 -0.00189
Ga3 -0.00201 -0.00194 -0.00118
Ga4 -0.00200 0.00115 0.00117
Ga5 0.00189 -0.00013 -0.00093
Ga6 0.00044 -0.00038 -0.00025
Ga7 0.00003 0.00096 0.00209
Ga8 0.00038 0.00252 -0.00011
Ga9 -0.00019 -0.00043 -0.00026
In1 0.00036 -0.00068 0.00199
In2 -0.00041 0.00062 0.00129
In3 -0.00252 -0.00051 -0.00001
In4 0.00034 0.00129 -0.00165
In5 0.00044 -0.00067 -0.00044
In6 -0.00068 -0.00055 -0.00015
In7 0.00131 -0.00009 -0.00063
In8 0.01063 -0.00048 -0.00012
In9 -0.00012 0.00067 0.00064

Na9 moved by -0.01500 -0.00001 0.00003
Li1 0.00055 -0.00065 -0.00041
Li2 0.00117 0.00033 0.00179
Li3 -0.00073 0.00010 0.00130
Li4 0.00135 -0.00047 -0.00044
Li5 -0.00062 -0.00042 -0.00053
Li6 0.00042 0.00054 -0.00023
Li7 -0.00145 0.00201 0.00150
Li8 0.00004 -0.00058 0.00075
Li9 -0.00038 0.00000 0.00154
C1 0.03603 -0.00085 -0.01038
C2 -0.03606 -0.00057 0.00950
C3 -0.00125 0.00538 0.00450
C4 -0.00029 -0.00352 -0.00541
C5 0.00003 0.00034 0.00121
C6 -0.00094 -0.00077 0.00120
C7 -0.00525 0.00145 0.00724
C8 0.00642 -0.00325 -0.00984
C9 -0.00203 0.00014 -0.00059
C10 0.00088 0.00117 0.00040
C11 0.00073 -0.00064 -0.00058
C12 0.00094 0.00173 -0.00061
Na1 -0.00022 0.00070 0.00020
Na2 -0.00408 0.00000 -0.00074
Na3 0.00002 -0.00034 0.00077
Na4 -0.00069 -0.00171 0.00092
Na5 0.00089 -0.00082 -0.00176
Na6 -0.00023 0.00062 -0.00022
Na7 0.00055 -0.00009 -0.00096
Na8 -0.00069 0.00074 -0.00084
Na9 0.01728 -0.00091 -0.00034
Cu1 0.00014 -0.00077 -0.00140
Cu2 0.00051 -0.00107 0.00033
Cu3 -0.00105 0.00034 0.00001
Cu4 -0.00010 0.00053 -0.00050
Cu5 0.00010 0.00071 -0.00085
Cu6 -0.00011 -0.00092 0.00093
Cu7 0.00022 -0.00061 -0.00012
Cu8 0.00016 0.00063 0.00037
Cu9 0.00001 0.00042 -0.00062
Cu10 0.00062 -0.00046 0.00052
Cu11 0.00026 0.00015 0.00112
Cu12 -0.00007 -0.00026 0.00015
Ga1 -0.00101 0.00022 0.00049
Ga2 0.00298 -0.00083 -0.00190
Ga3 -0.00174 -0.00186 -0.00006
Ga4 -0.00191 0.00096 0.00105
Ga5 0.00210 0.00000 -0.00100
Ga6 0.00023 -0.00053 -0.00015
Ga7 -0.00048 0.00030 0.00123
Ga8 0.00036 0.00256 0.00021
Ga9 -0.00030 -0.00044 -0.00015
In1 0.00102 0.00231 -0.00221
In2 -0.00042 0.00066 0.00122
In3 -0.00265 -0.00053 0.00011
In4 0.00023 -0.00093 -0.00066
In5 0.00065 -0.00049 -0.00057
In6 -0.00039 -0.00127 -0.00142
In7 0.00080 0.00218 0.00412
In8 -0.01248 -0.00132 0.00017
In9 -0.00008 0.00066 0.00048

Na9 moved by -0.00302 0.01469 0.00001
Li1 0.00049 -0.00042 -0.00042
Li2 0.00114 0.00029 0.00174
Li3 -0.00075 0.00008 0.00129
Li4 0.00129 -0.00064 -0.00089
Li5 -0.00060 -0.00020 -0.00048
Li6 0.00031 0.00049 -0.00003
Li7 -0.00146 0.00201 0.00155
Li8 0.00012 -0.00056 0.00110
Li9 -0.00039 -0.00002 0.00159
C1 0.03622 -0.00146 -0.01075
C2 -0.03592 -0.00071 0.00946
C3 -0.00124 0.00545 0.00448
C4 -0.00027 -0.00367 -0.00529
C5 -0.00034 0.00022 0.00164
C6 -0.00083 -0.00114 0.00120
C7 -0.00528 0.00146 0.00718
C8 0.00648 -0.00310 -0.00983
C9 -0.00170 0.00085 0.00057
C10 0.00188 0.00294 -0.00091
C11 0.00070 -0.00066 -0.00066
C12 0.00098 0.00163 -0.00067
Na1 -0.00078 0.00135 0.00003
Na2 -0.00083 -0.00101 -0.00116
Na3 0.00001 -0.00029 0.00079
Na4 -0.00067 -0.00167 0.00091
Na5 0.00144 0.00260 0.00033
Na6 -0.00012 0.00116 -0.00001
Na7 0.00033 0.00350 -0.00388
Na8 -0.00064 0.00060 -0.00090
Na9 0.00427 -0.01519 0.00181
Cu1 0.00016 -0.00105 -0.00166
Cu2 0.00049 -0.00104 0.00002
Cu3 -0.00121 0.00030 0.00008
Cu4 -0.00011 0.00058 -0.00066
Cu5 0.00009 0.00078 -0.00108
Cu6 -0.00007 -0.00111 0.00095
Cu7 0.00015 -0.00060 -0.00004
Cu8 -0.00009 0.00066 0.00040
Cu9 0.00021 0.00038 -0.00074
Cu10 0.00056 -0.00059 0.00044
Cu11 0.00023 -0.00002 0.00111
Cu12 -0.00011 -0.00025 0.00007
Ga1 -0.00125 0.00016 0.00057
Ga2 0.00296 -0.00089 -0.00196
Ga3 -0.00175 -0.00179 -0.00068
Ga4 -0.00202 0.00094 0.00095
Ga5 0.00199 -0.00015 -0.00095
Ga6 0.00026 -0.00040 -0.00055
Ga7 0.00041 0.00430 0.00445
Ga8 0.00037 0.00259 0.00015
Ga9 -0.00031 -0.00041 -0.00006
In1 -0.00053 0.00178 -0.00297
In2 -0.00047 0.00057 0.00124
In3 -0.00273 -0.00041 0.00012
In4 0.00138 0.00261 -0.00233
In5 0.00065 -0.00060 -0.00052
In6 -0.00027 -0.00127 -0.00069
In7 0.00005 0.00164 0.00426
In8 -0.00291 -0.00125 -0.00041
In9 -0.00004 0.00066 0.00055

Na9 moved by 0.00302 -0.01469 -0.00001
Li1 0.00082 -0.00104 -0.00051
Li2 0.00121 0.00033 0.00172
Li3 -0.00070 0.00009 0.00124
Li4 0.00132 -0.00046 -0.00034
Li5 -0.00082 -0.00082 -0.00077
Li6 0.00020 0.00081 -0.00123
Li7 -0.00140 0.00202 0.00140
Li8 0.00025 -0.00041 0.00052
Li9 -0.00044 0.00004 0.00148
C1 0.03559 0.00114 -0.00880
C2 -0.03652 -0.00065 0.00944
C3 -0.00127 0.00539 0.00454
C4 -0.00030 -0.00329 -0.00542
C5 -0.00001 0.00063 0.00098
C6 -0.00135 -0.00021 0.00097
C7 -0.00529 0.00140 0.00724
C8 0.00658 -0.00344 -0.00971
C9 -0.00010 -0.00153 0.00015
C10 0.00179 -0.00043 0.00103
C11 0.00094 -0.00075 -0.00050
C12 0.00081 0.00178 -0.00051
Na1 0.00140 -0.00175 0.00095
Na2 0.00147 0.00142 -0.00143
Na3 0.00002 -0.00035 0.00073
Na4 -0.00071 -0.00172 0.00090
Na5 -0.00060 -0.00317 -0.00329
Na6 0.00132 -0.00084 -0.00054
Na7 -0.00083 -0.00323 0.00155
Na8 -0.00067 0.00079 -0.00057
Na9 -0.00389 0.01447 -0.00139
Cu1 -0.00007 -0.00051 -0.00143
Cu2 0.00063 -0.00105 0.00044
Cu3 -0.00111 0.00035 0.00012
Cu4 -0.00020 0.00069 -0.00007
Cu5 0.00019 0.00066 -0.00083
Cu6 -0.00010 -0.00094 0.00093
Cu7 0.00028 -0.00058 -0.00021
Cu8 -0.00024 0.00060 0.00028
Cu9 0.00004 0.00032 -0.00078
Cu10 0.00061 -0.00041 0.00041
Cu11 0.00045 0.00037 0.00075
Cu12 -0.00012 -0.00027 0.00026
Ga1 -0.00082 0.00026 0.00071
Ga2 0.00288 -0.00070 -0.00184
Ga3 -0.00202 -0.00202 -0.00054
Ga4 -0.00188 0.00116 0.00126
Ga5 0.00201 0.00002 -0.00098
Ga6 0.00041 -0.00050 0.00015
Ga7 -0.00083 -0.00281 -0.00100
Ga8 0.00037 0.00249 -0.00005
Ga9 -0.00019 -0.00046 -0.00035
In1 0.00194 -0.00017 0.00281
In2 -0.00036 0.00071 0.00128
In3 -0.00244 -0.00064 -0.00001
In4 -0.00086 -0.00235 0.00008
In5 0.00044 -0.00055 -0.00049
In6 -0.00080 -0.00056 -0.00087
In7 0.00203 0.00044 -0.00076
In8 0.00113 -0.00048 0.00019
In9 -0.00017 0.00067 0.00057

Na9 moved by -0.00187 -0.00097 0.01485
Li1 0.00058 -0.00068 0.00003
Li2 0.00124 0.00039 0.00239
Li3 -0.00078 -0.00002 0.00202
Li4 0.00006 -0.00168 0.00106
Li5 -0.00065 -0.00045 -0.00013
Li6 -0.00093 0.00216 0.00118
Li7 -0.00141 0.00204 0.00241
Li8 0.00112 0.00066 0.00214
Li9 -0.00033 0.00025 0.00252
C1 0.03625 -0.00180 -0.00930
C2 -0.03604 -0.00123 0.00944
C3 -0.00124 0.00609 0.00365
C4 -0.00028 -0.00320 -0.00664
C5 0.00017 0.00139 0.00120
C6 -0.00132 -0.00021 0.00147
C7 -0.00577 0.00138 0.00587
C8 0.00715 -0.00352 -0.01146
C9 0.00122 0.00140 0.01252
C10 -0.00052 -0.00173 0.00414
C11 0.00071 -0.00147 -0.00189
C12 0.00113 0.00166 -0.00151
Na1 0.00012 0.00004 -0.00069
Na2 -0.00054 0.00042 -0.00066
Na3 0.00003 -0.00034 0.00156
Na4 -0.00076 -0.00173 0.00169
Na5 0.00106 0.00238 -0.00196
Na6 0.00063 -0.00010 -0.00150
Na7 -0.00055 -0.00362 -0.00067
Na8 0.00009 -0.00025 0.00094
Na9 0.00281 0.00229 -0.03072
Cu1 -0.00020 -0.00054 -0.00190
Cu2 0.00061 -0.00101 0.00014
Cu3 -0.00095 0.00029 0.00008
Cu4 0.00002 0.00051 -0.00056
Cu5 0.00018 0.00065 -0.00103
Cu6 -0.00014 -0.00105 0.00101
Cu7 0.00026 -0.00066 -0.00019
Cu8 -0.00014 0.00058 0.00049
Cu9 0.00006 0.00029 -0.00077
Cu10 0.00052 -0.00052 0.00012
Cu11 0.00023 0.00023 0.00082
Cu12 -0.00006 -0.00016 0.00011
Ga1 -0.00101 0.00027 0.00080
Ga2 0.00280 -0.00088 -0.00187
Ga3 -0.00194 -0.00219 0.00023
Ga4 -0.00191 0.00120 0.00119
Ga5 0.00204 -0.00006 -0.00098
Ga6 0.00033 -0.00042 -0.00010
Ga7 0.00007 0.00297 0.00274
Ga8 0.00031 0.00261 -0.00037
Ga9 -0.00028 -0.00042 -0.00020
In1 0.00281 -0.00164 0.00357
In2 -0.00042 0.00069 0.00112
In3 -0.00245 -0.00060 -0.00020
In4 -0.00043 -0.00215 -0.00011
In5 0.00063 -0.00065 -0.00054
In6 -0.00001 -0.00067 -0.00010
In7 -0.00089 0.00349 0.00543
In8 -0.00323 -0.00132 0.00148
In9 -0.00006 0.00065 0.00023

Na9 moved by 0.00187 0.00097 -0.01485
Li1 0.00073 -0.00078 -0.00096
Li2 0.00111 0.00023 0.00106
Li3 -0.00067 0.00019 0.00051
Li4 0.00257 0.00059 -0.00231
Li5 -0.00077 -0.00056 -0.00112
Li6 0.00145 -0.00087 -0.00247
Li7 -0.00144 0.00198 0.00053
Li8 -0.00075 -0.00165 -0.00052
Li9 -0.00050 -0.00023 0.00054
C1 0.03556 0.00148 -0.01028
C2 -0.03639 -0.00012 0.00946
C3 -0.00126 0.00475 0.00537
C4 -0.00028 -0.00377 -0.00406
C5 -0.00052 -0.00054 0.00141
C6 -0.00086 -0.00114 0.00070
C7 -0.00480 0.00148 0.00856
C8 0.00589 -0.00301 -0.00806
C9 -0.00312 -0.00208 -0.01292
C10 0.00422 0.00432 -0.00440
C11 0.00092 0.00007 0.00073
C12 0.00066 0.00175 0.00033
Na1 0.00047 -0.00041 0.00166
Na2 0.00121 -0.00002 -0.00193
Na3 0.00000 -0.00030 -0.00005
Na4 -0.00062 -0.00166 0.00010
Na5 -0.00020 -0.00291 -0.00094
Na6 0.00060 0.00039 0.00094
Na7 0.00003 0.00387 -0.00159
Na8 -0.00140 0.00165 -0.00242
Na9 -0.00230 -0.00298 0.03261
Cu1 0.00029 -0.00101 -0.00120
Cu2 0.00051 -0.00108 0.00033
Cu3 -0.00137 0.00037 0.00012
Cu4 -0.00033 0.00076 -0.00017
Cu5 0.00010 0.00080 -0.00087
Cu6 -0.00003 -0.00100 0.00088
Cu7 0.00017 -0.00053 -0.00006
Cu8 -0.00018 0.00068 0.00019
Cu9 0.00020 0.00042 -0.00075
Cu10 0.00064 -0.00049 0.00072
Cu11 0.00045 0.00012 0.00105
Cu12 -0.00016 -0.00036 0.00023
Ga1 -0.00106 0.00015 0.00049
Ga2 0.00304 -0.00071 -0.00192
Ga3 -0.00182 -0.00162 -0.00145
Ga4 -0.00200 0.00090 0.00102
Ga5 0.00195 -0.00006 -0.00096
Ga6 0.00033 -0.00048 -0.00029
Ga7 -0.00051 -0.00168 0.00057
Ga8 0.00043 0.00247 0.00048
Ga9 -0.00021 -0.00046 -0.00021
In1 -0.00136 0.00317 -0.00368
In2 -0.00041 0.00059 0.00140
In3 -0.00271 -0.00045 0.00031
In4 0.00098 0.00248 -0.00219
In5 0.00047 -0.00051 -0.00047
In6 -0.00105 -0.00114 -0.00144
In7 0.00292 -0.00131 -0.00184
In8 0.00135 -0.00042 -0.00173
In9 -0.00015 0.00068 0.00089

Cu1 moved by 0.01500 0.00001 -0.00003
Li1 0.00064 -0.00074 -0.00050
Li2 0.00098 0.00021 0.00167
Li3 -0.00072 0.00022 0.00123
Li4 0.00131 -0.00056 -0.00067
Li5 -0.00071 -0.00051 -0.00066
Li6 0.00026 0.00066 -0.00067
Li7 -0.00124 0.00213 0.00135
Li8 0.00018 -0.00047 0.00078
Li9 -0.00047 0.00017 0.00149
C1 0.03591 -0.00021 -0.00980
C2 -0.03618 -0.00069 0.00954
C3 -0.00136 0.00550 0.00450
C4 -0.00025 -0.00342 -0.00530
C5 -0.00017 0.00041 0.00141
C6 -0.00110 -0.00063 0.00119
C7 -0.00535 0.00135 0.00734
C8 0.00658 -0.00331 -0.00972
C9 -0.00089 -0.00033 0.00037
C10 0.00186 0.00126 0.00005
C11 0.00082 -0.00077 -0.00050
C12 0.00088 0.00175 -0.00055
Na1 0.00029 -0.00015 0.00057
Na2 0.00033 0.00016 -0.00135
Na3 -0.00006 -0.00037 0.00065
Na4 -0.00063 -0.00179 0.00087
Na5 0.00047 -0.00019 -0.00161
Na6 0.00052 0.00014 0.00002
Na7 -0.00026 0.00013 -0.00115
Na8 -0.00066 0.00069 -0.00082
Na9 0.00010 -0.00020 0.00009
Cu1 -0.05494 0.00665 -0.00889
Cu2 0.00099 -0.00061 -0.00054
Cu3 0.00405 0.00635 0.00715
Cu4 0.00113 -0.00056 0.00012
Cu5 0.00075 0.00170 -0.00122
Cu6 0.00622 0.00439 -0.00485
Cu7 -0.00041 -0.00017 -0.00013
Cu8 0.00062 -0.00032 -0.00022
Cu9 -0.00167 -0.00842 -0.00276
Cu10 0.00090 -0.00056 0.00022
Cu11 0.01701 -0.00249 -0.00046
Cu12 -0.00197 0.00037 -0.00083
Ga1 0.00128 -0.00560 -0.00589
Ga2 0.00303 -0.00073 -0.00143
Ga3 0.00679 0.01205 -0.00822
Ga4 -0.00407 -0.01466 0.00782
Ga5 0.00275 0.00040 -0.00083
Ga6 0.00706 0.00911 0.00728
Ga7 -0.00035 0.00076 0.00176
Ga8 0.00065 0.00220 0.00010
Ga9 0.00298 -0.00079 -0.00140
In1 0.00831 -0.00856 0.01232
In2 -0.00077 0.00025 0.00140
In3 -0.00257 -0.00023 -0.00054
In4 0.00150 -0.00047 -0.00163
In5 0.00019 -0.00044 -0.00035
In6 -0.00023 -0.00059 -0.00047
In7 0.00049 0.00006 0.00177
In8 -0.00117 -0.00080 -0.00022
In9 0.00033 0.00125 0.00093

Cu1 moved by -0.01500 -0.00001 0.00003
Li1 0.00067 -0.00073 -0.00043
Li2 0.00138 0.00042 0.00178
Li3 -0.00073 -0.00004 0.00130
Li4 0.00132 -0.00053 -0.00056
Li5 -0.00071 -0.00050 -0.00059
Li6 0.00025 0.00063 -0.00060
Li7 -0.00161 0.00189 0.00159
Li8 0.00019 -0.00052 0.00084
Li9 -0.00037 -0.00015 0.00158
C1 0.03591 -0.00013 -0.00977
C2 -0.03625 -0.00066 0.00936
C3 -0.00115 0.00533 0.00452
C4 -0.00032 -0.00355 -0.00542
C5 -0.00018 0.00044 0.00120
C6 -0.00108 -0.00072 0.00098
C7 -0.00521 0.00151 0.00708
C8 0.00647 -0.00323 -0.00981
C9 -0.00091 -0.00036 0.00028
C10 0.00182 0.00126 0.00005
C11 0.00081 -0.00063 -0.00066
C12 0.00091 0.00166 -0.00063
Na1 0.00029 -0.00023 0.00039
Na2 0.00031 0.00025 -0.00125
Na3 0.00009 -0.00028 0.00086
Na4 -0.00075 -0.00161 0.00093
Na5 0.00039 -0.00034 -0.00132
Na6 0.00070 0.00016 -0.00058
Na7 -0.00026 0.00009 -0.00112
Na8 -0.00065 0.00071 -0.00065
Na9 0.00030 -0.00040 0.00059
Cu1 0.05415 -0.00828 0.00655
Cu2 0.00012 -0.00147 0.00102
Cu3 -0.00611 -0.00533 -0.00660
Cu4 -0.00146 0.00181 -0.00084
Cu5 -0.00047 -0.00024 -0.00067
Cu6 -0.00666 -0.00683 0.00710
Cu7 0.00084 -0.00102 -0.00013
Cu8 -0.00091 0.00161 0.00090
Cu9 0.00204 0.00903 0.00121
Cu10 0.00026 -0.00045 0.00064
Cu11 -0.01499 0.00263 0.00223
Cu12 0.00175 -0.00091 0.00101
Ga1 -0.00335 0.00582 0.00705
Ga2 0.00281 -0.00085 -0.00237
Ga3 -0.01021 -0.01522 0.00665
Ga4 -0.00008 0.01679 -0.00561
Ga5 0.00124 -0.00054 -0.00109
Ga6 -0.00670 -0.01060 -0.00807
Ga7 -0.00008 0.00052 0.00155
Ga8 0.00011 0.00290 -0.00001
Ga9 -0.00366 0.00002 0.00116
In1 -0.00712 0.01059 -0.01295
In2 -0.00007 0.00105 0.00112
In3 -0.00260 -0.00081 0.00064
In4 -0.00096 0.00085 -0.00073
In5 0.00090 -0.00074 -0.00067
In6 -0.00083 -0.00123 -0.00109
In7 0.00160 0.00201 0.00171
In8 -0.00064 -0.00097 0.00000
In9 -0.00053 0.00008 0.00018

Cu1 moved by -0.00302 0.01469 0.00001
Li1 0.00066 -0.00073 -0.00046
Li2 0.00125 0.00045 0.00155
Li3 -0.00075 0.00014 0.00113
Li4 0.00133 -0.00052 -0.00062
Li5 -0.00071 -0.00051 -0.00061
Li6 0.00028 0.00062 -0.00061
Li7 -0.00158 0.00196 0.00141
Li8 0.00017 -0.00051 0.00083
Li9 -0.00034 -0.00001 0.00162
C1 0.03591 -0.00017 -0.00984
C2 -0.03623 -0.00068 0.00940
C3 -0.00123 0.00537 0.00455
C4 -0.00030 -0.00348 -0.00535
C5 -0.00020 0.00049 0.00123
C6 -0.00104 -0.00072 0.00104
C7 -0.00529 0.00140 0.00719
C8 0.00652 -0.00328 -0.00980
C9 -0.00092 -0.00031 0.00045
C10 0.00191 0.00129 0.00002
C11 0.00080 -0.00065 -0.00062
C12 0.00092 0.00173 -0.00058
Na1 0.00023 -0.00021 0.00056
Na2 0.00037 0.00024 -0.00124
Na3 0.00003 -0.00035 0.00072
Na4 -0.00067 -0.00172 0.00085
Na5 0.00043 -0.00031 -0.00138
Na6 0.00070 0.00005 -0.00046
Na7 -0.00023 0.00021 -0.00125
Na8 -0.00068 0.00073 -0.00074
Na9 0.00021 -0.00059 0.00060
Cu1 0.01833 -0.13359 0.01405
Cu2 0.00034 -0.00112 0.00029
Cu3 0.00412 0.00323 0.00441
Cu4 -0.00120 0.00240 -0.00025
Cu5 0.00047 0.00269 -0.00178
Cu6 0.00515 0.00141 -0.00305
Cu7 0.00067 -0.00083 0.00038
Cu8 -0.00146 0.00203 0.00048
Cu9 -0.00904 0.04422 0.01130
Cu10 0.00074 -0.00326 0.00074
Cu11 -0.00469 -0.00055 0.00160
Cu12 0.00095 -0.00246 0.00072
Ga1 -0.00586 0.00784 0.01077
Ga2 0.00298 -0.00034 -0.00265
Ga3 0.00953 0.00720 -0.00852
Ga4 -0.01511 0.05152 -0.02266
Ga5 0.00228 0.00235 -0.00022
Ga6 0.00912 0.00488 0.00579
Ga7 -0.00022 0.00137 0.00248
Ga8 0.00047 0.00299 0.00009
Ga9 -0.00265 -0.00017 0.00062
In1 -0.01102 0.00939 -0.01428
In2 -0.00080 0.00056 0.00176
In3 -0.00248 -0.00058 -0.00007
In4 -0.00010 0.00007 -0.00095
In5 0.00024 -0.00069 -0.00083
In6 -0.00099 -0.00112 -0.00146
In7 -0.00031 0.00014 0.00179
In8 -0.00084 -0.00025 -0.00064
In9 -0.00015 0.00073 0.00031

Cu1 moved by 0.00302 -0.01469 -0.00001
Li1 0.00065 -0.00073 -0.00047
Li2 0.00111 0.00017 0.00191
Li3 -0.00070 0.00004 0.00140
Li4 0.00129 -0.00057 -0.00061
Li5 -0.00071 -0.00051 -0.00064
Li6 0.00024 0.00067 -0.00065
Li7 -0.00128 0.00206 0.00154
Li8 0.00020 -0.00047 0.00079
Li9 -0.00049 0.00003 0.00145
C1 0.03590 -0.00017 -0.00974
C2 -0.03621 -0.00067 0.00950
C3 -0.00128 0.00546 0.00447
C4 -0.00026 -0.00349 -0.00536
C5 -0.00015 0.00036 0.00138
C6 -0.00114 -0.00063 0.00112
C7 -0.00528 0.00146 0.00724
C8 0.00653 -0.00325 -0.00974
C9 -0.00088 -0.00038 0.00021
C10 0.00176 0.00124 0.00008
C11 0.00083 -0.00075 -0.00055
C12 0.00087 0.00168 -0.00060
Na1 0.00036 -0.00017 0.00041
Na2 0.00027 0.00017 -0.00136
Na3 0.00000 -0.00029 0.00080
Na4 -0.00072 -0.00168 0.00095
Na5 0.00043 -0.00022 -0.00154
Na6 0.00052 0.00026 -0.00010
Na7 -0.00029 0.00001 -0.00101
Na8 -0.00064 0.00067 -0.00073
Na9 0.00018 -0.00001 0.00008
Cu1 -0.01852 0.13218 -0.01815
Cu2 0.00079 -0.00096 0.00018
Cu3 -0.00628 -0.00253 -0.00410
Cu4 0.00093 -0.00115 -0.00047
Cu5 -0.00019 -0.00127 -0.00010
Cu6 -0.00544 -0.00349 0.00503
Cu7 -0.00024 -0.00036 -0.00064
Cu8 0.00114 -0.00075 0.00019
Cu9 0.00866 -0.04055 -0.01194
Cu10 0.00043 0.00229 0.00011
Cu11 0.00548 0.00095 0.00026
Cu12 -0.00117 0.00192 -0.00052
Ga1 0.00411 -0.00790 -0.01005
Ga2 0.00287 -0.00125 -0.00114
Ga3 -0.01281 -0.01071 0.00700
Ga4 0.01207 -0.05257 0.02652
Ga5 0.00171 -0.00246 -0.00167
Ga6 -0.00876 -0.00596 -0.00637
Ga7 -0.00021 -0.00010 0.00082
Ga8 0.00029 0.00209 0.00000
Ga9 0.00203 -0.00071 -0.00094
In1 0.01187 -0.00743 0.01344
In2 -0.00002 0.00073 0.00077
In3 -0.00270 -0.00047 0.00018
In4 0.00066 0.00030 -0.00137
In5 0.00084 -0.00046 -0.00017
In6 -0.00007 -0.00068 -0.00013
In7 0.00241 0.00193 0.00166
In8 -0.00096 -0.00149 0.00042
In9 -0.00006 0.00061 0.00080

Cu1 moved by -0.00187 -0.00097 0.01485
Li1 0.00063 -0.00071 -0.00048
Li2 0.00149 0.00036 0.00161
Li3 -0.00083 -0.00010 0.00112
Li4 0.00129 -0.00055 -0.00064
Li5 -0.00068 -0.00050 -0.00063
Li6 0.00026 0.00063 -0.00064
Li7 -0.00165 0.00188 0.00146
Li8 0.00017 -0.00051 0.00082
Li9 -0.00020 -0.00019 0.00163
C1 0.03595 -0.00016 -0.00977
C2 -0.03619 -0.00070 0.00947
C3 -0.00137 0.00538 0.00459
C4 -0.00026 -0.00364 -0.00532
C5 -0.00013 0.00037 0.00141
C6 -0.00110 -0.00083 0.00090
C7 -0.00500 0.00146 0.00704
C8 0.00654 -0.00328 -0.00977
C9 -0.00096 -0.00025 0.00051
C10 0.00189 0.00138 -0.00013
C11 0.00068 -0.00041 -0.00069
C12 0.00087 0.00164 -0.00073
Na1 0.00009 -0.00020 0.00019
Na2 0.00033 0.00012 -0.00132
Na3 0.00024 -0.00017 0.00074
Na4 -0.00091 -0.00165 0.00089
Na5 0.00048 -0.00029 -0.00124
Na6 0.00071 0.00020 -0.00063
Na7 -0.00026 0.00023 -0.00128
Na8 -0.00063 0.00070 -0.00071
Na9 0.00006 -0.00044 -0.00002
Cu1 -0.00134 0.02191 -0.06938
Cu2 0.00025 -0.00063 0.00043
Cu3 0.00341 0.00385 0.00179
Cu4 -0.00004 0.00015 -0.00061
Cu5 -0.00020 0.00021 -0.00082
Cu6 -0.00659 -0.00573 0.00460
Cu7 0.00009 0.00021 0.00091
Cu8 -0.00014 0.00096 0.00046
Cu9 -0.00109 0.00969 -0.00240
Cu10 0.00034 0.00070 0.00008
Cu11 -0.00305 0.00087 -0.00027
Cu12 0.00005 0.00026 0.02652
Ga1 -0.00457 0.00713 0.00891
Ga2 0.00337 -0.00249 -0.00050
Ga3 -0.01162 -0.01261 0.00452
Ga4 0.00477 -0.02323 0.00592
Ga5 0.00207 0.00017 -0.00068
Ga6 0.00520 0.00345 0.00294
Ga7 0.00035 0.00185 0.00234
Ga8 0.00045 0.00240 -0.00008
Ga9 -0.00186 0.00003 0.00034
In1 0.01127 -0.00740 0.01034
In2 0.00024 0.00147 0.00110
In3 -0.00367 -0.00072 0.00138
In4 0.00005 0.00011 -0.00038
In5 0.00054 -0.00073 -0.00059
In6 -0.00045 -0.00077 -0.00045
In7 0.00094 0.00081 0.00239
In8 -0.00065 -0.00242 0.00113
In9 0.00038 0.00074 0.00154

Cu1 moved by 0.00187 0.00097 -0.01485
Li1 0.00068 -0.00075 -0.00045
Li2 0.00087 0.00027 0.00185
Li3 -0.00062 0.00028 0.00141
Li4 0.00133 -0.00055 -0.00059
Li5 -0.00073 -0.00052 -0.00061
Li6 0.00026 0.00066 -0.00063
Li7 -0.00121 0.00215 0.00147
Li8 0.00020 -0.00048 0.00079
Li9 -0.00063 0.00021 0.00145
C1 0.03586 -0.00018 -0.00980
C2 -0.03624 -0.00065 0.00943
C3 -0.00114 0.00546 0.00443
C4 -0.00030 -0.00333 -0.00539
C5 -0.00022 0.00048 0.00120
C6 -0.00108 -0.00052 0.00126
C7 -0.00556 0.00141 0.00738
C8 0.00650 -0.00326 -0.00976
C9 -0.00085 -0.00044 0.00014
C10 0.00179 0.00115 0.00023
C11 0.00096 -0.00099 -0.00048
C12 0.00091 0.00176 -0.00045
Na1 0.00051 -0.00018 0.00080
Na2 0.00031 0.00029 -0.00128
Na3 -0.00022 -0.00047 0.00078
Na4 -0.00048 -0.00175 0.00091
Na5 0.00038 -0.00024 -0.00168
Na6 0.00051 0.00011 0.00007
Na7 -0.00026 0.00000 -0.00099
Na8 -0.00068 0.00070 -0.00076
Na9 0.00033 -0.00016 0.00071
Cu1 0.00161 -0.02305 0.06487
Cu2 0.00087 -0.00146 0.00005
Cu3 -0.00560 -0.00306 -0.00156
Cu4 -0.00027 0.00113 -0.00011
Cu5 0.00048 0.00124 -0.00109
Cu6 0.00607 0.00336 -0.00255
Cu7 0.00035 -0.00138 -0.00116
Cu8 -0.00018 0.00029 0.00020
Cu9 0.00137 -0.00903 0.00075
Cu10 0.00082 -0.00169 0.00078
Cu11 0.00368 -0.00052 0.00218
Cu12 -0.00028 -0.00071 -0.02424
Ga1 0.00276 -0.00720 -0.00794
Ga2 0.00249 0.00086 -0.00325
Ga3 0.00825 0.00924 -0.00578
Ga4 -0.00850 0.02484 -0.00387
Ga5 0.00193 -0.00030 -0.00126
Ga6 -0.00465 -0.00446 -0.00331
Ga7 -0.00079 -0.00061 0.00097
Ga8 0.00031 0.00267 0.00020
Ga9 0.00119 -0.00083 -0.00069
In1 -0.01034 0.00940 -0.01079
In2 -0.00107 -0.00018 0.00143
In3 -0.00152 -0.00033 -0.00125
In4 0.00047 0.00026 -0.00195
In5 0.00055 -0.00044 -0.00043
In6 -0.00062 -0.00105 -0.00113
In7 0.00116 0.00127 0.00107
In8 -0.00116 0.00069 -0.00135
In9 -0.00057 0.00060 -0.00042

Cu2 moved by 0.01500 0.00001 -0.00003
Li1 0.00066 -0.00070 -0.00053
Li2 0.00134 0.00064 0.00178
Li3 -0.00081 0.00029 0.00147
Li4 0.00134 -0.00056 -0.00066
Li5 -0.00071 -0.00048 -0.00068
Li6 0.00029 0.00063 -0.00071
Li7 -0.00185 0.00161 0.00095
Li8 0.00016 -0.00050 0.00073
Li9 -0.00022 -0.00007 0.00174
C1 0.03591 -0.00017 -0.00974
C2 -0.03621 -0.00067 0.00952
C3 -0.00128 0.00537 0.00455
C4 -0.00033 -0.00358 -0.00531
C5 -0.00016 0.00042 0.00135
C6 -0.00106 -0.00071 0.00118
C7 -0.00489 0.00173 0.00719
C8 0.00640 -0.00329 -0.00965
C9 -0.00090 -0.00032 0.00042
C10 0.00183 0.00126 0.00016
C11 0.00076 -0.00069 -0.00050
C12 0.00099 0.00161 -0.00046
Na1 0.00029 -0.00017 0.00053
Na2 0.00030 0.00019 -0.00139
Na3 0.00017 -0.00035 0.00097
Na4 -0.00081 -0.00159 0.00114
Na5 0.00044 -0.00028 -0.00151
Na6 0.00051 0.00019 -0.00027
Na7 -0.00021 0.00014 -0.00121
Na8 -0.00069 0.00068 -0.00077
Na9 0.00025 -0.00036 0.00040
Cu1 0.00050 -0.00092 -0.00183
Cu2 -0.09746 0.00845 0.00057
Cu3 -0.00207 -0.00635 0.00257
Cu4 -0.00053 0.00111 -0.00032
Cu5 -0.00028 -0.00116 -0.00179
Cu6 0.03119 -0.00923 -0.01213
Cu7 -0.00039 -0.00183 -0.00043
Cu8 0.00035 0.00072 0.00010
Cu9 -0.00026 -0.00091 0.00033
Cu10 0.00090 0.00069 0.00054
Cu11 -0.00179 0.00063 -0.00385
Cu12 0.02855 -0.01157 -0.00365
Ga1 -0.00045 0.00060 0.00045
Ga2 0.00806 0.00292 -0.00727
Ga3 -0.00170 -0.00190 -0.00044
Ga4 0.01487 0.01727 0.01721
Ga5 0.00170 -0.00071 -0.00125
Ga6 0.00022 -0.00036 -0.00132
Ga7 0.00000 0.00057 0.00173
Ga8 0.00146 0.00221 0.00018
Ga9 0.00875 0.00991 -0.00392
In1 0.00041 0.00044 -0.00036
In2 0.00025 -0.00788 0.00434
In3 0.00696 0.00030 0.01239
In4 0.00022 0.00011 -0.00105
In5 0.00076 0.00009 -0.00008
In6 -0.00046 -0.00129 -0.00103
In7 0.00089 0.00129 0.00200
In8 -0.00108 -0.00109 0.00005
In9 -0.00104 -0.00239 -0.00263

Cu2 moved by -0.01500 -0.00001 0.00003
Li1 0.00066 -0.00076 -0.00040
Li2 0.00101 -0.00003 0.00168
Li3 -0.00064 -0.00010 0.00106
Li4 0.00129 -0.00053 -0.00057
Li5 -0.00070 -0.00053 -0.00057
Li6 0.00023 0.00066 -0.00055
Li7 -0.00100 0.00242 0.00199
Li8 0.00021 -0.00049 0.00089
Li9 -0.00061 0.00008 0.00133
C1 0.03591 -0.00017 -0.00984
C2 -0.03622 -0.00068 0.00938
C3 -0.00122 0.00547 0.00446
C4 -0.00023 -0.00339 -0.00541
C5 -0.00019 0.00043 0.00126
C6 -0.00112 -0.00064 0.00099
C7 -0.00568 0.00113 0.00723
C8 0.00665 -0.00325 -0.00989
C9 -0.00090 -0.00037 0.00023
C10 0.00185 0.00127 -0.00005
C11 0.00088 -0.00071 -0.00067
C12 0.00080 0.00180 -0.00073
Na1 0.00030 -0.00020 0.00044
Na2 0.00034 0.00022 -0.00120
Na3 -0.00014 -0.00029 0.00056
Na4 -0.00057 -0.00180 0.00066
Na5 0.00042 -0.00025 -0.00141
Na6 0.00071 0.00011 -0.00029
Na7 -0.00031 0.00008 -0.00106
Na8 -0.00062 0.00072 -0.00070
Na9 0.00015 -0.00024 0.00029
Cu1 -0.00038 -0.00063 -0.00129
Cu2 0.09876 -0.01005 0.00046
Cu3 -0.00014 0.00696 -0.00235
Cu4 0.00021 0.00016 -0.00042
Cu5 0.00053 0.00259 -0.00014
Cu6 -0.02947 0.00660 0.01310
Cu7 0.00082 0.00065 0.00018
Cu8 -0.00067 0.00052 0.00059
Cu9 0.00053 0.00162 -0.00184
Cu10 0.00026 -0.00169 0.00029
Cu11 0.00241 -0.00030 0.00583
Cu12 -0.03063 0.01194 0.00430
Ga1 -0.00162 -0.00018 0.00085
Ga2 -0.00257 -0.00488 0.00380
Ga3 -0.00205 -0.00191 -0.00079
Ga4 -0.01942 -0.01600 -0.01582
Ga5 0.00229 0.00059 -0.00069
Ga6 0.00045 -0.00055 0.00092
Ga7 -0.00044 0.00070 0.00160
Ga8 -0.00071 0.00288 -0.00007
Ga9 -0.00891 -0.01017 0.00329
In1 0.00098 0.00116 0.00015
In2 -0.00108 0.00896 -0.00176
In3 -0.01177 -0.00130 -0.01169
In4 0.00033 0.00026 -0.00126
In5 0.00032 -0.00125 -0.00094
In6 -0.00061 -0.00053 -0.00053
In7 0.00121 0.00079 0.00148
In8 -0.00072 -0.00066 -0.00026
In9 0.00086 0.00375 0.00375

Cu2 moved by -0.00302 0.01469 0.00001
Li1 0.00067 -0.00072 -0.00044
Li2 0.00114 -0.00086 0.00158
Li3 -0.00035 -0.00005 0.00122
Li4 0.00133 -0.00060 -0.00062
Li5 -0.00072 -0.00049 -0.00061
Li6 0.00027 0.00067 -0.00067
Li7 -0.00138 0.00253 0.00150
Li8 0.00018 -0.00045 0.00078
Li9 -0.00051 0.00032 0.00167
C1 0.03591 -0.00017 -0.00975
C2 -0.03624 -0.00070 0.00947
C3 -0.00122 0.00561 0.00443
C4 -0.00026 -0.00345 -0.00543
C5 -0.00019 0.00046 0.00129
C6 -0.00109 -0.00066 0.00106
C7 -0.00528 0.00162 0.00756
C8 0.00646 -0.00329 -0.00965
C9 -0.00093 -0.00032 0.00036
C10 0.00185 0.00125 0.00012
C11 0.00082 -0.00081 -0.00046
C12 0.00083 0.00172 -0.00064
Na1 0.00028 -0.00023 0.00055
Na2 0.00030 0.00023 -0.00132
Na3 -0.00001 -0.00029 0.00068
Na4 -0.00069 -0.00165 0.00102
Na5 0.00042 -0.00027 -0.00147
Na6 0.00065 0.00012 -0.00021
Na7 -0.00027 0.00010 -0.00112
Na8 -0.00065 0.00063 -0.00072
Na9 0.00021 -0.00028 0.00037
Cu1 0.00038 -0.00074 -0.00103
Cu2 0.02965 -0.08029 -0.00160
Cu3 -0.00861 0.02800 -0.01119
Cu4 -0.00030 0.00147 0.00014
Cu5 -0.00131 0.00148 -0.00070
Cu6 -0.01394 -0.00048 0.00676
Cu7 -0.00074 0.00020 0.00029
Cu8 0.00041 0.00207 0.00033
Cu9 -0.00118 0.00097 -0.00079
Cu10 0.00129 0.00196 0.00029
Cu11 0.00066 -0.00173 -0.00409
Cu12 -0.01637 0.00384 0.00246
Ga1 -0.00096 0.00005 0.00086
Ga2 0.00470 0.00160 -0.00510
Ga3 -0.00185 -0.00150 -0.00179
Ga4 0.00982 0.00586 0.00967
Ga5 0.00193 0.00032 -0.00019
Ga6 0.00011 -0.00074 0.00043
Ga7 -0.00060 0.00062 0.00193
Ga8 0.00084 0.00408 -0.00053
Ga9 0.00679 0.00563 -0.00102
In1 0.00052 0.00076 -0.00020
In2 -0.00673 0.01890 -0.00555
In3 -0.00461 -0.00193 -0.00241
In4 0.00020 0.00008 -0.00060
In5 0.00114 -0.00043 -0.00099
In6 -0.00079 -0.00115 -0.00066
In7 0.00142 0.00049 0.00123
In8 -0.00094 -0.00092 -0.00023
In9 -0.00244 0.01160 0.01359

Cu2 moved by 0.00302 -0.01469 -0.00001
Li1 0.00064 -0.00074 -0.00049
Li2 0.00122 0.00148 0.00188
Li3 -0.00111 0.00023 0.00132
Li4 0.00130 -0.00049 -0.00062
Li5 -0.00069 -0.00052 -0.00063
Li6 0.00025 0.00061 -0.00059
Li7 -0.00147 0.00149 0.00145
Li8 0.00019 -0.00054 0.00084
Li9 -0.00033 -0.00030 0.00140
C1 0.03591 -0.00017 -0.00982
C2 -0.03619 -0.00065 0.00943
C3 -0.00129 0.00523 0.00459
C4 -0.00030 -0.00351 -0.00528
C5 -0.00016 0.00039 0.00132
C6 -0.00109 -0.00069 0.00110
C7 -0.00529 0.00124 0.00686
C8 0.00660 -0.00324 -0.00989
C9 -0.00087 -0.00037 0.00030
C10 0.00183 0.00128 -0.00002
C11 0.00081 -0.00059 -0.00071
C12 0.00096 0.00169 -0.00054
Na1 0.00031 -0.00015 0.00042
Na2 0.00034 0.00018 -0.00127
Na3 0.00004 -0.00035 0.00084
Na4 -0.00069 -0.00175 0.00079
Na5 0.00044 -0.00026 -0.00145
Na6 0.00057 0.00019 -0.00035
Na7 -0.00025 0.00012 -0.00114
Na8 -0.00066 0.00077 -0.00075
Na9 0.00019 -0.00032 0.00031
Cu1 -0.00029 -0.00082 -0.00207
Cu2 -0.02805 0.07677 0.00212
Cu3 0.00578 -0.02539 0.01055
Cu4 0.00002 -0.00035 -0.00102
Cu5 0.00158 -0.00004 -0.00122
Cu6 0.01403 -0.00144 -0.00500
Cu7 0.00116 -0.00138 -0.00054
Cu8 -0.00073 -0.00079 0.00033
Cu9 0.00142 -0.00024 -0.00073
Cu10 -0.00012 -0.00295 0.00056
Cu11 0.00003 0.00198 0.00607
Cu12 0.01554 -0.00432 -0.00204
Ga1 -0.00111 0.00038 0.00044
Ga2 0.00099 -0.00323 0.00139
Ga3 -0.00191 -0.00232 0.00056
Ga4 -0.01396 -0.00370 -0.00764
Ga5 0.00208 -0.00044 -0.00178
Ga6 0.00055 -0.00015 -0.00082
Ga7 0.00016 0.00066 0.00141
Ga8 -0.00010 0.00097 0.00066
Ga9 -0.00700 -0.00634 0.00049
In1 0.00087 0.00087 -0.00001
In2 0.00650 -0.01885 0.00852
In3 -0.00058 0.00091 0.00248
In4 0.00035 0.00029 -0.00172
In5 -0.00007 -0.00067 0.00002
In6 -0.00027 -0.00067 -0.00091
In7 0.00067 0.00160 0.00225
In8 -0.00087 -0.00083 0.00002
In9 0.00212 -0.00977 -0.01182

Cu2 moved by -0.00187 -0.00097 0.01485
Li1 0.00060 -0.00069 -0.00055
Li2 0.00116 -0.00049 0.00157
Li3 -0.00043 -0.00052 0.00179
Li4 0.00134 -0.00066 -0.00078
Li5 -0.00065 -0.00049 -0.00068
Li6 0.00037 0.00072 -0.00075
Li7 -0.00258 0.00239 0.00158
Li8 0.00007 -0.00037 0.00064
Li9 -0.00005 0.00077 0.00235
C1 0.03586 -0.00022 -0.00972
C2 -0.03619 -0.00072 0.00949
C3 -0.00116 0.00556 0.00458
C4 -0.00033 -0.00350 -0.00519
C5 -0.00019 0.00045 0.00156
C6 -0.00107 -0.00072 0.00121
C7 -0.00501 0.00191 0.00776
C8 0.00626 -0.00336 -0.00929
C9 -0.00089 -0.00023 0.00065
C10 0.00188 0.00131 0.00011
C11 0.00101 -0.00075 -0.00114
C12 0.00106 0.00149 -0.00063
Na1 0.00033 -0.00015 0.00036
Na2 0.00037 0.00012 -0.00158
Na3 0.00005 -0.00030 0.00068
Na4 -0.00075 -0.00154 0.00086
Na5 0.00041 -0.00017 -0.00152
Na6 0.00065 0.00029 -0.00033
Na7 -0.00027 0.00018 -0.00139
Na8 -0.00067 0.00053 -0.00088
Na9 0.00009 -0.00053 0.00021
Cu1 -0.00079 -0.00087 -0.00147
Cu2 0.01178 0.00072 -0.06534
Cu3 0.00239 -0.00987 0.00235
Cu4 -0.00062 0.00106 0.00010
Cu5 -0.00075 0.00089 -0.00089
Cu6 -0.01443 0.00353 0.00530
Cu7 -0.00037 -0.00101 -0.00034
Cu8 -0.00036 0.00022 0.00070
Cu9 0.00101 0.00055 -0.00120
Cu10 0.00071 -0.00020 0.00017
Cu11 -0.00305 -0.00582 0.02915
Cu12 -0.00707 0.00287 -0.00156
Ga1 0.00001 0.00092 0.00281
Ga2 0.00038 -0.00462 0.00169
Ga3 -0.00185 -0.00333 0.00011
Ga4 0.01099 0.01030 0.00624
Ga5 0.00174 0.00022 -0.00086
Ga6 -0.00137 0.00003 0.00128
Ga7 -0.00001 0.00109 0.00226
Ga8 -0.00069 0.00257 0.00016
Ga9 -0.00473 -0.00583 -0.00035
In1 0.00065 0.00090 -0.00024
In2 0.00180 -0.00499 0.00155
In3 0.00537 0.00064 0.00835
In4 -0.00014 0.00062 -0.00218
In5 0.00080 -0.00050 -0.00054
In6 -0.00065 -0.00118 -0.00082
In7 0.00107 0.00063 0.00150
In8 -0.00043 -0.00109 0.00015
In9 -0.00264 0.01120 0.01078

Cu2 moved by 0.00187 0.00097 -0.01485
Li1 0.00071 -0.00077 -0.00038
Li2 0.00120 0.00110 0.00190
Li3 -0.00102 0.00070 0.00074
Li4 0.00128 -0.00044 -0.00045
Li5 -0.00077 -0.00052 -0.00056
Li6 0.00015 0.00056 -0.00050
Li7 -0.00027 0.00163 0.00136
Li8 0.00030 -0.00062 0.00098
Li9 -0.00079 -0.00074 0.00073
C1 0.03595 -0.00012 -0.00986
C2 -0.03624 -0.00063 0.00940
C3 -0.00135 0.00528 0.00443
C4 -0.00023 -0.00347 -0.00552
C5 -0.00017 0.00040 0.00105
C6 -0.00111 -0.00064 0.00096
C7 -0.00557 0.00094 0.00666
C8 0.00679 -0.00318 -0.01024
C9 -0.00091 -0.00045 0.00001
C10 0.00180 0.00123 -0.00001
C11 0.00064 -0.00065 -0.00005
C12 0.00073 0.00191 -0.00056
Na1 0.00026 -0.00023 0.00061
Na2 0.00027 0.00028 -0.00102
Na3 -0.00003 -0.00034 0.00083
Na4 -0.00062 -0.00186 0.00095
Na5 0.00045 -0.00036 -0.00139
Na6 0.00057 0.00002 -0.00024
Na7 -0.00024 0.00005 -0.00088
Na8 -0.00064 0.00087 -0.00059
Na9 0.00030 -0.00008 0.00047
Cu1 0.00091 -0.00069 -0.00165
Cu2 -0.01131 -0.00343 0.06756
Cu3 -0.00477 0.01071 -0.00204
Cu4 0.00034 0.00009 -0.00093
Cu5 0.00101 0.00056 -0.00101
Cu6 0.01469 -0.00569 -0.00338
Cu7 0.00080 -0.00018 0.00009
Cu8 0.00003 0.00105 -0.00002
Cu9 -0.00077 0.00016 -0.00031
Cu10 0.00046 -0.00079 0.00067
Cu11 0.00408 0.00667 -0.02948
Cu12 0.00689 -0.00341 0.00178
Ga1 -0.00206 -0.00048 -0.00154
Ga2 0.00517 0.00283 -0.00532
Ga3 -0.00190 -0.00048 -0.00134
Ga4 -0.01521 -0.00844 -0.00402
Ga5 0.00226 -0.00034 -0.00108
Ga6 0.00204 -0.00093 -0.00168
Ga7 -0.00044 0.00018 0.00108
Ga8 0.00142 0.00250 -0.00006
Ga9 0.00435 0.00507 -0.00009
In1 0.00073 0.00072 0.00003
In2 -0.00257 0.00620 0.00090
In3 -0.01012 -0.00167 -0.00804
In4 0.00069 -0.00026 -0.00019
In5 0.00030 -0.00067 -0.00046
In6 -0.00041 -0.00064 -0.00075
In7 0.00102 0.00146 0.00197
In8 -0.00138 -0.00065 -0.00036
In9 0.00228 -0.00931 -0.00933

Cu3 moved by 0.01500 0.00001 -0.00003
Li1 0.00065 -0.00072 -0.00042
Li2 0.00129 0.00033 0.00169
Li3 -0.00060 0.00014 0.00117
Li4 0.00131 -0.00056 -0.00060
Li5 -0.00070 -0.00050 -0.00057
Li6 0.00027 0.00064 -0.00059
Li7 -0.00130 0.00194 0.00138
Li8 0.00016 -0.00048 0.00086
Li9 -0.00034 0.00018 0.00143
C1 0.03591 -0.00015 -0.00992
C2 -0.03618 -0.00067 0.00942
C3 -0.00135 0.00547 0.00454
C4 -0.00026 -0.00349 -0.00539
C5 -0.00019 0.00043 0.00128
C6 -0.00109 -0.00069 0.00102
C7 -0.00512 0.00146 0.00727
C8 0.00664 -0.00331 -0.00983
C9 -0.00084 -0.00033 0.00037
C10 0.00187 0.00128 -0.00002
C11 0.00078 -0.00076 -0.00062
C12 0.00095 0.00168 -0.00066
Na1 0.00025 -0.00024 0.00036
Na2 0.00040 0.00020 -0.00128
Na3 0.00000 -0.00033 0.00077
Na4 -0.00075 -0.00171 0.00083
Na5 0.00047 -0.00028 -0.00137
Na6 0.00066 0.00020 -0.00024
Na7 -0.00027 0.00015 -0.00112
Na8 -0.00065 0.00069 -0.00069
Na9 0.00008 -0.00038 0.00054
Cu1 0.00500 0.00540 0.00390
Cu2 -0.00045 -0.00853 0.00322
Cu3 -0.10176 0.01374 0.00239
Cu4 0.00030 0.00044 -0.00036
Cu5 0.00049 0.00138 -0.00117
Cu6 0.00137 -0.00146 0.00084
Cu7 0.00691 -0.00518 -0.00560
Cu8 0.00830 0.01082 -0.00778
Cu9 0.02585 -0.01010 0.00853
Cu10 0.00082 -0.00134 0.00013
Cu11 0.00093 -0.00547 -0.00427
Cu12 0.01157 0.01333 -0.01033
Ga1 -0.00106 0.00018 0.00105
Ga2 0.00353 -0.00050 -0.00216
Ga3 -0.00492 -0.00240 0.00232
Ga4 -0.00166 0.00143 0.00105
Ga5 -0.00007 -0.00667 -0.00045
Ga6 0.00022 -0.00090 -0.00046
Ga7 -0.00023 0.00143 0.00194
Ga8 0.00028 0.00144 -0.00015
Ga9 0.04355 -0.01074 0.00362
In1 0.00251 0.00125 -0.00006
In2 -0.00025 0.00071 0.00089
In3 -0.00199 -0.00092 0.00045
In4 0.00105 0.00025 -0.00145
In5 0.00023 0.00328 0.00235
In6 -0.00080 -0.00193 -0.00066
In7 0.00104 0.00123 0.00140
In8 -0.00034 -0.00040 -0.00004
In9 -0.00249 0.00005 0.00112

Cu3 moved by -0.01500 -0.00001 0.00003
Li1 0.00067 -0.00074 -0.00052
Li2 0.00106 0.00029 0.00177
Li3 -0.00085 0.00004 0.00137
Li4 0.00131 -0.00053 -0.00063
Li5 -0.00072 -0.00052 -0.00068
Li6 0.00024 0.00064 -0.00067
Li7 -0.00156 0.00208 0.00157
Li8 0.00021 -0.00050 0.00076
Li9 -0.00049 -0.00016 0.00165
C1 0.03590 -0.00019 -0.00965
C2 -0.03626 -0.00068 0.00948
C3 -0.00115 0.00537 0.00448
C4 -0.00030 -0.00348 -0.00532
C5 -0.00016 0.00042 0.00133
C6 -0.00109 -0.00066 0.00115
C7 -0.00544 0.00141 0.00715
C8 0.00641 -0.00322 -0.00970
C9 -0.00096 -0.00036 0.00028
C10 0.00180 0.00125 0.00013
C11 0.00086 -0.00064 -0.00054
C12 0.00084 0.00173 -0.00052
Na1 0.00033 -0.00014 0.00061
Na2 0.00024 0.00021 -0.00131
Na3 0.00003 -0.00031 0.00075
Na4 -0.00063 -0.00168 0.00097
Na5 0.00039 -0.00025 -0.00155
Na6 0.00056 0.00010 -0.00032
Na7 -0.00025 0.00007 -0.00115
Na8 -0.00066 0.00071 -0.00078
Na9 0.00031 -0.00022 0.00014
Cu1 -0.00516 -0.00728 -0.00731
Cu2 0.00147 0.00646 -0.00276
Cu3 0.09883 -0.01283 -0.00203
Cu4 -0.00062 0.00084 -0.00036
Cu5 -0.00020 0.00006 -0.00074
Cu6 -0.00155 -0.00061 0.00105
Cu7 -0.00684 0.00430 0.00575
Cu8 -0.00827 -0.00901 0.00803
Cu9 -0.02708 0.01159 -0.01079
Cu10 0.00037 0.00033 0.00073
Cu11 -0.00029 0.00573 0.00604
Cu12 -0.01237 -0.01458 0.01124
Ga1 -0.00100 0.00023 0.00023
Ga2 0.00230 -0.00109 -0.00162
Ga3 0.00120 -0.00142 -0.00336
Ga4 -0.00223 0.00067 0.00117
Ga5 0.00417 0.00644 -0.00149
Ga6 0.00043 -0.00002 0.00003
Ga7 -0.00020 -0.00015 0.00138
Ga8 0.00043 0.00365 0.00026
Ga9 -0.04119 0.00915 -0.00367
In1 -0.00113 0.00037 -0.00017
In2 -0.00057 0.00056 0.00163
In3 -0.00321 -0.00016 -0.00032
In4 -0.00050 0.00011 -0.00087
In5 0.00093 -0.00433 -0.00329
In6 -0.00027 0.00013 -0.00092
In7 0.00105 0.00085 0.00208
In8 -0.00145 -0.00133 -0.00019
In9 0.00229 0.00128 -0.00012

Cu3 moved by -0.00302 0.01469 0.00001
Li1 0.00064 -0.00076 -0.00047
Li2 0.00147 0.00032 0.00208
Li3 -0.00098 0.00008 0.00151
Li4 0.00132 -0.00057 -0.00064
Li5 -0.00068 -0.00054 -0.00062
Li6 0.00028 0.00070 -0.00062
Li7 -0.00174 0.00208 0.00145
Li8 0.00016 -0.00044 0.00080
Li9 -0.00023 0.00020 0.00171
C1 0.03593 -0.00020 -0.00975
C2 -0.03625 -0.00069 0.00944
C3 -0.00148 0.00561 0.00448
C4 -0.00025 -0.00347 -0.00533
C5 -0.00016 0.00049 0.00127
C6 -0.00108 -0.00063 0.00115
C7 -0.00521 0.00142 0.00720
C8 0.00646 -0.00330 -0.00969
C9 -0.00093 -0.00035 0.00031
C10 0.00188 0.00124 0.00003
C11 0.00078 -0.00070 -0.00079
C12 0.00099 0.00175 -0.00064
Na1 0.00035 -0.00012 0.00046
Na2 0.00032 0.00025 -0.00122
Na3 0.00003 -0.00039 0.00089
Na4 -0.00077 -0.00174 0.00091
Na5 0.00040 -0.00021 -0.00149
Na6 0.00051 0.00005 -0.00037
Na7 -0.00021 0.00008 -0.00118
Na8 -0.00066 0.00068 -0.00076
Na9 0.00021 -0.00031 0.00026
Cu1 0.00469 0.00199 0.00167
Cu2 -0.00556 0.02485 -0.00931
Cu3 0.03220 -0.10205 0.02132
Cu4 -0.00036 -0.00050 0.00069
Cu5 0.00062 0.00237 -0.00125
Cu6 -0.00047 0.00078 0.00086
Cu7 -0.00570 0.00285 0.00475
Cu8 0.00815 0.00399 -0.00426
Cu9 -0.01624 0.00421 -0.00712
Cu10 -0.00017 0.00105 0.00067
Cu11 -0.00432 0.00973 0.01040
Cu12 0.01038 0.00545 -0.00466
Ga1 -0.00100 0.00069 0.00100
Ga2 0.00333 0.00187 -0.00306
Ga3 -0.00227 -0.00464 -0.00739
Ga4 -0.00245 0.00259 0.00197
Ga5 -0.00401 0.04006 -0.00501
Ga6 0.00044 -0.00043 -0.00025
Ga7 0.00026 0.00054 0.00128
Ga8 -0.00058 0.00294 0.00050
Ga9 -0.01776 0.00050 -0.00198
In1 0.00078 0.00018 -0.00023
In2 0.00060 0.00025 0.00109
In3 -0.00350 -0.00042 -0.00005
In4 0.00056 0.00055 -0.00132
In5 0.00215 0.00048 0.00202
In6 -0.00138 -0.00062 -0.00060
In7 0.00140 0.00157 0.00124
In8 -0.00065 -0.00052 -0.00018
In9 -0.00022 -0.00085 -0.00332

Cu3 moved by 0.00302 -0.01469 -0.00001
Li1 0.00068 -0.00070 -0.00046
Li2 0.00088 0.00029 0.00138
Li3 -0.00048 0.00009 0.00102
Li4 0.00130 -0.00053 -0.00059
Li5 -0.00073 -0.00047 -0.00063
Li6 0.00024 0.00059 -0.00064
Li7 -0.00111 0.00194 0.00150
Li8 0.00021 -0.00055 0.00082
Li9 -0.00060 -0.00018 0.00137
C1 0.03589 -0.00015 -0.00982
C2 -0.03618 -0.00065 0.00946
C3 -0.00103 0.00523 0.00453
C4 -0.00032 -0.00350 -0.00539
C5 -0.00019 0.00036 0.00134
C6 -0.00110 -0.00072 0.00101
C7 -0.00535 0.00144 0.00722
C8 0.00659 -0.00324 -0.00984
C9 -0.00087 -0.00034 0.00034
C10 0.00180 0.00129 0.00007
C11 0.00086 -0.00071 -0.00037
C12 0.00080 0.00166 -0.00055
Na1 0.00024 -0.00026 0.00051
Na2 0.00032 0.00016 -0.00138
Na3 0.00001 -0.00025 0.00063
Na4 -0.00061 -0.00165 0.00090
Na5 0.00046 -0.00032 -0.00144
Na6 0.00071 0.00025 -0.00020
Na7 -0.00031 0.00014 -0.00108
Na8 -0.00065 0.00072 -0.00071
Na9 0.00018 -0.00029 0.00042
Cu1 -0.00473 -0.00357 -0.00489
Cu2 0.00718 -0.02887 0.01060
Cu3 -0.03439 0.10214 -0.02080
Cu4 0.00006 0.00173 -0.00141
Cu5 -0.00033 -0.00091 -0.00067
Cu6 0.00031 -0.00283 0.00102
Cu7 0.00584 -0.00395 -0.00475
Cu8 -0.00826 -0.00268 0.00480
Cu9 0.01596 -0.00349 0.00539
Cu10 0.00132 -0.00202 0.00018
Cu11 0.00534 -0.00994 -0.00919
Cu12 -0.01085 -0.00601 0.00515
Ga1 -0.00108 -0.00028 0.00028
Ga2 0.00250 -0.00347 -0.00072
Ga3 -0.00148 0.00075 0.00632
Ga4 -0.00145 -0.00048 0.00022
Ga5 0.00755 -0.03746 0.00252
Ga6 0.00023 -0.00049 -0.00019
Ga7 -0.00070 0.00074 0.00205
Ga8 0.00132 0.00215 -0.00039
Ga9 0.01766 -0.00122 0.00160
In1 0.00060 0.00144 0.00004
In2 -0.00142 0.00104 0.00144
In3 -0.00168 -0.00061 0.00015
In4 -0.00002 -0.00018 -0.00099
In5 -0.00095 -0.00158 -0.00296
In6 0.00032 -0.00117 -0.00098
In7 0.00069 0.00053 0.00221
In8 -0.00116 -0.00122 -0.00005
In9 0.00000 0.00224 0.00438

Cu3 moved by -0.00187 -0.00097 0.01485
Li1 0.00070 -0.00075 -0.00065
Li2 0.00143 0.00001 0.00258
Li3 -0.00084 0.00009 0.00202
Li4 0.00134 -0.00058 -0.00079
Li5 -0.00078 -0.00051 -0.00084
Li6 0.00026 0.00067 -0.00091
Li7 -0.00051 0.00253 0.00144
Li8 0.00021 -0.00045 0.00056
Li9 -0.00143 0.00056 0.00078
C1 0.03592 -0.00016 -0.00939
C2 -0.03626 -0.00070 0.00974
C3 -0.00140 0.00585 0.00460
C4 -0.00025 -0.00346 -0.00516
C5 -0.00019 0.00048 0.00144
C6 -0.00109 -0.00061 0.00135
C7 -0.00577 0.00107 0.00764
C8 0.00680 -0.00319 -0.00955
C9 -0.00097 -0.00033 0.00049
C10 0.00180 0.00120 0.00040
C11 0.00093 -0.00124 0.00016
C12 0.00084 0.00178 -0.00046
Na1 0.00031 -0.00010 0.00062
Na2 0.00024 0.00027 -0.00157
Na3 -0.00011 -0.00027 0.00079
Na4 -0.00065 -0.00193 0.00099
Na5 0.00041 -0.00024 -0.00181
Na6 0.00060 0.00002 -0.00023
Na7 -0.00026 0.00007 -0.00133
Na8 -0.00064 0.00064 -0.00096
Na9 0.00030 -0.00029 0.00031
Cu1 0.00576 0.00379 0.00035
Cu2 0.00359 -0.01234 0.00225
Cu3 0.01281 0.02727 -0.09373
Cu4 -0.00033 0.00139 -0.00028
Cu5 0.00021 0.00022 -0.00087
Cu6 -0.00014 -0.00078 0.00042
Cu7 -0.00659 0.00450 0.00410
Cu8 -0.00984 -0.00709 0.00418
Cu9 0.00784 -0.00216 0.00015
Cu10 0.00043 -0.00040 0.00014
Cu11 -0.00401 0.01002 0.00729
Cu12 -0.01363 -0.01115 0.00685
Ga1 -0.00023 0.00063 0.00091
Ga2 0.00274 -0.00124 -0.00133
Ga3 -0.00005 -0.00561 0.03631
Ga4 -0.00214 0.00086 0.00125
Ga5 0.00374 -0.00913 -0.00270
Ga6 -0.00012 -0.00054 -0.00031
Ga7 -0.00042 0.00077 0.00159
Ga8 -0.00023 0.00183 0.00039
Ga9 -0.00087 -0.00063 -0.00296
In1 0.00035 0.00078 0.00161
In2 -0.00059 0.00132 0.00141
In3 -0.00163 -0.00131 -0.00001
In4 -0.00011 -0.00016 -0.00049
In5 0.00210 0.00145 0.00047
In6 0.00036 -0.00050 -0.00064
In7 0.00035 -0.00014 0.00263
In8 -0.00162 -0.00018 -0.00132
In9 0.00132 -0.00189 0.02993

Cu3 moved by 0.00187 0.00097 -0.01485
Li1 0.00062 -0.00071 -0.00028
Li2 0.00092 0.00060 0.00089
Li3 -0.00061 0.00008 0.00054
Li4 0.00129 -0.00051 -0.00044
Li5 -0.00064 -0.00050 -0.00041
Li6 0.00025 0.00062 -0.00035
Li7 -0.00233 0.00150 0.00152
Li8 0.00016 -0.00053 0.00106
Li9 0.00057 -0.00054 0.00229
C1 0.03589 -0.00018 -0.01019
C2 -0.03618 -0.00065 0.00916
C3 -0.00110 0.00500 0.00442
C4 -0.00031 -0.00351 -0.00556
C5 -0.00016 0.00037 0.00116
C6 -0.00108 -0.00074 0.00081
C7 -0.00479 0.00179 0.00678
C8 0.00626 -0.00335 -0.00998
C9 -0.00084 -0.00036 0.00017
C10 0.00187 0.00133 -0.00030
C11 0.00071 -0.00017 -0.00131
C12 0.00094 0.00162 -0.00073
Na1 0.00028 -0.00027 0.00035
Na2 0.00040 0.00014 -0.00102
Na3 0.00013 -0.00037 0.00073
Na4 -0.00073 -0.00147 0.00082
Na5 0.00045 -0.00029 -0.00111
Na6 0.00062 0.00027 -0.00034
Na7 -0.00027 0.00015 -0.00094
Na8 -0.00067 0.00076 -0.00051
Na9 0.00010 -0.00031 0.00037
Cu1 -0.00583 -0.00549 -0.00349
Cu2 -0.00241 0.01009 -0.00188
Cu3 -0.01445 -0.02612 0.09487
Cu4 0.00002 -0.00010 -0.00044
Cu5 0.00007 0.00121 -0.00103
Cu6 -0.00002 -0.00125 0.00146
Cu7 0.00663 -0.00543 -0.00413
Cu8 0.00991 0.00869 -0.00359
Cu9 -0.00760 0.00287 -0.00156
Cu10 0.00074 -0.00061 0.00070
Cu11 0.00494 -0.01016 -0.00569
Cu12 0.01289 0.01019 -0.00636
Ga1 -0.00185 -0.00023 0.00036
Ga2 0.00309 -0.00036 -0.00245
Ga3 -0.00398 0.00215 -0.04018
Ga4 -0.00178 0.00124 0.00097
Ga5 0.00025 0.00893 0.00086
Ga6 0.00079 -0.00039 -0.00011
Ga7 -0.00002 0.00052 0.00174
Ga8 0.00095 0.00327 -0.00029
Ga9 0.00018 -0.00021 0.00252
In1 0.00105 0.00084 -0.00184
In2 -0.00024 -0.00004 0.00111
In3 -0.00356 0.00026 0.00011
In4 0.00066 0.00052 -0.00185
In5 -0.00093 -0.00253 -0.00150
In6 -0.00142 -0.00130 -0.00093
In7 0.00174 0.00225 0.00082
In8 -0.00018 -0.00156 0.00107
In9 -0.00141 0.00297 -0.02705

Cu4 moved by 0.01500 0.00001 -0.00003
Li1 0.00066 -0.00071 -0.00046
Li2 0.00135 0.00032 0.00167
Li3 -0.00067 -0.00012 0.00115
Li4 0.00132 -0.00057 -0.00062
Li5 -0.00072 -0.00048 -0.00064
Li6 0.00027 0.00065 -0.00067
Li7 -0.00141 0.00208 0.00137
Li8 0.00018 -0.00048 0.00078
Li9 -0.00042 0.00006 0.00151
C1 0.03591 -0.00019 -0.00974
C2 -0.03625 -0.00065 0.00944
C3 -0.00124 0.00542 0.00447
C4 -0.00027 -0.00344 -0.00534
C5 -0.00013 0.00043 0.00122
C6 -0.00101 -0.00070 0.00118
C7 -0.00522 0.00151 0.00727
C8 0.00647 -0.00324 -0.00969
C9 -0.00093 -0.00033 0.00035
C10 0.00185 0.00126 0.00009
C11 0.00082 -0.00072 -0.00048
C12 0.00089 0.00164 -0.00061
Na1 0.00029 -0.00015 0.00047
Na2 0.00030 0.00022 -0.00129
Na3 0.00005 -0.00024 0.00065
Na4 -0.00074 -0.00160 0.00074
Na5 0.00039 -0.00027 -0.00147
Na6 0.00018 0.00011 -0.00027
Na7 -0.00009 0.00011 -0.00118
Na8 -0.00064 0.00065 -0.00072
Na9 0.00014 -0.00027 0.00051
Cu1 0.00135 -0.00158 -0.00132
Cu2 0.00019 -0.00127 -0.00030
Cu3 -0.00070 0.00021 -0.00002
Cu4 -0.09539 0.01320 -0.00034
Cu5 0.02608 -0.00899 0.00638
Cu6 0.01151 0.01253 0.01268
Cu7 0.00042 -0.00062 -0.00003
Cu8 0.00009 -0.00040 0.00020
Cu9 0.00051 0.00111 -0.00122
Cu10 0.00128 0.00187 -0.00205
Cu11 -0.00277 -0.00246 0.00185
Cu12 -0.00049 -0.00068 -0.00015
Ga1 0.00064 -0.00227 0.00475
Ga2 0.00399 -0.00103 -0.00268
Ga3 -0.00122 -0.00172 -0.00055
Ga4 0.03740 -0.01191 -0.01243
Ga5 0.00141 -0.00362 -0.00023
Ga6 0.00839 0.00593 -0.00784
Ga7 0.00091 0.00031 0.00176
Ga8 0.00086 0.00270 -0.00054
Ga9 0.00038 -0.00006 0.00008
In1 0.00036 0.00023 -0.00010
In2 -0.00066 0.00067 0.00420
In3 -0.00228 -0.00041 0.00025
In4 -0.00016 0.00046 -0.00074
In5 0.00009 -0.00130 -0.00030
In6 0.00391 0.00463 0.00421
In7 0.00398 -0.00564 -0.00599
In8 -0.00116 -0.00100 -0.00006
In9 -0.00028 0.00083 0.00068

Cu4 moved by -0.01500 -0.00001 0.00003
Li1 0.00065 -0.00075 -0.00048
Li2 0.00100 0.00030 0.00179
Li3 -0.00078 0.00030 0.00138
Li4 0.00131 -0.00052 -0.00061
Li5 -0.00070 -0.00053 -0.00060
Li6 0.00025 0.00064 -0.00059
Li7 -0.00144 0.00194 0.00158
Li8 0.00019 -0.00050 0.00084
Li9 -0.00041 -0.00004 0.00156
C1 0.03590 -0.00015 -0.00984
C2 -0.03618 -0.00070 0.00946
C3 -0.00127 0.00542 0.00455
C4 -0.00029 -0.00353 -0.00537
C5 -0.00023 0.00042 0.00139
C6 -0.00117 -0.00065 0.00098
C7 -0.00534 0.00135 0.00716
C8 0.00658 -0.00330 -0.00984
C9 -0.00087 -0.00036 0.00031
C10 0.00183 0.00127 0.00001
C11 0.00082 -0.00068 -0.00068
C12 0.00090 0.00177 -0.00058
Na1 0.00030 -0.00023 0.00050
Na2 0.00034 0.00019 -0.00130
Na3 -0.00002 -0.00040 0.00087
Na4 -0.00064 -0.00180 0.00106
Na5 0.00047 -0.00026 -0.00144
Na6 0.00104 0.00020 -0.00030
Na7 -0.00044 0.00011 -0.00108
Na8 -0.00067 0.00075 -0.00075
Na9 0.00026 -0.00033 0.00017
Cu1 -0.00124 0.00006 -0.00177
Cu2 0.00094 -0.00080 0.00079
Cu3 -0.00162 0.00046 0.00023
Cu4 0.09554 -0.01269 -0.00160
Cu5 -0.02430 0.00968 -0.00771
Cu6 -0.01113 -0.01391 -0.01025
Cu7 0.00002 -0.00057 -0.00021
Cu8 -0.00043 0.00164 0.00048
Cu9 -0.00027 -0.00039 -0.00031
Cu10 -0.00020 -0.00306 0.00305
Cu11 0.00348 0.00267 0.00004
Cu12 0.00027 0.00016 0.00048
Ga1 -0.00289 0.00284 -0.00367
Ga2 0.00185 -0.00055 -0.00110
Ga3 -0.00256 -0.00209 -0.00068
Ga4 -0.04379 0.01503 0.01560
Ga5 0.00255 0.00354 -0.00171
Ga6 -0.00732 -0.00641 0.00702
Ga7 -0.00136 0.00098 0.00154
Ga8 -0.00013 0.00238 0.00065
Ga9 -0.00088 -0.00084 -0.00048
In1 0.00104 0.00141 -0.00011
In2 -0.00019 0.00062 -0.00169
In3 -0.00289 -0.00063 -0.00014
In4 0.00072 -0.00012 -0.00156
In5 0.00100 0.00012 -0.00070
In6 -0.00519 -0.00676 -0.00599
In7 -0.00184 0.00752 0.00924
In8 -0.00064 -0.00074 -0.00015
In9 0.00007 0.00051 0.00044

Cu4 moved by -0.00302 0.01469 0.00001
Li1 0.00067 -0.00075 -0.00050
Li2 0.00113 0.00010 0.00178
Li3 -0.00054 0.00001 0.00113
Li4 0.00130 -0.00056 -0.00062
Li5 -0.00073 -0.00052 -0.00067
Li6 0.00024 0.00067 -0.00068
Li7 -0.00139 0.00210 0.00140
Li8 0.00021 -0.00048 0.00076
Li9 -0.00051 0.00003 0.00154
C1 0.03589 -0.00014 -0.00966
C2 -0.03617 -0.00064 0.00956
C3 -0.00120 0.00538 0.00453
C4 -0.00029 -0.00347 -0.00532
C5 -0.00017 0.00046 0.00129
C6 -0.00112 -0.00064 0.00111
C7 -0.00526 0.00150 0.00719
C8 0.00651 -0.00326 -0.00970
C9 -0.00089 -0.00033 0.00032
C10 0.00181 0.00125 0.00008
C11 0.00088 -0.00075 -0.00049
C12 0.00084 0.00169 -0.00060
Na1 0.00028 -0.00038 0.00077
Na2 0.00031 0.00030 -0.00131
Na3 0.00000 -0.00030 0.00074
Na4 -0.00068 -0.00162 0.00091
Na5 0.00047 -0.00025 -0.00161
Na6 0.00066 0.00000 -0.00023
Na7 -0.00030 0.00009 -0.00112
Na8 -0.00064 0.00068 -0.00073
Na9 0.00031 -0.00034 0.00019
Cu1 -0.00137 0.00094 -0.00212
Cu2 0.00108 0.00009 0.00103
Cu3 -0.00145 -0.00077 0.00076
Cu4 0.03159 -0.08331 -0.00150
Cu5 -0.01496 0.00454 -0.00544
Cu6 0.01073 0.00494 0.00745
Cu7 -0.00008 -0.00025 -0.00001
Cu8 -0.00095 0.00155 0.00038
Cu9 0.00074 0.00201 -0.00099
Cu10 0.00298 -0.00048 -0.00066
Cu11 -0.00150 0.02989 -0.00469
Cu12 -0.00093 -0.00022 -0.00003
Ga1 -0.00389 0.00174 -0.00297
Ga2 0.00290 -0.00069 -0.00117
Ga3 -0.00230 -0.00254 -0.00097
Ga4 -0.02448 0.00452 0.00876
Ga5 -0.00096 0.02188 -0.00739
Ga6 0.00687 0.00196 -0.00406
Ga7 -0.00032 0.00069 0.00170
Ga8 0.00038 0.00300 -0.00009
Ga9 0.00004 0.00158 0.00066
In1 0.00000 0.00035 -0.00043
In2 -0.00053 -0.00073 -0.00207
In3 -0.00258 -0.00014 0.00069
In4 0.00000 0.00090 -0.00147
In5 0.00037 -0.00026 -0.00018
In6 0.00338 0.00144 0.00183
In7 -0.00496 0.00759 0.01239
In8 -0.00112 -0.00029 0.00005
In9 -0.00030 0.00023 0.00034

Cu4 moved by 0.00302 -0.01469 -0.00001
Li1 0.00064 -0.00072 -0.00043
Li2 0.00122 0.00051 0.00168
Li3 -0.00091 0.00017 0.00141
Li4 0.00132 -0.00054 -0.00061
Li5 -0.00068 -0.00050 -0.00058
Li6 0.00028 0.00062 -0.00058
Li7 -0.00146 0.00192 0.00154
Li8 0.00016 -0.00051 0.00086
Li9 -0.00033 -0.00001 0.00153
C1 0.03593 -0.00020 -0.00992
C2 -0.03626 -0.00071 0.00934
C3 -0.00131 0.00546 0.00449
C4 -0.00028 -0.00351 -0.00539
C5 -0.00018 0.00040 0.00131
C6 -0.00106 -0.00071 0.00105
C7 -0.00531 0.00136 0.00724
C8 0.00654 -0.00328 -0.00983
C9 -0.00091 -0.00036 0.00034
C10 0.00187 0.00128 0.00002
C11 0.00075 -0.00066 -0.00067
C12 0.00095 0.00172 -0.00059
Na1 0.00031 0.00000 0.00021
Na2 0.00034 0.00011 -0.00129
Na3 0.00003 -0.00034 0.00078
Na4 -0.00070 -0.00178 0.00089
Na5 0.00039 -0.00028 -0.00131
Na6 0.00057 0.00030 -0.00034
Na7 -0.00022 0.00013 -0.00115
Na8 -0.00067 0.00072 -0.00074
Na9 0.00008 -0.00025 0.00049
Cu1 0.00147 -0.00247 -0.00097
Cu2 0.00000 -0.00202 -0.00041
Cu3 -0.00088 0.00149 -0.00056
Cu4 -0.03227 0.08435 0.00062
Cu5 0.01581 -0.00313 0.00371
Cu6 -0.01063 -0.00696 -0.00543
Cu7 0.00051 -0.00095 -0.00024
Cu8 0.00064 -0.00033 0.00030
Cu9 -0.00050 -0.00134 -0.00052
Cu10 -0.00192 -0.00057 0.00156
Cu11 0.00208 -0.02742 0.00615
Cu12 0.00070 -0.00030 0.00038
Ga1 0.00164 -0.00125 0.00409
Ga2 0.00295 -0.00091 -0.00263
Ga3 -0.00147 -0.00125 -0.00029
Ga4 0.01991 -0.00251 -0.00631
Ga5 0.00522 -0.02369 0.00606
Ga6 -0.00606 -0.00283 0.00359
Ga7 -0.00012 0.00059 0.00163
Ga8 0.00037 0.00209 0.00019
Ga9 -0.00055 -0.00247 -0.00104
In1 0.00142 0.00129 0.00021
In2 -0.00030 0.00206 0.00457
In3 -0.00259 -0.00090 -0.00059
In4 0.00055 -0.00055 -0.00084
In5 0.00074 -0.00091 -0.00081
In6 -0.00459 -0.00332 -0.00347
In7 0.00737 -0.00582 -0.00943
In8 -0.00067 -0.00144 -0.00026
In9 0.00009 0.00110 0.00079

Cu4 moved by -0.00187 -0.00097 0.01485
Li1 0.00067 -0.00071 -0.00062
Li2 0.00113 0.00050 0.00148
Li3 -0.00067 0.00036 0.00137
Li4 0.00135 -0.00058 -0.00076
Li5 -0.00073 -0.00049 -0.00075
Li6 0.00028 0.00065 -0.00075
Li7 -0.00154 0.00203 0.00139
Li8 0.00017 -0.00047 0.00068
Li9 -0.00034 0.00011 0.00167
C1 0.03592 -0.00017 -0.00968
C2 -0.03622 -0.00067 0.00956
C3 -0.00130 0.00557 0.00449
C4 -0.00028 -0.00346 -0.00527
C5 -0.00023 0.00052 0.00153
C6 -0.00104 -0.00075 0.00131
C7 -0.00513 0.00136 0.00731
C8 0.00638 -0.00330 -0.00958
C9 -0.00095 -0.00034 0.00043
C10 0.00190 0.00129 0.00018
C11 0.00094 -0.00063 -0.00057
C12 0.00085 0.00168 -0.00040
Na1 0.00020 0.00010 0.00029
Na2 0.00032 0.00026 -0.00142
Na3 -0.00011 -0.00050 0.00050
Na4 -0.00059 -0.00195 0.00083
Na5 0.00042 -0.00026 -0.00146
Na6 0.00059 0.00011 -0.00025
Na7 -0.00027 0.00007 -0.00143
Na8 -0.00073 0.00071 -0.00098
Na9 0.00034 -0.00057 0.00014
Cu1 0.00044 -0.00058 -0.00172
Cu2 0.00060 -0.00042 0.00088
Cu3 -0.00120 0.00148 0.00022
Cu4 0.01134 0.00357 -0.04333
Cu5 0.00485 -0.00082 -0.00225
Cu6 0.00837 0.00478 0.00235
Cu7 0.00009 -0.00046 -0.00013
Cu8 -0.00018 0.00082 -0.00014
Cu9 0.00021 -0.00004 -0.00070
Cu10 -0.00130 -0.00187 0.00202
Cu11 0.00178 -0.00679 -0.00002
Cu12 -0.00042 -0.00075 0.00019
Ga1 0.00049 0.00076 0.00441
Ga2 0.00133 -0.00041 -0.00007
Ga3 -0.00228 -0.00202 -0.00026
Ga4 -0.01867 0.00684 0.00267
Ga5 0.00328 -0.00923 -0.00045
Ga6 -0.00764 -0.00478 0.00584
Ga7 -0.00096 0.00050 0.00315
Ga8 -0.00067 0.00184 0.00140
Ga9 0.00002 0.00000 0.00040
In1 0.00077 0.00085 -0.00001
In2 0.00174 -0.00134 0.01409
In3 -0.00222 -0.00006 0.00066
In4 0.00107 -0.00116 -0.00066
In5 0.00112 -0.00012 -0.00072
In6 0.00219 0.00085 0.00063
In7 -0.00472 0.00868 0.01162
In8 -0.00100 0.00000 0.00017
In9 0.00024 -0.00057 0.00040

Cu4 moved by 0.00187 0.00097 -0.01485
Li1 0.00064 -0.00075 -0.00032
Li2 0.00123 0.00013 0.00197
Li3 -0.00078 -0.00018 0.00116
Li4 0.00127 -0.00051 -0.00047
Li5 -0.00069 -0.00053 -0.00049
Li6 0.00024 0.00064 -0.00051
Li7 -0.00131 0.00200 0.00155
Li8 0.00020 -0.00051 0.00093
Li9 -0.00049 -0.00008 0.00140
C1 0.03589 -0.00017 -0.00990
C2 -0.03621 -0.00068 0.00934
C3 -0.00121 0.00527 0.00454
C4 -0.00028 -0.00351 -0.00543
C5 -0.00012 0.00033 0.00108
C6 -0.00113 -0.00060 0.00086
C7 -0.00543 0.00150 0.00712
C8 0.00667 -0.00324 -0.00995
C9 -0.00085 -0.00035 0.00023
C10 0.00178 0.00124 -0.00007
C11 0.00069 -0.00077 -0.00060
C12 0.00095 0.00173 -0.00079
Na1 0.00039 -0.00048 0.00069
Na2 0.00032 0.00016 -0.00117
Na3 0.00015 -0.00014 0.00102
Na4 -0.00081 -0.00145 0.00097
Na5 0.00044 -0.00027 -0.00146
Na6 0.00064 0.00019 -0.00030
Na7 -0.00026 0.00015 -0.00084
Na8 -0.00058 0.00069 -0.00049
Na9 0.00006 -0.00003 0.00056
Cu1 -0.00034 -0.00100 -0.00138
Cu2 0.00047 -0.00154 -0.00030
Cu3 -0.00112 -0.00082 -0.00002
Cu4 -0.01185 -0.00209 0.04266
Cu5 -0.00465 0.00230 0.00026
Cu6 -0.00844 -0.00675 -0.00054
Cu7 0.00034 -0.00074 -0.00012
Cu8 -0.00016 0.00045 0.00082
Cu9 0.00004 0.00075 -0.00083
Cu10 0.00230 0.00071 -0.00109
Cu11 -0.00111 0.00708 0.00200
Cu12 0.00019 0.00023 0.00015
Ga1 -0.00280 -0.00021 -0.00335
Ga2 0.00450 -0.00115 -0.00371
Ga3 -0.00149 -0.00178 -0.00098
Ga4 0.01444 -0.00459 -0.00058
Ga5 0.00075 0.00895 -0.00154
Ga6 0.00876 0.00421 -0.00644
Ga7 0.00053 0.00079 0.00018
Ga8 0.00141 0.00322 -0.00130
Ga9 -0.00051 -0.00089 -0.00081
In1 0.00063 0.00078 -0.00022
In2 -0.00238 0.00251 -0.01080
In3 -0.00295 -0.00098 -0.00054
In4 -0.00054 0.00153 -0.00166
In5 -0.00001 -0.00105 -0.00027
In6 -0.00331 -0.00273 -0.00217
In7 0.00716 -0.00709 -0.00856
In8 -0.00081 -0.00175 -0.00037
In9 -0.00045 0.00189 0.00072

Cu5 moved by 0.01500 0.00001 -0.00003
Li1 0.00065 -0.00074 -0.00045
Li2 0.00144 0.00022 0.00177
Li3 -0.00081 0.00022 0.00107
Li4 0.00131 -0.00052 -0.00062
Li5 -0.00070 -0.00051 -0.00061
Li6 0.00026 0.00063 -0.00062
Li7 -0.00138 0.00204 0.00153
Li8 0.00018 -0.00051 0.00081
Li9 -0.00046 0.00003 0.00150
C1 0.03589 -0.00015 -0.00984
C2 -0.03621 -0.00063 0.00943
C3 -0.00126 0.00535 0.00450
C4 -0.00030 -0.00344 -0.00532
C5 -0.00014 0.00040 0.00128
C6 -0.00110 -0.00069 0.00105
C7 -0.00532 0.00141 0.00722
C8 0.00658 -0.00328 -0.00978
C9 -0.00089 -0.00035 0.00033
C10 0.00175 0.00129 0.00010
C11 0.00085 -0.00067 -0.00063
C12 0.00086 0.00163 -0.00068
Na1 0.00025 -0.00022 0.00055
Na2 0.00026 0.00023 -0.00137
Na3 0.00003 -0.00025 0.00090
Na4 -0.00082 -0.00170 0.00088
Na5 0.00044 -0.00028 -0.00141
Na6 0.00059 0.00022 -0.00032
Na7 -0.00025 0.00013 -0.00113
Na8 -0.00065 0.00071 -0.00072
Na9 0.00024 -0.00034 0.00039
Cu1 0.00065 -0.00032 -0.00178
Cu2 0.00017 -0.00259 -0.00081
Cu3 -0.00082 0.00089 0.00025
Cu4 0.02428 -0.00952 0.00664
Cu5 -0.12070 -0.01036 -0.01067
Cu6 -0.00132 -0.00933 -0.00068
Cu7 0.00043 -0.00118 0.00042
Cu8 -0.00279 -0.00275 -0.00035
Cu9 -0.00081 -0.00189 -0.00098
Cu10 0.03696 -0.01254 0.01300
Cu11 -0.00029 -0.00111 0.00132
Cu12 0.00027 -0.00054 0.00010
Ga1 -0.00044 0.00055 0.00017
Ga2 0.00229 0.00017 -0.00075
Ga3 -0.00098 -0.00173 -0.00045
Ga4 0.02078 0.02433 0.00073
Ga5 0.03490 0.02933 -0.00392
Ga6 0.00020 -0.00059 -0.00004
Ga7 -0.00004 0.00079 0.00138
Ga8 0.00007 0.00190 0.00081
Ga9 -0.00028 -0.00118 0.00015
In1 0.00083 0.00044 -0.00033
In2 0.00527 -0.00223 -0.00900
In3 -0.00216 -0.00103 -0.00060
In4 0.00021 0.00019 -0.00091
In5 -0.00056 -0.00064 0.00002
In6 0.00318 -0.00125 -0.00378
In7 0.00049 0.00270 0.00944
In8 -0.00144 -0.00108 0.00002
In9 0.00032 0.00037 0.00063

Cu5 moved by -0.01500 -0.00001 0.00003
Li1 0.00067 -0.00072 -0.00048
Li2 0.00092 0.00039 0.00168
Li3 -0.00064 -0.00005 0.00147
Li4 0.00132 -0.00057 -0.00061
Li5 -0.00072 -0.00050 -0.00063
Li6 0.00025 0.00066 -0.00064
Li7 -0.00148 0.00198 0.00141
Li8 0.00019 -0.00048 0.00081
Li9 -0.00037 -0.00002 0.00157
C1 0.03592 -0.00019 -0.00974
C2 -0.03623 -0.00072 0.00947
C3 -0.00125 0.00549 0.00451
C4 -0.00027 -0.00354 -0.00540
C5 -0.00021 0.00045 0.00133
C6 -0.00108 -0.00065 0.00112
C7 -0.00525 0.00145 0.00720
C8 0.00647 -0.00325 -0.00975
C9 -0.00091 -0.00034 0.00032
C10 0.00192 0.00124 0.00000
C11 0.00078 -0.00073 -0.00053
C12 0.00093 0.00177 -0.00051
Na1 0.00034 -0.00015 0.00041
Na2 0.00038 0.00018 -0.00122
Na3 0.00000 -0.00039 0.00061
Na4 -0.00056 -0.00169 0.00091
Na5 0.00042 -0.00025 -0.00151
Na6 0.00063 0.00008 -0.00024
Na7 -0.00027 0.00009 -0.00113
Na8 -0.00067 0.00069 -0.00075
Na9 0.00016 -0.00026 0.00030
Cu1 -0.00057 -0.00125 -0.00131
Cu2 0.00098 0.00052 0.00128
Cu3 -0.00151 -0.00023 -0.00005
Cu4 -0.02610 0.01156 -0.00792
Cu5 0.12089 0.01219 0.00811
Cu6 0.00128 0.00721 0.00255
Cu7 0.00000 -0.00002 -0.00067
Cu8 0.00238 0.00414 0.00106
Cu9 0.00103 0.00260 -0.00053
Cu10 -0.03362 0.01071 -0.01121
Cu11 0.00096 0.00145 0.00057
Cu12 -0.00049 0.00001 0.00023
Ga1 -0.00165 -0.00012 0.00112
Ga2 0.00355 -0.00176 -0.00304
Ga3 -0.00280 -0.00207 -0.00078
Ga4 -0.02371 -0.02085 0.00152
Ga5 -0.03239 -0.03119 0.00214
Ga6 0.00045 -0.00027 -0.00039
Ga7 -0.00041 0.00049 0.00196
Ga8 0.00066 0.00320 -0.00071
Ga9 -0.00022 0.00033 -0.00055
In1 0.00056 0.00118 0.00012
In2 -0.00628 0.00359 0.01195
In3 -0.00299 -0.00002 0.00072
In4 0.00036 0.00016 -0.00141
In5 0.00162 -0.00053 -0.00103
In6 -0.00406 -0.00068 0.00194
In7 0.00159 -0.00066 -0.00607
In8 -0.00037 -0.00064 -0.00023
In9 -0.00053 0.00097 0.00049

Cu5 moved by -0.00302 0.01469 0.00001
Li1 0.00067 -0.00073 -0.00043
Li2 0.00109 0.00050 0.00165
Li3 -0.00064 -0.00022 0.00160
Li4 0.00133 -0.00058 -0.00058
Li5 -0.00071 -0.00051 -0.00059
Li6 0.00027 0.00068 -0.00061
Li7 -0.00164 0.00197 0.00156
Li8 0.00017 -0.00046 0.00083
Li9 -0.00026 0.00008 0.00161
C1 0.03592 -0.00019 -0.00983
C2 -0.03622 -0.00071 0.00944
C3 -0.00130 0.00549 0.00447
C4 -0.00028 -0.00351 -0.00544
C5 -0.00016 0.00044 0.00124
C6 -0.00108 -0.00065 0.00106
C7 -0.00502 0.00155 0.00727
C8 0.00640 -0.00330 -0.00972
C9 -0.00092 -0.00035 0.00023
C10 0.00186 0.00121 0.00005
C11 0.00074 -0.00069 -0.00059
C12 0.00088 0.00172 -0.00062
Na1 0.00028 -0.00019 0.00038
Na2 0.00032 0.00022 -0.00125
Na3 0.00002 -0.00029 0.00063
Na4 -0.00065 -0.00170 0.00092
Na5 0.00045 -0.00028 -0.00149
Na6 0.00056 0.00010 -0.00028
Na7 -0.00023 0.00006 -0.00107
Na8 -0.00069 0.00067 -0.00068
Na9 0.00020 -0.00023 0.00027
Cu1 0.00087 0.00130 -0.00176
Cu2 -0.00119 -0.00034 0.00040
Cu3 -0.00060 0.00198 -0.00022
Cu4 -0.01464 0.00472 -0.00447
Cu5 0.01367 -0.11815 -0.00904
Cu6 -0.00977 0.03953 0.01039
Cu7 -0.00041 -0.00027 -0.00026
Cu8 -0.00491 0.03139 0.00901
Cu9 -0.00147 0.00111 -0.00098
Cu10 -0.01663 0.00203 -0.00511
Cu11 -0.00009 0.00092 0.00059
Cu12 0.00046 0.00116 0.00048
Ga1 -0.00140 0.00100 0.00050
Ga2 0.00356 -0.00149 -0.00140
Ga3 -0.00125 -0.00052 -0.00089
Ga4 0.01617 0.01490 0.00126
Ga5 0.02380 0.01231 -0.00229
Ga6 0.00122 -0.00072 -0.00133
Ga7 -0.00017 0.00052 0.00123
Ga8 0.00039 0.00346 -0.00046
Ga9 -0.00064 0.00009 -0.00137
In1 0.00053 0.00179 0.00039
In2 -0.00365 -0.00005 0.00609
In3 -0.00329 0.00078 0.00098
In4 -0.00008 0.00005 -0.00093
In5 -0.00110 0.00454 -0.00776
In6 -0.00261 -0.00103 0.00111
In7 0.00286 -0.00059 0.00529
In8 -0.00089 -0.00115 -0.00040
In9 -0.00010 0.00063 0.00073

Cu5 moved by 0.00302 -0.01469 -0.00001
Li1 0.00065 -0.00073 -0.00051
Li2 0.00127 0.00012 0.00180
Li3 -0.00081 0.00040 0.00093
Li4 0.00130 -0.00051 -0.00065
Li5 -0.00071 -0.00051 -0.00066
Li6 0.00025 0.00061 -0.00065
Li7 -0.00121 0.00205 0.00138
Li8 0.00020 -0.00053 0.00079
Li9 -0.00058 -0.00006 0.00147
C1 0.03589 -0.00016 -0.00975
C2 -0.03621 -0.00064 0.00946
C3 -0.00121 0.00535 0.00455
C4 -0.00028 -0.00347 -0.00528
C5 -0.00019 0.00041 0.00136
C6 -0.00110 -0.00070 0.00110
C7 -0.00555 0.00131 0.00715
C8 0.00665 -0.00323 -0.00982
C9 -0.00088 -0.00033 0.00042
C10 0.00181 0.00132 0.00005
C11 0.00090 -0.00071 -0.00057
C12 0.00091 0.00169 -0.00056
Na1 0.00031 -0.00019 0.00059
Na2 0.00032 0.00019 -0.00134
Na3 0.00001 -0.00035 0.00089
Na4 -0.00074 -0.00169 0.00088
Na5 0.00041 -0.00025 -0.00143
Na6 0.00067 0.00020 -0.00029
Na7 -0.00029 0.00016 -0.00119
Na8 -0.00063 0.00073 -0.00079
Na9 0.00020 -0.00037 0.00042
Cu1 -0.00078 -0.00286 -0.00136
Cu2 0.00232 -0.00174 0.00007
Cu3 -0.00174 -0.00134 0.00042
Cu4 0.01377 -0.00343 0.00359
Cu5 -0.01296 0.11899 0.00673
Cu6 0.00894 -0.03873 -0.00780
Cu7 0.00084 -0.00091 0.00001
Cu8 0.00482 -0.03243 -0.00905
Cu9 0.00169 -0.00041 -0.00053
Cu10 0.01831 -0.00292 0.00614
Cu11 0.00075 -0.00055 0.00129
Cu12 -0.00069 -0.00167 -0.00013
Ga1 -0.00071 -0.00057 0.00079
Ga2 0.00228 -0.00010 -0.00239
Ga3 -0.00254 -0.00329 -0.00037
Ga4 -0.01936 -0.01252 0.00099
Ga5 -0.02041 -0.01255 0.00039
Ga6 -0.00056 -0.00008 0.00080
Ga7 -0.00027 0.00075 0.00210
Ga8 0.00035 0.00163 0.00055
Ga9 0.00015 -0.00095 0.00100
In1 0.00087 -0.00024 -0.00063
In2 0.00275 0.00125 -0.00346
In3 -0.00186 -0.00184 -0.00087
In4 0.00067 0.00031 -0.00138
In5 0.00220 -0.00598 0.00715
In6 0.00165 -0.00078 -0.00278
In7 -0.00078 0.00272 -0.00179
In8 -0.00094 -0.00059 0.00019
In9 -0.00009 0.00069 0.00040

Cu5 moved by -0.00187 -0.00097 0.01485
Li1 0.00061 -0.00074 -0.00050
Li2 0.00111 0.00044 0.00206
Li3 -0.00098 0.00022 0.00091
Li4 0.00128 -0.00057 -0.00066
Li5 -0.00066 -0.00052 -0.00064
Li6 0.00028 0.00070 -0.00063
Li7 -0.00152 0.00228 0.00142
Li8 0.00017 -0.00043 0.00081
Li9 -0.00034 0.00008 0.00164
C1 0.03590 -0.00030 -0.00978
C2 -0.03625 -0.00081 0.00941
C3 -0.00135 0.00512 0.00470
C4 -0.00023 -0.00331 -0.00521
C5 -0.00025 0.00050 0.00148
C6 -0.00110 -0.00070 0.00111
C7 -0.00510 0.00151 0.00727
C8 0.00630 -0.00326 -0.00963
C9 -0.00087 -0.00028 0.00036
C10 0.00186 0.00123 -0.00003
C11 0.00080 -0.00083 -0.00059
C12 0.00090 0.00168 -0.00079
Na1 0.00021 0.00004 0.00049
Na2 0.00039 0.00014 -0.00127
Na3 0.00016 -0.00048 0.00045
Na4 -0.00080 -0.00175 0.00090
Na5 0.00040 -0.00020 -0.00139
Na6 0.00072 0.00017 -0.00042
Na7 -0.00038 0.00002 -0.00122
Na8 -0.00062 0.00065 -0.00077
Na9 0.00010 -0.00045 0.00024
Cu1 -0.00037 -0.00189 -0.00146
Cu2 -0.00008 -0.00078 0.00033
Cu3 -0.00146 -0.00019 0.00013
Cu4 0.00430 -0.00139 -0.00163
Cu5 0.00694 0.00059 -0.03003
Cu6 -0.00128 0.00529 -0.00001
Cu7 0.00108 -0.00061 0.00012
Cu8 -0.00066 0.00769 -0.00147
Cu9 -0.00006 0.00058 -0.00009
Cu10 0.00880 -0.00306 0.00090
Cu11 0.00092 0.00024 0.00107
Cu12 -0.00017 0.00008 0.00029
Ga1 -0.00251 -0.00109 0.00115
Ga2 0.00195 -0.00132 -0.00242
Ga3 -0.00125 -0.00090 -0.00052
Ga4 -0.00555 -0.00182 -0.00070
Ga5 -0.00586 -0.00612 -0.00653
Ga6 -0.00112 0.00038 0.00015
Ga7 -0.00021 -0.00012 0.00392
Ga8 0.00293 0.00251 0.00009
Ga9 -0.00030 -0.00038 0.00042
In1 0.00111 0.00141 -0.00047
In2 -0.00990 0.00511 0.01330
In3 -0.00340 0.00028 0.00003
In4 0.00007 0.00028 -0.00174
In5 0.00253 -0.00865 0.00668
In6 -0.00293 -0.00064 0.00210
In7 0.00662 0.00510 0.01707
In8 -0.00145 -0.00241 -0.00073
In9 0.00058 0.00168 0.00017

Cu5 moved by 0.00187 0.00097 -0.01485
Li1 0.00071 -0.00072 -0.00044
Li2 0.00125 0.00016 0.00142
Li3 -0.00048 -0.00004 0.00162
Li4 0.00135 -0.00053 -0.00057
Li5 -0.00075 -0.00049 -0.00060
Li6 0.00024 0.00058 -0.00063
Li7 -0.00132 0.00174 0.00151
Li8 0.00021 -0.00056 0.00080
Li9 -0.00050 -0.00006 0.00144
C1 0.03591 -0.00005 -0.00980
C2 -0.03618 -0.00054 0.00948
C3 -0.00117 0.00572 0.00431
C4 -0.00034 -0.00367 -0.00550
C5 -0.00010 0.00036 0.00113
C6 -0.00108 -0.00065 0.00106
C7 -0.00547 0.00135 0.00716
C8 0.00675 -0.00328 -0.00990
C9 -0.00093 -0.00040 0.00030
C10 0.00181 0.00130 0.00013
C11 0.00084 -0.00057 -0.00057
C12 0.00088 0.00172 -0.00040
Na1 0.00038 -0.00040 0.00048
Na2 0.00025 0.00027 -0.00132
Na3 -0.00014 -0.00015 0.00106
Na4 -0.00058 -0.00163 0.00090
Na5 0.00046 -0.00033 -0.00153
Na6 0.00051 0.00012 -0.00013
Na7 -0.00015 0.00020 -0.00106
Na8 -0.00069 0.00075 -0.00070
Na9 0.00030 -0.00016 0.00045
Cu1 0.00045 0.00032 -0.00163
Cu2 0.00122 -0.00130 0.00014
Cu3 -0.00086 0.00085 0.00006
Cu4 -0.00457 0.00262 0.00102
Cu5 -0.00594 0.00150 0.02833
Cu6 0.00116 -0.00747 0.00176
Cu7 -0.00065 -0.00058 -0.00036
Cu8 0.00028 -0.00638 0.00226
Cu9 0.00030 0.00011 -0.00142
Cu10 -0.00765 0.00209 -0.00019
Cu11 -0.00024 0.00009 0.00080
Cu12 -0.00005 -0.00059 0.00004
Ga1 0.00044 0.00153 0.00014
Ga2 0.00385 -0.00031 -0.00139
Ga3 -0.00253 -0.00291 -0.00070
Ga4 0.00152 0.00381 0.00300
Ga5 0.01003 0.00613 0.00447
Ga6 0.00178 -0.00120 -0.00062
Ga7 -0.00023 0.00141 -0.00058
Ga8 -0.00218 0.00260 -0.00001
Ga9 -0.00020 -0.00049 -0.00083
In1 0.00028 0.00020 0.00026
In2 0.00847 -0.00366 -0.01019
In3 -0.00177 -0.00133 0.00008
In4 0.00051 0.00008 -0.00056
In5 -0.00140 0.00706 -0.00734
In6 0.00213 -0.00128 -0.00385
In7 -0.00500 -0.00335 -0.01442
In8 -0.00037 0.00071 0.00052
In9 -0.00077 -0.00034 0.00095

Cu6 moved by 0.01500 0.00001 -0.00003
Li1 0.00068 -0.00073 -0.00049
Li2 0.00136 0.00028 0.00183
Li3 -0.00099 -0.00005 0.00137
Li4 0.00132 -0.00055 -0.00062
Li5 -0.00073 -0.00049 -0.00064
Li6 0.00025 0.00064 -0.00064
Li7 -0.00140 0.00174 0.00138
Li8 0.00020 -0.00050 0.00078
Li9 -0.00041 0.00020 0.00169
C1 0.03592 -0.00019 -0.00975
C2 -0.03620 -0.00067 0.00949
C3 -0.00118 0.00548 0.00445
C4 -0.00031 -0.00349 -0.00537
C5 -0.00016 0.00045 0.00127
C6 -0.00109 -0.00069 0.00112
C7 -0.00519 0.00151 0.00718
C8 0.00654 -0.00331 -0.00977
C9 -0.00091 -0.00032 0.00034
C10 0.00185 0.00127 0.00004
C11 0.00093 -0.00068 -0.00060
C12 0.00098 0.00163 -0.00045
Na1 0.00031 -0.00023 0.00041
Na2 0.00033 0.00022 -0.00131
Na3 -0.00012 -0.00025 0.00066
Na4 -0.00055 -0.00158 0.00095
Na5 0.00045 -0.00025 -0.00153
Na6 0.00049 0.00009 -0.00043
Na7 -0.00022 0.00011 -0.00114
Na8 -0.00067 0.00070 -0.00073
Na9 0.00022 -0.00028 0.00029
Cu1 0.00664 0.00615 -0.00687
Cu2 0.02995 -0.00880 -0.01074
Cu3 0.00031 0.00022 0.00022
Cu4 0.01089 0.01351 0.01014
Cu5 -0.00123 -0.00904 -0.00298
Cu6 -0.10427 0.00467 0.01056
Cu7 0.00061 -0.00032 -0.00021
Cu8 0.00032 0.00023 0.00027
Cu9 0.00056 0.00117 -0.00081
Cu10 0.00189 -0.00110 0.00052
Cu11 0.00695 -0.00327 0.00612
Cu12 0.00987 0.01207 0.00911
Ga1 0.00042 0.00061 -0.00040
Ga2 0.00421 0.00022 -0.00075
Ga3 -0.00209 -0.00220 -0.00015
Ga4 0.03675 -0.01116 -0.00579
Ga5 0.00258 0.00006 -0.00083
Ga6 -0.00250 -0.00081 -0.00197
Ga7 0.00034 0.00058 0.00153
Ga8 -0.00112 0.00143 0.00023
Ga9 -0.00298 -0.01113 -0.00096
In1 0.00028 0.00081 -0.00011
In2 0.00218 0.00772 -0.00480
In3 -0.00315 -0.00096 0.00001
In4 0.00071 0.00038 -0.00145
In5 0.00138 -0.00033 -0.00039
In6 -0.00075 -0.00152 -0.00116
In7 0.00071 0.00108 0.00198
In8 -0.00092 -0.00002 -0.00040
In9 -0.00021 -0.00033 0.00011

Cu6 moved by -0.01500 -0.00001 0.00003
Li1 0.00064 -0.00074 -0.00044
Li2 0.00099 0.00034 0.00164
Li3 -0.00047 0.00023 0.00116
Li4 0.00130 -0.00054 -0.00062
Li5 -0.00069 -0.00052 -0.00061
Li6 0.00027 0.00065 -0.00062
Li7 -0.00145 0.00228 0.00157
Li8 0.00017 -0.00049 0.00083
Li9 -0.00042 -0.00019 0.00138
C1 0.03589 -0.00015 -0.00982
C2 -0.03623 -0.00068 0.00941
C3 -0.00132 0.00535 0.00457
C4 -0.00025 -0.00348 -0.00534
C5 -0.00019 0.00040 0.00134
C6 -0.00109 -0.00066 0.00104
C7 -0.00537 0.00135 0.00724
C8 0.00651 -0.00322 -0.00976
C9 -0.00089 -0.00037 0.00032
C10 0.00183 0.00126 0.00006
C11 0.00070 -0.00072 -0.00057
C12 0.00081 0.00178 -0.00073
Na1 0.00028 -0.00015 0.00056
Na2 0.00031 0.00019 -0.00128
Na3 0.00015 -0.00039 0.00086
Na4 -0.00083 -0.00181 0.00085
Na5 0.00041 -0.00028 -0.00139
Na6 0.00073 0.00021 -0.00014
Na7 -0.00030 0.00011 -0.00112
Na8 -0.00065 0.00070 -0.00074
Na9 0.00017 -0.00032 0.00040
Cu1 -0.00625 -0.00734 0.00343
Cu2 -0.03072 0.00732 0.01213
Cu3 -0.00261 0.00042 -0.00002
Cu4 -0.01175 -0.01292 -0.01143
Cu5 0.00136 0.01054 0.00107
Cu6 0.10378 -0.00679 -0.00853
Cu7 -0.00015 -0.00086 -0.00004
Cu8 -0.00065 0.00102 0.00039
Cu9 -0.00031 -0.00049 -0.00070
Cu10 -0.00075 0.00008 0.00032
Cu11 -0.00661 0.00388 -0.00465
Cu12 -0.00972 -0.01196 -0.00830
Ga1 -0.00251 -0.00020 0.00168
Ga2 0.00165 -0.00185 -0.00298
Ga3 -0.00167 -0.00158 -0.00110
Ga4 -0.03820 0.01241 0.00740
Ga5 0.00142 -0.00018 -0.00110
Ga6 0.00315 -0.00009 0.00171
Ga7 -0.00078 0.00069 0.00178
Ga8 0.00186 0.00366 -0.00013
Ga9 0.00265 0.01014 0.00056
In1 0.00109 0.00080 -0.00009
In2 -0.00307 -0.00660 0.00748
In3 -0.00203 -0.00008 0.00006
In4 -0.00016 0.00000 -0.00085
In5 -0.00028 -0.00083 -0.00062
In6 -0.00031 -0.00029 -0.00041
In7 0.00141 0.00101 0.00150
In8 -0.00089 -0.00172 0.00019
In9 0.00002 0.00169 0.00103

Cu6 moved by -0.00302 0.01469 0.00001
Li1 0.00065 -0.00071 -0.00046
Li2 0.00129 -0.00006 0.00209
Li3 -0.00080 -0.00002 0.00133
Li4 0.00133 -0.00062 -0.00065
Li5 -0.00070 -0.00049 -0.00062
Li6 0.00029 0.00069 -0.00067
Li7 -0.00168 0.00229 0.00153
Li8 0.00016 -0.00044 0.00077
Li9 -0.00024 0.00005 0.00120
C1 0.03590 -0.00020 -0.00979
C2 -0.03621 -0.00070 0.00945
C3 -0.00133 0.00562 0.00430
C4 -0.00028 -0.00347 -0.00534
C5 -0.00020 0.00047 0.00137
C6 -0.00107 -0.00068 0.00113
C7 -0.00518 0.00154 0.00747
C8 0.00643 -0.00321 -0.00969
C9 -0.00090 -0.00029 0.00040
C10 0.00189 0.00130 0.00000
C11 0.00077 -0.00081 -0.00067
C12 0.00091 0.00170 -0.00063
Na1 0.00031 -0.00013 0.00051
Na2 0.00035 0.00017 -0.00132
Na3 0.00002 -0.00024 0.00083
Na4 -0.00069 -0.00169 0.00084
Na5 0.00041 -0.00018 -0.00141
Na6 0.00066 0.00018 -0.00028
Na7 -0.00028 0.00015 -0.00126
Na8 -0.00067 0.00061 -0.00076
Na9 0.00009 -0.00041 0.00031
Cu1 0.00429 0.00145 -0.00413
Cu2 -0.01342 -0.00059 0.00610
Cu3 -0.00188 0.00207 0.00037
Cu4 0.01039 0.00657 0.00529
Cu5 -0.00740 0.03873 0.00685
Cu6 0.02658 -0.12969 -0.02479
Cu7 0.00060 0.00021 0.00040
Cu8 -0.00024 -0.00044 0.00012
Cu9 0.00028 0.00230 -0.00110
Cu10 -0.00063 0.00148 0.00036
Cu11 -0.00478 0.00211 -0.00333
Cu12 0.00954 0.00410 0.00577
Ga1 -0.00073 -0.00016 0.00093
Ga2 0.00383 -0.00122 -0.00241
Ga3 -0.00196 -0.00185 -0.00022
Ga4 -0.01952 0.00451 0.00470
Ga5 0.00222 0.00242 -0.00098
Ga6 0.00011 -0.00216 0.00263
Ga7 0.00010 0.00134 0.00176
Ga8 -0.00023 0.00187 0.00000
Ga9 -0.01040 0.05722 0.00390
In1 0.00072 0.00168 -0.00036
In2 0.00436 0.00789 -0.00656
In3 -0.00312 -0.00178 0.00404
In4 0.00063 0.00050 -0.00143
In5 0.00103 -0.00070 -0.00056
In6 -0.00127 -0.00042 -0.00080
In7 0.00107 0.00164 0.00269
In8 -0.00023 -0.00063 -0.00004
In9 -0.00122 0.00111 0.00067

Cu6 moved by 0.00302 -0.01469 -0.00001
Li1 0.00066 -0.00075 -0.00047
Li2 0.00105 0.00068 0.00137
Li3 -0.00066 0.00020 0.00121
Li4 0.00129 -0.00047 -0.00058
Li5 -0.00071 -0.00053 -0.00063
Li6 0.00023 0.00060 -0.00059
Li7 -0.00118 0.00173 0.00142
Li8 0.00021 -0.00054 0.00085
Li9 -0.00059 -0.00004 0.00187
C1 0.03591 -0.00014 -0.00979
C2 -0.03622 -0.00065 0.00945
C3 -0.00118 0.00521 0.00472
C4 -0.00028 -0.00350 -0.00537
C5 -0.00015 0.00038 0.00124
C6 -0.00111 -0.00067 0.00104
C7 -0.00539 0.00132 0.00695
C8 0.00661 -0.00333 -0.00984
C9 -0.00090 -0.00040 0.00025
C10 0.00179 0.00123 0.00010
C11 0.00087 -0.00060 -0.00050
C12 0.00087 0.00171 -0.00056
Na1 0.00028 -0.00025 0.00045
Na2 0.00029 0.00024 -0.00127
Na3 0.00001 -0.00040 0.00068
Na4 -0.00069 -0.00170 0.00096
Na5 0.00045 -0.00034 -0.00152
Na6 0.00056 0.00012 -0.00028
Na7 -0.00024 0.00007 -0.00100
Na8 -0.00064 0.00078 -0.00071
Na9 0.00030 -0.00019 0.00037
Cu1 -0.00408 -0.00299 0.00094
Cu2 0.01426 -0.00161 -0.00553
Cu3 -0.00046 -0.00141 -0.00017
Cu4 -0.01098 -0.00533 -0.00618
Cu5 0.00833 -0.04013 -0.00947
Cu6 -0.02660 0.12688 0.02672
Cu7 -0.00015 -0.00137 -0.00064
Cu8 -0.00010 0.00170 0.00054
Cu9 -0.00001 -0.00158 -0.00043
Cu10 0.00178 -0.00249 0.00049
Cu11 0.00524 -0.00173 0.00499
Cu12 -0.00953 -0.00456 -0.00528
Ga1 -0.00136 0.00059 0.00038
Ga2 0.00203 -0.00040 -0.00136
Ga3 -0.00180 -0.00194 -0.00102
Ga4 0.01616 -0.00233 -0.00262
Ga5 0.00177 -0.00256 -0.00096
Ga6 0.00055 0.00130 -0.00294
Ga7 -0.00054 -0.00007 0.00154
Ga8 0.00099 0.00321 0.00011
Ga9 0.00923 -0.05428 -0.00374
In1 0.00065 -0.00006 0.00014
In2 -0.00549 -0.00685 0.00944
In3 -0.00204 0.00071 -0.00392
In4 -0.00008 -0.00014 -0.00087
In5 0.00008 -0.00050 -0.00044
In6 0.00022 -0.00143 -0.00079
In7 0.00104 0.00045 0.00077
In8 -0.00159 -0.00110 -0.00017
In9 0.00102 0.00022 0.00045

Cu6 moved by -0.00187 -0.00097 0.01485
Li1 0.00066 -0.00073 -0.00062
Li2 0.00095 0.00099 0.00168
Li3 -0.00045 -0.00010 0.00141
Li4 0.00129 -0.00051 -0.00071
Li5 -0.00072 -0.00050 -0.00076
Li6 0.00025 0.00061 -0.00076
Li7 -0.00175 0.00164 0.00123
Li8 0.00021 -0.00052 0.00066
Li9 -0.00007 -0.00039 0.00099
C1 0.03591 -0.00015 -0.00960
C2 -0.03621 -0.00070 0.00963
C3 -0.00117 0.00531 0.00483
C4 -0.00029 -0.00363 -0.00521
C5 -0.00016 0.00039 0.00141
C6 -0.00107 -0.00068 0.00127
C7 -0.00545 0.00184 0.00782
C8 0.00661 -0.00327 -0.00982
C9 -0.00090 -0.00036 0.00046
C10 0.00183 0.00122 0.00021
C11 0.00069 -0.00069 -0.00043
C12 0.00121 0.00170 -0.00014
Na1 0.00024 -0.00012 0.00037
Na2 0.00032 0.00019 -0.00140
Na3 -0.00006 -0.00021 0.00080
Na4 -0.00076 -0.00138 0.00102
Na5 0.00047 -0.00033 -0.00164
Na6 0.00060 0.00018 -0.00037
Na7 -0.00025 0.00009 -0.00136
Na8 -0.00063 0.00071 -0.00083
Na9 0.00022 -0.00028 0.00042
Cu1 -0.00684 -0.00700 0.00174
Cu2 -0.01539 0.00348 0.00439
Cu3 -0.00142 0.00012 -0.00048
Cu4 0.00886 0.00721 0.00126
Cu5 -0.00079 0.00840 -0.00166
Cu6 0.02211 -0.01735 -0.06068
Cu7 0.00003 -0.00090 -0.00020
Cu8 -0.00006 0.00077 0.00065
Cu9 0.00009 -0.00046 -0.00068
Cu10 0.00096 -0.00078 0.00003
Cu11 0.00563 -0.00321 0.00365
Cu12 0.00753 0.00559 0.00255
Ga1 -0.00235 0.00039 0.00282
Ga2 0.00201 0.00008 -0.00165
Ga3 -0.00173 -0.00193 -0.00102
Ga4 -0.01256 0.00449 -0.00033
Ga5 0.00194 -0.00015 -0.00089
Ga6 -0.00115 0.00170 0.02911
Ga7 0.00038 -0.00072 0.00122
Ga8 0.00118 0.00388 0.00015
Ga9 -0.00053 0.00509 -0.00383
In1 0.00060 0.00013 0.00056
In2 -0.00649 -0.01073 0.00922
In3 -0.00279 0.00210 0.01191
In4 -0.00007 0.00091 -0.00067
In5 0.00048 -0.00163 -0.00071
In6 -0.00129 -0.00097 -0.00054
In7 0.00171 0.00212 0.00273
In8 -0.00094 -0.00155 -0.00025
In9 -0.00063 0.00057 0.00090

Cu6 moved by 0.00187 0.00097 -0.01485
Li1 0.00066 -0.00073 -0.00032
Li2 0.00139 -0.00037 0.00179
Li3 -0.00100 0.00028 0.00114
Li4 0.00134 -0.00059 -0.00052
Li5 -0.00070 -0.00052 -0.00048
Li6 0.00027 0.00068 -0.00050
Li7 -0.00113 0.00238 0.00172
Li8 0.00016 -0.00046 0.00095
Li9 -0.00074 0.00038 0.00208
C1 0.03590 -0.00019 -0.00997
C2 -0.03622 -0.00065 0.00928
C3 -0.00133 0.00552 0.00418
C4 -0.00028 -0.00334 -0.00551
C5 -0.00019 0.00046 0.00119
C6 -0.00111 -0.00067 0.00090
C7 -0.00509 0.00104 0.00662
C8 0.00643 -0.00327 -0.00971
C9 -0.00090 -0.00033 0.00019
C10 0.00184 0.00131 -0.00010
C11 0.00094 -0.00070 -0.00073
C12 0.00059 0.00170 -0.00104
Na1 0.00035 -0.00027 0.00059
Na2 0.00032 0.00022 -0.00120
Na3 0.00009 -0.00042 0.00073
Na4 -0.00063 -0.00200 0.00080
Na5 0.00038 -0.00020 -0.00130
Na6 0.00061 0.00012 -0.00020
Na7 -0.00027 0.00012 -0.00090
Na8 -0.00069 0.00069 -0.00064
Na9 0.00018 -0.00031 0.00026
Cu1 0.00730 0.00574 -0.00499
Cu2 0.01609 -0.00543 -0.00398
Cu3 -0.00090 0.00053 0.00067
Cu4 -0.00930 -0.00603 -0.00191
Cu5 0.00103 -0.00680 -0.00013
Cu6 -0.02174 0.01534 0.06388
Cu7 0.00041 -0.00028 -0.00006
Cu8 -0.00027 0.00048 0.00002
Cu9 0.00016 0.00115 -0.00082
Cu10 0.00020 -0.00021 0.00081
Cu11 -0.00516 0.00369 -0.00187
Cu12 -0.00765 -0.00600 -0.00227
Ga1 0.00028 0.00002 -0.00155
Ga2 0.00388 -0.00171 -0.00214
Ga3 -0.00203 -0.00185 -0.00020
Ga4 0.00870 -0.00241 0.00267
Ga5 0.00205 0.00004 -0.00104
Ga6 0.00191 -0.00283 -0.03170
Ga7 -0.00083 0.00201 0.00206
Ga8 -0.00040 0.00122 -0.00003
Ga9 0.00008 -0.00623 0.00334
In1 0.00078 0.00151 -0.00078
In2 0.00529 0.01146 -0.00640
In3 -0.00247 -0.00290 -0.01109
In4 0.00061 -0.00052 -0.00164
In5 0.00063 0.00048 -0.00029
In6 0.00023 -0.00085 -0.00102
In7 0.00039 -0.00005 0.00074
In8 -0.00086 -0.00019 0.00004
In9 0.00043 0.00076 0.00021

Cu7 moved by 0.01500 0.00001 -0.00003
Li1 0.00067 -0.00069 -0.00048
Li2 0.00124 0.00027 0.00180
Li3 0.00162 0.00128 -0.00419
Li4 0.00131 -0.00055 -0.00059
Li5 -0.00071 -0.00046 -0.00062
Li6 0.00025 0.00061 -0.00062
Li7 -0.00147 0.00150 0.00162
Li8 0.00019 -0.00054 0.00083
Li9 -0.00031 -0.00030 0.00134
C1 0.03593 -0.00019 -0.00984
C2 -0.03622 -0.00068 0.00943
C3 -0.00139 0.00533 0.00441
C4 -0.00026 -0.00360 -0.00542
C5 -0.00017 0.00042 0.00129
C6 -0.00107 -0.00071 0.00108
C7 -0.00510 0.00160 0.00718
C8 0.00663 -0.00332 -0.00989
C9 -0.00090 -0.00033 0.00030
C10 0.00184 0.00130 0.00002
C11 0.00078 -0.00057 -0.00052
C12 0.00089 0.00163 -0.00053
Na1 0.00027 -0.00013 0.00047
Na2 0.00032 0.00017 -0.00126
Na3 0.00006 -0.00005 0.00086
Na4 -0.00063 -0.00172 0.00076
Na5 0.00044 -0.00026 -0.00142
Na6 0.00062 0.00018 -0.00029
Na7 -0.00025 0.00012 -0.00115
Na8 -0.00068 0.00072 -0.00070
Na9 0.00020 -0.00037 0.00038
Cu1 -0.00058 -0.00045 -0.00174
Cu2 -0.00005 -0.00213 -0.00050
Cu3 0.00589 -0.00432 -0.00623
Cu4 0.00005 0.00037 -0.00048
Cu5 0.00036 0.00013 -0.00010
Cu6 0.00029 -0.00056 0.00083
Cu7 -0.03362 0.02667 0.00048
Cu8 0.00086 0.00057 0.00070
Cu9 -0.00306 0.00043 0.00691
Cu10 0.00081 -0.00612 0.00458
Cu11 0.00013 0.00034 0.00119
Cu12 -0.00186 -0.00244 -0.00155
Ga1 -0.00095 0.00054 0.00080
Ga2 0.00508 -0.00089 -0.00212
Ga3 -0.00145 -0.00170 -0.00057
Ga4 -0.00175 0.00048 0.00132
Ga5 0.00475 0.00332 -0.00425
Ga6 0.00014 -0.00033 -0.00008
Ga7 -0.00016 0.00080 0.00149
Ga8 -0.00154 -0.00580 -0.00540
Ga9 0.00052 0.00008 -0.00065
In1 0.00090 0.00117 0.00014
In2 -0.00083 0.00149 0.00055
In3 -0.00351 0.00056 0.00053
In4 0.00047 0.00018 -0.00136
In5 0.01085 -0.00118 -0.00159
In6 -0.00019 -0.00146 -0.00007
In7 0.00073 0.00045 0.00184
In8 -0.00089 -0.00078 -0.00011
In9 0.01451 -0.01012 0.01099

Cu7 moved by -0.01500 -0.00001 0.00003
Li1 0.00065 -0.00077 -0.00046
Li2 0.00111 0.00037 0.00170
Li3 -0.00308 -0.00113 0.00684
Li4 0.00131 -0.00055 -0.00064
Li5 -0.00070 -0.00055 -0.00062
Li6 0.00027 0.00068 -0.00064
Li7 -0.00138 0.00251 0.00132
Li8 0.00018 -0.00045 0.00079
Li9 -0.00053 0.00031 0.00174
C1 0.03589 -0.00015 -0.00974
C2 -0.03621 -0.00067 0.00947
C3 -0.00110 0.00551 0.00460
C4 -0.00031 -0.00337 -0.00529
C5 -0.00018 0.00043 0.00132
C6 -0.00111 -0.00064 0.00108
C7 -0.00546 0.00126 0.00724
C8 0.00641 -0.00322 -0.00964
C9 -0.00090 -0.00035 0.00035
C10 0.00183 0.00123 0.00008
C11 0.00085 -0.00083 -0.00064
C12 0.00090 0.00178 -0.00065
Na1 0.00032 -0.00025 0.00050
Na2 0.00032 0.00024 -0.00134
Na3 -0.00003 -0.00059 0.00065
Na4 -0.00075 -0.00167 0.00104
Na5 0.00042 -0.00027 -0.00150
Na6 0.00061 0.00012 -0.00027
Na7 -0.00027 0.00011 -0.00111
Na8 -0.00064 0.00068 -0.00077
Na9 0.00020 -0.00023 0.00030
Cu1 0.00067 -0.00111 -0.00136
Cu2 0.00117 0.00005 0.00097
Cu3 -0.00786 0.00464 0.00598
Cu4 -0.00036 0.00090 -0.00024
Cu5 -0.00007 0.00132 -0.00182
Cu6 -0.00047 -0.00149 0.00105
Cu7 0.03360 -0.02737 -0.00088
Cu8 -0.00118 0.00070 -0.00005
Cu9 0.00346 0.00029 -0.00824
Cu10 0.00041 0.00517 -0.00379
Cu11 0.00056 0.00001 0.00070
Cu12 0.00162 0.00203 0.00189
Ga1 -0.00113 -0.00011 0.00049
Ga2 0.00075 -0.00070 -0.00166
Ga3 -0.00232 -0.00210 -0.00065
Ga4 -0.00216 0.00163 0.00089
Ga5 -0.00069 -0.00335 0.00215
Ga6 0.00053 -0.00056 -0.00033
Ga7 -0.00029 0.00047 0.00184
Ga8 0.00237 0.01090 0.00550
Ga9 -0.00109 -0.00107 0.00020
In1 0.00049 0.00044 -0.00037
In2 -0.00002 -0.00023 0.00196
In3 -0.00166 -0.00156 -0.00041
In4 0.00009 0.00018 -0.00095
In5 -0.01053 0.00027 0.00059
In6 -0.00088 -0.00036 -0.00149
In7 0.00138 0.00163 0.00162
In8 -0.00092 -0.00096 -0.00010
In9 -0.01411 0.01078 -0.00937

Cu7 moved by -0.00302 0.01469 0.00001
Li1 0.00069 -0.00072 -0.00047
Li2 0.00172 -0.00009 0.00172
Li3 -0.00006 -0.00082 0.00035
Li4 0.00131 -0.00054 -0.00060
Li5 -0.00075 -0.00049 -0.00064
Li6 0.00023 0.00063 -0.00065
Li7 -0.00091 0.00192 0.00149
Li8 0.00023 -0.00053 0.00080
Li9 -0.00072 0.00014 0.00155
C1 0.03591 -0.00016 -0.00979
C2 -0.03621 -0.00068 0.00945
C3 -0.00166 0.00557 0.00427
C4 -0.00020 -0.00356 -0.00533
C5 -0.00018 0.00041 0.00131
C6 -0.00110 -0.00068 0.00107
C7 -0.00530 0.00158 0.00708
C8 0.00657 -0.00327 -0.00977
C9 -0.00091 -0.00034 0.00031
C10 0.00183 0.00127 0.00007
C11 0.00089 -0.00083 -0.00044
C12 0.00075 0.00179 -0.00061
Na1 0.00028 -0.00016 0.00052
Na2 0.00031 0.00020 -0.00127
Na3 -0.00006 -0.00019 0.00099
Na4 -0.00058 -0.00182 0.00097
Na5 0.00044 -0.00027 -0.00148
Na6 0.00061 0.00012 -0.00023
Na7 -0.00027 0.00010 -0.00113
Na8 -0.00064 0.00071 -0.00068
Na9 0.00022 -0.00029 0.00027
Cu1 0.00059 -0.00099 -0.00068
Cu2 -0.00054 -0.00029 -0.00015
Cu3 -0.00704 0.00363 0.00569
Cu4 -0.00022 0.00105 -0.00019
Cu5 -0.00048 0.00105 -0.00120
Cu6 0.00009 -0.00029 0.00074
Cu7 0.03349 -0.07505 -0.00811
Cu8 -0.00037 0.00053 0.00021
Cu9 0.00124 -0.00400 0.00337
Cu10 -0.00563 0.01544 -0.01065
Cu11 0.00009 0.00013 0.00068
Cu12 -0.00046 0.02203 0.00320
Ga1 -0.00102 0.00002 0.00044
Ga2 0.00190 0.00073 -0.00214
Ga3 -0.00198 -0.00204 -0.00055
Ga4 -0.00187 0.00050 0.00100
Ga5 0.00524 0.00084 -0.00418
Ga6 0.00057 -0.00070 -0.00040
Ga7 0.00005 0.00094 0.00178
Ga8 -0.00637 0.02772 0.01977
Ga9 0.00014 -0.00049 0.00011
In1 0.00059 0.00034 0.00018
In2 0.00204 0.00188 0.00180
In3 -0.00094 -0.00073 -0.00073
In4 0.00005 0.00024 -0.00102
In5 -0.00678 -0.00040 -0.00077
In6 -0.00066 -0.00025 -0.00100
In7 0.00064 0.00115 0.00179
In8 -0.00064 -0.00086 -0.00016
In9 -0.01419 0.00891 -0.00814

Cu7 moved by 0.00302 -0.01469 -0.00001
Li1 0.00062 -0.00074 -0.00046
Li2 0.00063 0.00071 0.00175
Li3 -0.00137 0.00101 0.00214
Li4 0.00132 -0.00055 -0.00063
Li5 -0.00067 -0.00053 -0.00061
Li6 0.00029 0.00066 -0.00061
Li7 -0.00195 0.00211 0.00144
Li8 0.00014 -0.00046 0.00082
Li9 -0.00011 -0.00012 0.00152
C1 0.03590 -0.00018 -0.00979
C2 -0.03622 -0.00067 0.00944
C3 -0.00084 0.00527 0.00474
C4 -0.00037 -0.00341 -0.00538
C5 -0.00017 0.00044 0.00130
C6 -0.00108 -0.00067 0.00110
C7 -0.00527 0.00127 0.00735
C8 0.00648 -0.00326 -0.00977
C9 -0.00089 -0.00034 0.00034
C10 0.00185 0.00127 0.00003
C11 0.00074 -0.00057 -0.00072
C12 0.00104 0.00162 -0.00058
Na1 0.00030 -0.00021 0.00046
Na2 0.00033 0.00021 -0.00132
Na3 0.00009 -0.00045 0.00053
Na4 -0.00080 -0.00156 0.00084
Na5 0.00042 -0.00026 -0.00144
Na6 0.00061 0.00018 -0.00033
Na7 -0.00025 0.00012 -0.00113
Na8 -0.00067 0.00069 -0.00080
Na9 0.00018 -0.00031 0.00042
Cu1 -0.00050 -0.00056 -0.00242
Cu2 0.00166 -0.00181 0.00061
Cu3 0.00500 -0.00307 -0.00575
Cu4 -0.00009 0.00024 -0.00055
Cu5 0.00075 0.00040 -0.00071
Cu6 -0.00028 -0.00179 0.00114
Cu7 -0.03305 0.07353 0.00752
Cu8 0.00004 0.00072 0.00047
Cu9 -0.00095 0.00479 -0.00462
Cu10 0.00638 -0.01537 0.01068
Cu11 0.00061 0.00021 0.00118
Cu12 0.00027 -0.02450 -0.00321
Ga1 -0.00106 0.00041 0.00085
Ga2 0.00395 -0.00234 -0.00161
Ga3 -0.00179 -0.00176 -0.00068
Ga4 -0.00205 0.00160 0.00121
Ga5 -0.00120 -0.00097 0.00216
Ga6 0.00010 -0.00019 -0.00002
Ga7 -0.00050 0.00034 0.00156
Ga8 0.00661 -0.02110 -0.01843
Ga9 -0.00071 -0.00041 -0.00057
In1 0.00080 0.00127 -0.00041
In2 -0.00285 -0.00061 0.00071
In3 -0.00424 -0.00027 0.00086
In4 0.00051 0.00012 -0.00129
In5 0.00770 -0.00075 -0.00025
In6 -0.00041 -0.00157 -0.00056
In7 0.00146 0.00094 0.00168
In8 -0.00116 -0.00088 -0.00005
In9 0.01472 -0.00792 0.00970

Cu7 moved by -0.00187 -0.00097 0.01485
Li1 0.00067 -0.00071 -0.00051
Li2 0.00083 -0.00028 0.00130
Li3 -0.00597 -0.00173 0.01059
Li4 0.00133 -0.00058 -0.00063
Li5 -0.00072 -0.00048 -0.00066
Li6 0.00028 0.00065 -0.00065
Li7 -0.00197 0.00229 0.00128
Li8 0.00016 -0.00048 0.00076
Li9 -0.00004 -0.00020 0.00163
C1 0.03592 -0.00020 -0.00981
C2 -0.03621 -0.00071 0.00950
C3 -0.00207 0.00525 0.00440
C4 -0.00011 -0.00359 -0.00538
C5 -0.00016 0.00040 0.00140
C6 -0.00108 -0.00066 0.00114
C7 -0.00525 0.00143 0.00765
C8 0.00653 -0.00320 -0.00975
C9 -0.00089 -0.00033 0.00033
C10 0.00183 0.00126 0.00010
C11 0.00092 -0.00049 -0.00077
C12 0.00078 0.00165 -0.00046
Na1 0.00028 -0.00022 0.00041
Na2 0.00032 0.00015 -0.00130
Na3 0.00004 -0.00003 0.00097
Na4 -0.00080 -0.00145 0.00107
Na5 0.00046 -0.00021 -0.00157
Na6 0.00060 0.00009 -0.00029
Na7 -0.00024 0.00012 -0.00109
Na8 -0.00068 0.00069 -0.00063
Na9 0.00019 -0.00020 0.00028
Cu1 0.00010 -0.00030 -0.00051
Cu2 0.00041 -0.00059 0.00014
Cu3 -0.00712 0.00423 0.00410
Cu4 -0.00009 0.00078 -0.00035
Cu5 0.00069 0.00075 -0.00075
Cu6 -0.00024 -0.00063 0.00092
Cu7 0.00333 -0.00737 -0.08056
Cu8 0.00005 0.00057 0.00102
Cu9 0.00864 0.00691 0.04442
Cu10 0.00502 -0.00946 0.00429
Cu11 0.00021 -0.00029 0.00054
Cu12 -0.00081 0.00329 -0.00058
Ga1 -0.00101 0.00025 0.00077
Ga2 0.00339 -0.00230 -0.00215
Ga3 -0.00270 -0.00149 0.00126
Ga4 -0.00222 0.00100 0.00073
Ga5 -0.00430 -0.00468 0.00276
Ga6 0.00029 -0.00047 -0.00033
Ga7 -0.00025 0.00059 0.00153
Ga8 -0.00264 0.01536 0.00863
Ga9 0.00096 0.00057 -0.00135
In1 0.00101 0.00125 0.00073
In2 -0.00065 0.00029 0.00063
In3 -0.00298 -0.00044 0.00106
In4 0.00034 -0.00032 -0.00069
In5 -0.00087 -0.00134 -0.00159
In6 -0.00009 -0.00177 0.00000
In7 0.00136 0.00123 0.00151
In8 -0.00094 -0.00078 0.00041
In9 0.00613 -0.00309 0.00392

Cu7 moved by 0.00187 0.00097 -0.01485
Li1 0.00064 -0.00075 -0.00042
Li2 0.00154 0.00090 0.00222
Li3 0.00424 0.00181 -0.00761
Li4 0.00129 -0.00052 -0.00060
Li5 -0.00070 -0.00054 -0.00058
Li6 0.00024 0.00064 -0.00061
Li7 -0.00089 0.00177 0.00164
Li8 0.00020 -0.00051 0.00086
Li9 -0.00079 0.00021 0.00145
C1 0.03589 -0.00014 -0.00977
C2 -0.03622 -0.00064 0.00940
C3 -0.00043 0.00560 0.00461
C4 -0.00045 -0.00338 -0.00533
C5 -0.00019 0.00045 0.00122
C6 -0.00110 -0.00069 0.00102
C7 -0.00533 0.00141 0.00680
C8 0.00651 -0.00333 -0.00978
C9 -0.00091 -0.00036 0.00033
C10 0.00184 0.00127 0.00001
C11 0.00071 -0.00091 -0.00039
C12 0.00101 0.00175 -0.00073
Na1 0.00030 -0.00016 0.00056
Na2 0.00032 0.00026 -0.00130
Na3 0.00000 -0.00060 0.00055
Na4 -0.00060 -0.00192 0.00074
Na5 0.00040 -0.00032 -0.00135
Na6 0.00062 0.00022 -0.00027
Na7 -0.00028 0.00011 -0.00117
Na8 -0.00063 0.00071 -0.00084
Na9 0.00020 -0.00040 0.00041
Cu1 -0.00001 -0.00126 -0.00259
Cu2 0.00070 -0.00150 0.00034
Cu3 0.00520 -0.00385 -0.00413
Cu4 -0.00021 0.00050 -0.00038
Cu5 -0.00041 0.00069 -0.00115
Cu6 0.00006 -0.00142 0.00096
Cu7 -0.00260 0.00567 0.08343
Cu8 -0.00037 0.00068 -0.00034
Cu9 -0.00903 -0.00664 -0.04909
Cu10 -0.00403 0.00886 -0.00355
Cu11 0.00048 0.00064 0.00132
Cu12 0.00058 -0.00371 0.00097
Ga1 -0.00106 0.00018 0.00052
Ga2 0.00245 0.00069 -0.00161
Ga3 -0.00102 -0.00234 -0.00253
Ga4 -0.00170 0.00110 0.00148
Ga5 0.00864 0.00488 -0.00500
Ga6 0.00038 -0.00042 -0.00008
Ga7 -0.00021 0.00070 0.00180
Ga8 0.00326 -0.00966 -0.00838
Ga9 -0.00152 -0.00150 0.00095
In1 0.00035 0.00035 -0.00100
In2 -0.00018 0.00099 0.00189
In3 -0.00219 -0.00057 -0.00094
In4 0.00023 0.00069 -0.00164
In5 0.00201 0.00018 0.00056
In6 -0.00099 -0.00002 -0.00158
In7 0.00074 0.00084 0.00198
In8 -0.00086 -0.00097 -0.00060
In9 -0.00615 0.00429 -0.00280

Cu8 moved by 0.01500 0.00001 -0.00003
Li1 0.00066 -0.00076 -0.00046
Li2 0.00111 0.00043 0.00198
Li3 -0.00068 0.00024 0.00120
Li4 0.00129 -0.00053 -0.00061
Li5 -0.00070 -0.00054 -0.00062
Li6 0.00023 0.00066 -0.00062
Li7 -0.00143 0.00199 0.00152
Li8 0.00020 -0.00048 0.00084
Li9 -0.00041 0.00007 0.00150
C1 0.03588 -0.00011 -0.00973
C2 -0.03622 -0.00066 0.00945
C3 -0.00113 0.00539 0.00458
C4 -0.00026 -0.00344 -0.00533
C5 -0.00019 0.00043 0.00129
C6 -0.00110 -0.00063 0.00106
C7 -0.00526 0.00145 0.00719
C8 0.00656 -0.00332 -0.00982
C9 -0.00080 -0.00037 0.00037
C10 0.00192 0.00124 -0.00009
C11 0.00075 -0.00071 -0.00059
C12 0.00096 0.00179 -0.00060
Na1 0.00025 -0.00013 0.00079
Na2 0.00050 0.00026 -0.00126
Na3 0.00000 -0.00040 0.00077
Na4 -0.00060 -0.00169 0.00090
Na5 0.00039 -0.00023 -0.00141
Na6 0.00057 0.00012 -0.00044
Na7 -0.00029 0.00009 -0.00114
Na8 -0.00065 0.00073 -0.00073
Na9 -0.00012 -0.00029 0.00032
Cu1 0.00079 -0.00196 -0.00151
Cu2 0.00107 -0.00035 0.00015
Cu3 0.00695 0.01016 -0.00798
Cu4 0.00011 -0.00011 -0.00038
Cu5 -0.00240 -0.00485 -0.00212
Cu6 0.00040 -0.00100 0.00112
Cu7 0.00122 -0.00059 0.00021
Cu8 -0.10720 0.02546 0.01314
Cu9 0.04485 -0.01174 0.00543
Cu10 -0.00069 0.00009 0.00174
Cu11 0.00045 0.00048 0.00120
Cu12 -0.00061 -0.00119 0.00069
Ga1 -0.00193 -0.00050 0.00013
Ga2 0.00316 -0.00039 -0.00171
Ga3 0.00783 0.00464 0.00766
Ga4 -0.00165 0.00135 0.00150
Ga5 0.03525 -0.01423 -0.01204
Ga6 0.00111 0.00003 -0.00054
Ga7 -0.00026 0.00090 0.00179
Ga8 0.00069 0.00269 0.00017
Ga9 0.00010 -0.00661 0.00341
In1 0.00444 -0.00658 -0.01015
In2 -0.00091 0.00017 0.00107
In3 -0.00228 -0.00038 0.00020
In4 0.00071 0.00089 -0.00115
In5 -0.00147 -0.00038 -0.00181
In6 0.00580 0.00779 -0.00823
In7 0.00280 -0.00372 0.00738
In8 0.00004 -0.00150 -0.00008
In9 0.00018 0.00084 0.00025

Cu8 moved by -0.01500 -0.00001 0.00003
Li1 0.00066 -0.00070 -0.00047
Li2 0.00124 0.00019 0.00148
Li3 -0.00077 -0.00007 0.00133
Li4 0.00133 -0.00057 -0.00062
Li5 -0.00071 -0.00048 -0.00062
Li6 0.00028 0.00062 -0.00064
Li7 -0.00143 0.00203 0.00142
Li8 0.00017 -0.00050 0.00078
Li9 -0.00042 -0.00005 0.00157
C1 0.03594 -0.00023 -0.00985
C2 -0.03621 -0.00069 0.00945
C3 -0.00138 0.00544 0.00444
C4 -0.00030 -0.00353 -0.00538
C5 -0.00016 0.00042 0.00132
C6 -0.00108 -0.00072 0.00111
C7 -0.00531 0.00142 0.00724
C8 0.00649 -0.00322 -0.00971
C9 -0.00100 -0.00032 0.00028
C10 0.00176 0.00129 0.00019
C11 0.00088 -0.00069 -0.00057
C12 0.00083 0.00162 -0.00058
Na1 0.00034 -0.00025 0.00018
Na2 0.00014 0.00015 -0.00134
Na3 0.00004 -0.00024 0.00075
Na4 -0.00079 -0.00170 0.00091
Na5 0.00047 -0.00030 -0.00151
Na6 0.00065 0.00018 -0.00012
Na7 -0.00023 0.00013 -0.00113
Na8 -0.00067 0.00067 -0.00073
Na9 0.00052 -0.00031 0.00036
Cu1 -0.00074 0.00038 -0.00158
Cu2 0.00005 -0.00173 0.00032
Cu3 -0.00963 -0.01003 0.00859
Cu4 -0.00041 0.00140 -0.00033
Cu5 0.00276 0.00612 0.00018
Cu6 -0.00057 -0.00105 0.00077
Cu7 -0.00082 -0.00060 -0.00047
Cu8 0.10642 -0.02340 -0.01295
Cu9 -0.04176 0.01151 -0.00644
Cu10 0.00195 -0.00099 -0.00083
Cu11 0.00024 -0.00013 0.00068
Cu12 0.00038 0.00064 -0.00033
Ga1 -0.00014 0.00091 0.00116
Ga2 0.00267 -0.00121 -0.00208
Ga3 -0.01213 -0.00894 -0.00942
Ga4 -0.00225 0.00076 0.00072
Ga5 -0.03316 0.01513 0.01096
Ga6 -0.00045 -0.00095 0.00013
Ga7 -0.00018 0.00038 0.00155
Ga8 0.00007 0.00239 -0.00008
Ga9 -0.00067 0.00565 -0.00374
In1 -0.00297 0.00797 0.00962
In2 0.00006 0.00111 0.00144
In3 -0.00288 -0.00067 -0.00010
In4 -0.00014 -0.00051 -0.00116
In5 0.00258 -0.00078 0.00073
In6 -0.00658 -0.00917 0.00634
In7 -0.00072 0.00595 -0.00405
In8 -0.00185 -0.00025 -0.00015
In9 -0.00040 0.00048 0.00087

Cu8 moved by -0.00302 0.01469 0.00001
Li1 0.00064 -0.00072 -0.00045
Li2 0.00124 0.00042 0.00166
Li3 -0.00077 0.00000 0.00126
Li4 0.00130 -0.00052 -0.00061
Li5 -0.00070 -0.00050 -0.00060
Li6 0.00026 0.00060 -0.00062
Li7 -0.00140 0.00195 0.00157
Li8 0.00018 -0.00053 0.00081
Li9 -0.00041 -0.00004 0.00152
C1 0.03592 -0.00007 -0.00992
C2 -0.03615 -0.00062 0.00947
C3 -0.00127 0.00537 0.00458
C4 -0.00027 -0.00355 -0.00537
C5 -0.00015 0.00035 0.00133
C6 -0.00111 -0.00067 0.00104
C7 -0.00524 0.00152 0.00723
C8 0.00649 -0.00326 -0.00976
C9 -0.00089 -0.00037 0.00032
C10 0.00175 0.00130 0.00015
C11 0.00077 -0.00070 -0.00057
C12 0.00097 0.00174 -0.00053
Na1 0.00030 -0.00048 0.00023
Na2 0.00025 0.00022 -0.00142
Na3 0.00002 -0.00028 0.00079
Na4 -0.00075 -0.00163 0.00084
Na5 0.00051 -0.00033 -0.00139
Na6 0.00076 0.00019 -0.00007
Na7 -0.00027 0.00020 -0.00104
Na8 -0.00064 0.00072 -0.00071
Na9 0.00026 -0.00028 0.00030
Cu1 -0.00107 0.00064 -0.00127
Cu2 0.00056 0.00027 -0.00004
Cu3 0.00675 0.00361 -0.00441
Cu4 -0.00121 0.00155 -0.00025
Cu5 -0.00285 0.03419 0.00822
Cu6 -0.00057 -0.00219 0.00095
Cu7 -0.00005 -0.00070 -0.00026
Cu8 0.04531 -0.08470 -0.00377
Cu9 -0.01989 0.00216 -0.00284
Cu10 0.00148 -0.00050 -0.00002
Cu11 -0.00036 0.00075 0.00107
Cu12 -0.00033 -0.00020 0.00035
Ga1 -0.00225 -0.00044 0.00076
Ga2 0.00282 -0.00044 -0.00202
Ga3 0.00377 -0.00064 0.00275
Ga4 -0.00160 0.00269 0.00138
Ga5 -0.01906 0.00678 0.00568
Ga6 -0.00028 -0.00100 0.00020
Ga7 -0.00019 0.00110 0.00119
Ga8 0.00026 0.00228 0.00008
Ga9 -0.00694 0.01809 -0.01344
In1 -0.00667 0.00763 0.01185
In2 -0.00074 0.00209 0.00133
In3 -0.00250 -0.00101 0.00020
In4 0.00050 0.00048 -0.00033
In5 0.00176 -0.00243 0.00347
In6 0.00608 0.00334 -0.00521
In7 -0.00312 0.00621 -0.00645
In8 -0.00116 -0.00070 0.00008
In9 -0.00007 0.00103 0.00055

Cu8 moved by 0.00302 -0.01469 -0.00001
Li1 0.00067 -0.00074 -0.00048
Li2 0.00112 0.00019 0.00180
Li3 -0.00069 0.00018 0.00127
Li4 0.00132 -0.00057 -0.00062
Li5 -0.00072 -0.00051 -0.00064
Li6 0.00025 0.00068 -0.00064
Li7 -0.00146 0.00206 0.00138
Li8 0.00019 -0.00046 0.00081
Li9 -0.00043 0.00005 0.00155
C1 0.03589 -0.00027 -0.00966
C2 -0.03628 -0.00073 0.00943
C3 -0.00124 0.00547 0.00443
C4 -0.00029 -0.00342 -0.00534
C5 -0.00020 0.00050 0.00128
C6 -0.00107 -0.00068 0.00112
C7 -0.00533 0.00134 0.00720
C8 0.00656 -0.00328 -0.00978
C9 -0.00091 -0.00032 0.00034
C10 0.00193 0.00123 -0.00004
C11 0.00086 -0.00070 -0.00059
C12 0.00082 0.00166 -0.00065
Na1 0.00029 0.00010 0.00073
Na2 0.00039 0.00019 -0.00118
Na3 0.00001 -0.00036 0.00073
Na4 -0.00064 -0.00176 0.00096
Na5 0.00035 -0.00020 -0.00153
Na6 0.00046 0.00011 -0.00049
Na7 -0.00025 0.00002 -0.00122
Na8 -0.00067 0.00068 -0.00076
Na9 0.00014 -0.00033 0.00039
Cu1 0.00114 -0.00222 -0.00183
Cu2 0.00057 -0.00236 0.00052
Cu3 -0.00930 -0.00298 0.00474
Cu4 0.00089 -0.00022 -0.00046
Cu5 0.00289 -0.03046 -0.00941
Cu6 0.00040 0.00013 0.00098
Cu7 0.00048 -0.00048 0.00001
Cu8 -0.04563 0.08443 0.00334
Cu9 0.02064 -0.00133 0.00139
Cu10 -0.00026 -0.00045 0.00088
Cu11 0.00108 -0.00034 0.00082
Cu12 0.00011 -0.00034 0.00001
Ga1 0.00017 0.00088 0.00053
Ga2 0.00301 -0.00113 -0.00177
Ga3 -0.00766 -0.00314 -0.00403
Ga4 -0.00231 -0.00056 0.00086
Ga5 0.02232 -0.00688 -0.00735
Ga6 0.00094 0.00010 -0.00063
Ga7 -0.00026 0.00018 0.00214
Ga8 0.00048 0.00280 0.00001
Ga9 0.00686 -0.02009 0.01400
In1 0.00839 -0.00627 -0.01260
In2 -0.00011 -0.00079 0.00122
In3 -0.00264 -0.00005 -0.00010
In4 0.00007 -0.00011 -0.00200
In5 -0.00065 0.00120 -0.00451
In6 -0.00693 -0.00508 0.00352
In7 0.00500 -0.00385 0.00952
In8 -0.00065 -0.00105 -0.00030
In9 -0.00013 0.00029 0.00057

Cu8 moved by -0.00187 -0.00097 0.01485
Li1 0.00070 -0.00071 -0.00061
Li2 0.00127 0.00042 0.00125
Li3 -0.00073 0.00023 0.00117
Li4 0.00134 -0.00050 -0.00075
Li5 -0.00075 -0.00048 -0.00078
Li6 0.00025 0.00056 -0.00081
Li7 -0.00123 0.00202 0.00141
Li8 0.00022 -0.00057 0.00065
Li9 -0.00059 -0.00016 0.00160
C1 0.03593 -0.00018 -0.00964
C2 -0.03623 -0.00067 0.00955
C3 -0.00085 0.00540 0.00453
C4 -0.00031 -0.00346 -0.00520
C5 -0.00013 0.00045 0.00141
C6 -0.00112 -0.00074 0.00126
C7 -0.00549 0.00135 0.00726
C8 0.00648 -0.00320 -0.00960
C9 -0.00085 -0.00041 0.00057
C10 0.00179 0.00135 0.00028
C11 0.00097 -0.00068 -0.00025
C12 0.00069 0.00171 -0.00040
Na1 0.00052 -0.00035 0.00013
Na2 0.00034 0.00024 -0.00150
Na3 -0.00015 -0.00029 0.00068
Na4 -0.00057 -0.00169 0.00086
Na5 0.00042 -0.00030 -0.00150
Na6 0.00051 0.00036 -0.00049
Na7 -0.00026 0.00007 -0.00132
Na8 -0.00067 0.00075 -0.00093
Na9 0.00021 -0.00025 0.00050
Cu1 -0.00055 -0.00068 -0.00151
Cu2 0.00025 -0.00128 0.00059
Cu3 -0.01084 -0.00764 0.00409
Cu4 -0.00026 0.00069 -0.00086
Cu5 -0.00002 0.00827 -0.00280
Cu6 -0.00018 -0.00117 0.00121
Cu7 0.00047 -0.00064 0.00057
Cu8 0.02451 0.00222 -0.05899
Cu9 0.00130 0.00056 -0.00473
Cu10 0.00169 -0.00143 -0.00033
Cu11 0.00037 0.00029 0.00036
Cu12 0.00035 0.00037 0.00015
Ga1 -0.00069 0.00067 0.00080
Ga2 0.00312 -0.00142 -0.00188
Ga3 0.00156 0.00003 0.00244
Ga4 -0.00200 0.00109 0.00171
Ga5 -0.01330 0.00620 0.00061
Ga6 0.00024 -0.00091 0.00005
Ga7 -0.00001 -0.00017 0.00253
Ga8 0.00046 0.00358 0.00114
Ga9 0.00494 -0.01474 0.00613
In1 -0.00625 0.00941 0.01225
In2 -0.00067 0.00099 0.00160
In3 -0.00294 0.00067 0.00016
In4 0.00036 0.00134 -0.00072
In5 0.00048 0.00389 0.02118
In6 -0.00834 -0.00764 0.00414
In7 0.00505 -0.00259 0.00778
In8 -0.00008 -0.00025 0.00121
In9 -0.00069 0.00001 0.00165

Cu8 moved by 0.00187 0.00097 -0.01485
Li1 0.00062 -0.00075 -0.00033
Li2 0.00109 0.00020 0.00221
Li3 -0.00074 -0.00005 0.00137
Li4 0.00129 -0.00060 -0.00048
Li5 -0.00066 -0.00054 -0.00047
Li6 0.00026 0.00073 -0.00045
Li7 -0.00163 0.00199 0.00154
Li8 0.00015 -0.00042 0.00096
Li9 -0.00023 0.00017 0.00147
C1 0.03589 -0.00016 -0.00994
C2 -0.03620 -0.00068 0.00936
C3 -0.00166 0.00543 0.00449
C4 -0.00025 -0.00351 -0.00551
C5 -0.00022 0.00040 0.00121
C6 -0.00106 -0.00061 0.00091
C7 -0.00507 0.00152 0.00716
C8 0.00656 -0.00333 -0.00993
C9 -0.00095 -0.00028 0.00008
C10 0.00189 0.00118 -0.00018
C11 0.00066 -0.00072 -0.00092
C12 0.00111 0.00170 -0.00078
Na1 0.00007 -0.00002 0.00084
Na2 0.00030 0.00017 -0.00110
Na3 0.00020 -0.00034 0.00084
Na4 -0.00082 -0.00169 0.00093
Na5 0.00044 -0.00023 -0.00142
Na6 0.00071 -0.00007 -0.00006
Na7 -0.00026 0.00015 -0.00094
Na8 -0.00064 0.00065 -0.00054
Na9 0.00018 -0.00036 0.00019
Cu1 0.00063 -0.00087 -0.00159
Cu2 0.00087 -0.00081 -0.00012
Cu3 0.00813 0.00796 -0.00379
Cu4 -0.00005 0.00058 0.00014
Cu5 0.00030 -0.00692 0.00078
Cu6 0.00000 -0.00087 0.00068
Cu7 -0.00003 -0.00055 -0.00080
Cu8 -0.02454 -0.00041 0.05923
Cu9 -0.00129 0.00021 0.00317
Cu10 -0.00051 0.00045 0.00116
Cu11 0.00031 0.00006 0.00151
Cu12 -0.00058 -0.00091 0.00021
Ga1 -0.00138 -0.00026 0.00048
Ga2 0.00270 -0.00015 -0.00191
Ga3 -0.00550 -0.00395 -0.00368
Ga4 -0.00190 0.00102 0.00050
Ga5 0.01702 -0.00618 -0.00261
Ga6 0.00042 0.00001 -0.00046
Ga7 -0.00043 0.00147 0.00079
Ga8 0.00027 0.00148 -0.00107
Ga9 -0.00523 0.01328 -0.00633
In1 0.00811 -0.00835 -0.01302
In2 -0.00016 0.00033 0.00093
In3 -0.00221 -0.00172 -0.00004
In4 0.00020 -0.00099 -0.00160
In5 0.00059 -0.00478 -0.02091
In6 0.00762 0.00614 -0.00580
In7 -0.00319 0.00497 -0.00458
In8 -0.00172 -0.00150 -0.00143
In9 0.00046 0.00132 -0.00054

Cu9 moved by 0.01500 0.00001 -0.00003
Li1 0.00065 -0.00077 -0.00050
Li2 0.00127 0.00043 0.00165
Li3 -0.00065 0.00025 0.00128
Li4 0.00131 -0.00052 -0.00064
Li5 -0.00070 -0.00055 -0.00065
Li6 0.00027 0.00066 -0.00064
Li7 -0.00150 0.00197 0.00149
Li8 0.00017 -0.00048 0.00078
Li9 -0.00031 -0.00001 0.00169
C1 0.03593 -0.00015 -0.00975
C2 -0.03623 -0.00064 0.00951
C3 -0.00123 0.00535 0.00454
C4 -0.00030 -0.00343 -0.00531
C5 -0.00014 0.00043 0.00128
C6 -0.00113 -0.00059 0.00117
C7 -0.00531 0.00135 0.00721
C8 0.00649 -0.00329 -0.00974
C9 -0.00091 -0.00038 0.00031
C10 0.00183 0.00124 0.00010
C11 0.00085 -0.00063 -0.00064
C12 0.00088 0.00171 -0.00055
Na1 0.00023 -0.00033 0.00044
Na2 0.00028 0.00025 -0.00138
Na3 0.00002 -0.00045 0.00079
Na4 -0.00070 -0.00181 0.00084
Na5 0.00047 -0.00022 -0.00157
Na6 0.00052 0.00004 -0.00027
Na7 -0.00023 0.00012 -0.00110
Na8 -0.00066 0.00073 -0.00079
Na9 0.00031 -0.00019 0.00029
Cu1 -0.00186 -0.01013 -0.00363
Cu2 0.00016 -0.00245 0.00099
Cu3 0.02605 -0.01106 0.01087
Cu4 0.00023 0.00135 -0.00017
Cu5 -0.00077 -0.00109 -0.00136
Cu6 0.00035 -0.00079 0.00098
Cu7 -0.00311 -0.00017 0.00822
Cu8 0.04172 -0.01072 0.00609
Cu9 -0.12911 -0.01803 -0.02580
Cu10 -0.00039 -0.00251 -0.00037
Cu11 0.00217 0.00097 0.00044
Cu12 -0.00033 0.00069 -0.00030
Ga1 -0.00073 0.00054 0.00046
Ga2 0.00251 -0.00115 -0.00188
Ga3 0.00725 -0.00395 -0.00968
Ga4 -0.00211 -0.00025 0.00092
Ga5 0.03466 0.03349 0.00630
Ga6 0.00100 -0.00075 -0.00059
Ga7 -0.00020 0.00123 0.00117
Ga8 -0.00009 0.00272 0.00019
Ga9 0.01839 0.01809 -0.01294
In1 0.00406 0.00747 0.01689
In2 -0.00026 0.00062 0.00123
In3 -0.00279 -0.00066 0.00016
In4 -0.00093 0.00003 -0.00060
In5 0.00213 -0.00083 -0.00142
In6 -0.00178 -0.00330 0.00130
In7 0.00299 0.00110 0.00208
In8 -0.00062 -0.00060 -0.00086
In9 -0.00012 0.00006 0.00131

Cu9 moved by -0.01500 -0.00001 0.00003
Li1 0.00067 -0.00070 -0.00043
Li2 0.00108 0.00019 0.00181
Li3 -0.00080 -0.00007 0.00125
Li4 0.00131 -0.00057 -0.00059
Li5 -0.00072 -0.00047 -0.00059
Li6 0.00025 0.00063 -0.00062
Li7 -0.00135 0.00206 0.00145
Li8 0.00020 -0.00051 0.00084
Li9 -0.00052 0.00002 0.00138
C1 0.03588 -0.00019 -0.00983
C2 -0.03620 -0.00071 0.00939
C3 -0.00128 0.00549 0.00448
C4 -0.00026 -0.00354 -0.00541
C5 -0.00021 0.00042 0.00133
C6 -0.00106 -0.00076 0.00099
C7 -0.00525 0.00151 0.00721
C8 0.00656 -0.00325 -0.00980
C9 -0.00089 -0.00031 0.00034
C10 0.00185 0.00129 0.00000
C11 0.00078 -0.00077 -0.00053
C12 0.00091 0.00170 -0.00064
Na1 0.00036 -0.00005 0.00053
Na2 0.00036 0.00016 -0.00121
Na3 0.00001 -0.00019 0.00073
Na4 -0.00068 -0.00158 0.00096
Na5 0.00039 -0.00031 -0.00135
Na6 0.00070 0.00027 -0.00029
Na7 -0.00029 0.00010 -0.00117
Na8 -0.00066 0.00067 -0.00068
Na9 0.00008 -0.00041 0.00039
Cu1 0.00184 0.00865 0.00054
Cu2 0.00095 0.00036 -0.00053
Cu3 -0.02688 0.01096 -0.00994
Cu4 -0.00054 -0.00008 -0.00054
Cu5 0.00107 0.00252 -0.00053
Cu6 -0.00053 -0.00126 0.00091
Cu7 0.00341 -0.00103 -0.00869
Cu8 -0.04489 0.01292 -0.00589
Cu9 0.12975 0.01817 0.02391
Cu10 0.00162 0.00151 0.00120
Cu11 -0.00153 -0.00066 0.00142
Cu12 0.00011 -0.00123 0.00064
Ga1 -0.00134 -0.00014 0.00082
Ga2 0.00331 -0.00045 -0.00190
Ga3 -0.01053 -0.00010 0.00787
Ga4 -0.00180 0.00236 0.00130
Ga5 -0.02939 -0.03190 -0.00771
Ga6 -0.00033 -0.00014 0.00018
Ga7 -0.00024 0.00005 0.00218
Ga8 0.00084 0.00236 -0.00009
Ga9 -0.01958 -0.01998 0.01330
In1 -0.00266 -0.00599 -0.01745
In2 -0.00057 0.00067 0.00128
In3 -0.00237 -0.00039 -0.00007
In4 0.00149 0.00034 -0.00171
In5 -0.00101 -0.00031 0.00043
In6 0.00073 0.00152 -0.00290
In7 -0.00090 0.00102 0.00137
In8 -0.00119 -0.00115 0.00066
In9 -0.00009 0.00126 -0.00019

Cu9 moved by -0.00302 0.01469 0.00001
Li1 0.00069 -0.00069 -0.00050
Li2 0.00112 0.00005 0.00181
Li3 -0.00071 -0.00016 0.00116
Li4 0.00132 -0.00060 -0.00062
Li5 -0.00075 -0.00046 -0.00067
Li6 0.00024 0.00064 -0.00070
Li7 -0.00131 0.00204 0.00141
Li8 0.00021 -0.00050 0.00076
Li9 -0.00061 0.00008 0.00133
C1 0.03588 -0.00023 -0.00976
C2 -0.03618 -0.00072 0.00951
C3 -0.00129 0.00560 0.00435
C4 -0.00026 -0.00357 -0.00534
C5 -0.00021 0.00046 0.00132
C6 -0.00105 -0.00070 0.00113
C7 -0.00526 0.00148 0.00719
C8 0.00657 -0.00319 -0.00973
C9 -0.00090 -0.00031 0.00037
C10 0.00188 0.00127 0.00005
C11 0.00089 -0.00082 -0.00042
C12 0.00083 0.00165 -0.00053
Na1 0.00032 -0.00012 0.00056
Na2 0.00035 0.00018 -0.00132
Na3 -0.00005 -0.00019 0.00072
Na4 -0.00067 -0.00150 0.00087
Na5 0.00045 -0.00025 -0.00152
Na6 0.00066 0.00013 -0.00030
Na7 -0.00026 0.00010 -0.00122
Na8 -0.00065 0.00064 -0.00073
Na9 0.00010 -0.00031 0.00028
Cu1 -0.00784 0.04026 0.00928
Cu2 -0.00060 -0.00042 0.00015
Cu3 -0.01682 0.00421 -0.00561
Cu4 0.00051 0.00233 -0.00058
Cu5 -0.00187 0.00139 -0.00088
Cu6 0.00064 0.00104 0.00037
Cu7 0.00095 -0.00510 0.00446
Cu8 -0.02049 0.00234 -0.00221
Cu9 0.00802 -0.09651 -0.01840
Cu10 -0.00276 0.01500 0.00835
Cu11 -0.00001 0.00136 0.00146
Cu12 -0.00026 -0.00049 0.00010
Ga1 -0.00064 0.00047 0.00111
Ga2 0.00309 -0.00215 -0.00089
Ga3 -0.00668 -0.00107 0.00319
Ga4 -0.00245 0.00261 0.00133
Ga5 0.02716 0.01510 0.00265
Ga6 0.00058 0.00152 0.00092
Ga7 0.00000 -0.00031 0.00221
Ga8 0.00039 0.00259 0.00033
Ga9 0.01519 0.00703 -0.00788
In1 0.00686 0.00036 0.00952
In2 -0.00025 0.00173 0.00097
In3 -0.00258 -0.00036 0.00014
In4 0.00057 -0.00012 -0.00192
In5 0.00019 -0.00130 -0.00011
In6 -0.00179 0.00764 -0.00896
In7 0.00063 0.00130 0.00154
In8 -0.00066 -0.00149 -0.00080
In9 -0.00045 0.00102 0.00051

Cu9 moved by 0.00302 -0.01469 -0.00001
Li1 0.00062 -0.00077 -0.00043
Li2 0.00123 0.00056 0.00165
Li3 -0.00074 0.00034 0.00136
Li4 0.00130 -0.00050 -0.00061
Li5 -0.00067 -0.00056 -0.00058
Li6 0.00028 0.00064 -0.00056
Li7 -0.00154 0.00198 0.00153
Li8 0.00016 -0.00049 0.00086
Li9 -0.00022 -0.00006 0.00174
C1 0.03593 -0.00011 -0.00982
C2 -0.03625 -0.00063 0.00938
C3 -0.00122 0.00523 0.00467
C4 -0.00030 -0.00341 -0.00537
C5 -0.00014 0.00039 0.00129
C6 -0.00113 -0.00065 0.00103
C7 -0.00530 0.00138 0.00723
C8 0.00647 -0.00334 -0.00981
C9 -0.00090 -0.00038 0.00028
C10 0.00179 0.00126 0.00005
C11 0.00074 -0.00058 -0.00075
C12 0.00096 0.00176 -0.00066
Na1 0.00027 -0.00026 0.00040
Na2 0.00029 0.00023 -0.00127
Na3 0.00008 -0.00045 0.00080
Na4 -0.00072 -0.00189 0.00093
Na5 0.00041 -0.00028 -0.00140
Na6 0.00056 0.00017 -0.00027
Na7 -0.00026 0.00013 -0.00104
Na8 -0.00066 0.00076 -0.00074
Na9 0.00029 -0.00029 0.00040
Cu1 0.00856 -0.04478 -0.01327
Cu2 0.00171 -0.00169 0.00032
Cu3 0.01505 -0.00355 0.00602
Cu4 -0.00080 -0.00103 -0.00015
Cu5 0.00216 0.00006 -0.00100
Cu6 -0.00081 -0.00308 0.00150
Cu7 -0.00054 0.00384 -0.00504
Cu8 0.01966 -0.00123 0.00279
Cu9 -0.00861 0.09856 0.01748
Cu10 0.00375 -0.01485 -0.00686
Cu11 0.00069 -0.00102 0.00041
Cu12 0.00005 -0.00010 0.00027
Ga1 -0.00145 -0.00013 0.00018
Ga2 0.00275 0.00056 -0.00292
Ga3 0.00304 -0.00272 -0.00453
Ga4 -0.00146 -0.00051 0.00088
Ga5 -0.02247 -0.01506 -0.00439
Ga6 0.00010 -0.00245 -0.00134
Ga7 -0.00042 0.00160 0.00112
Ga8 0.00035 0.00249 -0.00023
Ga9 -0.01606 -0.00793 0.00771
In1 -0.00550 0.00142 -0.00970
In2 -0.00055 -0.00043 0.00157
In3 -0.00259 -0.00070 -0.00002
In4 -0.00002 0.00048 -0.00040
In5 0.00089 0.00013 -0.00090
In6 0.00060 -0.00891 0.00687
In7 0.00145 0.00078 0.00191
In8 -0.00114 -0.00026 0.00060
In9 0.00025 0.00031 0.00062

Cu9 moved by -0.00187 -0.00097 0.01485
Li1 0.00067 -0.00068 -0.00040
Li2 0.00098 0.00039 0.00160
Li3 -0.00093 -0.00023 0.00195
Li4 0.00131 -0.00059 -0.00048
Li5 -0.00071 -0.00045 -0.00055
Li6 0.00023 0.00064 -0.00053
Li7 -0.00152 0.00195 0.00136
Li8 0.00021 -0.00051 0.00091
Li9 -0.00021 -0.00023 0.00168
C1 0.03592 -0.00024 -0.01006
C2 -0.03616 -0.00076 0.00939
C3 -0.00136 0.00533 0.00434
C4 -0.00026 -0.00365 -0.00552
C5 -0.00020 0.00051 0.00121
C6 -0.00112 -0.00069 0.00098
C7 -0.00516 0.00169 0.00711
C8 0.00644 -0.00324 -0.00990
C9 -0.00099 -0.00030 0.00021
C10 0.00193 0.00128 -0.00011
C11 0.00081 -0.00052 -0.00066
C12 0.00084 0.00170 -0.00059
Na1 0.00015 -0.00016 0.00043
Na2 0.00035 0.00013 -0.00087
Na3 0.00010 -0.00013 0.00071
Na4 -0.00075 -0.00148 0.00099
Na5 0.00052 -0.00019 -0.00149
Na6 0.00076 0.00003 -0.00035
Na7 -0.00030 0.00014 -0.00106
Na8 -0.00066 0.00067 -0.00055
Na9 0.00005 -0.00032 0.00033
Cu1 -0.00114 0.00908 -0.00302
Cu2 0.00176 -0.00070 -0.00016
Cu3 0.00582 -0.00277 0.00077
Cu4 -0.00070 0.00010 -0.00038
Cu5 0.00018 0.00065 -0.00027
Cu6 -0.00025 -0.00154 0.00101
Cu7 0.00852 0.00540 0.04802
Cu8 0.00119 0.00117 -0.00358
Cu9 -0.00710 -0.01347 -0.09107
Cu10 -0.00086 0.00568 0.00210
Cu11 0.00081 0.00047 0.00114
Cu12 0.00000 -0.00065 -0.00004
Ga1 -0.00097 0.00074 0.00046
Ga2 0.00277 -0.00078 -0.00178
Ga3 -0.00912 0.00001 0.00505
Ga4 -0.00139 0.00074 0.00148
Ga5 0.00540 0.00246 -0.00497
Ga6 0.00058 0.00039 -0.00045
Ga7 -0.00135 0.00162 0.00087
Ga8 0.00048 0.00359 0.00029
Ga9 -0.01970 -0.01664 0.00654
In1 0.01751 0.01508 0.02991
In2 -0.00056 0.00158 0.00165
In3 -0.00296 -0.00128 0.00006
In4 0.00029 -0.00154 -0.00157
In5 -0.00024 0.00076 0.00021
In6 0.00068 -0.00888 0.00338
In7 -0.00036 -0.00056 0.00196
In8 -0.00177 -0.00124 0.00138
In9 0.00155 0.00042 0.00078

Cu9 moved by 0.00187 0.00097 -0.01485
Li1 0.00064 -0.00078 -0.00053
Li2 0.00138 0.00022 0.00186
Li3 -0.00052 0.00040 0.00059
Li4 0.00132 -0.00051 -0.00075
Li5 -0.00071 -0.00056 -0.00070
Li6 0.00028 0.00064 -0.00074
Li7 -0.00133 0.00208 0.00157
Li8 0.00016 -0.00048 0.00071
Li9 -0.00062 0.00024 0.00139
C1 0.03589 -0.00010 -0.00953
C2 -0.03627 -0.00059 0.00951
C3 -0.00115 0.00550 0.00468
C4 -0.00030 -0.00333 -0.00519
C5 -0.00015 0.00033 0.00140
C6 -0.00106 -0.00067 0.00118
C7 -0.00540 0.00117 0.00732
C8 0.00660 -0.00329 -0.00963
C9 -0.00081 -0.00039 0.00045
C10 0.00173 0.00126 0.00023
C11 0.00083 -0.00089 -0.00050
C12 0.00095 0.00170 -0.00059
Na1 0.00043 -0.00023 0.00054
Na2 0.00028 0.00027 -0.00174
Na3 -0.00007 -0.00051 0.00080
Na4 -0.00064 -0.00191 0.00081
Na5 0.00034 -0.00035 -0.00142
Na6 0.00046 0.00030 -0.00020
Na7 -0.00022 0.00009 -0.00120
Na8 -0.00065 0.00073 -0.00092
Na9 0.00035 -0.00028 0.00036
Cu1 0.00122 -0.01054 0.00006
Cu2 -0.00064 -0.00139 0.00063
Cu3 -0.00812 0.00343 -0.00068
Cu4 0.00039 0.00117 -0.00033
Cu5 0.00010 0.00079 -0.00161
Cu6 0.00008 -0.00050 0.00087
Cu7 -0.00746 -0.00618 -0.04515
Cu8 -0.00127 0.00002 0.00429
Cu9 0.00783 0.01487 0.08804
Cu10 0.00201 -0.00650 -0.00126
Cu11 -0.00012 -0.00010 0.00072
Cu12 -0.00020 0.00008 0.00041
Ga1 -0.00110 -0.00034 0.00082
Ga2 0.00306 -0.00079 -0.00200
Ga3 0.00590 -0.00403 -0.00656
Ga4 -0.00252 0.00137 0.00074
Ga5 -0.00163 -0.00279 0.00296
Ga6 0.00008 -0.00130 0.00005
Ga7 0.00094 -0.00032 0.00246
Ga8 0.00026 0.00151 -0.00022
Ga9 0.01854 0.01520 -0.00681
In1 -0.01710 -0.01421 -0.03148
In2 -0.00024 -0.00027 0.00087
In3 -0.00222 0.00020 0.00005
In4 0.00028 0.00193 -0.00075
In5 0.00133 -0.00192 -0.00122
In6 -0.00188 0.00744 -0.00511
In7 0.00248 0.00266 0.00151
In8 -0.00001 -0.00050 -0.00156
In9 -0.00174 0.00091 0.00034

Cu10 moved by 0.01500 0.00001 -0.00003
Li1 0.00062 -0.00075 -0.00047
Li2 0.00088 0.00061 0.00241
Li3 -0.00076 0.00023 0.00116
Li4 0.00126 -0.00048 -0.00064
Li5 -0.00068 -0.00053 -0.00065
Li6 0.00026 0.00063 -0.00062
Li7 -0.00145 0.00183 0.00146
Li8 0.00019 -0.00052 0.00083
Li9 -0.00046 0.00004 0.00154
C1 0.03592 -0.00012 -0.00983
C2 -0.03619 -0.00064 0.00946
C3 -0.00072 0.00508 0.00466
C4 -0.00029 -0.00332 -0.00521
C5 -0.00014 0.00038 0.00135
C6 -0.00108 -0.00067 0.00112
C7 -0.00543 0.00134 0.00713
C8 0.00663 -0.00325 -0.00979
C9 -0.00089 -0.00038 0.00036
C10 0.00185 0.00129 0.00004
C11 0.00077 -0.00067 -0.00057
C12 0.00094 0.00168 -0.00056
Na1 0.00031 -0.00021 0.00044
Na2 0.00034 0.00020 -0.00131
Na3 0.00013 -0.00047 0.00088
Na4 -0.00071 -0.00176 0.00066
Na5 0.00046 -0.00027 -0.00143
Na6 0.00051 0.00018 -0.00026
Na7 -0.00022 0.00014 -0.00118
Na8 -0.00061 0.00074 -0.00078
Na9 0.00016 -0.00033 0.00028
Cu1 0.00037 -0.00055 -0.00174
Cu2 0.00088 -0.00026 0.00045
Cu3 -0.00094 -0.00039 -0.00008
Cu4 0.00063 0.00338 -0.00199
Cu5 0.03435 -0.00945 0.01062
Cu6 0.00126 -0.00198 0.00143
Cu7 0.00038 -0.00667 0.00408
Cu8 -0.00152 0.00122 0.00129
Cu9 -0.00091 -0.00315 -0.00256
Cu10 -0.10002 0.02864 0.00206
Cu11 0.00045 0.00001 0.00101
Cu12 0.00038 -0.00051 0.00031
Ga1 -0.00123 0.00058 0.00040
Ga2 0.00234 -0.00057 -0.00278
Ga3 -0.00274 -0.00269 -0.00125
Ga4 -0.00296 -0.00500 0.00309
Ga5 0.04997 -0.01756 -0.01433
Ga6 -0.00005 -0.00119 0.00022
Ga7 0.00034 0.00078 0.00113
Ga8 0.00031 0.00217 0.00135
Ga9 0.00057 -0.00013 0.00004
In1 0.00054 0.00058 0.00010
In2 0.00699 0.00369 0.00503
In3 -0.00376 -0.00052 0.00000
In4 0.00044 0.00077 -0.00145
In5 0.01370 0.00854 -0.00949
In6 -0.00282 -0.00087 0.00006
In7 0.00194 0.00181 0.00167
In8 -0.00031 -0.00061 -0.00011
In9 -0.00018 -0.00007 0.00083

Cu10 moved by -0.01500 -0.00001 0.00003
Li1 0.00069 -0.00072 -0.00046
Li2 0.00147 0.00000 0.00107
Li3 -0.00069 -0.00006 0.00137
Li4 0.00136 -0.00061 -0.00059
Li5 -0.00074 -0.00049 -0.00060
Li6 0.00026 0.00066 -0.00065
Li7 -0.00140 0.00220 0.00148
Li8 0.00018 -0.00047 0.00079
Li9 -0.00037 -0.00002 0.00153
C1 0.03589 -0.00022 -0.00974
C2 -0.03624 -0.00071 0.00944
C3 -0.00179 0.00576 0.00435
C4 -0.00027 -0.00365 -0.00550
C5 -0.00021 0.00047 0.00126
C6 -0.00110 -0.00068 0.00105
C7 -0.00513 0.00153 0.00730
C8 0.00642 -0.00329 -0.00974
C9 -0.00091 -0.00031 0.00029
C10 0.00183 0.00124 0.00006
C11 0.00087 -0.00073 -0.00060
C12 0.00085 0.00172 -0.00062
Na1 0.00027 -0.00017 0.00053
Na2 0.00030 0.00021 -0.00129
Na3 -0.00010 -0.00017 0.00064
Na4 -0.00068 -0.00164 0.00115
Na5 0.00040 -0.00026 -0.00149
Na6 0.00071 0.00013 -0.00031
Na7 -0.00030 0.00008 -0.00108
Na8 -0.00071 0.00066 -0.00069
Na9 0.00023 -0.00027 0.00041
Cu1 -0.00027 -0.00100 -0.00137
Cu2 0.00024 -0.00183 0.00001
Cu3 -0.00139 0.00104 0.00028
Cu4 -0.00086 -0.00194 0.00111
Cu5 -0.03623 0.01175 -0.01350
Cu6 -0.00139 -0.00007 0.00045
Cu7 -0.00001 0.00544 -0.00430
Cu8 0.00112 -0.00002 -0.00068
Cu9 0.00111 0.00390 0.00105
Cu10 0.10081 -0.02896 0.00016
Cu11 0.00025 0.00035 0.00085
Cu12 -0.00060 0.00000 0.00003
Ga1 -0.00086 -0.00018 0.00091
Ga2 0.00347 -0.00100 -0.00102
Ga3 -0.00102 -0.00111 0.00003
Ga4 -0.00084 0.00705 -0.00088
Ga5 -0.04327 0.01616 0.01138
Ga6 0.00071 0.00029 -0.00063
Ga7 -0.00078 0.00050 0.00218
Ga8 0.00041 0.00289 -0.00131
Ga9 -0.00106 -0.00073 -0.00044
In1 0.00086 0.00105 -0.00032
In2 -0.00751 -0.00215 -0.00226
In3 -0.00141 -0.00055 0.00011
In4 0.00012 -0.00042 -0.00086
In5 -0.01314 -0.01026 0.00905
In6 0.00179 -0.00095 -0.00155
In7 0.00017 0.00027 0.00178
In8 -0.00150 -0.00113 -0.00011
In9 0.00000 0.00140 0.00028

Cu10 moved by -0.00302 0.01469 0.00001
Li1 0.00070 -0.00068 -0.00049
Li2 0.00117 0.00034 0.00157
Li3 -0.00077 -0.00003 0.00052
Li4 0.00131 -0.00058 -0.00057
Li5 -0.00074 -0.00046 -0.00064
Li6 0.00022 0.00063 -0.00065
Li7 -0.00161 0.00190 0.00149
Li8 0.00023 -0.00052 0.00079
Li9 -0.00028 -0.00011 0.00149
C1 0.03590 -0.00018 -0.00975
C2 -0.03621 -0.00068 0.00947
C3 -0.00141 0.00549 0.00447
C4 -0.00028 -0.00365 -0.00544
C5 -0.00019 0.00044 0.00127
C6 -0.00108 -0.00070 0.00109
C7 -0.00508 0.00179 0.00733
C8 0.00644 -0.00321 -0.00981
C9 -0.00090 -0.00030 0.00031
C10 0.00184 0.00129 0.00000
C11 0.00082 -0.00057 -0.00062
C12 0.00084 0.00173 -0.00044
Na1 0.00029 -0.00020 0.00057
Na2 0.00034 0.00021 -0.00130
Na3 -0.00010 -0.00009 0.00083
Na4 -0.00063 -0.00138 0.00098
Na5 0.00042 -0.00022 -0.00146
Na6 0.00060 0.00016 -0.00030
Na7 -0.00026 0.00010 -0.00111
Na8 -0.00064 0.00067 -0.00060
Na9 0.00017 -0.00039 0.00033
Cu1 -0.00006 -0.00363 -0.00053
Cu2 0.00167 0.00149 0.00080
Cu3 -0.00203 0.00183 0.00023
Cu4 0.00215 0.00067 -0.00103
Cu5 -0.01856 0.00295 -0.00743
Cu6 -0.00093 0.00104 0.00061
Cu7 -0.00519 0.01437 -0.00942
Cu8 0.00062 0.00057 -0.00073
Cu9 -0.00154 0.01501 0.00603
Cu10 0.04882 -0.08001 0.01543
Cu11 -0.00010 0.00075 0.00101
Cu12 -0.00001 -0.00071 -0.00017
Ga1 -0.00052 0.00086 -0.00051
Ga2 0.00300 0.00025 0.00092
Ga3 -0.00256 -0.00120 -0.00096
Ga4 -0.00845 0.03696 -0.01006
Ga5 -0.02435 0.00584 0.00627
Ga6 -0.00056 -0.00012 0.00006
Ga7 -0.00012 0.00103 0.00180
Ga8 -0.00012 0.00127 -0.00073
Ga9 0.00034 0.00168 0.00025
In1 0.00103 0.00102 0.00031
In2 0.00083 0.00086 0.00210
In3 -0.00214 -0.00148 -0.00008
In4 0.00065 0.00038 -0.00150
In5 0.00733 0.00108 -0.00425
In6 0.00019 -0.00388 -0.00020
In7 0.00100 0.00072 0.00188
In8 -0.00057 -0.00101 -0.00015
In9 -0.00092 0.00061 0.00057

Cu10 moved by 0.00302 -0.01469 -0.00001
Li1 0.00062 -0.00078 -0.00044
Li2 0.00119 0.00027 0.00189
Li3 -0.00068 0.00021 0.00201
Li4 0.00132 -0.00051 -0.00066
Li5 -0.00067 -0.00056 -0.00060
Li6 0.00030 0.00066 -0.00062
Li7 -0.00125 0.00212 0.00145
Li8 0.00014 -0.00046 0.00083
Li9 -0.00055 0.00012 0.00159
C1 0.03591 -0.00016 -0.00982
C2 -0.03622 -0.00067 0.00943
C3 -0.00109 0.00535 0.00454
C4 -0.00029 -0.00332 -0.00527
C5 -0.00016 0.00041 0.00133
C6 -0.00110 -0.00065 0.00108
C7 -0.00549 0.00107 0.00710
C8 0.00660 -0.00333 -0.00972
C9 -0.00091 -0.00039 0.00035
C10 0.00184 0.00124 0.00010
C11 0.00082 -0.00084 -0.00054
C12 0.00095 0.00168 -0.00075
Na1 0.00030 -0.00018 0.00040
Na2 0.00031 0.00020 -0.00129
Na3 0.00013 -0.00055 0.00069
Na4 -0.00075 -0.00201 0.00083
Na5 0.00044 -0.00031 -0.00146
Na6 0.00062 0.00015 -0.00027
Na7 -0.00026 0.00012 -0.00115
Na8 -0.00067 0.00073 -0.00087
Na9 0.00023 -0.00021 0.00035
Cu1 0.00017 0.00203 -0.00258
Cu2 -0.00054 -0.00357 -0.00033
Cu3 -0.00030 -0.00119 -0.00002
Cu4 -0.00237 0.00066 0.00022
Cu5 0.01837 -0.00160 0.00535
Cu6 0.00076 -0.00308 0.00127
Cu7 0.00601 -0.01660 0.00993
Cu8 -0.00098 0.00065 0.00138
Cu9 0.00200 -0.01544 -0.00817
Cu10 -0.04814 0.07867 -0.01347
Cu11 0.00078 -0.00039 0.00086
Cu12 -0.00020 0.00019 0.00053
Ga1 -0.00156 -0.00044 0.00179
Ga2 0.00273 -0.00163 -0.00456
Ga3 -0.00120 -0.00262 -0.00028
Ga4 0.00409 -0.03246 0.01135
Ga5 0.02916 -0.00593 -0.00850
Ga6 0.00123 -0.00078 -0.00047
Ga7 -0.00032 0.00024 0.00152
Ga8 0.00085 0.00383 0.00078
Ga9 -0.00083 -0.00256 -0.00067
In1 0.00037 0.00059 -0.00053
In2 -0.00163 0.00042 0.00043
In3 -0.00300 0.00043 0.00019
In4 -0.00009 -0.00002 -0.00080
In5 -0.00631 -0.00221 0.00329
In6 -0.00125 0.00207 -0.00125
In7 0.00110 0.00137 0.00162
In8 -0.00124 -0.00073 -0.00007
In9 0.00073 0.00068 0.00055

Cu10 moved by -0.00187 -0.00097 0.01485
Li1 0.00061 -0.00083 -0.00068
Li2 0.00128 0.00087 0.00253
Li3 -0.00059 0.00020 0.00240
Li4 0.00129 -0.00042 -0.00083
Li5 -0.00067 -0.00063 -0.00082
Li6 0.00027 0.00064 -0.00076
Li7 -0.00150 0.00201 0.00157
Li8 0.00019 -0.00049 0.00068
Li9 -0.00028 -0.00004 0.00171
C1 0.03592 -0.00005 -0.00948
C2 -0.03625 -0.00064 0.00961
C3 -0.00082 0.00506 0.00524
C4 -0.00034 -0.00330 -0.00518
C5 -0.00016 0.00036 0.00158
C6 -0.00116 -0.00061 0.00124
C7 -0.00535 0.00119 0.00743
C8 0.00656 -0.00336 -0.00971
C9 -0.00085 -0.00041 0.00059
C10 0.00183 0.00125 0.00019
C11 0.00070 -0.00067 -0.00055
C12 0.00095 0.00215 -0.00023
Na1 0.00030 -0.00024 0.00029
Na2 0.00036 0.00024 -0.00161
Na3 -0.00046 -0.00090 0.00089
Na4 -0.00022 -0.00208 0.00099
Na5 0.00040 -0.00029 -0.00167
Na6 0.00074 0.00023 -0.00062
Na7 -0.00031 0.00013 -0.00140
Na8 -0.00069 0.00086 -0.00110
Na9 0.00010 -0.00029 0.00003
Cu1 -0.00020 -0.00034 -0.00196
Cu2 0.00056 -0.00144 -0.00008
Cu3 -0.00144 0.00052 -0.00019
Cu4 -0.00285 -0.00129 0.00098
Cu5 0.00850 -0.00120 -0.00029
Cu6 -0.00011 -0.00108 0.00052
Cu7 0.00480 -0.01090 0.00377
Cu8 0.00123 0.00034 -0.00033
Cu9 -0.00039 0.00727 0.00109
Cu10 0.01192 0.01589 -0.06547
Cu11 0.00047 0.00020 0.00128
Cu12 -0.00009 0.00004 0.00007
Ga1 -0.00188 -0.00133 0.00210
Ga2 0.00325 -0.00023 -0.00022
Ga3 -0.00251 -0.00148 0.00000
Ga4 0.00048 -0.01036 0.00212
Ga5 -0.01577 0.00672 0.00047
Ga6 0.00137 -0.00039 -0.00020
Ga7 -0.00065 0.00172 0.00068
Ga8 0.00190 0.00272 0.02124
Ga9 -0.00047 -0.00032 -0.00060
In1 0.00163 0.00174 0.00049
In2 0.00245 0.00175 0.00260
In3 -0.00289 -0.00061 0.00036
In4 0.00035 -0.00014 -0.00183
In5 -0.01281 -0.00814 0.00596
In6 0.00107 -0.00021 0.02108
In7 0.00074 0.00083 0.00402
In8 -0.00079 -0.00158 -0.00064
In9 0.00025 0.00134 0.00049

Cu10 moved by 0.00187 0.00097 -0.01485
Li1 0.00070 -0.00064 -0.00026
Li2 0.00105 -0.00025 0.00096
Li3 -0.00085 -0.00002 0.00016
Li4 0.00133 -0.00067 -0.00040
Li5 -0.00074 -0.00038 -0.00042
Li6 0.00025 0.00064 -0.00050
Li7 -0.00135 0.00202 0.00138
Li8 0.00018 -0.00050 0.00094
Li9 -0.00055 0.00006 0.00137
C1 0.03590 -0.00029 -0.01010
C2 -0.03618 -0.00071 0.00929
C3 -0.00166 0.00577 0.00377
C4 -0.00023 -0.00366 -0.00553
C5 -0.00019 0.00049 0.00103
C6 -0.00103 -0.00074 0.00092
C7 -0.00522 0.00166 0.00699
C8 0.00649 -0.00318 -0.00983
C9 -0.00095 -0.00029 0.00007
C10 0.00185 0.00128 -0.00008
C11 0.00093 -0.00073 -0.00062
C12 0.00084 0.00127 -0.00095
Na1 0.00029 -0.00013 0.00066
Na2 0.00029 0.00017 -0.00099
Na3 0.00049 0.00025 0.00065
Na4 -0.00115 -0.00132 0.00083
Na5 0.00046 -0.00024 -0.00125
Na6 0.00048 0.00007 0.00005
Na7 -0.00022 0.00009 -0.00086
Na8 -0.00063 0.00054 -0.00038
Na9 0.00029 -0.00030 0.00065
Cu1 0.00030 -0.00121 -0.00116
Cu2 0.00055 -0.00067 0.00054
Cu3 -0.00089 0.00014 0.00039
Cu4 0.00270 0.00273 -0.00179
Cu5 -0.00818 0.00263 -0.00149
Cu6 -0.00006 -0.00098 0.00137
Cu7 -0.00420 0.00932 -0.00394
Cu8 -0.00158 0.00089 0.00100
Cu9 0.00067 -0.00672 -0.00261
Cu10 -0.01095 -0.01630 0.06592
Cu11 0.00021 0.00016 0.00060
Cu12 -0.00013 -0.00056 0.00027
Ga1 -0.00021 0.00176 -0.00082
Ga2 0.00249 -0.00115 -0.00351
Ga3 -0.00125 -0.00233 -0.00123
Ga4 -0.00445 0.01262 0.00016
Ga5 0.02004 -0.00699 -0.00231
Ga6 -0.00070 -0.00052 -0.00020
Ga7 0.00022 -0.00044 0.00261
Ga8 -0.00102 0.00230 -0.01965
Ga9 -0.00002 -0.00054 0.00019
In1 -0.00024 -0.00012 -0.00071
In2 -0.00316 -0.00040 -0.00011
In3 -0.00228 -0.00045 -0.00026
In4 0.00022 0.00051 -0.00048
In5 0.01338 0.00663 -0.00684
In6 -0.00226 -0.00166 -0.02411
In7 0.00139 0.00126 -0.00056
In8 -0.00102 -0.00016 0.00040
In9 -0.00043 -0.00001 0.00063

Cu11 moved by 0.01500 0.00001 -0.00003
Li1 0.00066 -0.00072 -0.00051
Li2 0.00118 0.00029 0.00170
Li3 -0.00086 -0.00001 0.00127
Li4 0.00133 -0.00054 -0.00065
Li5 -0.00072 -0.00049 -0.00065
Li6 0.00027 0.00061 -0.00066
Li7 -0.00150 0.00189 0.00137
Li8 0.00018 -0.00051 0.00076
Li9 -0.00030 -0.00008 0.00149
C1 0.03598 -0.00015 -0.00993
C2 -0.03614 -0.00069 0.00958
C3 -0.00117 0.00541 0.00453
C4 -0.00031 -0.00354 -0.00534
C5 -0.00021 0.00038 0.00140
C6 -0.00111 -0.00069 0.00106
C7 -0.00517 0.00153 0.00720
C8 0.00647 -0.00325 -0.00970
C9 -0.00091 -0.00034 0.00039
C10 0.00181 0.00129 0.00014
C11 0.00083 -0.00060 -0.00061
C12 0.00090 0.00164 -0.00050
Na1 0.00022 -0.00031 0.00048
Na2 0.00028 0.00016 -0.00146
Na3 0.00005 -0.00031 0.00074
Na4 -0.00067 -0.00161 0.00097
Na5 0.00062 -0.00028 -0.00144
Na6 0.00064 0.00031 -0.00028
Na7 -0.00032 0.00015 -0.00115
Na8 -0.00068 0.00071 -0.00076
Na9 0.00028 -0.00039 0.00024
Cu1 0.01537 -0.00257 -0.00300
Cu2 -0.00150 -0.00113 -0.00374
Cu3 -0.00053 -0.00444 -0.00463
Cu4 -0.00330 -0.00173 0.00053
Cu5 -0.00048 0.00018 -0.00048
Cu6 0.00686 -0.00489 0.00721
Cu7 0.00000 -0.00090 -0.00031
Cu8 -0.00006 -0.00008 0.00034
Cu9 0.00199 0.00039 -0.00005
Cu10 0.00068 -0.00093 0.00053
Cu11 -0.05782 0.02280 -0.00911
Cu12 0.00038 -0.00041 0.00006
Ga1 0.00955 0.01405 0.01805
Ga2 0.00245 -0.00060 -0.00242
Ga3 0.00219 -0.01495 0.00554
Ga4 -0.00024 0.00229 -0.00218
Ga5 0.00286 0.00004 -0.00079
Ga6 0.02004 -0.01359 -0.01095
Ga7 -0.00164 0.00013 0.00108
Ga8 0.00012 0.00245 0.00008
Ga9 0.00299 0.00284 0.00568
In1 0.00164 0.00186 -0.00057
In2 -0.00038 0.00079 0.00127
In3 -0.00249 -0.00028 0.00006
In4 -0.00171 -0.00052 -0.00178
In5 0.00075 -0.00110 -0.00057
In6 0.00007 -0.00021 -0.00072
In7 0.00121 0.00075 0.00233
In8 -0.00126 -0.00092 -0.00106
In9 0.00061 0.00081 -0.00031

Cu11 moved by -0.01500 -0.00001 0.00003
Li1 0.00065 -0.00074 -0.00042
Li2 0.00117 0.00033 0.00176
Li3 -0.00059 0.00019 0.00126
Li4 0.00129 -0.00055 -0.00058
Li5 -0.00070 -0.00053 -0.00060
Li6 0.00025 0.00068 -0.00060
Li7 -0.00135 0.00214 0.00158
Li8 0.00019 -0.00047 0.00086
Li9 -0.00053 0.00009 0.00158
C1 0.03583 -0.00019 -0.00965
C2 -0.03629 -0.00066 0.00932
C3 -0.00133 0.00542 0.00449
C4 -0.00026 -0.00343 -0.00538
C5 -0.00014 0.00047 0.00120
C6 -0.00108 -0.00066 0.00110
C7 -0.00539 0.00133 0.00722
C8 0.00658 -0.00329 -0.00984
C9 -0.00090 -0.00035 0.00026
C10 0.00187 0.00124 -0.00004
C11 0.00080 -0.00080 -0.00056
C12 0.00089 0.00176 -0.00069
Na1 0.00036 -0.00007 0.00048
Na2 0.00036 0.00025 -0.00114
Na3 -0.00002 -0.00034 0.00077
Na4 -0.00071 -0.00178 0.00083
Na5 0.00025 -0.00024 -0.00148
Na6 0.00059 -0.00001 -0.00028
Na7 -0.00020 0.00007 -0.00111
Na8 -0.00064 0.00069 -0.00071
Na9 0.00012 -0.00020 0.00044
Cu1 -0.01663 0.00126 0.00003
Cu2 0.00269 -0.00093 0.00410
Cu3 -0.00176 0.00518 0.00490
Cu4 0.00296 0.00314 -0.00127
Cu5 0.00076 0.00129 -0.00143
Cu6 -0.00671 0.00255 -0.00490
Cu7 0.00043 -0.00028 0.00006
Cu8 -0.00027 0.00134 0.00034
Cu9 -0.00171 0.00034 -0.00146
Cu10 0.00047 -0.00007 0.00030
Cu11 0.05881 -0.02169 0.01163
Cu12 -0.00058 -0.00011 0.00030
Ga1 -0.01200 -0.01424 -0.01744
Ga2 0.00337 -0.00098 -0.00138
Ga3 -0.00591 0.01147 -0.00692
Ga4 -0.00371 -0.00032 0.00447
Ga5 0.00114 -0.00014 -0.00112
Ga6 -0.01839 0.01182 0.00990
Ga7 0.00120 0.00114 0.00226
Ga8 0.00063 0.00265 0.00002
Ga9 -0.00337 -0.00358 -0.00583
In1 -0.00027 -0.00014 0.00027
In2 -0.00047 0.00050 0.00124
In3 -0.00266 -0.00076 0.00003
In4 0.00223 0.00086 -0.00047
In5 0.00034 -0.00006 -0.00045
In6 -0.00114 -0.00159 -0.00084
In7 0.00088 0.00133 0.00115
In8 -0.00059 -0.00084 0.00084
In9 -0.00081 0.00052 0.00142

Cu11 moved by -0.00302 0.01469 0.00001
Li1 0.00064 -0.00074 -0.00048
Li2 0.00118 0.00029 0.00179
Li3 -0.00076 0.00021 0.00134
Li4 0.00130 -0.00056 -0.00065
Li5 -0.00069 -0.00052 -0.00064
Li6 0.00026 0.00067 -0.00064
Li7 -0.00134 0.00214 0.00144
Li8 0.00018 -0.00046 0.00080
Li9 -0.00050 0.00019 0.00147
C1 0.03593 -0.00021 -0.00976
C2 -0.03626 -0.00069 0.00945
C3 -0.00123 0.00549 0.00451
C4 -0.00027 -0.00342 -0.00533
C5 -0.00015 0.00045 0.00133
C6 -0.00112 -0.00062 0.00120
C7 -0.00530 0.00141 0.00730
C8 0.00656 -0.00328 -0.00973
C9 -0.00094 -0.00036 0.00036
C10 0.00186 0.00130 0.00001
C11 0.00087 -0.00080 -0.00059
C12 0.00085 0.00174 -0.00063
Na1 0.00029 -0.00006 0.00046
Na2 0.00031 0.00019 -0.00125
Na3 -0.00003 -0.00046 0.00066
Na4 -0.00067 -0.00180 0.00081
Na5 0.00040 -0.00009 -0.00141
Na6 0.00059 0.00003 0.00007
Na7 -0.00025 0.00011 -0.00120
Na8 -0.00065 0.00069 -0.00079
Na9 0.00021 -0.00047 0.00041
Cu1 -0.00573 -0.00169 -0.00095
Cu2 0.00143 -0.00274 -0.00522
Cu3 -0.00694 0.01029 0.01128
Cu4 -0.00202 0.02820 -0.00567
Cu5 -0.00098 0.00129 -0.00109
Cu6 -0.00484 0.00090 -0.00395
Cu7 0.00042 -0.00053 -0.00053
Cu8 0.00010 0.00136 0.00053
Cu9 0.00056 0.00170 -0.00042
Cu10 0.00038 0.00010 0.00043
Cu11 0.03424 -0.08107 -0.00050
Cu12 -0.00027 -0.00044 0.00000
Ga1 0.01062 0.00651 0.01183
Ga2 0.00270 -0.00079 -0.00190
Ga3 -0.01816 0.02529 -0.01308
Ga4 -0.00079 0.00153 -0.00070
Ga5 0.00159 -0.00037 -0.00070
Ga6 -0.01451 0.00678 0.00785
Ga7 -0.00121 0.00021 0.00080
Ga8 0.00040 0.00222 0.00030
Ga9 0.00325 0.00085 0.00299
In1 0.00216 0.00028 -0.00091
In2 -0.00053 0.00135 0.00064
In3 -0.00283 -0.00110 -0.00046
In4 0.00039 -0.00144 -0.00331
In5 0.00039 -0.00065 -0.00030
In6 -0.00015 0.00017 -0.00095
In7 0.00019 0.00142 0.00182
In8 -0.00082 -0.00118 0.00061
In9 -0.00032 0.00117 0.00107

Cu11 moved by 0.00302 -0.01469 -0.00001
Li1 0.00067 -0.00072 -0.00045
Li2 0.00117 0.00032 0.00167
Li3 -0.00070 -0.00004 0.00119
Li4 0.00133 -0.00053 -0.00058
Li5 -0.00072 -0.00050 -0.00060
Li6 0.00026 0.00062 -0.00062
Li7 -0.00151 0.00188 0.00150
Li8 0.00019 -0.00053 0.00082
Li9 -0.00034 -0.00017 0.00160
C1 0.03589 -0.00014 -0.00982
C2 -0.03617 -0.00066 0.00945
C3 -0.00128 0.00535 0.00451
C4 -0.00030 -0.00355 -0.00539
C5 -0.00020 0.00040 0.00127
C6 -0.00106 -0.00072 0.00097
C7 -0.00527 0.00145 0.00712
C8 0.00649 -0.00326 -0.00980
C9 -0.00087 -0.00033 0.00030
C10 0.00182 0.00123 0.00009
C11 0.00077 -0.00061 -0.00058
C12 0.00094 0.00167 -0.00056
Na1 0.00029 -0.00032 0.00051
Na2 0.00033 0.00022 -0.00135
Na3 0.00006 -0.00019 0.00086
Na4 -0.00071 -0.00159 0.00099
Na5 0.00046 -0.00044 -0.00151
Na6 0.00063 0.00027 -0.00064
Na7 -0.00027 0.00011 -0.00106
Na8 -0.00067 0.00071 -0.00068
Na9 0.00019 -0.00013 0.00027
Cu1 0.00571 0.00008 -0.00213
Cu2 -0.00030 0.00076 0.00563
Cu3 0.00427 -0.00906 -0.01037
Cu4 0.00181 -0.02906 0.00538
Cu5 0.00128 0.00011 -0.00080
Cu6 0.00489 -0.00300 0.00603
Cu7 0.00001 -0.00065 0.00028
Cu8 -0.00044 -0.00014 0.00015
Cu9 -0.00029 -0.00100 -0.00108
Cu10 0.00076 -0.00114 0.00041
Cu11 -0.03290 0.08172 0.00246
Cu12 0.00005 -0.00009 0.00033
Ga1 -0.01297 -0.00609 -0.01079
Ga2 0.00312 -0.00080 -0.00189
Ga3 0.01339 -0.02737 0.01100
Ga4 -0.00314 0.00053 0.00293
Ga5 0.00240 0.00027 -0.00121
Ga6 0.01591 -0.00793 -0.00866
Ga7 0.00077 0.00105 0.00252
Ga8 0.00034 0.00288 -0.00020
Ga9 -0.00368 -0.00172 -0.00328
In1 -0.00075 0.00134 0.00066
In2 -0.00029 -0.00005 0.00189
In3 -0.00233 0.00005 0.00056
In4 0.00017 0.00175 0.00103
In5 0.00072 -0.00050 -0.00070
In6 -0.00093 -0.00200 -0.00062
In7 0.00191 0.00061 0.00164
In8 -0.00102 -0.00053 -0.00083
In9 0.00011 0.00016 0.00005

Cu11 moved by -0.00187 -0.00097 0.01485
Li1 0.00065 -0.00075 -0.00067
Li2 0.00124 0.00025 0.00196
Li3 -0.00083 -0.00008 0.00154
Li4 0.00130 -0.00060 -0.00073
Li5 -0.00071 -0.00053 -0.00083
Li6 0.00024 0.00074 -0.00082
Li7 -0.00163 0.00200 0.00166
Li8 0.00020 -0.00042 0.00061
Li9 -0.00033 0.00003 0.00170
C1 0.03578 -0.00023 -0.00942
C2 -0.03611 -0.00075 0.00978
C3 -0.00127 0.00554 0.00458
C4 -0.00027 -0.00355 -0.00517
C5 -0.00020 0.00050 0.00143
C6 -0.00111 -0.00048 0.00140
C7 -0.00513 0.00156 0.00732
C8 0.00644 -0.00331 -0.00951
C9 -0.00080 -0.00027 0.00043
C10 0.00190 0.00109 0.00005
C11 0.00082 -0.00069 -0.00038
C12 0.00096 0.00163 -0.00039
Na1 0.00029 -0.00013 0.00103
Na2 0.00044 0.00020 -0.00135
Na3 0.00011 -0.00026 0.00083
Na4 -0.00074 -0.00157 0.00090
Na5 0.00051 -0.00010 -0.00240
Na6 0.00076 0.00004 -0.00003
Na7 -0.00027 0.00002 -0.00132
Na8 -0.00064 0.00063 -0.00087
Na9 0.00000 -0.00014 0.00022
Cu1 -0.00309 -0.00005 -0.00277
Cu2 -0.00411 -0.00730 0.03055
Cu3 -0.00609 0.00944 0.00661
Cu4 0.00131 -0.00617 -0.00142
Cu5 0.00067 0.00049 -0.00084
Cu6 0.00475 -0.00382 0.00371
Cu7 0.00047 -0.00075 -0.00044
Cu8 0.00006 0.00086 -0.00021
Cu9 -0.00064 0.00068 -0.00071
Cu10 0.00066 -0.00040 0.00076
Cu11 -0.00411 -0.00100 -0.07389
Cu12 -0.00057 -0.00013 0.00077
Ga1 0.01248 0.01206 0.00814
Ga2 0.00278 -0.00045 -0.00174
Ga3 0.00436 -0.01173 0.00183
Ga4 -0.00331 0.00003 0.00141
Ga5 0.00175 -0.00016 -0.00081
Ga6 -0.01007 0.00691 0.00349
Ga7 -0.00083 -0.00092 0.00141
Ga8 -0.00015 0.00278 0.00004
Ga9 0.00506 0.00298 0.00417
In1 -0.00036 -0.00050 -0.00031
In2 -0.00003 -0.00029 0.00201
In3 -0.00223 -0.00042 0.00143
In4 -0.00049 -0.00217 0.01361
In5 0.00097 -0.00106 -0.00058
In6 -0.00033 -0.00086 -0.00046
In7 0.00100 0.00175 0.00159
In8 -0.00172 -0.00083 -0.00093
In9 0.00023 0.00067 0.00186

Cu11 moved by 0.00187 0.00097 -0.01485
Li1 0.00066 -0.00071 -0.00025
Li2 0.00111 0.00037 0.00150
Li3 -0.00063 0.00025 0.00099
Li4 0.00133 -0.00049 -0.00049
Li5 -0.00070 -0.00048 -0.00040
Li6 0.00027 0.00054 -0.00043
Li7 -0.00122 0.00202 0.00129
Li8 0.00017 -0.00057 0.00102
Li9 -0.00050 -0.00001 0.00138
C1 0.03603 -0.00011 -0.01017
C2 -0.03632 -0.00059 0.00910
C3 -0.00123 0.00530 0.00443
C4 -0.00029 -0.00342 -0.00555
C5 -0.00016 0.00035 0.00117
C6 -0.00107 -0.00088 0.00076
C7 -0.00544 0.00130 0.00709
C8 0.00661 -0.00323 -0.01003
C9 -0.00100 -0.00042 0.00022
C10 0.00177 0.00145 0.00003
C11 0.00082 -0.00071 -0.00081
C12 0.00083 0.00178 -0.00081
Na1 0.00030 -0.00024 -0.00009
Na2 0.00020 0.00021 -0.00124
Na3 -0.00009 -0.00039 0.00069
Na4 -0.00064 -0.00182 0.00091
Na5 0.00034 -0.00042 -0.00050
Na6 0.00046 0.00026 -0.00055
Na7 -0.00025 0.00021 -0.00095
Na8 -0.00067 0.00076 -0.00059
Na9 0.00039 -0.00048 0.00045
Cu1 0.00323 -0.00150 -0.00038
Cu2 0.00490 0.00472 -0.02788
Cu3 0.00355 -0.00830 -0.00613
Cu4 -0.00160 0.00751 0.00058
Cu5 -0.00040 0.00096 -0.00106
Cu6 -0.00469 0.00164 -0.00173
Cu7 -0.00005 -0.00043 0.00020
Cu8 -0.00039 0.00041 0.00089
Cu9 0.00089 0.00001 -0.00082
Cu10 0.00050 -0.00061 0.00008
Cu11 0.00504 0.00150 0.07435
Cu12 0.00035 -0.00039 -0.00043
Ga1 -0.01497 -0.01200 -0.00695
Ga2 0.00303 -0.00116 -0.00203
Ga3 -0.00824 0.00809 -0.00300
Ga4 -0.00069 0.00199 0.00080
Ga5 0.00225 0.00003 -0.00112
Ga6 0.01109 -0.00807 -0.00391
Ga7 0.00040 0.00218 0.00192
Ga8 0.00089 0.00232 0.00006
Ga9 -0.00532 -0.00365 -0.00442
In1 0.00182 0.00218 0.00008
In2 -0.00080 0.00156 0.00052
In3 -0.00290 -0.00063 -0.00130
In4 0.00105 0.00270 -0.01695
In5 0.00014 -0.00008 -0.00042
In6 -0.00073 -0.00094 -0.00111
In7 0.00111 0.00033 0.00188
In8 -0.00012 -0.00091 0.00071
In9 -0.00044 0.00069 -0.00072

Cu12 moved by 0.01500 0.00001 -0.00003
Li1 0.00067 -0.00076 -0.00040
Li2 0.00138 0.00037 0.00180
Li3 -0.00156 0.00040 0.00154
Li4 0.00132 -0.00055 -0.00059
Li5 -0.00072 -0.00052 -0.00055
Li6 0.00026 0.00066 -0.00057
Li7 -0.00116 0.00175 0.00144
Li8 0.00017 -0.00045 0.00087
Li9 -0.00030 0.00068 0.00150
C1 0.03590 -0.00016 -0.00987
C2 -0.03620 -0.00068 0.00939
C3 -0.00121 0.00555 0.00444
C4 -0.00027 -0.00332 -0.00537
C5 -0.00018 0.00043 0.00125
C6 -0.00110 -0.00065 0.00104
C7 -0.00510 0.00152 0.00757
C8 0.00661 -0.00338 -0.00991
C9 -0.00092 -0.00035 0.00028
C10 0.00187 0.00126 -0.00001
C11 0.00103 -0.00082 -0.00072
C12 0.00081 0.00171 -0.00061
Na1 0.00033 -0.00024 0.00056
Na2 0.00033 0.00020 -0.00124
Na3 -0.00028 -0.00076 0.00105
Na4 -0.00048 -0.00176 0.00074
Na5 0.00043 -0.00025 -0.00141
Na6 0.00057 0.00015 -0.00019
Na7 -0.00026 0.00013 -0.00106
Na8 -0.00067 0.00071 -0.00073
Na9 0.00016 -0.00030 0.00039
Cu1 -0.00181 -0.00008 -0.00156
Cu2 0.03108 -0.01171 -0.00393
Cu3 0.01111 0.01401 -0.01122
Cu4 -0.00054 -0.00028 -0.00079
Cu5 0.00052 0.00139 -0.00092
Cu6 0.00951 0.01043 0.01038
Cu7 -0.00151 -0.00136 -0.00109
Cu8 -0.00065 0.00031 0.00073
Cu9 -0.00009 0.00016 -0.00071
Cu10 0.00107 -0.00031 0.00052
Cu11 0.00081 0.00011 0.00052
Cu12 -0.11706 -0.01447 -0.00738
Ga1 -0.00039 0.00029 0.00039
Ga2 0.00109 -0.00439 0.00106
Ga3 -0.00163 -0.00194 -0.00083
Ga4 -0.00130 -0.00024 0.00014
Ga5 0.00260 0.00051 -0.00138
Ga6 0.00030 -0.00058 -0.00033
Ga7 0.00005 0.00066 0.00183
Ga8 0.00045 0.00270 0.00001
Ga9 0.02964 -0.01293 0.01052
In1 0.00112 0.00085 0.00010
In2 0.00053 0.00038 0.00099
In3 0.01466 0.00566 -0.01618
In4 0.00010 0.00032 -0.00109
In5 0.00144 -0.00147 -0.00056
In6 -0.00103 -0.00117 -0.00118
In7 0.00124 0.00156 0.00191
In8 -0.00055 -0.00095 -0.00022
In9 0.01784 0.01197 0.01948

Cu12 moved by -0.01500 -0.00001 0.00003
Li1 0.00065 -0.00071 -0.00053
Li2 0.00097 0.00024 0.00166
Li3 0.00011 -0.00022 0.00098
Li4 0.00131 -0.00054 -0.00064
Li5 -0.00070 -0.00049 -0.00070
Li6 0.00025 0.00063 -0.00070
Li7 -0.00169 0.00228 0.00152
Li8 0.00020 -0.00054 0.00075
Li9 -0.00053 -0.00066 0.00158
C1 0.03592 -0.00018 -0.00971
C2 -0.03623 -0.00067 0.00951
C3 -0.00130 0.00529 0.00458
C4 -0.00029 -0.00365 -0.00534
C5 -0.00017 0.00042 0.00136
C6 -0.00108 -0.00069 0.00113
C7 -0.00547 0.00134 0.00687
C8 0.00644 -0.00316 -0.00963
C9 -0.00088 -0.00034 0.00038
C10 0.00181 0.00127 0.00011
C11 0.00059 -0.00059 -0.00044
C12 0.00098 0.00170 -0.00058
Na1 0.00026 -0.00013 0.00041
Na2 0.00031 0.00021 -0.00136
Na3 0.00031 0.00012 0.00047
Na4 -0.00090 -0.00164 0.00106
Na5 0.00043 -0.00028 -0.00151
Na6 0.00065 0.00015 -0.00037
Na7 -0.00026 0.00009 -0.00120
Na8 -0.00065 0.00069 -0.00074
Na9 0.00024 -0.00030 0.00029
Cu1 0.00190 -0.00148 -0.00143
Cu2 -0.02809 0.00873 0.00407
Cu3 -0.01284 -0.01264 0.01085
Cu4 0.00022 0.00153 0.00005
Cu5 -0.00025 0.00006 -0.00098
Cu6 -0.01008 -0.01304 -0.00897
Cu7 0.00197 0.00007 0.00084
Cu8 0.00033 0.00096 -0.00005
Cu9 0.00034 0.00056 -0.00083
Cu10 0.00009 -0.00071 0.00032
Cu11 -0.00015 0.00024 0.00134
Cu12 0.11668 0.01377 0.00821
Ga1 -0.00168 0.00012 0.00089
Ga2 0.00473 0.00282 -0.00487
Ga3 -0.00213 -0.00187 -0.00039
Ga4 -0.00260 0.00230 0.00207
Ga5 0.00139 -0.00065 -0.00055
Ga6 0.00035 -0.00033 -0.00006
Ga7 -0.00049 0.00061 0.00150
Ga8 0.00029 0.00236 0.00008
Ga9 -0.03193 0.01297 -0.01184
In1 0.00027 0.00077 -0.00032
In2 -0.00136 0.00088 0.00154
In3 -0.02054 -0.00708 0.01714
In4 0.00045 0.00004 -0.00121
In5 -0.00032 0.00032 -0.00044
In6 -0.00005 -0.00064 -0.00037
In7 0.00086 0.00052 0.00155
In8 -0.00125 -0.00079 0.00001
In9 -0.01741 -0.01006 -0.01753

Cu12 moved by -0.00302 0.01469 0.00001
Li1 0.00067 -0.00073 -0.00049
Li2 0.00139 0.00071 0.00222
Li3 -0.00040 -0.00047 0.00037
Li4 0.00134 -0.00057 -0.00064
Li5 -0.00072 -0.00051 -0.00064
Li6 0.00028 0.00066 -0.00066
Li7 -0.00171 0.00190 0.00137
Li8 0.00018 -0.00048 0.00078
Li9 -0.00047 0.00018 0.00157
C1 0.03590 -0.00018 -0.00973
C2 -0.03622 -0.00068 0.00948
C3 -0.00112 0.00548 0.00443
C4 -0.00030 -0.00343 -0.00533
C5 -0.00019 0.00047 0.00132
C6 -0.00108 -0.00067 0.00113
C7 -0.00524 0.00141 0.00717
C8 0.00652 -0.00326 -0.00968
C9 -0.00092 -0.00033 0.00036
C10 0.00187 0.00126 0.00007
C11 0.00078 -0.00079 -0.00056
C12 0.00099 0.00175 -0.00046
Na1 0.00028 -0.00019 0.00052
Na2 0.00033 0.00021 -0.00132
Na3 -0.00020 -0.00035 0.00066
Na4 -0.00050 -0.00148 0.00066
Na5 0.00042 -0.00025 -0.00151
Na6 0.00061 0.00009 -0.00031
Na7 -0.00025 0.00012 -0.00117
Na8 -0.00069 0.00069 -0.00080
Na9 0.00020 -0.00029 0.00043
Cu1 0.00104 -0.00297 -0.00103
Cu2 -0.01656 0.00271 0.00276
Cu3 0.01019 0.00621 -0.00602
Cu4 -0.00050 0.00077 -0.00082
Cu5 -0.00021 0.00194 -0.00058
Cu6 0.00959 0.00334 0.00657
Cu7 -0.00164 0.02335 0.00495
Cu8 -0.00097 0.00058 0.00076
Cu9 0.00109 0.00042 -0.00104
Cu10 0.00024 -0.00105 0.00062
Cu11 0.00011 -0.00001 0.00111
Cu12 0.00938 -0.07798 0.00321
Ga1 -0.00111 0.00081 0.00083
Ga2 -0.00170 0.02394 -0.01474
Ga3 -0.00188 -0.00164 -0.00056
Ga4 -0.00261 0.00590 0.00666
Ga5 0.00200 0.00165 -0.00183
Ga6 0.00010 0.00016 -0.00017
Ga7 -0.00036 0.00064 0.00167
Ga8 0.00153 0.00124 0.00099
Ga9 -0.02043 0.00619 -0.00722
In1 0.00064 0.00126 -0.00008
In2 -0.00043 0.00142 0.00155
In3 0.00283 -0.00091 -0.00311
In4 0.00058 0.00021 -0.00086
In5 0.00059 0.00031 -0.00082
In6 -0.00081 -0.00166 -0.00042
In7 0.00170 0.00116 0.00188
In8 -0.00127 -0.00031 -0.00018
In9 0.00710 0.00206 0.00652

Cu12 moved by 0.00302 -0.01469 -0.00001
Li1 0.00064 -0.00073 -0.00044
Li2 0.00096 -0.00010 0.00124
Li3 -0.00105 0.00065 0.00214
Li4 0.00129 -0.00052 -0.00060
Li5 -0.00070 -0.00051 -0.00061
Li6 0.00024 0.00062 -0.00060
Li7 -0.00114 0.00213 0.00157
Li8 0.00019 -0.00051 0.00084
Li9 -0.00036 -0.00016 0.00150
C1 0.03591 -0.00016 -0.00985
C2 -0.03621 -0.00067 0.00942
C3 -0.00138 0.00536 0.00459
C4 -0.00026 -0.00354 -0.00538
C5 -0.00016 0.00038 0.00129
C6 -0.00110 -0.00068 0.00104
C7 -0.00532 0.00146 0.00727
C8 0.00653 -0.00328 -0.00985
C9 -0.00088 -0.00036 0.00029
C10 0.00181 0.00127 0.00003
C11 0.00085 -0.00062 -0.00060
C12 0.00080 0.00166 -0.00073
Na1 0.00030 -0.00018 0.00045
Na2 0.00031 0.00019 -0.00127
Na3 0.00022 -0.00030 0.00086
Na4 -0.00088 -0.00191 0.00114
Na5 0.00043 -0.00028 -0.00141
Na6 0.00061 0.00021 -0.00025
Na7 -0.00027 0.00010 -0.00110
Na8 -0.00062 0.00071 -0.00067
Na9 0.00019 -0.00031 0.00026
Cu1 -0.00096 0.00144 -0.00193
Cu2 0.01835 -0.00483 -0.00239
Cu3 -0.01227 -0.00551 0.00610
Cu4 0.00018 0.00049 0.00009
Cu5 0.00049 -0.00051 -0.00134
Cu6 -0.01003 -0.00544 -0.00486
Cu7 0.00206 -0.02258 -0.00481
Cu8 0.00063 0.00069 -0.00010
Cu9 -0.00087 0.00035 -0.00053
Cu10 0.00092 0.00004 0.00019
Cu11 0.00059 0.00037 0.00076
Cu12 -0.01006 0.07763 -0.00315
Ga1 -0.00096 -0.00038 0.00047
Ga2 0.00789 -0.02742 0.01182
Ga3 -0.00188 -0.00218 -0.00066
Ga4 -0.00117 -0.00415 -0.00471
Ga5 0.00199 -0.00177 -0.00013
Ga6 0.00055 -0.00105 -0.00024
Ga7 -0.00007 0.00063 0.00167
Ga8 -0.00082 0.00388 -0.00089
Ga9 0.01923 -0.00704 0.00652
In1 0.00074 0.00035 -0.00014
In2 -0.00044 -0.00014 0.00097
In3 -0.00793 -0.00002 0.00314
In4 -0.00002 0.00016 -0.00145
In5 0.00055 -0.00146 -0.00017
In6 -0.00025 -0.00017 -0.00112
In7 0.00040 0.00093 0.00159
In8 -0.00053 -0.00143 -0.00003
In9 -0.00725 -0.00083 -0.00539

Cu12 moved by -0.00187 -0.00097 0.01485
Li1 0.00062 -0.00071 -0.00059
Li2 0.00144 0.00053 0.00217
Li3 -0.00083 -0.00060 0.00059
Li4 0.00130 -0.00054 -0.00073
Li5 -0.00067 -0.00050 -0.00076
Li6 0.00028 0.00062 -0.00076
Li7 -0.00146 0.00204 0.00032
Li8 0.00015 -0.00054 0.00072
Li9 -0.00015 -0.00025 0.00175
C1 0.03596 -0.00015 -0.00969
C2 -0.03622 -0.00066 0.00956
C3 -0.00120 0.00543 0.00449
C4 -0.00029 -0.00365 -0.00519
C5 -0.00016 0.00039 0.00149
C6 -0.00110 -0.00074 0.00115
C7 -0.00535 0.00093 0.00652
C8 0.00684 -0.00311 -0.00962
C9 -0.00095 -0.00032 0.00056
C10 0.00183 0.00134 0.00014
C11 0.00082 0.00009 -0.00095
C12 0.00045 0.00134 -0.00096
Na1 0.00026 -0.00024 0.00041
Na2 0.00029 0.00018 -0.00145
Na3 0.00054 -0.00003 0.00073
Na4 -0.00102 -0.00200 0.00139
Na5 0.00045 -0.00029 -0.00145
Na6 0.00062 0.00023 -0.00040
Na7 -0.00026 0.00019 -0.00131
Na8 -0.00063 0.00071 -0.00083
Na9 0.00022 -0.00039 0.00027
Cu1 -0.00062 -0.00033 0.02275
Cu2 -0.00632 0.00159 -0.00140
Cu3 -0.01396 -0.00884 0.00675
Cu4 -0.00040 0.00047 -0.00032
Cu5 0.00004 0.00085 -0.00084
Cu6 0.00647 0.00437 0.00323
Cu7 -0.00112 0.00082 -0.00112
Cu8 0.00046 0.00097 0.00030
Cu9 -0.00038 0.00022 -0.00106
Cu10 0.00067 -0.00082 0.00029
Cu11 0.00017 0.00000 0.00155
Cu12 0.00758 0.00867 -0.06317
Ga1 -0.00051 0.00033 0.00084
Ga2 0.00622 -0.01197 0.00120
Ga3 -0.00207 -0.00242 0.00076
Ga4 -0.00239 0.00352 0.00255
Ga5 0.00143 -0.00048 -0.00025
Ga6 0.00018 -0.00017 0.00025
Ga7 -0.00046 0.00107 0.00192
Ga8 -0.00100 0.00486 0.00011
Ga9 0.01045 -0.00430 0.00210
In1 0.00058 0.00055 0.00100
In2 -0.00025 0.00004 0.00167
In3 -0.01999 -0.00495 0.01392
In4 0.00036 -0.00004 -0.00156
In5 0.00018 0.00000 -0.00093
In6 -0.00052 -0.00016 -0.00022
In7 0.00094 0.00091 0.00173
In8 -0.00082 -0.00081 0.00032
In9 0.01329 0.00676 0.00992

Cu12 moved by 0.00187 0.00097 -0.01485
Li1 0.00070 -0.00075 -0.00035
Li2 0.00091 0.00010 0.00129
Li3 -0.00061 0.00075 0.00193
Li4 0.00132 -0.00056 -0.00050
Li5 -0.00075 -0.00051 -0.00049
Li6 0.00024 0.00067 -0.00050
Li7 -0.00139 0.00198 0.00259
Li8 0.00022 -0.00045 0.00089
Li9 -0.00068 0.00026 0.00134
C1 0.03586 -0.00019 -0.00989
C2 -0.03621 -0.00069 0.00935
C3 -0.00130 0.00541 0.00453
C4 -0.00027 -0.00332 -0.00553
C5 -0.00019 0.00046 0.00112
C6 -0.00108 -0.00061 0.00102
C7 -0.00522 0.00193 0.00792
C8 0.00621 -0.00342 -0.00990
C9 -0.00085 -0.00037 0.00010
C10 0.00184 0.00119 -0.00003
C11 0.00081 -0.00150 -0.00021
C12 0.00134 0.00207 -0.00022
Na1 0.00033 -0.00014 0.00056
Na2 0.00035 0.00023 -0.00116
Na3 -0.00052 -0.00061 0.00079
Na4 -0.00036 -0.00139 0.00042
Na5 0.00041 -0.00024 -0.00147
Na6 0.00061 0.00007 -0.00016
Na7 -0.00026 0.00003 -0.00096
Na8 -0.00069 0.00069 -0.00064
Na9 0.00017 -0.00021 0.00042
Cu1 0.00073 -0.00128 -0.02780
Cu2 0.00739 -0.00366 0.00197
Cu3 0.01215 0.00991 -0.00668
Cu4 0.00008 0.00079 -0.00041
Cu5 0.00023 0.00060 -0.00106
Cu6 -0.00676 -0.00650 -0.00130
Cu7 0.00156 -0.00212 0.00085
Cu8 -0.00079 0.00031 0.00036
Cu9 0.00061 0.00052 -0.00048
Cu10 0.00049 -0.00019 0.00055
Cu11 0.00050 0.00035 0.00031
Cu12 -0.00770 -0.00884 0.06487
Ga1 -0.00156 0.00006 0.00043
Ga2 -0.00028 0.01013 -0.00501
Ga3 -0.00167 -0.00137 -0.00198
Ga4 -0.00143 -0.00162 -0.00042
Ga5 0.00258 0.00036 -0.00169
Ga6 0.00045 -0.00074 -0.00065
Ga7 0.00002 0.00021 0.00142
Ga8 0.00174 0.00020 0.00000
Ga9 -0.01104 0.00345 -0.00242
In1 0.00078 0.00107 -0.00124
In2 -0.00059 0.00124 0.00084
In3 0.01396 0.00363 -0.01329
In4 0.00019 0.00040 -0.00073
In5 0.00093 -0.00117 -0.00007
In6 -0.00055 -0.00166 -0.00134
In7 0.00116 0.00118 0.00175
In8 -0.00099 -0.00094 -0.00052
In9 -0.01314 -0.00524 -0.00867

Ga1 moved by 0.01500 0.00001 -0.00003
Li1 0.00065 -0.00076 -0.00050
Li2 0.00112 0.00033 0.00174
Li3 -0.00066 0.00029 0.00133
Li4 0.00129 -0.00056 -0.00061
Li5 -0.00070 -0.00053 -0.00067
Li6 0.00023 0.00069 -0.00066
Li7 -0.00121 0.00202 0.00137
Li8 0.00021 -0.00046 0.00079
Li9 -0.00056 0.00011 0.00144
C1 0.03592 -0.00015 -0.00977
C2 -0.03619 -0.00068 0.00956
C3 -0.00120 0.00550 0.00441
C4 -0.00028 -0.00340 -0.00532
C5 -0.00006 0.00047 0.00121
C6 -0.00114 -0.00056 0.00136
C7 -0.00553 0.00121 0.00712
C8 0.00664 -0.00320 -0.00977
C9 -0.00087 -0.00047 0.00017
C10 0.00181 0.00121 0.00003
C11 0.00097 -0.00072 -0.00064
C12 0.00079 0.00168 -0.00050
Na1 0.00046 -0.00114 0.00218
Na2 0.00031 0.00020 -0.00135
Na3 -0.00004 -0.00045 0.00070
Na4 -0.00066 -0.00178 0.00090
Na5 0.00052 -0.00001 -0.00170
Na6 0.00050 -0.00067 -0.00183
Na7 -0.00007 0.00007 -0.00107
Na8 -0.00063 0.00069 -0.00078
Na9 0.00017 -0.00053 0.00035
Cu1 0.00239 -0.00534 -0.00522
Cu2 0.00115 -0.00085 0.00135
Cu3 -0.00120 0.00036 0.00092
Cu4 0.00169 -0.00188 0.00146
Cu5 0.00076 0.00049 -0.00237
Cu6 0.00139 -0.00039 -0.00015
Cu7 0.00031 -0.00056 -0.00009
Cu8 -0.00107 -0.00079 0.00048
Cu9 0.00043 0.00082 -0.00062
Cu10 0.00040 0.00000 -0.00043
Cu11 0.01128 0.01472 0.01742
Cu12 0.00054 -0.00021 0.00078
Ga1 -0.06499 -0.03812 -0.00702
Ga2 0.00308 -0.00104 -0.00152
Ga3 -0.00223 -0.00138 -0.00013
Ga4 -0.00439 0.00262 -0.00468
Ga5 0.00240 0.00057 -0.00063
Ga6 0.02073 -0.00412 -0.00526
Ga7 0.01435 0.01549 0.02030
Ga8 0.00064 0.00234 0.00050
Ga9 0.00003 -0.00042 -0.00061
In1 0.00033 -0.00014 0.00119
In2 -0.00053 0.00103 0.00072
In3 -0.00209 -0.00102 -0.00076
In4 0.01296 0.01712 -0.01467
In5 0.00036 -0.00006 -0.00121
In6 -0.00307 0.00111 -0.00165
In7 0.00363 0.00107 0.00159
In8 -0.00025 -0.00063 0.00002
In9 -0.00081 0.00081 0.00066

Ga1 moved by -0.01500 -0.00001 0.00003
Li1 0.00067 -0.00070 -0.00043
Li2 0.00123 0.00029 0.00172
Li3 -0.00080 -0.00012 0.00120
Li4 0.00134 -0.00054 -0.00062
Li5 -0.00071 -0.00048 -0.00058
Li6 0.00029 0.00060 -0.00061
Li7 -0.00164 0.00200 0.00158
Li8 0.00016 -0.00053 0.00083
Li9 -0.00027 -0.00010 0.00163
C1 0.03589 -0.00020 -0.00980
C2 -0.03624 -0.00067 0.00934
C3 -0.00130 0.00534 0.00460
C4 -0.00028 -0.00357 -0.00539
C5 -0.00029 0.00039 0.00140
C6 -0.00104 -0.00079 0.00081
C7 -0.00503 0.00166 0.00730
C8 0.00641 -0.00333 -0.00977
C9 -0.00093 -0.00022 0.00049
C10 0.00186 0.00132 0.00007
C11 0.00066 -0.00068 -0.00052
C12 0.00099 0.00173 -0.00068
Na1 0.00014 0.00078 -0.00123
Na2 0.00033 0.00021 -0.00125
Na3 0.00007 -0.00019 0.00082
Na4 -0.00073 -0.00161 0.00090
Na5 0.00034 -0.00052 -0.00122
Na6 0.00071 0.00096 0.00125
Na7 -0.00045 0.00015 -0.00120
Na8 -0.00068 0.00071 -0.00069
Na9 0.00022 -0.00008 0.00034
Cu1 -0.00225 0.00390 0.00222
Cu2 -0.00003 -0.00124 -0.00090
Cu3 -0.00114 0.00029 -0.00072
Cu4 -0.00183 0.00303 -0.00197
Cu5 -0.00045 0.00094 0.00049
Cu6 -0.00154 -0.00164 0.00206
Cu7 0.00012 -0.00063 -0.00017
Cu8 0.00072 0.00205 0.00019
Cu9 -0.00018 -0.00012 -0.00090
Cu10 0.00078 -0.00099 0.00125
Cu11 -0.01026 -0.01373 -0.01487
Cu12 -0.00075 -0.00031 -0.00046
Ga1 0.06359 0.03784 0.00829
Ga2 0.00275 -0.00056 -0.00226
Ga3 -0.00155 -0.00246 -0.00111
Ga4 0.00057 -0.00053 0.00683
Ga5 0.00160 -0.00070 -0.00128
Ga6 -0.02114 0.00328 0.00511
Ga7 -0.01518 -0.01482 -0.01768
Ga8 0.00013 0.00276 -0.00042
Ga9 -0.00052 -0.00045 0.00022
In1 0.00106 0.00177 -0.00140
In2 -0.00030 0.00027 0.00182
In3 -0.00307 -0.00002 0.00088
In4 -0.01225 -0.01623 0.01197
In5 0.00073 -0.00109 0.00018
In6 0.00203 -0.00281 0.00006
In7 -0.00159 0.00097 0.00186
In8 -0.00156 -0.00111 -0.00023
In9 0.00060 0.00053 0.00047

Ga1 moved by -0.00302 0.01469 0.00001
Li1 0.00067 -0.00074 -0.00046
Li2 0.00143 0.00045 0.00169
Li3 -0.00075 -0.00012 0.00125
Li4 0.00131 -0.00055 -0.00059
Li5 -0.00072 -0.00051 -0.00060
Li6 0.00025 0.00064 -0.00065
Li7 -0.00149 0.00193 0.00149
Li8 0.00019 -0.00050 0.00079
Li9 -0.00041 -0.00005 0.00139
C1 0.03600 -0.00005 -0.00988
C2 -0.03611 -0.00062 0.00964
C3 -0.00129 0.00536 0.00450
C4 -0.00031 -0.00350 -0.00540
C5 -0.00016 0.00039 0.00124
C6 -0.00120 -0.00060 0.00094
C7 -0.00521 0.00145 0.00710
C8 0.00651 -0.00320 -0.00978
C9 -0.00089 -0.00038 0.00036
C10 0.00184 0.00126 0.00005
C11 0.00082 -0.00062 -0.00057
C12 0.00090 0.00163 -0.00055
Na1 -0.00089 0.00013 -0.00130
Na2 0.00034 0.00027 -0.00132
Na3 0.00016 -0.00023 0.00076
Na4 -0.00086 -0.00160 0.00087
Na5 0.00070 -0.00026 -0.00152
Na6 -0.00015 0.00044 0.00149
Na7 -0.00029 0.00024 -0.00100
Na8 -0.00063 0.00068 -0.00065
Na9 0.00019 -0.00031 0.00039
Cu1 -0.00619 0.00708 0.00631
Cu2 0.00083 -0.00117 0.00074
Cu3 -0.00118 0.00081 0.00039
Cu4 -0.00294 0.00208 -0.00039
Cu5 0.00034 0.00161 -0.00187
Cu6 0.00003 -0.00145 0.00137
Cu7 0.00052 -0.00074 -0.00007
Cu8 -0.00066 0.00011 0.00062
Cu9 0.00039 0.00067 -0.00018
Cu10 0.00098 0.00012 -0.00083
Cu11 0.01221 0.00645 0.01209
Cu12 -0.00015 0.00034 0.00023
Ga1 -0.02537 -0.06214 -0.00809
Ga2 0.00261 -0.00091 -0.00132
Ga3 -0.00327 0.00243 -0.00010
Ga4 0.00088 -0.00262 -0.00225
Ga5 0.00142 0.00118 -0.00131
Ga6 -0.00505 -0.00187 0.00019
Ga7 0.01100 0.00576 0.01122
Ga8 0.00053 0.00304 -0.00076
Ga9 -0.00024 -0.00051 0.00011
In1 0.00044 0.00278 0.00022
In2 -0.00041 0.00091 0.00180
In3 -0.00252 -0.00059 0.00051
In4 0.01334 0.01153 -0.01432
In5 0.00065 -0.00050 -0.00069
In6 0.00124 0.02114 -0.00570
In7 0.00132 0.00363 0.00204
In8 -0.00055 -0.00100 -0.00034
In9 -0.00012 0.00078 0.00054

Ga1 moved by 0.00302 -0.01469 -0.00001
Li1 0.00065 -0.00073 -0.00047
Li2 0.00093 0.00017 0.00177
Li3 -0.00071 0.00030 0.00127
Li4 0.00132 -0.00055 -0.00064
Li5 -0.00069 -0.00050 -0.00064
Li6 0.00027 0.00065 -0.00061
Li7 -0.00137 0.00209 0.00145
Li8 0.00018 -0.00049 0.00083
Li9 -0.00042 0.00006 0.00168
C1 0.03581 -0.00029 -0.00970
C2 -0.03632 -0.00073 0.00926
C3 -0.00121 0.00547 0.00452
C4 -0.00026 -0.00347 -0.00531
C5 -0.00019 0.00046 0.00137
C6 -0.00098 -0.00075 0.00122
C7 -0.00535 0.00141 0.00732
C8 0.00653 -0.00334 -0.00975
C9 -0.00091 -0.00031 0.00030
C10 0.00183 0.00127 0.00006
C11 0.00082 -0.00078 -0.00059
C12 0.00090 0.00178 -0.00064
Na1 0.00146 -0.00050 0.00222
Na2 0.00030 0.00014 -0.00128
Na3 -0.00013 -0.00041 0.00076
Na4 -0.00052 -0.00179 0.00093
Na5 0.00016 -0.00028 -0.00140
Na6 0.00139 -0.00013 -0.00210
Na7 -0.00023 -0.00002 -0.00127
Na8 -0.00068 0.00072 -0.00082
Na9 0.00020 -0.00030 0.00029
Cu1 0.00593 -0.00822 -0.00885
Cu2 0.00030 -0.00092 -0.00028
Cu3 -0.00114 -0.00014 -0.00018
Cu4 0.00276 -0.00086 -0.00017
Cu5 -0.00007 -0.00018 -0.00004
Cu6 -0.00018 -0.00061 0.00050
Cu7 -0.00009 -0.00046 -0.00019
Cu8 0.00035 0.00114 0.00004
Cu9 -0.00015 0.00012 -0.00134
Cu10 0.00017 -0.00113 0.00170
Cu11 -0.01123 -0.00612 -0.00993
Cu12 -0.00007 -0.00087 0.00011
Ga1 0.02313 0.06310 0.00883
Ga2 0.00324 -0.00069 -0.00247
Ga3 -0.00049 -0.00619 -0.00114
Ga4 -0.00477 0.00481 0.00431
Ga5 0.00259 -0.00134 -0.00059
Ga6 0.00573 0.00090 -0.00063
Ga7 -0.01165 -0.00438 -0.00803
Ga8 0.00021 0.00204 0.00088
Ga9 -0.00028 -0.00037 -0.00050
In1 0.00094 -0.00112 -0.00045
In2 -0.00041 0.00040 0.00073
In3 -0.00265 -0.00047 -0.00039
In4 -0.01242 -0.01107 0.01168
In5 0.00045 -0.00067 -0.00032
In6 -0.00248 -0.02411 0.00445
In7 0.00079 -0.00155 0.00141
In8 -0.00124 -0.00077 0.00011
In9 -0.00007 0.00055 0.00058

Ga1 moved by -0.00187 -0.00097 0.01485
Li1 0.00063 -0.00073 -0.00051
Li2 0.00086 0.00048 0.00176
Li3 -0.00072 0.00037 0.00122
Li4 0.00140 -0.00047 -0.00079
Li5 -0.00068 -0.00051 -0.00071
Li6 0.00037 0.00055 -0.00073
Li7 -0.00159 0.00195 0.00139
Li8 0.00010 -0.00056 0.00072
Li9 -0.00018 -0.00008 0.00156
C1 0.03584 -0.00004 -0.00965
C2 -0.03651 -0.00052 0.00917
C3 -0.00118 0.00535 0.00463
C4 -0.00026 -0.00350 -0.00519
C5 0.00005 0.00038 0.00132
C6 -0.00097 -0.00104 0.00110
C7 -0.00512 0.00145 0.00728
C8 0.00640 -0.00333 -0.00963
C9 -0.00101 -0.00027 0.00075
C10 0.00197 0.00135 0.00022
C11 0.00081 -0.00054 -0.00066
C12 0.00087 0.00168 -0.00062
Na1 0.00206 -0.00157 0.00258
Na2 0.00034 0.00013 -0.00145
Na3 -0.00010 -0.00045 0.00067
Na4 -0.00051 -0.00182 0.00076
Na5 0.00002 -0.00071 -0.00132
Na6 -0.00125 0.00182 0.00231
Na7 0.00010 0.00049 -0.00136
Na8 -0.00076 0.00082 -0.00099
Na9 0.00035 -0.00031 0.00051
Cu1 -0.00641 0.00879 0.00683
Cu2 0.00027 -0.00089 0.00221
Cu3 -0.00075 0.00074 0.00033
Cu4 0.00409 -0.00191 0.00375
Cu5 -0.00043 0.00044 -0.00025
Cu6 -0.00133 -0.00102 0.00314
Cu7 0.00034 -0.00077 0.00000
Cu8 -0.00051 0.00087 0.00039
Cu9 -0.00012 0.00070 -0.00099
Cu10 0.00032 -0.00183 0.00197
Cu11 0.01587 0.01302 0.00876
Cu12 -0.00044 -0.00017 0.00027
Ga1 0.00171 -0.00076 -0.08359
Ga2 0.00307 -0.00028 -0.00379
Ga3 -0.00148 -0.00162 -0.00066
Ga4 -0.01026 -0.00552 0.03454
Ga5 0.00190 -0.00092 -0.00130
Ga6 -0.00489 -0.00024 -0.00308
Ga7 0.01412 0.01192 0.01523
Ga8 0.00003 0.00171 0.00138
Ga9 0.00003 -0.00069 0.00018
In1 0.00095 0.00063 -0.00003
In2 -0.00083 0.00090 0.00149
In3 -0.00270 -0.00026 0.00040
In4 -0.01399 -0.01639 0.00957
In5 0.00101 -0.00073 -0.00036
In6 -0.00097 -0.00736 -0.00305
In7 0.00078 0.00110 0.00162
In8 -0.00086 -0.00069 0.00031
In9 0.00013 0.00087 0.00019

Ga1 moved by 0.00187 0.00097 -0.01485
Li1 0.00068 -0.00074 -0.00042
Li2 0.00150 0.00013 0.00169
Li3 -0.00073 -0.00019 0.00130
Li4 0.00123 -0.00062 -0.00044
Li5 -0.00074 -0.00050 -0.00054
Li6 0.00014 0.00074 -0.00053
Li7 -0.00125 0.00207 0.00155
Li8 0.00027 -0.00043 0.00089
Li9 -0.00066 0.00010 0.00151
C1 0.03598 -0.00030 -0.00992
C2 -0.03592 -0.00082 0.00973
C3 -0.00133 0.00549 0.00438
C4 -0.00030 -0.00347 -0.00552
C5 -0.00040 0.00047 0.00129
C6 -0.00120 -0.00031 0.00106
C7 -0.00545 0.00141 0.00714
C8 0.00665 -0.00320 -0.00990
C9 -0.00079 -0.00041 -0.00009
C10 0.00171 0.00118 -0.00011
C11 0.00083 -0.00086 -0.00049
C12 0.00092 0.00172 -0.00056
Na1 -0.00153 0.00125 -0.00168
Na2 0.00030 0.00028 -0.00115
Na3 0.00013 -0.00019 0.00084
Na4 -0.00087 -0.00157 0.00103
Na5 0.00084 0.00018 -0.00161
Na6 0.00253 -0.00159 -0.00297
Na7 -0.00062 -0.00027 -0.00091
Na8 -0.00055 0.00058 -0.00048
Na9 0.00004 -0.00029 0.00017
Cu1 0.00622 -0.00987 -0.00963
Cu2 0.00086 -0.00119 -0.00173
Cu3 -0.00157 -0.00008 -0.00012
Cu4 -0.00415 0.00305 -0.00425
Cu5 0.00069 0.00099 -0.00163
Cu6 0.00114 -0.00103 -0.00123
Cu7 0.00009 -0.00042 -0.00026
Cu8 0.00019 0.00038 0.00027
Cu9 0.00037 0.00001 -0.00053
Cu10 0.00083 0.00082 -0.00112
Cu11 -0.01476 -0.01229 -0.00681
Cu12 0.00022 -0.00034 0.00008
Ga1 -0.00379 0.00059 0.08302
Ga2 0.00277 -0.00132 -0.00002
Ga3 -0.00226 -0.00222 -0.00059
Ga4 0.00594 0.00729 -0.03046
Ga5 0.00211 0.00079 -0.00063
Ga6 0.00549 -0.00067 0.00254
Ga7 -0.01497 -0.01095 -0.01190
Ga8 0.00071 0.00338 -0.00129
Ga9 -0.00053 -0.00016 -0.00058
In1 0.00041 0.00099 -0.00020
In2 0.00002 0.00039 0.00104
In3 -0.00246 -0.00079 -0.00031
In4 0.01501 0.01730 -0.01202
In5 0.00008 -0.00043 -0.00065
In6 -0.00009 0.00555 0.00136
In7 0.00134 0.00100 0.00182
In8 -0.00095 -0.00106 -0.00051
In9 -0.00034 0.00046 0.00093

Ga2 moved by 0.01500 0.00001 -0.00003
Li1 0.00066 -0.00070 -0.00055
Li2 0.00094 0.00039 0.00169
Li3 -0.00035 0.00064 0.00146
Li4 0.00129 -0.00052 -0.00065
Li5 -0.00072 -0.00048 -0.00070
Li6 0.00024 0.00061 -0.00067
Li7 -0.00157 0.00135 0.00122
Li8 0.00021 -0.00055 0.00075
Li9 -0.00040 -0.00015 0.00170
C1 0.03592 -0.00015 -0.00966
C2 -0.03625 -0.00067 0.00951
C3 -0.00112 0.00519 0.00463
C4 -0.00034 -0.00351 -0.00522
C5 -0.00015 0.00041 0.00137
C6 -0.00112 -0.00067 0.00115
C7 -0.00540 0.00163 0.00720
C8 0.00659 -0.00326 -0.00980
C9 -0.00087 -0.00038 0.00041
C10 0.00185 0.00130 0.00007
C11 0.00085 -0.00068 -0.00039
C12 0.00101 0.00167 -0.00019
Na1 0.00034 -0.00023 0.00032
Na2 0.00035 0.00020 -0.00134
Na3 0.00127 -0.00064 0.00291
Na4 0.00002 0.00002 -0.00279
Na5 0.00041 -0.00023 -0.00162
Na6 0.00063 0.00008 -0.00040
Na7 -0.00027 0.00013 -0.00117
Na8 -0.00064 0.00072 -0.00076
Na9 0.00013 -0.00027 0.00022
Cu1 0.00016 -0.00070 -0.00110
Cu2 0.00603 0.00212 -0.00146
Cu3 -0.00054 0.00088 0.00004
Cu4 0.00091 0.00083 -0.00182
Cu5 -0.00049 0.00125 -0.00194
Cu6 0.00118 0.00018 0.00020
Cu7 0.00239 -0.00120 0.00058
Cu8 0.00008 0.00058 0.00057
Cu9 -0.00028 0.00044 -0.00095
Cu10 0.00003 -0.00048 0.00073
Cu11 -0.00012 -0.00014 0.00074
Cu12 -0.00191 -0.00551 0.00285
Ga1 -0.00088 -0.00007 0.00080
Ga2 -0.02605 0.02108 0.00532
Ga3 -0.00205 -0.00155 -0.00061
Ga4 -0.00816 0.00019 -0.00494
Ga5 0.00243 -0.00051 -0.00154
Ga6 -0.00012 -0.00053 -0.00001
Ga7 -0.00051 0.00078 0.00127
Ga8 0.00297 -0.01157 0.00709
Ga9 -0.00125 -0.00143 0.00003
In1 0.00068 0.00097 0.00017
In2 0.01150 -0.00108 -0.00032
In3 0.01010 -0.00814 -0.00459
In4 0.00004 0.00026 -0.00101
In5 -0.00028 0.00099 -0.00033
In6 -0.00047 -0.00073 -0.00100
In7 0.00153 0.00073 0.00171
In8 -0.00089 -0.00079 -0.00031
In9 0.00046 0.00189 0.00096

Ga2 moved by -0.01500 -0.00001 0.00003
Li1 0.00065 -0.00076 -0.00038
Li2 0.00141 0.00021 0.00178
Li3 -0.00110 -0.00045 0.00106
Li4 0.00134 -0.00058 -0.00058
Li5 -0.00070 -0.00054 -0.00055
Li6 0.00028 0.00068 -0.00058
Li7 -0.00126 0.00267 0.00172
Li8 0.00016 -0.00044 0.00088
Li9 -0.00044 0.00017 0.00137
C1 0.03589 -0.00019 -0.00992
C2 -0.03618 -0.00068 0.00938
C3 -0.00138 0.00565 0.00438
C4 -0.00023 -0.00346 -0.00549
C5 -0.00020 0.00044 0.00124
C6 -0.00106 -0.00068 0.00101
C7 -0.00518 0.00122 0.00722
C8 0.00647 -0.00328 -0.00974
C9 -0.00093 -0.00031 0.00024
C10 0.00183 0.00123 0.00003
C11 0.00079 -0.00073 -0.00077
C12 0.00078 0.00175 -0.00100
Na1 0.00025 -0.00015 0.00066
Na2 0.00029 0.00021 -0.00126
Na3 -0.00124 -0.00001 -0.00134
Na4 -0.00136 -0.00342 0.00462
Na5 0.00045 -0.00030 -0.00130
Na6 0.00059 0.00022 -0.00016
Na7 -0.00025 0.00009 -0.00110
Na8 -0.00067 0.00068 -0.00071
Na9 0.00026 -0.00033 0.00047
Cu1 -0.00006 -0.00086 -0.00201
Cu2 -0.00462 -0.00387 0.00167
Cu3 -0.00178 -0.00023 0.00017
Cu4 -0.00122 0.00043 0.00109
Cu5 0.00077 0.00020 0.00007
Cu6 -0.00137 -0.00219 0.00161
Cu7 -0.00195 0.00000 -0.00083
Cu8 -0.00042 0.00067 0.00009
Cu9 0.00053 0.00026 -0.00056
Cu10 0.00116 -0.00053 0.00010
Cu11 0.00080 0.00048 0.00115
Cu12 0.00172 0.00493 -0.00255
Ga1 -0.00121 0.00051 0.00049
Ga2 0.03202 -0.02320 -0.00929
Ga3 -0.00172 -0.00224 -0.00062
Ga4 0.00411 0.00190 0.00746
Ga5 0.00157 0.00036 -0.00042
Ga6 0.00078 -0.00037 -0.00040
Ga7 0.00006 0.00050 0.00206
Ga8 -0.00235 0.01660 -0.00695
Ga9 0.00077 0.00058 -0.00044
In1 0.00071 0.00064 -0.00038
In2 -0.01202 0.00211 0.00273
In3 -0.01585 0.00768 0.00493
In4 0.00052 0.00010 -0.00131
In5 0.00139 -0.00213 -0.00069
In6 -0.00059 -0.00109 -0.00056
In7 0.00058 0.00135 0.00176
In8 -0.00090 -0.00095 0.00011
In9 -0.00067 -0.00057 0.00016

Ga2 moved by -0.00302 0.01469 0.00001
Li1 0.00065 -0.00077 -0.00056
Li2 0.00215 0.00039 0.00179
Li3 -0.00158 0.00024 0.00167
Li4 0.00126 -0.00044 -0.00066
Li5 -0.00070 -0.00055 -0.00070
Li6 0.00019 0.00059 -0.00064
Li7 -0.00105 0.00198 0.00226
Li8 0.00025 -0.00057 0.00083
Li9 -0.00045 -0.00020 0.00127
C1 0.03592 -0.00016 -0.00975
C2 -0.03619 -0.00062 0.00952
C3 -0.00162 0.00510 0.00465
C4 -0.00024 -0.00344 -0.00527
C5 -0.00013 0.00034 0.00136
C6 -0.00109 -0.00069 0.00114
C7 -0.00509 0.00131 0.00681
C8 0.00647 -0.00330 -0.00988
C9 -0.00088 -0.00037 0.00037
C10 0.00178 0.00130 0.00010
C11 0.00071 -0.00057 -0.00064
C12 0.00086 0.00216 -0.00020
Na1 0.00025 -0.00014 0.00043
Na2 0.00031 0.00021 -0.00134
Na3 -0.00087 -0.00057 -0.00017
Na4 0.00059 -0.00173 -0.00172
Na5 0.00047 -0.00030 -0.00147
Na6 0.00058 0.00026 -0.00029
Na7 -0.00024 0.00010 -0.00121
Na8 -0.00061 0.00083 -0.00072
Na9 0.00025 -0.00039 0.00028
Cu1 0.00008 -0.00033 -0.00327
Cu2 0.00335 0.00157 -0.00248
Cu3 -0.00100 0.00294 -0.00010
Cu4 -0.00061 0.00066 0.00028
Cu5 0.00121 0.00011 -0.00118
Cu6 0.00066 -0.00146 0.00207
Cu7 -0.00031 0.00106 -0.00164
Cu8 0.00018 0.00107 -0.00027
Cu9 -0.00014 -0.00109 -0.00085
Cu10 0.00094 0.00037 0.00080
Cu11 0.00063 0.00028 0.00136
Cu12 -0.00346 0.02669 -0.01058
Ga1 -0.00130 0.00012 0.00107
Ga2 0.03046 -0.07689 0.03024
Ga3 -0.00175 -0.00259 -0.00130
Ga4 -0.00076 -0.00639 -0.00438
Ga5 0.00055 0.00042 -0.00087
Ga6 0.00071 -0.00072 -0.00102
Ga7 0.00035 0.00088 0.00163
Ga8 -0.01347 0.04058 -0.01631
Ga9 -0.00103 0.00203 -0.00077
In1 0.00062 0.00070 -0.00054
In2 -0.00596 -0.00049 0.00209
In3 -0.01602 0.00413 0.00615
In4 0.00085 0.00059 -0.00097
In5 0.00324 0.00284 -0.00098
In6 -0.00033 -0.00082 0.00014
In7 0.00040 0.00128 0.00184
In8 -0.00086 -0.00084 -0.00019
In9 0.00079 0.00328 0.00263

Ga2 moved by 0.00302 -0.01469 -0.00001
Li1 0.00067 -0.00069 -0.00037
Li2 0.00020 0.00020 0.00167
Li3 0.00013 -0.00008 0.00086
Li4 0.00136 -0.00065 -0.00057
Li5 -0.00072 -0.00046 -0.00054
Li6 0.00033 0.00070 -0.00063
Li7 -0.00179 0.00204 0.00069
Li8 0.00012 -0.00042 0.00078
Li9 -0.00039 0.00022 0.00180
C1 0.03590 -0.00019 -0.00983
C2 -0.03624 -0.00073 0.00938
C3 -0.00089 0.00574 0.00436
C4 -0.00032 -0.00353 -0.00545
C5 -0.00022 0.00051 0.00125
C6 -0.00109 -0.00066 0.00102
C7 -0.00548 0.00155 0.00761
C8 0.00658 -0.00323 -0.00965
C9 -0.00092 -0.00032 0.00028
C10 0.00189 0.00124 0.00000
C11 0.00092 -0.00084 -0.00052
C12 0.00093 0.00124 -0.00097
Na1 0.00033 -0.00023 0.00054
Na2 0.00033 0.00020 -0.00125
Na3 0.00088 -0.00005 0.00166
Na4 -0.00197 -0.00162 0.00349
Na5 0.00039 -0.00022 -0.00145
Na6 0.00065 0.00004 -0.00027
Na7 -0.00028 0.00012 -0.00105
Na8 -0.00070 0.00057 -0.00074
Na9 0.00015 -0.00021 0.00041
Cu1 0.00002 -0.00123 0.00015
Cu2 -0.00212 -0.00363 0.00288
Cu3 -0.00133 -0.00229 0.00031
Cu4 0.00029 0.00062 -0.00098
Cu5 -0.00094 0.00132 -0.00076
Cu6 -0.00086 -0.00057 -0.00023
Cu7 0.00076 -0.00223 0.00142
Cu8 -0.00052 0.00019 0.00093
Cu9 0.00038 0.00180 -0.00066
Cu10 0.00029 -0.00159 -0.00017
Cu11 0.00007 0.00007 0.00051
Cu12 0.00295 -0.02531 0.01002
Ga1 -0.00077 0.00032 0.00019
Ga2 -0.02487 0.07568 -0.03423
Ga3 -0.00201 -0.00121 0.00008
Ga4 -0.00320 0.00835 0.00698
Ga5 0.00345 -0.00056 -0.00110
Ga6 -0.00005 -0.00019 0.00060
Ga7 -0.00081 0.00041 0.00172
Ga8 0.01508 -0.03776 0.01736
Ga9 0.00050 -0.00284 0.00032
In1 0.00076 0.00091 0.00034
In2 0.00525 0.00182 0.00041
In3 0.01036 -0.00502 -0.00587
In4 -0.00029 -0.00023 -0.00133
In5 -0.00219 -0.00403 -0.00002
In6 -0.00073 -0.00101 -0.00171
In7 0.00170 0.00080 0.00164
In8 -0.00094 -0.00091 -0.00002
In9 -0.00096 -0.00191 -0.00146

Ga2 moved by -0.00187 -0.00097 0.01485
Li1 0.00071 -0.00067 -0.00048
Li2 0.00099 -0.00010 0.00193
Li3 -0.00083 -0.00004 0.00141
Li4 0.00132 -0.00064 -0.00059
Li5 -0.00076 -0.00042 -0.00064
Li6 0.00022 0.00065 -0.00069
Li7 -0.00102 0.00191 0.00172
Li8 0.00022 -0.00049 0.00078
Li9 -0.00068 0.00015 0.00151
C1 0.03589 -0.00029 -0.00978
C2 -0.03613 -0.00075 0.00955
C3 -0.00120 0.00560 0.00416
C4 -0.00027 -0.00339 -0.00535
C5 -0.00026 0.00052 0.00128
C6 -0.00103 -0.00068 0.00114
C7 -0.00524 0.00103 0.00692
C8 0.00652 -0.00316 -0.00969
C9 -0.00094 -0.00025 0.00029
C10 0.00183 0.00126 0.00007
C11 0.00108 -0.00060 -0.00028
C12 0.00068 0.00156 -0.00019
Na1 0.00023 -0.00003 0.00069
Na2 0.00028 0.00021 -0.00121
Na3 0.00195 -0.00061 0.00341
Na4 -0.00477 -0.00511 0.01083
Na5 0.00049 -0.00020 -0.00150
Na6 0.00062 0.00006 -0.00013
Na7 -0.00027 0.00005 -0.00123
Na8 -0.00064 0.00057 -0.00075
Na9 0.00021 -0.00036 0.00039
Cu1 0.00050 -0.00147 -0.00013
Cu2 -0.00568 -0.00592 0.00309
Cu3 -0.00152 -0.00116 0.00058
Cu4 -0.00104 0.00118 0.00155
Cu5 0.00127 0.00141 -0.00114
Cu6 0.00077 -0.00145 0.00132
Cu7 -0.00027 -0.00093 -0.00043
Cu8 -0.00003 0.00053 0.00038
Cu9 0.00021 0.00147 -0.00055
Cu10 -0.00022 0.00197 0.00204
Cu11 -0.00012 0.00011 0.00100
Cu12 0.00326 -0.01391 0.00312
Ga1 -0.00068 0.00091 -0.00119
Ga2 0.01190 0.03509 -0.08226
Ga3 -0.00185 -0.00158 -0.00123
Ga4 -0.00846 -0.00362 0.05303
Ga5 0.00195 0.00001 -0.00136
Ga6 0.00006 -0.00055 0.00010
Ga7 -0.00004 0.00056 0.00280
Ga8 0.00849 -0.01236 0.00341
Ga9 0.00111 -0.00066 0.00039
In1 0.00037 0.00071 -0.00006
In2 -0.00378 0.00184 -0.00061
In3 -0.00646 0.00183 0.00026
In4 0.00064 0.00028 -0.00048
In5 0.00053 0.00079 -0.00052
In6 -0.00044 -0.00066 -0.00030
In7 0.00063 0.00071 0.00163
In8 -0.00046 -0.00095 0.00010
In9 0.00017 0.00004 0.00173

Ga2 moved by 0.00187 0.00097 -0.01485
Li1 0.00061 -0.00079 -0.00046
Li2 0.00137 0.00070 0.00153
Li3 -0.00062 0.00020 0.00112
Li4 0.00131 -0.00046 -0.00064
Li5 -0.00066 -0.00059 -0.00060
Li6 0.00029 0.00064 -0.00058
Li7 -0.00183 0.00211 0.00123
Li8 0.00015 -0.00049 0.00084
Li9 -0.00016 -0.00013 0.00156
C1 0.03593 -0.00005 -0.00979
C2 -0.03630 -0.00060 0.00935
C3 -0.00132 0.00524 0.00487
C4 -0.00029 -0.00358 -0.00536
C5 -0.00009 0.00033 0.00133
C6 -0.00115 -0.00067 0.00103
C7 -0.00533 0.00184 0.00751
C8 0.00653 -0.00337 -0.00984
C9 -0.00086 -0.00044 0.00037
C10 0.00185 0.00127 0.00003
C11 0.00056 -0.00080 -0.00088
C12 0.00111 0.00184 -0.00098
Na1 0.00036 -0.00034 0.00028
Na2 0.00036 0.00020 -0.00139
Na3 -0.00185 -0.00004 -0.00183
Na4 0.00320 0.00155 -0.00861
Na5 0.00037 -0.00033 -0.00142
Na6 0.00060 0.00024 -0.00043
Na7 -0.00025 0.00017 -0.00104
Na8 -0.00068 0.00083 -0.00072
Na9 0.00019 -0.00024 0.00030
Cu1 -0.00041 -0.00006 -0.00300
Cu2 0.00709 0.00407 -0.00275
Cu3 -0.00080 0.00182 -0.00036
Cu4 0.00076 0.00009 -0.00228
Cu5 -0.00102 0.00000 -0.00080
Cu6 -0.00098 -0.00056 0.00055
Cu7 0.00071 -0.00026 0.00020
Cu8 -0.00029 0.00075 0.00030
Cu9 0.00005 -0.00075 -0.00097
Cu10 0.00141 -0.00308 -0.00122
Cu11 0.00082 0.00025 0.00085
Cu12 -0.00356 0.01370 -0.00276
Ga1 -0.00139 -0.00049 0.00250
Ga2 -0.00657 -0.03706 0.08120
Ga3 -0.00192 -0.00223 0.00001
Ga4 0.00485 0.00597 -0.05377
Ga5 0.00206 -0.00014 -0.00056
Ga6 0.00059 -0.00036 -0.00051
Ga7 -0.00041 0.00072 0.00052
Ga8 -0.00765 0.01728 -0.00345
Ga9 -0.00160 -0.00021 -0.00080
In1 0.00102 0.00091 -0.00016
In2 0.00295 -0.00053 0.00320
In3 0.00133 -0.00290 -0.00019
In4 -0.00008 0.00008 -0.00185
In5 0.00059 -0.00192 -0.00048
In6 -0.00062 -0.00117 -0.00128
In7 0.00147 0.00137 0.00184
In8 -0.00135 -0.00079 -0.00031
In9 -0.00041 0.00126 -0.00060

Ga3 moved by 0.01500 0.00001 -0.00003
Li1 0.00067 -0.00079 -0.00053
Li2 0.00115 0.00023 0.00171
Li3 -0.00057 0.00026 0.00116
Li4 0.00135 -0.00050 -0.00070
Li5 -0.00073 -0.00055 -0.00070
Li6 0.00029 0.00063 -0.00073
Li7 -0.00122 0.00217 0.00132
Li8 0.00016 -0.00049 0.00070
Li9 -0.00055 0.00014 0.00141
C1 0.03594 -0.00013 -0.00978
C2 -0.03622 -0.00063 0.00961
C3 -0.00113 0.00543 0.00452
C4 -0.00029 -0.00340 -0.00526
C5 -0.00019 0.00045 0.00128
C6 -0.00110 -0.00058 0.00114
C7 -0.00542 0.00124 0.00731
C8 0.00656 -0.00324 -0.00968
C9 -0.00084 -0.00041 0.00040
C10 0.00177 0.00114 0.00038
C11 0.00106 -0.00068 -0.00064
C12 0.00070 0.00167 -0.00056
Na1 0.00002 -0.00017 0.00109
Na2 0.00030 0.00027 -0.00163
Na3 -0.00007 -0.00045 0.00074
Na4 -0.00056 -0.00184 0.00089
Na5 0.00052 -0.00043 -0.00153
Na6 0.00075 0.00043 -0.00017
Na7 -0.00027 0.00011 -0.00111
Na8 -0.00068 0.00074 -0.00086
Na9 0.00006 -0.00019 0.00027
Cu1 0.00842 0.01211 -0.00950
Cu2 0.00073 -0.00097 0.00029
Cu3 -0.00425 -0.00069 0.00146
Cu4 0.00052 0.00034 -0.00069
Cu5 0.00105 0.00156 -0.00013
Cu6 -0.00029 -0.00116 0.00106
Cu7 0.00064 -0.00060 -0.00092
Cu8 0.01006 0.00875 0.00589
Cu9 0.00878 -0.00268 -0.00714
Cu10 -0.00028 -0.00135 -0.00038
Cu11 0.00435 -0.01524 0.00688
Cu12 0.00013 -0.00021 -0.00001
Ga1 -0.00136 -0.00127 0.00090
Ga2 0.00275 -0.00069 -0.00188
Ga3 -0.05300 0.01009 -0.00440
Ga4 -0.00138 0.00148 0.00014
Ga5 0.00098 -0.00048 -0.00062
Ga6 0.00140 0.00036 -0.00023
Ga7 -0.00091 -0.00066 0.00200
Ga8 0.00057 0.00236 0.00035
Ga9 0.00220 -0.00029 0.00144
In1 0.01607 0.00136 0.00150
In2 -0.00069 0.00029 0.00128
In3 -0.00212 -0.00051 -0.00055
In4 0.00115 -0.00742 -0.00890
In5 0.00121 -0.00082 -0.00074
In6 0.00212 -0.00139 -0.00063
In7 -0.00011 0.00287 0.00054
In8 -0.00030 -0.00671 0.01169
In9 0.00012 0.00113 0.00109

Ga3 moved by -0.01500 -0.00001 0.00003
Li1 0.00064 -0.00067 -0.00040
Li2 0.00120 0.00037 0.00176
Li3 -0.00088 -0.00009 0.00137
Li4 0.00128 -0.00059 -0.00053
Li5 -0.00069 -0.00046 -0.00055
Li6 0.00023 0.00066 -0.00053
Li7 -0.00163 0.00186 0.00162
Li8 0.00021 -0.00050 0.00092
Li9 -0.00029 -0.00012 0.00166
C1 0.03588 -0.00021 -0.00980
C2 -0.03622 -0.00072 0.00929
C3 -0.00138 0.00542 0.00449
C4 -0.00027 -0.00357 -0.00546
C5 -0.00016 0.00041 0.00133
C6 -0.00108 -0.00077 0.00102
C7 -0.00514 0.00162 0.00712
C8 0.00649 -0.00330 -0.00986
C9 -0.00096 -0.00028 0.00025
C10 0.00191 0.00139 -0.00028
C11 0.00058 -0.00073 -0.00052
C12 0.00109 0.00174 -0.00063
Na1 0.00057 -0.00020 -0.00012
Na2 0.00034 0.00014 -0.00096
Na3 0.00010 -0.00019 0.00078
Na4 -0.00082 -0.00155 0.00092
Na5 0.00033 -0.00010 -0.00139
Na6 0.00047 -0.00013 -0.00040
Na7 -0.00025 0.00011 -0.00115
Na8 -0.00063 0.00066 -0.00061
Na9 0.00033 -0.00041 0.00042
Cu1 -0.00858 -0.01424 0.00674
Cu2 0.00038 -0.00111 0.00019
Cu3 0.00188 0.00136 -0.00146
Cu4 -0.00082 0.00091 -0.00002
Cu5 -0.00077 -0.00014 -0.00177
Cu6 0.00013 -0.00090 0.00082
Cu7 -0.00021 -0.00059 0.00067
Cu8 -0.00989 -0.00701 -0.00477
Cu9 -0.00901 0.00360 0.00623
Cu10 0.00144 0.00038 0.00123
Cu11 -0.00375 0.01520 -0.00485
Cu12 -0.00036 -0.00031 0.00033
Ga1 -0.00069 0.00171 0.00039
Ga2 0.00308 -0.00089 -0.00192
Ga3 0.04996 -0.01347 0.00229
Ga4 -0.00251 0.00063 0.00208
Ga5 0.00302 0.00030 -0.00135
Ga6 -0.00076 -0.00128 -0.00015
Ga7 0.00047 0.00193 0.00134
Ga8 0.00019 0.00272 -0.00025
Ga9 -0.00272 -0.00062 -0.00180
In1 -0.01499 0.00019 -0.00192
In2 -0.00015 0.00101 0.00123
In3 -0.00305 -0.00055 0.00065
In4 -0.00070 0.00773 0.00646
In5 -0.00011 -0.00035 -0.00028
In6 -0.00317 -0.00039 -0.00094
In7 0.00218 -0.00083 0.00293
In8 -0.00142 0.00503 -0.01207
In9 -0.00032 0.00020 0.00005

Ga3 moved by -0.00302 0.01469 0.00001
Li1 0.00070 -0.00075 -0.00044
Li2 0.00109 0.00034 0.00177
Li3 -0.00071 0.00021 0.00138
Li4 0.00133 -0.00054 -0.00058
Li5 -0.00074 -0.00051 -0.00059
Li6 0.00022 0.00063 -0.00062
Li7 -0.00137 0.00207 0.00155
Li8 0.00021 -0.00051 0.00085
Li9 -0.00047 -0.00003 0.00180
C1 0.03582 -0.00010 -0.00972
C2 -0.03621 -0.00063 0.00936
C3 -0.00132 0.00553 0.00439
C4 -0.00027 -0.00353 -0.00543
C5 -0.00019 0.00046 0.00120
C6 -0.00113 -0.00069 0.00097
C7 -0.00531 0.00139 0.00714
C8 0.00655 -0.00333 -0.00978
C9 -0.00087 -0.00045 0.00032
C10 0.00191 0.00136 -0.00010
C11 0.00078 -0.00067 -0.00054
C12 0.00086 0.00179 -0.00064
Na1 0.00052 -0.00041 0.00024
Na2 0.00044 0.00035 -0.00100
Na3 -0.00010 -0.00036 0.00085
Na4 -0.00057 -0.00181 0.00095
Na5 0.00031 -0.00015 -0.00154
Na6 0.00060 -0.00031 -0.00050
Na7 -0.00034 0.00005 -0.00108
Na8 -0.00069 0.00074 -0.00072
Na9 0.00019 -0.00021 0.00008
Cu1 0.01144 0.00814 -0.00814
Cu2 0.00053 -0.00065 -0.00115
Cu3 -0.00103 -0.00222 -0.00435
Cu4 -0.00011 0.00009 -0.00042
Cu5 0.00013 0.00197 0.00000
Cu6 -0.00034 -0.00103 0.00085
Cu7 0.00033 -0.00069 0.00047
Cu8 0.00452 0.00163 0.00226
Cu9 -0.00357 0.00140 0.00240
Cu10 -0.00003 0.00024 0.00095
Cu11 -0.01294 0.02602 -0.00968
Cu12 -0.00019 0.00000 -0.00031
Ga1 -0.00046 0.00489 0.00124
Ga2 0.00329 -0.00143 -0.00158
Ga3 0.01966 -0.07796 0.01763
Ga4 -0.00146 0.00342 0.00037
Ga5 0.00023 0.00543 0.00519
Ga6 0.00047 0.00200 0.00031
Ga7 -0.00082 0.00038 0.00112
Ga8 -0.00010 0.00320 0.00040
Ga9 -0.00076 -0.00139 -0.00119
In1 -0.00524 -0.00125 0.00030
In2 -0.00101 0.00044 0.00143
In3 -0.00248 0.00037 -0.00021
In4 -0.00691 0.00686 0.01220
In5 0.00018 -0.00028 -0.00074
In6 -0.00149 0.00210 -0.00092
In7 0.00455 0.01355 -0.00195
In8 -0.00741 0.00448 -0.01719
In9 -0.00026 0.00035 0.00095

Ga3 moved by 0.00302 -0.01469 -0.00001
Li1 0.00061 -0.00071 -0.00049
Li2 0.00126 0.00027 0.00169
Li3 -0.00075 -0.00003 0.00116
Li4 0.00129 -0.00056 -0.00066
Li5 -0.00068 -0.00050 -0.00066
Li6 0.00029 0.00066 -0.00064
Li7 -0.00148 0.00196 0.00139
Li8 0.00016 -0.00048 0.00077
Li9 -0.00036 0.00004 0.00127
C1 0.03599 -0.00024 -0.00985
C2 -0.03622 -0.00072 0.00954
C3 -0.00119 0.00531 0.00463
C4 -0.00029 -0.00344 -0.00528
C5 -0.00016 0.00039 0.00141
C6 -0.00105 -0.00066 0.00119
C7 -0.00526 0.00147 0.00729
C8 0.00650 -0.00321 -0.00976
C9 -0.00094 -0.00024 0.00033
C10 0.00176 0.00117 0.00020
C11 0.00086 -0.00074 -0.00063
C12 0.00093 0.00162 -0.00055
Na1 0.00006 0.00003 0.00074
Na2 0.00020 0.00007 -0.00160
Na3 0.00013 -0.00028 0.00066
Na4 -0.00081 -0.00158 0.00085
Na5 0.00055 -0.00038 -0.00138
Na6 0.00062 0.00063 -0.00007
Na7 -0.00018 0.00017 -0.00119
Na8 -0.00063 0.00066 -0.00075
Na9 0.00021 -0.00038 0.00060
Cu1 -0.01179 -0.00995 0.00532
Cu2 0.00059 -0.00144 0.00163
Cu3 -0.00130 0.00295 0.00436
Cu4 -0.00021 0.00119 -0.00028
Cu5 0.00016 -0.00053 -0.00188
Cu6 0.00018 -0.00104 0.00105
Cu7 0.00011 -0.00050 -0.00072
Cu8 -0.00478 -0.00043 -0.00155
Cu9 0.00378 -0.00074 -0.00386
Cu10 0.00118 -0.00122 -0.00009
Cu11 0.01466 -0.02745 0.01248
Cu12 -0.00003 -0.00051 0.00063
Ga1 -0.00165 -0.00455 0.00003
Ga2 0.00255 -0.00014 -0.00222
Ga3 -0.02432 0.07572 -0.01909
Ga4 -0.00243 -0.00136 0.00186
Ga5 0.00374 -0.00538 -0.00689
Ga6 0.00021 -0.00296 -0.00071
Ga7 0.00037 0.00090 0.00219
Ga8 0.00084 0.00189 -0.00031
Ga9 0.00025 0.00053 0.00078
In1 0.00668 0.00287 -0.00050
In2 0.00018 0.00084 0.00107
In3 -0.00270 -0.00143 0.00031
In4 0.00771 -0.00668 -0.01507
In5 0.00090 -0.00089 -0.00029
In6 0.00039 -0.00389 -0.00062
In7 -0.00222 -0.01083 0.00527
In8 0.00545 -0.00623 0.01652
In9 0.00005 0.00097 0.00019

Ga3 moved by -0.00187 -0.00097 0.01485
Li1 0.00061 -0.00071 -0.00065
Li2 0.00096 0.00048 0.00196
Li3 -0.00057 0.00011 0.00129
Li4 0.00129 -0.00052 -0.00080
Li5 -0.00068 -0.00050 -0.00081
Li6 0.00028 0.00060 -0.00081
Li7 -0.00138 0.00202 0.00135
Li8 0.00017 -0.00052 0.00064
Li9 -0.00047 -0.00005 0.00123
C1 0.03582 -0.00005 -0.00950
C2 -0.03634 -0.00067 0.00949
C3 -0.00119 0.00531 0.00476
C4 -0.00027 -0.00346 -0.00514
C5 -0.00011 0.00019 0.00159
C6 -0.00115 -0.00052 0.00135
C7 -0.00538 0.00143 0.00741
C8 0.00653 -0.00322 -0.00955
C9 -0.00081 -0.00036 0.00048
C10 0.00166 0.00131 0.00025
C11 0.00086 -0.00072 -0.00047
C12 0.00089 0.00171 -0.00038
Na1 0.00090 0.00008 0.00094
Na2 0.00038 -0.00006 -0.00192
Na3 -0.00002 -0.00039 0.00064
Na4 -0.00065 -0.00168 0.00083
Na5 0.00018 0.00008 -0.00171
Na6 0.00059 0.00003 -0.00002
Na7 -0.00026 0.00013 -0.00111
Na8 -0.00065 0.00072 -0.00095
Na9 -0.00033 -0.00050 0.00113
Cu1 -0.00940 -0.01273 0.00364
Cu2 0.00072 -0.00223 0.00099
Cu3 0.00227 -0.00591 0.03972
Cu4 -0.00018 0.00037 0.00004
Cu5 0.00018 0.00029 -0.00102
Cu6 0.00043 -0.00052 0.00062
Cu7 0.00018 -0.00051 0.00186
Cu8 0.00665 0.00467 0.00391
Cu9 -0.00979 0.00290 0.00494
Cu10 0.00011 -0.00090 0.00100
Cu11 0.00690 -0.01043 0.00330
Cu12 -0.00035 -0.00028 0.00157
Ga1 -0.00055 0.00073 0.00063
Ga2 0.00292 -0.00146 -0.00259
Ga3 0.00061 0.01960 -0.10592
Ga4 -0.00127 -0.00023 0.00139
Ga5 0.00163 0.00785 0.00299
Ga6 -0.00044 -0.00069 0.00015
Ga7 -0.00040 0.00086 0.00169
Ga8 0.00028 0.00267 0.00032
Ga9 0.00097 -0.00024 0.00114
In1 -0.00026 0.00119 -0.00259
In2 -0.00018 0.00004 0.00166
In3 -0.00235 -0.00028 0.00063
In4 -0.00963 0.01368 0.01333
In5 0.00099 -0.00022 -0.00021
In6 -0.00030 -0.00111 -0.00173
In7 -0.00114 -0.00403 0.00035
In8 0.01108 -0.01403 0.02550
In9 -0.00052 0.00062 0.00102

Ga3 moved by 0.00187 0.00097 -0.01485
Li1 0.00071 -0.00075 -0.00028
Li2 0.00139 0.00012 0.00151
Li3 -0.00089 0.00006 0.00125
Li4 0.00134 -0.00058 -0.00043
Li5 -0.00074 -0.00051 -0.00043
Li6 0.00023 0.00068 -0.00046
Li7 -0.00146 0.00201 0.00160
Li8 0.00020 -0.00047 0.00098
Li9 -0.00037 0.00007 0.00184
C1 0.03599 -0.00029 -0.01008
C2 -0.03608 -0.00068 0.00942
C3 -0.00131 0.00553 0.00426
C4 -0.00030 -0.00351 -0.00557
C5 -0.00024 0.00066 0.00101
C6 -0.00103 -0.00082 0.00081
C7 -0.00519 0.00143 0.00701
C8 0.00652 -0.00332 -0.00999
C9 -0.00100 -0.00033 0.00017
C10 0.00202 0.00122 -0.00013
C11 0.00078 -0.00069 -0.00069
C12 0.00090 0.00169 -0.00081
Na1 -0.00032 -0.00047 0.00003
Na2 0.00026 0.00048 -0.00068
Na3 0.00005 -0.00025 0.00087
Na4 -0.00073 -0.00171 0.00098
Na5 0.00068 -0.00062 -0.00121
Na6 0.00063 0.00028 -0.00054
Na7 -0.00026 0.00009 -0.00115
Na8 -0.00066 0.00067 -0.00052
Na9 0.00074 -0.00009 -0.00045
Cu1 0.00917 0.01080 -0.00671
Cu2 0.00041 0.00015 -0.00052
Cu3 -0.00433 0.00621 -0.03681
Cu4 -0.00012 0.00089 -0.00076
Cu5 0.00010 0.00115 -0.00087
Cu6 -0.00060 -0.00155 0.00128
Cu7 0.00024 -0.00067 -0.00209
Cu8 -0.00689 -0.00334 -0.00329
Cu9 0.00954 -0.00205 -0.00619
Cu10 0.00105 -0.00009 -0.00016
Cu11 -0.00616 0.01068 -0.00150
Cu12 0.00013 -0.00024 -0.00123
Ga1 -0.00153 -0.00032 0.00064
Ga2 0.00291 -0.00012 -0.00121
Ga3 -0.00364 -0.02316 0.10308
Ga4 -0.00266 0.00231 0.00082
Ga5 0.00236 -0.00773 -0.00482
Ga6 0.00109 -0.00021 -0.00058
Ga7 -0.00005 0.00042 0.00164
Ga8 0.00048 0.00243 -0.00022
Ga9 -0.00146 -0.00066 -0.00154
In1 0.00169 0.00043 0.00239
In2 -0.00065 0.00125 0.00086
In3 -0.00282 -0.00077 -0.00053
In4 0.01057 -0.01390 -0.01607
In5 0.00012 -0.00094 -0.00079
In6 -0.00078 -0.00071 0.00016
In7 0.00327 0.00611 0.00317
In8 -0.01362 0.01303 -0.02680
In9 0.00032 0.00070 0.00019

Ga4 moved by 0.01500 0.00001 -0.00003
Li1 0.00066 -0.00072 -0.00049
Li2 0.00100 0.00020 0.00186
Li3 -0.00067 0.00027 0.00120
Li4 0.00132 -0.00056 -0.00063
Li5 -0.00071 -0.00049 -0.00064
Li6 0.00027 0.00064 -0.00064
Li7 -0.00166 0.00186 0.00138
Li8 0.00018 -0.00050 0.00078
Li9 -0.00016 -0.00017 0.00148
C1 0.03592 -0.00015 -0.00979
C2 -0.03623 -0.00068 0.00945
C3 -0.00126 0.00539 0.00455
C4 -0.00028 -0.00356 -0.00536
C5 -0.00012 0.00040 0.00136
C6 -0.00108 -0.00068 0.00117
C7 -0.00514 0.00171 0.00738
C8 0.00649 -0.00331 -0.00978
C9 -0.00087 -0.00039 0.00033
C10 0.00186 0.00128 0.00005
C11 0.00077 -0.00067 -0.00063
C12 0.00097 0.00169 -0.00045
Na1 0.00023 -0.00029 0.00060
Na2 0.00036 0.00016 -0.00135
Na3 -0.00001 -0.00030 0.00077
Na4 -0.00055 -0.00161 0.00103
Na5 0.00043 -0.00021 -0.00144
Na6 0.00056 0.00024 -0.00004
Na7 -0.00019 0.00011 -0.00106
Na8 -0.00070 0.00071 -0.00077
Na9 0.00016 -0.00038 0.00038
Cu1 -0.00183 -0.01503 0.00396
Cu2 0.01801 0.01500 0.01706
Cu3 -0.00087 -0.00014 -0.00007
Cu4 0.04168 -0.01421 -0.01343
Cu5 0.02191 0.02279 -0.00024
Cu6 0.03616 -0.01114 -0.00550
Cu7 0.00042 -0.00046 -0.00035
Cu8 0.00013 0.00106 0.00035
Cu9 -0.00002 -0.00018 -0.00024
Cu10 -0.00053 -0.00700 0.00231
Cu11 0.00211 0.00180 -0.00012
Cu12 0.00054 -0.00089 -0.00028
Ga1 -0.00357 0.00260 -0.00770
Ga2 -0.00316 -0.00078 -0.00962
Ga3 -0.00132 -0.00129 0.00019
Ga4 -0.12707 0.01070 0.00860
Ga5 0.00384 -0.00097 -0.00059
Ga6 0.00566 -0.00158 0.00354
Ga7 0.00016 0.00071 0.00190
Ga8 0.00047 0.00271 0.00018
Ga9 0.00163 -0.00073 -0.00033
In1 0.00050 0.00055 0.00012
In2 0.00237 0.00000 0.00190
In3 -0.00112 -0.00078 -0.00102
In4 0.00086 -0.00117 -0.00049
In5 0.00162 -0.00106 -0.00153
In6 -0.00179 -0.00253 -0.00207
In7 0.00210 0.00110 0.00225
In8 -0.00094 -0.00044 0.00026
In9 0.00054 0.00135 0.00016

Ga4 moved by -0.01500 -0.00001 0.00003
Li1 0.00065 -0.00074 -0.00044
Li2 0.00135 0.00041 0.00160
Li3 -0.00077 -0.00009 0.00132
Li4 0.00130 -0.00054 -0.00060
Li5 -0.00070 -0.00052 -0.00060
Li6 0.00024 0.00065 -0.00062
Li7 -0.00118 0.00216 0.00156
Li8 0.00019 -0.00049 0.00084
Li9 -0.00068 0.00019 0.00159
C1 0.03590 -0.00019 -0.00979
C2 -0.03620 -0.00067 0.00945
C3 -0.00125 0.00545 0.00447
C4 -0.00028 -0.00342 -0.00535
C5 -0.00023 0.00045 0.00125
C6 -0.00110 -0.00067 0.00100
C7 -0.00543 0.00115 0.00705
C8 0.00656 -0.00322 -0.00975
C9 -0.00093 -0.00030 0.00032
C10 0.00182 0.00125 0.00005
C11 0.00086 -0.00074 -0.00053
C12 0.00082 0.00172 -0.00074
Na1 0.00036 -0.00008 0.00037
Na2 0.00028 0.00025 -0.00124
Na3 0.00005 -0.00034 0.00074
Na4 -0.00083 -0.00178 0.00077
Na5 0.00043 -0.00032 -0.00148
Na6 0.00067 0.00006 -0.00052
Na7 -0.00033 0.00011 -0.00120
Na8 -0.00062 0.00068 -0.00069
Na9 0.00024 -0.00022 0.00031
Cu1 0.00217 0.01335 -0.00702
Cu2 -0.01628 -0.01628 -0.01577
Cu3 -0.00145 0.00077 0.00028
Cu4 -0.03951 0.01446 0.01170
Cu5 -0.02258 -0.02264 -0.00168
Cu6 -0.03878 0.00991 0.00792
Cu7 0.00001 -0.00073 0.00011
Cu8 -0.00047 0.00021 0.00032
Cu9 0.00028 0.00090 -0.00127
Cu10 0.00160 0.00613 -0.00152
Cu11 -0.00137 -0.00132 0.00188
Cu12 -0.00077 0.00033 0.00060
Ga1 0.00140 -0.00216 0.00909
Ga2 0.00911 -0.00078 0.00556
Ga3 -0.00246 -0.00251 -0.00143
Ga4 0.12333 -0.00811 -0.00634
Ga5 0.00011 0.00079 -0.00133
Ga6 -0.00505 0.00075 -0.00414
Ga7 -0.00060 0.00056 0.00143
Ga8 0.00028 0.00238 -0.00011
Ga9 -0.00209 -0.00008 -0.00007
In1 0.00087 0.00106 -0.00032
In2 -0.00320 0.00129 0.00070
In3 -0.00403 -0.00027 0.00114
In4 -0.00028 0.00153 -0.00180
In5 -0.00052 -0.00011 0.00052
In6 0.00070 0.00073 0.00054
In7 0.00002 0.00093 0.00119
In8 -0.00086 -0.00129 -0.00045
In9 -0.00077 -0.00002 0.00099

Ga4 moved by -0.00302 0.01469 0.00001
Li1 0.00062 -0.00075 -0.00050
Li2 0.00154 0.00073 0.00178
Li3 -0.00092 0.00000 0.00115
Li4 0.00128 -0.00051 -0.00065
Li5 -0.00067 -0.00053 -0.00066
Li6 0.00026 0.00065 -0.00063
Li7 -0.00152 0.00202 0.00154
Li8 0.00018 -0.00049 0.00082
Li9 -0.00039 -0.00001 0.00147
C1 0.03592 -0.00021 -0.00980
C2 -0.03622 -0.00070 0.00948
C3 -0.00133 0.00517 0.00478
C4 -0.00028 -0.00344 -0.00528
C5 -0.00019 0.00045 0.00131
C6 -0.00108 -0.00065 0.00111
C7 -0.00508 0.00147 0.00707
C8 0.00647 -0.00328 -0.00979
C9 -0.00094 -0.00027 0.00043
C10 0.00189 0.00127 0.00003
C11 0.00073 -0.00074 -0.00058
C12 0.00094 0.00189 -0.00057
Na1 0.00026 -0.00006 0.00034
Na2 0.00033 0.00019 -0.00116
Na3 0.00021 -0.00035 0.00081
Na4 -0.00090 -0.00172 0.00082
Na5 0.00045 -0.00025 -0.00155
Na6 0.00058 -0.00004 -0.00040
Na7 -0.00028 0.00017 -0.00127
Na8 -0.00062 0.00072 -0.00070
Na9 0.00030 -0.00038 0.00049
Cu1 -0.01550 0.05252 -0.02606
Cu2 0.01353 0.00389 0.00887
Cu3 -0.00086 0.00202 0.00010
Cu4 -0.02122 0.00438 0.00611
Cu5 0.01746 0.01428 0.00009
Cu6 -0.01939 0.00210 0.00438
Cu7 -0.00039 -0.00130 -0.00023
Cu8 0.00006 0.00222 0.00051
Cu9 -0.00112 0.00176 -0.00125
Cu10 -0.00496 0.03310 -0.00945
Cu11 0.00128 0.00063 0.00036
Cu12 -0.00154 0.00482 0.00313
Ga1 0.00099 -0.00371 -0.00393
Ga2 0.00332 -0.00829 -0.00585
Ga3 -0.00158 0.00047 -0.00183
Ga4 0.03305 -0.12966 0.01827
Ga5 0.00051 0.00280 -0.00079
Ga6 -0.00283 -0.00043 -0.00223
Ga7 -0.00020 0.00096 0.00277
Ga8 0.00058 0.00348 -0.00207
Ga9 -0.00077 0.00157 0.00082
In1 0.00094 0.00195 -0.00097
In2 -0.00096 0.00001 0.00087
In3 -0.00303 -0.00080 0.00128
In4 0.00029 0.00110 -0.00091
In5 0.00153 0.00177 -0.00099
In6 -0.00057 0.00532 0.00563
In7 0.00056 0.00103 0.00201
In8 -0.00140 -0.00015 -0.00017
In9 0.00066 0.00180 0.00150

Ga4 moved by 0.00302 -0.01469 -0.00001
Li1 0.00070 -0.00071 -0.00043
Li2 0.00081 -0.00011 0.00168
Li3 -0.00053 0.00018 0.00137
Li4 0.00134 -0.00059 -0.00058
Li5 -0.00075 -0.00048 -0.00058
Li6 0.00025 0.00064 -0.00063
Li7 -0.00134 0.00200 0.00141
Li8 0.00019 -0.00050 0.00080
Li9 -0.00044 0.00002 0.00160
C1 0.03590 -0.00013 -0.00978
C2 -0.03622 -0.00065 0.00942
C3 -0.00118 0.00567 0.00423
C4 -0.00029 -0.00353 -0.00543
C5 -0.00016 0.00040 0.00130
C6 -0.00110 -0.00070 0.00105
C7 -0.00549 0.00139 0.00735
C8 0.00657 -0.00325 -0.00975
C9 -0.00086 -0.00042 0.00022
C10 0.00179 0.00126 0.00007
C11 0.00090 -0.00066 -0.00058
C12 0.00085 0.00151 -0.00061
Na1 0.00032 -0.00032 0.00063
Na2 0.00031 0.00022 -0.00143
Na3 -0.00018 -0.00029 0.00071
Na4 -0.00049 -0.00167 0.00098
Na5 0.00041 -0.00028 -0.00137
Na6 0.00064 0.00035 -0.00016
Na7 -0.00025 0.00005 -0.00098
Na8 -0.00069 0.00067 -0.00076
Na9 0.00010 -0.00022 0.00019
Cu1 0.01469 -0.05095 0.02125
Cu2 -0.01221 -0.00606 -0.00825
Cu3 -0.00148 -0.00138 0.00010
Cu4 0.02147 -0.00300 -0.00704
Cu5 -0.01781 -0.01308 -0.00200
Cu6 0.01874 -0.00424 -0.00239
Cu7 0.00082 0.00009 0.00000
Cu8 -0.00039 -0.00099 0.00016
Cu9 0.00138 -0.00105 -0.00027
Cu10 0.00651 -0.03655 0.01118
Cu11 -0.00057 -0.00027 0.00147
Cu12 0.00121 -0.00497 -0.00245
Ga1 -0.00307 0.00404 0.00539
Ga2 0.00254 0.00680 0.00173
Ga3 -0.00217 -0.00423 0.00058
Ga4 -0.03600 0.13115 -0.01515
Ga5 0.00352 -0.00298 -0.00117
Ga6 0.00348 -0.00050 0.00183
Ga7 -0.00026 0.00032 0.00054
Ga8 0.00018 0.00162 0.00219
Ga9 0.00025 -0.00241 -0.00123
In1 0.00040 -0.00028 0.00074
In2 0.00015 0.00130 0.00166
In3 -0.00213 -0.00024 -0.00115
In4 0.00031 -0.00075 -0.00139
In5 -0.00047 -0.00293 -0.00001
In6 -0.00048 -0.00733 -0.00746
In7 0.00156 0.00105 0.00145
In8 -0.00042 -0.00158 -0.00002
In9 -0.00087 -0.00047 -0.00037

Ga4 moved by -0.00187 -0.00097 0.01485
Li1 0.00069 -0.00067 -0.00051
Li2 0.00122 0.00007 0.00178
Li3 -0.00083 0.00014 0.00163
Li4 0.00134 -0.00064 -0.00063
Li5 -0.00074 -0.00043 -0.00068
Li6 0.00026 0.00066 -0.00069
Li7 -0.00117 0.00177 0.00124
Li8 0.00020 -0.00049 0.00077
Li9 -0.00062 0.00008 0.00144
C1 0.03588 -0.00035 -0.00973
C2 -0.03624 -0.00075 0.00951
C3 -0.00117 0.00571 0.00418
C4 -0.00028 -0.00347 -0.00532
C5 -0.00022 0.00055 0.00131
C6 -0.00098 -0.00073 0.00127
C7 -0.00537 0.00121 0.00706
C8 0.00658 -0.00319 -0.00968
C9 -0.00098 -0.00020 0.00036
C10 0.00194 0.00125 0.00000
C11 0.00079 -0.00082 -0.00035
C12 0.00087 0.00162 -0.00052
Na1 0.00049 0.00005 0.00046
Na2 0.00033 0.00014 -0.00113
Na3 -0.00025 -0.00012 0.00062
Na4 -0.00041 -0.00137 0.00050
Na5 0.00035 -0.00023 -0.00156
Na6 0.00056 0.00013 -0.00024
Na7 -0.00016 0.00012 -0.00132
Na8 -0.00067 0.00061 -0.00079
Na9 0.00025 -0.00043 0.00041
Cu1 0.00791 -0.02546 0.00354
Cu2 0.01384 0.00867 0.00536
Cu3 -0.00129 0.00114 0.00031
Cu4 -0.01804 0.00707 0.00121
Cu5 -0.00440 -0.00318 -0.00307
Cu6 -0.01052 0.00259 -0.00059
Cu7 0.00044 -0.00062 -0.00043
Cu8 0.00016 0.00081 0.00100
Cu9 0.00004 0.00053 -0.00043
Cu10 0.00311 -0.01236 0.00133
Cu11 -0.00321 -0.00254 0.00084
Cu12 -0.00109 0.00517 0.00181
Ga1 -0.00625 -0.00419 0.03269
Ga2 -0.00245 -0.00746 0.05306
Ga3 -0.00292 -0.00308 -0.00053
Ga4 0.01985 0.02636 -0.11031
Ga5 0.00185 0.00058 0.00019
Ga6 0.00311 -0.00060 0.00348
Ga7 -0.00025 0.00046 0.00358
Ga8 0.00120 0.00130 0.00110
Ga9 -0.00127 -0.00036 -0.00050
In1 0.00083 0.00076 -0.00016
In2 0.00058 -0.00084 0.00249
In3 -0.00389 -0.00034 0.00103
In4 0.00123 0.00062 -0.00103
In5 -0.00083 -0.00245 -0.00010
In6 -0.00043 0.00450 0.00244
In7 0.00141 0.00205 0.00148
In8 -0.00081 -0.00109 -0.00076
In9 0.00043 0.00174 0.00144

Ga4 moved by 0.00187 0.00097 -0.01485
Li1 0.00063 -0.00079 -0.00042
Li2 0.00114 0.00055 0.00167
Li3 -0.00062 0.00003 0.00089
Li4 0.00129 -0.00045 -0.00060
Li5 -0.00068 -0.00058 -0.00056
Li6 0.00026 0.00063 -0.00057
Li7 -0.00168 0.00224 0.00170
Li8 0.00018 -0.00050 0.00085
Li9 -0.00022 -0.00006 0.00163
C1 0.03594 0.00001 -0.00985
C2 -0.03619 -0.00060 0.00939
C3 -0.00134 0.00513 0.00484
C4 -0.00028 -0.00350 -0.00539
C5 -0.00014 0.00030 0.00130
C6 -0.00120 -0.00062 0.00089
C7 -0.00520 0.00166 0.00737
C8 0.00647 -0.00335 -0.00986
C9 -0.00082 -0.00049 0.00030
C10 0.00174 0.00128 0.00010
C11 0.00084 -0.00058 -0.00081
C12 0.00092 0.00179 -0.00066
Na1 0.00009 -0.00043 0.00051
Na2 0.00032 0.00026 -0.00146
Na3 0.00027 -0.00052 0.00090
Na4 -0.00097 -0.00202 0.00131
Na5 0.00051 -0.00030 -0.00136
Na6 0.00066 0.00018 -0.00032
Na7 -0.00036 0.00010 -0.00095
Na8 -0.00064 0.00079 -0.00067
Na9 0.00014 -0.00018 0.00028
Cu1 -0.00799 0.02439 -0.00647
Cu2 -0.01243 -0.01055 -0.00495
Cu3 -0.00105 -0.00050 -0.00011
Cu4 0.01805 -0.00593 -0.00176
Cu5 0.00486 0.00478 0.00107
Cu6 0.01033 -0.00462 0.00234
Cu7 -0.00001 -0.00055 0.00019
Cu8 -0.00049 0.00046 -0.00033
Cu9 0.00021 0.00018 -0.00108
Cu10 -0.00189 0.01123 -0.00059
Cu11 0.00397 0.00297 0.00104
Cu12 0.00082 -0.00545 -0.00139
Ga1 0.00461 0.00497 -0.03322
Ga2 0.00800 0.00561 -0.05387
Ga3 -0.00081 -0.00070 -0.00068
Ga4 -0.02445 -0.02517 0.11139
Ga5 0.00215 -0.00071 -0.00213
Ga6 -0.00255 -0.00027 -0.00393
Ga7 -0.00021 0.00081 -0.00028
Ga8 -0.00044 0.00378 -0.00097
Ga9 0.00077 -0.00051 0.00008
In1 0.00052 0.00085 -0.00004
In2 -0.00139 0.00213 0.00004
In3 -0.00128 -0.00070 -0.00091
In4 -0.00068 -0.00026 -0.00130
In5 0.00192 0.00128 -0.00092
In6 -0.00063 -0.00646 -0.00406
In7 0.00067 0.00002 0.00199
In8 -0.00101 -0.00064 0.00055
In9 -0.00063 -0.00041 -0.00032

Ga5 moved by 0.01500 0.00001 -0.00003
Li1 0.00066 -0.00075 -0.00049
Li2 0.00082 0.00034 0.00201
Li3 -0.00051 0.00028 0.00105
Li4 0.00133 -0.00054 -0.00065
Li5 -0.00071 -0.00053 -0.00063
Li6 0.00026 0.00065 -0.00064
Li7 -0.00142 0.00218 0.00157
Li8 0.00018 -0.00048 0.00080
Li9 -0.00044 0.00009 0.00171
C1 0.03592 -0.00013 -0.00982
C2 -0.03623 -0.00069 0.00948
C3 -0.00103 0.00550 0.00453
C4 -0.00029 -0.00352 -0.00538
C5 -0.00018 0.00044 0.00142
C6 -0.00119 -0.00068 0.00106
C7 -0.00532 0.00131 0.00733
C8 0.00647 -0.00327 -0.00974
C9 -0.00085 -0.00037 0.00042
C10 0.00189 0.00129 0.00000
C11 0.00092 -0.00072 -0.00062
C12 0.00080 0.00182 -0.00060
Na1 0.00015 -0.00028 0.00043
Na2 0.00041 0.00014 -0.00132
Na3 -0.00020 -0.00059 0.00081
Na4 -0.00043 -0.00186 0.00089
Na5 0.00044 -0.00024 -0.00145
Na6 0.00075 0.00022 -0.00028
Na7 -0.00036 0.00018 -0.00108
Na8 -0.00070 0.00075 -0.00087
Na9 0.00009 -0.00033 0.00037
Cu1 0.00080 -0.00034 -0.00136
Cu2 0.00027 -0.00118 -0.00007
Cu3 -0.00334 -0.00587 0.00116
Cu4 -0.00069 -0.00266 0.00065
Cu5 0.03454 0.03108 -0.00289
Cu6 0.00049 -0.00068 0.00098
Cu7 0.00290 0.00321 -0.00599
Cu8 0.03500 -0.01397 -0.01204
Cu9 0.03153 0.03141 0.00868
Cu10 0.04584 -0.01762 -0.01246
Cu11 0.00120 -0.00008 0.00078
Cu12 0.00050 -0.00012 -0.00033
Ga1 -0.00064 -0.00030 0.00055
Ga2 0.00335 -0.00217 -0.00198
Ga3 -0.00290 -0.00388 -0.00122
Ga4 -0.00006 -0.00005 0.00111
Ga5 -0.16827 -0.01971 0.01104
Ga6 0.00075 0.00041 -0.00058
Ga7 -0.00058 0.00006 0.00205
Ga8 0.00050 0.00291 -0.00070
Ga9 0.00209 -0.00126 -0.00005
In1 0.00174 0.00139 0.00059
In2 -0.00454 0.00257 0.00268
In3 -0.00274 -0.00086 -0.00037
In4 0.00012 0.00072 -0.00136
In5 0.01484 -0.00424 0.01381
In6 0.00586 -0.00178 0.00370
In7 0.00079 0.00369 -0.00789
In8 -0.00038 -0.00116 0.00021
In9 -0.00017 0.00032 0.00082

Ga5 moved by -0.01500 -0.00001 0.00003
Li1 0.00065 -0.00071 -0.00044
Li2 0.00153 0.00028 0.00145
Li3 -0.00095 -0.00010 0.00149
Li4 0.00129 -0.00055 -0.00058
Li5 -0.00071 -0.00049 -0.00061
Li6 0.00025 0.00064 -0.00062
Li7 -0.00143 0.00184 0.00137
Li8 0.00019 -0.00051 0.00082
Li9 -0.00039 -0.00007 0.00137
C1 0.03590 -0.00021 -0.00976
C2 -0.03620 -0.00066 0.00942
C3 -0.00147 0.00534 0.00449
C4 -0.00027 -0.00345 -0.00533
C5 -0.00017 0.00041 0.00119
C6 -0.00099 -0.00067 0.00111
C7 -0.00524 0.00155 0.00709
C8 0.00658 -0.00327 -0.00980
C9 -0.00095 -0.00031 0.00023
C10 0.00178 0.00124 0.00010
C11 0.00071 -0.00068 -0.00055
C12 0.00100 0.00158 -0.00059
Na1 0.00044 -0.00009 0.00054
Na2 0.00023 0.00027 -0.00127
Na3 0.00023 -0.00005 0.00070
Na4 -0.00096 -0.00153 0.00092
Na5 0.00042 -0.00029 -0.00147
Na6 0.00047 0.00008 -0.00028
Na7 -0.00016 0.00004 -0.00118
Na8 -0.00061 0.00065 -0.00060
Na9 0.00031 -0.00027 0.00031
Cu1 -0.00071 -0.00123 -0.00174
Cu2 0.00085 -0.00090 0.00054
Cu3 0.00090 0.00672 -0.00100
Cu4 0.00044 0.00381 -0.00132
Cu5 -0.03276 -0.02790 0.00082
Cu6 -0.00066 -0.00138 0.00090
Cu7 -0.00254 -0.00450 0.00591
Cu8 -0.03340 0.01424 0.01185
Cu9 -0.03253 -0.03242 -0.01068
Cu10 -0.04740 0.01789 0.01434
Cu11 -0.00052 0.00040 0.00110
Cu12 -0.00072 -0.00039 0.00067
Ga1 -0.00144 0.00072 0.00073
Ga2 0.00248 0.00061 -0.00180
Ga3 -0.00086 0.00013 0.00003
Ga4 -0.00379 0.00225 0.00110
Ga5 0.17269 0.01947 -0.01288
Ga6 -0.00009 -0.00131 0.00017
Ga7 0.00015 0.00121 0.00128
Ga8 0.00029 0.00216 0.00080
Ga9 -0.00262 0.00033 -0.00033
In1 -0.00035 0.00020 -0.00086
In2 0.00369 -0.00142 -0.00029
In3 -0.00242 -0.00017 0.00048
In4 0.00043 -0.00034 -0.00095
In5 -0.01340 0.00297 -0.01425
In6 -0.00701 0.00004 -0.00551
In7 0.00125 -0.00160 0.01134
In8 -0.00140 -0.00060 -0.00041
In9 -0.00004 0.00101 0.00030

Ga5 moved by -0.00302 0.01469 0.00001
Li1 0.00069 -0.00067 -0.00047
Li2 0.00132 -0.00009 0.00181
Li3 -0.00068 -0.00012 0.00140
Li4 0.00133 -0.00059 -0.00061
Li5 -0.00075 -0.00044 -0.00064
Li6 0.00025 0.00061 -0.00069
Li7 -0.00133 0.00189 0.00140
Li8 0.00020 -0.00053 0.00077
Li9 -0.00054 -0.00003 0.00122
C1 0.03591 -0.00013 -0.00981
C2 -0.03616 -0.00065 0.00951
C3 -0.00133 0.00554 0.00442
C4 -0.00028 -0.00353 -0.00540
C5 -0.00024 0.00043 0.00133
C6 -0.00103 -0.00075 0.00106
C7 -0.00540 0.00155 0.00720
C8 0.00666 -0.00317 -0.00976
C9 -0.00093 -0.00032 0.00034
C10 0.00184 0.00132 0.00009
C11 0.00085 -0.00072 -0.00047
C12 0.00088 0.00158 -0.00048
Na1 0.00029 -0.00021 0.00055
Na2 0.00030 0.00024 -0.00133
Na3 0.00012 -0.00011 0.00069
Na4 -0.00076 -0.00146 0.00097
Na5 0.00048 -0.00033 -0.00140
Na6 0.00056 0.00026 -0.00032
Na7 -0.00025 0.00016 -0.00117
Na8 -0.00064 0.00064 -0.00066
Na9 0.00016 -0.00039 0.00032
Cu1 0.00036 0.00163 -0.00114
Cu2 -0.00001 -0.00076 0.00052
Cu3 -0.00700 0.03763 -0.00715
Cu4 -0.00370 0.02422 -0.00891
Cu5 0.02327 0.01334 -0.00172
Cu6 -0.00009 0.00143 0.00101
Cu7 0.00290 0.00021 -0.00312
Cu8 -0.02108 0.00734 0.00718
Cu9 0.02536 0.01552 0.00526
Cu10 -0.02568 0.00552 0.00810
Cu11 0.00026 -0.00009 0.00085
Cu12 0.00033 0.00153 0.00005
Ga1 -0.00050 0.00172 -0.00003
Ga2 0.00241 -0.00011 -0.00183
Ga3 -0.00203 0.00374 0.00738
Ga4 -0.00320 0.00402 0.00182
Ga5 0.01716 -0.13628 -0.01332
Ga6 0.00061 0.00116 -0.00104
Ga7 -0.00078 0.00102 0.00220
Ga8 -0.00028 0.00276 0.00031
Ga9 -0.00199 0.00226 -0.00046
In1 0.00014 0.00152 0.00063
In2 0.00162 0.01603 0.02036
In3 -0.00266 -0.00138 -0.00045
In4 0.00007 -0.00023 -0.00127
In5 -0.00569 -0.00259 -0.00673
In6 -0.00381 -0.00169 -0.00390
In7 0.00371 -0.00072 -0.00399
In8 -0.00085 -0.00083 0.00025
In9 -0.00040 0.00208 -0.00093

Ga5 moved by 0.00302 -0.01469 -0.00001
Li1 0.00062 -0.00079 -0.00046
Li2 0.00104 0.00071 0.00164
Li3 -0.00077 0.00029 0.00113
Li4 0.00130 -0.00051 -0.00062
Li5 -0.00066 -0.00058 -0.00061
Li6 0.00027 0.00068 -0.00057
Li7 -0.00152 0.00213 0.00154
Li8 0.00017 -0.00046 0.00085
Li9 -0.00028 0.00005 0.00185
C1 0.03590 -0.00021 -0.00977
C2 -0.03627 -0.00070 0.00939
C3 -0.00118 0.00529 0.00460
C4 -0.00028 -0.00344 -0.00531
C5 -0.00011 0.00042 0.00128
C6 -0.00115 -0.00060 0.00111
C7 -0.00516 0.00131 0.00722
C8 0.00639 -0.00337 -0.00977
C9 -0.00087 -0.00036 0.00031
C10 0.00184 0.00121 0.00001
C11 0.00078 -0.00069 -0.00069
C12 0.00091 0.00183 -0.00071
Na1 0.00030 -0.00016 0.00042
Na2 0.00034 0.00016 -0.00127
Na3 -0.00009 -0.00053 0.00083
Na4 -0.00062 -0.00193 0.00083
Na5 0.00037 -0.00020 -0.00152
Na6 0.00066 0.00004 -0.00024
Na7 -0.00027 0.00006 -0.00110
Na8 -0.00068 0.00076 -0.00081
Na9 0.00024 -0.00021 0.00036
Cu1 -0.00026 -0.00320 -0.00197
Cu2 0.00114 -0.00132 -0.00004
Cu3 0.00509 -0.03979 0.00790
Cu4 0.00316 -0.02121 0.00750
Cu5 -0.02244 -0.01182 -0.00022
Cu6 -0.00009 -0.00346 0.00085
Cu7 -0.00252 -0.00139 0.00290
Cu8 0.02141 -0.00610 -0.00677
Cu9 -0.02580 -0.01495 -0.00693
Cu10 0.02607 -0.00660 -0.00702
Cu11 0.00043 0.00042 0.00099
Cu12 -0.00056 -0.00207 0.00029
Ga1 -0.00158 -0.00126 0.00129
Ga2 0.00343 -0.00148 -0.00196
Ga3 -0.00169 -0.00772 -0.00890
Ga4 -0.00072 -0.00187 0.00041
Ga5 -0.01320 0.13711 0.01123
Ga6 0.00006 -0.00204 0.00061
Ga7 0.00035 0.00027 0.00116
Ga8 0.00105 0.00232 -0.00022
Ga9 0.00152 -0.00318 0.00006
In1 0.00124 0.00009 -0.00086
In2 -0.00235 -0.01435 -0.01716
In3 -0.00253 0.00033 0.00057
In4 0.00046 0.00061 -0.00102
In5 0.00678 0.00154 0.00574
In6 0.00274 -0.00017 0.00231
In7 -0.00164 0.00270 0.00755
In8 -0.00096 -0.00091 -0.00046
In9 0.00020 -0.00072 0.00208

Ga5 moved by -0.00187 -0.00097 0.01485
Li1 0.00066 -0.00073 -0.00034
Li2 0.00113 0.00010 0.00218
Li3 -0.00102 0.00020 0.00110
Li4 0.00131 -0.00052 -0.00053
Li5 -0.00071 -0.00051 -0.00050
Li6 0.00026 0.00061 -0.00054
Li7 -0.00153 0.00188 0.00142
Li8 0.00018 -0.00053 0.00089
Li9 -0.00031 -0.00006 0.00155
C1 0.03592 -0.00003 -0.00996
C2 -0.03617 -0.00058 0.00937
C3 -0.00145 0.00528 0.00459
C4 -0.00028 -0.00343 -0.00548
C5 -0.00017 0.00035 0.00113
C6 -0.00104 -0.00070 0.00087
C7 -0.00525 0.00164 0.00711
C8 0.00654 -0.00329 -0.00990
C9 -0.00090 -0.00037 0.00026
C10 0.00180 0.00131 0.00003
C11 0.00076 -0.00063 -0.00068
C12 0.00097 0.00162 -0.00070
Na1 0.00031 -0.00033 0.00048
Na2 0.00032 0.00028 -0.00122
Na3 0.00016 -0.00024 0.00059
Na4 -0.00093 -0.00147 0.00091
Na5 0.00047 -0.00040 -0.00130
Na6 0.00060 0.00034 -0.00027
Na7 -0.00023 0.00019 -0.00100
Na8 -0.00062 0.00069 -0.00055
Na9 0.00025 -0.00027 0.00034
Cu1 0.00005 -0.00024 -0.00125
Cu2 0.00036 -0.00029 0.00038
Cu3 0.00004 -0.00500 -0.00156
Cu4 0.00087 -0.00697 0.00028
Cu5 -0.00906 -0.00617 -0.00657
Cu6 -0.00003 -0.00123 0.00102
Cu7 -0.00366 -0.00520 0.00428
Cu8 -0.01469 0.00630 0.00203
Cu9 0.00109 0.00005 -0.00523
Cu10 -0.01699 0.00646 0.00180
Cu11 0.00039 0.00051 0.00116
Cu12 -0.00063 -0.00134 0.00085
Ga1 -0.00082 -0.00012 0.00039
Ga2 0.00233 -0.00064 -0.00236
Ga3 -0.00136 0.00407 0.00325
Ga4 -0.00175 0.00129 0.00228
Ga5 0.03591 0.00131 -0.05656
Ga6 -0.00043 -0.00222 0.00011
Ga7 0.00054 0.00140 0.00121
Ga8 -0.00159 0.00270 0.00228
Ga9 0.00016 -0.00152 0.00027
In1 0.00092 0.00156 0.00011
In2 0.00062 0.01975 0.01482
In3 -0.00222 -0.00138 0.00003
In4 0.00037 -0.00013 -0.00158
In5 0.01218 -0.00453 0.00943
In6 0.00314 -0.00185 0.00203
In7 -0.00578 -0.00632 0.02482
In8 -0.00097 -0.00008 0.00130
In9 -0.00001 -0.00060 0.00097

Ga5 moved by 0.00187 0.00097 -0.01485
Li1 0.00065 -0.00073 -0.00059
Li2 0.00122 0.00051 0.00128
Li3 -0.00044 -0.00004 0.00145
Li4 0.00132 -0.00058 -0.00071
Li5 -0.00071 -0.00050 -0.00074
Li6 0.00026 0.00068 -0.00072
Li7 -0.00133 0.00215 0.00152
Li8 0.00019 -0.00046 0.00072
Li9 -0.00052 0.00008 0.00152
C1 0.03589 -0.00031 -0.00962
C2 -0.03626 -0.00077 0.00953
C3 -0.00105 0.00556 0.00442
C4 -0.00028 -0.00354 -0.00524
C5 -0.00018 0.00050 0.00148
C6 -0.00114 -0.00065 0.00130
C7 -0.00532 0.00122 0.00732
C8 0.00651 -0.00325 -0.00963
C9 -0.00090 -0.00031 0.00039
C10 0.00188 0.00122 0.00007
C11 0.00087 -0.00078 -0.00049
C12 0.00083 0.00178 -0.00049
Na1 0.00027 -0.00006 0.00050
Na2 0.00033 0.00013 -0.00138
Na3 -0.00013 -0.00040 0.00093
Na4 -0.00045 -0.00192 0.00089
Na5 0.00039 -0.00013 -0.00162
Na6 0.00062 -0.00003 -0.00029
Na7 -0.00029 0.00003 -0.00126
Na8 -0.00069 0.00071 -0.00092
Na9 0.00015 -0.00033 0.00035
Cu1 0.00004 -0.00131 -0.00185
Cu2 0.00076 -0.00179 0.00009
Cu3 -0.00237 0.00575 0.00166
Cu4 -0.00122 0.00841 -0.00093
Cu5 0.00925 0.00755 0.00483
Cu6 -0.00014 -0.00084 0.00086
Cu7 0.00377 0.00369 -0.00422
Cu8 0.01468 -0.00518 -0.00125
Cu9 -0.00054 0.00090 0.00378
Cu10 0.01787 -0.00734 -0.00111
Cu11 0.00029 -0.00016 0.00072
Cu12 0.00041 0.00082 -0.00051
Ga1 -0.00127 0.00054 0.00090
Ga2 0.00349 -0.00095 -0.00145
Ga3 -0.00238 -0.00808 -0.00456
Ga4 -0.00214 0.00082 -0.00007
Ga5 -0.03255 -0.00226 0.05487
Ga6 0.00110 0.00133 -0.00052
Ga7 -0.00099 -0.00014 0.00211
Ga8 0.00231 0.00236 -0.00216
Ga9 -0.00066 0.00066 -0.00068
In1 0.00047 0.00004 -0.00033
In2 -0.00136 -0.01784 -0.01201
In3 -0.00294 0.00032 0.00009
In4 0.00019 0.00051 -0.00072
In5 -0.01073 0.00332 -0.01031
In6 -0.00431 0.00005 -0.00361
In7 0.00831 0.00880 -0.02238
In8 -0.00085 -0.00168 -0.00153
In9 -0.00019 0.00192 0.00016

Ga6 moved by 0.01500 0.00001 -0.00003
Li1 0.00065 -0.00071 -0.00045
Li2 0.00125 0.00044 0.00169
Li3 -0.00079 -0.00002 0.00120
Li4 0.00132 -0.00053 -0.00063
Li5 -0.00071 -0.00048 -0.00061
Li6 0.00028 0.00060 -0.00061
Li7 -0.00147 0.00194 0.00154
Li8 0.00017 -0.00052 0.00083
Li9 -0.00035 -0.00005 0.00159
C1 0.03590 -0.00018 -0.00982
C2 -0.03620 -0.00067 0.00939
C3 -0.00119 0.00527 0.00462
C4 -0.00028 -0.00350 -0.00532
C5 -0.00018 0.00041 0.00130
C6 -0.00103 -0.00079 0.00100
C7 -0.00509 0.00160 0.00721
C8 0.00647 -0.00331 -0.00975
C9 -0.00096 -0.00021 0.00057
C10 0.00187 0.00139 -0.00004
C11 0.00073 -0.00068 -0.00054
C12 0.00098 0.00170 -0.00066
Na1 0.00028 0.00019 -0.00047
Na2 0.00033 0.00021 -0.00126
Na3 0.00009 -0.00029 0.00072
Na4 -0.00077 -0.00160 0.00086
Na5 0.00043 -0.00029 -0.00135
Na6 0.00020 0.00013 0.00004
Na7 -0.00021 0.00022 -0.00112
Na8 -0.00066 0.00072 -0.00071
Na9 0.00031 -0.00036 0.00035
Cu1 0.00707 0.01001 0.00517
Cu2 0.00045 -0.00130 -0.00152
Cu3 -0.00127 0.00043 -0.00036
Cu4 0.00751 0.00866 -0.00691
Cu5 0.00001 0.00162 -0.00239
Cu6 -0.00290 -0.00183 -0.00114
Cu7 0.00002 -0.00039 -0.00018
Cu8 0.00061 0.00018 0.00032
Cu9 0.00079 0.00073 -0.00040
Cu10 0.00020 -0.00149 0.00135
Cu11 0.01905 -0.01101 -0.00774
Cu12 -0.00013 -0.00050 0.00000
Ga1 0.02043 -0.00102 -0.00214
Ga2 0.00246 -0.00050 -0.00221
Ga3 -0.00079 -0.00153 -0.00124
Ga4 0.00342 -0.00109 0.00456
Ga5 0.00242 0.00032 -0.00166
Ga6 -0.06454 0.00463 0.01845
Ga7 0.00294 -0.00564 -0.00654
Ga8 0.00051 0.00293 -0.00025
Ga9 -0.00025 -0.00108 0.00021
In1 -0.00048 -0.00082 -0.00116
In2 0.00022 0.00014 0.00159
In3 -0.00238 -0.00003 0.00054
In4 0.00143 -0.00247 0.00218
In5 0.00061 -0.00056 -0.00013
In6 0.00182 -0.00078 -0.00122
In7 -0.00006 0.00377 0.00261
In8 -0.00112 -0.00235 -0.00028
In9 0.00053 0.00034 0.00076

Ga6 moved by -0.01500 -0.00001 0.00003
Li1 0.00066 -0.00075 -0.00048
Li2 0.00111 0.00017 0.00177
Li3 -0.00066 0.00019 0.00133
Li4 0.00130 -0.00057 -0.00060
Li5 -0.00071 -0.00053 -0.00063
Li6 0.00024 0.00069 -0.00065
Li7 -0.00139 0.00208 0.00141
Li8 0.00020 -0.00046 0.00079
Li9 -0.00048 0.00006 0.00147
C1 0.03591 -0.00016 -0.00975
C2 -0.03624 -0.00068 0.00951
C3 -0.00132 0.00556 0.00440
C4 -0.00028 -0.00347 -0.00539
C5 -0.00017 0.00044 0.00131
C6 -0.00115 -0.00056 0.00117
C7 -0.00547 0.00127 0.00721
C8 0.00658 -0.00323 -0.00978
C9 -0.00085 -0.00048 0.00009
C10 0.00180 0.00114 0.00014
C11 0.00090 -0.00072 -0.00063
C12 0.00081 0.00171 -0.00053
Na1 0.00030 -0.00056 0.00144
Na2 0.00031 0.00021 -0.00134
Na3 -0.00006 -0.00035 0.00080
Na4 -0.00061 -0.00179 0.00094
Na5 0.00043 -0.00024 -0.00157
Na6 0.00102 0.00017 -0.00060
Na7 -0.00031 0.00000 -0.00114
Na8 -0.00065 0.00068 -0.00076
Na9 0.00009 -0.00025 0.00034
Cu1 -0.00669 -0.01103 -0.00788
Cu2 0.00068 -0.00080 0.00199
Cu3 -0.00106 0.00025 0.00058
Cu4 -0.00820 -0.00780 0.00663
Cu5 0.00027 -0.00015 0.00046
Cu6 0.00274 -0.00022 0.00287
Cu7 0.00041 -0.00079 -0.00006
Cu8 -0.00094 0.00111 0.00037
Cu9 -0.00053 -0.00003 -0.00112
Cu10 0.00096 0.00049 -0.00051
Cu11 -0.01938 0.01217 0.01032
Cu12 -0.00008 -0.00003 0.00031
Ga1 -0.02144 0.00140 0.00323
Ga2 0.00336 -0.00109 -0.00160
Ga3 -0.00295 -0.00224 -0.00001
Ga4 -0.00728 0.00315 -0.00221
Ga5 0.00158 -0.00043 -0.00026
Ga6 0.06512 -0.00641 -0.01980
Ga7 -0.00340 0.00678 0.00966
Ga8 0.00023 0.00215 0.00034
Ga9 -0.00021 0.00016 -0.00063
In1 0.00184 0.00236 0.00095
In2 -0.00104 0.00116 0.00094
In3 -0.00278 -0.00102 -0.00042
In4 -0.00092 0.00293 -0.00465
In5 0.00048 -0.00059 -0.00088
In6 -0.00287 -0.00108 -0.00034
In7 0.00221 -0.00157 0.00086
In8 -0.00068 0.00063 0.00008
In9 -0.00075 0.00098 0.00036

Ga6 moved by -0.00302 0.01469 0.00001
Li1 0.00067 -0.00079 -0.00041
Li2 0.00130 0.00017 0.00186
Li3 -0.00076 0.00002 0.00113
Li4 0.00133 -0.00053 -0.00054
Li5 -0.00073 -0.00057 -0.00058
Li6 0.00025 0.00068 -0.00062
Li7 -0.00141 0.00206 0.00142
Li8 0.00019 -0.00047 0.00080
Li9 -0.00043 0.00002 0.00142
C1 0.03593 -0.00009 -0.00971
C2 -0.03625 -0.00062 0.00951
C3 -0.00133 0.00543 0.00449
C4 -0.00029 -0.00347 -0.00547
C5 -0.00007 0.00032 0.00106
C6 -0.00110 -0.00048 0.00108
C7 -0.00531 0.00149 0.00728
C8 0.00654 -0.00329 -0.00983
C9 -0.00086 -0.00043 0.00012
C10 0.00173 0.00109 0.00022
C11 0.00088 -0.00075 -0.00060
C12 0.00089 0.00167 -0.00058
Na1 0.00039 -0.00058 0.00052
Na2 0.00025 0.00029 -0.00131
Na3 0.00005 -0.00026 0.00081
Na4 -0.00075 -0.00167 0.00095
Na5 0.00045 -0.00030 -0.00165
Na6 0.00087 0.00007 -0.00004
Na7 -0.00015 0.00007 -0.00099
Na8 -0.00066 0.00071 -0.00064
Na9 0.00025 -0.00022 0.00038
Cu1 0.00846 0.00456 0.00284
Cu2 0.00069 -0.00128 0.00106
Cu3 -0.00158 0.00026 0.00007
Cu4 0.00426 0.00263 -0.00242
Cu5 0.00003 0.00016 0.00010
Cu6 0.00013 -0.00268 0.00334
Cu7 0.00037 -0.00087 -0.00015
Cu8 0.00016 0.00027 -0.00007
Cu9 -0.00031 0.00221 0.00010
Cu10 -0.00006 -0.00012 0.00023
Cu11 -0.01637 0.00740 0.00912
Cu12 -0.00023 0.00036 0.00049
Ga1 -0.00889 -0.00165 0.00080
Ga2 0.00293 -0.00114 -0.00196
Ga3 -0.00129 0.00069 -0.00046
Ga4 -0.00418 0.00129 0.00011
Ga5 0.00275 0.00163 -0.00234
Ga6 0.01909 -0.05727 -0.02364
Ga7 -0.00664 0.00621 0.01262
Ga8 0.00017 0.00267 -0.00030
Ga9 -0.00042 0.00043 0.00147
In1 0.00274 0.01271 -0.00238
In2 -0.00030 0.00104 0.00079
In3 -0.00235 -0.00073 -0.00028
In4 -0.00274 0.00107 -0.00464
In5 0.00016 -0.00071 -0.00005
In6 -0.00191 0.00159 -0.00065
In7 0.00535 0.01936 0.00517
In8 -0.00212 -0.00081 0.00009
In9 0.00021 0.00113 0.00070

Ga6 moved by 0.00302 -0.01469 -0.00001
Li1 0.00064 -0.00067 -0.00053
Li2 0.00105 0.00044 0.00160
Li3 -0.00069 0.00016 0.00140
Li4 0.00130 -0.00057 -0.00069
Li5 -0.00069 -0.00045 -0.00067
Li6 0.00026 0.00061 -0.00064
Li7 -0.00145 0.00196 0.00153
Li8 0.00018 -0.00051 0.00082
Li9 -0.00040 -0.00001 0.00164
C1 0.03588 -0.00025 -0.00986
C2 -0.03618 -0.00073 0.00939
C3 -0.00117 0.00540 0.00452
C4 -0.00027 -0.00350 -0.00524
C5 -0.00028 0.00054 0.00155
C6 -0.00108 -0.00087 0.00109
C7 -0.00525 0.00137 0.00714
C8 0.00651 -0.00325 -0.00970
C9 -0.00094 -0.00026 0.00053
C10 0.00195 0.00144 -0.00012
C11 0.00075 -0.00066 -0.00057
C12 0.00090 0.00173 -0.00061
Na1 0.00020 0.00020 0.00045
Na2 0.00039 0.00012 -0.00129
Na3 -0.00002 -0.00038 0.00071
Na4 -0.00064 -0.00172 0.00085
Na5 0.00041 -0.00023 -0.00127
Na6 0.00035 0.00023 -0.00053
Na7 -0.00037 0.00015 -0.00127
Na8 -0.00065 0.00069 -0.00083
Na9 0.00014 -0.00037 0.00029
Cu1 -0.00809 -0.00601 -0.00576
Cu2 0.00045 -0.00082 -0.00058
Cu3 -0.00076 0.00042 0.00014
Cu4 -0.00464 -0.00133 0.00175
Cu5 0.00028 0.00122 -0.00195
Cu6 -0.00031 0.00060 -0.00166
Cu7 0.00007 -0.00032 -0.00011
Cu8 -0.00048 0.00099 0.00076
Cu9 0.00055 -0.00148 -0.00160
Cu10 0.00123 -0.00089 0.00063
Cu11 0.01625 -0.00686 -0.00685
Cu12 0.00000 -0.00089 -0.00018
Ga1 0.00677 0.00212 0.00050
Ga2 0.00291 -0.00045 -0.00184
Ga3 -0.00246 -0.00446 -0.00078
Ga4 0.00025 0.00083 0.00210
Ga5 0.00124 -0.00177 0.00045
Ga6 -0.01782 0.05643 0.02363
Ga7 0.00645 -0.00506 -0.00979
Ga8 0.00059 0.00239 0.00040
Ga9 -0.00008 -0.00133 -0.00187
In1 -0.00125 -0.01045 0.00206
In2 -0.00052 0.00027 0.00172
In3 -0.00281 -0.00032 0.00041
In4 0.00315 -0.00066 0.00217
In5 0.00093 -0.00045 -0.00096
In6 0.00087 -0.00347 -0.00090
In7 -0.00352 -0.01816 -0.00188
In8 0.00033 -0.00092 -0.00031
In9 -0.00042 0.00021 0.00042

Ga6 moved by -0.00187 -0.00097 0.01485
Li1 0.00063 -0.00074 -0.00055
Li2 0.00110 0.00031 0.00172
Li3 -0.00061 0.00021 0.00123
Li4 0.00132 -0.00050 -0.00078
Li5 -0.00069 -0.00052 -0.00069
Li6 0.00030 0.00060 -0.00071
Li7 -0.00139 0.00215 0.00139
Li8 0.00016 -0.00051 0.00073
Li9 -0.00051 0.00009 0.00132
C1 0.03592 -0.00010 -0.00994
C2 -0.03615 -0.00070 0.00954
C3 -0.00116 0.00533 0.00465
C4 -0.00028 -0.00339 -0.00515
C5 -0.00030 0.00039 0.00151
C6 -0.00102 -0.00075 0.00106
C7 -0.00542 0.00136 0.00754
C8 0.00659 -0.00330 -0.00972
C9 -0.00095 -0.00023 0.00058
C10 0.00189 0.00124 0.00017
C11 0.00079 -0.00086 -0.00050
C12 0.00093 0.00187 -0.00051
Na1 -0.00016 -0.00038 0.00130
Na2 0.00033 0.00019 -0.00135
Na3 -0.00009 -0.00043 0.00063
Na4 -0.00061 -0.00185 0.00078
Na5 0.00057 -0.00047 -0.00147
Na6 0.00113 0.00020 -0.00014
Na7 -0.00043 0.00032 -0.00168
Na8 -0.00067 0.00075 -0.00092
Na9 0.00014 -0.00066 0.00040
Cu1 0.00617 0.00514 0.00182
Cu2 -0.00054 -0.00059 0.00180
Cu3 -0.00137 0.00024 0.00004
Cu4 -0.00910 -0.00616 0.00566
Cu5 0.00035 -0.00044 -0.00045
Cu6 -0.00151 0.00170 0.03254
Cu7 0.00036 -0.00077 -0.00023
Cu8 -0.00063 0.00107 0.00060
Cu9 -0.00032 0.00124 -0.00109
Cu10 0.00110 -0.00003 0.00039
Cu11 -0.01170 0.00761 0.00447
Cu12 -0.00024 -0.00026 0.00060
Ga1 -0.00852 -0.00012 -0.00246
Ga2 0.00318 -0.00160 -0.00157
Ga3 -0.00210 -0.00162 -0.00015
Ga4 0.00131 0.00005 0.00483
Ga5 0.00152 -0.00114 -0.00056
Ga6 0.02698 -0.01720 -0.07005
Ga7 -0.00689 0.00931 0.01892
Ga8 0.00095 0.00209 0.00055
Ga9 -0.00016 0.00199 0.00014
In1 -0.00013 -0.00183 -0.00033
In2 -0.00065 -0.00007 0.00282
In3 -0.00278 -0.00056 0.00004
In4 0.00262 -0.00071 0.00212
In5 0.00033 0.00068 -0.00004
In6 -0.00095 -0.00212 -0.00114
In7 0.00316 0.00459 -0.00078
In8 -0.00094 -0.00116 0.00006
In9 -0.00087 0.00106 0.00087

Ga6 moved by 0.00187 0.00097 -0.01485
Li1 0.00068 -0.00072 -0.00038
Li2 0.00125 0.00031 0.00174
Li3 -0.00084 -0.00003 0.00130
Li4 0.00130 -0.00060 -0.00045
Li5 -0.00072 -0.00049 -0.00055
Li6 0.00021 0.00069 -0.00055
Li7 -0.00147 0.00187 0.00156
Li8 0.00021 -0.00048 0.00088
Li9 -0.00032 -0.00008 0.00175
C1 0.03590 -0.00024 -0.00963
C2 -0.03629 -0.00065 0.00936
C3 -0.00134 0.00551 0.00437
C4 -0.00029 -0.00358 -0.00556
C5 -0.00004 0.00046 0.00110
C6 -0.00116 -0.00060 0.00111
C7 -0.00514 0.00151 0.00688
C8 0.00646 -0.00324 -0.00981
C9 -0.00084 -0.00046 0.00007
C10 0.00179 0.00129 -0.00007
C11 0.00084 -0.00055 -0.00067
C12 0.00086 0.00154 -0.00067
Na1 0.00077 0.00003 -0.00037
Na2 0.00031 0.00023 -0.00125
Na3 0.00013 -0.00021 0.00089
Na4 -0.00078 -0.00154 0.00103
Na5 0.00029 -0.00006 -0.00146
Na6 0.00008 0.00009 -0.00043
Na7 -0.00008 -0.00010 -0.00058
Na8 -0.00064 0.00065 -0.00055
Na9 0.00026 0.00007 0.00028
Cu1 -0.00602 -0.00666 -0.00498
Cu2 0.00166 -0.00149 -0.00132
Cu3 -0.00096 0.00042 0.00018
Cu4 0.00834 0.00712 -0.00620
Cu5 -0.00006 0.00181 -0.00138
Cu6 0.00127 -0.00359 -0.02836
Cu7 0.00007 -0.00042 -0.00002
Cu8 0.00030 0.00020 0.00006
Cu9 0.00057 -0.00054 -0.00042
Cu10 0.00007 -0.00096 0.00046
Cu11 0.01207 -0.00708 -0.00258
Cu12 0.00001 -0.00026 -0.00027
Ga1 0.00648 0.00057 0.00382
Ga2 0.00267 0.00000 -0.00221
Ga3 -0.00165 -0.00219 -0.00109
Ga4 -0.00514 0.00204 -0.00257
Ga5 0.00248 0.00101 -0.00136
Ga6 -0.02609 0.01672 0.06769
Ga7 0.00693 -0.00864 -0.01628
Ga8 -0.00022 0.00297 -0.00043
Ga9 -0.00034 -0.00285 -0.00055
In1 0.00152 0.00343 0.00014
In2 -0.00019 0.00137 -0.00027
In3 -0.00238 -0.00049 0.00011
In4 -0.00215 0.00112 -0.00448
In5 0.00076 -0.00182 -0.00097
In6 -0.00011 0.00031 -0.00044
In7 -0.00106 -0.00242 0.00428
In8 -0.00085 -0.00057 -0.00027
In9 0.00066 0.00027 0.00023

Ga7 moved by 0.01500 0.00001 -0.00003
Li1 0.00063 -0.00068 -0.00042
Li2 0.00142 0.00028 0.00154
Li3 -0.00080 -0.00012 0.00124
Li4 0.00129 -0.00060 -0.00054
Li5 -0.00070 -0.00046 -0.00073
Li6 0.00025 0.00069 -0.00064
Li7 -0.00156 0.00195 0.00136
Li8 0.00021 -0.00047 0.00080
Li9 -0.00028 -0.00005 0.00147
C1 0.03591 -0.00047 -0.00957
C2 -0.03638 -0.00067 0.00931
C3 -0.00136 0.00542 0.00453
C4 -0.00025 -0.00351 -0.00537
C5 0.00051 0.00037 0.00048
C6 -0.00032 -0.00087 0.00210
C7 -0.00510 0.00167 0.00726
C8 0.00645 -0.00330 -0.00976
C9 -0.00106 -0.00022 0.00012
C10 0.00177 0.00121 0.00013
C11 0.00073 -0.00068 -0.00053
C12 0.00098 0.00165 -0.00053
Na1 -0.00012 0.00122 0.00015
Na2 0.00013 0.00024 -0.00116
Na3 0.00008 -0.00016 0.00068
Na4 -0.00078 -0.00152 0.00077
Na5 0.00015 -0.00009 -0.00146
Na6 0.00552 0.00016 -0.00085
Na7 0.00087 -0.00032 -0.00115
Na8 -0.00063 0.00063 -0.00068
Na9 0.00045 0.00039 0.00071
Cu1 -0.00009 -0.00082 -0.00100
Cu2 0.00078 -0.00138 0.00046
Cu3 -0.00118 0.00082 -0.00007
Cu4 0.00098 0.00077 -0.00095
Cu5 0.00033 0.00081 -0.00092
Cu6 0.00048 -0.00058 0.00165
Cu7 0.00029 -0.00030 -0.00012
Cu8 -0.00020 0.00066 0.00054
Cu9 0.00015 0.00057 -0.00189
Cu10 0.00115 -0.00028 0.00008
Cu11 -0.00108 -0.00112 0.00006
Cu12 0.00016 -0.00035 -0.00005
Ga1 0.01394 0.01507 0.01850
Ga2 0.00264 -0.00026 -0.00172
Ga3 -0.00258 -0.00265 -0.00092
Ga4 -0.00157 0.00116 0.00114
Ga5 0.00163 -0.00072 -0.00029
Ga6 0.00350 -0.00644 -0.00712
Ga7 -0.04504 -0.02112 0.00108
Ga8 0.00063 0.00233 -0.00129
Ga9 -0.00025 -0.00057 -0.00029
In1 0.00112 0.00099 -0.00007
In2 0.00004 0.00069 0.00114
In3 -0.00241 -0.00040 0.00041
In4 0.00230 0.00231 -0.00118
In5 0.00054 -0.00091 0.00015
In6 0.00046 -0.00665 0.00540
In7 0.01367 0.01569 -0.01215
In8 0.00148 0.00014 -0.00027
In9 0.00013 0.00085 0.00029

Ga7 moved by -0.01500 -0.00001 0.00003
Li1 0.00069 -0.00079 -0.00051
Li2 0.00093 0.00033 0.00193
Li3 -0.00065 0.00029 0.00129
Li4 0.00133 -0.00049 -0.00069
Li5 -0.00072 -0.00056 -0.00051
Li6 0.00026 0.00060 -0.00062
Li7 -0.00129 0.00208 0.00158
Li8 0.00016 -0.00051 0.00082
Li9 -0.00056 0.00007 0.00160
C1 0.03591 0.00013 -0.01000
C2 -0.03605 -0.00068 0.00959
C3 -0.00115 0.00542 0.00449
C4 -0.00031 -0.00346 -0.00535
C5 -0.00086 0.00048 0.00211
C6 -0.00187 -0.00048 0.00004
C7 -0.00547 0.00120 0.00716
C8 0.00660 -0.00324 -0.00977
C9 -0.00075 -0.00047 0.00054
C10 0.00191 0.00132 -0.00002
C11 0.00090 -0.00073 -0.00063
C12 0.00081 0.00176 -0.00065
Na1 0.00068 -0.00166 0.00084
Na2 0.00051 0.00018 -0.00144
Na3 -0.00004 -0.00049 0.00084
Na4 -0.00061 -0.00187 0.00104
Na5 0.00071 -0.00045 -0.00146
Na6 -0.00425 0.00013 0.00011
Na7 -0.00139 0.00054 -0.00106
Na8 -0.00068 0.00078 -0.00079
Na9 -0.00005 -0.00096 -0.00002
Cu1 0.00018 -0.00075 -0.00212
Cu2 0.00034 -0.00070 0.00001
Cu3 -0.00115 -0.00016 0.00028
Cu4 -0.00129 0.00051 0.00027
Cu5 -0.00004 0.00063 -0.00099
Cu6 -0.00064 -0.00146 0.00024
Cu7 0.00015 -0.00089 -0.00014
Cu8 -0.00012 0.00060 0.00012
Cu9 0.00011 0.00013 0.00039
Cu10 0.00003 -0.00072 0.00078
Cu11 0.00176 0.00149 0.00183
Cu12 -0.00038 -0.00017 0.00038
Ga1 -0.01558 -0.01406 -0.01648
Ga2 0.00321 -0.00132 -0.00208
Ga3 -0.00120 -0.00115 -0.00030
Ga4 -0.00234 0.00094 0.00108
Ga5 0.00236 0.00059 -0.00165
Ga6 -0.00284 0.00564 0.00688
Ga7 0.04442 0.02236 0.00073
Ga8 0.00012 0.00275 0.00139
Ga9 -0.00025 -0.00031 -0.00012
In1 0.00027 0.00062 -0.00014
In2 -0.00087 0.00061 0.00139
In3 -0.00276 -0.00065 -0.00030
In4 -0.00173 -0.00194 -0.00116
In5 0.00056 -0.00024 -0.00116
In6 -0.00151 0.00471 -0.00680
In7 -0.01187 -0.01411 0.01617
In8 -0.00330 -0.00189 0.00005
In9 -0.00034 0.00048 0.00083

Ga7 moved by -0.00302 0.01469 0.00001
Li1 0.00056 -0.00062 -0.00027
Li2 0.00112 0.00039 0.00176
Li3 -0.00070 0.00011 0.00124
Li4 0.00143 -0.00043 -0.00078
Li5 -0.00060 -0.00043 -0.00033
Li6 0.00051 0.00032 -0.00054
Li7 -0.00142 0.00205 0.00144
Li8 -0.00004 -0.00071 0.00089
Li9 -0.00040 0.00003 0.00170
C1 0.03590 0.00074 -0.01072
C2 -0.03614 -0.00031 0.00908
C3 -0.00124 0.00531 0.00454
C4 -0.00029 -0.00357 -0.00540
C5 -0.00048 0.00015 0.00196
C6 -0.00147 -0.00083 0.00037
C7 -0.00528 0.00145 0.00717
C8 0.00646 -0.00316 -0.00976
C9 -0.00105 0.00007 0.00163
C10 0.00204 0.00169 -0.00002
C11 0.00074 -0.00061 -0.00069
C12 0.00097 0.00173 -0.00074
Na1 0.00101 0.00862 -0.00473
Na2 0.00040 -0.00015 -0.00150
Na3 -0.00002 -0.00042 0.00081
Na4 -0.00069 -0.00178 0.00099
Na5 0.00060 -0.00067 -0.00124
Na6 0.00055 0.00060 -0.00006
Na7 -0.00086 0.00170 -0.00058
Na8 -0.00074 0.00082 -0.00083
Na9 0.00045 0.00307 0.00279
Cu1 0.00020 -0.00001 -0.00036
Cu2 0.00046 -0.00101 0.00063
Cu3 -0.00039 0.00029 0.00037
Cu4 -0.00071 0.00059 -0.00044
Cu5 0.00025 0.00062 -0.00171
Cu6 -0.00025 -0.00041 -0.00052
Cu7 0.00037 -0.00032 -0.00014
Cu8 0.00009 0.00114 -0.00044
Cu9 0.00070 -0.00053 0.00045
Cu10 0.00061 -0.00012 0.00160
Cu11 0.00013 -0.00007 -0.00051
Cu12 -0.00014 -0.00023 0.00064
Ga1 0.01095 0.00537 0.01091
Ga2 0.00311 -0.00064 -0.00198
Ga3 -0.00301 -0.00227 -0.00052
Ga4 -0.00195 0.00136 0.00096
Ga5 0.00150 0.00032 -0.00040
Ga6 -0.00650 0.00522 0.00982
Ga7 -0.01245 -0.04209 -0.00052
Ga8 0.00019 0.00233 0.00026
Ga9 -0.00047 -0.00008 -0.00022
In1 0.00078 0.00181 0.00048
In2 -0.00016 0.00073 0.00104
In3 -0.00240 -0.00064 -0.00021
In4 0.00134 0.00159 -0.00235
In5 0.00023 -0.00041 -0.00053
In6 -0.00486 0.00411 -0.00790
In7 0.01146 0.00698 -0.00747
In8 -0.00024 0.00065 0.00039
In9 -0.00021 0.00055 0.00032

Ga7 moved by 0.00302 -0.01469 -0.00001
Li1 0.00075 -0.00084 -0.00066
Li2 0.00123 0.00022 0.00171
Li3 -0.00075 0.00007 0.00129
Li4 0.00119 -0.00067 -0.00046
Li5 -0.00081 -0.00058 -0.00091
Li6 0.00000 0.00097 -0.00072
Li7 -0.00144 0.00198 0.00150
Li8 0.00041 -0.00028 0.00072
Li9 -0.00043 -0.00002 0.00137
C1 0.03592 -0.00107 -0.00886
C2 -0.03629 -0.00104 0.00982
C3 -0.00127 0.00553 0.00448
C4 -0.00027 -0.00340 -0.00531
C5 0.00013 0.00070 0.00065
C6 -0.00071 -0.00052 0.00180
C7 -0.00529 0.00142 0.00726
C8 0.00659 -0.00338 -0.00978
C9 -0.00075 -0.00075 -0.00098
C10 0.00163 0.00084 0.00012
C11 0.00090 -0.00079 -0.00048
C12 0.00082 0.00167 -0.00045
Na1 -0.00037 -0.00859 0.00549
Na2 0.00024 0.00056 -0.00110
Na3 0.00005 -0.00022 0.00071
Na4 -0.00070 -0.00162 0.00081
Na5 0.00026 0.00014 -0.00168
Na6 0.00068 -0.00029 -0.00049
Na7 0.00034 -0.00147 -0.00164
Na8 -0.00058 0.00058 -0.00064
Na9 -0.00009 -0.00390 -0.00222
Cu1 -0.00010 -0.00154 -0.00271
Cu2 0.00067 -0.00108 -0.00017
Cu3 -0.00194 0.00037 -0.00015
Cu4 0.00040 0.00068 -0.00031
Cu5 0.00003 0.00083 -0.00020
Cu6 0.00009 -0.00162 0.00239
Cu7 0.00007 -0.00087 -0.00011
Cu8 -0.00043 0.00013 0.00113
Cu9 -0.00045 0.00123 -0.00196
Cu10 0.00056 -0.00088 -0.00076
Cu11 0.00055 0.00044 0.00240
Cu12 -0.00009 -0.00029 -0.00031
Ga1 -0.01286 -0.00500 -0.00951
Ga2 0.00273 -0.00095 -0.00182
Ga3 -0.00075 -0.00153 -0.00069
Ga4 -0.00195 0.00073 0.00126
Ga5 0.00248 -0.00046 -0.00154
Ga6 0.00693 -0.00598 -0.00981
Ga7 0.01209 0.04319 0.00307
Ga8 0.00056 0.00275 -0.00016
Ga9 -0.00003 -0.00082 -0.00019
In1 0.00059 -0.00019 -0.00069
In2 -0.00067 0.00057 0.00149
In3 -0.00276 -0.00041 0.00033
In4 -0.00077 -0.00124 0.00002
In5 0.00087 -0.00075 -0.00048
In6 0.00397 -0.00606 0.00667
In7 -0.00956 -0.00490 0.01110
In8 -0.00158 -0.00239 -0.00062
In9 0.00000 0.00078 0.00079

Ga7 moved by -0.00187 -0.00097 0.01485
Li1 0.00067 -0.00060 -0.00079
Li2 0.00133 0.00024 0.00164
Li3 -0.00066 0.00004 0.00105
Li4 0.00128 -0.00063 -0.00088
Li5 -0.00075 -0.00036 -0.00094
Li6 0.00024 0.00063 -0.00082
Li7 -0.00113 0.00200 0.00118
Li8 0.00024 -0.00051 0.00064
Li9 -0.00069 0.00013 0.00134
C1 0.03590 -0.00072 -0.00948
C2 -0.03623 -0.00091 0.00964
C3 -0.00143 0.00548 0.00476
C4 -0.00025 -0.00353 -0.00495
C5 -0.00059 0.00076 0.00182
C6 -0.00081 -0.00090 0.00159
C7 -0.00545 0.00140 0.00738
C8 0.00661 -0.00323 -0.00956
C9 -0.00106 0.00005 0.00078
C10 0.00200 0.00143 0.00001
C11 0.00100 -0.00077 -0.00018
C12 0.00078 0.00156 -0.00028
Na1 0.00003 -0.00558 0.00210
Na2 0.00037 0.00005 -0.00109
Na3 -0.00005 -0.00020 0.00060
Na4 -0.00073 -0.00159 0.00065
Na5 0.00034 -0.00004 -0.00131
Na6 -0.00079 0.00011 0.00117
Na7 -0.00037 0.00021 0.00716
Na8 -0.00061 0.00059 -0.00096
Na9 0.00057 0.00218 0.00146
Cu1 0.00016 0.00004 -0.00096
Cu2 0.00061 -0.00073 0.00079
Cu3 -0.00093 -0.00007 0.00004
Cu4 -0.00017 0.00068 0.00123
Cu5 -0.00017 0.00021 0.00127
Cu6 -0.00028 -0.00103 0.00053
Cu7 0.00003 -0.00058 -0.00028
Cu8 -0.00005 0.00013 0.00121
Cu9 -0.00042 0.00083 -0.00151
Cu10 -0.00002 -0.00052 -0.00062
Cu11 -0.00003 -0.00062 0.00075
Cu12 0.00002 -0.00022 0.00043
Ga1 0.01512 0.01155 0.01436
Ga2 0.00256 -0.00101 -0.00082
Ga3 -0.00138 -0.00225 -0.00054
Ga4 -0.00179 0.00219 0.00316
Ga5 0.00245 0.00060 -0.00145
Ga6 -0.00787 0.00998 0.01768
Ga7 0.00699 0.00471 -0.07614
Ga8 0.00018 0.00287 -0.00059
Ga9 -0.00001 0.00005 -0.00013
In1 0.00044 0.00059 -0.00020
In2 -0.00029 0.00060 0.00188
In3 -0.00186 -0.00084 -0.00031
In4 -0.00057 0.00102 -0.00085
In5 0.00027 -0.00073 -0.00007
In6 0.00560 -0.00865 0.00882
In7 -0.01764 -0.01586 0.01660
In8 -0.00088 -0.00095 0.00047
In9 0.00013 0.00072 0.00138

Ga7 moved by 0.00187 0.00097 -0.01485
Li1 0.00064 -0.00086 -0.00015
Li2 0.00103 0.00037 0.00181
Li3 -0.00080 0.00013 0.00147
Li4 0.00135 -0.00047 -0.00036
Li5 -0.00067 -0.00065 -0.00032
Li6 0.00028 0.00066 -0.00044
Li7 -0.00172 0.00202 0.00176
Li8 0.00013 -0.00048 0.00098
Li9 -0.00015 -0.00011 0.00172
C1 0.03591 0.00037 -0.01010
C2 -0.03619 -0.00044 0.00925
C3 -0.00107 0.00535 0.00427
C4 -0.00032 -0.00345 -0.00575
C5 0.00022 0.00009 0.00080
C6 -0.00135 -0.00045 0.00059
C7 -0.00512 0.00146 0.00705
C8 0.00644 -0.00330 -0.00997
C9 -0.00074 -0.00072 -0.00011
C10 0.00168 0.00111 0.00009
C11 0.00064 -0.00063 -0.00098
C12 0.00101 0.00184 -0.00090
Na1 0.00056 0.00533 -0.00110
Na2 0.00028 0.00036 -0.00149
Na3 0.00008 -0.00044 0.00091
Na4 -0.00066 -0.00180 0.00115
Na5 0.00052 -0.00048 -0.00160
Na6 0.00207 0.00019 -0.00171
Na7 -0.00017 -0.00001 -0.00995
Na8 -0.00070 0.00081 -0.00051
Na9 -0.00018 -0.00285 -0.00075
Cu1 -0.00007 -0.00158 -0.00215
Cu2 0.00052 -0.00137 -0.00033
Cu3 -0.00139 0.00072 0.00015
Cu4 -0.00015 0.00060 -0.00195
Cu5 0.00046 0.00123 -0.00317
Cu6 0.00010 -0.00100 0.00139
Cu7 0.00041 -0.00061 0.00003
Cu8 -0.00027 0.00112 -0.00055
Cu9 0.00066 -0.00013 -0.00001
Cu10 0.00118 -0.00048 0.00149
Cu11 0.00072 0.00096 0.00111
Cu12 -0.00025 -0.00030 -0.00011
Ga1 -0.01686 -0.01089 -0.01310
Ga2 0.00328 -0.00060 -0.00294
Ga3 -0.00238 -0.00155 -0.00069
Ga4 -0.00215 -0.00009 -0.00092
Ga5 0.00152 -0.00073 -0.00046
Ga6 0.00812 -0.01029 -0.01740
Ga7 -0.00705 -0.00346 0.07874
Ga8 0.00059 0.00224 0.00064
Ga9 -0.00046 -0.00092 -0.00028
In1 0.00096 0.00105 0.00000
In2 -0.00053 0.00070 0.00066
In3 -0.00331 -0.00022 0.00043
In4 0.00114 -0.00064 -0.00152
In5 0.00081 -0.00042 -0.00094
In6 -0.00640 0.00654 -0.01012
In7 0.01911 0.01736 -0.01292
In8 -0.00095 -0.00079 -0.00069
In9 -0.00033 0.00061 -0.00025

Ga8 moved by 0.01500 0.00001 -0.00003
Li1 0.00062 -0.00072 -0.00046
Li2 0.01135 -0.00447 0.00850
Li3 0.00028 0.00358 -0.00120
Li4 0.00115 -0.00044 -0.00056
Li5 -0.00070 -0.00049 -0.00073
Li6 0.00018 0.00056 -0.00067
Li7 -0.00117 0.00175 0.00143
Li8 0.00028 -0.00058 0.00081
Li9 -0.00066 -0.00020 0.00145
C1 0.03590 -0.00011 -0.00976
C2 -0.03620 -0.00059 0.00946
C3 0.00092 0.00439 0.00446
C4 -0.00034 -0.00283 -0.00486
C5 -0.00013 0.00031 0.00129
C6 -0.00105 -0.00070 0.00110
C7 -0.00528 0.00190 0.00712
C8 0.00657 -0.00312 -0.00983
C9 -0.00088 -0.00038 0.00036
C10 0.00179 0.00133 0.00011
C11 0.00075 -0.00066 -0.00022
C12 0.00083 0.00169 -0.00047
Na1 0.00032 -0.00022 0.00047
Na2 0.00031 0.00023 -0.00132
Na3 0.00167 0.00383 0.00447
Na4 0.00421 -0.00493 -0.00465
Na5 0.00044 -0.00031 -0.00149
Na6 0.00054 0.00017 -0.00033
Na7 -0.00022 0.00015 -0.00118
Na8 -0.00035 0.00070 -0.00070
Na9 0.00021 -0.00030 0.00029
Cu1 0.00032 -0.00063 -0.00144
Cu2 0.00164 -0.00035 -0.00065
Cu3 -0.00123 -0.00065 -0.00057
Cu4 0.00035 0.00074 -0.00135
Cu5 -0.00015 0.00068 0.00158
Cu6 -0.00157 -0.00196 0.00150
Cu7 -0.00178 -0.00761 -0.00380
Cu8 0.00013 0.00058 0.00047
Cu9 -0.00034 0.00028 -0.00072
Cu10 0.00053 -0.00101 0.00188
Cu11 0.00008 0.00015 0.00038
Cu12 -0.00004 0.00096 -0.00113
Ga1 -0.00079 0.00043 0.00034
Ga2 0.00563 -0.01470 0.00564
Ga3 -0.00170 -0.00235 -0.00071
Ga4 -0.00186 0.00128 0.00196
Ga5 0.00209 -0.00073 -0.00297
Ga6 0.00048 -0.00063 0.00040
Ga7 0.00003 0.00051 0.00149
Ga8 -0.06444 0.00254 -0.00672
Ga9 0.00003 -0.00006 -0.00014
In1 0.00080 0.00042 -0.00048
In2 0.01936 0.01295 -0.00946
In3 -0.00143 0.00019 -0.00064
In4 -0.00006 0.00027 -0.00129
In5 0.02213 0.00971 0.01123
In6 -0.00034 -0.00121 -0.00056
In7 0.00176 0.00102 0.00160
In8 -0.00102 -0.00125 -0.00013
In9 0.00004 0.00088 0.00121

Ga8 moved by -0.01500 -0.00001 0.00003
Li1 0.00069 -0.00074 -0.00047
Li2 -0.00855 0.00483 -0.00471
Li3 -0.00167 -0.00338 0.00372
Li4 0.00147 -0.00066 -0.00068
Li5 -0.00072 -0.00052 -0.00052
Li6 0.00034 0.00073 -0.00060
Li7 -0.00169 0.00228 0.00151
Li8 0.00009 -0.00040 0.00081
Li9 -0.00017 0.00021 0.00162
C1 0.03591 -0.00023 -0.00982
C2 -0.03624 -0.00075 0.00944
C3 -0.00343 0.00643 0.00454
C4 -0.00022 -0.00413 -0.00584
C5 -0.00022 0.00054 0.00132
C6 -0.00113 -0.00065 0.00106
C7 -0.00529 0.00096 0.00731
C8 0.00648 -0.00342 -0.00970
C9 -0.00092 -0.00031 0.00030
C10 0.00189 0.00120 0.00000
C11 0.00088 -0.00074 -0.00094
C12 0.00096 0.00171 -0.00072
Na1 0.00027 -0.00015 0.00050
Na2 0.00033 0.00018 -0.00128
Na3 -0.00166 -0.00441 -0.00290
Na4 -0.00569 0.00168 0.00663
Na5 0.00042 -0.00022 -0.00143
Na6 0.00068 0.00014 -0.00023
Na7 -0.00030 0.00007 -0.00108
Na8 -0.00096 0.00069 -0.00077
Na9 0.00019 -0.00030 0.00040
Cu1 -0.00023 -0.00093 -0.00167
Cu2 -0.00053 -0.00175 0.00112
Cu3 -0.00108 0.00132 0.00077
Cu4 -0.00065 0.00053 0.00062
Cu5 0.00043 0.00076 -0.00349
Cu6 0.00141 -0.00011 0.00040
Cu7 0.00213 0.00645 0.00359
Cu8 -0.00048 0.00068 0.00021
Cu9 0.00059 0.00043 -0.00081
Cu10 0.00064 0.00000 -0.00092
Cu11 0.00060 0.00019 0.00150
Cu12 -0.00019 -0.00147 0.00145
Ga1 -0.00130 0.00000 0.00095
Ga2 0.00031 0.01322 -0.00946
Ga3 -0.00207 -0.00147 -0.00050
Ga4 -0.00205 0.00083 0.00025
Ga5 0.00188 0.00058 0.00104
Ga6 0.00019 -0.00027 -0.00079
Ga7 -0.00048 0.00078 0.00184
Ga8 0.06483 0.00237 0.00741
Ga9 -0.00051 -0.00081 -0.00027
In1 0.00059 0.00121 0.00026
In2 -0.01943 -0.01099 0.01136
In3 -0.00372 -0.00120 0.00076
In4 0.00062 0.00009 -0.00103
In5 -0.02182 -0.01149 -0.01292
In6 -0.00072 -0.00062 -0.00099
In7 0.00034 0.00107 0.00187
In8 -0.00079 -0.00049 -0.00008
In9 -0.00028 0.00045 -0.00010

Ga8 moved by -0.00302 0.01469 0.00001
Li1 0.00071 -0.00074 -0.00058
Li2 -0.00631 0.00388 -0.00240
Li3 0.00277 0.01236 -0.00388
Li4 0.00125 -0.00043 -0.00053
Li5 -0.00073 -0.00053 -0.00073
Li6 0.00014 0.00059 -0.00058
Li7 -0.00152 0.00215 0.00148
Li8 0.00031 -0.00062 0.00085
Li9 -0.00041 -0.00020 0.00181
C1 0.03592 -0.00019 -0.00976
C2 -0.03620 -0.00066 0.00949
C3 -0.00111 0.00523 0.00474
C4 -0.00014 -0.00362 -0.00538
C5 -0.00018 0.00042 0.00129
C6 -0.00110 -0.00064 0.00117
C7 -0.00557 0.00180 0.00706
C8 0.00666 -0.00315 -0.00995
C9 -0.00088 -0.00035 0.00025
C10 0.00181 0.00128 -0.00002
C11 0.00107 -0.00044 -0.00068
C12 0.00054 0.00208 -0.00041
Na1 0.00026 -0.00012 0.00068
Na2 0.00032 0.00022 -0.00114
Na3 0.00394 0.00443 0.00686
Na4 -0.00500 0.00112 0.00624
Na5 0.00044 -0.00021 -0.00151
Na6 0.00061 0.00005 -0.00023
Na7 -0.00026 0.00006 -0.00113
Na8 -0.00060 0.00093 -0.00044
Na9 0.00018 -0.00026 0.00042
Cu1 -0.00035 -0.00043 -0.00173
Cu2 0.00001 0.00031 0.00049
Cu3 -0.00222 0.00069 -0.00061
Cu4 -0.00010 0.00110 -0.00079
Cu5 -0.00044 0.00151 -0.00155
Cu6 -0.00088 -0.00173 0.00196
Cu7 -0.00735 0.02280 0.01285
Cu8 -0.00008 0.00042 0.00136
Cu9 0.00039 0.00046 0.00029
Cu10 0.00024 -0.00176 0.00029
Cu11 0.00030 -0.00017 0.00123
Cu12 0.00005 -0.00181 0.00265
Ga1 -0.00129 0.00063 -0.00012
Ga2 -0.01192 0.03953 -0.01796
Ga3 -0.00210 -0.00120 -0.00044
Ga4 -0.00182 0.00197 -0.00022
Ga5 0.00234 0.00037 -0.00033
Ga6 0.00068 -0.00020 -0.00069
Ga7 -0.00048 0.00042 0.00197
Ga8 0.01377 -0.09381 -0.00070
Ga9 0.00014 0.00095 0.00073
In1 0.00055 0.00112 -0.00051
In2 0.00772 0.00139 -0.00321
In3 -0.00280 0.00134 -0.00064
In4 0.00024 0.00023 -0.00099
In5 0.00818 0.00009 0.00304
In6 -0.00084 -0.00019 -0.00083
In7 0.00128 0.00118 0.00169
In8 -0.00088 -0.00107 -0.00047
In9 0.00077 0.00136 0.00005

Ga8 moved by 0.00302 -0.01469 -0.00001
Li1 0.00061 -0.00072 -0.00036
Li2 0.00884 -0.00324 0.00598
Li3 -0.00447 -0.01269 0.00667
Li4 0.00137 -0.00066 -0.00070
Li5 -0.00069 -0.00049 -0.00052
Li6 0.00037 0.00069 -0.00069
Li7 -0.00132 0.00187 0.00146
Li8 0.00006 -0.00037 0.00077
Li9 -0.00042 0.00022 0.00126
C1 0.03590 -0.00015 -0.00982
C2 -0.03623 -0.00069 0.00941
C3 -0.00139 0.00561 0.00428
C4 -0.00042 -0.00335 -0.00533
C5 -0.00017 0.00043 0.00133
C6 -0.00108 -0.00071 0.00100
C7 -0.00500 0.00106 0.00736
C8 0.00639 -0.00339 -0.00958
C9 -0.00092 -0.00034 0.00041
C10 0.00187 0.00126 0.00012
C11 0.00057 -0.00097 -0.00049
C12 0.00125 0.00133 -0.00077
Na1 0.00033 -0.00026 0.00029
Na2 0.00033 0.00019 -0.00147
Na3 -0.00380 -0.00501 -0.00520
Na4 0.00353 -0.00450 -0.00432
Na5 0.00042 -0.00032 -0.00141
Na6 0.00061 0.00025 -0.00033
Na7 -0.00026 0.00016 -0.00113
Na8 -0.00072 0.00047 -0.00104
Na9 0.00022 -0.00035 0.00026
Cu1 0.00045 -0.00112 -0.00138
Cu2 0.00111 -0.00238 -0.00004
Cu3 -0.00008 -0.00006 0.00079
Cu4 -0.00021 0.00017 0.00008
Cu5 0.00072 -0.00007 -0.00037
Cu6 0.00070 -0.00031 -0.00007
Cu7 0.00822 -0.02549 -0.01434
Cu8 -0.00025 0.00086 -0.00067
Cu9 -0.00015 0.00025 -0.00181
Cu10 0.00092 0.00075 0.00067
Cu11 0.00039 0.00052 0.00063
Cu12 -0.00027 0.00125 -0.00235
Ga1 -0.00078 -0.00020 0.00141
Ga2 0.01686 -0.03876 0.01315
Ga3 -0.00167 -0.00262 -0.00076
Ga4 -0.00210 0.00013 0.00241
Ga5 0.00165 -0.00049 -0.00160
Ga6 -0.00002 -0.00070 0.00030
Ga7 0.00004 0.00087 0.00136
Ga8 -0.01255 0.09835 0.00229
Ga9 -0.00064 -0.00182 -0.00118
In1 0.00083 0.00050 0.00030
In2 -0.00853 -0.00017 0.00575
In3 -0.00234 -0.00239 0.00076
In4 0.00031 0.00013 -0.00134
In5 -0.00704 -0.00111 -0.00398
In6 -0.00023 -0.00163 -0.00074
In7 0.00082 0.00091 0.00179
In8 -0.00093 -0.00067 0.00027
In9 -0.00099 -0.00003 0.00110

Ga8 moved by -0.00187 -0.00097 0.01485
Li1 0.00057 -0.00125 -0.00102
Li2 0.00656 -0.00088 0.00560
Li3 -0.00278 -0.00612 0.00466
Li4 0.00145 -0.00005 -0.00133
Li5 -0.00060 -0.00106 -0.00106
Li6 0.00036 0.00069 -0.00077
Li7 -0.00149 0.00226 0.00224
Li8 0.00013 -0.00043 0.00062
Li9 -0.00021 0.00038 0.00257
C1 0.03592 0.00007 -0.00923
C2 -0.03635 -0.00056 0.00977
C3 0.00076 0.00471 0.00532
C4 -0.00045 -0.00262 -0.00453
C5 -0.00008 0.00036 0.00207
C6 -0.00131 -0.00048 0.00165
C7 -0.00579 -0.00028 0.00738
C8 0.00662 -0.00396 -0.00967
C9 -0.00091 -0.00056 0.00092
C10 0.00191 0.00120 0.00038
C11 0.00063 -0.00069 -0.00084
C12 0.00084 0.00343 0.00004
Na1 0.00034 -0.00032 -0.00008
Na2 0.00038 0.00028 -0.00182
Na3 0.00242 0.00392 0.00617
Na4 -0.00565 0.00126 0.00741
Na5 0.00036 -0.00036 -0.00200
Na6 0.00081 0.00014 -0.00093
Na7 -0.00035 0.00025 -0.00176
Na8 -0.00117 0.00167 -0.00256
Na9 0.00004 -0.00023 -0.00009
Cu1 0.00009 -0.00076 -0.00169
Cu2 0.00058 -0.00180 0.00042
Cu3 -0.00128 0.00085 0.00058
Cu4 -0.00082 0.00033 0.00106
Cu5 0.00097 0.00031 -0.00113
Cu6 0.00035 -0.00087 0.00090
Cu7 -0.00435 0.01667 0.00847
Cu8 -0.00008 0.00071 0.00137
Cu9 0.00030 0.00066 -0.00053
Cu10 0.00189 -0.00085 0.02006
Cu11 0.00041 0.00045 0.00101
Cu12 -0.00017 0.00060 0.00028
Ga1 -0.00061 -0.00059 0.00209
Ga2 0.01043 -0.01693 0.00148
Ga3 -0.00160 -0.00148 -0.00027
Ga4 -0.00183 -0.00114 0.00199
Ga5 0.00123 0.00011 0.00138
Ga6 0.00000 -0.00085 0.00018
Ga7 -0.00156 0.00061 0.00091
Ga8 0.00118 0.00598 -0.06855
Ga9 -0.00031 0.00035 -0.00005
In1 0.00027 0.00114 0.00064
In2 -0.01914 -0.01034 0.00972
In3 -0.00310 0.00024 -0.00152
In4 -0.00004 0.00040 -0.00092
In5 0.01425 0.00532 0.00381
In6 -0.00106 -0.00051 -0.00187
In7 0.00151 0.00080 0.00223
In8 -0.00034 -0.00065 -0.00080
In9 -0.00013 0.00046 -0.00053

Ga8 moved by 0.00187 0.00097 -0.01485
Li1 0.00075 -0.00020 0.00009
Li2 -0.00406 0.00142 -0.00223
Li3 0.00127 0.00607 -0.00219
Li4 0.00118 -0.00105 0.00011
Li5 -0.00082 0.00005 -0.00017
Li6 0.00015 0.00060 -0.00049
Li7 -0.00136 0.00177 0.00069
Li8 0.00024 -0.00056 0.00100
Li9 -0.00063 -0.00037 0.00049
C1 0.03589 -0.00041 -0.01035
C2 -0.03608 -0.00079 0.00913
C3 -0.00332 0.00613 0.00367
C4 -0.00011 -0.00436 -0.00618
C5 -0.00027 0.00049 0.00053
C6 -0.00086 -0.00088 0.00050
C7 -0.00477 0.00317 0.00703
C8 0.00643 -0.00257 -0.00986
C9 -0.00089 -0.00013 -0.00027
C10 0.00178 0.00134 -0.00028
C11 0.00101 -0.00071 -0.00033
C12 0.00095 -0.00004 -0.00123
Na1 0.00025 -0.00005 0.00105
Na2 0.00027 0.00013 -0.00076
Na3 -0.00227 -0.00436 -0.00461
Na4 0.00401 -0.00445 -0.00548
Na5 0.00050 -0.00017 -0.00091
Na6 0.00042 0.00017 0.00037
Na7 -0.00018 -0.00003 -0.00050
Na8 -0.00014 -0.00028 0.00111
Na9 0.00035 -0.00037 0.00078
Cu1 0.00000 -0.00079 -0.00142
Cu2 0.00055 -0.00029 0.00004
Cu3 -0.00104 -0.00019 -0.00038
Cu4 0.00051 0.00095 -0.00178
Cu5 -0.00069 0.00112 -0.00075
Cu6 -0.00052 -0.00118 0.00097
Cu7 0.00488 -0.01843 -0.00877
Cu8 -0.00023 0.00055 -0.00070
Cu9 -0.00007 0.00003 -0.00096
Cu10 -0.00088 -0.00014 -0.02073
Cu11 0.00028 -0.00011 0.00088
Cu12 -0.00006 -0.00115 0.00003
Ga1 -0.00149 0.00099 -0.00079
Ga2 -0.00467 0.01555 -0.00506
Ga3 -0.00217 -0.00234 -0.00095
Ga4 -0.00207 0.00329 0.00022
Ga5 0.00277 -0.00025 -0.00336
Ga6 0.00067 -0.00003 -0.00058
Ga7 0.00112 0.00067 0.00247
Ga8 -0.00067 -0.00088 0.06986
Ga9 -0.00017 -0.00122 -0.00036
In1 0.00115 0.00050 -0.00085
In2 0.01881 0.01195 -0.00719
In3 -0.00207 -0.00130 0.00165
In4 0.00059 -0.00005 -0.00143
In5 -0.01321 -0.00655 -0.00465
In6 0.00000 -0.00132 0.00023
In7 0.00058 0.00128 0.00125
In8 -0.00147 -0.00109 0.00055
In9 -0.00009 0.00088 0.00168

Ga9 moved by 0.01500 0.00001 -0.00003
Li1 0.00066 -0.00071 -0.00047
Li2 0.00116 0.00015 0.00172
Li3 -0.00068 -0.00004 0.00145
Li4 0.00130 -0.00056 -0.00063
Li5 -0.00072 -0.00048 -0.00062
Li6 0.00025 0.00063 -0.00064
Li7 -0.00138 0.00206 0.00181
Li8 0.00019 -0.00049 0.00079
Li9 -0.00052 0.00020 0.00159
C1 0.03593 -0.00021 -0.00983
C2 -0.03618 -0.00068 0.00944
C3 -0.00133 0.00549 0.00448
C4 -0.00027 -0.00348 -0.00534
C5 -0.00019 0.00038 0.00134
C6 -0.00103 -0.00073 0.00107
C7 -0.00543 0.00141 0.00719
C8 0.00658 -0.00325 -0.00971
C9 -0.00093 -0.00031 0.00034
C10 0.00182 0.00131 0.00005
C11 0.00102 -0.00073 -0.00070
C12 0.00087 0.00162 -0.00059
Na1 0.00029 -0.00013 0.00037
Na2 0.00027 0.00018 -0.00134
Na3 0.00011 -0.00030 0.00086
Na4 -0.00066 -0.00166 0.00083
Na5 0.00046 -0.00027 -0.00143
Na6 0.00057 0.00021 -0.00033
Na7 -0.00026 0.00010 -0.00119
Na8 -0.00062 0.00066 -0.00072
Na9 0.00025 -0.00035 0.00031
Cu1 0.00346 -0.00254 -0.00287
Cu2 0.00921 0.00753 -0.00258
Cu3 0.03975 -0.00871 0.00412
Cu4 0.00047 0.00108 0.00001
Cu5 0.00010 0.00032 -0.00103
Cu6 -0.00298 -0.01144 -0.00038
Cu7 0.00106 0.00007 0.00133
Cu8 0.00027 -0.00630 0.00505
Cu9 0.01943 0.02073 -0.01681
Cu10 0.00139 0.00025 0.00035
Cu11 0.00346 0.00428 0.00673
Cu12 0.03157 -0.01467 0.01447
Ga1 -0.00076 0.00028 0.00096
Ga2 0.00192 -0.00180 -0.00071
Ga3 0.00060 -0.00191 0.00090
Ga4 -0.00012 0.00089 0.00029
Ga5 0.00437 -0.00133 -0.00035
Ga6 0.00030 -0.00063 -0.00011
Ga7 -0.00022 0.00041 0.00188
Ga8 0.00064 0.00299 0.00005
Ga9 -0.11502 0.01610 -0.00541
In1 -0.00025 0.00082 -0.00187
In2 0.00042 0.00168 0.00088
In3 -0.00390 -0.00160 0.00130
In4 0.00089 0.00001 -0.00157
In5 -0.00127 -0.00662 -0.00386
In6 -0.00034 -0.00048 -0.00096
In7 0.00118 0.00117 0.00134
In8 -0.00074 -0.00122 0.00069
In9 0.00356 0.00059 -0.00208

Ga9 moved by -0.01500 -0.00001 0.00003
Li1 0.00065 -0.00075 -0.00047
Li2 0.00119 0.00047 0.00174
Li3 -0.00077 0.00022 0.00108
Li4 0.00132 -0.00053 -0.00061
Li5 -0.00070 -0.00053 -0.00062
Li6 0.00027 0.00065 -0.00062
Li7 -0.00147 0.00196 0.00113
Li8 0.00018 -0.00050 0.00082
Li9 -0.00031 -0.00019 0.00148
C1 0.03588 -0.00014 -0.00975
C2 -0.03625 -0.00067 0.00946
C3 -0.00118 0.00535 0.00454
C4 -0.00029 -0.00349 -0.00538
C5 -0.00016 0.00047 0.00127
C6 -0.00115 -0.00062 0.00110
C7 -0.00514 0.00145 0.00724
C8 0.00647 -0.00329 -0.00982
C9 -0.00087 -0.00038 0.00031
C10 0.00186 0.00122 0.00005
C11 0.00061 -0.00068 -0.00047
C12 0.00092 0.00178 -0.00059
Na1 0.00030 -0.00025 0.00060
Na2 0.00037 0.00023 -0.00126
Na3 -0.00008 -0.00034 0.00065
Na4 -0.00073 -0.00173 0.00097
Na5 0.00040 -0.00026 -0.00149
Na6 0.00065 0.00009 -0.00023
Na7 -0.00027 0.00012 -0.00107
Na8 -0.00069 0.00074 -0.00075
Na9 0.00014 -0.00025 0.00038
Cu1 -0.00318 0.00089 -0.00041
Cu2 -0.00845 -0.01020 0.00322
Cu3 -0.04499 0.01009 -0.00425
Cu4 -0.00078 0.00022 -0.00074
Cu5 0.00017 0.00113 -0.00086
Cu6 0.00265 0.00966 0.00230
Cu7 -0.00055 -0.00113 -0.00147
Cu8 -0.00051 0.00755 -0.00436
Cu9 -0.01853 -0.01903 0.01449
Cu10 -0.00024 -0.00128 0.00049
Cu11 -0.00290 -0.00409 -0.00510
Cu12 -0.03001 0.01318 -0.01315
Ga1 -0.00131 0.00013 0.00032
Ga2 0.00393 0.00016 -0.00307
Ga3 -0.00433 -0.00189 -0.00216
Ga4 -0.00383 0.00117 0.00190
Ga5 -0.00034 0.00128 -0.00160
Ga6 0.00035 -0.00027 -0.00027
Ga7 -0.00023 0.00086 0.00145
Ga8 0.00010 0.00209 0.00006
Ga9 0.11524 -0.01732 0.00521
In1 0.00162 0.00079 0.00168
In2 -0.00122 -0.00040 0.00164
In3 -0.00128 0.00059 -0.00129
In4 -0.00034 0.00034 -0.00074
In5 0.00244 0.00547 0.00285
In6 -0.00073 -0.00132 -0.00062
In7 0.00093 0.00090 0.00213
In8 -0.00108 -0.00051 -0.00089
In9 -0.00381 0.00076 0.00332

Ga9 moved by -0.00302 0.01469 0.00001
Li1 0.00065 -0.00072 -0.00048
Li2 0.00086 0.00056 0.00163
Li3 -0.00061 0.00024 0.00125
Li4 0.00135 -0.00056 -0.00063
Li5 -0.00069 -0.00049 -0.00062
Li6 0.00030 0.00063 -0.00064
Li7 -0.00169 0.00203 0.00158
Li8 0.00014 -0.00049 0.00078
Li9 -0.00013 -0.00002 0.00165
C1 0.03591 -0.00016 -0.00982
C2 -0.03625 -0.00067 0.00939
C3 -0.00131 0.00549 0.00452
C4 -0.00027 -0.00361 -0.00537
C5 -0.00018 0.00044 0.00135
C6 -0.00112 -0.00068 0.00110
C7 -0.00513 0.00149 0.00722
C8 0.00637 -0.00322 -0.00967
C9 -0.00091 -0.00035 0.00038
C10 0.00182 0.00130 0.00010
C11 0.00095 -0.00045 -0.00097
C12 0.00081 0.00158 -0.00058
Na1 0.00034 -0.00034 0.00046
Na2 0.00031 0.00015 -0.00137
Na3 -0.00021 -0.00044 0.00086
Na4 -0.00051 -0.00185 0.00119
Na5 0.00038 -0.00023 -0.00142
Na6 0.00058 0.00019 -0.00019
Na7 -0.00025 0.00016 -0.00107
Na8 -0.00071 0.00071 -0.00078
Na9 0.00019 -0.00026 0.00037
Cu1 -0.00098 -0.00026 -0.00093
Cu2 0.00847 0.00510 -0.00277
Cu3 -0.01958 0.00100 -0.00228
Cu4 0.00010 0.00265 0.00019
Cu5 -0.00059 0.00116 -0.00096
Cu6 -0.00965 0.05277 0.00873
Cu7 0.00064 -0.00064 0.00070
Cu8 -0.00648 0.02045 -0.01458
Cu9 0.01508 0.00765 -0.01038
Cu10 0.00071 0.00153 0.00072
Cu11 0.00282 0.00127 0.00352
Cu12 -0.01868 0.00654 -0.00764
Ga1 -0.00108 0.00012 0.00031
Ga2 0.00214 0.00162 -0.00231
Ga3 -0.00221 -0.00284 -0.00075
Ga4 -0.00264 0.00298 0.00141
Ga5 0.00073 0.00278 -0.00211
Ga6 -0.00026 0.00034 0.00213
Ga7 -0.00035 0.00103 0.00211
Ga8 0.00068 0.00391 0.00097
Ga9 0.03919 -0.13425 0.02154
In1 0.00062 -0.00016 -0.00048
In2 -0.00076 0.00174 0.00071
In3 -0.00227 0.00387 -0.01025
In4 -0.00035 0.00019 -0.00100
In5 -0.00482 0.01705 0.01145
In6 -0.00018 0.00065 -0.00214
In7 0.00147 0.00215 0.00242
In8 -0.00131 -0.00064 -0.00006
In9 -0.00146 -0.00022 0.00132

Ga9 moved by 0.00302 -0.01469 -0.00001
Li1 0.00066 -0.00074 -0.00046
Li2 0.00150 0.00005 0.00184
Li3 -0.00085 -0.00007 0.00128
Li4 0.00127 -0.00054 -0.00060
Li5 -0.00073 -0.00052 -0.00062
Li6 0.00022 0.00066 -0.00062
Li7 -0.00117 0.00199 0.00136
Li8 0.00023 -0.00050 0.00084
Li9 -0.00070 0.00003 0.00142
C1 0.03591 -0.00019 -0.00976
C2 -0.03618 -0.00067 0.00951
C3 -0.00120 0.00534 0.00450
C4 -0.00029 -0.00337 -0.00535
C5 -0.00017 0.00041 0.00126
C6 -0.00107 -0.00067 0.00106
C7 -0.00543 0.00137 0.00721
C8 0.00668 -0.00331 -0.00987
C9 -0.00089 -0.00033 0.00028
C10 0.00186 0.00123 0.00000
C11 0.00068 -0.00096 -0.00020
C12 0.00098 0.00183 -0.00061
Na1 0.00025 -0.00004 0.00051
Na2 0.00033 0.00026 -0.00123
Na3 0.00024 -0.00020 0.00065
Na4 -0.00088 -0.00154 0.00061
Na5 0.00048 -0.00030 -0.00150
Na6 0.00064 0.00011 -0.00037
Na7 -0.00027 0.00007 -0.00120
Na8 -0.00060 0.00069 -0.00069
Na9 0.00020 -0.00034 0.00031
Cu1 0.00115 -0.00132 -0.00221
Cu2 -0.00761 -0.00735 0.00333
Cu3 0.01692 -0.00050 0.00243
Cu4 -0.00041 -0.00138 -0.00092
Cu5 0.00087 0.00026 -0.00096
Cu6 0.01013 -0.05869 -0.00742
Cu7 -0.00016 -0.00054 -0.00093
Cu8 0.00577 -0.01806 0.01423
Cu9 -0.01449 -0.00697 0.00866
Cu10 0.00045 -0.00251 0.00012
Cu11 -0.00220 -0.00091 -0.00171
Cu12 0.01906 -0.00708 0.00824
Ga1 -0.00100 0.00029 0.00097
Ga2 0.00371 -0.00324 -0.00144
Ga3 -0.00155 -0.00099 -0.00047
Ga4 -0.00125 -0.00092 0.00077
Ga5 0.00325 -0.00287 0.00017
Ga6 0.00094 -0.00124 -0.00257
Ga7 -0.00009 0.00026 0.00122
Ga8 0.00005 0.00117 -0.00087
Ga9 -0.04012 0.13577 -0.02117
In1 0.00075 0.00176 0.00030
In2 -0.00004 -0.00051 0.00186
In3 -0.00290 -0.00499 0.01059
In4 0.00090 0.00019 -0.00131
In5 0.00564 -0.01737 -0.01186
In6 -0.00086 -0.00245 0.00055
In7 0.00064 -0.00005 0.00103
In8 -0.00050 -0.00109 -0.00014
In9 0.00125 0.00154 -0.00022

Ga9 moved by -0.00187 -0.00097 0.01485
Li1 0.00065 -0.00078 -0.00042
Li2 0.00128 0.00034 0.00145
Li3 -0.00132 0.00045 0.00118
Li4 0.00128 -0.00051 -0.00055
Li5 -0.00070 -0.00056 -0.00058
Li6 0.00022 0.00066 -0.00055
Li7 -0.00128 0.00159 0.00188
Li8 0.00022 -0.00050 0.00091
Li9 -0.00043 -0.00020 0.00159
C1 0.03591 -0.00015 -0.00982
C2 -0.03626 -0.00064 0.00940
C3 -0.00129 0.00536 0.00445
C4 -0.00027 -0.00337 -0.00542
C5 -0.00015 0.00042 0.00117
C6 -0.00114 -0.00058 0.00099
C7 -0.00492 0.00164 0.00697
C8 0.00658 -0.00347 -0.00996
C9 -0.00083 -0.00044 0.00018
C10 0.00188 0.00121 -0.00007
C11 0.00041 -0.00085 -0.00037
C12 0.00120 0.00199 -0.00063
Na1 0.00028 -0.00017 0.00045
Na2 0.00040 0.00028 -0.00118
Na3 0.00019 -0.00017 0.00056
Na4 -0.00078 -0.00153 0.00063
Na5 0.00042 -0.00027 -0.00152
Na6 0.00064 -0.00001 -0.00033
Na7 -0.00028 0.00004 -0.00100
Na8 -0.00064 0.00077 -0.00064
Na9 0.00014 -0.00016 0.00035
Cu1 -0.00153 -0.00007 -0.00106
Cu2 -0.00479 -0.00422 0.00014
Cu3 -0.00208 0.00047 -0.00268
Cu4 0.00002 0.00136 0.00025
Cu5 0.00054 -0.00037 -0.00035
Cu6 0.00016 0.00062 -0.00281
Cu7 -0.00033 -0.00040 -0.00156
Cu8 0.00365 -0.01253 0.00637
Cu9 -0.01612 -0.01315 0.00632
Cu10 0.00069 -0.00023 0.00008
Cu11 0.00533 0.00377 0.00518
Cu12 0.00800 -0.00347 0.00208
Ga1 -0.00148 0.00043 0.00096
Ga2 0.00335 -0.00132 -0.00143
Ga3 -0.00059 -0.00251 0.00068
Ga4 -0.00230 0.00195 0.00095
Ga5 0.00191 -0.00031 -0.00050
Ga6 0.00078 0.00128 0.00015
Ga7 -0.00030 0.00061 0.00167
Ga8 0.00038 0.00337 0.00022
Ga9 0.00740 0.02627 -0.04149
In1 0.00016 0.00014 0.00598
In2 -0.00103 -0.00043 0.00182
In3 -0.00156 -0.00844 0.01255
In4 0.00030 0.00050 -0.00061
In5 -0.00032 0.00737 0.00237
In6 -0.00082 -0.00226 -0.00054
In7 0.00077 0.00104 0.00130
In8 -0.00056 -0.00105 -0.00030
In9 -0.00107 0.00118 0.00500

Ga9 moved by 0.00187 0.00097 -0.01485
Li1 0.00066 -0.00068 -0.00052
Li2 0.00107 0.00028 0.00202
Li3 -0.00013 -0.00027 0.00134
Li4 0.00134 -0.00059 -0.00068
Li5 -0.00072 -0.00045 -0.00067
Li6 0.00030 0.00062 -0.00071
Li7 -0.00156 0.00243 0.00107
Li8 0.00015 -0.00050 0.00071
Li9 -0.00041 0.00020 0.00150
C1 0.03591 -0.00020 -0.00975
C2 -0.03617 -0.00071 0.00950
C3 -0.00122 0.00548 0.00457
C4 -0.00030 -0.00361 -0.00530
C5 -0.00021 0.00043 0.00144
C6 -0.00104 -0.00077 0.00118
C7 -0.00565 0.00123 0.00744
C8 0.00647 -0.00307 -0.00957
C9 -0.00097 -0.00025 0.00048
C10 0.00180 0.00132 0.00017
C11 0.00122 -0.00055 -0.00077
C12 0.00059 0.00141 -0.00056
Na1 0.00031 -0.00020 0.00052
Na2 0.00024 0.00013 -0.00142
Na3 -0.00015 -0.00046 0.00096
Na4 -0.00061 -0.00185 0.00118
Na5 0.00043 -0.00026 -0.00141
Na6 0.00059 0.00032 -0.00024
Na7 -0.00025 0.00018 -0.00127
Na8 -0.00067 0.00063 -0.00083
Na9 0.00026 -0.00044 0.00033
Cu1 0.00177 -0.00154 -0.00209
Cu2 0.00584 0.00204 0.00029
Cu3 -0.00002 0.00013 0.00288
Cu4 -0.00033 -0.00008 -0.00097
Cu5 -0.00026 0.00183 -0.00156
Cu6 -0.00040 -0.00233 0.00476
Cu7 0.00079 -0.00076 0.00130
Cu8 -0.00418 0.01438 -0.00587
Cu9 0.01700 0.01439 -0.00796
Cu10 0.00046 -0.00078 0.00075
Cu11 -0.00486 -0.00359 -0.00343
Cu12 -0.00815 0.00294 -0.00185
Ga1 -0.00059 -0.00001 0.00032
Ga2 0.00251 -0.00026 -0.00234
Ga3 -0.00316 -0.00129 -0.00191
Ga4 -0.00162 0.00015 0.00125
Ga5 0.00210 0.00017 -0.00144
Ga6 -0.00013 -0.00221 -0.00054
Ga7 -0.00015 0.00067 0.00166
Ga8 0.00036 0.00172 -0.00011
Ga9 -0.00840 -0.02803 0.04128
In1 0.00126 0.00152 -0.00641
In2 0.00021 0.00173 0.00071
In3 -0.00355 0.00701 -0.01194
In4 0.00023 -0.00015 -0.00173
In5 0.00139 -0.00839 -0.00342
In6 -0.00024 0.00046 -0.00103
In7 0.00132 0.00104 0.00218
In8 -0.00125 -0.00069 0.00008
In9 0.00075 0.00015 -0.00376

In1 moved by 0.01500 0.00001 -0.00003
Li1 0.00066 -0.00071 -0.00036
Li2 0.00109 0.00037 0.00183
Li3 -0.00084 -0.00008 0.00134
Li4 0.00128 -0.00060 -0.00049
Li5 -0.00071 -0.00049 -0.00051
Li6 0.00022 0.00069 -0.00050
Li7 -0.00161 0.00185 0.00159
Li8 0.00021 -0.00046 0.00095
Li9 -0.00024 -0.00007 0.00170
C1 0.03593 -0.00014 -0.00995
C2 -0.03612 -0.00070 0.00941
C3 -0.00134 0.00537 0.00449
C4 -0.00027 -0.00351 -0.00549
C5 -0.00019 0.00051 0.00115
C6 -0.00106 -0.00071 0.00101
C7 -0.00506 0.00163 0.00713
C8 0.00649 -0.00336 -0.00990
C9 -0.00079 -0.00029 0.00032
C10 0.00198 0.00129 -0.00040
C11 0.00058 -0.00075 -0.00056
C12 0.00109 0.00177 -0.00069
Na1 0.00023 -0.00180 -0.00268
Na2 0.00064 0.00032 -0.00110
Na3 0.00011 -0.00021 0.00079
Na4 -0.00079 -0.00159 0.00092
Na5 0.00053 -0.00005 -0.00119
Na6 0.00064 -0.00026 -0.00048
Na7 -0.00025 0.00006 -0.00111
Na8 -0.00064 0.00066 -0.00057
Na9 -0.00013 -0.00162 0.00230
Cu1 0.00784 -0.01104 0.00987
Cu2 0.00028 -0.00128 0.00014
Cu3 0.00066 0.00079 0.00001
Cu4 -0.00050 -0.00016 -0.00038
Cu5 0.00028 0.00058 -0.00053
Cu6 -0.00048 -0.00107 0.00078
Cu7 0.00042 -0.00066 0.00023
Cu8 0.00353 -0.00621 -0.00679
Cu9 0.00346 0.00738 0.01770
Cu10 0.00041 -0.00020 0.00137
Cu11 0.00129 0.00182 0.00010
Cu12 0.00031 -0.00023 0.00012
Ga1 -0.00141 -0.00013 0.00084
Ga2 0.00290 -0.00087 -0.00223
Ga3 0.01378 -0.00476 0.00029
Ga4 -0.00213 0.00129 0.00125
Ga5 0.00304 -0.00041 -0.00062
Ga6 -0.00083 0.00138 -0.00108
Ga7 0.00020 0.00083 0.00147
Ga8 0.00048 0.00243 -0.00039
Ga9 -0.00117 -0.00070 -0.00091
In1 -0.06757 -0.01491 -0.02778
In2 -0.00005 0.00123 0.00174
In3 -0.00301 -0.00064 0.00034
In4 0.02424 0.01853 0.01763
In5 0.00051 -0.00067 -0.00056
In6 -0.00230 0.00159 0.00032
In7 0.00234 0.00020 0.00249
In8 0.01138 0.00833 -0.01476
In9 0.00048 0.00044 0.00023

In1 moved by -0.01500 -0.00001 0.00003
Li1 0.00065 -0.00075 -0.00057
Li2 0.00126 0.00025 0.00163
Li3 -0.00061 0.00025 0.00119
Li4 0.00134 -0.00050 -0.00074
Li5 -0.00071 -0.00053 -0.00074
Li6 0.00030 0.00060 -0.00076
Li7 -0.00124 0.00218 0.00135
Li8 0.00016 -0.00052 0.00066
Li9 -0.00060 0.00009 0.00136
C1 0.03588 -0.00020 -0.00963
C2 -0.03631 -0.00065 0.00949
C3 -0.00117 0.00546 0.00452
C4 -0.00029 -0.00346 -0.00522
C5 -0.00016 0.00034 0.00146
C6 -0.00112 -0.00064 0.00115
C7 -0.00551 0.00123 0.00729
C8 0.00656 -0.00318 -0.00964
C9 -0.00101 -0.00040 0.00034
C10 0.00170 0.00124 0.00051
C11 0.00105 -0.00065 -0.00060
C12 0.00071 0.00164 -0.00049
Na1 0.00033 0.00140 0.00362
Na2 0.00000 0.00009 -0.00150
Na3 -0.00008 -0.00043 0.00073
Na4 -0.00059 -0.00180 0.00089
Na5 0.00033 -0.00048 -0.00174
Na6 0.00058 0.00057 -0.00008
Na7 -0.00027 0.00017 -0.00115
Na8 -0.00067 0.00074 -0.00091
Na9 0.00054 0.00103 -0.00164
Cu1 -0.00759 0.00912 -0.01253
Cu2 0.00085 -0.00081 0.00033
Cu3 -0.00299 -0.00014 0.00021
Cu4 0.00017 0.00142 -0.00034
Cu5 0.00000 0.00087 -0.00138
Cu6 0.00033 -0.00098 0.00108
Cu7 0.00001 -0.00052 -0.00048
Cu8 -0.00389 0.00765 0.00770
Cu9 -0.00327 -0.00655 -0.01891
Cu10 0.00073 -0.00080 -0.00052
Cu11 -0.00062 -0.00155 0.00184
Cu12 -0.00054 -0.00031 0.00021
Ga1 -0.00068 0.00053 0.00043
Ga2 0.00293 -0.00073 -0.00156
Ga3 -0.01728 0.00105 -0.00127
Ga4 -0.00176 0.00081 0.00096
Ga5 0.00095 0.00029 -0.00129
Ga6 0.00149 -0.00224 0.00065
Ga7 -0.00064 0.00046 0.00186
Ga8 0.00027 0.00267 0.00049
Ga9 0.00069 -0.00019 0.00049
In1 0.06901 0.01697 0.02758
In2 -0.00077 0.00007 0.00078
In3 -0.00216 -0.00040 -0.00023
In4 -0.02436 -0.01898 -0.02068
In5 0.00058 -0.00048 -0.00045
In6 0.00120 -0.00346 -0.00188
In7 -0.00022 0.00191 0.00098
In8 -0.01286 -0.00966 0.01410
In9 -0.00067 0.00088 0.00090

In1 moved by -0.00302 0.01469 0.00001
Li1 0.00068 -0.00075 -0.00043
Li2 0.00114 0.00048 0.00181
Li3 -0.00064 0.00009 0.00133
Li4 0.00132 -0.00055 -0.00057
Li5 -0.00073 -0.00052 -0.00058
Li6 0.00024 0.00067 -0.00059
Li7 -0.00142 0.00207 0.00153
Li8 0.00020 -0.00048 0.00087
Li9 -0.00042 0.00000 0.00166
C1 0.03594 -0.00014 -0.00982
C2 -0.03622 -0.00074 0.00939
C3 -0.00128 0.00547 0.00452
C4 -0.00027 -0.00351 -0.00543
C5 -0.00022 0.00050 0.00121
C6 -0.00104 -0.00070 0.00104
C7 -0.00531 0.00148 0.00720
C8 0.00651 -0.00333 -0.00984
C9 -0.00083 -0.00031 0.00038
C10 0.00188 0.00123 -0.00004
C11 0.00081 -0.00074 -0.00055
C12 0.00088 0.00177 -0.00067
Na1 -0.00175 0.00167 0.00517
Na2 0.00050 0.00026 -0.00118
Na3 -0.00006 -0.00036 0.00080
Na4 -0.00065 -0.00176 0.00096
Na5 0.00048 -0.00024 -0.00131
Na6 0.00075 0.00028 -0.00043
Na7 -0.00026 0.00008 -0.00118
Na8 -0.00068 0.00072 -0.00070
Na9 -0.00121 0.00064 -0.00260
Cu1 -0.01065 0.00758 -0.01256
Cu2 0.00026 -0.00113 0.00029
Cu3 -0.00110 -0.00030 0.00010
Cu4 -0.00067 0.00019 -0.00043
Cu5 -0.00026 0.00171 -0.00041
Cu6 0.00000 -0.00014 0.00035
Cu7 0.00053 -0.00097 0.00027
Cu8 -0.00819 0.00762 0.01032
Cu9 0.00610 -0.00031 0.01094
Cu10 0.00038 -0.00039 0.00114
Cu11 0.00111 -0.00049 -0.00010
Cu12 -0.00016 0.00020 -0.00005
Ga1 -0.00189 0.00201 0.00041
Ga2 0.00309 -0.00085 -0.00191
Ga3 -0.00445 -0.00327 -0.00046
Ga4 -0.00216 0.00205 0.00108
Ga5 0.00237 0.00085 -0.00014
Ga6 -0.00104 0.01014 -0.00204
Ga7 -0.00013 0.00165 0.00156
Ga8 -0.00003 0.00280 0.00043
Ga9 -0.00005 -0.00134 -0.00081
In1 -0.00130 -0.05663 -0.01558
In2 -0.00048 0.00066 0.00086
In3 -0.00288 -0.00011 0.00009
In4 0.01441 0.00428 0.00799
In5 0.00070 -0.00005 -0.00098
In6 0.00244 0.01561 0.00174
In7 -0.00012 0.00271 0.00210
In8 0.00623 0.00218 -0.00679
In9 -0.00046 0.00048 0.00049

In1 moved by 0.00302 -0.01469 -0.00001
Li1 0.00063 -0.00071 -0.00050
Li2 0.00121 0.00014 0.00165
Li3 -0.00082 0.00008 0.00120
Li4 0.00130 -0.00055 -0.00067
Li5 -0.00069 -0.00049 -0.00066
Li6 0.00028 0.00062 -0.00068
Li7 -0.00144 0.00195 0.00141
Li8 0.00016 -0.00051 0.00075
Li9 -0.00041 0.00002 0.00141
C1 0.03587 -0.00020 -0.00976
C2 -0.03621 -0.00061 0.00951
C3 -0.00122 0.00537 0.00450
C4 -0.00030 -0.00346 -0.00528
C5 -0.00013 0.00035 0.00140
C6 -0.00114 -0.00065 0.00113
C7 -0.00525 0.00139 0.00722
C8 0.00654 -0.00321 -0.00970
C9 -0.00097 -0.00038 0.00028
C10 0.00180 0.00130 0.00015
C11 0.00082 -0.00067 -0.00061
C12 0.00091 0.00164 -0.00051
Na1 0.00237 -0.00206 -0.00431
Na2 0.00013 0.00015 -0.00142
Na3 0.00009 -0.00028 0.00072
Na4 -0.00073 -0.00164 0.00084
Na5 0.00038 -0.00029 -0.00161
Na6 0.00047 0.00003 -0.00014
Na7 -0.00026 0.00014 -0.00108
Na8 -0.00064 0.00068 -0.00077
Na9 0.00159 -0.00123 0.00322
Cu1 0.01125 -0.00944 0.01007
Cu2 0.00086 -0.00097 0.00018
Cu3 -0.00122 0.00097 0.00009
Cu4 0.00035 0.00106 -0.00029
Cu5 0.00052 -0.00023 -0.00148
Cu6 -0.00018 -0.00191 0.00154
Cu7 -0.00010 -0.00021 -0.00052
Cu8 0.00755 -0.00614 -0.00910
Cu9 -0.00581 0.00085 -0.01247
Cu10 0.00078 -0.00060 -0.00029
Cu11 -0.00046 0.00085 0.00199
Cu12 -0.00007 -0.00071 0.00038
Ga1 -0.00017 -0.00163 0.00085
Ga2 0.00275 -0.00074 -0.00188
Ga3 0.00064 -0.00055 -0.00079
Ga4 -0.00173 0.00002 0.00115
Ga5 0.00162 -0.00097 -0.00178
Ga6 0.00164 -0.01165 0.00175
Ga7 -0.00032 -0.00036 0.00176
Ga8 0.00078 0.00229 -0.00032
Ga9 -0.00045 0.00047 0.00038
In1 0.00248 0.05830 0.01424
In2 -0.00035 0.00063 0.00167
In3 -0.00228 -0.00094 0.00002
In4 -0.01401 -0.00379 -0.01037
In5 0.00039 -0.00111 -0.00002
In6 -0.00328 -0.01671 -0.00314
In7 0.00219 -0.00058 0.00135
In8 -0.00797 -0.00400 0.00654
In9 0.00025 0.00085 0.00063

In1 moved by -0.00187 -0.00097 0.01485
Li1 0.00060 -0.00070 -0.00054
Li2 0.00115 0.00032 0.00147
Li3 -0.00058 0.00021 0.00134
Li4 0.00130 -0.00054 -0.00072
Li5 -0.00067 -0.00048 -0.00066
Li6 0.00028 0.00060 -0.00063
Li7 -0.00144 0.00213 0.00138
Li8 0.00016 -0.00051 0.00077
Li9 -0.00036 0.00010 0.00154
C1 0.03602 -0.00038 -0.01020
C2 -0.03604 -0.00075 0.00960
C3 -0.00126 0.00538 0.00455
C4 -0.00027 -0.00347 -0.00525
C5 -0.00011 0.00035 0.00155
C6 -0.00117 -0.00072 0.00119
C7 -0.00537 0.00129 0.00725
C8 0.00650 -0.00322 -0.00968
C9 -0.00111 -0.00031 0.00026
C10 0.00170 0.00147 0.00017
C11 0.00098 -0.00058 -0.00076
C12 0.00073 0.00167 -0.00051
Na1 -0.00276 0.00358 0.00620
Na2 -0.00005 -0.00005 -0.00137
Na3 -0.00014 -0.00049 0.00073
Na4 -0.00057 -0.00195 0.00089
Na5 0.00073 -0.00010 -0.00139
Na6 0.00066 0.00029 -0.00004
Na7 -0.00028 0.00017 -0.00121
Na8 -0.00066 0.00072 -0.00090
Na9 0.00238 -0.00263 0.00392
Cu1 0.01248 -0.01158 0.00915
Cu2 0.00037 -0.00115 0.00007
Cu3 -0.00136 0.00018 0.00184
Cu4 -0.00007 0.00045 -0.00027
Cu5 -0.00008 0.00115 -0.00141
Cu6 -0.00004 -0.00133 0.00164
Cu7 0.00042 -0.00020 0.00074
Cu8 -0.01016 0.01177 0.01304
Cu9 0.01678 0.01298 0.03034
Cu10 0.00082 -0.00008 0.00090
Cu11 -0.00028 -0.00091 0.00082
Cu12 0.00005 -0.00023 0.00135
Ga1 0.00037 0.00075 0.00091
Ga2 0.00319 -0.00117 -0.00179
Ga3 -0.00219 -0.00066 -0.00299
Ga4 -0.00168 0.00013 0.00099
Ga5 0.00255 0.00085 -0.00069
Ga6 -0.00047 -0.00387 -0.00051
Ga7 -0.00025 0.00115 0.00164
Ga8 0.00002 0.00205 0.00074
Ga9 -0.00190 -0.00113 0.00598
In1 -0.01793 -0.01438 -0.08809
In2 -0.00063 0.00056 0.00099
In3 -0.00276 -0.00073 -0.00014
In4 0.01382 0.00966 0.00513
In5 0.00064 -0.00037 -0.00033
In6 0.00094 0.00163 -0.00321
In7 0.00031 0.00069 0.00160
In8 -0.01245 -0.00848 0.01211
In9 -0.00085 0.00089 0.00032

In1 moved by 0.00187 0.00097 -0.01485
Li1 0.00071 -0.00076 -0.00039
Li2 0.00120 0.00030 0.00199
Li3 -0.00087 -0.00003 0.00119
Li4 0.00132 -0.00056 -0.00052
Li5 -0.00075 -0.00053 -0.00059
Li6 0.00024 0.00068 -0.00063
Li7 -0.00142 0.00189 0.00156
Li8 0.00021 -0.00048 0.00085
Li9 -0.00047 -0.00009 0.00152
C1 0.03579 0.00003 -0.00939
C2 -0.03638 -0.00060 0.00931
C3 -0.00125 0.00546 0.00447
C4 -0.00029 -0.00350 -0.00546
C5 -0.00024 0.00050 0.00107
C6 -0.00102 -0.00063 0.00098
C7 -0.00519 0.00157 0.00717
C8 0.00655 -0.00332 -0.00986
C9 -0.00069 -0.00038 0.00039
C10 0.00197 0.00106 -0.00006
C11 0.00065 -0.00082 -0.00041
C12 0.00107 0.00174 -0.00068
Na1 0.00345 -0.00412 -0.00542
Na2 0.00069 0.00046 -0.00124
Na3 0.00017 -0.00015 0.00078
Na4 -0.00081 -0.00145 0.00091
Na5 0.00014 -0.00042 -0.00153
Na6 0.00056 0.00002 -0.00052
Na7 -0.00024 0.00006 -0.00106
Na8 -0.00065 0.00068 -0.00057
Na9 -0.00206 0.00213 -0.00336
Cu1 -0.01192 0.00965 -0.01203
Cu2 0.00075 -0.00094 0.00041
Cu3 -0.00097 0.00048 -0.00164
Cu4 -0.00025 0.00081 -0.00045
Cu5 0.00036 0.00030 -0.00050
Cu6 -0.00013 -0.00071 0.00022
Cu7 0.00001 -0.00098 -0.00095
Cu8 0.00936 -0.00991 -0.01183
Cu9 -0.01560 -0.01154 -0.03046
Cu10 0.00034 -0.00092 -0.00006
Cu11 0.00092 0.00123 0.00106
Cu12 -0.00027 -0.00030 -0.00100
Ga1 -0.00241 -0.00031 0.00037
Ga2 0.00266 -0.00042 -0.00201
Ga3 -0.00163 -0.00315 0.00171
Ga4 -0.00220 0.00196 0.00121
Ga5 0.00145 -0.00094 -0.00123
Ga6 0.00112 0.00298 0.00005
Ga7 -0.00019 0.00013 0.00168
Ga8 0.00072 0.00302 -0.00066
Ga9 0.00136 0.00020 -0.00615
In1 0.01808 0.01491 0.08604
In2 -0.00019 0.00073 0.00152
In3 -0.00240 -0.00031 0.00024
In4 -0.01340 -0.00940 -0.00729
In5 0.00045 -0.00077 -0.00066
In6 -0.00201 -0.00350 0.00161
In7 0.00179 0.00137 0.00186
In8 0.01118 0.00712 -0.01252
In9 0.00063 0.00045 0.00078

In2 moved by 0.01500 0.00001 -0.00003
Li1 0.00060 -0.00077 -0.00045
Li2 0.00170 0.00053 0.00163
Li3 -0.00077 -0.00100 0.00130
Li4 0.00126 -0.00052 -0.00065
Li5 -0.00067 -0.00056 -0.00064
Li6 0.00026 0.00068 -0.00062
Li7 -0.00148 0.00229 0.00131
Li8 0.00019 -0.00045 0.00082
Li9 -0.00042 0.00023 0.00154
C1 0.03589 -0.00020 -0.00978
C2 -0.03618 -0.00065 0.00948
C3 -0.00118 0.00515 0.00473
C4 -0.00025 -0.00332 -0.00522
C5 -0.00017 0.00040 0.00133
C6 -0.00107 -0.00063 0.00116
C7 -0.00521 0.00163 0.00745
C8 0.00652 -0.00337 -0.00973
C9 -0.00090 -0.00033 0.00038
C10 0.00182 0.00126 0.00005
C11 0.00072 -0.00077 -0.00059
C12 0.00095 0.00178 -0.00071
Na1 0.00031 -0.00015 0.00050
Na2 0.00031 0.00022 -0.00130
Na3 0.00037 -0.00082 -0.00175
Na4 -0.00060 -0.00161 0.00149
Na5 0.00044 -0.00023 -0.00144
Na6 0.00056 0.00012 -0.00028
Na7 -0.00024 0.00010 -0.00122
Na8 -0.00059 0.00069 -0.00072
Na9 0.00020 -0.00035 0.00033
Cu1 -0.00031 -0.00126 -0.00097
Cu2 0.00124 -0.00756 0.00208
Cu3 -0.00101 0.00140 0.00001
Cu4 -0.00037 0.00047 0.00167
Cu5 0.00600 -0.00141 -0.00988
Cu6 0.00256 0.00465 -0.00440
Cu7 -0.00018 0.00183 -0.00026
Cu8 -0.00065 0.00021 0.00000
Cu9 0.00027 0.00053 -0.00090
Cu10 0.00765 0.00211 0.00419
Cu11 0.00039 0.00005 0.00132
Cu12 0.00084 -0.00005 0.00048
Ga1 -0.00116 0.00019 0.00020
Ga2 0.01451 -0.00395 -0.00400
Ga3 -0.00215 -0.00256 -0.00045
Ga4 0.00083 0.00106 0.00242
Ga5 -0.00211 0.00116 -0.00036
Ga6 0.00096 -0.00021 -0.00035
Ga7 0.00023 0.00099 0.00187
Ga8 0.01936 0.01449 -0.01558
Ga9 0.00057 -0.00064 -0.00074
In1 0.00105 0.00081 -0.00028
In2 -0.05671 -0.00831 0.01881
In3 -0.00155 0.00823 0.00452
In4 0.00027 0.00068 -0.00131
In5 0.00805 -0.01113 0.00098
In6 -0.00069 -0.00042 0.00024
In7 0.00098 0.00112 0.00150
In8 -0.00071 -0.00099 -0.00003
In9 -0.00053 -0.00083 0.00066

In2 moved by -0.01500 -0.00001 0.00003
Li1 0.00071 -0.00069 -0.00048
Li2 0.00066 0.00008 0.00183
Li3 -0.00069 0.00117 0.00123
Li4 0.00136 -0.00058 -0.00058
Li5 -0.00075 -0.00046 -0.00060
Li6 0.00025 0.00061 -0.00064
Li7 -0.00137 0.00174 0.00163
Li8 0.00018 -0.00054 0.00080
Li9 -0.00041 -0.00021 0.00153
C1 0.03593 -0.00014 -0.00980
C2 -0.03625 -0.00070 0.00942
C3 -0.00132 0.00570 0.00428
C4 -0.00031 -0.00366 -0.00549
C5 -0.00019 0.00045 0.00128
C6 -0.00111 -0.00072 0.00100
C7 -0.00536 0.00124 0.00697
C8 0.00653 -0.00317 -0.00980
C9 -0.00090 -0.00036 0.00028
C10 0.00185 0.00127 0.00005
C11 0.00091 -0.00063 -0.00057
C12 0.00084 0.00163 -0.00048
Na1 0.00028 -0.00022 0.00048
Na2 0.00033 0.00019 -0.00129
Na3 -0.00032 0.00019 0.00327
Na4 -0.00078 -0.00178 0.00033
Na5 0.00042 -0.00030 -0.00148
Na6 0.00067 0.00018 -0.00028
Na7 -0.00029 0.00012 -0.00105
Na8 -0.00072 0.00071 -0.00074
Na9 0.00019 -0.00025 0.00035
Cu1 0.00040 -0.00031 -0.00214
Cu2 -0.00008 0.00561 -0.00162
Cu3 -0.00133 -0.00073 0.00019
Cu4 0.00010 0.00078 -0.00236
Cu5 -0.00556 0.00275 0.00753
Cu6 -0.00270 -0.00654 0.00614
Cu7 0.00063 -0.00300 0.00000
Cu8 0.00033 0.00106 0.00069
Cu9 -0.00004 0.00016 -0.00064
Cu10 -0.00685 -0.00337 -0.00365
Cu11 0.00030 0.00028 0.00056
Cu12 -0.00106 -0.00045 -0.00013
Ga1 -0.00093 0.00023 0.00109
Ga2 -0.00901 0.00266 0.00027
Ga3 -0.00161 -0.00124 -0.00076
Ga4 -0.00474 0.00106 -0.00027
Ga5 0.00611 -0.00116 -0.00146
Ga6 -0.00030 -0.00069 -0.00007
Ga7 -0.00068 0.00028 0.00147
Ga8 -0.01941 -0.01011 0.01631
Ga9 -0.00107 -0.00024 0.00033
In1 0.00034 0.00079 0.00007
In2 0.05706 0.01033 -0.01622
In3 -0.00370 -0.00926 -0.00438
In4 0.00028 -0.00030 -0.00100
In5 -0.00679 0.00954 -0.00200
In6 -0.00038 -0.00141 -0.00183
In7 0.00110 0.00096 0.00196
In8 -0.00109 -0.00075 -0.00018
In9 0.00031 0.00217 0.00047

In2 moved by -0.00302 0.01469 0.00001
Li1 0.00063 -0.00078 -0.00038
Li2 0.00116 0.00155 0.00043
Li3 -0.00091 -0.00034 0.00078
Li4 0.00129 -0.00052 -0.00060
Li5 -0.00070 -0.00055 -0.00055
Li6 0.00026 0.00066 -0.00057
Li7 -0.00139 0.00224 0.00119
Li8 0.00018 -0.00046 0.00088
Li9 -0.00042 0.00027 0.00153
C1 0.03589 -0.00011 -0.00989
C2 -0.03618 -0.00063 0.00936
C3 -0.00126 0.00542 0.00460
C4 -0.00024 -0.00334 -0.00532
C5 -0.00017 0.00039 0.00127
C6 -0.00109 -0.00068 0.00098
C7 -0.00506 0.00160 0.00738
C8 0.00645 -0.00330 -0.00987
C9 -0.00087 -0.00033 0.00033
C10 0.00183 0.00128 -0.00003
C11 0.00092 -0.00094 -0.00057
C12 0.00084 0.00182 -0.00083
Na1 0.00023 -0.00021 0.00058
Na2 0.00034 0.00023 -0.00129
Na3 -0.00055 -0.00057 0.00313
Na4 -0.00087 -0.00176 0.00063
Na5 0.00045 -0.00031 -0.00133
Na6 0.00064 0.00026 -0.00017
Na7 -0.00027 0.00016 -0.00111
Na8 -0.00063 0.00073 -0.00069
Na9 0.00018 -0.00036 0.00039
Cu1 -0.00028 -0.00086 -0.00091
Cu2 -0.00815 0.01810 -0.00585
Cu3 -0.00113 -0.00027 0.00076
Cu4 -0.00007 -0.00074 -0.00273
Cu5 -0.00387 -0.00005 0.00468
Cu6 0.00651 0.00677 -0.00767
Cu7 0.00114 0.00035 -0.00025
Cu8 -0.00052 0.00207 0.00076
Cu9 0.00007 0.00139 0.00024
Cu10 0.00199 -0.00023 0.00111
Cu11 0.00048 0.00091 0.00001
Cu12 -0.00056 0.00044 -0.00047
Ga1 -0.00066 0.00055 0.00105
Ga2 -0.00107 -0.00161 -0.00059
Ga3 -0.00218 -0.00204 -0.00129
Ga4 -0.00316 0.00028 -0.00078
Ga5 0.00476 0.01509 0.01847
Ga6 -0.00029 -0.00022 -0.00093
Ga7 -0.00027 0.00066 0.00159
Ga8 0.00816 0.00330 -0.00608
Ga9 0.00059 0.00096 -0.00096
In1 0.00119 0.00093 -0.00008
In2 0.00167 -0.08581 -0.01236
In3 0.00691 0.02162 0.01349
In4 0.00029 0.00009 -0.00105
In5 -0.01115 0.01446 -0.00247
In6 -0.00060 -0.00068 -0.00081
In7 0.00107 0.00107 0.00148
In8 -0.00105 -0.00079 0.00025
In9 -0.00051 0.00286 0.00093

In2 moved by 0.00302 -0.01469 -0.00001
Li1 0.00068 -0.00068 -0.00055
Li2 0.00119 -0.00098 0.00311
Li3 -0.00055 0.00050 0.00175
Li4 0.00134 -0.00057 -0.00063
Li5 -0.00072 -0.00047 -0.00069
Li6 0.00026 0.00063 -0.00069
Li7 -0.00147 0.00179 0.00175
Li8 0.00019 -0.00052 0.00074
Li9 -0.00041 -0.00025 0.00154
C1 0.03593 -0.00023 -0.00969
C2 -0.03625 -0.00072 0.00953
C3 -0.00124 0.00541 0.00441
C4 -0.00032 -0.00363 -0.00539
C5 -0.00018 0.00046 0.00134
C6 -0.00109 -0.00066 0.00118
C7 -0.00550 0.00126 0.00704
C8 0.00660 -0.00324 -0.00967
C9 -0.00093 -0.00036 0.00032
C10 0.00185 0.00125 0.00014
C11 0.00071 -0.00046 -0.00060
C12 0.00096 0.00159 -0.00036
Na1 0.00036 -0.00016 0.00039
Na2 0.00030 0.00018 -0.00131
Na3 0.00059 -0.00009 -0.00162
Na4 -0.00051 -0.00164 0.00116
Na5 0.00040 -0.00022 -0.00159
Na6 0.00058 0.00004 -0.00040
Na7 -0.00026 0.00006 -0.00116
Na8 -0.00069 0.00067 -0.00078
Na9 0.00022 -0.00024 0.00029
Cu1 0.00036 -0.00072 -0.00219
Cu2 0.00867 -0.01891 0.00581
Cu3 -0.00121 0.00091 -0.00059
Cu4 -0.00022 0.00198 0.00204
Cu5 0.00415 0.00158 -0.00662
Cu6 -0.00641 -0.00860 0.00924
Cu7 -0.00070 -0.00152 -0.00001
Cu8 0.00020 -0.00079 -0.00010
Cu9 0.00018 -0.00069 -0.00178
Cu10 -0.00083 -0.00074 -0.00026
Cu11 0.00022 -0.00058 0.00187
Cu12 0.00032 -0.00094 0.00081
Ga1 -0.00145 -0.00013 0.00024
Ga2 0.00677 0.00001 -0.00320
Ga3 -0.00159 -0.00176 0.00009
Ga4 -0.00077 0.00183 0.00296
Ga5 -0.00085 -0.01562 -0.02107
Ga6 0.00097 -0.00069 0.00052
Ga7 -0.00016 0.00062 0.00174
Ga8 -0.00745 0.00188 0.00619
Ga9 -0.00111 -0.00179 0.00054
In1 0.00021 0.00068 -0.00014
In2 -0.00307 0.08577 0.01585
In3 -0.01160 -0.02187 -0.01286
In4 0.00026 0.00028 -0.00127
In5 0.01294 -0.01632 0.00146
In6 -0.00046 -0.00114 -0.00076
In7 0.00102 0.00102 0.00198
In8 -0.00076 -0.00095 -0.00046
In9 0.00031 -0.00154 0.00021

In2 moved by -0.00187 -0.00097 0.01485
Li1 0.00059 -0.00080 -0.00064
Li2 0.00135 -0.00024 0.00331
Li3 -0.00075 -0.00004 0.00154
Li4 0.00129 -0.00048 -0.00081
Li5 -0.00065 -0.00060 -0.00077
Li6 0.00031 0.00070 -0.00075
Li7 -0.00170 0.00226 0.00149
Li8 0.00014 -0.00043 0.00067
Li9 -0.00020 0.00026 0.00176
C1 0.03592 -0.00020 -0.00960
C2 -0.03620 -0.00068 0.00965
C3 -0.00156 0.00475 0.00527
C4 -0.00022 -0.00331 -0.00515
C5 -0.00018 0.00047 0.00154
C6 -0.00111 -0.00064 0.00128
C7 -0.00497 0.00143 0.00749
C8 0.00625 -0.00337 -0.00958
C9 -0.00091 -0.00037 0.00054
C10 0.00183 0.00120 0.00024
C11 0.00098 -0.00073 -0.00066
C12 0.00079 0.00171 -0.00065
Na1 0.00027 -0.00009 0.00040
Na2 0.00031 0.00025 -0.00145
Na3 -0.00195 0.00097 0.00785
Na4 -0.00069 -0.00210 0.00163
Na5 0.00046 -0.00029 -0.00161
Na6 0.00062 0.00007 -0.00043
Na7 -0.00028 0.00005 -0.00145
Na8 -0.00067 0.00074 -0.00098
Na9 0.00023 -0.00030 0.00020
Cu1 0.00026 -0.00018 -0.00179
Cu2 0.00405 -0.00783 0.00069
Cu3 -0.00156 -0.00004 0.00016
Cu4 0.00272 -0.00194 0.01173
Cu5 -0.01043 0.00365 0.01017
Cu6 -0.00677 -0.01137 0.00849
Cu7 -0.00048 -0.00057 -0.00080
Cu8 -0.00026 0.00061 0.00066
Cu9 0.00009 -0.00006 -0.00044
Cu10 0.00308 0.00069 0.00176
Cu11 0.00035 -0.00048 0.00165
Cu12 -0.00049 -0.00011 0.00057
Ga1 -0.00160 0.00061 0.00087
Ga2 0.00006 0.00026 -0.00376
Ga3 -0.00180 -0.00161 -0.00017
Ga4 -0.00167 0.00084 0.00232
Ga5 0.00382 0.01770 0.01235
Ga6 0.00062 -0.00089 0.00142
Ga7 -0.00041 0.00034 0.00222
Ga8 -0.01335 -0.00600 0.00940
Ga9 -0.00079 -0.00117 0.00039
In1 0.00109 0.00049 -0.00031
In2 0.02448 -0.00286 -0.06929
In3 0.00065 0.00722 0.00227
In4 0.00011 -0.00004 -0.00080
In5 -0.00101 0.00135 -0.00220
In6 -0.00019 -0.00068 -0.00071
In7 0.00122 0.00134 0.00256
In8 -0.00144 -0.00065 -0.00038
In9 0.00038 0.00121 0.00051

In2 moved by 0.00187 0.00097 -0.01485
Li1 0.00072 -0.00066 -0.00029
Li2 0.00101 0.00076 0.00024
Li3 -0.00071 0.00019 0.00099
Li4 0.00133 -0.00061 -0.00042
Li5 -0.00077 -0.00042 -0.00048
Li6 0.00020 0.00059 -0.00051
Li7 -0.00115 0.00177 0.00146
Li8 0.00023 -0.00056 0.00095
Li9 -0.00063 -0.00024 0.00132
C1 0.03590 -0.00014 -0.00998
C2 -0.03623 -0.00067 0.00925
C3 -0.00095 0.00607 0.00376
C4 -0.00034 -0.00366 -0.00555
C5 -0.00017 0.00038 0.00107
C6 -0.00108 -0.00070 0.00089
C7 -0.00559 0.00143 0.00693
C8 0.00680 -0.00317 -0.00995
C9 -0.00089 -0.00032 0.00012
C10 0.00184 0.00133 -0.00014
C11 0.00065 -0.00067 -0.00051
C12 0.00100 0.00169 -0.00054
Na1 0.00032 -0.00029 0.00057
Na2 0.00033 0.00016 -0.00114
Na3 0.00188 -0.00152 -0.00602
Na4 -0.00068 -0.00129 0.00021
Na5 0.00040 -0.00023 -0.00131
Na6 0.00061 0.00023 -0.00014
Na7 -0.00025 0.00017 -0.00082
Na8 -0.00064 0.00066 -0.00049
Na9 0.00016 -0.00030 0.00048
Cu1 -0.00017 -0.00138 -0.00132
Cu2 -0.00294 0.00576 -0.00013
Cu3 -0.00077 0.00068 0.00005
Cu4 -0.00322 0.00337 -0.01329
Cu5 0.01135 -0.00242 -0.01272
Cu6 0.00693 0.00986 -0.00695
Cu7 0.00093 -0.00060 0.00054
Cu8 -0.00007 0.00065 0.00000
Cu9 0.00017 0.00076 -0.00108
Cu10 -0.00196 -0.00170 -0.00090
Cu11 0.00034 0.00084 0.00022
Cu12 0.00026 -0.00044 -0.00022
Ga1 -0.00049 -0.00020 0.00042
Ga2 0.00581 -0.00184 -0.00006
Ga3 -0.00196 -0.00219 -0.00105
Ga4 -0.00225 0.00129 -0.00012
Ga5 0.00010 -0.01845 -0.01460
Ga6 0.00006 0.00002 -0.00184
Ga7 -0.00005 0.00094 0.00110
Ga8 0.01359 0.01077 -0.00925
Ga9 0.00030 0.00029 -0.00078
In1 0.00030 0.00112 0.00009
In2 -0.02534 0.00453 0.07354
In3 -0.00581 -0.00831 -0.00225
In4 0.00044 0.00042 -0.00151
In5 0.00206 -0.00240 0.00124
In6 -0.00087 -0.00114 -0.00087
In7 0.00088 0.00072 0.00084
In8 -0.00036 -0.00108 0.00016
In9 -0.00058 0.00011 0.00061

In3 moved by 0.01500 0.00001 -0.00003
Li1 0.00072 -0.00068 -0.00050
Li2 0.00156 0.00024 0.00170
Li3 -0.00132 0.00051 0.00188
Li4 0.00139 -0.00065 -0.00070
Li5 -0.00078 -0.00043 -0.00062
Li6 0.00030 0.00063 -0.00074
Li7 0.00264 0.00450 0.00698
Li8 0.00015 -0.00041 0.00065
Li9 0.00076 -0.00056 -0.00162
C1 0.03594 -0.00020 -0.00978
C2 -0.03618 -0.00068 0.00951
C3 -0.00142 0.00563 0.00436
C4 -0.00027 -0.00335 -0.00539
C5 -0.00021 0.00044 0.00144
C6 -0.00102 -0.00075 0.00120
C7 -0.00415 0.00226 0.00772
C8 0.00605 -0.00338 -0.00946
C9 -0.00095 -0.00027 0.00045
C10 0.00182 0.00131 0.00021
C11 0.00151 -0.00080 -0.00082
C12 0.00073 0.00130 -0.00043
Na1 0.00025 -0.00017 0.00060
Na2 0.00027 0.00017 -0.00147
Na3 0.00249 0.00302 -0.00304
Na4 0.00013 -0.00339 0.00218
Na5 0.00048 -0.00027 -0.00146
Na6 0.00058 0.00024 -0.00015
Na7 -0.00024 0.00017 -0.00124
Na8 -0.00073 0.00056 -0.00082
Na9 0.00026 -0.00044 0.00047
Cu1 0.00007 -0.00067 -0.00263
Cu2 0.00974 -0.00121 0.00893
Cu3 -0.00054 -0.00047 0.00109
Cu4 0.00016 0.00071 0.00005
Cu5 0.00054 0.00009 -0.00177
Cu6 -0.00064 -0.00169 0.00066
Cu7 -0.00070 0.00091 -0.00053
Cu8 0.00013 0.00077 0.00002
Cu9 -0.00009 0.00031 -0.00117
Cu10 -0.00060 -0.00030 -0.00002
Cu11 0.00042 -0.00006 0.00126
Cu12 0.01783 0.00908 -0.01464
Ga1 -0.00055 0.00037 0.00060
Ga2 0.01619 -0.01188 -0.00502
Ga3 -0.00142 -0.00169 -0.00029
Ga4 -0.00051 0.00088 -0.00006
Ga5 0.00183 -0.00018 -0.00063
Ga6 0.00053 -0.00018 -0.00035
Ga7 -0.00004 0.00086 0.00243
Ga8 0.00153 0.00253 -0.00032
Ga9 -0.00155 -0.00039 0.00062
In1 0.00026 0.00042 -0.00036
In2 0.00068 0.01028 0.00528
In3 -0.06943 -0.00096 0.00494
In4 0.00075 0.00014 -0.00121
In5 0.00070 -0.00103 -0.00071
In6 -0.00047 -0.00102 -0.00076
In7 0.00083 0.00115 0.00144
In8 -0.00092 -0.00085 0.00065
In9 0.01449 -0.01047 0.00121

In3 moved by -0.01500 -0.00001 0.00003
Li1 0.00059 -0.00078 -0.00043
Li2 0.00079 0.00038 0.00176
Li3 -0.00014 -0.00035 0.00064
Li4 0.00124 -0.00044 -0.00054
Li5 -0.00064 -0.00058 -0.00063
Li6 0.00022 0.00066 -0.00053
Li7 -0.00541 -0.00039 -0.00383
Li8 0.00022 -0.00058 0.00097
Li9 -0.00157 0.00058 0.00474
C1 0.03587 -0.00014 -0.00979
C2 -0.03625 -0.00067 0.00939
C3 -0.00108 0.00520 0.00465
C4 -0.00029 -0.00363 -0.00532
C5 -0.00014 0.00041 0.00117
C6 -0.00116 -0.00060 0.00096
C7 -0.00640 0.00061 0.00670
C8 0.00699 -0.00316 -0.01007
C9 -0.00085 -0.00042 0.00021
C10 0.00186 0.00122 -0.00011
C11 0.00013 -0.00059 -0.00034
C12 0.00105 0.00210 -0.00076
Na1 0.00034 -0.00021 0.00037
Na2 0.00037 0.00024 -0.00113
Na3 -0.00248 -0.00374 0.00466
Na4 -0.00153 -0.00001 -0.00037
Na5 0.00038 -0.00025 -0.00147
Na6 0.00064 0.00006 -0.00042
Na7 -0.00028 0.00005 -0.00103
Na8 -0.00059 0.00084 -0.00065
Na9 0.00013 -0.00016 0.00021
Cu1 0.00004 -0.00090 -0.00047
Cu2 -0.00898 -0.00092 -0.00903
Cu3 -0.00176 0.00114 -0.00090
Cu4 -0.00046 0.00057 -0.00077
Cu5 -0.00028 0.00137 -0.00014
Cu6 0.00048 -0.00033 0.00126
Cu7 0.00115 -0.00209 0.00030
Cu8 -0.00046 0.00050 0.00067
Cu9 0.00034 0.00039 -0.00036
Cu10 0.00175 -0.00069 0.00087
Cu11 0.00025 0.00041 0.00061
Cu12 -0.01736 -0.00917 0.01408
Ga1 -0.00154 0.00004 0.00069
Ga2 -0.00977 0.00974 0.00100
Ga3 -0.00234 -0.00210 -0.00091
Ga4 -0.00341 0.00120 0.00223
Ga5 0.00215 0.00002 -0.00131
Ga6 0.00014 -0.00073 -0.00003
Ga7 -0.00040 0.00042 0.00089
Ga8 -0.00077 0.00251 0.00043
Ga9 0.00107 -0.00054 -0.00102
In1 0.00112 0.00120 0.00016
In2 -0.00146 -0.00903 -0.00278
In3 0.06383 -0.00040 -0.00347
In4 -0.00019 0.00023 -0.00110
In5 0.00040 -0.00012 -0.00032
In6 -0.00060 -0.00081 -0.00082
In7 0.00128 0.00092 0.00203
In8 -0.00088 -0.00089 -0.00087
In9 -0.01532 0.01240 -0.00011

In3 moved by -0.00302 0.01469 0.00001
Li1 0.00066 -0.00085 -0.00023
Li2 0.00070 0.00103 0.00158
Li3 0.00106 0.00447 0.00451
Li4 0.00143 -0.00071 -0.00058
Li5 -0.00071 -0.00061 -0.00044
Li6 0.00035 0.00089 -0.00063
Li7 -0.00139 0.00289 0.00212
Li8 0.00010 -0.00018 0.00080
Li9 -0.00125 0.00234 0.00516
C1 0.03592 -0.00023 -0.00983
C2 -0.03624 -0.00078 0.00935
C3 -0.00103 0.00562 0.00431
C4 -0.00023 -0.00292 -0.00548
C5 -0.00017 0.00060 0.00119
C6 -0.00110 -0.00053 0.00095
C7 -0.00337 0.00235 0.00798
C8 0.00506 -0.00332 -0.00924
C9 -0.00096 -0.00034 0.00022
C10 0.00194 0.00111 0.00001
C11 0.00139 -0.00124 -0.00129
C12 0.00042 0.00189 -0.00114
Na1 0.00030 -0.00023 0.00047
Na2 0.00034 0.00029 -0.00126
Na3 0.00155 0.00063 -0.00157
Na4 -0.00178 0.00050 -0.00159
Na5 0.00042 -0.00021 -0.00147
Na6 0.00057 -0.00003 -0.00039
Na7 -0.00024 -0.00001 -0.00097
Na8 -0.00079 0.00050 -0.00082
Na9 0.00019 -0.00016 0.00025
Cu1 0.00033 -0.00080 -0.00148
Cu2 -0.00050 -0.00228 -0.00037
Cu3 -0.00166 0.00050 -0.00092
Cu4 -0.00011 0.00103 0.00005
Cu5 -0.00044 0.00206 0.00001
Cu6 -0.00040 -0.00220 0.00334
Cu7 0.00145 -0.00092 0.00017
Cu8 -0.00008 0.00015 0.00158
Cu9 0.00003 0.00050 -0.00142
Cu10 0.00084 -0.00149 0.00038
Cu11 0.00055 -0.00030 0.00097
Cu12 0.00253 -0.00131 -0.00031
Ga1 -0.00163 0.00002 0.00084
Ga2 -0.00721 0.00426 0.00019
Ga3 -0.00197 -0.00104 -0.00036
Ga4 -0.00249 0.00076 0.00146
Ga5 0.00169 -0.00098 -0.00197
Ga6 0.00078 -0.00062 -0.00015
Ga7 -0.00013 0.00051 0.00121
Ga8 0.00082 0.00452 0.00110
Ga9 -0.00107 0.00378 -0.00797
In1 0.00067 0.00128 -0.00025
In2 0.00771 0.02182 0.01051
In3 0.01086 -0.05345 -0.00806
In4 0.00013 0.00038 -0.00075
In5 -0.00065 0.00115 -0.00136
In6 -0.00067 -0.00162 -0.00020
In7 0.00134 0.00084 0.00193
In8 -0.00093 -0.00093 -0.00088
In9 -0.01296 0.01157 0.00055

In3 moved by 0.00302 -0.01469 -0.00001
Li1 0.00065 -0.00061 -0.00070
Li2 0.00164 -0.00041 0.00189
Li3 -0.00244 -0.00409 -0.00187
Li4 0.00119 -0.00039 -0.00065
Li5 -0.00071 -0.00040 -0.00081
Li6 0.00017 0.00040 -0.00063
Li7 -0.00150 0.00111 0.00078
Li8 0.00027 -0.00081 0.00081
Li9 0.00039 -0.00232 -0.00201
C1 0.03589 -0.00012 -0.00975
C2 -0.03620 -0.00057 0.00954
C3 -0.00147 0.00522 0.00471
C4 -0.00033 -0.00405 -0.00523
C5 -0.00018 0.00025 0.00141
C6 -0.00108 -0.00081 0.00121
C7 -0.00717 0.00052 0.00644
C8 0.00796 -0.00321 -0.01028
C9 -0.00085 -0.00035 0.00044
C10 0.00174 0.00142 0.00009
C11 0.00025 -0.00016 0.00012
C12 0.00137 0.00151 -0.00005
Na1 0.00029 -0.00015 0.00050
Na2 0.00031 0.00012 -0.00133
Na3 -0.00156 -0.00127 0.00312
Na4 0.00046 -0.00400 0.00351
Na5 0.00044 -0.00032 -0.00145
Na6 0.00065 0.00033 -0.00018
Na7 -0.00028 0.00023 -0.00129
Na8 -0.00052 0.00090 -0.00065
Na9 0.00020 -0.00044 0.00043
Cu1 -0.00023 -0.00077 -0.00161
Cu2 0.00167 0.00018 0.00091
Cu3 -0.00067 0.00014 0.00112
Cu4 -0.00020 0.00025 -0.00077
Cu5 0.00072 -0.00061 -0.00194
Cu6 0.00023 0.00019 -0.00146
Cu7 -0.00101 -0.00028 -0.00038
Cu8 -0.00026 0.00111 -0.00089
Cu9 0.00021 0.00020 -0.00010
Cu10 0.00033 0.00049 0.00049
Cu11 0.00012 0.00066 0.00091
Cu12 -0.00284 0.00070 0.00070
Ga1 -0.00046 0.00041 0.00045
Ga2 0.01351 -0.00606 -0.00414
Ga3 -0.00182 -0.00276 -0.00085
Ga4 -0.00141 0.00135 0.00074
Ga5 0.00231 0.00083 0.00005
Ga6 -0.00011 -0.00030 -0.00026
Ga7 -0.00031 0.00077 0.00211
Ga8 -0.00007 0.00052 -0.00101
Ga9 0.00058 -0.00460 0.00735
In1 0.00073 0.00034 0.00004
In2 -0.00901 -0.02131 -0.00848
In3 -0.01544 0.05308 0.00862
In4 0.00042 -0.00002 -0.00156
In5 0.00177 -0.00233 0.00032
In6 -0.00039 -0.00020 -0.00139
In7 0.00076 0.00123 0.00154
In8 -0.00089 -0.00080 0.00065
In9 0.01213 -0.00993 0.00055

In3 moved by -0.00187 -0.00097 0.01485
Li1 0.00060 -0.00051 -0.00102
Li2 0.00132 0.00083 0.00208
Li3 -0.00010 0.00159 0.00198
Li4 0.00130 -0.00053 -0.00081
Li5 -0.00064 -0.00035 -0.00111
Li6 0.00026 0.00050 -0.00109
Li7 0.00129 0.00270 0.00662
Li8 0.00016 -0.00076 0.00031
Li9 -0.00195 0.00065 0.00770
C1 0.03593 -0.00014 -0.00919
C2 -0.03625 -0.00061 0.00993
C3 -0.00145 0.00492 0.00489
C4 -0.00042 -0.00455 -0.00503
C5 -0.00011 0.00029 0.00168
C6 -0.00106 -0.00072 0.00148
C7 -0.00376 0.00362 0.00776
C8 0.00561 -0.00311 -0.00935
C9 -0.00078 -0.00040 0.00067
C10 0.00177 0.00131 0.00037
C11 -0.00045 0.00060 -0.00038
C12 0.00212 0.00098 0.00055
Na1 0.00034 -0.00021 0.00023
Na2 0.00038 0.00017 -0.00182
Na3 -0.00274 -0.00314 0.00512
Na4 -0.00036 -0.00267 0.00318
Na5 0.00042 -0.00026 -0.00195
Na6 0.00053 0.00023 -0.00066
Na7 -0.00020 0.00007 -0.00145
Na8 -0.00065 0.00065 -0.00071
Na9 0.00013 -0.00023 0.00007
Cu1 -0.00055 -0.00104 -0.00019
Cu2 0.01108 -0.00100 0.00862
Cu3 -0.00083 0.00041 0.00002
Cu4 0.00000 0.00128 0.00022
Cu5 -0.00053 0.00152 -0.00096
Cu6 0.00003 0.00305 0.01220
Cu7 0.00074 -0.00149 0.00093
Cu8 -0.00006 0.00082 0.00043
Cu9 0.00027 0.00046 -0.00064
Cu10 0.00067 -0.00061 0.00078
Cu11 0.00033 -0.00027 0.00221
Cu12 -0.01874 -0.00784 0.01304
Ga1 -0.00188 0.00049 0.00092
Ga2 -0.00288 0.00545 -0.00161
Ga3 -0.00253 -0.00238 -0.00018
Ga4 -0.00319 0.00210 0.00214
Ga5 0.00163 -0.00058 -0.00107
Ga6 0.00075 -0.00073 -0.00019
Ga7 0.00010 0.00042 0.00125
Ga8 -0.00051 0.00156 -0.00169
Ga9 0.00127 -0.01078 0.01165
In1 0.00103 0.00092 -0.00020
In2 0.00328 0.01207 0.00387
In3 0.00949 -0.00465 -0.07006
In4 0.00044 0.00022 -0.00102
In5 0.00090 -0.00063 0.00007
In6 -0.00030 -0.00070 -0.00042
In7 0.00090 0.00173 0.00193
In8 -0.00057 -0.00127 0.00082
In9 -0.00159 0.00056 -0.00308

In3 moved by 0.00187 0.00097 -0.01485
Li1 0.00071 -0.00095 0.00009
Li2 0.00103 -0.00020 0.00137
Li3 -0.00136 -0.00138 0.00051
Li4 0.00132 -0.00056 -0.00041
Li5 -0.00078 -0.00066 -0.00013
Li6 0.00025 0.00079 -0.00016
Li7 -0.00394 0.00138 -0.00360
Li8 0.00021 -0.00024 0.00132
Li9 0.00092 -0.00046 -0.00436
C1 0.03589 -0.00020 -0.01039
C2 -0.03618 -0.00074 0.00895
C3 -0.00105 0.00591 0.00413
C4 -0.00014 -0.00242 -0.00568
C5 -0.00024 0.00056 0.00092
C6 -0.00112 -0.00063 0.00068
C7 -0.00683 -0.00081 0.00661
C8 0.00744 -0.00342 -0.01018
C9 -0.00103 -0.00029 -0.00002
C10 0.00190 0.00123 -0.00028
C11 0.00210 -0.00198 -0.00078
C12 -0.00035 0.00242 -0.00174
Na1 0.00025 -0.00017 0.00074
Na2 0.00026 0.00024 -0.00077
Na3 0.00262 0.00235 -0.00352
Na4 -0.00097 -0.00082 -0.00135
Na5 0.00043 -0.00027 -0.00096
Na6 0.00069 0.00008 0.00010
Na7 -0.00032 0.00015 -0.00081
Na8 -0.00066 0.00076 -0.00075
Na9 0.00027 -0.00037 0.00062
Cu1 0.00065 -0.00051 -0.00293
Cu2 -0.01035 -0.00114 -0.00838
Cu3 -0.00149 0.00025 0.00019
Cu4 -0.00030 -0.00002 -0.00095
Cu5 0.00081 -0.00009 -0.00095
Cu6 -0.00015 -0.00531 -0.01109
Cu7 -0.00029 0.00030 -0.00117
Cu8 -0.00027 0.00043 0.00024
Cu9 -0.00003 0.00026 -0.00088
Cu10 0.00049 -0.00039 0.00007
Cu11 0.00034 0.00062 -0.00036
Cu12 0.01940 0.00764 -0.01318
Ga1 -0.00019 -0.00006 0.00039
Ga2 0.00876 -0.00706 -0.00209
Ga3 -0.00123 -0.00143 -0.00103
Ga4 -0.00073 -0.00001 0.00006
Ga5 0.00238 0.00047 -0.00087
Ga6 -0.00008 -0.00018 -0.00025
Ga7 -0.00055 0.00087 0.00208
Ga8 0.00126 0.00352 0.00180
Ga9 -0.00182 0.01035 -0.01260
In1 0.00034 0.00068 0.00001
In2 -0.00412 -0.01083 -0.00125
In3 -0.01522 0.00328 0.07161
In4 0.00010 0.00015 -0.00133
In5 0.00019 -0.00051 -0.00108
In6 -0.00076 -0.00112 -0.00115
In7 0.00121 0.00036 0.00155
In8 -0.00124 -0.00047 -0.00104
In9 0.00154 0.00066 0.00426

In4 moved by 0.01500 0.00001 -0.00003
Li1 0.00070 -0.00077 -0.00041
Li2 0.00131 0.00030 0.00169
Li3 -0.00083 -0.00005 0.00121
Li4 0.00134 -0.00053 -0.00054
Li5 -0.00078 -0.00052 -0.00049
Li6 0.00024 0.00062 -0.00055
Li7 -0.00142 0.00200 0.00149
Li8 0.00019 -0.00051 0.00083
Li9 -0.00039 -0.00003 0.00155
C1 0.03625 -0.00003 -0.01072
C2 -0.03565 -0.00069 0.01007
C3 -0.00135 0.00547 0.00450
C4 -0.00027 -0.00356 -0.00550
C5 -0.00026 0.00039 0.00128
C6 -0.00106 -0.00084 0.00060
C7 -0.00529 0.00149 0.00719
C8 0.00651 -0.00326 -0.00983
C9 -0.00091 -0.00033 0.00028
C10 0.00180 0.00128 0.00006
C11 0.00083 -0.00071 -0.00063
C12 0.00090 0.00172 -0.00067
Na1 0.01102 0.00008 0.00225
Na2 0.00026 0.00029 -0.00134
Na3 0.00007 -0.00025 0.00078
Na4 -0.00074 -0.00163 0.00089
Na5 0.00038 -0.00070 -0.00225
Na6 0.00051 0.00108 0.00000
Na7 -0.00039 0.00018 -0.00107
Na8 -0.00067 0.00073 -0.00061
Na9 0.00025 0.00086 -0.00029
Cu1 0.00129 -0.00092 -0.00161
Cu2 0.00050 -0.00113 -0.00019
Cu3 -0.00039 0.00079 -0.00016
Cu4 -0.00060 0.00027 0.00036
Cu5 0.00006 0.00032 -0.00121
Cu6 0.00036 -0.00057 0.00067
Cu7 0.00040 -0.00079 -0.00006
Cu8 0.00026 0.00093 0.00048
Cu9 -0.00108 0.00041 -0.00091
Cu10 0.00074 -0.00008 0.00053
Cu11 -0.00162 -0.00011 -0.00017
Cu12 -0.00029 0.00001 0.00025
Ga1 0.01146 0.01574 -0.01118
Ga2 0.00268 -0.00026 -0.00153
Ga3 -0.00094 -0.00912 -0.01111
Ga4 -0.00139 0.00116 0.00215
Ga5 0.00183 -0.00029 -0.00091
Ga6 0.00153 -0.00327 0.00223
Ga7 0.00179 0.00214 0.00114
Ga8 0.00003 0.00244 -0.00032
Ga9 0.00037 -0.00096 -0.00012
In1 0.02532 0.02065 0.01835
In2 -0.00042 0.00066 0.00109
In3 -0.00212 -0.00058 0.00028
In4 -0.05492 -0.02877 -0.00134
In5 0.00036 -0.00101 -0.00015
In6 -0.00021 -0.00205 -0.00105
In7 0.00024 0.00162 0.00121
In8 0.00229 0.00026 0.00266
In9 -0.00008 0.00043 0.00067

In4 moved by -0.01500 -0.00001 0.00003
Li1 0.00061 -0.00069 -0.00052
Li2 0.00104 0.00032 0.00178
Li3 -0.00063 0.00022 0.00132
Li4 0.00128 -0.00057 -0.00069
Li5 -0.00064 -0.00050 -0.00075
Li6 0.00028 0.00067 -0.00071
Li7 -0.00143 0.00202 0.00145
Li8 0.00018 -0.00048 0.00079
Li9 -0.00044 0.00005 0.00152
C1 0.03556 -0.00031 -0.00887
C2 -0.03678 -0.00066 0.00882
C3 -0.00115 0.00537 0.00452
C4 -0.00030 -0.00341 -0.00522
C5 -0.00009 0.00046 0.00133
C6 -0.00112 -0.00051 0.00156
C7 -0.00527 0.00138 0.00724
C8 0.00654 -0.00328 -0.00970
C9 -0.00089 -0.00035 0.00038
C10 0.00188 0.00125 0.00005
C11 0.00081 -0.00069 -0.00054
C12 0.00089 0.00169 -0.00052
Na1 -0.01056 -0.00049 -0.00155
Na2 0.00038 0.00012 -0.00126
Na3 -0.00004 -0.00039 0.00074
Na4 -0.00064 -0.00176 0.00091
Na5 0.00047 0.00016 -0.00060
Na6 0.00072 -0.00074 -0.00055
Na7 -0.00013 0.00005 -0.00119
Na8 -0.00064 0.00067 -0.00086
Na9 0.00014 -0.00146 0.00097
Cu1 -0.00118 -0.00064 -0.00148
Cu2 0.00062 -0.00096 0.00067
Cu3 -0.00194 -0.00013 0.00036
Cu4 0.00028 0.00102 -0.00111
Cu5 0.00021 0.00112 -0.00069
Cu6 -0.00051 -0.00148 0.00120
Cu7 0.00002 -0.00040 -0.00019
Cu8 -0.00060 0.00032 0.00018
Cu9 0.00134 0.00030 -0.00061
Cu10 0.00042 -0.00091 0.00031
Cu11 0.00231 0.00047 0.00198
Cu12 0.00006 -0.00053 0.00009
Ga1 -0.01375 -0.01583 0.01292
Ga2 0.00316 -0.00132 -0.00227
Ga3 -0.00277 0.00545 0.01004
Ga4 -0.00253 0.00094 0.00005
Ga5 0.00215 0.00017 -0.00102
Ga6 -0.00082 0.00225 -0.00251
Ga7 -0.00224 -0.00086 0.00216
Ga8 0.00071 0.00265 0.00041
Ga9 -0.00086 0.00007 -0.00028
In1 -0.02327 -0.01828 -0.01782
In2 -0.00041 0.00063 0.00142
In3 -0.00306 -0.00047 -0.00017
In4 0.05510 0.02879 -0.00215
In5 0.00074 -0.00015 -0.00086
In6 -0.00084 0.00021 -0.00051
In7 0.00187 0.00046 0.00227
In8 -0.00413 -0.00192 -0.00290
In9 -0.00012 0.00089 0.00045

In4 moved by -0.00302 0.01469 0.00001
Li1 0.00058 -0.00064 -0.00062
Li2 0.00111 0.00026 0.00172
Li3 -0.00076 0.00019 0.00115
Li4 0.00117 -0.00067 -0.00066
Li5 -0.00062 -0.00043 -0.00079
Li6 0.00019 0.00075 -0.00064
Li7 -0.00140 0.00200 0.00144
Li8 0.00025 -0.00041 0.00082
Li9 -0.00044 0.00005 0.00154
C1 0.03581 -0.00055 -0.00929
C2 -0.03648 -0.00080 0.00926
C3 -0.00114 0.00545 0.00450
C4 -0.00029 -0.00345 -0.00521
C5 -0.00001 0.00064 0.00142
C6 -0.00126 -0.00036 0.00197
C7 -0.00530 0.00142 0.00727
C8 0.00659 -0.00325 -0.00972
C9 -0.00083 -0.00018 0.00030
C10 0.00181 0.00144 -0.00046
C11 0.00081 -0.00074 -0.00050
C12 0.00094 0.00163 -0.00048
Na1 -0.00059 -0.00090 0.00049
Na2 0.00039 0.00000 -0.00118
Na3 -0.00003 -0.00029 0.00076
Na4 -0.00064 -0.00166 0.00084
Na5 0.00009 -0.00004 -0.00151
Na6 0.00070 0.00431 0.00271
Na7 -0.00019 -0.00012 -0.00123
Na8 -0.00056 0.00057 -0.00081
Na9 0.00129 0.00223 -0.00154
Cu1 -0.00085 -0.00101 -0.00173
Cu2 0.00050 -0.00115 0.00074
Cu3 -0.00124 0.00062 -0.00015
Cu4 0.00021 0.00150 -0.00174
Cu5 0.00016 0.00068 -0.00082
Cu6 0.00002 -0.00076 0.00175
Cu7 0.00018 -0.00049 -0.00063
Cu8 0.00044 0.00100 0.00158
Cu9 0.00022 0.00001 -0.00248
Cu10 0.00113 -0.00027 0.00018
Cu11 0.00005 -0.00149 -0.00146
Cu12 0.00006 -0.00026 -0.00005
Ga1 0.01253 0.01162 -0.01044
Ga2 0.00305 -0.00048 -0.00184
Ga3 -0.00961 0.00492 0.01486
Ga4 -0.00339 0.00168 0.00121
Ga5 0.00255 -0.00034 -0.00125
Ga6 -0.00248 0.00041 -0.00182
Ga7 0.00145 0.00218 0.00295
Ga8 0.00053 0.00263 0.00037
Ga9 -0.00053 -0.00037 0.00008
In1 0.01426 0.00466 0.00855
In2 0.00006 0.00064 0.00112
In3 -0.00272 -0.00032 0.00005
In4 -0.01660 -0.03579 -0.00871
In5 0.00065 -0.00060 -0.00032
In6 -0.00168 -0.00088 -0.00089
In7 0.00080 0.00293 0.00180
In8 -0.00103 0.00178 -0.00332
In9 0.00010 0.00047 0.00072

In4 moved by 0.00302 -0.01469 -0.00001
Li1 0.00074 -0.00083 -0.00032
Li2 0.00124 0.00035 0.00174
Li3 -0.00070 -0.00001 0.00138
Li4 0.00146 -0.00042 -0.00057
Li5 -0.00080 -0.00059 -0.00046
Li6 0.00033 0.00054 -0.00062
Li7 -0.00146 0.00203 0.00150
Li8 0.00012 -0.00057 0.00080
Li9 -0.00039 -0.00004 0.00153
C1 0.03600 0.00021 -0.01028
C2 -0.03595 -0.00055 0.00965
C3 -0.00136 0.00539 0.00452
C4 -0.00028 -0.00352 -0.00550
C5 -0.00034 0.00021 0.00119
C6 -0.00092 -0.00099 0.00019
C7 -0.00526 0.00145 0.00716
C8 0.00646 -0.00329 -0.00981
C9 -0.00097 -0.00051 0.00036
C10 0.00187 0.00109 0.00056
C11 0.00082 -0.00067 -0.00066
C12 0.00085 0.00178 -0.00070
Na1 0.00120 0.00052 0.00049
Na2 0.00025 0.00041 -0.00142
Na3 0.00006 -0.00035 0.00076
Na4 -0.00075 -0.00173 0.00097
Na5 0.00077 -0.00049 -0.00134
Na6 0.00050 -0.00423 -0.00339
Na7 -0.00033 0.00034 -0.00104
Na8 -0.00076 0.00083 -0.00066
Na9 -0.00084 -0.00271 0.00216
Cu1 0.00094 -0.00056 -0.00141
Cu2 0.00062 -0.00095 -0.00027
Cu3 -0.00107 0.00004 0.00035
Cu4 -0.00053 -0.00021 0.00103
Cu5 0.00010 0.00077 -0.00110
Cu6 -0.00018 -0.00129 0.00013
Cu7 0.00025 -0.00069 0.00038
Cu8 -0.00076 0.00025 -0.00090
Cu9 0.00004 0.00070 0.00097
Cu10 0.00003 -0.00073 0.00068
Cu11 0.00062 0.00187 0.00330
Cu12 -0.00029 -0.00026 0.00038
Ga1 -0.01499 -0.01134 0.01202
Ga2 0.00280 -0.00111 -0.00196
Ga3 0.00558 -0.00850 -0.01553
Ga4 -0.00052 0.00042 0.00100
Ga5 0.00144 0.00020 -0.00069
Ga6 0.00329 -0.00135 0.00157
Ga7 -0.00190 -0.00091 0.00034
Ga8 0.00021 0.00245 -0.00027
Ga9 0.00004 -0.00051 -0.00049
In1 -0.01277 -0.00313 -0.00870
In2 -0.00089 0.00065 0.00140
In3 -0.00244 -0.00073 0.00006
In4 0.01761 0.03613 0.00557
In5 0.00045 -0.00054 -0.00069
In6 0.00064 -0.00096 -0.00067
In7 0.00130 -0.00083 0.00168
In8 -0.00087 -0.00338 0.00307
In9 -0.00032 0.00085 0.00040

In4 moved by -0.00187 -0.00097 0.01485
Li1 0.00066 -0.00082 -0.00091
Li2 0.00104 0.00011 0.00163
Li3 -0.00071 0.00007 0.00115
Li4 0.00132 -0.00057 -0.00090
Li5 -0.00073 -0.00060 -0.00111
Li6 0.00028 0.00078 -0.00111
Li7 -0.00133 0.00207 0.00127
Li8 0.00020 -0.00040 0.00033
Li9 -0.00056 0.00000 0.00121
C1 0.03600 -0.00026 -0.00874
C2 -0.03654 -0.00072 0.01024
C3 -0.00137 0.00542 0.00478
C4 -0.00023 -0.00346 -0.00499
C5 0.00000 0.00060 0.00150
C6 -0.00134 -0.00023 0.00195
C7 -0.00516 0.00152 0.00765
C8 0.00648 -0.00329 -0.00932
C9 -0.00104 -0.00057 0.00039
C10 0.00194 0.00096 0.00084
C11 0.00083 -0.00081 0.00011
C12 0.00084 0.00168 -0.00004
Na1 0.00096 -0.00005 0.00221
Na2 0.00020 0.00038 -0.00144
Na3 0.00000 -0.00016 0.00057
Na4 -0.00063 -0.00161 0.00056
Na5 -0.00068 -0.00008 0.01168
Na6 0.00076 0.00209 0.00087
Na7 -0.00020 -0.00006 -0.00110
Na8 -0.00066 0.00065 -0.00109
Na9 -0.00036 -0.00191 0.00145
Cu1 -0.00051 -0.00063 -0.00080
Cu2 0.00067 -0.00044 -0.00067
Cu3 -0.00155 0.00002 0.00080
Cu4 0.00029 0.00039 0.00017
Cu5 0.00039 0.00106 -0.00147
Cu6 -0.00044 -0.00145 0.00136
Cu7 -0.00001 -0.00048 0.00035
Cu8 -0.00025 0.00141 0.00072
Cu9 0.00083 -0.00029 -0.00100
Cu10 0.00022 -0.00098 -0.00031
Cu11 -0.00001 -0.00210 0.01682
Cu12 -0.00004 0.00001 -0.00022
Ga1 -0.01709 -0.01886 0.01120
Ga2 0.00310 -0.00068 -0.00123
Ga3 -0.00926 0.01116 0.01459
Ga4 -0.00128 0.00137 0.00120
Ga5 0.00178 -0.00019 -0.00143
Ga6 0.00381 -0.00292 0.00316
Ga7 -0.00063 -0.00087 0.00189
Ga8 0.00028 0.00271 0.00034
Ga9 -0.00073 -0.00030 0.00029
In1 0.01548 0.01108 0.00620
In2 -0.00061 0.00072 0.00163
In3 -0.00270 -0.00012 0.00020
In4 0.00952 -0.00046 -0.07541
In5 0.00058 -0.00085 -0.00060
In6 -0.00049 -0.00101 -0.00105
In7 0.00148 0.00105 0.00160
In8 -0.00279 0.00023 0.00033
In9 0.00000 0.00066 0.00150

In4 moved by 0.00187 0.00097 -0.01485
Li1 0.00065 -0.00065 -0.00004
Li2 0.00131 0.00050 0.00184
Li3 -0.00074 0.00011 0.00138
Li4 0.00131 -0.00052 -0.00034
Li5 -0.00069 -0.00042 -0.00015
Li6 0.00023 0.00051 -0.00017
Li7 -0.00152 0.00196 0.00167
Li8 0.00017 -0.00058 0.00128
Li9 -0.00028 0.00002 0.00186
C1 0.03580 -0.00008 -0.01082
C2 -0.03588 -0.00063 0.00868
C3 -0.00113 0.00542 0.00424
C4 -0.00033 -0.00351 -0.00571
C5 -0.00035 0.00025 0.00111
C6 -0.00085 -0.00110 0.00023
C7 -0.00541 0.00134 0.00678
C8 0.00657 -0.00325 -0.01021
C9 -0.00076 -0.00012 0.00026
C10 0.00174 0.00155 -0.00073
C11 0.00080 -0.00060 -0.00125
C12 0.00095 0.00173 -0.00113
Na1 -0.00032 -0.00034 -0.00120
Na2 0.00045 0.00003 -0.00116
Na3 0.00003 -0.00049 0.00094
Na4 -0.00075 -0.00178 0.00124
Na5 0.00158 -0.00045 -0.01528
Na6 0.00047 -0.00182 -0.00141
Na7 -0.00032 0.00028 -0.00116
Na8 -0.00065 0.00075 -0.00039
Na9 0.00077 0.00137 -0.00076
Cu1 0.00060 -0.00093 -0.00231
Cu2 0.00045 -0.00165 0.00116
Cu3 -0.00078 0.00064 -0.00056
Cu4 -0.00059 0.00087 -0.00089
Cu5 -0.00012 0.00039 -0.00043
Cu6 0.00028 -0.00060 0.00054
Cu7 0.00043 -0.00072 -0.00061
Cu8 -0.00007 -0.00015 -0.00007
Cu9 -0.00059 0.00100 -0.00051
Cu10 0.00093 -0.00001 0.00116
Cu11 0.00065 0.00227 -0.01388
Cu12 -0.00018 -0.00054 0.00054
Ga1 0.01452 0.01870 -0.00981
Ga2 0.00276 -0.00091 -0.00255
Ga3 0.00517 -0.01438 -0.01540
Ga4 -0.00262 0.00073 0.00102
Ga5 0.00222 0.00005 -0.00052
Ga6 -0.00303 0.00193 -0.00351
Ga7 0.00016 0.00215 0.00141
Ga8 0.00047 0.00239 -0.00021
Ga9 0.00022 -0.00058 -0.00067
In1 -0.01396 -0.00937 -0.00659
In2 -0.00024 0.00057 0.00089
In3 -0.00248 -0.00091 -0.00008
In4 -0.00847 0.00103 0.07207
In5 0.00052 -0.00032 -0.00042
In6 -0.00058 -0.00079 -0.00051
In7 0.00061 0.00102 0.00188
In8 0.00104 -0.00203 -0.00056
In9 -0.00019 0.00066 -0.00033

In5 moved by 0.01500 0.00001 -0.00003
Li1 0.00062 -0.00080 -0.00038
Li2 0.00375 0.00037 -0.00187
Li3 0.00136 -0.00245 0.00606
Li4 0.00128 -0.00054 -0.00058
Li5 -0.00067 -0.00058 -0.00054
Li6 0.00026 0.00071 -0.00057
Li7 -0.00178 0.00204 0.00191
Li8 0.00016 -0.00042 0.00088
Li9 -0.00019 0.00038 0.00143
C1 0.03588 -0.00009 -0.00978
C2 -0.03623 -0.00064 0.00938
C3 -0.00112 0.00559 0.00478
C4 -0.00029 -0.00342 -0.00538
C5 -0.00014 0.00043 0.00117
C6 -0.00112 -0.00060 0.00096
C7 -0.00499 0.00153 0.00723
C8 0.00656 -0.00338 -0.00981
C9 -0.00085 -0.00039 0.00025
C10 0.00186 0.00121 -0.00006
C11 0.00066 -0.00066 -0.00084
C12 0.00100 0.00165 -0.00074
Na1 0.00033 -0.00031 0.00058
Na2 0.00038 0.00028 -0.00129
Na3 0.00013 -0.00070 0.00048
Na4 -0.00069 -0.00182 0.00081
Na5 0.00040 -0.00024 -0.00141
Na6 0.00061 0.00008 -0.00029
Na7 -0.00026 0.00008 -0.00100
Na8 -0.00062 0.00068 -0.00068
Na9 0.00009 -0.00021 0.00041
Cu1 -0.00031 -0.00116 -0.00162
Cu2 0.00078 -0.00038 0.00056
Cu3 -0.00153 0.00177 0.00163
Cu4 -0.00061 0.00036 0.00014
Cu5 -0.00094 -0.00119 0.00076
Cu6 0.00075 -0.00037 0.00101
Cu7 0.01133 -0.00594 -0.00058
Cu8 -0.00219 0.00145 0.00010
Cu9 0.00168 0.00032 -0.00137
Cu10 0.01428 0.00950 -0.01078
Cu11 0.00055 0.00005 0.00137
Cu12 0.00076 -0.00006 -0.00008
Ga1 -0.00123 0.00028 0.00110
Ga2 0.00208 0.00181 -0.00186
Ga3 -0.00123 -0.00213 -0.00010
Ga4 -0.00088 0.00230 -0.00007
Ga5 0.01595 -0.00348 0.01184
Ga6 0.00040 -0.00083 -0.00043
Ga7 -0.00024 0.00031 0.00137
Ga8 0.02276 0.01511 0.01781
Ga9 -0.00213 -0.00613 -0.00167
In1 0.00066 0.00096 -0.00001
In2 0.00692 -0.00989 -0.00005
In3 -0.00242 -0.00172 0.00036
In4 0.00009 0.00024 -0.00114
In5 -0.07912 -0.01135 -0.01224
In6 -0.00016 -0.00059 -0.00185
In7 0.00126 0.00167 0.00127
In8 -0.00043 -0.00055 -0.00024
In9 0.00677 0.01186 -0.00654

In5 moved by -0.01500 -0.00001 0.00003
Li1 0.00069 -0.00066 -0.00055
Li2 -0.00143 0.00025 0.00547
Li3 -0.00282 0.00257 -0.00345
Li4 0.00134 -0.00056 -0.00065
Li5 -0.00075 -0.00043 -0.00071
Li6 0.00025 0.00058 -0.00069
Li7 -0.00107 0.00198 0.00103
Li8 0.00021 -0.00057 0.00074
Li9 -0.00065 -0.00037 0.00164
C1 0.03593 -0.00025 -0.00980
C2 -0.03621 -0.00071 0.00952
C3 -0.00139 0.00524 0.00423
C4 -0.00027 -0.00355 -0.00533
C5 -0.00021 0.00042 0.00144
C6 -0.00106 -0.00075 0.00120
C7 -0.00557 0.00133 0.00719
C8 0.00649 -0.00316 -0.00972
C9 -0.00095 -0.00029 0.00040
C10 0.00182 0.00132 0.00016
C11 0.00098 -0.00074 -0.00032
C12 0.00079 0.00176 -0.00044
Na1 0.00026 -0.00006 0.00039
Na2 0.00026 0.00013 -0.00131
Na3 -0.00009 0.00006 0.00104
Na4 -0.00070 -0.00157 0.00099
Na5 0.00046 -0.00028 -0.00151
Na6 0.00061 0.00022 -0.00027
Na7 -0.00026 0.00014 -0.00126
Na8 -0.00069 0.00071 -0.00079
Na9 0.00030 -0.00039 0.00027
Cu1 0.00040 -0.00040 -0.00148
Cu2 0.00035 -0.00170 -0.00008
Cu3 -0.00083 -0.00123 -0.00153
Cu4 0.00030 0.00092 -0.00085
Cu5 0.00124 0.00260 -0.00265
Cu6 -0.00091 -0.00169 0.00086
Cu7 -0.01006 0.00446 0.00032
Cu8 0.00186 -0.00017 0.00069
Cu9 -0.00146 0.00039 -0.00017
Cu10 -0.01256 -0.00998 0.01106
Cu11 0.00014 0.00030 0.00050
Cu12 -0.00100 -0.00047 0.00042
Ga1 -0.00086 0.00015 0.00019
Ga2 0.00376 -0.00340 -0.00193
Ga3 -0.00255 -0.00167 -0.00111
Ga4 -0.00302 -0.00019 0.00227
Ga5 -0.01229 0.00346 -0.01436
Ga6 0.00027 -0.00007 0.00004
Ga7 -0.00021 0.00097 0.00196
Ga8 -0.02120 -0.00941 -0.01707
Ga9 0.00158 0.00530 0.00127
In1 0.00073 0.00066 -0.00021
In2 -0.00791 0.01161 0.00258
In3 -0.00273 0.00068 -0.00023
In4 0.00047 0.00012 -0.00116
In5 0.07867 0.00927 0.01128
In6 -0.00089 -0.00125 0.00028
In7 0.00085 0.00040 0.00220
In8 -0.00138 -0.00119 0.00002
In9 -0.00701 -0.01084 0.00783

In5 moved by -0.00302 0.01469 0.00001
Li1 0.00064 -0.00071 -0.00047
Li2 0.00052 -0.00027 0.00264
Li3 -0.00431 0.00161 -0.00366
Li4 0.00129 -0.00060 -0.00062
Li5 -0.00069 -0.00050 -0.00063
Li6 0.00025 0.00068 -0.00064
Li7 -0.00168 0.00206 0.00177
Li8 0.00019 -0.00047 0.00082
Li9 -0.00037 0.00026 0.00130
C1 0.03591 -0.00022 -0.00979
C2 -0.03619 -0.00071 0.00946
C3 -0.00142 0.00576 0.00449
C4 -0.00023 -0.00357 -0.00538
C5 -0.00019 0.00046 0.00131
C6 -0.00106 -0.00067 0.00112
C7 -0.00524 0.00143 0.00736
C8 0.00669 -0.00325 -0.00974
C9 -0.00092 -0.00031 0.00031
C10 0.00187 0.00125 0.00001
C11 0.00065 -0.00067 -0.00065
C12 0.00102 0.00165 -0.00054
Na1 0.00033 -0.00011 0.00035
Na2 0.00034 0.00021 -0.00126
Na3 0.00012 -0.00012 0.00090
Na4 -0.00077 -0.00156 0.00109
Na5 0.00044 -0.00022 -0.00145
Na6 0.00062 0.00010 -0.00031
Na7 -0.00026 0.00007 -0.00121
Na8 -0.00060 0.00063 -0.00068
Na9 0.00013 -0.00036 0.00024
Cu1 0.00027 -0.00079 -0.00166
Cu2 0.00117 -0.00095 0.00036
Cu3 0.00259 0.00178 0.00230
Cu4 -0.00076 0.00088 -0.00008
Cu5 0.00027 0.00647 -0.00892
Cu6 -0.00001 -0.00119 -0.00009
Cu7 -0.00254 0.00049 -0.00087
Cu8 0.00043 -0.00127 0.00464
Cu9 -0.00043 -0.00041 0.00059
Cu10 0.00710 0.00104 -0.00331
Cu11 -0.00021 0.00001 0.00028
Cu12 -0.00116 0.00039 0.00074
Ga1 -0.00051 0.00039 0.00048
Ga2 0.00463 0.00245 -0.00012
Ga3 -0.00224 -0.00160 -0.00037
Ga4 -0.00263 0.00307 -0.00043
Ga5 -0.00436 -0.00222 -0.00812
Ga6 0.00034 -0.00051 0.00108
Ga7 -0.00054 0.00080 0.00154
Ga8 0.00633 0.00273 0.00389
Ga9 -0.00567 0.01630 0.00792
In1 0.00060 0.00129 0.00010
In2 -0.01238 0.01648 0.00298
In3 -0.00307 0.00137 -0.00001
In4 -0.00011 0.00005 -0.00148
In5 0.00671 -0.05990 0.00990
In6 -0.00034 -0.00093 -0.00085
In7 0.00104 0.00027 0.00143
In8 -0.00069 -0.00053 -0.00015
In9 0.00912 0.01215 -0.00804

In5 moved by 0.00302 -0.01469 -0.00001
Li1 0.00067 -0.00075 -0.00046
Li2 0.00185 0.00087 0.00080
Li3 0.00292 -0.00143 0.00631
Li4 0.00134 -0.00050 -0.00061
Li5 -0.00072 -0.00052 -0.00061
Li6 0.00027 0.00061 -0.00062
Li7 -0.00117 0.00196 0.00118
Li8 0.00018 -0.00052 0.00080
Li9 -0.00047 -0.00025 0.00177
C1 0.03591 -0.00012 -0.00979
C2 -0.03624 -0.00064 0.00943
C3 -0.00109 0.00508 0.00452
C4 -0.00033 -0.00341 -0.00533
C5 -0.00016 0.00039 0.00130
C6 -0.00112 -0.00068 0.00105
C7 -0.00532 0.00143 0.00707
C8 0.00636 -0.00328 -0.00980
C9 -0.00088 -0.00038 0.00034
C10 0.00180 0.00128 0.00010
C11 0.00098 -0.00073 -0.00052
C12 0.00077 0.00175 -0.00065
Na1 0.00026 -0.00027 0.00062
Na2 0.00031 0.00020 -0.00133
Na3 -0.00009 -0.00052 0.00062
Na4 -0.00061 -0.00183 0.00073
Na5 0.00042 -0.00031 -0.00147
Na6 0.00060 0.00020 -0.00026
Na7 -0.00026 0.00015 -0.00105
Na8 -0.00072 0.00077 -0.00079
Na9 0.00027 -0.00024 0.00044
Cu1 -0.00017 -0.00077 -0.00143
Cu2 -0.00005 -0.00119 0.00012
Cu3 -0.00502 -0.00120 -0.00218
Cu4 0.00044 0.00040 -0.00065
Cu5 -0.00002 -0.00478 0.00662
Cu6 -0.00016 -0.00083 0.00196
Cu7 0.00318 -0.00166 0.00063
Cu8 -0.00079 0.00261 -0.00390
Cu9 0.00070 0.00111 -0.00214
Cu10 -0.00588 -0.00211 0.00413
Cu11 0.00089 0.00032 0.00159
Cu12 0.00095 -0.00094 -0.00040
Ga1 -0.00159 0.00004 0.00080
Ga2 0.00124 -0.00399 -0.00366
Ga3 -0.00152 -0.00221 -0.00085
Ga4 -0.00126 -0.00094 0.00261
Ga5 0.00837 0.00196 0.00616
Ga6 0.00033 -0.00040 -0.00148
Ga7 0.00011 0.00046 0.00180
Ga8 -0.00563 0.00220 -0.00382
Ga9 0.00543 -0.01800 -0.00888
In1 0.00078 0.00033 -0.00030
In2 0.01087 -0.01447 -0.00044
In3 -0.00211 -0.00242 0.00013
In4 0.00066 0.00031 -0.00083
In5 -0.00494 0.05928 -0.01023
In6 -0.00072 -0.00090 -0.00072
In7 0.00106 0.00181 0.00203
In8 -0.00111 -0.00121 -0.00006
In9 -0.00974 -0.01115 0.00942

In5 moved by -0.00187 -0.00097 0.01485
Li1 0.00063 -0.00077 -0.00067
Li2 -0.00267 0.00120 0.00707
Li3 0.00431 -0.00342 0.00768
Li4 0.00128 -0.00043 -0.00081
Li5 -0.00071 -0.00055 -0.00083
Li6 0.00025 0.00058 -0.00079
Li7 -0.00126 0.00193 0.00110
Li8 0.00021 -0.00056 0.00064
Li9 -0.00040 -0.00041 0.00175
C1 0.03593 -0.00014 -0.00958
C2 -0.03617 -0.00062 0.00969
C3 -0.00138 0.00492 0.00490
C4 -0.00020 -0.00325 -0.00508
C5 -0.00015 0.00035 0.00152
C6 -0.00107 -0.00069 0.00134
C7 -0.00539 0.00156 0.00702
C8 0.00634 -0.00323 -0.00967
C9 -0.00091 -0.00038 0.00052
C10 0.00175 0.00132 0.00031
C11 0.00100 -0.00063 -0.00032
C12 0.00080 0.00166 -0.00042
Na1 0.00027 -0.00024 0.00044
Na2 0.00027 0.00026 -0.00154
Na3 0.00007 -0.00034 0.00080
Na4 -0.00077 -0.00176 0.00100
Na5 0.00048 -0.00031 -0.00158
Na6 0.00052 0.00024 -0.00037
Na7 -0.00024 0.00010 -0.00138
Na8 -0.00060 0.00079 -0.00093
Na9 0.00028 -0.00031 0.00031
Cu1 0.00024 -0.00103 -0.00161
Cu2 0.00092 -0.00156 0.00017
Cu3 0.00141 0.00309 0.00128
Cu4 0.00014 0.00102 -0.00063
Cu5 0.00078 -0.00659 0.00572
Cu6 -0.00009 -0.00113 0.00080
Cu7 -0.00218 -0.00042 -0.00123
Cu8 -0.00115 0.00426 0.02055
Cu9 -0.00097 0.00061 -0.00016
Cu10 -0.01062 -0.00748 0.00697
Cu11 0.00029 0.00039 0.00084
Cu12 -0.00022 -0.00068 -0.00030
Ga1 -0.00174 -0.00013 0.00063
Ga2 0.00311 -0.00181 -0.00205
Ga3 -0.00218 -0.00217 -0.00046
Ga4 -0.00306 0.00006 0.00161
Ga5 0.01419 -0.00287 0.00900
Ga6 0.00069 0.00014 0.00029
Ga7 0.00045 0.00077 0.00224
Ga8 0.00891 0.00684 0.00345
Ga9 -0.00294 0.01022 0.00266
In1 0.00066 0.00025 -0.00002
In2 0.00084 -0.00064 -0.00031
In3 -0.00277 -0.00136 0.00052
In4 0.00068 0.00044 -0.00116
In5 -0.00068 0.01264 -0.07088
In6 -0.00087 -0.00119 0.00175
In7 0.00115 0.00140 0.00279
In8 -0.00097 -0.00109 0.00046
In9 -0.00649 -0.00884 0.00482

In5 moved by 0.00187 0.00097 -0.01485
Li1 0.00068 -0.00069 -0.00026
Li2 0.00481 -0.00055 -0.00338
Li3 -0.00557 0.00345 -0.00496
Li4 0.00134 -0.00066 -0.00042
Li5 -0.00070 -0.00047 -0.00041
Li6 0.00027 0.00070 -0.00047
Li7 -0.00161 0.00209 0.00184
Li8 0.00016 -0.00043 0.00098
Li9 -0.00042 0.00043 0.00132
C1 0.03589 -0.00021 -0.00999
C2 -0.03626 -0.00073 0.00921
C3 -0.00115 0.00591 0.00412
C4 -0.00036 -0.00371 -0.00562
C5 -0.00020 0.00050 0.00109
C6 -0.00111 -0.00066 0.00083
C7 -0.00517 0.00131 0.00741
C8 0.00671 -0.00331 -0.00987
C9 -0.00089 -0.00030 0.00014
C10 0.00193 0.00121 -0.00020
C11 0.00063 -0.00077 -0.00084
C12 0.00100 0.00174 -0.00077
Na1 0.00032 -0.00014 0.00053
Na2 0.00037 0.00015 -0.00105
Na3 -0.00003 -0.00029 0.00072
Na4 -0.00061 -0.00163 0.00081
Na5 0.00038 -0.00021 -0.00134
Na6 0.00070 0.00006 -0.00019
Na7 -0.00028 0.00012 -0.00089
Na8 -0.00072 0.00061 -0.00054
Na9 0.00011 -0.00029 0.00037
Cu1 -0.00014 -0.00053 -0.00149
Cu2 0.00020 -0.00053 0.00030
Cu3 -0.00377 -0.00247 -0.00108
Cu4 -0.00046 0.00026 -0.00010
Cu5 -0.00058 0.00849 -0.00802
Cu6 -0.00008 -0.00091 0.00108
Cu7 0.00256 -0.00073 0.00103
Cu8 0.00082 -0.00330 -0.02123
Cu9 0.00122 0.00008 -0.00137
Cu10 0.01226 0.00680 -0.00628
Cu11 0.00039 -0.00005 0.00103
Cu12 0.00000 0.00015 0.00063
Ga1 -0.00034 0.00056 0.00066
Ga2 0.00274 0.00022 -0.00174
Ga3 -0.00160 -0.00165 -0.00078
Ga4 -0.00084 0.00207 0.00061
Ga5 -0.01058 0.00281 -0.01111
Ga6 -0.00003 -0.00104 -0.00070
Ga7 -0.00089 0.00049 0.00109
Ga8 -0.00815 -0.00173 -0.00349
Ga9 0.00246 -0.01127 -0.00303
In1 0.00074 0.00135 -0.00022
In2 -0.00160 0.00181 0.00284
In3 -0.00240 0.00034 -0.00039
In4 -0.00013 -0.00008 -0.00114
In5 0.00189 -0.01374 0.07174
In6 -0.00016 -0.00062 -0.00334
In7 0.00094 0.00070 0.00063
In8 -0.00083 -0.00065 -0.00068
In9 0.00613 0.00994 -0.00375

In6 moved by 0.01500 0.00001 -0.00003
Li1 0.00065 -0.00073 -0.00043
Li2 0.00127 0.00044 0.00170
Li3 -0.00078 -0.00001 0.00139
Li4 0.00129 -0.00054 -0.00057
Li5 -0.00070 -0.00050 -0.00058
Li6 0.00023 0.00063 -0.00059
Li7 -0.00149 0.00189 0.00149
Li8 0.00020 -0.00051 0.00086
Li9 -0.00036 -0.00011 0.00160
C1 0.03592 -0.00001 -0.00988
C2 -0.03615 -0.00057 0.00944
C3 -0.00135 0.00528 0.00455
C4 -0.00027 -0.00351 -0.00542
C5 -0.00018 0.00035 0.00131
C6 -0.00110 -0.00063 0.00103
C7 -0.00524 0.00148 0.00703
C8 0.00652 -0.00326 -0.00982
C9 -0.00086 -0.00044 0.00020
C10 0.00185 0.00127 -0.00001
C11 0.00073 -0.00066 -0.00057
C12 0.00099 0.00174 -0.00054
Na1 0.00022 -0.00019 0.00035
Na2 0.00040 0.00023 -0.00128
Na3 0.00012 -0.00027 0.00075
Na4 -0.00082 -0.00167 0.00087
Na5 0.00051 -0.00030 -0.00152
Na6 0.00053 0.00030 -0.00095
Na7 -0.00024 0.00014 -0.00105
Na8 -0.00064 0.00070 -0.00065
Na9 0.00006 -0.00006 0.00087
Cu1 0.00035 -0.00119 -0.00145
Cu2 0.00063 -0.00129 0.00011
Cu3 -0.00143 -0.00060 0.00091
Cu4 0.00449 0.00578 0.00343
Cu5 0.00368 -0.00066 -0.00303
Cu6 -0.00030 -0.00182 0.00010
Cu7 0.00056 -0.00065 0.00037
Cu8 0.00590 0.00836 -0.00628
Cu9 -0.00115 -0.00108 0.00024
Cu10 -0.00173 -0.00025 0.00174
Cu11 0.00094 0.00069 0.00125
Cu12 -0.00060 -0.00066 0.00009
Ga1 -0.00360 0.00153 -0.00002
Ga2 0.00298 -0.00058 -0.00178
Ga3 0.00077 -0.00233 -0.00007
Ga4 -0.00320 0.00072 0.00101
Ga5 0.00848 -0.00212 0.00356
Ga6 0.00267 -0.00137 -0.00039
Ga7 0.00077 -0.00360 0.00747
Ga8 0.00057 0.00228 -0.00047
Ga9 -0.00004 -0.00005 -0.00044
In1 -0.00105 0.00343 0.00134
In2 -0.00057 0.00054 0.00157
In3 -0.00252 -0.00066 0.00028
In4 0.00059 -0.00093 -0.00115
In5 0.00091 -0.00031 -0.00081
In6 -0.05411 -0.00031 -0.00367
In7 0.03397 0.00103 0.00286
In8 0.00063 -0.00505 -0.00683
In9 0.00008 0.00064 0.00033

In6 moved by -0.01500 -0.00001 0.00003
Li1 0.00066 -0.00074 -0.00050
Li2 0.00108 0.00018 0.00176
Li3 -0.00067 0.00018 0.00114
Li4 0.00134 -0.00056 -0.00067
Li5 -0.00072 -0.00051 -0.00067
Li6 0.00028 0.00065 -0.00067
Li7 -0.00136 0.00214 0.00145
Li8 0.00017 -0.00048 0.00076
Li9 -0.00047 0.00012 0.00147
C1 0.03589 -0.00033 -0.00969
C2 -0.03628 -0.00078 0.00946
C3 -0.00116 0.00556 0.00447
C4 -0.00029 -0.00346 -0.00529
C5 -0.00017 0.00050 0.00130
C6 -0.00109 -0.00072 0.00114
C7 -0.00533 0.00138 0.00739
C8 0.00653 -0.00327 -0.00971
C9 -0.00094 -0.00025 0.00046
C10 0.00183 0.00126 0.00011
C11 0.00090 -0.00074 -0.00060
C12 0.00080 0.00167 -0.00064
Na1 0.00037 -0.00019 0.00062
Na2 0.00024 0.00018 -0.00132
Na3 -0.00009 -0.00037 0.00077
Na4 -0.00056 -0.00173 0.00093
Na5 0.00035 -0.00023 -0.00140
Na6 0.00069 0.00001 0.00039
Na7 -0.00028 0.00008 -0.00121
Na8 -0.00068 0.00070 -0.00082
Na9 0.00034 -0.00055 -0.00018
Cu1 -0.00025 -0.00037 -0.00165
Cu2 0.00049 -0.00079 0.00036
Cu3 -0.00090 0.00125 -0.00070
Cu4 -0.00460 -0.00421 -0.00393
Cu5 -0.00356 0.00220 0.00137
Cu6 0.00014 -0.00022 0.00180
Cu7 -0.00013 -0.00054 -0.00062
Cu8 -0.00647 -0.00750 0.00727
Cu9 0.00136 0.00184 -0.00180
Cu10 0.00288 -0.00076 -0.00100
Cu11 -0.00027 -0.00034 0.00062
Cu12 0.00038 0.00012 0.00024
Ga1 0.00151 -0.00127 0.00132
Ga2 0.00285 -0.00101 -0.00201
Ga3 -0.00452 -0.00150 -0.00117
Ga4 -0.00071 0.00132 0.00116
Ga5 -0.00439 0.00193 -0.00530
Ga6 -0.00202 0.00050 -0.00001
Ga7 -0.00120 0.00498 -0.00428
Ga8 0.00019 0.00282 0.00058
Ga9 -0.00043 -0.00083 0.00004
In1 0.00245 -0.00169 -0.00155
In2 -0.00026 0.00075 0.00094
In3 -0.00264 -0.00038 -0.00018
In4 -0.00004 0.00131 -0.00117
In5 0.00018 -0.00085 -0.00021
In6 0.05347 -0.00144 0.00193
In7 -0.03219 0.00111 0.00026
In8 -0.00244 0.00319 0.00645
In9 -0.00029 0.00069 0.00079

In6 moved by -0.00302 0.01469 0.00001
Li1 0.00062 -0.00070 -0.00054
Li2 0.00108 0.00021 0.00168
Li3 -0.00077 0.00024 0.00120
Li4 0.00129 -0.00058 -0.00069
Li5 -0.00068 -0.00048 -0.00071
Li6 0.00026 0.00066 -0.00065
Li7 -0.00152 0.00202 0.00149
Li8 0.00018 -0.00047 0.00078
Li9 -0.00032 0.00001 0.00153
C1 0.03586 -0.00029 -0.00973
C2 -0.03625 -0.00073 0.00946
C3 -0.00114 0.00541 0.00456
C4 -0.00029 -0.00349 -0.00522
C5 -0.00014 0.00050 0.00141
C6 -0.00099 -0.00077 0.00137
C7 -0.00521 0.00148 0.00734
C8 0.00646 -0.00325 -0.00970
C9 -0.00093 -0.00022 0.00038
C10 0.00185 0.00133 -0.00006
C11 0.00085 -0.00067 -0.00074
C12 0.00087 0.00172 -0.00055
Na1 0.00033 -0.00022 0.00074
Na2 0.00025 0.00017 -0.00142
Na3 -0.00006 -0.00038 0.00067
Na4 -0.00058 -0.00169 0.00086
Na5 0.00034 -0.00008 -0.00134
Na6 0.00072 0.00012 -0.00058
Na7 -0.00014 0.00010 -0.00126
Na8 -0.00064 0.00068 -0.00083
Na9 0.00058 -0.00063 0.00050
Cu1 0.00030 -0.00085 -0.00141
Cu2 0.00017 -0.00131 -0.00007
Cu3 -0.00211 0.00057 0.00022
Cu4 0.00458 0.00318 0.00165
Cu5 -0.00089 0.00082 -0.00023
Cu6 -0.00065 -0.00047 0.00100
Cu7 -0.00039 -0.00003 -0.00112
Cu8 0.00680 0.00492 -0.00362
Cu9 -0.00194 0.00817 -0.00856
Cu10 0.00109 -0.00352 0.00063
Cu11 0.00089 0.00130 0.00109
Cu12 -0.00027 -0.00099 0.00083
Ga1 0.00147 0.02352 -0.00399
Ga2 0.00309 -0.00071 -0.00164
Ga3 -0.00289 0.00107 -0.00079
Ga4 -0.00331 0.00720 0.00683
Ga5 -0.00018 -0.00058 -0.00297
Ga6 -0.00001 0.00232 -0.00118
Ga7 -0.00611 0.00551 -0.00766
Ga8 0.00004 0.00325 0.00057
Ga9 0.00012 0.00111 -0.00133
In1 0.00342 0.01660 0.00346
In2 0.00010 0.00099 0.00150
In3 -0.00270 -0.00123 0.00016
In4 -0.00091 0.00022 -0.00143
In5 0.00080 -0.00058 -0.00069
In6 0.01091 -0.06963 0.00921
In7 -0.00751 -0.00325 0.00136
In8 -0.00556 0.00148 0.00780
In9 -0.00023 0.00091 0.00024

In6 moved by 0.00302 -0.01469 -0.00001
Li1 0.00069 -0.00077 -0.00039
Li2 0.00127 0.00041 0.00178
Li3 -0.00069 -0.00005 0.00133
Li4 0.00134 -0.00051 -0.00054
Li5 -0.00073 -0.00054 -0.00053
Li6 0.00026 0.00063 -0.00061
Li7 -0.00134 0.00200 0.00146
Li8 0.00018 -0.00052 0.00084
Li9 -0.00051 0.00000 0.00154
C1 0.03595 -0.00005 -0.00986
C2 -0.03618 -0.00062 0.00944
C3 -0.00137 0.00542 0.00446
C4 -0.00028 -0.00348 -0.00549
C5 -0.00021 0.00035 0.00120
C6 -0.00119 -0.00058 0.00079
C7 -0.00536 0.00139 0.00709
C8 0.00659 -0.00328 -0.00984
C9 -0.00087 -0.00047 0.00028
C10 0.00183 0.00121 0.00016
C11 0.00078 -0.00074 -0.00043
C12 0.00092 0.00169 -0.00064
Na1 0.00026 -0.00016 0.00022
Na2 0.00039 0.00024 -0.00118
Na3 0.00009 -0.00026 0.00085
Na4 -0.00080 -0.00171 0.00094
Na5 0.00052 -0.00045 -0.00158
Na6 0.00051 0.00018 0.00002
Na7 -0.00038 0.00013 -0.00100
Na8 -0.00067 0.00073 -0.00064
Na9 -0.00019 0.00003 0.00019
Cu1 -0.00021 -0.00071 -0.00169
Cu2 0.00095 -0.00078 0.00055
Cu3 -0.00020 0.00007 0.00000
Cu4 -0.00475 -0.00186 -0.00228
Cu5 0.00113 0.00061 -0.00165
Cu6 0.00047 -0.00155 0.00089
Cu7 0.00083 -0.00115 0.00087
Cu8 -0.00729 -0.00371 0.00442
Cu9 0.00232 -0.00800 0.00758
Cu10 0.00008 0.00251 0.00010
Cu11 -0.00022 -0.00093 0.00080
Cu12 0.00005 0.00046 -0.00052
Ga1 -0.00335 -0.02195 0.00503
Ga2 0.00275 -0.00088 -0.00216
Ga3 -0.00084 -0.00489 -0.00043
Ga4 -0.00062 -0.00492 -0.00444
Ga5 0.00419 0.00049 0.00104
Ga6 0.00065 -0.00317 0.00078
Ga7 0.00545 -0.00410 0.01062
Ga8 0.00070 0.00183 -0.00045
Ga9 -0.00062 -0.00201 0.00095
In1 -0.00224 -0.01571 -0.00384
In2 -0.00093 0.00030 0.00101
In3 -0.00248 0.00018 -0.00005
In4 0.00143 0.00015 -0.00090
In5 0.00030 -0.00057 -0.00034
In6 -0.01197 0.06768 -0.01062
In7 0.00963 0.00530 0.00212
In8 0.00393 -0.00330 -0.00831
In9 0.00003 0.00041 0.00088

In6 moved by -0.00187 -0.00097 0.01485
Li1 0.00068 -0.00073 -0.00057
Li2 0.00143 0.00018 0.00161
Li3 -0.00082 -0.00031 0.00130
Li4 0.00132 -0.00057 -0.00070
Li5 -0.00075 -0.00050 -0.00075
Li6 0.00025 0.00065 -0.00081
Li7 -0.00148 0.00207 0.00126
Li8 0.00019 -0.00048 0.00064
Li9 -0.00037 -0.00007 0.00130
C1 0.03587 -0.00013 -0.00955
C2 -0.03613 -0.00063 0.00964
C3 -0.00143 0.00542 0.00462
C4 -0.00027 -0.00352 -0.00526
C5 -0.00017 0.00041 0.00131
C6 -0.00100 -0.00071 0.00111
C7 -0.00519 0.00156 0.00740
C8 0.00646 -0.00320 -0.00956
C9 -0.00094 -0.00032 0.00034
C10 0.00163 0.00127 0.00033
C11 0.00077 -0.00066 -0.00044
C12 0.00091 0.00155 -0.00051
Na1 0.00018 0.00008 0.00081
Na2 0.00008 0.00043 -0.00166
Na3 0.00021 -0.00009 0.00062
Na4 -0.00090 -0.00154 0.00078
Na5 0.00046 -0.00034 -0.00136
Na6 0.00019 0.00002 0.00064
Na7 -0.00017 -0.00008 -0.00140
Na8 -0.00063 0.00062 -0.00076
Na9 0.00081 -0.00010 0.00101
Cu1 0.00030 -0.00133 -0.00124
Cu2 0.00034 -0.00091 0.00021
Cu3 -0.00093 0.00066 0.00017
Cu4 0.00397 0.00351 0.00126
Cu5 -0.00325 0.00234 0.00211
Cu6 -0.00039 -0.00103 0.00124
Cu7 0.00091 -0.00070 0.00075
Cu8 -0.00885 -0.00681 0.00526
Cu9 0.00258 -0.00773 0.00373
Cu10 0.00176 0.00039 0.02375
Cu11 0.00028 -0.00012 0.00120
Cu12 -0.00044 0.00011 0.00067
Ga1 -0.00170 -0.00680 -0.00159
Ga2 0.00268 0.00006 -0.00139
Ga3 -0.00204 -0.00216 -0.00161
Ga4 -0.00299 0.00710 0.00428
Ga5 0.00587 -0.00197 0.00182
Ga6 -0.00039 -0.00047 -0.00052
Ga7 0.00594 -0.00506 0.01115
Ga8 0.00059 0.00254 -0.00090
Ga9 -0.00047 -0.00199 0.00004
In1 0.00183 0.00213 -0.00262
In2 0.00060 0.00082 0.00143
In3 -0.00256 0.00016 0.00042
In4 0.00004 0.00017 -0.00146
In5 -0.00058 -0.00090 0.00196
In6 0.00332 0.01319 -0.06003
In7 -0.00158 0.00095 -0.00104
In8 -0.00599 0.00352 0.00846
In9 -0.00003 0.00008 0.00094

In6 moved by 0.00187 0.00097 -0.01485
Li1 0.00063 -0.00073 -0.00036
Li2 0.00092 0.00044 0.00187
Li3 -0.00064 0.00050 0.00124
Li4 0.00130 -0.00052 -0.00054
Li5 -0.00066 -0.00051 -0.00050
Li6 0.00027 0.00064 -0.00045
Li7 -0.00137 0.00195 0.00169
Li8 0.00018 -0.00051 0.00098
Li9 -0.00046 0.00009 0.00178
C1 0.03595 -0.00021 -0.01004
C2 -0.03630 -0.00072 0.00926
C3 -0.00108 0.00541 0.00440
C4 -0.00029 -0.00345 -0.00545
C5 -0.00018 0.00044 0.00131
C6 -0.00118 -0.00063 0.00105
C7 -0.00537 0.00130 0.00702
C8 0.00659 -0.00333 -0.00998
C9 -0.00086 -0.00037 0.00033
C10 0.00205 0.00126 -0.00023
C11 0.00087 -0.00074 -0.00072
C12 0.00088 0.00186 -0.00067
Na1 0.00041 -0.00046 0.00015
Na2 0.00057 -0.00002 -0.00094
Na3 -0.00018 -0.00056 0.00090
Na4 -0.00048 -0.00186 0.00102
Na5 0.00040 -0.00019 -0.00156
Na6 0.00106 0.00031 -0.00124
Na7 -0.00036 0.00031 -0.00086
Na8 -0.00068 0.00078 -0.00071
Na9 -0.00044 -0.00051 -0.00035
Cu1 -0.00020 -0.00024 -0.00186
Cu2 0.00080 -0.00117 0.00025
Cu3 -0.00138 0.00000 0.00005
Cu4 -0.00425 -0.00220 -0.00202
Cu5 0.00327 -0.00081 -0.00382
Cu6 0.00022 -0.00102 0.00064
Cu7 -0.00048 -0.00049 -0.00099
Cu8 0.00819 0.00774 -0.00449
Cu9 -0.00224 0.00808 -0.00508
Cu10 -0.00048 -0.00130 -0.02132
Cu11 0.00040 0.00048 0.00066
Cu12 0.00021 -0.00064 -0.00033
Ga1 -0.00038 0.00718 0.00294
Ga2 0.00316 -0.00165 -0.00237
Ga3 -0.00174 -0.00164 0.00038
Ga4 -0.00092 -0.00487 -0.00201
Ga5 -0.00177 0.00181 -0.00373
Ga6 0.00108 -0.00044 0.00010
Ga7 -0.00667 0.00665 -0.00810
Ga8 0.00017 0.00257 0.00107
Ga9 -0.00004 0.00110 -0.00045
In1 -0.00044 -0.00041 0.00245
In2 -0.00142 0.00047 0.00112
In3 -0.00262 -0.00120 -0.00032
In4 0.00051 0.00020 -0.00086
In5 0.00165 -0.00026 -0.00294
In6 -0.00424 -0.01469 0.05663
In7 0.00382 0.00113 0.00459
In8 0.00445 -0.00557 -0.00895
In9 -0.00017 0.00124 0.00019

In7 moved by 0.01500 0.00001 -0.00003
Li1 0.00067 -0.00078 -0.00044
Li2 0.00104 0.00028 0.00192
Li3 -0.00072 0.00010 0.00126
Li4 0.00135 -0.00052 -0.00062
Li5 -0.00072 -0.00055 -0.00061
Li6 0.00029 0.00066 -0.00064
Li7 -0.00138 0.00215 0.00151
Li8 0.00016 -0.00047 0.00079
Li9 -0.00049 0.00021 0.00153
C1 0.03590 -0.00012 -0.00980
C2 -0.03620 -0.00065 0.00948
C3 -0.00099 0.00544 0.00450
C4 -0.00031 -0.00339 -0.00533
C5 -0.00016 0.00050 0.00112
C6 -0.00108 -0.00066 0.00104
C7 -0.00532 0.00135 0.00735
C8 0.00654 -0.00329 -0.00975
C9 -0.00091 -0.00033 0.00045
C10 0.00188 0.00123 0.00009
C11 0.00092 -0.00076 -0.00067
C12 0.00082 0.00166 -0.00071
Na1 0.00032 -0.00076 0.00048
Na2 0.00039 0.00041 -0.00125
Na3 -0.00005 -0.00045 0.00080
Na4 -0.00056 -0.00177 0.00095
Na5 0.00045 -0.00033 -0.00146
Na6 0.00088 -0.00100 0.00196
Na7 -0.00016 0.00025 -0.00115
Na8 -0.00068 0.00072 -0.00077
Na9 0.00045 -0.00127 -0.00163
Cu1 -0.00051 -0.00228 -0.00184
Cu2 0.00039 -0.00069 0.00027
Cu3 -0.00116 0.00069 -0.00058
Cu4 0.00274 -0.00499 -0.00628
Cu5 -0.00044 0.00246 0.00497
Cu6 -0.00044 -0.00108 0.00156
Cu7 -0.00010 -0.00108 0.00011
Cu8 0.00159 -0.00318 0.00452
Cu9 0.00208 0.00032 -0.00194
Cu10 0.00146 -0.00037 0.00022
Cu11 0.00051 -0.00066 0.00085
Cu12 0.00008 0.00044 0.00013
Ga1 0.00158 0.00103 0.00074
Ga2 0.00339 -0.00136 -0.00231
Ga3 -0.00301 0.00135 -0.00279
Ga4 -0.00091 0.00076 0.00160
Ga5 0.00181 0.00263 -0.00796
Ga6 -0.00082 0.00381 0.00206
Ga7 0.01267 0.01430 -0.01469
Ga8 0.00108 0.00292 0.00063
Ga9 -0.00013 0.00001 -0.00043
In1 0.00196 -0.00013 -0.00076
In2 -0.00047 0.00067 0.00141
In3 -0.00281 -0.00027 -0.00012
In4 -0.00053 -0.00023 -0.00084
In5 0.00076 -0.00055 -0.00037
In6 0.03272 -0.00291 0.00071
In7 -0.06429 -0.02154 0.00616
In8 0.00855 0.01125 0.01349
In9 -0.00009 0.00079 0.00091

In7 moved by -0.01500 -0.00001 0.00003
Li1 0.00064 -0.00068 -0.00050
Li2 0.00131 0.00034 0.00154
Li3 -0.00073 0.00008 0.00127
Li4 0.00128 -0.00057 -0.00061
Li5 -0.00070 -0.00046 -0.00064
Li6 0.00023 0.00062 -0.00062
Li7 -0.00148 0.00187 0.00143
Li8 0.00021 -0.00052 0.00083
Li9 -0.00034 -0.00020 0.00154
C1 0.03591 -0.00023 -0.00978
C2 -0.03623 -0.00070 0.00942
C3 -0.00152 0.00540 0.00452
C4 -0.00025 -0.00358 -0.00538
C5 -0.00019 0.00035 0.00149
C6 -0.00110 -0.00069 0.00112
C7 -0.00524 0.00152 0.00708
C8 0.00651 -0.00325 -0.00979
C9 -0.00089 -0.00036 0.00021
C10 0.00180 0.00130 0.00001
C11 0.00071 -0.00064 -0.00050
C12 0.00098 0.00174 -0.00047
Na1 0.00027 0.00039 0.00049
Na2 0.00025 0.00000 -0.00135
Na3 0.00009 -0.00019 0.00071
Na4 -0.00082 -0.00162 0.00085
Na5 0.00041 -0.00020 -0.00146
Na6 0.00035 0.00133 -0.00255
Na7 -0.00036 -0.00003 -0.00112
Na8 -0.00064 0.00068 -0.00070
Na9 -0.00006 0.00065 0.00229
Cu1 0.00060 0.00072 -0.00127
Cu2 0.00072 -0.00139 0.00021
Cu3 -0.00115 -0.00004 0.00078
Cu4 -0.00307 0.00642 0.00575
Cu5 0.00068 -0.00099 -0.00680
Cu6 0.00025 -0.00097 0.00032
Cu7 0.00054 -0.00010 -0.00037
Cu8 -0.00192 0.00435 -0.00372
Cu9 -0.00180 0.00036 0.00044
Cu10 -0.00031 -0.00063 0.00065
Cu11 0.00018 0.00103 0.00102
Cu12 -0.00030 -0.00096 0.00020
Ga1 -0.00363 -0.00058 0.00054
Ga2 0.00244 -0.00023 -0.00150
Ga3 -0.00072 -0.00512 0.00153
Ga4 -0.00299 0.00136 0.00063
Ga5 0.00226 -0.00278 0.00605
Ga6 0.00144 -0.00479 -0.00250
Ga7 -0.01286 -0.01247 0.01753
Ga8 -0.00033 0.00216 -0.00053
Ga9 -0.00037 -0.00089 0.00003
In1 -0.00059 0.00171 0.00054
In2 -0.00036 0.00065 0.00109
In3 -0.00236 -0.00077 0.00022
In4 0.00109 0.00061 -0.00146
In5 0.00035 -0.00063 -0.00064
In6 -0.03344 0.00104 -0.00190
In7 0.06585 0.02344 -0.00250
In8 -0.01047 -0.01339 -0.01404
In9 -0.00012 0.00054 0.00020

In7 moved by -0.00302 0.01469 0.00001
Li1 0.00065 -0.00070 -0.00047
Li2 0.00119 0.00033 0.00174
Li3 -0.00087 -0.00006 0.00137
Li4 0.00131 -0.00057 -0.00060
Li5 -0.00070 -0.00048 -0.00062
Li6 0.00028 0.00065 -0.00060
Li7 -0.00168 0.00187 0.00144
Li8 0.00016 -0.00049 0.00081
Li9 -0.00021 -0.00008 0.00153
C1 0.03591 -0.00012 -0.00988
C2 -0.03611 -0.00065 0.00949
C3 -0.00125 0.00534 0.00454
C4 -0.00030 -0.00350 -0.00536
C5 -0.00025 0.00052 0.00133
C6 -0.00106 -0.00067 0.00115
C7 -0.00514 0.00157 0.00717
C8 0.00644 -0.00323 -0.00977
C9 -0.00098 -0.00029 0.00030
C10 0.00189 0.00128 -0.00003
C11 0.00076 -0.00063 -0.00069
C12 0.00097 0.00163 -0.00057
Na1 0.00025 -0.00031 0.00033
Na2 0.00033 0.00029 -0.00128
Na3 0.00016 -0.00024 0.00076
Na4 -0.00081 -0.00153 0.00089
Na5 0.00051 -0.00024 -0.00149
Na6 -0.00083 0.00067 -0.00331
Na7 -0.00025 0.00022 -0.00116
Na8 -0.00065 0.00066 -0.00068
Na9 -0.00095 0.00027 0.00298
Cu1 -0.00079 -0.00157 -0.00193
Cu2 0.00084 -0.00162 -0.00019
Cu3 -0.00098 0.00081 -0.00087
Cu4 -0.00734 0.00731 0.00846
Cu5 0.00191 -0.00098 0.00215
Cu6 0.00003 -0.00041 0.00193
Cu7 -0.00029 -0.00051 -0.00006
Cu8 -0.00515 0.00532 -0.00436
Cu9 -0.00023 0.00063 -0.00209
Cu10 0.00116 -0.00070 0.00033
Cu11 0.00002 0.00071 0.00165
Cu12 0.00036 -0.00019 0.00013
Ga1 -0.00152 0.00266 0.00084
Ga2 0.00252 -0.00050 -0.00217
Ga3 0.00006 0.00971 -0.00405
Ga4 -0.00208 0.00112 0.00203
Ga5 0.00463 -0.00175 -0.00679
Ga6 0.00329 0.01842 0.00451
Ga7 0.01189 0.00687 -0.00919
Ga8 0.00020 0.00259 -0.00030
Ga9 -0.00014 0.00058 -0.00007
In1 -0.00039 0.00245 -0.00032
In2 -0.00033 0.00068 0.00154
In3 -0.00242 -0.00074 0.00077
In4 0.00100 0.00226 -0.00101
In5 0.00113 -0.00122 -0.00014
In6 -0.00722 -0.00479 -0.00143
In7 -0.00782 -0.05642 -0.00024
In8 0.00884 0.00702 0.01130
In9 0.00005 0.00073 0.00010

In7 moved by 0.00302 -0.01469 -0.00001
Li1 0.00067 -0.00077 -0.00046
Li2 0.00116 0.00028 0.00172
Li3 -0.00058 0.00024 0.00116
Li4 0.00132 -0.00052 -0.00063
Li5 -0.00072 -0.00053 -0.00063
Li6 0.00024 0.00064 -0.00066
Li7 -0.00117 0.00216 0.00150
Li8 0.00021 -0.00050 0.00080
Li9 -0.00062 0.00009 0.00154
C1 0.03590 -0.00022 -0.00969
C2 -0.03632 -0.00070 0.00941
C3 -0.00126 0.00549 0.00448
C4 -0.00027 -0.00347 -0.00535
C5 -0.00010 0.00033 0.00129
C6 -0.00112 -0.00068 0.00102
C7 -0.00543 0.00129 0.00726
C8 0.00660 -0.00331 -0.00976
C9 -0.00082 -0.00040 0.00036
C10 0.00179 0.00125 0.00013
C11 0.00087 -0.00078 -0.00047
C12 0.00082 0.00178 -0.00062
Na1 0.00034 -0.00006 0.00063
Na2 0.00031 0.00012 -0.00132
Na3 -0.00013 -0.00040 0.00076
Na4 -0.00057 -0.00186 0.00091
Na5 0.00035 -0.00029 -0.00143
Na6 0.00203 -0.00038 0.00270
Na7 -0.00027 0.00000 -0.00111
Na8 -0.00066 0.00074 -0.00079
Na9 0.00136 -0.00087 -0.00234
Cu1 0.00089 0.00002 -0.00120
Cu2 0.00029 -0.00047 0.00066
Cu3 -0.00135 -0.00016 0.00109
Cu4 0.00672 -0.00575 -0.00866
Cu5 -0.00164 0.00235 -0.00410
Cu6 -0.00019 -0.00163 -0.00005
Cu7 0.00074 -0.00067 -0.00020
Cu8 0.00506 -0.00431 0.00543
Cu9 0.00048 0.00008 0.00058
Cu10 0.00000 -0.00030 0.00050
Cu11 0.00065 -0.00032 0.00024
Cu12 -0.00059 -0.00034 0.00022
Ga1 -0.00056 -0.00222 0.00043
Ga2 0.00332 -0.00109 -0.00163
Ga3 -0.00399 -0.01412 0.00302
Ga4 -0.00184 0.00099 0.00020
Ga5 -0.00062 0.00170 0.00482
Ga6 -0.00240 -0.01845 -0.00470
Ga7 -0.01210 -0.00562 0.01234
Ga8 0.00054 0.00249 0.00040
Ga9 -0.00035 -0.00149 -0.00033
In1 0.00179 -0.00087 0.00010
In2 -0.00051 0.00061 0.00097
In3 -0.00274 -0.00029 -0.00065
In4 -0.00046 -0.00191 -0.00132
In5 -0.00003 0.00007 -0.00086
In6 0.00615 0.00299 -0.00015
In7 0.00998 0.05823 0.00302
In8 -0.01090 -0.00878 -0.01173
In9 -0.00026 0.00059 0.00101

In7 moved by -0.00187 -0.00097 0.01485
Li1 0.00073 -0.00079 -0.00064
Li2 0.00136 0.00046 0.00175
Li3 -0.00078 0.00024 0.00112
Li4 0.00131 -0.00056 -0.00071
Li5 -0.00079 -0.00055 -0.00079
Li6 0.00018 0.00072 -0.00081
Li7 -0.00136 0.00206 0.00139
Li8 0.00025 -0.00044 0.00068
Li9 -0.00045 -0.00002 0.00151
C1 0.03593 -0.00017 -0.00941
C2 -0.03617 -0.00068 0.00968
C3 -0.00135 0.00545 0.00462
C4 -0.00026 -0.00343 -0.00521
C5 -0.00030 0.00067 0.00141
C6 -0.00119 -0.00064 0.00108
C7 -0.00524 0.00141 0.00724
C8 0.00649 -0.00330 -0.00961
C9 -0.00076 -0.00060 0.00028
C10 0.00200 0.00125 -0.00005
C11 0.00094 -0.00070 -0.00040
C12 0.00075 0.00168 -0.00050
Na1 0.00009 -0.00014 0.00076
Na2 0.00065 0.00052 -0.00135
Na3 0.00001 -0.00041 0.00069
Na4 -0.00074 -0.00187 0.00092
Na5 0.00044 -0.00025 -0.00149
Na6 0.00329 -0.00194 0.00344
Na7 -0.00057 -0.00028 -0.00130
Na8 -0.00067 0.00070 -0.00085
Na9 -0.00207 0.00180 0.00385
Cu1 0.00021 -0.00046 -0.00083
Cu2 0.00082 -0.00152 0.00003
Cu3 -0.00151 -0.00032 0.00109
Cu4 -0.00780 0.01073 0.00988
Cu5 0.00803 0.00589 0.01553
Cu6 0.00020 -0.00004 0.00188
Cu7 0.00041 -0.00045 -0.00039
Cu8 0.00573 -0.00623 0.00666
Cu9 0.00023 0.00022 -0.00025
Cu10 0.00037 -0.00039 0.00276
Cu11 0.00092 0.00046 0.00084
Cu12 0.00001 -0.00018 0.00019
Ga1 -0.00151 0.00022 0.00051
Ga2 0.00286 -0.00064 -0.00193
Ga3 -0.00305 -0.00703 -0.00193
Ga4 -0.00157 0.00149 0.00081
Ga5 -0.00782 -0.00832 0.02283
Ga6 0.00116 0.00144 -0.00302
Ga7 -0.01643 -0.01360 0.01667
Ga8 0.00016 0.00240 0.00044
Ga9 -0.00066 0.00005 -0.00062
In1 0.00134 0.00136 -0.00001
In2 -0.00064 0.00034 0.00205
In3 -0.00286 -0.00040 0.00020
In4 -0.00018 0.00006 -0.00143
In5 0.00002 -0.00094 0.00047
In6 -0.00343 -0.00050 -0.00363
In7 0.01464 0.00702 -0.08474
In8 0.00865 0.00837 0.00766
In9 0.00000 0.00077 0.00080

In7 moved by 0.00187 0.00097 -0.01485
Li1 0.00058 -0.00067 -0.00030
Li2 0.00099 0.00016 0.00171
Li3 -0.00068 -0.00007 0.00141
Li4 0.00131 -0.00054 -0.00052
Li5 -0.00063 -0.00046 -0.00046
Li6 0.00033 0.00057 -0.00046
Li7 -0.00150 0.00196 0.00155
Li8 0.00012 -0.00055 0.00094
Li9 -0.00038 0.00004 0.00156
C1 0.03589 -0.00017 -0.01017
C2 -0.03626 -0.00066 0.00922
C3 -0.00116 0.00538 0.00441
C4 -0.00031 -0.00354 -0.00550
C5 -0.00005 0.00018 0.00120
C6 -0.00098 -0.00071 0.00109
C7 -0.00532 0.00146 0.00718
C8 0.00656 -0.00324 -0.00992
C9 -0.00104 -0.00008 0.00038
C10 0.00167 0.00129 0.00016
C11 0.00069 -0.00070 -0.00077
C12 0.00104 0.00172 -0.00069
Na1 0.00050 -0.00024 0.00021
Na2 -0.00001 -0.00010 -0.00125
Na3 0.00003 -0.00023 0.00082
Na4 -0.00065 -0.00152 0.00087
Na5 0.00042 -0.00028 -0.00143
Na6 -0.00216 0.00231 -0.00410
Na7 0.00005 0.00050 -0.00097
Na8 -0.00065 0.00070 -0.00062
Na9 0.00254 -0.00249 -0.00328
Cu1 -0.00011 -0.00111 -0.00228
Cu2 0.00029 -0.00057 0.00045
Cu3 -0.00081 0.00096 -0.00088
Cu4 0.00712 -0.00893 -0.01018
Cu5 -0.00731 -0.00415 -0.01654
Cu6 -0.00037 -0.00201 0.00000
Cu7 0.00003 -0.00073 0.00012
Cu8 -0.00580 0.00719 -0.00573
Cu9 0.00001 0.00048 -0.00128
Cu10 0.00079 -0.00061 -0.00190
Cu11 -0.00025 -0.00013 0.00103
Cu12 -0.00024 -0.00035 0.00013
Ga1 -0.00059 0.00018 0.00077
Ga2 0.00298 -0.00095 -0.00188
Ga3 -0.00073 0.00321 0.00063
Ga4 -0.00234 0.00064 0.00140
Ga5 0.01141 0.00780 -0.02365
Ga6 -0.00050 -0.00243 0.00257
Ga7 0.01664 0.01546 -0.01358
Ga8 0.00059 0.00267 -0.00037
Ga9 0.00017 -0.00094 0.00023
In1 0.00005 0.00027 -0.00021
In2 -0.00019 0.00095 0.00051
In3 -0.00232 -0.00064 -0.00008
In4 0.00074 0.00032 -0.00090
In5 0.00107 -0.00023 -0.00144
In6 0.00224 -0.00132 0.00197
In7 -0.01274 -0.00533 0.08617
In8 -0.01064 -0.01028 -0.00783
In9 -0.00019 0.00056 0.00032

In8 moved by 0.01500 0.00001 -0.00003
Li1 0.00064 -0.00071 -0.00052
Li2 0.00121 0.00029 0.00178
Li3 -0.00078 0.00013 0.00138
Li4 0.00122 -0.00062 -0.00069
Li5 -0.00068 -0.00050 -0.00066
Li6 0.00015 0.00072 -0.00071
Li7 -0.00158 0.00196 0.00154
Li8 0.00024 -0.00045 0.00086
Li9 -0.00026 -0.00003 0.00151
C1 0.03590 -0.00005 -0.00965
C2 -0.03625 -0.00070 0.00954
C3 -0.00125 0.00545 0.00445
C4 -0.00025 -0.00349 -0.00529
C5 -0.00018 0.00042 0.00172
C6 -0.00130 -0.00075 0.00093
C7 -0.00521 0.00148 0.00716
C8 0.00657 -0.00328 -0.00976
C9 -0.00011 -0.00065 0.00069
C10 0.00262 0.00136 -0.00114
C11 0.00065 -0.00067 -0.00064
C12 0.00105 0.00177 -0.00048
Na1 0.00046 0.00236 0.00128
Na2 0.00050 -0.00009 -0.00052
Na3 0.00005 -0.00034 0.00074
Na4 -0.00068 -0.00167 0.00088
Na5 0.00026 0.00004 -0.00131
Na6 0.00061 0.00056 -0.00047
Na7 -0.00055 0.00014 -0.00124
Na8 -0.00061 0.00066 -0.00073
Na9 0.01177 0.00004 -0.00063
Cu1 -0.00021 -0.00077 -0.00134
Cu2 0.00038 -0.00112 0.00069
Cu3 -0.00061 0.00070 -0.00053
Cu4 -0.00042 0.00035 -0.00052
Cu5 -0.00039 0.00064 -0.00157
Cu6 -0.00010 -0.00034 0.00094
Cu7 0.00023 -0.00033 -0.00015
Cu8 0.00078 0.00056 0.00130
Cu9 0.00041 0.00066 -0.00160
Cu10 0.00118 -0.00003 0.00065
Cu11 0.00002 0.00021 0.00009
Cu12 0.00024 -0.00056 0.00028
Ga1 -0.00038 0.00070 0.00081
Ga2 0.00292 -0.00075 -0.00145
Ga3 -0.00136 -0.00837 0.01153
Ga4 -0.00200 0.00054 0.00117
Ga5 0.00250 0.00009 -0.00096
Ga6 0.00011 -0.00175 -0.00036
Ga7 0.00217 0.00182 0.00206
Ga8 0.00026 0.00255 0.00061
Ga9 -0.00008 -0.00082 0.00013
In1 0.01265 0.01038 -0.00968
In2 -0.00023 0.00053 0.00073
In3 -0.00261 -0.00055 0.00039
In4 0.00350 0.00074 -0.00265
In5 0.00103 -0.00027 -0.00050
In6 0.00100 -0.00539 -0.00609
In7 0.01064 0.01322 0.01365
In8 -0.04584 -0.01670 -0.00796
In9 -0.00002 0.00066 0.00013

In8 moved by -0.01500 -0.00001 0.00003
Li1 0.00067 -0.00075 -0.00042
Li2 0.00115 0.00033 0.00168
Li3 -0.00068 0.00005 0.00115
Li4 0.00140 -0.00047 -0.00054
Li5 -0.00073 -0.00052 -0.00059
Li6 0.00036 0.00057 -0.00055
Li7 -0.00127 0.00207 0.00141
Li8 0.00013 -0.00054 0.00076
Li9 -0.00057 0.00005 0.00156
C1 0.03591 -0.00029 -0.00993
C2 -0.03618 -0.00065 0.00936
C3 -0.00125 0.00538 0.00456
C4 -0.00032 -0.00348 -0.00542
C5 -0.00017 0.00043 0.00089
C6 -0.00088 -0.00060 0.00123
C7 -0.00536 0.00138 0.00727
C8 0.00648 -0.00326 -0.00978
C9 -0.00169 -0.00003 -0.00004
C10 0.00106 0.00117 0.00124
C11 0.00099 -0.00073 -0.00053
C12 0.00074 0.00164 -0.00070
Na1 0.00016 -0.00274 -0.00031
Na2 0.00015 0.00049 -0.00200
Na3 -0.00002 -0.00031 0.00078
Na4 -0.00071 -0.00172 0.00093
Na5 0.00060 -0.00057 -0.00161
Na6 0.00060 -0.00029 -0.00009
Na7 0.00003 0.00008 -0.00103
Na8 -0.00070 0.00074 -0.00074
Na9 -0.01134 -0.00058 0.00105
Cu1 0.00031 -0.00079 -0.00178
Cu2 0.00074 -0.00097 -0.00022
Cu3 -0.00172 -0.00005 0.00074
Cu4 0.00010 0.00092 -0.00022
Cu5 0.00068 0.00080 -0.00034
Cu6 -0.00006 -0.00172 0.00094
Cu7 0.00020 -0.00086 -0.00011
Cu8 -0.00111 0.00070 -0.00058
Cu9 -0.00015 0.00005 0.00007
Cu10 -0.00002 -0.00097 0.00021
Cu11 0.00069 0.00015 0.00178
Cu12 -0.00046 0.00005 0.00006
Ga1 -0.00170 -0.00028 0.00049
Ga2 0.00291 -0.00083 -0.00236
Ga3 -0.00247 0.00449 -0.01259
Ga4 -0.00192 0.00156 0.00105
Ga5 0.00148 -0.00022 -0.00098
Ga6 0.00055 0.00084 -0.00004
Ga7 -0.00261 -0.00053 0.00124
Ga8 0.00049 0.00254 -0.00050
Ga9 -0.00042 -0.00006 -0.00055
In1 -0.01160 -0.00916 0.00992
In2 -0.00060 0.00075 0.00178
In3 -0.00257 -0.00050 -0.00028
In4 -0.00291 -0.00044 0.00033
In5 0.00007 -0.00089 -0.00051
In6 -0.00207 0.00368 0.00468
In7 -0.00837 -0.01078 -0.00979
In8 0.04415 0.01500 0.00681
In9 -0.00018 0.00067 0.00099

In8 moved by -0.00302 0.01469 0.00001
Li1 0.00086 -0.00103 -0.00043
Li2 0.00110 0.00029 0.00173
Li3 -0.00073 0.00010 0.00116
Li4 0.00144 -0.00038 -0.00048
Li5 -0.00090 -0.00075 -0.00063
Li6 0.00022 0.00072 -0.00073
Li7 -0.00135 0.00214 0.00141
Li8 0.00024 -0.00044 0.00068
Li9 -0.00048 0.00014 0.00157
C1 0.03600 0.00031 -0.00926
C2 -0.03610 -0.00013 0.00990
C3 -0.00125 0.00534 0.00455
C4 -0.00030 -0.00327 -0.00542
C5 -0.00028 0.00096 0.00013
C6 -0.00102 -0.00031 0.00094
C7 -0.00534 0.00137 0.00721
C8 0.00655 -0.00344 -0.00976
C9 -0.00122 -0.00060 -0.00015
C10 0.00155 0.00111 0.00072
C11 0.00094 -0.00076 -0.00056
C12 0.00080 0.00187 -0.00069
Na1 0.00270 0.00617 0.00349
Na2 0.00009 0.00062 -0.00218
Na3 -0.00004 -0.00044 0.00077
Na4 -0.00063 -0.00184 0.00086
Na5 0.00066 -0.00072 -0.00174
Na6 0.00100 0.00559 -0.00333
Na7 -0.00015 -0.00021 -0.00093
Na8 -0.00074 0.00084 -0.00064
Na9 -0.00172 -0.00067 0.00010
Cu1 0.00018 -0.00015 -0.00307
Cu2 0.00038 -0.00112 -0.00010
Cu3 -0.00082 0.00069 0.00100
Cu4 -0.00023 0.00125 0.00057
Cu5 0.00003 0.00042 -0.00243
Cu6 0.00076 -0.00076 0.00041
Cu7 0.00030 -0.00062 -0.00002
Cu8 -0.00096 0.00070 0.00068
Cu9 0.00034 -0.00026 -0.00097
Cu10 0.00071 -0.00068 -0.00030
Cu11 0.00038 -0.00017 0.00113
Cu12 -0.00026 0.00034 0.00024
Ga1 -0.00092 0.00006 0.00082
Ga2 0.00300 -0.00075 -0.00205
Ga3 -0.00769 0.00355 -0.01665
Ga4 -0.00153 0.00194 0.00096
Ga5 0.00162 -0.00011 -0.00021
Ga6 -0.00109 -0.00043 -0.00066
Ga7 0.00029 0.00213 0.00173
Ga8 0.00003 0.00227 0.00010
Ga9 -0.00064 -0.00021 -0.00049
In1 0.00701 0.00375 -0.00440
In2 -0.00057 0.00072 0.00157
In3 -0.00256 -0.00058 -0.00041
In4 0.00074 0.00280 0.00059
In5 0.00077 -0.00024 -0.00066
In6 -0.00495 0.00162 0.00453
In7 0.01134 0.00902 0.01091
In8 -0.00743 -0.03829 0.00812
In9 -0.00012 0.00053 0.00063

In8 moved by 0.00302 -0.01469 -0.00001
Li1 0.00045 -0.00044 -0.00050
Li2 0.00125 0.00033 0.00173
Li3 -0.00072 0.00008 0.00137
Li4 0.00119 -0.00071 -0.00076
Li5 -0.00052 -0.00027 -0.00061
Li6 0.00030 0.00057 -0.00053
Li7 -0.00150 0.00189 0.00153
Li8 0.00013 -0.00055 0.00093
Li9 -0.00035 -0.00012 0.00150
C1 0.03581 -0.00065 -0.01033
C2 -0.03633 -0.00123 0.00900
C3 -0.00126 0.00549 0.00446
C4 -0.00026 -0.00370 -0.00529
C5 -0.00007 -0.00012 0.00248
C6 -0.00116 -0.00104 0.00122
C7 -0.00523 0.00149 0.00722
C8 0.00651 -0.00310 -0.00977
C9 -0.00058 -0.00009 0.00081
C10 0.00213 0.00142 -0.00060
C11 0.00069 -0.00064 -0.00060
C12 0.00099 0.00154 -0.00050
Na1 -0.00223 -0.00681 -0.00263
Na2 0.00055 -0.00022 -0.00034
Na3 0.00007 -0.00020 0.00075
Na4 -0.00076 -0.00155 0.00094
Na5 0.00020 0.00018 -0.00118
Na6 0.00026 -0.00500 0.00265
Na7 -0.00037 0.00043 -0.00133
Na8 -0.00057 0.00056 -0.00083
Na9 0.00210 0.00006 0.00060
Cu1 -0.00009 -0.00142 -0.00001
Cu2 0.00074 -0.00096 0.00058
Cu3 -0.00151 -0.00004 -0.00079
Cu4 -0.00008 0.00003 -0.00126
Cu5 0.00025 0.00103 0.00051
Cu6 -0.00091 -0.00129 0.00149
Cu7 0.00013 -0.00057 -0.00024
Cu8 0.00064 0.00057 -0.00003
Cu9 -0.00009 0.00098 -0.00056
Cu10 0.00045 -0.00031 0.00115
Cu11 0.00032 0.00051 0.00076
Cu12 0.00004 -0.00086 0.00010
Ga1 -0.00113 0.00039 0.00047
Ga2 0.00284 -0.00083 -0.00174
Ga3 0.00408 -0.00738 0.01584
Ga4 -0.00237 0.00014 0.00123
Ga5 0.00237 -0.00002 -0.00172
Ga6 0.00174 -0.00047 0.00027
Ga7 -0.00073 -0.00085 0.00157
Ga8 0.00072 0.00282 0.00001
Ga9 0.00013 -0.00067 0.00008
In1 -0.00569 -0.00212 0.00423
In2 -0.00026 0.00056 0.00095
In3 -0.00261 -0.00047 0.00052
In4 -0.00011 -0.00255 -0.00289
In5 0.00033 -0.00092 -0.00036
In6 0.00374 -0.00334 -0.00582
In7 -0.00902 -0.00691 -0.00725
In8 0.00546 0.03654 -0.00911
In9 -0.00008 0.00080 0.00049

In8 moved by -0.00187 -0.00097 0.01485
Li1 0.00059 -0.00067 -0.00070
Li2 0.00134 0.00031 0.00179
Li3 -0.00074 -0.00017 0.00110
Li4 0.00135 -0.00043 -0.00100
Li5 -0.00068 -0.00046 -0.00085
Li6 0.00036 0.00042 -0.00104
Li7 -0.00172 0.00194 0.00124
Li8 0.00009 -0.00064 0.00043
Li9 -0.00027 -0.00017 0.00106
C1 0.03607 0.00022 -0.00969
C2 -0.03624 -0.00037 0.00982
C3 -0.00133 0.00524 0.00495
C4 -0.00026 -0.00356 -0.00503
C5 0.00010 -0.00019 0.00201
C6 -0.00124 -0.00093 0.00111
C7 -0.00514 0.00161 0.00757
C8 0.00634 -0.00309 -0.00926
C9 -0.00091 -0.00072 0.00090
C10 0.00136 0.00171 0.00111
C11 0.00088 -0.00056 -0.00050
C12 0.00091 0.00147 -0.00024
Na1 0.00103 0.00203 0.00058
Na2 0.00072 -0.00077 0.01339
Na3 0.00024 -0.00016 0.00060
Na4 -0.00091 -0.00148 0.00064
Na5 0.00056 -0.00065 -0.00138
Na6 0.00016 -0.00276 0.00092
Na7 -0.00022 0.00041 -0.00105
Na8 -0.00066 0.00074 -0.00109
Na9 -0.00137 -0.00065 0.00207
Cu1 -0.00003 -0.00139 -0.00029
Cu2 0.00076 -0.00112 0.00047
Cu3 -0.00119 0.00019 -0.00106
Cu4 -0.00007 0.00081 -0.00012
Cu5 0.00035 0.00048 -0.00140
Cu6 -0.00043 -0.00113 0.00079
Cu7 0.00020 -0.00069 0.00036
Cu8 -0.00021 0.00084 0.00152
Cu9 -0.00068 -0.00051 0.00067
Cu10 0.00048 -0.00058 -0.00007
Cu11 -0.00056 0.00074 0.00014
Cu12 -0.00026 -0.00036 0.00054
Ga1 -0.00101 -0.00005 0.00102
Ga2 0.00270 -0.00093 -0.00178
Ga3 0.01060 -0.01636 0.02601
Ga4 -0.00162 0.00105 0.00048
Ga5 0.00226 0.00034 0.00047
Ga6 0.00028 -0.00011 0.00000
Ga7 -0.00074 0.00085 0.00218
Ga8 0.00039 0.00218 -0.00072
Ga9 0.00053 -0.00020 -0.00031
In1 -0.01593 -0.01059 0.01149
In2 -0.00036 0.00103 0.00107
In3 -0.00182 -0.00114 0.00104
In4 0.00255 -0.00274 -0.00047
In5 0.00034 -0.00072 0.00006
In6 -0.00715 0.00650 0.00808
In7 0.01281 0.01339 0.00990
In8 -0.00179 0.01126 -0.07981
In9 -0.00082 0.00128 0.00005

In8 moved by 0.00187 0.00097 -0.01485
Li1 0.00072 -0.00079 -0.00024
Li2 0.00101 0.00030 0.00167
Li3 -0.00071 0.00035 0.00142
Li4 0.00127 -0.00066 -0.00025
Li5 -0.00073 -0.00056 -0.00041
Li6 0.00016 0.00086 -0.00024
Li7 -0.00114 0.00208 0.00170
Li8 0.00028 -0.00035 0.00118
Li9 -0.00057 0.00019 0.00199
C1 0.03574 -0.00055 -0.00988
C2 -0.03618 -0.00097 0.00909
C3 -0.00118 0.00560 0.00407
C4 -0.00030 -0.00340 -0.00567
C5 -0.00045 0.00102 0.00062
C6 -0.00094 -0.00042 0.00105
C7 -0.00542 0.00125 0.00687
C8 0.00671 -0.00344 -0.01025
C9 -0.00087 0.00003 -0.00023
C10 0.00229 0.00082 -0.00098
C11 0.00076 -0.00084 -0.00065
C12 0.00088 0.00193 -0.00093
Na1 -0.00045 -0.00242 0.00043
Na2 -0.00012 0.00121 -0.01673
Na3 -0.00021 -0.00048 0.00091
Na4 -0.00047 -0.00191 0.00116
Na5 0.00030 0.00011 -0.00154
Na6 0.00106 0.00314 -0.00145
Na7 -0.00031 -0.00019 -0.00120
Na8 -0.00065 0.00066 -0.00040
Na9 0.00184 0.00005 -0.00132
Cu1 0.00013 -0.00018 -0.00281
Cu2 0.00037 -0.00097 0.00000
Cu3 -0.00113 0.00045 0.00128
Cu4 -0.00024 0.00047 -0.00061
Cu5 -0.00006 0.00096 -0.00050
Cu6 0.00026 -0.00092 0.00108
Cu7 0.00023 -0.00051 -0.00063
Cu8 -0.00013 0.00043 -0.00084
Cu9 0.00093 0.00122 -0.00222
Cu10 0.00066 -0.00041 0.00093
Cu11 0.00122 -0.00038 0.00174
Cu12 0.00004 -0.00016 -0.00022
Ga1 -0.00106 0.00047 0.00027
Ga2 0.00313 -0.00066 -0.00202
Ga3 -0.01368 0.01187 -0.02616
Ga4 -0.00228 0.00104 0.00171
Ga5 0.00173 -0.00047 -0.00239
Ga6 0.00038 -0.00079 -0.00041
Ga7 0.00030 0.00042 0.00113
Ga8 0.00036 0.00290 0.00084
Ga9 -0.00103 -0.00067 -0.00009
In1 0.01677 0.01183 -0.01155
In2 -0.00047 0.00026 0.00144
In3 -0.00334 0.00009 -0.00090
In4 -0.00202 0.00310 -0.00188
In5 0.00077 -0.00044 -0.00106
In6 0.00583 -0.00799 -0.00936
In7 -0.01049 -0.01109 -0.00648
In8 -0.00012 -0.01258 0.07874
In9 0.00061 0.00006 0.00110

In9 moved by 0.01500 0.00001 -0.00003
Li1 0.00058 -0.00085 -0.00041
Li2 0.00010 -0.00177 0.00079
Li3 -0.00070 0.00068 0.00150
Li4 0.00128 -0.00052 -0.00060
Li5 -0.00062 -0.00063 -0.00053
Li6 0.00029 0.00076 -0.00048
Li7 0.00217 0.00385 -0.00433
Li8 0.00010 -0.00039 0.00099
Li9 0.00221 -0.00050 0.00729
C1 0.03589 -0.00015 -0.00986
C2 -0.03620 -0.00068 0.00935
C3 -0.00110 0.00532 0.00455
C4 -0.00031 -0.00342 -0.00533
C5 -0.00014 0.00045 0.00117
C6 -0.00113 -0.00055 0.00094
C7 -0.00434 0.00135 0.00751
C8 0.00695 -0.00357 -0.00998
C9 -0.00087 -0.00038 0.00023
C10 0.00191 0.00117 -0.00011
C11 0.00064 -0.00025 -0.00156
C12 0.00127 0.00178 -0.00059
Na1 0.00028 -0.00016 0.00057
Na2 0.00037 0.00027 -0.00115
Na3 0.00000 -0.00099 0.00085
Na4 -0.00069 -0.00156 0.00082
Na5 0.00041 -0.00027 -0.00135
Na6 0.00062 0.00003 -0.00029
Na7 -0.00026 0.00004 -0.00106
Na8 -0.00068 0.00081 -0.00066
Na9 0.00018 -0.00024 0.00039
Cu1 0.00048 -0.00074 -0.00100
Cu2 -0.00041 -0.00356 -0.00254
Cu3 -0.00355 -0.00028 0.00115
Cu4 -0.00032 0.00040 -0.00005
Cu5 0.00057 0.00081 -0.00021
Cu6 -0.00021 -0.00220 0.00031
Cu7 0.01422 -0.01208 0.00684
Cu8 0.00013 0.00073 -0.00020
Cu9 0.00011 -0.00001 0.00087
Cu10 0.00049 -0.00136 0.00069
Cu11 0.00104 0.00010 0.00136
Cu12 0.01721 0.01038 0.01601
Ga1 -0.00174 0.00005 0.00079
Ga2 0.00347 0.00022 -0.00146
Ga3 -0.00167 -0.00202 -0.00101
Ga4 -0.00129 0.00198 0.00177
Ga5 0.00193 -0.00039 -0.00091
Ga6 0.00097 0.00000 -0.00086
Ga7 0.00002 0.00059 0.00192
Ga8 0.00054 0.00347 0.00011
Ga9 0.00345 -0.00107 -0.00075
In1 0.00127 0.00056 -0.00080
In2 -0.00083 0.00014 0.00166
In3 0.01262 -0.01055 -0.00027
In4 0.00030 0.00040 -0.00104
In5 0.00748 0.01065 -0.00538
In6 -0.00034 -0.00101 -0.00069
In7 0.00106 0.00121 0.00184
In8 -0.00082 -0.00087 -0.00082
In9 -0.06440 0.00482 -0.01617

In9 moved by -0.01500 -0.00001 0.00003
Li1 0.00073 -0.00061 -0.00052
Li2 0.00229 0.00230 0.00262
Li3 -0.00070 -0.00044 0.00110
Li4 0.00135 -0.00057 -0.00063
Li5 -0.00080 -0.00038 -0.00072
Li6 0.00023 0.00053 -0.00078
Li7 -0.00508 0.00010 0.00744
Li8 0.00027 -0.00060 0.00062
Li9 -0.00307 0.00050 -0.00414
C1 0.03592 -0.00019 -0.00972
C2 -0.03623 -0.00067 0.00955
C3 -0.00140 0.00552 0.00447
C4 -0.00026 -0.00355 -0.00538
C5 -0.00021 0.00040 0.00144
C6 -0.00105 -0.00079 0.00123
C7 -0.00623 0.00150 0.00692
C8 0.00610 -0.00297 -0.00955
C9 -0.00093 -0.00031 0.00043
C10 0.00177 0.00136 0.00021
C11 0.00100 -0.00115 0.00039
C12 0.00052 0.00163 -0.00060
Na1 0.00030 -0.00021 0.00040
Na2 0.00027 0.00014 -0.00145
Na3 0.00003 0.00035 0.00067
Na4 -0.00069 -0.00184 0.00098
Na5 0.00045 -0.00026 -0.00157
Na6 0.00060 0.00027 -0.00027
Na7 -0.00026 0.00018 -0.00121
Na8 -0.00063 0.00059 -0.00082
Na9 0.00022 -0.00036 0.00030
Cu1 -0.00038 -0.00082 -0.00208
Cu2 0.00149 0.00150 0.00302
Cu3 0.00123 0.00091 -0.00082
Cu4 0.00002 0.00086 -0.00067
Cu5 -0.00029 0.00064 -0.00170
Cu6 0.00003 0.00014 0.00156
Cu7 -0.01438 0.01153 -0.00761
Cu8 -0.00045 0.00054 0.00088
Cu9 0.00014 0.00071 -0.00240
Cu10 0.00067 0.00037 0.00014
Cu11 -0.00038 0.00025 0.00052
Cu12 -0.01802 -0.01145 -0.01653
Ga1 -0.00034 0.00038 0.00051
Ga2 0.00234 -0.00180 -0.00232
Ga3 -0.00210 -0.00179 -0.00020
Ga4 -0.00261 0.00015 0.00042
Ga5 0.00206 0.00024 -0.00103
Ga6 -0.00031 -0.00091 0.00046
Ga7 -0.00046 0.00070 0.00141
Ga8 0.00021 0.00160 -0.00001
Ga9 -0.00392 0.00019 0.00025
In1 0.00013 0.00105 0.00059
In2 0.00001 0.00115 0.00087
In3 -0.01717 0.00893 0.00041
In4 0.00026 -0.00004 -0.00127
In5 -0.00630 -0.01148 0.00421
In6 -0.00071 -0.00081 -0.00086
In7 0.00103 0.00087 0.00162
In8 -0.00098 -0.00087 0.00060
In9 0.06469 -0.00320 0.01845

In9 moved by -0.00302 0.01469 0.00001
Li1 0.00053 -0.00080 -0.00043
Li2 -0.00049 0.01383 0.01034
Li3 -0.00048 -0.00022 0.00162
Li4 0.00132 -0.00065 -0.00081
Li5 -0.00059 -0.00059 -0.00058
Li6 0.00035 0.00079 -0.00069
Li7 -0.00022 0.00276 -0.00051
Li8 0.00006 -0.00028 0.00075
Li9 -0.00136 0.00107 -0.00263
C1 0.03589 -0.00015 -0.00986
C2 -0.03619 -0.00067 0.00946
C3 -0.00135 0.00582 0.00414
C4 -0.00025 -0.00339 -0.00522
C5 -0.00013 0.00041 0.00150
C6 -0.00110 -0.00063 0.00108
C7 -0.00511 0.00140 0.00776
C8 0.00657 -0.00335 -0.00934
C9 -0.00092 -0.00036 0.00053
C10 0.00184 0.00127 0.00024
C11 0.00006 -0.00082 -0.00123
C12 0.00162 0.00206 -0.00088
Na1 0.00030 -0.00026 0.00044
Na2 0.00029 0.00015 -0.00158
Na3 0.00004 -0.00019 0.00036
Na4 -0.00063 -0.00185 0.00091
Na5 0.00044 -0.00027 -0.00139
Na6 0.00056 0.00031 -0.00026
Na7 -0.00023 0.00018 -0.00120
Na8 -0.00062 0.00051 -0.00098
Na9 0.00020 -0.00032 0.00032
Cu1 0.00054 -0.00062 -0.00149
Cu2 -0.00218 0.00929 0.01091
Cu3 -0.00129 -0.00125 -0.00262
Cu4 0.00003 0.00028 -0.00164
Cu5 -0.00024 0.00062 -0.00015
Cu6 -0.00105 -0.00055 0.00085
Cu7 -0.01324 0.00826 -0.00633
Cu8 -0.00005 0.00102 -0.00015
Cu9 -0.00046 0.00065 -0.00139
Cu10 -0.00013 -0.00050 0.00093
Cu11 0.00034 0.00073 0.00090
Cu12 0.00715 0.00127 0.00443
Ga1 -0.00077 0.00038 0.00085
Ga2 0.00399 0.00183 -0.00223
Ga3 -0.00147 -0.00209 -0.00053
Ga4 -0.00142 0.00214 0.00218
Ga5 0.00168 0.00132 -0.00219
Ga6 -0.00010 -0.00015 0.00031
Ga7 -0.00009 0.00057 0.00168
Ga8 0.00056 0.00308 -0.00009
Ga9 -0.00107 -0.00120 0.00035
In1 0.00037 0.00063 0.00021
In2 -0.00180 0.00265 0.00166
In3 -0.01647 0.00973 -0.00079
In4 0.00005 -0.00010 -0.00122
In5 0.01045 0.01129 -0.00665
In6 -0.00060 -0.00064 -0.00137
In7 0.00117 0.00111 0.00184
In8 -0.00093 -0.00100 0.00063
In9 0.01664 -0.06453 -0.00092

In9 moved by 0.00302 -0.01469 -0.00001
Li1 0.00079 -0.00066 -0.00050
Li2 0.00280 -0.01266 -0.00650
Li3 -0.00099 0.00040 0.00091
Li4 0.00130 -0.00044 -0.00042
Li5 -0.00083 -0.00043 -0.00066
Li6 0.00016 0.00049 -0.00057
Li7 -0.00260 0.00129 0.00342
Li8 0.00031 -0.00070 0.00087
Li9 0.00052 -0.00102 0.00572
C1 0.03592 -0.00019 -0.00972
C2 -0.03625 -0.00067 0.00944
C3 -0.00115 0.00501 0.00486
C4 -0.00032 -0.00358 -0.00549
C5 -0.00022 0.00044 0.00111
C6 -0.00108 -0.00071 0.00108
C7 -0.00545 0.00147 0.00666
C8 0.00649 -0.00319 -0.01020
C9 -0.00089 -0.00033 0.00013
C10 0.00184 0.00126 -0.00013
C11 0.00158 -0.00058 0.00007
C12 0.00016 0.00134 -0.00030
Na1 0.00029 -0.00012 0.00053
Na2 0.00035 0.00026 -0.00101
Na3 -0.00001 -0.00046 0.00116
Na4 -0.00075 -0.00155 0.00089
Na5 0.00042 -0.00026 -0.00153
Na6 0.00066 -0.00001 -0.00031
Na7 -0.00029 0.00004 -0.00106
Na8 -0.00070 0.00089 -0.00049
Na9 0.00019 -0.00028 0.00037
Cu1 -0.00044 -0.00095 -0.00159
Cu2 0.00343 -0.01186 -0.01109
Cu3 -0.00103 0.00185 0.00292
Cu4 -0.00034 0.00099 0.00093
Cu5 0.00051 0.00083 -0.00175
Cu6 0.00089 -0.00151 0.00101
Cu7 0.01300 -0.00912 0.00563
Cu8 -0.00028 0.00025 0.00083
Cu9 0.00072 0.00005 -0.00014
Cu10 0.00127 -0.00047 -0.00009
Cu11 0.00034 -0.00038 0.00098
Cu12 -0.00738 -0.00166 -0.00410
Ga1 -0.00132 0.00003 0.00045
Ga2 0.00181 -0.00344 -0.00153
Ga3 -0.00229 -0.00170 -0.00070
Ga4 -0.00249 -0.00003 -0.00001
Ga5 0.00233 -0.00147 0.00024
Ga6 0.00078 -0.00076 -0.00071
Ga7 -0.00035 0.00071 0.00164
Ga8 0.00020 0.00198 0.00021
Ga9 0.00058 0.00034 -0.00074
In1 0.00103 0.00099 -0.00042
In2 0.00097 -0.00135 0.00084
In3 0.01194 -0.01110 0.00089
In4 0.00051 0.00046 -0.00109
In5 -0.00896 -0.01212 0.00539
In6 -0.00046 -0.00117 -0.00021
In7 0.00093 0.00098 0.00163
In8 -0.00088 -0.00073 -0.00085
In9 -0.01724 0.06531 0.00292

In9 moved by -0.00187 -0.00097 0.01485
Li1 0.00086 -0.00058 -0.00069
Li2 0.00114 0.00656 0.00608
Li3 -0.00019 -0.00010 0.00245
Li4 0.00134 -0.00083 -0.00095
Li5 -0.00096 -0.00030 -0.00099
Li6 0.00022 0.00064 -0.00142
Li7 -0.00487 0.00038 0.00901
Li8 0.00030 -0.00042 0.00027
Li9 0.00193 -0.00140 0.01181
C1 0.03590 -0.00029 -0.00912
C2 -0.03627 -0.00075 0.00993
C3 -0.00148 0.00693 0.00397
C4 -0.00021 -0.00358 -0.00509
C5 -0.00025 0.00055 0.00163
C6 -0.00104 -0.00079 0.00158
C7 -0.00693 0.00058 0.00804
C8 0.00756 -0.00295 -0.00915
C9 -0.00102 -0.00022 0.00078
C10 0.00186 0.00123 0.00069
C11 0.00231 -0.00240 0.00199
C12 -0.00041 0.00120 -0.00068
Na1 0.00033 -0.00015 0.00019
Na2 0.00024 0.00021 -0.00178
Na3 -0.00028 0.00011 0.00130
Na4 -0.00061 -0.00175 0.00141
Na5 0.00041 -0.00026 -0.00212
Na6 0.00057 0.00008 -0.00056
Na7 -0.00027 0.00009 -0.00156
Na8 -0.00050 0.00025 -0.00108
Na9 0.00028 -0.00030 0.00002
Cu1 0.00033 -0.00096 -0.00061
Cu2 -0.00223 0.01051 0.01018
Cu3 -0.00021 -0.00316 0.02756
Cu4 -0.00002 0.00049 -0.00047
Cu5 0.00017 0.00090 -0.00148
Cu6 -0.00046 -0.00087 0.00132
Cu7 0.00912 -0.00644 0.00348
Cu8 -0.00051 0.00052 0.00150
Cu9 0.00091 0.00048 -0.00062
Cu10 0.00091 -0.00032 0.00032
Cu11 -0.00060 0.00049 0.00207
Cu12 0.01510 0.00779 0.00986
Ga1 -0.00086 0.00023 0.00026
Ga2 0.00317 0.00105 -0.00057
Ga3 -0.00142 -0.00138 -0.00008
Ga4 -0.00249 0.00171 0.00182
Ga5 0.00228 -0.00157 -0.00056
Ga6 0.00047 -0.00035 0.00022
Ga7 -0.00053 0.00036 0.00239
Ga8 0.00099 0.00198 -0.00098
Ga9 -0.00329 -0.00008 0.00382
In1 0.00030 0.00071 -0.00030
In2 -0.00018 0.00096 0.00117
In3 -0.00309 0.00031 -0.00339
In4 0.00040 0.00035 -0.00026
In5 -0.00807 -0.01305 0.00331
In6 -0.00078 -0.00128 -0.00043
In7 0.00139 0.00063 0.00197
In8 -0.00133 -0.00088 -0.00064
In9 -0.00940 -0.00085 -0.08695

In9 moved by 0.00187 0.00097 -0.01485
Li1 0.00046 -0.00089 -0.00023
Li2 0.00119 -0.00575 -0.00266
Li3 -0.00126 0.00030 0.00006
Li4 0.00129 -0.00026 -0.00028
Li5 -0.00045 -0.00072 -0.00025
Li6 0.00029 0.00065 0.00017
Li7 0.00171 0.00348 -0.00582
Li8 0.00007 -0.00057 0.00136
Li9 -0.00246 0.00124 -0.00828
C1 0.03592 -0.00005 -0.01047
C2 -0.03616 -0.00060 0.00896
C3 -0.00102 0.00389 0.00505
C4 -0.00035 -0.00339 -0.00563
C5 -0.00010 0.00030 0.00097
C6 -0.00114 -0.00056 0.00058
C7 -0.00361 0.00227 0.00637
C8 0.00546 -0.00359 -0.01038
C9 -0.00078 -0.00047 -0.00013
C10 0.00182 0.00130 -0.00060
C11 -0.00066 0.00104 -0.00319
C12 0.00219 0.00220 -0.00051
Na1 0.00026 -0.00022 0.00079
Na2 0.00040 0.00019 -0.00081
Na3 0.00031 -0.00076 0.00021
Na4 -0.00077 -0.00165 0.00039
Na5 0.00045 -0.00027 -0.00079
Na6 0.00065 0.00023 0.00000
Na7 -0.00025 0.00013 -0.00070
Na8 -0.00081 0.00115 -0.00039
Na9 0.00011 -0.00030 0.00066
Cu1 -0.00024 -0.00059 -0.00248
Cu2 0.00344 -0.01314 -0.01004
Cu3 -0.00224 0.00404 -0.02918
Cu4 -0.00029 0.00079 -0.00024
Cu5 0.00010 0.00054 -0.00042
Cu6 0.00029 -0.00117 0.00057
Cu7 -0.00885 0.00535 -0.00367
Cu8 0.00019 0.00074 -0.00082
Cu9 -0.00066 0.00023 -0.00089
Cu10 0.00025 -0.00069 0.00053
Cu11 0.00130 -0.00014 -0.00022
Cu12 -0.01573 -0.00855 -0.00957
Ga1 -0.00122 0.00021 0.00104
Ga2 0.00267 -0.00261 -0.00321
Ga3 -0.00234 -0.00242 -0.00121
Ga4 -0.00142 0.00039 0.00038
Ga5 0.00170 0.00146 -0.00138
Ga6 0.00019 -0.00055 -0.00061
Ga7 0.00009 0.00092 0.00094
Ga8 -0.00024 0.00310 0.00111
Ga9 0.00295 -0.00081 -0.00436
In1 0.00108 0.00090 0.00011
In2 -0.00067 0.00032 0.00136
In3 -0.00216 -0.00127 0.00356
In4 0.00016 0.00001 -0.00211
In5 0.00931 0.01212 -0.00424
In6 -0.00028 -0.00054 -0.00113
In7 0.00070 0.00145 0.00150
In8 -0.00046 -0.00087 0.00042
In9 0.00962 0.00247 0.08966
```

### The modes' shifts

Each relaxed mode's eigenvector was applied to the two cells' dynamical matrices, which gives its frequency in each to first order and keeps the modes paired. The bulk modulus from the two cells is 1.1064/0.02400 = 46.1 GPa. For the highest mode the slope is (1916.13 − 1910.36)/1.1064 = 5.21 cm⁻¹ per GPa, and its Grüneisen parameter, the modulus times the slope over the frequency, is 46.1 × 5.21/1916.6 = 0.13. An error bar is half the difference between the slopes from squeezing and from stretching, so it holds both the noise and the curvature.

| cm⁻¹ | Symmetry | Squeezed | Stretched | Slope (cm⁻¹ per GPa) | Grüneisen parameter | Kinetic energy and motion |
| --- | --- | --- | --- | --- | --- | --- |
| 26.54 | A | 28.17 | 25.02 | 2.85 ± 0.04 | 4.94 | Cu 41%, Ga 34%, In 23% |
| 27.93 | A | 28.95 | 27.04 | 1.73 ± 0.10 | 2.85 | In 56%, Cu 21%, Ga 19% |
| 33.87 | A | 34.62 | 33.22 | 1.27 ± 0.06 | 1.73 | In 60%, Ga 18%, Cu 16% |
| 35.84 | A | 36.51 | 35.23 | 1.15 ± 0.02 | 1.48 | In 45%, Ga 35% |
| 38.96 | A | 39.40 | 38.60 | 0.72 ± 0.07 | 0.85 | In 66% |
| 40.74 | A | 41.60 | 39.96 | 1.49 ± 0.05 | 1.68 | Cu 28%, In 24%, Ga 18% |
| 44.86 | A | 45.45 | 44.36 | 0.99 ± 0.06 | 1.02 | Cu 30%, In 28%, Ga 18% |
| 46.59 | A | 47.49 | 45.81 | 1.51 ± 0.08 | 1.50 | In 24%, Ga 23%, Na 19% |
| 48.04 | A | 48.81 | 47.32 | 1.35 ± 0.03 | 1.29 | Ga 35%, In 24%, Cu 20% |
| 51.67 | A | 52.64 | 50.78 | 1.69 ± 0.04 | 1.50 | In 68% |
| 52.59 | A | 53.35 | 51.88 | 1.33 ± 0.02 | 1.16 | In 43%, Ga 26% |
| 55.12 | A | 55.84 | 54.55 | 1.17 ± 0.11 | 0.98 | Ga 30%, In 29%, Cu 18% |
| 58.39 | A | 59.27 | 57.57 | 1.53 ± 0.02 | 1.21 | In 43%, Cu 36%, Ga 16% |
| 61.05 | A | 62.03 | 60.23 | 1.63 ± 0.12 | 1.23 | In 41%, Ga 30% |
| 61.63 | A | 62.69 | 60.63 | 1.86 ± 0.01 | 1.39 | In 58%, Cu 19%, Ga 16% |
| 65.83 | A | 67.08 | 64.77 | 2.08 ± 0.13 | 1.46 | In 49%, Ga 28% |
| 68.39 | A | 69.85 | 67.23 | 2.37 ± 0.23 | 1.60 | In 43%, Ga 31%, Cu 17% |
| 68.75 | A | 69.63 | 67.99 | 1.48 ± 0.07 | 0.99 | In 31%, Cu 29%, Ga 25% |
| 69.54 | A | 70.70 | 68.51 | 1.98 ± 0.08 | 1.31 | In 42%, Ga 30%, Cu 20% |
| 71.51 | A | 72.34 | 70.73 | 1.45 ± 0.01 | 0.93 | Cu 37%, In 32%, Ga 23% |
| 72.92 | A | 74.63 | 71.81 | 2.55 ± 0.49 | 1.61 | In 38%, Cu 21%, Na 19% |
| 74.97 | A | 76.13 | 73.87 | 2.05 ± 0.01 | 1.26 | In 42%, Cu 35%, Ga 17% |
| 77.22 | A | 79.16 | 76.04 | 2.82 ± 0.63 | 1.69 | Na 34%, In 24%, Ga 22% |
| 77.60 | A | 79.19 | 76.49 | 2.45 ± 0.39 | 1.45 | In 34%, Ga 26%, Na 17% |
| 79.76 | A | 81.35 | 78.89 | 2.23 ± 0.61 | 1.29 | In 36%, Ga 21%, Na 19% |
| 80.91 | A | 83.01 | 79.27 | 3.38 ± 0.35 | 1.93 | Na 30%, In 27% |
| 82.64 | A | 84.05 | 81.35 | 2.44 ± 0.07 | 1.36 | In 34%, Cu 25%, Na 18% |
| 83.04 | A | 84.35 | 81.95 | 2.17 ± 0.15 | 1.21 | Ga 32%, Cu 30%, In 21% |
| 83.75 | A | 85.29 | 83.05 | 2.03 ± 0.72 | 1.12 | In 33%, Ga 24%, Cu 19% |
| 85.58 | A | 87.61 | 83.82 | 3.42 ± 0.18 | 1.84 | Na 28%, Cu 25%, In 19% |
| 86.86 | A | 88.59 | 86.21 | 2.15 ± 0.93 | 1.14 | In 47%, Ga 16% |
| 89.66 | A | 91.64 | 88.32 | 3.01 ± 0.52 | 1.55 | In 38%, Na 30% |
| 90.23 | A | 91.93 | 89.09 | 2.57 ± 0.45 | 1.31 | In 42%, Cu 18%, Na 16% |
| 91.15 | A | 92.63 | 90.00 | 2.39 ± 0.25 | 1.21 | In 40%, Na 24%, Ga 20% |
| 92.16 | A | 94.16 | 91.23 | 2.65 ± 0.91 | 1.32 | In 28%, Ga 27%, Cu 18% |
| 92.90 | A | 94.47 | 91.43 | 2.75 ± 0.02 | 1.36 | In 43%, Cu 25%, Ga 22% |
| 94.99 | A | 97.62 | 93.71 | 3.53 ± 1.15 | 1.71 | Na 44%, In 19%, Ga 19% |
| 95.48 | A | 97.29 | 94.00 | 2.98 ± 0.23 | 1.44 | Na 35%, In 30%, Ga 17% |
| 98.95 | A | 100.81 | 97.68 | 2.82 ± 0.48 | 1.32 | In 29%, Na 24%, Cu 21% |
| 99.41 | A | 101.20 | 97.80 | 3.08 ± 0.10 | 1.43 | Cu 28%, In 27%, Na 21% |
| 101.44 | A | 104.27 | 100.07 | 3.80 ± 1.24 | 1.73 | Na 42%, Ga 19%, In 19% |
| 102.16 | A | 103.93 | 100.52 | 3.08 ± 0.06 | 1.39 | Ga 30%, In 27%, Cu 26% |
| 103.16 | A | 104.77 | 101.64 | 2.83 ± 0.03 | 1.26 | Cu 41%, In 29%, Ga 19% |
| 103.45 | A | 105.56 | 102.05 | 3.17 ± 0.58 | 1.41 | Na 29%, Ga 26%, In 17% |
| 104.39 | A | 106.42 | 102.68 | 3.38 ± 0.22 | 1.49 | Ga 26%, In 26%, Cu 24% |
| 106.44 | A | 108.79 | 104.26 | 4.09 ± 0.08 | 1.77 | Na 37%, In 26%, Cu 17% |
| 107.43 | A | 109.39 | 105.94 | 3.12 ± 0.36 | 1.34 | Na 35%, Cu 25%, In 16% |
| 108.15 | A | 111.98 | 108.88 | 2.80 ± 4.08 | 1.19 | Na 27%, C 23%, In 17% |
| 110.37 | A | 112.06 | 109.26 | 2.54 ± 0.48 | 1.06 | Cu 43%, Ga 21%, In 19% |
| 110.94 | A | 112.97 | 109.23 | 3.38 ± 0.23 | 1.40 | In 33%, Na 24%, Cu 20% |
| 112.54 | A | 114.49 | 110.71 | 3.42 ± 0.03 | 1.40 | Cu 37%, In 27%, Ga 16% |
| 114.62 | A | 116.99 | 112.61 | 3.96 ± 0.25 | 1.59 | In 32%, Cu 25%, Na 25% |
| 115.34 | A | 117.55 | 113.57 | 3.59 ± 0.32 | 1.44 | Na 30%, In 28%, Ga 17% |
| 117.94 | A | 119.78 | 116.23 | 3.21 ± 0.05 | 1.25 | Cu 39%, Na 21%, Ga 17% |
| 118.07 | A | 120.03 | 116.30 | 3.37 ± 0.11 | 1.32 | Cu 39%, In 28%, Ga 21% |
| 118.63 | A | 120.69 | 116.64 | 3.66 ± 0.03 | 1.42 | Cu 36%, Na 25%, In 18% |
| 119.73 | A | 121.76 | 117.85 | 3.54 ± 0.07 | 1.36 | In 27%, Na 25%, Cu 21% |
| 121.81 | A | 124.39 | 119.33 | 4.57 ± 0.03 | 1.73 | Na 58%, Cu 17% |
| 123.14 | A | 124.92 | 121.42 | 3.16 ± 0.02 | 1.18 | Cu 28%, Ga 23%, In 23% |
| 124.17 | A | 126.48 | 122.10 | 3.96 ± 0.13 | 1.47 | Na 31%, Cu 30%, In 16% |
| 124.83 | A | 127.05 | 123.25 | 3.43 ± 0.51 | 1.27 | Na 38%, In 20% |
| 126.62 | A | 128.69 | 124.64 | 3.66 ± 0.01 | 1.33 | Cu 29%, In 29%, Na 20% |
| 128.12 | A | 130.49 | 126.07 | 3.99 ± 0.22 | 1.44 | Na 34%, In 21%, Cu 21% |
| 128.43 | A | 130.84 | 126.19 | 4.20 ± 0.06 | 1.51 | Cu 34%, Na 21%, In 19% |
| 130.81 | A | 132.94 | 128.78 | 3.76 ± 0.01 | 1.33 | Cu 31%, Na 27%, In 19% |
| 131.35 | A | 133.86 | 128.96 | 4.42 ± 0.02 | 1.55 | Na 51%, Cu 18% |
| 134.04 | A | 135.82 | 132.58 | 2.93 ± 0.23 | 1.01 | Cu 48%, Ga 19%, In 16% |
| 134.99 | A | 137.85 | 132.24 | 5.07 ± 0.01 | 1.73 | Na 37%, Cu 20%, Ga 17% |
| 135.70 | A | 138.40 | 133.35 | 4.56 ± 0.22 | 1.55 | Cu 32%, Na 24%, Ga 18% |
| 136.32 | A | 138.95 | 133.88 | 4.58 ± 0.08 | 1.55 | Na 42% |
| 138.04 | A | 140.51 | 135.75 | 4.30 ± 0.07 | 1.44 | Na 47%, Cu 16% |
| 139.57 | A | 142.52 | 137.55 | 4.49 ± 0.74 | 1.48 | Na 35%, In 18%, Ga 17% |
| 141.54 | A | 144.14 | 139.35 | 4.33 ± 0.28 | 1.41 | Cu 41%, In 20%, Ga 19% |
| 142.05 | A | 144.31 | 139.85 | 4.03 ± 0.03 | 1.31 | Cu 35%, Ga 26%, Na 18% |
| 144.84 | A | 147.46 | 142.32 | 4.64 ± 0.02 | 1.48 | Cu 33%, Ga 26%, Na 22% |
| 147.64 | A | 150.02 | 145.43 | 4.14 ± 0.07 | 1.29 | Cu 41%, Na 18%, In 18% |
| 148.17 | A | 150.87 | 145.65 | 4.71 ± 0.07 | 1.47 | Na 34%, Cu 20%, In 16% |
| 149.11 | A | 151.84 | 146.57 | 4.76 ± 0.07 | 1.47 | Cu 47%, In 19% |
| 150.02 | A | 153.01 | 147.23 | 5.22 ± 0.08 | 1.60 | Na 37%, Cu 25% |
| 150.98 | A | 153.98 | 148.11 | 5.30 ± 0.01 | 1.62 | Cu 30%, Na 27%, In 20% |
| 151.69 | A | 154.06 | 149.55 | 4.07 ± 0.12 | 1.24 | Cu 31%, Ga 21%, In 18% |
| 153.73 | A | 156.83 | 151.01 | 5.26 ± 0.24 | 1.58 | Na 38%, Cu 21%, In 17% |
| 155.73 | A | 158.72 | 153.06 | 5.11 ± 0.19 | 1.51 | Na 51% |
| 157.11 | A | 160.00 | 154.51 | 4.97 ± 0.15 | 1.46 | Cu 40%, Ga 23%, Na 21% |
| 157.72 | A | 161.36 | 154.77 | 5.96 ± 0.50 | 1.74 | Na 31%, Cu 23%, Ga 16% |
| 159.26 | A | 162.53 | 156.27 | 5.66 ± 0.13 | 1.64 | Na 29%, Li 20%, Ga 18% |
| 160.29 | A | 162.60 | 158.05 | 4.11 ± 0.04 | 1.18 | Cu 40%, Ga 27%, In 18% |
| 161.27 | A | 163.95 | 158.93 | 4.54 ± 0.22 | 1.30 | Na 22%, Cu 20%, Ga 19% |
| 163.84 | A | 166.63 | 161.20 | 4.91 ± 0.03 | 1.38 | Cu 27%, Ga 26%, Na 22% |
| 165.27 | A | 168.45 | 162.57 | 5.32 ± 0.33 | 1.48 | Cu 29%, Na 28%, Ga 16% |
| 166.60 | A | 170.61 | 163.20 | 6.69 ± 0.42 | 1.85 | Na 30%, C 22% |
| 168.01 | A | 170.84 | 165.30 | 5.01 ± 0.01 | 1.37 | Cu 49%, Ga 24% |
| 168.47 | A | 171.91 | 165.48 | 5.81 ± 0.28 | 1.59 | Na 30%, Li 18%, Cu 16% |
| 169.74 | A | 172.48 | 167.19 | 4.79 ± 0.07 | 1.30 | Cu 29%, Ga 27%, Na 16% |
| 171.74 | A | 174.52 | 169.03 | 4.96 ± 0.06 | 1.33 | Cu 59%, Ga 24% |
| 174.80 | A | 178.44 | 171.81 | 5.99 ± 0.46 | 1.58 | Na 23%, Ga 22%, C 18% |
| 175.14 | A | 178.16 | 172.50 | 5.12 ± 0.23 | 1.35 | Cu 24%, Na 21%, Ga 20% |
| 177.05 | A | 180.73 | 173.79 | 6.27 ± 0.25 | 1.63 | Cu 33%, C 25%, Na 21% |
| 177.72 | A | 181.21 | 174.44 | 6.12 ± 0.05 | 1.59 | Na 33%, Cu 30% |
| 180.06 | A | 184.56 | 176.06 | 7.68 ± 0.29 | 1.97 | Na 43%, C 28% |
| 181.18 | A | 185.00 | 177.75 | 6.55 ± 0.21 | 1.67 | Cu 28%, Na 24%, C 19% |
| 181.82 | A | 185.34 | 178.50 | 6.18 ± 0.04 | 1.57 | Na 40% |
| 183.14 | A | 186.01 | 180.46 | 5.02 ± 0.07 | 1.26 | Cu 41%, Ga 31% |
| 185.65 | A | 188.77 | 182.78 | 5.41 ± 0.11 | 1.34 | Cu 36%, Ga 29% |
| 186.85 | A | 189.86 | 184.07 | 5.24 ± 0.11 | 1.29 | Cu 38%, Ga 35% |
| 189.40 | A | 191.59 | 187.31 | 3.86 ± 0.01 | 0.94 | Cu 55%, Ga 31% |
| 191.19 | A | 194.34 | 188.23 | 5.52 ± 0.07 | 1.33 | Cu 40%, C 17%, Ga 15% |
| 192.24 | A | 196.19 | 189.04 | 6.46 ± 0.53 | 1.55 | C 48%, Na 20% |
| 193.59 | A | 196.67 | 190.60 | 5.49 ± 0.05 | 1.31 | Cu 48%, Ga 25% |
| 199.62 | A | 204.34 | 195.45 | 8.04 ± 0.33 | 1.86 | C 48%, Na 23%, Li 16% |
| 200.32 | A | 203.40 | 197.29 | 5.52 ± 0.08 | 1.27 | Cu 61%, Ga 26% |
| 202.34 | A | 206.90 | 198.22 | 7.84 ± 0.23 | 1.79 | Na 42%, C 33%, Li 17% |
| 206.49 | A | 210.47 | 203.00 | 6.74 ± 0.30 | 1.51 | C 34%, Na 32% |
| 207.78 | A | 210.16 | 205.64 | 4.09 ± 0.13 | 0.91 | Ga 42%, Cu 38% |
| 208.81 | A | 213.48 | 204.51 | 8.11 ± 0.17 | 1.79 | C 35%, Na 30%, Li 15% |
| 210.91 | A | 214.00 | 208.25 | 5.20 ± 0.28 | 1.14 | C 36%, Na 18%, Ga 18% |
| 212.02 | A | 214.78 | 209.44 | 4.83 ± 0.07 | 1.05 | Cu 43%, Ga 31% |
| 215.35 | A | 218.70 | 212.04 | 6.02 ± 0.09 | 1.29 | Cu 62%, Ga 27% |
| 216.55 | A | 220.64 | 212.82 | 7.07 ± 0.19 | 1.50 | C 44%, Li 17%, Na 16% |
| 217.45 | A | 222.20 | 213.31 | 8.04 ± 0.37 | 1.70 | C 56%, Li 22% |
| 220.62 | A | 224.41 | 216.99 | 6.71 ± 0.01 | 1.40 | Ga 33%, Cu 28%, C 21% |
| 223.12 | A | 227.37 | 219.30 | 7.30 ± 0.24 | 1.51 | C 47%, Cu 23% |
| 225.90 | A | 229.26 | 222.64 | 5.99 ± 0.04 | 1.22 | Cu 57%, Ga 22% |
| 226.96 | A | 231.03 | 223.14 | 7.14 ± 0.08 | 1.45 | C 40%, Cu 21%, Li 17% |
| 228.92 | A | 233.13 | 224.90 | 7.44 ± 0.02 | 1.50 | C 47%, Cu 17%, Ga 16% |
| 232.49 | A | 236.63 | 228.61 | 7.25 ± 0.08 | 1.44 | C 49%, Cu 16% |
| 232.67 | A | 236.40 | 228.98 | 6.71 ± 0.11 | 1.33 | Cu 77%, Ga 19% |
| 235.23 | A | 238.59 | 231.91 | 6.03 ± 0.10 | 1.18 | Cu 42%, Ga 40% |
| 237.75 | A | 241.77 | 234.08 | 6.95 ± 0.17 | 1.35 | Li 41%, C 41% |
| 238.41 | A | 243.47 | 233.66 | 8.87 ± 0.10 | 1.71 | C 55%, Li 21%, Na 16% |
| 241.27 | A | 245.15 | 237.83 | 6.61 ± 0.25 | 1.26 | C 46%, Li 35%, Na 16% |
| 246.98 | A | 250.64 | 243.35 | 6.59 ± 0.12 | 1.23 | Cu 56%, Ga 40% |
| 248.75 | A | 253.26 | 244.77 | 7.68 ± 0.32 | 1.42 | C 70%, Li 18% |
| 256.68 | A | 262.17 | 251.83 | 9.35 ± 0.38 | 1.68 | C 77% |
| 257.93 | A | 262.04 | 253.87 | 7.38 ± 0.11 | 1.32 | Cu 60%, Ga 37% |
| 261.78 | A | 264.90 | 259.22 | 5.13 ± 0.39 | 0.90 | C 70%, Li 19% |
| 263.48 | A | 267.70 | 259.56 | 7.36 ± 0.12 | 1.29 | C 67%, Li 18% |
| 264.02 | A | 267.85 | 260.22 | 6.90 ± 0.12 | 1.21 | Cu 63%, Ga 27% |
| 272.33 | A | 276.55 | 268.90 | 6.91 ± 0.57 | 1.17 | C 75% |
| 273.51 | A | 277.78 | 269.36 | 7.60 ± 0.06 | 1.28 | Cu 47%, Ga 43% |
| 276.69 | A | 281.83 | 272.72 | 8.23 ± 0.89 | 1.37 | C 88% |
| 279.96 | A | 286.54 | 273.69 | 11.61 ± 0.03 | 1.91 | C 75%, Li 16%; shifts C₂ groups |
| 283.11 | A | 287.73 | 278.85 | 8.02 ± 0.17 | 1.31 | C 81%; shifts C₂ groups |
| 297.56 | A | 301.69 | 293.63 | 7.29 ± 0.03 | 1.13 | C 84% |
| 301.93 | A | 306.63 | 297.80 | 7.98 ± 0.34 | 1.22 | C 82%; shifts C₂ groups |
| 306.26 | A | 311.37 | 301.76 | 8.69 ± 0.37 | 1.31 | C 70%, Li 24% |
| 310.36 | A | 314.67 | 306.62 | 7.28 ± 0.38 | 1.08 | C 52%, Li 45% |
| 317.26 | A | 322.31 | 313.08 | 8.33 ± 0.62 | 1.21 | C 70%, Li 27% |
| 323.10 | A | 329.60 | 317.43 | 11.00 ± 0.53 | 1.57 | C 57%, Li 41% |
| 327.16 | A | 333.18 | 321.79 | 10.30 ± 0.37 | 1.45 | C 66%, Li 25% |
| 334.40 | A | 341.94 | 327.33 | 13.20 ± 0.15 | 1.82 | Li 69%, C 30% |
| 343.05 | A | 349.34 | 337.08 | 11.08 ± 0.06 | 1.49 | Li 56%, C 42% |
| 348.24 | A | 355.09 | 341.57 | 12.22 ± 0.11 | 1.62 | Li 71%, C 27% |
| 353.58 | A | 359.92 | 347.95 | 10.81 ± 0.41 | 1.41 | Li 78%, C 21% |
| 359.20 | A | 365.21 | 353.60 | 10.48 ± 0.14 | 1.35 | Li 68%, C 30% |
| 365.12 | A | 373.96 | 356.48 | 15.80 ± 0.18 | 1.99 | Li 82%, C 16% |
| 368.04 | A | 375.44 | 360.84 | 13.20 ± 0.12 | 1.65 | Li 81%, C 16% |
| 371.80 | A | 378.17 | 365.78 | 11.19 ± 0.09 | 1.39 | Li 81%, C 17% |
| 382.71 | A | 389.31 | 376.24 | 11.81 ± 0.14 | 1.42 | Li 80%, C 18% |
| 393.00 | A | 399.17 | 386.96 | 11.04 ± 0.12 | 1.29 | Li 84% |
| 409.76 | A | 416.66 | 402.97 | 12.37 ± 0.16 | 1.39 | Li 85% |
| 410.80 | A | 418.46 | 403.30 | 13.71 ± 0.15 | 1.54 | Li 87% |
| 416.52 | A | 423.03 | 410.09 | 11.69 ± 0.17 | 1.29 | Li 87% |
| 420.58 | A | 428.88 | 412.46 | 14.84 ± 0.17 | 1.63 | Li 80%, C 19% |
| 429.60 | A | 437.30 | 422.11 | 13.73 ± 0.11 | 1.47 | Li 83%, C 15% |
| 434.47 | A | 442.72 | 426.45 | 14.71 ± 0.11 | 1.56 | Li 84% |
| 451.31 | A | 460.76 | 442.05 | 16.91 ± 0.20 | 1.73 | Li 82%, C 17% |
| 458.12 | A | 465.62 | 450.77 | 13.43 ± 0.15 | 1.35 | Li 85% |
| 463.21 | A | 470.09 | 456.47 | 12.31 ± 0.15 | 1.23 | Li 83%, C 16% |
| 491.69 | A | 501.08 | 482.39 | 16.89 ± 0.29 | 1.58 | Li 82%, C 17% |
| 493.41 | A | 503.01 | 483.90 | 17.27 ± 0.29 | 1.61 | Li 83%, C 17% |
| 1880.62 | A | 1883.37 | 1877.86 | 4.98 ± 0.12 | 0.12 | C 100%; stretches C–C |
| 1895.66 | A | 1897.13 | 1894.05 | 2.78 ± 0.20 | 0.07 | C 100%; stretches C–C |
| 1910.43 | A | 1912.43 | 1907.38 | 4.56 ± 1.05 | 0.11 | C 100%; stretches C–C |
| 1911.66 | A | 1913.72 | 1908.42 | 4.80 ± 1.17 | 0.12 | C 100%; stretches C–C |
| 1911.94 | A | 1914.40 | 1908.63 | 5.21 ± 0.88 | 0.13 | C 100%; stretches C–C |
| 1916.57 | A | 1916.13 | 1910.36 | 5.21 ± 6.14 | 0.13 | C 100%; stretches C–C |

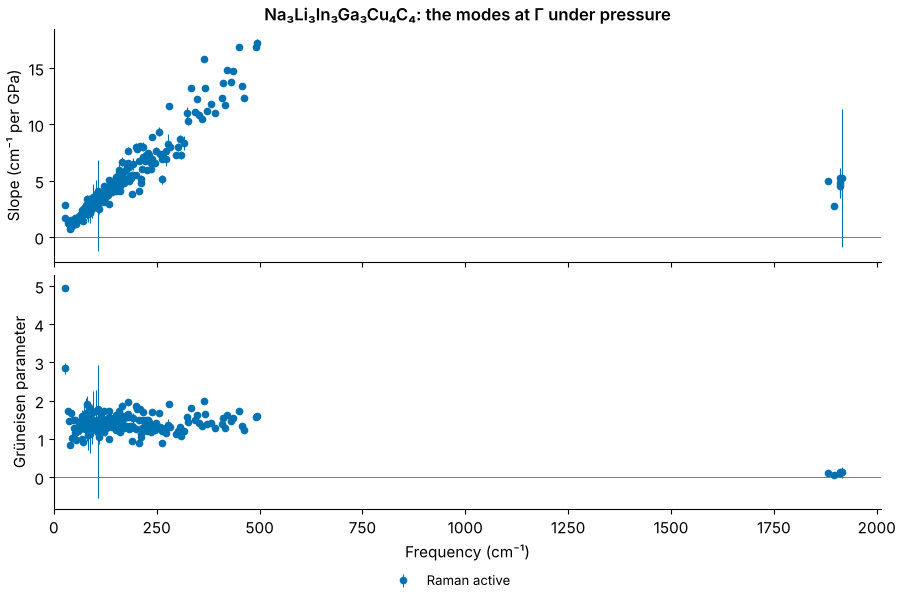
The slope with pressure (top) and the Grüneisen parameter (bottom) of each mode at Γ of polymorph S1 of Na3Li3In3Ga3Cu4C4. An error bar is half the difference between the slopes from squeezing and from stretching.

The error bars are numerical, and rounded up. They leave out the functional's own error, which is usually the larger, and all effects of temperature.

```
Our DFT code, r²SCAN+rVV10, the stress and forces of a strained cell: 60 atoms (P1 at rest), 7×5×3 k-points, 500 eV, 20 s (median of 12 runs) on one NVIDIA GB200 GPU
Our DFT code, r²SCAN+rVV10, the forces in the squeezed cell: 60 atoms (P1 at rest), 6×4×2 k-points, 500 eV, 11 s (median of 361 runs) on one NVIDIA GB200 GPU
Our DFT code, r²SCAN+rVV10, the forces in the stretched cell: 60 atoms (P1 at rest), 6×4×2 k-points, 500 eV, 11 s (median of 361 runs) on one NVIDIA GB200 GPU
```

## Molecular dynamics of Na3Li3In3Ga3Cu4C4, polymorph S1

Classical molecular dynamics in a learned interatomic potential, by velocity Verlet with stochastic rescaling of the velocities and of the cell, which sample the constant-temperature, constant-pressure ensemble. It asks whether the structure survives heat, where it melts, and how its atoms move. The nuclei are classical, which overstates the heat capacity and the expansion of light or stiffly bound atoms near room temperature, and understates their motion. The potential has no explicit electrons. The runs last tens of picoseconds in small boxes, so surviving them shows that nothing happens quickly, and says nothing of slow decomposition.

### The box

Relaxed again in the learned potential, the cell has 60 atoms, with a = 6.330, b = 9.357 and c = 17.657 Å, α = 92.2°, β = 97.3° and γ = 101.3°. Its volume is 16.919 Å³ per atom, 1.3% more than in r²SCAN+rVV10. This is the smallest cell with its shortest edges, and all directions below refer to it.

| Atom | Element | x | y | z |
| --- | --- | --- | --- | --- |
| 1 | Li | 0.6491 | 0.3455 | 0.3931 |
| 2 | Li | 0.1514 | 0.9985 | 0.1821 |
| 3 | Li | 0.6158 | 0.8403 | 0.1690 |
| 4 | Li | 0.4562 | 0.0090 | 0.3862 |
| 5 | Li | 0.1660 | 0.3738 | 0.3969 |
| 6 | Li | 0.2940 | 0.6966 | 0.4008 |
| 7 | Li | 0.8060 | 0.6268 | 0.2265 |
| 8 | Li | 0.7941 | 0.6541 | 0.3847 |
| 9 | Li | 0.3053 | 0.6667 | 0.2537 |
| 10 | C | 0.3949 | 0.5336 | 0.4770 |
| 11 | C | 0.5824 | 0.5323 | 0.4609 |
| 12 | C | 0.2688 | 0.1203 | 0.2851 |
| 13 | C | 0.3230 | 0.2148 | 0.3403 |
| 14 | C | 0.7492 | 0.1462 | 0.4557 |
| 15 | C | 0.9234 | 0.2399 | 0.4593 |
| 16 | C | 0.6549 | 0.7795 | 0.2844 |
| 17 | C | 0.5618 | 0.8133 | 0.3392 |
| 18 | C | 0.2232 | 0.9065 | 0.4608 |
| 19 | C | 0.0599 | 0.8041 | 0.4570 |
| 20 | C | 0.0517 | 0.5471 | 0.3121 |
| 21 | C | 0.8769 | 0.4574 | 0.3151 |
| 22 | Na | 0.5204 | 0.5307 | 0.6171 |
| 23 | Na | 0.6916 | 0.8622 | 0.4938 |
| 24 | Na | 0.0997 | 0.3311 | 0.2232 |
| 25 | Na | 0.5784 | 0.2654 | 0.2266 |
| 26 | Na | 0.0016 | 0.5333 | 0.5081 |
| 27 | Na | 0.8819 | 0.2062 | 0.6090 |
| 28 | Na | 0.3404 | 0.1886 | 0.4979 |
| 29 | Na | 0.9501 | 0.0080 | 0.3580 |
| 30 | Na | 0.2443 | 0.8828 | 0.6083 |
| 31 | Cu | 0.6598 | 0.5732 | 0.8681 |
| 32 | Cu | 0.0492 | 0.4897 | 0.9974 |
| 33 | Cu | 0.0120 | 0.7381 | 0.9490 |
| 34 | Cu | 0.0228 | 0.2584 | 0.8785 |
| 35 | Cu | 0.3675 | 0.1603 | 0.9157 |
| 36 | Cu | 0.3706 | 0.4209 | 0.9471 |
| 37 | Cu | 0.7973 | 0.8726 | 0.0390 |
| 38 | Cu | 0.3104 | 0.8902 | 0.8788 |
| 39 | Cu | 0.6737 | 0.8336 | 0.9008 |
| 40 | Cu | 0.7208 | 0.0981 | 0.9657 |
| 41 | Cu | 0.0725 | 0.5320 | 0.8554 |
| 42 | Cu | 0.7178 | 0.5930 | 0.0178 |
| 43 | Ga | 0.7536 | 0.3765 | 0.7699 |
| 44 | Ga | 0.7265 | 0.3437 | 0.0676 |
| 45 | Ga | 0.9354 | 0.7501 | 0.8042 |
| 46 | Ga | 0.7111 | 0.3462 | 0.9190 |
| 47 | Ga | 0.0214 | 0.0006 | 0.9251 |
| 48 | Ga | 0.3236 | 0.3862 | 0.7986 |
| 49 | Ga | 0.4200 | 0.2204 | 0.6799 |
| 50 | Ga | 0.7971 | 0.1001 | 0.1180 |
| 51 | Ga | 0.3848 | 0.6817 | 0.9639 |
| 52 | In | 0.4362 | 0.7223 | 0.7697 |
| 53 | In | 0.1581 | 0.2286 | 0.0440 |
| 54 | In | 0.4114 | 0.5162 | 0.1109 |
| 55 | In | 0.0361 | 0.5547 | 0.6888 |
| 56 | In | 0.3826 | 0.9648 | 0.0395 |
| 57 | In | 0.6303 | 0.0646 | 0.8037 |
| 58 | In | 0.1294 | 0.0673 | 0.7703 |
| 59 | In | 0.7672 | 0.8706 | 0.6737 |
| 60 | In | 0.0870 | 0.7196 | 0.1063 |

It was repeated 2×2×1 times, which gives 240 atoms and a box 12.3 Å wide at its narrowest. The time step was 2 fs, set by the lightest atom.

### Heating until it flows

Three independent runs began at 100 K and were heated at 20 K/ps at zero pressure, with the cell free to change size and shape. The first run's table has every element. Each row is a mean over 2 ps. An element's order is the projection of its 20 strongest Bragg amplitudes on those of the crystal at rest, Re Σ F(hkl) F₀(hkl)* / Σ |F₀(hkl)|². Vibration lowers it gently, and melting takes it to 0. Its move is the mean squared shift, in Å², of its atoms' mean positions since two rows before. The order counts as lost from where its mean over the atoms stays under 0.25, which sliding layers or turning groups can bring about too. The box flows from where every element's move stays over 1.5 Å².

| T (K) | Enthalpy (meV/atom) | V (Å³/atom) | Li order | C order | Na order | Cu order | Ga order | In order | Mean order | Li move | C move | Na move | Cu move | Ga move | In move |
| --- | --- | --- | --- | --- | --- | --- | --- | --- | --- | --- | --- | --- | --- | --- | --- |
| 120 | 0.0 | 17.121 | 0.98 | 0.99 | 0.97 | 0.98 | 0.98 | 0.98 | 0.98 | 0.00 | 0.00 | 0.00 | 0.00 | 0.00 | 0.00 |
| 160 | 10.4 | 17.068 | 0.97 | 0.99 | 0.96 | 0.97 | 0.98 | 0.98 | 0.98 | 0.00 | 0.00 | 0.00 | 0.00 | 0.00 | 0.00 |
| 200 | 20.0 | 17.189 | 0.96 | 0.99 | 0.96 | 0.95 | 0.96 | 0.97 | 0.97 | 0.00 | 0.00 | 0.00 | 0.00 | 0.00 | 0.00 |
| 240 | 32.2 | 17.228 | 0.95 | 0.98 | 0.95 | 0.94 | 0.96 | 0.95 | 0.96 | 0.00 | 0.00 | 0.00 | 0.02 | 0.01 | 0.01 |
| 280 | 42.1 | 17.270 | 0.96 | 0.98 | 0.93 | 0.93 | 0.95 | 0.95 | 0.95 | 0.00 | 0.00 | 0.00 | 0.02 | 0.01 | 0.01 |
| 320 | 57.3 | 17.439 | 0.94 | 0.98 | 0.92 | 0.93 | 0.93 | 0.95 | 0.94 | 0.00 | 0.00 | 0.00 | 0.01 | 0.00 | 0.00 |
| 360 | 65.7 | 17.348 | 0.92 | 0.98 | 0.92 | 0.91 | 0.93 | 0.94 | 0.93 | 0.00 | 0.00 | 0.01 | 0.01 | 0.01 | 0.01 |
| 400 | 76.5 | 17.420 | 0.92 | 0.98 | 0.92 | 0.90 | 0.92 | 0.93 | 0.93 | 0.00 | 0.00 | 0.00 | 0.01 | 0.00 | 0.00 |
| 440 | 83.9 | 17.518 | 0.92 | 0.97 | 0.91 | 0.92 | 0.92 | 0.93 | 0.93 | 0.00 | 0.00 | 0.01 | 0.01 | 0.01 | 0.01 |
| 480 | 95.0 | 17.594 | 0.91 | 0.96 | 0.89 | 0.90 | 0.90 | 0.93 | 0.92 | 0.00 | 0.00 | 0.01 | 0.01 | 0.01 | 0.01 |
| 520 | 112.2 | 17.594 | 0.90 | 0.96 | 0.87 | 0.91 | 0.90 | 0.90 | 0.91 | 0.01 | 0.01 | 0.02 | 0.01 | 0.01 | 0.01 |
| 560 | 118.3 | 17.660 | 0.89 | 0.96 | 0.86 | 0.91 | 0.90 | 0.90 | 0.90 | 0.02 | 0.03 | 0.02 | 0.02 | 0.01 | 0.01 |
| 600 | 134.1 | 17.890 | 0.88 | 0.95 | 0.82 | 0.84 | 0.86 | 0.88 | 0.87 | 0.03 | 0.04 | 0.04 | 0.05 | 0.04 | 0.03 |
| 640 | 146.2 | 17.851 | 0.84 | 0.94 | 0.81 | 0.86 | 0.85 | 0.87 | 0.86 | 0.06 | 0.16 | 0.07 | 0.02 | 0.03 | 0.02 |
| 680 | 161.7 | 18.077 | 0.84 | 0.94 | 0.78 | 0.81 | 0.80 | 0.85 | 0.84 | 0.17 | 0.21 | 0.12 | 0.16 | 0.08 | 0.05 |
| 720 | 174.0 | 18.189 | 0.83 | 0.92 | 0.77 | 0.84 | 0.82 | 0.82 | 0.84 | 0.13 | 0.20 | 0.11 | 0.05 | 0.04 | 0.03 |
| 760 | 178.2 | 18.025 | 0.79 | 0.92 | 0.77 | 0.80 | 0.82 | 0.82 | 0.82 | 0.15 | 0.50 | 0.10 | 0.15 | 0.12 | 0.07 |
| 800 | 193.4 | 18.183 | 0.79 | 0.92 | 0.75 | 0.74 | 0.73 | 0.80 | 0.79 | 0.25 | 0.50 | 0.18 | 0.27 | 0.23 | 0.11 |
| 840 | 232.0 | 18.583 | 0.69 | 0.83 | 0.45 | 0.68 | 0.63 | 0.69 | 0.67 | 0.81 | 0.40 | 0.90 | 0.45 | 0.39 | 0.29 |
| 880 | 245.7 | 18.694 | 0.61 | 0.83 | 0.53 | 0.74 | 0.65 | 0.76 | 0.70 | 1.24 | 0.57 | 2.12 | 0.29 | 0.31 | 0.18 |
| 920 | 241.0 | 18.463 | 0.56 | 0.82 | 0.45 | 0.71 | 0.62 | 0.72 | 0.66 | 2.30 | 0.50 | 2.61 | 0.29 | 0.33 | 0.30 |
| 960 | 262.9 | 18.572 | 0.42 | 0.73 | 0.36 | 0.68 | 0.54 | 0.63 | 0.57 | 1.49 | 0.54 | 1.76 | 0.39 | 0.44 | 0.20 |
| 1000 | 283.6 | 18.904 | 0.40 | 0.72 | 0.20 | 0.62 | 0.51 | 0.50 | 0.51 | 3.95 | 0.44 | 4.27 | 0.60 | 0.45 | 0.72 |
| 1040 | 309.9 | 19.207 | 0.37 | 0.64 | 0.14 | 0.47 | 0.43 | 0.35 | 0.41 | 7.79 | 0.78 | 8.87 | 1.29 | 1.39 | 1.43 |
| 1080 | 341.8 | 19.658 | 0.21 | 0.48 | 0.14 | 0.23 | 0.16 | 0.15 | 0.24 | 12.59 | 1.99 | 11.16 | 2.78 | 3.82 | 3.20 |
| 1120 | 360.8 | 20.067 | 0.14 | 0.31 | 0.04 | 0.06 | 0.10 | 0.17 | 0.14 | 10.39 | 3.14 | 13.12 | 4.06 | 5.71 | 4.69 |
| 1160 | 369.3 | 19.649 | 0.15 | 0.29 | 0.03 | 0.10 | 0.06 | 0.14 | 0.14 | 9.48 | 2.41 | 15.51 | 4.67 | 7.06 | 4.46 |
| 1200 | 376.2 | 19.878 | 0.09 | 0.26 | 0.03 | 0.13 | 0.02 | 0.09 | 0.11 | 14.81 | 2.83 | 16.33 | 5.72 | 9.82 | 6.26 |
| 1240 | 396.7 | 19.784 | 0.02 | 0.11 | 0.03 | 0.09 | 0.06 | 0.10 | 0.07 | 14.83 | 4.04 | 16.79 | 10.50 | 10.64 | 8.19 |
| 1280 | 404.4 | 20.181 | 0.06 | 0.14 | 0.03 | 0.09 | 0.03 | 0.11 | 0.08 | 15.33 | 4.19 | 19.20 | 7.67 | 10.54 | 6.75 |
| 1320 | 412.2 | 20.000 | 0.05 | 0.13 | 0.03 | 0.09 | 0.05 | 0.06 | 0.07 | 17.51 | 4.99 | 20.45 | 7.10 | 10.17 | 9.30 |
| 1360 | 418.6 | 19.913 | 0.05 | 0.14 | 0.02 | 0.11 | 0.07 | 0.09 | 0.09 | 15.45 | 3.60 | 19.93 | 8.99 | 8.85 | 9.55 |
| 1400 | 444.0 | 20.491 | 0.06 | 0.17 | 0.04 | 0.09 | 0.04 | 0.04 | 0.08 | 19.93 | 4.51 | 22.26 | 10.45 | 12.46 | 9.36 |

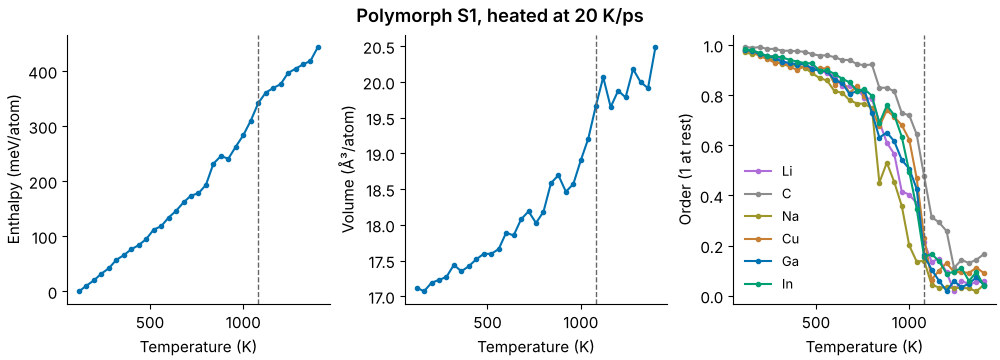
The enthalpy (from the first point), volume and each element's order as polymorph S1 is heated at 20 K/ps in the learned potential. The dashed line, at 1080 K, is where the order's mean over the atoms falls under 0.25 for good.

Heated at 20 K/ps, the crystal lost its order at about 1080 K and flowed from there. A perfect crystal with no surface superheats at this rate, so it would melt below where it flowed.

Another run, with the order's mean over the atoms, and the least move among the elements:

| T (K) | Enthalpy (meV/atom) | V (Å³/atom) | Mean order | Move |
| --- | --- | --- | --- | --- |
| 120 | 0.0 | 17.045 | 0.98 | 0.00 |
| 160 | 10.0 | 17.062 | 0.98 | 0.00 |
| 200 | 19.5 | 17.200 | 0.97 | 0.00 |
| 240 | 28.7 | 17.187 | 0.96 | 0.00 |
| 280 | 40.5 | 17.265 | 0.96 | 0.00 |
| 320 | 54.5 | 17.323 | 0.95 | 0.00 |
| 360 | 61.3 | 17.334 | 0.94 | 0.00 |
| 400 | 72.8 | 17.458 | 0.93 | 0.00 |
| 440 | 86.0 | 17.536 | 0.92 | 0.00 |
| 480 | 97.2 | 17.696 | 0.92 | 0.01 |
| 520 | 108.8 | 17.695 | 0.91 | 0.01 |
| 560 | 120.8 | 17.533 | 0.89 | 0.03 |
| 600 | 128.7 | 17.791 | 0.87 | 0.04 |
| 640 | 150.4 | 17.977 | 0.87 | 0.02 |
| 680 | 156.7 | 17.956 | 0.85 | 0.07 |
| 720 | 169.1 | 18.115 | 0.80 | 0.09 |
| 760 | 181.0 | 18.177 | 0.80 | 0.07 |
| 800 | 192.7 | 18.286 | 0.78 | 0.09 |
| 840 | 217.3 | 18.328 | 0.75 | 0.06 |
| 880 | 223.1 | 18.313 | 0.72 | 0.14 |
| 920 | 228.6 | 18.579 | 0.72 | 0.09 |
| 960 | 252.8 | 18.531 | 0.68 | 0.19 |
| 1000 | 280.9 | 19.306 | 0.52 | 0.59 |
| 1040 | 320.4 | 19.591 | 0.23 | 2.41 |
| 1080 | 346.6 | 19.865 | 0.15 | 2.07 |
| 1120 | 349.7 | 19.990 | 0.12 | 3.99 |
| 1160 | 375.3 | 19.613 | 0.11 | 4.12 |
| 1200 | 380.3 | 19.847 | 0.10 | 7.39 |
| 1240 | 390.1 | 20.049 | 0.09 | 8.02 |

Another run, with the order's mean over the atoms, and the least move among the elements:

| T (K) | Enthalpy (meV/atom) | V (Å³/atom) | Mean order | Move |
| --- | --- | --- | --- | --- |
| 120 | 0.0 | 17.102 | 0.98 | 0.00 |
| 160 | 9.6 | 17.142 | 0.97 | 0.00 |
| 200 | 20.9 | 17.190 | 0.97 | 0.00 |
| 240 | 32.9 | 17.298 | 0.96 | 0.00 |
| 280 | 43.5 | 17.316 | 0.95 | 0.00 |
| 320 | 53.2 | 17.439 | 0.95 | 0.00 |
| 360 | 66.1 | 17.471 | 0.94 | 0.00 |
| 400 | 78.4 | 17.464 | 0.93 | 0.00 |
| 440 | 84.4 | 17.504 | 0.93 | 0.00 |
| 480 | 93.2 | 17.579 | 0.92 | 0.00 |
| 520 | 107.3 | 17.578 | 0.91 | 0.01 |
| 560 | 120.9 | 17.661 | 0.90 | 0.01 |
| 600 | 133.5 | 17.725 | 0.89 | 0.01 |
| 640 | 143.2 | 17.928 | 0.88 | 0.03 |
| 680 | 152.7 | 17.871 | 0.87 | 0.02 |
| 720 | 161.0 | 17.860 | 0.85 | 0.02 |
| 760 | 185.1 | 17.885 | 0.85 | 0.02 |
| 800 | 202.4 | 18.168 | 0.79 | 0.09 |
| 840 | 203.2 | 18.415 | 0.77 | 0.07 |
| 880 | 227.4 | 18.464 | 0.75 | 0.13 |
| 920 | 248.8 | 18.664 | 0.67 | 0.08 |
| 960 | 264.2 | 18.387 | 0.62 | 0.22 |
| 1000 | 273.0 | 18.761 | 0.57 | 0.18 |
| 1040 | 283.5 | 18.835 | 0.53 | 0.53 |
| 1080 | 314.4 | 19.107 | 0.40 | 0.73 |
| 1120 | 342.4 | 19.400 | 0.24 | 1.22 |
| 1160 | 365.2 | 19.445 | 0.14 | 1.49 |
| 1200 | 381.8 | 19.687 | 0.11 | 1.96 |
| 1240 | 391.7 | 20.106 | 0.12 | 3.37 |
| 1280 | 405.3 | 19.913 | 0.08 | 4.42 |
| 1320 | 434.0 | 20.386 | 0.10 | 6.42 |
| 1360 | 441.6 | 20.357 | 0.09 | 5.85 |
| 1400 | 438.8 | 20.128 | 0.06 | 7.86 |
| 1440 | 458.3 | 20.081 | 0.07 | 6.72 |

Read in the same way, the runs give:

| Run | Order lost (K) | Flows (K) |
| --- | --- | --- |
| 1 | 1080 | 1080 |
| 2 | 1040 | 1040 |
| 3 | 1120 | 1200 |

Over 3 independent heating runs the order was lost at 1080 ± 23 K. That error is the runs' scatter, and leaves out the potential's own. It is the standard error of the mean, or half the step between rows if that is larger.

### The crystal beside its own melt

A second copy of the box was melted, and cooled to 880 K. That melt and the crystal were each followed there for 8 ps at zero pressure. The enthalpy is from the crystal at rest. Errors are from five blocks, and are doubled, since blocks so short are correlated.

|  | Enthalpy (meV/atom) | V (Å³/atom) |
| --- | --- | --- |
| Crystal | 257.8 ± 7.9 | 18.527 ± 0.144 |
| Melt | 313.7 ± 3.5 | 18.827 ± 0.080 |

So the heat of melting at that temperature is 313.7 − 257.8 = 56 ± 9 meV per atom, and the volume changes by 18.827/18.527 − 1 = 2%. A melt that is thick at that temperature may not have had time to settle, which those errors leave out.

A surface takes away the barrier to melting, so such a melt was stacked on a slab of the crystal 37.9 Å thick, cut across the b axis where that leaves the least dipole. That gave 720 atoms, 58.3 Å long, with two interfaces of 237 Å². Copies settled for 4 ps at each temperature and then ran for 40 ps at zero pressure. Melting takes up heat and freezing gives it out, so the enthalpy shows which side grows. The table has it in meV per atom, from the mean of each run's first three values.

| Time (ps) | 690 K | 780 K | 870 K | 950 K | 1040 K | 1130 K |
| --- | --- | --- | --- | --- | --- | --- |
| 1 | -0.2 | 0.7 | 1.0 | -6.7 | -6.1 | 0.3 |
| 3 | 1.6 | -0.6 | 0.0 | 0.6 | 4.2 | 2.1 |
| 5 | -1.4 | -0.1 | -1.0 | 6.1 | 1.9 | -2.5 |
| 7 | 1.2 | 4.0 | -4.1 | 3.7 | -2.4 | -2.7 |
| 9 | -0.2 | -5.7 | 5.5 | 5.8 | -1.4 | 4.4 |
| 11 | -0.9 | 0.5 | 5.3 | 12.1 | -6.1 | -2.6 |
| 13 | 0.0 | -0.8 | 6.0 | 9.4 | -5.5 | -6.1 |
| 15 | -2.3 | 0.5 | 9.3 | 8.9 | -4.5 | 5.0 |
| 17 | -0.8 | -3.3 | 12.5 | 11.9 | -10.7 | -3.5 |
| 19 | -2.9 | 0.2 | 6.5 | 5.5 | -5.3 | -5.6 |
| 21 | 0.4 | -1.3 | 6.0 | 2.6 | -11.8 | -2.3 |
| 23 | -1.5 | 2.6 | 3.6 | 3.1 | -7.8 | -1.7 |
| 25 | 6.4 | 2.5 | 4.1 | 5.9 | -6.2 | -3.7 |
| 27 | 1.4 | 4.0 | 4.8 | 17.2 | -8.1 | 0.3 |
| 29 | 1.6 | 7.5 | 7.2 | 14.0 | -14.1 | -1.2 |
| 31 | 2.6 | 11.1 | 13.0 | 14.9 | -12.3 | 8.4 |
| 33 | 0.4 | 5.2 | 13.6 | 17.4 | -2.6 | 9.0 |
| 35 | -2.6 | -2.7 | 12.6 | 12.3 | -4.4 | -2.3 |
| 37 | -4.2 | -1.1 | 10.6 | 10.7 | -5.5 | -8.1 |
| 39 | -4.0 | -2.2 | 10.6 | 11.4 | -9.0 | 2.1 |

The mean of the last three values, over the heat of melting of 56 meV per atom, is the run's rise, which is about the share of the box that melted between those times. It misses what melted sooner, so it can be small in a hot run whose slab has gone. Its error is from the scatter between successive values, taken 1.6 times since they are correlated. The table also gives the share of each element's atoms in the slab that ended within 1.5 Å of where they began, and the share of the melt's atoms within 0.7 Å of the crystal's lattice, carried on beyond its faces, at the start and at the end. A run melts if its rise is over 6% and over twice its error. If instead no element kept 30% of its places, its slab counts as gone, by melting while it settled, provided that a colder run melted. Otherwise it has only left its places, as sliding would do too. It grows if half the melt ends on the lattice, or if the enthalpy fell by 6% and the share on the lattice rose by 10 points, since a cold melt also gives out heat by relaxing.

| T (K) | Rise (%) | Li kept (%) | C kept (%) | Na kept (%) | Cu kept (%) | Ga kept (%) | In kept (%) | Melt on the lattice (%) | Verdict |
| --- | --- | --- | --- | --- | --- | --- | --- | --- | --- |
| 690 | -6 ± 5 | 62 | 82 | 60 | 84 | 86 | 72 | 5 to 1 | steady |
| 780 | -4 ± 7 | 26 | 52 | 29 | 44 | 38 | 44 | 6 to 4 | steady |
| 870 | 20 ± 5 | 1 | 30 | 1 | 2 | 1 | 3 | 4 to 3 | melts |
| 950 | 20 ± 7 | 0 | 16 | 0 | 1 | 1 | 0 | 3 to 2 | melts |
| 1040 | -11 ± 8 | 0 | 1 | 0 | 0 | 0 | 1 | 6 to 2 | slab gone |
| 1130 | -5 ± 10 | 1 | 3 | 1 | 0 | 1 | 1 | 2 to 1 | slab gone |

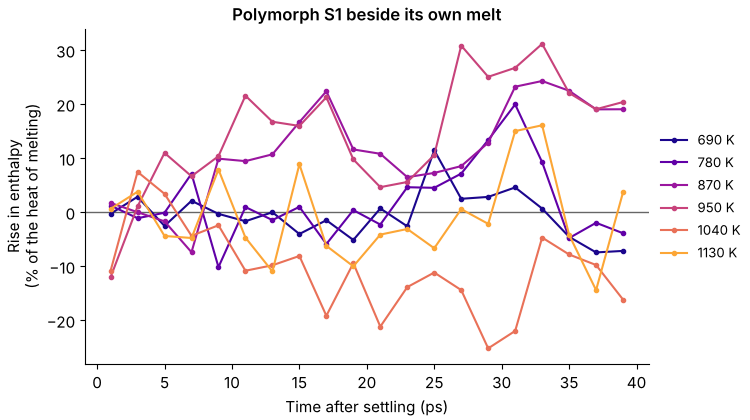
The enthalpy of a box of polymorph S1 and its melt against time, at 6 temperatures, from each run's start and as a share of the heat of melting. A rising line is melting, and a falling one is growth or a relaxing melt. A level line is a slab that neither melts nor grows, or one that has already gone. At 1040 and 1130 K the slab had gone, but any rise from the run's start to its end is too small or too uncertain to show by itself that it melted.

Beside its own melt it melted from 870 K, and at 780 K did not clearly melt in 40 ps. It was never seen to grow, so the melting point may be well below 870 K, and below runs in which the slab stood. A complex crystal grows far more slowly than it melts, and a slab this thin can melt a little below the bulk. This is melting to a liquid of the same composition, and a real sample may first split into other compounds, which takes longer than any of these runs.

### Runs at fixed temperatures

Independent runs began from the crystal at rest. Each settled for 10 ps and was measured for 20 ps at zero pressure, and then ran for 20 ps in its mean cell with a weak thermostat, so that the vibrations are undisturbed. The temperatures were chosen from the runs above. The enthalpy is measured from the crystal at rest, and errors are from five blocks.

| T set (K) | T found (K) | Enthalpy (meV/atom) | V (Å³/atom) | a (Å) | b (Å) | c (Å) | α (°) | β (°) | γ (°) |
| --- | --- | --- | --- | --- | --- | --- | --- | --- | --- |
| 300 | 296 | 78.4 ± 0.8 | 17.303 ± 0.007 | 6.380 ± 0.013 | 9.432 ± 0.012 | 17.778 ± 0.023 | 92.20 ± 0.12 | 97.33 ± 0.12 | 101.31 ± 0.20 |
| 425 | 417 | 112.5 ± 1.5 | 17.535 ± 0.020 | 6.378 ± 0.009 | 9.476 ± 0.018 | 17.925 ± 0.035 | 92.42 ± 0.17 | 97.06 ± 0.13 | 101.18 ± 0.13 |
| 550 | 548 | 151.0 ± 1.0 | 17.733 ± 0.028 | 6.398 ± 0.006 | 9.527 ± 0.022 | 17.953 ± 0.041 | 92.47 ± 0.10 | 96.65 ± 0.07 | 101.12 ± 0.21 |
| 675 | 668 | 187.8 ± 2.3 | 17.968 ± 0.039 | 6.394 ± 0.008 | 9.582 ± 0.027 | 18.143 ± 0.052 | 91.72 ± 0.22 | 97.02 ± 0.32 | 101.72 ± 0.12 |
| 800 | 793 | 239.0 ± 4.5 | 18.326 ± 0.041 | 6.417 ± 0.009 | 9.787 ± 0.031 | 18.039 ± 0.021 | 93.47 ± 0.40 | 95.61 ± 0.23 | 101.80 ± 0.41 |

A run that is still changing shows a drift. These are successive tenths of each measured stretch, as the enthalpy in meV per atom and V in Å³ per atom.

| Tenth | 300 K | 425 K | 550 K | 675 K | 800 K |
| --- | --- | --- | --- | --- | --- |
| 1 | 77.9, 17.315 | 113.5, 17.436 | 149.9, 17.728 | 179.2, 17.789 | 235.2, 18.445 |
| 2 | 78.6, 17.304 | 115.1, 17.564 | 149.7, 17.750 | 186.7, 17.891 | 229.7, 18.387 |
| 3 | 82.1, 17.376 | 117.6, 17.547 | 148.3, 17.742 | 184.6, 17.972 | 230.8, 18.241 |
| 4 | 79.4, 17.182 | 116.1, 17.550 | 149.0, 17.576 | 195.1, 17.952 | 226.9, 18.279 |
| 5 | 75.3, 17.247 | 114.5, 17.552 | 154.1, 17.767 | 187.4, 17.947 | 230.2, 18.263 |
| 6 | 76.1, 17.352 | 110.3, 17.604 | 154.2, 17.769 | 187.0, 17.948 | 237.6, 18.171 |
| 7 | 77.2, 17.268 | 107.3, 17.481 | 151.3, 17.722 | 195.7, 18.166 | 254.2, 18.424 |
| 8 | 79.6, 17.352 | 107.7, 17.473 | 153.0, 17.908 | 195.8, 17.988 | 248.1, 18.414 |
| 9 | 81.6, 17.364 | 111.1, 17.611 | 149.2, 17.603 | 182.8, 18.041 | 248.2, 18.383 |
| 10 | 76.8, 17.272 | 112.3, 17.536 | 151.5, 17.763 | 184.1, 17.989 | 249.1, 18.251 |

Straight lines were put through the runs at 300, 425, 550 and 675 K. They take the two coldest runs, and further ones for as long as the framework stands, no element diffuses and the relaxed frame stays within 3 meV per atom of the coldest's (below). A line's slope is Σ (T − T̄) y / Σ (T − T̄)², where T is the temperature found and Σ (T − T̄)² = 77773 K². With y = ln V, the volume's expansion is 7.747/77773 = 100 ± 6 × 10⁻⁶/K. The same for a, b and c gives 8 ± 6, 42 ± 8 and 50 ± 10 × 10⁻⁶/K. With y the enthalpy in meV, the heat capacity is 22865/77773 = 0.2940 meV/K per atom, or 3.41 ± 0.07 k. The errors are from the blocks' errors, or from the points' scatter about the line where that is larger. These are means over that range with classical nuclei, and a classical harmonic crystal has exactly 3 k.

### Whether it survives

The last frame of each run was relaxed at 0 K, cell and all. A crystal that only vibrated returns to its starting energy, one that gathered defects ends above it, and an end below it is a lower structure or distortion that this box can hold. The framework counts as standing if the order's mean over the atoms is over 0.2 and some element's is over 0.3.

| T (K) | Li order | C order | Na order | Cu order | Ga order | In order | Mean order | Relaxed energy (meV/atom) | Relaxed V (Å³/atom) | Atoms off their sites |
| --- | --- | --- | --- | --- | --- | --- | --- | --- | --- | --- |
| 300 | 0.95 | 0.98 | 0.93 | 0.94 | 0.94 | 0.95 | 0.95 | 0.0 | 16.920 | 0 |
| 425 | 0.91 | 0.96 | 0.88 | 0.92 | 0.92 | 0.90 | 0.92 | 0.0 | 16.920 | 0 |
| 550 | 0.87 | 0.95 | 0.85 | 0.90 | 0.90 | 0.90 | 0.90 | 0.0 | 16.919 | 0 |
| 675 | 0.82 | 0.92 | 0.76 | 0.87 | 0.85 | 0.87 | 0.85 | 2.2 | 16.902 | 3 Li, 1 C, 1 Na |
| 800 | 0.49 | 0.73 | 0.13 | 0.50 | 0.27 | 0.29 | 0.42 | 29.4 | 17.136 | 28 Li, 25 C, 32 Na, 28 Cu, 28 Ga, 31 In |

The framework stood for 50 ps at 300, 425, 550, 675 and 800 K. Relaxed at 0 K, the last frame from 300, 425 and 550 K returned to the starting structure. That from 800 K ended 29.4 meV per atom above the starting structure, with 172 atoms more than 0.7 Å from any starting site of their element, and 675 K gave a higher state too. At 800 K a fifth or more of every element lay over 0.7 Å from any starting site of that element once the last frame was relaxed, as when a layer or chain slides or a part of the box changes its form. Most C atoms were at some time over 1 Å from their first site at 675 K, though no D was resolved. Wide swings, groups that turn or tilt, and a few hops can each do that. No element's own diffusion was resolved while the framework stood.

### Thermal motion

The atoms' paths were followed over the last 40 ps of each run.

The mean squared displacement of Li, in Å²:

| Time (ps) | 300 K | 425 K | 550 K | 675 K | 800 K |
| --- | --- | --- | --- | --- | --- |
| 0.05 | 0.121 | 0.174 | 0.239 | 0.303 | 0.368 |
| 0.10 | 0.142 | 0.212 | 0.302 | 0.410 | 0.556 |
| 0.15 | 0.148 | 0.230 | 0.343 | 0.476 | 0.687 |
| 0.25 | 0.152 | 0.236 | 0.368 | 0.544 | 0.887 |
| 0.45 | 0.142 | 0.230 | 0.387 | 0.611 | 1.162 |
| 0.75 | 0.142 | 0.233 | 0.394 | 0.678 | 1.467 |
| 1.35 | 0.144 | 0.236 | 0.415 | 0.752 | 1.988 |
| 2.30 | 0.142 | 0.235 | 0.421 | 0.832 | 2.698 |
| 4.00 | 0.142 | 0.235 | 0.445 | 0.985 | 3.862 |
| 6.00 | 0.145 | 0.231 | 0.444 | 1.091 | 5.213 |
| 8.00 | 0.143 | 0.233 | 0.474 | 1.229 | 6.666 |
| 10.00 | 0.142 | 0.248 | 0.438 | 1.377 | 7.777 |
| 12.00 | 0.149 | 0.226 | 0.430 | 1.482 | 9.086 |
| 14.00 | 0.143 | 0.213 | 0.442 | 1.822 | 10.748 |
| 16.00 | 0.139 | 0.226 | 0.482 | 2.045 | 12.320 |

The mean squared displacement of C, in Å²:

| Time (ps) | 300 K | 425 K | 550 K | 675 K | 800 K |
| --- | --- | --- | --- | --- | --- |
| 0.05 | 0.081 | 0.117 | 0.157 | 0.201 | 0.233 |
| 0.10 | 0.120 | 0.183 | 0.263 | 0.357 | 0.444 |
| 0.15 | 0.118 | 0.188 | 0.283 | 0.403 | 0.551 |
| 0.25 | 0.119 | 0.192 | 0.304 | 0.451 | 0.691 |
| 0.45 | 0.114 | 0.192 | 0.319 | 0.505 | 0.865 |
| 0.75 | 0.115 | 0.192 | 0.319 | 0.544 | 1.005 |
| 1.35 | 0.116 | 0.196 | 0.352 | 0.614 | 1.175 |
| 2.30 | 0.121 | 0.203 | 0.386 | 0.696 | 1.328 |
| 4.00 | 0.120 | 0.215 | 0.437 | 0.781 | 1.484 |
| 6.00 | 0.128 | 0.238 | 0.462 | 0.872 | 1.562 |
| 8.00 | 0.126 | 0.251 | 0.480 | 0.881 | 1.557 |
| 10.00 | 0.136 | 0.269 | 0.483 | 0.885 | 1.523 |
| 12.00 | 0.141 | 0.282 | 0.529 | 0.902 | 1.654 |
| 14.00 | 0.138 | 0.302 | 0.541 | 0.924 | 1.688 |
| 16.00 | 0.135 | 0.310 | 0.518 | 0.931 | 1.654 |

The mean squared displacement of Na, in Å²:

| Time (ps) | 300 K | 425 K | 550 K | 675 K | 800 K |
| --- | --- | --- | --- | --- | --- |
| 0.05 | 0.070 | 0.096 | 0.132 | 0.161 | 0.188 |
| 0.10 | 0.184 | 0.257 | 0.357 | 0.441 | 0.518 |
| 0.15 | 0.231 | 0.333 | 0.481 | 0.611 | 0.759 |
| 0.25 | 0.185 | 0.291 | 0.477 | 0.648 | 1.003 |
| 0.45 | 0.177 | 0.277 | 0.486 | 0.681 | 1.320 |
| 0.75 | 0.175 | 0.283 | 0.504 | 0.731 | 1.670 |
| 1.35 | 0.176 | 0.277 | 0.500 | 0.774 | 2.292 |
| 2.30 | 0.179 | 0.281 | 0.514 | 0.875 | 3.247 |
| 4.00 | 0.174 | 0.278 | 0.521 | 1.019 | 4.788 |
| 6.00 | 0.174 | 0.270 | 0.502 | 1.112 | 6.697 |
| 8.00 | 0.169 | 0.274 | 0.510 | 1.201 | 8.326 |
| 10.00 | 0.176 | 0.289 | 0.479 | 1.327 | 9.859 |
| 12.00 | 0.171 | 0.273 | 0.482 | 1.464 | 11.336 |
| 14.00 | 0.169 | 0.295 | 0.524 | 1.651 | 13.382 |
| 16.00 | 0.164 | 0.255 | 0.553 | 1.691 | 14.631 |

The mean squared displacement of Cu, in Å²:

| Time (ps) | 300 K | 425 K | 550 K | 675 K | 800 K |
| --- | --- | --- | --- | --- | --- |
| 0.05 | 0.025 | 0.035 | 0.047 | 0.058 | 0.069 |
| 0.10 | 0.064 | 0.091 | 0.124 | 0.151 | 0.184 |
| 0.15 | 0.084 | 0.122 | 0.167 | 0.206 | 0.259 |
| 0.25 | 0.101 | 0.148 | 0.206 | 0.253 | 0.345 |
| 0.45 | 0.120 | 0.176 | 0.240 | 0.298 | 0.447 |
| 0.75 | 0.120 | 0.181 | 0.245 | 0.316 | 0.541 |
| 1.35 | 0.117 | 0.173 | 0.243 | 0.313 | 0.654 |
| 2.30 | 0.115 | 0.165 | 0.238 | 0.330 | 0.833 |
| 4.00 | 0.116 | 0.167 | 0.237 | 0.319 | 1.129 |
| 6.00 | 0.120 | 0.172 | 0.241 | 0.333 | 1.414 |
| 8.00 | 0.113 | 0.165 | 0.233 | 0.348 | 1.677 |
| 10.00 | 0.102 | 0.166 | 0.236 | 0.311 | 1.963 |
| 12.00 | 0.115 | 0.167 | 0.237 | 0.335 | 2.177 |
| 14.00 | 0.121 | 0.180 | 0.226 | 0.348 | 2.270 |
| 16.00 | 0.124 | 0.177 | 0.272 | 0.330 | 2.305 |

The mean squared displacement of Ga, in Å²:

| Time (ps) | 300 K | 425 K | 550 K | 675 K | 800 K |
| --- | --- | --- | --- | --- | --- |
| 0.05 | 0.023 | 0.033 | 0.044 | 0.055 | 0.066 |
| 0.10 | 0.064 | 0.092 | 0.124 | 0.153 | 0.187 |
| 0.15 | 0.093 | 0.134 | 0.184 | 0.229 | 0.286 |
| 0.25 | 0.125 | 0.183 | 0.257 | 0.323 | 0.419 |
| 0.45 | 0.133 | 0.200 | 0.300 | 0.386 | 0.566 |
| 0.75 | 0.110 | 0.176 | 0.279 | 0.379 | 0.687 |
| 1.35 | 0.114 | 0.173 | 0.270 | 0.378 | 0.849 |
| 2.30 | 0.112 | 0.165 | 0.267 | 0.396 | 1.104 |
| 4.00 | 0.117 | 0.168 | 0.271 | 0.406 | 1.529 |
| 6.00 | 0.117 | 0.168 | 0.262 | 0.393 | 2.011 |
| 8.00 | 0.116 | 0.185 | 0.272 | 0.393 | 2.396 |
| 10.00 | 0.111 | 0.168 | 0.253 | 0.370 | 2.810 |
| 12.00 | 0.117 | 0.165 | 0.296 | 0.384 | 3.370 |
| 14.00 | 0.116 | 0.173 | 0.269 | 0.429 | 3.695 |
| 16.00 | 0.119 | 0.179 | 0.281 | 0.365 | 4.073 |

The mean squared displacement of In, in Å²:

| Time (ps) | 300 K | 425 K | 550 K | 675 K | 800 K |
| --- | --- | --- | --- | --- | --- |
| 0.05 | 0.015 | 0.022 | 0.029 | 0.035 | 0.045 |
| 0.10 | 0.050 | 0.072 | 0.095 | 0.114 | 0.144 |
| 0.15 | 0.084 | 0.122 | 0.164 | 0.196 | 0.254 |
| 0.25 | 0.123 | 0.184 | 0.253 | 0.309 | 0.430 |
| 0.45 | 0.131 | 0.209 | 0.294 | 0.380 | 0.619 |
| 0.75 | 0.114 | 0.184 | 0.268 | 0.348 | 0.750 |
| 1.35 | 0.108 | 0.168 | 0.252 | 0.331 | 0.952 |
| 2.30 | 0.114 | 0.173 | 0.256 | 0.336 | 1.288 |
| 4.00 | 0.113 | 0.170 | 0.249 | 0.352 | 1.875 |
| 6.00 | 0.114 | 0.172 | 0.251 | 0.334 | 2.524 |
| 8.00 | 0.110 | 0.171 | 0.254 | 0.337 | 3.123 |
| 10.00 | 0.114 | 0.169 | 0.247 | 0.334 | 3.859 |
| 12.00 | 0.113 | 0.167 | 0.273 | 0.333 | 4.504 |
| 14.00 | 0.118 | 0.175 | 0.253 | 0.356 | 5.097 |
| 16.00 | 0.115 | 0.157 | 0.250 | 0.330 | 5.412 |

U is the variance of an atom's position along one direction, for the atoms that kept to one site, with their mean position over each picosecond within 1 Å of it, and B = 8π²U is the thermal factor that diffraction would measure. Their errors are from the scatter among copies of one site, and from how far the run was off its temperature, and are doubled, since the copies don't move independently. The counts and the furthest move compare an atom's mean position in the last picosecond with that in the first, so they leave out vibration and fast turning. D is a sixth of the slope of the mean squared displacement, between a tenth and four tenths of the run. It is resolved if it's over three times its error, from resampling the atoms, and ten atoms went beyond 2 Å, or if it's over twice its error and five went beyond 6 Å. The element then diffuses if two went beyond 6 Å, and otherwise D is an upper limit. Short of that, it changes place if any atom went beyond 2 Å, and strays if over a quarter of its atoms didn't keep to one site. Otherwise it vibrates, off its site if half its atoms ended over 0.5 Å from any. The box counts as shifted if a fifth of every element went beyond 2 Å, or lay off its sites once relaxed (half, if that changed the energy by over 1.5 meV per atom). U and B are then upper limits, and only an element that went half as far again as any other gets a D.

| T (K) | Element | Atoms | Kept one site | Median from a site (Å) | U (Å²) | B (Å²) | Over 2 Å | Over 6 Å | Furthest (Å) | D (cm²/s) | Verdict |
| --- | --- | --- | --- | --- | --- | --- | --- | --- | --- | --- | --- |
| 300 | Li | 36 | 36 | 0.06 | 0.0237 ± 0.0008 | 1.87 ± 0.06 | 0 | 0 | 0.1 | not resolved | vibrates |
| 300 | C | 48 | 46 | 0.05 | 0.0186 ± 0.0006 | 1.47 ± 0.05 | 0 | 0 | 1.2 | not resolved | vibrates |
| 300 | Na | 36 | 36 | 0.06 | 0.0293 ± 0.0011 | 2.31 ± 0.08 | 0 | 0 | 0.2 | not resolved | vibrates |
| 300 | Cu | 48 | 48 | 0.06 | 0.0192 ± 0.0010 | 1.51 ± 0.08 | 0 | 0 | 0.5 | not resolved | vibrates |
| 300 | Ga | 36 | 36 | 0.08 | 0.0188 ± 0.0007 | 1.49 ± 0.06 | 0 | 0 | 0.3 | not resolved | vibrates |
| 300 | In | 36 | 36 | 0.06 | 0.0184 ± 0.0007 | 1.45 ± 0.06 | 0 | 0 | 0.2 | not resolved | vibrates |
| 425 | Li | 36 | 33 | 0.08 | 0.0355 ± 0.0017 | 2.81 ± 0.13 | 0 | 0 | 1.4 | not resolved | vibrates |
| 425 | C | 48 | 36 | 0.09 | 0.0288 ± 0.0013 | 2.28 ± 0.10 | 0 | 0 | 1.3 | not resolved | vibrates |
| 425 | Na | 36 | 36 | 0.09 | 0.0463 ± 0.0025 | 3.66 ± 0.20 | 0 | 0 | 0.3 | not resolved | vibrates |
| 425 | Cu | 48 | 48 | 0.06 | 0.0280 ± 0.0013 | 2.21 ± 0.11 | 0 | 0 | 0.4 | not resolved | vibrates |
| 425 | Ga | 36 | 36 | 0.07 | 0.0285 ± 0.0012 | 2.25 ± 0.10 | 0 | 0 | 0.3 | not resolved | vibrates |
| 425 | In | 36 | 36 | 0.08 | 0.0288 ± 0.0014 | 2.27 ± 0.11 | 0 | 0 | 0.4 | not resolved | vibrates |
| 550 | Li | 36 | 29 | 0.11 | 0.0548 ± 0.0024 | 4.32 ± 0.19 | 0 | 0 | 0.6 | not resolved | vibrates |
| 550 | C | 48 | 30 | 0.12 | 0.0466 ± 0.0013 | 3.68 ± 0.11 | 0 | 0 | 1.4 | not resolved | strays |
| 550 | Na | 36 | 30 | 0.13 | 0.0731 ± 0.0016 | 5.77 ± 0.13 | 0 | 0 | 0.9 | not resolved | vibrates |
| 550 | Cu | 48 | 46 | 0.11 | 0.0373 ± 0.0012 | 2.95 ± 0.09 | 0 | 0 | 1.0 | not resolved | vibrates |
| 550 | Ga | 36 | 36 | 0.11 | 0.0445 ± 0.0014 | 3.51 ± 0.11 | 0 | 0 | 0.6 | not resolved | vibrates |
| 550 | In | 36 | 36 | 0.12 | 0.0421 ± 0.0013 | 3.32 ± 0.10 | 0 | 0 | 0.3 | not resolved | vibrates |
| 675 | Li | 36 | 23 | 0.21 | 0.0764 ± 0.0029 | 6.03 ± 0.23 | 8 | 0 | 4.3 | not resolved | changes place |
| 675 | C | 48 | 3 | 0.25 | none | none | 0 | 0 | 1.3 | not resolved | strays |
| 675 | Na | 36 | 26 | 0.21 | 0.1016 ± 0.0027 | 8.02 ± 0.21 | 4 | 0 | 5.8 | not resolved | changes place |
| 675 | Cu | 48 | 43 | 0.15 | 0.0467 ± 0.0017 | 3.69 ± 0.13 | 0 | 0 | 1.0 | not resolved | vibrates |
| 675 | Ga | 36 | 33 | 0.15 | 0.0613 ± 0.0031 | 4.84 ± 0.25 | 0 | 0 | 0.5 | not resolved | vibrates |
| 675 | In | 36 | 36 | 0.15 | 0.0563 ± 0.0021 | 4.45 ± 0.17 | 0 | 0 | 0.7 | not resolved | vibrates |
| 800 | Li | 36 | 1 | 1.03 | none | none | 27 | 12 | 14.4 | not given | box shifted |
| 800 | C | 48 | 0 | 0.68 | none | none | 0 | 0 | 1.9 | not given | box shifted |
| 800 | Na | 36 | 0 | 1.73 | none | none | 34 | 13 | 10.2 | not given | box shifted |
| 800 | Cu | 48 | 8 | 0.78 | at most 0.0811 | at most 6.40 | 26 | 0 | 5.4 | not given | box shifted |
| 800 | Ga | 36 | 4 | 1.91 | at most 0.1095 | at most 8.65 | 23 | 2 | 8.4 | not given | box shifted |
| 800 | In | 36 | 0 | 1.58 | none | none | 27 | 3 | 7.4 | not given | box shifted |

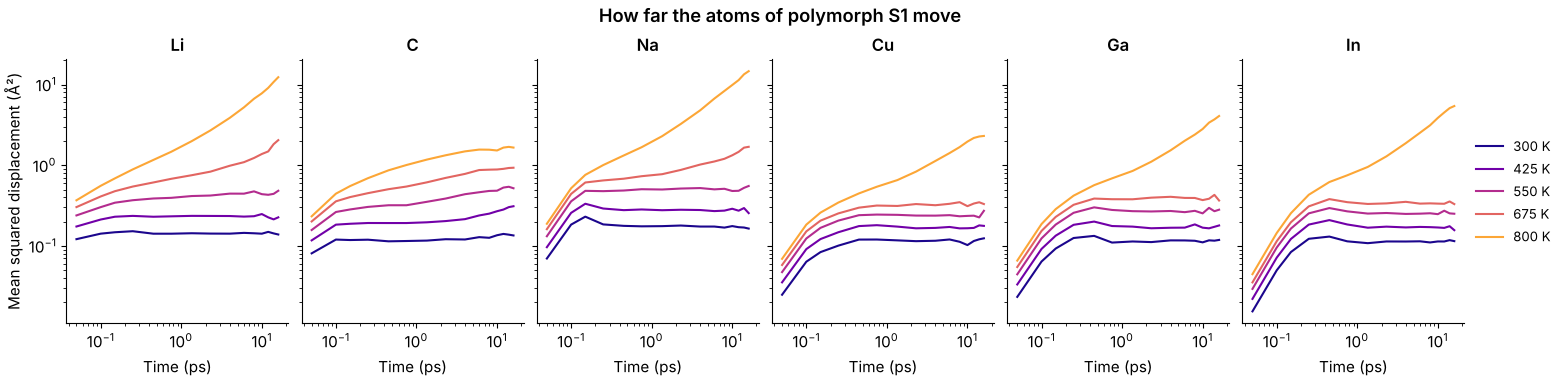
Each element's mean squared displacement against time in polymorph S1, with no defects put in. A level line is bounded motion, such as vibration or a group's turning, and one that keeps rising is hopping, diffusion or the sliding of layers or chains.

### Radial distributions

g(r) is the density of one element's atoms at a distance r from another's, over their mean density. It was gathered in the mean cell in steps of 0.05 Å, and is printed in steps of 0.1 Å from the first that isn't empty.

At 300 K:

| r (Å) | Li–Li | Li–C | Li–Na | Li–Cu | Li–Ga | Li–In | C–C | C–Na | C–Cu | C–Ga | C–In | Na–Na | Na–Cu | Na–Ga | Na–In | Cu–Cu | Cu–Ga | Cu–In | Ga–Ga | Ga–In | In–In |
| --- | --- | --- | --- | --- | --- | --- | --- | --- | --- | --- | --- | --- | --- | --- | --- | --- | --- | --- | --- | --- | --- |
| 1.15 | 0 | 0 | 0 | 0 | 0 | 0 | 0.08 | 0 | 0 | 0 | 0 | 0 | 0 | 0 | 0 | 0 | 0 | 0 | 0 | 0 | 0 |
| 1.25 | 0 | 0 | 0 | 0 | 0 | 0 | 42.21 | 0 | 0 | 0 | 0 | 0 | 0 | 0 | 0 | 0 | 0 | 0 | 0 | 0 | 0 |
| 1.35 | 0 | 0 | 0 | 0 | 0 | 0 | 1.11 | 0 | 0 | 0 | 0 | 0 | 0 | 0 | 0 | 0 | 0 | 0 | 0 | 0 | 0 |
| 1.45 | 0 | 0 | 0 | 0 | 0 | 0 | 0 | 0 | 0 | 0 | 0 | 0 | 0 | 0 | 0 | 0 | 0 | 0 | 0 | 0 | 0 |
| 1.55 | 0 | 0 | 0 | 0 | 0 | 0 | 0 | 0 | 0 | 0 | 0 | 0 | 0 | 0 | 0 | 0 | 0 | 0 | 0 | 0 | 0 |
| 1.65 | 0 | 0 | 0 | 0 | 0 | 0 | 0 | 0 | 0 | 0 | 0 | 0 | 0 | 0 | 0 | 0 | 0 | 0 | 0 | 0 | 0 |
| 1.75 | 0 | 0 | 0 | 0 | 0 | 0 | 0 | 0 | 0 | 0 | 0 | 0 | 0 | 0 | 0 | 0 | 0 | 0 | 0 | 0 | 0 |
| 1.85 | 0 | 0.01 | 0 | 0 | 0 | 0 | 0 | 0 | 0 | 0 | 0 | 0 | 0 | 0 | 0 | 0 | 0 | 0 | 0 | 0 | 0 |
| 1.95 | 0 | 0.57 | 0 | 0 | 0 | 0 | 0 | 0 | 0 | 0 | 0 | 0 | 0 | 0 | 0 | 0 | 0 | 0 | 0 | 0 | 0 |
| 2.05 | 0 | 4.47 | 0 | 0 | 0 | 0 | 0 | 0 | 0 | 0 | 0 | 0 | 0 | 0 | 0 | 0 | 0 | 0 | 0 | 0 | 0 |
| 2.15 | 0 | 10.77 | 0 | 0 | 0 | 0 | 0 | 0 | 0 | 0 | 0 | 0 | 0 | 0 | 0 | 0 | 0 | 0 | 0 | 0 | 0 |
| 2.25 | 0.02 | 12.95 | 0 | 0 | 0 | 0 | 0 | 0.11 | 0 | 0 | 0 | 0 | 0 | 0 | 0 | 0.09 | 0.19 | 0 | 0 | 0 | 0 |
| 2.35 | 0.16 | 10.16 | 0 | 0.01 | 0 | 0 | 0 | 0.60 | 0 | 0 | 0 | 0 | 0 | 0 | 0 | 2.28 | 3.60 | 0 | 0.02 | 0 | 0 |
| 2.45 | 0.47 | 5.93 | 0.01 | 0.06 | 0.04 | 0 | 0 | 2.70 | 0 | 0 | 0 | 0 | 0 | 0 | 0 | 9.58 | 10.89 | 0.09 | 0.92 | 0 | 0 |
| 2.55 | 1.31 | 3.30 | 0.25 | 0.16 | 0.24 | 0.02 | 0 | 5.64 | 0 | 0 | 0 | 0 | 0 | 0 | 0 | 14.91 | 12.30 | 1.11 | 3.13 | 0.06 | 0 |
| 2.65 | 2.23 | 1.78 | 0.84 | 0.26 | 0.59 | 0.19 | 0 | 7.41 | 0 | 0 | 0 | 0 | 0 | 0.01 | 0 | 11.24 | 8.23 | 3.52 | 4.91 | 0.86 | 0.01 |
| 2.75 | 3.13 | 0.85 | 2.00 | 0.31 | 0.83 | 0.80 | 0 | 6.58 | 0 | 0 | 0 | 0 | 0 | 0.09 | 0 | 6.11 | 4.86 | 6.63 | 4.08 | 2.80 | 0.47 |
| 2.85 | 3.91 | 0.55 | 3.07 | 0.32 | 0.45 | 1.56 | 0 | 5.05 | 0 | 0 | 0 | 0.05 | 0 | 0.41 | 0.03 | 3.09 | 2.93 | 6.94 | 2.65 | 4.92 | 2.56 |
| 2.95 | 4.53 | 0.74 | 3.12 | 0.18 | 0.28 | 2.19 | 0.01 | 3.34 | 0 | 0 | 0 | 0.19 | 0 | 0.88 | 0.21 | 1.63 | 1.59 | 4.70 | 1.90 | 5.39 | 4.82 |
| 3.05 | 4.81 | 1.12 | 2.98 | 0.17 | 0.15 | 1.97 | 0.06 | 2.10 | 0 | 0 | 0 | 0.54 | 0 | 1.47 | 0.91 | 1.15 | 1.31 | 2.88 | 1.41 | 4.35 | 5.45 |
| 3.15 | 4.10 | 1.84 | 3.01 | 0.14 | 0.05 | 1.54 | 0.24 | 1.17 | 0 | 0 | 0 | 1.25 | 0 | 1.64 | 1.83 | 0.98 | 0.76 | 1.45 | 1.32 | 3.31 | 4.58 |
| 3.25 | 3.79 | 2.91 | 2.66 | 0.14 | 0.04 | 0.99 | 1.06 | 1.05 | 0 | 0 | 0 | 2.26 | 0 | 1.51 | 2.80 | 0.81 | 0.48 | 0.74 | 1.00 | 2.29 | 2.84 |
| 3.35 | 2.66 | 2.76 | 1.90 | 0.19 | 0.09 | 0.72 | 1.92 | 0.95 | 0 | 0 | 0 | 2.51 | 0 | 1.43 | 2.61 | 0.76 | 0.35 | 0.48 | 0.70 | 1.84 | 1.81 |
| 3.45 | 2.03 | 1.66 | 1.43 | 0.15 | 0.11 | 0.53 | 3.22 | 1.03 | 0 | 0 | 0.01 | 3.18 | 0 | 1.14 | 2.50 | 0.49 | 0.26 | 0.35 | 0.71 | 1.27 | 0.84 |
| 3.55 | 1.89 | 0.51 | 1.08 | 0.18 | 0.19 | 0.33 | 4.03 | 1.44 | 0 | 0 | 0.01 | 3.44 | 0 | 0.87 | 1.87 | 0.48 | 0.23 | 0.24 | 0.71 | 1.02 | 0.42 |
| 3.65 | 1.93 | 0.17 | 0.85 | 0.23 | 0.22 | 0.23 | 4.47 | 1.55 | 0 | 0.03 | 0.05 | 3.64 | 0 | 0.58 | 1.19 | 0.56 | 0.22 | 0.26 | 0.70 | 0.95 | 0.28 |
| 3.75 | 2.16 | 0.10 | 0.70 | 0.17 | 0.19 | 0.21 | 4.61 | 1.66 | 0 | 0.07 | 0.12 | 3.47 | 0 | 0.40 | 0.87 | 0.69 | 0.27 | 0.23 | 0.78 | 1.02 | 0.24 |
| 3.85 | 2.13 | 0.13 | 0.79 | 0.16 | 0.19 | 0.14 | 4.26 | 1.26 | 0 | 0.09 | 0.19 | 3.45 | 0.01 | 0.39 | 0.60 | 1.02 | 0.42 | 0.27 | 1.00 | 0.96 | 0.23 |
| 3.95 | 2.38 | 0.24 | 0.77 | 0.11 | 0.22 | 0.07 | 3.88 | 0.82 | 0 | 0.17 | 0.25 | 2.85 | 0.02 | 0.39 | 0.53 | 1.69 | 0.65 | 0.29 | 1.15 | 1.03 | 0.40 |
| 4.05 | 2.48 | 0.47 | 0.90 | 0.13 | 0.20 | 0.03 | 3.89 | 0.49 | 0 | 0.13 | 0.18 | 2.41 | 0.05 | 0.43 | 0.51 | 2.71 | 1.20 | 0.34 | 1.37 | 0.73 | 0.39 |
| 4.15 | 2.29 | 0.79 | 1.20 | 0.13 | 0.18 | 0.01 | 3.39 | 0.36 | 0 | 0.13 | 0.18 | 2.22 | 0.06 | 0.36 | 0.55 | 3.61 | 1.75 | 0.55 | 1.87 | 0.77 | 0.52 |
| 4.25 | 1.92 | 1.07 | 1.49 | 0.16 | 0.15 | 0.01 | 3.20 | 0.40 | 0 | 0.15 | 0.24 | 1.49 | 0.15 | 0.37 | 0.44 | 3.72 | 2.25 | 0.81 | 1.66 | 1.09 | 0.56 |
| 4.35 | 1.77 | 1.61 | 1.65 | 0.23 | 0.18 | 0.01 | 3.10 | 0.52 | 0.01 | 0.19 | 0.42 | 1.29 | 0.14 | 0.38 | 0.34 | 3.02 | 2.54 | 1.34 | 1.82 | 1.34 | 0.65 |
| 4.45 | 1.64 | 1.95 | 1.74 | 0.27 | 0.16 | 0.02 | 3.07 | 0.78 | 0.02 | 0.34 | 0.82 | 1.11 | 0.22 | 0.28 | 0.18 | 2.55 | 2.60 | 2.06 | 2.00 | 1.78 | 0.68 |
| 4.55 | 1.45 | 2.38 | 1.65 | 0.40 | 0.18 | 0.04 | 2.99 | 0.94 | 0.06 | 0.44 | 1.03 | 1.10 | 0.20 | 0.17 | 0.13 | 2.43 | 2.75 | 2.89 | 1.96 | 2.01 | 0.83 |
| 4.65 | 1.32 | 2.72 | 1.57 | 0.45 | 0.21 | 0.15 | 2.71 | 1.26 | 0.10 | 0.60 | 1.24 | 1.02 | 0.20 | 0.15 | 0.08 | 2.58 | 2.80 | 3.49 | 2.07 | 2.15 | 1.02 |
| 4.75 | 1.41 | 3.00 | 1.65 | 0.54 | 0.25 | 0.23 | 2.36 | 1.71 | 0.08 | 0.64 | 1.26 | 0.97 | 0.27 | 0.13 | 0.13 | 2.49 | 2.87 | 3.54 | 2.15 | 2.17 | 1.40 |
| 4.85 | 1.54 | 2.82 | 1.65 | 0.50 | 0.43 | 0.34 | 2.29 | 1.95 | 0.10 | 0.55 | 1.14 | 0.97 | 0.34 | 0.15 | 0.17 | 2.69 | 2.83 | 3.14 | 1.87 | 2.16 | 2.01 |
| 4.95 | 1.52 | 2.61 | 1.48 | 0.53 | 0.54 | 0.41 | 1.80 | 2.20 | 0.08 | 0.50 | 0.90 | 1.10 | 0.39 | 0.22 | 0.26 | 2.93 | 2.69 | 2.35 | 1.60 | 1.94 | 2.14 |
| 5.05 | 1.34 | 2.37 | 1.33 | 0.54 | 0.66 | 0.58 | 1.34 | 2.34 | 0.08 | 0.37 | 0.70 | 1.09 | 0.51 | 0.36 | 0.43 | 2.50 | 2.46 | 1.86 | 1.20 | 1.65 | 2.09 |
| 5.15 | 1.25 | 2.10 | 1.28 | 0.63 | 0.75 | 0.75 | 1.23 | 2.25 | 0.09 | 0.39 | 0.62 | 1.20 | 0.57 | 0.42 | 0.62 | 2.02 | 2.01 | 1.63 | 1.15 | 1.33 | 1.77 |
| 5.25 | 1.02 | 1.81 | 1.33 | 0.64 | 0.74 | 0.91 | 1.11 | 1.84 | 0.09 | 0.36 | 0.58 | 1.18 | 0.57 | 0.48 | 0.79 | 1.14 | 1.52 | 1.63 | 1.18 | 1.15 | 1.34 |
| 5.35 | 0.84 | 1.76 | 1.43 | 0.71 | 0.82 | 1.03 | 1.11 | 1.47 | 0.12 | 0.41 | 0.54 | 1.16 | 0.59 | 0.60 | 0.93 | 0.68 | 1.33 | 1.64 | 1.14 | 0.94 | 1.03 |
| 5.45 | 0.86 | 1.64 | 1.33 | 0.71 | 0.86 | 1.21 | 1.01 | 1.22 | 0.15 | 0.47 | 0.51 | 1.07 | 0.50 | 0.78 | 0.91 | 0.41 | 1.16 | 1.62 | 1.15 | 0.84 | 0.87 |
| 5.55 | 0.83 | 1.84 | 1.30 | 0.72 | 0.80 | 1.36 | 1.06 | 1.16 | 0.15 | 0.45 | 0.50 | 0.89 | 0.51 | 1.01 | 1.00 | 0.36 | 0.91 | 1.66 | 1.01 | 0.96 | 0.67 |
| 5.65 | 0.76 | 1.90 | 1.20 | 0.68 | 0.65 | 1.18 | 0.86 | 1.17 | 0.14 | 0.42 | 0.62 | 0.58 | 0.47 | 1.28 | 1.11 | 0.37 | 0.77 | 1.50 | 0.91 | 0.92 | 0.56 |
| 5.75 | 0.65 | 2.02 | 1.11 | 0.58 | 0.57 | 1.05 | 0.75 | 1.30 | 0.13 | 0.44 | 0.69 | 0.44 | 0.46 | 1.23 | 1.14 | 0.45 | 0.69 | 1.45 | 0.71 | 0.87 | 0.45 |
| 5.85 | 0.94 | 1.93 | 1.06 | 0.51 | 0.60 | 0.73 | 0.69 | 1.36 | 0.13 | 0.44 | 0.69 | 0.42 | 0.47 | 1.22 | 1.16 | 0.59 | 0.52 | 1.27 | 0.62 | 0.89 | 0.44 |
| 5.95 | 1.14 | 1.68 | 1.07 | 0.41 | 0.54 | 0.54 | 0.70 | 1.54 | 0.14 | 0.44 | 0.56 | 0.61 | 0.47 | 1.01 | 1.06 | 0.63 | 0.46 | 1.10 | 0.65 | 0.91 | 0.60 |

At 425 K:

| r (Å) | Li–Li | Li–C | Li–Na | Li–Cu | Li–Ga | Li–In | C–C | C–Na | C–Cu | C–Ga | C–In | Na–Na | Na–Cu | Na–Ga | Na–In | Cu–Cu | Cu–Ga | Cu–In | Ga–Ga | Ga–In | In–In |
| --- | --- | --- | --- | --- | --- | --- | --- | --- | --- | --- | --- | --- | --- | --- | --- | --- | --- | --- | --- | --- | --- |
| 1.15 | 0 | 0 | 0 | 0 | 0 | 0 | 0.46 | 0 | 0 | 0 | 0 | 0 | 0 | 0 | 0 | 0 | 0 | 0 | 0 | 0 | 0 |
| 1.25 | 0 | 0 | 0 | 0 | 0 | 0 | 40.41 | 0 | 0 | 0 | 0 | 0 | 0 | 0 | 0 | 0 | 0 | 0 | 0 | 0 | 0 |
| 1.35 | 0 | 0 | 0 | 0 | 0 | 0 | 3.11 | 0 | 0 | 0 | 0 | 0 | 0 | 0 | 0 | 0 | 0 | 0 | 0 | 0 | 0 |
| 1.45 | 0 | 0 | 0 | 0 | 0 | 0 | 0 | 0 | 0 | 0 | 0 | 0 | 0 | 0 | 0 | 0 | 0 | 0 | 0 | 0 | 0 |
| 1.55 | 0 | 0 | 0 | 0 | 0 | 0 | 0 | 0 | 0 | 0 | 0 | 0 | 0 | 0 | 0 | 0 | 0 | 0 | 0 | 0 | 0 |
| 1.65 | 0 | 0 | 0 | 0 | 0 | 0 | 0 | 0 | 0 | 0 | 0 | 0 | 0 | 0 | 0 | 0 | 0 | 0 | 0 | 0 | 0 |
| 1.75 | 0 | 0 | 0 | 0 | 0 | 0 | 0 | 0 | 0 | 0 | 0 | 0 | 0 | 0 | 0 | 0 | 0 | 0 | 0 | 0 | 0 |
| 1.85 | 0 | 0.09 | 0 | 0 | 0 | 0 | 0 | 0 | 0 | 0 | 0 | 0 | 0 | 0 | 0 | 0 | 0 | 0 | 0 | 0 | 0 |
| 1.95 | 0 | 0.86 | 0 | 0 | 0 | 0 | 0 | 0 | 0 | 0 | 0 | 0 | 0 | 0 | 0 | 0 | 0 | 0 | 0 | 0 | 0 |
| 2.05 | 0 | 4.81 | 0 | 0 | 0 | 0 | 0 | 0 | 0 | 0 | 0 | 0 | 0 | 0 | 0 | 0 | 0 | 0 | 0 | 0 | 0 |
| 2.15 | 0 | 9.80 | 0 | 0 | 0 | 0 | 0 | 0.01 | 0 | 0 | 0 | 0 | 0 | 0 | 0 | 0 | 0.01 | 0 | 0 | 0 | 0 |
| 2.25 | 0.02 | 11.05 | 0 | 0.01 | 0 | 0 | 0 | 0.18 | 0 | 0 | 0 | 0 | 0 | 0 | 0 | 0.30 | 0.47 | 0 | 0 | 0 | 0 |
| 2.35 | 0.13 | 9.39 | 0.01 | 0.01 | 0.02 | 0 | 0 | 0.89 | 0 | 0 | 0 | 0 | 0 | 0 | 0 | 3.21 | 4.37 | 0.01 | 0.09 | 0 | 0 |
| 2.45 | 0.56 | 6.84 | 0.07 | 0.08 | 0.06 | 0.01 | 0 | 2.85 | 0 | 0 | 0 | 0 | 0 | 0 | 0 | 9.48 | 10.70 | 0.22 | 1.04 | 0 | 0 |
| 2.55 | 1.12 | 3.99 | 0.22 | 0.17 | 0.26 | 0.05 | 0 | 5.54 | 0 | 0 | 0 | 0 | 0 | 0.01 | 0 | 13.09 | 11.12 | 1.38 | 3.13 | 0.11 | 0 |
| 2.65 | 2.35 | 2.08 | 0.74 | 0.23 | 0.45 | 0.35 | 0 | 6.52 | 0 | 0 | 0 | 0 | 0 | 0.01 | 0 | 10.72 | 8.10 | 4.16 | 4.60 | 1.12 | 0.10 |
| 2.75 | 2.86 | 1.36 | 1.57 | 0.27 | 0.55 | 0.77 | 0 | 5.91 | 0 | 0 | 0 | 0.04 | 0 | 0.24 | 0.01 | 6.35 | 4.99 | 5.91 | 4.22 | 2.97 | 0.72 |
| 2.85 | 3.93 | 0.96 | 2.50 | 0.27 | 0.51 | 1.48 | 0 | 4.48 | 0 | 0 | 0 | 0.18 | 0 | 0.51 | 0.11 | 3.62 | 3.12 | 6.11 | 2.49 | 4.70 | 2.71 |
| 2.95 | 4.54 | 0.83 | 2.94 | 0.20 | 0.40 | 1.81 | 0.02 | 3.42 | 0 | 0 | 0 | 0.33 | 0 | 0.93 | 0.39 | 2.04 | 1.99 | 4.72 | 2.04 | 4.47 | 4.51 |
| 3.05 | 4.62 | 1.14 | 3.16 | 0.15 | 0.19 | 1.89 | 0.04 | 2.28 | 0 | 0 | 0 | 0.64 | 0 | 1.29 | 1.01 | 1.45 | 1.25 | 2.91 | 1.62 | 4.08 | 5.06 |
| 3.15 | 4.05 | 2.00 | 3.03 | 0.21 | 0.12 | 1.52 | 0.28 | 1.66 | 0 | 0 | 0 | 1.36 | 0 | 1.42 | 1.71 | 0.93 | 0.86 | 1.69 | 1.08 | 3.54 | 4.11 |
| 3.25 | 3.55 | 2.64 | 2.59 | 0.17 | 0.10 | 1.10 | 0.78 | 1.36 | 0 | 0 | 0 | 1.82 | 0 | 1.52 | 2.46 | 0.71 | 0.51 | 1.00 | 0.90 | 2.57 | 3.27 |
| 3.35 | 2.86 | 2.51 | 2.16 | 0.15 | 0.10 | 0.78 | 1.71 | 1.13 | 0 | 0 | 0.01 | 2.85 | 0 | 1.32 | 2.50 | 0.58 | 0.38 | 0.55 | 0.80 | 2.02 | 1.88 |
| 3.45 | 2.52 | 1.53 | 1.54 | 0.19 | 0.10 | 0.50 | 2.78 | 1.26 | 0 | 0.01 | 0.01 | 2.88 | 0 | 1.13 | 2.27 | 0.60 | 0.31 | 0.47 | 0.82 | 1.53 | 1.03 |
| 3.55 | 2.18 | 0.76 | 1.09 | 0.18 | 0.21 | 0.47 | 3.65 | 1.39 | 0 | 0.01 | 0.02 | 3.60 | 0 | 0.85 | 1.87 | 0.61 | 0.24 | 0.29 | 0.83 | 1.20 | 0.65 |
| 3.65 | 1.79 | 0.32 | 1.00 | 0.17 | 0.15 | 0.28 | 4.33 | 1.49 | 0 | 0.01 | 0.03 | 3.47 | 0.01 | 0.68 | 1.31 | 0.77 | 0.21 | 0.27 | 0.80 | 0.98 | 0.31 |
| 3.75 | 2.09 | 0.22 | 0.84 | 0.18 | 0.19 | 0.19 | 4.31 | 1.44 | 0 | 0.04 | 0.12 | 3.31 | 0.01 | 0.52 | 1.12 | 0.82 | 0.34 | 0.23 | 1.02 | 1.02 | 0.30 |
| 3.85 | 1.93 | 0.20 | 0.82 | 0.15 | 0.20 | 0.14 | 4.35 | 1.17 | 0 | 0.06 | 0.19 | 3.19 | 0.02 | 0.44 | 0.66 | 1.00 | 0.43 | 0.28 | 0.94 | 0.98 | 0.28 |
| 3.95 | 2.27 | 0.27 | 0.79 | 0.13 | 0.19 | 0.10 | 4.08 | 0.91 | 0 | 0.14 | 0.17 | 2.97 | 0.02 | 0.39 | 0.60 | 1.71 | 0.74 | 0.28 | 1.05 | 0.94 | 0.36 |
| 4.05 | 2.14 | 0.46 | 1.01 | 0.11 | 0.19 | 0.07 | 4.03 | 0.67 | 0 | 0.16 | 0.21 | 2.35 | 0.05 | 0.37 | 0.45 | 2.44 | 1.22 | 0.38 | 1.32 | 0.91 | 0.45 |
| 4.15 | 2.27 | 0.75 | 1.14 | 0.11 | 0.17 | 0.03 | 3.74 | 0.49 | 0 | 0.14 | 0.22 | 1.99 | 0.08 | 0.33 | 0.41 | 3.40 | 1.67 | 0.56 | 1.64 | 0.77 | 0.44 |
| 4.25 | 2.14 | 1.00 | 1.39 | 0.15 | 0.18 | 0.02 | 3.37 | 0.47 | 0.01 | 0.15 | 0.29 | 1.82 | 0.14 | 0.30 | 0.40 | 3.47 | 2.19 | 0.91 | 1.79 | 1.07 | 0.66 |
| 4.35 | 1.71 | 1.47 | 1.42 | 0.23 | 0.14 | 0.03 | 3.12 | 0.56 | 0.01 | 0.21 | 0.44 | 1.42 | 0.16 | 0.33 | 0.34 | 3.25 | 2.49 | 1.45 | 2.01 | 1.34 | 0.60 |
| 4.45 | 1.67 | 1.85 | 1.59 | 0.36 | 0.16 | 0.04 | 3.01 | 0.77 | 0.03 | 0.31 | 0.75 | 1.30 | 0.17 | 0.29 | 0.29 | 2.75 | 2.63 | 1.96 | 1.95 | 1.62 | 0.75 |
| 4.55 | 1.57 | 2.31 | 1.61 | 0.35 | 0.17 | 0.08 | 2.95 | 0.98 | 0.04 | 0.39 | 0.83 | 1.07 | 0.20 | 0.24 | 0.21 | 2.60 | 2.60 | 2.74 | 2.13 | 2.09 | 0.89 |
| 4.65 | 1.66 | 2.66 | 1.57 | 0.44 | 0.21 | 0.15 | 2.71 | 1.15 | 0.08 | 0.47 | 1.10 | 0.97 | 0.26 | 0.19 | 0.19 | 2.45 | 2.89 | 3.18 | 1.95 | 2.10 | 1.00 |
| 4.75 | 1.44 | 2.82 | 1.60 | 0.49 | 0.27 | 0.21 | 2.53 | 1.55 | 0.10 | 0.57 | 1.13 | 0.99 | 0.27 | 0.18 | 0.20 | 2.46 | 2.82 | 3.41 | 1.99 | 2.30 | 1.36 |
| 4.85 | 1.44 | 2.75 | 1.67 | 0.52 | 0.38 | 0.30 | 2.26 | 1.81 | 0.09 | 0.52 | 1.08 | 1.01 | 0.36 | 0.21 | 0.20 | 2.82 | 2.93 | 2.93 | 1.86 | 1.96 | 1.64 |
| 4.95 | 1.39 | 2.65 | 1.62 | 0.53 | 0.49 | 0.38 | 1.90 | 1.95 | 0.08 | 0.53 | 0.95 | 0.91 | 0.40 | 0.32 | 0.27 | 2.85 | 2.74 | 2.54 | 1.55 | 1.85 | 2.04 |
| 5.05 | 1.33 | 2.42 | 1.37 | 0.55 | 0.57 | 0.51 | 1.57 | 2.11 | 0.08 | 0.48 | 0.82 | 1.06 | 0.45 | 0.33 | 0.45 | 2.49 | 2.44 | 2.08 | 1.34 | 1.60 | 1.91 |
| 5.15 | 1.34 | 2.14 | 1.27 | 0.58 | 0.66 | 0.68 | 1.32 | 2.18 | 0.08 | 0.42 | 0.73 | 1.08 | 0.53 | 0.42 | 0.63 | 1.97 | 2.02 | 1.71 | 1.20 | 1.39 | 1.76 |
| 5.25 | 1.07 | 1.92 | 1.35 | 0.60 | 0.73 | 0.82 | 1.10 | 1.88 | 0.08 | 0.44 | 0.66 | 1.03 | 0.50 | 0.48 | 0.71 | 1.33 | 1.63 | 1.69 | 1.15 | 1.19 | 1.45 |
| 5.35 | 0.95 | 1.78 | 1.32 | 0.68 | 0.75 | 0.99 | 1.16 | 1.64 | 0.10 | 0.40 | 0.58 | 1.21 | 0.52 | 0.63 | 0.79 | 0.78 | 1.38 | 1.65 | 1.24 | 1.11 | 1.21 |
| 5.45 | 0.83 | 1.83 | 1.36 | 0.66 | 0.76 | 1.13 | 1.10 | 1.39 | 0.13 | 0.43 | 0.52 | 0.96 | 0.56 | 0.78 | 0.95 | 0.49 | 1.12 | 1.62 | 1.14 | 0.99 | 0.89 |
| 5.55 | 0.85 | 1.78 | 1.31 | 0.73 | 0.76 | 1.17 | 0.92 | 1.31 | 0.14 | 0.43 | 0.53 | 0.92 | 0.48 | 0.97 | 1.00 | 0.42 | 0.88 | 1.67 | 1.01 | 0.84 | 0.81 |
| 5.65 | 0.80 | 1.94 | 1.17 | 0.64 | 0.72 | 1.20 | 0.86 | 1.20 | 0.12 | 0.41 | 0.60 | 0.75 | 0.53 | 1.10 | 1.04 | 0.41 | 0.79 | 1.52 | 0.86 | 0.89 | 0.63 |
| 5.75 | 0.73 | 1.85 | 1.14 | 0.62 | 0.68 | 1.04 | 0.73 | 1.25 | 0.14 | 0.42 | 0.59 | 0.71 | 0.49 | 1.19 | 1.07 | 0.37 | 0.69 | 1.45 | 0.76 | 0.91 | 0.60 |
| 5.85 | 0.95 | 1.84 | 1.16 | 0.54 | 0.63 | 0.87 | 0.82 | 1.35 | 0.18 | 0.41 | 0.60 | 0.70 | 0.49 | 1.17 | 1.17 | 0.52 | 0.63 | 1.23 | 0.73 | 0.94 | 0.57 |
| 5.95 | 1.18 | 1.69 | 1.12 | 0.40 | 0.54 | 0.62 | 0.77 | 1.47 | 0.16 | 0.44 | 0.56 | 0.71 | 0.46 | 1.00 | 0.99 | 0.67 | 0.59 | 1.19 | 0.85 | 0.92 | 0.65 |

At 550 K:

| r (Å) | Li–Li | Li–C | Li–Na | Li–Cu | Li–Ga | Li–In | C–C | C–Na | C–Cu | C–Ga | C–In | Na–Na | Na–Cu | Na–Ga | Na–In | Cu–Cu | Cu–Ga | Cu–In | Ga–Ga | Ga–In | In–In |
| --- | --- | --- | --- | --- | --- | --- | --- | --- | --- | --- | --- | --- | --- | --- | --- | --- | --- | --- | --- | --- | --- |
| 1.15 | 0 | 0 | 0 | 0 | 0 | 0 | 0.47 | 0 | 0 | 0 | 0 | 0 | 0 | 0 | 0 | 0 | 0 | 0 | 0 | 0 | 0 |
| 1.25 | 0 | 0 | 0 | 0 | 0 | 0 | 40.35 | 0 | 0 | 0 | 0 | 0 | 0 | 0 | 0 | 0 | 0 | 0 | 0 | 0 | 0 |
| 1.35 | 0 | 0 | 0 | 0 | 0 | 0 | 3.55 | 0 | 0 | 0 | 0 | 0 | 0 | 0 | 0 | 0 | 0 | 0 | 0 | 0 | 0 |
| 1.45 | 0 | 0 | 0 | 0 | 0 | 0 | 0 | 0 | 0 | 0 | 0 | 0 | 0 | 0 | 0 | 0 | 0 | 0 | 0 | 0 | 0 |
| 1.55 | 0 | 0 | 0 | 0 | 0 | 0 | 0 | 0 | 0 | 0 | 0 | 0 | 0 | 0 | 0 | 0 | 0 | 0 | 0 | 0 | 0 |
| 1.65 | 0 | 0 | 0 | 0 | 0 | 0 | 0 | 0 | 0 | 0 | 0 | 0 | 0 | 0 | 0 | 0 | 0 | 0 | 0 | 0 | 0 |
| 1.75 | 0 | 0 | 0 | 0 | 0 | 0 | 0 | 0 | 0 | 0 | 0 | 0 | 0 | 0 | 0 | 0 | 0 | 0 | 0 | 0 | 0 |
| 1.85 | 0 | 0.17 | 0 | 0 | 0 | 0 | 0 | 0 | 0 | 0 | 0 | 0 | 0 | 0 | 0 | 0 | 0 | 0 | 0 | 0 | 0 |
| 1.95 | 0 | 1.84 | 0 | 0 | 0 | 0 | 0 | 0 | 0 | 0 | 0 | 0 | 0 | 0 | 0 | 0 | 0 | 0 | 0 | 0 | 0 |
| 2.05 | 0 | 5.81 | 0 | 0 | 0 | 0 | 0 | 0 | 0 | 0 | 0 | 0 | 0 | 0 | 0 | 0 | 0 | 0 | 0 | 0 | 0 |
| 2.15 | 0 | 9.00 | 0 | 0 | 0 | 0 | 0 | 0.02 | 0 | 0 | 0 | 0 | 0 | 0 | 0 | 0.02 | 0.03 | 0 | 0 | 0 | 0 |
| 2.25 | 0.04 | 9.61 | 0 | 0.02 | 0 | 0 | 0 | 0.35 | 0 | 0 | 0 | 0 | 0 | 0 | 0 | 0.61 | 0.75 | 0 | 0 | 0 | 0 |
| 2.35 | 0.27 | 8.44 | 0.04 | 0.05 | 0 | 0 | 0 | 1.57 | 0 | 0 | 0 | 0 | 0 | 0 | 0 | 4.15 | 4.42 | 0.01 | 0.09 | 0 | 0 |
| 2.45 | 0.68 | 6.25 | 0.14 | 0.06 | 0.22 | 0.02 | 0 | 3.29 | 0 | 0 | 0 | 0 | 0 | 0 | 0 | 9.61 | 9.48 | 0.51 | 1.09 | 0.06 | 0 |
| 2.55 | 1.40 | 4.36 | 0.49 | 0.16 | 0.34 | 0.13 | 0 | 5.18 | 0 | 0 | 0 | 0 | 0 | 0 | 0 | 11.48 | 10.77 | 1.78 | 2.84 | 0.28 | 0.02 |
| 2.65 | 1.88 | 2.48 | 0.92 | 0.20 | 0.41 | 0.51 | 0 | 5.42 | 0 | 0 | 0 | 0.03 | 0 | 0.06 | 0 | 10.07 | 8.19 | 3.91 | 3.94 | 1.21 | 0.19 |
| 2.75 | 3.01 | 1.93 | 1.56 | 0.26 | 0.56 | 0.81 | 0 | 5.05 | 0 | 0 | 0 | 0.08 | 0 | 0.24 | 0.03 | 6.23 | 5.30 | 5.69 | 3.86 | 2.96 | 0.84 |
| 2.85 | 3.71 | 1.43 | 2.22 | 0.28 | 0.41 | 1.44 | 0.01 | 4.31 | 0 | 0 | 0 | 0.21 | 0 | 0.41 | 0.21 | 4.04 | 3.52 | 5.22 | 3.25 | 4.43 | 2.27 |
| 2.95 | 4.56 | 1.25 | 2.80 | 0.17 | 0.33 | 1.71 | 0.03 | 3.41 | 0 | 0 | 0 | 0.47 | 0 | 0.99 | 0.70 | 2.53 | 2.09 | 4.60 | 1.87 | 4.57 | 3.73 |
| 3.05 | 4.49 | 1.37 | 3.00 | 0.12 | 0.22 | 1.68 | 0.08 | 2.73 | 0 | 0 | 0 | 0.90 | 0 | 1.40 | 1.16 | 1.52 | 1.37 | 2.84 | 1.61 | 4.00 | 5.09 |
| 3.15 | 3.87 | 1.93 | 2.79 | 0.14 | 0.14 | 1.37 | 0.42 | 1.85 | 0 | 0 | 0 | 1.31 | 0 | 1.55 | 1.79 | 0.99 | 0.86 | 1.96 | 1.23 | 3.46 | 3.87 |
| 3.25 | 3.40 | 2.23 | 2.58 | 0.16 | 0.11 | 0.97 | 0.90 | 1.49 | 0 | 0 | 0 | 1.79 | 0 | 1.37 | 2.21 | 0.84 | 0.62 | 1.18 | 0.98 | 2.75 | 3.16 |
| 3.35 | 3.20 | 2.32 | 2.18 | 0.17 | 0.08 | 0.80 | 1.57 | 1.39 | 0 | 0 | 0 | 2.35 | 0 | 1.16 | 2.38 | 0.71 | 0.48 | 0.71 | 0.99 | 2.12 | 2.14 |
| 3.45 | 2.45 | 1.53 | 1.47 | 0.18 | 0.14 | 0.63 | 2.71 | 1.34 | 0 | 0 | 0.02 | 2.78 | 0.01 | 1.01 | 2.02 | 0.70 | 0.33 | 0.47 | 0.88 | 1.46 | 1.41 |
| 3.55 | 2.42 | 0.87 | 1.43 | 0.16 | 0.11 | 0.44 | 3.42 | 1.41 | 0 | 0.01 | 0.02 | 3.23 | 0.02 | 0.94 | 1.73 | 0.56 | 0.24 | 0.42 | 0.87 | 1.23 | 0.92 |
| 3.65 | 1.85 | 0.52 | 1.31 | 0.15 | 0.19 | 0.26 | 4.02 | 1.46 | 0 | 0.03 | 0.09 | 3.16 | 0.02 | 0.64 | 1.28 | 0.65 | 0.32 | 0.31 | 0.92 | 1.04 | 0.46 |
| 3.75 | 1.89 | 0.34 | 0.83 | 0.13 | 0.15 | 0.23 | 4.17 | 1.28 | 0 | 0.07 | 0.10 | 3.10 | 0.01 | 0.67 | 1.08 | 0.81 | 0.32 | 0.28 | 0.97 | 0.99 | 0.34 |
| 3.85 | 2.09 | 0.33 | 0.83 | 0.16 | 0.17 | 0.19 | 4.10 | 1.21 | 0 | 0.07 | 0.17 | 3.29 | 0.06 | 0.48 | 0.74 | 1.18 | 0.61 | 0.35 | 0.90 | 0.86 | 0.42 |
| 3.95 | 2.09 | 0.31 | 1.01 | 0.14 | 0.22 | 0.14 | 4.08 | 0.99 | 0 | 0.11 | 0.20 | 3.00 | 0.05 | 0.41 | 0.69 | 1.86 | 0.79 | 0.39 | 1.13 | 0.97 | 0.44 |
| 4.05 | 1.94 | 0.53 | 0.97 | 0.14 | 0.19 | 0.10 | 4.20 | 0.77 | 0 | 0.13 | 0.19 | 2.32 | 0.05 | 0.41 | 0.53 | 2.35 | 1.10 | 0.54 | 1.42 | 0.90 | 0.47 |
| 4.15 | 2.15 | 0.69 | 1.11 | 0.16 | 0.14 | 0.04 | 3.68 | 0.63 | 0 | 0.15 | 0.22 | 2.08 | 0.09 | 0.25 | 0.49 | 3.04 | 1.68 | 0.64 | 1.52 | 0.92 | 0.51 |
| 4.25 | 2.15 | 0.98 | 1.20 | 0.17 | 0.16 | 0.06 | 3.58 | 0.63 | 0.01 | 0.17 | 0.32 | 1.77 | 0.11 | 0.36 | 0.41 | 3.41 | 1.96 | 0.97 | 1.70 | 1.03 | 0.52 |
| 4.35 | 2.01 | 1.31 | 1.34 | 0.20 | 0.21 | 0.04 | 3.25 | 0.70 | 0.02 | 0.23 | 0.48 | 1.66 | 0.12 | 0.36 | 0.32 | 3.18 | 2.25 | 1.32 | 1.91 | 1.18 | 0.68 |
| 4.45 | 1.92 | 1.73 | 1.40 | 0.28 | 0.21 | 0.06 | 3.07 | 0.72 | 0.03 | 0.30 | 0.68 | 1.36 | 0.20 | 0.27 | 0.28 | 2.83 | 2.46 | 1.88 | 1.96 | 1.51 | 0.77 |
| 4.55 | 1.66 | 2.05 | 1.50 | 0.33 | 0.20 | 0.11 | 2.86 | 0.92 | 0.05 | 0.38 | 0.92 | 1.22 | 0.22 | 0.26 | 0.21 | 2.62 | 2.59 | 2.50 | 2.02 | 1.83 | 0.82 |
| 4.65 | 1.54 | 2.47 | 1.53 | 0.46 | 0.25 | 0.14 | 2.69 | 1.19 | 0.06 | 0.43 | 0.99 | 1.13 | 0.24 | 0.22 | 0.21 | 2.52 | 2.78 | 2.97 | 2.11 | 2.09 | 1.04 |
| 4.75 | 1.46 | 2.59 | 1.63 | 0.41 | 0.35 | 0.23 | 2.42 | 1.36 | 0.08 | 0.47 | 1.05 | 1.00 | 0.30 | 0.19 | 0.18 | 2.65 | 2.94 | 2.93 | 2.00 | 2.21 | 1.25 |
| 4.85 | 1.55 | 2.80 | 1.59 | 0.48 | 0.35 | 0.32 | 2.20 | 1.67 | 0.09 | 0.54 | 0.98 | 0.99 | 0.32 | 0.26 | 0.27 | 2.55 | 2.89 | 2.99 | 1.85 | 2.02 | 1.44 |
| 4.95 | 1.45 | 2.53 | 1.60 | 0.54 | 0.42 | 0.42 | 2.07 | 1.82 | 0.07 | 0.52 | 0.86 | 1.01 | 0.39 | 0.32 | 0.39 | 2.85 | 2.88 | 2.59 | 1.62 | 1.93 | 1.81 |
| 5.05 | 1.34 | 2.41 | 1.53 | 0.56 | 0.53 | 0.53 | 1.78 | 1.96 | 0.08 | 0.48 | 0.85 | 1.13 | 0.46 | 0.38 | 0.42 | 2.54 | 2.48 | 2.27 | 1.43 | 1.64 | 1.93 |
| 5.15 | 1.23 | 2.45 | 1.40 | 0.59 | 0.63 | 0.62 | 1.48 | 1.89 | 0.08 | 0.47 | 0.74 | 1.08 | 0.49 | 0.40 | 0.55 | 1.95 | 2.08 | 1.99 | 1.10 | 1.51 | 1.58 |
| 5.25 | 1.10 | 2.17 | 1.37 | 0.58 | 0.63 | 0.82 | 1.18 | 1.93 | 0.09 | 0.43 | 0.73 | 1.07 | 0.54 | 0.54 | 0.66 | 1.37 | 1.74 | 1.69 | 1.31 | 1.20 | 1.47 |
| 5.35 | 0.95 | 2.04 | 1.32 | 0.65 | 0.70 | 1.00 | 1.07 | 1.67 | 0.10 | 0.44 | 0.61 | 0.91 | 0.54 | 0.67 | 0.83 | 1.04 | 1.31 | 1.69 | 1.07 | 1.09 | 1.31 |
| 5.45 | 0.88 | 1.83 | 1.27 | 0.70 | 0.72 | 1.04 | 1.01 | 1.46 | 0.11 | 0.42 | 0.61 | 1.02 | 0.48 | 0.86 | 0.99 | 0.59 | 1.15 | 1.67 | 1.13 | 1.10 | 0.93 |
| 5.55 | 0.91 | 1.82 | 1.30 | 0.66 | 0.74 | 1.08 | 0.91 | 1.43 | 0.13 | 0.41 | 0.57 | 0.94 | 0.52 | 0.99 | 0.95 | 0.41 | 0.97 | 1.67 | 1.01 | 0.85 | 0.86 |
| 5.65 | 0.96 | 1.80 | 1.21 | 0.61 | 0.69 | 1.12 | 0.91 | 1.30 | 0.14 | 0.47 | 0.62 | 0.78 | 0.52 | 0.96 | 0.99 | 0.36 | 0.80 | 1.52 | 0.90 | 0.93 | 0.66 |
| 5.75 | 0.86 | 1.76 | 1.13 | 0.59 | 0.72 | 1.00 | 0.85 | 1.30 | 0.16 | 0.42 | 0.64 | 0.91 | 0.55 | 1.05 | 1.03 | 0.36 | 0.72 | 1.33 | 0.85 | 0.88 | 0.72 |
| 5.85 | 1.02 | 1.78 | 1.18 | 0.50 | 0.64 | 0.83 | 0.86 | 1.34 | 0.14 | 0.39 | 0.60 | 0.79 | 0.53 | 1.05 | 1.10 | 0.47 | 0.67 | 1.24 | 0.79 | 0.94 | 0.69 |
| 5.95 | 1.16 | 1.68 | 1.18 | 0.44 | 0.55 | 0.69 | 0.80 | 1.45 | 0.16 | 0.39 | 0.55 | 0.82 | 0.56 | 0.92 | 1.03 | 0.64 | 0.61 | 1.15 | 0.90 | 0.95 | 0.77 |

At 675 K:

| r (Å) | Li–Li | Li–C | Li–Na | Li–Cu | Li–Ga | Li–In | C–C | C–Na | C–Cu | C–Ga | C–In | Na–Na | Na–Cu | Na–Ga | Na–In | Cu–Cu | Cu–Ga | Cu–In | Ga–Ga | Ga–In | In–In |
| --- | --- | --- | --- | --- | --- | --- | --- | --- | --- | --- | --- | --- | --- | --- | --- | --- | --- | --- | --- | --- | --- |
| 1.15 | 0 | 0 | 0 | 0 | 0 | 0 | 0.30 | 0 | 0 | 0 | 0 | 0 | 0 | 0 | 0 | 0 | 0 | 0 | 0 | 0 | 0 |
| 1.25 | 0 | 0 | 0 | 0 | 0 | 0 | 42.30 | 0 | 0 | 0 | 0 | 0 | 0 | 0 | 0 | 0 | 0 | 0 | 0 | 0 | 0 |
| 1.35 | 0 | 0 | 0 | 0 | 0 | 0 | 2.44 | 0 | 0 | 0 | 0 | 0 | 0 | 0 | 0 | 0 | 0 | 0 | 0 | 0 | 0 |
| 1.45 | 0 | 0 | 0 | 0 | 0 | 0 | 0 | 0 | 0 | 0 | 0 | 0 | 0 | 0 | 0 | 0 | 0 | 0 | 0 | 0 | 0 |
| 1.55 | 0 | 0 | 0 | 0 | 0 | 0 | 0 | 0 | 0 | 0 | 0 | 0 | 0 | 0 | 0 | 0 | 0 | 0 | 0 | 0 | 0 |
| 1.65 | 0 | 0 | 0 | 0 | 0 | 0 | 0 | 0 | 0 | 0 | 0 | 0 | 0 | 0 | 0 | 0 | 0 | 0 | 0 | 0 | 0 |
| 1.75 | 0 | 0.03 | 0 | 0 | 0 | 0 | 0 | 0 | 0 | 0 | 0 | 0 | 0 | 0 | 0 | 0 | 0 | 0 | 0 | 0 | 0 |
| 1.85 | 0 | 0.37 | 0 | 0 | 0 | 0 | 0 | 0 | 0 | 0 | 0 | 0 | 0 | 0 | 0 | 0 | 0 | 0 | 0 | 0 | 0 |
| 1.95 | 0 | 2.12 | 0 | 0 | 0 | 0 | 0 | 0 | 0 | 0 | 0 | 0 | 0 | 0 | 0 | 0 | 0 | 0 | 0 | 0 | 0 |
| 2.05 | 0 | 5.78 | 0 | 0 | 0 | 0 | 0 | 0.03 | 0 | 0 | 0 | 0 | 0 | 0 | 0 | 0.01 | 0 | 0 | 0 | 0 | 0 |
| 2.15 | 0.02 | 8.62 | 0 | 0 | 0.01 | 0 | 0 | 0.10 | 0 | 0 | 0 | 0 | 0 | 0 | 0 | 0.09 | 0.06 | 0 | 0 | 0 | 0 |
| 2.25 | 0.04 | 9.32 | 0 | 0 | 0.01 | 0 | 0 | 0.72 | 0 | 0 | 0 | 0 | 0 | 0 | 0 | 1.10 | 1.30 | 0 | 0.06 | 0 | 0 |
| 2.35 | 0.40 | 7.74 | 0.05 | 0.03 | 0.09 | 0.01 | 0 | 2.04 | 0 | 0 | 0 | 0 | 0 | 0 | 0 | 4.28 | 5.07 | 0.06 | 0.27 | 0 | 0 |
| 2.45 | 0.93 | 5.67 | 0.07 | 0.12 | 0.19 | 0.05 | 0 | 3.65 | 0 | 0 | 0 | 0 | 0 | 0 | 0 | 9.23 | 9.08 | 0.70 | 1.28 | 0.03 | 0 |
| 2.55 | 1.37 | 4.04 | 0.40 | 0.17 | 0.33 | 0.20 | 0 | 4.43 | 0 | 0 | 0 | 0 | 0.01 | 0.01 | 0 | 11.39 | 9.37 | 2.37 | 2.48 | 0.51 | 0.05 |
| 2.65 | 2.40 | 3.23 | 0.80 | 0.13 | 0.41 | 0.56 | 0 | 4.77 | 0 | 0 | 0 | 0.06 | 0 | 0.09 | 0.02 | 8.98 | 7.92 | 4.00 | 3.62 | 1.55 | 0.13 |
| 2.75 | 3.34 | 2.16 | 1.59 | 0.18 | 0.46 | 1.03 | 0 | 4.31 | 0 | 0 | 0 | 0.08 | 0.01 | 0.23 | 0.12 | 6.55 | 5.42 | 5.29 | 3.65 | 3.11 | 1.00 |
| 2.85 | 4.02 | 1.71 | 2.01 | 0.22 | 0.41 | 1.23 | 0 | 3.72 | 0 | 0 | 0 | 0.29 | 0 | 0.61 | 0.38 | 4.29 | 3.57 | 4.72 | 2.98 | 4.15 | 2.45 |
| 2.95 | 3.82 | 1.61 | 2.60 | 0.22 | 0.34 | 1.40 | 0.05 | 3.30 | 0 | 0 | 0 | 0.52 | 0.01 | 0.87 | 0.74 | 2.54 | 2.23 | 4.03 | 2.40 | 4.48 | 3.92 |
| 3.05 | 3.88 | 1.74 | 2.86 | 0.19 | 0.29 | 1.49 | 0.15 | 2.65 | 0 | 0 | 0 | 0.89 | 0.01 | 1.01 | 1.25 | 1.83 | 1.54 | 3.04 | 1.80 | 4.03 | 4.20 |
| 3.15 | 4.25 | 1.88 | 2.86 | 0.19 | 0.25 | 1.16 | 0.40 | 2.10 | 0 | 0 | 0 | 1.42 | 0.03 | 1.34 | 1.79 | 1.19 | 1.01 | 2.17 | 1.26 | 3.19 | 3.46 |
| 3.25 | 3.43 | 2.31 | 2.74 | 0.16 | 0.14 | 0.96 | 0.90 | 1.84 | 0 | 0 | 0 | 2.02 | 0.02 | 1.29 | 2.17 | 0.90 | 0.71 | 1.26 | 1.12 | 2.63 | 2.95 |
| 3.35 | 2.67 | 2.13 | 2.07 | 0.15 | 0.15 | 0.80 | 1.50 | 1.64 | 0 | 0.01 | 0 | 2.51 | 0.01 | 1.23 | 2.03 | 0.84 | 0.51 | 0.90 | 1.02 | 2.07 | 2.09 |
| 3.45 | 2.29 | 1.48 | 1.94 | 0.16 | 0.22 | 0.54 | 2.46 | 1.56 | 0 | 0 | 0 | 2.45 | 0.03 | 0.96 | 1.91 | 0.70 | 0.40 | 0.67 | 0.84 | 1.74 | 1.45 |
| 3.55 | 2.00 | 0.96 | 1.58 | 0.13 | 0.18 | 0.41 | 3.10 | 1.52 | 0 | 0.02 | 0.02 | 2.85 | 0.03 | 0.92 | 1.78 | 0.67 | 0.41 | 0.44 | 0.91 | 1.22 | 1.19 |
| 3.65 | 2.08 | 0.61 | 1.18 | 0.10 | 0.13 | 0.40 | 3.63 | 1.36 | 0 | 0.04 | 0.05 | 3.09 | 0.02 | 0.69 | 1.27 | 0.78 | 0.39 | 0.32 | 0.89 | 1.14 | 0.83 |
| 3.75 | 1.91 | 0.46 | 1.17 | 0.10 | 0.13 | 0.28 | 4.06 | 1.29 | 0 | 0.05 | 0.07 | 3.00 | 0.05 | 0.60 | 1.00 | 0.96 | 0.47 | 0.34 | 0.92 | 1.05 | 0.63 |
| 3.85 | 1.84 | 0.42 | 1.06 | 0.13 | 0.15 | 0.20 | 4.13 | 1.19 | 0 | 0.08 | 0.11 | 2.61 | 0.06 | 0.50 | 0.94 | 1.27 | 0.63 | 0.40 | 0.81 | 0.89 | 0.54 |
| 3.95 | 2.05 | 0.41 | 0.92 | 0.14 | 0.20 | 0.19 | 4.24 | 1.11 | 0 | 0.09 | 0.22 | 2.78 | 0.07 | 0.47 | 0.66 | 1.62 | 0.85 | 0.44 | 1.24 | 0.97 | 0.41 |
| 4.05 | 2.13 | 0.51 | 1.03 | 0.16 | 0.16 | 0.13 | 3.86 | 0.93 | 0 | 0.17 | 0.25 | 2.52 | 0.06 | 0.40 | 0.57 | 2.18 | 1.20 | 0.51 | 1.35 | 0.95 | 0.51 |
| 4.15 | 1.84 | 0.70 | 1.02 | 0.17 | 0.18 | 0.13 | 3.70 | 0.91 | 0.01 | 0.22 | 0.34 | 2.16 | 0.07 | 0.34 | 0.41 | 2.91 | 1.68 | 0.72 | 1.49 | 0.85 | 0.56 |
| 4.25 | 2.16 | 1.00 | 1.03 | 0.19 | 0.18 | 0.12 | 3.61 | 0.73 | 0.01 | 0.18 | 0.38 | 2.00 | 0.13 | 0.39 | 0.40 | 3.14 | 1.89 | 0.97 | 1.62 | 1.07 | 0.65 |
| 4.35 | 2.06 | 1.33 | 1.18 | 0.23 | 0.21 | 0.15 | 3.36 | 0.83 | 0.01 | 0.22 | 0.51 | 1.64 | 0.10 | 0.34 | 0.31 | 3.24 | 2.24 | 1.37 | 2.12 | 1.33 | 0.65 |
| 4.45 | 2.02 | 1.64 | 1.33 | 0.28 | 0.18 | 0.15 | 3.00 | 0.81 | 0.04 | 0.31 | 0.57 | 1.42 | 0.15 | 0.33 | 0.31 | 3.03 | 2.41 | 1.83 | 1.94 | 1.57 | 0.81 |
| 4.55 | 1.85 | 1.98 | 1.33 | 0.33 | 0.28 | 0.17 | 3.03 | 0.89 | 0.04 | 0.33 | 0.76 | 1.39 | 0.23 | 0.28 | 0.23 | 2.87 | 2.61 | 2.32 | 2.16 | 1.73 | 0.99 |
| 4.65 | 1.85 | 2.28 | 1.47 | 0.37 | 0.27 | 0.18 | 2.89 | 1.06 | 0.04 | 0.36 | 0.86 | 1.18 | 0.26 | 0.26 | 0.31 | 2.74 | 2.59 | 2.67 | 2.04 | 1.97 | 1.14 |
| 4.75 | 1.52 | 2.37 | 1.56 | 0.42 | 0.36 | 0.23 | 2.57 | 1.15 | 0.06 | 0.46 | 0.92 | 1.17 | 0.32 | 0.28 | 0.28 | 2.57 | 2.76 | 2.77 | 2.06 | 1.93 | 1.19 |
| 4.85 | 1.47 | 2.54 | 1.58 | 0.47 | 0.38 | 0.31 | 2.37 | 1.41 | 0.07 | 0.46 | 0.98 | 0.88 | 0.34 | 0.32 | 0.33 | 2.67 | 2.84 | 2.96 | 1.78 | 1.97 | 1.44 |
| 4.95 | 1.38 | 2.55 | 1.56 | 0.54 | 0.36 | 0.42 | 1.90 | 1.52 | 0.08 | 0.48 | 0.93 | 1.13 | 0.37 | 0.33 | 0.38 | 2.62 | 2.66 | 2.57 | 1.68 | 1.82 | 1.74 |
| 5.05 | 1.49 | 2.54 | 1.40 | 0.57 | 0.46 | 0.51 | 1.84 | 1.72 | 0.08 | 0.49 | 0.79 | 1.00 | 0.39 | 0.37 | 0.48 | 2.35 | 2.48 | 2.48 | 1.44 | 1.70 | 1.57 |
| 5.15 | 1.24 | 2.29 | 1.44 | 0.58 | 0.49 | 0.60 | 1.56 | 1.76 | 0.08 | 0.45 | 0.76 | 1.03 | 0.46 | 0.44 | 0.54 | 1.95 | 2.12 | 2.03 | 1.26 | 1.56 | 1.57 |
| 5.25 | 1.24 | 2.24 | 1.38 | 0.60 | 0.57 | 0.65 | 1.44 | 1.73 | 0.10 | 0.42 | 0.76 | 1.06 | 0.47 | 0.60 | 0.65 | 1.35 | 1.89 | 1.84 | 1.14 | 1.24 | 1.51 |
| 5.35 | 1.17 | 2.04 | 1.43 | 0.62 | 0.61 | 0.77 | 1.14 | 1.69 | 0.11 | 0.42 | 0.71 | 0.97 | 0.50 | 0.69 | 0.78 | 1.02 | 1.51 | 1.82 | 1.31 | 1.16 | 1.11 |
| 5.45 | 1.15 | 2.00 | 1.28 | 0.59 | 0.65 | 0.94 | 1.07 | 1.63 | 0.12 | 0.44 | 0.72 | 1.03 | 0.52 | 0.80 | 0.87 | 0.79 | 1.27 | 1.69 | 1.08 | 1.13 | 1.01 |
| 5.55 | 1.01 | 1.92 | 1.34 | 0.64 | 0.60 | 0.94 | 0.97 | 1.51 | 0.13 | 0.39 | 0.62 | 0.93 | 0.49 | 0.85 | 0.96 | 0.57 | 1.01 | 1.58 | 0.96 | 1.03 | 0.88 |
| 5.65 | 0.98 | 1.83 | 1.20 | 0.58 | 0.70 | 0.95 | 0.99 | 1.45 | 0.14 | 0.41 | 0.60 | 0.79 | 0.54 | 0.90 | 1.01 | 0.49 | 0.93 | 1.54 | 1.03 | 1.00 | 0.83 |
| 5.75 | 1.03 | 1.83 | 1.26 | 0.57 | 0.68 | 1.00 | 0.84 | 1.37 | 0.14 | 0.38 | 0.55 | 0.98 | 0.53 | 0.97 | 1.03 | 0.51 | 0.80 | 1.38 | 0.93 | 0.92 | 0.79 |
| 5.85 | 1.10 | 1.71 | 1.26 | 0.49 | 0.62 | 0.83 | 0.87 | 1.45 | 0.15 | 0.42 | 0.49 | 0.92 | 0.58 | 0.93 | 1.04 | 0.56 | 0.74 | 1.25 | 0.95 | 0.91 | 0.76 |
| 5.95 | 1.19 | 1.72 | 1.19 | 0.43 | 0.66 | 0.79 | 0.98 | 1.49 | 0.13 | 0.35 | 0.53 | 0.98 | 0.58 | 0.90 | 0.95 | 0.77 | 0.73 | 1.10 | 1.08 | 1.03 | 0.82 |

At 800 K:

| r (Å) | Li–Li | Li–C | Li–Na | Li–Cu | Li–Ga | Li–In | C–C | C–Na | C–Cu | C–Ga | C–In | Na–Na | Na–Cu | Na–Ga | Na–In | Cu–Cu | Cu–Ga | Cu–In | Ga–Ga | Ga–In | In–In |
| --- | --- | --- | --- | --- | --- | --- | --- | --- | --- | --- | --- | --- | --- | --- | --- | --- | --- | --- | --- | --- | --- |
| 1.15 | 0 | 0 | 0 | 0 | 0 | 0 | 2.02 | 0 | 0 | 0 | 0 | 0 | 0 | 0 | 0 | 0 | 0 | 0 | 0 | 0 | 0 |
| 1.25 | 0 | 0 | 0 | 0 | 0 | 0 | 38.11 | 0 | 0 | 0 | 0 | 0 | 0 | 0 | 0 | 0 | 0 | 0 | 0 | 0 | 0 |
| 1.35 | 0 | 0 | 0 | 0 | 0 | 0 | 5.71 | 0 | 0 | 0 | 0 | 0 | 0 | 0 | 0 | 0 | 0 | 0 | 0 | 0 | 0 |
| 1.45 | 0 | 0 | 0 | 0 | 0 | 0 | 0 | 0 | 0 | 0 | 0 | 0 | 0 | 0 | 0 | 0 | 0 | 0 | 0 | 0 | 0 |
| 1.55 | 0 | 0 | 0 | 0 | 0 | 0 | 0 | 0 | 0 | 0 | 0 | 0 | 0 | 0 | 0 | 0 | 0 | 0 | 0 | 0 | 0 |
| 1.65 | 0 | 0 | 0 | 0 | 0 | 0 | 0 | 0 | 0 | 0 | 0 | 0 | 0 | 0 | 0 | 0 | 0 | 0 | 0 | 0 | 0 |
| 1.75 | 0 | 0.07 | 0 | 0 | 0 | 0 | 0 | 0 | 0 | 0 | 0 | 0 | 0 | 0 | 0 | 0 | 0 | 0 | 0 | 0 | 0 |
| 1.85 | 0 | 0.58 | 0 | 0 | 0 | 0 | 0 | 0 | 0 | 0 | 0 | 0 | 0 | 0 | 0 | 0 | 0 | 0 | 0 | 0 | 0 |
| 1.95 | 0 | 2.97 | 0 | 0 | 0 | 0 | 0 | 0 | 0 | 0 | 0 | 0 | 0 | 0 | 0 | 0 | 0 | 0 | 0 | 0 | 0 |
| 2.05 | 0 | 6.56 | 0 | 0 | 0 | 0 | 0 | 0.03 | 0 | 0 | 0 | 0 | 0 | 0 | 0 | 0 | 0.01 | 0 | 0 | 0 | 0 |
| 2.15 | 0.05 | 8.40 | 0 | 0.01 | 0 | 0 | 0 | 0.18 | 0 | 0 | 0 | 0 | 0 | 0 | 0 | 0.12 | 0.16 | 0 | 0 | 0 | 0 |
| 2.25 | 0.09 | 7.93 | 0.04 | 0.01 | 0 | 0 | 0 | 0.99 | 0 | 0 | 0 | 0 | 0 | 0 | 0 | 1.23 | 1.41 | 0 | 0.07 | 0 | 0 |
| 2.35 | 0.58 | 6.78 | 0.06 | 0.05 | 0.03 | 0.04 | 0 | 2.66 | 0 | 0 | 0 | 0 | 0 | 0.01 | 0 | 4.91 | 5.50 | 0.17 | 0.25 | 0 | 0 |
| 2.45 | 1.04 | 5.12 | 0.22 | 0.11 | 0.17 | 0.12 | 0 | 4.07 | 0 | 0 | 0 | 0.04 | 0.01 | 0.01 | 0 | 7.77 | 9.08 | 0.97 | 1.18 | 0.10 | 0 |
| 2.55 | 2.12 | 3.95 | 0.49 | 0.16 | 0.24 | 0.26 | 0 | 4.85 | 0 | 0 | 0 | 0.03 | 0.01 | 0.02 | 0 | 8.42 | 9.47 | 2.71 | 2.44 | 0.57 | 0 |
| 2.65 | 2.40 | 2.99 | 0.77 | 0.20 | 0.40 | 0.64 | 0 | 4.56 | 0 | 0 | 0 | 0.06 | 0.02 | 0.11 | 0.03 | 7.68 | 7.88 | 4.40 | 3.60 | 1.56 | 0.27 |
| 2.75 | 2.87 | 2.42 | 1.41 | 0.20 | 0.42 | 0.95 | 0 | 4.24 | 0 | 0 | 0.01 | 0.20 | 0.03 | 0.24 | 0.25 | 6.05 | 5.73 | 5.02 | 3.46 | 2.90 | 1.12 |
| 2.85 | 3.42 | 2.08 | 1.82 | 0.26 | 0.53 | 1.27 | 0.02 | 3.57 | 0 | 0 | 0 | 0.69 | 0.07 | 0.50 | 0.49 | 3.86 | 3.70 | 4.30 | 3.31 | 3.83 | 2.14 |
| 2.95 | 3.12 | 1.84 | 2.49 | 0.20 | 0.50 | 1.30 | 0.11 | 2.84 | 0 | 0 | 0 | 0.83 | 0.13 | 0.88 | 0.99 | 2.75 | 2.45 | 3.48 | 3.00 | 3.73 | 3.78 |
| 3.05 | 3.10 | 2.00 | 2.79 | 0.16 | 0.40 | 1.08 | 0.27 | 2.29 | 0 | 0 | 0 | 1.20 | 0.12 | 1.06 | 1.35 | 1.83 | 1.74 | 2.48 | 2.30 | 3.55 | 3.65 |
| 3.15 | 2.79 | 1.98 | 3.01 | 0.15 | 0.43 | 1.01 | 0.55 | 2.10 | 0 | 0 | 0.01 | 1.69 | 0.17 | 1.14 | 1.79 | 1.25 | 1.27 | 1.91 | 1.96 | 2.98 | 3.31 |
| 3.25 | 2.53 | 2.13 | 2.87 | 0.17 | 0.32 | 0.88 | 1.12 | 1.68 | 0 | 0 | 0 | 2.08 | 0.16 | 0.93 | 1.64 | 0.89 | 0.88 | 1.48 | 1.53 | 2.29 | 3.10 |
| 3.35 | 2.43 | 1.92 | 2.48 | 0.15 | 0.30 | 0.64 | 1.67 | 1.85 | 0 | 0.01 | 0.01 | 2.37 | 0.13 | 0.85 | 1.96 | 0.86 | 0.87 | 1.01 | 1.24 | 2.08 | 2.46 |
| 3.45 | 2.11 | 1.50 | 2.48 | 0.13 | 0.23 | 0.55 | 2.52 | 1.44 | 0 | 0.01 | 0.02 | 2.51 | 0.10 | 0.79 | 1.42 | 0.92 | 0.68 | 0.85 | 1.03 | 1.61 | 2.10 |
| 3.55 | 1.66 | 1.03 | 2.27 | 0.13 | 0.25 | 0.53 | 2.98 | 1.47 | 0 | 0.02 | 0.03 | 2.10 | 0.08 | 0.66 | 1.40 | 0.62 | 0.58 | 0.76 | 0.85 | 1.33 | 1.66 |
| 3.65 | 1.62 | 0.81 | 1.98 | 0.14 | 0.20 | 0.39 | 3.43 | 1.48 | 0.01 | 0.03 | 0.08 | 2.47 | 0.13 | 0.62 | 1.18 | 0.92 | 0.71 | 0.61 | 0.99 | 1.05 | 1.28 |
| 3.75 | 1.71 | 0.63 | 1.80 | 0.10 | 0.15 | 0.32 | 3.65 | 1.31 | 0 | 0.04 | 0.10 | 2.40 | 0.12 | 0.53 | 0.96 | 0.95 | 0.72 | 0.65 | 1.14 | 0.99 | 1.04 |
| 3.85 | 1.52 | 0.59 | 1.62 | 0.10 | 0.16 | 0.31 | 3.84 | 1.18 | 0.01 | 0.08 | 0.14 | 2.14 | 0.13 | 0.43 | 0.92 | 1.13 | 0.85 | 0.64 | 1.00 | 0.96 | 0.87 |
| 3.95 | 1.42 | 0.61 | 1.21 | 0.11 | 0.16 | 0.26 | 3.78 | 0.92 | 0 | 0.07 | 0.23 | 2.01 | 0.11 | 0.44 | 0.61 | 1.43 | 0.98 | 0.68 | 1.34 | 0.90 | 0.74 |
| 4.05 | 1.59 | 0.66 | 1.39 | 0.18 | 0.17 | 0.27 | 3.68 | 0.94 | 0.01 | 0.10 | 0.28 | 1.81 | 0.12 | 0.37 | 0.60 | 1.94 | 1.23 | 0.84 | 1.30 | 0.87 | 0.80 |
| 4.15 | 1.78 | 0.88 | 1.28 | 0.14 | 0.17 | 0.21 | 3.56 | 0.91 | 0.02 | 0.15 | 0.36 | 1.63 | 0.14 | 0.30 | 0.62 | 2.37 | 1.74 | 0.87 | 1.53 | 0.96 | 0.78 |
| 4.25 | 1.72 | 0.99 | 1.31 | 0.17 | 0.17 | 0.28 | 3.29 | 0.93 | 0.03 | 0.18 | 0.45 | 1.43 | 0.13 | 0.33 | 0.45 | 2.84 | 1.86 | 1.05 | 2.12 | 1.22 | 0.84 |
| 4.35 | 1.80 | 1.25 | 1.21 | 0.23 | 0.20 | 0.26 | 3.35 | 0.94 | 0.04 | 0.27 | 0.58 | 1.19 | 0.17 | 0.29 | 0.47 | 3.10 | 2.16 | 1.32 | 2.00 | 1.17 | 0.69 |
| 4.45 | 1.80 | 1.36 | 1.48 | 0.30 | 0.21 | 0.29 | 3.17 | 0.92 | 0.03 | 0.28 | 0.70 | 1.14 | 0.23 | 0.35 | 0.46 | 3.15 | 2.20 | 1.56 | 2.21 | 1.40 | 0.72 |
| 4.55 | 1.64 | 1.66 | 1.43 | 0.30 | 0.23 | 0.34 | 2.89 | 1.07 | 0.04 | 0.27 | 0.70 | 1.15 | 0.26 | 0.30 | 0.45 | 2.96 | 2.44 | 1.96 | 2.16 | 1.51 | 0.79 |
| 4.65 | 1.77 | 1.84 | 1.40 | 0.40 | 0.25 | 0.27 | 2.61 | 1.04 | 0.07 | 0.29 | 0.78 | 1.02 | 0.28 | 0.34 | 0.49 | 2.84 | 2.32 | 2.13 | 2.11 | 1.80 | 1.09 |
| 4.75 | 1.67 | 2.02 | 1.41 | 0.39 | 0.29 | 0.36 | 2.48 | 1.25 | 0.08 | 0.35 | 0.86 | 1.12 | 0.33 | 0.36 | 0.52 | 2.78 | 2.33 | 2.27 | 1.90 | 1.69 | 0.83 |
| 4.85 | 1.54 | 2.16 | 1.46 | 0.45 | 0.35 | 0.38 | 2.47 | 1.25 | 0.08 | 0.41 | 0.81 | 1.08 | 0.35 | 0.40 | 0.56 | 2.67 | 2.28 | 2.25 | 1.93 | 1.71 | 0.90 |
| 4.95 | 1.45 | 2.16 | 1.46 | 0.46 | 0.42 | 0.43 | 2.15 | 1.46 | 0.08 | 0.40 | 0.81 | 1.17 | 0.37 | 0.46 | 0.60 | 2.52 | 2.24 | 2.27 | 1.81 | 1.76 | 1.15 |
| 5.05 | 1.42 | 2.26 | 1.42 | 0.51 | 0.42 | 0.45 | 1.89 | 1.50 | 0.08 | 0.46 | 0.82 | 1.24 | 0.46 | 0.46 | 0.60 | 2.21 | 2.12 | 2.16 | 1.77 | 1.60 | 1.26 |
| 5.15 | 1.40 | 2.20 | 1.41 | 0.51 | 0.48 | 0.53 | 1.56 | 1.60 | 0.08 | 0.43 | 0.79 | 1.15 | 0.52 | 0.61 | 0.60 | 1.96 | 1.89 | 2.12 | 1.55 | 1.61 | 1.02 |
| 5.25 | 1.29 | 2.20 | 1.38 | 0.52 | 0.50 | 0.60 | 1.39 | 1.73 | 0.13 | 0.42 | 0.72 | 1.14 | 0.59 | 0.70 | 0.73 | 1.60 | 1.75 | 1.95 | 1.38 | 1.59 | 1.06 |
| 5.35 | 1.28 | 2.12 | 1.33 | 0.54 | 0.50 | 0.63 | 1.37 | 1.63 | 0.10 | 0.40 | 0.76 | 1.06 | 0.60 | 0.64 | 0.78 | 1.19 | 1.53 | 1.85 | 1.21 | 1.54 | 1.13 |
| 5.45 | 1.23 | 2.02 | 1.33 | 0.54 | 0.57 | 0.73 | 1.13 | 1.69 | 0.13 | 0.43 | 0.77 | 1.25 | 0.66 | 0.77 | 0.85 | 1.03 | 1.32 | 1.75 | 1.22 | 1.39 | 1.07 |
| 5.55 | 1.18 | 1.99 | 1.24 | 0.51 | 0.59 | 0.77 | 1.16 | 1.65 | 0.14 | 0.37 | 0.72 | 1.17 | 0.69 | 0.81 | 0.84 | 0.90 | 1.14 | 1.57 | 1.15 | 1.35 | 1.08 |
| 5.65 | 1.37 | 1.83 | 1.18 | 0.52 | 0.62 | 0.81 | 1.06 | 1.67 | 0.14 | 0.36 | 0.71 | 1.11 | 0.72 | 0.83 | 0.89 | 0.67 | 1.10 | 1.43 | 0.98 | 1.34 | 1.09 |
| 5.75 | 1.20 | 1.84 | 1.13 | 0.50 | 0.60 | 0.86 | 1.02 | 1.70 | 0.13 | 0.36 | 0.62 | 1.13 | 0.71 | 0.83 | 0.91 | 0.72 | 1.01 | 1.31 | 1.03 | 1.24 | 1.14 |
| 5.85 | 1.21 | 1.68 | 1.19 | 0.42 | 0.65 | 0.81 | 1.01 | 1.69 | 0.16 | 0.35 | 0.63 | 1.10 | 0.74 | 0.83 | 0.91 | 0.66 | 0.97 | 1.23 | 1.01 | 1.26 | 1.08 |
| 5.95 | 1.21 | 1.61 | 1.21 | 0.44 | 0.59 | 0.84 | 0.94 | 1.65 | 0.16 | 0.37 | 0.58 | 1.20 | 0.71 | 0.86 | 0.94 | 0.80 | 1.03 | 1.25 | 1.13 | 1.21 | 1.10 |

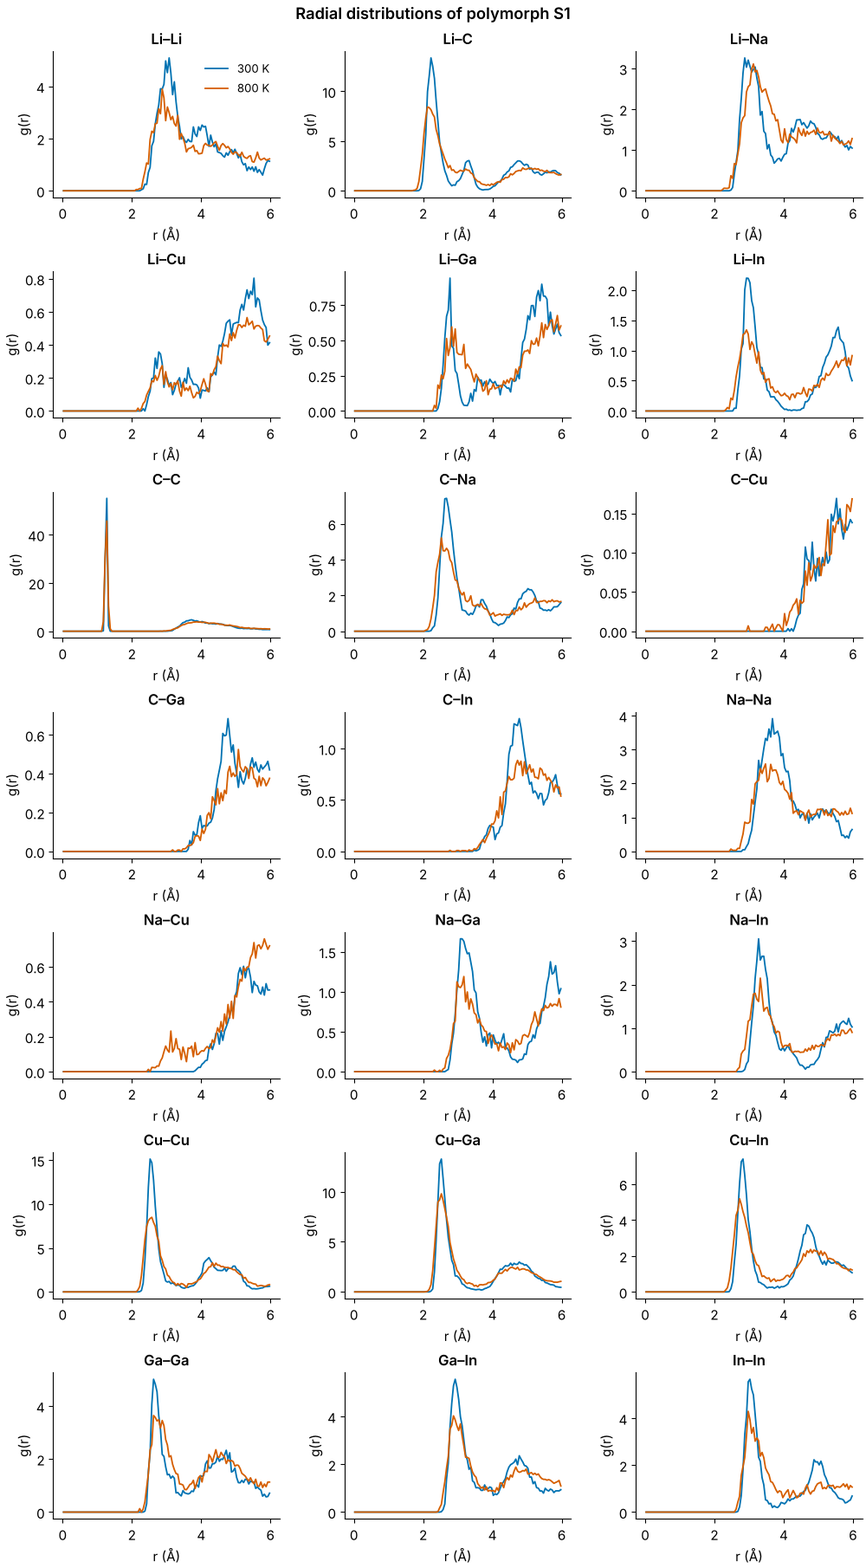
The radial distribution of each pair of elements in polymorph S1, at 300 and 800 K.

The number of neighbours is the integral of 4πr²ρ g(r) out to the minimum after the first peak, on the finer steps. A peak under 0.8 doesn't count, and a pair is left out unless g(r), smoothed, then falls to under 1 and under 0.6 of the peak within the range gathered.

| T (K) | Pair | Peak (Å) | Height | Minimum (Å) | Of the second round the first | Of the first round the second |
| --- | --- | --- | --- | --- | --- | --- |
| 425 | Li–Li | 3.03 | 4.7 | 5.45 | 10.05 | 10.05 |
| 550 | Li–Li | 2.98 | 5.0 | 5.45 | 10.00 | 10.00 |
| 300 | Li–C | 2.23 | 13.4 | 2.90 | 3.96 | 2.97 |
| 425 | Li–C | 2.23 | 12.0 | 2.95 | 4.01 | 3.01 |
| 675 | Li–C | 2.23 | 9.5 | 3.90 | 5.93 | 4.45 |
| 800 | Li–C | 2.12 | 8.4 | 3.85 | 5.80 | 4.35 |
| 300 | Li–Na | 2.88 | 3.3 | 3.80 | 2.55 | 2.55 |
| 425 | Li–Na | 3.08 | 3.3 | 3.90 | 2.64 | 2.64 |
| 550 | Li–Na | 3.03 | 3.3 | 3.85 | 2.58 | 2.58 |
| 675 | Li–Na | 3.23 | 3.0 | 4.00 | 2.86 | 2.86 |
| 300 | Li–In | 2.93 | 2.2 | 4.25 | 1.22 | 1.22 |
| 425 | Li–In | 3.03 | 2.1 | 4.30 | 1.22 | 1.22 |
| 550 | Li–In | 2.93 | 1.9 | 4.35 | 1.21 | 1.21 |
| 675 | Li–In | 3.03 | 1.6 | 4.25 | 1.18 | 1.18 |
| 800 | Li–In | 2.93 | 1.3 | 4.20 | 1.15 | 1.15 |
| 300 | C–C | 1.28 | 55.1 | 1.50 | 1.00 | 1.00 |
| 425 | C–C | 1.28 | 48.4 | 1.50 | 1.00 | 1.00 |
| 550 | C–C | 1.28 | 50.0 | 1.50 | 1.00 | 1.00 |
| 675 | C–C | 1.28 | 53.1 | 1.50 | 1.00 | 1.00 |
| 800 | C–C | 1.28 | 45.7 | 1.55 | 1.00 | 1.00 |
| 300 | C–Na | 2.68 | 7.4 | 4.20 | 4.38 | 5.84 |
| 425 | C–Na | 2.62 | 6.5 | 4.25 | 4.39 | 5.85 |
| 550 | C–Na | 2.62 | 5.5 | 4.25 | 4.40 | 5.86 |
| 675 | C–Na | 2.68 | 5.0 | 4.30 | 4.48 | 5.98 |
| 800 | C–Na | 2.53 | 5.2 | 4.15 | 4.15 | 5.54 |
| 300 | C–In | 4.78 | 1.3 | 5.50 | 2.72 | 3.63 |
| 425 | C–In | 4.67 | 1.2 | 5.50 | 2.68 | 3.57 |
| 550 | C–In | 4.67 | 1.1 | 5.55 | 2.74 | 3.66 |
| 300 | Na–Na | 3.68 | 3.9 | 5.80 | 9.06 | 9.06 |
| 425 | Na–Na | 3.58 | 3.6 | 5.85 | 9.08 | 9.08 |
| 675 | Na–Na | 3.68 | 3.2 | 5.70 | 8.47 | 8.47 |
| 300 | Na–Ga | 3.08 | 1.7 | 4.75 | 1.78 | 1.78 |
| 425 | Na–Ga | 3.23 | 1.6 | 4.75 | 1.77 | 1.77 |
| 550 | Na–Ga | 3.12 | 1.6 | 4.75 | 1.77 | 1.77 |
| 675 | Na–Ga | 3.18 | 1.4 | 4.65 | 1.69 | 1.69 |
| 800 | Na–Ga | 3.18 | 1.2 | 4.55 | 1.38 | 1.38 |
| 300 | Na–In | 3.28 | 3.1 | 4.65 | 2.45 | 2.45 |
| 425 | Na–In | 3.28 | 2.6 | 4.70 | 2.47 | 2.47 |
| 550 | Na–In | 3.33 | 2.5 | 4.70 | 2.46 | 2.46 |
| 675 | Na–In | 3.23 | 2.2 | 4.55 | 2.35 | 2.35 |
| 800 | Na–In | 3.33 | 2.1 | 4.50 | 2.24 | 2.24 |
| 300 | Cu–Cu | 2.53 | 15.1 | 3.55 | 5.49 | 5.49 |
| 425 | Cu–Cu | 2.53 | 13.3 | 3.45 | 5.33 | 5.33 |
| 550 | Cu–Cu | 2.58 | 11.9 | 3.55 | 5.43 | 5.43 |
| 675 | Cu–Cu | 2.53 | 11.4 | 3.55 | 5.43 | 5.43 |
| 800 | Cu–Cu | 2.58 | 8.5 | 3.60 | 4.90 | 4.90 |
| 300 | Cu–Ga | 2.53 | 13.3 | 3.65 | 3.65 | 4.86 |
| 425 | Cu–Ga | 2.48 | 12.2 | 3.65 | 3.64 | 4.85 |
| 550 | Cu–Ga | 2.53 | 10.9 | 3.60 | 3.61 | 4.81 |
| 675 | Cu–Ga | 2.48 | 9.9 | 3.65 | 3.63 | 4.84 |
| 800 | Cu–Ga | 2.53 | 9.8 | 3.60 | 3.78 | 5.04 |
| 300 | Cu–In | 2.83 | 7.4 | 3.75 | 2.68 | 3.58 |
| 425 | Cu–In | 2.83 | 6.5 | 3.80 | 2.70 | 3.61 |
| 550 | Cu–In | 2.78 | 5.7 | 3.75 | 2.67 | 3.56 |
| 675 | Cu–In | 2.78 | 5.3 | 3.70 | 2.65 | 3.53 |
| 800 | Cu–In | 2.73 | 5.2 | 3.85 | 2.77 | 3.69 |
| 300 | Ga–Ga | 2.62 | 5.0 | 3.40 | 1.90 | 1.90 |
| 425 | Ga–Ga | 2.68 | 5.0 | 3.60 | 2.08 | 2.08 |
| 550 | Ga–Ga | 2.73 | 4.1 | 3.55 | 2.02 | 2.02 |
| 675 | Ga–Ga | 2.73 | 4.0 | 3.80 | 2.33 | 2.33 |
| 800 | Ga–Ga | 2.62 | 3.6 | 3.60 | 2.29 | 2.29 |
| 300 | Ga–In | 2.93 | 5.6 | 4.10 | 3.60 | 3.60 |
| 425 | Ga–In | 2.88 | 5.0 | 4.15 | 3.67 | 3.67 |
| 550 | Ga–In | 2.98 | 4.8 | 3.90 | 3.26 | 3.26 |
| 675 | Ga–In | 2.93 | 4.7 | 4.15 | 3.64 | 3.64 |
| 800 | Ga–In | 2.88 | 4.0 | 4.00 | 3.11 | 3.11 |
| 300 | In–In | 3.03 | 5.7 | 3.80 | 2.56 | 2.56 |
| 425 | In–In | 2.98 | 5.4 | 3.90 | 2.62 | 2.62 |
| 550 | In–In | 3.08 | 5.3 | 3.80 | 2.56 | 2.56 |
| 675 | In–In | 3.08 | 4.2 | 3.95 | 2.65 | 2.65 |
| 800 | In–In | 2.98 | 4.3 | 4.45 | 3.61 | 3.61 |

### Vibrational spectra

Each element's spectrum is the power of the Fourier transform of its velocities, in overlapping windows of 4 ps, with the frequencies corrected for the time step. For comparison the 720 harmonic modes of the same box were found at 0 K by finite displacements, up to 56.7 THz, and none is imaginary beyond 0.3i THz. The difference between the two is from expansion and anharmonic motion.

The spectrum of Li in 1/THz, smoothed by a Gaussian of σ = 0.60 THz, up to 64.5 THz and without the empty rows:

| THz | Harmonic | 300 K | 425 K | 550 K | 675 K | 800 K |
| --- | --- | --- | --- | --- | --- | --- |
| 0.50 | 0.003 | 0.002 | 0.003 | 0.005 | 0.008 | 0.013 |
| 1.50 | 0.010 | 0.011 | 0.012 | 0.015 | 0.021 | 0.027 |
| 2.50 | 0.019 | 0.022 | 0.024 | 0.030 | 0.035 | 0.038 |
| 3.50 | 0.032 | 0.036 | 0.039 | 0.044 | 0.046 | 0.049 |
| 4.50 | 0.052 | 0.057 | 0.056 | 0.058 | 0.058 | 0.061 |
| 5.50 | 0.066 | 0.073 | 0.070 | 0.068 | 0.070 | 0.071 |
| 6.50 | 0.070 | 0.070 | 0.072 | 0.072 | 0.076 | 0.080 |
| 7.50 | 0.045 | 0.057 | 0.067 | 0.079 | 0.080 | 0.086 |
| 8.50 | 0.042 | 0.067 | 0.082 | 0.089 | 0.088 | 0.089 |
| 9.50 | 0.074 | 0.095 | 0.100 | 0.102 | 0.093 | 0.086 |
| 10.50 | 0.133 | 0.118 | 0.111 | 0.107 | 0.096 | 0.080 |
| 11.50 | 0.143 | 0.124 | 0.113 | 0.098 | 0.091 | 0.076 |
| 12.50 | 0.143 | 0.109 | 0.094 | 0.081 | 0.077 | 0.070 |
| 13.50 | 0.092 | 0.074 | 0.069 | 0.063 | 0.059 | 0.058 |
| 14.50 | 0.060 | 0.045 | 0.042 | 0.037 | 0.037 | 0.041 |
| 15.50 | 0.015 | 0.017 | 0.018 | 0.019 | 0.022 | 0.025 |
| 16.50 | 0.000 | 0.007 | 0.009 | 0.011 | 0.013 | 0.015 |
| 17.50 | 0.000 | 0.004 | 0.005 | 0.007 | 0.008 | 0.009 |
| 18.50 | 0.000 | 0.003 | 0.004 | 0.005 | 0.006 | 0.006 |
| 19.50 | 0.000 | 0.002 | 0.003 | 0.003 | 0.004 | 0.004 |
| 20.50 | 0.000 | 0.002 | 0.002 | 0.002 | 0.003 | 0.003 |
| 21.50 | 0.000 | 0.001 | 0.001 | 0.002 | 0.002 | 0.002 |
| 22.50 | 0.000 | 0.001 | 0.001 | 0.001 | 0.002 | 0.002 |
| 23.50 | 0.000 | 0.001 | 0.001 | 0.001 | 0.001 | 0.002 |
| 24.50 | 0.000 | 0.000 | 0.001 | 0.001 | 0.001 | 0.001 |
| 25.50 | 0.000 | 0.000 | 0.000 | 0.001 | 0.001 | 0.001 |
| 26.50 | 0.000 | 0.000 | 0.000 | 0.000 | 0.001 | 0.001 |
| 27.50 | 0.000 | 0.000 | 0.000 | 0.000 | 0.000 | 0.001 |

The spectrum of C in 1/THz, smoothed by a Gaussian of σ = 0.60 THz, up to 64.5 THz and without the empty rows:

| THz | Harmonic | 300 K | 425 K | 550 K | 675 K | 800 K |
| --- | --- | --- | --- | --- | --- | --- |
| 0.50 | 0.005 | 0.004 | 0.005 | 0.008 | 0.012 | 0.018 |
| 1.50 | 0.015 | 0.018 | 0.019 | 0.026 | 0.036 | 0.041 |
| 2.50 | 0.031 | 0.038 | 0.038 | 0.048 | 0.062 | 0.062 |
| 3.50 | 0.050 | 0.061 | 0.061 | 0.071 | 0.083 | 0.078 |
| 4.50 | 0.068 | 0.085 | 0.079 | 0.092 | 0.098 | 0.090 |
| 5.50 | 0.091 | 0.102 | 0.096 | 0.105 | 0.108 | 0.092 |
| 6.50 | 0.116 | 0.111 | 0.105 | 0.107 | 0.110 | 0.093 |
| 7.50 | 0.120 | 0.113 | 0.107 | 0.102 | 0.104 | 0.088 |
| 8.50 | 0.126 | 0.109 | 0.101 | 0.091 | 0.085 | 0.074 |
| 9.50 | 0.098 | 0.074 | 0.065 | 0.062 | 0.058 | 0.054 |
| 10.50 | 0.045 | 0.038 | 0.034 | 0.036 | 0.036 | 0.038 |
| 11.50 | 0.024 | 0.023 | 0.021 | 0.023 | 0.025 | 0.026 |
| 12.50 | 0.019 | 0.017 | 0.016 | 0.016 | 0.018 | 0.018 |
| 13.50 | 0.013 | 0.012 | 0.012 | 0.012 | 0.013 | 0.013 |
| 14.50 | 0.009 | 0.008 | 0.007 | 0.008 | 0.008 | 0.009 |
| 15.50 | 0.002 | 0.004 | 0.004 | 0.005 | 0.005 | 0.006 |
| 16.50 | 0.000 | 0.002 | 0.002 | 0.003 | 0.004 | 0.004 |
| 17.50 | 0.000 | 0.001 | 0.001 | 0.002 | 0.002 | 0.003 |
| 18.50 | 0.000 | 0.001 | 0.001 | 0.001 | 0.002 | 0.002 |
| 19.50 | 0.000 | 0.001 | 0.001 | 0.001 | 0.001 | 0.001 |
| 20.50 | 0.000 | 0.000 | 0.001 | 0.001 | 0.001 | 0.001 |
| 21.50 | 0.000 | 0.000 | 0.000 | 0.001 | 0.001 | 0.001 |
| 22.50 | 0.000 | 0.000 | 0.000 | 0.000 | 0.001 | 0.001 |
| 47.50 | 0.000 | 0.000 | 0.001 | 0.000 | 0.000 | 0.001 |
| 48.50 | 0.000 | 0.000 | 0.001 | 0.001 | 0.001 | 0.001 |
| 49.50 | 0.000 | 0.000 | 0.001 | 0.001 | 0.001 | 0.001 |
| 50.50 | 0.000 | 0.001 | 0.001 | 0.001 | 0.001 | 0.002 |
| 51.50 | 0.000 | 0.001 | 0.001 | 0.002 | 0.001 | 0.002 |
| 52.50 | 0.000 | 0.001 | 0.002 | 0.002 | 0.002 | 0.004 |
| 53.50 | 0.000 | 0.001 | 0.003 | 0.003 | 0.003 | 0.008 |
| 54.50 | 0.003 | 0.012 | 0.021 | 0.016 | 0.012 | 0.032 |
| 55.50 | 0.047 | 0.068 | 0.098 | 0.079 | 0.049 | 0.068 |
| 56.50 | 0.095 | 0.076 | 0.077 | 0.056 | 0.038 | 0.041 |
| 57.50 | 0.022 | 0.012 | 0.010 | 0.008 | 0.008 | 0.011 |
| 58.50 | 0.000 | 0.001 | 0.002 | 0.002 | 0.003 | 0.004 |
| 59.50 | 0.000 | 0.001 | 0.001 | 0.002 | 0.001 | 0.002 |
| 60.50 | 0.000 | 0.001 | 0.001 | 0.001 | 0.001 | 0.001 |
| 61.50 | 0.000 | 0.000 | 0.001 | 0.001 | 0.001 | 0.001 |
| 62.50 | 0.000 | 0.000 | 0.001 | 0.001 | 0.000 | 0.001 |

The spectrum of Na in 1/THz, smoothed by a Gaussian of σ = 0.60 THz, up to 64.5 THz and without the empty rows:

| THz | Harmonic | 300 K | 425 K | 550 K | 675 K | 800 K |
| --- | --- | --- | --- | --- | --- | --- |
| 0.50 | 0.011 | 0.012 | 0.016 | 0.025 | 0.033 | 0.061 |
| 1.50 | 0.054 | 0.067 | 0.077 | 0.097 | 0.108 | 0.129 |
| 2.50 | 0.181 | 0.194 | 0.195 | 0.202 | 0.201 | 0.179 |
| 3.50 | 0.262 | 0.263 | 0.259 | 0.246 | 0.229 | 0.189 |
| 4.50 | 0.224 | 0.218 | 0.206 | 0.191 | 0.178 | 0.158 |
| 5.50 | 0.142 | 0.123 | 0.116 | 0.108 | 0.107 | 0.107 |
| 6.50 | 0.069 | 0.060 | 0.060 | 0.056 | 0.058 | 0.064 |
| 7.50 | 0.025 | 0.025 | 0.027 | 0.028 | 0.031 | 0.039 |
| 8.50 | 0.010 | 0.013 | 0.016 | 0.016 | 0.018 | 0.023 |
| 9.50 | 0.007 | 0.009 | 0.010 | 0.010 | 0.011 | 0.014 |
| 10.50 | 0.004 | 0.005 | 0.006 | 0.007 | 0.007 | 0.009 |
| 11.50 | 0.003 | 0.004 | 0.004 | 0.004 | 0.005 | 0.006 |
| 12.50 | 0.003 | 0.003 | 0.003 | 0.003 | 0.003 | 0.004 |
| 13.50 | 0.002 | 0.002 | 0.002 | 0.002 | 0.002 | 0.002 |
| 14.50 | 0.001 | 0.001 | 0.001 | 0.001 | 0.001 | 0.001 |
| 15.50 | 0.000 | 0.000 | 0.000 | 0.001 | 0.001 | 0.001 |
| 16.50 | 0.000 | 0.000 | 0.000 | 0.000 | 0.000 | 0.001 |

The spectrum of Cu in 1/THz, smoothed by a Gaussian of σ = 0.60 THz, up to 64.5 THz and without the empty rows:

| THz | Harmonic | 300 K | 425 K | 550 K | 675 K | 800 K |
| --- | --- | --- | --- | --- | --- | --- |
| 0.50 | 0.036 | 0.035 | 0.039 | 0.038 | 0.037 | 0.060 |
| 1.50 | 0.088 | 0.097 | 0.102 | 0.103 | 0.105 | 0.125 |
| 2.50 | 0.140 | 0.157 | 0.160 | 0.163 | 0.170 | 0.168 |
| 3.50 | 0.187 | 0.198 | 0.188 | 0.197 | 0.195 | 0.177 |
| 4.50 | 0.190 | 0.187 | 0.177 | 0.174 | 0.170 | 0.159 |
| 5.50 | 0.154 | 0.141 | 0.146 | 0.137 | 0.135 | 0.131 |
| 6.50 | 0.115 | 0.101 | 0.102 | 0.103 | 0.098 | 0.090 |
| 7.50 | 0.065 | 0.056 | 0.054 | 0.052 | 0.051 | 0.046 |
| 8.50 | 0.018 | 0.017 | 0.018 | 0.017 | 0.019 | 0.018 |
| 9.50 | 0.001 | 0.004 | 0.005 | 0.006 | 0.007 | 0.008 |
| 10.50 | 0.000 | 0.002 | 0.002 | 0.003 | 0.004 | 0.004 |
| 11.50 | 0.000 | 0.001 | 0.001 | 0.001 | 0.002 | 0.002 |
| 12.50 | 0.000 | 0.000 | 0.001 | 0.001 | 0.001 | 0.001 |
| 13.50 | 0.000 | 0.000 | 0.000 | 0.000 | 0.001 | 0.001 |

The spectrum of Ga in 1/THz, smoothed by a Gaussian of σ = 0.60 THz, up to 64.5 THz and without the empty rows:

| THz | Harmonic | 300 K | 425 K | 550 K | 675 K | 800 K |
| --- | --- | --- | --- | --- | --- | --- |
| 0.50 | 0.042 | 0.049 | 0.053 | 0.060 | 0.064 | 0.083 |
| 1.50 | 0.136 | 0.146 | 0.150 | 0.151 | 0.157 | 0.160 |
| 2.50 | 0.182 | 0.183 | 0.186 | 0.185 | 0.188 | 0.189 |
| 3.50 | 0.174 | 0.179 | 0.177 | 0.178 | 0.174 | 0.173 |
| 4.50 | 0.158 | 0.160 | 0.156 | 0.153 | 0.149 | 0.140 |
| 5.50 | 0.133 | 0.125 | 0.124 | 0.121 | 0.116 | 0.107 |
| 6.50 | 0.097 | 0.086 | 0.083 | 0.081 | 0.078 | 0.070 |
| 7.50 | 0.055 | 0.047 | 0.045 | 0.041 | 0.040 | 0.036 |
| 8.50 | 0.017 | 0.014 | 0.015 | 0.014 | 0.015 | 0.014 |
| 9.50 | 0.001 | 0.003 | 0.004 | 0.005 | 0.006 | 0.006 |
| 10.50 | 0.000 | 0.001 | 0.002 | 0.002 | 0.003 | 0.003 |
| 11.50 | 0.000 | 0.001 | 0.001 | 0.001 | 0.001 | 0.001 |
| 12.50 | 0.000 | 0.000 | 0.000 | 0.001 | 0.001 | 0.001 |

The spectrum of In in 1/THz, smoothed by a Gaussian of σ = 0.60 THz, up to 64.5 THz and without the empty rows:

| THz | Harmonic | 300 K | 425 K | 550 K | 675 K | 800 K |
| --- | --- | --- | --- | --- | --- | --- |
| 0.50 | 0.085 | 0.088 | 0.102 | 0.104 | 0.116 | 0.162 |
| 1.50 | 0.230 | 0.255 | 0.263 | 0.260 | 0.262 | 0.266 |
| 2.50 | 0.273 | 0.273 | 0.264 | 0.269 | 0.250 | 0.228 |
| 3.50 | 0.213 | 0.197 | 0.189 | 0.184 | 0.177 | 0.150 |
| 4.50 | 0.124 | 0.112 | 0.105 | 0.102 | 0.105 | 0.086 |
| 5.50 | 0.047 | 0.046 | 0.045 | 0.045 | 0.048 | 0.044 |
| 6.50 | 0.013 | 0.014 | 0.015 | 0.017 | 0.018 | 0.019 |
| 7.50 | 0.003 | 0.005 | 0.005 | 0.006 | 0.007 | 0.007 |
| 8.50 | 0.001 | 0.001 | 0.002 | 0.002 | 0.003 | 0.003 |
| 9.50 | 0.000 | 0.001 | 0.001 | 0.001 | 0.001 | 0.001 |
| 10.50 | 0.000 | 0.000 | 0.000 | 0.000 | 0.001 | 0.001 |

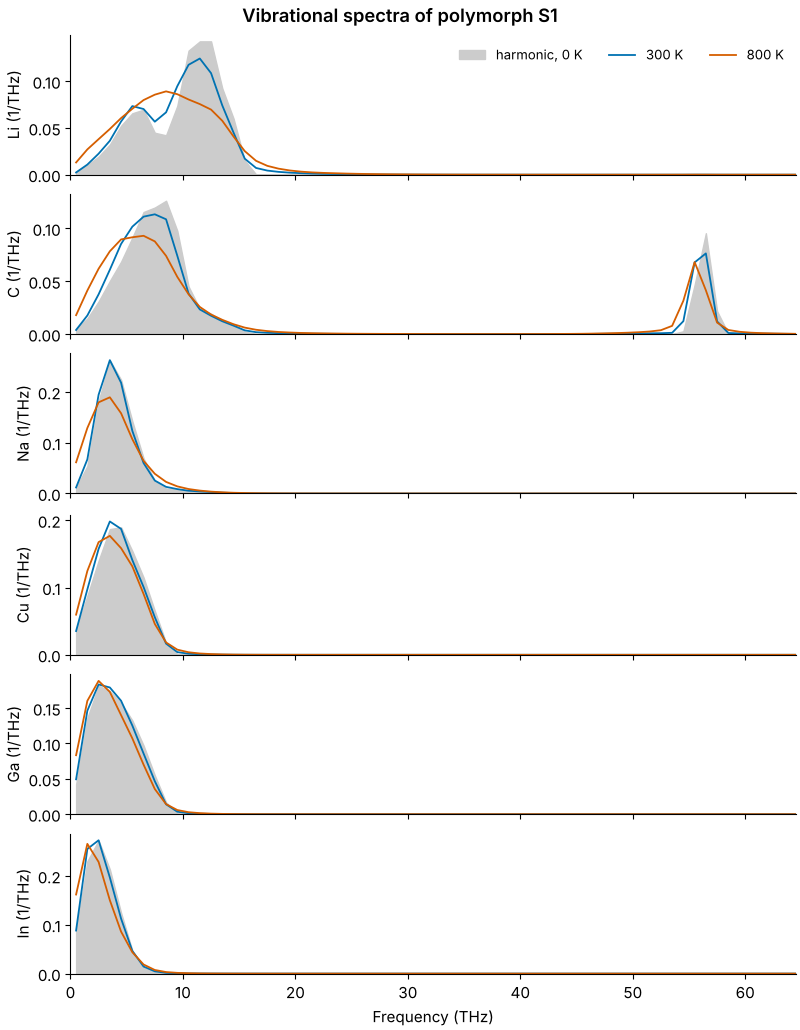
Each element's vibrational spectrum in polymorph S1, from its velocities at 300 and 800 K, over the harmonic spectrum of the same box at 0 K (grey). Each curve has an area of 1.

Each element's mean frequency is the first moment of its spectrum before smoothing, from 0.2 THz to a quarter above the highest harmonic mode. Broad tails count in it, so it can rise while the peaks fall. The table has it in THz, with the error from the scatter between parts of the run, and its change from the harmonic one.

| Element | Harmonic | 300 K | 425 K | 550 K | 675 K | 800 K |
| --- | --- | --- | --- | --- | --- | --- |
| Li | 9.80 | 9.58 ± 0.06 (−2.3%) | 9.47 ± 0.06 (−3.4%) | 9.27 ± 0.04 (−5.4%) | 9.17 ± 0.03 (−6.4%) | 9.03 ± 0.04 (−7.9%) |
| C | 15.45 | 15.72 ± 0.17 (+1.7%) | 17.82 ± 0.19 (+15.3%) | 15.50 ± 0.14 (+0.3%) | 12.74 ± 0.24 (−17.6%) | 15.54 ± 0.12 (+0.5%) |
| Na | 4.18 | 4.13 ± 0.03 (−1.3%) | 4.11 ± 0.01 (−1.7%) | 4.01 ± 0.01 (−4.1%) | 4.00 ± 0.04 (−4.2%) | 4.00 ± 0.03 (−4.4%) |
| Cu | 4.25 | 4.16 ± 0.02 (−2.3%) | 4.15 ± 0.01 (−2.4%) | 4.14 ± 0.02 (−2.7%) | 4.13 ± 0.03 (−2.8%) | 3.96 ± 0.06 (−6.8%) |
| Ga | 3.92 | 3.83 ± 0.03 (−2.4%) | 3.80 ± 0.02 (−3.1%) | 3.75 ± 0.03 (−4.3%) | 3.72 ± 0.03 (−5.3%) | 3.57 ± 0.05 (−9.0%) |
| In | 2.74 | 2.71 ± 0.03 (−1.2%) | 2.66 ± 0.04 (−3.2%) | 2.66 ± 0.02 (−3.2%) | 2.66 ± 0.02 (−3.2%) | 2.47 ± 0.03 (−9.9%) |

## Ion migration in Na3Li3In3Ga3Cu4C4, polymorph S1

Barriers to a vacancy's hops by the climbing-image nudged elastic band, and its diffusion by molecular dynamics, in a learned interatomic potential that is given the cell's charge. It asks whether any ion moves easily enough to conduct. Only single vacancies are followed. Interstitials, the cost of making a vacancy, its trapping by dopants, grain boundaries and electronic conduction are left out, and the nuclei are classical. In the r²SCAN+rVV10 relaxation this structure had no gap, though a hybrid functional may open one. In a true metal the charges are only nominal, and a real vacancy would be screened. Runs with vacancies were made only for Li, which needn't be the most mobile ion. No barrier was checked in DFT.

### The cell

The hops below are between the numbered atoms of the cell as the potential relaxed it.

Relaxed again in the learned potential, the cell has 60 atoms, with a = 6.329, b = 9.357 and c = 17.657 Å, α = 92.2°, β = 97.3° and γ = 101.3°. Its volume is 16.919 Å³ per atom, 1.2% more than in r²SCAN+rVV10. This is the smallest cell with its shortest edges, and all directions below refer to it.

| Atom | Element | x | y | z |
| --- | --- | --- | --- | --- |
| 1 | Li | 0.6491 | 0.3455 | 0.3931 |
| 2 | Li | 0.1513 | 0.9986 | 0.1821 |
| 3 | Li | 0.6156 | 0.8403 | 0.1690 |
| 4 | Li | 0.4563 | 0.0091 | 0.3863 |
| 5 | Li | 0.1661 | 0.3739 | 0.3969 |
| 6 | Li | 0.2942 | 0.6966 | 0.4008 |
| 7 | Li | 0.8059 | 0.6268 | 0.2265 |
| 8 | Li | 0.7942 | 0.6541 | 0.3847 |
| 9 | Li | 0.3052 | 0.6668 | 0.2537 |
| 10 | C | 0.3950 | 0.5336 | 0.4770 |
| 11 | C | 0.5825 | 0.5324 | 0.4609 |
| 12 | C | 0.2688 | 0.1203 | 0.2852 |
| 13 | C | 0.3231 | 0.2148 | 0.3403 |
| 14 | C | 0.7493 | 0.1462 | 0.4558 |
| 15 | C | 0.9235 | 0.2400 | 0.4593 |
| 16 | C | 0.6548 | 0.7795 | 0.2844 |
| 17 | C | 0.5618 | 0.8134 | 0.3392 |
| 18 | C | 0.2232 | 0.9065 | 0.4608 |
| 19 | C | 0.0599 | 0.8041 | 0.4571 |
| 20 | C | 0.0518 | 0.5471 | 0.3121 |
| 21 | C | 0.8769 | 0.4574 | 0.3151 |
| 22 | Na | 0.5204 | 0.5307 | 0.6171 |
| 23 | Na | 0.6918 | 0.8622 | 0.4938 |
| 24 | Na | 0.0996 | 0.3310 | 0.2232 |
| 25 | Na | 0.5784 | 0.2654 | 0.2267 |
| 26 | Na | 0.0016 | 0.5333 | 0.5081 |
| 27 | Na | 0.8820 | 0.2062 | 0.6090 |
| 28 | Na | 0.3403 | 0.1886 | 0.4979 |
| 29 | Na | 0.9501 | 0.0079 | 0.3580 |
| 30 | Na | 0.2441 | 0.8827 | 0.6083 |
| 31 | Cu | 0.6598 | 0.5732 | 0.8681 |
| 32 | Cu | 0.0492 | 0.4897 | 0.9974 |
| 33 | Cu | 0.0119 | 0.7381 | 0.9490 |
| 34 | Cu | 0.0227 | 0.2583 | 0.8785 |
| 35 | Cu | 0.3676 | 0.1602 | 0.9157 |
| 36 | Cu | 0.3706 | 0.4209 | 0.9471 |
| 37 | Cu | 0.7972 | 0.8725 | 0.0390 |
| 38 | Cu | 0.3105 | 0.8902 | 0.8788 |
| 39 | Cu | 0.6737 | 0.8336 | 0.9008 |
| 40 | Cu | 0.7208 | 0.0980 | 0.9656 |
| 41 | Cu | 0.0725 | 0.5319 | 0.8554 |
| 42 | Cu | 0.7178 | 0.5930 | 0.0178 |
| 43 | Ga | 0.7536 | 0.3765 | 0.7699 |
| 44 | Ga | 0.7263 | 0.3437 | 0.0676 |
| 45 | Ga | 0.9354 | 0.7501 | 0.8042 |
| 46 | Ga | 0.7111 | 0.3462 | 0.9190 |
| 47 | Ga | 0.0215 | 0.0006 | 0.9250 |
| 48 | Ga | 0.3237 | 0.3862 | 0.7986 |
| 49 | Ga | 0.4199 | 0.2205 | 0.6799 |
| 50 | Ga | 0.7971 | 0.1001 | 0.1179 |
| 51 | Ga | 0.3848 | 0.6817 | 0.9639 |
| 52 | In | 0.4363 | 0.7224 | 0.7696 |
| 53 | In | 0.1578 | 0.2286 | 0.0440 |
| 54 | In | 0.4112 | 0.5162 | 0.1109 |
| 55 | In | 0.0363 | 0.5547 | 0.6888 |
| 56 | In | 0.3826 | 0.9648 | 0.0395 |
| 57 | In | 0.6302 | 0.0646 | 0.8037 |
| 58 | In | 0.1294 | 0.0674 | 0.7703 |
| 59 | In | 0.7673 | 0.8707 | 0.6736 |
| 60 | In | 0.0869 | 0.7197 | 0.1063 |

### Hops of an Li vacancy

Taking out one Li ion leaves a cell of charge -1, by the nominal charges, and that was given to the potential. The box was 2×2×1 cells, with 240 sites and a width of 12.3 Å. All energies are differences at one charge. In P1 the cell's 9 Li sites are of 9 kinds, with 75 distinct hops of up to 6.5 Å. The shortest, and any others needed to join the sites, were calculated, 27 in all. A longer hop, or a way through another element's sites, can be easier, so the barriers below are upper bounds in that respect.

For each hop both ends were relaxed, and a band of seven images between them was relaxed with its highest image climbing to the saddle, until no nudged force was over 0.03 eV/Å. Each band follows, with the moving ion's fractional coordinates. Energies are measured from the lowest point of all the bands, which is the vacancy's lowest form and can lie between two sites. A band can settle on a ridge or fail to converge, so those that failed, and those within 0.25 eV of the highest crossing, were tried twice more from other starts. The lowest is kept.

Hop 1 takes the ion from the site of atom 9 in cell [0 0 0] to that of atom 6. At the highest image its neighbours are C at 2.09, C at 2.19, C at 2.33, Li at 3.09, Li at 3.17, In at 3.33 Å. The tries that converged had saddles at 0.247, 0.248 and 0.247 eV.

| Path (Å) | x | y | z | Energy (eV) |
| --- | --- | --- | --- | --- |
| 0.00 | 0.303 | 0.685 | 0.290 | 0.247 |
| 0.32 | 0.302 | 0.690 | 0.304 | 0.246 |
| 0.62 | 0.302 | 0.693 | 0.318 | 0.234 |
| 0.92 | 0.301 | 0.696 | 0.333 | 0.199 |
| 1.20 | 0.298 | 0.699 | 0.347 | 0.146 |
| 1.48 | 0.295 | 0.699 | 0.359 | 0.090 |
| 1.75 | 0.293 | 0.698 | 0.369 | 0.050 |
| 2.02 | 0.293 | 0.696 | 0.377 | 0.031 |
| 2.29 | 0.291 | 0.695 | 0.381 | 0.035 |

Hop 2 takes the ion from the site of atom 7 in cell [0 0 0] to that of atom 3. At the highest image its neighbours are C at 2.04, In at 2.85, In at 2.90, Li at 3.13, Cu at 3.17, C at 3.18 Å. The tries that converged had saddles at 0.081, 0.081 and 0.079 eV.

| Path (Å) | x | y | z | Energy (eV) |
| --- | --- | --- | --- | --- |
| 0.00 | 0.806 | 0.652 | 0.226 | 0.025 |
| 0.31 | 0.798 | 0.672 | 0.218 | 0.036 |
| 0.61 | 0.785 | 0.693 | 0.209 | 0.068 |
| 0.91 | 0.770 | 0.714 | 0.201 | 0.079 |
| 1.18 | 0.756 | 0.734 | 0.194 | 0.068 |
| 1.44 | 0.742 | 0.755 | 0.188 | 0.045 |
| 1.70 | 0.726 | 0.774 | 0.182 | 0.021 |
| 1.96 | 0.709 | 0.793 | 0.178 | 0.004 |
| 2.22 | 0.690 | 0.810 | 0.175 | 0.001 |

Hop 3 takes the ion from the site of atom 8 in cell [0 0 0] to that of atom 7. At the highest image its neighbours are C at 2.09, C at 2.15, C at 2.21, C at 2.51, Li at 3.04, Li at 3.13 Å. The tries that converged had saddles at 0.208, 0.208 and 0.209 eV.

| Path (Å) | x | y | z | Energy (eV) |
| --- | --- | --- | --- | --- |
| 0.00 | 0.789 | 0.654 | 0.374 | 0.002 |
| 0.41 | 0.798 | 0.659 | 0.366 | 0.006 |
| 0.81 | 0.809 | 0.666 | 0.353 | 0.039 |
| 1.19 | 0.795 | 0.659 | 0.336 | 0.130 |
| 1.57 | 0.781 | 0.651 | 0.317 | 0.191 |
| 1.95 | 0.773 | 0.644 | 0.297 | 0.208 |
| 2.26 | 0.775 | 0.639 | 0.281 | 0.203 |
| 2.59 | 0.786 | 0.636 | 0.266 | 0.190 |
| 2.91 | 0.799 | 0.636 | 0.254 | 0.190 |

Hop 4 takes the ion from the site of atom 8 in cell [0 0 0] to that of atom 1. At the highest image its neighbours are C at 2.13, C at 2.16, C at 2.49, C at 2.79, C at 2.95, C at 2.99 Å. The tries that converged had saddles at 0.650, 0.642 and 0.658 eV.

| Path (Å) | x | y | z | Energy (eV) |
| --- | --- | --- | --- | --- |
| 0.00 | 0.801 | 0.659 | 0.386 | 0.126 |
| 0.70 | 0.793 | 0.651 | 0.386 | 0.231 |
| 1.40 | 0.773 | 0.636 | 0.383 | 0.343 |
| 2.10 | 0.713 | 0.601 | 0.374 | 0.500 |
| 2.80 | 0.654 | 0.565 | 0.369 | 0.575 |
| 3.50 | 0.606 | 0.510 | 0.369 | 0.642 |
| 4.32 | 0.592 | 0.437 | 0.376 | 0.488 |
| 5.13 | 0.630 | 0.379 | 0.389 | 0.299 |
| 5.95 | 0.655 | 0.344 | 0.395 | 0.191 |

Hop 5 takes the ion from the site of atom 9 in cell [0 0 0] to that of atom 3. At the highest image its neighbours are C at 2.08, C at 2.22, In at 2.74, In at 2.97, Li at 3.05, Li at 3.08 Å. The tries that converged had saddles at 0.172, 0.174 and 0.174 eV.

| Path (Å) | x | y | z | Energy (eV) |
| --- | --- | --- | --- | --- |
| 0.00 | 0.317 | 0.682 | 0.253 | 0.026 |
| 0.38 | 0.333 | 0.703 | 0.247 | 0.058 |
| 0.76 | 0.361 | 0.727 | 0.238 | 0.139 |
| 1.13 | 0.390 | 0.752 | 0.228 | 0.172 |
| 1.46 | 0.418 | 0.776 | 0.219 | 0.160 |
| 1.81 | 0.449 | 0.800 | 0.210 | 0.124 |
| 2.16 | 0.486 | 0.821 | 0.201 | 0.080 |
| 2.53 | 0.526 | 0.836 | 0.191 | 0.043 |
| 2.90 | 0.567 | 0.841 | 0.182 | 0.035 |

Hop 6 takes the ion from the site of atom 6 in cell [0 −1 0] to that of atom 4. At the highest image its neighbours are C at 2.07, C at 2.17, C at 2.22, Li at 2.66, C at 2.88, Na at 2.90 Å. The tries that converged had saddles at 0.824, 0.815 and 0.820 eV.

| Path (Å) | x | y | z | Energy (eV) |
| --- | --- | --- | --- | --- |
| 0.00 | 0.296 | -0.305 | 0.403 | 0.374 |
| 0.50 | 0.286 | -0.285 | 0.395 | 0.428 |
| 1.00 | 0.270 | -0.252 | 0.382 | 0.592 |
| 1.50 | 0.263 | -0.212 | 0.371 | 0.737 |
| 2.00 | 0.275 | -0.166 | 0.365 | 0.815 |
| 2.71 | 0.314 | -0.100 | 0.363 | 0.678 |
| 3.41 | 0.372 | -0.045 | 0.368 | 0.519 |
| 4.11 | 0.436 | -0.002 | 0.380 | 0.348 |
| 4.81 | 0.466 | 0.024 | 0.387 | 0.248 |

Hop 7 takes the ion from the site of atom 6 in cell [0 0 0] to that of atom 5. At the highest image its neighbours are C at 2.08, C at 2.10, C at 2.18, Li at 2.64, C at 2.89, C at 3.03 Å. The tries that converged had saddles at 0.669, 0.669 and 0.667 eV.

| Path (Å) | x | y | z | Energy (eV) |
| --- | --- | --- | --- | --- |
| 0.00 | 0.289 | 0.689 | 0.400 | 0.194 |
| 0.67 | 0.304 | 0.655 | 0.397 | 0.276 |
| 1.34 | 0.321 | 0.602 | 0.387 | 0.523 |
| 2.01 | 0.320 | 0.540 | 0.378 | 0.667 |
| 2.53 | 0.309 | 0.492 | 0.375 | 0.571 |
| 3.05 | 0.286 | 0.449 | 0.376 | 0.420 |
| 3.57 | 0.245 | 0.421 | 0.384 | 0.363 |
| 4.08 | 0.198 | 0.395 | 0.392 | 0.291 |
| 4.58 | 0.167 | 0.377 | 0.395 | 0.248 |

Hop 8 takes the ion from the site of atom 9 in cell [1 0 0] to that of atom 7. At the highest image its neighbours are C at 2.07, Li at 2.67, In at 2.80, C at 2.93, Li at 3.00, C at 3.02 Å. The tries that converged had saddles at 0.388, 0.388 and 0.388 eV.

| Path (Å) | x | y | z | Energy (eV) |
| --- | --- | --- | --- | --- |
| 0.00 | 1.290 | 0.672 | 0.256 | 0.000 |
| 0.46 | 1.256 | 0.694 | 0.260 | 0.034 |
| 0.91 | 1.211 | 0.715 | 0.264 | 0.143 |
| 1.37 | 1.151 | 0.724 | 0.265 | 0.304 |
| 1.82 | 1.086 | 0.725 | 0.264 | 0.388 |
| 2.36 | 1.007 | 0.716 | 0.261 | 0.281 |
| 2.91 | 0.938 | 0.687 | 0.251 | 0.167 |
| 3.45 | 0.875 | 0.654 | 0.240 | 0.079 |
| 3.98 | 0.815 | 0.626 | 0.231 | 0.035 |

Hop 9 takes the ion from the site of atom 8 in cell [−1 0 0] to that of atom 6. At the highest image its neighbours are C at 2.08, C at 2.09, C at 2.28, C at 2.77, Li at 2.78, Li at 2.85 Å. The tries that converged had saddles at 0.686, 0.680 and 0.682 eV.

| Path (Å) | x | y | z | Energy (eV) |
| --- | --- | --- | --- | --- |
| 0.00 | -0.184 | 0.659 | 0.386 | 0.247 |
| 0.58 | -0.174 | 0.656 | 0.384 | 0.283 |
| 1.16 | -0.132 | 0.672 | 0.376 | 0.411 |
| 1.74 | -0.070 | 0.698 | 0.368 | 0.518 |
| 2.32 | 0.002 | 0.721 | 0.365 | 0.603 |
| 2.89 | 0.085 | 0.728 | 0.369 | 0.680 |
| 3.58 | 0.176 | 0.724 | 0.378 | 0.525 |
| 4.26 | 0.243 | 0.707 | 0.393 | 0.260 |
| 4.94 | 0.284 | 0.699 | 0.401 | 0.191 |

Hop 10 takes the ion from the site of atom 5 in cell [0 0 0] to that of atom 1. At the highest image its neighbours are C at 2.04, C at 2.10, C at 2.18, C at 2.86, Li at 2.90, Na at 2.93 Å. The tries that converged had saddles at 0.822, 0.818 and 0.829 eV.

| Path (Å) | x | y | z | Energy (eV) |
| --- | --- | --- | --- | --- |
| 0.00 | 0.113 | 0.360 | 0.401 | 0.130 |
| 0.87 | 0.142 | 0.369 | 0.398 | 0.269 |
| 1.75 | 0.202 | 0.390 | 0.392 | 0.523 |
| 2.63 | 0.298 | 0.416 | 0.382 | 0.699 |
| 3.53 | 0.413 | 0.416 | 0.379 | 0.818 |
| 4.19 | 0.501 | 0.401 | 0.383 | 0.692 |
| 4.87 | 0.580 | 0.377 | 0.389 | 0.426 |
| 5.55 | 0.639 | 0.350 | 0.394 | 0.239 |
| 6.24 | 0.666 | 0.340 | 0.394 | 0.194 |

Hop 11 takes the ion from the site of atom 4 in cell [0 0 0] to that of atom 1. At the highest image its neighbours are C at 2.06, C at 2.11, C at 2.28, C at 2.43, Na at 2.82, Na at 2.94 Å. The tries that converged had saddles at 1.098, 1.098 and 1.098 eV.

| Path (Å) | x | y | z | Energy (eV) |
| --- | --- | --- | --- | --- |
| 0.00 | 0.437 | -0.003 | 0.385 | 0.134 |
| 0.97 | 0.440 | 0.003 | 0.385 | 0.300 |
| 1.94 | 0.455 | 0.016 | 0.384 | 0.437 |
| 2.90 | 0.513 | 0.069 | 0.374 | 0.811 |
| 3.86 | 0.580 | 0.157 | 0.374 | 1.098 |
| 4.47 | 0.613 | 0.217 | 0.376 | 0.972 |
| 5.07 | 0.639 | 0.276 | 0.382 | 0.677 |
| 5.68 | 0.646 | 0.325 | 0.391 | 0.434 |
| 6.30 | 0.653 | 0.344 | 0.394 | 0.378 |

Hop 12 takes the ion from the site of atom 5 in cell [1 0 0] to that of atom 1. At the highest image its neighbours are C at 2.03, C at 2.12, C at 2.13, C at 2.75, Na at 2.84, Na at 3.09 Å. The tries that converged had saddles at 0.924, 0.925 and 0.925 eV.

| Path (Å) | x | y | z | Energy (eV) |
| --- | --- | --- | --- | --- |
| 0.00 | 1.153 | 0.369 | 0.395 | 0.144 |
| 1.02 | 1.145 | 0.369 | 0.395 | 0.290 |
| 2.04 | 1.119 | 0.361 | 0.395 | 0.398 |
| 3.06 | 1.023 | 0.336 | 0.390 | 0.644 |
| 4.08 | 0.888 | 0.330 | 0.387 | 0.924 |
| 4.76 | 0.801 | 0.342 | 0.392 | 0.744 |
| 5.44 | 0.718 | 0.347 | 0.393 | 0.399 |
| 6.13 | 0.663 | 0.345 | 0.392 | 0.221 |
| 6.83 | 0.653 | 0.344 | 0.393 | 0.193 |

Hop 13 takes the ion from the site of atom 8 in cell [0 0 0] to that of atom 6. At the highest image its neighbours are C at 2.15, C at 2.28, C at 2.30, C at 2.35, Li at 2.63, C at 2.85 Å. The tries that converged had saddles at 0.869, 0.865 and 0.867 eV.

| Path (Å) | x | y | z | Energy (eV) |
| --- | --- | --- | --- | --- |
| 0.00 | 0.815 | 0.653 | 0.385 | 0.247 |
| 0.69 | 0.779 | 0.647 | 0.383 | 0.311 |
| 1.37 | 0.701 | 0.622 | 0.374 | 0.560 |
| 2.05 | 0.608 | 0.600 | 0.366 | 0.761 |
| 2.72 | 0.514 | 0.599 | 0.366 | 0.865 |
| 3.41 | 0.431 | 0.616 | 0.375 | 0.787 |
| 4.10 | 0.370 | 0.647 | 0.389 | 0.624 |
| 4.77 | 0.313 | 0.682 | 0.400 | 0.319 |
| 5.44 | 0.277 | 0.703 | 0.403 | 0.191 |

Hop 14 takes the ion from the site of atom 9 in cell [0 0 0] to that of atom 7. At the highest image its neighbours are C at 2.11, C at 2.32, Li at 2.67, C at 2.71, In at 2.86, Li at 2.90 Å. The tries that converged had saddles at 0.582, 0.581 and 0.588 eV.

| Path (Å) | x | y | z | Energy (eV) |
| --- | --- | --- | --- | --- |
| 0.00 | 0.307 | 0.679 | 0.255 | 0.001 |
| 0.52 | 0.338 | 0.655 | 0.258 | 0.054 |
| 1.04 | 0.387 | 0.628 | 0.264 | 0.226 |
| 1.55 | 0.449 | 0.610 | 0.268 | 0.471 |
| 2.06 | 0.515 | 0.599 | 0.269 | 0.581 |
| 2.72 | 0.605 | 0.595 | 0.261 | 0.481 |
| 3.38 | 0.683 | 0.599 | 0.246 | 0.324 |
| 4.03 | 0.757 | 0.613 | 0.234 | 0.117 |
| 4.68 | 0.813 | 0.633 | 0.228 | 0.034 |

Hop 15 takes the ion from the site of atom 3 in cell [−1 0 0] to that of atom 2. At the highest image its neighbours are C at 2.09, Ga at 2.55, Li at 2.58, Cu at 2.71, In at 2.98, C at 3.17 Å. The tries that converged had saddles at 0.496, 0.468 and 0.503 eV.

| Path (Å) | x | y | z | Energy (eV) |
| --- | --- | --- | --- | --- |
| 0.00 | -0.377 | 0.834 | 0.168 | 0.232 |
| 0.49 | -0.332 | 0.845 | 0.173 | 0.249 |
| 0.98 | -0.297 | 0.853 | 0.177 | 0.338 |
| 1.48 | -0.254 | 0.864 | 0.183 | 0.423 |
| 1.99 | -0.204 | 0.877 | 0.191 | 0.468 |
| 2.81 | -0.104 | 0.910 | 0.209 | 0.312 |
| 3.63 | -0.008 | 0.938 | 0.221 | 0.100 |
| 4.46 | 0.072 | 0.964 | 0.201 | 0.080 |
| 5.29 | 0.149 | 0.994 | 0.184 | 0.026 |

Hop 16 takes the ion from the site of atom 3 in cell [0 0 0] to that of atom 2. At the highest image its neighbours are C at 2.15, C at 2.74, Ga at 2.75, Li at 2.79, In at 2.98, Li at 3.18 Å. The tries that converged had saddles at 0.336, 0.336 and 0.340 eV.

| Path (Å) | x | y | z | Energy (eV) |
| --- | --- | --- | --- | --- |
| 0.00 | 0.619 | 0.843 | 0.171 | 0.230 |
| 0.61 | 0.582 | 0.870 | 0.183 | 0.273 |
| 1.22 | 0.548 | 0.900 | 0.198 | 0.336 |
| 1.85 | 0.510 | 0.931 | 0.216 | 0.208 |
| 2.49 | 0.455 | 0.950 | 0.228 | 0.011 |
| 3.12 | 0.377 | 0.954 | 0.218 | 0.055 |
| 3.74 | 0.301 | 0.972 | 0.202 | 0.126 |
| 4.35 | 0.223 | 0.989 | 0.190 | 0.072 |
| 4.95 | 0.154 | 0.997 | 0.183 | 0.026 |

Hop 17 takes the ion from the site of atom 9 in cell [0 0 0] to that of atom 8. At the highest image its neighbours are C at 2.25, C at 2.25, C at 2.33, Li at 2.39, C at 2.61, C at 2.62 Å. The tries that converged had saddles at 0.555, 0.557 and 0.557 eV.

| Path (Å) | x | y | z | Energy (eV) |
| --- | --- | --- | --- | --- |
| 0.00 | 0.303 | 0.675 | 0.256 | 0.190 |
| 0.56 | 0.335 | 0.647 | 0.263 | 0.242 |
| 1.11 | 0.376 | 0.618 | 0.280 | 0.392 |
| 1.66 | 0.414 | 0.595 | 0.302 | 0.527 |
| 2.20 | 0.448 | 0.581 | 0.327 | 0.555 |
| 2.97 | 0.546 | 0.578 | 0.344 | 0.474 |
| 3.74 | 0.646 | 0.598 | 0.360 | 0.313 |
| 4.49 | 0.739 | 0.632 | 0.376 | 0.159 |
| 5.25 | 0.803 | 0.658 | 0.384 | 0.035 |

Hop 18 takes the ion from the site of atom 9 in cell [0 0 0] to that of atom 2. At the highest image its neighbours are C at 2.22, C at 2.35, C at 2.42, Li at 2.57, In at 2.87, Li at 3.00 Å. The tries that converged had saddles at 0.443, 0.442 and 0.440 eV.

| Path (Å) | x | y | z | Energy (eV) |
| --- | --- | --- | --- | --- |
| 0.00 | 0.307 | 0.669 | 0.255 | 0.242 |
| 0.81 | 0.282 | 0.717 | 0.261 | 0.333 |
| 1.61 | 0.265 | 0.766 | 0.267 | 0.440 |
| 2.31 | 0.280 | 0.834 | 0.265 | 0.320 |
| 3.01 | 0.316 | 0.881 | 0.253 | 0.172 |
| 3.70 | 0.310 | 0.916 | 0.235 | 0.178 |
| 4.38 | 0.246 | 0.945 | 0.214 | 0.236 |
| 5.04 | 0.183 | 0.975 | 0.195 | 0.110 |
| 5.71 | 0.145 | 0.999 | 0.182 | 0.035 |

Hop 19 takes the ion from the site of atom 9 in cell [0 −1 0] to that of atom 4. At the highest image its neighbours are C at 2.14, C at 2.37, C at 2.62, Li at 2.63, C at 2.77, Li at 2.80 Å. The tries that converged had saddles at 0.636, 0.636 and 0.646 eV.

| Path (Å) | x | y | z | Energy (eV) |
| --- | --- | --- | --- | --- |
| 0.00 | 0.306 | -0.332 | 0.255 | 0.375 |
| 0.61 | 0.287 | -0.295 | 0.262 | 0.404 |
| 1.22 | 0.272 | -0.244 | 0.271 | 0.532 |
| 1.82 | 0.283 | -0.185 | 0.276 | 0.636 |
| 2.56 | 0.332 | -0.122 | 0.282 | 0.578 |
| 3.30 | 0.352 | -0.087 | 0.315 | 0.561 |
| 4.03 | 0.376 | -0.051 | 0.348 | 0.351 |
| 4.75 | 0.428 | -0.011 | 0.371 | 0.148 |
| 5.48 | 0.465 | 0.012 | 0.386 | 0.035 |

Hop 20 takes the ion from the site of atom 8 in cell [−1 0 0] to that of atom 5. At the highest image its neighbours are C at 2.10, C at 2.14, C at 2.21, C at 2.22, Li at 2.26, Na at 2.28 Å.

| Path (Å) | x | y | z | Energy (eV) |
| --- | --- | --- | --- | --- |
| 0.00 | -0.210 | 0.654 | 0.384 | 0.193 |
| 0.81 | -0.180 | 0.638 | 0.388 | 0.292 |
| 1.62 | -0.122 | 0.608 | 0.402 | 0.696 |
| 2.44 | -0.043 | 0.574 | 0.414 | 1.321 |
| 3.26 | 0.046 | 0.543 | 0.419 | 1.575 |
| 4.03 | 0.064 | 0.480 | 0.417 | 1.353 |
| 4.81 | 0.091 | 0.422 | 0.408 | 0.756 |
| 5.60 | 0.133 | 0.383 | 0.398 | 0.324 |
| 6.38 | 0.171 | 0.369 | 0.396 | 0.189 |

Hop 21 takes the ion from the site of atom 9 in cell [0 0 0] to that of atom 5. At the highest image its neighbours are C at 2.21, Li at 2.32, C at 2.35, C at 2.36, C at 2.49, C at 2.71 Å. The tries that converged had saddles at 0.632, 0.626 and 0.631 eV.

| Path (Å) | x | y | z | Energy (eV) |
| --- | --- | --- | --- | --- |
| 0.00 | 0.295 | 0.671 | 0.254 | 0.193 |
| 0.56 | 0.321 | 0.642 | 0.260 | 0.248 |
| 1.11 | 0.356 | 0.610 | 0.276 | 0.420 |
| 1.65 | 0.387 | 0.584 | 0.297 | 0.586 |
| 2.18 | 0.407 | 0.562 | 0.321 | 0.626 |
| 3.05 | 0.383 | 0.500 | 0.345 | 0.531 |
| 3.92 | 0.320 | 0.451 | 0.367 | 0.337 |
| 4.78 | 0.241 | 0.411 | 0.386 | 0.183 |
| 5.63 | 0.160 | 0.374 | 0.398 | 0.036 |

Hop 23 takes the ion from the site of atom 7 in cell [−1 0 0] to that of atom 2. At the highest image its neighbours are C at 2.15, C at 2.32, Li at 2.70, Li at 2.74, Li at 2.84, In at 2.85 Å. The tries that converged had saddles at 0.694, 0.691 and 0.694 eV.

| Path (Å) | x | y | z | Energy (eV) |
| --- | --- | --- | --- | --- |
| 0.00 | -0.194 | 0.621 | 0.226 | 0.218 |
| 0.86 | -0.155 | 0.655 | 0.232 | 0.338 |
| 1.73 | -0.100 | 0.701 | 0.243 | 0.557 |
| 2.59 | -0.026 | 0.772 | 0.257 | 0.691 |
| 3.33 | 0.011 | 0.843 | 0.254 | 0.537 |
| 4.06 | 0.009 | 0.904 | 0.237 | 0.295 |
| 4.80 | 0.045 | 0.946 | 0.216 | 0.215 |
| 5.54 | 0.109 | 0.976 | 0.195 | 0.079 |
| 6.28 | 0.164 | 1.002 | 0.180 | 0.000 |

Hop 24 takes the ion from the site of atom 7 in cell [−1 0 0] to that of atom 6. At the highest image its neighbours are C at 2.14, C at 2.25, Li at 2.48, C at 2.54, Li at 2.68, C at 2.82 Å. The tries that converged had saddles at 0.768, 0.770 and 0.769 eV.

| Path (Å) | x | y | z | Energy (eV) |
| --- | --- | --- | --- | --- |
| 0.00 | -0.201 | 0.618 | 0.227 | 0.248 |
| 0.66 | -0.157 | 0.645 | 0.236 | 0.321 |
| 1.33 | -0.092 | 0.685 | 0.252 | 0.504 |
| 2.01 | -0.029 | 0.727 | 0.274 | 0.686 |
| 2.69 | 0.022 | 0.756 | 0.303 | 0.768 |
| 3.51 | 0.123 | 0.772 | 0.330 | 0.705 |
| 4.34 | 0.204 | 0.757 | 0.357 | 0.454 |
| 5.17 | 0.254 | 0.720 | 0.384 | 0.167 |
| 6.01 | 0.293 | 0.694 | 0.402 | 0.000 |

Hop 25 takes the ion from the site of atom 7 in cell [0 0 0] to that of atom 1. At the highest image its neighbours are C at 2.15, Li at 2.33, C at 2.42, C at 2.57, C at 2.66, Li at 2.76 Å. The tries that converged had saddles at 1.045, 1.045 and 1.042 eV.

| Path (Å) | x | y | z | Energy (eV) |
| --- | --- | --- | --- | --- |
| 0.00 | 0.811 | 0.625 | 0.227 | 0.115 |
| 0.86 | 0.776 | 0.604 | 0.231 | 0.256 |
| 1.71 | 0.700 | 0.573 | 0.244 | 0.513 |
| 2.58 | 0.615 | 0.551 | 0.269 | 0.853 |
| 3.44 | 0.561 | 0.533 | 0.307 | 1.042 |
| 4.49 | 0.533 | 0.467 | 0.341 | 0.811 |
| 5.54 | 0.566 | 0.414 | 0.371 | 0.512 |
| 6.58 | 0.618 | 0.370 | 0.390 | 0.155 |
| 7.62 | 0.658 | 0.342 | 0.395 | 0.001 |

Hop 27 takes the ion from the site of atom 9 in cell [1 0 0] to that of atom 8. At the highest image its neighbours are C at 2.20, Li at 2.31, C at 2.40, C at 2.53, C at 2.53, Li at 2.74 Å. The tries that converged had saddles at 0.761, 0.764 and 0.755 eV.

| Path (Å) | x | y | z | Energy (eV) |
| --- | --- | --- | --- | --- |
| 0.00 | 1.306 | 0.661 | 0.254 | 0.191 |
| 0.82 | 1.280 | 0.684 | 0.260 | 0.226 |
| 1.64 | 1.231 | 0.727 | 0.274 | 0.429 |
| 2.46 | 1.175 | 0.764 | 0.295 | 0.670 |
| 3.31 | 1.116 | 0.779 | 0.326 | 0.755 |
| 4.24 | 1.011 | 0.757 | 0.346 | 0.645 |
| 5.19 | 0.922 | 0.717 | 0.364 | 0.485 |
| 6.13 | 0.835 | 0.667 | 0.378 | 0.198 |
| 7.08 | 0.796 | 0.656 | 0.386 | 0.035 |

A hop's forward barrier is its saddle less its start, and its backward one the saddle less its end. The last column is the furthest that any other atom ends from where it began, which is large when the hop rearranges its surroundings.

| Hop | Length (Å) | Start (eV) | Saddle (eV) | End (eV) | Forward (eV) | Back (eV) | Steps | Others move (Å) |
| --- | --- | --- | --- | --- | --- | --- | --- | --- |
| 1 | 2.61 | 0.247 | 0.247 | 0.035 | 0.000 | 0.212 | 103 | 0.79 |
| 2 | 2.69 | 0.025 | 0.079 | 0.001 | 0.055 | 0.078 | 74 | 0.45 |
| 3 | 2.81 | 0.002 | 0.208 | 0.190 | 0.207 | 0.018 | 115 | 0.62 |
| 4 | 2.87 | 0.126 | 0.642 | 0.191 | 0.516 | 0.450 | 205 | 2.24 |
| 5 | 2.90 | 0.026 | 0.172 | 0.035 | 0.147 | 0.137 | 83 | 0.36 |
| 6 | 2.93 | 0.374 | 0.815 | 0.248 | 0.441 | 0.567 | 137 | 0.97 |
| 7 | 2.97 | 0.194 | 0.667 | 0.248 | 0.474 | 0.419 | 171 | 0.83 |
| 8 | 3.08 | 0.000 | 0.388 | 0.035 | 0.387 | 0.352 | 148 | 0.54 |
| 9 | 3.09 | 0.247 | 0.680 | 0.191 | 0.433 | 0.489 | 193 | 0.87 |
| 10 | 3.13 | 0.130 | 0.818 | 0.194 | 0.688 | 0.624 | 138 | 2.25 |
| 11 | 3.14 | 0.134 | 1.098 | 0.378 | 0.964 | 0.719 | 150 | 2.21 |
| 12 | 3.22 | 0.144 | 0.924 | 0.193 | 0.780 | 0.731 | 255 | 2.17 |
| 13 | 3.31 | 0.247 | 0.865 | 0.191 | 0.618 | 0.674 | 164 | 0.91 |
| 14 | 3.35 | 0.001 | 0.581 | 0.034 | 0.580 | 0.547 | 117 | 0.90 |
| 15 | 3.40 | 0.232 | 0.468 | 0.026 | 0.235 | 0.441 | 248 | 0.95 |
| 16 | 3.57 | 0.230 | 0.336 | 0.026 | 0.106 | 0.310 | 103 | 0.96 |
| 17 | 3.65 | 0.190 | 0.555 | 0.035 | 0.365 | 0.520 | 131 | 0.66 |
| 18 | 3.65 | 0.242 | 0.440 | 0.035 | 0.198 | 0.405 | 168 | 0.94 |
| 19 | 3.78 | 0.375 | 0.636 | 0.035 | 0.261 | 0.602 | 170 | 0.50 |
| 20 | 3.85 | 0.193 | 1.575 | 0.189 | 1.382 | 1.386 | 138 | 0.89 |
| 21 | 3.85 | 0.193 | 0.626 | 0.036 | 0.434 | 0.591 | 139 | 0.85 |
| 22 | 3.86 | did not converge |  |  |  |  |  |  |
| 23 | 3.89 | 0.218 | 0.691 | 0.000 | 0.473 | 0.690 | 251 | 0.98 |
| 24 | 4.01 | 0.248 | 0.768 | 0.000 | 0.519 | 0.768 | 129 | 0.92 |
| 25 | 4.11 | 0.115 | 1.042 | 0.001 | 0.926 | 1.041 | 278 | 2.25 |
| 26 | 4.19 | did not converge |  |  |  |  |  |  |
| 27 | 4.19 | 0.191 | 0.755 | 0.035 | 0.564 | 0.720 | 256 | 0.71 |

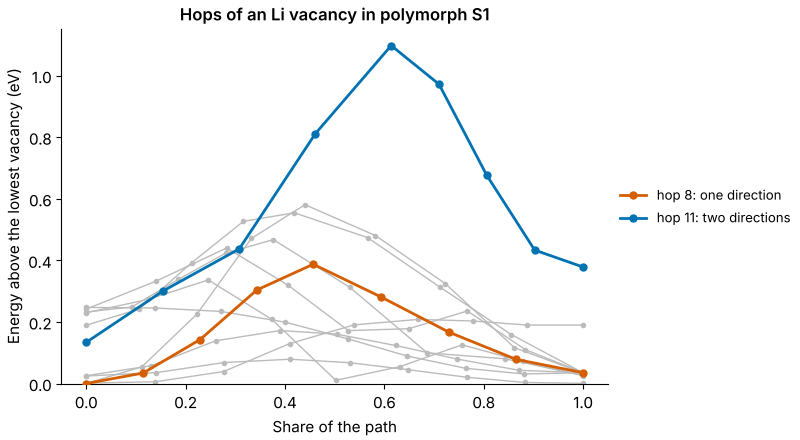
The energy along the ten lowest hops of an Li vacancy in polymorph S1, and 1 more that opens a way across, with a point for each image of the band. The coloured ones are those that first open a way across the crystal.

The ends also give a vacancy's energy on each kind of site. Where the lowest and highest differ, the vacancy can relax in more than one way.

| Atoms | Lowest end (eV) | Highest end (eV) |
| --- | --- | --- |
| 7 | 0.000 | 0.002 |
| 3 | 0.025 | 0.026 |
| 9 | 0.034 | 0.036 |
| 1 | 0.115 | 0.144 |
| 8 | 0.189 | 0.191 |
| 5 | 0.193 | 0.194 |
| 2 | 0.218 | 0.242 |
| 6 | 0.247 | 0.248 |
| 4 | 0.374 | 0.378 |

An easy hop may only rattle a vacancy between two sites. So the hops and their copies under the symmetry were added in order of their saddles, until they joined a site to its own image in another cell. That saddle, measured from the lowest vacancy, is the barrier to crossing the crystal.

| Crosses | Barrier (eV) | Set by hop |
| --- | --- | --- |
| along [1 0 0] | 0.388 | 8 |
| within the (0 0 1) planes | 1.098 | 11 |

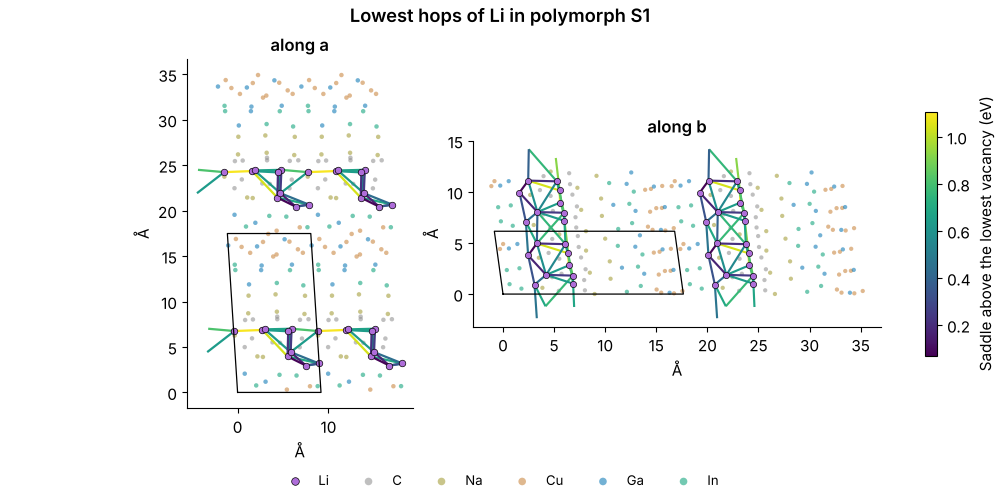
The Li sites of polymorph S1 (outlined) and the hops between them whose saddles lie at most 1.10 eV above the lowest vacancy, drawn as straight lines and coloured by that height. They cross the crystal within the (0 0 1) planes. The black outline is the smallest cell (a, b, c = 6.33, 9.36, 17.66 Å; α, β, γ = 92°, 97°, 101°), whose axes needn't be the conventional cell's. Hops that overlap in projection may lie at different depths.

A vacancy's strain and charge reach its images, so the limiting hops were found again in 3×2×2 cells (720 sites, 18.3 Å wide). The largest of the changes in a hop's forward barrier, its backward barrier and its saddle's height above the band's lowest point is taken as the error, or 0.01 eV if it's less.

| Hop | The band's energies in the larger box (eV) | Forward and back there (eV) | In the first box (eV) |
| --- | --- | --- | --- |
| 8 | 0.000, 0.063, 0.249, 0.387, 0.310, 0.206, 0.130, 0.065, 0.036 | 0.387, 0.350 | 0.387, 0.352 |
| 11 | 0.000, 0.131, 0.273, 0.430, 0.785, 0.991, 0.787, 0.413, 0.265 | 0.991, 0.726 | 0.964, 0.719 |

An Li vacancy crosses the crystal along [1 0 0] over 0.39 ± 0.01 eV and within the (0 0 1) planes over 1.10 ± 0.03 eV. The error is the change in the limiting hop's own barrier in a larger box,
  though a way in more directions may need an earlier row's hop too, and share its error. It leaves out any change in that hop's height above the lowest vacancy, and the potential's own error. No chain of the hops tried crosses it in the third direction. Of the 27 bands, 2 did not converge and are left out, so an easier way may exist.

With no vacancies put in, no diffusion of Li through the framework was resolved in 40 ps at up to 800 K.

### Hops of an Na vacancy

Taking out one Na ion leaves a cell of charge -1, by the nominal charges, and that was given to the potential. The box was 2×2×1 cells, with 240 sites and a width of 12.3 Å. All energies are differences at one charge. In P1 the cell's 9 Na sites are of 9 kinds, with 57 distinct hops of up to 6.5 Å. The shortest, and any others needed to join the sites, were calculated, 27 in all. A longer hop, or a way through another element's sites, can be easier, so the barriers below are upper bounds in that respect.

For each hop both ends were relaxed, and a band of seven images between them was relaxed with its highest image climbing to the saddle, until no nudged force was over 0.03 eV/Å. Each band follows, with the moving ion's fractional coordinates. Energies are measured from the lowest point of all the bands, which is the vacancy's lowest form and can lie between two sites. A band can settle on a ridge or fail to converge, so those that failed, and those within 0.25 eV of the highest crossing, were tried twice more from other starts. The lowest is kept.

Hop 1 takes the ion from the site of atom 25 in cell [0 0 0] to that of atom 24. At the highest image its neighbours are C at 2.42, C at 2.50, In at 2.98, Li at 3.11, Li at 3.28, Li at 3.29 Å. The tries that converged had saddles at 0.228, 0.225 and 0.225 eV.

| Path (Å) | x | y | z | Energy (eV) |
| --- | --- | --- | --- | --- |
| 0.00 | 0.536 | 0.281 | 0.225 | 0.001 |
| 0.33 | 0.509 | 0.295 | 0.225 | 0.013 |
| 0.66 | 0.472 | 0.305 | 0.224 | 0.066 |
| 0.98 | 0.429 | 0.313 | 0.224 | 0.141 |
| 1.29 | 0.385 | 0.320 | 0.224 | 0.202 |
| 1.61 | 0.340 | 0.325 | 0.224 | 0.225 |
| 2.08 | 0.272 | 0.332 | 0.226 | 0.171 |
| 2.55 | 0.206 | 0.334 | 0.227 | 0.078 |
| 3.01 | 0.150 | 0.332 | 0.227 | 0.038 |

Hop 2 takes the ion from the site of atom 25 in cell [−1 0 0] to that of atom 24. At the highest image its neighbours are C at 2.41, Ga at 2.82, C at 2.91, Li at 3.13, Li at 3.19, C at 3.24 Å. The tries that converged had saddles at 0.233, 0.230 and 0.230 eV.

| Path (Å) | x | y | z | Energy (eV) |
| --- | --- | --- | --- | --- |
| 0.00 | -0.383 | 0.268 | 0.233 | 0.000 |
| 0.41 | -0.347 | 0.260 | 0.239 | 0.017 |
| 0.83 | -0.296 | 0.256 | 0.244 | 0.085 |
| 1.24 | -0.234 | 0.258 | 0.247 | 0.184 |
| 1.65 | -0.171 | 0.264 | 0.248 | 0.230 |
| 2.08 | -0.105 | 0.273 | 0.246 | 0.193 |
| 2.52 | -0.044 | 0.287 | 0.241 | 0.124 |
| 2.96 | 0.008 | 0.306 | 0.233 | 0.063 |
| 3.40 | 0.053 | 0.323 | 0.227 | 0.038 |

Hop 3 takes the ion from the site of atom 29 in cell [0 1 0] to that of atom 23. At the highest image its neighbours are C at 2.48, C at 2.48, C at 2.58, C at 2.62, C at 2.72, Li at 2.84 Å. The tries that converged had saddles at 0.528, 0.528 and 0.531 eV.

| Path (Å) | x | y | z | Energy (eV) |
| --- | --- | --- | --- | --- |
| 0.00 | 0.944 | 1.005 | 0.372 | 0.210 |
| 0.31 | 0.945 | 1.003 | 0.376 | 0.203 |
| 0.62 | 0.939 | 1.000 | 0.384 | 0.217 |
| 0.93 | 0.927 | 0.993 | 0.396 | 0.265 |
| 1.22 | 0.911 | 0.985 | 0.408 | 0.338 |
| 1.50 | 0.895 | 0.976 | 0.421 | 0.412 |
| 1.78 | 0.879 | 0.968 | 0.433 | 0.471 |
| 2.06 | 0.863 | 0.959 | 0.446 | 0.508 |
| 2.33 | 0.846 | 0.949 | 0.458 | 0.528 |

Hop 4 takes the ion from the site of atom 29 in cell [−1 0 0] to that of atom 28. At the highest image its neighbours are C at 2.45, C at 2.49, C at 2.59, Li at 2.79, Li at 2.80, C at 2.87 Å. The tries that converged had saddles at 0.617, 0.612 and 0.611 eV.

| Path (Å) | x | y | z | Energy (eV) |
| --- | --- | --- | --- | --- |
| 0.00 | -0.030 | 0.011 | 0.369 | 0.156 |
| 0.55 | -0.008 | 0.024 | 0.382 | 0.189 |
| 1.10 | 0.033 | 0.047 | 0.403 | 0.308 |
| 1.67 | 0.084 | 0.072 | 0.426 | 0.461 |
| 2.24 | 0.140 | 0.099 | 0.451 | 0.571 |
| 2.82 | 0.199 | 0.128 | 0.473 | 0.611 |
| 3.45 | 0.263 | 0.157 | 0.486 | 0.596 |
| 4.07 | 0.309 | 0.173 | 0.492 | 0.560 |
| 4.71 | 0.339 | 0.180 | 0.495 | 0.528 |

Hop 5 takes the ion from the site of atom 30 in cell [0 −1 0] to that of atom 28. At the highest image its neighbours are C at 2.37, C at 2.82, Ga at 2.92, C at 3.01, Na at 3.26, C at 3.35 Å. The tries that converged had saddles at 0.390, 0.389 and 0.450 eV.

| Path (Å) | x | y | z | Energy (eV) |
| --- | --- | --- | --- | --- |
| 0.00 | 0.253 | -0.096 | 0.604 | 0.156 |
| 0.51 | 0.254 | -0.065 | 0.595 | 0.186 |
| 1.01 | 0.242 | -0.027 | 0.582 | 0.275 |
| 1.52 | 0.225 | 0.011 | 0.567 | 0.365 |
| 2.03 | 0.211 | 0.049 | 0.551 | 0.389 |
| 2.50 | 0.227 | 0.085 | 0.536 | 0.375 |
| 2.97 | 0.263 | 0.115 | 0.524 | 0.351 |
| 3.44 | 0.301 | 0.140 | 0.512 | 0.319 |
| 3.89 | 0.328 | 0.160 | 0.504 | 0.309 |

Hop 6 takes the ion from the site of atom 26 in cell [0 0 0] to that of atom 22. At the highest image its neighbours are C at 2.36, In at 3.00, C at 3.01, Li at 3.03, Na at 3.26, C at 3.30 Å. The tries that converged had saddles at 0.554, 0.546 and 0.557 eV.

| Path (Å) | x | y | z | Energy (eV) |
| --- | --- | --- | --- | --- |
| 0.00 | 0.024 | 0.533 | 0.511 | 0.341 |
| 0.72 | 0.069 | 0.522 | 0.520 | 0.363 |
| 1.43 | 0.143 | 0.499 | 0.540 | 0.484 |
| 2.14 | 0.228 | 0.485 | 0.564 | 0.546 |
| 2.65 | 0.297 | 0.502 | 0.578 | 0.497 |
| 3.17 | 0.370 | 0.518 | 0.592 | 0.377 |
| 3.70 | 0.444 | 0.528 | 0.602 | 0.270 |
| 4.26 | 0.502 | 0.530 | 0.609 | 0.254 |
| 4.82 | 0.499 | 0.530 | 0.608 | 0.289 |

Hop 7 takes the ion from the site of atom 27 in cell [−1 0 0] to that of atom 26. At the highest image its neighbours are C at 2.43, C at 2.60, C at 2.81, Li at 2.96, In at 3.05, Li at 3.29 Å. The tries that converged had saddles at 0.431, 0.426 and 0.432 eV.

| Path (Å) | x | y | z | Energy (eV) |
| --- | --- | --- | --- | --- |
| 0.00 | -0.111 | 0.220 | 0.604 | 0.290 |
| 0.62 | -0.114 | 0.220 | 0.604 | 0.250 |
| 1.24 | -0.119 | 0.252 | 0.594 | 0.280 |
| 1.87 | -0.133 | 0.290 | 0.579 | 0.390 |
| 2.51 | -0.150 | 0.330 | 0.561 | 0.408 |
| 3.16 | -0.109 | 0.376 | 0.545 | 0.426 |
| 3.83 | -0.056 | 0.422 | 0.530 | 0.389 |
| 4.51 | -0.019 | 0.469 | 0.516 | 0.308 |
| 5.19 | -0.007 | 0.508 | 0.510 | 0.294 |

Hop 8 takes the ion from the site of atom 30 in cell [0 0 0] to that of atom 26. At the highest image its neighbours are C at 2.39, C at 2.56, C at 2.86, Li at 2.95, In at 3.01, Li at 3.22 Å. The tries that converged had saddles at 0.374, 0.375 and 0.374 eV.

| Path (Å) | x | y | z | Energy (eV) |
| --- | --- | --- | --- | --- |
| 0.00 | 0.232 | 0.868 | 0.604 | 0.291 |
| 0.70 | 0.222 | 0.860 | 0.602 | 0.252 |
| 1.39 | 0.218 | 0.813 | 0.588 | 0.268 |
| 2.07 | 0.229 | 0.764 | 0.571 | 0.312 |
| 2.74 | 0.180 | 0.713 | 0.557 | 0.338 |
| 3.39 | 0.115 | 0.662 | 0.541 | 0.374 |
| 3.86 | 0.068 | 0.626 | 0.529 | 0.355 |
| 4.34 | 0.030 | 0.590 | 0.518 | 0.315 |
| 4.81 | 0.014 | 0.559 | 0.512 | 0.310 |

Hop 9 takes the ion from the site of atom 27 in cell [0 1 0] to that of atom 23. At the highest image its neighbours are C at 2.41, C at 2.61, In at 3.00, C at 3.13, C at 3.18, Na at 3.30 Å. The tries that converged had saddles at 0.450, 0.453 and 0.451 eV.

| Path (Å) | x | y | z | Energy (eV) |
| --- | --- | --- | --- | --- |
| 0.00 | 0.871 | 1.194 | 0.604 | 0.210 |
| 0.41 | 0.866 | 1.173 | 0.598 | 0.218 |
| 0.81 | 0.868 | 1.144 | 0.588 | 0.276 |
| 1.21 | 0.873 | 1.114 | 0.576 | 0.359 |
| 1.60 | 0.879 | 1.083 | 0.564 | 0.429 |
| 2.00 | 0.883 | 1.052 | 0.551 | 0.450 |
| 2.73 | 0.844 | 0.991 | 0.526 | 0.403 |
| 3.46 | 0.773 | 0.938 | 0.507 | 0.334 |
| 4.19 | 0.709 | 0.891 | 0.495 | 0.294 |

Hop 10 takes the ion from the site of atom 28 in cell [0 0 0] to that of atom 22. At the highest image its neighbours are C at 2.41, C at 2.59, Ga at 2.81, Li at 2.99, C at 3.27, Li at 3.39 Å. The tries that converged had saddles at 0.512, 0.513 and 0.509 eV.

| Path (Å) | x | y | z | Energy (eV) |
| --- | --- | --- | --- | --- |
| 0.00 | 0.351 | 0.212 | 0.500 | 0.340 |
| 0.48 | 0.369 | 0.255 | 0.507 | 0.353 |
| 0.95 | 0.380 | 0.291 | 0.521 | 0.403 |
| 1.43 | 0.393 | 0.327 | 0.537 | 0.472 |
| 1.90 | 0.417 | 0.365 | 0.555 | 0.509 |
| 2.40 | 0.448 | 0.405 | 0.572 | 0.455 |
| 2.89 | 0.477 | 0.446 | 0.589 | 0.323 |
| 3.39 | 0.498 | 0.487 | 0.604 | 0.201 |
| 3.89 | 0.513 | 0.519 | 0.614 | 0.156 |

Hop 11 takes the ion from the site of atom 28 in cell [0 0 0] to that of atom 27. At the highest image its neighbours are C at 2.41, C at 2.86, Ga at 2.92, Li at 3.14, Li at 3.22, C at 3.34 Å. The tries that converged had saddles at 0.407, 0.408 and 0.407 eV.

| Path (Å) | x | y | z | Energy (eV) |
| --- | --- | --- | --- | --- |
| 0.00 | 0.386 | 0.188 | 0.500 | 0.292 |
| 0.45 | 0.430 | 0.182 | 0.507 | 0.296 |
| 0.90 | 0.480 | 0.178 | 0.519 | 0.330 |
| 1.34 | 0.537 | 0.185 | 0.532 | 0.383 |
| 1.77 | 0.596 | 0.196 | 0.546 | 0.407 |
| 2.28 | 0.663 | 0.201 | 0.563 | 0.367 |
| 2.79 | 0.728 | 0.202 | 0.579 | 0.274 |
| 3.30 | 0.791 | 0.203 | 0.593 | 0.189 |
| 3.80 | 0.851 | 0.204 | 0.603 | 0.157 |

Hop 12 takes the ion from the site of atom 30 in cell [0 0 0] to that of atom 23. At the highest image its neighbours are C at 2.41, C at 2.69, Li at 2.83, C at 2.86, In at 2.97, Li at 3.22 Å. The tries that converged had saddles at 0.469, 0.467 and 0.469 eV.

| Path (Å) | x | y | z | Energy (eV) |
| --- | --- | --- | --- | --- |
| 0.00 | 0.257 | 0.883 | 0.605 | 0.208 |
| 0.57 | 0.300 | 0.874 | 0.595 | 0.241 |
| 1.15 | 0.345 | 0.853 | 0.579 | 0.338 |
| 1.74 | 0.396 | 0.835 | 0.559 | 0.419 |
| 2.34 | 0.460 | 0.841 | 0.540 | 0.467 |
| 2.82 | 0.513 | 0.852 | 0.525 | 0.443 |
| 3.31 | 0.566 | 0.863 | 0.510 | 0.374 |
| 3.82 | 0.616 | 0.865 | 0.500 | 0.321 |
| 4.32 | 0.662 | 0.862 | 0.495 | 0.310 |

Hop 13 takes the ion from the site of atom 28 in cell [1 0 0] to that of atom 27. At the highest image its neighbours are C at 2.41, C at 2.73, C at 2.88, Ga at 2.98, Na at 3.16, C at 3.40 Å. The tries that converged had saddles at 0.392, 0.394 and 0.392 eV.

| Path (Å) | x | y | z | Energy (eV) |
| --- | --- | --- | --- | --- |
| 0.00 | 1.302 | 0.189 | 0.500 | 0.293 |
| 0.47 | 1.255 | 0.181 | 0.510 | 0.308 |
| 0.93 | 1.204 | 0.166 | 0.522 | 0.350 |
| 1.41 | 1.151 | 0.150 | 0.535 | 0.378 |
| 1.90 | 1.098 | 0.143 | 0.549 | 0.392 |
| 2.43 | 1.052 | 0.162 | 0.567 | 0.372 |
| 2.97 | 1.005 | 0.182 | 0.582 | 0.283 |
| 3.51 | 0.957 | 0.198 | 0.596 | 0.194 |
| 4.05 | 0.907 | 0.207 | 0.605 | 0.157 |

Hop 14 takes the ion from the site of atom 30 in cell [1 0 0] to that of atom 23. At the highest image its neighbours are C at 2.40, C at 2.53, In at 2.95, C at 3.20, Na at 3.24, Na at 3.31 Å. The tries that converged had saddles at 0.585, 0.582 and 0.585 eV.

| Path (Å) | x | y | z | Energy (eV) |
| --- | --- | --- | --- | --- |
| 0.00 | 1.236 | 0.881 | 0.606 | 0.209 |
| 0.57 | 1.186 | 0.880 | 0.601 | 0.236 |
| 1.14 | 1.120 | 0.892 | 0.588 | 0.365 |
| 1.70 | 1.055 | 0.908 | 0.572 | 0.518 |
| 2.26 | 0.992 | 0.924 | 0.553 | 0.582 |
| 2.85 | 0.918 | 0.926 | 0.532 | 0.523 |
| 3.45 | 0.841 | 0.906 | 0.515 | 0.431 |
| 4.04 | 0.768 | 0.880 | 0.501 | 0.340 |
| 4.62 | 0.713 | 0.864 | 0.494 | 0.311 |

Hop 15 takes the ion from the site of atom 26 in cell [1 0 0] to that of atom 22. At the highest image its neighbours are C at 2.39, C at 2.72, C at 2.92, In at 3.02, Li at 3.06, Na at 3.25 Å. The tries that converged had saddles at 0.565, 0.541 and 0.542 eV.

| Path (Å) | x | y | z | Energy (eV) |
| --- | --- | --- | --- | --- |
| 0.00 | 0.991 | 0.535 | 0.508 | 0.341 |
| 0.68 | 0.975 | 0.533 | 0.509 | 0.352 |
| 1.35 | 0.921 | 0.541 | 0.519 | 0.442 |
| 2.02 | 0.864 | 0.566 | 0.534 | 0.524 |
| 2.70 | 0.801 | 0.580 | 0.553 | 0.541 |
| 3.40 | 0.726 | 0.560 | 0.574 | 0.495 |
| 4.09 | 0.648 | 0.544 | 0.595 | 0.351 |
| 4.79 | 0.573 | 0.536 | 0.610 | 0.259 |
| 5.49 | 0.523 | 0.530 | 0.616 | 0.242 |

Hop 16 takes the ion from the site of atom 23 in cell [0 0 0] to that of atom 22. At the highest image its neighbours are C at 2.42, C at 2.46, In at 2.88, Na at 3.18, C at 3.24, Li at 3.27 Å. The tries that converged had saddles at 0.628, 0.625 and 0.627 eV.

| Path (Å) | x | y | z | Energy (eV) |
| --- | --- | --- | --- | --- |
| 0.00 | 0.684 | 0.839 | 0.494 | 0.341 |
| 0.77 | 0.680 | 0.788 | 0.508 | 0.385 |
| 1.53 | 0.690 | 0.739 | 0.533 | 0.522 |
| 2.30 | 0.664 | 0.686 | 0.560 | 0.625 |
| 2.75 | 0.634 | 0.656 | 0.575 | 0.581 |
| 3.20 | 0.604 | 0.624 | 0.589 | 0.461 |
| 3.66 | 0.574 | 0.590 | 0.601 | 0.325 |
| 4.13 | 0.546 | 0.556 | 0.610 | 0.229 |
| 4.61 | 0.524 | 0.533 | 0.616 | 0.209 |

Hop 17 takes the ion from the site of atom 26 in cell [1 0 0] to that of atom 23. At the highest image its neighbours are C at 2.41, C at 2.42, Li at 2.71, C at 2.87, In at 3.03, Na at 3.24 Å. The tries that converged had saddles at 0.476, 0.474 and 0.474 eV.

| Path (Å) | x | y | z | Energy (eV) |
| --- | --- | --- | --- | --- |
| 0.00 | 1.002 | 0.533 | 0.507 | 0.210 |
| 0.78 | 0.979 | 0.542 | 0.511 | 0.246 |
| 1.56 | 0.920 | 0.580 | 0.524 | 0.422 |
| 2.32 | 0.862 | 0.633 | 0.535 | 0.474 |
| 3.07 | 0.813 | 0.688 | 0.535 | 0.466 |
| 3.81 | 0.763 | 0.743 | 0.523 | 0.434 |
| 4.57 | 0.716 | 0.794 | 0.505 | 0.319 |
| 5.35 | 0.691 | 0.848 | 0.493 | 0.243 |
| 6.14 | 0.686 | 0.858 | 0.493 | 0.290 |

Hop 18 takes the ion from the site of atom 29 in cell [−1 0 0] to that of atom 24. At the highest image its neighbours are C at 2.43, C at 2.50, C at 2.51, Li at 2.76, C at 2.84, Ga at 2.92 Å.

| Path (Å) | x | y | z | Energy (eV) |
| --- | --- | --- | --- | --- |
| 0.00 | -0.046 | 0.008 | 0.358 | 0.000 |
| 0.69 | -0.066 | 0.034 | 0.343 | 0.074 |
| 1.40 | -0.091 | 0.076 | 0.325 | 0.220 |
| 2.11 | -0.086 | 0.135 | 0.311 | 0.409 |
| 2.83 | -0.054 | 0.192 | 0.292 | 0.610 |
| 3.54 | -0.007 | 0.239 | 0.268 | 0.733 |
| 4.08 | 0.034 | 0.273 | 0.250 | 0.680 |
| 4.63 | 0.074 | 0.304 | 0.236 | 0.578 |
| 5.17 | 0.098 | 0.323 | 0.228 | 0.531 |

Hop 19 takes the ion from the site of atom 30 in cell [0 0 0] to that of atom 22. At the highest image its neighbours are C at 2.40, Na at 2.95, In at 3.01, C at 3.09, In at 3.14, In at 3.16 Å.

| Path (Å) | x | y | z | Energy (eV) |
| --- | --- | --- | --- | --- |
| 0.00 | 0.250 | 0.878 | 0.609 | 0.341 |
| 0.54 | 0.267 | 0.839 | 0.600 | 0.395 |
| 1.09 | 0.290 | 0.796 | 0.589 | 0.496 |
| 1.64 | 0.319 | 0.752 | 0.580 | 0.550 |
| 2.19 | 0.355 | 0.710 | 0.582 | 0.640 |
| 2.75 | 0.395 | 0.668 | 0.590 | 0.711 |
| 3.38 | 0.440 | 0.620 | 0.600 | 0.602 |
| 4.01 | 0.481 | 0.572 | 0.610 | 0.393 |
| 4.65 | 0.517 | 0.535 | 0.617 | 0.309 |

Hop 20 takes the ion from the site of atom 28 in cell [0 1 0] to that of atom 23. At the highest image its neighbours are C at 2.39, C at 2.42, Li at 2.65, In at 3.04, Na at 3.07, Na at 3.08 Å. The tries that converged had saddles at 0.628, 0.623 and 0.634 eV.

| Path (Å) | x | y | z | Energy (eV) |
| --- | --- | --- | --- | --- |
| 0.00 | 0.341 | 1.192 | 0.497 | 0.209 |
| 0.80 | 0.386 | 1.169 | 0.507 | 0.275 |
| 1.60 | 0.446 | 1.128 | 0.524 | 0.454 |
| 2.39 | 0.509 | 1.073 | 0.537 | 0.568 |
| 3.20 | 0.566 | 1.012 | 0.535 | 0.623 |
| 3.82 | 0.602 | 0.964 | 0.523 | 0.573 |
| 4.46 | 0.635 | 0.919 | 0.509 | 0.390 |
| 5.11 | 0.668 | 0.882 | 0.497 | 0.212 |
| 5.76 | 0.690 | 0.860 | 0.493 | 0.156 |

Hop 21 takes the ion from the site of atom 30 in cell [1 −1 0] to that of atom 27. At the highest image its neighbours are C at 2.53, C at 2.71, Na at 2.96, Ga at 3.04, Na at 3.07, In at 3.08 Å.

| Path (Å) | x | y | z | Energy (eV) |
| --- | --- | --- | --- | --- |
| 0.00 | 1.244 | -0.115 | 0.609 | 0.293 |
| 0.70 | 1.199 | -0.079 | 0.601 | 0.385 |
| 1.39 | 1.145 | -0.035 | 0.588 | 0.597 |
| 2.08 | 1.091 | 0.010 | 0.574 | 0.698 |
| 2.70 | 1.041 | 0.052 | 0.564 | 0.660 |
| 3.32 | 1.002 | 0.097 | 0.575 | 0.650 |
| 3.94 | 0.965 | 0.140 | 0.589 | 0.524 |
| 4.56 | 0.926 | 0.179 | 0.601 | 0.365 |
| 5.17 | 0.884 | 0.205 | 0.610 | 0.311 |

Hop 22 takes the ion from the site of atom 27 in cell [0 0 0] to that of atom 22. At the highest image its neighbours are C at 2.56, C at 2.85, Na at 2.92, Ga at 2.93, Na at 2.98, In at 3.06 Å.

| Path (Å) | x | y | z | Energy (eV) |
| --- | --- | --- | --- | --- |
| 0.00 | 0.877 | 0.210 | 0.610 | 0.341 |
| 0.68 | 0.825 | 0.244 | 0.600 | 0.427 |
| 1.35 | 0.775 | 0.288 | 0.586 | 0.631 |
| 2.03 | 0.722 | 0.337 | 0.574 | 0.755 |
| 2.72 | 0.668 | 0.385 | 0.577 | 0.819 |
| 3.29 | 0.629 | 0.427 | 0.586 | 0.756 |
| 3.86 | 0.592 | 0.467 | 0.598 | 0.560 |
| 4.44 | 0.556 | 0.504 | 0.609 | 0.362 |
| 5.03 | 0.521 | 0.529 | 0.618 | 0.293 |

Hop 23 takes the ion from the site of atom 28 in cell [0 0 0] to that of atom 26. At the highest image its neighbours are C at 2.39, C at 2.41, Li at 2.64, Na at 3.05, Na at 3.07, Ga at 3.08 Å.

| Path (Å) | x | y | z | Energy (eV) |
| --- | --- | --- | --- | --- |
| 0.00 | 0.332 | 0.191 | 0.495 | 0.242 |
| 0.88 | 0.309 | 0.202 | 0.499 | 0.281 |
| 1.76 | 0.269 | 0.247 | 0.518 | 0.501 |
| 2.63 | 0.217 | 0.306 | 0.538 | 0.707 |
| 3.50 | 0.162 | 0.370 | 0.546 | 0.762 |
| 4.32 | 0.103 | 0.431 | 0.536 | 0.698 |
| 5.14 | 0.045 | 0.484 | 0.519 | 0.415 |
| 5.97 | 0.009 | 0.522 | 0.507 | 0.208 |
| 6.80 | 0.000 | 0.536 | 0.504 | 0.157 |

Hop 24 takes the ion from the site of atom 29 in cell [0 0 0] to that of atom 25. At the highest image its neighbours are C at 2.49, C at 2.65, C at 2.74, Li at 2.85, Ga at 3.00, Na at 3.11 Å. The tries that converged had saddles at 0.604, 0.598 and 0.607 eV.

| Path (Å) | x | y | z | Energy (eV) |
| --- | --- | --- | --- | --- |
| 0.00 | 0.946 | 0.010 | 0.357 | 0.038 |
| 0.57 | 0.922 | 0.028 | 0.346 | 0.090 |
| 1.15 | 0.881 | 0.054 | 0.329 | 0.197 |
| 1.73 | 0.832 | 0.079 | 0.315 | 0.299 |
| 2.32 | 0.770 | 0.102 | 0.303 | 0.407 |
| 2.90 | 0.717 | 0.131 | 0.291 | 0.500 |
| 3.49 | 0.682 | 0.168 | 0.276 | 0.578 |
| 4.07 | 0.646 | 0.201 | 0.257 | 0.598 |
| 5.04 | 0.584 | 0.257 | 0.229 | 0.530 |

Hop 25 takes the ion from the site of atom 27 in cell [−1 0 0] to that of atom 22. At the highest image its neighbours are C at 2.68, C at 2.80, Na at 2.80, Ga at 2.92, Na at 2.98, In at 3.11 Å.

| Path (Å) | x | y | z | Energy (eV) |
| --- | --- | --- | --- | --- |
| 0.00 | -0.118 | 0.207 | 0.609 | 0.342 |
| 0.65 | -0.051 | 0.234 | 0.611 | 0.408 |
| 1.30 | 0.024 | 0.273 | 0.609 | 0.610 |
| 1.96 | 0.101 | 0.317 | 0.603 | 0.846 |
| 2.61 | 0.179 | 0.362 | 0.595 | 0.931 |
| 3.32 | 0.272 | 0.413 | 0.605 | 0.864 |
| 4.04 | 0.365 | 0.461 | 0.616 | 0.617 |
| 4.77 | 0.455 | 0.503 | 0.621 | 0.369 |
| 5.49 | 0.522 | 0.530 | 0.618 | 0.294 |

Hop 26 takes the ion from the site of atom 30 in cell [0 −1 0] to that of atom 27. At the highest image its neighbours are C at 2.70, C at 2.72, Na at 2.83, Na at 2.92, Ga at 2.96, In at 3.04 Å.

| Path (Å) | x | y | z | Energy (eV) |
| --- | --- | --- | --- | --- |
| 0.00 | 0.243 | -0.117 | 0.609 | 0.293 |
| 0.72 | 0.307 | -0.083 | 0.608 | 0.377 |
| 1.43 | 0.386 | -0.042 | 0.603 | 0.626 |
| 2.14 | 0.468 | 0.001 | 0.593 | 0.871 |
| 2.85 | 0.552 | 0.046 | 0.582 | 0.928 |
| 3.55 | 0.643 | 0.092 | 0.591 | 0.859 |
| 4.25 | 0.731 | 0.138 | 0.600 | 0.612 |
| 4.94 | 0.812 | 0.178 | 0.606 | 0.385 |
| 5.63 | 0.883 | 0.207 | 0.609 | 0.310 |

Hop 27 takes the ion from the site of atom 28 in cell [1 1 0] to that of atom 23. At the highest image its neighbours are C at 2.49, C at 2.52, C at 2.54, C at 2.56, Na at 2.94, Na at 2.94 Å.

| Path (Å) | x | y | z | Energy (eV) |
| --- | --- | --- | --- | --- |
| 0.00 | 1.342 | 1.187 | 0.498 | 0.210 |
| 0.74 | 1.272 | 1.160 | 0.508 | 0.309 |
| 1.47 | 1.190 | 1.122 | 0.520 | 0.515 |
| 2.19 | 1.102 | 1.076 | 0.527 | 0.652 |
| 2.90 | 1.011 | 1.028 | 0.526 | 0.688 |
| 3.59 | 0.922 | 0.982 | 0.518 | 0.622 |
| 4.28 | 0.835 | 0.938 | 0.508 | 0.451 |
| 4.96 | 0.753 | 0.896 | 0.499 | 0.244 |
| 5.62 | 0.687 | 0.860 | 0.493 | 0.156 |

A hop's forward barrier is its saddle less its start, and its backward one the saddle less its end. The last column is the furthest that any other atom ends from where it began, which is large when the hop rearranges its surroundings.

| Hop | Length (Å) | Start (eV) | Saddle (eV) | End (eV) | Forward (eV) | Back (eV) | Steps | Others move (Å) |
| --- | --- | --- | --- | --- | --- | --- | --- | --- |
| 1 | 3.20 | 0.001 | 0.225 | 0.038 | 0.224 | 0.187 | 94 | 0.31 |
| 2 | 3.24 | 0.000 | 0.230 | 0.038 | 0.229 | 0.191 | 105 | 0.32 |
| 3 | 3.26 | 0.210 | 0.528 | 0.528 | 0.318 | 0.000 | 94 | 0.29 |
| 4 | 3.40 | 0.156 | 0.611 | 0.528 | 0.455 | 0.083 | 127 | 1.41 |
| 5 | 3.52 | 0.156 | 0.389 | 0.309 | 0.233 | 0.080 | 302 | 0.49 |
| 6 | 3.59 | 0.341 | 0.546 | 0.289 | 0.205 | 0.257 | 238 | 0.36 |
| 7 | 3.60 | 0.290 | 0.426 | 0.294 | 0.136 | 0.132 | 267 | 0.37 |
| 8 | 3.62 | 0.291 | 0.374 | 0.310 | 0.083 | 0.064 | 238 | 0.33 |
| 9 | 3.65 | 0.210 | 0.450 | 0.294 | 0.240 | 0.156 | 214 | 0.35 |
| 10 | 3.66 | 0.340 | 0.509 | 0.156 | 0.169 | 0.352 | 92 | 0.61 |
| 11 | 3.70 | 0.292 | 0.407 | 0.157 | 0.115 | 0.251 | 158 | 0.52 |
| 12 | 3.71 | 0.208 | 0.467 | 0.310 | 0.259 | 0.156 | 177 | 0.33 |
| 13 | 3.73 | 0.293 | 0.392 | 0.157 | 0.099 | 0.234 | 113 | 0.62 |
| 14 | 3.78 | 0.209 | 0.582 | 0.311 | 0.372 | 0.271 | 268 | 0.32 |
| 15 | 3.80 | 0.341 | 0.541 | 0.242 | 0.200 | 0.299 | 296 | 0.53 |
| 16 | 3.91 | 0.341 | 0.625 | 0.209 | 0.284 | 0.416 | 170 | 0.33 |
| 17 | 3.96 | 0.210 | 0.474 | 0.290 | 0.264 | 0.184 | 247 | 0.33 |
| 18 | 3.96 | 0.000 | 0.733 | 0.531 | 0.733 | 0.202 | 102 | 1.31 |
| 19 | 4.02 | 0.341 | 0.711 | 0.309 | 0.370 | 0.401 | 99 | 0.27 |
| 20 | 4.12 | 0.209 | 0.623 | 0.156 | 0.414 | 0.466 | 164 | 0.59 |
| 21 | 4.14 | 0.293 | 0.698 | 0.311 | 0.405 | 0.388 | 106 | 0.36 |
| 22 | 4.15 | 0.341 | 0.819 | 0.293 | 0.479 | 0.526 | 125 | 0.35 |
| 23 | 4.22 | 0.242 | 0.762 | 0.157 | 0.520 | 0.605 | 291 | 0.65 |
| 24 | 4.24 | 0.038 | 0.598 | 0.530 | 0.560 | 0.067 | 103 | 1.33 |
| 25 | 4.54 | 0.342 | 0.931 | 0.294 | 0.589 | 0.637 | 101 | 0.33 |
| 26 | 4.55 | 0.293 | 0.928 | 0.310 | 0.636 | 0.618 | 101 | 0.42 |
| 27 | 4.60 | 0.210 | 0.688 | 0.156 | 0.478 | 0.532 | 117 | 0.56 |

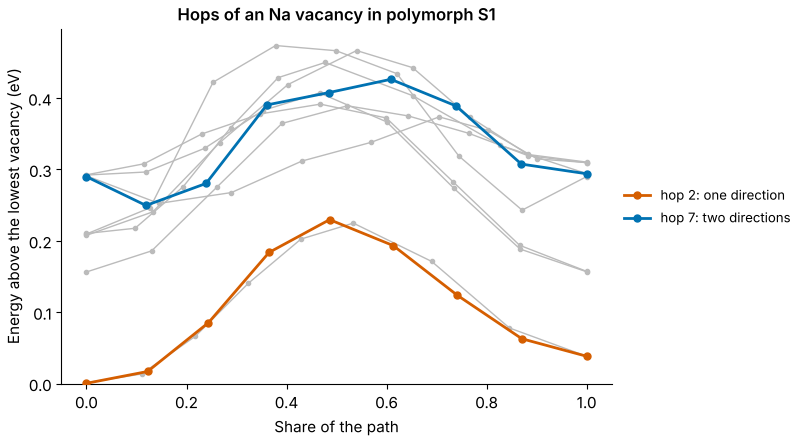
The energy along the ten lowest hops of an Na vacancy in polymorph S1, with a point for each image of the band. The coloured ones are those that first open a way across the crystal.

The ends also give a vacancy's energy on each kind of site. Where the lowest and highest differ, the vacancy can relax in more than one way.

| Atoms | Lowest end (eV) | Highest end (eV) |
| --- | --- | --- |
| 24 | 0.000 | 0.001 |
| 25 | 0.038 | 0.038 |
| 28 | 0.156 | 0.157 |
| 23 | 0.208 | 0.210 |
| 26 | 0.242 | 0.291 |
| 27 | 0.292 | 0.294 |
| 30 | 0.309 | 0.311 |
| 22 | 0.340 | 0.342 |
| 29 | 0.528 | 0.531 |

An easy hop may only rattle a vacancy between two sites. So the hops and their copies under the symmetry were added in order of their saddles, until they joined a site to its own image in another cell. That saddle, measured from the lowest vacancy, is the barrier to crossing the crystal.

| Crosses | Barrier (eV) | Set by hop |
| --- | --- | --- |
| along [1 0 0] | 0.230 | 2 |
| within the (0 0 1) planes | 0.426 | 7 |

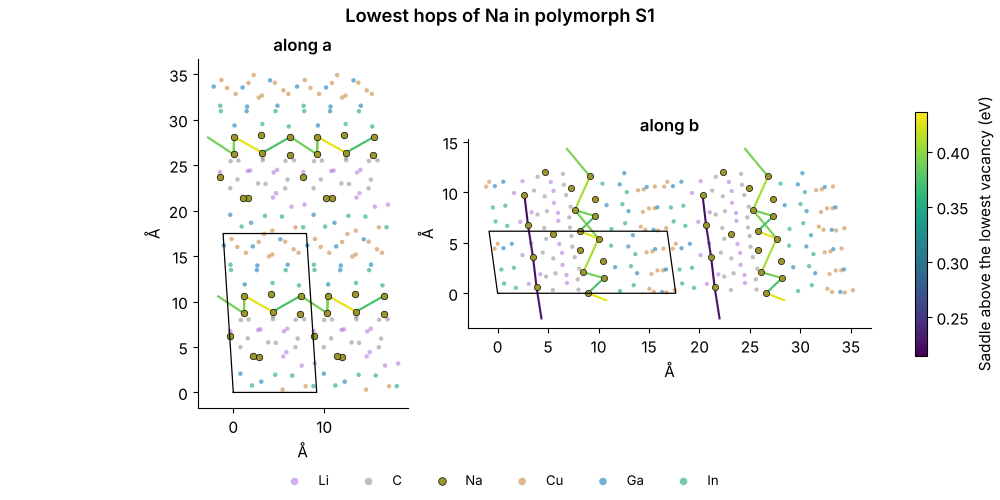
The Na sites of polymorph S1 (outlined) and the hops between them whose saddles lie at most 0.43 eV above the lowest vacancy, drawn as straight lines and coloured by that height. They cross the crystal within the (0 0 1) planes. The black outline is the smallest cell (a, b, c = 6.33, 9.36, 17.66 Å; α, β, γ = 92°, 97°, 101°), whose axes needn't be the conventional cell's. Hops that overlap in projection may lie at different depths.

A vacancy's strain and charge reach its images, so the limiting hops were found again in 3×2×2 cells (720 sites, 18.3 Å wide). The largest of the changes in a hop's forward barrier, its backward barrier and its saddle's height above the band's lowest point is taken as the error, or 0.01 eV if it's less.

| Hop | The band's energies in the larger box (eV) | Forward and back there (eV) | In the first box (eV) |
| --- | --- | --- | --- |
| 2 | 0.000, 0.004, 0.059, 0.151, 0.194, 0.158, 0.097, 0.049, 0.035 | 0.194, 0.159 | 0.229, 0.191 |
| 7 | 0.000, -0.036, 0.002, 0.111, 0.122, 0.139, 0.095, 0.016, 0.001 | 0.139, 0.137 | 0.136, 0.132 |

An Na vacancy crosses the crystal along [1 0 0] over 0.23 ± 0.04 eV and within the (0 0 1) planes over 0.43 ± 0.01 eV. The error is the change in the limiting hop's own barrier in a larger box,
  though a way in more directions may need an earlier row's hop too, and share its error. It leaves out any change in that hop's height above the lowest vacancy, and the potential's own error. No chain of the hops tried crosses it in the third direction.

With no vacancies put in, no diffusion of Na through the framework was resolved in 40 ps at up to 800 K.

### Hops of an In vacancy

Taking out one In ion leaves a cell of charge -1, by the nominal charges, and that was given to the potential. The box was 2×2×1 cells, with 240 sites and a width of 12.3 Å. All energies are differences at one charge. In P1 the cell's 9 In sites are of 9 kinds, with 51 distinct hops of up to 6.5 Å. The shortest, and any others needed to join the sites, were calculated, 27 in all. A longer hop, or a way through another element's sites, can be easier, so the barriers below are upper bounds in that respect.

For each hop both ends were relaxed, and a band of seven images between them was relaxed with its highest image climbing to the saddle, until no nudged force was over 0.03 eV/Å. Each band follows, with the moving ion's fractional coordinates. Energies are measured from the lowest point of all the bands, which is the vacancy's lowest form and can lie between two sites. A band can settle on a ridge or fail to converge, so those that failed, and those within 0.25 eV of the highest crossing, were tried twice more from other starts. The lowest is kept.

Hop 1 takes the ion from the site of atom 55 in cell [0 0 0] to that of atom 52. At the highest image its neighbours are Cu at 2.75, Ga at 2.84, Ga at 2.91, Ga at 3.17, Na at 3.26, Na at 3.28 Å. The tries that converged had saddles at 0.266, 0.269 and 0.273 eV.

| Path (Å) | x | y | z | Energy (eV) |
| --- | --- | --- | --- | --- |
| 0.00 | 0.117 | 0.581 | 0.703 | 0.260 |
| 0.34 | 0.149 | 0.596 | 0.708 | 0.259 |
| 0.68 | 0.189 | 0.616 | 0.716 | 0.266 |
| 0.99 | 0.228 | 0.635 | 0.724 | 0.248 |
| 1.30 | 0.267 | 0.653 | 0.734 | 0.189 |
| 1.63 | 0.307 | 0.671 | 0.744 | 0.094 |
| 1.97 | 0.344 | 0.687 | 0.753 | 0.022 |
| 2.33 | 0.367 | 0.696 | 0.757 | 0.008 |
| 2.69 | 0.376 | 0.699 | 0.759 | 0.020 |

Hop 2 takes the ion from the site of atom 59 in cell [−1 −1 0] to that of atom 58. At the highest image its neighbours are Ga at 2.73, In at 3.00, Na at 3.15, Ga at 3.19, Na at 3.21, In at 3.46 Å. The tries that converged had saddles at 0.388, 0.388 and 0.388 eV.

| Path (Å) | x | y | z | Energy (eV) |
| --- | --- | --- | --- | --- |
| 0.00 | -0.204 | -0.101 | 0.686 | 0.321 |
| 0.37 | -0.171 | -0.082 | 0.692 | 0.333 |
| 0.73 | -0.128 | -0.060 | 0.700 | 0.368 |
| 1.09 | -0.083 | -0.037 | 0.710 | 0.388 |
| 1.59 | -0.023 | -0.008 | 0.726 | 0.330 |
| 2.10 | 0.035 | 0.020 | 0.742 | 0.193 |
| 2.61 | 0.077 | 0.041 | 0.754 | 0.112 |
| 3.13 | 0.089 | 0.047 | 0.759 | 0.089 |
| 3.64 | 0.097 | 0.050 | 0.763 | 0.078 |

Hop 3 takes the ion from the site of atom 54 in cell [0 0 0] to that of atom 53. At the highest image its neighbours are Cu at 2.66, Cu at 2.67, Ga at 2.86, Na at 3.13, Cu at 3.17, Ga at 3.28 Å. The tries that converged had saddles at 0.680, 0.676 and 0.676 eV.

| Path (Å) | x | y | z | Energy (eV) |
| --- | --- | --- | --- | --- |
| 0.00 | 0.373 | 0.479 | 0.101 | 0.611 |
| 0.43 | 0.354 | 0.457 | 0.096 | 0.607 |
| 0.84 | 0.331 | 0.423 | 0.088 | 0.647 |
| 1.25 | 0.308 | 0.385 | 0.079 | 0.676 |
| 1.65 | 0.283 | 0.346 | 0.070 | 0.647 |
| 2.05 | 0.254 | 0.310 | 0.062 | 0.575 |
| 2.45 | 0.224 | 0.282 | 0.056 | 0.505 |
| 2.85 | 0.197 | 0.262 | 0.051 | 0.460 |
| 3.27 | 0.180 | 0.249 | 0.048 | 0.449 |

Hop 4 takes the ion from the site of atom 59 in cell [0 0 0] to that of atom 52. At the highest image its neighbours are Ga at 2.71, Cu at 2.92, In at 2.93, Na at 3.12, Na at 3.18, In at 3.34 Å. The tries that converged had saddles at 0.276, 0.266 and 0.262 eV.

| Path (Å) | x | y | z | Energy (eV) |
| --- | --- | --- | --- | --- |
| 0.00 | 0.716 | 0.862 | 0.689 | 0.260 |
| 0.45 | 0.676 | 0.843 | 0.698 | 0.258 |
| 0.89 | 0.630 | 0.820 | 0.709 | 0.262 |
| 1.26 | 0.593 | 0.800 | 0.719 | 0.238 |
| 1.61 | 0.559 | 0.782 | 0.729 | 0.189 |
| 1.95 | 0.528 | 0.767 | 0.738 | 0.135 |
| 2.28 | 0.500 | 0.754 | 0.747 | 0.094 |
| 2.61 | 0.475 | 0.743 | 0.754 | 0.074 |
| 2.93 | 0.460 | 0.737 | 0.759 | 0.077 |

Hop 5 takes the ion from the site of atom 60 in cell [0 0 0] to that of atom 56. At the highest image its neighbours are Cu at 2.67, Li at 2.76, Cu at 2.79, Ga at 2.84, Li at 2.87, Cu at 3.19 Å. The tries that converged had saddles at 0.965, 0.966 and 0.971 eV.

| Path (Å) | x | y | z | Energy (eV) |
| --- | --- | --- | --- | --- |
| 0.00 | 0.101 | 0.733 | 0.100 | 0.338 |
| 0.68 | 0.108 | 0.736 | 0.099 | 0.454 |
| 1.37 | 0.114 | 0.740 | 0.098 | 0.580 |
| 2.07 | 0.137 | 0.755 | 0.094 | 0.653 |
| 2.77 | 0.204 | 0.798 | 0.085 | 0.853 |
| 3.46 | 0.271 | 0.850 | 0.074 | 0.965 |
| 3.98 | 0.312 | 0.890 | 0.063 | 0.918 |
| 4.50 | 0.343 | 0.925 | 0.052 | 0.840 |
| 5.02 | 0.360 | 0.944 | 0.045 | 0.807 |

Hop 6 takes the ion from the site of atom 60 in cell [0 0 0] to that of atom 54. At the highest image its neighbours are Cu at 2.61, Li at 2.81, Ga at 2.87, Li at 3.01, Cu at 3.22, Cu at 3.26 Å. The tries that converged had saddles at 0.966, 0.967 and 0.967 eV.

| Path (Å) | x | y | z | Energy (eV) |
| --- | --- | --- | --- | --- |
| 0.00 | 0.098 | 0.706 | 0.106 | 0.450 |
| 0.51 | 0.109 | 0.699 | 0.106 | 0.445 |
| 1.00 | 0.134 | 0.683 | 0.104 | 0.503 |
| 1.48 | 0.176 | 0.656 | 0.102 | 0.688 |
| 1.94 | 0.225 | 0.630 | 0.100 | 0.893 |
| 2.40 | 0.277 | 0.606 | 0.100 | 0.966 |
| 2.88 | 0.328 | 0.578 | 0.101 | 0.911 |
| 3.36 | 0.368 | 0.551 | 0.104 | 0.833 |
| 3.84 | 0.396 | 0.529 | 0.108 | 0.807 |

Hop 7 takes the ion from the site of atom 56 in cell [0 −1 0] to that of atom 53. At the highest image its neighbours are Ga at 2.73, Cu at 2.79, Ga at 2.80, Cu at 2.87, Li at 2.99, Ga at 3.20 Å. The tries that converged had saddles at 0.707, 0.713 and 0.709 eV.

| Path (Å) | x | y | z | Energy (eV) |
| --- | --- | --- | --- | --- |
| 0.00 | 0.385 | -0.021 | 0.046 | 0.610 |
| 0.53 | 0.373 | 0.006 | 0.052 | 0.624 |
| 1.06 | 0.362 | 0.049 | 0.058 | 0.682 |
| 1.57 | 0.354 | 0.097 | 0.062 | 0.707 |
| 2.28 | 0.341 | 0.154 | 0.060 | 0.648 |
| 2.98 | 0.304 | 0.191 | 0.058 | 0.608 |
| 3.67 | 0.250 | 0.214 | 0.056 | 0.577 |
| 4.35 | 0.212 | 0.226 | 0.055 | 0.501 |
| 5.01 | 0.184 | 0.235 | 0.055 | 0.390 |

Hop 8 takes the ion from the site of atom 58 in cell [0 0 0] to that of atom 57. At the highest image its neighbours are Cu at 2.56, Ga at 2.67, Cu at 2.70, In at 3.04, Ga at 3.17, Na at 3.30 Å. The tries that converged had saddles at 0.697, 0.710 and 0.698 eV.

| Path (Å) | x | y | z | Energy (eV) |
| --- | --- | --- | --- | --- |
| 0.00 | 0.196 | 0.048 | 0.774 | 0.539 |
| 0.54 | 0.234 | 0.043 | 0.772 | 0.571 |
| 1.09 | 0.294 | 0.040 | 0.773 | 0.643 |
| 1.63 | 0.371 | 0.044 | 0.778 | 0.697 |
| 2.07 | 0.435 | 0.048 | 0.784 | 0.666 |
| 2.52 | 0.497 | 0.052 | 0.791 | 0.564 |
| 2.99 | 0.555 | 0.056 | 0.798 | 0.435 |
| 3.47 | 0.591 | 0.060 | 0.801 | 0.352 |
| 3.96 | 0.607 | 0.064 | 0.801 | 0.322 |

Hop 9 takes the ion from the site of atom 59 in cell [0 −1 0] to that of atom 57. At the highest image its neighbours are In at 2.92, In at 2.94, Ga at 3.06, Na at 3.15, Na at 3.18, Ga at 3.23 Å. The tries that converged had saddles at 0.676, 0.683 and 0.684 eV.

| Path (Å) | x | y | z | Energy (eV) |
| --- | --- | --- | --- | --- |
| 0.00 | 0.779 | -0.139 | 0.670 | 0.539 |
| 0.61 | 0.750 | -0.111 | 0.675 | 0.586 |
| 1.22 | 0.712 | -0.070 | 0.683 | 0.653 |
| 1.85 | 0.673 | -0.027 | 0.695 | 0.676 |
| 2.40 | 0.659 | -0.003 | 0.715 | 0.665 |
| 2.96 | 0.652 | 0.017 | 0.739 | 0.560 |
| 3.52 | 0.647 | 0.035 | 0.766 | 0.357 |
| 4.10 | 0.638 | 0.053 | 0.791 | 0.142 |
| 4.68 | 0.631 | 0.066 | 0.802 | 0.079 |

Hop 10 takes the ion from the site of atom 57 in cell [0 1 0] to that of atom 52. At the highest image its neighbours are Cu at 2.56, Cu at 2.68, In at 2.85, Ga at 3.01, In at 3.09, Na at 3.26 Å. The tries that converged had saddles at 0.702 and 0.701 eV.

| Path (Å) | x | y | z | Energy (eV) |
| --- | --- | --- | --- | --- |
| 0.00 | 0.616 | 1.071 | 0.803 | 0.260 |
| 0.72 | 0.612 | 1.052 | 0.802 | 0.301 |
| 1.45 | 0.599 | 1.021 | 0.797 | 0.387 |
| 2.18 | 0.563 | 0.964 | 0.784 | 0.582 |
| 2.91 | 0.521 | 0.894 | 0.773 | 0.701 |
| 3.30 | 0.500 | 0.854 | 0.771 | 0.672 |
| 3.71 | 0.481 | 0.817 | 0.771 | 0.611 |
| 4.11 | 0.466 | 0.786 | 0.773 | 0.561 |
| 4.51 | 0.458 | 0.767 | 0.776 | 0.540 |

Hop 11 takes the ion from the site of atom 58 in cell [1 0 0] to that of atom 57. At the highest image its neighbours are Cu at 2.62, Ga at 2.84, In at 2.84, Ga at 2.84, Na at 3.14, Ga at 3.34 Å. The tries that converged had saddles at 0.905, 0.906 and 0.907 eV.

| Path (Å) | x | y | z | Energy (eV) |
| --- | --- | --- | --- | --- |
| 0.00 | 1.104 | 0.078 | 0.766 | 0.539 |
| 0.54 | 1.070 | 0.087 | 0.764 | 0.571 |
| 1.07 | 1.010 | 0.098 | 0.762 | 0.693 |
| 1.58 | 0.941 | 0.103 | 0.762 | 0.840 |
| 2.08 | 0.868 | 0.100 | 0.765 | 0.905 |
| 2.70 | 0.780 | 0.091 | 0.772 | 0.801 |
| 3.31 | 0.707 | 0.080 | 0.785 | 0.579 |
| 3.92 | 0.650 | 0.070 | 0.798 | 0.377 |
| 4.52 | 0.621 | 0.069 | 0.804 | 0.321 |

Hop 12 takes the ion from the site of atom 59 in cell [−1 0 0] to that of atom 55. At the highest image its neighbours are Ga at 2.63, Na at 3.08, Na at 3.11, In at 3.11, Ga at 3.25, Na at 3.28 Å. The tries that converged had saddles at 0.508, 0.514 and 0.506 eV.

| Path (Å) | x | y | z | Energy (eV) |
| --- | --- | --- | --- | --- |
| 0.00 | -0.243 | 0.884 | 0.675 | 0.021 |
| 0.63 | -0.207 | 0.855 | 0.672 | 0.097 |
| 1.26 | -0.161 | 0.816 | 0.668 | 0.275 |
| 1.90 | -0.115 | 0.770 | 0.668 | 0.429 |
| 2.56 | -0.075 | 0.716 | 0.671 | 0.506 |
| 3.17 | -0.049 | 0.667 | 0.677 | 0.448 |
| 3.79 | -0.022 | 0.622 | 0.683 | 0.285 |
| 4.42 | 0.010 | 0.581 | 0.687 | 0.138 |
| 5.05 | 0.044 | 0.547 | 0.690 | 0.079 |

Hop 13 takes the ion from the site of atom 58 in cell [0 1 0] to that of atom 52. At the highest image its neighbours are Cu at 2.61, Ga at 2.82, Cu at 2.89, In at 2.92, Na at 2.94, In at 3.10 Å. The tries that converged had saddles at 1.013, 1.016 and 1.011 eV.

| Path (Å) | x | y | z | Energy (eV) |
| --- | --- | --- | --- | --- |
| 0.00 | 0.121 | 1.072 | 0.769 | 0.259 |
| 0.90 | 0.130 | 1.066 | 0.766 | 0.260 |
| 1.80 | 0.174 | 1.016 | 0.762 | 0.564 |
| 2.69 | 0.229 | 0.952 | 0.758 | 0.900 |
| 3.59 | 0.281 | 0.883 | 0.757 | 1.011 |
| 4.35 | 0.314 | 0.825 | 0.757 | 0.929 |
| 5.11 | 0.359 | 0.774 | 0.760 | 0.666 |
| 5.88 | 0.407 | 0.737 | 0.764 | 0.389 |
| 6.66 | 0.438 | 0.723 | 0.767 | 0.322 |

Hop 14 takes the ion from the site of atom 60 in cell [1 0 0] to that of atom 54. At the highest image its neighbours are Cu at 2.71, Cu at 2.73, Ga at 2.73, Li at 2.79, Cu at 2.88, Ga at 2.89 Å.

| Path (Å) | x | y | z | Energy (eV) |
| --- | --- | --- | --- | --- |
| 0.00 | 1.086 | 0.720 | 0.106 | 0.448 |
| 1.64 | 1.019 | 0.692 | 0.104 | 0.803 |
| 3.30 | 0.863 | 0.632 | 0.092 | 1.455 |
| 4.95 | 0.618 | 0.586 | 0.081 | 1.675 |
| 5.78 | 0.535 | 0.574 | 0.089 | 1.567 |
| 6.62 | 0.477 | 0.557 | 0.097 | 1.316 |
| 7.45 | 0.442 | 0.539 | 0.104 | 1.050 |
| 8.29 | 0.420 | 0.524 | 0.109 | 0.868 |
| 9.13 | 0.408 | 0.517 | 0.111 | 0.808 |

Hop 15 takes the ion from the site of atom 56 in cell [0 0 0] to that of atom 54. At the highest image its neighbours are Cu at 2.65, Ga at 2.72, Li at 2.73, Cu at 2.75, In at 2.82, Cu at 2.92 Å.

| Path (Å) | x | y | z | Energy (eV) |
| --- | --- | --- | --- | --- |
| 0.00 | 0.379 | 0.967 | 0.039 | 0.448 |
| 0.99 | 0.393 | 0.943 | 0.039 | 0.569 |
| 1.97 | 0.413 | 0.886 | 0.044 | 0.945 |
| 2.94 | 0.426 | 0.804 | 0.057 | 1.448 |
| 3.91 | 0.427 | 0.716 | 0.074 | 1.674 |
| 4.87 | 0.432 | 0.633 | 0.091 | 1.422 |
| 5.84 | 0.425 | 0.562 | 0.105 | 0.862 |
| 6.81 | 0.417 | 0.530 | 0.110 | 0.563 |
| 7.78 | 0.411 | 0.513 | 0.111 | 0.364 |

Hop 16 takes the ion from the site of atom 57 in cell [0 1 −1] to that of atom 56. At the highest image its neighbours are Cu at 2.45, Cu at 2.52, Cu at 2.58, Cu at 2.58, Cu at 2.69, Ga at 2.76 Å.

| Path (Å) | x | y | z | Energy (eV) |
| --- | --- | --- | --- | --- |
| 0.00 | 0.629 | 1.060 | -0.201 | 0.369 |
| 1.44 | 0.631 | 1.062 | -0.186 | 0.353 |
| 2.87 | 0.636 | 1.059 | -0.159 | 0.989 |
| 4.30 | 0.642 | 1.054 | -0.115 | 2.011 |
| 5.72 | 0.608 | 1.047 | -0.057 | 2.383 |
| 6.95 | 0.525 | 1.020 | -0.019 | 2.167 |
| 8.17 | 0.456 | 0.989 | 0.011 | 1.617 |
| 9.40 | 0.413 | 0.970 | 0.031 | 0.744 |
| 10.63 | 0.391 | 0.966 | 0.042 | 0.539 |

Hop 17 takes the ion from the site of atom 55 in cell [1 0 0] to that of atom 52. At the highest image its neighbours are Cu at 2.68, Ga at 2.73, Ga at 2.77, Na at 2.91, Ga at 2.95, In at 3.03 Å. The tries that converged had saddles at 1.416, 1.415 and 1.423 eV.

| Path (Å) | x | y | z | Energy (eV) |
| --- | --- | --- | --- | --- |
| 0.00 | 1.063 | 0.531 | 0.690 | 0.260 |
| 1.07 | 1.010 | 0.564 | 0.688 | 0.347 |
| 2.15 | 0.933 | 0.581 | 0.691 | 0.700 |
| 3.24 | 0.815 | 0.569 | 0.704 | 1.306 |
| 4.34 | 0.675 | 0.555 | 0.723 | 1.415 |
| 5.35 | 0.593 | 0.598 | 0.729 | 1.342 |
| 6.36 | 0.523 | 0.656 | 0.747 | 0.833 |
| 7.38 | 0.464 | 0.706 | 0.764 | 0.173 |
| 8.41 | 0.438 | 0.724 | 0.771 | 0.019 |

Hop 19 takes the ion from the site of atom 59 in cell [−1 0 0] to that of atom 52. At the highest image its neighbours are Ga at 2.62, Na at 2.87, In at 2.93, In at 2.93, Cu at 3.17, Na at 3.58 Å.

| Path (Å) | x | y | z | Energy (eV) |
| --- | --- | --- | --- | --- |
| 0.00 | -0.244 | 0.881 | 0.675 | 0.260 |
| 0.84 | -0.185 | 0.850 | 0.670 | 0.380 |
| 1.68 | -0.112 | 0.821 | 0.668 | 0.726 |
| 2.53 | -0.017 | 0.803 | 0.673 | 1.226 |
| 3.37 | 0.095 | 0.796 | 0.689 | 1.500 |
| 4.38 | 0.224 | 0.784 | 0.718 | 1.170 |
| 5.40 | 0.327 | 0.755 | 0.746 | 0.578 |
| 6.42 | 0.405 | 0.727 | 0.763 | 0.176 |
| 7.46 | 0.442 | 0.719 | 0.769 | 0.078 |

Hop 20 takes the ion from the site of atom 58 in cell [0 1 0] to that of atom 55. At the highest image its neighbours are Ga at 2.64, In at 2.83, In at 2.86, Na at 2.89, Cu at 3.12, Na at 3.55 Å.

| Path (Å) | x | y | z | Energy (eV) |
| --- | --- | --- | --- | --- |
| 0.00 | 0.126 | 1.073 | 0.769 | 0.020 |
| 1.13 | 0.128 | 1.060 | 0.763 | 0.031 |
| 2.24 | 0.143 | 0.989 | 0.744 | 0.486 |
| 3.33 | 0.134 | 0.904 | 0.716 | 1.099 |
| 4.42 | 0.079 | 0.803 | 0.689 | 1.497 |
| 5.29 | 0.036 | 0.722 | 0.682 | 1.203 |
| 6.16 | 0.015 | 0.650 | 0.684 | 0.683 |
| 7.02 | 0.020 | 0.591 | 0.687 | 0.387 |
| 7.89 | 0.051 | 0.540 | 0.689 | 0.322 |

Hop 23 takes the ion from the site of atom 58 in cell [0 0 0] to that of atom 55. At the highest image its neighbours are Ga at 2.65, Ga at 2.74, Ga at 2.89, Na at 2.90, Cu at 3.03, Cu at 3.35 Å. The tries that converged had saddles at 1.203, 1.197 and 1.186 eV.

| Path (Å) | x | y | z | Energy (eV) |
| --- | --- | --- | --- | --- |
| 0.00 | 0.132 | 0.064 | 0.769 | 0.000 |
| 1.29 | 0.101 | 0.105 | 0.757 | 0.188 |
| 2.57 | 0.037 | 0.189 | 0.731 | 0.786 |
| 3.85 | 0.041 | 0.296 | 0.706 | 1.186 |
| 4.59 | 0.075 | 0.367 | 0.697 | 0.969 |
| 5.34 | 0.095 | 0.428 | 0.693 | 0.611 |
| 6.08 | 0.090 | 0.473 | 0.691 | 0.421 |
| 6.82 | 0.061 | 0.519 | 0.690 | 0.348 |
| 7.55 | 0.028 | 0.561 | 0.688 | 0.321 |

Hop 24 takes the ion from the site of atom 58 in cell [0 0 −1] to that of atom 53. At the highest image its neighbours are Cu at 2.50, Cu at 2.54, Cu at 2.55, Ga at 2.58, Cu at 2.64, Ga at 2.65 Å.

| Path (Å) | x | y | z | Energy (eV) |
| --- | --- | --- | --- | --- |
| 0.00 | 0.124 | 0.066 | -0.223 | 0.611 |
| 2.13 | 0.119 | 0.098 | -0.197 | 1.060 |
| 4.26 | 0.057 | 0.184 | -0.145 | 1.541 |
| 6.39 | 0.049 | 0.259 | -0.067 | 2.121 |
| 7.60 | 0.083 | 0.253 | -0.014 | 1.712 |
| 8.81 | 0.119 | 0.231 | 0.018 | 1.130 |
| 10.03 | 0.126 | 0.229 | 0.023 | 0.834 |
| 11.24 | 0.139 | 0.223 | 0.032 | 0.425 |
| 12.45 | 0.148 | 0.223 | 0.036 | 0.321 |

Hop 26 takes the ion from the site of atom 59 in cell [0 0 0] to that of atom 55. At the highest image its neighbours are In at 2.78, Ga at 2.86, In at 2.98, Na at 3.06, In at 3.12, Na at 3.33 Å. The tries that converged had saddles at 1.353 and 1.354 eV.

| Path (Å) | x | y | z | Energy (eV) |
| --- | --- | --- | --- | --- |
| 0.00 | 0.749 | 0.868 | 0.675 | 0.020 |
| 1.12 | 0.685 | 0.882 | 0.677 | 0.203 |
| 2.24 | 0.595 | 0.894 | 0.673 | 0.712 |
| 3.37 | 0.456 | 0.899 | 0.669 | 1.151 |
| 4.51 | 0.295 | 0.875 | 0.676 | 1.277 |
| 5.67 | 0.168 | 0.807 | 0.675 | 1.353 |
| 6.96 | 0.067 | 0.699 | 0.672 | 1.090 |
| 8.27 | 0.028 | 0.616 | 0.682 | 0.391 |
| 9.58 | 0.050 | 0.555 | 0.690 | 0.079 |

A hop's forward barrier is its saddle less its start, and its backward one the saddle less its end. The last column is the furthest that any other atom ends from where it began, which is large when the hop rearranges its surroundings.

| Hop | Length (Å) | Start (eV) | Saddle (eV) | End (eV) | Forward (eV) | Back (eV) | Steps | Others move (Å) |
| --- | --- | --- | --- | --- | --- | --- | --- | --- |
| 1 | 2.88 | 0.260 | 0.266 | 0.020 | 0.006 | 0.246 | 129 | 0.33 |
| 2 | 2.95 | 0.321 | 0.388 | 0.078 | 0.067 | 0.309 | 151 | 0.89 |
| 3 | 2.97 | 0.611 | 0.676 | 0.449 | 0.065 | 0.227 | 78 | 0.43 |
| 4 | 3.02 | 0.260 | 0.262 | 0.077 | 0.002 | 0.185 | 98 | 0.47 |
| 5 | 3.04 | 0.338 | 0.965 | 0.807 | 0.628 | 0.158 | 225 | 1.87 |
| 6 | 3.06 | 0.450 | 0.966 | 0.807 | 0.517 | 0.159 | 145 | 0.54 |
| 7 | 3.08 | 0.610 | 0.707 | 0.390 | 0.096 | 0.317 | 170 | 1.72 |
| 8 | 3.16 | 0.539 | 0.697 | 0.322 | 0.158 | 0.375 | 130 | 0.97 |
| 9 | 3.18 | 0.539 | 0.676 | 0.079 | 0.137 | 0.598 | 113 | 0.71 |
| 10 | 3.20 | 0.260 | 0.701 | 0.540 | 0.442 | 0.161 | 105 | 0.90 |
| 11 | 3.28 | 0.539 | 0.905 | 0.321 | 0.366 | 0.583 | 77 | 0.72 |
| 12 | 3.69 | 0.021 | 0.506 | 0.079 | 0.485 | 0.427 | 111 | 0.43 |
| 13 | 4.08 | 0.259 | 1.011 | 0.322 | 0.752 | 0.689 | 183 | 0.76 |
| 14 | 4.34 | 0.448 | 1.675 | 0.808 | 1.227 | 0.867 | 324 | 0.66 |
| 15 | 4.46 | 0.448 | 1.674 | 0.364 | 1.226 | 1.310 | 159 | 1.80 |
| 16 | 4.70 | 0.369 | 2.383 | 0.539 | 2.014 | 1.844 | 335 | 1.81 |
| 17 | 4.74 | 0.260 | 1.415 | 0.019 | 1.155 | 1.396 | 289 | 0.51 |
| 18 | 4.80 | did not converge |  |  |  |  |  |  |
| 19 | 4.84 | 0.260 | 1.500 | 0.078 | 1.240 | 1.422 | 172 | 0.53 |
| 20 | 4.86 | 0.020 | 1.497 | 0.322 | 1.477 | 1.175 | 213 | 0.78 |
| 21 | 4.88 | did not converge |  |  |  |  |  |  |
| 22 | 4.91 | did not converge |  |  |  |  |  |  |
| 23 | 4.95 | 0.000 | 1.186 | 0.321 | 1.186 | 0.865 | 162 | 0.76 |
| 24 | 4.98 | 0.611 | 2.121 | 0.321 | 1.510 | 1.799 | 279 | 1.01 |
| 25 | 5.01 | did not converge |  |  |  |  |  |  |
| 26 | 5.02 | 0.020 | 1.353 | 0.079 | 1.333 | 1.274 | 380 | 0.57 |
| 27 | 5.03 | did not converge |  |  |  |  |  |  |

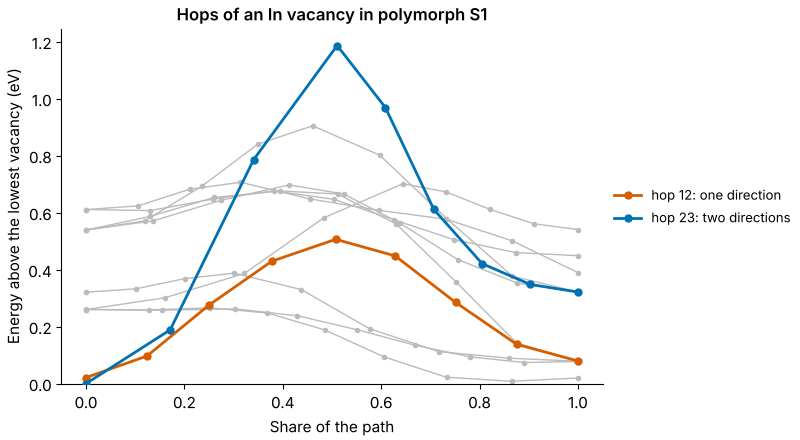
The energy along the ten lowest hops of an In vacancy in polymorph S1, and 1 more that opens a way across, with a point for each image of the band. The coloured ones are those that first open a way across the crystal.

The ends also give a vacancy's energy on each kind of site. Where the lowest and highest differ, the vacancy can relax in more than one way.

| Atoms | Lowest end (eV) | Highest end (eV) |
| --- | --- | --- |
| 55 | 0.000 | 0.021 |
| 59 | 0.077 | 0.079 |
| 52 | 0.259 | 0.260 |
| 58 | 0.321 | 0.322 |
| 56 | 0.338 | 0.390 |
| 54 | 0.448 | 0.450 |
| 57 | 0.539 | 0.540 |
| 53 | 0.610 | 0.611 |
| 60 | 0.807 | 0.808 |

An easy hop may only rattle a vacancy between two sites. So the hops and their copies under the symmetry were added in order of their saddles, until they joined a site to its own image in another cell. That saddle, measured from the lowest vacancy, is the barrier to crossing the crystal.

| Crosses | Barrier (eV) | Set by hop |
| --- | --- | --- |
| along [1 0 0] | 0.506 | 12 |
| within the (0 0 1) planes | 1.186 | 23 |

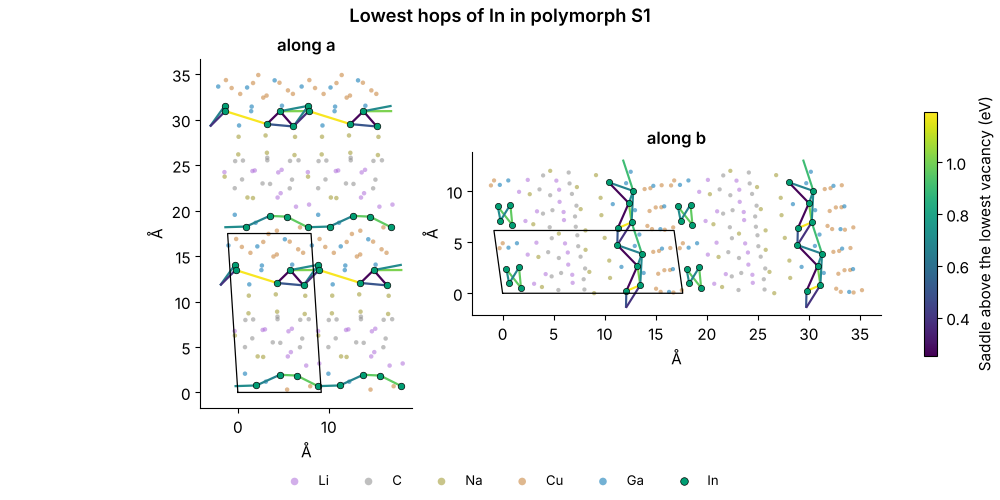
The In sites of polymorph S1 (outlined) and the hops between them whose saddles lie at most 1.19 eV above the lowest vacancy, drawn as straight lines and coloured by that height. They cross the crystal within the (0 0 1) planes. The black outline is the smallest cell (a, b, c = 6.33, 9.36, 17.66 Å; α, β, γ = 92°, 97°, 101°), whose axes needn't be the conventional cell's. Hops that overlap in projection may lie at different depths.

A vacancy's strain and charge reach its images, so the limiting hops were found again in 3×2×2 cells (720 sites, 18.3 Å wide). The largest of the changes in a hop's forward barrier, its backward barrier and its saddle's height above the band's lowest point is taken as the error, or 0.01 eV if it's less.

| Hop | The band's energies in the larger box (eV) | Forward and back there (eV) | In the first box (eV) |
| --- | --- | --- | --- |
| 12 | 0.000, 0.083, 0.269, 0.413, 0.473, 0.396, 0.230, 0.093, 0.039 | 0.473, 0.434 | 0.485, 0.427 |
| 23 | 0.000, 0.056, 0.419, 0.863, 1.137, 0.837, 0.487, 0.348, 0.299 | 1.137, 0.837 | 1.186, 0.865 |

An In vacancy crosses the crystal along [1 0 0] over 0.51 ± 0.01 eV and within the (0 0 1) planes over 1.19 ± 0.05 eV. The error is the change in the limiting hop's own barrier in a larger box,
  though a way in more directions may need an earlier row's hop too, and share its error. It leaves out any change in that hop's height above the lowest vacancy, and the potential's own error. No chain of the hops tried crosses it in the third direction. Of the 27 bands, 5 did not converge and are left out, so an easier way may exist.

With no vacancies put in, no diffusion of In through the framework was resolved in 40 ps at up to 800 K.

### Hops of a Ga vacancy

Taking out one Ga ion leaves a cell of charge -1, by the nominal charges, and that was given to the potential. The box was 2×2×1 cells, with 240 sites and a width of 12.3 Å. All energies are differences at one charge. In P1 the cell's 9 Ga sites are of 9 kinds, with 68 distinct hops of up to 6.5 Å. The shortest, and any others needed to join the sites, were calculated, 27 in all. A longer hop, or a way through another element's sites, can be easier, so the barriers below are upper bounds in that respect.

For each hop both ends were relaxed, and a band of seven images between them was relaxed with its highest image climbing to the saddle, until no nudged force was over 0.03 eV/Å. Each band follows, with the moving ion's fractional coordinates. Energies are measured from the lowest point of all the bands, which is the vacancy's lowest form and can lie between two sites. A band can settle on a ridge or fail to converge, so those that failed, and those within 0.25 eV of the highest crossing, were tried twice more from other starts. The lowest is kept.

In hop 2 the ends merged: once they were relaxed, no atom differed by 0.5 Å between them. There is then no real hop, since the two sites share one split vacancy, and such a pair counts as joined.

Hop 1 takes the ion from the site of atom 50 in cell [0 0 0] to that of atom 44. At the highest image its neighbours are Cu at 2.55, Ga at 2.76, In at 2.88, In at 2.89, Na at 2.91, Na at 3.08 Å. The tries that converged had saddles at 0.265, 0.270 and 0.269 eV.

| Path (Å) | x | y | z | Energy (eV) |
| --- | --- | --- | --- | --- |
| 0.00 | 0.778 | 0.107 | 0.107 | 0.034 |
| 0.42 | 0.769 | 0.121 | 0.106 | 0.053 |
| 0.83 | 0.757 | 0.143 | 0.101 | 0.112 |
| 1.22 | 0.742 | 0.171 | 0.095 | 0.193 |
| 1.61 | 0.728 | 0.200 | 0.089 | 0.250 |
| 1.98 | 0.717 | 0.230 | 0.083 | 0.265 |
| 2.42 | 0.711 | 0.266 | 0.077 | 0.230 |
| 2.85 | 0.716 | 0.301 | 0.072 | 0.165 |
| 3.29 | 0.724 | 0.324 | 0.069 | 0.133 |

Hop 3 takes the ion from the site of atom 49 in cell [0 0 0] to that of atom 43. At the highest image its neighbours are Ga at 2.61, In at 2.79, Na at 3.04, In at 3.08, Na at 3.23, Ga at 3.24 Å. The tries that converged had saddles at 0.194, 0.194 and 0.193 eV.

| Path (Å) | x | y | z | Energy (eV) |
| --- | --- | --- | --- | --- |
| 0.00 | 0.446 | 0.235 | 0.688 | 0.112 |
| 0.29 | 0.463 | 0.244 | 0.691 | 0.117 |
| 0.58 | 0.490 | 0.256 | 0.697 | 0.140 |
| 0.88 | 0.523 | 0.272 | 0.705 | 0.172 |
| 1.19 | 0.557 | 0.289 | 0.714 | 0.193 |
| 1.54 | 0.598 | 0.310 | 0.725 | 0.175 |
| 1.91 | 0.639 | 0.332 | 0.737 | 0.110 |
| 2.30 | 0.677 | 0.352 | 0.749 | 0.034 |
| 2.69 | 0.709 | 0.364 | 0.758 | 0.005 |

Hop 4 takes the ion from the site of atom 46 in cell [0 0 0] to that of atom 43. At the highest image its neighbours are Cu at 2.38, Cu at 2.41, Cu at 2.54, Ga at 2.61, In at 2.75, Cu at 2.89 Å. The tries that converged had saddles at 0.282, 0.281 and 0.276 eV.

| Path (Å) | x | y | z | Energy (eV) |
| --- | --- | --- | --- | --- |
| 0.00 | 0.710 | 0.346 | 0.899 | 0.113 |
| 0.44 | 0.704 | 0.341 | 0.888 | 0.122 |
| 0.87 | 0.697 | 0.337 | 0.871 | 0.173 |
| 1.27 | 0.699 | 0.339 | 0.852 | 0.245 |
| 1.67 | 0.711 | 0.347 | 0.835 | 0.276 |
| 2.10 | 0.728 | 0.357 | 0.816 | 0.226 |
| 2.51 | 0.744 | 0.366 | 0.800 | 0.128 |
| 2.92 | 0.756 | 0.371 | 0.789 | 0.056 |
| 3.32 | 0.766 | 0.375 | 0.783 | 0.030 |

Hop 6 takes the ion from the site of atom 48 in cell [0 0 0] to that of atom 43. At the highest image its neighbours are Cu at 2.41, Ga at 2.54, Ga at 2.67, In at 3.03, Na at 3.08, Cu at 3.12 Å. The tries that converged had saddles at 0.677, 0.676 and 0.675 eV.

| Path (Å) | x | y | z | Energy (eV) |
| --- | --- | --- | --- | --- |
| 0.00 | 0.339 | 0.390 | 0.800 | 0.112 |
| 0.42 | 0.347 | 0.390 | 0.799 | 0.119 |
| 0.84 | 0.367 | 0.392 | 0.797 | 0.162 |
| 1.24 | 0.408 | 0.398 | 0.790 | 0.311 |
| 1.63 | 0.456 | 0.403 | 0.782 | 0.506 |
| 2.01 | 0.508 | 0.408 | 0.776 | 0.635 |
| 2.39 | 0.561 | 0.413 | 0.772 | 0.675 |
| 2.75 | 0.611 | 0.418 | 0.770 | 0.658 |
| 3.11 | 0.651 | 0.419 | 0.768 | 0.639 |

Hop 7 takes the ion from the site of atom 47 in cell [1 1 0] to that of atom 45. At the highest image its neighbours are Cu at 2.39, Cu at 2.42, Cu at 2.45, Cu at 2.71, In at 2.74, In at 2.89 Å. The tries that converged had saddles at 0.779, 0.780 and 0.779 eV.

| Path (Å) | x | y | z | Energy (eV) |
| --- | --- | --- | --- | --- |
| 0.00 | 1.014 | 0.995 | 0.916 | 0.034 |
| 0.73 | 1.001 | 0.989 | 0.906 | 0.049 |
| 1.46 | 0.981 | 0.972 | 0.893 | 0.214 |
| 2.18 | 0.946 | 0.930 | 0.869 | 0.606 |
| 2.89 | 0.916 | 0.876 | 0.846 | 0.779 |
| 3.65 | 0.917 | 0.829 | 0.831 | 0.686 |
| 4.41 | 0.927 | 0.789 | 0.820 | 0.524 |
| 5.18 | 0.940 | 0.767 | 0.813 | 0.482 |
| 5.96 | 0.944 | 0.758 | 0.808 | 0.492 |

Hop 8 takes the ion from the site of atom 48 in cell [0 0 0] to that of atom 46. At the highest image its neighbours are Cu at 2.35, Cu at 2.37, Cu at 2.47, Ga at 2.49, Cu at 2.63, Cu at 2.65 Å. The tries that converged had saddles at 1.048, 1.045 and 1.054 eV.

| Path (Å) | x | y | z | Energy (eV) |
| --- | --- | --- | --- | --- |
| 0.00 | 0.347 | 0.384 | 0.808 | 0.030 |
| 0.63 | 0.360 | 0.380 | 0.811 | 0.068 |
| 1.28 | 0.397 | 0.362 | 0.821 | 0.252 |
| 1.93 | 0.455 | 0.336 | 0.833 | 0.615 |
| 2.58 | 0.523 | 0.313 | 0.849 | 0.944 |
| 3.25 | 0.597 | 0.305 | 0.870 | 1.045 |
| 4.18 | 0.663 | 0.319 | 0.897 | 0.894 |
| 5.12 | 0.697 | 0.335 | 0.908 | 0.716 |
| 6.06 | 0.707 | 0.346 | 0.913 | 0.644 |

Hop 9 takes the ion from the site of atom 45 in cell [0 0 0] to that of atom 43. At the highest image its neighbours are Cu at 2.40, Cu at 2.49, In at 2.68, In at 2.83, Ga at 2.87, Ga at 2.95 Å. The tries that converged had saddles at 0.926, 0.931 and 0.929 eV.

| Path (Å) | x | y | z | Energy (eV) |
| --- | --- | --- | --- | --- |
| 0.00 | 0.942 | 0.745 | 0.802 | 0.113 |
| 0.97 | 0.903 | 0.714 | 0.797 | 0.223 |
| 1.92 | 0.825 | 0.633 | 0.782 | 0.693 |
| 2.88 | 0.748 | 0.542 | 0.770 | 0.926 |
| 3.80 | 0.719 | 0.472 | 0.767 | 0.850 |
| 4.73 | 0.739 | 0.420 | 0.770 | 0.698 |
| 5.64 | 0.763 | 0.396 | 0.769 | 0.468 |
| 6.56 | 0.782 | 0.390 | 0.765 | 0.193 |
| 7.47 | 0.793 | 0.392 | 0.761 | 0.036 |

Hop 10 takes the ion from the site of atom 48 in cell [1 0 0] to that of atom 43. At the highest image its neighbours are Cu at 2.44, Cu at 2.45, In at 2.70, In at 2.78, Na at 3.02, Ga at 3.28 Å. The tries that converged had saddles at 1.025, 1.024 and 1.023 eV.

| Path (Å) | x | y | z | Energy (eV) |
| --- | --- | --- | --- | --- |
| 0.00 | 1.320 | 0.385 | 0.802 | 0.112 |
| 0.60 | 1.299 | 0.387 | 0.797 | 0.148 |
| 1.19 | 1.250 | 0.379 | 0.785 | 0.328 |
| 1.77 | 1.179 | 0.364 | 0.770 | 0.621 |
| 2.33 | 1.096 | 0.349 | 0.763 | 0.902 |
| 2.89 | 1.012 | 0.337 | 0.761 | 1.023 |
| 3.62 | 0.908 | 0.333 | 0.762 | 0.870 |
| 4.35 | 0.833 | 0.353 | 0.769 | 0.719 |
| 5.08 | 0.788 | 0.378 | 0.776 | 0.642 |

Hop 11 takes the ion from the site of atom 51 in cell [0 0 0] to that of atom 48. At the highest image its neighbours are Cu at 2.33, Cu at 2.38, Cu at 2.39, Cu at 2.72, In at 2.77, Cu at 3.09 Å.

| Path (Å) | x | y | z | Energy (eV) |
| --- | --- | --- | --- | --- |
| 0.00 | 0.391 | 0.683 | 0.971 | 0.642 |
| 0.98 | 0.369 | 0.668 | 0.955 | 0.704 |
| 1.96 | 0.349 | 0.644 | 0.928 | 0.916 |
| 2.94 | 0.339 | 0.598 | 0.894 | 1.380 |
| 3.91 | 0.332 | 0.516 | 0.860 | 1.823 |
| 4.62 | 0.331 | 0.462 | 0.837 | 1.623 |
| 5.32 | 0.331 | 0.421 | 0.818 | 1.235 |
| 6.02 | 0.332 | 0.397 | 0.805 | 0.972 |
| 6.72 | 0.334 | 0.388 | 0.801 | 0.921 |

Hop 12 takes the ion from the site of atom 51 in cell [1 0 0] to that of atom 45. At the highest image its neighbours are Cu at 2.28, Cu at 2.31, Cu at 2.34, In at 2.71, In at 2.88, Cu at 2.92 Å.

| Path (Å) | x | y | z | Energy (eV) |
| --- | --- | --- | --- | --- |
| 0.00 | 1.392 | 0.681 | 0.963 | 0.034 |
| 0.91 | 1.373 | 0.673 | 0.952 | 0.150 |
| 1.82 | 1.354 | 0.666 | 0.934 | 0.527 |
| 2.74 | 1.324 | 0.667 | 0.912 | 1.033 |
| 3.66 | 1.264 | 0.686 | 0.885 | 1.695 |
| 4.58 | 1.173 | 0.720 | 0.856 | 2.127 |
| 5.50 | 1.074 | 0.746 | 0.830 | 1.703 |
| 6.43 | 0.988 | 0.757 | 0.813 | 1.075 |
| 7.35 | 0.942 | 0.752 | 0.803 | 0.920 |

Hop 13 takes the ion from the site of atom 50 in cell [−1 0 1] to that of atom 47. At the highest image its neighbours are Cu at 2.32, Cu at 2.47, In at 2.62, Li at 2.72, Cu at 2.99, In at 3.06 Å. The tries that converged had saddles at 1.172, 1.171 and 1.178 eV.

| Path (Å) | x | y | z | Energy (eV) |
| --- | --- | --- | --- | --- |
| 0.00 | -0.202 | 0.099 | 1.116 | 0.493 |
| 0.66 | -0.182 | 0.089 | 1.112 | 0.535 |
| 1.32 | -0.154 | 0.070 | 1.105 | 0.749 |
| 1.98 | -0.122 | 0.041 | 1.091 | 1.034 |
| 2.64 | -0.092 | 0.006 | 1.070 | 1.171 |
| 3.81 | -0.045 | -0.037 | 1.027 | 0.981 |
| 4.99 | 0.015 | -0.024 | 0.985 | 0.785 |
| 6.15 | 0.030 | -0.004 | 0.941 | 0.234 |
| 7.30 | 0.023 | 0.000 | 0.919 | 0.133 |

Hop 14 takes the ion from the site of atom 47 in cell [1 0 0] to that of atom 46. At the highest image its neighbours are Cu at 2.32, Cu at 2.34, Cu at 2.62, Ga at 2.66, In at 2.76, In at 2.89 Å.

| Path (Å) | x | y | z | Energy (eV) |
| --- | --- | --- | --- | --- |
| 0.00 | 1.019 | 0.001 | 0.925 | 0.030 |
| 0.91 | 1.004 | 0.019 | 0.931 | 0.243 |
| 1.82 | 0.969 | 0.063 | 0.935 | 0.979 |
| 2.73 | 0.927 | 0.128 | 0.939 | 1.772 |
| 3.63 | 0.878 | 0.201 | 0.941 | 2.041 |
| 4.59 | 0.800 | 0.252 | 0.930 | 1.751 |
| 5.55 | 0.741 | 0.299 | 0.921 | 0.974 |
| 6.52 | 0.709 | 0.331 | 0.920 | 0.524 |
| 7.49 | 0.707 | 0.345 | 0.920 | 0.493 |

Hop 17 takes the ion from the site of atom 50 in cell [0 0 1] to that of atom 46. At the highest image its neighbours are Cu at 2.40, Ga at 2.44, In at 2.69, Cu at 2.82, In at 2.94, Cu at 2.99 Å. The tries that converged had saddles at 1.346, 1.331 and 1.327 eV.

| Path (Å) | x | y | z | Energy (eV) |
| --- | --- | --- | --- | --- |
| 0.00 | 0.773 | 0.116 | 1.107 | 0.030 |
| 0.95 | 0.772 | 0.123 | 1.110 | 0.084 |
| 1.89 | 0.761 | 0.130 | 1.106 | 0.451 |
| 2.83 | 0.724 | 0.159 | 1.088 | 1.054 |
| 3.76 | 0.657 | 0.201 | 1.062 | 1.327 |
| 5.06 | 0.672 | 0.271 | 1.016 | 1.127 |
| 6.35 | 0.704 | 0.325 | 0.962 | 0.398 |
| 7.64 | 0.707 | 0.342 | 0.930 | 0.153 |
| 8.93 | 0.709 | 0.350 | 0.921 | 0.133 |

Hop 18 takes the ion from the site of atom 49 in cell [0 0 0] to that of atom 46. At the highest image its neighbours are Ga at 2.42, Ga at 2.42, Cu at 2.58, In at 2.63, Cu at 2.86, In at 3.02 Å. The tries that converged had saddles at 1.359, 1.363 and 1.361 eV.

| Path (Å) | x | y | z | Energy (eV) |
| --- | --- | --- | --- | --- |
| 0.00 | 0.424 | 0.230 | 0.683 | 0.030 |
| 0.92 | 0.444 | 0.234 | 0.686 | 0.124 |
| 1.83 | 0.481 | 0.255 | 0.702 | 0.528 |
| 2.73 | 0.528 | 0.279 | 0.738 | 1.116 |
| 3.63 | 0.568 | 0.297 | 0.780 | 1.359 |
| 4.84 | 0.591 | 0.298 | 0.834 | 1.083 |
| 6.04 | 0.650 | 0.310 | 0.876 | 0.600 |
| 7.24 | 0.693 | 0.334 | 0.906 | 0.138 |
| 8.43 | 0.708 | 0.347 | 0.913 | 0.000 |

Hop 19 takes the ion from the site of atom 46 in cell [0 0 0] to that of atom 45. At the highest image its neighbours are Cu at 2.45, Cu at 2.46, Cu at 2.49, Cu at 2.59, Ga at 2.72, Cu at 2.87 Å. The tries that converged had saddles at 1.010, 1.012 and 1.009 eV.

| Path (Å) | x | y | z | Energy (eV) |
| --- | --- | --- | --- | --- |
| 0.00 | 0.717 | 0.346 | 0.913 | 0.036 |
| 1.65 | 0.727 | 0.394 | 0.901 | 0.368 |
| 3.30 | 0.750 | 0.493 | 0.888 | 0.709 |
| 4.96 | 0.749 | 0.562 | 0.876 | 0.813 |
| 6.62 | 0.790 | 0.638 | 0.846 | 1.009 |
| 7.65 | 0.831 | 0.695 | 0.825 | 0.851 |
| 8.68 | 0.873 | 0.722 | 0.815 | 0.488 |
| 9.71 | 0.905 | 0.738 | 0.809 | 0.132 |
| 10.74 | 0.925 | 0.743 | 0.809 | 0.030 |

Hop 21 takes the ion from the site of atom 48 in cell [0 0 0] to that of atom 47. At the highest image its neighbours are Cu at 2.40, Cu at 2.43, Cu at 2.61, In at 2.71, In at 2.93, Ga at 2.98 Å.

| Path (Å) | x | y | z | Energy (eV) |
| --- | --- | --- | --- | --- |
| 0.00 | 0.319 | 0.382 | 0.799 | 0.492 |
| 1.17 | 0.314 | 0.378 | 0.798 | 0.476 |
| 2.33 | 0.283 | 0.345 | 0.799 | 0.939 |
| 3.49 | 0.242 | 0.291 | 0.794 | 1.646 |
| 4.66 | 0.192 | 0.200 | 0.792 | 2.184 |
| 5.83 | 0.114 | 0.099 | 0.809 | 2.438 |
| 7.32 | 0.026 | 0.032 | 0.859 | 2.004 |
| 8.82 | 0.013 | 0.012 | 0.899 | 1.093 |
| 10.32 | 0.013 | 0.004 | 0.912 | 0.641 |

Hop 22 takes the ion from the site of atom 48 in cell [1 0 0] to that of atom 45. At the highest image its neighbours are Cu at 2.26, Cu at 2.50, In at 2.61, Cu at 2.63, Ga at 2.68, In at 2.75 Å.

| Path (Å) | x | y | z | Energy (eV) |
| --- | --- | --- | --- | --- |
| 0.00 | 1.319 | 0.381 | 0.795 | 0.036 |
| 1.23 | 1.297 | 0.400 | 0.795 | 0.271 |
| 2.47 | 1.275 | 0.444 | 0.802 | 1.031 |
| 3.72 | 1.252 | 0.531 | 0.820 | 2.215 |
| 4.98 | 1.212 | 0.636 | 0.836 | 2.658 |
| 5.98 | 1.112 | 0.682 | 0.825 | 2.307 |
| 6.98 | 1.010 | 0.718 | 0.815 | 1.431 |
| 7.99 | 0.944 | 0.740 | 0.809 | 0.799 |
| 9.00 | 0.921 | 0.742 | 0.804 | 0.641 |

Hop 24 takes the ion from the site of atom 48 in cell [0 0 0] to that of atom 45. At the highest image its neighbours are Cu at 2.36, Cu at 2.60, Ga at 2.64, In at 2.71, In at 2.74, Ga at 2.85 Å.

| Path (Å) | x | y | z | Energy (eV) |
| --- | --- | --- | --- | --- |
| 0.00 | 0.340 | 0.385 | 0.800 | 0.036 |
| 1.27 | 0.374 | 0.399 | 0.796 | 0.298 |
| 2.53 | 0.446 | 0.425 | 0.781 | 1.063 |
| 3.79 | 0.587 | 0.469 | 0.768 | 1.726 |
| 5.04 | 0.709 | 0.541 | 0.771 | 1.962 |
| 6.05 | 0.795 | 0.620 | 0.789 | 1.616 |
| 7.06 | 0.861 | 0.694 | 0.801 | 1.078 |
| 8.07 | 0.901 | 0.730 | 0.804 | 0.744 |
| 9.08 | 0.934 | 0.742 | 0.805 | 0.643 |

A hop's forward barrier is its saddle less its start, and its backward one the saddle less its end. The last column is the furthest that any other atom ends from where it began, which is large when the hop rearranges its surroundings.

| Hop | Length (Å) | Start (eV) | Saddle (eV) | End (eV) | Forward (eV) | Back (eV) | Steps | Others move (Å) |
| --- | --- | --- | --- | --- | --- | --- | --- | --- |
| 1 | 2.58 | 0.034 | 0.265 | 0.133 | 0.232 | 0.132 | 73 | 1.06 |
| 2 | 2.62 | 0.034 | ends merged | 0.030 |  |  |  | 0.11 |
| 3 | 2.62 | 0.112 | 0.193 | 0.005 | 0.081 | 0.188 | 87 | 0.47 |
| 4 | 2.70 | 0.113 | 0.276 | 0.030 | 0.164 | 0.246 | 89 | 1.05 |
| 5 | 2.76 | did not converge |  |  |  |  |  |  |
| 6 | 2.85 | 0.112 | 0.675 | 0.639 | 0.563 | 0.036 | 82 | 0.59 |
| 7 | 3.03 | 0.034 | 0.779 | 0.492 | 0.745 | 0.286 | 164 | 2.31 |
| 8 | 3.13 | 0.030 | 1.045 | 0.644 | 1.015 | 0.401 | 236 | 1.21 |
| 9 | 3.46 | 0.113 | 0.926 | 0.036 | 0.814 | 0.891 | 225 | 2.51 |
| 10 | 3.56 | 0.112 | 1.023 | 0.642 | 0.911 | 0.381 | 103 | 0.81 |
| 11 | 3.87 | 0.642 | 1.823 | 0.921 | 1.181 | 0.902 | 148 | 0.90 |
| 12 | 3.91 | 0.034 | 2.127 | 0.920 | 2.093 | 1.207 | 143 | 2.47 |
| 13 | 4.00 | 0.493 | 1.171 | 0.133 | 0.677 | 1.037 | 279 | 0.40 |
| 14 | 4.10 | 0.030 | 2.041 | 0.493 | 2.010 | 1.548 | 166 | 1.31 |
| 15 | 4.14 | did not converge |  |  |  |  |  |  |
| 16 | 4.18 | did not converge |  |  |  |  |  |  |
| 17 | 4.31 | 0.030 | 1.327 | 0.133 | 1.298 | 1.194 | 291 | 1.35 |
| 18 | 4.41 | 0.030 | 1.359 | 0.000 | 1.329 | 1.359 | 214 | 1.23 |
| 19 | 4.43 | 0.036 | 1.009 | 0.030 | 0.973 | 0.979 | 328 | 2.40 |
| 20 | 4.49 | did not converge |  |  |  |  |  |  |
| 21 | 4.54 | 0.492 | 2.438 | 0.641 | 1.946 | 1.797 | 327 | 0.81 |
| 22 | 4.58 | 0.036 | 2.658 | 0.641 | 2.623 | 2.017 | 217 | 2.37 |
| 23 | 4.61 | did not converge |  |  |  |  |  |  |
| 24 | 4.62 | 0.036 | 1.962 | 0.643 | 1.927 | 1.320 | 200 | 2.50 |
| 25 | 4.66 | did not converge |  |  |  |  |  |  |
| 26 | 4.72 | did not converge |  |  |  |  |  |  |
| 27 | 4.73 | did not converge |  |  |  |  |  |  |

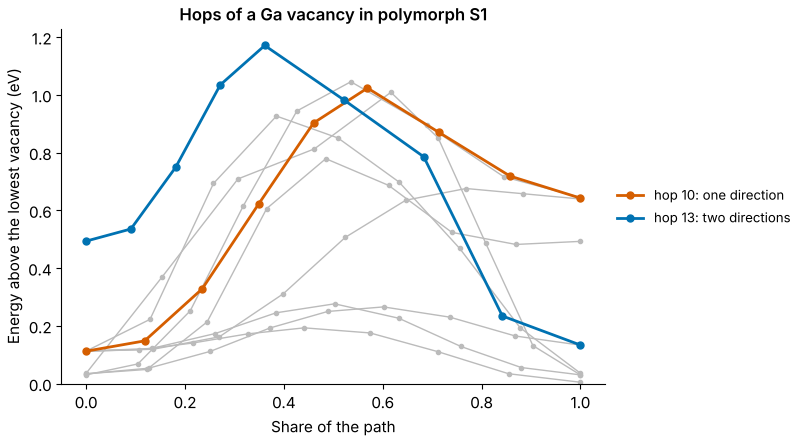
The energy along the ten lowest hops of a Ga vacancy in polymorph S1, with a point for each image of the band. Those whose ends merged are left out. The coloured ones are those that first open a way across the crystal.

The ends also give a vacancy's energy on each kind of site. Where the lowest and highest differ, the vacancy can relax in more than one way.

| Atoms | Lowest end (eV) | Highest end (eV) |
| --- | --- | --- |
| 49 | 0.000 | 0.005 |
| 46 | 0.030 | 0.030 |
| 44 | 0.034 | 0.034 |
| 45 | 0.034 | 0.036 |
| 43 | 0.112 | 0.113 |
| 50 | 0.133 | 0.133 |
| 47 | 0.492 | 0.493 |
| 48 | 0.639 | 0.644 |
| 51 | 0.920 | 0.921 |

An easy hop may only rattle a vacancy between two sites. So the hops and their copies under the symmetry were added in order of their saddles, until they joined a site to its own image in another cell. That saddle, measured from the lowest vacancy, is the barrier to crossing the crystal.

| Crosses | Barrier (eV) | Set by hop |
| --- | --- | --- |
| along [1 0 0] | 1.023 | 10 |
| within the (0 0 1) planes | 1.171 | 13 |

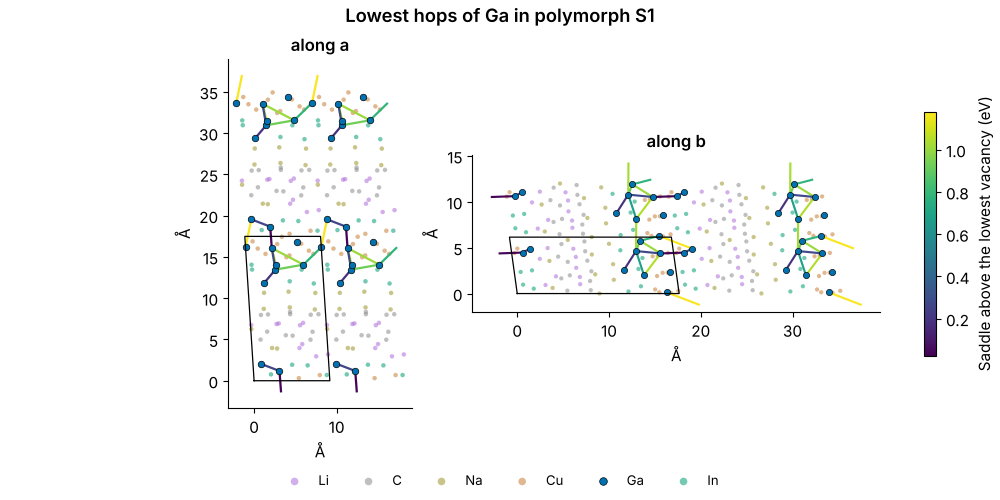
The Ga sites of polymorph S1 (outlined) and the hops between them whose saddles lie at most 1.17 eV above the lowest vacancy, drawn as straight lines and coloured by that height. They cross the crystal within the (0 0 1) planes. The black outline is the smallest cell (a, b, c = 6.33, 9.36, 17.66 Å; α, β, γ = 92°, 97°, 101°), whose axes needn't be the conventional cell's. Hops that overlap in projection may lie at different depths. Some lines join two sites that share one split vacancy.

A vacancy's strain and charge reach its images, so the limiting hops were found again in 3×2×2 cells (720 sites, 18.3 Å wide). The largest of the changes in a hop's forward barrier, its backward barrier and its saddle's height above the band's lowest point is taken as the error, or 0.01 eV if it's less.

| Hop | The band's energies in the larger box (eV) | Forward and back there (eV) | In the first box (eV) |
| --- | --- | --- | --- |
| 10 | 0.000, 0.043, 0.236, 0.508, 0.768, 0.884, 0.761, 0.627, 0.555 | 0.884, 0.329 | 0.911, 0.381 |
| 13 | 0.000, 0.044, 0.257, 0.539, 0.671, 0.484, 0.240, -0.285, -0.375 | 0.671, 1.046 | 0.677, 1.037 |

A Ga vacancy crosses the crystal along [1 0 0] over 1.02 ± 0.05 eV and within the (0 0 1) planes over 1.17 ± 0.01 eV. The error is the change in the limiting hop's own barrier in a larger box,
  though a way in more directions may need an earlier row's hop too, and share its error. It leaves out any change in that hop's height above the lowest vacancy, and the potential's own error. No chain of the hops tried crosses it in the third direction. Of the 27 bands, 8 did not converge and are left out, so an easier way may exist.

With no vacancies put in, no diffusion of Ga through the framework was resolved in 40 ps at up to 800 K.

### Hops of a Cu vacancy

Taking out one Cu ion leaves a cell of charge -1, by the nominal charges, and that was given to the potential. The box was 2×2×1 cells, with 240 sites and a width of 12.3 Å. All energies are differences at one charge. In P1 the cell's 12 Cu sites are of 12 kinds, with 162 distinct hops of up to 6.5 Å. The shortest, and any others needed to join the sites, were calculated, 36 in all. A longer hop, or a way through another element's sites, can be easier, so the barriers below are upper bounds in that respect.

For each hop both ends were relaxed, and a band of seven images between them was relaxed with its highest image climbing to the saddle, until no nudged force was over 0.03 eV/Å. Each band follows, with the moving ion's fractional coordinates. Energies are measured from the lowest point of all the bands, which is the vacancy's lowest form and can lie between two sites. A band can settle on a ridge or fail to converge, so those that failed, and those within 0.25 eV of the highest crossing, were tried twice more from other starts. The lowest is kept.

Hop 1 takes the ion from the site of atom 39 in cell [0 0 0] to that of atom 38. At the highest image its neighbours are Ga at 2.47, Cu at 2.48, Cu at 2.49, In at 2.61, In at 2.67, Ga at 2.74 Å. The tries that converged had saddles at 0.338, 0.339 and 0.337 eV.

| Path (Å) | x | y | z | Energy (eV) |
| --- | --- | --- | --- | --- |
| 0.00 | 0.650 | 0.846 | 0.908 | 0.259 |
| 0.40 | 0.628 | 0.857 | 0.906 | 0.276 |
| 0.79 | 0.593 | 0.871 | 0.904 | 0.319 |
| 1.17 | 0.552 | 0.885 | 0.903 | 0.337 |
| 1.55 | 0.503 | 0.893 | 0.902 | 0.304 |
| 1.93 | 0.452 | 0.898 | 0.900 | 0.213 |
| 2.30 | 0.404 | 0.899 | 0.897 | 0.093 |
| 2.67 | 0.364 | 0.899 | 0.892 | 0.015 |
| 3.04 | 0.343 | 0.900 | 0.888 | 0.002 |

Hop 2 takes the ion from the site of atom 39 in cell [0 0 −1] to that of atom 37. At the highest image its neighbours are Ga at 2.38, Ga at 2.45, Cu at 2.48, Cu at 2.48, Cu at 2.57, Cu at 2.70 Å. The tries that converged had saddles at 0.040, 0.046 and 0.047 eV.

| Path (Å) | x | y | z | Energy (eV) |
| --- | --- | --- | --- | --- |
| 0.00 | 0.702 | 0.843 | -0.027 | 0.040 |
| 0.15 | 0.709 | 0.846 | -0.019 | 0.029 |
| 0.29 | 0.715 | 0.848 | -0.013 | 0.019 |
| 0.42 | 0.722 | 0.851 | -0.006 | 0.011 |
| 0.54 | 0.728 | 0.853 | -0.001 | 0.005 |
| 0.65 | 0.733 | 0.854 | 0.003 | 0.001 |
| 0.75 | 0.738 | 0.856 | 0.006 | 0.000 |
| 0.85 | 0.742 | 0.856 | 0.009 | 0.000 |
| 0.94 | 0.745 | 0.857 | 0.012 | 0.002 |

Hop 3 takes the ion from the site of atom 39 in cell [0 0 0] to that of atom 31. At the highest image its neighbours are Cu at 2.43, Ga at 2.45, Ga at 2.45, Cu at 2.49, Cu at 2.49, Ga at 2.58 Å. The tries that converged had saddles at 0.151 and 0.150 eV.

| Path (Å) | x | y | z | Energy (eV) |
| --- | --- | --- | --- | --- |
| 0.00 | 0.676 | 0.813 | 0.907 | 0.150 |
| 0.82 | 0.673 | 0.809 | 0.910 | 0.120 |
| 1.63 | 0.674 | 0.797 | 0.909 | 0.047 |
| 2.44 | 0.658 | 0.758 | 0.905 | 0.113 |
| 3.23 | 0.621 | 0.703 | 0.900 | 0.102 |
| 3.99 | 0.600 | 0.659 | 0.894 | 0.044 |
| 4.74 | 0.607 | 0.626 | 0.889 | 0.007 |
| 5.48 | 0.640 | 0.602 | 0.884 | 0.014 |
| 6.21 | 0.664 | 0.583 | 0.875 | 0.002 |

Hop 4 takes the ion from the site of atom 36 in cell [0 0 0] to that of atom 35. At the highest image its neighbours are Ga at 2.40, Cu at 2.46, In at 2.61, Ga at 2.66, Ga at 2.77, Ga at 2.85 Å. The tries that converged had saddles at 0.704, 0.704 and 0.702 eV.

| Path (Å) | x | y | z | Energy (eV) |
| --- | --- | --- | --- | --- |
| 0.00 | 0.370 | 0.414 | 0.947 | 0.273 |
| 0.69 | 0.374 | 0.402 | 0.951 | 0.283 |
| 1.36 | 0.366 | 0.356 | 0.953 | 0.494 |
| 2.03 | 0.359 | 0.288 | 0.949 | 0.702 |
| 2.43 | 0.361 | 0.248 | 0.945 | 0.628 |
| 2.82 | 0.362 | 0.214 | 0.938 | 0.479 |
| 3.21 | 0.362 | 0.188 | 0.928 | 0.365 |
| 3.59 | 0.360 | 0.175 | 0.921 | 0.317 |
| 3.97 | 0.358 | 0.168 | 0.917 | 0.300 |

Hop 5 takes the ion from the site of atom 40 in cell [0 0 0] to that of atom 35. At the highest image its neighbours are Ga at 2.40, In at 2.57, Cu at 2.61, Ga at 2.75, In at 2.85, Ga at 2.92 Å. The tries that converged had saddles at 0.688, 0.687 and 0.683 eV.

| Path (Å) | x | y | z | Energy (eV) |
| --- | --- | --- | --- | --- |
| 0.00 | 0.704 | 0.094 | 0.963 | 0.275 |
| 0.52 | 0.699 | 0.092 | 0.963 | 0.273 |
| 1.03 | 0.664 | 0.093 | 0.962 | 0.348 |
| 1.53 | 0.601 | 0.103 | 0.960 | 0.564 |
| 2.02 | 0.535 | 0.121 | 0.958 | 0.683 |
| 2.58 | 0.462 | 0.138 | 0.950 | 0.575 |
| 3.14 | 0.406 | 0.147 | 0.934 | 0.421 |
| 3.68 | 0.374 | 0.149 | 0.920 | 0.319 |
| 4.21 | 0.358 | 0.149 | 0.914 | 0.283 |

Hop 6 takes the ion from the site of atom 36 in cell [0 0 0] to that of atom 32. At the highest image its neighbours are Ga at 2.38, Cu at 2.45, Cu at 2.48, In at 2.59, In at 2.68, Ga at 2.69 Å. The tries that converged had saddles at 0.858, 0.859 and 0.844 eV.

| Path (Å) | x | y | z | Energy (eV) |
| --- | --- | --- | --- | --- |
| 0.00 | 0.358 | 0.421 | 0.947 | 0.421 |
| 0.51 | 0.350 | 0.420 | 0.950 | 0.439 |
| 1.02 | 0.309 | 0.418 | 0.956 | 0.556 |
| 1.53 | 0.247 | 0.419 | 0.961 | 0.752 |
| 2.05 | 0.183 | 0.429 | 0.969 | 0.844 |
| 2.54 | 0.131 | 0.448 | 0.978 | 0.735 |
| 3.04 | 0.085 | 0.468 | 0.987 | 0.480 |
| 3.53 | 0.055 | 0.478 | 0.994 | 0.332 |
| 4.02 | 0.045 | 0.478 | 0.996 | 0.300 |

Hop 7 takes the ion from the site of atom 38 in cell [0 −1 0] to that of atom 35. At the highest image its neighbours are Ga at 2.38, Cu at 2.46, Cu at 2.59, In at 2.61, In at 2.65, In at 2.70 Å. The tries that converged had saddles at 0.723, 0.729 and 0.722 eV.

| Path (Å) | x | y | z | Energy (eV) |
| --- | --- | --- | --- | --- |
| 0.00 | 0.321 | -0.102 | 0.880 | 0.276 |
| 0.55 | 0.346 | -0.065 | 0.883 | 0.368 |
| 1.09 | 0.374 | -0.017 | 0.886 | 0.605 |
| 1.62 | 0.392 | 0.035 | 0.891 | 0.722 |
| 1.93 | 0.393 | 0.065 | 0.895 | 0.677 |
| 2.24 | 0.389 | 0.095 | 0.900 | 0.553 |
| 2.55 | 0.383 | 0.122 | 0.904 | 0.395 |
| 2.88 | 0.376 | 0.144 | 0.909 | 0.284 |
| 3.22 | 0.373 | 0.154 | 0.913 | 0.260 |

Hop 8 takes the ion from the site of atom 42 in cell [−1 0 1] to that of atom 32. At the highest image its neighbours are Ga at 2.43, Cu at 2.44, Ga at 2.53, In at 2.61, Cu at 2.70, Cu at 2.81 Å. The tries that converged had saddles at 0.957, 0.960 and 0.958 eV.

| Path (Å) | x | y | z | Energy (eV) |
| --- | --- | --- | --- | --- |
| 0.00 | -0.277 | 0.585 | 1.022 | 0.421 |
| 0.50 | -0.263 | 0.575 | 1.019 | 0.457 |
| 1.00 | -0.227 | 0.560 | 1.016 | 0.608 |
| 1.50 | -0.173 | 0.541 | 1.015 | 0.840 |
| 2.00 | -0.110 | 0.522 | 1.012 | 0.957 |
| 2.49 | -0.048 | 0.508 | 1.008 | 0.859 |
| 2.97 | 0.004 | 0.498 | 1.002 | 0.682 |
| 3.46 | 0.031 | 0.492 | 0.997 | 0.586 |
| 3.96 | 0.043 | 0.490 | 0.994 | 0.564 |

Hop 9 takes the ion from the site of atom 39 in cell [−1 0 0] to that of atom 33. At the highest image its neighbours are Ga at 2.34, Cu at 2.35, Cu at 2.38, Ga at 2.46, Cu at 2.47, Ga at 2.58 Å. The tries that converged had saddles at 0.922, 0.923 and 0.920 eV.

| Path (Å) | x | y | z | Energy (eV) |
| --- | --- | --- | --- | --- |
| 0.00 | -0.320 | 0.823 | 0.905 | 0.559 |
| 0.51 | -0.301 | 0.805 | 0.910 | 0.612 |
| 1.00 | -0.261 | 0.782 | 0.916 | 0.796 |
| 1.49 | -0.209 | 0.761 | 0.923 | 0.920 |
| 1.96 | -0.149 | 0.745 | 0.930 | 0.774 |
| 2.44 | -0.087 | 0.733 | 0.936 | 0.409 |
| 2.93 | -0.033 | 0.730 | 0.942 | 0.116 |
| 3.42 | -0.005 | 0.733 | 0.946 | 0.020 |
| 3.93 | 0.009 | 0.735 | 0.949 | 0.002 |

Hop 10 takes the ion from the site of atom 42 in cell [−1 0 1] to that of atom 33. At the highest image its neighbours are Cu at 2.44, Cu at 2.44, Cu at 2.48, Cu at 2.51, In at 2.68, Cu at 2.74 Å. The tries that converged had saddles at 0.762, 0.762 and 0.759 eV.

| Path (Å) | x | y | z | Energy (eV) |
| --- | --- | --- | --- | --- |
| 0.00 | -0.280 | 0.596 | 1.013 | 0.559 |
| 0.46 | -0.276 | 0.596 | 1.003 | 0.564 |
| 0.93 | -0.267 | 0.600 | 0.992 | 0.596 |
| 1.41 | -0.252 | 0.608 | 0.980 | 0.646 |
| 1.90 | -0.217 | 0.627 | 0.967 | 0.713 |
| 2.39 | -0.161 | 0.653 | 0.957 | 0.759 |
| 3.26 | -0.066 | 0.699 | 0.950 | 0.648 |
| 4.14 | -0.012 | 0.729 | 0.948 | 0.561 |
| 5.02 | 0.006 | 0.739 | 0.950 | 0.566 |

Hop 11 takes the ion from the site of atom 33 in cell [0 0 0] to that of atom 32. At the highest image its neighbours are Ga at 2.41, Cu at 2.42, Cu at 2.43, Ga at 2.59, In at 2.65, Cu at 2.69 Å. The tries that converged had saddles at 0.887 and 0.888 eV.

| Path (Å) | x | y | z | Energy (eV) |
| --- | --- | --- | --- | --- |
| 0.00 | 0.004 | 0.731 | 0.949 | 0.421 |
| 0.81 | -0.001 | 0.725 | 0.948 | 0.356 |
| 1.63 | 0.014 | 0.716 | 0.952 | 0.366 |
| 2.44 | 0.022 | 0.679 | 0.958 | 0.653 |
| 3.25 | 0.044 | 0.608 | 0.971 | 0.887 |
| 3.89 | 0.051 | 0.556 | 0.980 | 0.802 |
| 4.53 | 0.045 | 0.519 | 0.987 | 0.683 |
| 5.16 | 0.039 | 0.499 | 0.991 | 0.599 |
| 5.79 | 0.040 | 0.488 | 0.995 | 0.560 |

Hop 12 takes the ion from the site of atom 36 in cell [0 0 0] to that of atom 34. At the highest image its neighbours are Cu at 2.38, Cu at 2.43, Cu at 2.46, Ga at 2.47, Ga at 2.68, In at 2.69 Å. The tries that converged had saddles at 0.666, 0.664 and 0.665 eV.

| Path (Å) | x | y | z | Energy (eV) |
| --- | --- | --- | --- | --- |
| 0.00 | 0.362 | 0.420 | 0.949 | 0.388 |
| 0.54 | 0.358 | 0.415 | 0.948 | 0.398 |
| 1.09 | 0.326 | 0.401 | 0.940 | 0.475 |
| 1.64 | 0.271 | 0.375 | 0.928 | 0.606 |
| 2.18 | 0.206 | 0.344 | 0.916 | 0.664 |
| 2.75 | 0.136 | 0.309 | 0.905 | 0.595 |
| 3.31 | 0.076 | 0.280 | 0.895 | 0.442 |
| 3.86 | 0.033 | 0.262 | 0.888 | 0.336 |
| 4.42 | 0.013 | 0.255 | 0.884 | 0.300 |

Hop 13 takes the ion from the site of atom 35 in cell [0 0 0] to that of atom 34. At the highest image its neighbours are Cu at 2.32, Ga at 2.35, Ga at 2.48, In at 2.57, In at 2.78, Ga at 2.85 Å. The tries that converged had saddles at 0.990, 0.989 and 0.993 eV.

| Path (Å) | x | y | z | Energy (eV) |
| --- | --- | --- | --- | --- |
| 0.00 | 0.360 | 0.164 | 0.913 | 0.389 |
| 0.40 | 0.340 | 0.172 | 0.906 | 0.438 |
| 0.79 | 0.303 | 0.186 | 0.899 | 0.636 |
| 1.17 | 0.260 | 0.202 | 0.894 | 0.876 |
| 1.54 | 0.214 | 0.218 | 0.889 | 0.989 |
| 2.02 | 0.151 | 0.236 | 0.886 | 0.827 |
| 2.49 | 0.089 | 0.248 | 0.883 | 0.500 |
| 2.96 | 0.043 | 0.255 | 0.881 | 0.304 |
| 3.41 | 0.024 | 0.259 | 0.879 | 0.276 |

Hop 14 takes the ion from the site of atom 42 in cell [0 0 0] to that of atom 37. At the highest image its neighbours are Cu at 2.47, Ga at 2.49, In at 2.59, Cu at 2.60, Li at 2.69, In at 2.81 Å. The tries that converged had saddles at 0.696, 0.693 and 0.695 eV.

| Path (Å) | x | y | z | Energy (eV) |
| --- | --- | --- | --- | --- |
| 0.00 | 0.711 | 0.589 | 0.023 | 0.039 |
| 0.56 | 0.712 | 0.596 | 0.021 | 0.065 |
| 1.11 | 0.714 | 0.617 | 0.021 | 0.130 |
| 1.66 | 0.715 | 0.663 | 0.027 | 0.375 |
| 2.18 | 0.715 | 0.713 | 0.033 | 0.621 |
| 2.70 | 0.719 | 0.762 | 0.038 | 0.693 |
| 3.16 | 0.730 | 0.805 | 0.039 | 0.641 |
| 3.63 | 0.751 | 0.843 | 0.036 | 0.577 |
| 4.09 | 0.780 | 0.869 | 0.036 | 0.564 |

Hop 15 takes the ion from the site of atom 41 in cell [0 0 0] to that of atom 32. At the highest image its neighbours are Cu at 2.38, Ga at 2.39, Cu at 2.46, Cu at 2.48, Ga at 2.50, Cu at 2.63 Å. The tries that converged had saddles at 0.664, 0.666 and 0.667 eV.

| Path (Å) | x | y | z | Energy (eV) |
| --- | --- | --- | --- | --- |
| 0.00 | 0.066 | 0.527 | 0.859 | 0.421 |
| 0.41 | 0.055 | 0.522 | 0.869 | 0.444 |
| 0.82 | 0.046 | 0.517 | 0.884 | 0.516 |
| 1.24 | 0.038 | 0.513 | 0.903 | 0.610 |
| 1.67 | 0.033 | 0.508 | 0.925 | 0.664 |
| 2.02 | 0.035 | 0.503 | 0.944 | 0.620 |
| 2.37 | 0.039 | 0.499 | 0.963 | 0.504 |
| 2.74 | 0.044 | 0.494 | 0.981 | 0.397 |
| 3.13 | 0.048 | 0.490 | 0.992 | 0.367 |

Hop 16 takes the ion from the site of atom 41 in cell [0 0 0] to that of atom 34. At the highest image its neighbours are Ga at 2.40, Ga at 2.44, Ga at 2.46, Cu at 2.50, Cu at 2.55, Ga at 3.18 Å. The tries that converged had saddles at 0.806, 0.810 and 0.805 eV.

| Path (Å) | x | y | z | Energy (eV) |
| --- | --- | --- | --- | --- |
| 0.00 | 0.060 | 0.517 | 0.857 | 0.388 |
| 0.42 | 0.053 | 0.502 | 0.857 | 0.415 |
| 0.83 | 0.051 | 0.470 | 0.857 | 0.541 |
| 1.24 | 0.051 | 0.431 | 0.858 | 0.725 |
| 1.65 | 0.052 | 0.390 | 0.859 | 0.805 |
| 2.12 | 0.049 | 0.344 | 0.864 | 0.712 |
| 2.59 | 0.042 | 0.303 | 0.871 | 0.525 |
| 3.07 | 0.031 | 0.276 | 0.878 | 0.393 |
| 3.56 | 0.027 | 0.265 | 0.882 | 0.367 |

Hop 17 takes the ion from the site of atom 42 in cell [0 0 1] to that of atom 36. At the highest image its neighbours are Ga at 2.37, Ga at 2.38, Ga at 2.45, Cu at 2.47, In at 2.60, In at 2.94 Å.

| Path (Å) | x | y | z | Energy (eV) |
| --- | --- | --- | --- | --- |
| 0.00 | 0.721 | 0.611 | 1.020 | 0.300 |
| 0.64 | 0.711 | 0.594 | 1.015 | 0.336 |
| 1.27 | 0.681 | 0.565 | 1.008 | 0.515 |
| 1.91 | 0.629 | 0.529 | 1.001 | 0.873 |
| 2.54 | 0.560 | 0.490 | 0.992 | 1.090 |
| 3.46 | 0.445 | 0.435 | 0.975 | 0.704 |
| 4.39 | 0.386 | 0.416 | 0.958 | 0.509 |
| 5.31 | 0.378 | 0.418 | 0.951 | 0.554 |
| 6.23 | 0.375 | 0.421 | 0.948 | 0.564 |

Hop 18 takes the ion from the site of atom 38 in cell [0 0 0] to that of atom 33. At the highest image its neighbours are Ga at 2.36, Ga at 2.38, Ga at 2.44, Cu at 2.53, In at 2.80, Cu at 2.86 Å.

| Path (Å) | x | y | z | Energy (eV) |
| --- | --- | --- | --- | --- |
| 0.00 | 0.325 | 0.899 | 0.879 | 0.560 |
| 0.58 | 0.299 | 0.880 | 0.878 | 0.601 |
| 1.17 | 0.265 | 0.857 | 0.882 | 0.720 |
| 1.77 | 0.219 | 0.828 | 0.891 | 0.930 |
| 2.36 | 0.162 | 0.798 | 0.906 | 1.067 |
| 2.85 | 0.109 | 0.775 | 0.920 | 0.922 |
| 3.33 | 0.059 | 0.754 | 0.934 | 0.561 |
| 3.83 | 0.020 | 0.739 | 0.944 | 0.306 |
| 4.32 | 0.006 | 0.735 | 0.949 | 0.259 |

Hop 19 takes the ion from the site of atom 40 in cell [0 1 −1] to that of atom 37. At the highest image its neighbours are Cu at 2.39, Ga at 2.39, Ga at 2.41, In at 2.60, In at 2.75, Li at 3.22 Å. The tries that converged had saddles at 0.833, 0.834 and 0.837 eV.

| Path (Å) | x | y | z | Energy (eV) |
| --- | --- | --- | --- | --- |
| 0.00 | 0.724 | 1.109 | -0.037 | 0.042 |
| 0.57 | 0.726 | 1.106 | -0.036 | 0.067 |
| 1.14 | 0.724 | 1.098 | -0.033 | 0.108 |
| 1.70 | 0.721 | 1.076 | -0.024 | 0.261 |
| 2.26 | 0.737 | 1.040 | -0.008 | 0.629 |
| 2.82 | 0.768 | 1.001 | 0.009 | 0.833 |
| 3.38 | 0.809 | 0.965 | 0.025 | 0.653 |
| 3.95 | 0.854 | 0.935 | 0.037 | 0.366 |
| 4.53 | 0.884 | 0.927 | 0.044 | 0.283 |

Hop 20 takes the ion from the site of atom 41 in cell [0 0 0] to that of atom 33. At the highest image its neighbours are Ga at 2.40, Cu at 2.40, Ga at 2.47, Cu at 2.52, Ga at 2.74, Cu at 2.74 Å.

| Path (Å) | x | y | z | Energy (eV) |
| --- | --- | --- | --- | --- |
| 0.00 | 0.056 | 0.521 | 0.853 | 0.559 |
| 0.48 | 0.061 | 0.534 | 0.859 | 0.597 |
| 0.99 | 0.053 | 0.549 | 0.871 | 0.723 |
| 1.50 | 0.033 | 0.571 | 0.887 | 0.951 |
| 2.02 | 0.012 | 0.605 | 0.904 | 1.082 |
| 2.52 | 0.000 | 0.646 | 0.918 | 0.944 |
| 3.03 | -0.004 | 0.688 | 0.931 | 0.632 |
| 3.55 | 0.000 | 0.722 | 0.943 | 0.408 |
| 4.09 | 0.010 | 0.739 | 0.950 | 0.367 |

Hop 21 takes the ion from the site of atom 42 in cell [0 0 1] to that of atom 31. At the highest image its neighbours are Cu at 2.37, Ga at 2.39, Cu at 2.44, Ga at 2.49, Cu at 2.51, Cu at 2.65 Å. The tries that converged had saddles at 0.723, 0.720 and 0.721 eV.

| Path (Å) | x | y | z | Energy (eV) |
| --- | --- | --- | --- | --- |
| 0.00 | 0.717 | 0.597 | 1.013 | 0.152 |
| 0.43 | 0.715 | 0.597 | 1.002 | 0.183 |
| 0.85 | 0.715 | 0.597 | 0.986 | 0.294 |
| 1.25 | 0.715 | 0.599 | 0.967 | 0.483 |
| 1.64 | 0.712 | 0.598 | 0.947 | 0.660 |
| 2.02 | 0.707 | 0.596 | 0.926 | 0.720 |
| 2.43 | 0.696 | 0.588 | 0.905 | 0.665 |
| 2.84 | 0.682 | 0.579 | 0.887 | 0.585 |
| 3.26 | 0.666 | 0.575 | 0.874 | 0.564 |

Hop 22 takes the ion from the site of atom 40 in cell [0 1 0] to that of atom 39. At the highest image its neighbours are Ga at 2.38, Cu at 2.40, Cu at 2.42, Ga at 2.57, In at 2.69, Cu at 2.70 Å. The tries that converged had saddles at 0.646, 0.646 and 0.648 eV.

| Path (Å) | x | y | z | Energy (eV) |
| --- | --- | --- | --- | --- |
| 0.00 | 0.716 | 1.103 | 0.963 | 0.001 |
| 0.59 | 0.707 | 1.095 | 0.962 | 0.035 |
| 1.19 | 0.686 | 1.072 | 0.957 | 0.146 |
| 1.77 | 0.657 | 1.034 | 0.951 | 0.350 |
| 2.35 | 0.632 | 0.986 | 0.943 | 0.560 |
| 2.93 | 0.623 | 0.937 | 0.935 | 0.646 |
| 3.51 | 0.635 | 0.889 | 0.926 | 0.544 |
| 4.09 | 0.652 | 0.849 | 0.920 | 0.343 |
| 4.66 | 0.660 | 0.833 | 0.917 | 0.283 |

Hop 23 takes the ion from the site of atom 37 in cell [−1 0 1] to that of atom 33. At the highest image its neighbours are Cu at 2.39, Ga at 2.42, Cu at 2.46, In at 2.53, In at 2.81, Cu at 3.13 Å.

| Path (Å) | x | y | z | Energy (eV) |
| --- | --- | --- | --- | --- |
| 0.00 | -0.216 | 0.870 | 1.043 | 0.559 |
| 0.71 | -0.162 | 0.882 | 1.040 | 0.611 |
| 1.41 | -0.108 | 0.868 | 1.028 | 0.839 |
| 2.12 | -0.065 | 0.825 | 1.006 | 1.145 |
| 2.70 | -0.031 | 0.790 | 0.986 | 0.869 |
| 3.28 | -0.003 | 0.760 | 0.966 | 0.366 |
| 3.86 | 0.011 | 0.742 | 0.953 | 0.132 |
| 4.42 | 0.017 | 0.737 | 0.949 | 0.071 |
| 4.98 | 0.019 | 0.737 | 0.948 | 0.042 |

Hop 24 takes the ion from the site of atom 33 in cell [1 0 0] to that of atom 31. At the highest image its neighbours are Cu at 2.40, Cu at 2.42, Ga at 2.47, Ga at 2.49, Cu at 2.57, Cu at 2.59 Å. The tries that converged had saddles at 0.712, 0.711 and 0.707 eV.

| Path (Å) | x | y | z | Energy (eV) |
| --- | --- | --- | --- | --- |
| 0.00 | 1.024 | 0.738 | 0.952 | 0.150 |
| 0.67 | 0.996 | 0.727 | 0.948 | 0.190 |
| 1.33 | 0.942 | 0.703 | 0.942 | 0.351 |
| 2.00 | 0.862 | 0.668 | 0.931 | 0.615 |
| 2.66 | 0.777 | 0.631 | 0.917 | 0.707 |
| 3.13 | 0.732 | 0.606 | 0.903 | 0.681 |
| 3.60 | 0.697 | 0.586 | 0.888 | 0.624 |
| 4.05 | 0.673 | 0.574 | 0.874 | 0.580 |
| 4.51 | 0.654 | 0.567 | 0.864 | 0.560 |

Hop 25 takes the ion from the site of atom 36 in cell [0 0 0] to that of atom 31. At the highest image its neighbours are Ga at 2.39, Ga at 2.44, Ga at 2.49, Cu at 2.60, Cu at 2.62, Cu at 2.66 Å. The tries that converged had saddles at 0.744, 0.744 and 0.744 eV.

| Path (Å) | x | y | z | Energy (eV) |
| --- | --- | --- | --- | --- |
| 0.00 | 0.367 | 0.421 | 0.950 | 0.151 |
| 0.65 | 0.372 | 0.434 | 0.938 | 0.247 |
| 1.30 | 0.392 | 0.454 | 0.917 | 0.502 |
| 1.96 | 0.433 | 0.482 | 0.894 | 0.693 |
| 2.64 | 0.493 | 0.520 | 0.877 | 0.744 |
| 3.38 | 0.563 | 0.553 | 0.870 | 0.681 |
| 4.14 | 0.636 | 0.572 | 0.870 | 0.483 |
| 4.91 | 0.677 | 0.579 | 0.871 | 0.344 |
| 5.68 | 0.688 | 0.582 | 0.871 | 0.299 |

Hop 26 takes the ion from the site of atom 41 in cell [0 0 0] to that of atom 36. At the highest image its neighbours are Ga at 2.40, Ga at 2.41, Cu at 2.42, Cu at 2.45, Cu at 2.63, Cu at 3.04 Å.

| Path (Å) | x | y | z | Energy (eV) |
| --- | --- | --- | --- | --- |
| 0.00 | 0.040 | 0.517 | 0.853 | 0.300 |
| 0.81 | 0.057 | 0.525 | 0.853 | 0.361 |
| 1.63 | 0.099 | 0.535 | 0.856 | 0.522 |
| 2.44 | 0.158 | 0.524 | 0.873 | 0.895 |
| 3.25 | 0.225 | 0.484 | 0.897 | 1.259 |
| 3.79 | 0.277 | 0.455 | 0.912 | 1.046 |
| 4.33 | 0.327 | 0.435 | 0.929 | 0.640 |
| 4.88 | 0.362 | 0.424 | 0.943 | 0.422 |
| 5.43 | 0.380 | 0.419 | 0.951 | 0.368 |

Hop 27 takes the ion from the site of atom 41 in cell [1 0 0] to that of atom 31. At the highest image its neighbours are Ga at 2.37, Ga at 2.38, Ga at 2.43, Cu at 2.50, Cu at 2.62, Cu at 2.80 Å. The tries that converged had saddles at 0.767, 0.762 and 0.759 eV.

| Path (Å) | x | y | z | Energy (eV) |
| --- | --- | --- | --- | --- |
| 0.00 | 1.080 | 0.533 | 0.855 | 0.150 |
| 0.42 | 1.052 | 0.528 | 0.855 | 0.188 |
| 0.85 | 1.012 | 0.528 | 0.856 | 0.318 |
| 1.26 | 0.963 | 0.535 | 0.857 | 0.526 |
| 1.66 | 0.911 | 0.544 | 0.857 | 0.700 |
| 2.05 | 0.858 | 0.555 | 0.857 | 0.759 |
| 2.72 | 0.771 | 0.568 | 0.858 | 0.641 |
| 3.39 | 0.705 | 0.571 | 0.865 | 0.465 |
| 4.05 | 0.655 | 0.575 | 0.872 | 0.371 |

Hop 28 takes the ion from the site of atom 40 in cell [−1 0 0] to that of atom 34. At the highest image its neighbours are Ga at 2.31, Ga at 2.33, In at 2.68, Cu at 2.70, Ga at 2.75, Ga at 2.78 Å.

| Path (Å) | x | y | z | Energy (eV) |
| --- | --- | --- | --- | --- |
| 0.00 | -0.291 | 0.086 | 0.965 | 0.389 |
| 0.67 | -0.280 | 0.094 | 0.966 | 0.431 |
| 1.35 | -0.244 | 0.117 | 0.963 | 0.656 |
| 2.01 | -0.182 | 0.156 | 0.958 | 1.097 |
| 2.67 | -0.105 | 0.196 | 0.951 | 1.333 |
| 3.73 | -0.002 | 0.238 | 0.915 | 0.830 |
| 4.79 | 0.026 | 0.257 | 0.886 | 0.467 |
| 5.85 | 0.026 | 0.262 | 0.877 | 0.363 |
| 6.91 | 0.026 | 0.267 | 0.872 | 0.283 |

Hop 29 takes the ion from the site of atom 34 in cell [0 0 0] to that of atom 32. At the highest image its neighbours are Cu at 2.36, Ga at 2.37, Cu at 2.47, In at 2.59, Ga at 2.65, Cu at 2.79 Å.

| Path (Å) | x | y | z | Energy (eV) |
| --- | --- | --- | --- | --- |
| 0.00 | 0.019 | 0.251 | 0.874 | 0.421 |
| 0.86 | 0.018 | 0.251 | 0.879 | 0.456 |
| 1.73 | 0.029 | 0.261 | 0.895 | 0.614 |
| 2.59 | 0.051 | 0.296 | 0.928 | 1.027 |
| 3.44 | 0.058 | 0.358 | 0.962 | 1.347 |
| 4.21 | 0.055 | 0.424 | 0.982 | 0.996 |
| 4.98 | 0.049 | 0.476 | 0.997 | 0.516 |
| 5.76 | 0.045 | 0.489 | 1.000 | 0.409 |
| 6.53 | 0.042 | 0.495 | 1.000 | 0.387 |

Hop 30 takes the ion from the site of atom 40 in cell [0 1 0] to that of atom 38. At the highest image its neighbours are Cu at 2.39, Cu at 2.40, In at 2.59, Ga at 2.60, Cu at 2.65, In at 2.75 Å.

| Path (Å) | x | y | z | Energy (eV) |
| --- | --- | --- | --- | --- |
| 0.00 | 0.734 | 1.109 | 0.968 | 0.260 |
| 1.26 | 0.712 | 1.090 | 0.964 | 0.349 |
| 2.52 | 0.629 | 1.040 | 0.953 | 0.778 |
| 3.78 | 0.486 | 0.972 | 0.933 | 1.075 |
| 4.55 | 0.401 | 0.930 | 0.910 | 0.929 |
| 5.31 | 0.337 | 0.900 | 0.889 | 0.610 |
| 6.07 | 0.306 | 0.886 | 0.878 | 0.412 |
| 6.83 | 0.294 | 0.881 | 0.875 | 0.325 |
| 7.58 | 0.289 | 0.878 | 0.876 | 0.283 |

Hop 31 takes the ion from the site of atom 42 in cell [0 0 1] to that of atom 39. At the highest image its neighbours are Ga at 2.34, Cu at 2.38, Cu at 2.51, Cu at 2.62, In at 2.72, In at 2.92 Å. The tries that converged had saddles at 0.896 and 0.899 eV.

| Path (Å) | x | y | z | Energy (eV) |
| --- | --- | --- | --- | --- |
| 0.00 | 0.717 | 0.586 | 1.022 | 0.002 |
| 0.65 | 0.721 | 0.596 | 1.021 | 0.070 |
| 1.31 | 0.720 | 0.616 | 1.022 | 0.279 |
| 1.98 | 0.713 | 0.651 | 1.020 | 0.526 |
| 2.65 | 0.701 | 0.705 | 1.016 | 0.803 |
| 3.33 | 0.692 | 0.758 | 1.007 | 0.896 |
| 4.55 | 0.685 | 0.820 | 0.957 | 0.623 |
| 5.75 | 0.673 | 0.840 | 0.917 | 0.527 |
| 6.94 | 0.676 | 0.839 | 0.897 | 0.564 |

Hop 32 takes the ion from the site of atom 32 in cell [1 0 0] to that of atom 31. At the highest image its neighbours are Ga at 2.28, Cu at 2.33, Cu at 2.50, Cu at 2.51, Ga at 2.60, Ga at 2.65 Å.

| Path (Å) | x | y | z | Energy (eV) |
| --- | --- | --- | --- | --- |
| 0.00 | 1.049 | 0.487 | 0.998 | 0.151 |
| 0.81 | 1.043 | 0.490 | 0.991 | 0.210 |
| 1.62 | 1.013 | 0.495 | 0.971 | 0.505 |
| 2.42 | 0.949 | 0.508 | 0.942 | 1.097 |
| 3.22 | 0.863 | 0.534 | 0.914 | 1.432 |
| 4.06 | 0.772 | 0.557 | 0.895 | 1.131 |
| 4.91 | 0.699 | 0.568 | 0.880 | 0.671 |
| 5.77 | 0.668 | 0.572 | 0.873 | 0.480 |
| 6.64 | 0.653 | 0.573 | 0.870 | 0.421 |

Hop 33 takes the ion from the site of atom 41 in cell [0 0 0] to that of atom 38. At the highest image its neighbours are Ga at 2.38, Ga at 2.45, Cu at 2.46, Cu at 2.48, In at 2.52, Cu at 3.00 Å.

| Path (Å) | x | y | z | Energy (eV) |
| --- | --- | --- | --- | --- |
| 0.00 | 0.067 | 0.530 | 0.856 | 0.259 |
| 0.62 | 0.114 | 0.550 | 0.855 | 0.302 |
| 1.25 | 0.172 | 0.582 | 0.854 | 0.416 |
| 1.87 | 0.221 | 0.627 | 0.854 | 0.587 |
| 2.49 | 0.241 | 0.683 | 0.852 | 0.890 |
| 3.11 | 0.246 | 0.744 | 0.853 | 1.101 |
| 3.84 | 0.255 | 0.815 | 0.860 | 0.823 |
| 4.55 | 0.281 | 0.866 | 0.870 | 0.459 |
| 5.25 | 0.305 | 0.888 | 0.878 | 0.367 |

Hop 34 takes the ion from the site of atom 41 in cell [0 0 0] to that of atom 31. At the highest image its neighbours are Ga at 2.38, Cu at 2.41, Ga at 2.48, Cu at 2.48, In at 2.56, Ga at 2.61 Å.

| Path (Å) | x | y | z | Energy (eV) |
| --- | --- | --- | --- | --- |
| 0.00 | 0.078 | 0.531 | 0.856 | 0.150 |
| 0.89 | 0.088 | 0.535 | 0.857 | 0.114 |
| 1.79 | 0.139 | 0.558 | 0.857 | 0.090 |
| 2.67 | 0.224 | 0.593 | 0.857 | 0.253 |
| 3.56 | 0.321 | 0.604 | 0.855 | 0.774 |
| 4.44 | 0.442 | 0.599 | 0.856 | 1.073 |
| 5.31 | 0.529 | 0.587 | 0.863 | 0.872 |
| 6.18 | 0.604 | 0.577 | 0.868 | 0.484 |
| 7.06 | 0.653 | 0.572 | 0.869 | 0.368 |

Hop 35 takes the ion from the site of atom 40 in cell [−1 0 0] to that of atom 32. At the highest image its neighbours are Ga at 2.38, Ga at 2.47, Ga at 2.48, Cu at 2.49, In at 2.51, Ga at 2.55 Å.

| Path (Å) | x | y | z | Energy (eV) |
| --- | --- | --- | --- | --- |
| 0.00 | -0.277 | 0.103 | 0.964 | 0.421 |
| 0.61 | -0.268 | 0.111 | 0.967 | 0.441 |
| 1.21 | -0.237 | 0.130 | 0.974 | 0.594 |
| 1.82 | -0.180 | 0.159 | 0.985 | 1.049 |
| 2.43 | -0.113 | 0.195 | 0.994 | 1.524 |
| 3.03 | -0.051 | 0.236 | 1.000 | 1.682 |
| 4.36 | 0.010 | 0.367 | 1.010 | 1.311 |
| 5.69 | 0.033 | 0.467 | 1.000 | 0.476 |
| 7.02 | 0.031 | 0.489 | 0.990 | 0.283 |

A hop's forward barrier is its saddle less its start, and its backward one the saddle less its end. The last column is the furthest that any other atom ends from where it began, which is large when the hop rearranges its surroundings.

| Hop | Length (Å) | Start (eV) | Saddle (eV) | End (eV) | Forward (eV) | Back (eV) | Steps | Others move (Å) |
| --- | --- | --- | --- | --- | --- | --- | --- | --- |
| 1 | 2.45 | 0.259 | 0.337 | 0.002 | 0.078 | 0.334 | 108 | 0.65 |
| 2 | 2.46 | 0.040 | 0.040 | 0.002 | 0.000 | 0.038 | 32 | 0.22 |
| 3 | 2.46 | 0.150 | 0.150 | 0.002 | 0.000 | 0.148 | 382 | 0.63 |
| 4 | 2.48 | 0.273 | 0.702 | 0.300 | 0.429 | 0.402 | 136 | 0.61 |
| 5 | 2.48 | 0.275 | 0.683 | 0.283 | 0.407 | 0.400 | 95 | 0.65 |
| 6 | 2.50 | 0.421 | 0.844 | 0.300 | 0.423 | 0.545 | 103 | 0.63 |
| 7 | 2.53 | 0.276 | 0.722 | 0.260 | 0.446 | 0.462 | 98 | 0.26 |
| 8 | 2.53 | 0.421 | 0.957 | 0.564 | 0.536 | 0.392 | 130 | 0.56 |
| 9 | 2.54 | 0.559 | 0.920 | 0.002 | 0.361 | 0.918 | 98 | 0.57 |
| 10 | 2.55 | 0.559 | 0.759 | 0.566 | 0.200 | 0.194 | 216 | 0.43 |
| 11 | 2.55 | 0.421 | 0.887 | 0.560 | 0.466 | 0.328 | 382 | 0.45 |
| 12 | 2.55 | 0.388 | 0.664 | 0.300 | 0.276 | 0.364 | 138 | 0.59 |
| 13 | 2.55 | 0.389 | 0.989 | 0.276 | 0.600 | 0.713 | 89 | 0.40 |
| 14 | 2.57 | 0.039 | 0.693 | 0.564 | 0.654 | 0.129 | 124 | 1.35 |
| 15 | 2.57 | 0.421 | 0.664 | 0.367 | 0.243 | 0.296 | 88 | 0.43 |
| 16 | 2.57 | 0.388 | 0.805 | 0.367 | 0.416 | 0.438 | 109 | 0.47 |
| 17 | 2.60 | 0.300 | 1.090 | 0.564 | 0.790 | 0.525 | 281 | 0.77 |
| 18 | 2.61 | 0.560 | 1.067 | 0.259 | 0.507 | 0.808 | 152 | 0.33 |
| 19 | 2.61 | 0.042 | 0.833 | 0.283 | 0.791 | 0.550 | 124 | 0.97 |
| 20 | 2.61 | 0.559 | 1.082 | 0.367 | 0.523 | 0.715 | 60 | 0.45 |
| 21 | 2.62 | 0.152 | 0.720 | 0.564 | 0.568 | 0.155 | 73 | 0.48 |
| 22 | 2.63 | 0.001 | 0.646 | 0.283 | 0.645 | 0.363 | 121 | 1.07 |
| 23 | 2.65 | 0.559 | 1.145 | 0.042 | 0.586 | 1.103 | 93 | 1.18 |
| 24 | 2.66 | 0.150 | 0.707 | 0.560 | 0.557 | 0.147 | 130 | 0.47 |
| 25 | 2.67 | 0.151 | 0.744 | 0.299 | 0.593 | 0.444 | 261 | 0.60 |
| 26 | 2.72 | 0.300 | 1.259 | 0.368 | 0.959 | 0.891 | 141 | 0.64 |
| 27 | 2.75 | 0.150 | 0.759 | 0.371 | 0.609 | 0.389 | 87 | 0.45 |
| 28 | 2.84 | 0.389 | 1.333 | 0.283 | 0.944 | 1.050 | 326 | 0.72 |
| 29 | 2.92 | 0.421 | 1.347 | 0.387 | 0.926 | 0.960 | 241 | 0.51 |
| 30 | 3.11 | 0.260 | 1.075 | 0.283 | 0.816 | 0.793 | 380 | 0.55 |
| 31 | 3.14 | 0.002 | 0.896 | 0.564 | 0.893 | 0.331 | 289 | 0.45 |
| 32 | 3.37 | 0.151 | 1.432 | 0.421 | 1.281 | 1.011 | 182 | 0.56 |
| 33 | 3.38 | 0.259 | 1.101 | 0.367 | 0.842 | 0.733 | 118 | 0.37 |
| 34 | 3.64 | 0.150 | 1.073 | 0.368 | 0.923 | 0.706 | 389 | 0.45 |
| 35 | 3.83 | 0.421 | 1.682 | 0.283 | 1.261 | 1.399 | 147 | 0.64 |
| 36 | 3.93 | did not converge |  |  |  |  |  |  |

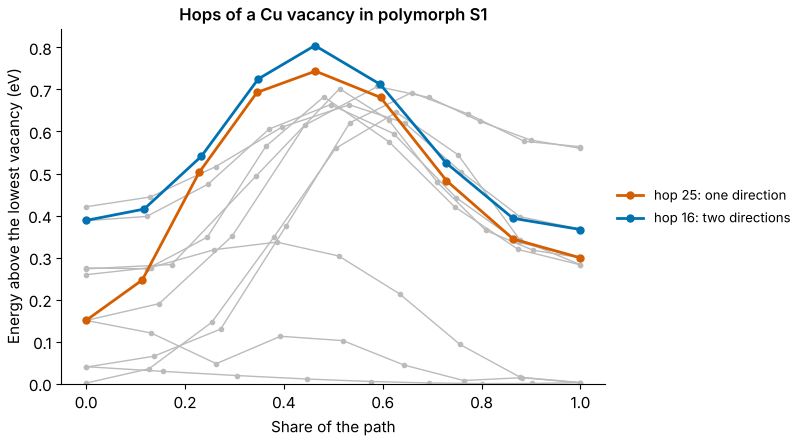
The energy along the ten lowest hops of a Cu vacancy in polymorph S1, and 2 more that open a way across, with a point for each image of the band. The coloured ones are those that first open a way across the crystal.

The ends also give a vacancy's energy on each kind of site. Where the lowest and highest differ, the vacancy can relax in more than one way.

| Atoms | Lowest end (eV) | Highest end (eV) |
| --- | --- | --- |
| 39 | 0.001 | 0.002 |
| 37 | 0.039 | 0.042 |
| 31 | 0.150 | 0.152 |
| 38 | 0.259 | 0.260 |
| 35 | 0.273 | 0.276 |
| 40 | 0.283 | 0.283 |
| 36 | 0.299 | 0.300 |
| 41 | 0.367 | 0.371 |
| 34 | 0.387 | 0.389 |
| 32 | 0.421 | 0.421 |
| 33 | 0.559 | 0.560 |
| 42 | 0.564 | 0.566 |

An easy hop may only rattle a vacancy between two sites. So the hops and their copies under the symmetry were added in order of their saddles, until they joined a site to its own image in another cell. That saddle, measured from the lowest vacancy, is the barrier to crossing the crystal.

| Crosses | Barrier (eV) | Set by hop |
| --- | --- | --- |
| along [0 1 0] | 0.744 | 25 |
| within the (0 0 1) planes | 0.805 | 16 |

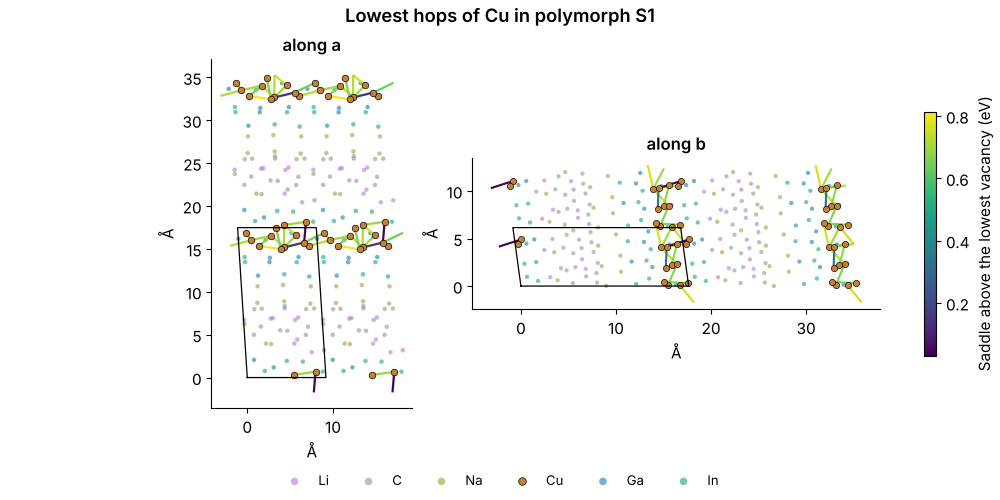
The Cu sites of polymorph S1 (outlined) and the hops between them whose saddles lie at most 0.80 eV above the lowest vacancy, drawn as straight lines and coloured by that height. They cross the crystal within the (0 0 1) planes. The black outline is the smallest cell (a, b, c = 6.33, 9.36, 17.66 Å; α, β, γ = 92°, 97°, 101°), whose axes needn't be the conventional cell's. Hops that overlap in projection may lie at different depths.

A vacancy's strain and charge reach its images, so the limiting hops were found again in 3×2×2 cells (720 sites, 18.3 Å wide). The largest of the changes in a hop's forward barrier, its backward barrier and its saddle's height above the band's lowest point is taken as the error, or 0.01 eV if it's less.

| Hop | The band's energies in the larger box (eV) | Forward and back there (eV) | In the first box (eV) |
| --- | --- | --- | --- |
| 16 | 0.000, 0.014, 0.060, 0.196, 0.350, 0.409, 0.256, 0.051, 0.002 | 0.409, 0.407 | 0.416, 0.438 |
| 25 | 0.000, 0.094, 0.352, 0.532, 0.580, 0.522, 0.327, 0.193, 0.146 | 0.580, 0.434 | 0.593, 0.444 |

A Cu vacancy crosses the crystal along [0 1 0] over 0.74 ± 0.01 eV and within the (0 0 1) planes over 0.80 ± 0.03 eV. The error is the change in the limiting hop's own barrier in a larger box,
  though a way in more directions may need an earlier row's hop too, and share its error. It leaves out any change in that hop's height above the lowest vacancy, and the potential's own error. No chain of the hops tried crosses it in the third direction. Of the 36 bands, 1 did not converge and is left out, so an easier way may exist.

With no vacancies put in, no diffusion of Cu through the framework was resolved in 40 ps at up to 800 K.

### Diffusion of Li with vacancies

A perfect crystal this small has no vacancies, so 1 of its 36 Li ions was taken out, at random, and the cell was given a charge of -1. That stands for a doped sample whose dopants don't trap the vacancies. Each run had the lattice of the perfect crystal at its temperature, settled for 10 ps and was followed for 120 ps. D is a sixth of the slope of the mean squared displacement, between a tenth and four tenths of the run, with an error from resampling the ions. A hop is a move of over 1.8 Å in 2 ps. A run counts if under a tenth of the other atoms ended over 2 Å from where they began, and either D is over three times its error with ten ions beyond 2 Å, or over twice its error with five beyond 6 Å.

| Time (ps) | 530 K (Å²) | 600 K (Å²) | 660 K (Å²) | 730 K (Å²) | 800 K (Å²) |
| --- | --- | --- | --- | --- | --- |
| 0.1 | 0.282 | 0.345 | 0.403 | 0.465 | 0.564 |
| 0.2 | 0.341 | 0.424 | 0.545 | 0.652 | 0.808 |
| 0.3 | 0.365 | 0.461 | 0.629 | 0.759 | 0.979 |
| 0.6 | 0.394 | 0.507 | 0.761 | 0.952 | 1.371 |
| 1.1 | 0.427 | 0.552 | 0.906 | 1.193 | 1.898 |
| 2.0 | 0.479 | 0.615 | 1.137 | 1.613 | 2.794 |
| 3.6 | 0.560 | 0.703 | 1.442 | 2.333 | 4.242 |
| 6.6 | 0.660 | 0.859 | 2.010 | 3.475 | 6.770 |
| 12.0 | 0.748 | 1.076 | 2.943 | 5.527 | 11.212 |
| 18.0 | 0.848 | 1.369 | 4.009 | 7.517 | 16.067 |
| 24.0 | 1.013 | 1.573 | 5.046 | 9.058 | 20.500 |
| 30.0 | 1.031 | 1.694 | 5.601 | 10.353 | 24.446 |
| 36.0 | 1.092 | 1.894 | 6.919 | 12.215 | 28.727 |
| 42.0 | 1.289 | 2.095 | 7.957 | 13.018 | 32.942 |
| 48.0 | 1.392 | 2.266 | 9.694 | 14.630 | 37.895 |

The Nernst–Einstein conductivity is σ = n q² D / kT, which takes the ions to move independently. The second conductivity uses the displacement of all the ions together over 5 ps, which includes their correlations but is noisier, and counts hops that are later undone. Where under two ions went beyond 6 Å, the motion may be only local, and both are upper limits.

| T (K) | Hops | Ions beyond 2 Å | Beyond 6 Å | Other atoms moved (%) | D (cm²/s) | Principal values of D (cm²/s) | σ, independent (S/cm) | σ, together (S/cm) |
| --- | --- | --- | --- | --- | --- | --- | --- | --- |
| 530 | 22 | 6 | 0 | 4 | not resolved |  |  |  |
| 600 | 24 | 11 | 1 | 2 | not resolved |  |  |  |
| 660 | 105 | 18 | 9 | 10 | 2.98e-6 ± 8.69e-7 | 4.81e-6, 3.51e-6, 6.13e-7 | 6.81e-2 | 1.53e-1 ± 2.38e-2 |
| 730 | 176 | 26 | 15 | 38 | not given |  |  |  |
| 800 | 374 | 34 | 21 | 86 | not given |  |  |  |

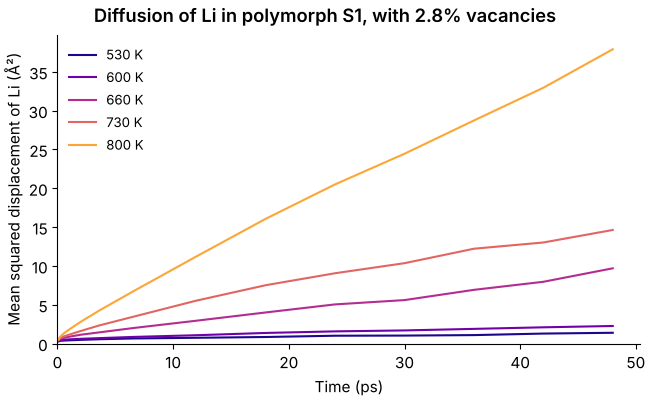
The mean squared displacement of Li in polymorph S1 with 2.8% of its sites empty.

At 660 K the slope is 0.1787 Å²/ps, so D = 0.1787/6 Å²/ps = 2.98 × 10⁻⁶ cm²/s. There n = 35/4313 Å³ = 8.12 × 10²¹ cm⁻³, q = e and kT = 0.0569 eV. So σ = 8.12 × 10²¹ × 1.602 × 10⁻¹⁹ × 2.98 × 10⁻⁶ / 0.0569 = 6.81 × 10⁻² S/cm.

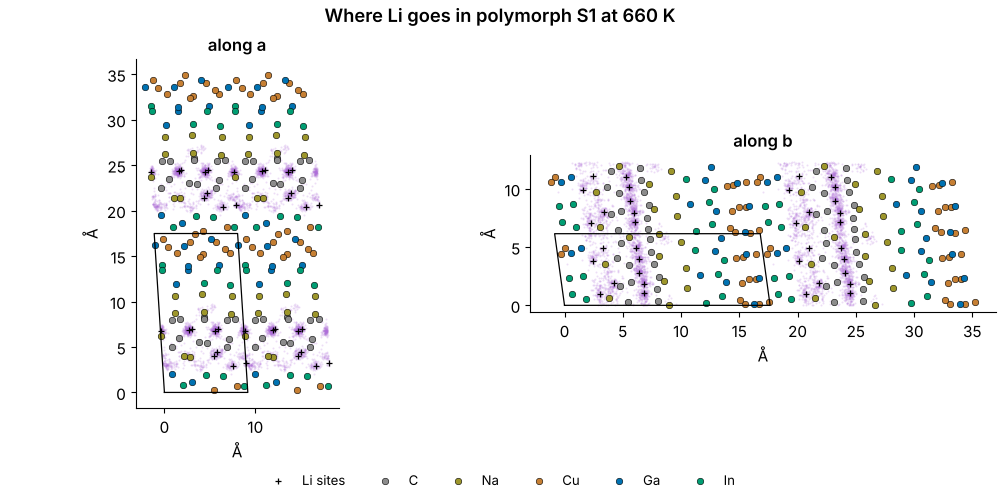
The positions that Li took in polymorph S1 at 660 K (small dots), from 40 frames folded into one cell and repeated. Crosses are its sites at rest, and circles the other atoms.

With 1 vacancy on 36 Li sites (2.8%), Li has a D of 3.0 × 10⁻⁶ cm²/s at 660 K, which by Nernst and Einstein is a conductivity of 6.8 × 10⁻² S/cm. Under three of the runs that count showed ions travelling beyond 6 Å, which is too few for an activation energy. The number of vacancies was chosen and not calculated, and an undoped crystal would usually have far fewer and conduct less.
